# Simulated properties of Na9CaCu9Hg6Pd2Br36, polymorph F1 (part 2 of 4)

The nominal charges in Na9CaCu9Hg6Pd2Br36 are Na +1, Ca +2, Cu +1, Hg +2, Pd +2 and Br -1. A structure search gave the polymorphs and their orderings their names. “The learned potential” is the interatomic potential of that search. Our DFT code, like VASP, is a plane-wave DFT code. These logs supplement a report on the compound, whose other calculations supply the inputs that aren't derived here.

F1-1, one ordering of polymorph F1, as relaxed in r²SCAN+rVV10 with no U, in fractional coordinates:
P1; a 11.907, b 12.246, c 14.121, α 106.2, β 105.1, γ 110.2
Na 0.879 0.068 0.849
Na 0.716 0.565 0.508
Na 0.377 0.573 0.842
Na 0.716 0.901 0.511
Na 0.737 0.236 0.517
Na 0.890 0.730 0.850
Na 0.556 0.063 0.171
Na 0.234 0.092 0.517
Na 0.568 0.411 0.182
Ca 0.550 0.737 0.181
Cu 0.884 0.476 0.015
Cu 0.239 0.807 0.697
Cu 0.541 0.174 0.876
Cu 0.419 0.237 0.330
Cu 0.191 0.794 0.208
Cu 0.349 0.552 0.463
Cu 0.181 0.447 0.167
Cu 0.180 0.106 0.172
Cu 0.187 0.688 0.942
Hg 0.194 0.398 0.975
Hg 0.559 0.401 0.693
Hg 0.918 0.896 0.328
Hg 0.916 0.229 0.332
Hg 0.980 0.595 0.366
Hg 0.210 0.063 0.984
Pd 0.553 0.068 0.684
Pd 0.546 0.732 0.675
Br 0.978 0.983 0.012
Br 0.774 0.138 0.682
Br 0.464 0.775 0.516
Br 0.984 0.994 0.529
Br 0.971 0.325 0.019
Br 0.783 0.478 0.681
Br 0.485 0.125 0.530
Br 0.998 0.333 0.529
Br 0.027 0.678 0.025
Br 0.770 0.805 0.677
Br 0.445 0.415 0.478
Br 0.005 0.678 0.559
Br 0.321 0.653 0.669
Br 0.136 0.826 0.360
Br 0.820 0.483 0.170
Br 0.315 0.670 0.220
Br 0.336 0.012 0.695
Br 0.109 0.125 0.325
Br 0.779 0.781 0.131
Br 0.325 0.011 0.219
Br 0.331 0.330 0.692
Br 0.132 0.463 0.333
Br 0.789 0.127 0.136
Br 0.304 0.323 0.185
Br 0.651 0.317 0.344
Br 0.451 0.486 0.015
Br 0.128 0.151 0.834
Br 0.660 0.383 0.895
Br 0.663 0.661 0.343
Br 0.425 0.800 0.017
Br 0.111 0.471 0.820
Br 0.625 0.682 0.831
Br 0.664 0.989 0.341
Br 0.463 0.159 0.017
Br 0.150 0.820 0.839
Br 0.622 0.016 0.842
Na has 6 Br at 2.83–3.06 Å; Ca has 6 Br at 2.85–2.91 Å; Cu has 3 or 4 Br at 2.37–2.81 Å; Hg has 2 to 5 Br at 2.47–3.21 Å (uncounted ones from 2.99); Pd has 4 Br at 2.48–2.50 Å.
By those neighbours, the Na polyhedra share corners and edges with one another and form a three-dimensional network; no two Ca share an anion; the Cu polyhedra share corners and edges with one another and form sheets; the Hg polyhedra share corners with one another and form isolated groups; no two Pd share an anion. All the bonds between cations and anions together form a three-dimensional network.

A calculation below may use another cell or other axes, or relax the structure again.

## The vibrations under pressure: polymorph F1 of Na9CaCu9Hg6Pd2Br36

The state of this polymorph that was run is F1-1.

The modes are from r²SCAN+rVV10, in our DFT code.

Pressure shortens bonds and usually raises their frequencies, and a mode that falls instead may point to a coming distortion. The elastic constants and the atoms' shifts under strain, from strained cells, gave the cell and the atoms for a small pressure of each sign. Each of those cells then had its force constants calculated as the relaxed one had, by displacements of 0.015 Å in r²SCAN+rVV10, in our DFT code.

### The squeezed cell

Its vectors, as rows in Å, are:

```
11.8609   0.0170   0.0189
-4.1860  11.4405  -0.0090
-3.6564  -5.5282  12.4073
```

It returned this stress in GPa, positive in tension:

```
-0.2340  -0.0016   0.0106
-0.0016  -0.2224   0.0003
 0.0106   0.0003  -0.2406
```

So its pressure is +0.2322 GPa from the relaxed cell's 0.0002, at a volume -1.20% from it. The largest force left on an atom is 79.7 meV/Å. Its displaced cells returned these forces in eV/Å, with the shifts in Å:

```
at rest
Na1 -0.00038 0.00008 -0.00026
Na2 -0.00049 0.00046 0.00056
Na3 0.00106 -0.00274 0.00363
Na4 -0.00318 -0.00043 0.00141
Na5 -0.00072 -0.00065 -0.00059
Na6 -0.00037 0.00024 -0.00070
Na7 -0.00041 0.00021 0.00068
Na8 0.00069 0.00038 -0.00063
Na9 0.00191 0.00060 -0.00045
Ca1 -0.00058 0.00069 -0.00026
Cu1 -0.00012 -0.00022 0.00062
Cu2 -0.01011 0.00814 -0.00189
Cu3 0.00078 0.00070 0.00028
Cu4 0.00051 -0.00006 0.00442
Cu5 -0.00057 0.00003 0.00060
Cu6 0.01893 0.00714 -0.04385
Cu7 -0.00321 -0.00090 0.00195
Cu8 0.00071 -0.00016 -0.00119
Cu9 -0.00066 -0.00013 0.00050
Br1 0.00125 0.00023 0.00010
Br2 -0.00150 0.00005 0.00025
Br3 0.00135 -0.03822 -0.00762
Br4 0.00126 0.00036 -0.00053
Br5 0.00111 0.00257 0.00007
Br6 -0.00129 -0.00002 0.00128
Br7 -0.00033 0.00053 0.00068
Br8 -0.00053 -0.00171 -0.00095
Br9 0.00070 -0.00103 -0.00011
Br10 0.00503 0.00066 -0.00036
Br11 -0.01510 0.01376 -0.01936
Br12 0.00434 0.00131 -0.01069
Br13 -0.04394 -0.00757 0.06606
Br14 -0.00181 -0.00424 -0.00062
Br15 0.00146 0.00099 0.00348
Br16 0.00021 -0.00046 0.00000
Br17 0.00103 -0.00271 0.00066
Br18 -0.00154 -0.00162 0.00062
Br19 0.00032 -0.00013 0.00086
Br20 -0.00015 0.00034 -0.00041
Br21 0.00005 0.00022 -0.00063
Br22 0.02383 0.00870 0.00784
Br23 0.00010 -0.00043 0.00112
Br24 -0.00009 -0.00022 0.00097
Br25 0.00227 0.00084 -0.00149
Br26 -0.00133 0.00033 -0.00011
Br27 0.00019 -0.00037 0.00048
Br28 -0.00024 0.00052 -0.00267
Br29 -0.00147 -0.00130 -0.00021
Br30 -0.00005 -0.00002 -0.00046
Br31 0.00061 0.00079 -0.00012
Br32 -0.00170 -0.00027 -0.00175
Br33 0.00075 -0.00050 -0.00086
Br34 -0.00088 -0.00054 -0.00064
Br35 0.00220 0.00010 -0.00081
Br36 -0.00092 -0.00015 0.00048
Pd1 0.00174 -0.00050 -0.00047
Pd2 0.01475 0.01427 -0.00684
Hg1 -0.00083 0.00042 0.00109
Hg2 0.00170 -0.00071 0.00251
Hg3 0.00107 0.00127 -0.00076
Hg4 -0.00048 0.00055 -0.00146
Hg5 0.00310 0.00042 0.00565
Hg6 -0.00004 0.00014 0.00091

Na1 moved by 0.01500 0.00002 0.00002
Na1 -0.03981 -0.00018 -0.00588
Na2 -0.00041 0.00030 0.00053
Na3 0.00121 -0.00247 0.00349
Na4 -0.00377 -0.00004 0.00150
Na5 -0.00077 -0.00106 -0.00028
Na6 -0.00044 -0.00079 -0.00097
Na7 -0.00023 0.00018 0.00074
Na8 0.00107 0.00031 -0.00054
Na9 0.00205 0.00053 -0.00030
Ca1 -0.00084 0.00103 0.00007
Cu1 -0.00008 -0.00052 0.00045
Cu2 -0.00964 0.00810 -0.00204
Cu3 0.00271 -0.00071 0.00012
Cu4 0.00068 0.00002 0.00450
Cu5 -0.00053 -0.00001 0.00070
Cu6 0.01896 0.00731 -0.04374
Cu7 -0.00372 -0.00085 0.00140
Cu8 0.00115 -0.00007 -0.00056
Cu9 -0.00055 -0.00018 0.00066
Br1 0.00109 -0.00251 0.00262
Br2 -0.00051 -0.00400 0.00433
Br3 0.00138 -0.03850 -0.00771
Br4 0.00122 0.00037 -0.00040
Br5 0.00236 0.00058 -0.00191
Br6 -0.00121 0.00024 0.00133
Br7 -0.00056 0.00104 0.00043
Br8 -0.00040 -0.00167 -0.00095
Br9 0.00068 -0.00084 -0.00017
Br10 0.00626 -0.00046 -0.00152
Br11 -0.01511 0.01373 -0.01941
Br12 0.00430 0.00130 -0.01063
Br13 -0.04388 -0.00764 0.06594
Br14 -0.00196 -0.00421 -0.00069
Br15 0.00151 0.00100 0.00338
Br16 0.00038 -0.00021 0.00013
Br17 0.00045 -0.00259 0.00026
Br18 -0.00133 -0.00167 0.00028
Br19 0.00038 -0.00012 0.00076
Br20 -0.00022 0.00032 -0.00052
Br21 -0.00043 0.00017 -0.00061
Br22 0.02387 0.00873 0.00787
Br23 0.00035 -0.00029 0.00132
Br24 -0.00010 -0.00033 0.00081
Br25 0.00219 0.00090 -0.00156
Br26 -0.00162 -0.00020 -0.00060
Br27 0.01565 0.00544 -0.00385
Br28 -0.00044 0.00086 -0.00252
Br29 -0.00142 -0.00130 -0.00025
Br30 -0.00016 -0.00016 -0.00050
Br31 0.00082 0.00043 -0.00007
Br32 -0.00158 -0.00051 -0.00178
Br33 0.00086 -0.00067 -0.00110
Br34 -0.00196 -0.00047 -0.00115
Br35 0.00169 0.00050 -0.00061
Br36 0.01559 0.00628 -0.00095
Pd1 0.00355 -0.00228 0.00230
Pd2 0.01378 0.01517 -0.00598
Hg1 -0.00232 0.00381 0.00399
Hg2 0.00209 -0.00095 0.00256
Hg3 0.00121 0.00122 -0.00093
Hg4 -0.00093 0.00056 -0.00181
Hg5 0.00320 0.00037 0.00562
Hg6 0.00423 -0.00236 0.00441

Na1 moved by -0.01500 -0.00002 -0.00002
Na1 0.03924 0.00017 0.00548
Na2 -0.00056 0.00062 0.00059
Na3 0.00092 -0.00302 0.00376
Na4 -0.00260 -0.00082 0.00133
Na5 -0.00066 -0.00024 -0.00090
Na6 -0.00030 0.00126 -0.00044
Na7 -0.00059 0.00023 0.00062
Na8 0.00031 0.00044 -0.00073
Na9 0.00176 0.00067 -0.00060
Ca1 -0.00031 0.00035 -0.00058
Cu1 -0.00016 0.00008 0.00079
Cu2 -0.01058 0.00819 -0.00174
Cu3 -0.00116 0.00211 0.00043
Cu4 0.00033 -0.00015 0.00435
Cu5 -0.00060 0.00007 0.00049
Cu6 0.01890 0.00697 -0.04397
Cu7 -0.00270 -0.00095 0.00250
Cu8 0.00027 -0.00026 -0.00182
Cu9 -0.00078 -0.00007 0.00034
Br1 0.00139 0.00296 -0.00239
Br2 -0.00245 0.00412 -0.00386
Br3 0.00131 -0.03794 -0.00753
Br4 0.00130 0.00036 -0.00066
Br5 -0.00010 0.00456 0.00203
Br6 -0.00137 -0.00028 0.00124
Br7 -0.00009 0.00002 0.00092
Br8 -0.00065 -0.00175 -0.00094
Br9 0.00071 -0.00122 -0.00005
Br10 0.00378 0.00180 0.00081
Br11 -0.01508 0.01379 -0.01931
Br12 0.00437 0.00133 -0.01075
Br13 -0.04400 -0.00750 0.06618
Br14 -0.00166 -0.00428 -0.00056
Br15 0.00142 0.00098 0.00359
Br16 0.00003 -0.00070 -0.00014
Br17 0.00160 -0.00283 0.00107
Br18 -0.00176 -0.00158 0.00096
Br19 0.00025 -0.00014 0.00096
Br20 -0.00007 0.00036 -0.00030
Br21 0.00053 0.00027 -0.00065
Br22 0.02380 0.00866 0.00782
Br23 -0.00016 -0.00057 0.00091
Br24 -0.00008 -0.00012 0.00114
Br25 0.00235 0.00077 -0.00142
Br26 -0.00104 0.00086 0.00038
Br27 -0.01430 -0.00574 0.00472
Br28 -0.00004 0.00017 -0.00282
Br29 -0.00152 -0.00131 -0.00016
Br30 0.00006 0.00011 -0.00041
Br31 0.00040 0.00114 -0.00017
Br32 -0.00181 -0.00003 -0.00173
Br33 0.00065 -0.00033 -0.00062
Br34 0.00020 -0.00062 -0.00014
Br35 0.00271 -0.00029 -0.00102
Br36 -0.01861 -0.00688 0.00188
Pd1 -0.00009 0.00130 -0.00328
Pd2 0.01572 0.01337 -0.00770
Hg1 0.00064 -0.00295 -0.00179
Hg2 0.00131 -0.00046 0.00246
Hg3 0.00094 0.00132 -0.00060
Hg4 -0.00001 0.00053 -0.00110
Hg5 0.00300 0.00048 0.00567
Hg6 -0.00429 0.00261 -0.00255

Na1 moved by -0.00515 0.01409 -0.00001
Na1 0.01308 -0.02703 0.00579
Na2 -0.00087 0.00110 0.00114
Na3 0.00141 -0.00248 0.00352
Na4 -0.00272 -0.00177 0.00143
Na5 -0.00080 0.00004 -0.00108
Na6 -0.00128 0.00242 -0.00076
Na7 -0.00052 0.00021 0.00068
Na8 0.00050 0.00050 -0.00078
Na9 0.00180 0.00061 -0.00037
Ca1 -0.00015 0.00066 -0.00024
Cu1 -0.00103 0.00091 0.00072
Cu2 -0.01039 0.00820 -0.00172
Cu3 0.00063 0.00050 0.00018
Cu4 0.00026 -0.00025 0.00446
Cu5 -0.00065 0.00022 0.00062
Cu6 0.01911 0.00703 -0.04377
Cu7 -0.00181 -0.00077 0.00340
Cu8 -0.00032 -0.00091 -0.00280
Cu9 -0.00076 0.00027 0.00057
Br1 0.00125 0.00861 -0.00619
Br2 -0.00405 0.00911 -0.00944
Br3 0.00135 -0.03770 -0.00752
Br4 0.00126 0.00036 -0.00045
Br5 -0.00288 0.00687 0.00605
Br6 -0.00114 -0.00059 0.00119
Br7 -0.00015 0.00054 0.00046
Br8 -0.00065 -0.00177 -0.00081
Br9 0.00083 -0.00162 -0.00007
Br10 0.00209 0.00485 0.00395
Br11 -0.01508 0.01355 -0.01953
Br12 0.00450 0.00137 -0.01104
Br13 -0.04411 -0.00776 0.06618
Br14 -0.00174 -0.00434 -0.00060
Br15 0.00164 0.00094 0.00322
Br16 -0.00013 -0.00090 -0.00043
Br17 0.00157 -0.00272 0.00070
Br18 -0.00186 -0.00173 0.00127
Br19 0.00020 -0.00014 0.00095
Br20 0.00030 0.00024 -0.00004
Br21 0.00014 0.00004 -0.00065
Br22 0.02393 0.00878 0.00730
Br23 0.00007 -0.00046 0.00115
Br24 -0.00029 0.00064 0.00101
Br25 0.00235 0.00081 -0.00153
Br26 -0.00127 0.00041 -0.00007
Br27 0.00017 0.00097 0.00037
Br28 -0.00005 0.00030 -0.00261
Br29 -0.00145 -0.00120 -0.00063
Br30 -0.00008 -0.00013 -0.00043
Br31 0.00036 0.00029 0.00006
Br32 -0.00189 -0.00046 -0.00231
Br33 0.00065 -0.00043 -0.00052
Br34 -0.00122 -0.00060 -0.00059
Br35 0.00279 -0.00003 -0.00113
Br36 -0.00306 -0.00103 0.00087
Pd1 -0.00089 -0.00141 -0.00070
Pd2 0.01693 0.01445 -0.00668
Hg1 0.00235 0.00148 0.00116
Hg2 0.00139 0.00016 0.00250
Hg3 0.00107 0.00145 -0.00097
Hg4 -0.00024 0.00039 -0.00160
Hg5 0.00300 0.00053 0.00616
Hg6 -0.00349 -0.00161 0.00098

Na1 moved by 0.00515 -0.01409 0.00001
Na1 -0.01382 0.02723 -0.00628
Na2 -0.00011 -0.00018 -0.00002
Na3 0.00071 -0.00300 0.00373
Na4 -0.00364 0.00092 0.00139
Na5 -0.00064 -0.00133 -0.00010
Na6 0.00056 -0.00198 -0.00064
Na7 -0.00031 0.00020 0.00068
Na8 0.00088 0.00025 -0.00048
Na9 0.00201 0.00058 -0.00054
Ca1 -0.00100 0.00073 -0.00028
Cu1 0.00079 -0.00134 0.00052
Cu2 -0.00983 0.00809 -0.00206
Cu3 0.00094 0.00089 0.00037
Cu4 0.00075 0.00012 0.00438
Cu5 -0.00049 -0.00016 0.00058
Cu6 0.01874 0.00726 -0.04394
Cu7 -0.00460 -0.00102 0.00051
Cu8 0.00175 0.00058 0.00043
Cu9 -0.00056 -0.00053 0.00043
Br1 0.00139 -0.00842 0.00678
Br2 0.00088 -0.00874 0.00947
Br3 0.00135 -0.03875 -0.00772
Br4 0.00125 0.00037 -0.00061
Br5 0.00503 -0.00151 -0.00560
Br6 -0.00144 0.00055 0.00138
Br7 -0.00051 0.00052 0.00090
Br8 -0.00040 -0.00166 -0.00108
Br9 0.00056 -0.00044 -0.00016
Br10 0.00804 -0.00375 -0.00497
Br11 -0.01512 0.01397 -0.01919
Br12 0.00418 0.00126 -0.01035
Br13 -0.04376 -0.00738 0.06594
Br14 -0.00187 -0.00415 -0.00065
Br15 0.00128 0.00104 0.00375
Br16 0.00054 -0.00002 0.00042
Br17 0.00048 -0.00270 0.00063
Br18 -0.00122 -0.00151 -0.00003
Br19 0.00043 -0.00012 0.00077
Br20 -0.00060 0.00044 -0.00079
Br21 -0.00004 0.00039 -0.00061
Br22 0.02373 0.00861 0.00838
Br23 0.00012 -0.00040 0.00109
Br24 0.00011 -0.00109 0.00094
Br25 0.00218 0.00087 -0.00145
Br26 -0.00139 0.00025 -0.00015
Br27 0.00011 -0.00175 0.00061
Br28 -0.00044 0.00074 -0.00272
Br29 -0.00148 -0.00141 0.00021
Br30 -0.00002 0.00008 -0.00048
Br31 0.00085 0.00129 -0.00030
Br32 -0.00150 -0.00007 -0.00119
Br33 0.00086 -0.00057 -0.00119
Br34 -0.00054 -0.00049 -0.00069
Br35 0.00161 0.00023 -0.00049
Br36 0.00131 0.00073 0.00009
Pd1 0.00436 0.00039 -0.00024
Pd2 0.01255 0.01409 -0.00700
Hg1 -0.00400 -0.00064 0.00102
Hg2 0.00200 -0.00158 0.00251
Hg3 0.00108 0.00109 -0.00056
Hg4 -0.00072 0.00070 -0.00132
Hg5 0.00319 0.00032 0.00513
Hg6 0.00342 0.00191 0.00084

Na1 moved by -0.00390 -0.00590 0.01323
Na1 0.00493 0.01523 -0.02658
Na2 -0.00066 0.00072 0.00106
Na3 0.00100 -0.00280 0.00353
Na4 -0.00325 -0.00009 0.00341
Na5 -0.00073 -0.00131 0.00019
Na6 -0.00019 -0.00033 -0.00194
Na7 -0.00054 0.00015 0.00069
Na8 0.00070 0.00023 -0.00040
Na9 0.00198 0.00069 -0.00049
Ca1 -0.00047 0.00062 -0.00016
Cu1 -0.00112 0.00038 0.00042
Cu2 -0.01006 0.00819 -0.00208
Cu3 0.00024 0.00121 0.00034
Cu4 0.00065 0.00006 0.00476
Cu5 -0.00060 -0.00005 0.00076
Cu6 0.01907 0.00731 -0.04376
Cu7 -0.00290 -0.00071 0.00275
Cu8 0.00155 0.00032 0.00045
Cu9 -0.00048 -0.00019 0.00018
Br1 0.00206 -0.00935 0.00826
Br2 0.00107 -0.00987 0.01054
Br3 0.00132 -0.03847 -0.00754
Br4 0.00152 0.00048 -0.00123
Br5 -0.00046 0.00589 0.00356
Br6 -0.00155 -0.00008 0.00139
Br7 -0.00046 0.00016 0.00112
Br8 -0.00041 -0.00165 -0.00137
Br9 0.00061 -0.00115 -0.00006
Br10 0.00343 0.00282 0.00276
Br11 -0.01515 0.01364 -0.01963
Br12 0.00442 0.00131 -0.01089
Br13 -0.04416 -0.00761 0.06619
Br14 -0.00166 -0.00426 -0.00076
Br15 0.00160 0.00098 0.00335
Br16 -0.00001 -0.00082 -0.00029
Br17 0.00061 -0.00288 0.00079
Br18 -0.00134 -0.00126 -0.00001
Br19 0.00044 -0.00008 0.00071
Br20 -0.00067 0.00052 -0.00088
Br21 0.00022 0.00033 -0.00057
Br22 0.02385 0.00859 0.00762
Br23 -0.00013 -0.00049 0.00046
Br24 -0.00050 -0.00063 0.00063
Br25 0.00231 0.00078 -0.00170
Br26 -0.00114 0.00053 0.00019
Br27 -0.00740 -0.00379 0.00339
Br28 -0.00018 0.00043 -0.00241
Br29 -0.00146 -0.00134 -0.00052
Br30 -0.00001 0.00007 -0.00033
Br31 0.00051 0.00080 0.00035
Br32 -0.00162 -0.00005 -0.00140
Br33 0.00080 -0.00033 -0.00140
Br34 -0.00011 -0.00046 -0.00037
Br35 0.00178 0.00016 -0.00020
Br36 -0.00654 -0.00230 0.00038
Pd1 0.00453 0.00169 -0.00171
Pd2 0.01595 0.01432 -0.00726
Hg1 0.00067 -0.00020 -0.00105
Hg2 0.00201 -0.00083 0.00225
Hg3 0.00076 0.00096 0.00011
Hg4 -0.00027 0.00061 -0.00032
Hg5 0.00298 0.00049 0.00604
Hg6 0.00271 0.00269 -0.00137

Na1 moved by 0.00390 0.00590 -0.01323
Na1 -0.00575 -0.01525 0.02624
Na2 -0.00031 0.00020 0.00006
Na3 0.00113 -0.00268 0.00372
Na4 -0.00312 -0.00078 -0.00062
Na5 -0.00070 0.00002 -0.00137
Na6 -0.00054 0.00081 0.00052
Na7 -0.00030 0.00026 0.00067
Na8 0.00068 0.00052 -0.00087
Na9 0.00184 0.00051 -0.00042
Ca1 -0.00068 0.00076 -0.00036
Cu1 0.00087 -0.00082 0.00082
Cu2 -0.01016 0.00810 -0.00171
Cu3 0.00134 0.00019 0.00021
Cu4 0.00036 -0.00019 0.00408
Cu5 -0.00053 0.00012 0.00044
Cu6 0.01878 0.00697 -0.04395
Cu7 -0.00352 -0.00108 0.00116
Cu8 -0.00012 -0.00065 -0.00282
Cu9 -0.00085 -0.00007 0.00082
Br1 0.00070 0.00938 -0.00765
Br2 -0.00439 0.01048 -0.01057
Br3 0.00137 -0.03798 -0.00770
Br4 0.00099 0.00025 0.00018
Br5 0.00268 -0.00064 -0.00339
Br6 -0.00103 0.00004 0.00117
Br7 -0.00019 0.00091 0.00023
Br8 -0.00064 -0.00178 -0.00052
Br9 0.00078 -0.00091 -0.00017
Br10 0.00664 -0.00158 -0.00352
Br11 -0.01504 0.01388 -0.01909
Br12 0.00426 0.00132 -0.01050
Br13 -0.04371 -0.00754 0.06593
Br14 -0.00196 -0.00422 -0.00049
Br15 0.00133 0.00100 0.00362
Br16 0.00043 -0.00010 0.00028
Br17 0.00145 -0.00255 0.00054
Br18 -0.00175 -0.00199 0.00125
Br19 0.00019 -0.00018 0.00101
Br20 0.00037 0.00016 0.00005
Br21 -0.00012 0.00010 -0.00069
Br22 0.02381 0.00880 0.00807
Br23 0.00031 -0.00037 0.00176
Br24 0.00032 0.00018 0.00132
Br25 0.00223 0.00089 -0.00128
Br26 -0.00151 0.00013 -0.00041
Br27 0.00796 0.00310 -0.00237
Br28 -0.00031 0.00061 -0.00293
Br29 -0.00148 -0.00126 0.00010
Br30 -0.00008 -0.00012 -0.00057
Br31 0.00071 0.00078 -0.00059
Br32 -0.00177 -0.00048 -0.00210
Br33 0.00071 -0.00067 -0.00032
Br34 -0.00165 -0.00062 -0.00091
Br35 0.00262 0.00005 -0.00142
Br36 0.00467 0.00202 0.00052
Pd1 -0.00105 -0.00271 0.00077
Pd2 0.01354 0.01423 -0.00642
Hg1 -0.00234 0.00103 0.00322
Hg2 0.00139 -0.00059 0.00276
Hg3 0.00139 0.00158 -0.00164
Hg4 -0.00067 0.00048 -0.00257
Hg5 0.00322 0.00035 0.00525
Hg6 -0.00279 -0.00241 0.00318

Na2 moved by 0.01500 0.00002 0.00002
Na1 -0.00030 -0.00030 -0.00060
Na2 -0.02181 0.00033 0.00109
Na3 0.00126 -0.00273 0.00350
Na4 -0.00336 -0.00148 0.00157
Na5 -0.00072 -0.00173 -0.00036
Na6 -0.00093 0.00056 -0.00073
Na7 -0.00028 -0.00012 0.00039
Na8 0.00077 0.00089 -0.00054
Na9 0.00127 0.00098 -0.00054
Ca1 -0.00024 0.00034 -0.00003
Cu1 -0.00019 -0.00028 0.00047
Cu2 -0.00848 0.00870 0.00035
Cu3 0.00097 0.00062 0.00031
Cu4 -0.00155 0.00040 0.00598
Cu5 -0.00037 0.00000 0.00053
Cu6 0.02063 0.00626 -0.04394
Cu7 -0.00302 -0.00094 0.00195
Cu8 0.00059 -0.00004 -0.00126
Cu9 -0.00057 -0.00024 0.00056
Br1 0.00143 0.00021 0.00021
Br2 -0.00165 0.00026 0.00026
Br3 0.00115 -0.03821 -0.00715
Br4 0.00137 0.00026 -0.00032
Br5 0.00101 0.00256 0.00008
Br6 0.00119 -0.00175 0.00341
Br7 -0.00019 0.00053 0.00081
Br8 -0.00086 -0.00149 -0.00070
Br9 0.00068 -0.00099 -0.00009
Br10 0.00555 -0.00176 -0.00268
Br11 -0.00537 0.01899 -0.01762
Br12 0.00994 0.00324 -0.00811
Br13 -0.04459 -0.00761 0.06615
Br14 -0.00197 -0.00510 -0.00040
Br15 0.00140 0.00098 0.00331
Br16 0.00012 -0.00043 -0.00004
Br17 0.00059 -0.00292 0.00046
Br18 -0.00196 -0.00191 0.00051
Br19 0.00040 -0.00004 0.00070
Br20 0.00015 0.00061 -0.00030
Br21 -0.00046 -0.00023 -0.00022
Br22 0.02273 0.00907 0.00803
Br23 -0.00001 -0.00039 0.00112
Br24 -0.00020 -0.00020 0.00072
Br25 0.00472 -0.00131 -0.00377
Br26 -0.00138 0.00035 -0.00014
Br27 0.00026 -0.00035 0.00056
Br28 -0.00011 0.00070 -0.00263
Br29 -0.00102 -0.00230 0.00072
Br30 -0.00016 0.00004 -0.00047
Br31 0.00055 0.00082 -0.00011
Br32 -0.00158 -0.00040 -0.00173
Br33 0.00071 -0.00018 -0.00084
Br34 -0.00083 -0.00059 -0.00053
Br35 0.00237 -0.00001 -0.00138
Br36 -0.00105 0.00001 0.00062
Pd1 0.00202 -0.00068 -0.00072
Pd2 0.01585 0.01433 -0.00779
Hg1 -0.00062 0.00030 0.00115
Hg2 0.00015 0.00081 0.00017
Hg3 0.00069 0.00140 -0.00107
Hg4 0.00002 0.00034 -0.00183
Hg5 0.00579 0.00127 0.00178
Hg6 -0.00048 0.00051 0.00117

Na2 moved by -0.01500 -0.00002 -0.00002
Na1 -0.00046 0.00045 0.00008
Na2 0.02085 0.00084 -0.00003
Na3 0.00087 -0.00276 0.00376
Na4 -0.00299 0.00062 0.00125
Na5 -0.00072 0.00044 -0.00083
Na6 0.00020 -0.00009 -0.00069
Na7 -0.00054 0.00053 0.00098
Na8 0.00061 -0.00013 -0.00073
Na9 0.00255 0.00022 -0.00035
Ca1 -0.00090 0.00103 -0.00047
Cu1 -0.00006 -0.00015 0.00077
Cu2 -0.01174 0.00758 -0.00413
Cu3 0.00059 0.00078 0.00025
Cu4 0.00257 -0.00053 0.00286
Cu5 -0.00076 0.00006 0.00066
Cu6 0.01721 0.00802 -0.04377
Cu7 -0.00339 -0.00085 0.00196
Cu8 0.00083 -0.00029 -0.00112
Cu9 -0.00076 -0.00002 0.00043
Br1 0.00106 0.00025 -0.00001
Br2 -0.00135 -0.00017 0.00025
Br3 0.00155 -0.03824 -0.00810
Br4 0.00115 0.00046 -0.00074
Br5 0.00122 0.00259 0.00006
Br6 -0.00381 0.00172 -0.00086
Br7 -0.00046 0.00053 0.00055
Br8 -0.00019 -0.00193 -0.00119
Br9 0.00072 -0.00107 -0.00014
Br10 0.00454 0.00311 0.00199
Br11 -0.02538 0.00812 -0.02120
Br12 -0.00075 -0.00041 -0.01312
Br13 -0.04328 -0.00753 0.06597
Br14 -0.00164 -0.00340 -0.00084
Br15 0.00153 0.00100 0.00366
Br16 0.00029 -0.00048 0.00003
Br17 0.00146 -0.00251 0.00087
Br18 -0.00113 -0.00134 0.00073
Br19 0.00023 -0.00022 0.00102
Br20 -0.00045 0.00007 -0.00053
Br21 0.00056 0.00066 -0.00104
Br22 0.02492 0.00833 0.00767
Br23 0.00020 -0.00047 0.00111
Br24 0.00002 -0.00024 0.00123
Br25 -0.00022 0.00295 0.00077
Br26 -0.00128 0.00031 -0.00008
Br27 0.00012 -0.00039 0.00041
Br28 -0.00037 0.00034 -0.00270
Br29 -0.00189 -0.00034 -0.00110
Br30 0.00007 -0.00009 -0.00044
Br31 0.00067 0.00076 -0.00013
Br32 -0.00181 -0.00013 -0.00177
Br33 0.00080 -0.00082 -0.00087
Br34 -0.00093 -0.00050 -0.00076
Br35 0.00203 0.00022 -0.00025
Br36 -0.00079 -0.00032 0.00034
Pd1 0.00146 -0.00033 -0.00023
Pd2 0.01365 0.01422 -0.00588
Hg1 -0.00105 0.00054 0.00103
Hg2 0.00326 -0.00222 0.00485
Hg3 0.00144 0.00114 -0.00046
Hg4 -0.00097 0.00074 -0.00109
Hg5 0.00043 -0.00041 0.00947
Hg6 0.00040 -0.00023 0.00065

Na2 moved by -0.00515 0.01409 -0.00001
Na1 -0.00056 0.00079 0.00035
Na2 0.00665 -0.02889 0.00087
Na3 0.00102 -0.00290 0.00358
Na4 -0.00416 0.00232 0.00161
Na5 -0.00180 0.00186 -0.00073
Na6 0.00014 -0.00112 -0.00083
Na7 -0.00068 0.00109 0.00137
Na8 0.00103 0.00063 -0.00058
Na9 0.00250 -0.00120 -0.00051
Ca1 -0.00175 0.00241 -0.00191
Cu1 -0.00018 -0.00022 0.00041
Cu2 -0.01017 0.00811 -0.00202
Cu3 0.00060 0.00096 0.00046
Cu4 0.00243 0.00070 0.00495
Cu5 -0.00068 0.00039 0.00049
Cu6 0.01915 0.00615 -0.04387
Cu7 -0.00315 -0.00114 0.00189
Cu8 0.00097 -0.00026 -0.00099
Cu9 -0.00076 -0.00024 0.00046
Br1 0.00099 0.00019 -0.00026
Br2 -0.00130 -0.00045 0.00022
Br3 0.00157 -0.03814 -0.00808
Br4 0.00075 -0.00016 -0.00045
Br5 0.00103 0.00259 0.00009
Br6 -0.00567 0.00525 -0.00390
Br7 -0.00038 -0.00013 0.00063
Br8 -0.00002 -0.00184 -0.00106
Br9 0.00078 -0.00105 0.00006
Br10 0.00389 0.00703 0.00572
Br11 -0.01340 0.01610 -0.01906
Br12 0.00427 0.00109 -0.01055
Br13 -0.04386 -0.00725 0.06602
Br14 -0.00194 -0.00412 -0.00064
Br15 0.00136 0.00121 0.00360
Br16 0.00062 -0.00039 0.00017
Br17 0.00102 -0.00262 0.00061
Br18 -0.00162 -0.00203 0.00061
Br19 0.00002 -0.00053 0.00122
Br20 -0.00045 -0.00011 -0.00066
Br21 0.00019 0.00030 -0.00052
Br22 0.02362 0.00898 0.00774
Br23 0.00037 -0.00054 0.00093
Br24 -0.00034 0.00013 0.00076
Br25 -0.00143 0.00621 0.00327
Br26 -0.00098 0.00048 0.00047
Br27 0.00008 -0.00050 0.00024
Br28 -0.00029 -0.00004 -0.00201
Br29 -0.00268 0.00490 -0.00585
Br30 0.00015 -0.00025 -0.00026
Br31 0.00075 0.00072 0.00010
Br32 -0.00205 0.00028 -0.00140
Br33 0.00113 -0.00167 -0.00096
Br34 -0.00103 -0.00054 -0.00106
Br35 0.00220 0.00010 -0.00085
Br36 -0.00058 -0.00052 0.00042
Pd1 0.00162 -0.00017 -0.00060
Pd2 0.01278 0.01359 -0.00670
Hg1 -0.00120 0.00051 0.00099
Hg2 0.00489 0.00069 0.00143
Hg3 0.00212 0.00257 -0.00109
Hg4 -0.00127 0.00079 -0.00117
Hg5 0.00326 -0.00035 0.00559
Hg6 0.00044 0.00018 0.00123

Na2 moved by 0.00515 -0.01409 0.00001
Na1 -0.00020 -0.00064 -0.00087
Na2 -0.00763 0.02976 0.00030
Na3 0.00111 -0.00258 0.00368
Na4 -0.00222 -0.00314 0.00120
Na5 0.00038 -0.00319 -0.00045
Na6 -0.00087 0.00159 -0.00058
Na7 -0.00015 -0.00068 0.00000
Na8 0.00035 0.00013 -0.00069
Na9 0.00131 0.00240 -0.00039
Ca1 0.00060 -0.00102 0.00139
Cu1 -0.00006 -0.00021 0.00082
Cu2 -0.01006 0.00817 -0.00178
Cu3 0.00096 0.00044 0.00009
Cu4 -0.00143 -0.00082 0.00390
Cu5 -0.00046 -0.00033 0.00071
Cu6 0.01871 0.00813 -0.04384
Cu7 -0.00326 -0.00065 0.00202
Cu8 0.00045 -0.00007 -0.00138
Cu9 -0.00056 -0.00001 0.00054
Br1 0.00150 0.00026 0.00046
Br2 -0.00170 0.00054 0.00029
Br3 0.00113 -0.03830 -0.00717
Br4 0.00176 0.00088 -0.00061
Br5 0.00119 0.00255 0.00005
Br6 0.00317 -0.00552 0.00680
Br7 -0.00027 0.00120 0.00073
Br8 -0.00104 -0.00159 -0.00083
Br9 0.00061 -0.00101 -0.00029
Br10 0.00607 -0.00548 -0.00610
Br11 -0.01677 0.01145 -0.01966
Br12 0.00437 0.00152 -0.01085
Br13 -0.04401 -0.00790 0.06610
Br14 -0.00168 -0.00436 -0.00061
Br15 0.00157 0.00077 0.00337
Br16 -0.00021 -0.00053 -0.00018
Br17 0.00104 -0.00281 0.00072
Br18 -0.00147 -0.00122 0.00063
Br19 0.00061 0.00027 0.00050
Br20 0.00016 0.00079 -0.00016
Br21 -0.00009 0.00013 -0.00073
Br22 0.02404 0.00841 0.00794
Br23 -0.00018 -0.00033 0.00130
Br24 0.00016 -0.00058 0.00119
Br25 0.00609 -0.00481 -0.00660
Br26 -0.00167 0.00019 -0.00068
Br27 0.00029 -0.00023 0.00072
Br28 -0.00020 0.00108 -0.00334
Br29 -0.00029 -0.00721 0.00505
Br30 -0.00024 0.00020 -0.00065
Br31 0.00046 0.00086 -0.00034
Br32 -0.00133 -0.00081 -0.00211
Br33 0.00038 0.00067 -0.00075
Br34 -0.00073 -0.00055 -0.00022
Br35 0.00220 0.00011 -0.00077
Br36 -0.00125 0.00021 0.00054
Pd1 0.00186 -0.00084 -0.00035
Pd2 0.01670 0.01494 -0.00698
Hg1 -0.00046 0.00033 0.00119
Hg2 -0.00150 -0.00211 0.00358
Hg3 0.00003 -0.00003 -0.00044
Hg4 0.00032 0.00030 -0.00175
Hg5 0.00292 0.00119 0.00572
Hg6 -0.00052 0.00009 0.00060

Na2 moved by -0.00390 -0.00590 0.01323
Na1 -0.00037 0.00046 0.00035
Na2 0.00568 0.01320 -0.02749
Na3 0.00086 -0.00286 0.00396
Na4 -0.00237 -0.00109 -0.00040
Na5 -0.00006 -0.00126 -0.00225
Na6 -0.00015 0.00076 0.00136
Na7 -0.00044 0.00046 0.00134
Na8 0.00035 0.00006 -0.00089
Na9 0.00184 0.00130 0.00219
Ca1 0.00076 -0.00103 0.00228
Cu1 -0.00009 -0.00023 0.00122
Cu2 -0.01063 0.00790 -0.00272
Cu3 0.00047 0.00055 0.00030
Cu4 0.00226 0.00032 0.00373
Cu5 -0.00036 0.00004 0.00080
Cu6 0.01839 0.00773 -0.04390
Cu7 -0.00300 -0.00077 0.00204
Cu8 0.00093 0.00000 -0.00104
Cu9 -0.00055 -0.00007 0.00074
Br1 0.00107 0.00010 -0.00027
Br2 -0.00138 0.00010 0.00037
Br3 0.00111 -0.03849 -0.00743
Br4 0.00159 0.00081 -0.00008
Br5 0.00113 0.00251 -0.00014
Br6 0.00345 -0.00571 0.00905
Br7 -0.00034 0.00115 0.00106
Br8 -0.00047 -0.00170 -0.00058
Br9 0.00055 -0.00102 -0.00057
Br10 0.00434 0.00450 0.00418
Br11 -0.01886 0.01129 -0.01921
Br12 0.00384 0.00124 -0.01045
Br13 -0.04362 -0.00743 0.06601
Br14 -0.00167 -0.00414 -0.00055
Br15 0.00189 0.00101 0.00330
Br16 -0.00041 -0.00052 -0.00011
Br17 0.00117 -0.00267 0.00074
Br18 -0.00125 -0.00128 0.00067
Br19 0.00067 0.00027 0.00030
Br20 -0.00049 -0.00003 -0.00062
Br21 -0.00016 0.00024 -0.00069
Br22 0.02431 0.00851 0.00798
Br23 0.00027 -0.00041 0.00101
Br24 -0.00032 -0.00063 0.00099
Br25 0.00005 0.00300 0.00263
Br26 -0.00173 0.00022 -0.00093
Br27 0.00011 -0.00050 0.00030
Br28 -0.00024 0.00117 -0.00378
Br29 -0.00031 -0.00769 0.00713
Br30 -0.00029 0.00016 -0.00103
Br31 0.00048 0.00092 -0.00049
Br32 -0.00123 -0.00068 -0.00190
Br33 0.00061 0.00007 -0.00070
Br34 -0.00083 -0.00056 -0.00091
Br35 0.00189 -0.00002 -0.00074
Br36 -0.00071 -0.00033 0.00039
Pd1 0.00151 -0.00062 -0.00038
Pd2 0.01332 0.01420 -0.00687
Hg1 -0.00048 0.00039 0.00167
Hg2 -0.00194 -0.00366 0.00388
Hg3 -0.00010 -0.00023 -0.00067
Hg4 -0.00102 0.00044 -0.00166
Hg5 0.00093 0.00023 0.00615
Hg6 0.00005 0.00034 0.00129

Na2 moved by 0.00390 0.00590 -0.01323
Na1 -0.00039 -0.00031 -0.00087
Na2 -0.00663 -0.01240 0.02870
Na3 0.00127 -0.00262 0.00329
Na4 -0.00400 0.00023 0.00322
Na5 -0.00137 -0.00003 0.00106
Na6 -0.00058 -0.00028 -0.00275
Na7 -0.00039 -0.00004 0.00002
Na8 0.00103 0.00069 -0.00038
Na9 0.00197 -0.00011 -0.00313
Ca1 -0.00192 0.00242 -0.00280
Cu1 -0.00016 -0.00020 0.00001
Cu2 -0.00960 0.00839 -0.00108
Cu3 0.00109 0.00085 0.00025
Cu4 -0.00124 -0.00044 0.00512
Cu5 -0.00077 0.00002 0.00040
Cu6 0.01947 0.00655 -0.04381
Cu7 -0.00342 -0.00102 0.00187
Cu8 0.00049 -0.00033 -0.00134
Cu9 -0.00077 -0.00018 0.00026
Br1 0.00143 0.00036 0.00047
Br2 -0.00162 -0.00001 0.00014
Br3 0.00159 -0.03795 -0.00781
Br4 0.00093 -0.00009 -0.00099
Br5 0.00109 0.00264 0.00028
Br6 -0.00585 0.00524 -0.00603
Br7 -0.00032 -0.00009 0.00030
Br8 -0.00058 -0.00173 -0.00131
Br9 0.00084 -0.00104 0.00034
Br10 0.00569 -0.00304 -0.00482
Br11 -0.01135 0.01622 -0.01954
Br12 0.00482 0.00137 -0.01093
Br13 -0.04425 -0.00771 0.06611
Br14 -0.00195 -0.00434 -0.00070
Br15 0.00103 0.00098 0.00367
Br16 0.00083 -0.00040 0.00011
Br17 0.00089 -0.00275 0.00059
Br18 -0.00183 -0.00198 0.00057
Br19 -0.00004 -0.00054 0.00142
Br20 0.00020 0.00070 -0.00021
Br21 0.00025 0.00019 -0.00057
Br22 0.02336 0.00889 0.00770
Br23 -0.00008 -0.00046 0.00122
Br24 0.00014 0.00018 0.00096
Br25 0.00450 -0.00144 -0.00568
Br26 -0.00092 0.00044 0.00071
Br27 0.00027 -0.00024 0.00067
Br28 -0.00024 -0.00013 -0.00156
Br29 -0.00277 0.00565 -0.00807
Br30 0.00020 -0.00021 0.00012
Br31 0.00074 0.00066 0.00025
Br32 -0.00215 0.00014 -0.00161
Br33 0.00090 -0.00107 -0.00102
Br34 -0.00093 -0.00053 -0.00038
Br35 0.00251 0.00023 -0.00089
Br36 -0.00113 0.00002 0.00058
Pd1 0.00197 -0.00039 -0.00057
Pd2 0.01617 0.01434 -0.00681
Hg1 -0.00119 0.00045 0.00051
Hg2 0.00531 0.00222 0.00114
Hg3 0.00226 0.00277 -0.00085
Hg4 0.00007 0.00066 -0.00125
Hg5 0.00528 0.00061 0.00516
Hg6 -0.00013 -0.00006 0.00053

Na3 moved by 0.01500 0.00002 0.00002
Na1 -0.00023 0.00050 -0.00009
Na2 -0.00029 0.00049 0.00040
Na3 -0.03804 -0.00829 0.00885
Na4 -0.00313 -0.00020 0.00133
Na5 -0.00043 -0.00070 -0.00060
Na6 0.00090 0.00034 -0.00042
Na7 -0.00030 -0.00024 0.00030
Na8 0.00079 -0.00002 -0.00109
Na9 0.00205 0.00050 -0.00046
Ca1 -0.00175 0.00165 -0.00063
Cu1 0.00038 0.00002 0.00080
Cu2 -0.01017 0.00775 -0.00147
Cu3 0.00057 0.00047 0.00035
Cu4 0.00066 -0.00019 0.00420
Cu5 -0.00054 0.00000 0.00031
Cu6 0.01845 0.00735 -0.04339
Cu7 -0.00332 -0.00088 0.00182
Cu8 0.00085 -0.00021 -0.00113
Cu9 0.00154 -0.00158 -0.00120
Br1 0.00085 0.00007 0.00003
Br2 -0.00169 -0.00001 0.00026
Br3 0.00159 -0.03868 -0.00728
Br4 0.00133 0.00041 -0.00044
Br5 0.00067 0.00205 0.00053
Br6 -0.00194 0.00007 0.00156
Br7 -0.00050 0.00074 0.00078
Br8 -0.00041 -0.00168 -0.00099
Br9 0.00022 -0.00095 0.00007
Br10 0.00551 0.00065 -0.00014
Br11 -0.01514 0.01370 -0.01902
Br12 0.00438 0.00132 -0.01067
Br13 -0.04369 -0.00897 0.06725
Br14 -0.00188 -0.00418 -0.00059
Br15 0.00141 0.00098 0.00346
Br16 0.00024 -0.00062 0.00021
Br17 0.00094 -0.00259 0.00063
Br18 -0.00144 -0.00177 0.00071
Br19 0.00045 -0.00014 0.00067
Br20 -0.00028 0.00046 -0.00038
Br21 0.00079 -0.00326 -0.00373
Br22 0.02389 0.00875 0.00786
Br23 0.00016 -0.00041 0.00118
Br24 -0.00001 -0.00016 0.00095
Br25 0.00211 0.00090 -0.00138
Br26 0.00060 -0.00137 0.00228
Br27 0.00044 -0.00089 0.00055
Br28 -0.00047 0.00083 -0.00315
Br29 -0.00143 -0.00138 -0.00011
Br30 0.00230 -0.00283 -0.00320
Br31 0.01655 0.00554 0.00378
Br32 0.01435 0.00769 0.00001
Br33 0.00084 -0.00061 -0.00056
Br34 -0.00066 -0.00029 -0.00052
Br35 0.00208 0.00043 -0.00063
Br36 -0.00079 -0.00026 0.00051
Pd1 0.00193 -0.00045 -0.00056
Pd2 0.01269 0.01590 -0.00960
Hg1 -0.00251 0.00431 -0.00279
Hg2 0.00489 -0.00233 0.00053
Hg3 0.00120 0.00135 -0.00050
Hg4 -0.00078 0.00055 -0.00123
Hg5 0.00308 0.00035 0.00566
Hg6 0.00018 0.00000 0.00016

Na3 moved by -0.01500 -0.00002 -0.00002
Na1 -0.00053 -0.00035 -0.00042
Na2 -0.00069 0.00044 0.00072
Na3 0.04036 0.00275 -0.00148
Na4 -0.00323 -0.00065 0.00149
Na5 -0.00100 -0.00060 -0.00058
Na6 -0.00164 0.00013 -0.00099
Na7 -0.00053 0.00065 0.00107
Na8 0.00059 0.00077 -0.00017
Na9 0.00177 0.00070 -0.00045
Ca1 0.00060 -0.00027 0.00009
Cu1 -0.00062 -0.00046 0.00043
Cu2 -0.01003 0.00853 -0.00232
Cu3 0.00100 0.00092 0.00021
Cu4 0.00035 0.00006 0.00465
Cu5 -0.00059 0.00006 0.00089
Cu6 0.01940 0.00694 -0.04431
Cu7 -0.00310 -0.00091 0.00209
Cu8 0.00058 -0.00012 -0.00124
Cu9 -0.00292 0.00135 0.00224
Br1 0.00165 0.00038 0.00017
Br2 -0.00131 0.00010 0.00025
Br3 0.00110 -0.03776 -0.00796
Br4 0.00119 0.00032 -0.00062
Br5 0.00156 0.00310 -0.00039
Br6 -0.00064 -0.00011 0.00100
Br7 -0.00014 0.00032 0.00058
Br8 -0.00065 -0.00175 -0.00090
Br9 0.00117 -0.00111 -0.00029
Br10 0.00457 0.00068 -0.00059
Br11 -0.01505 0.01382 -0.01970
Br12 0.00429 0.00130 -0.01071
Br13 -0.04415 -0.00622 0.06491
Br14 -0.00173 -0.00431 -0.00066
Br15 0.00152 0.00100 0.00351
Br16 0.00017 -0.00030 -0.00021
Br17 0.00112 -0.00283 0.00070
Br18 -0.00164 -0.00148 0.00053
Br19 0.00018 -0.00013 0.00104
Br20 -0.00002 0.00022 -0.00045
Br21 -0.00071 0.00365 0.00242
Br22 0.02377 0.00864 0.00783
Br23 0.00003 -0.00045 0.00106
Br24 -0.00017 -0.00029 0.00100
Br25 0.00242 0.00077 -0.00159
Br26 -0.00329 0.00204 -0.00250
Br27 -0.00007 0.00016 0.00041
Br28 -0.00002 0.00021 -0.00218
Br29 -0.00150 -0.00123 -0.00030
Br30 -0.00239 0.00281 0.00233
Br31 -0.01634 -0.00439 -0.00414
Br32 -0.01684 -0.00768 -0.00355
Br33 0.00067 -0.00039 -0.00116
Br34 -0.00110 -0.00080 -0.00076
Br35 0.00232 -0.00023 -0.00100
Br36 -0.00105 -0.00005 0.00046
Pd1 0.00155 -0.00056 -0.00039
Pd2 0.01678 0.01264 -0.00409
Hg1 0.00087 -0.00349 0.00499
Hg2 -0.00149 0.00089 0.00446
Hg3 0.00095 0.00119 -0.00101
Hg4 -0.00017 0.00054 -0.00168
Hg5 0.00311 0.00050 0.00563
Hg6 -0.00027 0.00028 0.00167

Na3 moved by -0.00515 0.01409 -0.00001
Na1 -0.00017 0.00028 -0.00014
Na2 -0.00054 0.00029 0.00042
Na3 0.00933 -0.03048 0.00214
Na4 -0.00298 -0.00034 0.00133
Na5 -0.00083 -0.00058 -0.00052
Na6 -0.00031 0.00010 -0.00065
Na7 -0.00051 0.00103 0.00127
Na8 0.00055 0.00112 0.00009
Na9 0.00151 0.00118 -0.00097
Ca1 0.00079 -0.00238 -0.00002
Cu1 -0.00046 -0.00045 0.00028
Cu2 -0.01097 0.00900 -0.00208
Cu3 0.00065 0.00122 0.00031
Cu4 0.00043 0.00014 0.00443
Cu5 -0.00059 -0.00002 0.00067
Cu6 0.01999 0.00696 -0.04523
Cu7 -0.00321 -0.00110 0.00195
Cu8 0.00063 0.00008 -0.00113
Cu9 -0.00282 -0.00103 0.00004
Br1 0.00125 0.00005 -0.00004
Br2 -0.00160 -0.00006 0.00020
Br3 0.00110 -0.03874 -0.00752
Br4 0.00111 0.00026 -0.00068
Br5 0.00155 0.00277 0.00005
Br6 -0.00168 0.00009 0.00142
Br7 0.00026 -0.00001 0.00038
Br8 -0.00052 -0.00172 -0.00105
Br9 0.00076 -0.00079 0.00008
Br10 0.00454 0.00050 -0.00039
Br11 -0.01517 0.01440 -0.01980
Br12 0.00446 0.00130 -0.01040
Br13 -0.04666 -0.00177 0.05858
Br14 -0.00180 -0.00430 -0.00062
Br15 0.00167 0.00105 0.00378
Br16 0.00016 0.00000 0.00009
Br17 0.00114 -0.00297 0.00066
Br18 -0.00157 -0.00159 0.00041
Br19 0.00024 -0.00011 0.00083
Br20 0.00008 0.00010 -0.00051
Br21 -0.00126 0.00976 0.00746
Br22 0.02376 0.00866 0.00831
Br23 -0.00001 -0.00052 0.00093
Br24 -0.00020 -0.00061 0.00103
Br25 0.00232 0.00074 -0.00150
Br26 -0.00502 0.00549 -0.00499
Br27 0.00011 -0.00105 0.00056
Br28 0.00023 0.00023 -0.00195
Br29 -0.00150 -0.00109 0.00020
Br30 -0.00344 0.00645 0.00579
Br31 0.00055 0.00183 -0.00020
Br32 0.00053 0.00106 -0.00155
Br33 0.00061 -0.00043 -0.00125
Br34 -0.00084 -0.00101 -0.00066
Br35 0.00256 -0.00027 -0.00091
Br36 -0.00078 -0.00049 0.00056
Pd1 0.00161 -0.00025 -0.00064
Pd2 0.01672 0.01505 -0.00683
Hg1 0.00317 0.00179 0.00080
Hg2 -0.00216 -0.00243 0.00279
Hg3 0.00106 0.00132 -0.00057
Hg4 -0.00036 0.00051 -0.00119
Hg5 0.00295 0.00051 0.00512
Hg6 -0.00041 0.00125 0.00107

Na3 moved by 0.00515 -0.01409 0.00001
Na1 -0.00059 -0.00013 -0.00037
Na2 -0.00043 0.00063 0.00070
Na3 -0.00733 0.02525 0.00528
Na4 -0.00338 -0.00052 0.00149
Na5 -0.00060 -0.00071 -0.00066
Na6 -0.00042 0.00037 -0.00076
Na7 -0.00032 -0.00063 0.00010
Na8 0.00084 -0.00037 -0.00135
Na9 0.00231 0.00002 0.00006
Ca1 -0.00194 0.00377 -0.00050
Cu1 0.00021 0.00002 0.00095
Cu2 -0.00925 0.00729 -0.00171
Cu3 0.00091 0.00018 0.00025
Cu4 0.00058 -0.00026 0.00441
Cu5 -0.00054 0.00008 0.00052
Cu6 0.01787 0.00732 -0.04248
Cu7 -0.00321 -0.00069 0.00195
Cu8 0.00079 -0.00041 -0.00125
Cu9 0.00148 0.00076 0.00096
Br1 0.00124 0.00041 0.00023
Br2 -0.00140 0.00016 0.00031
Br3 0.00160 -0.03770 -0.00772
Br4 0.00141 0.00046 -0.00039
Br5 0.00067 0.00238 0.00010
Br6 -0.00090 -0.00013 0.00115
Br7 -0.00091 0.00107 0.00098
Br8 -0.00053 -0.00171 -0.00084
Br9 0.00063 -0.00127 -0.00030
Br10 0.00553 0.00083 -0.00033
Br11 -0.01502 0.01312 -0.01892
Br12 0.00421 0.00133 -0.01099
Br13 -0.04124 -0.01319 0.07321
Br14 -0.00182 -0.00419 -0.00063
Br15 0.00126 0.00093 0.00319
Br16 0.00025 -0.00091 -0.00010
Br17 0.00092 -0.00245 0.00067
Br18 -0.00152 -0.00166 0.00083
Br19 0.00039 -0.00015 0.00089
Br20 -0.00038 0.00058 -0.00032
Br21 0.00157 -0.00973 -0.00922
Br22 0.02390 0.00873 0.00738
Br23 0.00021 -0.00035 0.00131
Br24 0.00002 0.00016 0.00092
Br25 0.00221 0.00094 -0.00148
Br26 0.00244 -0.00504 0.00509
Br27 0.00027 0.00032 0.00040
Br28 -0.00072 0.00081 -0.00339
Br29 -0.00144 -0.00151 -0.00062
Br30 0.00321 -0.00631 -0.00634
Br31 0.00076 -0.00021 -0.00001
Br32 -0.00399 -0.00166 -0.00196
Br33 0.00090 -0.00058 -0.00046
Br34 -0.00092 -0.00008 -0.00062
Br35 0.00184 0.00048 -0.00072
Br36 -0.00105 0.00018 0.00041
Pd1 0.00187 -0.00076 -0.00031
Pd2 0.01279 0.01349 -0.00685
Hg1 -0.00486 -0.00094 0.00138
Hg2 0.00556 0.00103 0.00223
Hg3 0.00109 0.00122 -0.00095
Hg4 -0.00059 0.00058 -0.00172
Hg5 0.00325 0.00034 0.00617
Hg6 0.00032 -0.00097 0.00076

Na3 moved by -0.00390 -0.00590 0.01323
Na1 -0.00064 -0.00032 -0.00056
Na2 -0.00066 0.00043 0.00095
Na3 0.01796 0.01118 -0.02644
Na4 -0.00343 -0.00070 0.00177
Na5 -0.00082 -0.00055 -0.00043
Na6 -0.00117 0.00026 -0.00106
Na7 -0.00041 0.00083 0.00136
Na8 0.00073 0.00071 -0.00003
Na9 0.00241 -0.00011 0.00043
Ca1 -0.00018 0.00145 0.00421
Cu1 -0.00022 -0.00039 0.00052
Cu2 -0.00816 0.00737 -0.00260
Cu3 0.00109 0.00060 -0.00008
Cu4 0.00037 0.00006 0.00491
Cu5 -0.00080 0.00009 0.00079
Cu6 0.01819 0.00708 -0.04231
Cu7 -0.00326 -0.00100 0.00193
Cu8 0.00049 -0.00035 -0.00124
Cu9 -0.00251 0.00030 0.00026
Br1 0.00145 0.00040 0.00031
Br2 -0.00132 0.00014 0.00026
Br3 0.00158 -0.03744 -0.00783
Br4 0.00117 0.00030 -0.00080
Br5 0.00077 0.00261 0.00007
Br6 -0.00103 -0.00017 0.00121
Br7 -0.00012 0.00034 0.00052
Br8 -0.00049 -0.00174 -0.00135
Br9 0.00093 -0.00106 0.00000
Br10 0.00561 0.00087 -0.00038
Br11 -0.01486 0.01360 -0.02002
Br12 0.00405 0.00133 -0.01109
Br13 -0.04063 -0.01581 0.07633
Br14 -0.00181 -0.00418 -0.00081
Br15 0.00127 0.00098 0.00329
Br16 0.00076 -0.00031 -0.00049
Br17 0.00100 -0.00251 0.00081
Br18 -0.00154 -0.00170 0.00039
Br19 -0.00009 -0.00022 0.00028
Br20 0.00009 0.00027 -0.00055
Br21 -0.00090 0.00502 0.00286
Br22 0.02386 0.00882 0.00716
Br23 -0.00002 -0.00054 0.00085
Br24 0.00006 0.00034 0.00074
Br25 0.00237 0.00083 -0.00179
Br26 0.00289 -0.00488 0.00599
Br27 0.00025 0.00050 0.00083
Br28 -0.00011 0.00031 -0.00198
Br29 -0.00164 -0.00113 -0.00119
Br30 -0.00206 0.00370 0.00451
Br31 -0.00376 -0.00099 -0.00042
Br32 -0.00903 -0.00404 -0.00253
Br33 0.00072 -0.00085 -0.00160
Br34 -0.00098 -0.00040 -0.00061
Br35 0.00222 0.00003 -0.00043
Br36 -0.00104 0.00017 0.00062
Pd1 0.00153 -0.00073 -0.00051
Pd2 0.01245 0.01269 -0.00609
Hg1 -0.00535 -0.00352 0.00179
Hg2 -0.00098 0.00019 0.00288
Hg3 0.00127 0.00138 -0.00011
Hg4 -0.00049 0.00067 -0.00087
Hg5 0.00325 0.00024 0.00632
Hg6 -0.00027 -0.00046 0.00105

Na3 moved by 0.00390 0.00590 -0.01323
Na1 -0.00012 0.00048 0.00005
Na2 -0.00032 0.00049 0.00017
Na3 -0.01591 -0.01694 0.03371
Na4 -0.00293 -0.00015 0.00105
Na5 -0.00061 -0.00074 -0.00075
Na6 0.00043 0.00021 -0.00035
Na7 -0.00042 -0.00043 0.00000
Na8 0.00065 0.00005 -0.00123
Na9 0.00141 0.00131 -0.00133
Ca1 -0.00097 -0.00005 -0.00468
Cu1 -0.00002 -0.00004 0.00072
Cu2 -0.01207 0.00892 -0.00117
Cu3 0.00047 0.00080 0.00063
Cu4 0.00063 -0.00019 0.00392
Cu5 -0.00033 -0.00003 0.00040
Cu6 0.01966 0.00720 -0.04540
Cu7 -0.00316 -0.00079 0.00197
Cu8 0.00094 0.00002 -0.00114
Cu9 0.00118 -0.00056 0.00073
Br1 0.00104 0.00006 -0.00011
Br2 -0.00168 -0.00005 0.00025
Br3 0.00112 -0.03900 -0.00741
Br4 0.00134 0.00042 -0.00027
Br5 0.00146 0.00253 0.00008
Br6 -0.00155 0.00014 0.00136
Br7 -0.00053 0.00072 0.00084
Br8 -0.00056 -0.00169 -0.00054
Br9 0.00046 -0.00100 -0.00022
Br10 0.00446 0.00045 -0.00035
Br11 -0.01533 0.01392 -0.01871
Br12 0.00463 0.00130 -0.01029
Br13 -0.04740 0.00120 0.05519
Br14 -0.00180 -0.00431 -0.00044
Br15 0.00166 0.00100 0.00368
Br16 -0.00035 -0.00061 0.00048
Br17 0.00105 -0.00292 0.00052
Br18 -0.00155 -0.00155 0.00085
Br19 0.00072 -0.00005 0.00144
Br20 -0.00039 0.00041 -0.00028
Br21 0.00104 -0.00469 -0.00413
Br22 0.02380 0.00858 0.00853
Br23 0.00021 -0.00033 0.00139
Br24 -0.00024 -0.00079 0.00121
Br25 0.00216 0.00084 -0.00119
Br26 -0.00537 0.00516 -0.00580
Br27 0.00013 -0.00123 0.00013
Br28 -0.00038 0.00072 -0.00336
Br29 -0.00129 -0.00148 0.00077
Br30 0.00190 -0.00358 -0.00528
Br31 0.00496 0.00258 0.00015
Br32 0.00579 0.00357 -0.00091
Br33 0.00079 -0.00016 -0.00011
Br34 -0.00078 -0.00068 -0.00068
Br35 0.00218 0.00018 -0.00120
Br36 -0.00080 -0.00048 0.00034
Pd1 0.00195 -0.00028 -0.00045
Pd2 0.01707 0.01587 -0.00759
Hg1 0.00363 0.00433 0.00038
Hg2 0.00437 -0.00161 0.00214
Hg3 0.00087 0.00116 -0.00142
Hg4 -0.00046 0.00041 -0.00205
Hg5 0.00295 0.00061 0.00497
Hg6 0.00018 0.00073 0.00077

Na4 moved by 0.01500 0.00002 0.00002
Na1 -0.00097 0.00035 -0.00038
Na2 -0.00068 -0.00063 0.00094
Na3 0.00111 -0.00251 0.00347
Na4 -0.03679 -0.00496 0.00392
Na5 -0.00104 -0.00170 -0.00037
Na6 -0.00041 0.00011 -0.00076
Na7 -0.00029 0.00012 0.00070
Na8 0.00224 0.00093 -0.00042
Na9 0.00207 0.00013 -0.00085
Ca1 -0.00215 0.00167 -0.00046
Cu1 -0.00011 -0.00027 0.00043
Cu2 -0.00975 0.00815 -0.00170
Cu3 0.00104 0.00069 0.00022
Cu4 0.00046 -0.00010 0.00459
Cu5 -0.00025 -0.00001 0.00047
Cu6 0.01935 0.00938 -0.04353
Cu7 -0.00330 -0.00073 0.00195
Cu8 0.00094 -0.00017 -0.00137
Cu9 -0.00060 -0.00014 0.00043
Br1 0.00126 0.00028 0.00018
Br2 -0.00046 -0.00263 -0.00245
Br3 0.01523 -0.03267 -0.00619
Br4 0.01574 0.00539 0.00422
Br5 0.00114 0.00257 0.00010
Br6 -0.00116 0.00020 0.00129
Br7 -0.00064 0.00072 0.00112
Br8 -0.00038 -0.00189 -0.00077
Br9 0.00063 -0.00101 -0.00004
Br10 0.00614 -0.00076 0.00108
Br11 -0.01498 0.01347 -0.01956
Br12 0.00393 0.00144 -0.01071
Br13 -0.04407 -0.00778 0.06640
Br14 -0.00303 -0.00368 -0.00044
Br15 0.00133 0.00108 0.00346
Br16 0.00014 -0.00057 -0.00008
Br17 0.00064 -0.00268 0.00059
Br18 -0.00211 -0.00272 0.00118
Br19 0.00039 -0.00021 0.00124
Br20 -0.00022 0.00036 -0.00040
Br21 -0.00043 -0.00001 -0.00068
Br22 0.02328 0.00839 0.00758
Br23 0.00019 -0.00036 0.00103
Br24 -0.00009 -0.00019 0.00101
Br25 0.00230 0.00113 -0.00156
Br26 -0.00109 0.00029 0.00018
Br27 0.00020 -0.00038 0.00015
Br28 -0.00029 0.00063 -0.00253
Br29 0.00040 -0.00356 -0.00199
Br30 0.00002 -0.00010 -0.00032
Br31 0.00066 0.00074 -0.00001
Br32 -0.00127 -0.00094 -0.00099
Br33 0.00183 -0.00205 0.00026
Br34 -0.00100 -0.00049 -0.00073
Br35 0.00214 0.00014 -0.00082
Br36 -0.00092 -0.00011 0.00054
Pd1 0.00308 -0.00093 -0.00148
Pd2 0.01301 0.01596 -0.00942
Hg1 -0.00128 0.00070 0.00121
Hg2 0.00204 -0.00083 0.00229
Hg3 0.00381 0.00236 -0.00580
Hg4 -0.00092 0.00079 -0.00179
Hg5 0.00362 -0.00024 0.00540
Hg6 0.00027 -0.00011 0.00099

Na4 moved by -0.01500 -0.00002 -0.00002
Na1 0.00021 -0.00020 -0.00014
Na2 -0.00030 0.00156 0.00018
Na3 0.00101 -0.00297 0.00379
Na4 0.03012 0.00426 -0.00121
Na5 -0.00039 0.00040 -0.00081
Na6 -0.00033 0.00037 -0.00065
Na7 -0.00054 0.00029 0.00067
Na8 -0.00086 -0.00018 -0.00085
Na9 0.00174 0.00107 -0.00005
Ca1 0.00100 -0.00029 -0.00003
Cu1 -0.00013 -0.00016 0.00080
Cu2 -0.01047 0.00814 -0.00208
Cu3 0.00052 0.00071 0.00034
Cu4 0.00055 -0.00003 0.00425
Cu5 -0.00088 0.00007 0.00072
Cu6 0.01850 0.00490 -0.04417
Cu7 -0.00311 -0.00107 0.00196
Cu8 0.00048 -0.00016 -0.00100
Cu9 -0.00072 -0.00011 0.00057
Br1 0.00124 0.00018 0.00002
Br2 -0.00253 0.00275 0.00300
Br3 -0.01325 -0.04431 -0.00906
Br4 -0.01224 -0.00428 -0.00517
Br5 0.00108 0.00258 0.00004
Br6 -0.00142 -0.00024 0.00128
Br7 0.00000 0.00033 0.00023
Br8 -0.00067 -0.00154 -0.00112
Br9 0.00076 -0.00105 -0.00019
Br10 0.00390 0.00211 -0.00183
Br11 -0.01522 0.01405 -0.01916
Br12 0.00474 0.00119 -0.01068
Br13 -0.04380 -0.00737 0.06572
Br14 -0.00058 -0.00480 -0.00080
Br15 0.00160 0.00090 0.00351
Br16 0.00027 -0.00035 0.00008
Br17 0.00141 -0.00275 0.00074
Br18 -0.00098 -0.00053 0.00006
Br19 0.00024 -0.00005 0.00048
Br20 -0.00008 0.00032 -0.00043
Br21 0.00053 0.00045 -0.00058
Br22 0.02438 0.00901 0.00811
Br23 0.00000 -0.00050 0.00120
Br24 -0.00009 -0.00026 0.00094
Br25 0.00223 0.00055 -0.00142
Br26 -0.00156 0.00038 -0.00040
Br27 0.00017 -0.00035 0.00082
Br28 -0.00020 0.00040 -0.00281
Br29 -0.00335 0.00092 0.00153
Br30 -0.00012 0.00006 -0.00059
Br31 0.00056 0.00084 -0.00024
Br32 -0.00212 0.00041 -0.00252
Br33 -0.00029 0.00101 -0.00194
Br34 -0.00076 -0.00059 -0.00056
Br35 0.00226 0.00007 -0.00080
Br36 -0.00092 -0.00019 0.00042
Pd1 0.00041 -0.00007 0.00054
Pd2 0.01649 0.01257 -0.00425
Hg1 -0.00039 0.00015 0.00097
Hg2 0.00135 -0.00058 0.00273
Hg3 -0.00165 0.00019 0.00424
Hg4 -0.00004 0.00030 -0.00113
Hg5 0.00258 0.00109 0.00589
Hg6 -0.00036 0.00039 0.00084

Na4 moved by -0.00515 0.01409 -0.00001
Na1 0.00019 -0.00123 -0.00028
Na2 -0.00141 0.00318 0.00049
Na3 0.00126 -0.00265 0.00353
Na4 0.00405 -0.02933 0.00367
Na5 -0.00173 0.00250 -0.00042
Na6 -0.00079 0.00084 -0.00127
Na7 -0.00087 0.00093 0.00005
Na8 0.00036 0.00044 -0.00072
Na9 0.00171 0.00152 0.00023
Ca1 0.00085 -0.00319 -0.00022
Cu1 -0.00019 -0.00016 0.00087
Cu2 -0.01034 0.00823 -0.00206
Cu3 0.00078 0.00062 0.00030
Cu4 0.00030 0.00011 0.00461
Cu5 -0.00057 -0.00013 0.00056
Cu6 0.01910 0.00720 -0.04391
Cu7 -0.00310 -0.00098 0.00210
Cu8 0.00051 0.00006 -0.00132
Cu9 -0.00083 -0.00003 0.00046
Br1 0.00148 0.00032 0.00043
Br2 -0.00275 0.00733 0.00676
Br3 0.00429 -0.03706 -0.00708
Br4 0.00089 -0.00005 -0.00058
Br5 0.00104 0.00249 -0.00015
Br6 -0.00112 -0.00063 0.00117
Br7 -0.00002 0.00046 0.00001
Br8 -0.00090 -0.00224 -0.00089
Br9 0.00073 -0.00106 -0.00014
Br10 0.00177 0.00672 -0.00634
Br11 -0.01509 0.01329 -0.01940
Br12 0.00476 0.00138 -0.01080
Br13 -0.04419 -0.00786 0.06615
Br14 -0.00187 -0.00400 -0.00055
Br15 0.00178 0.00096 0.00332
Br16 0.00007 -0.00019 -0.00006
Br17 0.00152 -0.00271 0.00088
Br18 -0.00163 -0.00147 0.00062
Br19 0.00017 0.00032 0.00078
Br20 0.00008 0.00023 -0.00034
Br21 0.00014 0.00002 -0.00072
Br22 0.02382 0.00847 0.00778
Br23 -0.00013 -0.00079 0.00136
Br24 -0.00013 -0.00045 0.00089
Br25 0.00264 0.00004 -0.00150
Br26 -0.00165 0.00047 -0.00050
Br27 0.00014 -0.00020 0.00046
Br28 -0.00018 0.00036 -0.00285
Br29 -0.00405 0.00455 0.00310
Br30 0.00001 0.00025 -0.00004
Br31 0.00050 0.00078 -0.00023
Br32 -0.00188 -0.00047 -0.00189
Br33 -0.00144 0.00725 -0.00659
Br34 -0.00087 -0.00063 -0.00056
Br35 0.00235 0.00020 -0.00063
Br36 -0.00123 0.00018 0.00065
Pd1 -0.00038 -0.00167 -0.00056
Pd2 0.01717 0.01514 -0.00702
Hg1 -0.00039 0.00039 0.00130
Hg2 0.00140 0.00019 0.00271
Hg3 0.00123 -0.00027 -0.00063
Hg4 0.00042 0.00158 -0.00170
Hg5 0.00250 0.00047 0.00591
Hg6 -0.00028 -0.00002 0.00080

Na4 moved by 0.00515 -0.01409 0.00001
Na1 -0.00095 0.00138 -0.00024
Na2 0.00045 -0.00231 0.00063
Na3 0.00087 -0.00283 0.00373
Na4 -0.01036 0.02844 -0.00089
Na5 0.00028 -0.00374 -0.00076
Na6 0.00006 -0.00036 -0.00014
Na7 0.00005 -0.00052 0.00132
Na8 0.00101 0.00032 -0.00055
Na9 0.00211 -0.00032 -0.00113
Ca1 -0.00201 0.00457 -0.00028
Cu1 -0.00005 -0.00027 0.00036
Cu2 -0.00988 0.00806 -0.00172
Cu3 0.00079 0.00078 0.00026
Cu4 0.00071 -0.00024 0.00423
Cu5 -0.00056 0.00019 0.00063
Cu6 0.01875 0.00709 -0.04380
Cu7 -0.00331 -0.00081 0.00181
Cu8 0.00091 -0.00038 -0.00105
Cu9 -0.00049 -0.00023 0.00054
Br1 0.00101 0.00014 -0.00023
Br2 -0.00038 -0.00700 -0.00589
Br3 -0.00155 -0.03935 -0.00816
Br4 0.00153 0.00075 -0.00051
Br5 0.00118 0.00266 0.00029
Br6 -0.00146 0.00059 0.00139
Br7 -0.00062 0.00060 0.00134
Br8 -0.00015 -0.00119 -0.00100
Br9 0.00066 -0.00100 -0.00009
Br10 0.00837 -0.00567 0.00597
Br11 -0.01510 0.01423 -0.01932
Br12 0.00391 0.00125 -0.01059
Br13 -0.04369 -0.00729 0.06597
Br14 -0.00174 -0.00449 -0.00070
Br15 0.00115 0.00103 0.00365
Br16 0.00034 -0.00072 0.00005
Br17 0.00053 -0.00272 0.00045
Br18 -0.00146 -0.00178 0.00062
Br19 0.00046 -0.00058 0.00094
Br20 -0.00037 0.00045 -0.00049
Br21 -0.00004 0.00041 -0.00054
Br22 0.02384 0.00893 0.00791
Br23 0.00032 -0.00008 0.00088
Br24 -0.00005 0.00000 0.00106
Br25 0.00189 0.00164 -0.00147
Br26 -0.00101 0.00020 0.00028
Br27 0.00024 -0.00054 0.00051
Br28 -0.00031 0.00068 -0.00249
Br29 0.00124 -0.00738 -0.00382
Br30 -0.00010 -0.00029 -0.00087
Br31 0.00071 0.00080 -0.00001
Br32 -0.00151 -0.00007 -0.00161
Br33 0.00291 -0.00798 0.00450
Br34 -0.00089 -0.00046 -0.00072
Br35 0.00205 0.00001 -0.00099
Br36 -0.00060 -0.00049 0.00031
Pd1 0.00386 0.00065 -0.00039
Pd2 0.01231 0.01340 -0.00667
Hg1 -0.00128 0.00045 0.00088
Hg2 0.00199 -0.00160 0.00231
Hg3 0.00091 0.00281 -0.00087
Hg4 -0.00137 -0.00049 -0.00122
Hg5 0.00370 0.00039 0.00538
Hg6 0.00020 0.00030 0.00102

Na4 moved by -0.00390 -0.00590 0.01323
Na1 -0.00031 0.00056 0.00187
Na2 0.00012 0.00000 -0.00123
Na3 0.00089 -0.00297 0.00403
Na4 0.00966 0.01645 -0.02928
Na5 0.00013 -0.00154 -0.00243
Na6 0.00010 -0.00037 0.00025
Na7 0.00016 -0.00069 0.00181
Na8 0.00002 0.00015 -0.00086
Na9 0.00181 0.00113 0.00031
Ca1 -0.00011 0.00221 0.00496
Cu1 -0.00012 -0.00016 0.00092
Cu2 -0.01029 0.00809 -0.00200
Cu3 0.00041 0.00082 0.00044
Cu4 0.00091 -0.00013 0.00421
Cu5 -0.00037 0.00000 0.00073
Cu6 0.01865 0.00617 -0.04399
Cu7 -0.00298 -0.00050 0.00202
Cu8 0.00092 -0.00023 -0.00092
Cu9 -0.00049 -0.00015 0.00085
Br1 0.00097 0.00014 -0.00049
Br2 -0.00258 0.00409 0.00585
Br3 -0.00560 -0.04116 -0.00894
Br4 -0.00225 -0.00075 -0.00137
Br5 0.00106 0.00238 -0.00016
Br6 -0.00131 0.00035 0.00144
Br7 -0.00047 0.00054 0.00089
Br8 -0.00032 -0.00120 -0.00058
Br9 0.00063 -0.00098 -0.00041
Br10 0.00871 -0.00658 0.00805
Br11 -0.01523 0.01410 -0.01894
Br12 0.00446 0.00124 -0.01030
Br13 -0.04345 -0.00726 0.06583
Br14 -0.00132 -0.00457 -0.00053
Br15 0.00175 0.00095 0.00345
Br16 -0.00047 -0.00096 -0.00021
Br17 0.00137 -0.00265 0.00073
Br18 -0.00117 -0.00119 0.00045
Br19 0.00083 -0.00015 0.00024
Br20 -0.00051 0.00046 -0.00054
Br21 0.00022 0.00040 -0.00057
Br22 0.02421 0.00901 0.00809
Br23 0.00038 0.00003 0.00072
Br24 -0.00020 -0.00044 0.00086
Br25 0.00187 0.00102 -0.00131
Br26 -0.00158 -0.00001 -0.00078
Br27 0.00000 -0.00064 0.00008
Br28 -0.00018 0.00043 -0.00293
Br29 -0.00260 0.00043 0.00353
Br30 -0.00044 -0.00003 -0.00151
Br31 0.00054 0.00075 -0.00036
Br32 -0.00153 0.00013 -0.00187
Br33 0.00280 -0.00802 0.00728
Br34 -0.00087 -0.00055 -0.00080
Br35 0.00208 0.00013 -0.00100
Br36 -0.00070 -0.00045 0.00040
Pd1 0.00025 -0.00060 -0.00022
Pd2 0.01204 0.01261 -0.00611
Hg1 -0.00055 0.00077 0.00167
Hg2 0.00135 -0.00116 0.00242
Hg3 -0.00258 0.00051 0.00096
Hg4 -0.00147 -0.00103 -0.00142
Hg5 0.00271 0.00088 0.00520
Hg6 0.00002 0.00022 0.00147

Na4 moved by 0.00390 0.00590 -0.01323
Na1 -0.00045 -0.00040 -0.00236
Na2 -0.00109 0.00092 0.00234
Na3 0.00124 -0.00251 0.00322
Na4 -0.01591 -0.01734 0.03225
Na5 -0.00156 0.00025 0.00125
Na6 -0.00083 0.00084 -0.00166
Na7 -0.00099 0.00110 -0.00045
Na8 0.00136 0.00061 -0.00040
Na9 0.00201 0.00007 -0.00121
Ca1 -0.00105 -0.00084 -0.00553
Cu1 -0.00012 -0.00027 0.00031
Cu2 -0.00994 0.00820 -0.00178
Cu3 0.00115 0.00058 0.00012
Cu4 0.00010 0.00000 0.00463
Cu5 -0.00076 0.00006 0.00046
Cu6 0.01920 0.00812 -0.04372
Cu7 -0.00344 -0.00129 0.00188
Cu8 0.00050 -0.00010 -0.00145
Cu9 -0.00083 -0.00011 0.00014
Br1 0.00152 0.00031 0.00069
Br2 -0.00047 -0.00385 -0.00524
Br3 0.00818 -0.03535 -0.00637
Br4 0.00478 0.00147 0.00033
Br5 0.00116 0.00277 0.00030
Br6 -0.00127 -0.00039 0.00112
Br7 -0.00018 0.00053 0.00046
Br8 -0.00073 -0.00222 -0.00132
Br9 0.00076 -0.00108 0.00018
Br10 0.00153 0.00740 -0.00830
Br11 -0.01496 0.01342 -0.01978
Br12 0.00422 0.00139 -0.01109
Br13 -0.04443 -0.00789 0.06629
Br14 -0.00229 -0.00391 -0.00072
Br15 0.00118 0.00103 0.00352
Br16 0.00088 0.00005 0.00020
Br17 0.00069 -0.00278 0.00060
Br18 -0.00192 -0.00206 0.00079
Br19 -0.00020 -0.00011 0.00148
Br20 0.00021 0.00022 -0.00029
Br21 -0.00012 0.00003 -0.00069
Br22 0.02345 0.00839 0.00760
Br23 -0.00019 -0.00089 0.00151
Br24 0.00002 -0.00001 0.00108
Br25 0.00266 0.00065 -0.00166
Br26 -0.00108 0.00067 0.00056
Br27 0.00037 -0.00010 0.00088
Br28 -0.00031 0.00061 -0.00241
Br29 -0.00030 -0.00314 -0.00404
Br30 0.00035 -0.00002 0.00061
Br31 0.00067 0.00083 0.00012
Br32 -0.00186 -0.00067 -0.00163
Br33 -0.00144 0.00758 -0.00959
Br34 -0.00089 -0.00054 -0.00048
Br35 0.00232 0.00008 -0.00062
Br36 -0.00114 0.00013 0.00057
Pd1 0.00324 -0.00041 -0.00073
Pd2 0.01742 0.01592 -0.00756
Hg1 -0.00112 0.00008 0.00052
Hg2 0.00204 -0.00025 0.00259
Hg3 0.00476 0.00203 -0.00248
Hg4 0.00052 0.00213 -0.00149
Hg5 0.00349 -0.00003 0.00609
Hg6 -0.00011 0.00006 0.00035

Na5 moved by 0.01500 0.00002 0.00002
Na1 -0.00044 -0.00003 -0.00034
Na2 -0.00048 -0.00069 0.00078
Na3 0.00135 -0.00276 0.00358
Na4 -0.00351 -0.00161 0.00174
Na5 -0.03690 -0.00575 0.00220
Na6 -0.00029 -0.00020 -0.00117
Na7 -0.00115 0.00070 0.00070
Na8 0.00201 0.00040 -0.00032
Na9 0.00208 0.00028 -0.00026
Ca1 -0.00039 -0.00019 -0.00096
Cu1 -0.00030 -0.00021 0.00049
Cu2 -0.01006 0.00833 -0.00173
Cu3 0.00073 0.00084 0.00027
Cu4 0.00126 -0.00043 0.00518
Cu5 -0.00064 0.00020 0.00062
Cu6 0.01956 0.00706 -0.04377
Cu7 -0.00296 -0.00097 0.00171
Cu8 0.00105 -0.00011 -0.00132
Cu9 -0.00088 0.00010 0.00060
Br1 0.00118 0.00026 0.00016
Br2 -0.00094 -0.00097 0.00121
Br3 0.00130 -0.03834 -0.00765
Br4 0.00079 0.00060 -0.00022
Br5 0.00113 0.00269 0.00004
Br6 -0.00062 -0.00218 -0.00099
Br7 0.01127 0.00628 0.00231
Br8 0.01746 0.00518 0.00326
Br9 0.00085 -0.00109 -0.00005
Br10 0.00490 0.00086 -0.00037
Br11 -0.01556 0.01411 -0.01960
Br12 0.00445 0.00115 -0.01064
Br13 -0.04417 -0.00756 0.06615
Br14 -0.00219 -0.00438 -0.00074
Br15 0.00162 0.00105 0.00344
Br16 0.00027 -0.00039 0.00008
Br17 0.00115 -0.00277 0.00068
Br18 -0.00283 -0.00128 0.00093
Br19 0.00018 -0.00006 0.00093
Br20 -0.00038 0.00033 -0.00052
Br21 -0.00068 0.00029 -0.00033
Br22 0.02329 0.00791 0.00810
Br23 0.00016 -0.00046 0.00171
Br24 -0.00028 -0.00008 0.00090
Br25 0.00350 -0.00087 0.00012
Br26 -0.00143 0.00049 -0.00006
Br27 0.00012 -0.00024 0.00042
Br28 -0.00026 0.00035 -0.00228
Br29 -0.00156 -0.00079 -0.00029
Br30 0.00005 -0.00008 -0.00020
Br31 0.00052 0.00091 -0.00045
Br32 -0.00187 -0.00008 -0.00167
Br33 0.00167 -0.00148 -0.00198
Br34 -0.00094 -0.00055 -0.00080
Br35 0.00227 0.00009 -0.00080
Br36 -0.00053 -0.00067 0.00105
Pd1 0.00034 0.00123 -0.00288
Pd2 0.01504 0.01431 -0.00686
Hg1 -0.00060 -0.00002 0.00136
Hg2 0.00449 -0.00177 0.00036
Hg3 0.00169 0.00078 -0.00124
Hg4 0.00214 0.00141 -0.00699
Hg5 0.00270 0.00081 0.00536
Hg6 0.00024 0.00006 0.00102

Na5 moved by -0.01500 -0.00002 -0.00002
Na1 -0.00032 0.00018 -0.00018
Na2 -0.00049 0.00161 0.00033
Na3 0.00078 -0.00272 0.00368
Na4 -0.00286 0.00076 0.00108
Na5 0.03508 0.00429 -0.00347
Na6 -0.00044 0.00067 -0.00024
Na7 0.00032 -0.00029 0.00068
Na8 -0.00062 0.00035 -0.00094
Na9 0.00174 0.00092 -0.00064
Ca1 -0.00076 0.00158 0.00045
Cu1 0.00006 -0.00022 0.00074
Cu2 -0.01017 0.00796 -0.00205
Cu3 0.00084 0.00056 0.00028
Cu4 -0.00025 0.00031 0.00365
Cu5 -0.00050 -0.00013 0.00058
Cu6 0.01830 0.00723 -0.04393
Cu7 -0.00346 -0.00082 0.00220
Cu8 0.00037 -0.00021 -0.00105
Cu9 -0.00044 -0.00035 0.00039
Br1 0.00131 0.00020 0.00004
Br2 -0.00208 0.00111 -0.00075
Br3 0.00139 -0.03811 -0.00760
Br4 0.00173 0.00013 -0.00084
Br5 0.00109 0.00246 0.00010
Br6 -0.00195 0.00218 0.00360
Br7 -0.01265 -0.00565 -0.00092
Br8 -0.01740 -0.00811 -0.00507
Br9 0.00054 -0.00097 -0.00017
Br10 0.00517 0.00046 -0.00036
Br11 -0.01463 0.01341 -0.01913
Br12 0.00423 0.00148 -0.01075
Br13 -0.04370 -0.00758 0.06597
Br14 -0.00143 -0.00411 -0.00051
Br15 0.00131 0.00093 0.00353
Br16 0.00014 -0.00053 -0.00009
Br17 0.00090 -0.00266 0.00065
Br18 -0.00026 -0.00197 0.00031
Br19 0.00045 -0.00021 0.00079
Br20 0.00008 0.00035 -0.00030
Br21 0.00078 0.00014 -0.00093
Br22 0.02437 0.00948 0.00759
Br23 0.00003 -0.00041 0.00052
Br24 0.00009 -0.00037 0.00105
Br25 0.00105 0.00255 -0.00310
Br26 -0.00123 0.00018 -0.00016
Br27 0.00026 -0.00050 0.00054
Br28 -0.00023 0.00069 -0.00306
Br29 -0.00138 -0.00182 -0.00013
Br30 -0.00015 0.00003 -0.00071
Br31 0.00069 0.00067 0.00020
Br32 -0.00152 -0.00046 -0.00183
Br33 -0.00017 0.00047 0.00025
Br34 -0.00082 -0.00054 -0.00049
Br35 0.00214 0.00011 -0.00082
Br36 -0.00131 0.00036 -0.00008
Pd1 0.00315 -0.00225 0.00194
Pd2 0.01445 0.01423 -0.00682
Hg1 -0.00107 0.00086 0.00083
Hg2 -0.00111 0.00037 0.00468
Hg3 0.00045 0.00176 -0.00029
Hg4 -0.00306 -0.00031 0.00403
Hg5 0.00349 0.00004 0.00593
Hg6 -0.00032 0.00022 0.00080

Na5 moved by -0.00515 0.01409 -0.00001
Na1 -0.00075 0.00066 -0.00081
Na2 -0.00152 0.00303 0.00048
Na3 0.00092 -0.00269 0.00375
Na4 -0.00405 0.00272 0.00128
Na5 0.00708 -0.02713 0.00193
Na6 -0.00045 0.00103 -0.00001
Na7 0.00026 -0.00133 0.00066
Na8 0.00067 0.00015 -0.00058
Na9 0.00157 0.00144 -0.00108
Ca1 -0.00081 0.00266 0.00125
Cu1 0.00001 -0.00027 0.00058
Cu2 -0.00983 0.00817 -0.00168
Cu3 0.00091 0.00053 0.00007
Cu4 -0.00134 -0.00072 0.00395
Cu5 -0.00046 -0.00014 0.00075
Cu6 0.01861 0.00770 -0.04381
Cu7 -0.00340 -0.00058 0.00190
Cu8 0.00065 -0.00030 -0.00123
Cu9 -0.00040 -0.00013 0.00057
Br1 0.00125 0.00017 0.00011
Br2 -0.00443 0.00623 -0.00666
Br3 0.00134 -0.03874 -0.00754
Br4 0.00191 0.00030 -0.00080
Br5 0.00126 0.00264 0.00026
Br6 -0.00177 0.00638 0.00694
Br7 0.00156 0.00166 0.00122
Br8 -0.00041 -0.00162 -0.00083
Br9 0.00057 -0.00099 -0.00028
Br10 0.00529 0.00006 -0.00042
Br11 -0.01429 0.01342 -0.01916
Br12 0.00388 0.00098 -0.01069
Br13 -0.04394 -0.00759 0.06604
Br14 -0.00162 -0.00456 -0.00068
Br15 0.00126 0.00079 0.00350
Br16 -0.00004 -0.00077 -0.00012
Br17 0.00050 -0.00273 0.00056
Br18 -0.00146 -0.00130 0.00059
Br19 0.00073 -0.00026 0.00062
Br20 -0.00008 0.00086 -0.00025
Br21 -0.00028 0.00034 -0.00057
Br22 0.02391 0.00872 0.00792
Br23 0.00005 -0.00006 0.00108
Br24 0.00025 -0.00036 0.00126
Br25 0.00111 0.00642 -0.00617
Br26 -0.00136 0.00006 -0.00032
Br27 0.00034 -0.00040 0.00076
Br28 -0.00026 0.00121 -0.00316
Br29 -0.00113 -0.00240 -0.00008
Br30 -0.00027 -0.00007 -0.00099
Br31 0.00057 0.00089 -0.00022
Br32 -0.00116 -0.00077 -0.00197
Br33 -0.00039 0.00311 0.00190
Br34 -0.00074 -0.00046 -0.00028
Br35 0.00204 -0.00001 -0.00094
Br36 -0.00099 -0.00024 0.00038
Pd1 0.00422 0.00045 -0.00024
Pd2 0.01456 0.01450 -0.00702
Hg1 -0.00089 0.00033 0.00099
Hg2 -0.00153 -0.00279 0.00301
Hg3 -0.00009 0.00144 -0.00035
Hg4 -0.00045 -0.00089 -0.00153
Hg5 0.00361 0.00101 0.00543
Hg6 -0.00028 0.00026 0.00071

Na5 moved by 0.00515 -0.01409 0.00001
Na1 -0.00001 -0.00050 0.00030
Na2 0.00053 -0.00207 0.00063
Na3 0.00121 -0.00280 0.00350
Na4 -0.00230 -0.00363 0.00153
Na5 -0.00829 0.02587 -0.00326
Na6 -0.00028 -0.00056 -0.00140
Na7 -0.00109 0.00174 0.00070
Na8 0.00072 0.00061 -0.00069
Na9 0.00225 -0.00024 0.00018
Ca1 -0.00034 -0.00128 -0.00176
Cu1 -0.00025 -0.00016 0.00065
Cu2 -0.01039 0.00812 -0.00210
Cu3 0.00065 0.00087 0.00048
Cu4 0.00235 0.00059 0.00489
Cu5 -0.00067 0.00021 0.00045
Cu6 0.01924 0.00658 -0.04390
Cu7 -0.00302 -0.00121 0.00201
Cu8 0.00077 -0.00003 -0.00114
Cu9 -0.00092 -0.00013 0.00043
Br1 0.00124 0.00029 0.00008
Br2 0.00145 -0.00642 0.00754
Br3 0.00136 -0.03771 -0.00770
Br4 0.00060 0.00042 -0.00026
Br5 0.00096 0.00251 -0.00012
Br6 -0.00094 -0.00617 -0.00403
Br7 -0.00215 -0.00055 0.00014
Br8 -0.00075 -0.00185 -0.00109
Br9 0.00083 -0.00107 0.00005
Br10 0.00478 0.00126 -0.00031
Br11 -0.01590 0.01410 -0.01956
Br12 0.00480 0.00165 -0.01070
Br13 -0.04393 -0.00756 0.06608
Br14 -0.00199 -0.00392 -0.00057
Br15 0.00167 0.00120 0.00347
Br16 0.00045 -0.00014 0.00011
Br17 0.00156 -0.00270 0.00077
Br18 -0.00163 -0.00195 0.00065
Br19 -0.00010 -0.00001 0.00110
Br20 -0.00021 -0.00018 -0.00057
Br21 0.00037 0.00009 -0.00069
Br22 0.02375 0.00868 0.00777
Br23 0.00014 -0.00081 0.00115
Br24 -0.00043 -0.00009 0.00069
Br25 0.00333 -0.00452 0.00287
Br26 -0.00129 0.00061 0.00010
Br27 0.00003 -0.00034 0.00021
Br28 -0.00023 -0.00017 -0.00218
Br29 -0.00180 -0.00021 -0.00034
Br30 0.00017 0.00002 0.00008
Br31 0.00064 0.00069 -0.00001
Br32 -0.00223 0.00024 -0.00153
Br33 0.00198 -0.00429 -0.00387
Br34 -0.00102 -0.00062 -0.00100
Br35 0.00236 0.00022 -0.00069
Br36 -0.00085 -0.00007 0.00058
Pd1 -0.00075 -0.00146 -0.00072
Pd2 0.01493 0.01404 -0.00666
Hg1 -0.00078 0.00051 0.00119
Hg2 0.00491 0.00137 0.00201
Hg3 0.00223 0.00110 -0.00118
Hg4 -0.00052 0.00198 -0.00136
Hg5 0.00259 -0.00016 0.00586
Hg6 0.00020 0.00002 0.00111

Na5 moved by -0.00390 -0.00590 0.01323
Na1 0.00007 -0.00048 0.00070
Na2 0.00015 -0.00020 -0.00112
Na3 0.00100 -0.00269 0.00378
Na4 -0.00249 -0.00104 -0.00036
Na5 0.01319 0.01593 -0.02690
Na6 -0.00036 0.00059 -0.00006
Na7 -0.00021 0.00063 0.00263
Na8 -0.00008 0.00046 -0.00101
Na9 0.00219 -0.00015 0.00060
Ca1 -0.00055 0.00173 0.00130
Cu1 -0.00007 -0.00015 0.00111
Cu2 -0.01034 0.00810 -0.00211
Cu3 0.00046 0.00051 0.00050
Cu4 0.00293 0.00061 0.00437
Cu5 -0.00035 0.00031 0.00069
Cu6 0.01878 0.00682 -0.04398
Cu7 -0.00295 -0.00087 0.00218
Cu8 0.00093 -0.00025 -0.00097
Cu9 -0.00057 0.00003 0.00081
Br1 0.00120 0.00025 -0.00020
Br2 0.00203 -0.00871 0.01032
Br3 0.00138 -0.03787 -0.00746
Br4 0.00141 0.00024 -0.00004
Br5 0.00087 0.00238 -0.00030
Br6 -0.00210 0.00378 0.00519
Br7 -0.00631 -0.00230 -0.00038
Br8 -0.00572 -0.00363 -0.00173
Br9 0.00061 -0.00109 -0.00044
Br10 0.00513 0.00088 -0.00023
Br11 -0.01544 0.01375 -0.01846
Br12 0.00452 0.00158 -0.01046
Br13 -0.04381 -0.00755 0.06604
Br14 -0.00163 -0.00412 -0.00046
Br15 0.00167 0.00120 0.00333
Br16 -0.00008 -0.00063 -0.00013
Br17 0.00164 -0.00272 0.00077
Br18 -0.00097 -0.00191 0.00062
Br19 0.00057 -0.00021 0.00060
Br20 -0.00058 -0.00011 -0.00070
Br21 0.00021 0.00006 -0.00072
Br22 0.02407 0.00909 0.00783
Br23 0.00043 -0.00036 0.00057
Br24 -0.00049 -0.00015 0.00072
Br25 0.00283 -0.00480 0.00488
Br26 -0.00143 0.00021 -0.00050
Br27 0.00000 -0.00033 0.00014
Br28 -0.00015 0.00063 -0.00332
Br29 -0.00145 -0.00118 -0.00010
Br30 -0.00027 -0.00015 -0.00107
Br31 0.00050 0.00074 -0.00042
Br32 -0.00144 -0.00046 -0.00190
Br33 0.00004 0.00102 0.00216
Br34 -0.00097 -0.00054 -0.00111
Br35 0.00217 0.00007 -0.00093
Br36 -0.00091 0.00013 0.00033
Pd1 -0.00105 -0.00235 0.00019
Pd2 0.01448 0.01414 -0.00693
Hg1 -0.00058 0.00036 0.00180
Hg2 -0.00101 -0.00026 0.00325
Hg3 0.00032 0.00163 -0.00098
Hg4 -0.00430 -0.00053 0.00094
Hg5 0.00289 -0.00017 0.00556
Hg6 0.00001 0.00012 0.00151

Na5 moved by 0.00390 0.00590 -0.01323
Na1 -0.00083 0.00064 -0.00122
Na2 -0.00112 0.00111 0.00224
Na3 0.00113 -0.00279 0.00348
Na4 -0.00387 0.00019 0.00316
Na5 -0.01448 -0.01696 0.02561
Na6 -0.00037 -0.00012 -0.00135
Na7 -0.00062 -0.00022 -0.00129
Na8 0.00146 0.00029 -0.00026
Na9 0.00163 0.00135 -0.00151
Ca1 -0.00060 -0.00034 -0.00181
Cu1 -0.00018 -0.00028 0.00013
Cu2 -0.00988 0.00819 -0.00167
Cu3 0.00110 0.00089 0.00005
Cu4 -0.00193 -0.00074 0.00447
Cu5 -0.00079 -0.00025 0.00050
Cu6 0.01907 0.00747 -0.04373
Cu7 -0.00346 -0.00092 0.00173
Cu8 0.00049 -0.00007 -0.00140
Cu9 -0.00075 -0.00028 0.00019
Br1 0.00129 0.00021 0.00040
Br2 -0.00490 0.00820 -0.00924
Br3 0.00131 -0.03858 -0.00778
Br4 0.00111 0.00049 -0.00103
Br5 0.00135 0.00276 0.00044
Br6 -0.00053 -0.00371 -0.00257
Br7 0.00553 0.00331 0.00169
Br8 0.00471 0.00021 -0.00012
Br9 0.00078 -0.00097 0.00022
Br10 0.00494 0.00044 -0.00050
Br11 -0.01475 0.01377 -0.02027
Br12 0.00415 0.00105 -0.01093
Br13 -0.04406 -0.00760 0.06608
Br14 -0.00198 -0.00436 -0.00079
Br15 0.00126 0.00078 0.00364
Br16 0.00050 -0.00028 0.00012
Br17 0.00041 -0.00271 0.00056
Br18 -0.00211 -0.00133 0.00061
Br19 0.00007 -0.00005 0.00112
Br20 0.00029 0.00079 -0.00012
Br21 -0.00011 0.00037 -0.00054
Br22 0.02359 0.00831 0.00786
Br23 -0.00024 -0.00050 0.00166
Br24 0.00031 -0.00030 0.00123
Br25 0.00151 0.00687 -0.00827
Br26 -0.00123 0.00046 0.00028
Br27 0.00038 -0.00041 0.00083
Br28 -0.00034 0.00040 -0.00201
Br29 -0.00148 -0.00143 -0.00032
Br30 0.00017 0.00010 0.00015
Br31 0.00071 0.00084 0.00018
Br32 -0.00195 -0.00007 -0.00160
Br33 0.00150 -0.00213 -0.00396
Br34 -0.00079 -0.00055 -0.00018
Br35 0.00223 0.00014 -0.00069
Br36 -0.00093 -0.00044 0.00063
Pd1 0.00451 0.00132 -0.00113
Pd2 0.01501 0.01440 -0.00675
Hg1 -0.00109 0.00048 0.00038
Hg2 0.00440 -0.00115 0.00176
Hg3 0.00182 0.00091 -0.00055
Hg4 0.00340 0.00163 -0.00385
Hg5 0.00331 0.00102 0.00573
Hg6 -0.00009 0.00016 0.00031

Na6 moved by 0.01500 0.00002 0.00002
Na1 -0.00045 -0.00092 -0.00053
Na2 -0.00105 0.00079 0.00079
Na3 0.00234 -0.00222 0.00333
Na4 -0.00322 -0.00089 0.00171
Na5 -0.00065 -0.00071 -0.00059
Na6 -0.02934 0.00248 -0.00465
Na7 -0.00029 0.00017 0.00088
Na8 0.00059 0.00056 -0.00055
Na9 0.00177 0.00075 -0.00030
Ca1 -0.00007 0.00062 0.00000
Cu1 -0.00065 -0.00107 0.00032
Cu2 -0.00876 0.00862 -0.00398
Cu3 0.00119 0.00085 0.00025
Cu4 0.00032 0.00007 0.00458
Cu5 -0.00008 0.00028 0.00149
Cu6 0.01907 0.00709 -0.04393
Cu7 -0.00316 -0.00100 0.00204
Cu8 0.00024 -0.00025 -0.00181
Cu9 0.00093 -0.00127 0.00151
Br1 0.00345 -0.00240 -0.00212
Br2 -0.00173 0.00018 0.00028
Br3 0.00133 -0.03755 -0.00793
Br4 0.00140 0.00039 -0.00059
Br5 0.00111 0.00282 0.00002
Br6 0.00009 -0.00185 -0.00116
Br7 -0.00024 0.00065 0.00076
Br8 -0.00055 -0.00170 -0.00098
Br9 0.00253 -0.00380 0.00401
Br10 0.00530 -0.00137 0.00135
Br11 -0.01494 0.01352 -0.01944
Br12 0.00427 0.00135 -0.01034
Br13 -0.04424 -0.00774 0.06630
Br14 -0.00167 -0.00443 -0.00079
Br15 0.00154 0.00109 0.00342
Br16 0.00002 -0.00039 -0.00023
Br17 0.00068 -0.00301 0.00079
Br18 -0.00149 -0.00155 0.00069
Br19 0.00043 0.00000 0.00113
Br20 0.00003 0.00011 -0.00041
Br21 -0.00022 -0.00039 -0.00094
Br22 0.02367 0.00876 0.00786
Br23 0.00010 -0.00043 0.00105
Br24 0.00003 0.00021 0.00114
Br25 0.00234 0.00083 -0.00156
Br26 -0.00166 0.00019 -0.00018
Br27 0.00048 -0.00056 0.00040
Br28 -0.00021 0.00034 -0.00258
Br29 -0.00142 -0.00137 -0.00042
Br30 -0.00083 0.00017 -0.00068
Br31 0.00025 0.00113 -0.00027
Br32 0.01117 0.00227 -0.00349
Br33 0.00068 -0.00041 -0.00094
Br34 -0.00149 -0.00111 -0.00112
Br35 0.01185 0.00326 -0.00169
Br36 -0.00125 0.00019 0.00035
Pd1 0.00206 -0.00077 -0.00026
Pd2 0.01629 0.01256 -0.00429
Hg1 -0.00046 0.00014 0.00166
Hg2 0.00045 0.00163 0.00438
Hg3 0.00059 0.00123 -0.00118
Hg4 -0.00040 0.00050 -0.00146
Hg5 0.00355 0.00047 0.00528
Hg6 -0.00161 0.00287 0.00363

Na6 moved by -0.01500 -0.00002 -0.00002
Na1 -0.00031 0.00107 0.00002
Na2 0.00008 0.00013 0.00033
Na3 -0.00020 -0.00327 0.00393
Na4 -0.00314 0.00004 0.00111
Na5 -0.00079 -0.00058 -0.00059
Na6 0.02889 -0.00213 0.00329
Na7 -0.00053 0.00024 0.00049
Na8 0.00079 0.00020 -0.00072
Na9 0.00205 0.00045 -0.00060
Ca1 -0.00109 0.00076 -0.00051
Cu1 0.00041 0.00064 0.00092
Cu2 -0.01145 0.00766 0.00020
Cu3 0.00037 0.00056 0.00030
Cu4 0.00069 -0.00020 0.00426
Cu5 -0.00106 -0.00022 -0.00031
Cu6 0.01879 0.00720 -0.04378
Cu7 -0.00325 -0.00079 0.00187
Cu8 0.00118 -0.00008 -0.00057
Cu9 -0.00224 0.00101 -0.00049
Br1 -0.00090 0.00285 0.00230
Br2 -0.00127 -0.00009 0.00023
Br3 0.00137 -0.03890 -0.00731
Br4 0.00111 0.00034 -0.00047
Br5 0.00111 0.00233 0.00012
Br6 -0.00272 0.00184 0.00376
Br7 -0.00041 0.00041 0.00059
Br8 -0.00050 -0.00172 -0.00091
Br9 -0.00114 0.00169 -0.00414
Br10 0.00478 0.00273 -0.00211
Br11 -0.01525 0.01400 -0.01928
Br12 0.00441 0.00128 -0.01104
Br13 -0.04364 -0.00740 0.06582
Br14 -0.00194 -0.00405 -0.00046
Br15 0.00139 0.00089 0.00355
Br16 0.00040 -0.00052 0.00023
Br17 0.00138 -0.00242 0.00054
Br18 -0.00160 -0.00170 0.00055
Br19 0.00020 -0.00027 0.00059
Br20 -0.00032 0.00057 -0.00041
Br21 0.00032 0.00083 -0.00032
Br22 0.02399 0.00864 0.00783
Br23 0.00009 -0.00044 0.00118
Br24 -0.00021 -0.00065 0.00080
Br25 0.00220 0.00085 -0.00142
Br26 -0.00100 0.00048 -0.00004
Br27 -0.00010 -0.00017 0.00057
Br28 -0.00028 0.00070 -0.00275
Br29 -0.00151 -0.00123 0.00001
Br30 0.00073 -0.00021 -0.00023
Br31 0.00097 0.00046 0.00002
Br32 -0.01554 -0.00299 -0.00008
Br33 0.00084 -0.00059 -0.00078
Br34 -0.00028 0.00002 -0.00017
Br35 -0.00678 -0.00277 0.00001
Br36 -0.00059 -0.00051 0.00061
Pd1 0.00142 -0.00024 -0.00069
Pd2 0.01318 0.01600 -0.00942
Hg1 -0.00121 0.00070 0.00052
Hg2 0.00297 -0.00305 0.00063
Hg3 0.00155 0.00131 -0.00034
Hg4 -0.00055 0.00059 -0.00145
Hg5 0.00265 0.00038 0.00600
Hg6 0.00150 -0.00258 -0.00178

Na6 moved by -0.00515 0.01409 -0.00001
Na1 -0.00133 0.00229 -0.00023
Na2 0.00002 -0.00090 0.00057
Na3 0.00073 -0.00302 0.00374
Na4 -0.00329 0.00029 0.00087
Na5 -0.00115 0.00002 -0.00004
Na6 0.01188 -0.02559 -0.00640
Na7 -0.00045 0.00022 0.00072
Na8 0.00089 0.00036 -0.00056
Na9 0.00213 0.00059 -0.00047
Ca1 -0.00085 0.00072 -0.00041
Cu1 0.00001 0.00091 0.00039
Cu2 -0.01015 0.00818 -0.00208
Cu3 0.00080 0.00141 0.00043
Cu4 0.00081 -0.00007 0.00463
Cu5 -0.00141 -0.00053 -0.00112
Cu6 0.01900 0.00701 -0.04393
Cu7 -0.00333 -0.00063 0.00191
Cu8 0.00191 0.00010 0.00040
Cu9 -0.00214 -0.00088 0.00102
Br1 -0.00463 0.00693 0.00699
Br2 -0.00133 -0.00039 0.00027
Br3 0.00147 -0.03837 -0.00768
Br4 0.00110 0.00035 -0.00036
Br5 0.00129 0.00230 0.00004
Br6 -0.00526 0.00661 0.00913
Br7 -0.00035 -0.00010 0.00042
Br8 -0.00034 -0.00173 -0.00115
Br9 -0.00195 0.00366 -0.00596
Br10 0.00460 0.00533 -0.00391
Br11 -0.01553 0.01421 -0.01986
Br12 0.00439 0.00128 -0.01037
Br13 -0.04375 -0.00733 0.06597
Br14 -0.00193 -0.00410 -0.00029
Br15 0.00152 0.00093 0.00366
Br16 0.00071 -0.00071 0.00029
Br17 0.00100 -0.00269 0.00064
Br18 -0.00131 -0.00142 -0.00005
Br19 0.00033 -0.00018 0.00096
Br20 -0.00052 0.00079 -0.00055
Br21 0.00022 0.00050 -0.00057
Br22 0.02388 0.00865 0.00784
Br23 0.00020 -0.00045 0.00096
Br24 -0.00030 -0.00095 0.00058
Br25 0.00225 0.00087 -0.00188
Br26 -0.00121 0.00025 -0.00006
Br27 0.00007 -0.00134 0.00036
Br28 -0.00042 -0.00036 -0.00234
Br29 -0.00152 -0.00131 0.00019
Br30 0.00005 0.00012 -0.00060
Br31 0.00100 0.00052 -0.00005
Br32 -0.00449 -0.00048 -0.00140
Br33 0.00080 -0.00055 -0.00083
Br34 -0.00070 -0.00046 -0.00067
Br35 0.00210 0.00059 -0.00050
Br36 -0.00064 -0.00057 0.00056
Pd1 0.00176 -0.00021 -0.00062
Pd2 0.01247 0.01381 -0.00685
Hg1 -0.00132 0.00146 0.00109
Hg2 0.00538 0.00022 0.00287
Hg3 0.00125 0.00099 -0.00095
Hg4 -0.00069 0.00067 -0.00110
Hg5 0.00291 0.00053 0.00524
Hg6 0.00338 0.00167 0.00111

Na6 moved by 0.00515 -0.01409 0.00001
Na1 0.00055 -0.00210 -0.00028
Na2 -0.00099 0.00182 0.00056
Na3 0.00141 -0.00246 0.00351
Na4 -0.00307 -0.00114 0.00195
Na5 -0.00028 -0.00131 -0.00114
Na6 -0.01257 0.02599 0.00491
Na7 -0.00038 0.00020 0.00064
Na8 0.00049 0.00039 -0.00071
Na9 0.00168 0.00061 -0.00043
Ca1 -0.00030 0.00067 -0.00010
Cu1 -0.00025 -0.00134 0.00085
Cu2 -0.01008 0.00811 -0.00169
Cu3 0.00077 -0.00002 0.00012
Cu4 0.00020 -0.00005 0.00422
Cu5 0.00028 0.00059 0.00231
Cu6 0.01886 0.00727 -0.04378
Cu7 -0.00309 -0.00117 0.00200
Cu8 -0.00049 -0.00042 -0.00277
Cu9 0.00082 0.00064 -0.00003
Br1 0.00702 -0.00616 -0.00638
Br2 -0.00167 0.00049 0.00024
Br3 0.00122 -0.03807 -0.00756
Br4 0.00141 0.00038 -0.00070
Br5 0.00093 0.00284 0.00010
Br6 0.00272 -0.00692 -0.00699
Br7 -0.00031 0.00116 0.00094
Br8 -0.00071 -0.00170 -0.00075
Br9 0.00347 -0.00584 0.00604
Br10 0.00537 -0.00383 0.00295
Br11 -0.01466 0.01331 -0.01886
Br12 0.00429 0.00135 -0.01102
Br13 -0.04412 -0.00781 0.06615
Br14 -0.00168 -0.00439 -0.00096
Br15 0.00141 0.00105 0.00331
Br16 -0.00030 -0.00021 -0.00030
Br17 0.00106 -0.00274 0.00069
Br18 -0.00178 -0.00182 0.00129
Br19 0.00030 -0.00008 0.00076
Br20 0.00022 -0.00012 -0.00028
Br21 -0.00012 -0.00007 -0.00069
Br22 0.02378 0.00875 0.00785
Br23 -0.00001 -0.00041 0.00127
Br24 0.00012 0.00050 0.00137
Br25 0.00228 0.00081 -0.00110
Br26 -0.00145 0.00042 -0.00016
Br27 0.00030 0.00060 0.00060
Br28 -0.00006 0.00141 -0.00300
Br29 -0.00142 -0.00129 -0.00060
Br30 -0.00014 -0.00017 -0.00031
Br31 0.00021 0.00106 -0.00020
Br32 0.00114 -0.00007 -0.00211
Br33 0.00071 -0.00045 -0.00088
Br34 -0.00105 -0.00063 -0.00061
Br35 0.00225 -0.00040 -0.00112
Br36 -0.00119 0.00026 0.00040
Pd1 0.00172 -0.00080 -0.00033
Pd2 0.01701 0.01472 -0.00682
Hg1 -0.00035 -0.00062 0.00110
Hg2 -0.00200 -0.00163 0.00214
Hg3 0.00090 0.00154 -0.00057
Hg4 -0.00026 0.00042 -0.00181
Hg5 0.00329 0.00032 0.00605
Hg6 -0.00345 -0.00140 0.00072

Na6 moved by -0.00390 -0.00590 0.01323
Na1 -0.00019 -0.00058 -0.00152
Na2 -0.00049 0.00077 0.00245
Na3 0.00094 -0.00269 0.00348
Na4 -0.00317 -0.00109 0.00221
Na5 -0.00098 -0.00039 -0.00007
Na6 0.00270 0.00349 -0.02280
Na7 -0.00040 0.00031 0.00065
Na8 0.00080 0.00040 -0.00047
Na9 0.00195 0.00052 -0.00040
Ca1 -0.00080 0.00058 -0.00009
Cu1 -0.00071 -0.00164 0.00048
Cu2 -0.01061 0.00798 -0.00138
Cu3 0.00078 0.00025 0.00023
Cu4 0.00056 0.00017 0.00479
Cu5 0.00012 0.00043 0.00231
Cu6 0.01907 0.00719 -0.04372
Cu7 -0.00327 -0.00106 0.00215
Cu8 0.00095 0.00008 -0.00043
Cu9 0.00060 0.00121 -0.00120
Br1 -0.00151 0.00420 0.00451
Br2 -0.00170 0.00018 0.00029
Br3 0.00118 -0.03844 -0.00738
Br4 0.00141 0.00043 -0.00097
Br5 0.00096 0.00274 0.00015
Br6 -0.00409 0.00390 0.00633
Br7 -0.00043 0.00014 0.00053
Br8 -0.00043 -0.00175 -0.00120
Br9 0.00462 -0.00692 0.00745
Br10 0.00512 -0.00361 0.00408
Br11 -0.01534 0.01368 -0.01984
Br12 0.00463 0.00142 -0.01144
Br13 -0.04411 -0.00786 0.06613
Br14 -0.00177 -0.00402 -0.00105
Br15 0.00152 0.00114 0.00339
Br16 -0.00035 -0.00021 -0.00033
Br17 0.00115 -0.00262 0.00064
Br18 -0.00149 -0.00172 0.00041
Br19 0.00032 -0.00017 0.00017
Br20 -0.00030 0.00005 -0.00076
Br21 0.00038 0.00041 -0.00045
Br22 0.02388 0.00869 0.00761
Br23 0.00014 -0.00045 0.00101
Br24 -0.00033 -0.00053 0.00063
Br25 0.00221 0.00070 -0.00181
Br26 -0.00129 0.00039 -0.00002
Br27 0.00004 -0.00017 0.00111
Br28 -0.00011 0.00075 -0.00202
Br29 -0.00144 -0.00102 -0.00083
Br30 0.00013 -0.00024 -0.00003
Br31 0.00034 0.00079 0.00048
Br32 -0.00547 -0.00104 -0.00120
Br33 0.00086 -0.00058 -0.00113
Br34 -0.00055 -0.00020 -0.00041
Br35 -0.00233 -0.00126 0.00031
Br36 -0.00106 0.00004 0.00062
Pd1 0.00181 -0.00043 -0.00059
Pd2 0.01715 0.01589 -0.00787
Hg1 -0.00051 0.00026 0.00057
Hg2 0.00364 -0.00011 0.00116
Hg3 0.00124 0.00135 0.00042
Hg4 -0.00060 0.00066 -0.00110
Hg5 0.00281 0.00006 0.00686
Hg6 0.00181 -0.00041 -0.00109

Na6 moved by 0.00390 0.00590 -0.01323
Na1 -0.00057 0.00073 0.00101
Na2 -0.00049 0.00014 -0.00135
Na3 0.00119 -0.00279 0.00378
Na4 -0.00320 0.00024 0.00061
Na5 -0.00046 -0.00089 -0.00111
Na6 -0.00366 -0.00300 0.02132
Na7 -0.00043 0.00010 0.00071
Na8 0.00059 0.00036 -0.00080
Na9 0.00186 0.00067 -0.00050
Ca1 -0.00036 0.00080 -0.00043
Cu1 0.00046 0.00120 0.00075
Cu2 -0.00961 0.00831 -0.00238
Cu3 0.00079 0.00115 0.00033
Cu4 0.00045 -0.00030 0.00405
Cu5 -0.00125 -0.00037 -0.00112
Cu6 0.01879 0.00710 -0.04398
Cu7 -0.00315 -0.00073 0.00175
Cu8 0.00046 -0.00041 -0.00195
Cu9 -0.00193 -0.00145 0.00219
Br1 0.00401 -0.00363 -0.00427
Br2 -0.00130 -0.00009 0.00022
Br3 0.00151 -0.03801 -0.00787
Br4 0.00111 0.00029 -0.00010
Br5 0.00126 0.00241 0.00000
Br6 0.00151 -0.00407 -0.00382
Br7 -0.00022 0.00092 0.00083
Br8 -0.00062 -0.00168 -0.00069
Br9 -0.00295 0.00458 -0.00729
Br10 0.00479 0.00519 -0.00508
Br11 -0.01486 0.01385 -0.01888
Br12 0.00404 0.00120 -0.00994
Br13 -0.04376 -0.00728 0.06599
Br14 -0.00184 -0.00446 -0.00020
Br15 0.00141 0.00085 0.00358
Br16 0.00076 -0.00071 0.00032
Br17 0.00091 -0.00281 0.00068
Br18 -0.00160 -0.00153 0.00084
Br19 0.00031 -0.00010 0.00153
Br20 0.00000 0.00062 -0.00007
Br21 -0.00028 0.00003 -0.00081
Br22 0.02378 0.00871 0.00808
Br23 0.00005 -0.00041 0.00123
Br24 0.00015 0.00009 0.00132
Br25 0.00232 0.00098 -0.00117
Br26 -0.00136 0.00028 -0.00020
Br27 0.00034 -0.00056 -0.00014
Br28 -0.00038 0.00029 -0.00331
Br29 -0.00149 -0.00159 0.00042
Br30 -0.00022 0.00019 -0.00088
Br31 0.00087 0.00079 -0.00072
Br32 0.00208 0.00051 -0.00234
Br33 0.00065 -0.00042 -0.00059
Br34 -0.00121 -0.00089 -0.00088
Br35 0.00685 0.00150 -0.00191
Br36 -0.00077 -0.00035 0.00034
Pd1 0.00167 -0.00058 -0.00036
Pd2 0.01233 0.01264 -0.00581
Hg1 -0.00116 0.00059 0.00161
Hg2 -0.00024 -0.00129 0.00386
Hg3 0.00091 0.00120 -0.00193
Hg4 -0.00035 0.00043 -0.00181
Hg5 0.00339 0.00079 0.00443
Hg6 -0.00191 0.00068 0.00291

Na7 moved by 0.01500 0.00002 0.00002
Na1 -0.00020 0.00003 -0.00036
Na2 -0.00036 0.00023 0.00046
Na3 0.00118 -0.00280 0.00365
Na4 -0.00306 -0.00087 0.00190
Na5 -0.00145 -0.00020 -0.00037
Na6 -0.00024 0.00024 -0.00065
Na7 -0.04191 -0.00224 0.00106
Na8 0.00093 0.00033 -0.00063
Na9 0.00180 -0.00030 -0.00065
Ca1 -0.00098 -0.00191 -0.00106
Cu1 -0.00016 0.00004 0.00047
Cu2 -0.01019 0.00821 -0.00179
Cu3 -0.00014 0.00055 0.00081
Cu4 0.00106 -0.00182 0.00355
Cu5 -0.00024 0.00203 0.00085
Cu6 0.01918 0.00705 -0.04371
Cu7 -0.00264 -0.00093 0.00182
Cu8 0.00278 -0.00135 -0.00115
Cu9 -0.00127 0.00006 0.00035
Br1 0.00048 0.00021 -0.00033
Br2 -0.00125 0.00015 0.00002
Br3 0.00129 -0.03820 -0.00774
Br4 0.00100 0.00041 -0.00047
Br5 0.00070 0.00245 -0.00003
Br6 -0.00122 0.00003 0.00132
Br7 -0.00021 0.00041 0.00071
Br8 -0.00061 -0.00182 -0.00132
Br9 0.00057 -0.00138 -0.00032
Br10 0.00502 0.00070 -0.00040
Br11 -0.01504 0.01384 -0.01945
Br12 0.00438 0.00127 -0.01061
Br13 -0.04399 -0.00755 0.06606
Br14 -0.00236 -0.00469 -0.00053
Br15 0.00152 0.00086 0.00333
Br16 0.00027 -0.00047 -0.00005
Br17 0.00105 -0.00272 0.00045
Br18 -0.00359 -0.00120 0.00078
Br19 -0.00008 0.00012 0.00067
Br20 0.01251 0.00606 -0.00396
Br21 -0.00010 0.00019 -0.00062
Br22 0.02337 0.00797 0.00773
Br23 0.02007 0.00705 -0.00524
Br24 -0.00055 0.00025 0.00085
Br25 0.00356 -0.00039 -0.00257
Br26 -0.00124 0.00061 -0.00001
Br27 0.00000 -0.00017 0.00039
Br28 -0.00013 0.00074 -0.00283
Br29 -0.00158 -0.00079 -0.00025
Br30 0.00075 -0.00055 -0.00044
Br31 0.00065 0.00097 -0.00005
Br32 -0.00173 -0.00023 -0.00173
Br33 0.00234 -0.00236 0.00167
Br34 0.00086 -0.00397 0.00255
Br35 0.00226 -0.00017 -0.00092
Br36 -0.00052 -0.00062 0.00077
Pd1 0.00134 -0.00015 -0.00069
Pd2 0.01484 0.01426 -0.00682
Hg1 -0.00039 0.00016 0.00122
Hg2 0.00183 -0.00080 0.00246
Hg3 0.00195 0.00094 -0.00034
Hg4 0.00322 0.00167 0.00380
Hg5 0.00284 0.00086 0.00593
Hg6 0.00183 -0.00030 0.00247

Na7 moved by -0.01500 -0.00002 -0.00002
Na1 -0.00056 0.00012 -0.00015
Na2 -0.00062 0.00069 0.00065
Na3 0.00095 -0.00268 0.00362
Na4 -0.00331 0.00002 0.00091
Na5 0.00002 -0.00109 -0.00082
Na6 -0.00049 0.00023 -0.00076
Na7 0.04075 0.00239 0.00024
Na8 0.00045 0.00042 -0.00064
Na9 0.00202 0.00149 -0.00025
Ca1 -0.00019 0.00329 0.00054
Cu1 -0.00008 -0.00048 0.00076
Cu2 -0.01003 0.00807 -0.00199
Cu3 0.00170 0.00084 -0.00026
Cu4 -0.00005 0.00172 0.00530
Cu5 -0.00090 -0.00197 0.00034
Cu6 0.01867 0.00723 -0.04400
Cu7 -0.00377 -0.00086 0.00209
Cu8 -0.00137 0.00102 -0.00122
Cu9 -0.00005 -0.00031 0.00065
Br1 0.00201 0.00024 0.00053
Br2 -0.00175 -0.00005 0.00049
Br3 0.00140 -0.03824 -0.00750
Br4 0.00152 0.00032 -0.00059
Br5 0.00152 0.00270 0.00017
Br6 -0.00135 -0.00007 0.00125
Br7 -0.00044 0.00066 0.00064
Br8 -0.00044 -0.00161 -0.00057
Br9 0.00082 -0.00068 0.00009
Br10 0.00505 0.00062 -0.00033
Br11 -0.01516 0.01368 -0.01926
Br12 0.00430 0.00136 -0.01077
Br13 -0.04388 -0.00760 0.06606
Br14 -0.00125 -0.00380 -0.00071
Br15 0.00141 0.00113 0.00364
Br16 0.00014 -0.00045 0.00005
Br17 0.00101 -0.00271 0.00088
Br18 0.00050 -0.00205 0.00046
Br19 0.00071 -0.00038 0.00105
Br20 -0.01368 -0.00572 0.00336
Br21 0.00020 0.00025 -0.00064
Br22 0.02429 0.00942 0.00796
Br23 -0.01868 -0.00739 0.00723
Br24 0.00036 -0.00070 0.00110
Br25 0.00098 0.00205 -0.00042
Br26 -0.00141 0.00005 -0.00021
Br27 0.00037 -0.00057 0.00057
Br28 -0.00036 0.00030 -0.00251
Br29 -0.00136 -0.00182 -0.00016
Br30 -0.00086 0.00056 -0.00041
Br31 0.00057 0.00060 -0.00019
Br32 -0.00166 -0.00030 -0.00178
Br33 -0.00085 0.00133 -0.00335
Br34 -0.00258 0.00292 -0.00387
Br35 0.00214 0.00038 -0.00070
Br36 -0.00131 0.00031 0.00019
Pd1 0.00214 -0.00086 -0.00026
Pd2 0.01465 0.01427 -0.00686
Hg1 -0.00128 0.00069 0.00095
Hg2 0.00156 -0.00061 0.00256
Hg3 0.00019 0.00160 -0.00118
Hg4 -0.00413 -0.00057 -0.00666
Hg5 0.00335 -0.00001 0.00536
Hg6 -0.00192 0.00059 -0.00067

Na7 moved by -0.00515 0.01409 -0.00001
Na1 -0.00046 0.00009 -0.00029
Na2 -0.00084 0.00131 0.00111
Na3 0.00061 -0.00204 0.00447
Na4 -0.00331 0.00042 0.00057
Na5 0.00000 -0.00217 -0.00069
Na6 -0.00044 0.00023 -0.00062
Na7 0.01174 -0.03107 0.00278
Na8 0.00052 0.00032 -0.00067
Na9 0.00104 0.00308 -0.00045
Ca1 -0.00267 0.00705 -0.00047
Cu1 0.00007 -0.00006 0.00054
Cu2 -0.01008 0.00802 -0.00174
Cu3 0.00216 0.00134 -0.00091
Cu4 -0.00143 -0.00068 0.00460
Cu5 -0.00037 -0.00053 0.00045
Cu6 0.01870 0.00739 -0.04381
Cu7 -0.00342 -0.00027 0.00204
Cu8 0.00082 -0.00058 -0.00132
Cu9 0.00128 0.00030 0.00158
Br1 0.00087 0.00019 0.00024
Br2 -0.00176 0.00000 0.00064
Br3 0.00136 -0.03835 -0.00753
Br4 0.00175 0.00031 -0.00035
Br5 0.00121 0.00245 0.00008
Br6 -0.00120 -0.00006 0.00092
Br7 -0.00044 0.00061 0.00082
Br8 -0.00060 -0.00138 -0.00085
Br9 0.00052 -0.00105 -0.00018
Br10 0.00505 0.00060 -0.00034
Br11 -0.01455 0.01361 -0.01964
Br12 0.00416 0.00120 -0.01077
Br13 -0.04385 -0.00759 0.06589
Br14 -0.00156 -0.00434 -0.00063
Br15 0.00114 0.00068 0.00340
Br16 -0.00028 -0.00118 0.00000
Br17 0.00095 -0.00267 0.00107
Br18 -0.00148 -0.00128 0.00056
Br19 0.00107 -0.00028 0.00099
Br20 -0.00038 0.00085 -0.00030
Br21 0.00019 0.00022 -0.00069
Br22 0.02388 0.00873 0.00787
Br23 0.00015 -0.00066 0.00113
Br24 0.00039 -0.00040 0.00094
Br25 0.00137 0.00623 0.00299
Br26 -0.00117 -0.00067 -0.00024
Br27 0.00079 -0.00092 0.00091
Br28 -0.00039 0.00021 -0.00249
Br29 -0.00103 -0.00254 0.00010
Br30 -0.00165 0.00682 0.00552
Br31 0.00033 0.00007 -0.00052
Br32 -0.00146 -0.00030 -0.00197
Br33 -0.00136 0.00470 -0.00556
Br34 -0.00373 0.00846 -0.00847
Br35 0.00189 0.00106 -0.00062
Br36 -0.00121 -0.00008 0.00053
Pd1 0.00210 -0.00042 -0.00055
Pd2 0.01470 0.01424 -0.00685
Hg1 -0.00092 0.00136 0.00107
Hg2 0.00144 -0.00071 0.00262
Hg3 -0.00019 0.00139 -0.00111
Hg4 -0.00051 -0.00091 -0.00151
Hg5 0.00353 0.00082 0.00587
Hg6 -0.00308 -0.00121 -0.00018

Na7 moved by 0.00515 -0.01409 0.00001
Na1 -0.00030 0.00006 -0.00022
Na2 -0.00014 -0.00040 0.00001
Na3 0.00152 -0.00344 0.00278
Na4 -0.00306 -0.00128 0.00224
Na5 -0.00144 0.00088 -0.00050
Na6 -0.00029 0.00024 -0.00079
Na7 -0.01240 0.03160 -0.00119
Na8 0.00086 0.00043 -0.00059
Na9 0.00277 -0.00184 -0.00045
Ca1 0.00154 -0.00577 -0.00004
Cu1 -0.00031 -0.00037 0.00069
Cu2 -0.01014 0.00827 -0.00204
Cu3 -0.00060 0.00006 0.00146
Cu4 0.00243 0.00054 0.00424
Cu5 -0.00076 0.00060 0.00075
Cu6 0.01916 0.00689 -0.04390
Cu7 -0.00300 -0.00152 0.00187
Cu8 0.00061 0.00024 -0.00106
Cu9 -0.00262 -0.00056 -0.00058
Br1 0.00162 0.00027 -0.00004
Br2 -0.00124 0.00010 -0.00013
Br3 0.00133 -0.03810 -0.00771
Br4 0.00077 0.00041 -0.00072
Br5 0.00101 0.00270 0.00006
Br6 -0.00138 0.00002 0.00164
Br7 -0.00021 0.00045 0.00054
Br8 -0.00045 -0.00205 -0.00104
Br9 0.00088 -0.00101 -0.00004
Br10 0.00502 0.00072 -0.00039
Br11 -0.01564 0.01391 -0.01908
Br12 0.00451 0.00143 -0.01062
Br13 -0.04403 -0.00755 0.06623
Br14 -0.00205 -0.00415 -0.00062
Br15 0.00178 0.00130 0.00357
Br16 0.00069 0.00027 0.00000
Br17 0.00110 -0.00275 0.00026
Br18 -0.00160 -0.00197 0.00068
Br19 -0.00045 0.00001 0.00072
Br20 0.00017 -0.00014 -0.00055
Br21 -0.00009 0.00021 -0.00057
Br22 0.02379 0.00867 0.00782
Br23 -0.00009 -0.00024 0.00114
Br24 -0.00056 -0.00005 0.00101
Br25 0.00310 -0.00433 -0.00567
Br26 -0.00149 0.00133 0.00003
Br27 -0.00042 0.00018 0.00006
Br28 -0.00009 0.00083 -0.00284
Br29 -0.00191 -0.00007 -0.00052
Br30 0.00155 -0.00722 -0.00681
Br31 0.00088 0.00151 0.00028
Br32 -0.00193 -0.00023 -0.00153
Br33 0.00300 -0.00593 0.00417
Br34 0.00180 -0.00920 0.00673
Br35 0.00251 -0.00086 -0.00100
Br36 -0.00063 -0.00023 0.00043
Pd1 0.00138 -0.00059 -0.00040
Pd2 0.01479 0.01430 -0.00683
Hg1 -0.00075 -0.00052 0.00111
Hg2 0.00195 -0.00070 0.00240
Hg3 0.00233 0.00116 -0.00041
Hg4 -0.00046 0.00200 -0.00143
Hg5 0.00266 0.00002 0.00542
Hg6 0.00298 0.00148 0.00200

Na7 moved by -0.00390 -0.00590 0.01323
Na1 -0.00036 0.00011 -0.00016
Na2 -0.00065 0.00074 0.00119
Na3 0.00087 -0.00259 0.00404
Na4 -0.00317 -0.00119 0.00243
Na5 -0.00071 -0.00020 0.00132
Na6 -0.00021 0.00034 -0.00069
Na7 0.01162 0.01615 -0.02643
Na8 0.00073 0.00039 -0.00051
Na9 0.00212 0.00004 -0.00194
Ca1 -0.00024 -0.00143 -0.00380
Cu1 -0.00021 -0.00034 0.00056
Cu2 -0.01010 0.00821 -0.00149
Cu3 -0.00022 -0.00014 0.00147
Cu4 -0.00085 0.00072 0.00460
Cu5 -0.00084 -0.00101 0.00035
Cu6 0.01871 0.00717 -0.04385
Cu7 -0.00346 -0.00121 0.00194
Cu8 -0.00074 0.00099 -0.00115
Cu9 0.00016 0.00015 0.00084
Br1 0.00212 0.00032 0.00042
Br2 -0.00127 0.00014 -0.00010
Br3 0.00142 -0.03801 -0.00779
Br4 0.00078 0.00041 -0.00088
Br5 0.00132 0.00272 0.00025
Br6 -0.00117 -0.00004 0.00100
Br7 -0.00021 0.00077 0.00016
Br8 -0.00083 -0.00204 -0.00100
Br9 0.00073 -0.00087 0.00017
Br10 0.00510 0.00064 -0.00049
Br11 -0.01483 0.01367 -0.01947
Br12 0.00422 0.00127 -0.01091
Br13 -0.04386 -0.00757 0.06596
Br14 -0.00176 -0.00391 -0.00063
Br15 0.00150 0.00110 0.00380
Br16 0.00041 -0.00014 0.00035
Br17 0.00112 -0.00277 0.00041
Br18 -0.00073 -0.00206 0.00079
Br19 0.00009 -0.00009 0.00146
Br20 -0.00812 -0.00330 0.00153
Br21 0.00012 0.00020 -0.00076
Br22 0.02398 0.00894 0.00803
Br23 -0.01138 -0.00465 0.00534
Br24 -0.00005 -0.00045 0.00143
Br25 0.00175 0.00314 0.00226
Br26 -0.00150 0.00042 0.00023
Br27 -0.00048 0.00013 0.00001
Br28 -0.00006 0.00085 -0.00280
Br29 -0.00164 -0.00100 0.00001
Br30 -0.00041 0.00324 0.00363
Br31 0.00048 0.00060 -0.00034
Br32 -0.00161 -0.00031 -0.00189
Br33 0.00300 -0.00601 0.00713
Br34 0.00156 -0.00978 0.00734
Br35 0.00204 -0.00039 -0.00134
Br36 -0.00104 0.00026 0.00001
Pd1 0.00182 -0.00101 0.00008
Pd2 0.01472 0.01427 -0.00667
Hg1 -0.00062 0.00033 0.00064
Hg2 0.00155 -0.00072 0.00302
Hg3 0.00216 0.00116 -0.00112
Hg4 0.00065 0.00199 -0.00417
Hg5 0.00320 0.00025 0.00538
Hg6 0.00332 0.00146 0.00081

Na7 moved by 0.00390 0.00590 -0.01323
Na1 -0.00039 0.00005 -0.00035
Na2 -0.00032 0.00017 -0.00008
Na3 0.00126 -0.00290 0.00323
Na4 -0.00320 0.00034 0.00038
Na5 -0.00072 -0.00108 -0.00249
Na6 -0.00052 0.00014 -0.00072
Na7 -0.01243 -0.01590 0.02768
Na8 0.00065 0.00037 -0.00076
Na9 0.00170 0.00116 0.00104
Ca1 -0.00091 0.00282 0.00327
Cu1 -0.00003 -0.00008 0.00068
Cu2 -0.01013 0.00808 -0.00229
Cu3 0.00178 0.00155 -0.00092
Cu4 0.00186 -0.00084 0.00424
Cu5 -0.00030 0.00108 0.00084
Cu6 0.01914 0.00711 -0.04386
Cu7 -0.00296 -0.00058 0.00197
Cu8 0.00216 -0.00132 -0.00123
Cu9 -0.00149 -0.00041 0.00016
Br1 0.00037 0.00014 -0.00022
Br2 -0.00173 -0.00004 0.00061
Br3 0.00128 -0.03843 -0.00745
Br4 0.00174 0.00031 -0.00019
Br5 0.00091 0.00243 -0.00010
Br6 -0.00141 0.00000 0.00157
Br7 -0.00044 0.00030 0.00120
Br8 -0.00023 -0.00138 -0.00089
Br9 0.00067 -0.00119 -0.00039
Br10 0.00498 0.00068 -0.00023
Br11 -0.01537 0.01385 -0.01925
Br12 0.00446 0.00136 -0.01047
Br13 -0.04401 -0.00757 0.06616
Br14 -0.00185 -0.00458 -0.00061
Br15 0.00142 0.00088 0.00317
Br16 0.00000 -0.00077 -0.00036
Br17 0.00094 -0.00266 0.00092
Br18 -0.00235 -0.00119 0.00045
Br19 0.00054 -0.00018 0.00026
Br20 0.00756 0.00392 -0.00238
Br21 -0.00002 0.00023 -0.00050
Br22 0.02368 0.00846 0.00766
Br23 0.01191 0.00386 -0.00306
Br24 -0.00012 0.00000 0.00052
Br25 0.00277 -0.00138 -0.00518
Br26 -0.00115 0.00025 -0.00045
Br27 0.00086 -0.00087 0.00096
Br28 -0.00043 0.00018 -0.00254
Br29 -0.00130 -0.00160 -0.00043
Br30 0.00030 -0.00334 -0.00452
Br31 0.00074 0.00098 0.00009
Br32 -0.00178 -0.00022 -0.00161
Br33 -0.00125 0.00465 -0.00844
Br34 -0.00358 0.00916 -0.00901
Br35 0.00236 0.00060 -0.00029
Br36 -0.00080 -0.00057 0.00096
Pd1 0.00166 0.00000 -0.00104
Pd2 0.01477 0.01427 -0.00701
Hg1 -0.00105 0.00052 0.00154
Hg2 0.00184 -0.00069 0.00200
Hg3 -0.00001 0.00138 -0.00041
Hg4 -0.00162 -0.00090 0.00123
Hg5 0.00299 0.00059 0.00591
Hg6 -0.00341 -0.00119 0.00102

Na8 moved by 0.01500 0.00002 0.00002
Na1 0.00000 0.00002 -0.00016
Na2 -0.00041 0.00085 0.00037
Na3 0.00116 -0.00286 0.00365
Na4 -0.00163 -0.00020 0.00120
Na5 0.00060 -0.00019 -0.00087
Na6 -0.00047 0.00041 -0.00054
Na7 -0.00017 0.00011 0.00075
Na8 -0.04187 -0.00455 -0.00545
Na9 0.00178 0.00084 -0.00034
Ca1 0.00009 0.00071 0.00011
Cu1 -0.00006 -0.00021 0.00071
Cu2 -0.01051 0.00764 -0.00215
Cu3 0.00100 0.00078 0.00060
Cu4 0.00040 0.00039 0.00400
Cu5 -0.00047 -0.00010 0.00033
Cu6 0.01863 0.00704 -0.04396
Cu7 -0.00322 -0.00090 0.00204
Cu8 -0.00037 -0.00023 -0.00065
Cu9 -0.00062 -0.00019 0.00056
Br1 0.00125 0.00014 -0.00024
Br2 -0.00180 0.00021 0.00023
Br3 0.00133 -0.03801 -0.00762
Br4 0.01533 0.00704 -0.00436
Br5 0.00109 0.00255 0.00007
Br6 -0.00166 -0.00067 0.00100
Br7 0.02204 0.00367 -0.00061
Br8 -0.00098 -0.00146 -0.00121
Br9 0.00071 -0.00101 -0.00011
Br10 0.00466 0.00047 -0.00029
Br11 -0.01487 0.01350 -0.01941
Br12 0.00456 0.00134 -0.01077
Br13 -0.04387 -0.00754 0.06607
Br14 -0.00033 -0.00568 -0.00197
Br15 0.00163 0.00113 0.00371
Br16 0.00024 -0.00053 -0.00006
Br17 0.00124 -0.00421 0.00249
Br18 0.00079 -0.00312 0.00321
Br19 0.00036 -0.00023 0.00056
Br20 0.00013 0.00020 -0.00025
Br21 0.00189 -0.00227 -0.00450
Br22 0.02391 0.00891 0.00785
Br23 -0.00003 -0.00039 0.00091
Br24 0.00013 -0.00012 0.00096
Br25 0.00206 0.00067 -0.00137
Br26 -0.00144 0.00030 -0.00017
Br27 0.00024 -0.00042 0.00080
Br28 -0.00009 0.00034 -0.00265
Br29 -0.00185 -0.00201 -0.00052
Br30 -0.00018 0.00006 -0.00061
Br31 0.00058 0.00082 -0.00015
Br32 -0.00165 0.00004 -0.00185
Br33 -0.00011 -0.00020 -0.00091
Br34 -0.00070 -0.00057 -0.00061
Br35 0.00237 0.00018 -0.00094
Br36 -0.00125 0.00041 -0.00001
Pd1 0.00233 -0.00246 0.00196
Pd2 0.01502 0.01406 -0.00664
Hg1 -0.00060 0.00025 0.00097
Hg2 0.00026 0.00172 0.00500
Hg3 0.00098 0.00331 0.00573
Hg4 0.00028 -0.00010 -0.00070
Hg5 0.00281 -0.00008 0.00587
Hg6 -0.00071 0.00041 0.00092

Na8 moved by -0.01500 -0.00002 -0.00002
Na1 -0.00076 0.00014 -0.00035
Na2 -0.00057 0.00007 0.00075
Na3 0.00097 -0.00263 0.00360
Na4 -0.00473 -0.00065 0.00162
Na5 -0.00203 -0.00111 -0.00031
Na6 -0.00027 0.00006 -0.00087
Na7 -0.00065 0.00030 0.00061
Na8 0.04268 0.00565 0.00413
Na9 0.00204 0.00036 -0.00057
Ca1 -0.00125 0.00067 -0.00063
Cu1 -0.00019 -0.00022 0.00053
Cu2 -0.00971 0.00865 -0.00164
Cu3 0.00057 0.00061 -0.00005
Cu4 0.00061 -0.00051 0.00484
Cu5 -0.00067 0.00015 0.00087
Cu6 0.01922 0.00724 -0.04375
Cu7 -0.00319 -0.00089 0.00187
Cu8 0.00179 -0.00010 -0.00172
Cu9 -0.00071 -0.00006 0.00044
Br1 0.00124 0.00032 0.00043
Br2 -0.00119 -0.00012 0.00029
Br3 0.00136 -0.03843 -0.00762
Br4 -0.01371 -0.00682 0.00338
Br5 0.00114 0.00260 0.00007
Br6 -0.00092 0.00063 0.00156
Br7 -0.02126 -0.00240 0.00204
Br8 -0.00007 -0.00197 -0.00067
Br9 0.00068 -0.00105 -0.00012
Br10 0.00541 0.00085 -0.00044
Br11 -0.01531 0.01402 -0.01931
Br12 0.00411 0.00129 -0.01061
Br13 -0.04400 -0.00761 0.06605
Br14 -0.00331 -0.00278 0.00074
Br15 0.00130 0.00085 0.00326
Br16 0.00017 -0.00038 0.00006
Br17 0.00080 -0.00123 -0.00115
Br18 -0.00386 -0.00011 -0.00201
Br19 0.00027 -0.00003 0.00115
Br20 -0.00043 0.00047 -0.00057
Br21 -0.00173 0.00267 0.00320
Br22 0.02375 0.00849 0.00783
Br23 0.00022 -0.00047 0.00132
Br24 -0.00031 -0.00033 0.00099
Br25 0.00247 0.00101 -0.00161
Br26 -0.00121 0.00036 -0.00005
Br27 0.00013 -0.00031 0.00017
Br28 -0.00040 0.00070 -0.00269
Br29 -0.00108 -0.00059 0.00011
Br30 0.00008 -0.00011 -0.00030
Br31 0.00063 0.00076 -0.00009
Br32 -0.00173 -0.00058 -0.00166
Br33 0.00162 -0.00081 -0.00080
Br34 -0.00106 -0.00052 -0.00067
Br35 0.00203 0.00002 -0.00068
Br36 -0.00059 -0.00072 0.00098
Pd1 0.00116 0.00144 -0.00289
Pd2 0.01447 0.01448 -0.00704
Hg1 -0.00107 0.00060 0.00121
Hg2 0.00311 -0.00312 0.00003
Hg3 0.00117 -0.00079 -0.00732
Hg4 -0.00122 0.00119 -0.00222
Hg5 0.00339 0.00093 0.00542
Hg6 0.00063 -0.00013 0.00090

Na8 moved by -0.00515 0.01409 -0.00001
Na1 -0.00057 0.00020 -0.00042
Na2 -0.00003 0.00075 0.00062
Na3 0.00066 -0.00209 0.00413
Na4 -0.00319 -0.00025 0.00150
Na5 -0.00115 -0.00103 -0.00049
Na6 -0.00016 0.00022 -0.00067
Na7 -0.00054 0.00017 0.00063
Na8 0.01044 -0.01954 -0.00683
Na9 0.00212 0.00062 -0.00049
Ca1 -0.00070 0.00074 -0.00011
Cu1 -0.00003 -0.00005 0.00089
Cu2 -0.00986 0.00941 -0.00189
Cu3 0.00011 0.00004 -0.00095
Cu4 0.00119 -0.00011 0.00388
Cu5 -0.00177 -0.00068 0.00183
Cu6 0.01852 0.00777 -0.04383
Cu7 -0.00327 -0.00063 0.00191
Cu8 0.00189 0.00018 -0.00196
Cu9 -0.00081 0.00001 0.00057
Br1 0.00124 0.00029 0.00065
Br2 -0.00111 0.00014 0.00019
Br3 0.00140 -0.03856 -0.00760
Br4 0.00294 0.00093 -0.00077
Br5 0.00111 0.00255 0.00005
Br6 -0.00113 0.00030 0.00129
Br7 -0.00569 -0.00040 0.00101
Br8 -0.00002 -0.00179 -0.00079
Br9 0.00075 -0.00100 -0.00058
Br10 0.00510 0.00059 -0.00037
Br11 -0.01544 0.01298 -0.01915
Br12 0.00409 0.00088 -0.01059
Br13 -0.04387 -0.00783 0.06605
Br14 -0.00420 0.00111 0.00381
Br15 0.00107 0.00050 0.00297
Br16 0.00056 -0.00065 -0.00020
Br17 0.00077 0.00114 -0.00289
Br18 -0.00410 0.00262 -0.00541
Br19 0.00023 0.00015 0.00083
Br20 -0.00045 0.00067 -0.00041
Br21 -0.00469 0.00703 0.01033
Br22 0.02417 0.00813 0.00784
Br23 0.00040 -0.00048 0.00152
Br24 -0.00013 -0.00046 0.00115
Br25 0.00219 0.00087 -0.00137
Br26 -0.00118 0.00034 -0.00042
Br27 0.00014 -0.00021 0.00055
Br28 -0.00064 0.00096 -0.00340
Br29 -0.00153 -0.00141 -0.00021
Br30 0.00003 -0.00006 -0.00048
Br31 0.00079 0.00079 -0.00033
Br32 -0.00171 -0.00097 -0.00194
Br33 0.00076 -0.00029 -0.00097
Br34 -0.00103 -0.00056 -0.00032
Br35 0.00198 0.00000 -0.00057
Br36 -0.00046 -0.00037 0.00062
Pd1 -0.00005 -0.00088 -0.00058
Pd2 0.01468 0.01455 -0.00699
Hg1 -0.00110 0.00030 0.00122
Hg2 0.00577 -0.00027 0.00351
Hg3 0.00289 -0.00172 0.00023
Hg4 -0.00179 0.00125 -0.00207
Hg5 0.00379 0.00309 0.00581
Hg6 0.00057 0.00005 0.00049

Na8 moved by 0.00515 -0.01409 0.00001
Na1 -0.00019 -0.00005 -0.00010
Na2 -0.00094 0.00017 0.00050
Na3 0.00147 -0.00339 0.00312
Na4 -0.00317 -0.00060 0.00131
Na5 -0.00029 -0.00027 -0.00069
Na6 -0.00057 0.00025 -0.00074
Na7 -0.00029 0.00024 0.00074
Na8 -0.00911 0.02034 0.00545
Na9 0.00170 0.00058 -0.00041
Ca1 -0.00045 0.00064 -0.00041
Cu1 -0.00021 -0.00038 0.00034
Cu2 -0.01036 0.00687 -0.00188
Cu3 0.00146 0.00136 0.00151
Cu4 -0.00018 -0.00002 0.00496
Cu5 0.00064 0.00075 -0.00064
Cu6 0.01934 0.00652 -0.04388
Cu7 -0.00315 -0.00116 0.00199
Cu8 -0.00047 -0.00051 -0.00041
Cu9 -0.00051 -0.00026 0.00043
Br1 0.00125 0.00017 -0.00045
Br2 -0.00190 -0.00005 0.00032
Br3 0.00129 -0.03789 -0.00764
Br4 -0.00034 -0.00015 -0.00031
Br5 0.00111 0.00259 0.00009
Br6 -0.00145 -0.00033 0.00128
Br7 0.00499 0.00151 0.00035
Br8 -0.00103 -0.00164 -0.00109
Br9 0.00064 -0.00106 0.00035
Br10 0.00496 0.00073 -0.00036
Br11 -0.01476 0.01453 -0.01957
Br12 0.00459 0.00174 -0.01080
Br13 -0.04400 -0.00732 0.06607
Br14 0.00065 -0.00990 -0.00537
Br15 0.00185 0.00148 0.00400
Br16 -0.00015 -0.00027 0.00019
Br17 0.00134 -0.00673 0.00443
Br18 0.00093 -0.00578 0.00638
Br19 0.00041 -0.00041 0.00089
Br20 0.00015 0.00001 -0.00042
Br21 0.00473 -0.00637 -0.01111
Br22 0.02349 0.00926 0.00785
Br23 -0.00021 -0.00038 0.00071
Br24 -0.00005 0.00001 0.00080
Br25 0.00234 0.00081 -0.00160
Br26 -0.00148 0.00032 0.00021
Br27 0.00024 -0.00052 0.00042
Br28 0.00015 0.00008 -0.00194
Br29 -0.00141 -0.00120 -0.00020
Br30 -0.00012 0.00002 -0.00043
Br31 0.00042 0.00079 0.00009
Br32 -0.00168 0.00044 -0.00157
Br33 0.00075 -0.00071 -0.00075
Br34 -0.00073 -0.00053 -0.00096
Br35 0.00242 0.00021 -0.00105
Br36 -0.00137 0.00006 0.00034
Pd1 0.00354 -0.00011 -0.00037
Pd2 0.01481 0.01399 -0.00670
Hg1 -0.00057 0.00054 0.00096
Hg2 -0.00237 -0.00115 0.00152
Hg3 -0.00075 0.00428 -0.00172
Hg4 0.00085 -0.00017 -0.00086
Hg5 0.00241 -0.00224 0.00547
Hg6 -0.00066 0.00022 0.00134

Na8 moved by -0.00390 -0.00590 0.01323
Na1 -0.00037 -0.00006 -0.00001
Na2 -0.00063 0.00026 0.00042
Na3 0.00079 -0.00244 0.00412
Na4 -0.00361 -0.00060 0.00127
Na5 -0.00080 -0.00052 -0.00075
Na6 -0.00033 0.00027 -0.00055
Na7 -0.00045 0.00022 0.00079
Na8 0.00966 0.00337 -0.02509
Na9 0.00193 0.00051 -0.00036
Ca1 -0.00047 0.00086 -0.00024
Cu1 0.00007 -0.00012 0.00091
Cu2 -0.01089 0.00645 -0.00208
Cu3 0.00132 0.00113 0.00163
Cu4 -0.00007 -0.00074 0.00472
Cu5 -0.00076 0.00035 0.00112
Cu6 0.01909 0.00688 -0.04412
Cu7 -0.00309 -0.00096 0.00207
Cu8 -0.00018 -0.00081 -0.00012
Cu9 -0.00069 -0.00016 0.00070
Br1 0.00115 0.00026 -0.00061
Br2 -0.00195 -0.00021 0.00041
Br3 0.00128 -0.03814 -0.00746
Br4 -0.00706 -0.00345 0.00187
Br5 0.00101 0.00249 -0.00010
Br6 -0.00101 0.00019 0.00146
Br7 -0.00642 -0.00019 0.00073
Br8 -0.00090 -0.00169 -0.00028
Br9 0.00069 -0.00107 -0.00032
Br10 0.00504 0.00075 -0.00037
Br11 -0.01501 0.01413 -0.01848
Br12 0.00411 0.00128 -0.01023
Br13 -0.04405 -0.00733 0.06616
Br14 -0.00350 -0.00266 0.00160
Br15 0.00112 0.00073 0.00311
Br16 0.00028 -0.00045 -0.00006
Br17 0.00191 -0.00725 0.00516
Br18 0.00077 -0.00740 0.00919
Br19 -0.00022 -0.00047 0.00057
Br20 0.00009 0.00032 -0.00069
Br21 -0.00385 0.00665 0.00746
Br22 0.02379 0.00882 0.00786
Br23 -0.00048 -0.00034 0.00056
Br24 0.00002 0.00011 0.00086
Br25 0.00228 0.00094 -0.00146
Br26 -0.00124 0.00035 -0.00032
Br27 0.00027 -0.00034 -0.00004
Br28 -0.00060 0.00059 -0.00338
Br29 -0.00136 -0.00106 0.00006
Br30 -0.00004 -0.00010 -0.00066
Br31 0.00072 0.00072 -0.00023
Br32 -0.00181 -0.00071 -0.00197
Br33 0.00094 -0.00074 -0.00057
Br34 -0.00069 -0.00038 -0.00107
Br35 0.00246 0.00033 -0.00105
Br36 -0.00124 -0.00027 0.00056
Pd1 0.00402 0.00129 -0.00168
Pd2 0.01484 0.01431 -0.00703
Hg1 -0.00107 0.00061 0.00170
Hg2 0.00405 -0.00002 0.00138
Hg3 0.00537 0.00440 -0.00237
Hg4 0.00195 -0.00030 -0.00190
Hg5 0.00424 0.00177 0.00518
Hg6 -0.00045 -0.00036 0.00200

Na8 moved by 0.00390 0.00590 -0.01323
Na1 -0.00039 0.00021 -0.00050
Na2 -0.00035 0.00066 0.00070
Na3 0.00134 -0.00305 0.00313
Na4 -0.00275 -0.00026 0.00154
Na5 -0.00064 -0.00077 -0.00043
Na6 -0.00040 0.00020 -0.00086
Na7 -0.00037 0.00019 0.00058
Na8 -0.00792 -0.00279 0.02396
Na9 0.00188 0.00069 -0.00055
Ca1 -0.00069 0.00052 -0.00027
Cu1 -0.00031 -0.00031 0.00032
Cu2 -0.00933 0.00983 -0.00170
Cu3 0.00025 0.00027 -0.00107
Cu4 0.00109 0.00062 0.00412
Cu5 -0.00038 -0.00030 0.00008
Cu6 0.01876 0.00741 -0.04358
Cu7 -0.00333 -0.00083 0.00184
Cu8 0.00159 0.00048 -0.00226
Cu9 -0.00064 -0.00009 0.00030
Br1 0.00135 0.00019 0.00080
Br2 -0.00105 0.00030 0.00011
Br3 0.00141 -0.03831 -0.00778
Br4 0.00938 0.00411 -0.00300
Br5 0.00121 0.00266 0.00024
Br6 -0.00157 -0.00022 0.00111
Br7 0.00576 0.00123 0.00069
Br8 -0.00015 -0.00174 -0.00162
Br9 0.00070 -0.00099 0.00009
Br10 0.00503 0.00057 -0.00035
Br11 -0.01518 0.01338 -0.02024
Br12 0.00456 0.00135 -0.01115
Br13 -0.04382 -0.00781 0.06596
Br14 -0.00011 -0.00587 -0.00284
Br15 0.00181 0.00125 0.00386
Br16 0.00014 -0.00046 0.00005
Br17 0.00028 0.00156 -0.00358
Br18 -0.00412 0.00449 -0.00849
Br19 0.00085 0.00021 0.00115
Br20 -0.00038 0.00036 -0.00013
Br21 0.00392 -0.00598 -0.00858
Br22 0.02387 0.00858 0.00782
Br23 0.00067 -0.00053 0.00168
Br24 -0.00020 -0.00056 0.00109
Br25 0.00225 0.00074 -0.00152
Br26 -0.00141 0.00032 0.00011
Br27 0.00011 -0.00040 0.00100
Br28 0.00011 0.00045 -0.00196
Br29 -0.00158 -0.00155 -0.00048
Br30 -0.00005 0.00005 -0.00025
Br31 0.00049 0.00085 -0.00001
Br32 -0.00158 0.00018 -0.00153
Br33 0.00057 -0.00026 -0.00115
Br34 -0.00107 -0.00071 -0.00021
Br35 0.00194 -0.00012 -0.00057
Br36 -0.00060 -0.00004 0.00040
Pd1 -0.00053 -0.00228 0.00071
Pd2 0.01465 0.01423 -0.00665
Hg1 -0.00060 0.00024 0.00048
Hg2 -0.00067 -0.00142 0.00362
Hg3 -0.00321 -0.00187 0.00088
Hg4 -0.00291 0.00140 -0.00101
Hg5 0.00195 -0.00091 0.00611
Hg6 0.00036 0.00063 -0.00017

Na9 moved by 0.01500 0.00002 0.00002
Na1 -0.00024 0.00002 -0.00016
Na2 -0.00113 0.00086 0.00047
Na3 0.00121 -0.00312 0.00407
Na4 -0.00302 -0.00058 0.00128
Na5 -0.00054 -0.00094 -0.00036
Na6 -0.00051 0.00042 -0.00061
Na7 -0.00053 -0.00075 0.00046
Na8 0.00056 0.00056 -0.00056
Na9 -0.02961 0.00089 -0.00150
Ca1 -0.00058 -0.00180 -0.00073
Cu1 0.00110 0.00027 -0.00144
Cu2 -0.01005 0.00814 -0.00171
Cu3 0.00088 0.00054 -0.00001
Cu4 -0.00092 0.00096 0.00335
Cu5 -0.00007 0.00009 0.00063
Cu6 0.01916 0.00709 -0.04386
Cu7 -0.00141 -0.00205 0.00203
Cu8 0.00102 0.00222 -0.00134
Cu9 -0.00045 -0.00018 0.00044
Br1 0.00074 -0.00042 -0.00050
Br2 -0.00155 0.00009 0.00024
Br3 0.00134 -0.03825 -0.00760
Br4 0.00140 0.00046 -0.00036
Br5 0.00014 0.00261 -0.00005
Br6 -0.00122 -0.00012 0.00122
Br7 -0.00031 0.00062 0.00056
Br8 -0.00062 -0.00166 -0.00092
Br9 0.00029 -0.00136 0.00004
Br10 0.00497 0.00062 -0.00034
Br11 -0.01487 0.01358 -0.01907
Br12 0.00414 0.00125 -0.01075
Br13 -0.04399 -0.00760 0.06604
Br14 -0.00208 -0.00537 -0.00090
Br15 0.01692 0.00666 0.00071
Br16 -0.00028 -0.00018 0.00007
Br17 0.00096 -0.00267 0.00069
Br18 -0.00199 -0.00203 0.00088
Br19 0.00062 -0.00020 0.00069
Br20 0.00008 0.00011 -0.00025
Br21 0.00031 0.00014 -0.00071
Br22 0.02234 0.00916 0.00807
Br23 -0.00021 -0.00017 0.00098
Br24 0.01005 0.00221 -0.00032
Br25 0.00421 -0.00132 0.00092
Br26 -0.00087 -0.00184 0.00253
Br27 0.00024 -0.00068 0.00039
Br28 -0.00017 0.00044 -0.00226
Br29 -0.00050 -0.00313 -0.00174
Br30 -0.00024 0.00033 -0.00049
Br31 0.00040 0.00090 -0.00024
Br32 -0.00167 -0.00025 -0.00187
Br33 0.00072 -0.00008 -0.00072
Br34 0.00038 -0.00239 -0.00258
Br35 0.00230 0.00028 -0.00077
Br36 -0.00084 -0.00021 0.00048
Pd1 0.00182 -0.00050 -0.00052
Pd2 0.01486 0.01430 -0.00685
Hg1 0.00132 0.00020 0.00240
Hg2 0.00121 -0.00038 0.00205
Hg3 0.00060 0.00151 -0.00047
Hg4 0.00007 0.00019 -0.00109
Hg5 0.00565 0.00106 0.00971
Hg6 -0.00154 0.00143 0.00224

Na9 moved by -0.01500 -0.00002 -0.00002
Na1 -0.00052 0.00013 -0.00035
Na2 0.00016 0.00006 0.00063
Na3 0.00092 -0.00237 0.00319
Na4 -0.00335 -0.00028 0.00153
Na5 -0.00089 -0.00035 -0.00083
Na6 -0.00022 0.00005 -0.00080
Na7 -0.00030 0.00116 0.00091
Na8 0.00082 0.00020 -0.00070
Na9 0.03315 0.00015 0.00070
Ca1 -0.00055 0.00318 0.00022
Cu1 -0.00134 -0.00070 0.00268
Cu2 -0.01018 0.00814 -0.00207
Cu3 0.00067 0.00086 0.00057
Cu4 0.00194 -0.00110 0.00549
Cu5 -0.00106 -0.00002 0.00057
Cu6 0.01870 0.00719 -0.04385
Cu7 -0.00502 0.00026 0.00188
Cu8 0.00040 -0.00257 -0.00103
Cu9 -0.00088 -0.00008 0.00056
Br1 0.00176 0.00088 0.00070
Br2 -0.00145 0.00000 0.00027
Br3 0.00135 -0.03820 -0.00764
Br4 0.00112 0.00027 -0.00070
Br5 0.00209 0.00254 0.00019
Br6 -0.00136 0.00008 0.00135
Br7 -0.00034 0.00045 0.00080
Br8 -0.00042 -0.00176 -0.00097
Br9 0.00110 -0.00070 -0.00027
Br10 0.00510 0.00070 -0.00038
Br11 -0.01532 0.01394 -0.01965
Br12 0.00454 0.00138 -0.01064
Br13 -0.04388 -0.00754 0.06607
Br14 -0.00153 -0.00312 -0.00035
Br15 -0.01300 -0.00426 0.00616
Br16 0.00069 -0.00074 -0.00008
Br17 0.00110 -0.00275 0.00064
Br18 -0.00110 -0.00122 0.00036
Br19 0.00002 -0.00007 0.00103
Br20 -0.00038 0.00057 -0.00058
Br21 -0.00020 0.00030 -0.00055
Br22 0.02531 0.00824 0.00762
Br23 0.00040 -0.00069 0.00125
Br24 -0.01094 -0.00296 0.00229
Br25 0.00029 0.00298 -0.00389
Br26 -0.00179 0.00255 -0.00280
Br27 0.00014 -0.00006 0.00058
Br28 -0.00031 0.00060 -0.00308
Br29 -0.00240 0.00049 0.00128
Br30 0.00014 -0.00038 -0.00042
Br31 0.00081 0.00068 0.00000
Br32 -0.00172 -0.00028 -0.00164
Br33 0.00079 -0.00092 -0.00100
Br34 -0.00219 0.00135 0.00134
Br35 0.00211 -0.00007 -0.00085
Br36 -0.00100 -0.00009 0.00048
Pd1 0.00166 -0.00050 -0.00044
Pd2 0.01463 0.01424 -0.00683
Hg1 -0.00299 0.00066 -0.00023
Hg2 0.00219 -0.00103 0.00297
Hg3 0.00153 0.00102 -0.00106
Hg4 -0.00102 0.00090 -0.00181
Hg5 0.00056 -0.00020 0.00161
Hg6 0.00147 -0.00116 -0.00043

Na9 moved by -0.00515 0.01409 -0.00001
Na1 -0.00049 0.00009 -0.00022
Na2 0.00009 -0.00134 0.00070
Na3 0.00092 -0.00207 0.00294
Na4 -0.00369 0.00038 0.00222
Na5 -0.00108 0.00018 -0.00124
Na6 -0.00018 0.00021 -0.00076
Na7 -0.00121 0.00267 0.00087
Na8 0.00096 0.00042 -0.00064
Na9 0.01317 -0.03346 -0.00496
Ca1 -0.00306 0.00636 -0.00060
Cu1 -0.00011 -0.00023 0.00071
Cu2 -0.01010 0.00821 -0.00172
Cu3 -0.00033 -0.00021 0.00135
Cu4 0.00269 0.00067 0.00416
Cu5 -0.00076 0.00059 0.00062
Cu6 0.01900 0.00689 -0.04380
Cu7 -0.00289 -0.00142 0.00176
Cu8 0.00088 -0.00067 -0.00099
Cu9 -0.00080 0.00008 0.00045
Br1 0.00155 0.00048 0.00005
Br2 -0.00135 0.00000 0.00021
Br3 0.00154 -0.03810 -0.00785
Br4 0.00091 -0.00006 -0.00080
Br5 0.00043 0.00263 0.00015
Br6 -0.00144 0.00007 0.00167
Br7 -0.00043 0.00047 0.00078
Br8 -0.00021 -0.00179 -0.00078
Br9 0.00078 -0.00108 -0.00009
Br10 0.00523 0.00073 -0.00073
Br11 -0.01559 0.01410 -0.01918
Br12 0.00426 0.00142 -0.01079
Br13 -0.04395 -0.00752 0.06606
Br14 -0.00190 -0.00414 -0.00069
Br15 0.00148 0.00016 0.00342
Br16 0.00090 -0.00046 -0.00006
Br17 0.00103 -0.00273 0.00025
Br18 -0.00166 -0.00202 0.00072
Br19 -0.00017 -0.00071 0.00084
Br20 -0.00050 -0.00007 -0.00054
Br21 -0.00025 0.00026 -0.00030
Br22 0.02376 0.00895 0.00776
Br23 0.00057 -0.00060 0.00124
Br24 -0.00054 0.00083 0.00091
Br25 -0.00103 0.00704 -0.00720
Br26 -0.00164 0.00616 -0.00545
Br27 -0.00027 0.00068 0.00032
Br28 -0.00023 0.00073 -0.00273
Br29 -0.00396 0.00664 0.00744
Br30 0.00042 -0.00087 -0.00027
Br31 0.00119 0.00041 0.00050
Br32 -0.00177 -0.00035 -0.00158
Br33 0.00116 -0.00182 -0.00114
Br34 -0.00432 0.00783 0.00754
Br35 0.00215 -0.00056 -0.00135
Br36 -0.00060 -0.00019 0.00032
Pd1 0.00154 -0.00052 -0.00039
Pd2 0.01455 0.01424 -0.00679
Hg1 -0.00406 -0.00105 0.00012
Hg2 0.00218 -0.00067 0.00223
Hg3 0.00218 0.00265 -0.00043
Hg4 -0.00131 0.00076 -0.00178
Hg5 0.00324 -0.00019 0.00564
Hg6 0.00314 0.00090 0.00188

Na9 moved by 0.00515 -0.01409 0.00001
Na1 -0.00027 0.00006 -0.00030
Na2 -0.00107 0.00226 0.00041
Na3 0.00121 -0.00342 0.00432
Na4 -0.00268 -0.00124 0.00059
Na5 -0.00035 -0.00147 0.00006
Na6 -0.00055 0.00026 -0.00065
Na7 0.00040 -0.00230 0.00049
Na8 0.00042 0.00033 -0.00063
Na9 -0.00922 0.03466 0.00398
Ca1 0.00187 -0.00489 0.00009
Cu1 -0.00013 -0.00020 0.00053
Cu2 -0.01012 0.00808 -0.00206
Cu3 0.00190 0.00161 -0.00080
Cu4 -0.00169 -0.00079 0.00468
Cu5 -0.00038 -0.00052 0.00058
Cu6 0.01885 0.00740 -0.04391
Cu7 -0.00352 -0.00038 0.00215
Cu8 0.00054 0.00035 -0.00139
Cu9 -0.00052 -0.00033 0.00055
Br1 0.00094 -0.00003 0.00015
Br2 -0.00165 0.00009 0.00030
Br3 0.00115 -0.03835 -0.00739
Br4 0.00161 0.00079 -0.00026
Br5 0.00179 0.00252 -0.00001
Br6 -0.00114 -0.00011 0.00089
Br7 -0.00022 0.00059 0.00057
Br8 -0.00084 -0.00164 -0.00111
Br9 0.00061 -0.00098 -0.00013
Br10 0.00484 0.00059 0.00000
Br11 -0.01460 0.01342 -0.01954
Br12 0.00441 0.00120 -0.01060
Br13 -0.04392 -0.00762 0.06606
Br14 -0.00171 -0.00434 -0.00056
Br15 0.00135 0.00179 0.00356
Br16 -0.00049 -0.00046 0.00006
Br17 0.00102 -0.00270 0.00108
Br18 -0.00143 -0.00123 0.00053
Br19 0.00079 0.00044 0.00088
Br20 0.00020 0.00075 -0.00028
Br21 0.00035 0.00017 -0.00096
Br22 0.02390 0.00845 0.00793
Br23 -0.00039 -0.00026 0.00100
Br24 0.00043 -0.00127 0.00104
Br25 0.00569 -0.00566 0.00461
Br26 -0.00115 -0.00528 0.00491
Br27 0.00065 -0.00141 0.00065
Br28 -0.00025 0.00031 -0.00261
Br29 0.00095 -0.00888 -0.00741
Br30 -0.00051 0.00083 -0.00064
Br31 0.00003 0.00117 -0.00074
Br32 -0.00162 -0.00018 -0.00192
Br33 0.00035 0.00082 -0.00058
Br34 0.00261 -0.00924 -0.00927
Br35 0.00225 0.00077 -0.00027
Br36 -0.00123 -0.00012 0.00065
Pd1 0.00194 -0.00049 -0.00056
Pd2 0.01494 0.01430 -0.00689
Hg1 0.00238 0.00189 0.00206
Hg2 0.00121 -0.00075 0.00279
Hg3 -0.00002 -0.00011 -0.00109
Hg4 0.00036 0.00033 -0.00113
Hg5 0.00295 0.00103 0.00563
Hg6 -0.00323 -0.00062 -0.00006

Na9 moved by -0.00390 -0.00590 0.01323
Na1 -0.00026 0.00022 -0.00025
Na2 -0.00056 0.00097 0.00314
Na3 0.00106 -0.00336 0.00441
Na4 -0.00339 -0.00020 0.00199
Na5 -0.00047 -0.00140 0.00045
Na6 -0.00026 0.00020 -0.00062
Na7 -0.00021 -0.00050 -0.00088
Na8 0.00073 0.00029 -0.00053
Na9 0.00895 0.01020 -0.02741
Ca1 -0.00037 -0.00054 -0.00361
Cu1 -0.00080 -0.00039 0.00089
Cu2 -0.01006 0.00823 -0.00162
Cu3 0.00036 0.00084 0.00095
Cu4 -0.00168 -0.00180 0.00474
Cu5 -0.00074 -0.00032 0.00048
Cu6 0.01850 0.00736 -0.04384
Cu7 -0.00434 -0.00029 0.00208
Cu8 0.00034 -0.00090 -0.00114
Cu9 -0.00056 -0.00014 0.00048
Br1 0.00162 0.00052 0.00045
Br2 -0.00143 0.00006 0.00015
Br3 0.00145 -0.03817 -0.00780
Br4 0.00103 0.00019 -0.00079
Br5 0.00216 0.00265 0.00026
Br6 -0.00108 0.00011 0.00069
Br7 -0.00023 0.00069 0.00039
Br8 -0.00090 -0.00171 -0.00114
Br9 0.00083 -0.00083 0.00002
Br10 0.00510 0.00059 -0.00055
Br11 -0.01442 0.01381 -0.01987
Br12 0.00411 0.00118 -0.01083
Br13 -0.04386 -0.00759 0.06598
Br14 -0.00173 -0.00369 -0.00039
Br15 -0.00611 -0.00146 0.00521
Br16 0.00026 -0.00048 0.00030
Br17 0.00111 -0.00278 0.00063
Br18 -0.00150 -0.00143 0.00068
Br19 0.00033 -0.00003 0.00161
Br20 0.00010 0.00085 -0.00001
Br21 0.00023 0.00027 -0.00105
Br22 0.02444 0.00831 0.00806
Br23 -0.00007 -0.00045 0.00156
Br24 -0.00439 -0.00190 0.00150
Br25 0.00560 -0.00558 0.00617
Br26 -0.00055 -0.00610 0.00694
Br27 -0.00016 -0.00079 0.00024
Br28 -0.00004 0.00076 -0.00296
Br29 -0.00247 0.00190 0.00569
Br30 -0.00021 0.00035 -0.00013
Br31 0.00002 0.00119 -0.00081
Br32 -0.00162 -0.00015 -0.00194
Br33 0.00059 -0.00020 -0.00047
Br34 -0.00315 0.00411 0.00457
Br35 0.00215 -0.00025 -0.00119
Br36 -0.00095 -0.00011 0.00031
Pd1 0.00172 -0.00060 -0.00021
Pd2 0.01474 0.01423 -0.00668
Hg1 0.00240 0.00181 0.00127
Hg2 0.00152 -0.00132 0.00363
Hg3 0.00167 0.00152 -0.00135
Hg4 0.00038 0.00063 -0.00174
Hg5 0.00312 0.00072 0.00362
Hg6 0.00190 0.00073 0.00027

Na9 moved by 0.00390 0.00590 -0.01323
Na1 -0.00050 -0.00007 -0.00026
Na2 -0.00041 -0.00004 -0.00199
Na3 0.00106 -0.00213 0.00285
Na4 -0.00297 -0.00066 0.00081
Na5 -0.00096 0.00011 -0.00164
Na6 -0.00048 0.00028 -0.00079
Na7 -0.00062 0.00092 0.00224
Na8 0.00065 0.00047 -0.00074
Na9 -0.00516 -0.00885 0.02635
Ca1 -0.00078 0.00191 0.00311
Cu1 0.00056 -0.00004 0.00036
Cu2 -0.01016 0.00806 -0.00217
Cu3 0.00120 0.00055 -0.00039
Cu4 0.00267 0.00165 0.00411
Cu5 -0.00040 0.00038 0.00072
Cu6 0.01935 0.00692 -0.04387
Cu7 -0.00207 -0.00150 0.00183
Cu8 0.00107 0.00058 -0.00124
Cu9 -0.00077 -0.00011 0.00052
Br1 0.00087 -0.00007 -0.00025
Br2 -0.00157 0.00004 0.00036
Br3 0.00124 -0.03828 -0.00744
Br4 0.00148 0.00054 -0.00028
Br5 0.00006 0.00250 -0.00012
Br6 -0.00151 -0.00015 0.00187
Br7 -0.00043 0.00037 0.00097
Br8 -0.00015 -0.00172 -0.00075
Br9 0.00056 -0.00122 -0.00025
Br10 0.00497 0.00073 -0.00017
Br11 -0.01577 0.01371 -0.01885
Br12 0.00456 0.00145 -0.01056
Br13 -0.04401 -0.00756 0.06614
Br14 -0.00188 -0.00480 -0.00086
Br15 0.00920 0.00348 0.00181
Br16 0.00015 -0.00043 -0.00030
Br17 0.00095 -0.00265 0.00069
Br18 -0.00159 -0.00182 0.00057
Br19 0.00030 -0.00024 0.00010
Br20 -0.00040 -0.00017 -0.00081
Br21 -0.00013 0.00016 -0.00021
Br22 0.02323 0.00909 0.00763
Br23 0.00026 -0.00041 0.00068
Br24 0.00413 0.00143 0.00040
Br25 -0.00085 0.00682 -0.00872
Br26 -0.00235 0.00711 -0.00751
Br27 0.00053 0.00006 0.00073
Br28 -0.00045 0.00028 -0.00237
Br29 -0.00047 -0.00440 -0.00606
Br30 0.00011 -0.00039 -0.00077
Br31 0.00119 0.00039 0.00057
Br32 -0.00177 -0.00038 -0.00157
Br33 0.00092 -0.00080 -0.00124
Br34 0.00139 -0.00533 -0.00589
Br35 0.00225 0.00046 -0.00044
Br36 -0.00088 -0.00020 0.00065
Pd1 0.00176 -0.00041 -0.00074
Pd2 0.01475 0.01431 -0.00700
Hg1 -0.00408 -0.00097 0.00091
Hg2 0.00187 -0.00009 0.00139
Hg3 0.00048 0.00101 -0.00017
Hg4 -0.00132 0.00046 -0.00117
Hg5 0.00307 0.00013 0.00766
Hg6 -0.00198 -0.00044 0.00156

Ca1 moved by 0.01500 0.00002 0.00002
Na1 -0.00064 0.00043 -0.00006
Na2 -0.00015 -0.00066 0.00167
Na3 -0.00011 -0.00172 0.00421
Na4 -0.00476 0.00051 0.00189
Na5 -0.00053 -0.00083 -0.00059
Na6 0.00015 0.00013 -0.00085
Na7 -0.00080 -0.00218 -0.00012
Na8 0.00136 0.00050 -0.00026
Na9 0.00189 -0.00202 -0.00140
Ca1 -0.07727 0.00439 -0.00308
Cu1 0.00068 -0.00006 0.00021
Cu2 -0.01004 0.00807 -0.00140
Cu3 0.00075 0.00050 0.00039
Cu4 0.00037 -0.00048 0.00401
Cu5 0.00367 -0.00250 0.00065
Cu6 0.01855 0.00739 -0.04395
Cu7 -0.00205 0.00491 0.00226
Cu8 0.00181 0.00001 -0.00147
Cu9 0.00119 0.00008 0.00181
Br1 0.00033 -0.00006 0.00008
Br2 -0.00136 0.00007 0.00024
Br3 0.00188 -0.03883 -0.00779
Br4 0.00067 -0.00006 -0.00072
Br5 -0.00027 0.00103 -0.00070
Br6 -0.00132 0.00004 0.00119
Br7 -0.00043 0.00065 0.00059
Br8 -0.00041 -0.00171 -0.00067
Br9 -0.00109 -0.00090 -0.00109
Br10 0.00552 0.00082 -0.00087
Br11 -0.01495 0.01384 -0.01950
Br12 0.00389 0.00134 -0.01065
Br13 -0.04397 -0.00752 0.06583
Br14 -0.00510 -0.00306 -0.00118
Br15 0.00064 0.00132 0.00311
Br16 0.02795 0.00822 -0.00741
Br17 0.00088 -0.00274 0.00059
Br18 -0.00283 -0.00400 0.00052
Br19 0.02742 0.00779 -0.01158
Br20 -0.00081 0.00087 -0.00020
Br21 -0.00010 0.00017 -0.00065
Br22 0.02270 0.00784 0.00854
Br23 0.00036 -0.00075 0.00090
Br24 0.00020 -0.00107 0.00086
Br25 0.00237 0.00161 -0.00134
Br26 0.00359 -0.00354 -0.00332
Br27 0.00038 -0.00014 0.00046
Br28 -0.00018 0.00066 -0.00270
Br29 0.00370 -0.00735 0.00641
Br30 0.00648 -0.00836 0.00867
Br31 0.00078 0.00011 -0.00011
Br32 -0.00122 -0.00092 -0.00114
Br33 0.00341 -0.00352 -0.00309
Br34 -0.00068 -0.00004 -0.00063
Br35 0.00191 0.00041 -0.00084
Br36 -0.00099 -0.00018 0.00040
Pd1 0.00186 -0.00053 -0.00047
Pd2 0.01398 0.01506 -0.00737
Hg1 -0.00389 0.00246 0.00360
Hg2 0.00193 -0.00086 0.00244
Hg3 0.00837 0.00470 0.00932
Hg4 -0.00114 0.00120 -0.00092
Hg5 0.00456 -0.00041 0.00629
Hg6 0.00091 -0.00011 0.00100

Ca1 moved by -0.01500 -0.00002 -0.00002
Na1 -0.00012 -0.00028 -0.00046
Na2 -0.00082 0.00159 -0.00056
Na3 0.00224 -0.00376 0.00307
Na4 -0.00160 -0.00136 0.00090
Na5 -0.00090 -0.00048 -0.00061
Na6 -0.00088 0.00034 -0.00056
Na7 -0.00001 0.00258 0.00149
Na8 0.00002 0.00026 -0.00100
Na9 0.00192 0.00322 0.00050
Ca1 0.07618 -0.00285 0.00272
Cu1 -0.00093 -0.00037 0.00102
Cu2 -0.01019 0.00821 -0.00238
Cu3 0.00081 0.00090 0.00016
Cu4 0.00064 0.00036 0.00483
Cu5 -0.00482 0.00256 0.00055
Cu6 0.01931 0.00689 -0.04375
Cu7 -0.00439 -0.00674 0.00166
Cu8 -0.00039 -0.00034 -0.00090
Cu9 -0.00249 -0.00032 -0.00081
Br1 0.00216 0.00052 0.00013
Br2 -0.00164 0.00003 0.00028
Br3 0.00081 -0.03761 -0.00746
Br4 0.00185 0.00078 -0.00033
Br5 0.00250 0.00413 0.00084
Br6 -0.00126 -0.00008 0.00138
Br7 -0.00023 0.00041 0.00077
Br8 -0.00064 -0.00171 -0.00122
Br9 0.00249 -0.00116 0.00087
Br10 0.00455 0.00050 0.00014
Br11 -0.01524 0.01368 -0.01922
Br12 0.00480 0.00129 -0.01073
Br13 -0.04390 -0.00763 0.06629
Br14 0.00147 -0.00541 -0.00007
Br15 0.00229 0.00066 0.00385
Br16 -0.02944 -0.00993 0.00779
Br17 0.00118 -0.00269 0.00074
Br18 -0.00026 0.00073 0.00072
Br19 -0.02497 -0.00743 0.01276
Br20 0.00052 -0.00020 -0.00063
Br21 0.00020 0.00027 -0.00061
Br22 0.02497 0.00956 0.00714
Br23 -0.00016 -0.00011 0.00133
Br24 -0.00039 0.00063 0.00109
Br25 0.00215 0.00006 -0.00164
Br26 -0.00634 0.00429 0.00319
Br27 -0.00001 -0.00060 0.00051
Br28 -0.00031 0.00038 -0.00263
Br29 -0.00665 0.00462 -0.00669
Br30 -0.00657 0.00848 -0.00980
Br31 0.00043 0.00146 -0.00014
Br32 -0.00217 0.00039 -0.00236
Br33 -0.00183 0.00240 0.00125
Br34 -0.00108 -0.00104 -0.00066
Br35 0.00248 -0.00020 -0.00078
Br36 -0.00085 -0.00012 0.00057
Pd1 0.00162 -0.00047 -0.00048
Pd2 0.01551 0.01348 -0.00631
Hg1 0.00227 -0.00161 -0.00143
Hg2 0.00146 -0.00055 0.00258
Hg3 -0.00617 -0.00213 -0.01073
Hg4 0.00016 -0.00012 -0.00198
Hg5 0.00162 0.00125 0.00501
Hg6 -0.00098 0.00039 0.00082

Ca1 moved by -0.00515 0.01409 -0.00001
Na1 0.00003 0.00004 -0.00027
Na2 -0.00092 0.00245 -0.00104
Na3 0.00238 -0.00584 0.00327
Na4 -0.00172 -0.00430 0.00155
Na5 -0.00161 0.00108 0.00100
Na6 -0.00061 0.00027 -0.00079
Na7 -0.00275 0.00659 0.00043
Na8 0.00047 0.00039 -0.00056
Na9 -0.00042 0.00622 0.00000
Ca1 0.02931 -0.07344 -0.00315
Cu1 -0.00060 -0.00046 0.00083
Cu2 -0.01021 0.00825 -0.00260
Cu3 0.00071 0.00113 0.00027
Cu4 0.00019 0.00078 0.00449
Cu5 -0.00029 -0.00095 0.00087
Cu6 0.01928 0.00715 -0.04407
Cu7 -0.00300 -0.00188 0.00214
Cu8 0.00028 0.00111 -0.00127
Cu9 -0.00434 -0.00164 -0.00185
Br1 0.00138 -0.00005 0.00004
Br2 -0.00126 0.00027 -0.00050
Br3 0.00092 -0.03822 -0.00733
Br4 0.00092 0.00136 -0.00035
Br5 0.00217 0.00297 -0.00021
Br6 -0.00120 -0.00012 0.00126
Br7 0.00020 0.00041 0.00017
Br8 -0.00099 -0.00243 -0.00158
Br9 0.00100 -0.00058 -0.00009
Br10 0.00459 0.00067 0.00039
Br11 -0.01517 0.01337 -0.01911
Br12 0.00490 0.00130 -0.01030
Br13 -0.04409 -0.00764 0.06644
Br14 -0.00219 -0.00383 -0.00039
Br15 0.00242 0.00103 0.00359
Br16 0.00015 0.00155 0.00041
Br17 0.00116 -0.00273 0.00075
Br18 -0.00167 -0.00125 0.00057
Br19 -0.00168 0.00059 0.00133
Br20 0.00069 -0.00047 -0.00047
Br21 0.00039 0.00012 -0.00121
Br22 0.02382 0.00839 0.00789
Br23 -0.00069 -0.00159 0.00107
Br24 -0.00041 -0.00152 0.00101
Br25 0.00307 -0.00106 -0.00151
Br26 -0.01187 0.01612 0.01383
Br27 0.00006 -0.00180 -0.00006
Br28 -0.00002 0.00049 -0.00289
Br29 -0.00831 0.01338 -0.01225
Br30 -0.00846 0.01773 -0.01582
Br31 0.00000 0.00296 -0.00069
Br32 -0.00204 -0.00002 -0.00163
Br33 -0.00405 0.01860 0.01520
Br34 -0.00058 -0.00155 -0.00059
Br35 0.00302 -0.00073 -0.00005
Br36 -0.00087 -0.00030 0.00069
Pd1 0.00138 -0.00066 -0.00054
Pd2 0.01527 0.01442 -0.00693
Hg1 0.00650 0.00175 0.00361
Hg2 0.00121 -0.00072 0.00279
Hg3 0.00154 -0.00257 -0.00103
Hg4 0.00161 0.00294 -0.00077
Hg5 0.00171 0.00077 0.00505
Hg6 -0.00075 0.00171 0.00096

Ca1 moved by 0.00515 -0.01409 0.00001
Na1 -0.00079 0.00012 -0.00025
Na2 -0.00005 -0.00153 0.00216
Na3 -0.00024 0.00036 0.00399
Na4 -0.00465 0.00344 0.00126
Na5 0.00018 -0.00237 -0.00218
Na6 -0.00013 0.00020 -0.00062
Na7 0.00188 -0.00608 0.00092
Na8 0.00091 0.00036 -0.00071
Na9 0.00427 -0.00511 -0.00090
Ca1 -0.03047 0.07469 0.00259
Cu1 0.00036 0.00004 0.00041
Cu2 -0.01002 0.00803 -0.00118
Cu3 0.00085 0.00028 0.00028
Cu4 0.00082 -0.00091 0.00435
Cu5 -0.00082 0.00099 0.00033
Cu6 0.01857 0.00713 -0.04364
Cu7 -0.00342 0.00012 0.00177
Cu8 0.00114 -0.00144 -0.00111
Cu9 0.00301 0.00139 0.00284
Br1 0.00111 0.00051 0.00016
Br2 -0.00173 -0.00017 0.00101
Br3 0.00177 -0.03823 -0.00792
Br4 0.00159 -0.00063 -0.00071
Br5 0.00004 0.00216 0.00034
Br6 -0.00138 0.00008 0.00130
Br7 -0.00085 0.00066 0.00119
Br8 -0.00006 -0.00100 -0.00031
Br9 0.00039 -0.00148 -0.00014
Br10 0.00548 0.00065 -0.00112
Br11 -0.01502 0.01415 -0.01961
Br12 0.00377 0.00132 -0.01108
Br13 -0.04378 -0.00751 0.06568
Br14 -0.00142 -0.00466 -0.00085
Br15 0.00050 0.00095 0.00338
Br16 0.00046 -0.00238 -0.00046
Br17 0.00090 -0.00270 0.00058
Br18 -0.00141 -0.00199 0.00067
Br19 0.00214 -0.00089 0.00047
Br20 -0.00098 0.00114 -0.00036
Br21 -0.00029 0.00032 -0.00005
Br22 0.02384 0.00900 0.00780
Br23 0.00088 0.00071 0.00116
Br24 0.00024 0.00107 0.00094
Br25 0.00146 0.00274 -0.00147
Br26 0.00937 -0.01609 -0.01489
Br27 0.00032 0.00107 0.00103
Br28 -0.00046 0.00055 -0.00245
Br29 0.00576 -0.01656 0.01266
Br30 0.00793 -0.01727 0.01404
Br31 0.00122 -0.00137 0.00046
Br32 -0.00135 -0.00052 -0.00187
Br33 0.00548 -0.01882 -0.01597
Br34 -0.00118 0.00047 -0.00069
Br35 0.00137 0.00094 -0.00158
Br36 -0.00097 -0.00001 0.00028
Pd1 0.00210 -0.00034 -0.00042
Pd2 0.01422 0.01412 -0.00675
Hg1 -0.00820 -0.00091 -0.00142
Hg2 0.00219 -0.00069 0.00222
Hg3 0.00057 0.00509 -0.00056
Hg4 -0.00256 -0.00184 -0.00213
Hg5 0.00449 0.00009 0.00624
Hg6 0.00066 -0.00143 0.00085

Ca1 moved by -0.00390 -0.00590 0.01323
Na1 -0.00016 0.00007 -0.00010
Na2 -0.00024 -0.00139 0.00272
Na3 0.00066 -0.00176 0.00793
Na4 -0.00335 0.00079 0.00635
Na5 -0.00104 -0.00012 0.00064
Na6 -0.00025 0.00020 -0.00041
Na7 0.00001 -0.00194 -0.00282
Na8 0.00084 0.00059 -0.00059
Na9 0.00248 -0.00118 -0.00396
Ca1 0.01547 0.02656 -0.07160
Cu1 -0.00037 0.00014 0.00023
Cu2 -0.01008 0.00810 -0.00092
Cu3 0.00061 0.00066 0.00051
Cu4 0.00004 -0.00056 0.00427
Cu5 -0.00297 0.00203 -0.00009
Cu6 0.01857 0.00661 -0.04348
Cu7 -0.00420 -0.00412 0.00195
Cu8 0.00033 -0.00065 -0.00118
Cu9 0.00324 0.00145 0.00276
Br1 0.00160 0.00047 0.00038
Br2 -0.00118 0.00004 -0.00010
Br3 0.00156 -0.03710 -0.00847
Br4 0.00055 -0.00034 -0.00120
Br5 0.00218 0.00349 0.00086
Br6 -0.00122 -0.00004 0.00093
Br7 -0.00014 0.00054 0.00020
Br8 -0.00084 -0.00209 -0.00128
Br9 0.00114 -0.00157 0.00071
Br10 0.00525 0.00067 -0.00118
Br11 -0.01481 0.01428 -0.01966
Br12 0.00374 0.00129 -0.01115
Br13 -0.04369 -0.00745 0.06561
Br14 -0.00038 -0.00485 -0.00022
Br15 0.00100 0.00086 0.00415
Br16 -0.01623 -0.00628 0.00435
Br17 0.00103 -0.00275 0.00059
Br18 -0.00125 -0.00085 0.00118
Br19 -0.01582 -0.00544 0.01139
Br20 -0.00011 0.00060 0.00004
Br21 0.00041 0.00009 -0.00103
Br22 0.02405 0.00912 0.00781
Br23 0.00016 -0.00019 0.00249
Br24 -0.00008 0.00048 0.00158
Br25 0.00232 0.00146 -0.00126
Br26 -0.00685 0.00676 0.01105
Br27 -0.00013 -0.00104 0.00002
Br28 -0.00008 0.00043 -0.00260
Br29 0.00480 -0.01551 0.01680
Br30 0.00749 -0.01641 0.01887
Br31 -0.00042 -0.00018 -0.00111
Br32 -0.00141 0.00027 -0.00286
Br33 -0.00146 0.00615 0.01032
Br34 -0.00114 -0.00044 -0.00038
Br35 0.00137 0.00089 -0.00190
Br36 -0.00095 -0.00007 0.00025
Pd1 0.00170 -0.00055 -0.00012
Pd2 0.01513 0.01340 -0.00583
Hg1 0.00372 0.00207 -0.00030
Hg2 0.00129 -0.00057 0.00332
Hg3 0.00300 0.00339 -0.00718
Hg4 0.00059 0.00141 -0.00258
Hg5 0.00401 0.00024 0.00539
Hg6 0.00054 -0.00018 -0.00008

Ca1 moved by 0.00390 0.00590 -0.01323
Na1 -0.00060 0.00008 -0.00042
Na2 -0.00073 0.00231 -0.00160
Na3 0.00146 -0.00374 -0.00072
Na4 -0.00300 -0.00162 -0.00347
Na5 -0.00039 -0.00119 -0.00183
Na6 -0.00048 0.00028 -0.00100
Na7 -0.00084 0.00235 0.00421
Na8 0.00054 0.00017 -0.00068
Na9 0.00134 0.00239 0.00304
Ca1 -0.01655 -0.02512 0.07127
Cu1 0.00012 -0.00058 0.00100
Cu2 -0.01014 0.00819 -0.00287
Cu3 0.00096 0.00074 0.00004
Cu4 0.00097 0.00043 0.00457
Cu5 0.00184 -0.00197 0.00129
Cu6 0.01928 0.00766 -0.04423
Cu7 -0.00222 0.00234 0.00197
Cu8 0.00109 0.00032 -0.00119
Cu9 -0.00457 -0.00170 -0.00177
Br1 0.00090 -0.00001 -0.00018
Br2 -0.00182 0.00005 0.00061
Br3 0.00114 -0.03933 -0.00679
Br4 0.00197 0.00106 0.00015
Br5 0.00004 0.00165 -0.00072
Br6 -0.00136 0.00000 0.00164
Br7 -0.00051 0.00052 0.00115
Br8 -0.00021 -0.00133 -0.00061
Br9 0.00026 -0.00049 -0.00094
Br10 0.00482 0.00065 0.00045
Br11 -0.01538 0.01324 -0.01906
Br12 0.00494 0.00134 -0.01023
Br13 -0.04418 -0.00769 0.06651
Br14 -0.00323 -0.00364 -0.00102
Br15 0.00192 0.00112 0.00282
Br16 0.01614 0.00523 -0.00443
Br17 0.00102 -0.00268 0.00074
Br18 -0.00183 -0.00240 0.00006
Br19 0.01704 0.00529 -0.00969
Br20 -0.00019 0.00008 -0.00087
Br21 -0.00031 0.00034 -0.00023
Br22 0.02361 0.00827 0.00788
Br23 0.00003 -0.00068 -0.00027
Br24 -0.00010 -0.00092 0.00037
Br25 0.00221 0.00022 -0.00172
Br26 0.00418 -0.00630 -0.01136
Br27 0.00051 0.00030 0.00094
Br28 -0.00041 0.00061 -0.00274
Br29 -0.00714 0.01211 -0.01637
Br30 -0.00828 0.01715 -0.02071
Br31 0.00164 0.00177 0.00086
Br32 -0.00198 -0.00081 -0.00063
Br33 0.00298 -0.00697 -0.01197
Br34 -0.00062 -0.00065 -0.00091
Br35 0.00303 -0.00068 0.00027
Br36 -0.00088 -0.00024 0.00072
Pd1 0.00178 -0.00046 -0.00082
Pd2 0.01436 0.01514 -0.00785
Hg1 -0.00537 -0.00122 0.00250
Hg2 0.00211 -0.00086 0.00169
Hg3 -0.00089 -0.00085 0.00564
Hg4 -0.00155 -0.00034 -0.00033
Hg5 0.00218 0.00061 0.00590
Hg6 -0.00063 0.00045 0.00190

Cu1 moved by 0.01500 0.00002 0.00002
Na1 -0.00033 -0.00088 -0.00180
Na2 -0.00055 0.00037 0.00054
Na3 0.00157 -0.00292 0.00358
Na4 -0.00317 -0.00050 0.00138
Na5 -0.00090 -0.00058 -0.00055
Na6 -0.00090 0.00018 -0.00155
Na7 -0.00046 0.00039 0.00066
Na8 0.00075 0.00050 -0.00035
Na9 0.00313 0.00106 -0.00065
Ca1 0.00022 0.00048 -0.00039
Cu1 -0.05710 -0.00526 -0.01341
Cu2 -0.00975 0.00839 -0.00202
Cu3 0.00131 0.00409 0.00037
Cu4 0.00067 0.00011 0.00469
Cu5 -0.00040 0.00028 0.00205
Cu6 0.01918 0.00714 -0.04372
Cu7 -0.00145 -0.00028 0.00429
Cu8 0.00075 -0.00020 -0.00079
Cu9 0.00023 0.00017 0.00038
Br1 0.00093 0.00035 0.00011
Br2 -0.00121 0.00003 0.00043
Br3 0.00128 -0.03821 -0.00774
Br4 0.00130 0.00037 -0.00060
Br5 0.01389 -0.01940 -0.00010
Br6 -0.00102 0.00035 0.00091
Br7 -0.00029 0.00056 0.00050
Br8 -0.00051 -0.00167 -0.00107
Br9 0.00331 0.01339 -0.00044
Br10 0.00509 0.00072 -0.00025
Br11 -0.01517 0.01382 -0.01958
Br12 0.00494 0.00140 -0.01265
Br13 -0.04400 -0.00762 0.06606
Br14 -0.00150 -0.00435 -0.00051
Br15 0.00890 0.00552 -0.00337
Br16 -0.00043 -0.00057 -0.00042
Br17 0.00096 -0.00306 0.00049
Br18 -0.00146 -0.00145 0.00049
Br19 0.00025 0.00002 0.00115
Br20 -0.00036 -0.00020 -0.00070
Br21 -0.00075 0.00044 -0.00138
Br22 0.02384 0.00872 0.00754
Br23 0.00039 -0.00034 0.00087
Br24 -0.00082 -0.00013 0.00082
Br25 0.00199 0.00043 -0.00138
Br26 -0.00155 0.00051 -0.00012
Br27 -0.00041 -0.00048 0.00043
Br28 0.02889 0.00639 0.02115
Br29 -0.00183 -0.00109 0.00002
Br30 -0.00024 -0.00005 -0.00046
Br31 -0.00036 0.00080 0.00017
Br32 -0.00174 0.00005 -0.00199
Br33 0.00069 -0.00043 -0.00092
Br34 -0.00164 -0.00118 -0.00074
Br35 0.00189 -0.00015 -0.00081
Br36 -0.00071 -0.00036 0.00064
Pd1 0.00164 -0.00049 -0.00028
Pd2 0.01478 0.01421 -0.00656
Hg1 0.00389 0.00139 0.00113
Hg2 0.00209 -0.00291 0.00611
Hg3 0.00078 0.00099 -0.00109
Hg4 -0.00054 0.00047 -0.00127
Hg5 0.00087 0.00020 0.00165
Hg6 0.00114 0.00048 0.00105

Cu1 moved by -0.01500 -0.00002 -0.00002
Na1 -0.00042 0.00103 0.00128
Na2 -0.00042 0.00055 0.00058
Na3 0.00057 -0.00257 0.00367
Na4 -0.00319 -0.00036 0.00143
Na5 -0.00054 -0.00071 -0.00063
Na6 0.00016 0.00029 0.00014
Na7 -0.00037 0.00002 0.00071
Na8 0.00063 0.00026 -0.00092
Na9 0.00069 0.00014 -0.00024
Ca1 -0.00138 0.00090 -0.00012
Cu1 0.05819 0.00687 0.01585
Cu2 -0.01048 0.00790 -0.00177
Cu3 0.00025 -0.00269 0.00018
Cu4 0.00035 -0.00023 0.00416
Cu5 -0.00072 -0.00021 -0.00084
Cu6 0.01867 0.00714 -0.04399
Cu7 -0.00497 -0.00151 -0.00037
Cu8 0.00067 -0.00013 -0.00158
Cu9 -0.00155 -0.00042 0.00059
Br1 0.00156 0.00011 0.00009
Br2 -0.00179 0.00006 0.00007
Br3 0.00141 -0.03823 -0.00749
Br4 0.00122 0.00036 -0.00047
Br5 -0.01067 0.02306 0.00029
Br6 -0.00154 -0.00038 0.00166
Br7 -0.00036 0.00050 0.00085
Br8 -0.00054 -0.00176 -0.00082
Br9 -0.00211 -0.01523 0.00021
Br10 0.00498 0.00060 -0.00047
Br11 -0.01502 0.01369 -0.01914
Br12 0.00374 0.00123 -0.00872
Br13 -0.04387 -0.00753 0.06606
Br14 -0.00212 -0.00411 -0.00073
Br15 -0.00632 -0.00380 0.01101
Br16 0.00086 -0.00033 0.00041
Br17 0.00110 -0.00237 0.00083
Br18 -0.00163 -0.00180 0.00075
Br19 0.00038 -0.00028 0.00056
Br20 0.00006 0.00087 -0.00013
Br21 0.00082 -0.00001 0.00011
Br22 0.02384 0.00866 0.00815
Br23 -0.00019 -0.00052 0.00136
Br24 0.00064 -0.00031 0.00112
Br25 0.00254 0.00125 -0.00160
Br26 -0.00111 0.00015 -0.00010
Br27 0.00079 -0.00027 0.00053
Br28 -0.03123 -0.00587 -0.02847
Br29 -0.00111 -0.00151 -0.00043
Br30 0.00015 0.00000 -0.00045
Br31 0.00159 0.00079 -0.00040
Br32 -0.00165 -0.00058 -0.00152
Br33 0.00082 -0.00057 -0.00079
Br34 -0.00012 0.00010 -0.00054
Br35 0.00251 0.00036 -0.00080
Br36 -0.00113 0.00004 0.00032
Pd1 0.00184 -0.00051 -0.00067
Pd2 0.01472 0.01433 -0.00712
Hg1 -0.00555 -0.00057 0.00105
Hg2 0.00130 0.00148 -0.00107
Hg3 0.00137 0.00154 -0.00043
Hg4 -0.00041 0.00063 -0.00164
Hg5 0.00532 0.00065 0.00965
Hg6 -0.00122 -0.00020 0.00077

Cu1 moved by -0.00515 0.01409 -0.00001
Na1 -0.00068 0.00143 0.00129
Na2 -0.00053 0.00046 0.00052
Na3 0.00111 -0.00284 0.00346
Na4 -0.00324 -0.00037 0.00147
Na5 -0.00064 -0.00072 -0.00056
Na6 -0.00098 0.00108 -0.00178
Na7 -0.00016 0.00039 0.00074
Na8 0.00067 0.00050 -0.00056
Na9 0.00195 0.00059 -0.00037
Ca1 -0.00071 0.00057 0.00013
Cu1 0.01212 -0.05769 0.00475
Cu2 -0.00984 0.00813 -0.00219
Cu3 0.00115 -0.00005 0.00061
Cu4 0.00045 0.00034 0.00443
Cu5 0.00100 0.00019 0.00309
Cu6 0.01872 0.00713 -0.04406
Cu7 -0.00589 -0.00202 -0.00094
Cu8 0.00046 0.00031 -0.00122
Cu9 0.00217 0.00036 -0.00156
Br1 0.00175 -0.00077 0.00004
Br2 -0.00173 -0.00006 -0.00018
Br3 0.00139 -0.03830 -0.00750
Br4 0.00132 0.00032 -0.00069
Br5 -0.01874 0.03082 -0.00016
Br6 -0.00099 0.00020 0.00165
Br7 -0.00033 0.00053 0.00068
Br8 -0.00054 -0.00174 -0.00090
Br9 0.01172 0.03349 0.00350
Br10 0.00503 0.00055 -0.00041
Br11 -0.01506 0.01372 -0.01920
Br12 0.00435 0.00137 -0.01067
Br13 -0.04391 -0.00755 0.06614
Br14 -0.00198 -0.00413 -0.00107
Br15 0.00499 0.00071 -0.00003
Br16 0.00018 -0.00007 -0.00007
Br17 0.00096 -0.00261 0.00076
Br18 -0.00143 -0.00188 0.00064
Br19 0.00052 -0.00014 0.00050
Br20 -0.00007 -0.00049 -0.00081
Br21 -0.00029 0.00012 -0.00071
Br22 0.02391 0.00861 0.00876
Br23 -0.00007 -0.00076 0.00158
Br24 0.00058 -0.00037 0.00117
Br25 0.00216 0.00073 -0.00147
Br26 -0.00226 0.00011 -0.00029
Br27 0.00079 -0.00028 0.00054
Br28 -0.00273 -0.00158 -0.00593
Br29 -0.00156 -0.00111 -0.00022
Br30 -0.00041 -0.00004 -0.00041
Br31 0.00061 0.00130 0.00026
Br32 -0.00158 -0.00033 -0.00150
Br33 0.00076 -0.00066 -0.00097
Br34 -0.00104 -0.00059 -0.00073
Br35 0.00180 -0.00078 -0.00022
Br36 -0.00119 -0.00032 0.00001
Pd1 0.00195 -0.00058 -0.00028
Pd2 0.01473 0.01439 -0.00695
Hg1 -0.00535 -0.00193 0.00138
Hg2 0.00155 -0.00088 0.00270
Hg3 0.00097 0.00150 -0.00030
Hg4 -0.00057 0.00077 -0.00196
Hg5 0.00314 -0.00012 0.00496
Hg6 -0.00044 0.00101 0.00112

Cu1 moved by 0.00515 -0.01409 0.00001
Na1 -0.00008 -0.00127 -0.00179
Na2 -0.00045 0.00046 0.00060
Na3 0.00101 -0.00265 0.00380
Na4 -0.00312 -0.00049 0.00134
Na5 -0.00079 -0.00057 -0.00063
Na6 0.00026 -0.00061 0.00039
Na7 -0.00067 0.00002 0.00063
Na8 0.00071 0.00025 -0.00071
Na9 0.00187 0.00061 -0.00054
Ca1 -0.00046 0.00081 -0.00065
Cu1 -0.01629 0.05748 -0.00410
Cu2 -0.01038 0.00816 -0.00157
Cu3 0.00041 0.00143 -0.00004
Cu4 0.00056 -0.00047 0.00440
Cu5 -0.00213 -0.00013 -0.00192
Cu6 0.01913 0.00715 -0.04366
Cu7 -0.00052 0.00023 0.00483
Cu8 0.00096 -0.00063 -0.00117
Cu9 -0.00351 -0.00063 0.00256
Br1 0.00074 0.00123 0.00015
Br2 -0.00127 0.00015 0.00069
Br3 0.00131 -0.03815 -0.00774
Br4 0.00120 0.00040 -0.00037
Br5 0.02365 -0.02823 0.00042
Br6 -0.00162 -0.00025 0.00091
Br7 -0.00033 0.00054 0.00068
Br8 -0.00051 -0.00168 -0.00099
Br9 -0.00924 -0.03330 -0.00346
Br10 0.00504 0.00077 -0.00032
Br11 -0.01513 0.01380 -0.01952
Br12 0.00433 0.00126 -0.01077
Br13 -0.04396 -0.00760 0.06598
Br14 -0.00164 -0.00438 -0.00017
Br15 -0.00215 0.00133 0.00695
Br16 0.00026 -0.00082 0.00009
Br17 0.00110 -0.00281 0.00058
Br18 -0.00166 -0.00137 0.00060
Br19 0.00011 -0.00012 0.00123
Br20 -0.00022 0.00117 -0.00002
Br21 0.00043 0.00032 -0.00054
Br22 0.02372 0.00879 0.00694
Br23 0.00026 -0.00010 0.00065
Br24 -0.00075 -0.00008 0.00079
Br25 0.00238 0.00095 -0.00150
Br26 -0.00040 0.00056 0.00007
Br27 -0.00040 -0.00047 0.00042
Br28 0.00250 0.00261 0.00088
Br29 -0.00137 -0.00150 -0.00019
Br30 0.00032 0.00000 -0.00050
Br31 0.00063 0.00031 -0.00053
Br32 -0.00181 -0.00021 -0.00201
Br33 0.00075 -0.00034 -0.00075
Br34 -0.00072 -0.00050 -0.00055
Br35 0.00261 0.00099 -0.00141
Br36 -0.00065 0.00000 0.00095
Pd1 0.00154 -0.00043 -0.00067
Pd2 0.01476 0.01415 -0.00673
Hg1 0.00361 0.00276 0.00082
Hg2 0.00184 -0.00051 0.00228
Hg3 0.00118 0.00104 -0.00122
Hg4 -0.00038 0.00032 -0.00095
Hg5 0.00310 0.00099 0.00633
Hg6 0.00034 -0.00073 0.00070

Cu1 moved by -0.00390 -0.00590 0.01323
Na1 -0.00042 -0.00007 -0.00050
Na2 -0.00058 0.00026 0.00104
Na3 0.00101 -0.00288 0.00355
Na4 -0.00333 -0.00025 0.00173
Na5 -0.00078 -0.00072 -0.00020
Na6 -0.00015 -0.00041 -0.00026
Na7 -0.00063 -0.00007 0.00052
Na8 0.00075 0.00057 -0.00033
Na9 -0.00042 -0.00016 -0.00093
Ca1 -0.00120 0.00090 -0.00082
Cu1 0.00505 0.02589 -0.02320
Cu2 -0.01020 0.00815 -0.00162
Cu3 0.00085 0.00258 0.00014
Cu4 0.00015 -0.00036 0.00429
Cu5 -0.00124 -0.00007 -0.00141
Cu6 0.01916 0.00712 -0.04360
Cu7 -0.00262 -0.00103 0.00199
Cu8 0.00079 -0.00034 -0.00138
Cu9 -0.00176 -0.00070 0.00104
Br1 0.00114 0.00049 0.00014
Br2 -0.00143 -0.00011 0.00008
Br3 0.00137 -0.03821 -0.00780
Br4 0.00125 0.00029 -0.00067
Br5 0.00785 -0.00349 0.00026
Br6 -0.00135 0.00015 0.00073
Br7 -0.00031 0.00039 0.00042
Br8 -0.00051 -0.00168 -0.00111
Br9 -0.00448 -0.01670 -0.00003
Br10 0.00501 0.00066 -0.00046
Br11 -0.01515 0.01389 -0.01969
Br12 0.00381 0.00118 -0.00975
Br13 -0.04392 -0.00760 0.06600
Br14 -0.00183 -0.00499 -0.00110
Br15 -0.01432 -0.00597 0.01585
Br16 0.00043 -0.00056 0.00041
Br17 0.00093 -0.00283 0.00055
Br18 -0.00171 -0.00169 0.00064
Br19 0.00055 -0.00045 0.00086
Br20 0.00006 0.00123 0.00008
Br21 -0.00026 0.00032 -0.00096
Br22 0.02297 0.00910 0.00737
Br23 -0.00006 -0.00007 0.00097
Br24 -0.00006 -0.00007 0.00107
Br25 0.00290 0.00176 -0.00198
Br26 -0.00098 0.00034 0.00038
Br27 0.00021 -0.00061 0.00048
Br28 0.00814 0.00201 0.00230
Br29 -0.00064 -0.00194 -0.00065
Br30 0.00021 0.00005 -0.00027
Br31 0.00103 0.00078 -0.00031
Br32 -0.00187 0.00001 -0.00193
Br33 0.00086 -0.00053 -0.00090
Br34 -0.00069 -0.00055 -0.00020
Br35 0.00240 0.00024 -0.00099
Br36 -0.00102 -0.00031 0.00049
Pd1 0.00184 -0.00035 -0.00043
Pd2 0.01474 0.01423 -0.00664
Hg1 -0.00089 0.00117 0.00049
Hg2 0.00207 -0.00150 0.00384
Hg3 0.00099 0.00181 -0.00042
Hg4 -0.00037 0.00020 -0.00093
Hg5 0.00690 0.00159 0.01300
Hg6 -0.00026 -0.00010 0.00077

Cu1 moved by 0.00390 0.00590 -0.01323
Na1 -0.00034 0.00022 0.00000
Na2 -0.00040 0.00067 0.00008
Na3 0.00113 -0.00260 0.00370
Na4 -0.00304 -0.00061 0.00109
Na5 -0.00065 -0.00058 -0.00099
Na6 -0.00058 0.00088 -0.00114
Na7 -0.00019 0.00048 0.00084
Na8 0.00063 0.00019 -0.00093
Na9 0.00423 0.00136 0.00003
Ca1 0.00005 0.00049 0.00031
Cu1 -0.00394 -0.02598 0.02257
Cu2 -0.01003 0.00814 -0.00216
Cu3 0.00073 -0.00117 0.00042
Cu4 0.00086 0.00023 0.00456
Cu5 0.00011 0.00013 0.00260
Cu6 0.01870 0.00716 -0.04411
Cu7 -0.00380 -0.00076 0.00192
Cu8 0.00063 0.00001 -0.00100
Cu9 0.00042 0.00047 -0.00002
Br1 0.00136 -0.00004 0.00006
Br2 -0.00157 0.00021 0.00043
Br3 0.00132 -0.03824 -0.00744
Br4 0.00126 0.00044 -0.00039
Br5 -0.00558 0.00877 -0.00028
Br6 -0.00122 -0.00018 0.00183
Br7 -0.00034 0.00067 0.00094
Br8 -0.00054 -0.00175 -0.00078
Br9 0.00606 0.01495 -0.00006
Br10 0.00506 0.00066 -0.00027
Br11 -0.01504 0.01363 -0.01903
Br12 0.00487 0.00145 -0.01163
Br13 -0.04395 -0.00755 0.06612
Br14 -0.00178 -0.00348 -0.00014
Br15 0.01573 0.00726 -0.00702
Br16 -0.00001 -0.00036 -0.00041
Br17 0.00112 -0.00260 0.00078
Br18 -0.00138 -0.00156 0.00060
Br19 0.00008 0.00018 0.00086
Br20 -0.00036 -0.00057 -0.00091
Br21 0.00034 0.00012 -0.00031
Br22 0.02470 0.00829 0.00831
Br23 0.00025 -0.00079 0.00127
Br24 -0.00013 -0.00037 0.00088
Br25 0.00162 -0.00008 -0.00100
Br26 -0.00169 0.00032 -0.00060
Br27 0.00017 -0.00012 0.00048
Br28 -0.00866 -0.00104 -0.00762
Br29 -0.00230 -0.00067 0.00023
Br30 -0.00030 -0.00009 -0.00064
Br31 0.00019 0.00079 0.00007
Br32 -0.00153 -0.00054 -0.00158
Br33 0.00065 -0.00047 -0.00081
Br34 -0.00107 -0.00053 -0.00108
Br35 0.00201 -0.00002 -0.00064
Br36 -0.00081 -0.00001 0.00047
Pd1 0.00164 -0.00066 -0.00052
Pd2 0.01475 0.01431 -0.00704
Hg1 -0.00079 -0.00035 0.00168
Hg2 0.00131 0.00006 0.00120
Hg3 0.00116 0.00073 -0.00110
Hg4 -0.00058 0.00089 -0.00198
Hg5 -0.00073 -0.00075 -0.00169
Hg6 0.00017 0.00037 0.00104

Cu2 moved by 0.01500 0.00002 0.00002
Na1 0.00010 -0.00005 -0.00011
Na2 0.00115 0.00100 0.00069
Na3 0.00100 -0.00368 0.00540
Na4 -0.00282 -0.00055 0.00126
Na5 -0.00066 -0.00033 -0.00070
Na6 0.00098 0.00069 -0.00067
Na7 -0.00049 0.00021 0.00068
Na8 0.00029 0.00050 -0.00159
Na9 0.00198 0.00063 -0.00036
Ca1 -0.00050 0.00061 -0.00023
Cu1 0.00024 0.00020 0.00082
Cu2 -0.05160 0.01585 0.00383
Cu3 0.00076 0.00112 0.00128
Cu4 0.00075 -0.00015 0.00413
Cu5 -0.00073 -0.00005 0.00036
Cu6 0.02074 0.00749 -0.04691
Cu7 -0.00309 -0.00079 0.00187
Cu8 0.00069 -0.00017 -0.00133
Cu9 -0.00164 0.00194 -0.00072
Br1 0.00114 0.00057 0.00044
Br2 -0.00205 -0.00020 0.00027
Br3 0.00086 -0.03762 -0.00834
Br4 0.00127 0.00065 -0.00061
Br5 0.00107 0.00252 0.00007
Br6 -0.00203 -0.00050 0.00126
Br7 -0.00042 0.00038 0.00061
Br8 -0.00029 -0.00179 -0.00078
Br9 0.00025 -0.00189 0.00041
Br10 0.00520 0.00093 -0.00029
Br11 -0.01578 0.01412 -0.01892
Br12 0.01384 0.00594 -0.00511
Br13 -0.02706 -0.02873 0.06393
Br14 -0.00162 -0.00375 -0.00079
Br15 0.00173 0.00095 0.00472
Br16 0.00021 -0.00053 -0.00002
Br17 0.00041 -0.00058 0.00165
Br18 -0.00153 -0.00152 0.00074
Br19 0.00031 -0.00011 0.00090
Br20 -0.00020 0.00049 -0.00043
Br21 -0.00035 0.00025 -0.00072
Br22 0.02423 0.00848 0.00819
Br23 0.00009 -0.00042 0.00121
Br24 0.00001 -0.00031 0.00099
Br25 0.00190 0.00047 -0.00167
Br26 -0.00126 0.00037 -0.00019
Br27 0.00003 0.00004 0.00064
Br28 -0.00044 0.00015 -0.00300
Br29 -0.00178 -0.00108 -0.00049
Br30 0.00063 -0.00018 -0.00039
Br31 0.00093 0.00080 -0.00022
Br32 -0.00213 -0.00084 -0.00125
Br33 0.00069 -0.00041 -0.00071
Br34 -0.00054 -0.00012 -0.00028
Br35 0.01302 0.00512 -0.01283
Br36 -0.00093 -0.00046 0.00040
Pd1 0.00228 0.00111 -0.00051
Pd2 0.01736 0.01453 -0.00706
Hg1 -0.00085 0.00036 0.00093
Hg2 0.00298 -0.00031 0.00275
Hg3 0.00108 0.00104 -0.00065
Hg4 -0.00047 0.00050 -0.00158
Hg5 0.00044 -0.00020 0.01055
Hg6 0.00063 -0.00270 -0.00153

Cu2 moved by -0.01500 -0.00002 -0.00002
Na1 -0.00085 0.00019 -0.00039
Na2 -0.00212 -0.00007 0.00042
Na3 0.00114 -0.00180 0.00186
Na4 -0.00354 -0.00032 0.00154
Na5 -0.00077 -0.00096 -0.00049
Na6 -0.00171 -0.00021 -0.00074
Na7 -0.00034 0.00020 0.00069
Na8 0.00109 0.00026 0.00031
Na9 0.00185 0.00057 -0.00054
Ca1 -0.00065 0.00076 -0.00028
Cu1 -0.00048 -0.00063 0.00043
Cu2 0.03103 0.00291 -0.00741
Cu3 0.00080 0.00029 -0.00072
Cu4 0.00026 0.00002 0.00471
Cu5 -0.00040 0.00011 0.00084
Cu6 0.01710 0.00680 -0.04078
Cu7 -0.00333 -0.00100 0.00204
Cu8 0.00073 -0.00016 -0.00104
Cu9 0.00031 -0.00220 0.00173
Br1 0.00134 -0.00011 -0.00024
Br2 -0.00101 0.00028 0.00024
Br3 0.00183 -0.03881 -0.00693
Br4 0.00124 0.00008 -0.00045
Br5 0.00116 0.00263 0.00007
Br6 -0.00054 0.00046 0.00131
Br7 -0.00021 0.00068 0.00075
Br8 -0.00076 -0.00164 -0.00111
Br9 0.00115 -0.00017 -0.00064
Br10 0.00490 0.00042 -0.00043
Br11 -0.01440 0.01339 -0.01981
Br12 -0.00577 -0.00367 -0.01705
Br13 -0.05925 0.01205 0.06780
Br14 -0.00199 -0.00471 -0.00046
Br15 0.00119 0.00103 0.00220
Br16 0.00020 -0.00038 0.00000
Br17 0.00163 -0.00512 -0.00028
Br18 -0.00156 -0.00173 0.00051
Br19 0.00032 -0.00016 0.00082
Br20 -0.00010 0.00019 -0.00040
Br21 0.00045 0.00017 -0.00055
Br22 0.02346 0.00891 0.00749
Br23 0.00010 -0.00045 0.00103
Br24 -0.00018 -0.00014 0.00095
Br25 0.00263 0.00120 -0.00131
Br26 -0.00140 0.00030 -0.00003
Br27 0.00034 -0.00077 0.00032
Br28 -0.00005 0.00088 -0.00235
Br29 -0.00116 -0.00152 0.00007
Br30 -0.00072 0.00013 -0.00053
Br31 0.00028 0.00078 -0.00002
Br32 -0.00126 0.00030 -0.00225
Br33 0.00081 -0.00059 -0.00100
Br34 -0.00122 -0.00096 -0.00100
Br35 -0.00925 -0.00515 0.01219
Br36 -0.00088 0.00016 0.00058
Pd1 0.00122 -0.00206 -0.00048
Pd2 0.01215 0.01387 -0.00661
Hg1 -0.00082 0.00048 0.00126
Hg2 0.00041 -0.00109 0.00227
Hg3 0.00107 0.00149 -0.00088
Hg4 -0.00048 0.00060 -0.00134
Hg5 0.00573 0.00104 0.00075
Hg6 -0.00072 0.00295 0.00335

Cu2 moved by -0.00515 0.01409 -0.00001
Na1 -0.00059 0.00016 -0.00025
Na2 -0.00053 0.00044 0.00048
Na3 0.00073 -0.00169 0.00240
Na4 -0.00330 -0.00030 0.00144
Na5 -0.00056 -0.00067 -0.00051
Na6 -0.00038 0.00028 -0.00068
Na7 -0.00032 0.00010 0.00073
Na8 0.00036 0.00143 -0.00175
Na9 0.00188 0.00065 -0.00036
Ca1 -0.00067 0.00080 -0.00030
Cu1 -0.00002 -0.00029 0.00065
Cu2 0.00849 -0.06085 -0.00805
Cu3 0.00280 0.00160 0.00264
Cu4 0.00044 0.00002 0.00457
Cu5 -0.00040 0.00009 0.00054
Cu6 0.01685 0.00663 -0.04095
Cu7 -0.00335 -0.00099 0.00207
Cu8 0.00072 -0.00014 -0.00120
Cu9 -0.00042 -0.00034 0.00040
Br1 0.00122 0.00031 0.00015
Br2 0.00031 0.00071 0.00028
Br3 0.00175 -0.03861 -0.00671
Br4 0.00156 0.00028 -0.00017
Br5 0.00112 0.00253 0.00002
Br6 -0.00131 0.00000 0.00133
Br7 -0.00120 0.00077 0.00022
Br8 -0.00064 -0.00190 -0.00133
Br9 0.00082 -0.00083 -0.00025
Br10 0.00347 0.00025 -0.00036
Br11 -0.01463 0.01345 -0.01963
Br12 0.00691 0.00065 -0.00902
Br13 -0.06688 0.01915 0.06916
Br14 -0.00183 -0.00415 -0.00027
Br15 0.00144 0.00102 0.00342
Br16 0.00017 -0.00040 0.00008
Br17 0.00315 0.04096 -0.00099
Br18 -0.00149 -0.00182 0.00064
Br19 0.00036 -0.00014 0.00088
Br20 -0.00014 0.00035 -0.00049
Br21 0.00041 -0.00087 -0.00077
Br22 0.02391 0.00884 0.00723
Br23 0.00008 -0.00045 0.00107
Br24 -0.00007 -0.00023 0.00089
Br25 0.00236 0.00090 -0.00158
Br26 -0.00126 0.00026 -0.00008
Br27 0.00056 -0.00076 0.00024
Br28 -0.00043 0.00036 -0.00285
Br29 -0.00148 -0.00123 -0.00021
Br30 -0.00013 0.00000 -0.00015
Br31 0.00054 0.00032 0.00028
Br32 -0.00132 0.00044 -0.00235
Br33 0.00078 -0.00063 -0.00086
Br34 -0.00095 -0.00055 -0.00138
Br35 0.00143 0.00004 -0.00026
Br36 -0.00089 -0.00068 0.00153
Pd1 0.00366 -0.00052 -0.00063
Pd2 0.01293 0.01305 -0.00686
Hg1 -0.00108 0.00084 0.00111
Hg2 0.00171 -0.00035 0.00218
Hg3 0.00107 0.00140 -0.00105
Hg4 -0.00059 0.00066 -0.00111
Hg5 0.00325 0.00018 0.00581
Hg6 -0.00035 -0.00056 0.00093

Cu2 moved by 0.00515 -0.01409 0.00001
Na1 -0.00018 -0.00001 -0.00027
Na2 -0.00045 0.00048 0.00064
Na3 0.00141 -0.00379 0.00484
Na4 -0.00307 -0.00055 0.00138
Na5 -0.00087 -0.00063 -0.00067
Na6 -0.00036 0.00019 -0.00074
Na7 -0.00050 0.00031 0.00064
Na8 0.00103 -0.00068 0.00050
Na9 0.00193 0.00054 -0.00054
Ca1 -0.00048 0.00058 -0.00021
Cu1 -0.00023 -0.00014 0.00058
Cu2 -0.03226 0.07552 0.00488
Cu3 -0.00124 -0.00021 -0.00212
Cu4 0.00057 -0.00015 0.00427
Cu5 -0.00073 -0.00003 0.00066
Cu6 0.02100 0.00765 -0.04674
Cu7 -0.00307 -0.00080 0.00184
Cu8 0.00071 -0.00019 -0.00117
Cu9 -0.00089 0.00007 0.00060
Br1 0.00130 0.00015 0.00004
Br2 -0.00328 -0.00060 0.00023
Br3 0.00094 -0.03784 -0.00852
Br4 0.00096 0.00044 -0.00090
Br5 0.00110 0.00262 0.00012
Br6 -0.00126 -0.00004 0.00124
Br7 0.00054 0.00030 0.00113
Br8 -0.00041 -0.00152 -0.00057
Br9 0.00057 -0.00122 0.00002
Br10 0.00661 0.00107 -0.00037
Br11 -0.01555 0.01406 -0.01910
Br12 0.00177 0.00201 -0.01221
Br13 -0.01826 -0.03646 0.06235
Br14 -0.00179 -0.00434 -0.00098
Br15 0.00149 0.00096 0.00357
Br16 0.00024 -0.00051 -0.00009
Br17 -0.00032 -0.04266 0.00232
Br18 -0.00159 -0.00143 0.00059
Br19 0.00028 -0.00013 0.00083
Br20 -0.00016 0.00033 -0.00035
Br21 -0.00031 0.00131 -0.00049
Br22 0.02374 0.00856 0.00845
Br23 0.00011 -0.00041 0.00117
Br24 -0.00011 -0.00022 0.00106
Br25 0.00217 0.00078 -0.00140
Br26 -0.00139 0.00041 -0.00013
Br27 -0.00018 0.00001 0.00073
Br28 -0.00005 0.00069 -0.00247
Br29 -0.00145 -0.00138 -0.00020
Br30 0.00003 -0.00004 -0.00076
Br31 0.00068 0.00125 -0.00052
Br32 -0.00208 -0.00096 -0.00116
Br33 0.00073 -0.00037 -0.00086
Br34 -0.00084 -0.00055 0.00010
Br35 0.00304 0.00017 -0.00156
Br36 -0.00094 0.00036 -0.00055
Pd1 -0.00023 -0.00053 -0.00033
Pd2 0.01652 0.01550 -0.00681
Hg1 -0.00058 0.00000 0.00107
Hg2 0.00168 -0.00108 0.00283
Hg3 0.00108 0.00114 -0.00047
Hg4 -0.00036 0.00043 -0.00180
Hg5 0.00299 0.00069 0.00546
Hg6 0.00026 0.00088 0.00093

Cu2 moved by -0.00390 -0.00590 0.01323
Na1 -0.00062 0.00020 -0.00049
Na2 0.00084 0.00086 0.00057
Na3 0.00161 -0.00284 0.00280
Na4 -0.00311 -0.00053 0.00134
Na5 -0.00066 -0.00052 -0.00065
Na6 -0.00274 -0.00082 -0.00115
Na7 -0.00034 0.00042 0.00117
Na8 0.00077 -0.00020 -0.00007
Na9 0.00205 0.00078 -0.00011
Ca1 -0.00014 0.00016 0.00062
Cu1 -0.00042 -0.00068 0.00062
Cu2 0.00390 0.02965 -0.02106
Cu3 -0.00024 0.00046 -0.00165
Cu4 0.00070 0.00015 0.00460
Cu5 -0.00074 -0.00006 0.00126
Cu6 0.01904 0.00758 -0.04410
Cu7 -0.00335 -0.00098 0.00217
Cu8 0.00083 -0.00016 -0.00087
Cu9 0.00012 -0.00324 0.00268
Br1 0.00170 -0.00041 -0.00069
Br2 -0.00188 -0.00016 0.00030
Br3 0.00146 -0.03860 -0.00737
Br4 0.00099 0.00057 -0.00084
Br5 0.00119 0.00267 -0.00010
Br6 -0.00121 0.00010 0.00160
Br7 -0.00001 0.00017 0.00118
Br8 -0.00048 -0.00192 -0.00117
Br9 0.00140 0.00022 -0.00109
Br10 0.00515 0.00065 -0.00001
Br11 -0.01516 0.01368 -0.01935
Br12 0.00624 0.00209 -0.01221
Br13 -0.04539 -0.00629 0.06801
Br14 -0.00169 -0.00361 -0.00125
Br15 0.00139 0.00098 0.00285
Br16 0.00024 -0.00031 -0.00020
Br17 0.00253 -0.02030 0.00247
Br18 -0.00137 -0.00142 0.00030
Br19 0.00021 -0.00009 0.00056
Br20 -0.00007 0.00017 -0.00064
Br21 0.00011 0.00055 -0.00061
Br22 0.02424 0.00842 0.00738
Br23 0.00009 -0.00050 0.00082
Br24 -0.00003 -0.00030 0.00086
Br25 0.00200 0.00042 -0.00187
Br26 -0.00149 0.00037 -0.00027
Br27 0.00043 -0.00094 0.00034
Br28 -0.00005 0.00087 -0.00251
Br29 -0.00181 -0.00098 -0.00072
Br30 -0.00096 0.00051 -0.00147
Br31 0.00038 0.00151 -0.00041
Br32 -0.00135 -0.00027 -0.00142
Br33 0.00065 -0.00051 -0.00115
Br34 -0.00108 -0.00122 -0.00114
Br35 -0.00894 -0.00681 0.01225
Br36 -0.00100 -0.00007 0.00042
Pd1 0.00041 -0.00054 -0.00093
Pd2 0.01397 0.01479 -0.00710
Hg1 -0.00078 0.00026 0.00180
Hg2 0.00126 -0.00101 0.00264
Hg3 0.00133 0.00090 -0.00017
Hg4 -0.00047 0.00078 -0.00097
Hg5 0.00180 0.00006 0.00914
Hg6 -0.00143 0.00525 0.00504

Cu2 moved by 0.00390 0.00590 -0.01323
Na1 -0.00014 -0.00005 -0.00002
Na2 -0.00181 0.00006 0.00054
Na3 0.00052 -0.00265 0.00446
Na4 -0.00325 -0.00032 0.00147
Na5 -0.00077 -0.00078 -0.00053
Na6 0.00202 0.00129 -0.00025
Na7 -0.00049 -0.00001 0.00020
Na8 0.00062 0.00095 -0.00119
Na9 0.00177 0.00042 -0.00080
Ca1 -0.00102 0.00122 -0.00114
Cu1 0.00017 0.00025 0.00061
Cu2 -0.02244 -0.01357 0.01553
Cu3 0.00181 0.00092 0.00221
Cu4 0.00031 -0.00027 0.00424
Cu5 -0.00039 0.00013 -0.00007
Cu6 0.01881 0.00669 -0.04361
Cu7 -0.00307 -0.00082 0.00173
Cu8 0.00059 -0.00017 -0.00150
Cu9 -0.00145 0.00299 -0.00169
Br1 0.00077 0.00086 0.00089
Br2 -0.00111 0.00025 0.00020
Br3 0.00124 -0.03786 -0.00786
Br4 0.00153 0.00016 -0.00022
Br5 0.00103 0.00247 0.00024
Br6 -0.00137 -0.00014 0.00097
Br7 -0.00064 0.00090 0.00017
Br8 -0.00057 -0.00151 -0.00072
Br9 -0.00002 -0.00229 0.00087
Br10 0.00488 0.00065 -0.00072
Br11 -0.01503 0.01384 -0.01937
Br12 0.00245 0.00050 -0.00920
Br13 -0.04262 -0.00860 0.06408
Br14 -0.00192 -0.00487 0.00001
Br15 0.00154 0.00100 0.00412
Br16 0.00018 -0.00061 0.00019
Br17 -0.00034 0.01542 -0.00102
Br18 -0.00171 -0.00183 0.00094
Br19 0.00043 -0.00018 0.00116
Br20 -0.00022 0.00051 -0.00019
Br21 -0.00001 -0.00011 -0.00064
Br22 0.02343 0.00897 0.00831
Br23 0.00010 -0.00036 0.00142
Br24 -0.00015 -0.00015 0.00109
Br25 0.00253 0.00125 -0.00111
Br26 -0.00116 0.00029 0.00006
Br27 -0.00006 0.00022 0.00062
Br28 -0.00044 0.00018 -0.00284
Br29 -0.00113 -0.00162 0.00030
Br30 0.00087 -0.00056 0.00057
Br31 0.00084 0.00007 0.00016
Br32 -0.00204 -0.00025 -0.00210
Br33 0.00086 -0.00049 -0.00056
Br34 -0.00066 0.00015 -0.00013
Br35 0.01173 0.00649 -0.01222
Br36 -0.00083 -0.00025 0.00055
Pd1 0.00302 -0.00043 -0.00002
Pd2 0.01554 0.01374 -0.00658
Hg1 -0.00088 0.00058 0.00038
Hg2 0.00213 -0.00042 0.00237
Hg3 0.00082 0.00164 -0.00135
Hg4 -0.00049 0.00031 -0.00194
Hg5 0.00436 0.00077 0.00216
Hg6 0.00135 -0.00501 -0.00324

Cu3 moved by 0.01500 0.00002 0.00002
Na1 0.00155 0.00061 -0.00007
Na2 -0.00030 0.00034 0.00021
Na3 0.00085 -0.00296 0.00382
Na4 -0.00292 -0.00034 0.00110
Na5 -0.00078 -0.00053 -0.00093
Na6 0.00005 0.00041 -0.00052
Na7 -0.00134 0.00134 -0.00022
Na8 0.00091 -0.00026 -0.00025
Na9 0.00202 -0.00056 -0.00141
Ca1 -0.00061 0.00061 -0.00050
Cu1 0.00041 0.00038 0.00112
Cu2 -0.01013 0.01029 -0.00210
Cu3 -0.03495 -0.00046 0.02873
Cu4 0.00074 -0.00020 0.00422
Cu5 -0.00059 0.00024 0.00074
Cu6 0.01880 0.00697 -0.04396
Cu7 -0.00278 -0.00101 0.00226
Cu8 0.00084 -0.00007 -0.00090
Cu9 -0.00064 0.00012 0.00047
Br1 0.00102 0.00017 -0.00020
Br2 -0.00081 0.00031 0.00089
Br3 0.00133 -0.03790 -0.00725
Br4 0.00107 0.00034 -0.00056
Br5 0.00057 0.00232 -0.00009
Br6 -0.00188 -0.00034 0.00165
Br7 -0.00039 0.00167 -0.00093
Br8 -0.00054 -0.00170 -0.00084
Br9 0.00066 -0.00103 -0.00016
Br10 0.00449 0.00095 0.00001
Br11 -0.01523 0.01403 -0.01911
Br12 0.00415 0.00108 -0.01084
Br13 -0.04360 -0.00760 0.06613
Br14 -0.00189 -0.00439 -0.00091
Br15 0.00163 0.00103 0.00357
Br16 0.00007 -0.00054 -0.00004
Br17 0.00400 -0.00371 0.00015
Br18 -0.00170 -0.00163 0.00066
Br19 0.00030 -0.00013 0.00072
Br20 -0.00052 0.00003 -0.00025
Br21 0.00080 0.00081 -0.00051
Br22 0.02380 0.00873 0.00786
Br23 0.00030 -0.00044 0.00118
Br24 -0.00074 -0.00005 0.00110
Br25 0.00227 0.00089 -0.00072
Br26 -0.00154 0.00067 -0.00005
Br27 -0.00093 0.00002 0.00042
Br28 0.00072 0.01323 0.00151
Br29 -0.00149 -0.00126 -0.00004
Br30 0.00009 -0.00024 -0.00055
Br31 0.00053 0.00077 -0.00014
Br32 -0.00177 0.00008 -0.00141
Br33 0.00080 -0.00053 -0.00073
Br34 0.00962 0.00668 -0.01661
Br35 0.00211 -0.00066 -0.00126
Br36 0.01673 -0.02387 0.00298
Pd1 0.00074 0.00044 -0.01634
Pd2 0.01511 0.01312 -0.00787
Hg1 0.00002 0.00014 0.00071
Hg2 0.00105 -0.00065 0.00066
Hg3 0.00124 0.00128 -0.00054
Hg4 -0.00035 0.00046 -0.00138
Hg5 0.00315 0.00073 0.00585
Hg6 0.00387 0.00176 0.00148

Cu3 moved by -0.01500 -0.00002 -0.00002
Na1 -0.00232 -0.00047 -0.00044
Na2 -0.00068 0.00058 0.00091
Na3 0.00128 -0.00252 0.00344
Na4 -0.00344 -0.00052 0.00171
Na5 -0.00066 -0.00076 -0.00027
Na6 -0.00078 0.00007 -0.00089
Na7 0.00050 -0.00092 0.00158
Na8 0.00048 0.00102 -0.00103
Na9 0.00180 0.00174 0.00050
Ca1 -0.00055 0.00078 -0.00001
Cu1 -0.00066 -0.00080 0.00013
Cu2 -0.01009 0.00599 -0.00167
Cu3 0.03611 0.00392 -0.02826
Cu4 0.00027 0.00007 0.00462
Cu5 -0.00054 -0.00017 0.00046
Cu6 0.01905 0.00731 -0.04375
Cu7 -0.00364 -0.00078 0.00165
Cu8 0.00058 -0.00026 -0.00146
Cu9 -0.00068 -0.00037 0.00053
Br1 0.00150 0.00030 0.00039
Br2 -0.00227 -0.00022 -0.00035
Br3 0.00137 -0.03854 -0.00798
Br4 0.00144 0.00039 -0.00051
Br5 0.00166 0.00282 0.00023
Br6 -0.00070 0.00030 0.00092
Br7 -0.00026 -0.00057 0.00220
Br8 -0.00051 -0.00173 -0.00105
Br9 0.00073 -0.00104 -0.00007
Br10 0.00559 0.00037 -0.00074
Br11 -0.01497 0.01349 -0.01960
Br12 0.00453 0.00155 -0.01055
Br13 -0.04426 -0.00754 0.06598
Br14 -0.00173 -0.00410 -0.00034
Br15 0.00130 0.00095 0.00340
Br16 0.00034 -0.00038 0.00004
Br17 -0.00186 -0.00166 0.00101
Br18 -0.00138 -0.00163 0.00058
Br19 0.00033 -0.00014 0.00099
Br20 0.00022 0.00065 -0.00059
Br21 -0.00070 -0.00038 -0.00074
Br22 0.02386 0.00867 0.00783
Br23 -0.00011 -0.00042 0.00106
Br24 0.00055 -0.00040 0.00085
Br25 0.00226 0.00078 -0.00226
Br26 -0.00112 0.00000 -0.00016
Br27 0.00130 -0.00076 0.00053
Br28 -0.00149 -0.01231 -0.00689
Br29 -0.00145 -0.00134 -0.00037
Br30 -0.00018 0.00018 -0.00036
Br31 0.00068 0.00081 -0.00010
Br32 -0.00162 -0.00061 -0.00210
Br33 0.00071 -0.00047 -0.00099
Br34 -0.01186 -0.00826 0.01624
Br35 0.00229 0.00087 -0.00037
Br36 -0.01736 0.02197 -0.00218
Pd1 0.00265 -0.00136 0.01496
Pd2 0.01437 0.01541 -0.00581
Hg1 -0.00169 0.00070 0.00148
Hg2 0.00235 -0.00077 0.00434
Hg3 0.00091 0.00126 -0.00098
Hg4 -0.00060 0.00063 -0.00154
Hg5 0.00304 0.00012 0.00545
Hg6 -0.00390 -0.00148 0.00038

Cu3 moved by -0.00515 0.01409 -0.00001
Na1 -0.00236 -0.00079 -0.00047
Na2 -0.00063 0.00073 0.00060
Na3 0.00093 -0.00222 0.00359
Na4 -0.00328 -0.00054 0.00160
Na5 -0.00056 -0.00081 -0.00069
Na6 -0.00037 0.00094 -0.00087
Na7 -0.00023 0.00041 0.00032
Na8 0.00070 -0.00004 -0.00056
Na9 0.00173 0.00003 -0.00044
Ca1 -0.00075 0.00108 -0.00011
Cu1 0.00287 0.00001 0.00357
Cu2 -0.00972 0.00845 -0.00148
Cu3 0.00935 -0.07275 -0.01163
Cu4 0.00049 0.00003 0.00439
Cu5 -0.00042 0.00015 0.00093
Cu6 0.01892 0.00729 -0.04360
Cu7 -0.00314 -0.00094 0.00196
Cu8 0.00058 -0.00020 -0.00123
Cu9 -0.00030 0.00014 0.00030
Br1 0.00194 0.00045 0.00034
Br2 -0.00223 -0.00002 -0.00018
Br3 0.00142 -0.03833 -0.00778
Br4 0.00123 0.00038 -0.00066
Br5 0.00090 0.00244 0.00000
Br6 -0.00139 -0.00049 0.00190
Br7 -0.00024 -0.00025 0.00188
Br8 -0.00053 -0.00171 -0.00085
Br9 -0.00021 -0.00185 -0.00063
Br10 0.00572 0.00030 -0.00083
Br11 -0.01496 0.01346 -0.01933
Br12 0.00434 0.00129 -0.01101
Br13 -0.04404 -0.00788 0.06585
Br14 -0.00185 -0.00447 -0.00077
Br15 0.00110 0.00096 0.00290
Br16 0.00019 -0.00044 -0.00010
Br17 0.00341 -0.00138 0.00491
Br18 -0.00145 -0.00173 0.00071
Br19 0.00033 -0.00012 0.00068
Br20 -0.00016 0.00017 -0.00042
Br21 0.00036 0.00000 -0.00018
Br22 0.02367 0.00884 0.00780
Br23 0.00020 -0.00035 0.00145
Br24 -0.00034 -0.00010 0.00085
Br25 0.00225 0.00087 -0.00130
Br26 -0.00084 0.00036 -0.00014
Br27 0.00023 -0.00013 0.00073
Br28 0.00915 0.04983 0.00174
Br29 -0.00138 -0.00134 -0.00039
Br30 -0.00012 -0.00048 -0.00030
Br31 0.00064 0.00064 0.00002
Br32 -0.00130 -0.00130 -0.00161
Br33 0.00076 -0.00060 -0.00088
Br34 0.00363 0.00142 -0.00879
Br35 0.00182 -0.00014 -0.00073
Br36 -0.02550 0.02449 0.00004
Pd1 0.00058 -0.00358 0.01021
Pd2 0.01418 0.01550 -0.00617
Hg1 -0.00124 0.00018 0.00089
Hg2 0.00079 0.00164 -0.00100
Hg3 0.00105 0.00138 -0.00052
Hg4 -0.00065 0.00047 -0.00197
Hg5 0.00362 0.00055 0.00644
Hg6 0.00117 0.00012 0.00101

Cu3 moved by 0.00515 -0.01409 0.00001
Na1 0.00160 0.00094 -0.00005
Na2 -0.00035 0.00019 0.00053
Na3 0.00121 -0.00326 0.00366
Na4 -0.00309 -0.00031 0.00122
Na5 -0.00088 -0.00049 -0.00049
Na6 -0.00037 -0.00048 -0.00054
Na7 -0.00059 0.00000 0.00105
Na8 0.00069 0.00079 -0.00070
Na9 0.00210 0.00118 -0.00046
Ca1 -0.00040 0.00030 -0.00040
Cu1 -0.00312 -0.00044 -0.00234
Cu2 -0.01051 0.00783 -0.00230
Cu3 -0.01116 0.07209 0.01251
Cu4 0.00053 -0.00015 0.00445
Cu5 -0.00072 -0.00009 0.00027
Cu6 0.01893 0.00699 -0.04411
Cu7 -0.00328 -0.00085 0.00195
Cu8 0.00085 -0.00013 -0.00115
Cu9 -0.00103 -0.00041 0.00070
Br1 0.00058 0.00002 -0.00014
Br2 -0.00079 0.00009 0.00070
Br3 0.00128 -0.03812 -0.00746
Br4 0.00129 0.00034 -0.00041
Br5 0.00133 0.00271 0.00014
Br6 -0.00116 0.00047 0.00065
Br7 -0.00041 0.00133 -0.00056
Br8 -0.00053 -0.00172 -0.00105
Br9 0.00161 -0.00020 0.00041
Br10 0.00435 0.00102 0.00010
Br11 -0.01523 0.01406 -0.01939
Br12 0.00433 0.00134 -0.01036
Br13 -0.04384 -0.00726 0.06627
Br14 -0.00176 -0.00401 -0.00048
Br15 0.00183 0.00103 0.00407
Br16 0.00022 -0.00047 0.00009
Br17 -0.00135 -0.00398 -0.00357
Br18 -0.00163 -0.00151 0.00053
Br19 0.00030 -0.00014 0.00104
Br20 -0.00014 0.00052 -0.00043
Br21 -0.00030 0.00043 -0.00109
Br22 0.02400 0.00856 0.00789
Br23 -0.00001 -0.00052 0.00078
Br24 0.00017 -0.00037 0.00108
Br25 0.00228 0.00081 -0.00168
Br26 -0.00182 0.00031 -0.00008
Br27 0.00016 -0.00063 0.00025
Br28 -0.00853 -0.04531 -0.00677
Br29 -0.00156 -0.00127 -0.00003
Br30 0.00002 0.00044 -0.00061
Br31 0.00058 0.00095 -0.00026
Br32 -0.00210 0.00077 -0.00190
Br33 0.00075 -0.00040 -0.00084
Br34 -0.00540 -0.00236 0.00743
Br35 0.00258 0.00037 -0.00087
Br36 0.02601 -0.02656 0.00039
Pd1 0.00287 0.00268 -0.01120
Pd2 0.01531 0.01304 -0.00751
Hg1 -0.00044 0.00068 0.00130
Hg2 0.00263 -0.00307 0.00607
Hg3 0.00109 0.00116 -0.00101
Hg4 -0.00031 0.00062 -0.00094
Hg5 0.00257 0.00029 0.00484
Hg6 -0.00129 0.00016 0.00077

Cu3 moved by -0.00390 -0.00590 0.01323
Na1 -0.00046 0.00008 -0.00028
Na2 -0.00048 0.00058 0.00080
Na3 0.00127 -0.00282 0.00326
Na4 -0.00330 -0.00042 0.00159
Na5 -0.00076 -0.00082 -0.00029
Na6 -0.00055 0.00001 -0.00070
Na7 0.00034 -0.00127 0.00211
Na8 0.00088 -0.00024 0.00015
Na9 0.00168 0.00221 0.00093
Ca1 -0.00039 0.00059 0.00006
Cu1 -0.00150 -0.00021 -0.00079
Cu2 -0.00939 0.00971 -0.00250
Cu3 0.03683 0.03034 -0.04838
Cu4 0.00027 0.00000 0.00463
Cu5 -0.00083 -0.00030 0.00054
Cu6 0.01898 0.00738 -0.04375
Cu7 -0.00354 -0.00070 0.00186
Cu8 0.00075 -0.00025 -0.00163
Cu9 -0.00099 -0.00033 0.00041
Br1 0.00017 -0.00017 0.00033
Br2 -0.00265 -0.00051 -0.00001
Br3 0.00143 -0.03880 -0.00770
Br4 0.00110 0.00039 -0.00086
Br5 0.00136 0.00276 0.00023
Br6 -0.00127 0.00010 0.00114
Br7 0.00022 -0.00086 0.00261
Br8 -0.00054 -0.00172 -0.00119
Br9 0.00118 -0.00061 0.00017
Br10 0.00509 0.00073 -0.00030
Br11 -0.01500 0.01369 -0.01964
Br12 0.00404 0.00099 -0.01106
Br13 -0.04398 -0.00760 0.06616
Br14 -0.00176 -0.00419 -0.00096
Br15 0.00131 0.00079 0.00347
Br16 0.00036 -0.00046 -0.00003
Br17 0.00470 -0.00155 0.00289
Br18 -0.00150 -0.00134 0.00037
Br19 0.00025 -0.00015 0.00091
Br20 0.00039 0.00077 -0.00055
Br21 -0.00012 0.00065 -0.00070
Br22 0.02390 0.00853 0.00767
Br23 -0.00025 -0.00043 0.00055
Br24 0.00077 -0.00026 0.00087
Br25 0.00230 0.00078 -0.00241
Br26 -0.00103 -0.00003 -0.00005
Br27 0.00079 -0.00044 0.00064
Br28 -0.00157 -0.02021 -0.00558
Br29 -0.00150 -0.00141 -0.00041
Br30 -0.00006 0.00053 -0.00040
Br31 0.00067 0.00086 -0.00007
Br32 -0.00174 -0.00019 -0.00181
Br33 0.00068 -0.00032 -0.00110
Br34 -0.01913 -0.01406 0.03187
Br35 0.00246 0.00048 -0.00038
Br36 -0.00344 0.00622 -0.00216
Pd1 -0.00864 0.00081 0.01788
Pd2 0.01464 0.01431 -0.00690
Hg1 -0.00123 0.00054 0.00107
Hg2 0.00174 -0.00201 0.00366
Hg3 0.00106 0.00106 -0.00053
Hg4 -0.00033 0.00065 -0.00079
Hg5 0.00293 0.00050 0.00609
Hg6 -0.00661 -0.00234 -0.00102

Cu3 moved by 0.00390 0.00590 -0.01323
Na1 -0.00029 0.00007 -0.00023
Na2 -0.00049 0.00034 0.00032
Na3 0.00086 -0.00267 0.00400
Na4 -0.00306 -0.00044 0.00122
Na5 -0.00066 -0.00047 -0.00090
Na6 -0.00018 0.00046 -0.00070
Na7 -0.00119 0.00169 -0.00076
Na8 0.00049 0.00099 -0.00142
Na9 0.00213 -0.00102 -0.00184
Ca1 -0.00076 0.00078 -0.00058
Cu1 0.00126 -0.00022 0.00201
Cu2 -0.01083 0.00659 -0.00127
Cu3 -0.03376 -0.02766 0.04763
Cu4 0.00074 -0.00013 0.00421
Cu5 -0.00030 0.00037 0.00066
Cu6 0.01888 0.00689 -0.04396
Cu7 -0.00287 -0.00109 0.00205
Cu8 0.00067 -0.00008 -0.00074
Cu9 -0.00034 0.00008 0.00059
Br1 0.00235 0.00063 -0.00013
Br2 -0.00033 0.00061 0.00051
Br3 0.00126 -0.03763 -0.00753
Br4 0.00142 0.00034 -0.00020
Br5 0.00086 0.00238 -0.00009
Br6 -0.00132 -0.00015 0.00143
Br7 -0.00087 0.00192 -0.00125
Br8 -0.00051 -0.00171 -0.00071
Br9 0.00021 -0.00144 -0.00039
Br10 0.00499 0.00059 -0.00043
Br11 -0.01519 0.01383 -0.01908
Br12 0.00464 0.00164 -0.01032
Br13 -0.04389 -0.00755 0.06596
Br14 -0.00185 -0.00429 -0.00029
Br15 0.00162 0.00119 0.00350
Br16 0.00005 -0.00045 0.00002
Br17 -0.00282 -0.00404 -0.00184
Br18 -0.00159 -0.00191 0.00088
Br19 0.00039 -0.00012 0.00081
Br20 -0.00069 -0.00009 -0.00028
Br21 0.00023 -0.00021 -0.00056
Br22 0.02377 0.00887 0.00802
Br23 0.00044 -0.00044 0.00168
Br24 -0.00096 -0.00019 0.00109
Br25 0.00223 0.00090 -0.00055
Br26 -0.00163 0.00070 -0.00017
Br27 -0.00044 -0.00027 0.00031
Br28 0.00116 0.02153 0.00048
Br29 -0.00144 -0.00119 -0.00001
Br30 -0.00004 -0.00058 -0.00052
Br31 0.00055 0.00072 -0.00017
Br32 -0.00165 -0.00034 -0.00170
Br33 0.00082 -0.00068 -0.00061
Br34 0.01514 0.01153 -0.03045
Br35 0.00194 -0.00030 -0.00126
Br36 0.00148 -0.00633 0.00309
Pd1 0.01300 -0.00202 -0.02014
Pd2 0.01485 0.01424 -0.00678
Hg1 -0.00043 0.00030 0.00110
Hg2 0.00164 0.00062 0.00136
Hg3 0.00109 0.00148 -0.00099
Hg4 -0.00062 0.00044 -0.00212
Hg5 0.00326 0.00035 0.00520
Hg6 0.00659 0.00265 0.00285

Cu4 moved by 0.01500 0.00002 0.00002
Na1 -0.00021 -0.00012 -0.00013
Na2 -0.00255 0.00176 0.00251
Na3 0.00122 -0.00276 0.00352
Na4 -0.00323 -0.00067 0.00175
Na5 0.00003 -0.00233 0.00163
Na6 -0.00055 0.00049 -0.00059
Na7 0.00014 -0.00165 -0.00151
Na8 0.00059 0.00106 -0.00101
Na9 0.00048 0.00241 -0.00254
Ca1 -0.00071 0.00031 -0.00099
Cu1 0.00004 -0.00022 0.00026
Cu2 -0.00987 0.00816 -0.00159
Cu3 0.00102 0.00077 0.00011
Cu4 -0.03269 0.00591 0.01505
Cu5 -0.00072 -0.00075 0.00054
Cu6 0.02016 0.00632 -0.04376
Cu7 -0.00218 -0.00163 0.00182
Cu8 0.00492 0.00263 0.00246
Cu9 -0.00067 -0.00013 0.00046
Br1 0.00061 -0.00015 -0.00058
Br2 -0.00145 0.00013 0.00020
Br3 0.00132 -0.03782 -0.00755
Br4 0.00107 0.00025 -0.00057
Br5 0.00094 0.00266 -0.00004
Br6 -0.00028 -0.00010 0.00074
Br7 0.00033 0.00081 0.00006
Br8 -0.00150 -0.00156 -0.00122
Br9 0.00075 -0.00091 0.00013
Br10 0.00518 0.00082 -0.00036
Br11 -0.00756 0.00514 -0.03156
Br12 0.00382 0.00099 -0.01080
Br13 -0.04420 -0.00755 0.06616
Br14 -0.00183 -0.00458 -0.00063
Br15 0.00084 0.00050 0.00356
Br16 0.00034 -0.00032 -0.00001
Br17 0.00117 -0.00271 0.00074
Br18 -0.00145 -0.00151 0.00000
Br19 0.00010 -0.00025 0.00093
Br20 -0.00070 -0.00388 -0.00390
Br21 -0.00022 -0.00011 -0.00027
Br22 0.02317 0.00883 0.00784
Br23 -0.00072 -0.00028 0.00148
Br24 0.00046 -0.00308 0.00255
Br25 0.02288 0.00773 0.00019
Br26 -0.00133 0.00053 -0.00008
Br27 0.00025 -0.00028 0.00051
Br28 -0.00019 0.00052 -0.00254
Br29 -0.00112 -0.00201 -0.00012
Br30 0.00007 0.00004 -0.00036
Br31 0.00055 0.00086 -0.00017
Br32 -0.00165 -0.00033 -0.00163
Br33 0.00022 0.00058 -0.00063
Br34 -0.00024 -0.00051 0.00013
Br35 0.00233 0.00013 -0.00096
Br36 -0.00106 0.00003 0.00043
Pd1 0.00175 -0.00082 -0.00027
Pd2 0.01482 0.01417 -0.00706
Hg1 -0.00062 0.00004 0.00140
Hg2 0.00041 0.00063 0.00079
Hg3 0.00187 0.00222 -0.00089
Hg4 0.00271 -0.00002 -0.00168
Hg5 0.00446 0.00134 0.00578
Hg6 -0.00152 0.00028 0.00228

Cu4 moved by -0.01500 -0.00002 -0.00002
Na1 -0.00055 0.00027 -0.00038
Na2 0.00157 -0.00085 -0.00140
Na3 0.00091 -0.00272 0.00374
Na4 -0.00314 -0.00019 0.00106
Na5 -0.00147 0.00104 -0.00281
Na6 -0.00018 -0.00002 -0.00083
Na7 -0.00098 0.00206 0.00288
Na8 0.00080 -0.00031 -0.00025
Na9 0.00334 -0.00121 0.00164
Ca1 -0.00045 0.00107 0.00048
Cu1 -0.00028 -0.00021 0.00097
Cu2 -0.01035 0.00812 -0.00220
Cu3 0.00055 0.00064 0.00045
Cu4 0.03216 -0.00719 -0.00661
Cu5 -0.00039 0.00086 0.00065
Cu6 0.01773 0.00794 -0.04393
Cu7 -0.00423 -0.00017 0.00210
Cu8 -0.00368 -0.00310 -0.00520
Cu9 -0.00065 -0.00013 0.00054
Br1 0.00188 0.00061 0.00077
Br2 -0.00156 -0.00004 0.00031
Br3 0.00137 -0.03862 -0.00769
Br4 0.00145 0.00049 -0.00050
Br5 0.00129 0.00249 0.00018
Br6 -0.00229 0.00007 0.00183
Br7 -0.00098 0.00022 0.00133
Br8 0.00046 -0.00188 -0.00068
Br9 0.00063 -0.00116 -0.00037
Br10 0.00489 0.00051 -0.00036
Br11 -0.02276 0.02273 -0.00661
Br12 0.00486 0.00164 -0.01058
Br13 -0.04368 -0.00759 0.06597
Br14 -0.00179 -0.00390 -0.00062
Br15 0.00209 0.00148 0.00341
Br16 0.00007 -0.00061 0.00000
Br17 0.00091 -0.00272 0.00059
Br18 -0.00159 -0.00172 0.00126
Br19 0.00054 -0.00001 0.00080
Br20 0.00016 0.00461 0.00313
Br21 0.00030 0.00053 -0.00098
Br22 0.02450 0.00857 0.00785
Br23 0.00092 -0.00059 0.00075
Br24 -0.00070 0.00270 -0.00069
Br25 -0.01621 -0.00520 -0.00295
Br26 -0.00133 0.00013 -0.00014
Br27 0.00012 -0.00046 0.00046
Br28 -0.00030 0.00051 -0.00280
Br29 -0.00181 -0.00059 -0.00030
Br30 -0.00016 -0.00008 -0.00055
Br31 0.00066 0.00072 -0.00007
Br32 -0.00174 -0.00020 -0.00187
Br33 0.00129 -0.00158 -0.00109
Br34 -0.00152 -0.00058 -0.00142
Br35 0.00207 0.00008 -0.00065
Br36 -0.00078 -0.00032 0.00051
Pd1 0.00173 -0.00019 -0.00068
Pd2 0.01468 0.01437 -0.00662
Hg1 -0.00106 0.00080 0.00078
Hg2 0.00297 -0.00202 0.00419
Hg3 0.00027 0.00028 -0.00063
Hg4 -0.00371 0.00114 -0.00122
Hg5 0.00173 -0.00050 0.00551
Hg6 0.00145 0.00000 -0.00047

Cu4 moved by -0.00515 0.01409 -0.00001
Na1 -0.00035 -0.00001 -0.00021
Na2 0.00066 0.00093 0.00083
Na3 0.00089 -0.00258 0.00383
Na4 -0.00320 -0.00018 0.00128
Na5 -0.00132 -0.00084 -0.00109
Na6 -0.00017 0.00018 -0.00044
Na7 -0.00227 -0.00037 0.00123
Na8 0.00114 0.00025 -0.00106
Na9 0.00338 0.00106 -0.00081
Ca1 -0.00092 0.00153 -0.00034
Cu1 -0.00002 0.00025 0.00068
Cu2 -0.01028 0.00819 -0.00177
Cu3 0.00057 0.00072 0.00038
Cu4 0.01826 -0.03672 -0.03242
Cu5 0.00054 0.00385 0.00054
Cu6 0.01792 0.00820 -0.04379
Cu7 -0.00558 0.00126 0.00223
Cu8 0.00445 -0.00586 0.00012
Cu9 -0.00073 -0.00003 0.00078
Br1 0.00080 0.00082 -0.00023
Br2 -0.00177 -0.00014 0.00042
Br3 0.00137 -0.03827 -0.00766
Br4 0.00120 0.00034 -0.00035
Br5 0.00135 0.00222 0.00046
Br6 -0.00160 0.00021 0.00098
Br7 -0.00007 -0.00082 0.00331
Br8 -0.00054 -0.00162 -0.00090
Br9 0.00018 -0.00193 -0.00101
Br10 0.00502 0.00057 -0.00049
Br11 -0.03075 0.02974 0.00567
Br12 0.00429 0.00120 -0.01063
Br13 -0.04386 -0.00763 0.06593
Br14 -0.00218 -0.00495 -0.00068
Br15 0.00149 0.00093 0.00340
Br16 0.00045 -0.00147 -0.00010
Br17 0.00136 -0.00272 0.00071
Br18 -0.00163 -0.00110 0.00064
Br19 0.00028 -0.00020 0.00083
Br20 -0.00631 0.02298 0.01178
Br21 0.00003 0.00057 -0.00088
Br22 0.02446 0.00846 0.00788
Br23 0.00024 -0.00035 0.00114
Br24 0.00184 0.00118 0.00025
Br25 0.00113 0.00085 -0.00346
Br26 -0.00107 -0.00004 0.00008
Br27 0.00021 -0.00033 0.00044
Br28 -0.00028 0.00045 -0.00279
Br29 -0.00166 -0.00204 -0.00013
Br30 0.00044 -0.00049 -0.00087
Br31 0.00068 0.00062 -0.00017
Br32 -0.00171 -0.00023 -0.00192
Br33 0.00133 -0.00090 -0.00072
Br34 -0.00105 -0.00010 -0.00060
Br35 0.00226 0.00011 -0.00100
Br36 -0.00101 0.00021 -0.00006
Pd1 0.00157 0.00011 -0.00105
Pd2 0.01473 0.01439 -0.00663
Hg1 -0.00115 0.00111 0.00049
Hg2 0.00256 -0.00231 0.00391
Hg3 0.00140 0.00129 -0.00085
Hg4 -0.00064 0.00022 -0.00157
Hg5 0.00290 0.00114 0.00562
Hg6 0.00073 -0.00190 0.00081

Cu4 moved by 0.00515 -0.01409 0.00001
Na1 -0.00040 0.00016 -0.00030
Na2 -0.00163 -0.00002 0.00029
Na3 0.00124 -0.00291 0.00342
Na4 -0.00316 -0.00067 0.00153
Na5 -0.00011 -0.00044 -0.00009
Na6 -0.00056 0.00029 -0.00097
Na7 0.00144 0.00079 0.00013
Na8 0.00023 0.00051 -0.00021
Na9 0.00046 0.00014 -0.00010
Ca1 -0.00023 -0.00014 -0.00018
Cu1 -0.00022 -0.00068 0.00056
Cu2 -0.00995 0.00809 -0.00201
Cu3 0.00099 0.00068 0.00017
Cu4 -0.01655 0.03792 0.04155
Cu5 -0.00166 -0.00374 0.00065
Cu6 0.01995 0.00607 -0.04391
Cu7 -0.00087 -0.00302 0.00169
Cu8 -0.00300 0.00550 -0.00249
Cu9 -0.00060 -0.00023 0.00022
Br1 0.00168 -0.00036 0.00042
Br2 -0.00123 0.00024 0.00009
Br3 0.00132 -0.03816 -0.00759
Br4 0.00132 0.00039 -0.00072
Br5 0.00089 0.00293 -0.00031
Br6 -0.00096 -0.00025 0.00158
Br7 -0.00058 0.00187 -0.00200
Br8 -0.00052 -0.00181 -0.00100
Br9 0.00121 -0.00014 0.00078
Br10 0.00505 0.00076 -0.00024
Br11 -0.00003 -0.00179 -0.04301
Br12 0.00439 0.00143 -0.01076
Br13 -0.04402 -0.00751 0.06619
Br14 -0.00144 -0.00354 -0.00057
Br15 0.00144 0.00105 0.00357
Br16 -0.00004 0.00053 0.00009
Br17 0.00070 -0.00271 0.00062
Br18 -0.00145 -0.00214 0.00060
Br19 0.00036 -0.00006 0.00089
Br20 0.00613 -0.02418 -0.01404
Br21 0.00005 -0.00015 -0.00037
Br22 0.02321 0.00894 0.00781
Br23 -0.00004 -0.00051 0.00110
Br24 -0.00211 -0.00150 0.00147
Br25 0.00320 0.00078 0.00049
Br26 -0.00159 0.00070 -0.00030
Br27 0.00017 -0.00041 0.00053
Br28 -0.00021 0.00058 -0.00255
Br29 -0.00128 -0.00056 -0.00029
Br30 -0.00053 0.00044 -0.00004
Br31 0.00053 0.00096 -0.00007
Br32 -0.00168 -0.00031 -0.00158
Br33 0.00018 -0.00011 -0.00099
Br34 -0.00071 -0.00098 -0.00068
Br35 0.00214 0.00010 -0.00062
Br36 -0.00083 -0.00051 0.00102
Pd1 0.00192 -0.00112 0.00012
Pd2 0.01476 0.01415 -0.00705
Hg1 -0.00052 -0.00026 0.00167
Hg2 0.00081 0.00093 0.00108
Hg3 0.00075 0.00125 -0.00068
Hg4 -0.00031 0.00087 -0.00134
Hg5 0.00330 -0.00029 0.00567
Hg6 -0.00081 0.00216 0.00102

Cu4 moved by -0.00390 -0.00590 0.01323
Na1 -0.00039 0.00026 0.00006
Na2 0.00124 0.00073 -0.00020
Na3 0.00088 -0.00286 0.00400
Na4 -0.00301 -0.00020 0.00126
Na5 -0.00009 -0.00007 -0.00122
Na6 -0.00024 0.00040 -0.00034
Na7 -0.00064 0.00108 0.00124
Na8 0.00017 -0.00049 -0.00040
Na9 0.00094 -0.00090 0.00032
Ca1 -0.00074 0.00043 -0.00021
Cu1 0.00000 -0.00031 0.00071
Cu2 -0.01039 0.00816 -0.00194
Cu3 0.00060 0.00057 0.00042
Cu4 0.01632 -0.01883 -0.02755
Cu5 -0.00002 0.00092 0.00056
Cu6 0.01565 0.00931 -0.04452
Cu7 -0.00042 -0.00272 0.00144
Cu8 0.00373 0.00312 0.00009
Cu9 -0.00069 -0.00016 0.00058
Br1 0.00097 -0.00018 -0.00048
Br2 -0.00106 0.00027 0.00000
Br3 0.00159 -0.03906 -0.00787
Br4 0.00132 0.00044 -0.00048
Br5 0.00073 0.00284 -0.00030
Br6 -0.00202 -0.00007 0.00093
Br7 -0.00137 0.00332 -0.00214
Br8 -0.00006 -0.00180 -0.00064
Br9 0.00070 -0.00098 -0.00010
Br10 0.00482 0.00030 -0.00061
Br11 -0.02373 0.02384 0.00042
Br12 0.00449 0.00140 -0.01054
Br13 -0.04333 -0.00774 0.06582
Br14 -0.00187 -0.00413 -0.00051
Br15 0.00173 0.00112 0.00368
Br16 0.00001 -0.00028 0.00004
Br17 0.00049 -0.00269 0.00048
Br18 -0.00085 -0.00156 0.00107
Br19 0.00043 -0.00005 0.00092
Br20 -0.00285 0.01070 0.00835
Br21 0.00044 0.00049 -0.00122
Br22 0.02407 0.00851 0.00817
Br23 0.00039 -0.00049 0.00115
Br24 -0.00246 -0.00267 0.00129
Br25 -0.00226 -0.00267 -0.00038
Br26 -0.00140 0.00071 -0.00037
Br27 0.00012 -0.00031 0.00025
Br28 -0.00036 0.00073 -0.00308
Br29 -0.00150 -0.00094 0.00017
Br30 -0.00016 0.00006 -0.00050
Br31 0.00062 0.00096 -0.00030
Br32 -0.00174 -0.00032 -0.00218
Br33 0.00079 -0.00074 -0.00075
Br34 -0.00065 -0.00066 -0.00120
Br35 0.00223 -0.00004 -0.00094
Br36 -0.00048 -0.00103 0.00117
Pd1 0.00189 -0.00095 0.00017
Pd2 0.01451 0.01434 -0.00662
Hg1 -0.00064 -0.00032 0.00180
Hg2 0.00236 -0.00179 0.00561
Hg3 0.00072 0.00079 -0.00079
Hg4 -0.00179 0.00083 -0.00162
Hg5 0.00260 0.00011 0.00546
Hg6 -0.00034 0.00130 0.00238

Cu4 moved by 0.00390 0.00590 -0.01323
Na1 -0.00037 -0.00011 -0.00058
Na2 -0.00222 0.00018 0.00131
Na3 0.00125 -0.00262 0.00326
Na4 -0.00336 -0.00066 0.00155
Na5 -0.00134 -0.00121 0.00003
Na6 -0.00050 0.00007 -0.00107
Na7 -0.00019 -0.00067 0.00013
Na8 0.00120 0.00124 -0.00087
Na9 0.00289 0.00212 -0.00122
Ca1 -0.00042 0.00096 -0.00030
Cu1 -0.00025 -0.00012 0.00052
Cu2 -0.00983 0.00812 -0.00184
Cu3 0.00097 0.00083 0.00013
Cu4 -0.01464 0.01774 0.03540
Cu5 -0.00111 -0.00084 0.00064
Cu6 0.02221 0.00496 -0.04318
Cu7 -0.00604 0.00096 0.00248
Cu8 -0.00236 -0.00353 -0.00254
Cu9 -0.00064 -0.00009 0.00042
Br1 0.00153 0.00064 0.00069
Br2 -0.00194 -0.00017 0.00051
Br3 0.00111 -0.03739 -0.00738
Br4 0.00120 0.00029 -0.00059
Br5 0.00150 0.00231 0.00045
Br6 -0.00055 0.00002 0.00164
Br7 0.00068 -0.00220 0.00345
Br8 -0.00099 -0.00163 -0.00125
Br9 0.00069 -0.00109 -0.00013
Br10 0.00525 0.00103 -0.00011
Br11 -0.00699 0.00455 -0.03814
Br12 0.00419 0.00122 -0.01085
Br13 -0.04454 -0.00741 0.06630
Br14 -0.00174 -0.00435 -0.00073
Br15 0.00120 0.00086 0.00329
Br16 0.00041 -0.00065 -0.00005
Br17 0.00156 -0.00275 0.00085
Br18 -0.00221 -0.00168 0.00017
Br19 0.00020 -0.00021 0.00080
Br20 0.00251 -0.01012 -0.00898
Br21 -0.00035 -0.00006 -0.00004
Br22 0.02360 0.00889 0.00751
Br23 -0.00020 -0.00037 0.00109
Br24 0.00219 0.00242 0.00051
Br25 0.00688 0.00434 -0.00252
Br26 -0.00126 -0.00006 0.00015
Br27 0.00025 -0.00043 0.00072
Br28 -0.00012 0.00030 -0.00225
Br29 -0.00143 -0.00166 -0.00059
Br30 0.00006 -0.00011 -0.00041
Br31 0.00059 0.00062 0.00006
Br32 -0.00165 -0.00021 -0.00132
Br33 0.00072 -0.00026 -0.00096
Br34 -0.00112 -0.00043 -0.00010
Br35 0.00217 0.00025 -0.00068
Br36 -0.00136 0.00072 -0.00020
Pd1 0.00160 -0.00008 -0.00111
Pd2 0.01499 0.01420 -0.00706
Hg1 -0.00103 0.00117 0.00037
Hg2 0.00102 0.00042 -0.00060
Hg3 0.00143 0.00174 -0.00074
Hg4 0.00083 0.00027 -0.00129
Hg5 0.00360 0.00074 0.00583
Hg6 0.00025 -0.00104 -0.00058

Cu5 moved by 0.01500 0.00002 0.00002
Na1 -0.00034 0.00001 -0.00032
Na2 -0.00029 0.00042 0.00083
Na3 0.00109 -0.00276 0.00336
Na4 -0.00287 -0.00032 0.00176
Na5 -0.00079 -0.00056 -0.00033
Na6 0.00013 -0.00049 -0.00010
Na7 -0.00008 0.00053 0.00062
Na8 0.00079 -0.00087 -0.00137
Na9 0.00241 0.00058 -0.00051
Ca1 0.00365 0.00252 -0.00091
Cu1 0.00004 0.00151 0.00067
Cu2 -0.01028 0.00825 -0.00209
Cu3 0.00076 0.00085 0.00004
Cu4 0.00034 0.00106 0.00548
Cu5 -0.03838 0.00406 0.01080
Cu6 0.01890 0.00706 -0.04368
Cu7 -0.00493 -0.00483 0.00142
Cu8 -0.00039 -0.00019 -0.00106
Cu9 -0.00240 -0.00042 0.00153
Br1 0.00131 0.00052 0.00016
Br2 -0.00148 0.00000 0.00022
Br3 0.00127 -0.03786 -0.00783
Br4 0.00034 0.00048 -0.00032
Br5 0.00149 0.00279 0.00023
Br6 -0.00150 -0.00012 0.00098
Br7 -0.00008 0.00062 0.00073
Br8 -0.00056 -0.00170 -0.00112
Br9 0.00178 -0.00026 0.00878
Br10 0.00495 0.00064 -0.00039
Br11 -0.01521 0.01391 -0.01932
Br12 0.00400 0.00078 -0.01041
Br13 -0.04385 -0.00757 0.06606
Br14 0.01025 0.00051 -0.02339
Br15 0.00126 0.00041 0.00341
Br16 0.02036 -0.01403 0.00459
Br17 0.00134 -0.00264 0.00102
Br18 -0.00129 -0.00097 0.00032
Br19 -0.00090 -0.00026 0.00071
Br20 0.00224 0.00337 -0.00096
Br21 0.00006 0.00032 -0.00058
Br22 0.02461 0.00895 0.00735
Br23 0.00001 -0.00046 0.00115
Br24 -0.00015 0.00061 0.00130
Br25 0.00173 0.00043 -0.00178
Br26 -0.00167 0.00048 0.00048
Br27 0.00018 -0.00018 0.00063
Br28 -0.00048 0.00018 -0.00271
Br29 -0.00248 -0.00126 -0.00072
Br30 0.00007 -0.00030 0.00006
Br31 0.00111 0.00055 -0.00013
Br32 -0.00189 -0.00005 -0.00191
Br33 0.00001 -0.00099 -0.00130
Br34 -0.00102 -0.00064 -0.00043
Br35 0.00249 0.00047 -0.00091
Br36 -0.00091 -0.00012 0.00045
Pd1 0.00157 -0.00054 -0.00043
Pd2 0.01490 0.01391 -0.00656
Hg1 -0.00101 -0.00013 -0.00049
Hg2 0.00196 -0.00078 0.00269
Hg3 0.00425 0.00030 -0.00049
Hg4 -0.00022 0.00046 -0.00141
Hg5 0.00391 0.00402 0.00579
Hg6 -0.00013 -0.00022 0.00031

Cu5 moved by -0.01500 -0.00002 -0.00002
Na1 -0.00042 0.00015 -0.00020
Na2 -0.00068 0.00051 0.00029
Na3 0.00104 -0.00272 0.00390
Na4 -0.00350 -0.00054 0.00105
Na5 -0.00065 -0.00073 -0.00086
Na6 -0.00086 0.00096 -0.00131
Na7 -0.00074 -0.00013 0.00075
Na8 0.00059 0.00162 0.00010
Na9 0.00141 0.00062 -0.00039
Ca1 -0.00483 -0.00115 0.00040
Cu1 -0.00029 -0.00195 0.00057
Cu2 -0.00995 0.00803 -0.00169
Cu3 0.00081 0.00055 0.00052
Cu4 0.00068 -0.00118 0.00336
Cu5 0.03620 -0.00234 -0.01084
Cu6 0.01895 0.00723 -0.04403
Cu7 -0.00150 0.00304 0.00249
Cu8 0.00180 -0.00014 -0.00131
Cu9 0.00108 0.00016 -0.00051
Br1 0.00118 -0.00006 0.00003
Br2 -0.00153 0.00010 0.00029
Br3 0.00142 -0.03859 -0.00741
Br4 0.00217 0.00025 -0.00075
Br5 0.00072 0.00234 -0.00010
Br6 -0.00108 0.00008 0.00159
Br7 -0.00057 0.00044 0.00063
Br8 -0.00050 -0.00172 -0.00078
Br9 -0.00030 -0.00175 -0.00919
Br10 0.00511 0.00069 -0.00034
Br11 -0.01498 0.01361 -0.01940
Br12 0.00468 0.00185 -0.01098
Br13 -0.04401 -0.00757 0.06606
Br14 -0.01438 -0.00930 0.02341
Br15 0.00166 0.00156 0.00356
Br16 -0.01834 0.01169 -0.00446
Br17 0.00072 -0.00278 0.00031
Br18 -0.00180 -0.00226 0.00092
Br19 0.00152 -0.00001 0.00102
Br20 -0.00261 -0.00265 0.00014
Br21 0.00004 0.00011 -0.00068
Br22 0.02305 0.00843 0.00834
Br23 0.00018 -0.00041 0.00108
Br24 -0.00003 -0.00108 0.00065
Br25 0.00279 0.00125 -0.00119
Br26 -0.00099 0.00018 -0.00070
Br27 0.00020 -0.00055 0.00034
Br28 -0.00001 0.00086 -0.00263
Br29 -0.00045 -0.00135 0.00031
Br30 -0.00015 0.00027 -0.00099
Br31 0.00010 0.00104 -0.00011
Br32 -0.00150 -0.00048 -0.00159
Br33 0.00150 -0.00001 -0.00041
Br34 -0.00075 -0.00045 -0.00085
Br35 0.00191 -0.00025 -0.00071
Br36 -0.00093 -0.00018 0.00051
Pd1 0.00191 -0.00047 -0.00051
Pd2 0.01459 0.01463 -0.00712
Hg1 -0.00067 0.00098 0.00268
Hg2 0.00143 -0.00063 0.00232
Hg3 -0.00210 0.00223 -0.00103
Hg4 -0.00073 0.00063 -0.00151
Hg5 0.00229 -0.00314 0.00550
Hg6 0.00005 0.00050 0.00151

Cu5 moved by -0.00515 0.01409 -0.00001
Na1 -0.00043 0.00028 -0.00025
Na2 -0.00058 0.00083 0.00063
Na3 0.00103 -0.00280 0.00375
Na4 -0.00333 -0.00064 0.00116
Na5 -0.00054 -0.00079 -0.00039
Na6 -0.00030 0.00001 -0.00063
Na7 0.00136 0.00021 0.00020
Na8 0.00054 0.00005 -0.00041
Na9 0.00179 0.00118 -0.00053
Ca1 -0.00442 -0.00178 0.00058
Cu1 0.00006 -0.00056 0.00067
Cu2 -0.01013 0.00814 -0.00193
Cu3 0.00098 0.00084 0.00014
Cu4 -0.00021 0.00306 0.00633
Cu5 0.01391 -0.03247 0.00085
Cu6 0.01870 0.00742 -0.04407
Cu7 -0.00275 0.00326 0.00253
Cu8 -0.00147 0.00224 -0.00127
Cu9 -0.00062 -0.00036 0.00082
Br1 0.00152 -0.00014 0.00055
Br2 -0.00156 0.00006 0.00028
Br3 0.00147 -0.03868 -0.00726
Br4 0.00132 0.00051 -0.00107
Br5 0.00132 0.00200 -0.00031
Br6 -0.00127 -0.00006 0.00116
Br7 -0.00041 0.00080 0.00030
Br8 -0.00054 -0.00181 -0.00106
Br9 0.00175 -0.00208 0.00096
Br10 0.00503 0.00069 -0.00030
Br11 -0.01523 0.01368 -0.01905
Br12 0.00422 0.00129 -0.01037
Br13 -0.04395 -0.00757 0.06608
Br14 -0.00075 -0.00520 -0.00061
Br15 0.00120 0.00114 0.00336
Br16 -0.02095 0.01456 -0.00408
Br17 0.00108 -0.00274 0.00081
Br18 -0.00055 -0.00176 0.00044
Br19 0.00087 0.00014 0.00134
Br20 0.00807 0.01580 -0.00095
Br21 0.00005 0.00017 -0.00075
Br22 0.02352 0.00788 0.00824
Br23 0.00005 -0.00052 0.00120
Br24 0.00082 -0.00250 0.00118
Br25 0.00095 -0.00057 -0.00229
Br26 -0.00125 0.00003 -0.00068
Br27 0.00032 -0.00073 0.00048
Br28 -0.00021 0.00043 -0.00284
Br29 -0.00054 -0.00152 0.00032
Br30 -0.00012 0.00092 -0.00071
Br31 0.00054 0.00081 -0.00024
Br32 -0.00163 -0.00041 -0.00165
Br33 0.00063 0.00040 -0.00065
Br34 -0.00089 -0.00080 -0.00030
Br35 0.00221 0.00023 -0.00057
Br36 -0.00105 -0.00009 0.00046
Pd1 0.00176 -0.00082 -0.00048
Pd2 0.01465 0.01463 -0.00715
Hg1 -0.00110 0.00129 0.00229
Hg2 0.00162 -0.00064 0.00275
Hg3 0.00050 0.00070 -0.00063
Hg4 -0.00063 0.00106 -0.00140
Hg5 0.00368 0.00050 0.00523
Hg6 -0.00016 0.00081 -0.00020

Cu5 moved by 0.00515 -0.01409 0.00001
Na1 -0.00033 -0.00013 -0.00025
Na2 -0.00039 0.00009 0.00049
Na3 0.00110 -0.00269 0.00351
Na4 -0.00304 -0.00021 0.00165
Na5 -0.00089 -0.00050 -0.00079
Na6 -0.00043 0.00046 -0.00078
Na7 -0.00218 0.00020 0.00116
Na8 0.00084 0.00071 -0.00086
Na9 0.00203 0.00002 -0.00037
Ca1 0.00325 0.00316 -0.00110
Cu1 -0.00029 0.00014 0.00056
Cu2 -0.01010 0.00815 -0.00185
Cu3 0.00058 0.00057 0.00041
Cu4 0.00121 -0.00321 0.00250
Cu5 -0.01779 0.03212 0.00018
Cu6 0.01915 0.00686 -0.04364
Cu7 -0.00365 -0.00504 0.00138
Cu8 0.00289 -0.00256 -0.00112
Cu9 -0.00071 0.00010 0.00017
Br1 0.00097 0.00060 -0.00036
Br2 -0.00144 0.00004 0.00023
Br3 0.00123 -0.03777 -0.00799
Br4 0.00120 0.00021 -0.00001
Br5 0.00089 0.00313 0.00044
Br6 -0.00131 0.00002 0.00140
Br7 -0.00024 0.00027 0.00106
Br8 -0.00051 -0.00162 -0.00083
Br9 -0.00035 0.00005 -0.00092
Br10 0.00504 0.00064 -0.00043
Br11 -0.01496 0.01384 -0.01967
Br12 0.00446 0.00134 -0.01103
Br13 -0.04393 -0.00757 0.06603
Br14 -0.00273 -0.00324 -0.00098
Br15 0.00172 0.00085 0.00362
Br16 0.02340 -0.01684 0.00422
Br17 0.00097 -0.00268 0.00052
Br18 -0.00255 -0.00148 0.00081
Br19 -0.00024 -0.00040 0.00038
Br20 -0.00779 -0.01342 0.00023
Br21 0.00005 0.00026 -0.00051
Br22 0.02414 0.00951 0.00745
Br23 0.00014 -0.00035 0.00104
Br24 -0.00100 0.00205 0.00076
Br25 0.00358 0.00224 -0.00069
Br26 -0.00140 0.00064 0.00046
Br27 0.00005 -0.00001 0.00049
Br28 -0.00028 0.00060 -0.00250
Br29 -0.00239 -0.00109 -0.00073
Br30 0.00002 -0.00097 -0.00020
Br31 0.00067 0.00078 0.00000
Br32 -0.00175 -0.00013 -0.00185
Br33 0.00088 -0.00140 -0.00107
Br34 -0.00088 -0.00029 -0.00098
Br35 0.00219 -0.00003 -0.00105
Br36 -0.00079 -0.00022 0.00050
Pd1 0.00172 -0.00019 -0.00048
Pd2 0.01484 0.01391 -0.00652
Hg1 -0.00057 -0.00043 -0.00009
Hg2 0.00178 -0.00077 0.00226
Hg3 0.00164 0.00185 -0.00089
Hg4 -0.00032 0.00003 -0.00152
Hg5 0.00251 0.00034 0.00606
Hg6 0.00008 -0.00053 0.00203

Cu5 moved by -0.00390 -0.00590 0.01323
Na1 -0.00028 0.00007 -0.00003
Na2 -0.00058 0.00020 0.00055
Na3 0.00082 -0.00273 0.00379
Na4 -0.00336 -0.00045 0.00144
Na5 -0.00075 -0.00047 -0.00062
Na6 0.00020 -0.00070 0.00038
Na7 -0.00106 0.00001 0.00070
Na8 0.00047 0.00208 0.00050
Na9 0.00179 0.00039 -0.00050
Ca1 -0.00062 0.00126 -0.00090
Cu1 0.00100 0.00205 0.00020
Cu2 -0.01025 0.00797 -0.00125
Cu3 0.00083 0.00094 0.00056
Cu4 0.00082 -0.00189 0.00311
Cu5 0.01927 0.01640 -0.06373
Cu6 0.01905 0.00695 -0.04376
Cu7 -0.00318 -0.00149 0.00170
Cu8 0.00151 -0.00090 -0.00145
Cu9 -0.00234 -0.00103 0.00067
Br1 0.00127 0.00083 0.00003
Br2 -0.00149 0.00004 0.00020
Br3 0.00130 -0.03791 -0.00784
Br4 0.00229 0.00005 -0.00024
Br5 0.00115 0.00246 0.00022
Br6 -0.00143 -0.00016 0.00089
Br7 -0.00057 0.00010 0.00038
Br8 -0.00044 -0.00172 -0.00092
Br9 0.01317 0.00351 0.02654
Br10 0.00497 0.00067 -0.00046
Br11 -0.01502 0.01371 -0.01964
Br12 0.00470 0.00197 -0.01079
Br13 -0.04387 -0.00753 0.06600
Br14 -0.02918 -0.01296 0.04160
Br15 0.00186 0.00133 0.00368
Br16 0.00255 -0.00145 -0.00223
Br17 0.00081 -0.00282 0.00020
Br18 -0.00159 -0.00235 0.00105
Br19 0.00062 -0.00026 0.00089
Br20 -0.00362 -0.00705 -0.00111
Br21 0.00003 0.00011 -0.00077
Br22 0.02369 0.00927 0.00798
Br23 0.00020 -0.00039 0.00125
Br24 -0.00028 0.00024 0.00092
Br25 0.00295 0.00150 -0.00109
Br26 -0.00118 0.00038 0.00011
Br27 0.00020 -0.00036 0.00031
Br28 -0.00052 0.00002 -0.00276
Br29 -0.00147 -0.00119 -0.00010
Br30 0.00000 -0.00031 -0.00025
Br31 0.00107 0.00048 -0.00057
Br32 -0.00185 -0.00008 -0.00202
Br33 0.00109 -0.00073 -0.00061
Br34 -0.00090 -0.00047 -0.00073
Br35 0.00258 0.00050 -0.00134
Br36 -0.00099 -0.00008 0.00035
Pd1 0.00189 -0.00044 -0.00035
Pd2 0.01467 0.01402 -0.00656
Hg1 -0.00127 0.00073 0.00074
Hg2 0.00196 -0.00050 0.00286
Hg3 -0.00269 0.00284 -0.00190
Hg4 -0.00086 0.00044 -0.00156
Hg5 0.00099 -0.00472 0.00525
Hg6 -0.00016 -0.00039 0.00100

Cu5 moved by 0.00390 0.00590 -0.01323
Na1 -0.00048 0.00008 -0.00049
Na2 -0.00039 0.00072 0.00057
Na3 0.00132 -0.00275 0.00346
Na4 -0.00300 -0.00040 0.00138
Na5 -0.00068 -0.00082 -0.00057
Na6 -0.00093 0.00117 -0.00179
Na7 0.00023 0.00040 0.00066
Na8 0.00090 -0.00134 -0.00177
Na9 0.00204 0.00081 -0.00041
Ca1 -0.00050 0.00014 0.00039
Cu1 -0.00126 -0.00247 0.00104
Cu2 -0.00997 0.00832 -0.00254
Cu3 0.00074 0.00046 -0.00001
Cu4 0.00020 0.00178 0.00574
Cu5 -0.01688 -0.01558 0.06292
Cu6 0.01881 0.00733 -0.04395
Cu7 -0.00326 -0.00031 0.00222
Cu8 -0.00010 0.00056 -0.00091
Cu9 0.00100 0.00078 0.00038
Br1 0.00123 -0.00037 0.00017
Br2 -0.00152 0.00006 0.00031
Br3 0.00139 -0.03853 -0.00740
Br4 0.00020 0.00068 -0.00080
Br5 0.00111 0.00269 -0.00007
Br6 -0.00115 0.00012 0.00167
Br7 -0.00008 0.00096 0.00098
Br8 -0.00061 -0.00171 -0.00098
Br9 -0.01260 -0.00603 -0.02829
Br10 0.00510 0.00065 -0.00026
Br11 -0.01517 0.01381 -0.01908
Br12 0.00396 0.00064 -0.01058
Br13 -0.04399 -0.00761 0.06612
Br14 0.02282 0.00367 -0.03947
Br15 0.00105 0.00063 0.00328
Br16 -0.00224 0.00070 0.00216
Br17 0.00125 -0.00261 0.00113
Br18 -0.00149 -0.00087 0.00019
Br19 -0.00003 -0.00001 0.00080
Br20 0.00344 0.00805 0.00043
Br21 0.00007 0.00033 -0.00049
Br22 0.02399 0.00811 0.00771
Br23 -0.00001 -0.00047 0.00099
Br24 0.00010 -0.00068 0.00103
Br25 0.00157 0.00017 -0.00189
Br26 -0.00151 0.00027 -0.00033
Br27 0.00018 -0.00038 0.00066
Br28 0.00003 0.00102 -0.00258
Br29 -0.00148 -0.00142 -0.00032
Br30 -0.00007 0.00027 -0.00067
Br31 0.00015 0.00109 0.00033
Br32 -0.00154 -0.00045 -0.00149
Br33 0.00041 -0.00027 -0.00110
Br34 -0.00087 -0.00062 -0.00056
Br35 0.00182 -0.00028 -0.00028
Br36 -0.00085 -0.00022 0.00061
Pd1 0.00159 -0.00057 -0.00059
Pd2 0.01482 0.01451 -0.00713
Hg1 -0.00039 0.00010 0.00142
Hg2 0.00144 -0.00092 0.00216
Hg3 0.00492 -0.00034 0.00039
Hg4 -0.00009 0.00065 -0.00135
Hg5 0.00523 0.00564 0.00605
Hg6 0.00007 0.00067 0.00081

Cu6 moved by 0.01500 0.00002 0.00002
Na1 -0.00035 0.00029 0.00001
Na2 0.00122 0.00131 0.00083
Na3 0.00059 -0.00180 0.00308
Na4 -0.00276 -0.00008 0.00137
Na5 -0.00009 -0.00074 -0.00062
Na6 -0.00022 0.00036 -0.00044
Na7 -0.00016 0.00006 0.00045
Na8 0.00040 -0.00016 -0.00077
Na9 0.00214 0.00076 -0.00079
Ca1 -0.00096 0.00093 -0.00067
Cu1 0.00013 -0.00035 0.00089
Cu2 -0.00830 0.00661 -0.00191
Cu3 0.00065 0.00065 0.00028
Cu4 0.00173 -0.00070 0.00079
Cu5 -0.00059 -0.00022 0.00062
Cu6 -0.02859 0.01814 -0.06911
Cu7 -0.00543 -0.00173 0.00373
Cu8 0.00059 -0.00018 -0.00119
Cu9 -0.00057 -0.00012 0.00048
Br1 0.00126 0.00026 0.00014
Br2 -0.00154 -0.00011 0.00012
Br3 -0.00060 -0.03158 -0.00899
Br4 0.00118 0.00034 -0.00052
Br5 0.00108 0.00247 -0.00081
Br6 -0.00211 -0.00011 0.00065
Br7 -0.00053 0.00112 0.00010
Br8 -0.00097 -0.00210 -0.00091
Br9 0.00065 -0.00097 -0.00015
Br10 0.00544 0.00073 -0.00069
Br11 0.01003 -0.00891 -0.01956
Br12 0.00347 0.00151 -0.01060
Br13 -0.04178 -0.00503 0.06384
Br14 -0.00205 -0.00369 -0.00064
Br15 0.00066 0.00106 0.00333
Br16 0.00071 0.00018 -0.00013
Br17 0.00107 -0.00245 0.00073
Br18 -0.00096 -0.00160 0.00076
Br19 0.00029 -0.00013 0.00097
Br20 -0.00016 0.00019 -0.00026
Br21 0.00088 0.00053 -0.00124
Br22 0.04286 0.01357 0.03058
Br23 -0.00021 -0.00075 0.00100
Br24 0.00070 -0.00067 0.00135
Br25 0.00084 0.00076 -0.00086
Br26 -0.00117 0.00029 -0.00005
Br27 0.00028 -0.00045 0.00042
Br28 -0.00030 0.00057 -0.00306
Br29 -0.00188 -0.00183 0.00028
Br30 -0.00005 -0.00002 -0.00020
Br31 0.00058 0.00066 -0.00009
Br32 -0.00144 -0.00045 -0.00172
Br33 0.00060 -0.00067 -0.00071
Br34 -0.00090 -0.00054 -0.00055
Br35 0.00179 0.00027 -0.00045
Br36 -0.00084 -0.00011 0.00008
Pd1 0.00156 -0.00031 0.00026
Pd2 0.01305 0.01397 -0.00083
Hg1 -0.00149 0.00056 0.00150
Hg2 0.00210 -0.00219 0.00601
Hg3 0.00140 0.00120 -0.00079
Hg4 0.00058 0.00257 -0.00131
Hg5 0.00648 -0.00109 0.00541
Hg6 0.00001 -0.00008 0.00056

Cu6 moved by -0.01500 -0.00002 -0.00002
Na1 -0.00041 -0.00013 -0.00052
Na2 -0.00220 -0.00041 0.00028
Na3 0.00154 -0.00370 0.00418
Na4 -0.00361 -0.00077 0.00143
Na5 -0.00135 -0.00055 -0.00057
Na6 -0.00050 0.00011 -0.00096
Na7 -0.00067 0.00036 0.00092
Na8 0.00098 0.00092 -0.00050
Na9 0.00168 0.00043 -0.00011
Ca1 -0.00020 0.00045 0.00016
Cu1 -0.00037 -0.00009 0.00034
Cu2 -0.01193 0.00968 -0.00188
Cu3 0.00091 0.00075 0.00028
Cu4 -0.00071 0.00057 0.00807
Cu5 -0.00054 0.00028 0.00058
Cu6 0.06586 -0.00181 -0.01740
Cu7 -0.00099 -0.00006 0.00019
Cu8 0.00083 -0.00015 -0.00118
Cu9 -0.00075 -0.00014 0.00052
Br1 0.00123 0.00019 0.00006
Br2 -0.00146 0.00020 0.00040
Br3 0.00312 -0.04488 -0.00632
Br4 0.00133 0.00038 -0.00053
Br5 0.00114 0.00267 0.00094
Br6 -0.00047 0.00008 0.00193
Br7 -0.00011 -0.00007 0.00126
Br8 -0.00009 -0.00133 -0.00098
Br9 0.00074 -0.00109 -0.00008
Br10 0.00459 0.00057 -0.00005
Br11 -0.03857 0.03458 -0.01916
Br12 0.00520 0.00112 -0.01078
Br13 -0.04603 -0.01004 0.06855
Br14 -0.00157 -0.00479 -0.00061
Br15 0.00226 0.00093 0.00364
Br16 -0.00030 -0.00109 0.00013
Br17 0.00098 -0.00298 0.00060
Br18 -0.00213 -0.00166 0.00048
Br19 0.00034 -0.00013 0.00075
Br20 -0.00013 0.00049 -0.00057
Br21 -0.00078 -0.00010 -0.00001
Br22 0.00391 0.00366 -0.01643
Br23 0.00040 -0.00012 0.00123
Br24 -0.00087 0.00022 0.00059
Br25 0.00371 0.00092 -0.00213
Br26 -0.00148 0.00038 -0.00017
Br27 0.00010 -0.00029 0.00055
Br28 -0.00019 0.00047 -0.00228
Br29 -0.00106 -0.00077 -0.00069
Br30 -0.00005 -0.00002 -0.00072
Br31 0.00064 0.00092 -0.00016
Br32 -0.00196 -0.00004 -0.00179
Br33 0.00091 -0.00033 -0.00101
Br34 -0.00086 -0.00055 -0.00074
Br35 0.00261 -0.00007 -0.00117
Br36 -0.00099 -0.00020 0.00087
Pd1 0.00192 -0.00069 -0.00122
Pd2 0.01641 0.01450 -0.01269
Hg1 -0.00018 0.00028 0.00069
Hg2 0.00129 0.00078 -0.00102
Hg3 0.00075 0.00134 -0.00073
Hg4 -0.00152 -0.00145 -0.00160
Hg5 -0.00025 0.00191 0.00586
Hg6 -0.00009 0.00037 0.00127

Cu6 moved by -0.00515 0.01409 -0.00001
Na1 -0.00023 -0.00005 -0.00014
Na2 -0.00190 -0.00113 0.00027
Na3 0.00142 -0.00318 0.00376
Na4 -0.00122 0.00029 0.00137
Na5 -0.00102 -0.00008 -0.00072
Na6 -0.00047 0.00004 -0.00083
Na7 -0.00059 0.00048 0.00087
Na8 0.00069 0.00115 -0.00063
Na9 0.00178 0.00027 -0.00023
Ca1 -0.00021 0.00070 -0.00057
Cu1 -0.00021 -0.00018 0.00049
Cu2 -0.01042 0.00828 -0.00149
Cu3 0.00067 0.00081 0.00054
Cu4 -0.00069 0.00093 0.00813
Cu5 -0.00064 0.00037 0.00048
Cu6 0.04281 -0.04282 -0.04917
Cu7 -0.00278 -0.00098 0.00144
Cu8 0.00067 -0.00013 -0.00106
Cu9 -0.00071 -0.00014 0.00050
Br1 0.00123 0.00019 -0.00002
Br2 -0.00170 -0.00052 -0.00017
Br3 0.00740 -0.00601 -0.00666
Br4 0.00116 0.00022 -0.00046
Br5 0.00105 0.00259 0.00023
Br6 -0.00083 -0.00016 0.00201
Br7 0.00010 -0.00057 0.00098
Br8 -0.00057 -0.00163 -0.00097
Br9 0.00076 -0.00107 -0.00003
Br10 0.00586 0.00131 -0.00053
Br11 -0.04121 0.03581 -0.02102
Br12 0.00485 0.00144 -0.01094
Br13 -0.04741 -0.00907 0.06970
Br14 -0.00141 -0.00477 -0.00047
Br15 0.00180 0.00107 0.00390
Br16 0.00013 -0.00043 -0.00014
Br17 0.00112 -0.00282 0.00046
Br18 -0.00200 -0.00222 0.00037
Br19 0.00024 -0.00024 0.00080
Br20 -0.00005 0.00048 -0.00049
Br21 -0.00006 -0.00023 -0.00002
Br22 0.01988 0.00549 0.00080
Br23 0.00023 -0.00033 0.00102
Br24 -0.00044 0.00011 0.00038
Br25 0.00417 0.00091 -0.00240
Br26 -0.00134 0.00044 -0.00002
Br27 0.00014 -0.00038 0.00044
Br28 -0.00014 0.00022 -0.00245
Br29 -0.00183 -0.00083 -0.00005
Br30 -0.00007 -0.00007 -0.00047
Br31 0.00063 0.00085 -0.00011
Br32 -0.00139 -0.00094 -0.00064
Br33 0.00065 -0.00089 -0.00063
Br34 -0.00080 -0.00057 -0.00073
Br35 0.00237 0.00003 -0.00100
Br36 -0.00085 -0.00033 0.00040
Pd1 0.00145 0.00074 -0.00006
Pd2 0.01770 0.01333 0.00096
Hg1 -0.00052 0.00028 0.00102
Hg2 0.00089 0.00117 -0.00066
Hg3 0.00100 0.00191 -0.00088
Hg4 -0.00065 -0.00010 -0.00111
Hg5 0.00167 0.00064 0.00543
Hg6 -0.00021 0.00033 0.00127

Cu6 moved by 0.00515 -0.01409 0.00001
Na1 -0.00053 0.00020 -0.00037
Na2 0.00092 0.00205 0.00085
Na3 0.00071 -0.00230 0.00349
Na4 -0.00514 -0.00114 0.00145
Na5 -0.00042 -0.00121 -0.00047
Na6 -0.00027 0.00043 -0.00058
Na7 -0.00024 -0.00007 0.00049
Na8 0.00069 -0.00039 -0.00063
Na9 0.00203 0.00093 -0.00067
Ca1 -0.00094 0.00068 0.00005
Cu1 -0.00004 -0.00025 0.00073
Cu2 -0.00981 0.00801 -0.00229
Cu3 0.00090 0.00059 0.00002
Cu4 0.00169 -0.00107 0.00075
Cu5 -0.00049 -0.00030 0.00072
Cu6 -0.00856 0.05688 -0.03941
Cu7 -0.00362 -0.00082 0.00247
Cu8 0.00076 -0.00020 -0.00131
Cu9 -0.00061 -0.00011 0.00050
Br1 0.00126 0.00026 0.00022
Br2 -0.00130 0.00061 0.00068
Br3 -0.00395 -0.06809 -0.00805
Br4 0.00135 0.00051 -0.00060
Br5 0.00117 0.00256 -0.00008
Br6 -0.00173 0.00012 0.00056
Br7 -0.00075 0.00162 0.00038
Br8 -0.00047 -0.00179 -0.00092
Br9 0.00063 -0.00099 -0.00020
Br10 0.00418 0.00001 -0.00020
Br11 0.01363 -0.01021 -0.01766
Br12 0.00383 0.00119 -0.01046
Br13 -0.04046 -0.00611 0.06243
Br14 -0.00220 -0.00373 -0.00078
Br15 0.00114 0.00091 0.00309
Br16 0.00029 -0.00048 0.00012
Br17 0.00093 -0.00261 0.00087
Br18 -0.00109 -0.00104 0.00087
Br19 0.00039 -0.00002 0.00092
Br20 -0.00025 0.00020 -0.00034
Br21 0.00014 0.00065 -0.00123
Br22 0.02799 0.01179 0.01513
Br23 -0.00003 -0.00053 0.00123
Br24 0.00026 -0.00055 0.00156
Br25 0.00038 0.00077 -0.00058
Br26 -0.00132 0.00022 -0.00019
Br27 0.00024 -0.00035 0.00053
Br28 -0.00035 0.00082 -0.00289
Br29 -0.00111 -0.00177 -0.00037
Br30 -0.00003 0.00002 -0.00044
Br31 0.00059 0.00073 -0.00013
Br32 -0.00200 0.00040 -0.00284
Br33 0.00086 -0.00011 -0.00109
Br34 -0.00095 -0.00051 -0.00055
Br35 0.00203 0.00017 -0.00062
Br36 -0.00098 0.00002 0.00057
Pd1 0.00203 -0.00175 -0.00089
Pd2 0.01186 0.01518 -0.01460
Hg1 -0.00114 0.00056 0.00115
Hg2 0.00250 -0.00257 0.00563
Hg3 0.00114 0.00063 -0.00064
Hg4 -0.00031 0.00117 -0.00181
Hg5 0.00448 0.00023 0.00586
Hg6 0.00012 -0.00005 0.00056

Cu6 moved by -0.00390 -0.00590 0.01323
Na1 -0.00035 0.00016 -0.00023
Na2 -0.00066 0.00073 0.00048
Na3 0.00151 -0.00409 0.00495
Na4 -0.00389 -0.00081 0.00141
Na5 -0.00078 -0.00078 -0.00060
Na6 -0.00044 0.00018 -0.00069
Na7 -0.00032 0.00024 0.00078
Na8 0.00072 0.00026 -0.00088
Na9 0.00187 0.00072 -0.00037
Ca1 -0.00067 0.00035 0.00028
Cu1 -0.00006 -0.00032 0.00079
Cu2 -0.01344 0.01044 -0.00233
Cu3 0.00079 0.00088 0.00034
Cu4 0.00059 -0.00014 0.00374
Cu5 -0.00038 -0.00016 0.00072
Cu6 0.00508 0.01087 -0.07141
Cu7 -0.00358 -0.00110 0.00331
Cu8 0.00074 0.00005 -0.00116
Cu9 -0.00081 -0.00030 0.00076
Br1 0.00132 0.00014 -0.00008
Br2 -0.00163 0.00029 0.00049
Br3 0.00048 -0.04292 -0.00905
Br4 0.00127 0.00041 -0.00037
Br5 0.00113 0.00260 -0.00020
Br6 -0.00094 0.00015 0.00135
Br7 -0.00032 0.00060 0.00086
Br8 -0.00054 -0.00191 -0.00056
Br9 0.00071 -0.00092 -0.00029
Br10 0.00602 0.00082 -0.00023
Br11 -0.01237 0.01056 -0.01838
Br12 0.00454 0.00125 -0.01054
Br13 -0.05012 -0.01119 0.07186
Br14 -0.00210 -0.00413 -0.00061
Br15 0.00098 0.00114 0.00344
Br16 0.00037 -0.00026 -0.00002
Br17 0.00109 -0.00285 0.00071
Br18 -0.00155 -0.00179 0.00067
Br19 0.00030 -0.00010 0.00075
Br20 -0.00016 0.00019 -0.00047
Br21 -0.00074 0.00055 -0.00058
Br22 0.03607 0.01129 0.02503
Br23 -0.00010 -0.00070 0.00111
Br24 0.00003 -0.00049 0.00103
Br25 0.00168 0.00078 -0.00117
Br26 -0.00142 0.00039 -0.00036
Br27 0.00023 -0.00040 0.00043
Br28 -0.00033 0.00058 -0.00284
Br29 -0.00115 -0.00119 -0.00034
Br30 -0.00003 0.00011 -0.00108
Br31 0.00077 0.00119 -0.00051
Br32 -0.00168 -0.00113 -0.00065
Br33 0.00075 -0.00038 -0.00092
Br34 -0.00083 -0.00062 -0.00080
Br35 0.00309 -0.00016 -0.00149
Br36 -0.00082 -0.00059 0.00053
Pd1 0.00203 -0.00085 -0.00107
Pd2 0.02022 0.01984 -0.00244
Hg1 -0.00099 0.00012 0.00179
Hg2 0.00222 -0.00078 0.00189
Hg3 0.00120 0.00114 -0.00081
Hg4 0.00031 0.00198 -0.00216
Hg5 0.00537 -0.00061 0.00469
Hg6 -0.00027 0.00066 0.00149

Cu6 moved by 0.00390 0.00590 -0.01323
Na1 -0.00040 -0.00001 -0.00028
Na2 -0.00031 0.00019 0.00064
Na3 0.00061 -0.00140 0.00231
Na4 -0.00248 -0.00004 0.00141
Na5 -0.00065 -0.00051 -0.00058
Na6 -0.00029 0.00030 -0.00072
Na7 -0.00051 0.00017 0.00058
Na8 0.00066 0.00049 -0.00039
Na9 0.00195 0.00047 -0.00053
Ca1 -0.00049 0.00103 -0.00079
Cu1 -0.00018 -0.00011 0.00045
Cu2 -0.00681 0.00586 -0.00146
Cu3 0.00078 0.00052 0.00022
Cu4 0.00043 0.00002 0.00511
Cu5 -0.00076 0.00022 0.00048
Cu6 0.03385 0.00314 -0.01703
Cu7 -0.00287 -0.00071 0.00060
Cu8 0.00067 -0.00038 -0.00121
Cu9 -0.00052 0.00005 0.00024
Br1 0.00117 0.00032 0.00028
Br2 -0.00138 -0.00019 0.00002
Br3 0.00231 -0.03365 -0.00600
Br4 0.00125 0.00031 -0.00070
Br5 0.00110 0.00255 0.00034
Br6 -0.00165 -0.00020 0.00121
Br7 -0.00033 0.00046 0.00050
Br8 -0.00052 -0.00152 -0.00132
Br9 0.00068 -0.00114 0.00006
Br10 0.00411 0.00053 -0.00047
Br11 -0.01801 0.01721 -0.02047
Br12 0.00412 0.00138 -0.01085
Br13 -0.03846 -0.00395 0.06127
Br14 -0.00151 -0.00435 -0.00064
Br15 0.00195 0.00084 0.00353
Br16 0.00004 -0.00062 0.00000
Br17 0.00097 -0.00259 0.00062
Br18 -0.00153 -0.00146 0.00057
Br19 0.00033 -0.00017 0.00096
Br20 -0.00014 0.00049 -0.00036
Br21 0.00086 -0.00011 -0.00069
Br22 0.01101 0.00589 -0.00981
Br23 0.00029 -0.00016 0.00112
Br24 -0.00020 0.00003 0.00090
Br25 0.00285 0.00090 -0.00181
Br26 -0.00123 0.00028 0.00014
Br27 0.00014 -0.00033 0.00054
Br28 -0.00016 0.00046 -0.00250
Br29 -0.00179 -0.00141 -0.00007
Br30 -0.00006 -0.00016 0.00017
Br31 0.00045 0.00039 0.00027
Br32 -0.00173 0.00060 -0.00290
Br33 0.00076 -0.00062 -0.00079
Br34 -0.00093 -0.00046 -0.00049
Br35 0.00132 0.00037 -0.00013
Br36 -0.00102 0.00028 0.00042
Pd1 0.00145 -0.00016 0.00013
Pd2 0.00955 0.00903 -0.01107
Hg1 -0.00068 0.00072 0.00039
Hg2 0.00118 -0.00065 0.00314
Hg3 0.00095 0.00140 -0.00071
Hg4 -0.00125 -0.00088 -0.00076
Hg5 0.00085 0.00145 0.00660
Hg6 0.00019 -0.00038 0.00034

Cu7 moved by 0.01500 0.00002 0.00002
Na1 -0.00090 0.00138 0.00053
Na2 -0.00030 0.00059 0.00091
Na3 0.00096 -0.00278 0.00352
Na4 -0.00328 -0.00035 0.00167
Na5 -0.00047 -0.00076 -0.00028
Na6 -0.00032 0.00012 -0.00081
Na7 0.00015 0.00019 0.00056
Na8 0.00068 0.00031 -0.00054
Na9 0.00371 0.00158 -0.00076
Ca1 0.00060 0.00135 -0.00074
Cu1 0.00166 -0.00245 0.00082
Cu2 -0.00999 0.00804 -0.00206
Cu3 0.00121 0.00093 0.00012
Cu4 0.00153 -0.00220 0.00696
Cu5 -0.00229 -0.00012 0.00007
Cu6 0.01671 0.00678 -0.04508
Cu7 -0.05422 -0.00943 0.00319
Cu8 -0.00050 -0.00357 -0.00098
Cu9 -0.00077 -0.00018 0.00028
Br1 0.00168 0.00062 0.00078
Br2 -0.00178 -0.00008 -0.00018
Br3 0.00152 -0.03785 -0.00759
Br4 0.00131 0.00036 -0.00084
Br5 0.01871 0.01192 0.01919
Br6 -0.00144 -0.00002 0.00117
Br7 -0.00031 0.00043 0.00070
Br8 -0.00087 -0.00214 -0.00098
Br9 0.00094 -0.00045 0.00011
Br10 0.00515 0.00061 -0.00041
Br11 -0.01472 0.01377 -0.02041
Br12 0.00403 0.00140 -0.01053
Br13 -0.04382 -0.00750 0.06659
Br14 -0.00144 -0.00361 -0.00053
Br15 0.00088 0.00108 0.00349
Br16 0.00129 0.00883 0.00154
Br17 0.00107 -0.00271 0.00073
Br18 -0.00080 -0.00136 0.00034
Br19 0.00030 -0.00008 0.00110
Br20 -0.00047 0.00170 -0.00039
Br21 0.00014 0.00032 -0.00081
Br22 0.03167 0.01269 -0.00138
Br23 -0.00028 -0.00084 0.00116
Br24 0.01852 -0.01249 0.00334
Br25 0.00125 0.00091 -0.00207
Br26 0.00170 0.00119 0.00033
Br27 0.00095 -0.00114 0.00000
Br28 -0.00070 0.00063 -0.00310
Br29 -0.00204 -0.00171 -0.00048
Br30 -0.00017 -0.00009 -0.00014
Br31 0.00128 0.00072 -0.00036
Br32 -0.00164 -0.00024 -0.00169
Br33 0.00047 -0.00077 -0.00099
Br34 -0.00151 -0.00052 -0.00017
Br35 0.00218 0.00018 -0.00060
Br36 -0.00150 -0.00009 0.00008
Pd1 0.00203 -0.00063 -0.00023
Pd2 0.01449 0.01402 -0.00685
Hg1 -0.00084 0.00284 -0.01182
Hg2 0.00183 -0.00106 0.00324
Hg3 0.00108 0.00116 -0.00080
Hg4 0.00020 0.00228 -0.00143
Hg5 0.00531 -0.00091 0.00504
Hg6 0.00021 -0.00079 -0.00154

Cu7 moved by -0.01500 -0.00002 -0.00002
Na1 0.00013 -0.00122 -0.00104
Na2 -0.00067 0.00033 0.00021
Na3 0.00117 -0.00270 0.00373
Na4 -0.00309 -0.00050 0.00114
Na5 -0.00096 -0.00053 -0.00090
Na6 -0.00041 0.00035 -0.00060
Na7 -0.00098 0.00022 0.00080
Na8 0.00070 0.00045 -0.00073
Na9 0.00011 -0.00040 -0.00014
Ca1 -0.00176 0.00004 0.00024
Cu1 -0.00187 0.00200 0.00043
Cu2 -0.01023 0.00825 -0.00172
Cu3 0.00035 0.00047 0.00043
Cu4 -0.00051 0.00206 0.00189
Cu5 0.00115 0.00017 0.00112
Cu6 0.02114 0.00751 -0.04264
Cu7 0.04734 0.00953 0.00186
Cu8 0.00191 0.00323 -0.00139
Cu9 -0.00056 -0.00007 0.00072
Br1 0.00081 -0.00017 -0.00059
Br2 -0.00122 0.00017 0.00069
Br3 0.00118 -0.03859 -0.00764
Br4 0.00120 0.00037 -0.00022
Br5 -0.01694 -0.00705 -0.02035
Br6 -0.00114 -0.00002 0.00140
Br7 -0.00034 0.00064 0.00066
Br8 -0.00019 -0.00130 -0.00090
Br9 0.00044 -0.00158 -0.00035
Br10 0.00492 0.00071 -0.00032
Br11 -0.01547 0.01374 -0.01832
Br12 0.00463 0.00123 -0.01085
Br13 -0.04405 -0.00764 0.06553
Br14 -0.00218 -0.00487 -0.00072
Br15 0.00202 0.00090 0.00349
Br16 -0.00108 -0.00984 -0.00166
Br17 0.00098 -0.00272 0.00060
Br18 -0.00228 -0.00189 0.00089
Br19 0.00033 -0.00018 0.00062
Br20 0.00017 -0.00101 -0.00044
Br21 -0.00004 0.00011 -0.00044
Br22 0.01571 0.00451 0.01767
Br23 0.00047 -0.00002 0.00107
Br24 -0.01727 0.01073 -0.00131
Br25 0.00329 0.00077 -0.00090
Br26 -0.00437 -0.00052 -0.00057
Br27 -0.00057 0.00039 0.00096
Br28 0.00020 0.00041 -0.00224
Br29 -0.00090 -0.00090 0.00006
Br30 0.00008 0.00004 -0.00078
Br31 -0.00006 0.00085 0.00015
Br32 -0.00175 -0.00029 -0.00182
Br33 0.00104 -0.00023 -0.00073
Br34 -0.00025 -0.00056 -0.00112
Br35 0.00222 0.00003 -0.00102
Br36 -0.00033 -0.00022 0.00088
Pd1 0.00145 -0.00038 -0.00072
Pd2 0.01500 0.01452 -0.00683
Hg1 -0.00084 -0.00199 0.01354
Hg2 0.00156 -0.00035 0.00178
Hg3 0.00107 0.00138 -0.00072
Hg4 -0.00114 -0.00115 -0.00148
Hg5 0.00092 0.00173 0.00626
Hg6 -0.00029 0.00106 0.00337

Cu7 moved by -0.00515 0.01409 -0.00001
Na1 -0.00016 -0.00024 -0.00025
Na2 -0.00059 0.00015 0.00044
Na3 0.00112 -0.00292 0.00347
Na4 -0.00299 -0.00048 0.00177
Na5 -0.00087 -0.00032 -0.00057
Na6 -0.00048 0.00051 -0.00077
Na7 -0.00064 0.00082 0.00065
Na8 0.00069 0.00067 -0.00062
Na9 0.00021 -0.00066 -0.00042
Ca1 0.00448 0.00148 -0.00147
Cu1 -0.00014 -0.00036 0.00018
Cu2 -0.01005 0.00812 -0.00191
Cu3 0.00052 0.00054 0.00047
Cu4 -0.00054 0.00256 0.00223
Cu5 -0.00366 0.00288 0.00031
Cu6 0.01890 0.00690 -0.04404
Cu7 0.00388 -0.05435 -0.00680
Cu8 0.00092 0.00364 -0.00137
Cu9 -0.00065 -0.00007 0.00001
Br1 0.00131 -0.00055 -0.00063
Br2 -0.00140 0.00006 0.00021
Br3 0.00128 -0.03772 -0.00782
Br4 0.00131 0.00022 -0.00072
Br5 0.00384 -0.00030 0.00345
Br6 -0.00119 -0.00001 0.00143
Br7 -0.00030 0.00056 0.00053
Br8 -0.00044 -0.00168 -0.00102
Br9 0.00122 -0.00141 0.00066
Br10 0.00504 0.00067 -0.00041
Br11 -0.01511 0.01374 -0.01839
Br12 0.00425 0.00145 -0.01090
Br13 -0.04391 -0.00757 0.06609
Br14 -0.00093 -0.00455 -0.00081
Br15 0.00120 0.00123 0.00369
Br16 0.00862 0.03689 0.01473
Br17 0.00098 -0.00269 0.00057
Br18 -0.00202 -0.00253 0.00102
Br19 -0.00016 -0.00035 0.00091
Br20 0.00082 -0.00203 -0.00054
Br21 0.00002 0.00013 -0.00050
Br22 0.02395 0.01067 0.00555
Br23 -0.00006 -0.00058 0.00119
Br24 -0.02017 0.01171 -0.00297
Br25 0.00309 0.00054 -0.00094
Br26 -0.00118 0.00113 0.00006
Br27 -0.00018 0.00075 0.00076
Br28 -0.00014 0.00060 -0.00247
Br29 -0.00196 -0.00047 -0.00046
Br30 -0.00023 -0.00063 0.00035
Br31 0.00021 0.00173 -0.00118
Br32 -0.00180 -0.00019 -0.00179
Br33 0.00012 -0.00160 -0.00141
Br34 -0.00046 -0.00080 -0.00117
Br35 0.00224 -0.00007 -0.00088
Br36 -0.00060 -0.00022 0.00054
Pd1 0.00164 -0.00046 -0.00049
Pd2 0.01485 0.01396 -0.00664
Hg1 0.00089 -0.00142 0.00038
Hg2 0.00156 -0.00041 0.00200
Hg3 0.00099 0.00203 -0.00066
Hg4 -0.00031 0.00053 -0.00160
Hg5 0.00371 -0.00066 0.00596
Hg6 -0.00054 0.00144 0.00301

Cu7 moved by 0.00515 -0.01409 0.00001
Na1 -0.00060 0.00038 -0.00027
Na2 -0.00038 0.00077 0.00067
Na3 0.00101 -0.00256 0.00379
Na4 -0.00337 -0.00038 0.00104
Na5 -0.00056 -0.00097 -0.00062
Na6 -0.00026 -0.00004 -0.00064
Na7 -0.00019 -0.00042 0.00071
Na8 0.00069 0.00009 -0.00065
Na9 0.00362 0.00185 -0.00047
Ca1 -0.00565 -0.00008 0.00096
Cu1 -0.00009 -0.00006 0.00107
Cu2 -0.01017 0.00816 -0.00187
Cu3 0.00104 0.00086 0.00009
Cu4 0.00154 -0.00268 0.00661
Cu5 0.00256 -0.00282 0.00090
Cu6 0.01894 0.00738 -0.04367
Cu7 -0.01337 0.05091 0.00922
Cu8 0.00051 -0.00397 -0.00100
Cu9 -0.00068 -0.00018 0.00099
Br1 0.00117 0.00101 0.00082
Br2 -0.00160 0.00003 0.00030
Br3 0.00141 -0.03873 -0.00743
Br4 0.00121 0.00051 -0.00034
Br5 -0.00131 0.00563 -0.00296
Br6 -0.00138 -0.00003 0.00113
Br7 -0.00036 0.00050 0.00083
Br8 -0.00061 -0.00175 -0.00087
Br9 0.00016 -0.00063 -0.00090
Br10 0.00504 0.00066 -0.00032
Br11 -0.01508 0.01378 -0.02033
Br12 0.00442 0.00118 -0.01048
Br13 -0.04396 -0.00757 0.06603
Br14 -0.00269 -0.00393 -0.00044
Br15 0.00171 0.00075 0.00328
Br16 -0.00734 -0.03504 -0.01387
Br17 0.00107 -0.00274 0.00076
Br18 -0.00107 -0.00072 0.00022
Br19 0.00079 0.00008 0.00081
Br20 -0.00111 0.00270 -0.00029
Br21 0.00008 0.00031 -0.00076
Br22 0.02371 0.00679 0.01006
Br23 0.00025 -0.00029 0.00104
Br24 0.02196 -0.01347 0.00515
Br25 0.00144 0.00114 -0.00204
Br26 -0.00152 -0.00049 -0.00029
Br27 0.00054 -0.00147 0.00022
Br28 -0.00034 0.00044 -0.00287
Br29 -0.00097 -0.00214 0.00004
Br30 0.00014 0.00059 -0.00126
Br31 0.00100 -0.00015 0.00095
Br32 -0.00159 -0.00035 -0.00171
Br33 0.00139 0.00060 -0.00031
Br34 -0.00129 -0.00028 -0.00012
Br35 0.00216 0.00028 -0.00074
Br36 -0.00123 -0.00009 0.00042
Pd1 0.00184 -0.00054 -0.00047
Pd2 0.01464 0.01458 -0.00704
Hg1 -0.00259 0.00221 0.00188
Hg2 0.00183 -0.00100 0.00302
Hg3 0.00116 0.00051 -0.00086
Hg4 -0.00063 0.00058 -0.00130
Hg5 0.00251 0.00150 0.00534
Hg6 0.00046 -0.00116 -0.00116

Cu7 moved by -0.00390 -0.00590 0.01323
Na1 -0.00076 0.00085 0.00060
Na2 -0.00052 0.00048 0.00052
Na3 0.00096 -0.00269 0.00366
Na4 -0.00323 -0.00030 0.00128
Na5 -0.00096 -0.00086 -0.00062
Na6 -0.00026 0.00015 -0.00042
Na7 -0.00067 -0.00001 0.00071
Na8 0.00078 0.00028 -0.00055
Na9 0.00196 0.00056 -0.00026
Ca1 -0.00291 0.00038 0.00065
Cu1 0.00124 -0.00122 0.00049
Cu2 -0.01026 0.00827 -0.00159
Cu3 0.00098 0.00078 0.00029
Cu4 0.00040 -0.00008 0.00385
Cu5 0.00096 -0.00074 0.00069
Cu6 0.02138 0.00747 -0.04143
Cu7 0.01460 0.01777 -0.05285
Cu8 0.00113 -0.00047 -0.00146
Cu9 -0.00084 -0.00037 0.00078
Br1 0.00119 0.00012 0.00018
Br2 -0.00154 0.00002 0.00000
Br3 0.00105 -0.03878 -0.00816
Br4 0.00122 0.00043 -0.00033
Br5 0.01939 0.01149 0.00863
Br6 -0.00128 0.00005 0.00113
Br7 -0.00037 0.00062 0.00064
Br8 -0.00002 -0.00102 -0.00110
Br9 0.00039 -0.00052 -0.00038
Br10 0.00491 0.00057 -0.00045
Br11 -0.01575 0.01413 -0.01944
Br12 0.00479 0.00109 -0.01048
Br13 -0.04407 -0.00766 0.06569
Br14 -0.00222 -0.00471 -0.00060
Br15 0.00247 0.00084 0.00370
Br16 -0.00140 -0.00534 -0.00461
Br17 0.00097 -0.00274 0.00062
Br18 -0.00183 -0.00115 0.00067
Br19 0.00042 -0.00014 0.00072
Br20 -0.00023 0.00037 -0.00026
Br21 -0.00015 0.00024 -0.00069
Br22 0.01136 -0.00055 0.02963
Br23 0.00062 0.00021 0.00155
Br24 0.00248 -0.00256 -0.00050
Br25 0.00241 0.00096 -0.00137
Br26 -0.00578 -0.00157 -0.00017
Br27 0.00044 -0.00090 0.00082
Br28 -0.00084 0.00069 -0.00288
Br29 -0.00119 -0.00153 -0.00004
Br30 0.00016 0.00012 -0.00072
Br31 0.00013 0.00139 0.00059
Br32 -0.00174 -0.00024 -0.00184
Br33 0.00124 0.00012 -0.00063
Br34 -0.00072 -0.00034 -0.00048
Br35 0.00229 0.00014 -0.00106
Br36 -0.00122 -0.00045 0.00017
Pd1 0.00181 -0.00042 -0.00035
Pd2 0.01495 0.01449 -0.00664
Hg1 -0.01753 -0.00843 0.02743
Hg2 0.00188 -0.00101 0.00291
Hg3 0.00099 0.00094 -0.00079
Hg4 -0.00199 -0.00214 -0.00200
Hg5 -0.00136 0.00296 0.00552
Hg6 -0.00031 -0.00006 0.00107

Cu7 moved by 0.00390 0.00590 -0.01323
Na1 -0.00001 -0.00071 -0.00112
Na2 -0.00045 0.00045 0.00060
Na3 0.00117 -0.00279 0.00359
Na4 -0.00313 -0.00055 0.00154
Na5 -0.00046 -0.00043 -0.00057
Na6 -0.00047 0.00032 -0.00099
Na7 -0.00016 0.00042 0.00066
Na8 0.00061 0.00048 -0.00072
Na9 0.00185 0.00062 -0.00064
Ca1 0.00175 0.00102 -0.00114
Cu1 -0.00147 0.00078 0.00075
Cu2 -0.00996 0.00801 -0.00220
Cu3 0.00058 0.00062 0.00027
Cu4 0.00060 -0.00003 0.00498
Cu5 -0.00209 0.00080 0.00051
Cu6 0.01646 0.00681 -0.04628
Cu7 -0.02063 -0.01924 0.05802
Cu8 0.00029 0.00016 -0.00091
Cu9 -0.00048 0.00012 0.00021
Br1 0.00130 0.00033 0.00002
Br2 -0.00146 0.00007 0.00051
Br3 0.00164 -0.03766 -0.00709
Br4 0.00130 0.00029 -0.00073
Br5 -0.01733 -0.00647 -0.00881
Br6 -0.00130 -0.00009 0.00144
Br7 -0.00028 0.00044 0.00072
Br8 -0.00104 -0.00242 -0.00077
Br9 0.00100 -0.00154 0.00015
Br10 0.00516 0.00075 -0.00028
Br11 -0.01444 0.01339 -0.01929
Br12 0.00386 0.00154 -0.01088
Br13 -0.04380 -0.00749 0.06644
Br14 -0.00138 -0.00376 -0.00065
Br15 0.00045 0.00114 0.00323
Br16 0.00187 0.00424 0.00451
Br17 0.00109 -0.00268 0.00071
Br18 -0.00125 -0.00210 0.00057
Br19 0.00021 -0.00012 0.00099
Br20 -0.00007 0.00031 -0.00057
Br21 0.00025 0.00019 -0.00056
Br22 0.03491 0.01727 -0.01199
Br23 -0.00044 -0.00107 0.00066
Br24 -0.00273 0.00227 0.00231
Br25 0.00213 0.00072 -0.00160
Br26 0.00311 0.00222 -0.00006
Br27 -0.00005 0.00017 0.00012
Br28 0.00034 0.00035 -0.00246
Br29 -0.00174 -0.00108 -0.00038
Br30 -0.00026 -0.00018 -0.00020
Br31 0.00108 0.00023 -0.00089
Br32 -0.00165 -0.00029 -0.00167
Br33 0.00027 -0.00112 -0.00109
Br34 -0.00103 -0.00074 -0.00080
Br35 0.00210 0.00007 -0.00056
Br36 -0.00062 0.00014 0.00080
Pd1 0.00167 -0.00059 -0.00060
Pd2 0.01453 0.01404 -0.00704
Hg1 0.01701 0.00971 -0.02779
Hg2 0.00151 -0.00040 0.00210
Hg3 0.00116 0.00160 -0.00072
Hg4 0.00106 0.00327 -0.00090
Hg5 0.00762 -0.00215 0.00579
Hg6 0.00023 0.00034 0.00077

Cu8 moved by 0.01500 0.00002 0.00002
Na1 0.00006 -0.00087 0.00040
Na2 -0.00061 0.00069 0.00087
Na3 0.00120 -0.00278 0.00340
Na4 -0.00295 -0.00056 0.00165
Na5 -0.00037 -0.00059 -0.00022
Na6 -0.00084 0.00134 -0.00007
Na7 0.00166 0.00107 0.00004
Na8 -0.00039 0.00124 -0.00157
Na9 0.00222 0.00090 -0.00064
Ca1 0.00052 0.00064 -0.00039
Cu1 -0.00008 -0.00046 0.00061
Cu2 -0.01013 0.00814 -0.00176
Cu3 0.00091 0.00061 0.00031
Cu4 0.00490 0.00556 0.01178
Cu5 -0.00166 -0.00267 -0.00002
Cu6 0.01881 0.00705 -0.04389
Cu7 -0.00442 -0.00111 0.00198
Cu8 -0.05913 -0.00208 -0.00712
Cu9 -0.00078 -0.00013 0.00028
Br1 0.01718 0.00712 0.01945
Br2 -0.00162 0.00003 0.00025
Br3 0.00135 -0.03810 -0.00763
Br4 0.00080 -0.00029 -0.00051
Br5 0.00129 0.00298 0.00013
Br6 -0.00134 -0.00017 0.00118
Br7 -0.00020 0.00066 0.00030
Br8 -0.00107 -0.00161 -0.00085
Br9 0.00099 -0.00088 0.00025
Br10 0.00480 0.00053 -0.00090
Br11 -0.01505 0.01419 -0.01864
Br12 0.00435 0.00135 -0.01100
Br13 -0.04389 -0.00759 0.06606
Br14 -0.00105 -0.00425 -0.00069
Br15 0.00139 0.00097 0.00361
Br16 0.00027 -0.00017 0.00016
Br17 0.00124 -0.00273 0.00074
Br18 0.00921 0.00068 -0.01308
Br19 -0.00036 -0.00068 0.00094
Br20 0.02498 -0.02273 0.00595
Br21 0.00036 0.00034 -0.00043
Br22 0.02389 0.00909 0.00778
Br23 -0.00082 -0.00040 0.00112
Br24 -0.00069 0.00783 0.00044
Br25 0.00115 -0.00012 -0.00189
Br26 -0.00165 0.00016 0.00002
Br27 0.00092 -0.00042 0.00063
Br28 -0.00018 0.00057 -0.00259
Br29 -0.00172 -0.00157 -0.00036
Br30 -0.00041 0.00025 0.00001
Br31 0.00064 0.00079 0.00001
Br32 -0.00196 -0.00038 -0.00201
Br33 -0.00030 -0.00035 -0.00117
Br34 0.00076 0.00014 -0.00059
Br35 0.00275 -0.00006 -0.00155
Br36 -0.00111 0.00018 0.00015
Pd1 0.00176 -0.00091 -0.00018
Pd2 0.01497 0.01418 -0.00669
Hg1 -0.00100 0.00031 0.00040
Hg2 0.00133 -0.00045 0.00268
Hg3 0.00225 0.00416 -0.00080
Hg4 0.00207 -0.00030 -0.00170
Hg5 0.00330 0.00028 0.00573
Hg6 0.00149 0.00139 -0.01040

Cu8 moved by -0.01500 -0.00002 -0.00002
Na1 -0.00082 0.00102 -0.00092
Na2 -0.00036 0.00023 0.00024
Na3 0.00093 -0.00270 0.00386
Na4 -0.00341 -0.00030 0.00116
Na5 -0.00106 -0.00070 -0.00097
Na6 0.00010 -0.00087 -0.00134
Na7 -0.00249 -0.00067 0.00133
Na8 0.00176 -0.00048 0.00030
Na9 0.00160 0.00031 -0.00026
Ca1 -0.00167 0.00075 -0.00012
Cu1 -0.00016 0.00004 0.00062
Cu2 -0.01009 0.00815 -0.00202
Cu3 0.00066 0.00080 0.00024
Cu4 -0.00368 -0.00551 -0.00260
Cu5 0.00052 0.00276 0.00121
Cu6 0.01904 0.00723 -0.04382
Cu7 -0.00200 -0.00068 0.00193
Cu8 0.05911 0.00356 0.00456
Cu9 -0.00055 -0.00013 0.00071
Br1 -0.01476 -0.00678 -0.02026
Br2 -0.00138 0.00006 0.00026
Br3 0.00134 -0.03835 -0.00761
Br4 0.00171 0.00100 -0.00053
Br5 0.00094 0.00217 0.00001
Br6 -0.00124 0.00013 0.00139
Br7 -0.00045 0.00041 0.00105
Br8 0.00000 -0.00181 -0.00103
Br9 0.00041 -0.00119 -0.00048
Br10 0.00527 0.00079 0.00017
Br11 -0.01514 0.01333 -0.02006
Br12 0.00433 0.00128 -0.01038
Br13 -0.04398 -0.00755 0.06606
Br14 -0.00256 -0.00424 -0.00055
Br15 0.00154 0.00101 0.00336
Br16 0.00014 -0.00076 -0.00017
Br17 0.00082 -0.00270 0.00059
Br18 -0.01278 -0.00423 0.01524
Br19 0.00098 0.00041 0.00076
Br20 -0.02345 0.02189 -0.00628
Br21 -0.00026 0.00009 -0.00082
Br22 0.02377 0.00831 0.00790
Br23 0.00100 -0.00046 0.00111
Br24 0.00041 -0.00842 0.00141
Br25 0.00339 0.00179 -0.00108
Br26 -0.00101 0.00050 -0.00025
Br27 -0.00054 -0.00032 0.00035
Br28 -0.00030 0.00046 -0.00274
Br29 -0.00122 -0.00104 -0.00006
Br30 0.00031 -0.00030 -0.00093
Br31 0.00058 0.00078 -0.00025
Br32 -0.00143 -0.00016 -0.00150
Br33 0.00181 -0.00065 -0.00054
Br34 -0.00253 -0.00122 -0.00071
Br35 0.00166 0.00026 -0.00006
Br36 -0.00073 -0.00049 0.00082
Pd1 0.00173 -0.00009 -0.00077
Pd2 0.01452 0.01436 -0.00699
Hg1 -0.00067 0.00055 0.00177
Hg2 0.00206 -0.00096 0.00233
Hg3 -0.00009 -0.00156 -0.00072
Hg4 -0.00298 0.00135 -0.00120
Hg5 0.00290 0.00058 0.00556
Hg6 -0.00151 -0.00104 0.01170

Cu8 moved by -0.00515 0.01409 -0.00001
Na1 -0.00045 -0.00031 -0.00026
Na2 -0.00033 0.00033 0.00064
Na3 0.00098 -0.00250 0.00360
Na4 -0.00327 -0.00016 0.00135
Na5 -0.00078 -0.00078 -0.00085
Na6 -0.00029 0.00009 -0.00059
Na7 -0.00224 -0.00091 0.00144
Na8 0.00100 0.00041 -0.00088
Na9 0.00405 0.00082 -0.00037
Ca1 -0.00079 0.00204 -0.00009
Cu1 -0.00017 0.00033 0.00062
Cu2 -0.01011 0.00817 -0.00193
Cu3 0.00083 0.00074 0.00019
Cu4 0.00171 -0.00666 0.00418
Cu5 -0.00022 0.00337 0.00110
Cu6 0.01896 0.00720 -0.04360
Cu7 -0.00599 0.00182 0.00184
Cu8 0.01704 -0.03669 0.00758
Cu9 -0.00067 -0.00012 0.00082
Br1 0.00198 -0.00164 -0.00092
Br2 -0.00151 0.00003 0.00032
Br3 0.00133 -0.03825 -0.00765
Br4 0.00136 0.00050 -0.00050
Br5 0.00148 0.00206 0.00030
Br6 -0.00141 0.00000 0.00129
Br7 -0.00030 0.00035 0.00117
Br8 -0.00074 -0.00153 -0.00079
Br9 0.00058 -0.00156 -0.00043
Br10 0.00505 0.00062 -0.00045
Br11 -0.01509 0.01411 -0.01996
Br12 0.00434 0.00120 -0.01061
Br13 -0.04393 -0.00758 0.06602
Br14 -0.00221 -0.00512 -0.00049
Br15 0.00141 0.00086 0.00338
Br16 0.00063 -0.00222 -0.00034
Br17 0.00097 -0.00270 0.00065
Br18 -0.00132 0.00031 -0.00088
Br19 0.00016 -0.00020 0.00073
Br20 -0.02270 0.01684 -0.00831
Br21 0.00007 0.00031 -0.00056
Br22 0.02460 0.00847 0.00744
Br23 0.00021 -0.00021 0.00101
Br24 0.00401 0.02518 0.00543
Br25 0.00236 0.00203 -0.00141
Br26 -0.00122 -0.00053 0.00046
Br27 -0.00007 0.00029 0.00038
Br28 -0.00023 0.00038 -0.00254
Br29 -0.00175 -0.00199 -0.00057
Br30 0.00031 -0.00051 -0.00093
Br31 0.00068 0.00060 -0.00004
Br32 -0.00165 -0.00024 -0.00181
Br33 0.00166 -0.00093 -0.00057
Br34 -0.00171 -0.00037 -0.00069
Br35 0.00200 0.00080 -0.00024
Br36 -0.00099 -0.00017 0.00060
Pd1 0.00173 -0.00020 -0.00064
Pd2 0.01475 0.01425 -0.00680
Hg1 -0.00137 0.00127 -0.00022
Hg2 0.00187 -0.00094 0.00248
Hg3 0.00126 0.00112 -0.00102
Hg4 -0.00012 -0.00017 -0.00123
Hg5 0.00285 0.00123 0.00577
Hg6 0.00143 -0.00291 -0.00165

Cu8 moved by 0.00515 -0.01409 0.00001
Na1 -0.00032 0.00047 -0.00026
Na2 -0.00065 0.00059 0.00047
Na3 0.00115 -0.00298 0.00365
Na4 -0.00310 -0.00069 0.00147
Na5 -0.00065 -0.00051 -0.00033
Na6 -0.00045 0.00038 -0.00083
Na7 0.00141 0.00132 -0.00007
Na8 0.00037 0.00036 -0.00040
Na9 -0.00023 0.00039 -0.00053
Ca1 -0.00036 -0.00066 -0.00043
Cu1 -0.00008 -0.00076 0.00061
Cu2 -0.01011 0.00812 -0.00186
Cu3 0.00074 0.00067 0.00036
Cu4 -0.00073 0.00654 0.00463
Cu5 -0.00091 -0.00328 0.00011
Cu6 0.01890 0.00708 -0.04410
Cu7 -0.00042 -0.00361 0.00206
Cu8 -0.01836 0.03526 -0.01093
Cu9 -0.00065 -0.00013 0.00018
Br1 0.00076 0.00217 0.00145
Br2 -0.00149 0.00006 0.00019
Br3 0.00136 -0.03820 -0.00759
Br4 0.00116 0.00022 -0.00056
Br5 0.00073 0.00308 -0.00017
Br6 -0.00116 -0.00004 0.00127
Br7 -0.00035 0.00072 0.00018
Br8 -0.00032 -0.00189 -0.00110
Br9 0.00081 -0.00052 0.00019
Br10 0.00502 0.00071 -0.00027
Br11 -0.01510 0.01341 -0.01874
Br12 0.00434 0.00142 -0.01077
Br13 -0.04394 -0.00757 0.06610
Br14 -0.00141 -0.00337 -0.00075
Br15 0.00152 0.00113 0.00359
Br16 -0.00022 0.00131 0.00033
Br17 0.00109 -0.00273 0.00068
Br18 -0.00169 -0.00354 0.00195
Br19 0.00046 -0.00007 0.00098
Br20 0.02433 -0.01714 0.00809
Br21 0.00003 0.00012 -0.00070
Br22 0.02306 0.00893 0.00825
Br23 -0.00003 -0.00065 0.00122
Br24 -0.00355 -0.02361 -0.00331
Br25 0.00217 -0.00036 -0.00157
Br26 -0.00143 0.00119 -0.00068
Br27 0.00044 -0.00103 0.00060
Br28 -0.00026 0.00066 -0.00280
Br29 -0.00119 -0.00062 0.00015
Br30 -0.00040 0.00047 0.00001
Br31 0.00054 0.00098 -0.00020
Br32 -0.00174 -0.00029 -0.00170
Br33 -0.00015 -0.00007 -0.00115
Br34 -0.00009 -0.00073 -0.00059
Br35 0.00240 -0.00059 -0.00136
Br36 -0.00084 -0.00014 0.00037
Pd1 0.00175 -0.00080 -0.00031
Pd2 0.01474 0.01429 -0.00689
Hg1 -0.00030 -0.00042 0.00241
Hg2 0.00152 -0.00047 0.00253
Hg3 0.00088 0.00143 -0.00050
Hg4 -0.00082 0.00125 -0.00167
Hg5 0.00335 -0.00038 0.00552
Hg6 -0.00157 0.00315 0.00352

Cu8 moved by -0.00390 -0.00590 0.01323
Na1 0.00003 -0.00069 0.00069
Na2 -0.00057 0.00058 0.00060
Na3 0.00110 -0.00275 0.00373
Na4 -0.00340 -0.00067 0.00147
Na5 -0.00094 -0.00070 -0.00050
Na6 -0.00077 0.00114 0.00016
Na7 -0.00046 0.00020 0.00063
Na8 0.00146 -0.00053 0.00081
Na9 0.00075 0.00053 -0.00034
Ca1 -0.00117 -0.00001 -0.00041
Cu1 0.00023 -0.00024 0.00058
Cu2 -0.01023 0.00808 -0.00168
Cu3 0.00096 0.00078 -0.00005
Cu4 0.00167 0.00294 0.00506
Cu5 -0.00017 -0.00028 0.00039
Cu6 0.01896 0.00727 -0.04387
Cu7 -0.00139 -0.00205 0.00172
Cu8 0.01253 0.02285 -0.05588
Cu9 -0.00083 -0.00011 0.00038
Br1 0.02322 0.00997 0.01203
Br2 -0.00148 0.00011 0.00014
Br3 0.00135 -0.03819 -0.00767
Br4 0.00175 0.00114 -0.00079
Br5 0.00075 0.00293 0.00005
Br6 -0.00122 -0.00010 0.00116
Br7 -0.00050 0.00063 0.00042
Br8 0.00019 -0.00200 -0.00120
Br9 0.00070 -0.00126 -0.00003
Br10 0.00488 0.00059 -0.00078
Br11 -0.01525 0.01370 -0.01867
Br12 0.00435 0.00135 -0.01059
Br13 -0.04395 -0.00761 0.06607
Br14 -0.00208 -0.00336 -0.00067
Br15 0.00151 0.00104 0.00354
Br16 0.00005 0.00033 0.00016
Br17 0.00094 -0.00271 0.00062
Br18 -0.02142 -0.00839 0.02690
Br19 0.00096 0.00056 0.00126
Br20 0.00986 -0.00748 -0.00046
Br21 -0.00017 -0.00004 -0.00096
Br22 0.02358 0.00832 0.00809
Br23 0.00082 -0.00068 0.00153
Br24 -0.00245 -0.01170 -0.00497
Br25 0.00239 0.00049 -0.00125
Br26 -0.00110 0.00075 -0.00026
Br27 -0.00023 0.00076 0.00020
Br28 -0.00040 0.00036 -0.00267
Br29 -0.00112 -0.00080 0.00002
Br30 0.00000 0.00016 -0.00027
Br31 0.00062 0.00091 -0.00031
Br32 -0.00199 -0.00063 -0.00216
Br33 0.00088 -0.00026 -0.00079
Br34 -0.00417 -0.00225 -0.00010
Br35 0.00265 -0.00053 -0.00061
Br36 -0.00121 0.00001 0.00050
Pd1 0.00172 -0.00059 -0.00040
Pd2 0.01493 0.01426 -0.00674
Hg1 -0.00081 -0.00031 0.00182
Hg2 0.00182 -0.00040 0.00270
Hg3 -0.00067 -0.00251 -0.00106
Hg4 -0.00382 0.00220 -0.00184
Hg5 0.00287 0.00002 0.00555
Hg6 -0.01648 -0.00510 0.01900

Cu8 moved by 0.00390 0.00590 -0.01323
Na1 -0.00079 0.00084 -0.00122
Na2 -0.00041 0.00034 0.00052
Na3 0.00103 -0.00273 0.00352
Na4 -0.00296 -0.00019 0.00134
Na5 -0.00048 -0.00059 -0.00069
Na6 0.00003 -0.00067 -0.00158
Na7 -0.00037 0.00019 0.00074
Na8 -0.00009 0.00129 -0.00208
Na9 0.00307 0.00068 -0.00056
Ca1 0.00003 0.00140 -0.00009
Cu1 -0.00048 -0.00019 0.00066
Cu2 -0.00999 0.00821 -0.00210
Cu3 0.00061 0.00062 0.00061
Cu4 -0.00059 -0.00303 0.00386
Cu5 -0.00097 0.00037 0.00081
Cu6 0.01890 0.00701 -0.04384
Cu7 -0.00505 0.00026 0.00219
Cu8 -0.01031 -0.02308 0.05407
Cu9 -0.00049 -0.00014 0.00062
Br1 -0.02106 -0.00981 -0.01233
Br2 -0.00153 -0.00002 0.00037
Br3 0.00135 -0.03826 -0.00756
Br4 0.00076 -0.00043 -0.00024
Br5 0.00147 0.00222 0.00010
Br6 -0.00136 0.00006 0.00141
Br7 -0.00015 0.00044 0.00094
Br8 -0.00126 -0.00142 -0.00066
Br9 0.00070 -0.00080 -0.00020
Br10 0.00519 0.00073 0.00004
Br11 -0.01495 0.01385 -0.02003
Br12 0.00433 0.00128 -0.01080
Br13 -0.04392 -0.00753 0.06605
Br14 -0.00152 -0.00513 -0.00058
Br15 0.00142 0.00095 0.00343
Br16 0.00036 -0.00126 -0.00017
Br17 0.00112 -0.00272 0.00071
Br18 0.01651 0.00453 -0.02363
Br19 -0.00034 -0.00084 0.00043
Br20 -0.01006 0.00832 -0.00066
Br21 0.00027 0.00048 -0.00030
Br22 0.02409 0.00908 0.00759
Br23 -0.00064 -0.00018 0.00067
Br24 0.00246 0.01135 0.00702
Br25 0.00214 0.00119 -0.00173
Br26 -0.00155 -0.00009 0.00004
Br27 0.00060 -0.00146 0.00071
Br28 -0.00009 0.00067 -0.00266
Br29 -0.00181 -0.00181 -0.00044
Br30 -0.00009 -0.00021 -0.00064
Br31 0.00060 0.00067 0.00007
Br32 -0.00140 0.00010 -0.00134
Br33 0.00063 -0.00074 -0.00093
Br34 0.00242 0.00116 -0.00121
Br35 0.00176 0.00076 -0.00101
Br36 -0.00063 -0.00032 0.00047
Pd1 0.00177 -0.00042 -0.00055
Pd2 0.01456 0.01428 -0.00695
Hg1 -0.00085 0.00116 0.00034
Hg2 0.00157 -0.00101 0.00231
Hg3 0.00283 0.00511 -0.00045
Hg4 0.00292 -0.00115 -0.00106
Hg5 0.00332 0.00083 0.00574
Hg6 0.01741 0.00580 -0.01909

Cu9 moved by 0.01500 0.00002 0.00002
Na1 -0.00027 0.00001 -0.00004
Na2 -0.00039 0.00039 0.00068
Na3 0.00333 -0.00423 0.00152
Na4 -0.00312 -0.00058 0.00155
Na5 -0.00094 -0.00045 -0.00047
Na6 0.00121 -0.00076 0.00075
Na7 -0.00103 0.00206 0.00226
Na8 0.00073 0.00023 -0.00072
Na9 0.00212 0.00053 -0.00030
Ca1 0.00125 -0.00255 0.00326
Cu1 0.00076 0.00314 0.00113
Cu2 -0.01108 0.00803 -0.00133
Cu3 0.00080 0.00110 0.00009
Cu4 0.00050 -0.00014 0.00436
Cu5 -0.00230 -0.00056 -0.00207
Cu6 0.01902 0.00712 -0.04400
Cu7 -0.00331 -0.00091 0.00170
Cu8 0.00060 -0.00022 -0.00144
Cu9 -0.05387 -0.00955 0.00158
Br1 0.00109 0.00089 0.00026
Br2 -0.00143 0.00014 0.00021
Br3 0.00134 -0.03826 -0.00762
Br4 0.00107 0.00038 -0.00040
Br5 0.00108 0.00239 -0.00004
Br6 -0.00147 -0.00014 0.00090
Br7 -0.00024 0.00047 0.00063
Br8 -0.00060 -0.00174 -0.00095
Br9 0.02623 0.00326 -0.01275
Br10 0.00487 0.00065 -0.00040
Br11 -0.01510 0.01377 -0.01938
Br12 0.00433 0.00125 -0.01068
Br13 -0.04409 -0.00757 0.06635
Br14 -0.00199 -0.00413 -0.00019
Br15 0.00119 0.00055 0.00391
Br16 0.00117 -0.00007 0.00021
Br17 0.00138 -0.00232 0.00057
Br18 -0.00172 -0.00155 0.00064
Br19 -0.00075 -0.00013 0.00065
Br20 0.00026 0.00054 -0.00032
Br21 -0.00024 0.00027 -0.00056
Br22 0.02395 0.00853 0.00781
Br23 -0.00028 -0.00077 0.00070
Br24 0.00013 -0.00024 0.00105
Br25 0.00244 0.00076 -0.00151
Br26 -0.00138 0.00154 -0.00038
Br27 0.00021 -0.00010 0.00044
Br28 -0.00058 -0.00002 -0.00295
Br29 -0.00173 -0.00095 -0.00055
Br30 0.02831 0.01496 0.01168
Br31 -0.00166 -0.00358 -0.00505
Br32 -0.00227 -0.00020 -0.00155
Br33 0.00058 -0.00056 -0.00177
Br34 -0.00070 -0.00075 -0.00042
Br35 0.00216 -0.00274 0.00116
Br36 -0.00082 -0.00034 0.00062
Pd1 0.00141 -0.00048 -0.00058
Pd2 0.01490 0.01434 -0.00691
Hg1 -0.00138 -0.00112 0.00242
Hg2 0.00221 -0.00083 0.00273
Hg3 0.00167 0.00110 -0.00075
Hg4 -0.00010 0.00064 -0.00121
Hg5 0.00279 0.00068 0.00536
Hg6 -0.00028 -0.00120 0.00010

Cu9 moved by -0.01500 -0.00002 -0.00002
Na1 -0.00050 0.00014 -0.00047
Na2 -0.00059 0.00053 0.00043
Na3 -0.00114 -0.00127 0.00572
Na4 -0.00324 -0.00027 0.00126
Na5 -0.00049 -0.00084 -0.00072
Na6 -0.00196 0.00123 -0.00216
Na7 0.00020 -0.00165 -0.00090
Na8 0.00065 0.00052 -0.00055
Na9 0.00169 0.00067 -0.00060
Ca1 -0.00242 0.00395 -0.00380
Cu1 -0.00101 -0.00355 0.00010
Cu2 -0.00914 0.00825 -0.00244
Cu3 0.00077 0.00030 0.00046
Cu4 0.00052 0.00000 0.00448
Cu5 0.00116 0.00061 0.00326
Cu6 0.01884 0.00716 -0.04371
Cu7 -0.00310 -0.00087 0.00220
Cu8 0.00082 -0.00011 -0.00094
Cu9 0.05263 0.00869 -0.00298
Br1 0.00142 -0.00043 -0.00007
Br2 -0.00158 -0.00005 0.00030
Br3 0.00135 -0.03818 -0.00762
Br4 0.00145 0.00034 -0.00066
Br5 0.00116 0.00276 0.00017
Br6 -0.00112 0.00010 0.00166
Br7 -0.00041 0.00058 0.00073
Br8 -0.00045 -0.00169 -0.00095
Br9 -0.02706 -0.00602 0.01378
Br10 0.00520 0.00068 -0.00033
Br11 -0.01509 0.01374 -0.01934
Br12 0.00435 0.00137 -0.01072
Br13 -0.04377 -0.00757 0.06578
Br14 -0.00163 -0.00436 -0.00105
Br15 0.00173 0.00143 0.00307
Br16 -0.00076 -0.00086 -0.00021
Br17 0.00069 -0.00310 0.00076
Br18 -0.00137 -0.00170 0.00060
Br19 0.00139 -0.00013 0.00108
Br20 -0.00056 0.00016 -0.00050
Br21 0.00034 0.00016 -0.00070
Br22 0.02371 0.00887 0.00787
Br23 0.00048 -0.00009 0.00154
Br24 -0.00031 -0.00021 0.00089
Br25 0.00210 0.00092 -0.00146
Br26 -0.00129 -0.00089 0.00015
Br27 0.00017 -0.00064 0.00053
Br28 0.00010 0.00105 -0.00239
Br29 -0.00120 -0.00166 0.00014
Br30 -0.02620 -0.01387 -0.01139
Br31 0.00270 0.00531 0.00486
Br32 -0.00112 -0.00034 -0.00196
Br33 0.00093 -0.00043 0.00007
Br34 -0.00108 -0.00034 -0.00088
Br35 0.00231 0.00299 -0.00287
Br36 -0.00102 0.00003 0.00034
Pd1 0.00207 -0.00053 -0.00036
Pd2 0.01459 0.01419 -0.00678
Hg1 -0.00028 0.00197 -0.00021
Hg2 0.00118 -0.00058 0.00229
Hg3 0.00048 0.00143 -0.00079
Hg4 -0.00085 0.00044 -0.00170
Hg5 0.00340 0.00017 0.00593
Hg6 0.00019 0.00146 0.00174

Cu9 moved by -0.00515 0.01409 -0.00001
Na1 -0.00047 0.00048 -0.00024
Na2 -0.00062 0.00034 0.00047
Na3 -0.00107 -0.00363 0.00378
Na4 -0.00322 -0.00028 0.00137
Na5 -0.00043 -0.00063 -0.00037
Na6 -0.00198 -0.00058 -0.00062
Na7 -0.00003 0.00006 0.00071
Na8 0.00061 0.00054 -0.00061
Na9 0.00179 0.00081 -0.00045
Ca1 -0.00102 0.00036 -0.00039
Cu1 -0.00015 -0.00078 0.00016
Cu2 -0.00782 0.00869 -0.00461
Cu3 0.00101 0.00093 0.00035
Cu4 0.00051 0.00006 0.00445
Cu5 -0.00025 -0.00010 0.00032
Cu6 0.01891 0.00714 -0.04399
Cu7 -0.00323 -0.00085 0.00178
Cu8 0.00075 -0.00014 -0.00108
Cu9 0.00919 -0.03892 -0.01062
Br1 0.00154 -0.00027 -0.00027
Br2 -0.00196 -0.00014 0.00021
Br3 0.00137 -0.03827 -0.00757
Br4 0.00129 0.00035 -0.00056
Br5 0.00159 0.00210 0.00051
Br6 -0.00142 0.00013 0.00138
Br7 -0.00028 0.00048 0.00062
Br8 -0.00048 -0.00182 -0.00138
Br9 -0.00173 -0.00144 0.00067
Br10 0.00530 0.00063 -0.00027
Br11 -0.01514 0.01385 -0.01939
Br12 0.00415 0.00138 -0.00933
Br13 -0.04401 -0.00763 0.06613
Br14 -0.00178 -0.00428 -0.00064
Br15 0.00157 0.00116 0.00333
Br16 0.00022 -0.00043 -0.00056
Br17 0.00029 -0.00323 0.00086
Br18 -0.00126 -0.00167 0.00047
Br19 0.00031 -0.00009 0.00089
Br20 -0.00015 0.00041 -0.00031
Br21 0.00064 0.00026 -0.00079
Br22 0.02374 0.00882 0.00801
Br23 0.00013 -0.00046 0.00102
Br24 -0.00007 -0.00033 0.00098
Br25 0.00217 0.00088 -0.00156
Br26 -0.00117 0.00003 0.00051
Br27 0.00082 -0.00200 0.00036
Br28 -0.00022 0.00048 -0.00250
Br29 -0.00139 -0.00136 -0.00005
Br30 0.00346 0.00130 0.00039
Br31 -0.00261 0.02144 0.02456
Br32 -0.00165 -0.00010 -0.00168
Br33 0.00070 -0.00057 -0.00089
Br34 -0.00092 -0.00109 -0.00111
Br35 -0.00241 0.01360 -0.01184
Br36 -0.00090 -0.00019 0.00047
Pd1 0.00236 -0.00048 -0.00046
Pd2 0.01464 0.01431 -0.00681
Hg1 -0.00272 0.00484 -0.00333
Hg2 0.00139 -0.00082 0.00245
Hg3 0.00095 0.00132 -0.00077
Hg4 -0.00077 0.00067 -0.00088
Hg5 0.00369 0.00045 0.00490
Hg6 -0.00178 0.00427 0.00380

Cu9 moved by 0.00515 -0.01409 0.00001
Na1 -0.00029 -0.00033 -0.00027
Na2 -0.00035 0.00059 0.00064
Na3 0.00320 -0.00186 0.00347
Na4 -0.00315 -0.00058 0.00144
Na5 -0.00100 -0.00066 -0.00081
Na6 0.00125 0.00105 -0.00079
Na7 -0.00079 0.00035 0.00066
Na8 0.00076 0.00021 -0.00066
Na9 0.00203 0.00039 -0.00046
Ca1 -0.00013 0.00102 -0.00014
Cu1 -0.00009 0.00034 0.00107
Cu2 -0.01239 0.00760 0.00082
Cu3 0.00056 0.00048 0.00021
Cu4 0.00050 -0.00018 0.00440
Cu5 -0.00090 0.00016 0.00088
Cu6 0.01895 0.00714 -0.04372
Cu7 -0.00320 -0.00095 0.00214
Cu8 0.00067 -0.00019 -0.00129
Cu9 -0.01046 0.03895 0.01422
Br1 0.00096 0.00073 0.00047
Br2 -0.00106 0.00023 0.00030
Br3 0.00132 -0.03818 -0.00767
Br4 0.00123 0.00037 -0.00051
Br5 0.00061 0.00302 -0.00036
Br6 -0.00117 -0.00017 0.00118
Br7 -0.00037 0.00057 0.00074
Br8 -0.00057 -0.00161 -0.00052
Br9 0.00328 -0.00062 -0.00086
Br10 0.00477 0.00070 -0.00046
Br11 -0.01505 0.01367 -0.01933
Br12 0.00452 0.00125 -0.01204
Br13 -0.04385 -0.00751 0.06599
Br14 -0.00184 -0.00421 -0.00060
Br15 0.00136 0.00083 0.00365
Br16 0.00019 -0.00047 0.00056
Br17 0.00177 -0.00219 0.00047
Br18 -0.00183 -0.00158 0.00077
Br19 0.00032 -0.00017 0.00083
Br20 -0.00015 0.00026 -0.00051
Br21 -0.00054 0.00018 -0.00047
Br22 0.02392 0.00857 0.00769
Br23 0.00007 -0.00040 0.00122
Br24 -0.00012 -0.00012 0.00096
Br25 0.00236 0.00080 -0.00142
Br26 -0.00144 0.00063 -0.00070
Br27 -0.00045 0.00125 0.00061
Br28 -0.00026 0.00056 -0.00283
Br29 -0.00155 -0.00124 -0.00036
Br30 -0.00371 -0.00147 -0.00127
Br31 0.00416 -0.02142 -0.02652
Br32 -0.00174 -0.00044 -0.00183
Br33 0.00081 -0.00043 -0.00082
Br34 -0.00084 0.00000 -0.00017
Br35 0.00640 -0.01201 0.00920
Br36 -0.00094 -0.00011 0.00048
Pd1 0.00113 -0.00053 -0.00049
Pd2 0.01485 0.01423 -0.00688
Hg1 0.00104 -0.00395 0.00550
Hg2 0.00200 -0.00060 0.00257
Hg3 0.00119 0.00122 -0.00075
Hg4 -0.00018 0.00042 -0.00203
Hg5 0.00251 0.00040 0.00638
Hg6 0.00169 -0.00399 -0.00199

Cu9 moved by -0.00390 -0.00590 0.01323
Na1 -0.00025 0.00005 -0.00057
Na2 -0.00041 0.00052 0.00079
Na3 -0.00044 -0.00277 0.00328
Na4 -0.00325 -0.00049 0.00167
Na5 -0.00065 -0.00063 -0.00035
Na6 0.00055 0.00179 -0.00240
Na7 -0.00046 0.00049 0.00076
Na8 0.00076 0.00045 -0.00036
Na9 0.00182 0.00047 -0.00058
Ca1 0.00004 0.00036 0.00019
Cu1 -0.00056 -0.00329 0.00023
Cu2 -0.01176 0.00747 0.00066
Cu3 0.00065 0.00025 0.00014
Cu4 0.00048 0.00016 0.00462
Cu5 0.00090 0.00097 0.00246
Cu6 0.01888 0.00715 -0.04348
Cu7 -0.00336 -0.00144 0.00212
Cu8 0.00055 0.00008 -0.00120
Cu9 0.01971 0.00875 -0.01715
Br1 0.00123 0.00009 0.00057
Br2 -0.00148 0.00003 0.00026
Br3 0.00133 -0.03810 -0.00783
Br4 0.00137 0.00034 -0.00096
Br5 0.00088 0.00285 0.00032
Br6 -0.00176 -0.00028 0.00147
Br7 -0.00034 0.00050 0.00057
Br8 -0.00047 -0.00178 -0.00115
Br9 -0.01697 -0.00419 0.00803
Br10 0.00505 0.00073 -0.00041
Br11 -0.01510 0.01373 -0.01957
Br12 0.00456 0.00142 -0.01219
Br13 -0.04362 -0.00743 0.06582
Br14 -0.00163 -0.00408 -0.00099
Br15 0.00166 0.00139 0.00304
Br16 0.00001 -0.00084 0.00101
Br17 0.00147 -0.00237 0.00055
Br18 -0.00145 -0.00181 0.00055
Br19 0.00069 -0.00012 0.00036
Br20 -0.00018 0.00025 -0.00034
Br21 0.00049 0.00031 -0.00059
Br22 0.02390 0.00886 0.00758
Br23 0.00004 -0.00051 0.00090
Br24 -0.00016 -0.00018 0.00091
Br25 0.00216 0.00074 -0.00165
Br26 -0.00103 0.00023 0.00036
Br27 -0.00006 0.00008 0.00167
Br28 0.00012 0.00111 -0.00220
Br29 -0.00155 -0.00113 -0.00051
Br30 -0.00688 -0.00310 -0.00396
Br31 0.00089 0.00851 0.00681
Br32 -0.00159 -0.00047 -0.00132
Br33 0.00075 -0.00067 -0.00111
Br34 -0.00098 -0.00032 -0.00018
Br35 0.00549 -0.00869 0.00661
Br36 -0.00089 -0.00016 0.00065
Pd1 0.00151 -0.00042 -0.00066
Pd2 0.01452 0.01430 -0.00719
Hg1 -0.00115 0.00191 -0.00150
Hg2 0.00165 -0.00058 0.00207
Hg3 0.00084 0.00153 0.00003
Hg4 -0.00064 0.00059 -0.00099
Hg5 0.00269 -0.00015 0.00699
Hg6 0.00144 -0.00247 -0.00269

Cu9 moved by 0.00390 0.00590 -0.01323
Na1 -0.00051 0.00010 0.00006
Na2 -0.00056 0.00040 0.00032
Na3 0.00260 -0.00273 0.00397
Na4 -0.00311 -0.00037 0.00114
Na5 -0.00078 -0.00066 -0.00083
Na6 -0.00128 -0.00132 0.00099
Na7 -0.00037 -0.00007 0.00060
Na8 0.00062 0.00031 -0.00091
Na9 0.00200 0.00072 -0.00033
Ca1 -0.00117 0.00101 -0.00070
Cu1 0.00031 0.00288 0.00100
Cu2 -0.00847 0.00882 -0.00445
Cu3 0.00091 0.00115 0.00042
Cu4 0.00054 -0.00029 0.00422
Cu5 -0.00202 -0.00088 -0.00130
Cu6 0.01897 0.00714 -0.04422
Cu7 -0.00306 -0.00036 0.00179
Cu8 0.00087 -0.00041 -0.00117
Cu9 -0.01917 -0.00926 0.01809
Br1 0.00124 0.00037 -0.00037
Br2 -0.00152 0.00006 0.00025
Br3 0.00136 -0.03835 -0.00741
Br4 0.00114 0.00039 -0.00010
Br5 0.00133 0.00229 -0.00017
Br6 -0.00082 0.00024 0.00109
Br7 -0.00031 0.00056 0.00079
Br8 -0.00058 -0.00164 -0.00074
Br9 0.01695 0.00177 -0.00779
Br10 0.00502 0.00060 -0.00032
Br11 -0.01509 0.01379 -0.01915
Br12 0.00411 0.00121 -0.00918
Br13 -0.04423 -0.00771 0.06630
Br14 -0.00199 -0.00441 -0.00025
Br15 0.00126 0.00059 0.00394
Br16 0.00043 -0.00011 -0.00099
Br17 0.00060 -0.00305 0.00078
Br18 -0.00164 -0.00144 0.00069
Br19 -0.00006 -0.00015 0.00137
Br20 -0.00012 0.00045 -0.00046
Br21 -0.00039 0.00012 -0.00067
Br22 0.02376 0.00854 0.00811
Br23 0.00015 -0.00036 0.00134
Br24 -0.00002 -0.00027 0.00104
Br25 0.00238 0.00094 -0.00133
Br26 -0.00161 0.00044 -0.00057
Br27 0.00044 -0.00083 -0.00071
Br28 -0.00061 -0.00007 -0.00314
Br29 -0.00138 -0.00147 0.00010
Br30 0.00657 0.00288 0.00302
Br31 0.00036 -0.00707 -0.00693
Br32 -0.00180 -0.00006 -0.00218
Br33 0.00076 -0.00033 -0.00061
Br34 -0.00076 -0.00075 -0.00110
Br35 -0.00144 0.00988 -0.00875
Br36 -0.00095 -0.00015 0.00031
Pd1 0.00197 -0.00059 -0.00029
Pd2 0.01497 0.01424 -0.00650
Hg1 -0.00053 -0.00108 0.00366
Hg2 0.00175 -0.00084 0.00294
Hg3 0.00131 0.00101 -0.00156
Hg4 -0.00031 0.00050 -0.00192
Hg5 0.00351 0.00100 0.00429
Hg6 -0.00152 0.00273 0.00452

Br1 moved by 0.01500 0.00002 0.00002
Na1 -0.00053 -0.00004 0.00039
Na2 -0.00030 0.00026 0.00032
Na3 0.00067 -0.00288 0.00368
Na4 -0.00317 -0.00018 0.00121
Na5 -0.00078 -0.00067 -0.00067
Na6 0.00178 -0.00516 -0.00558
Na7 -0.00118 -0.00048 0.00115
Na8 0.00070 0.00038 -0.00075
Na9 0.00140 0.00074 -0.00012
Ca1 -0.00149 0.00050 -0.00021
Cu1 -0.00044 0.00020 0.00059
Cu2 -0.01022 0.00806 -0.00142
Cu3 0.00055 0.00134 -0.00076
Cu4 -0.00012 -0.00077 0.00360
Cu5 -0.00050 0.00035 0.00078
Cu6 0.01894 0.00713 -0.04376
Cu7 -0.00277 -0.00066 0.00212
Cu8 0.01670 0.00646 0.03217
Cu9 -0.00082 0.00013 0.00055
Br1 -0.06511 -0.01653 -0.01961
Br2 -0.00125 -0.00004 0.00039
Br3 0.00133 -0.03842 -0.00763
Br4 0.00107 0.00020 -0.00037
Br5 0.00094 0.00109 -0.00028
Br6 -0.00136 0.00017 0.00143
Br7 -0.00032 0.00046 0.00081
Br8 -0.00072 -0.00166 -0.00098
Br9 0.00073 -0.00256 -0.00025
Br10 0.00569 0.00118 0.00133
Br11 -0.01502 0.01382 -0.01925
Br12 0.00432 0.00129 -0.01117
Br13 -0.04365 -0.00735 0.06589
Br14 -0.00205 -0.00437 -0.00076
Br15 0.00135 0.00091 0.00316
Br16 0.00020 -0.00044 -0.00010
Br17 0.00119 -0.00280 0.00087
Br18 -0.00373 -0.00220 0.00132
Br19 0.00197 0.00187 -0.00126
Br20 0.00512 -0.00138 0.00315
Br21 0.00020 0.00045 -0.00045
Br22 0.02368 0.00860 0.00774
Br23 0.00415 -0.00144 -0.00227
Br24 0.00134 0.00371 0.00323
Br25 0.00266 0.00098 -0.00160
Br26 -0.00085 0.00056 -0.00002
Br27 0.00009 0.00316 -0.00199
Br28 -0.00023 0.00040 -0.00279
Br29 -0.00132 -0.00102 -0.00019
Br30 0.00028 -0.00003 -0.00034
Br31 0.00063 0.00065 0.00007
Br32 -0.00022 0.00104 0.00015
Br33 0.00114 -0.00049 -0.00090
Br34 -0.00770 -0.00350 -0.00102
Br35 0.00595 -0.00225 -0.00507
Br36 -0.00016 -0.00095 0.00125
Pd1 0.00168 0.00005 -0.00113
Pd2 0.01404 0.01429 -0.00756
Hg1 -0.00037 0.00053 0.00090
Hg2 0.00181 -0.00134 0.00202
Hg3 0.00176 0.00186 0.00045
Hg4 0.00059 0.00029 -0.00008
Hg5 0.00301 0.00052 0.00615
Hg6 0.03871 0.01596 -0.00654

Br1 moved by -0.01500 -0.00002 -0.00002
Na1 -0.00023 0.00021 -0.00094
Na2 -0.00067 0.00067 0.00080
Na3 0.00147 -0.00260 0.00357
Na4 -0.00319 -0.00068 0.00160
Na5 -0.00065 -0.00063 -0.00051
Na6 -0.00258 0.00562 0.00416
Na7 0.00036 0.00088 0.00022
Na8 0.00068 0.00038 -0.00052
Na9 0.00242 0.00047 -0.00078
Ca1 0.00034 0.00088 -0.00030
Cu1 0.00019 -0.00064 0.00064
Cu2 -0.01002 0.00822 -0.00234
Cu3 0.00103 0.00006 0.00129
Cu4 0.00115 0.00064 0.00525
Cu5 -0.00063 -0.00028 0.00042
Cu6 0.01891 0.00715 -0.04394
Cu7 -0.00364 -0.00113 0.00179
Cu8 -0.01520 -0.00655 -0.03331
Cu9 -0.00050 -0.00037 0.00043
Br1 0.06573 0.01584 0.01909
Br2 -0.00175 0.00013 0.00012
Br3 0.00136 -0.03803 -0.00761
Br4 0.00145 0.00052 -0.00070
Br5 0.00128 0.00406 0.00043
Br6 -0.00121 -0.00021 0.00114
Br7 -0.00033 0.00061 0.00054
Br8 -0.00033 -0.00177 -0.00091
Br9 0.00066 0.00048 0.00002
Br10 0.00439 0.00014 -0.00205
Br11 -0.01517 0.01370 -0.01947
Br12 0.00436 0.00133 -0.01022
Br13 -0.04421 -0.00779 0.06623
Br14 -0.00156 -0.00412 -0.00048
Br15 0.00157 0.00107 0.00381
Br16 0.00021 -0.00047 0.00009
Br17 0.00086 -0.00262 0.00046
Br18 0.00065 -0.00105 -0.00011
Br19 -0.00135 -0.00218 0.00301
Br20 -0.00536 0.00201 -0.00393
Br21 -0.00010 -0.00002 -0.00081
Br22 0.02399 0.00880 0.00795
Br23 -0.00412 0.00063 0.00461
Br24 -0.00154 -0.00413 -0.00125
Br25 0.00187 0.00070 -0.00138
Br26 -0.00180 0.00011 -0.00020
Br27 0.00026 -0.00379 0.00288
Br28 -0.00026 0.00064 -0.00255
Br29 -0.00162 -0.00159 -0.00023
Br30 -0.00037 -0.00002 -0.00057
Br31 0.00059 0.00092 -0.00031
Br32 -0.00319 -0.00161 -0.00369
Br33 0.00037 -0.00052 -0.00081
Br34 0.00579 0.00237 -0.00030
Br35 -0.00141 0.00235 0.00328
Br36 -0.00169 0.00065 -0.00029
Pd1 0.00179 -0.00106 0.00018
Pd2 0.01545 0.01424 -0.00612
Hg1 -0.00130 0.00032 0.00127
Hg2 0.00157 -0.00006 0.00299
Hg3 0.00038 0.00068 -0.00197
Hg4 -0.00156 0.00080 -0.00284
Hg5 0.00318 0.00033 0.00515
Hg6 -0.03676 -0.01470 0.00802

Br1 moved by -0.00515 0.01409 -0.00001
Na1 -0.00296 0.00781 -0.00804
Na2 -0.00057 0.00049 0.00048
Na3 0.00106 -0.00293 0.00364
Na4 -0.00314 -0.00041 0.00144
Na5 -0.00067 -0.00069 -0.00056
Na6 -0.00356 0.00759 0.00671
Na7 -0.00016 0.00040 0.00060
Na8 0.00061 0.00040 -0.00057
Na9 0.00147 0.00058 -0.00042
Ca1 -0.00053 0.00037 -0.00026
Cu1 0.00011 -0.00132 0.00051
Cu2 -0.00976 0.00837 -0.00254
Cu3 0.00081 0.00068 0.00028
Cu4 0.00038 0.00065 0.00437
Cu5 -0.00032 -0.00035 0.00112
Cu6 0.01896 0.00712 -0.04398
Cu7 -0.00299 -0.00162 0.00161
Cu8 0.00166 -0.00195 0.00009
Cu9 0.00001 -0.00048 0.00039
Br1 0.00877 -0.02891 0.00026
Br2 -0.00167 0.00007 0.00012
Br3 0.00136 -0.03828 -0.00757
Br4 0.00129 0.00037 -0.00069
Br5 0.00008 0.00513 0.00041
Br6 -0.00120 0.00011 0.00144
Br7 -0.00031 0.00059 0.00061
Br8 -0.00051 -0.00172 -0.00091
Br9 -0.00098 0.00320 -0.00065
Br10 0.00506 0.00040 -0.00037
Br11 -0.01510 0.01375 -0.01918
Br12 0.00431 0.00132 -0.01041
Br13 -0.04409 -0.00761 0.06617
Br14 -0.00172 -0.00422 -0.00068
Br15 0.00142 0.00104 0.00362
Br16 0.00006 -0.00008 0.00002
Br17 0.00095 -0.00268 0.00071
Br18 -0.00119 -0.00246 0.00057
Br19 0.00158 0.00132 0.00007
Br20 -0.00361 0.00142 -0.00215
Br21 0.00023 0.00026 -0.00062
Br22 0.02366 0.00871 0.00798
Br23 -0.00208 -0.00014 0.00210
Br24 0.00234 0.00413 0.00291
Br25 0.00226 0.00068 -0.00145
Br26 -0.00134 0.00057 -0.00007
Br27 0.00164 0.00293 -0.00208
Br28 -0.00030 0.00064 -0.00269
Br29 -0.00140 -0.00114 -0.00013
Br30 -0.00022 0.00008 -0.00049
Br31 0.00048 0.00118 -0.00016
Br32 -0.00115 0.00005 -0.00134
Br33 0.00060 -0.00046 -0.00093
Br34 -0.00096 -0.00100 -0.00071
Br35 -0.00021 0.00052 0.00125
Br36 -0.00111 -0.00004 0.00032
Pd1 0.00185 -0.00062 -0.00036
Pd2 0.01487 0.01442 -0.00683
Hg1 -0.00083 -0.00107 0.00069
Hg2 0.00141 -0.00081 0.00242
Hg3 0.00094 0.00130 -0.00055
Hg4 -0.00054 0.00066 -0.00147
Hg5 0.00327 0.00032 0.00544
Hg6 0.00169 0.00139 0.00050

Br1 moved by 0.00515 -0.01409 0.00001
Na1 0.00208 -0.00742 0.00713
Na2 -0.00040 0.00043 0.00064
Na3 0.00107 -0.00256 0.00361
Na4 -0.00323 -0.00045 0.00137
Na5 -0.00076 -0.00061 -0.00063
Na6 0.00291 -0.00740 -0.00854
Na7 -0.00066 0.00002 0.00077
Na8 0.00078 0.00035 -0.00070
Na9 0.00235 0.00062 -0.00048
Ca1 -0.00062 0.00101 -0.00025
Cu1 -0.00034 0.00089 0.00072
Cu2 -0.01046 0.00792 -0.00124
Cu3 0.00076 0.00072 0.00029
Cu4 0.00065 -0.00077 0.00448
Cu5 -0.00081 0.00041 0.00006
Cu6 0.01890 0.00716 -0.04373
Cu7 -0.00343 -0.00017 0.00230
Cu8 -0.00039 0.00156 -0.00274
Cu9 -0.00135 0.00023 0.00060
Br1 -0.00591 0.02967 0.00102
Br2 -0.00133 0.00003 0.00039
Br3 0.00133 -0.03816 -0.00767
Br4 0.00123 0.00036 -0.00037
Br5 0.00210 0.00010 -0.00027
Br6 -0.00138 -0.00015 0.00112
Br7 -0.00034 0.00047 0.00074
Br8 -0.00054 -0.00171 -0.00099
Br9 0.00244 -0.00541 0.00044
Br10 0.00501 0.00092 -0.00036
Br11 -0.01509 0.01377 -0.01954
Br12 0.00437 0.00131 -0.01097
Br13 -0.04378 -0.00754 0.06595
Br14 -0.00189 -0.00426 -0.00057
Br15 0.00151 0.00094 0.00335
Br16 0.00035 -0.00083 -0.00002
Br17 0.00111 -0.00274 0.00062
Br18 -0.00188 -0.00078 0.00061
Br19 -0.00097 -0.00161 0.00167
Br20 0.00330 -0.00074 0.00132
Br21 -0.00014 0.00017 -0.00064
Br22 0.02401 0.00868 0.00770
Br23 0.00223 -0.00072 0.00016
Br24 -0.00252 -0.00460 -0.00096
Br25 0.00227 0.00100 -0.00153
Br26 -0.00132 0.00009 -0.00015
Br27 -0.00123 -0.00365 0.00302
Br28 -0.00019 0.00040 -0.00265
Br29 -0.00153 -0.00147 -0.00028
Br30 0.00013 -0.00013 -0.00042
Br31 0.00074 0.00040 -0.00008
Br32 -0.00225 -0.00060 -0.00218
Br33 0.00091 -0.00054 -0.00078
Br34 -0.00075 -0.00006 -0.00056
Br35 0.00463 -0.00030 -0.00287
Br36 -0.00073 -0.00026 0.00063
Pd1 0.00163 -0.00039 -0.00059
Pd2 0.01463 0.01412 -0.00685
Hg1 -0.00084 0.00190 0.00148
Hg2 0.00198 -0.00060 0.00260
Hg3 0.00121 0.00123 -0.00098
Hg4 -0.00042 0.00044 -0.00144
Hg5 0.00292 0.00053 0.00584
Hg6 -0.00201 -0.00123 0.00135

Br1 moved by -0.00390 -0.00590 0.01323
Na1 0.00281 -0.00813 0.00871
Na2 -0.00043 0.00023 0.00022
Na3 0.00117 -0.00276 0.00373
Na4 -0.00313 -0.00020 0.00105
Na5 -0.00066 -0.00059 -0.00085
Na6 -0.00187 0.00478 0.00435
Na7 -0.00059 0.00039 0.00074
Na8 0.00043 0.00078 -0.00122
Na9 0.00177 0.00031 -0.00051
Ca1 -0.00024 0.00084 -0.00003
Cu1 -0.00008 0.00003 0.00070
Cu2 -0.00992 0.00824 -0.00243
Cu3 0.00061 0.00058 0.00090
Cu4 0.00023 -0.00060 0.00379
Cu5 -0.00064 0.00051 0.00045
Cu6 0.01894 0.00705 -0.04405
Cu7 -0.00287 -0.00115 0.00209
Cu8 0.01163 0.00342 0.00496
Cu9 -0.00074 -0.00037 0.00090
Br1 0.00717 0.01197 -0.05067
Br2 -0.00143 -0.00004 0.00037
Br3 0.00138 -0.03825 -0.00756
Br4 0.00105 0.00016 -0.00012
Br5 0.00139 0.00194 -0.00028
Br6 -0.00117 0.00015 0.00135
Br7 -0.00027 0.00046 0.00086
Br8 -0.00068 -0.00165 -0.00070
Br9 0.00133 -0.00219 -0.00032
Br10 0.00563 0.00102 0.00175
Br11 -0.01509 0.01385 -0.01921
Br12 0.00426 0.00127 -0.01022
Br13 -0.04407 -0.00759 0.06613
Br14 -0.00183 -0.00450 -0.00055
Br15 0.00155 0.00102 0.00353
Br16 0.00014 -0.00045 -0.00001
Br17 0.00090 -0.00269 0.00059
Br18 -0.00310 -0.00259 0.01120
Br19 -0.00201 -0.00297 0.00211
Br20 0.00399 -0.00043 0.00280
Br21 -0.00024 0.00022 -0.00050
Br22 0.02379 0.00884 0.00790
Br23 -0.00270 0.00030 0.00240
Br24 0.00169 0.00307 0.00258
Br25 0.00225 0.00101 -0.00124
Br26 -0.00156 0.00021 -0.00048
Br27 -0.00140 -0.00713 0.00395
Br28 -0.00022 0.00064 -0.00281
Br29 -0.00144 -0.00133 0.00008
Br30 -0.00021 -0.00008 -0.00085
Br31 0.00068 0.00066 -0.00030
Br32 -0.00153 -0.00002 -0.00171
Br33 0.00087 -0.00066 -0.00073
Br34 0.00311 0.00126 -0.00057
Br35 -0.00096 0.00187 0.00174
Br36 -0.00060 -0.00029 0.00038
Pd1 0.00178 -0.00046 -0.00037
Pd2 0.01435 0.01418 -0.00670
Hg1 -0.00114 0.00152 0.00282
Hg2 0.00175 -0.00083 0.00249
Hg3 0.00155 0.00213 -0.00135
Hg4 0.00014 0.00020 -0.00198
Hg5 0.00342 0.00061 0.00520
Hg6 -0.01896 -0.00778 0.00553

Br1 moved by 0.00390 0.00590 -0.01323
Na1 -0.00383 0.00870 -0.00961
Na2 -0.00054 0.00069 0.00090
Na3 0.00096 -0.00273 0.00353
Na4 -0.00323 -0.00066 0.00176
Na5 -0.00077 -0.00071 -0.00034
Na6 0.00114 -0.00442 -0.00579
Na7 -0.00023 0.00002 0.00063
Na8 0.00095 -0.00002 -0.00004
Na9 0.00205 0.00089 -0.00039
Ca1 -0.00090 0.00054 -0.00049
Cu1 -0.00017 -0.00046 0.00054
Cu2 -0.01030 0.00805 -0.00134
Cu3 0.00096 0.00082 -0.00035
Cu4 0.00079 0.00047 0.00506
Cu5 -0.00049 -0.00045 0.00075
Cu6 0.01891 0.00723 -0.04366
Cu7 -0.00355 -0.00064 0.00183
Cu8 -0.00959 -0.00340 -0.00682
Cu9 -0.00059 0.00012 0.00009
Br1 -0.00552 -0.01233 0.05053
Br2 -0.00158 0.00013 0.00014
Br3 0.00131 -0.03820 -0.00768
Br4 0.00147 0.00057 -0.00095
Br5 0.00083 0.00320 0.00043
Br6 -0.00141 -0.00019 0.00122
Br7 -0.00038 0.00060 0.00050
Br8 -0.00037 -0.00178 -0.00119
Br9 0.00006 0.00014 0.00009
Br10 0.00442 0.00029 -0.00254
Br11 -0.01510 0.01367 -0.01951
Br12 0.00442 0.00135 -0.01117
Br13 -0.04380 -0.00756 0.06599
Br14 -0.00178 -0.00398 -0.00070
Br15 0.00138 0.00096 0.00344
Br16 0.00027 -0.00047 0.00000
Br17 0.00115 -0.00274 0.00074
Br18 0.00000 -0.00066 -0.00973
Br19 0.00256 0.00259 -0.00035
Br20 -0.00425 0.00110 -0.00361
Br21 0.00035 0.00022 -0.00076
Br22 0.02388 0.00856 0.00779
Br23 0.00283 -0.00114 -0.00014
Br24 -0.00188 -0.00353 -0.00063
Br25 0.00228 0.00066 -0.00173
Br26 -0.00109 0.00046 0.00026
Br27 0.00181 0.00656 -0.00309
Br28 -0.00027 0.00040 -0.00253
Br29 -0.00150 -0.00128 -0.00050
Br30 0.00011 0.00004 -0.00006
Br31 0.00053 0.00092 0.00006
Br32 -0.00185 -0.00051 -0.00179
Br33 0.00064 -0.00034 -0.00099
Br34 -0.00488 -0.00236 -0.00071
Br35 0.00541 -0.00170 -0.00340
Br36 -0.00123 -0.00001 0.00059
Pd1 0.00170 -0.00054 -0.00058
Pd2 0.01514 0.01436 -0.00699
Hg1 -0.00051 -0.00069 -0.00066
Hg2 0.00164 -0.00059 0.00252
Hg3 0.00059 0.00041 -0.00018
Hg4 -0.00109 0.00089 -0.00094
Hg5 0.00277 0.00024 0.00610
Hg6 0.01938 0.00821 -0.00354

Br2 moved by 0.01500 0.00002 0.00002
Na1 0.00057 -0.00220 0.00212
Na2 -0.00064 0.00061 0.00072
Na3 0.00087 -0.00292 0.00370
Na4 -0.00215 -0.00129 0.00014
Na5 -0.00012 -0.00359 0.00224
Na6 -0.00060 0.00034 -0.00096
Na7 -0.00016 0.00002 0.00093
Na8 0.00038 0.00068 -0.00109
Na9 0.00186 0.00074 -0.00032
Ca1 -0.00043 0.00099 0.00028
Cu1 0.00018 -0.00035 0.00072
Cu2 -0.01064 0.00987 -0.00172
Cu3 0.00151 0.00020 -0.00106
Cu4 0.00056 -0.00033 0.00481
Cu5 -0.00054 -0.00003 0.00059
Cu6 0.01888 0.00691 -0.04411
Cu7 -0.00349 -0.00089 0.00183
Cu8 0.00059 -0.00022 -0.00122
Cu9 -0.00059 -0.00058 0.00034
Br1 0.00150 0.00014 0.00022
Br2 -0.09760 -0.01889 -0.00876
Br3 0.00139 -0.03713 -0.00641
Br4 0.00297 0.00038 -0.00199
Br5 0.00139 0.00285 0.00059
Br6 -0.00148 -0.00084 0.00148
Br7 0.00536 -0.00038 0.00503
Br8 0.00011 -0.00100 -0.00202
Br9 0.00075 -0.00083 -0.00020
Br10 0.00470 -0.00202 -0.00044
Br11 -0.01523 0.01392 -0.01941
Br12 0.00446 0.00146 -0.01045
Br13 -0.04375 -0.00819 0.06595
Br14 -0.00141 -0.00444 -0.00062
Br15 0.00145 0.00099 0.00360
Br16 0.00022 -0.00050 0.00004
Br17 0.00678 -0.00145 0.00128
Br18 -0.00122 -0.00144 0.00044
Br19 0.00040 -0.00013 0.00077
Br20 -0.00019 0.00039 -0.00055
Br21 0.00030 0.00022 -0.00060
Br22 0.02389 0.00889 0.00791
Br23 0.00010 -0.00042 0.00093
Br24 0.00008 -0.00044 0.00111
Br25 0.00213 0.00099 -0.00164
Br26 -0.00127 0.00035 -0.00002
Br27 0.00253 -0.00133 0.00244
Br28 0.00058 -0.00031 -0.00317
Br29 -0.00143 -0.00157 -0.00038
Br30 -0.00011 0.00020 -0.00064
Br31 0.00126 0.00189 0.00088
Br32 -0.00183 0.00000 -0.00188
Br33 0.00076 -0.00052 -0.00201
Br34 -0.00080 -0.00066 -0.00035
Br35 0.00286 0.00022 -0.00112
Br36 -0.00254 0.00362 -0.00275
Pd1 0.07829 0.02017 0.00454
Pd2 0.01562 0.01495 -0.00700
Hg1 -0.00131 0.00008 -0.00003
Hg2 0.00190 -0.00064 0.00201
Hg3 0.00061 0.00122 0.00023
Hg4 -0.00067 0.00043 -0.00062
Hg5 0.00335 0.00051 0.00536
Hg6 -0.00093 0.00132 0.00032

Br2 moved by -0.01500 -0.00002 -0.00002
Na1 -0.00137 0.00234 -0.00262
Na2 -0.00034 0.00031 0.00040
Na3 0.00126 -0.00257 0.00356
Na4 -0.00422 0.00043 0.00266
Na5 -0.00127 0.00224 -0.00336
Na6 -0.00013 0.00014 -0.00045
Na7 -0.00066 0.00039 0.00043
Na8 0.00099 0.00006 -0.00017
Na9 0.00195 0.00046 -0.00058
Ca1 -0.00071 0.00039 -0.00079
Cu1 -0.00042 -0.00008 0.00051
Cu2 -0.00959 0.00642 -0.00206
Cu3 0.00003 0.00121 0.00160
Cu4 0.00045 0.00021 0.00402
Cu5 -0.00059 0.00009 0.00060
Cu6 0.01896 0.00736 -0.04360
Cu7 -0.00293 -0.00090 0.00208
Cu8 0.00083 -0.00010 -0.00115
Cu9 -0.00074 0.00033 0.00065
Br1 0.00100 0.00032 -0.00002
Br2 0.10068 0.02146 0.00948
Br3 0.00130 -0.03930 -0.00882
Br4 -0.00041 0.00034 0.00087
Br5 0.00083 0.00231 -0.00045
Br6 -0.00110 0.00080 0.00108
Br7 -0.00619 0.00147 -0.00383
Br8 -0.00116 -0.00241 0.00011
Br9 0.00065 -0.00123 -0.00003
Br10 0.00537 0.00333 -0.00029
Br11 -0.01496 0.01360 -0.01931
Br12 0.00421 0.00116 -0.01095
Br13 -0.04413 -0.00694 0.06617
Br14 -0.00219 -0.00404 -0.00063
Br15 0.00148 0.00099 0.00337
Br16 0.00019 -0.00041 -0.00005
Br17 -0.00513 -0.00417 0.00009
Br18 -0.00186 -0.00180 0.00080
Br19 0.00023 -0.00013 0.00095
Br20 -0.00010 0.00029 -0.00028
Br21 -0.00019 0.00021 -0.00066
Br22 0.02378 0.00852 0.00778
Br23 0.00009 -0.00045 0.00131
Br24 -0.00026 -0.00001 0.00084
Br25 0.00240 0.00069 -0.00134
Br26 -0.00138 0.00032 -0.00019
Br27 -0.00209 0.00057 -0.00141
Br28 -0.00108 0.00136 -0.00215
Br29 -0.00150 -0.00104 -0.00004
Br30 0.00001 -0.00024 -0.00027
Br31 -0.00004 -0.00028 -0.00109
Br32 -0.00156 -0.00054 -0.00163
Br33 0.00075 -0.00048 0.00030
Br34 -0.00095 -0.00042 -0.00092
Br35 0.00154 -0.00003 -0.00049
Br36 0.00080 -0.00400 0.00381
Pd1 -0.08046 -0.02338 -0.00576
Pd2 0.01388 0.01358 -0.00668
Hg1 -0.00036 0.00075 0.00219
Hg2 0.00147 -0.00076 0.00301
Hg3 0.00153 0.00131 -0.00173
Hg4 -0.00028 0.00066 -0.00229
Hg5 0.00284 0.00033 0.00594
Hg6 0.00084 -0.00102 0.00148

Br2 moved by -0.00515 0.01409 -0.00001
Na1 -0.00445 0.00825 -0.00944
Na2 -0.00023 -0.00001 0.00044
Na3 0.00108 -0.00281 0.00363
Na4 -0.00602 0.00601 0.00792
Na5 -0.00189 0.00645 -0.00837
Na6 -0.00016 -0.00019 -0.00061
Na7 -0.00041 0.00025 0.00071
Na8 0.00095 0.00043 -0.00063
Na9 0.00197 0.00052 -0.00049
Ca1 -0.00060 0.00081 -0.00034
Cu1 -0.00024 -0.00028 0.00035
Cu2 -0.01016 0.00814 -0.00198
Cu3 0.00078 0.00091 0.00022
Cu4 0.00057 -0.00013 0.00447
Cu5 -0.00062 0.00004 0.00057
Cu6 0.01880 0.00660 -0.04383
Cu7 -0.00323 -0.00093 0.00192
Cu8 0.00074 -0.00016 -0.00112
Cu9 -0.00060 -0.00012 0.00049
Br1 0.00108 0.00025 -0.00006
Br2 0.01340 -0.04139 0.01979
Br3 0.00178 -0.03625 -0.00700
Br4 0.00074 0.00031 -0.00019
Br5 0.00122 0.00254 0.00012
Br6 -0.00283 0.00297 0.00142
Br7 -0.00725 -0.00117 -0.00181
Br8 -0.00013 -0.00144 -0.00122
Br9 0.00072 -0.00105 -0.00005
Br10 0.00412 0.00543 -0.00024
Br11 -0.01515 0.01391 -0.01943
Br12 0.00424 0.00119 -0.01078
Br13 -0.04397 -0.00728 0.06600
Br14 -0.00188 -0.00425 -0.00065
Br15 0.00151 0.00101 0.00351
Br16 0.00022 -0.00046 0.00004
Br17 0.00198 -0.00683 0.00074
Br18 -0.00153 -0.00169 0.00058
Br19 0.00031 -0.00016 0.00087
Br20 -0.00015 0.00033 -0.00035
Br21 0.00001 0.00028 -0.00062
Br22 0.02401 0.00885 0.00791
Br23 0.00013 -0.00043 0.00121
Br24 -0.00007 -0.00024 0.00098
Br25 0.00214 0.00093 -0.00164
Br26 -0.00138 0.00029 -0.00012
Br27 -0.00053 -0.00044 0.00003
Br28 -0.00077 0.00096 -0.00208
Br29 -0.00154 -0.00125 0.00002
Br30 -0.00007 -0.00008 -0.00049
Br31 0.00086 0.00121 0.00005
Br32 -0.00176 -0.00013 -0.00172
Br33 0.00084 -0.00090 -0.00095
Br34 -0.00084 -0.00054 -0.00075
Br35 0.00194 -0.00006 -0.00065
Br36 0.00441 0.00116 -0.00017
Pd1 -0.00155 0.01509 -0.00776
Pd2 0.01390 0.01369 -0.00670
Hg1 -0.00090 0.00060 0.00119
Hg2 0.00273 -0.00097 0.00262
Hg3 0.00117 0.00133 -0.00098
Hg4 -0.00062 0.00052 -0.00126
Hg5 0.00298 0.00040 0.00564
Hg6 0.00021 -0.00002 0.00102

Br2 moved by 0.00515 -0.01409 0.00001
Na1 0.00384 -0.00836 0.00940
Na2 -0.00074 0.00093 0.00069
Na3 0.00105 -0.00267 0.00362
Na4 -0.00022 -0.00707 -0.00547
Na5 0.00045 -0.00748 0.00681
Na6 -0.00058 0.00066 -0.00081
Na7 -0.00042 0.00016 0.00065
Na8 0.00043 0.00033 -0.00064
Na9 0.00185 0.00068 -0.00042
Ca1 -0.00055 0.00057 -0.00018
Cu1 -0.00001 -0.00015 0.00088
Cu2 -0.01006 0.00817 -0.00180
Cu3 0.00079 0.00049 0.00032
Cu4 0.00044 0.00000 0.00437
Cu5 -0.00051 0.00002 0.00062
Cu6 0.01906 0.00768 -0.04388
Cu7 -0.00319 -0.00087 0.00199
Cu8 0.00068 -0.00017 -0.00126
Cu9 -0.00072 -0.00013 0.00051
Br1 0.00141 0.00021 0.00026
Br2 -0.01692 0.04161 -0.01895
Br3 0.00091 -0.04021 -0.00825
Br4 0.00178 0.00042 -0.00087
Br5 0.00099 0.00260 0.00001
Br6 0.00021 -0.00289 0.00115
Br7 0.00651 0.00219 0.00310
Br8 -0.00092 -0.00198 -0.00068
Br9 0.00067 -0.00101 -0.00018
Br10 0.00599 -0.00425 -0.00049
Br11 -0.01504 0.01361 -0.01929
Br12 0.00444 0.00144 -0.01061
Br13 -0.04390 -0.00787 0.06612
Br14 -0.00174 -0.00424 -0.00060
Br15 0.00142 0.00098 0.00346
Br16 0.00019 -0.00046 -0.00005
Br17 0.00005 0.00137 0.00060
Br18 -0.00156 -0.00156 0.00066
Br19 0.00032 -0.00011 0.00085
Br20 -0.00014 0.00034 -0.00048
Br21 0.00009 0.00016 -0.00064
Br22 0.02365 0.00855 0.00777
Br23 0.00006 -0.00043 0.00102
Br24 -0.00011 -0.00020 0.00097
Br25 0.00239 0.00075 -0.00134
Br26 -0.00127 0.00037 -0.00010
Br27 0.00091 -0.00030 0.00094
Br28 0.00027 0.00008 -0.00325
Br29 -0.00139 -0.00136 -0.00044
Br30 -0.00003 0.00004 -0.00042
Br31 0.00036 0.00038 -0.00029
Br32 -0.00163 -0.00040 -0.00179
Br33 0.00067 -0.00010 -0.00076
Br34 -0.00093 -0.00055 -0.00053
Br35 0.00247 0.00027 -0.00097
Br36 -0.00631 -0.00147 0.00118
Pd1 0.00545 -0.01592 0.00679
Pd2 0.01561 0.01485 -0.00698
Hg1 -0.00077 0.00024 0.00098
Hg2 0.00068 -0.00044 0.00240
Hg3 0.00098 0.00120 -0.00054
Hg4 -0.00033 0.00057 -0.00165
Hg5 0.00321 0.00045 0.00565
Hg6 -0.00030 0.00030 0.00080

Br2 moved by -0.00390 -0.00590 0.01323
Na1 0.00474 -0.01029 0.01125
Na2 -0.00052 0.00057 0.00065
Na3 0.00114 -0.00270 0.00358
Na4 -0.00478 0.00218 0.00616
Na5 0.00034 -0.00844 0.00839
Na6 -0.00034 0.00040 -0.00059
Na7 -0.00072 0.00055 0.00028
Na8 0.00068 0.00016 -0.00034
Na9 0.00189 0.00053 -0.00062
Ca1 -0.00064 -0.00019 -0.00112
Cu1 -0.00003 -0.00048 0.00040
Cu2 -0.00987 0.00749 -0.00186
Cu3 0.00103 0.00060 0.00063
Cu4 0.00041 0.00021 0.00404
Cu5 -0.00058 0.00006 0.00055
Cu6 0.01887 0.00701 -0.04377
Cu7 -0.00348 -0.00107 0.00157
Cu8 0.00075 -0.00008 -0.00129
Cu9 -0.00076 -0.00001 0.00053
Br1 0.00133 0.00018 0.00023
Br2 0.02447 0.04101 -0.04540
Br3 0.00155 -0.03782 -0.00798
Br4 0.00014 0.00035 0.00005
Br5 0.00168 0.00311 0.00169
Br6 -0.00039 -0.00094 0.00093
Br7 0.00815 0.00200 0.00124
Br8 -0.00131 -0.00241 -0.00027
Br9 0.00069 -0.00104 -0.00007
Br10 0.00557 -0.00044 -0.00082
Br11 -0.01502 0.01368 -0.01929
Br12 0.00424 0.00125 -0.01082
Br13 -0.04400 -0.00738 0.06608
Br14 -0.00199 -0.00406 -0.00060
Br15 0.00143 0.00101 0.00348
Br16 0.00037 -0.00025 0.00010
Br17 -0.00262 -0.00152 -0.00309
Br18 -0.00178 -0.00175 0.00081
Br19 0.00015 -0.00009 0.00099
Br20 -0.00006 0.00027 -0.00043
Br21 -0.00009 0.00015 -0.00072
Br22 0.02377 0.00856 0.00809
Br23 0.00000 -0.00055 0.00124
Br24 -0.00008 -0.00014 0.00099
Br25 0.00251 0.00061 -0.00127
Br26 -0.00135 0.00046 -0.00004
Br27 0.00035 -0.00002 0.00018
Br28 -0.00085 0.00116 -0.00238
Br29 -0.00157 -0.00099 -0.00013
Br30 0.00007 -0.00006 -0.00014
Br31 0.00051 0.00065 -0.00052
Br32 -0.00163 -0.00037 -0.00178
Br33 0.00032 -0.00026 0.00227
Br34 -0.00093 -0.00055 -0.00060
Br35 0.00211 0.00006 -0.00083
Br36 -0.00796 -0.00545 0.00300
Pd1 -0.02544 -0.02067 0.01616
Pd2 0.01483 0.01416 -0.00665
Hg1 -0.00118 0.00000 0.00141
Hg2 0.00125 -0.00081 0.00297
Hg3 0.00157 0.00122 -0.00122
Hg4 -0.00007 0.00093 -0.00209
Hg5 0.00299 0.00031 0.00571
Hg6 0.00010 -0.00005 0.00100

Br2 moved by 0.00390 0.00590 -0.01323
Na1 -0.00517 0.00993 -0.01123
Na2 -0.00045 0.00035 0.00046
Na3 0.00099 -0.00279 0.00367
Na4 -0.00153 -0.00318 -0.00345
Na5 -0.00190 0.00773 -0.01011
Na6 -0.00040 0.00007 -0.00082
Na7 -0.00010 -0.00014 0.00109
Na8 0.00070 0.00059 -0.00093
Na9 0.00193 0.00067 -0.00028
Ca1 -0.00051 0.00159 0.00061
Cu1 -0.00021 0.00005 0.00083
Cu2 -0.01036 0.00881 -0.00192
Cu3 0.00053 0.00080 -0.00010
Cu4 0.00060 -0.00034 0.00481
Cu5 -0.00055 0.00000 0.00065
Cu6 0.01898 0.00727 -0.04394
Cu7 -0.00295 -0.00072 0.00234
Cu8 0.00068 -0.00025 -0.00108
Cu9 -0.00057 -0.00025 0.00046
Br1 0.00116 0.00028 -0.00003
Br2 -0.02681 -0.04042 0.04606
Br3 0.00115 -0.03860 -0.00725
Br4 0.00239 0.00037 -0.00113
Br5 0.00055 0.00205 -0.00149
Br6 -0.00219 0.00090 0.00164
Br7 -0.00885 -0.00087 0.00007
Br8 0.00028 -0.00100 -0.00164
Br9 0.00070 -0.00102 -0.00015
Br10 0.00450 0.00177 0.00008
Br11 -0.01517 0.01384 -0.01943
Br12 0.00443 0.00138 -0.01057
Br13 -0.04387 -0.00776 0.06604
Br14 -0.00161 -0.00443 -0.00065
Br15 0.00149 0.00097 0.00349
Br16 0.00004 -0.00067 -0.00010
Br17 0.00457 -0.00392 0.00438
Br18 -0.00131 -0.00150 0.00043
Br19 0.00048 -0.00017 0.00073
Br20 -0.00024 0.00041 -0.00041
Br21 0.00019 0.00028 -0.00054
Br22 0.02389 0.00884 0.00760
Br23 0.00019 -0.00032 0.00099
Br24 -0.00010 -0.00031 0.00095
Br25 0.00202 0.00108 -0.00171
Br26 -0.00130 0.00020 -0.00018
Br27 0.00000 -0.00071 0.00077
Br28 0.00036 -0.00012 -0.00296
Br29 -0.00137 -0.00162 -0.00029
Br30 -0.00017 0.00002 -0.00077
Br31 0.00071 0.00093 0.00029
Br32 -0.00176 -0.00016 -0.00173
Br33 0.00120 -0.00075 -0.00406
Br34 -0.00083 -0.00054 -0.00068
Br35 0.00229 0.00015 -0.00079
Br36 0.00589 0.00494 -0.00195
Pd1 0.02838 0.01933 -0.01711
Pd2 0.01465 0.01438 -0.00704
Hg1 -0.00049 0.00085 0.00077
Hg2 0.00214 -0.00061 0.00203
Hg3 0.00056 0.00132 -0.00030
Hg4 -0.00089 0.00016 -0.00082
Hg5 0.00321 0.00054 0.00558
Hg6 -0.00018 0.00032 0.00083

Br3 moved by 0.01500 0.00002 0.00002
Na1 -0.00034 0.00009 -0.00027
Na2 -0.00068 0.00062 0.00030
Na3 0.00131 -0.00292 0.00388
Na4 0.01139 0.00816 0.00150
Na5 -0.00076 -0.00068 -0.00058
Na6 -0.00039 0.00036 -0.00084
Na7 -0.00047 0.00020 0.00074
Na8 0.00067 0.00043 -0.00068
Na9 0.00190 0.00081 -0.00024
Ca1 -0.00005 0.00043 0.00002
Cu1 -0.00019 -0.00020 0.00063
Cu2 -0.01060 0.00839 -0.00180
Cu3 0.00076 0.00077 0.00040
Cu4 0.00048 -0.00004 0.00469
Cu5 -0.00064 0.00013 0.00057
Cu6 0.01714 0.01256 -0.04299
Cu7 -0.00304 -0.00090 0.00167
Cu8 0.00072 -0.00018 -0.00119
Cu9 -0.00066 -0.00010 0.00049
Br1 0.00123 0.00024 0.00014
Br2 -0.00146 0.00053 0.00071
Br3 -0.04613 -0.05120 -0.02300
Br4 0.00138 0.00044 -0.00050
Br5 0.00120 0.00263 0.00020
Br6 -0.00122 -0.00001 0.00135
Br7 -0.00018 -0.00006 0.00088
Br8 -0.00049 -0.00168 -0.00114
Br9 0.00074 -0.00106 -0.00009
Br10 0.00885 -0.00289 0.00673
Br11 -0.01384 0.01234 -0.01948
Br12 0.00424 0.00129 -0.01073
Br13 -0.04309 -0.00037 0.05609
Br14 -0.00150 -0.00451 -0.00042
Br15 0.00169 0.00094 0.00342
Br16 0.00018 -0.00051 0.00109
Br17 0.00253 -0.00336 -0.00018
Br18 -0.00160 -0.00156 0.00059
Br19 0.00035 -0.00004 0.00086
Br20 -0.00015 0.00035 -0.00046
Br21 -0.00006 0.00020 -0.00058
Br22 0.02742 0.01191 0.01199
Br23 0.00025 -0.00026 0.00131
Br24 -0.00018 -0.00018 0.00096
Br25 0.00241 0.00078 -0.00156
Br26 -0.00149 0.00028 -0.00019
Br27 0.00018 -0.00040 0.00043
Br28 -0.00023 0.00049 -0.00269
Br29 0.00098 -0.00145 -0.00231
Br30 -0.00011 -0.00001 -0.00051
Br31 0.00062 0.00084 -0.00016
Br32 -0.00579 -0.00179 -0.00020
Br33 0.00066 -0.00042 -0.00094
Br34 -0.00084 -0.00052 -0.00069
Br35 0.00217 0.00015 -0.00078
Br36 -0.00090 -0.00031 0.00015
Pd1 0.00130 -0.00102 -0.00108
Pd2 0.04097 0.01073 0.00677
Hg1 -0.00063 0.00039 0.00100
Hg2 0.00169 -0.00057 0.00225
Hg3 0.00082 0.00098 -0.00076
Hg4 -0.00076 -0.00009 -0.00130
Hg5 0.00228 0.00073 0.00561
Hg6 -0.00006 0.00006 0.00091

Br3 moved by -0.01500 -0.00002 -0.00002
Na1 -0.00042 0.00006 -0.00024
Na2 -0.00029 0.00030 0.00082
Na3 0.00082 -0.00256 0.00338
Na4 -0.01708 -0.00849 0.00133
Na5 -0.00067 -0.00062 -0.00061
Na6 -0.00035 0.00011 -0.00057
Na7 -0.00036 0.00021 0.00062
Na8 0.00071 0.00032 -0.00058
Na9 0.00192 0.00039 -0.00066
Ca1 -0.00111 0.00095 -0.00054
Cu1 -0.00006 -0.00024 0.00060
Cu2 -0.00962 0.00789 -0.00199
Cu3 0.00080 0.00063 0.00015
Cu4 0.00053 -0.00008 0.00414
Cu5 -0.00049 -0.00007 0.00063
Cu6 0.02086 0.00177 -0.04461
Cu7 -0.00338 -0.00088 0.00224
Cu8 0.00070 -0.00015 -0.00118
Cu9 -0.00066 -0.00015 0.00051
Br1 0.00126 0.00022 0.00006
Br2 -0.00155 -0.00043 -0.00020
Br3 0.04792 -0.02559 0.00742
Br4 0.00114 0.00029 -0.00056
Br5 0.00101 0.00251 -0.00006
Br6 -0.00136 -0.00003 0.00122
Br7 -0.00047 0.00112 0.00049
Br8 -0.00056 -0.00175 -0.00075
Br9 0.00065 -0.00100 -0.00014
Br10 0.00137 0.00413 -0.00724
Br11 -0.01638 0.01521 -0.01923
Br12 0.00443 0.00134 -0.01065
Br13 -0.04478 -0.01490 0.07613
Br14 -0.00213 -0.00397 -0.00084
Br15 0.00124 0.00104 0.00355
Br16 0.00024 -0.00042 -0.00112
Br17 -0.00050 -0.00204 0.00154
Br18 -0.00149 -0.00169 0.00066
Br19 0.00028 -0.00022 0.00086
Br20 -0.00015 0.00033 -0.00037
Br21 0.00016 0.00023 -0.00068
Br22 0.02023 0.00547 0.00367
Br23 -0.00006 -0.00060 0.00093
Br24 0.00000 -0.00027 0.00099
Br25 0.00212 0.00090 -0.00142
Br26 -0.00116 0.00038 -0.00003
Br27 0.00019 -0.00034 0.00053
Br28 -0.00026 0.00055 -0.00265
Br29 -0.00385 -0.00116 0.00184
Br30 0.00002 -0.00003 -0.00040
Br31 0.00060 0.00074 -0.00008
Br32 0.00237 0.00123 -0.00326
Br33 0.00085 -0.00059 -0.00077
Br34 -0.00092 -0.00057 -0.00060
Br35 0.00224 0.00005 -0.00084
Br36 -0.00093 -0.00001 0.00080
Pd1 0.00220 0.00000 0.00012
Pd2 -0.01154 0.01780 -0.02046
Hg1 -0.00104 0.00045 0.00119
Hg2 0.00170 -0.00085 0.00277
Hg3 0.00133 0.00155 -0.00077
Hg4 -0.00019 0.00118 -0.00161
Hg5 0.00392 0.00012 0.00568
Hg6 -0.00003 0.00022 0.00091

Br3 moved by -0.00515 0.01409 -0.00001
Na1 -0.00066 0.00050 -0.00040
Na2 -0.00040 0.00049 0.00040
Na3 0.00055 -0.00336 0.00395
Na4 -0.00264 -0.00016 0.00129
Na5 -0.00081 -0.00120 -0.00050
Na6 0.00027 0.00027 -0.00066
Na7 -0.00037 0.00008 0.00084
Na8 0.00090 0.00009 -0.00058
Na9 0.00189 0.00065 -0.00042
Ca1 -0.00134 0.00058 0.00058
Cu1 -0.00009 -0.00029 0.00060
Cu2 -0.00938 0.00788 -0.00224
Cu3 0.00109 0.00068 -0.00031
Cu4 0.00089 0.00001 0.00359
Cu5 -0.00020 -0.00034 0.00090
Cu6 0.02535 0.03747 -0.03273
Cu7 -0.00292 -0.00026 0.00183
Cu8 0.00082 -0.00015 -0.00111
Cu9 -0.00070 -0.00019 0.00060
Br1 0.00107 0.00010 -0.00005
Br2 -0.00048 0.00226 0.00188
Br3 0.00582 -0.12140 0.02712
Br4 0.00132 0.00039 -0.00047
Br5 0.00100 0.00246 -0.00005
Br6 -0.00139 0.00029 0.00145
Br7 -0.00141 0.00381 0.00029
Br8 -0.00043 -0.00157 -0.00093
Br9 0.00052 -0.00089 -0.00033
Br10 0.00130 -0.00116 -0.00165
Br11 -0.01860 0.02054 -0.01796
Br12 0.00444 0.00132 -0.01035
Br13 -0.03439 -0.00180 0.05994
Br14 -0.00244 -0.00407 -0.00093
Br15 0.00147 0.00095 0.00347
Br16 0.00005 -0.00066 -0.00268
Br17 -0.00129 -0.00179 0.00163
Br18 -0.00151 -0.00154 0.00059
Br19 0.00032 -0.00020 0.00033
Br20 -0.00025 0.00034 -0.00034
Br21 0.00000 0.00056 -0.00050
Br22 0.02788 0.01291 0.01127
Br23 0.00029 -0.00017 0.00138
Br24 -0.00011 -0.00037 0.00099
Br25 0.00208 0.00088 -0.00138
Br26 -0.00115 0.00039 -0.00030
Br27 0.00018 -0.00041 0.00055
Br28 -0.00028 0.00111 -0.00235
Br29 -0.00196 -0.00170 0.00031
Br30 0.00009 0.00009 -0.00083
Br31 0.00071 0.00101 -0.00025
Br32 -0.00253 0.00186 -0.00829
Br33 0.00114 0.00020 -0.00150
Br34 -0.00089 -0.00055 -0.00075
Br35 0.00221 -0.00013 -0.00089
Br36 -0.00057 -0.00052 0.00187
Pd1 0.00162 -0.00021 0.00058
Pd2 -0.00145 0.04442 -0.04477
Hg1 -0.00101 0.00047 0.00143
Hg2 0.00241 -0.00230 0.00213
Hg3 0.00131 0.00116 -0.00033
Hg4 -0.00078 -0.00013 -0.00146
Hg5 0.00333 0.00086 0.00545
Hg6 0.00010 0.00045 0.00106

Br3 moved by 0.00515 -0.01409 0.00001
Na1 -0.00011 -0.00034 -0.00011
Na2 -0.00056 0.00043 0.00072
Na3 0.00159 -0.00213 0.00332
Na4 -0.00378 -0.00073 0.00152
Na5 -0.00062 -0.00010 -0.00068
Na6 -0.00102 0.00019 -0.00074
Na7 -0.00045 0.00032 0.00053
Na8 0.00049 0.00066 -0.00068
Na9 0.00192 0.00055 -0.00048
Ca1 0.00018 0.00081 -0.00109
Cu1 -0.00015 -0.00014 0.00063
Cu2 -0.01084 0.00842 -0.00155
Cu3 0.00048 0.00072 0.00085
Cu4 0.00012 -0.00014 0.00525
Cu5 -0.00093 0.00039 0.00031
Cu6 0.01169 -0.02547 -0.05563
Cu7 -0.00349 -0.00152 0.00206
Cu8 0.00060 -0.00019 -0.00127
Cu9 -0.00062 -0.00006 0.00040
Br1 0.00142 0.00036 0.00025
Br2 -0.00248 -0.00212 -0.00133
Br3 -0.00259 0.04828 -0.04401
Br4 0.00119 0.00033 -0.00059
Br5 0.00122 0.00268 0.00019
Br6 -0.00119 -0.00032 0.00112
Br7 0.00072 -0.00262 0.00105
Br8 -0.00061 -0.00185 -0.00096
Br9 0.00088 -0.00116 0.00011
Br10 0.00876 0.00251 0.00090
Br11 -0.01151 0.00681 -0.02078
Br12 0.00424 0.00131 -0.01104
Br13 -0.05355 -0.01334 0.07228
Br14 -0.00120 -0.00442 -0.00033
Br15 0.00148 0.00103 0.00352
Br16 0.00037 -0.00029 0.00266
Br17 0.00329 -0.00362 -0.00027
Br18 -0.00158 -0.00170 0.00065
Br19 0.00032 -0.00006 0.00138
Br20 -0.00005 0.00034 -0.00049
Br21 0.00010 -0.00012 -0.00076
Br22 0.01977 0.00444 0.00438
Br23 -0.00009 -0.00069 0.00086
Br24 -0.00007 -0.00008 0.00096
Br25 0.00244 0.00080 -0.00160
Br26 -0.00151 0.00027 0.00008
Br27 0.00020 -0.00032 0.00042
Br28 -0.00020 -0.00006 -0.00298
Br29 -0.00097 -0.00091 -0.00072
Br30 -0.00019 -0.00013 -0.00008
Br31 0.00050 0.00057 0.00002
Br32 -0.00081 -0.00250 0.00504
Br33 0.00038 -0.00118 -0.00023
Br34 -0.00087 -0.00054 -0.00053
Br35 0.00219 0.00034 -0.00074
Br36 -0.00125 0.00019 -0.00090
Pd1 0.00184 -0.00078 -0.00146
Pd2 0.03130 -0.01679 0.03299
Hg1 -0.00066 0.00037 0.00075
Hg2 0.00098 0.00089 0.00289
Hg3 0.00084 0.00138 -0.00120
Hg4 -0.00018 0.00120 -0.00145
Hg5 0.00284 0.00001 0.00584
Hg6 -0.00019 -0.00017 0.00076

Br3 moved by -0.00390 -0.00590 0.01323
Na1 -0.00036 -0.00004 -0.00011
Na2 -0.00002 0.00012 0.00093
Na3 0.00149 -0.00221 0.00336
Na4 -0.00786 -0.00292 0.00097
Na5 -0.00068 -0.00034 -0.00045
Na6 -0.00091 0.00001 -0.00057
Na7 -0.00051 0.00030 0.00041
Na8 0.00061 0.00049 -0.00047
Na9 0.00193 0.00029 -0.00082
Ca1 -0.00061 0.00107 -0.00149
Cu1 -0.00022 -0.00012 0.00044
Cu2 -0.01084 0.00878 -0.00145
Cu3 0.00098 0.00065 0.00046
Cu4 0.00042 -0.00011 0.00442
Cu5 -0.00087 0.00041 0.00033
Cu6 0.01569 -0.00791 -0.05083
Cu7 -0.00337 -0.00132 0.00151
Cu8 0.00065 -0.00020 -0.00129
Cu9 -0.00065 -0.00006 0.00027
Br1 0.00132 0.00032 0.00022
Br2 -0.00088 -0.00009 -0.00021
Br3 0.00453 0.03249 -0.08610
Br4 0.00118 0.00028 -0.00078
Br5 0.00120 0.00264 0.00020
Br6 -0.00128 -0.00022 0.00098
Br7 -0.00016 0.00007 0.00006
Br8 -0.00053 -0.00174 -0.00104
Br9 0.00088 -0.00113 0.00012
Br10 0.00833 0.00323 -0.00169
Br11 -0.01469 0.01327 -0.02067
Br12 0.00417 0.00127 -0.01105
Br13 -0.05448 -0.01755 0.07565
Br14 -0.00124 -0.00437 -0.00034
Br15 0.00139 0.00103 0.00358
Br16 0.00112 -0.00103 0.00523
Br17 0.00040 -0.00307 0.00109
Br18 -0.00156 -0.00172 0.00070
Br19 0.00033 -0.00019 0.00154
Br20 -0.00011 0.00030 -0.00036
Br21 0.00020 -0.00001 -0.00089
Br22 0.02451 0.00839 0.00792
Br23 0.00008 -0.00048 0.00123
Br24 -0.00005 -0.00014 0.00106
Br25 0.00229 0.00088 -0.00149
Br26 -0.00135 0.00031 0.00018
Br27 0.00015 -0.00030 0.00045
Br28 -0.00021 0.00016 -0.00269
Br29 -0.00394 -0.00100 0.00161
Br30 -0.00007 -0.00013 -0.00004
Br31 0.00056 0.00063 0.00003
Br32 0.00208 -0.00502 0.00260
Br33 0.00051 -0.00115 -0.00026
Br34 -0.00100 -0.00054 -0.00053
Br35 0.00206 0.00029 -0.00078
Br36 -0.00148 0.00095 0.00318
Pd1 0.00071 0.00227 0.00090
Pd2 0.02645 -0.02858 0.05618
Hg1 -0.00083 0.00035 0.00072
Hg2 0.00130 0.00015 0.00379
Hg3 0.00097 0.00169 -0.00108
Hg4 -0.00049 0.00059 -0.00147
Hg5 0.00266 0.00016 0.00597
Hg6 0.00009 -0.00013 0.00067

Br3 moved by 0.00390 0.00590 -0.01323
Na1 -0.00039 0.00019 -0.00041
Na2 -0.00095 0.00082 0.00019
Na3 0.00066 -0.00327 0.00390
Na4 0.00157 0.00210 0.00190
Na5 -0.00075 -0.00096 -0.00073
Na6 0.00015 0.00046 -0.00084
Na7 -0.00031 0.00011 0.00095
Na8 0.00077 0.00026 -0.00080
Na9 0.00188 0.00092 -0.00008
Ca1 -0.00053 0.00032 0.00099
Cu1 -0.00002 -0.00031 0.00079
Cu2 -0.00939 0.00752 -0.00234
Cu3 0.00058 0.00076 0.00009
Cu4 0.00060 -0.00001 0.00441
Cu5 -0.00026 -0.00036 0.00086
Cu6 0.02224 0.02229 -0.03706
Cu7 -0.00303 -0.00045 0.00240
Cu8 0.00077 -0.00013 -0.00108
Cu9 -0.00068 -0.00019 0.00073
Br1 0.00118 0.00014 -0.00002
Br2 -0.00213 0.00018 0.00073
Br3 -0.00315 -0.10573 0.06675
Br4 0.00135 0.00045 -0.00028
Br5 0.00102 0.00251 -0.00006
Br6 -0.00130 0.00018 0.00158
Br7 -0.00050 0.00099 0.00131
Br8 -0.00052 -0.00169 -0.00085
Br9 0.00051 -0.00093 -0.00034
Br10 0.00179 -0.00181 0.00085
Br11 -0.01553 0.01429 -0.01805
Br12 0.00451 0.00136 -0.01034
Br13 -0.03358 0.00211 0.05672
Br14 -0.00237 -0.00412 -0.00091
Br15 0.00156 0.00095 0.00340
Br16 -0.00075 0.00013 -0.00547
Br17 0.00164 -0.00236 0.00025
Br18 -0.00153 -0.00152 0.00054
Br19 0.00031 -0.00007 0.00018
Br20 -0.00019 0.00038 -0.00047
Br21 -0.00010 0.00044 -0.00037
Br22 0.02321 0.00903 0.00780
Br23 0.00012 -0.00038 0.00101
Br24 -0.00013 -0.00030 0.00089
Br25 0.00223 0.00079 -0.00148
Br26 -0.00131 0.00035 -0.00040
Br27 0.00022 -0.00044 0.00052
Br28 -0.00027 0.00086 -0.00264
Br29 0.00107 -0.00163 -0.00207
Br30 -0.00003 0.00009 -0.00088
Br31 0.00066 0.00094 -0.00028
Br32 -0.00528 0.00421 -0.00579
Br33 0.00101 0.00018 -0.00147
Br34 -0.00076 -0.00055 -0.00075
Br35 0.00234 -0.00009 -0.00084
Br36 -0.00036 -0.00125 -0.00219
Pd1 0.00278 -0.00324 -0.00188
Pd2 0.00412 0.05409 -0.06590
Hg1 -0.00083 0.00050 0.00146
Hg2 0.00208 -0.00154 0.00126
Hg3 0.00117 0.00084 -0.00045
Hg4 -0.00047 0.00048 -0.00144
Hg5 0.00351 0.00071 0.00532
Hg6 -0.00018 0.00040 0.00115

Br4 moved by 0.01500 0.00002 0.00002
Na1 -0.00042 0.00007 0.00003
Na2 -0.00037 -0.00004 0.00075
Na3 0.00113 -0.00287 0.00349
Na4 0.01033 0.00416 0.00362
Na5 -0.00119 -0.00012 -0.00032
Na6 -0.00022 0.00012 -0.00054
Na7 -0.00068 0.00063 0.00025
Na8 0.01565 0.00770 -0.00257
Na9 0.00205 0.00027 -0.00081
Ca1 -0.00117 0.00012 -0.00149
Cu1 -0.00008 -0.00014 0.00066
Cu2 -0.01009 0.00847 -0.00205
Cu3 0.00060 0.00060 -0.00001
Cu4 0.00031 -0.00020 0.00437
Cu5 -0.00149 -0.00024 0.00140
Cu6 0.01885 0.00701 -0.04392
Cu7 -0.00315 -0.00082 0.00196
Cu8 0.00026 -0.00022 -0.00079
Cu9 -0.00085 -0.00016 0.00055
Br1 0.00106 0.00019 -0.00021
Br2 0.00017 0.00011 -0.00048
Br3 0.00146 -0.03811 -0.00764
Br4 -0.04685 -0.01281 0.01182
Br5 0.00103 0.00251 0.00000
Br6 -0.00126 0.00005 0.00127
Br7 -0.00004 0.00061 0.00064
Br8 -0.00061 -0.00288 -0.00069
Br9 0.00078 -0.00101 -0.00029
Br10 0.00605 0.00156 -0.00097
Br11 -0.01497 0.01397 -0.01931
Br12 0.00423 0.00010 -0.01035
Br13 -0.04387 -0.00752 0.06605
Br14 0.00557 -0.00744 -0.00453
Br15 0.00111 0.00076 0.00329
Br16 0.00127 -0.00068 -0.00027
Br17 0.00279 -0.00272 0.00163
Br18 -0.00034 0.00172 -0.00170
Br19 -0.00034 0.00035 0.00497
Br20 0.00016 0.00037 -0.00043
Br21 0.00074 0.00114 0.00006
Br22 0.02381 0.00855 0.00785
Br23 -0.00014 -0.00056 0.00109
Br24 0.00015 0.00007 0.00092
Br25 0.00241 0.00085 -0.00146
Br26 -0.00109 0.00044 0.00010
Br27 0.00025 -0.00042 -0.00015
Br28 -0.00016 0.00049 -0.00264
Br29 -0.00078 0.00097 0.00207
Br30 0.00013 0.00000 -0.00017
Br31 0.00065 0.00080 -0.00012
Br32 -0.00162 -0.00019 -0.00158
Br33 0.00387 -0.00191 0.00236
Br34 -0.00081 -0.00049 -0.00059
Br35 0.00220 0.00010 -0.00082
Br36 -0.00079 -0.00023 0.00051
Pd1 0.00111 -0.00108 -0.00037
Pd2 0.01426 0.01441 -0.00716
Hg1 -0.00105 0.00063 0.00144
Hg2 0.00123 -0.00096 0.00246
Hg3 0.00386 0.00090 -0.01650
Hg4 0.00077 0.00090 -0.00180
Hg5 0.00408 0.00226 0.00572
Hg6 0.00001 -0.00014 0.00141

Br4 moved by -0.01500 -0.00002 -0.00002
Na1 -0.00034 0.00008 -0.00054
Na2 -0.00060 0.00096 0.00037
Na3 0.00100 -0.00261 0.00376
Na4 -0.01766 -0.00540 -0.00091
Na5 -0.00024 -0.00118 -0.00086
Na6 -0.00051 0.00035 -0.00087
Na7 -0.00015 -0.00022 0.00112
Na8 -0.01339 -0.00643 0.00122
Na9 0.00177 0.00092 -0.00010
Ca1 0.00001 0.00127 0.00098
Cu1 -0.00016 -0.00030 0.00058
Cu2 -0.01013 0.00782 -0.00173
Cu3 0.00097 0.00080 0.00056
Cu4 0.00070 0.00008 0.00447
Cu5 0.00035 0.00029 -0.00019
Cu6 0.01900 0.00727 -0.04379
Cu7 -0.00326 -0.00097 0.00195
Cu8 0.00117 -0.00010 -0.00159
Cu9 -0.00047 -0.00009 0.00044
Br1 0.00143 0.00026 0.00041
Br2 -0.00321 -0.00002 0.00101
Br3 0.00123 -0.03834 -0.00761
Br4 0.04955 0.01344 -0.01298
Br5 0.00118 0.00264 0.00014
Br6 -0.00132 -0.00009 0.00129
Br7 -0.00061 0.00045 0.00072
Br8 -0.00044 -0.00054 -0.00121
Br9 0.00061 -0.00105 0.00006
Br10 0.00400 -0.00025 0.00025
Br11 -0.01522 0.01355 -0.01941
Br12 0.00444 0.00252 -0.01104
Br13 -0.04400 -0.00763 0.06607
Br14 -0.00910 -0.00107 0.00317
Br15 0.00182 0.00122 0.00368
Br16 -0.00086 -0.00024 0.00027
Br17 -0.00069 -0.00272 -0.00027
Br18 -0.00277 -0.00500 0.00294
Br19 0.00092 -0.00062 -0.00330
Br20 -0.00046 0.00031 -0.00040
Br21 -0.00064 -0.00070 -0.00132
Br22 0.02385 0.00885 0.00784
Br23 0.00034 -0.00030 0.00114
Br24 -0.00033 -0.00053 0.00103
Br25 0.00212 0.00083 -0.00151
Br26 -0.00156 0.00022 -0.00032
Br27 0.00013 -0.00032 0.00115
Br28 -0.00033 0.00055 -0.00270
Br29 -0.00214 -0.00358 -0.00251
Br30 -0.00023 -0.00005 -0.00074
Br31 0.00056 0.00079 -0.00012
Br32 -0.00177 -0.00034 -0.00193
Br33 -0.00242 0.00094 -0.00416
Br34 -0.00094 -0.00059 -0.00069
Br35 0.00220 0.00010 -0.00080
Br36 -0.00105 -0.00008 0.00045
Pd1 0.00237 0.00007 -0.00057
Pd2 0.01524 0.01413 -0.00652
Hg1 -0.00061 0.00020 0.00073
Hg2 0.00216 -0.00045 0.00256
Hg3 -0.00178 0.00167 0.01543
Hg4 -0.00173 0.00020 -0.00111
Hg5 0.00212 -0.00142 0.00557
Hg6 -0.00009 0.00043 0.00040

Br4 moved by -0.00515 0.01409 -0.00001
Na1 -0.00036 0.00008 -0.00023
Na2 -0.00062 0.00008 0.00070
Na3 0.00108 -0.00278 0.00358
Na4 -0.00339 -0.00080 0.00136
Na5 -0.00033 -0.00081 -0.00074
Na6 -0.00039 0.00027 -0.00068
Na7 -0.00028 0.00003 0.00088
Na8 0.00216 0.00084 -0.00078
Na9 0.00195 0.00032 -0.00066
Ca1 -0.00077 0.00174 -0.00032
Cu1 -0.00013 -0.00028 0.00051
Cu2 -0.00985 0.00805 -0.00153
Cu3 0.00082 0.00075 0.00040
Cu4 0.00046 -0.00008 0.00445
Cu5 -0.00014 0.00031 0.00011
Cu6 0.01893 0.00703 -0.04385
Cu7 -0.00323 -0.00107 0.00196
Cu8 0.00026 -0.00022 -0.00070
Cu9 -0.00058 -0.00012 0.00046
Br1 0.00116 0.00019 -0.00007
Br2 -0.00207 -0.00002 0.00049
Br3 0.00138 -0.03820 -0.00766
Br4 0.00553 -0.01186 -0.00517
Br5 0.00110 0.00261 0.00012
Br6 -0.00130 -0.00002 0.00130
Br7 -0.00030 0.00047 0.00070
Br8 -0.00160 0.00144 -0.00116
Br9 0.00065 -0.00105 -0.00001
Br10 0.00544 0.00098 -0.00063
Br11 -0.01505 0.01393 -0.01931
Br12 0.00324 0.00415 -0.01091
Br13 -0.04392 -0.00758 0.06605
Br14 -0.00653 -0.00338 0.00151
Br15 0.00151 0.00111 0.00359
Br16 -0.00021 -0.00030 0.00022
Br17 0.00028 -0.00277 0.00029
Br18 0.00069 0.00082 -0.00152
Br19 0.00075 -0.00206 0.00037
Br20 -0.00007 0.00015 -0.00042
Br21 0.00067 0.00078 -0.00029
Br22 0.02375 0.00896 0.00786
Br23 0.00005 -0.00037 0.00094
Br24 0.00003 0.00015 0.00095
Br25 0.00214 0.00105 -0.00152
Br26 -0.00135 0.00032 0.00004
Br27 0.00011 -0.00014 0.00069
Br28 -0.00019 0.00049 -0.00254
Br29 0.00042 0.00063 0.00170
Br30 -0.00005 -0.00012 -0.00053
Br31 0.00061 0.00073 -0.00011
Br32 -0.00169 -0.00017 -0.00170
Br33 -0.00138 -0.00033 -0.00267
Br34 -0.00085 -0.00051 -0.00068
Br35 0.00226 0.00001 -0.00089
Br36 -0.00093 -0.00014 0.00045
Pd1 0.00190 -0.00029 -0.00052
Pd2 0.01460 0.01428 -0.00692
Hg1 -0.00080 0.00025 0.00090
Hg2 0.00141 -0.00072 0.00251
Hg3 0.00014 0.00410 0.00414
Hg4 -0.00021 -0.00021 -0.00070
Hg5 0.00328 -0.00075 0.00507
Hg6 -0.00018 0.00010 0.00118

Br4 moved by 0.00515 -0.01409 0.00001
Na1 -0.00039 0.00008 -0.00028
Na2 -0.00035 0.00084 0.00042
Na3 0.00105 -0.00270 0.00367
Na4 -0.00286 -0.00003 0.00148
Na5 -0.00110 -0.00048 -0.00044
Na6 -0.00034 0.00020 -0.00073
Na7 -0.00054 0.00038 0.00048
Na8 -0.00087 -0.00015 -0.00047
Na9 0.00187 0.00088 -0.00024
Ca1 -0.00038 -0.00035 -0.00020
Cu1 -0.00011 -0.00015 0.00072
Cu2 -0.01037 0.00824 -0.00225
Cu3 0.00074 0.00065 0.00016
Cu4 0.00055 -0.00004 0.00439
Cu5 -0.00099 -0.00025 0.00110
Cu6 0.01892 0.00725 -0.04385
Cu7 -0.00318 -0.00073 0.00195
Cu8 0.00116 -0.00010 -0.00167
Cu9 -0.00074 -0.00014 0.00054
Br1 0.00133 0.00027 0.00028
Br2 -0.00094 0.00012 0.00002
Br3 0.00132 -0.03824 -0.00758
Br4 -0.00298 0.01258 0.00352
Br5 0.00112 0.00254 0.00002
Br6 -0.00128 -0.00002 0.00126
Br7 -0.00035 0.00060 0.00065
Br8 0.00051 -0.00474 -0.00073
Br9 0.00074 -0.00100 -0.00022
Br10 0.00462 0.00034 -0.00009
Br11 -0.01514 0.01359 -0.01941
Br12 0.00549 -0.00164 -0.01046
Br13 -0.04395 -0.00756 0.06607
Br14 0.00292 -0.00508 -0.00280
Br15 0.00142 0.00088 0.00338
Br16 0.00062 -0.00062 -0.00022
Br17 0.00179 -0.00266 0.00105
Br18 -0.00377 -0.00410 0.00275
Br19 -0.00016 0.00179 0.00128
Br20 -0.00022 0.00053 -0.00041
Br21 -0.00056 -0.00034 -0.00096
Br22 0.02391 0.00844 0.00783
Br23 0.00014 -0.00050 0.00129
Br24 -0.00021 -0.00060 0.00100
Br25 0.00239 0.00063 -0.00146
Br26 -0.00131 0.00035 -0.00025
Br27 0.00027 -0.00060 0.00030
Br28 -0.00029 0.00055 -0.00280
Br29 -0.00337 -0.00324 -0.00214
Br30 -0.00004 0.00007 -0.00038
Br31 0.00061 0.00085 -0.00013
Br32 -0.00170 -0.00037 -0.00181
Br33 0.00288 -0.00068 0.00093
Br34 -0.00091 -0.00058 -0.00061
Br35 0.00214 0.00020 -0.00073
Br36 -0.00090 -0.00017 0.00052
Pd1 0.00158 -0.00072 -0.00042
Pd2 0.01489 0.01425 -0.00676
Hg1 -0.00086 0.00058 0.00127
Hg2 0.00198 -0.00070 0.00251
Hg3 0.00202 -0.00150 -0.00502
Hg4 -0.00075 0.00130 -0.00220
Hg5 0.00291 0.00159 0.00623
Hg6 0.00009 0.00019 0.00063

Br4 moved by -0.00390 -0.00590 0.01323
Na1 -0.00025 0.00020 -0.00100
Na2 -0.00030 0.00097 0.00100
Na3 0.00111 -0.00278 0.00341
Na4 -0.00458 -0.00071 0.00154
Na5 -0.00041 -0.00094 -0.00012
Na6 -0.00047 0.00041 -0.00117
Na7 -0.00031 0.00031 0.00053
Na8 -0.00911 -0.00411 0.00101
Na9 0.00198 0.00064 -0.00052
Ca1 -0.00043 0.00059 -0.00042
Cu1 -0.00019 -0.00040 0.00041
Cu2 -0.01030 0.00837 -0.00217
Cu3 0.00082 0.00060 -0.00005
Cu4 0.00056 0.00016 0.00454
Cu5 -0.00018 -0.00041 0.00064
Cu6 0.01896 0.00731 -0.04363
Cu7 -0.00350 -0.00114 0.00194
Cu8 0.00109 -0.00008 -0.00180
Cu9 -0.00051 -0.00010 0.00010
Br1 0.00150 0.00016 0.00071
Br2 -0.00322 -0.00009 0.00062
Br3 0.00131 -0.03821 -0.00781
Br4 0.02957 0.01080 -0.10354
Br5 0.00118 0.00273 0.00031
Br6 -0.00151 -0.00015 0.00126
Br7 -0.00037 0.00046 0.00050
Br8 0.00002 -0.00225 -0.00196
Br9 0.00054 -0.00098 0.00014
Br10 0.00326 -0.00069 0.00022
Br11 -0.01525 0.01357 -0.01990
Br12 0.00537 0.00026 -0.01155
Br13 -0.04405 -0.00763 0.06604
Br14 -0.00957 -0.00036 0.00071
Br15 0.00170 0.00122 0.00374
Br16 -0.00066 0.00004 0.00031
Br17 0.00161 -0.00254 0.00066
Br18 -0.00582 -0.00933 0.00479
Br19 -0.00330 -0.00036 -0.00556
Br20 -0.00032 0.00037 -0.00038
Br21 0.00084 0.00048 -0.00074
Br22 0.02405 0.00874 0.00770
Br23 0.00034 -0.00050 0.00130
Br24 -0.00044 -0.00074 0.00125
Br25 0.00211 0.00069 -0.00164
Br26 -0.00137 0.00042 0.00014
Br27 0.00019 -0.00027 0.00433
Br28 -0.00018 0.00054 -0.00230
Br29 -0.00030 0.00025 -0.00116
Br30 -0.00006 -0.00002 -0.00020
Br31 0.00056 0.00088 0.00009
Br32 -0.00170 -0.00021 -0.00151
Br33 0.00318 -0.00095 -0.00085
Br34 -0.00093 -0.00065 -0.00044
Br35 0.00206 0.00007 -0.00057
Br36 -0.00089 -0.00008 0.00049
Pd1 0.00202 -0.00040 0.00027
Pd2 0.01561 0.01401 -0.00615
Hg1 -0.00060 -0.00027 0.00000
Hg2 0.00129 -0.00077 0.00272
Hg3 -0.00144 0.00193 0.09833
Hg4 -0.00210 0.00121 -0.00072
Hg5 0.00167 -0.00127 0.00681
Hg6 0.00007 0.00101 -0.00072

Br4 moved by 0.00390 0.00590 -0.01323
Na1 -0.00050 -0.00005 0.00048
Na2 -0.00068 -0.00004 0.00012
Na3 0.00102 -0.00271 0.00385
Na4 -0.00179 -0.00014 0.00126
Na5 -0.00103 -0.00035 -0.00105
Na6 -0.00027 0.00006 -0.00024
Na7 -0.00052 0.00011 0.00083
Na8 0.01069 0.00493 -0.00221
Na9 0.00183 0.00055 -0.00039
Ca1 -0.00072 0.00079 -0.00011
Cu1 -0.00005 -0.00004 0.00082
Cu2 -0.00992 0.00792 -0.00161
Cu3 0.00075 0.00081 0.00060
Cu4 0.00044 -0.00029 0.00430
Cu5 -0.00095 0.00046 0.00058
Cu6 0.01890 0.00698 -0.04407
Cu7 -0.00292 -0.00066 0.00197
Cu8 0.00032 -0.00024 -0.00056
Cu9 -0.00082 -0.00016 0.00089
Br1 0.00099 0.00029 -0.00051
Br2 0.00019 0.00018 -0.00011
Br3 0.00138 -0.03823 -0.00743
Br4 -0.02799 -0.00978 0.10856
Br5 0.00104 0.00242 -0.00017
Br6 -0.00107 0.00011 0.00131
Br7 -0.00029 0.00061 0.00086
Br8 -0.00107 -0.00119 0.00007
Br9 0.00085 -0.00107 -0.00036
Br10 0.00676 0.00197 -0.00093
Br11 -0.01494 0.01395 -0.01882
Br12 0.00331 0.00237 -0.00986
Br13 -0.04383 -0.00751 0.06608
Br14 0.00611 -0.00817 -0.00199
Br15 0.00123 0.00076 0.00323
Br16 0.00106 -0.00095 -0.00031
Br17 0.00044 -0.00288 0.00066
Br18 0.00287 0.00626 -0.00364
Br19 0.00394 0.00006 0.00718
Br20 0.00003 0.00030 -0.00045
Br21 -0.00076 -0.00007 -0.00053
Br22 0.02361 0.00865 0.00799
Br23 -0.00015 -0.00036 0.00094
Br24 0.00027 0.00030 0.00070
Br25 0.00242 0.00099 -0.00134
Br26 -0.00129 0.00025 -0.00036
Br27 0.00018 -0.00045 -0.00322
Br28 -0.00030 0.00050 -0.00304
Br29 -0.00264 -0.00284 0.00076
Br30 -0.00003 -0.00003 -0.00071
Br31 0.00065 0.00070 -0.00033
Br32 -0.00169 -0.00033 -0.00200
Br33 -0.00169 -0.00005 -0.00085
Br34 -0.00083 -0.00044 -0.00084
Br35 0.00234 0.00013 -0.00105
Br36 -0.00094 -0.00023 0.00047
Pd1 0.00146 -0.00060 -0.00122
Pd2 0.01391 0.01452 -0.00751
Hg1 -0.00106 0.00109 0.00217
Hg2 0.00211 -0.00064 0.00230
Hg3 0.00413 0.00018 -0.10596
Hg4 0.00115 -0.00010 -0.00220
Hg5 0.00452 0.00210 0.00448
Hg6 -0.00016 -0.00072 0.00253

Br5 moved by 0.01500 0.00002 0.00002
Na1 0.00084 -0.00367 -0.00334
Na2 -0.00059 0.00034 0.00050
Na3 0.00062 -0.00244 0.00324
Na4 -0.00315 -0.00049 0.00132
Na5 -0.00070 -0.00048 -0.00079
Na6 -0.00037 0.00043 -0.00079
Na7 -0.00083 0.00016 0.00078
Na8 0.00066 0.00037 -0.00076
Na9 0.00094 -0.00048 -0.00002
Ca1 -0.00197 0.00132 0.00083
Cu1 0.01161 -0.01736 0.00377
Cu2 -0.01016 0.00814 -0.00182
Cu3 0.00024 0.00026 0.00021
Cu4 0.00033 0.00013 0.00400
Cu5 -0.00018 0.00040 0.00091
Cu6 0.01890 0.00707 -0.04388
Cu7 0.01482 0.00857 0.03291
Cu8 0.00089 0.00030 -0.00134
Cu9 -0.00069 0.00038 0.00045
Br1 0.00107 -0.00091 -0.00014
Br2 -0.00122 0.00027 0.00109
Br3 0.00144 -0.03831 -0.00753
Br4 0.00118 0.00033 -0.00049
Br5 -0.09353 0.00417 -0.01757
Br6 -0.00135 -0.00020 0.00151
Br7 -0.00033 0.00060 0.00069
Br8 -0.00066 -0.00189 -0.00094
Br9 0.00233 -0.00552 -0.00004
Br10 0.00508 0.00075 -0.00035
Br11 -0.01509 0.01371 -0.01866
Br12 0.00407 0.00135 -0.01079
Br13 -0.04395 -0.00753 0.06615
Br14 -0.00223 -0.00457 -0.00083
Br15 0.01082 -0.00045 -0.00594
Br16 0.00284 0.00214 0.00270
Br17 0.00110 -0.00268 0.00067
Br18 -0.00186 -0.00182 0.00062
Br19 0.00019 -0.00030 0.00047
Br20 -0.00004 -0.00013 -0.00044
Br21 0.00048 0.00020 -0.00012
Br22 0.02139 0.00826 0.01007
Br23 0.00181 0.00276 -0.00137
Br24 0.00717 -0.00356 0.00445
Br25 0.00284 0.00098 -0.00137
Br26 -0.00771 -0.00195 -0.00218
Br27 0.00354 -0.00241 -0.00210
Br28 0.00702 -0.00208 0.00151
Br29 -0.00097 -0.00147 -0.00060
Br30 0.00023 -0.00007 -0.00046
Br31 0.00195 0.00395 -0.00285
Br32 -0.00165 -0.00051 -0.00153
Br33 0.00101 -0.00031 -0.00090
Br34 -0.00030 -0.00031 -0.00059
Br35 0.00226 -0.00004 -0.00078
Br36 0.00043 0.00062 0.00177
Pd1 0.00131 -0.00048 -0.00099
Pd2 0.01463 0.01433 -0.00722
Hg1 0.03595 0.01654 -0.00972
Hg2 0.00149 0.00003 0.00091
Hg3 0.00130 0.00155 -0.00032
Hg4 0.00013 0.00107 -0.00047
Hg5 0.00521 0.00013 0.00755
Hg6 -0.00063 0.00081 0.00098

Br5 moved by -0.01500 -0.00002 -0.00002
Na1 -0.00163 0.00382 0.00282
Na2 -0.00038 0.00058 0.00062
Na3 0.00151 -0.00305 0.00401
Na4 -0.00321 -0.00036 0.00149
Na5 -0.00073 -0.00081 -0.00039
Na6 -0.00037 0.00004 -0.00062
Na7 0.00000 0.00025 0.00059
Na8 0.00071 0.00039 -0.00051
Na9 0.00288 0.00168 -0.00088
Ca1 0.00081 0.00007 -0.00133
Cu1 -0.01293 0.01866 -0.00264
Cu2 -0.01007 0.00815 -0.00196
Cu3 0.00132 0.00113 0.00035
Cu4 0.00068 -0.00023 0.00482
Cu5 -0.00095 -0.00034 0.00030
Cu6 0.01896 0.00722 -0.04383
Cu7 -0.02080 -0.01000 -0.02756
Cu8 0.00054 -0.00062 -0.00104
Cu9 -0.00062 -0.00064 0.00053
Br1 0.00141 0.00135 0.00034
Br2 -0.00178 -0.00018 -0.00057
Br3 0.00125 -0.03814 -0.00771
Br4 0.00133 0.00040 -0.00058
Br5 0.09494 -0.00190 0.01689
Br6 -0.00123 0.00016 0.00106
Br7 -0.00032 0.00046 0.00067
Br8 -0.00040 -0.00154 -0.00096
Br9 -0.00096 0.00343 -0.00020
Br10 0.00499 0.00057 -0.00038
Br11 -0.01510 0.01380 -0.02006
Br12 0.00460 0.00128 -0.01060
Br13 -0.04392 -0.00762 0.06597
Br14 -0.00139 -0.00392 -0.00042
Br15 -0.00812 0.00248 0.01314
Br16 -0.00244 -0.00298 -0.00267
Br17 0.00095 -0.00274 0.00066
Br18 -0.00122 -0.00143 0.00062
Br19 0.00044 0.00003 0.00125
Br20 -0.00026 0.00080 -0.00040
Br21 -0.00039 0.00023 -0.00114
Br22 0.02626 0.00913 0.00560
Br23 -0.00162 -0.00367 0.00363
Br24 -0.00721 0.00298 -0.00239
Br25 0.00169 0.00069 -0.00160
Br26 0.00493 0.00259 0.00191
Br27 -0.00303 0.00154 0.00292
Br28 -0.00768 0.00317 -0.00697
Br29 -0.00197 -0.00114 0.00018
Br30 -0.00033 0.00003 -0.00045
Br31 -0.00073 -0.00225 0.00250
Br32 -0.00174 -0.00003 -0.00197
Br33 0.00050 -0.00069 -0.00081
Br34 -0.00145 -0.00078 -0.00069
Br35 0.00214 0.00024 -0.00083
Br36 -0.00228 -0.00096 -0.00083
Pd1 0.00217 -0.00053 0.00004
Pd2 0.01485 0.01421 -0.00646
Hg1 -0.03582 -0.01480 0.01148
Hg2 0.00189 -0.00145 0.00411
Hg3 0.00084 0.00099 -0.00119
Hg4 -0.00108 0.00001 -0.00243
Hg5 0.00097 0.00073 0.00374
Hg6 0.00054 -0.00050 0.00082

Br5 moved by -0.00515 0.01409 -0.00001
Na1 -0.00265 0.00478 0.00514
Na2 -0.00047 0.00052 0.00052
Na3 0.00072 -0.00283 0.00367
Na4 -0.00320 -0.00049 0.00119
Na5 -0.00062 -0.00060 -0.00065
Na6 -0.00013 -0.00001 -0.00051
Na7 -0.00039 0.00005 0.00069
Na8 0.00067 0.00035 -0.00070
Na9 0.00227 0.00104 -0.00048
Ca1 -0.00156 0.00035 -0.00014
Cu1 -0.02566 0.02949 -0.00308
Cu2 -0.01015 0.00808 -0.00185
Cu3 0.00074 0.00062 0.00034
Cu4 0.00064 -0.00045 0.00472
Cu5 -0.00048 -0.00058 0.00021
Cu6 0.01885 0.00715 -0.04385
Cu7 -0.00052 -0.00384 0.00374
Cu8 0.00103 -0.00069 -0.00082
Cu9 -0.00082 -0.00083 0.00052
Br1 -0.00007 0.00258 -0.00001
Br2 -0.00135 0.00003 0.00064
Br3 0.00137 -0.03828 -0.00761
Br4 0.00123 0.00039 -0.00039
Br5 0.03805 -0.05544 -0.00703
Br6 -0.00159 -0.00016 0.00125
Br7 -0.00031 0.00051 0.00078
Br8 -0.00056 -0.00174 -0.00104
Br9 -0.00118 0.01021 0.00020
Br10 0.00514 0.00080 -0.00023
Br11 -0.01505 0.01377 -0.01954
Br12 0.00432 0.00128 -0.01079
Br13 -0.04390 -0.00758 0.06603
Br14 -0.00196 -0.00422 -0.00048
Br15 -0.00580 0.00092 0.00920
Br16 0.00211 0.00424 0.00206
Br17 0.00100 -0.00270 0.00074
Br18 -0.00141 -0.00155 0.00053
Br19 0.00046 -0.00007 0.00085
Br20 -0.00032 0.00083 -0.00038
Br21 0.00029 0.00024 -0.00073
Br22 0.02381 0.00820 0.00752
Br23 0.00208 0.00197 -0.00034
Br24 -0.00467 0.00183 -0.00042
Br25 0.00211 0.00088 -0.00159
Br26 -0.00091 0.00021 -0.00016
Br27 -0.00216 0.00007 0.00177
Br28 -0.00482 0.00225 -0.00430
Br29 -0.00148 -0.00134 0.00002
Br30 -0.00002 0.00019 -0.00048
Br31 0.00142 0.00332 -0.00331
Br32 -0.00163 -0.00033 -0.00172
Br33 0.00091 -0.00022 -0.00070
Br34 -0.00087 -0.00046 -0.00068
Br35 0.00219 0.00032 -0.00070
Br36 -0.00039 0.00024 0.00088
Pd1 0.00173 -0.00049 -0.00054
Pd2 0.01462 0.01433 -0.00699
Hg1 0.00314 0.00146 0.00216
Hg2 0.00165 -0.00054 0.00258
Hg3 0.00114 0.00110 -0.00090
Hg4 -0.00048 0.00068 -0.00123
Hg5 0.00305 0.00080 0.00532
Hg6 0.00086 -0.00064 0.00109

Br5 moved by 0.00515 -0.01409 0.00001
Na1 0.00196 -0.00481 -0.00594
Na2 -0.00051 0.00040 0.00060
Na3 0.00140 -0.00265 0.00359
Na4 -0.00317 -0.00036 0.00163
Na5 -0.00081 -0.00070 -0.00053
Na6 -0.00060 0.00050 -0.00089
Na7 -0.00043 0.00036 0.00067
Na8 0.00071 0.00040 -0.00057
Na9 0.00153 0.00016 -0.00043
Ca1 0.00040 0.00103 -0.00039
Cu1 0.02276 -0.02735 0.00416
Cu2 -0.01007 0.00820 -0.00193
Cu3 0.00083 0.00076 0.00022
Cu4 0.00036 0.00033 0.00412
Cu5 -0.00064 0.00064 0.00098
Cu6 0.01901 0.00713 -0.04385
Cu7 -0.00606 0.00195 -0.00011
Cu8 0.00039 0.00037 -0.00157
Cu9 -0.00050 0.00057 0.00046
Br1 0.00261 -0.00222 0.00021
Br2 -0.00166 0.00006 -0.00013
Br3 0.00132 -0.03816 -0.00763
Br4 0.00129 0.00033 -0.00068
Br5 -0.03267 0.05824 0.00778
Br6 -0.00100 0.00011 0.00132
Br7 -0.00034 0.00056 0.00058
Br8 -0.00049 -0.00169 -0.00085
Br9 0.00256 -0.01195 -0.00040
Br10 0.00493 0.00051 -0.00050
Br11 -0.01514 0.01375 -0.01918
Br12 0.00436 0.00135 -0.01062
Br13 -0.04396 -0.00756 0.06609
Br14 -0.00166 -0.00428 -0.00077
Br15 0.00862 0.00102 -0.00216
Br16 -0.00171 -0.00513 -0.00205
Br17 0.00106 -0.00272 0.00059
Br18 -0.00168 -0.00170 0.00072
Br19 0.00017 -0.00019 0.00087
Br20 0.00002 -0.00015 -0.00045
Br21 -0.00017 0.00020 -0.00052
Br22 0.02384 0.00921 0.00812
Br23 -0.00193 -0.00287 0.00261
Br24 0.00451 -0.00229 0.00240
Br25 0.00242 0.00080 -0.00139
Br26 -0.00169 0.00047 -0.00005
Br27 0.00259 -0.00083 -0.00084
Br28 0.00428 -0.00122 -0.00104
Br29 -0.00145 -0.00127 -0.00043
Br30 -0.00008 -0.00024 -0.00042
Br31 -0.00019 -0.00170 0.00302
Br32 -0.00176 -0.00021 -0.00179
Br33 0.00060 -0.00078 -0.00101
Br34 -0.00088 -0.00063 -0.00060
Br35 0.00222 -0.00012 -0.00093
Br36 -0.00146 -0.00055 0.00007
Pd1 0.00175 -0.00052 -0.00041
Pd2 0.01488 0.01421 -0.00670
Hg1 -0.00512 -0.00080 0.00013
Hg2 0.00173 -0.00086 0.00241
Hg3 0.00101 0.00144 -0.00062
Hg4 -0.00047 0.00040 -0.00169
Hg5 0.00317 0.00006 0.00600
Hg6 -0.00098 0.00094 0.00072

Br5 moved by -0.00390 -0.00590 0.01323
Na1 -0.00167 0.00437 0.00378
Na2 -0.00045 0.00051 0.00041
Na3 0.00179 -0.00270 0.00393
Na4 -0.00316 -0.00057 0.00122
Na5 -0.00079 -0.00056 -0.00078
Na6 -0.00051 0.00021 -0.00071
Na7 -0.00034 0.00026 0.00078
Na8 0.00071 0.00037 -0.00073
Na9 0.00204 0.00089 -0.00044
Ca1 -0.00028 0.00008 -0.00038
Cu1 0.00489 -0.00521 0.00096
Cu2 -0.01008 0.00812 -0.00213
Cu3 0.00088 0.00079 0.00034
Cu4 0.00042 0.00035 0.00420
Cu5 -0.00061 -0.00016 0.00069
Cu6 0.01819 0.00703 -0.04441
Cu7 0.00608 0.00612 0.00713
Cu8 0.00056 0.00011 -0.00119
Cu9 -0.00068 0.00033 0.00088
Br1 0.00156 -0.00011 -0.00012
Br2 -0.00123 0.00018 0.00156
Br3 0.00141 -0.03823 -0.00753
Br4 0.00124 0.00039 -0.00038
Br5 0.00871 0.01248 -0.04030
Br6 -0.00099 0.00011 0.00128
Br7 -0.00031 0.00056 0.00067
Br8 -0.00055 -0.00174 -0.00074
Br9 0.00118 -0.00350 -0.00107
Br10 0.00508 0.00074 -0.00030
Br11 -0.01500 0.01366 -0.01914
Br12 0.00431 0.00132 -0.01024
Br13 -0.04413 -0.00758 0.06644
Br14 -0.00171 -0.00393 -0.00056
Br15 -0.00397 0.00216 0.00779
Br16 0.00189 0.00055 0.00145
Br17 0.00103 -0.00276 0.00063
Br18 -0.00160 -0.00160 0.00064
Br19 0.00039 0.00000 0.00101
Br20 -0.00018 0.00028 -0.00046
Br21 -0.00026 0.00012 -0.00067
Br22 0.02444 0.00831 0.01648
Br23 -0.00286 -0.00477 0.00299
Br24 0.00424 -0.00174 0.00275
Br25 0.00239 0.00062 -0.00133
Br26 0.00228 0.00181 0.00078
Br27 -0.00279 0.00231 0.00235
Br28 0.00195 0.00048 -0.00224
Br29 -0.00167 -0.00109 0.00002
Br30 -0.00028 -0.00007 -0.00075
Br31 -0.00129 -0.00498 0.00495
Br32 -0.00168 -0.00031 -0.00176
Br33 0.00076 -0.00040 -0.00072
Br34 -0.00113 -0.00066 -0.00090
Br35 0.00215 0.00019 -0.00086
Br36 -0.00082 -0.00008 0.00058
Pd1 0.00156 -0.00057 -0.00040
Pd2 0.01476 0.01429 -0.00685
Hg1 -0.02133 -0.00756 0.00508
Hg2 0.00172 -0.00074 0.00263
Hg3 0.00111 0.00111 -0.00107
Hg4 -0.00032 0.00067 -0.00176
Hg5 0.00278 0.00010 0.00453
Hg6 0.00015 -0.00034 0.00198

Br5 moved by 0.00390 0.00590 -0.01323
Na1 0.00091 -0.00432 -0.00430
Na2 -0.00053 0.00041 0.00071
Na3 0.00033 -0.00278 0.00332
Na4 -0.00321 -0.00028 0.00159
Na5 -0.00064 -0.00073 -0.00040
Na6 -0.00022 0.00026 -0.00070
Na7 -0.00048 0.00015 0.00059
Na8 0.00067 0.00038 -0.00054
Na9 0.00178 0.00031 -0.00047
Ca1 -0.00086 0.00131 -0.00013
Cu1 -0.00507 0.00465 0.00038
Cu2 -0.01014 0.00816 -0.00165
Cu3 0.00068 0.00061 0.00021
Cu4 0.00059 -0.00048 0.00464
Cu5 -0.00053 0.00023 0.00050
Cu6 0.01964 0.00725 -0.04331
Cu7 -0.01202 -0.00759 -0.00293
Cu8 0.00086 -0.00044 -0.00119
Cu9 -0.00065 -0.00059 0.00010
Br1 0.00093 0.00057 0.00031
Br2 -0.00178 -0.00009 -0.00110
Br3 0.00128 -0.03821 -0.00771
Br4 0.00128 0.00034 -0.00069
Br5 -0.00760 -0.00751 0.03987
Br6 -0.00158 -0.00015 0.00129
Br7 -0.00034 0.00050 0.00068
Br8 -0.00050 -0.00169 -0.00116
Br9 0.00023 0.00142 0.00086
Br10 0.00499 0.00059 -0.00042
Br11 -0.01519 0.01386 -0.01958
Br12 0.00437 0.00131 -0.01115
Br13 -0.04374 -0.00756 0.06569
Br14 -0.00190 -0.00455 -0.00069
Br15 0.00682 -0.00013 -0.00081
Br16 -0.00148 -0.00148 -0.00147
Br17 0.00103 -0.00267 0.00070
Br18 -0.00149 -0.00165 0.00060
Br19 0.00024 -0.00027 0.00071
Br20 -0.00012 0.00040 -0.00037
Br21 0.00036 0.00031 -0.00059
Br22 0.02325 0.00909 -0.00059
Br23 0.00295 0.00375 -0.00070
Br24 -0.00440 0.00129 -0.00080
Br25 0.00214 0.00106 -0.00165
Br26 -0.00497 -0.00116 -0.00101
Br27 0.00321 -0.00309 -0.00141
Br28 -0.00241 0.00054 -0.00308
Br29 -0.00127 -0.00151 -0.00044
Br30 0.00019 0.00002 -0.00015
Br31 0.00255 0.00673 -0.00532
Br32 -0.00171 -0.00023 -0.00174
Br33 0.00075 -0.00061 -0.00100
Br34 -0.00063 -0.00043 -0.00038
Br35 0.00225 0.00002 -0.00077
Br36 -0.00101 -0.00022 0.00039
Pd1 0.00192 -0.00044 -0.00055
Pd2 0.01473 0.01425 -0.00683
Hg1 0.02028 0.00859 -0.00273
Hg2 0.00167 -0.00067 0.00238
Hg3 0.00103 0.00142 -0.00046
Hg4 -0.00064 0.00041 -0.00114
Hg5 0.00341 0.00074 0.00676
Hg6 -0.00023 0.00062 -0.00017

Br6 moved by 0.01500 0.00002 0.00002
Na1 -0.00030 0.00026 -0.00045
Na2 0.00203 -0.00333 0.00487
Na3 0.00041 -0.00340 0.00344
Na4 -0.00305 -0.00019 0.00153
Na5 -0.00006 -0.00084 -0.00137
Na6 0.00107 -0.00350 -0.00512
Na7 -0.00035 0.00032 0.00089
Na8 0.00032 0.00042 -0.00041
Na9 0.00198 0.00047 -0.00025
Ca1 -0.00061 0.00078 -0.00015
Cu1 0.00013 0.00022 0.00081
Cu2 -0.01086 0.00784 -0.00215
Cu3 0.00019 0.00037 -0.00002
Cu4 0.00151 -0.00003 0.00390
Cu5 -0.00078 -0.00002 0.00035
Cu6 0.01811 0.00732 -0.04361
Cu7 -0.00336 -0.00085 0.00195
Cu8 0.00066 -0.00031 -0.00119
Cu9 -0.00084 -0.00032 -0.00018
Br1 0.00117 0.00030 0.00025
Br2 -0.00169 -0.00164 0.00047
Br3 0.00141 -0.03830 -0.00763
Br4 0.00129 0.00037 -0.00077
Br5 0.00105 0.00223 0.00024
Br6 -0.08350 -0.01692 0.00635
Br7 -0.00072 0.00366 0.00357
Br8 0.00092 -0.00184 -0.00257
Br9 0.00083 -0.00107 0.00041
Br10 0.00477 -0.00033 -0.00043
Br11 -0.01082 0.01093 -0.01147
Br12 0.00661 0.00304 -0.01279
Br13 -0.04368 -0.00744 0.06602
Br14 -0.00161 -0.00400 -0.00075
Br15 0.00142 0.00091 0.00290
Br16 0.00026 -0.00058 0.00005
Br17 0.00124 -0.00255 0.00075
Br18 -0.00102 -0.00153 0.00048
Br19 0.00037 -0.00015 0.00079
Br20 -0.00024 0.00026 -0.00051
Br21 -0.00995 -0.00231 -0.00082
Br22 0.02475 0.00872 0.00790
Br23 0.00015 -0.00042 0.00101
Br24 -0.00004 -0.00034 0.00154
Br25 0.00137 0.00085 -0.00295
Br26 -0.00091 0.00029 0.00029
Br27 0.00026 -0.00053 0.00074
Br28 0.00034 0.00558 -0.01011
Br29 -0.00155 -0.00131 -0.00030
Br30 0.00019 0.00006 -0.00040
Br31 0.00305 -0.00030 0.00214
Br32 0.00224 -0.00408 -0.00560
Br33 0.00072 -0.00078 -0.00107
Br34 -0.00027 -0.00008 -0.00054
Br35 0.00281 0.00118 0.00009
Br36 -0.00081 -0.00014 0.00053
Pd1 0.00211 -0.00023 -0.00055
Pd2 0.01445 0.01459 -0.00700
Hg1 -0.00110 0.00153 -0.00031
Hg2 0.07519 0.02535 0.00031
Hg3 0.00098 0.00123 -0.00037
Hg4 -0.00091 0.00039 -0.00019
Hg5 0.00266 0.00067 0.00760
Hg6 -0.00002 -0.00043 -0.00013

Br6 moved by -0.01500 -0.00002 -0.00002
Na1 -0.00046 -0.00011 -0.00006
Na2 -0.00296 0.00425 -0.00376
Na3 0.00171 -0.00209 0.00381
Na4 -0.00331 -0.00066 0.00128
Na5 -0.00138 -0.00048 0.00016
Na6 -0.00175 0.00393 0.00368
Na7 -0.00048 0.00009 0.00048
Na8 0.00106 0.00034 -0.00086
Na9 0.00183 0.00073 -0.00066
Ca1 -0.00054 0.00061 -0.00036
Cu1 -0.00038 -0.00065 0.00042
Cu2 -0.00937 0.00844 -0.00163
Cu3 0.00137 0.00104 0.00058
Cu4 -0.00050 -0.00009 0.00495
Cu5 -0.00035 0.00009 0.00085
Cu6 0.01975 0.00696 -0.04410
Cu7 -0.00306 -0.00095 0.00196
Cu8 0.00076 -0.00001 -0.00119
Cu9 -0.00048 0.00007 0.00117
Br1 0.00132 0.00016 -0.00005
Br2 -0.00132 0.00172 0.00004
Br3 0.00128 -0.03814 -0.00761
Br4 0.00123 0.00036 -0.00030
Br5 0.00117 0.00291 -0.00009
Br6 0.08528 0.01902 -0.00399
Br7 0.00008 -0.00264 -0.00224
Br8 -0.00193 -0.00159 0.00063
Br9 0.00056 -0.00099 -0.00063
Br10 0.00532 0.00164 -0.00030
Br11 -0.01946 0.01664 -0.02740
Br12 0.00209 -0.00038 -0.00863
Br13 -0.04419 -0.00770 0.06610
Br14 -0.00200 -0.00449 -0.00050
Br15 0.00151 0.00107 0.00407
Br16 0.00015 -0.00034 -0.00005
Br17 0.00082 -0.00288 0.00058
Br18 -0.00205 -0.00172 0.00075
Br19 0.00027 -0.00012 0.00093
Br20 -0.00006 0.00042 -0.00032
Br21 0.01006 0.00271 -0.00043
Br22 0.02292 0.00868 0.00779
Br23 0.00004 -0.00045 0.00122
Br24 -0.00014 -0.00010 0.00041
Br25 0.00315 0.00083 -0.00001
Br26 -0.00173 0.00038 -0.00050
Br27 0.00012 -0.00022 0.00023
Br28 -0.00080 -0.00460 0.00485
Br29 -0.00139 -0.00130 -0.00011
Br30 -0.00028 -0.00010 -0.00051
Br31 -0.00175 0.00184 -0.00231
Br32 -0.00572 0.00365 0.00218
Br33 0.00079 -0.00022 -0.00065
Br34 -0.00148 -0.00100 -0.00074
Br35 0.00159 -0.00095 -0.00169
Br36 -0.00103 -0.00017 0.00043
Pd1 0.00137 -0.00077 -0.00041
Pd2 0.01504 0.01394 -0.00667
Hg1 -0.00057 -0.00066 0.00247
Hg2 -0.07630 -0.02886 0.00496
Hg3 0.00117 0.00131 -0.00115
Hg4 -0.00004 0.00069 -0.00271
Hg5 0.00353 0.00019 0.00371
Hg6 -0.00007 0.00070 0.00195

Br6 moved by -0.00515 0.01409 -0.00001
Na1 -0.00016 -0.00047 -0.00040
Na2 -0.00301 0.00666 -0.00528
Na3 0.00137 -0.00238 0.00361
Na4 -0.00302 -0.00104 0.00159
Na5 -0.00294 0.00483 0.00535
Na6 -0.00262 0.00777 0.00747
Na7 -0.00039 0.00014 0.00059
Na8 0.00020 0.00046 -0.00063
Na9 0.00178 0.00070 -0.00039
Ca1 -0.00050 0.00058 -0.00034
Cu1 0.00013 -0.00002 0.00098
Cu2 -0.01030 0.00810 -0.00187
Cu3 0.00068 0.00022 0.00016
Cu4 0.00008 0.00013 0.00462
Cu5 -0.00059 -0.00003 0.00047
Cu6 0.01912 0.00691 -0.04385
Cu7 -0.00316 -0.00090 0.00204
Cu8 0.00058 -0.00015 -0.00133
Cu9 -0.00071 0.00005 0.00047
Br1 0.00145 0.00040 0.00037
Br2 -0.00220 0.00321 0.00015
Br3 0.00133 -0.03789 -0.00770
Br4 0.00131 0.00039 -0.00056
Br5 0.00096 0.00249 0.00001
Br6 0.01073 -0.03520 -0.00764
Br7 0.00094 0.00470 0.00303
Br8 -0.00108 -0.00175 -0.00065
Br9 0.00078 -0.00115 0.00011
Br10 0.00258 0.00514 -0.00023
Br11 -0.01673 0.01330 -0.02133
Br12 0.00521 0.00203 -0.01128
Br13 -0.04396 -0.00770 0.06610
Br14 -0.00166 -0.00411 -0.00056
Br15 0.00133 0.00095 0.00323
Br16 0.00023 -0.00049 -0.00004
Br17 0.00121 -0.00270 0.00073
Br18 -0.00163 -0.00168 0.00066
Br19 0.00032 -0.00008 0.00091
Br20 -0.00007 0.00036 -0.00036
Br21 -0.00046 -0.00142 -0.00080
Br22 0.02365 0.00871 0.00775
Br23 0.00007 -0.00045 0.00113
Br24 -0.00008 -0.00017 0.00082
Br25 0.00257 0.00042 -0.00110
Br26 -0.00130 0.00032 -0.00009
Br27 0.00021 -0.00029 0.00056
Br28 0.00090 0.00264 -0.00645
Br29 -0.00145 -0.00117 -0.00047
Br30 -0.00012 -0.00003 -0.00032
Br31 -0.00042 0.00085 -0.00053
Br32 -0.00483 0.00143 -0.00017
Br33 0.00061 -0.00031 -0.00062
Br34 -0.00064 -0.00037 -0.00054
Br35 0.00266 0.00057 -0.00056
Br36 -0.00112 0.00014 0.00042
Pd1 0.00143 -0.00133 -0.00010
Pd2 0.01582 0.01392 -0.00642
Hg1 -0.00076 0.00040 0.00103
Hg2 0.00213 0.00225 0.00396
Hg3 0.00098 0.00124 -0.00084
Hg4 -0.00032 0.00060 -0.00167
Hg5 0.00326 0.00038 0.00616
Hg6 -0.00036 -0.00015 0.00063

Br6 moved by 0.00515 -0.01409 0.00001
Na1 -0.00060 0.00062 -0.00012
Na2 0.00198 -0.00552 0.00606
Na3 0.00076 -0.00311 0.00364
Na4 -0.00334 0.00018 0.00124
Na5 0.00165 -0.00634 -0.00687
Na6 0.00185 -0.00704 -0.00847
Na7 -0.00043 0.00027 0.00077
Na8 0.00118 0.00030 -0.00063
Na9 0.00203 0.00050 -0.00052
Ca1 -0.00065 0.00080 -0.00018
Cu1 -0.00037 -0.00042 0.00025
Cu2 -0.00992 0.00818 -0.00191
Cu3 0.00088 0.00117 0.00039
Cu4 0.00093 -0.00025 0.00422
Cu5 -0.00054 0.00009 0.00073
Cu6 0.01873 0.00738 -0.04385
Cu7 -0.00326 -0.00089 0.00187
Cu8 0.00084 -0.00018 -0.00104
Cu9 -0.00061 -0.00030 0.00053
Br1 0.00104 0.00005 -0.00017
Br2 -0.00077 -0.00324 0.00036
Br3 0.00136 -0.03856 -0.00755
Br4 0.00120 0.00034 -0.00051
Br5 0.00126 0.00265 0.00013
Br6 -0.01366 0.03476 0.01050
Br7 -0.00163 -0.00368 -0.00169
Br8 0.00004 -0.00168 -0.00125
Br9 0.00061 -0.00091 -0.00034
Br10 0.00743 -0.00367 -0.00050
Br11 -0.01345 0.01419 -0.01736
Br12 0.00348 0.00061 -0.01011
Br13 -0.04391 -0.00745 0.06602
Br14 -0.00195 -0.00438 -0.00069
Br15 0.00160 0.00103 0.00374
Br16 0.00018 -0.00043 0.00003
Br17 0.00085 -0.00273 0.00060
Br18 -0.00146 -0.00156 0.00058
Br19 0.00031 -0.00018 0.00081
Br20 -0.00023 0.00032 -0.00047
Br21 0.00046 0.00183 -0.00046
Br22 0.02402 0.00869 0.00794
Br23 0.00013 -0.00042 0.00111
Br24 -0.00010 -0.00028 0.00113
Br25 0.00196 0.00126 -0.00187
Br26 -0.00136 0.00035 -0.00013
Br27 0.00017 -0.00045 0.00041
Br28 -0.00140 -0.00157 0.00108
Br29 -0.00148 -0.00143 0.00005
Br30 0.00003 -0.00001 -0.00059
Br31 0.00166 0.00073 0.00030
Br32 0.00141 -0.00197 -0.00332
Br33 0.00090 -0.00069 -0.00110
Br34 -0.00112 -0.00071 -0.00074
Br35 0.00175 -0.00036 -0.00106
Br36 -0.00072 -0.00045 0.00055
Pd1 0.00206 0.00033 -0.00085
Pd2 0.01368 0.01462 -0.00726
Hg1 -0.00090 0.00044 0.00114
Hg2 0.00172 -0.00351 0.00104
Hg3 0.00117 0.00130 -0.00068
Hg4 -0.00063 0.00049 -0.00123
Hg5 0.00294 0.00047 0.00514
Hg6 0.00028 0.00042 0.00119

Br6 moved by -0.00390 -0.00590 0.01323
Na1 -0.00046 0.00016 -0.00003
Na2 0.00134 -0.00467 0.00713
Na3 0.00145 -0.00242 0.00380
Na4 -0.00329 -0.00037 0.00140
Na5 -0.00204 0.00145 0.00239
Na6 -0.00220 0.00549 0.00521
Na7 -0.00042 -0.00014 0.00022
Na8 0.00079 0.00024 -0.00066
Na9 0.00187 0.00096 -0.00102
Ca1 -0.00067 0.00065 -0.00067
Cu1 -0.00067 -0.00025 -0.00016
Cu2 -0.00976 0.00832 -0.00147
Cu3 0.00138 0.00175 0.00071
Cu4 -0.00019 -0.00061 0.00385
Cu5 -0.00074 -0.00013 0.00018
Cu6 0.01861 0.00764 -0.04384
Cu7 -0.00327 -0.00081 0.00179
Cu8 0.00069 -0.00014 -0.00129
Cu9 -0.00091 -0.00015 0.00086
Br1 0.00132 0.00032 0.00012
Br2 -0.00095 -0.00043 -0.00001
Br3 0.00139 -0.03815 -0.00779
Br4 0.00121 0.00037 -0.00045
Br5 0.00139 0.00278 0.00010
Br6 0.03274 0.01486 -0.02848
Br7 0.00025 0.00023 -0.00079
Br8 -0.00142 -0.00166 -0.00016
Br9 0.00120 -0.00094 0.00076
Br10 0.00593 -0.00074 -0.00090
Br11 -0.01276 0.01407 -0.01948
Br12 0.00231 -0.00030 -0.00940
Br13 -0.04399 -0.00764 0.06605
Br14 -0.00189 -0.00427 -0.00041
Br15 0.00165 0.00102 0.00414
Br16 0.00035 -0.00046 0.00010
Br17 0.00092 -0.00286 0.00063
Br18 -0.00170 -0.00149 0.00079
Br19 0.00030 -0.00012 0.00106
Br20 -0.00005 0.00060 -0.00016
Br21 0.00510 0.00201 -0.00173
Br22 0.02390 0.00849 0.00806
Br23 0.00000 -0.00041 0.00132
Br24 0.00004 -0.00024 0.00110
Br25 0.00246 0.00110 0.00234
Br26 -0.00160 0.00029 -0.00023
Br27 0.00014 -0.00029 0.00028
Br28 -0.00232 -0.00661 0.00586
Br29 -0.00142 -0.00163 0.00013
Br30 -0.00013 -0.00004 -0.00038
Br31 0.00100 0.00103 -0.00066
Br32 -0.00472 0.00237 -0.00006
Br33 0.00072 -0.00023 -0.00067
Br34 -0.00151 -0.00103 -0.00041
Br35 0.00221 -0.00019 -0.00125
Br36 -0.00102 -0.00022 0.00027
Pd1 0.00174 -0.00050 -0.00009
Pd2 0.01455 0.01403 -0.00634
Hg1 -0.00078 0.00006 0.00167
Hg2 -0.03228 -0.01256 0.00433
Hg3 0.00116 0.00116 -0.00108
Hg4 -0.00011 0.00056 -0.00218
Hg5 0.00301 0.00046 0.00428
Hg6 0.00013 0.00022 0.00130

Br6 moved by 0.00390 0.00590 -0.01323
Na1 -0.00030 -0.00001 -0.00048
Na2 -0.00249 0.00603 -0.00645
Na3 0.00069 -0.00307 0.00345
Na4 -0.00307 -0.00049 0.00141
Na5 0.00065 -0.00285 -0.00362
Na6 0.00146 -0.00487 -0.00657
Na7 -0.00041 0.00056 0.00115
Na8 0.00058 0.00051 -0.00060
Na9 0.00195 0.00024 0.00011
Ca1 -0.00048 0.00073 0.00016
Cu1 0.00041 -0.00019 0.00140
Cu2 -0.01047 0.00797 -0.00232
Cu3 0.00018 -0.00033 -0.00015
Cu4 0.00122 0.00049 0.00499
Cu5 -0.00039 0.00020 0.00101
Cu6 0.01924 0.00664 -0.04387
Cu7 -0.00314 -0.00098 0.00212
Cu8 0.00073 -0.00019 -0.00108
Cu9 -0.00042 -0.00010 0.00013
Br1 0.00117 0.00014 0.00008
Br2 -0.00205 0.00052 0.00052
Br3 0.00131 -0.03829 -0.00745
Br4 0.00130 0.00036 -0.00062
Br5 0.00082 0.00236 0.00004
Br6 -0.03439 -0.01515 0.03170
Br7 -0.00089 0.00086 0.00217
Br8 0.00039 -0.00177 -0.00175
Br9 0.00020 -0.00112 -0.00096
Br10 0.00414 0.00206 0.00018
Br11 -0.01745 0.01343 -0.01921
Br12 0.00642 0.00298 -0.01201
Br13 -0.04388 -0.00750 0.06607
Br14 -0.00172 -0.00421 -0.00084
Br15 0.00128 0.00097 0.00283
Br16 0.00006 -0.00045 -0.00011
Br17 0.00114 -0.00256 0.00070
Br18 -0.00139 -0.00176 0.00044
Br19 0.00034 -0.00015 0.00065
Br20 -0.00025 0.00007 -0.00067
Br21 -0.00507 -0.00160 0.00044
Br22 0.02377 0.00891 0.00763
Br23 0.00019 -0.00045 0.00091
Br24 -0.00022 -0.00021 0.00085
Br25 0.00207 0.00057 -0.00541
Br26 -0.00106 0.00037 0.00001
Br27 0.00024 -0.00045 0.00069
Br28 0.00177 0.00751 -0.01106
Br29 -0.00152 -0.00097 -0.00055
Br30 0.00003 -0.00001 -0.00053
Br31 0.00020 0.00055 0.00040
Br32 0.00131 -0.00287 -0.00345
Br33 0.00079 -0.00078 -0.00105
Br34 -0.00025 -0.00006 -0.00088
Br35 0.00218 0.00040 -0.00036
Br36 -0.00081 -0.00009 0.00069
Pd1 0.00174 -0.00051 -0.00085
Pd2 0.01493 0.01450 -0.00733
Hg1 -0.00089 0.00078 0.00051
Hg2 0.03499 0.01100 0.00041
Hg3 0.00098 0.00138 -0.00044
Hg4 -0.00085 0.00053 -0.00072
Hg5 0.00317 0.00039 0.00703
Hg6 -0.00021 0.00005 0.00053

Br7 moved by 0.01500 0.00002 0.00002
Na1 -0.00061 0.00018 -0.00043
Na2 -0.00036 0.00045 0.00058
Na3 0.00088 -0.00219 0.00405
Na4 -0.00350 -0.00023 0.00123
Na5 0.01160 0.00593 -0.00097
Na6 -0.00028 0.00025 -0.00079
Na7 -0.00030 0.00013 0.00081
Na8 0.02164 0.00251 -0.00021
Na9 0.00192 0.00049 -0.00038
Ca1 -0.00068 0.00121 0.00016
Cu1 -0.00009 -0.00020 0.00065
Cu2 -0.01022 0.00718 -0.00199
Cu3 0.00073 0.00076 0.00089
Cu4 0.00116 0.00044 0.00368
Cu5 -0.00032 0.00004 0.00040
Cu6 0.01872 0.00752 -0.04375
Cu7 -0.00319 -0.00086 0.00192
Cu8 0.00084 -0.00009 -0.00132
Cu9 -0.00058 -0.00005 0.00054
Br1 0.00125 0.00025 0.00017
Br2 0.00439 -0.00523 0.00942
Br3 0.00149 -0.03930 -0.00786
Br4 0.00154 0.00049 -0.00043
Br5 0.00110 0.00258 0.00009
Br6 -0.00169 0.00120 0.00236
Br7 -0.06846 -0.00268 -0.01322
Br8 -0.00028 -0.00163 -0.00088
Br9 0.00069 -0.00106 -0.00007
Br10 0.00512 0.00067 -0.00041
Br11 -0.01444 0.01188 -0.01890
Br12 0.00439 0.00135 -0.01085
Br13 -0.04399 -0.00742 0.06605
Br14 -0.00069 -0.00245 0.00053
Br15 0.00159 0.00115 0.00353
Br16 0.00012 -0.00048 0.00002
Br17 -0.00002 0.00282 -0.00450
Br18 -0.00114 -0.00186 0.00109
Br19 0.00053 -0.00016 0.00086
Br20 -0.00026 0.00034 0.00043
Br21 0.00378 -0.00161 -0.00326
Br22 0.02387 0.00872 0.00786
Br23 0.00020 -0.00037 0.00124
Br24 -0.00017 -0.00018 0.00103
Br25 0.00214 0.00116 -0.00177
Br26 -0.00127 0.00031 -0.00029
Br27 0.00016 -0.00022 0.00044
Br28 -0.00039 0.00054 -0.00302
Br29 -0.00140 -0.00137 -0.00020
Br30 -0.00009 -0.00014 -0.00051
Br31 0.00077 0.00072 -0.00031
Br32 -0.00165 -0.00068 -0.00187
Br33 0.00266 -0.00111 -0.00250
Br34 -0.00086 -0.00049 -0.00079
Br35 0.00223 0.00022 -0.00093
Br36 -0.00438 -0.00208 0.00215
Pd1 0.02667 -0.00314 0.00948
Pd2 0.01467 0.01438 -0.00689
Hg1 -0.00099 0.00032 0.00122
Hg2 0.00303 -0.00050 0.00224
Hg3 0.00040 0.00129 -0.00102
Hg4 -0.00096 0.00044 -0.00155
Hg5 0.00283 -0.00021 0.00585
Hg6 0.00013 0.00008 0.00091

Br7 moved by -0.01500 -0.00002 -0.00002
Na1 -0.00014 -0.00003 -0.00008
Na2 -0.00062 0.00047 0.00053
Na3 0.00125 -0.00330 0.00320
Na4 -0.00286 -0.00063 0.00157
Na5 -0.01232 -0.00678 -0.00024
Na6 -0.00045 0.00023 -0.00061
Na7 -0.00053 0.00028 0.00055
Na8 -0.02166 -0.00195 -0.00114
Na9 0.00189 0.00070 -0.00052
Ca1 -0.00048 0.00018 -0.00067
Cu1 -0.00015 -0.00023 0.00058
Cu2 -0.01000 0.00912 -0.00179
Cu3 0.00086 0.00063 -0.00037
Cu4 -0.00015 -0.00058 0.00516
Cu5 -0.00081 0.00003 0.00080
Cu6 0.01914 0.00676 -0.04396
Cu7 -0.00322 -0.00093 0.00199
Cu8 0.00059 -0.00024 -0.00105
Cu9 -0.00075 -0.00020 0.00045
Br1 0.00124 0.00021 0.00002
Br2 -0.00716 0.00520 -0.00862
Br3 0.00120 -0.03714 -0.00737
Br4 0.00097 0.00023 -0.00063
Br5 0.00111 0.00256 0.00005
Br6 -0.00091 -0.00126 0.00021
Br7 0.06839 0.00362 0.01433
Br8 -0.00078 -0.00180 -0.00101
Br9 0.00070 -0.00101 -0.00016
Br10 0.00495 0.00065 -0.00032
Br11 -0.01576 0.01567 -0.01981
Br12 0.00428 0.00128 -0.01054
Br13 -0.04388 -0.00772 0.06607
Br14 -0.00293 -0.00606 -0.00180
Br15 0.00134 0.00084 0.00344
Br16 0.00029 -0.00044 -0.00002
Br17 0.00202 -0.00834 0.00589
Br18 -0.00196 -0.00139 0.00015
Br19 0.00010 -0.00010 0.00086
Br20 -0.00003 0.00033 -0.00128
Br21 -0.00375 0.00208 0.00205
Br22 0.02379 0.00868 0.00783
Br23 -0.00001 -0.00049 0.00099
Br24 -0.00002 -0.00026 0.00091
Br25 0.00239 0.00051 -0.00120
Br26 -0.00139 0.00035 0.00007
Br27 0.00021 -0.00052 0.00053
Br28 -0.00009 0.00050 -0.00233
Br29 -0.00154 -0.00124 -0.00021
Br30 0.00000 0.00009 -0.00040
Br31 0.00044 0.00086 0.00007
Br32 -0.00174 0.00015 -0.00164
Br33 -0.00110 0.00010 0.00074
Br34 -0.00090 -0.00059 -0.00049
Br35 0.00217 -0.00001 -0.00069
Br36 0.00250 0.00175 -0.00115
Pd1 -0.02316 0.00221 -0.01045
Pd2 0.01482 0.01417 -0.00679
Hg1 -0.00067 0.00052 0.00096
Hg2 0.00037 -0.00088 0.00280
Hg3 0.00175 0.00125 -0.00050
Hg4 0.00002 0.00065 -0.00136
Hg5 0.00337 0.00107 0.00544
Hg6 -0.00022 0.00020 0.00091

Br7 moved by -0.00515 0.01409 -0.00001
Na1 0.00018 0.00022 -0.00037
Na2 -0.00053 -0.00020 0.00092
Na3 0.00133 -0.00340 0.00313
Na4 -0.00289 -0.00050 0.00152
Na5 0.00075 0.00030 -0.00039
Na6 -0.00028 -0.00036 -0.00132
Na7 -0.00057 0.00027 0.00086
Na8 -0.00388 -0.00033 -0.00067
Na9 0.00199 0.00061 -0.00029
Ca1 -0.00043 0.00043 -0.00039
Cu1 -0.00010 -0.00021 0.00047
Cu2 -0.01022 0.00866 -0.00221
Cu3 0.00188 0.00027 -0.00130
Cu4 0.00055 -0.00149 0.00718
Cu5 -0.00057 0.00032 0.00036
Cu6 0.01957 0.00612 -0.04404
Cu7 -0.00331 -0.00091 0.00203
Cu8 0.00078 -0.00033 -0.00107
Cu9 -0.00074 -0.00022 0.00041
Br1 0.00118 0.00026 0.00000
Br2 -0.00434 -0.00014 -0.00245
Br3 0.00074 -0.03487 -0.00685
Br4 0.00124 0.00028 -0.00064
Br5 0.00118 0.00257 0.00012
Br6 0.00184 0.00488 0.00382
Br7 0.02010 -0.04660 0.03613
Br8 -0.00050 -0.00174 -0.00121
Br9 0.00073 -0.00107 0.00003
Br10 0.00467 0.00079 -0.00028
Br11 -0.01767 0.01871 -0.02039
Br12 0.00456 0.00144 -0.01073
Br13 -0.04385 -0.00769 0.06617
Br14 -0.00077 -0.00339 0.00013
Br15 0.00158 0.00111 0.00376
Br16 0.00025 -0.00057 -0.00005
Br17 0.00418 -0.00220 0.00006
Br18 -0.00191 -0.00154 0.00024
Br19 0.00030 -0.00013 0.00093
Br20 -0.00030 0.00005 -0.00300
Br21 -0.00453 0.00142 0.00182
Br22 0.02366 0.00885 0.00778
Br23 0.00001 -0.00050 0.00068
Br24 0.00012 -0.00055 0.00094
Br25 0.00283 0.00168 -0.00244
Br26 -0.00142 0.00029 0.00009
Br27 0.00027 -0.00064 0.00073
Br28 -0.00015 0.00042 -0.00178
Br29 -0.00153 -0.00115 -0.00024
Br30 -0.00001 0.00010 -0.00050
Br31 0.00039 0.00075 0.00025
Br32 -0.00201 0.00063 -0.00148
Br33 -0.00019 -0.00049 -0.00014
Br34 -0.00094 -0.00065 -0.00034
Br35 0.00234 0.00026 -0.00052
Br36 -0.00188 0.00115 -0.00395
Pd1 -0.01240 0.03181 -0.03388
Pd2 0.01498 0.01398 -0.00660
Hg1 -0.00066 0.00068 0.00072
Hg2 0.00105 0.00032 0.00350
Hg3 0.00104 0.00151 -0.00067
Hg4 -0.00028 0.00058 -0.00092
Hg5 0.00293 0.00008 0.00562
Hg6 -0.00037 0.00008 0.00070

Br7 moved by 0.00515 -0.01409 0.00001
Na1 -0.00095 -0.00007 -0.00014
Na2 -0.00044 0.00112 0.00021
Na3 0.00080 -0.00209 0.00412
Na4 -0.00347 -0.00035 0.00130
Na5 -0.00223 -0.00164 -0.00078
Na6 -0.00045 0.00082 -0.00009
Na7 -0.00025 0.00014 0.00050
Na8 0.00530 0.00104 -0.00059
Na9 0.00183 0.00059 -0.00061
Ca1 -0.00072 0.00095 -0.00013
Cu1 -0.00014 -0.00022 0.00077
Cu2 -0.01001 0.00763 -0.00158
Cu3 -0.00028 0.00112 0.00184
Cu4 0.00046 0.00135 0.00173
Cu5 -0.00057 -0.00026 0.00083
Cu6 0.01830 0.00815 -0.04367
Cu7 -0.00311 -0.00088 0.00188
Cu8 0.00063 0.00000 -0.00130
Cu9 -0.00058 -0.00004 0.00059
Br1 0.00132 0.00020 0.00020
Br2 0.00136 0.00028 0.00298
Br3 0.00196 -0.04164 -0.00840
Br4 0.00128 0.00044 -0.00043
Br5 0.00105 0.00258 0.00003
Br6 -0.00432 -0.00482 -0.00121
Br7 -0.02105 0.04872 -0.03747
Br8 -0.00055 -0.00169 -0.00068
Br9 0.00066 -0.00099 -0.00025
Br10 0.00540 0.00054 -0.00045
Br11 -0.01262 0.00900 -0.01836
Br12 0.00412 0.00119 -0.01066
Br13 -0.04403 -0.00746 0.06595
Br14 -0.00286 -0.00509 -0.00139
Br15 0.00135 0.00087 0.00322
Br16 0.00016 -0.00035 0.00004
Br17 -0.00217 -0.00320 0.00126
Br18 -0.00117 -0.00171 0.00100
Br19 0.00033 -0.00014 0.00079
Br20 0.00001 0.00060 0.00216
Br21 0.00452 -0.00099 -0.00304
Br22 0.02400 0.00855 0.00791
Br23 0.00018 -0.00036 0.00156
Br24 -0.00030 0.00009 0.00100
Br25 0.00171 0.00002 -0.00056
Br26 -0.00124 0.00038 -0.00031
Br27 0.00011 -0.00010 0.00024
Br28 -0.00034 0.00062 -0.00355
Br29 -0.00141 -0.00146 -0.00018
Br30 -0.00008 -0.00015 -0.00041
Br31 0.00082 0.00083 -0.00049
Br32 -0.00138 -0.00117 -0.00203
Br33 0.00170 -0.00050 -0.00158
Br34 -0.00083 -0.00044 -0.00094
Br35 0.00206 -0.00005 -0.00110
Br36 0.00007 -0.00157 0.00518
Pd1 0.01631 -0.03410 0.03503
Pd2 0.01451 0.01457 -0.00707
Hg1 -0.00101 0.00017 0.00146
Hg2 0.00225 -0.00154 0.00176
Hg3 0.00111 0.00103 -0.00086
Hg4 -0.00067 0.00051 -0.00200
Hg5 0.00326 0.00076 0.00567
Hg6 0.00029 0.00020 0.00111

Br7 moved by -0.00390 -0.00590 0.01323
Na1 -0.00074 -0.00032 0.00012
Na2 -0.00041 0.00073 0.00081
Na3 0.00112 -0.00294 0.00342
Na4 -0.00278 -0.00095 0.00155
Na5 -0.00468 -0.00257 -0.00067
Na6 -0.00036 0.00027 -0.00063
Na7 -0.00036 0.00035 0.00011
Na8 -0.00729 -0.00034 -0.00122
Na9 0.00177 0.00070 -0.00084
Ca1 -0.00067 0.00009 -0.00109
Cu1 -0.00029 -0.00028 0.00034
Cu2 -0.01009 0.00787 -0.00143
Cu3 -0.00101 0.00149 0.00249
Cu4 -0.00032 0.00257 0.00168
Cu5 -0.00062 -0.00043 0.00033
Cu6 0.01824 0.00750 -0.04374
Cu7 -0.00316 -0.00104 0.00184
Cu8 0.00030 0.00022 -0.00138
Cu9 -0.00070 -0.00019 0.00036
Br1 0.00139 0.00019 0.00032
Br2 0.00129 0.00141 -0.00096
Br3 0.00171 -0.03949 -0.00855
Br4 0.00112 0.00035 -0.00071
Br5 0.00110 0.00267 0.00008
Br6 0.00014 0.00061 0.00048
Br7 0.00596 0.05348 -0.07186
Br8 -0.00072 -0.00185 -0.00105
Br9 0.00074 -0.00091 0.00001
Br10 0.00514 0.00069 -0.00045
Br11 -0.01322 0.01073 -0.01988
Br12 0.00436 0.00142 -0.01079
Br13 -0.04382 -0.00748 0.06596
Br14 -0.00140 -0.00363 -0.00054
Br15 0.00155 0.00102 0.00376
Br16 0.00025 -0.00029 0.00008
Br17 -0.00361 -0.00749 0.00385
Br18 -0.00117 -0.00180 0.00093
Br19 0.00024 -0.00006 0.00112
Br20 0.00052 0.00021 0.00464
Br21 -0.00305 0.00107 0.00038
Br22 0.02395 0.00860 0.00790
Br23 0.00013 -0.00052 0.00163
Br24 -0.00025 0.00002 0.00086
Br25 0.00170 -0.00071 -0.00025
Br26 -0.00132 0.00043 0.00005
Br27 0.00004 -0.00028 0.00027
Br28 -0.00017 0.00035 -0.00200
Br29 -0.00151 -0.00125 -0.00015
Br30 -0.00002 -0.00003 -0.00010
Br31 0.00056 0.00084 -0.00012
Br32 -0.00170 -0.00007 -0.00189
Br33 -0.00111 0.00016 0.00077
Br34 -0.00087 -0.00046 -0.00102
Br35 0.00225 0.00009 -0.00102
Br36 0.00283 -0.00397 0.00279
Pd1 0.01136 -0.04550 0.05874
Pd2 0.01469 0.01414 -0.00645
Hg1 -0.00079 0.00042 0.00101
Hg2 0.00000 0.00170 0.00613
Hg3 0.00112 0.00115 -0.00079
Hg4 -0.00041 0.00092 -0.00171
Hg5 0.00284 0.00002 0.00564
Hg6 0.00023 0.00036 0.00085

Br7 moved by 0.00390 0.00590 -0.01323
Na1 -0.00003 0.00046 -0.00063
Na2 -0.00056 0.00018 0.00031
Na3 0.00101 -0.00254 0.00384
Na4 -0.00358 0.00010 0.00126
Na5 0.00337 0.00132 -0.00048
Na6 -0.00037 0.00021 -0.00078
Na7 -0.00046 0.00006 0.00126
Na8 0.00868 0.00112 -0.00012
Na9 0.00205 0.00050 -0.00006
Ca1 -0.00048 0.00131 0.00058
Cu1 0.00005 -0.00015 0.00089
Cu2 -0.01014 0.00841 -0.00235
Cu3 0.00260 -0.00010 -0.00194
Cu4 0.00137 -0.00278 0.00724
Cu5 -0.00051 0.00050 0.00085
Cu6 0.01962 0.00677 -0.04396
Cu7 -0.00326 -0.00075 0.00207
Cu8 0.00113 -0.00056 -0.00099
Cu9 -0.00062 -0.00006 0.00064
Br1 0.00110 0.00027 -0.00012
Br2 -0.00425 -0.00122 0.00136
Br3 0.00097 -0.03694 -0.00669
Br4 0.00140 0.00037 -0.00035
Br5 0.00113 0.00248 0.00006
Br6 -0.00271 -0.00065 0.00208
Br7 -0.00782 -0.04913 0.06952
Br8 -0.00033 -0.00158 -0.00085
Br9 0.00065 -0.00116 -0.00023
Br10 0.00493 0.00063 -0.00027
Br11 -0.01702 0.01685 -0.01882
Br12 0.00432 0.00121 -0.01060
Br13 -0.04405 -0.00767 0.06616
Br14 -0.00220 -0.00484 -0.00069
Br15 0.00138 0.00097 0.00321
Br16 0.00016 -0.00063 -0.00009
Br17 0.00551 0.00188 -0.00242
Br18 -0.00191 -0.00145 0.00031
Br19 0.00039 -0.00020 0.00060
Br20 -0.00085 0.00046 -0.00567
Br21 0.00309 -0.00063 -0.00163
Br22 0.02371 0.00880 0.00779
Br23 0.00007 -0.00034 0.00061
Br24 0.00007 -0.00048 0.00110
Br25 0.00286 0.00244 -0.00277
Br26 -0.00133 0.00024 -0.00027
Br27 0.00034 -0.00046 0.00070
Br28 -0.00032 0.00069 -0.00331
Br29 -0.00143 -0.00135 -0.00026
Br30 -0.00008 -0.00002 -0.00081
Br31 0.00065 0.00074 -0.00012
Br32 -0.00169 -0.00047 -0.00162
Br33 0.00266 -0.00118 -0.00252
Br34 -0.00089 -0.00062 -0.00026
Br35 0.00215 0.00012 -0.00060
Br36 -0.00453 0.00342 -0.00154
Pd1 -0.00685 0.04138 -0.05613
Pd2 0.01480 0.01441 -0.00722
Hg1 -0.00088 0.00043 0.00117
Hg2 0.00341 -0.00304 -0.00112
Hg3 0.00101 0.00139 -0.00073
Hg4 -0.00055 0.00017 -0.00121
Hg5 0.00335 0.00082 0.00565
Hg6 -0.00032 -0.00009 0.00098

Br8 moved by 0.01500 0.00002 0.00002
Na1 -0.00025 -0.00001 -0.00013
Na2 -0.00083 0.00088 0.00070
Na3 0.00118 -0.00270 0.00372
Na4 -0.00304 -0.00078 0.00153
Na5 0.01617 0.00567 0.00150
Na6 -0.00039 0.00042 -0.00053
Na7 -0.00051 0.00009 0.00026
Na8 0.00024 0.00075 -0.00103
Na9 0.00181 0.00090 -0.00078
Ca1 -0.00046 0.00024 -0.00078
Cu1 -0.00010 -0.00023 0.00064
Cu2 -0.00987 0.00811 -0.00179
Cu3 0.00077 0.00070 0.00026
Cu4 -0.00047 -0.00043 0.00450
Cu5 -0.00060 0.00001 0.00067
Cu6 0.01849 0.00693 -0.04409
Cu7 -0.00355 -0.00093 0.00242
Cu8 0.00017 -0.00059 -0.00071
Cu9 -0.00073 -0.00011 0.00055
Br1 0.00105 0.00017 -0.00015
Br2 -0.00087 0.00070 -0.00016
Br3 0.00138 -0.03811 -0.00757
Br4 0.00117 -0.00079 -0.00046
Br5 0.00098 0.00248 -0.00004
Br6 0.00012 -0.00009 0.00065
Br7 -0.00008 0.00065 0.00058
Br8 -0.03117 -0.00910 0.00247
Br9 0.00074 -0.00103 -0.00018
Br10 0.00517 0.00067 -0.00041
Br11 -0.01480 0.01364 -0.01931
Br12 0.00431 0.00003 -0.01072
Br13 -0.04295 -0.00631 0.06676
Br14 -0.00182 -0.00445 -0.00059
Br15 0.00124 0.00093 0.00339
Br16 0.00051 -0.00009 -0.00005
Br17 0.00111 -0.00272 0.00071
Br18 0.00358 -0.00389 -0.00226
Br19 0.00006 -0.00024 0.00073
Br20 0.00058 0.00039 -0.00043
Br21 0.00168 0.00004 0.00033
Br22 0.02522 0.01177 0.00592
Br23 -0.00186 -0.00037 0.00448
Br24 0.00022 -0.00023 0.00108
Br25 0.00495 0.00017 0.00020
Br26 -0.00123 0.00043 -0.00003
Br27 0.00020 -0.00035 0.00042
Br28 -0.00014 0.00058 -0.00272
Br29 -0.00152 -0.00139 -0.00020
Br30 0.00003 0.00001 -0.00034
Br31 0.00068 0.00078 -0.00070
Br32 -0.00159 -0.00040 -0.00180
Br33 0.00094 0.00126 0.00068
Br34 -0.00075 -0.00049 -0.00051
Br35 0.00223 0.00010 -0.00086
Br36 -0.00090 -0.00014 0.00053
Pd1 0.00144 -0.00054 -0.00065
Pd2 0.01448 0.01436 -0.00673
Hg1 -0.00085 0.00037 0.00133
Hg2 0.00084 -0.00109 0.00262
Hg3 0.00179 0.00226 -0.00059
Hg4 0.00194 0.00057 -0.00893
Hg5 0.00414 0.00048 0.00535
Hg6 -0.00032 0.00008 0.00122

Br8 moved by -0.01500 -0.00002 -0.00002
Na1 -0.00050 0.00017 -0.00038
Na2 -0.00015 0.00004 0.00041
Na3 0.00094 -0.00279 0.00354
Na4 -0.00333 -0.00008 0.00129
Na5 -0.01870 -0.00745 -0.00278
Na6 -0.00034 0.00005 -0.00088
Na7 -0.00033 0.00032 0.00110
Na8 0.00114 0.00001 -0.00024
Na9 0.00201 0.00030 -0.00013
Ca1 -0.00069 0.00114 0.00026
Cu1 -0.00014 -0.00020 0.00060
Cu2 -0.01035 0.00818 -0.00199
Cu3 0.00080 0.00070 0.00030
Cu4 0.00149 0.00031 0.00434
Cu5 -0.00054 0.00006 0.00052
Cu6 0.01937 0.00735 -0.04361
Cu7 -0.00287 -0.00086 0.00149
Cu8 0.00125 0.00025 -0.00166
Cu9 -0.00059 -0.00015 0.00044
Br1 0.00144 0.00028 0.00035
Br2 -0.00214 -0.00061 0.00068
Br3 0.00131 -0.03833 -0.00767
Br4 0.00134 0.00151 -0.00061
Br5 0.00124 0.00266 0.00018
Br6 -0.00273 0.00006 0.00193
Br7 -0.00058 0.00041 0.00077
Br8 0.03128 0.00614 -0.00499
Br9 0.00065 -0.00103 -0.00004
Br10 0.00490 0.00065 -0.00032
Br11 -0.01540 0.01388 -0.01941
Br12 0.00437 0.00261 -0.01066
Br13 -0.04491 -0.00880 0.06538
Br14 -0.00180 -0.00403 -0.00066
Br15 0.00169 0.00105 0.00358
Br16 -0.00009 -0.00083 0.00004
Br17 0.00094 -0.00271 0.00062
Br18 -0.00666 0.00064 0.00345
Br19 0.00057 -0.00002 0.00099
Br20 -0.00088 0.00029 -0.00039
Br21 -0.00153 0.00038 -0.00155
Br22 0.02242 0.00561 0.00975
Br23 0.00200 -0.00049 -0.00231
Br24 -0.00041 -0.00022 0.00087
Br25 -0.00047 0.00152 -0.00322
Br26 -0.00143 0.00024 -0.00019
Br27 0.00018 -0.00039 0.00055
Br28 -0.00035 0.00046 -0.00262
Br29 -0.00142 -0.00122 -0.00021
Br30 -0.00013 -0.00006 -0.00056
Br31 0.00055 0.00079 0.00049
Br32 -0.00180 -0.00013 -0.00171
Br33 0.00058 -0.00226 -0.00241
Br34 -0.00101 -0.00059 -0.00077
Br35 0.00218 0.00011 -0.00076
Br36 -0.00093 -0.00017 0.00044
Pd1 0.00204 -0.00047 -0.00030
Pd2 0.01501 0.01419 -0.00695
Hg1 -0.00083 0.00049 0.00083
Hg2 0.00256 -0.00033 0.00240
Hg3 0.00036 0.00027 -0.00093
Hg4 -0.00289 0.00054 0.00680
Hg5 0.00205 0.00037 0.00594
Hg6 0.00023 0.00020 0.00060

Br8 moved by -0.00515 0.01409 -0.00001
Na1 -0.00038 0.00007 -0.00023
Na2 -0.00016 0.00027 0.00056
Na3 0.00105 -0.00276 0.00358
Na4 -0.00340 -0.00089 0.00160
Na5 -0.00041 -0.00048 -0.00046
Na6 -0.00035 0.00016 -0.00081
Na7 -0.00048 0.00055 0.00058
Na8 0.00108 0.00026 -0.00039
Na9 0.00199 0.00044 -0.00035
Ca1 -0.00061 0.00013 -0.00081
Cu1 -0.00009 -0.00022 0.00065
Cu2 -0.01026 0.00794 -0.00226
Cu3 0.00080 0.00071 0.00029
Cu4 0.00099 0.00021 0.00441
Cu5 -0.00055 -0.00005 0.00053
Cu6 0.01872 0.00716 -0.04411
Cu7 -0.00348 -0.00100 0.00237
Cu8 0.00099 0.00020 -0.00153
Cu9 -0.00066 -0.00025 0.00034
Br1 0.00137 0.00026 0.00028
Br2 -0.00106 0.00033 0.00007
Br3 0.00137 -0.03811 -0.00759
Br4 0.00020 0.00338 -0.00026
Br5 0.00099 0.00252 0.00000
Br6 -0.00190 -0.00007 0.00149
Br7 -0.00033 0.00049 0.00059
Br8 0.00303 -0.01471 -0.00851
Br9 0.00063 -0.00100 -0.00004
Br10 0.00515 0.00073 -0.00038
Br11 -0.01520 0.01372 -0.01936
Br12 0.00316 0.00470 -0.01043
Br13 -0.04289 -0.00656 0.06659
Br14 -0.00196 -0.00382 -0.00061
Br15 0.00141 0.00102 0.00349
Br16 0.00045 -0.00006 0.00002
Br17 0.00111 -0.00273 0.00070
Br18 -0.00530 -0.00073 0.00263
Br19 0.00032 -0.00002 0.00106
Br20 -0.00058 0.00030 -0.00035
Br21 -0.00078 0.00026 -0.00113
Br22 0.02575 0.01067 0.00610
Br23 0.00062 -0.00321 -0.00022
Br24 -0.00008 -0.00040 0.00087
Br25 0.00066 0.00082 -0.00238
Br26 -0.00123 0.00043 -0.00003
Br27 0.00021 -0.00045 0.00052
Br28 -0.00029 0.00048 -0.00272
Br29 -0.00151 -0.00098 -0.00023
Br30 0.00003 0.00003 -0.00024
Br31 0.00056 0.00096 0.00015
Br32 -0.00175 -0.00028 -0.00169
Br33 0.00197 0.00144 0.00063
Br34 -0.00093 -0.00058 -0.00069
Br35 0.00218 0.00010 -0.00065
Br36 -0.00093 -0.00011 0.00056
Pd1 0.00155 -0.00051 -0.00061
Pd2 0.01457 0.01433 -0.00668
Hg1 -0.00096 0.00044 0.00128
Hg2 0.00195 -0.00042 0.00250
Hg3 0.00138 0.00044 -0.00148
Hg4 -0.00106 0.00485 0.00569
Hg5 0.00326 -0.00056 0.00641
Hg6 0.00012 0.00018 0.00065

Br8 moved by 0.00515 -0.01409 0.00001
Na1 -0.00037 0.00008 -0.00028
Na2 -0.00081 0.00066 0.00056
Na3 0.00107 -0.00273 0.00367
Na4 -0.00297 0.00003 0.00121
Na5 -0.00090 -0.00077 -0.00071
Na6 -0.00039 0.00031 -0.00060
Na7 -0.00035 -0.00014 0.00078
Na8 0.00030 0.00049 -0.00087
Na9 0.00183 0.00076 -0.00056
Ca1 -0.00054 0.00125 0.00029
Cu1 -0.00016 -0.00021 0.00058
Cu2 -0.00996 0.00835 -0.00153
Cu3 0.00076 0.00069 0.00027
Cu4 0.00002 -0.00034 0.00443
Cu5 -0.00059 0.00011 0.00067
Cu6 0.01914 0.00713 -0.04360
Cu7 -0.00293 -0.00080 0.00154
Cu8 0.00043 -0.00053 -0.00084
Cu9 -0.00066 -0.00001 0.00065
Br1 0.00112 0.00019 -0.00008
Br2 -0.00195 -0.00024 0.00044
Br3 0.00133 -0.03834 -0.00766
Br4 0.00236 -0.00278 -0.00081
Br5 0.00123 0.00263 0.00015
Br6 -0.00069 0.00003 0.00108
Br7 -0.00032 0.00057 0.00076
Br8 -0.00418 0.01116 0.00583
Br9 0.00076 -0.00106 -0.00019
Br10 0.00492 0.00059 -0.00035
Br11 -0.01499 0.01380 -0.01936
Br12 0.00546 -0.00194 -0.01094
Br13 -0.04495 -0.00857 0.06554
Br14 -0.00165 -0.00466 -0.00063
Br15 0.00152 0.00096 0.00348
Br16 -0.00004 -0.00085 -0.00002
Br17 0.00095 -0.00270 0.00063
Br18 0.00221 -0.00250 -0.00141
Br19 0.00032 -0.00024 0.00066
Br20 0.00028 0.00038 -0.00048
Br21 0.00090 0.00017 -0.00012
Br22 0.02192 0.00671 0.00957
Br23 -0.00046 0.00236 0.00238
Br24 -0.00010 -0.00005 0.00108
Br25 0.00386 0.00085 -0.00061
Br26 -0.00142 0.00023 -0.00018
Br27 0.00017 -0.00029 0.00045
Br28 -0.00019 0.00056 -0.00262
Br29 -0.00143 -0.00163 -0.00019
Br30 -0.00012 -0.00007 -0.00067
Br31 0.00066 0.00060 -0.00036
Br32 -0.00164 -0.00025 -0.00182
Br33 -0.00047 -0.00243 -0.00236
Br34 -0.00083 -0.00050 -0.00059
Br35 0.00222 0.00010 -0.00097
Br36 -0.00090 -0.00020 0.00041
Pd1 0.00193 -0.00050 -0.00033
Pd2 0.01492 0.01421 -0.00700
Hg1 -0.00072 0.00042 0.00088
Hg2 0.00144 -0.00099 0.00252
Hg3 0.00077 0.00209 -0.00003
Hg4 0.00015 -0.00368 -0.00780
Hg5 0.00292 0.00141 0.00489
Hg6 -0.00020 0.00009 0.00117

Br8 moved by -0.00390 -0.00590 0.01323
Na1 -0.00043 0.00024 -0.00069
Na2 -0.00028 0.00034 0.00092
Na3 0.00098 -0.00287 0.00314
Na4 -0.00300 0.00001 0.00174
Na5 -0.00420 -0.00189 -0.00059
Na6 -0.00040 -0.00001 -0.00109
Na7 -0.00068 0.00008 0.00073
Na8 0.00047 0.00033 0.00005
Na9 0.00193 0.00071 -0.00049
Ca1 -0.00037 0.00060 -0.00031
Cu1 -0.00026 -0.00021 0.00039
Cu2 -0.01000 0.00794 -0.00209
Cu3 0.00087 0.00083 0.00013
Cu4 0.00046 -0.00007 0.00461
Cu5 -0.00071 -0.00009 0.00051
Cu6 0.01922 0.00721 -0.04327
Cu7 -0.00299 -0.00092 0.00139
Cu8 0.00088 0.00003 -0.00140
Cu9 -0.00063 -0.00049 0.00016
Br1 0.00124 0.00026 0.00037
Br2 -0.00290 -0.00095 0.00065
Br3 0.00115 -0.03837 -0.00782
Br4 0.00197 -0.00058 -0.00169
Br5 0.00122 0.00255 0.00032
Br6 -0.00303 -0.00020 0.00173
Br7 -0.00036 0.00027 0.00056
Br8 0.01398 0.00156 -0.12838
Br9 0.00074 -0.00101 0.00004
Br10 0.00506 0.00064 -0.00034
Br11 -0.01511 0.01380 -0.02002
Br12 0.00490 0.00108 -0.01137
Br13 -0.04356 -0.00779 0.06562
Br14 -0.00155 -0.00408 -0.00078
Br15 0.00171 0.00098 0.00361
Br16 -0.00018 -0.00105 0.00016
Br17 0.00087 -0.00266 0.00063
Br18 -0.00748 0.00158 0.00289
Br19 0.00046 0.00003 0.00095
Br20 -0.00077 0.00059 -0.00030
Br21 0.00144 0.00057 -0.00066
Br22 0.01976 0.00184 0.01135
Br23 -0.00241 0.00083 -0.00414
Br24 -0.00028 -0.00017 0.00095
Br25 0.00362 0.00063 -0.00167
Br26 -0.00127 0.00025 0.00012
Br27 0.00021 -0.00048 0.00072
Br28 -0.00010 0.00026 -0.00205
Br29 -0.00156 -0.00134 -0.00039
Br30 -0.00001 0.00008 -0.00030
Br31 0.00038 0.00057 0.00505
Br32 -0.00192 0.00005 -0.00160
Br33 0.00162 0.00071 -0.00146
Br34 -0.00094 -0.00061 -0.00055
Br35 0.00209 0.00018 -0.00061
Br36 -0.00086 -0.00038 0.00092
Pd1 0.00242 -0.00039 -0.00008
Pd2 0.01435 0.01416 -0.00660
Hg1 -0.00083 0.00121 -0.00011
Hg2 0.00203 -0.00057 0.00271
Hg3 0.00018 0.00026 0.00031
Hg4 0.00103 0.00285 0.12088
Hg5 0.00160 0.00079 0.00639
Hg6 0.00022 0.00028 0.00014

Br8 moved by 0.00390 0.00590 -0.01323
Na1 -0.00033 -0.00009 0.00018
Na2 -0.00070 0.00058 0.00021
Na3 0.00115 -0.00262 0.00411
Na4 -0.00337 -0.00087 0.00108
Na5 0.00272 0.00059 -0.00063
Na6 -0.00034 0.00048 -0.00032
Na7 -0.00014 0.00034 0.00063
Na8 0.00091 0.00042 -0.00132
Na9 0.00188 0.00049 -0.00042
Ca1 -0.00079 0.00078 -0.00021
Cu1 0.00001 -0.00023 0.00084
Cu2 -0.01022 0.00835 -0.00169
Cu3 0.00069 0.00057 0.00043
Cu4 0.00055 -0.00006 0.00423
Cu5 -0.00042 0.00015 0.00069
Cu6 0.01863 0.00708 -0.04445
Cu7 -0.00343 -0.00087 0.00253
Cu8 0.00053 -0.00036 -0.00097
Cu9 -0.00069 0.00023 0.00084
Br1 0.00125 0.00020 -0.00017
Br2 -0.00014 0.00102 -0.00014
Br3 0.00154 -0.03808 -0.00742
Br4 0.00055 0.00131 0.00061
Br5 0.00100 0.00259 -0.00018
Br6 0.00043 0.00016 0.00084
Br7 -0.00028 0.00079 0.00079
Br8 -0.01522 -0.00425 0.13383
Br9 0.00065 -0.00105 -0.00027
Br10 0.00501 0.00068 -0.00038
Br11 -0.01508 0.01372 -0.01870
Br12 0.00378 0.00152 -0.01002
Br13 -0.04432 -0.00737 0.06650
Br14 -0.00206 -0.00440 -0.00047
Br15 0.00122 0.00100 0.00337
Br16 0.00060 0.00014 -0.00016
Br17 0.00118 -0.00277 0.00070
Br18 0.00451 -0.00487 -0.00168
Br19 0.00017 -0.00029 0.00077
Br20 0.00047 0.00009 -0.00053
Br21 -0.00133 -0.00013 -0.00061
Br22 0.02803 0.01572 0.00426
Br23 0.00257 -0.00175 0.00615
Br24 0.00010 -0.00028 0.00100
Br25 0.00091 0.00105 -0.00129
Br26 -0.00137 0.00041 -0.00033
Br27 0.00016 -0.00026 0.00024
Br28 -0.00039 0.00078 -0.00328
Br29 -0.00138 -0.00127 -0.00003
Br30 -0.00009 -0.00013 -0.00061
Br31 0.00083 0.00101 -0.00510
Br32 -0.00147 -0.00059 -0.00190
Br33 -0.00012 -0.00170 -0.00024
Br34 -0.00082 -0.00048 -0.00074
Br35 0.00231 0.00003 -0.00102
Br36 -0.00098 0.00008 0.00003
Pd1 0.00107 -0.00063 -0.00085
Pd2 0.01515 0.01438 -0.00708
Hg1 -0.00085 -0.00036 0.00228
Hg2 0.00137 -0.00084 0.00231
Hg3 0.00197 0.00228 -0.00183
Hg4 -0.00188 -0.00251 -0.13096
Hg5 0.00460 0.00007 0.00489
Hg6 -0.00031 0.00000 0.00168

Br9 moved by 0.01500 0.00002 0.00002
Na1 -0.00039 0.00021 -0.00030
Na2 -0.00051 0.00054 0.00042
Na3 0.00060 -0.00285 0.00371
Na4 -0.00325 -0.00041 0.00132
Na5 -0.00056 -0.00073 -0.00068
Na6 0.00148 -0.00196 0.00311
Na7 -0.00054 -0.00003 0.00057
Na8 0.00071 0.00045 -0.00060
Na9 0.00151 0.00054 -0.00045
Ca1 -0.00237 0.00036 -0.00043
Cu1 0.00266 0.01183 0.00083
Cu2 -0.01056 0.00811 -0.00124
Cu3 0.00075 -0.00028 0.00038
Cu4 0.00057 -0.00059 0.00421
Cu5 0.00040 0.00156 0.01635
Cu6 0.01889 0.00720 -0.04382
Cu7 -0.00296 -0.00024 0.00198
Cu8 0.00100 -0.00018 -0.00111
Cu9 0.02710 0.00731 -0.00833
Br1 0.00128 -0.00156 0.00003
Br2 -0.00145 0.00009 0.00028
Br3 0.00139 -0.03840 -0.00747
Br4 0.00134 0.00034 -0.00069
Br5 0.00273 0.00123 0.00047
Br6 -0.00115 0.00012 0.00195
Br7 -0.00033 0.00057 0.00074
Br8 -0.00048 -0.00177 -0.00091
Br9 -0.06191 -0.02333 -0.00366
Br10 0.00512 0.00065 -0.00033
Br11 -0.01502 0.01374 -0.01938
Br12 0.00442 0.00139 -0.01130
Br13 -0.04394 -0.00748 0.06602
Br14 -0.00102 -0.00363 -0.00130
Br15 0.00351 0.00365 0.00080
Br16 0.00745 -0.00440 0.00429
Br17 0.00121 -0.00244 0.00071
Br18 -0.00162 -0.00178 0.00061
Br19 0.00286 -0.00033 -0.00033
Br20 0.00048 0.00375 0.00168
Br21 0.00035 0.00026 -0.00052
Br22 0.02361 0.00877 0.00791
Br23 0.00009 -0.00043 0.00098
Br24 -0.00014 -0.00037 0.00084
Br25 0.00264 0.00127 -0.00140
Br26 -0.00107 0.00020 -0.00002
Br27 0.00023 -0.00054 0.00068
Br28 0.00316 0.00465 -0.00006
Br29 -0.00102 -0.00135 -0.00011
Br30 0.00322 0.00068 -0.00150
Br31 0.00696 -0.00426 -0.00776
Br32 -0.00144 -0.00046 -0.00150
Br33 0.00093 -0.00049 -0.00082
Br34 -0.00057 -0.00026 -0.00061
Br35 0.00410 0.00398 -0.00491
Br36 -0.00084 -0.00013 0.00052
Pd1 0.00168 -0.00043 -0.00062
Pd2 0.01463 0.01449 -0.00715
Hg1 -0.00127 0.00156 0.00033
Hg2 0.00116 -0.00064 0.00174
Hg3 0.00103 0.00150 -0.00011
Hg4 -0.00063 0.00059 -0.00120
Hg5 0.00347 0.00024 0.00662
Hg6 0.00031 -0.00006 0.00057

Br9 moved by -0.01500 -0.00002 -0.00002
Na1 -0.00037 -0.00006 -0.00021
Na2 -0.00047 0.00038 0.00070
Na3 0.00154 -0.00264 0.00355
Na4 -0.00312 -0.00044 0.00149
Na5 -0.00087 -0.00056 -0.00050
Na6 -0.00219 0.00247 -0.00459
Na7 -0.00029 0.00044 0.00079
Na8 0.00067 0.00031 -0.00066
Na9 0.00231 0.00066 -0.00046
Ca1 0.00122 0.00102 -0.00008
Cu1 -0.00276 -0.01258 0.00036
Cu2 -0.00966 0.00818 -0.00255
Cu3 0.00082 0.00169 0.00017
Cu4 0.00044 0.00046 0.00463
Cu5 -0.00166 -0.00146 -0.01492
Cu6 0.01897 0.00709 -0.04389
Cu7 -0.00345 -0.00155 0.00194
Cu8 0.00042 -0.00015 -0.00127
Cu9 -0.02617 -0.00684 0.00812
Br1 0.00122 0.00204 0.00017
Br2 -0.00155 0.00000 0.00023
Br3 0.00131 -0.03805 -0.00777
Br4 0.00118 0.00038 -0.00037
Br5 -0.00055 0.00397 -0.00033
Br6 -0.00143 -0.00016 0.00061
Br7 -0.00032 0.00049 0.00061
Br8 -0.00057 -0.00166 -0.00098
Br9 0.06090 0.02080 0.00463
Br10 0.00495 0.00068 -0.00040
Br11 -0.01517 0.01378 -0.01934
Br12 0.00426 0.00124 -0.01009
Br13 -0.04394 -0.00766 0.06610
Br14 -0.00257 -0.00484 0.00002
Br15 -0.00060 -0.00169 0.00621
Br16 -0.00694 0.00342 -0.00421
Br17 0.00084 -0.00299 0.00061
Br18 -0.00146 -0.00147 0.00063
Br19 -0.00235 0.00007 0.00211
Br20 -0.00078 -0.00305 -0.00250
Br21 -0.00026 0.00017 -0.00074
Br22 0.02405 0.00863 0.00778
Br23 0.00011 -0.00043 0.00126
Br24 -0.00004 -0.00007 0.00111
Br25 0.00189 0.00041 -0.00158
Br26 -0.00160 0.00046 -0.00020
Br27 0.00015 -0.00020 0.00028
Br28 -0.00370 -0.00365 -0.00533
Br29 -0.00192 -0.00126 -0.00030
Br30 -0.00320 -0.00069 0.00059
Br31 -0.00568 0.00578 0.00738
Br32 -0.00196 -0.00007 -0.00201
Br33 0.00058 -0.00051 -0.00089
Br34 -0.00119 -0.00084 -0.00068
Br35 0.00031 -0.00373 0.00324
Br36 -0.00099 -0.00017 0.00044
Pd1 0.00180 -0.00058 -0.00032
Pd2 0.01486 0.01405 -0.00653
Hg1 -0.00038 -0.00073 0.00186
Hg2 0.00224 -0.00077 0.00328
Hg3 0.00111 0.00104 -0.00143
Hg4 -0.00032 0.00050 -0.00171
Hg5 0.00272 0.00060 0.00466
Hg6 -0.00040 0.00034 0.00127

Br9 moved by -0.00515 0.01409 -0.00001
Na1 -0.00020 -0.00050 -0.00055
Na2 -0.00044 0.00043 0.00063
Na3 0.00130 -0.00244 0.00371
Na4 -0.00314 -0.00045 0.00148
Na5 -0.00082 -0.00060 -0.00063
Na6 -0.00363 0.00486 -0.00736
Na7 -0.00070 0.00015 0.00073
Na8 0.00070 0.00039 -0.00067
Na9 0.00174 0.00046 -0.00041
Ca1 0.00016 0.00130 -0.00052
Cu1 0.01171 0.03275 0.00455
Cu2 -0.01077 0.00805 -0.00105
Cu3 0.00080 0.00021 0.00032
Cu4 0.00060 -0.00074 0.00421
Cu5 -0.00026 -0.00132 0.00000
Cu6 0.01900 0.00710 -0.04374
Cu7 -0.00276 -0.00132 0.00256
Cu8 0.00076 -0.00062 -0.00163
Cu9 -0.00553 -0.00136 0.00196
Br1 -0.00023 0.00471 0.00014
Br2 -0.00133 0.00008 0.00032
Br3 0.00130 -0.03804 -0.00774
Br4 0.00125 0.00035 -0.00043
Br5 -0.00361 0.01246 0.00032
Br6 -0.00138 -0.00021 0.00108
Br7 -0.00035 0.00047 0.00076
Br8 -0.00054 -0.00167 -0.00093
Br9 0.00194 -0.06651 0.00155
Br10 0.00500 0.00070 -0.00043
Br11 -0.01507 0.01375 -0.01947
Br12 0.00440 0.00133 -0.01096
Br13 -0.04398 -0.00754 0.06602
Br14 -0.00137 -0.00488 -0.00078
Br15 0.00407 0.00333 0.00167
Br16 -0.00471 0.00157 -0.00254
Br17 0.00128 -0.00249 0.00066
Br18 -0.00175 -0.00163 0.00069
Br19 -0.00065 -0.00009 0.00121
Br20 0.00133 0.00496 0.00196
Br21 -0.00009 0.00015 -0.00060
Br22 0.02390 0.00871 0.00762
Br23 0.00013 -0.00038 0.00115
Br24 -0.00027 0.00023 0.00092
Br25 0.00271 0.00126 -0.00142
Br26 -0.00128 0.00037 -0.00007
Br27 -0.00001 0.00012 0.00047
Br28 0.00161 0.00371 -0.00215
Br29 -0.00170 -0.00132 -0.00036
Br30 0.00019 -0.00055 -0.00021
Br31 -0.00294 0.00364 0.00471
Br32 -0.00181 -0.00026 -0.00189
Br33 0.00077 -0.00059 -0.00084
Br34 -0.00077 -0.00033 -0.00058
Br35 0.00417 0.00423 -0.00483
Br36 -0.00083 -0.00010 0.00055
Pd1 0.00154 -0.00040 -0.00060
Pd2 0.01482 0.01409 -0.00673
Hg1 0.00069 -0.00014 0.00115
Hg2 0.00186 -0.00043 0.00243
Hg3 0.00113 0.00133 -0.00094
Hg4 -0.00034 0.00040 -0.00151
Hg5 0.00281 0.00055 0.00644
Hg6 -0.00042 -0.00130 0.00059

Br9 moved by 0.00515 -0.01409 0.00001
Na1 -0.00056 0.00065 0.00005
Na2 -0.00054 0.00049 0.00049
Na3 0.00083 -0.00304 0.00355
Na4 -0.00322 -0.00040 0.00133
Na5 -0.00061 -0.00070 -0.00055
Na6 0.00279 -0.00428 0.00567
Na7 -0.00013 0.00026 0.00064
Na8 0.00068 0.00037 -0.00060
Na9 0.00208 0.00074 -0.00050
Ca1 -0.00131 0.00009 0.00001
Cu1 -0.01322 -0.03549 -0.00359
Cu2 -0.00946 0.00823 -0.00272
Cu3 0.00077 0.00118 0.00024
Cu4 0.00041 0.00061 0.00463
Cu5 -0.00093 0.00133 0.00092
Cu6 0.01886 0.00718 -0.04397
Cu7 -0.00365 -0.00048 0.00135
Cu8 0.00066 0.00030 -0.00076
Cu9 0.00405 0.00113 -0.00095
Br1 0.00266 -0.00409 0.00005
Br2 -0.00167 0.00001 0.00019
Br3 0.00139 -0.03841 -0.00750
Br4 0.00127 0.00037 -0.00063
Br5 0.00595 -0.00757 -0.00018
Br6 -0.00121 0.00016 0.00149
Br7 -0.00030 0.00059 0.00060
Br8 -0.00051 -0.00176 -0.00097
Br9 0.00102 0.06680 -0.00099
Br10 0.00507 0.00062 -0.00030
Br11 -0.01513 0.01377 -0.01925
Br12 0.00428 0.00129 -0.01044
Br13 -0.04389 -0.00761 0.06610
Br14 -0.00226 -0.00362 -0.00049
Br15 -0.00120 -0.00137 0.00533
Br16 0.00515 -0.00248 0.00257
Br17 0.00078 -0.00293 0.00066
Br18 -0.00133 -0.00162 0.00055
Br19 0.00127 -0.00018 0.00052
Br20 -0.00161 -0.00427 -0.00276
Br21 0.00020 0.00028 -0.00066
Br22 0.02376 0.00869 0.00807
Br23 0.00006 -0.00049 0.00109
Br24 0.00009 -0.00067 0.00103
Br25 0.00182 0.00042 -0.00155
Br26 -0.00137 0.00030 -0.00015
Br27 0.00039 -0.00084 0.00050
Br28 -0.00213 -0.00268 -0.00319
Br29 -0.00123 -0.00129 -0.00005
Br30 -0.00029 0.00050 -0.00068
Br31 0.00418 -0.00205 -0.00498
Br32 -0.00158 -0.00028 -0.00162
Br33 0.00074 -0.00042 -0.00087
Br34 -0.00099 -0.00075 -0.00070
Br35 0.00027 -0.00401 0.00317
Br36 -0.00100 -0.00021 0.00041
Pd1 0.00194 -0.00061 -0.00035
Pd2 0.01467 0.01445 -0.00696
Hg1 -0.00237 0.00098 0.00103
Hg2 0.00153 -0.00097 0.00257
Hg3 0.00101 0.00122 -0.00059
Hg4 -0.00061 0.00069 -0.00140
Hg5 0.00340 0.00030 0.00487
Hg6 0.00032 0.00156 0.00123

Br9 moved by -0.00390 -0.00590 0.01323
Na1 -0.00050 0.00028 -0.00007
Na2 -0.00048 0.00061 0.00022
Na3 0.00132 -0.00259 0.00382
Na4 -0.00311 -0.00042 0.00114
Na5 -0.00068 -0.00077 -0.00091
Na6 0.00369 -0.00496 0.00680
Na7 -0.00042 0.00020 0.00088
Na8 0.00069 -0.00009 -0.00103
Na9 0.00228 0.00075 -0.00026
Ca1 -0.00102 0.00027 0.00037
Cu1 -0.00679 -0.01644 0.00004
Cu2 -0.00920 0.00824 -0.00332
Cu3 0.00075 0.00080 0.00026
Cu4 0.00066 -0.00033 0.00434
Cu5 0.00718 0.00400 0.02670
Cu6 0.01888 0.00720 -0.04407
Cu7 -0.00330 -0.00018 0.00185
Cu8 0.00089 -0.00014 -0.00094
Cu9 -0.02036 -0.00585 0.00589
Br1 0.00172 -0.00144 -0.00038
Br2 -0.00167 0.00005 0.00025
Br3 0.00137 -0.03843 -0.00748
Br4 0.00107 0.00042 -0.00029
Br5 0.00253 -0.00075 -0.00101
Br6 -0.00086 0.00037 0.00225
Br7 -0.00028 0.00069 0.00082
Br8 -0.00060 -0.00166 -0.00081
Br9 0.02066 0.03526 -0.06947
Br10 0.00507 0.00059 -0.00024
Br11 -0.01502 0.01371 -0.01912
Br12 0.00415 0.00117 -0.00982
Br13 -0.04392 -0.00766 0.06613
Br14 -0.00375 -0.00473 0.00759
Br15 -0.00221 -0.00250 0.00731
Br16 0.00733 -0.00323 0.00316
Br17 0.00070 -0.00296 0.00091
Br18 -0.00161 -0.00140 0.00054
Br19 -0.00108 0.00001 0.00128
Br20 0.00073 0.00210 0.00090
Br21 -0.00017 0.00016 -0.00057
Br22 0.02388 0.00849 0.00795
Br23 0.00013 -0.00042 0.00118
Br24 0.00001 -0.00055 0.00099
Br25 0.00241 0.00087 -0.00117
Br26 -0.00154 0.00031 -0.00056
Br27 0.00025 -0.00041 0.00023
Br28 0.00028 -0.00032 -0.00281
Br29 -0.00128 -0.00136 0.00004
Br30 -0.00075 0.00033 0.00051
Br31 -0.00571 0.00578 0.00541
Br32 -0.00148 -0.00036 -0.00161
Br33 0.00073 -0.00030 -0.00071
Br34 -0.00099 -0.00068 -0.00089
Br35 -0.00155 -0.00781 0.00604
Br36 -0.00092 -0.00019 0.00042
Pd1 0.00190 -0.00068 -0.00040
Pd2 0.01477 0.01445 -0.00695
Hg1 -0.00101 -0.00034 0.00282
Hg2 0.00134 -0.00097 0.00240
Hg3 0.00186 0.00080 -0.00109
Hg4 -0.00031 0.00054 -0.00175
Hg5 0.00338 0.00125 0.00424
Hg6 -0.00011 0.00123 0.00208

Br9 moved by 0.00390 0.00590 -0.01323
Na1 -0.00026 -0.00013 -0.00045
Na2 -0.00050 0.00031 0.00091
Na3 0.00082 -0.00290 0.00343
Na4 -0.00326 -0.00043 0.00168
Na5 -0.00075 -0.00052 -0.00027
Na6 -0.00470 0.00570 -0.00856
Na7 -0.00040 0.00022 0.00049
Na8 0.00070 0.00084 -0.00024
Na9 0.00154 0.00045 -0.00064
Ca1 -0.00012 0.00110 -0.00087
Cu1 0.00640 0.01559 0.00096
Cu2 -0.01104 0.00805 -0.00045
Cu3 0.00081 0.00060 0.00029
Cu4 0.00035 0.00021 0.00451
Cu5 -0.00746 -0.00348 -0.02393
Cu6 0.01897 0.00708 -0.04364
Cu7 -0.00312 -0.00161 0.00206
Cu8 0.00052 -0.00019 -0.00144
Cu9 0.02052 0.00592 -0.00529
Br1 0.00077 0.00191 0.00058
Br2 -0.00133 0.00005 0.00026
Br3 0.00132 -0.03802 -0.00776
Br4 0.00144 0.00031 -0.00078
Br5 -0.00028 0.00590 0.00113
Br6 -0.00173 -0.00042 0.00028
Br7 -0.00037 0.00038 0.00054
Br8 -0.00045 -0.00176 -0.00108
Br9 -0.02136 -0.03790 0.06861
Br10 0.00500 0.00074 -0.00049
Br11 -0.01517 0.01381 -0.01960
Br12 0.00452 0.00146 -0.01156
Br13 -0.04396 -0.00749 0.06599
Br14 0.00007 -0.00377 -0.00863
Br15 0.00506 0.00440 -0.00027
Br16 -0.00682 0.00228 -0.00314
Br17 0.00136 -0.00247 0.00042
Br18 -0.00147 -0.00185 0.00070
Br19 0.00168 -0.00026 0.00045
Br20 -0.00103 -0.00147 -0.00175
Br21 0.00027 0.00027 -0.00068
Br22 0.02379 0.00890 0.00773
Br23 0.00007 -0.00044 0.00106
Br24 -0.00019 0.00010 0.00096
Br25 0.00211 0.00079 -0.00181
Br26 -0.00112 0.00036 0.00034
Br27 0.00013 -0.00032 0.00074
Br28 -0.00073 0.00139 -0.00251
Br29 -0.00166 -0.00125 -0.00046
Br30 0.00066 -0.00038 -0.00143
Br31 0.00702 -0.00429 -0.00571
Br32 -0.00192 -0.00018 -0.00189
Br33 0.00078 -0.00070 -0.00101
Br34 -0.00078 -0.00040 -0.00039
Br35 0.00604 0.00822 -0.00782
Br36 -0.00092 -0.00012 0.00055
Pd1 0.00157 -0.00033 -0.00056
Pd2 0.01472 0.01409 -0.00673
Hg1 -0.00065 0.00117 -0.00065
Hg2 0.00206 -0.00044 0.00261
Hg3 0.00028 0.00174 -0.00043
Hg4 -0.00064 0.00055 -0.00116
Hg5 0.00280 -0.00041 0.00705
Hg6 0.00003 -0.00096 -0.00027

Br10 moved by 0.01500 0.00002 0.00002
Na1 0.00089 -0.00264 -0.00292
Na2 0.00001 -0.00049 -0.00047
Na3 0.00153 -0.00309 0.00425
Na4 -0.00204 -0.00355 0.00444
Na5 -0.00085 -0.00042 -0.00043
Na6 -0.00011 -0.00008 -0.00058
Na7 -0.00043 0.00021 0.00075
Na8 0.00031 0.00031 -0.00077
Na9 0.00185 0.00078 -0.00032
Ca1 -0.00009 0.00040 -0.00001
Cu1 -0.00007 -0.00020 0.00061
Cu2 -0.00996 0.00652 -0.00242
Cu3 0.00023 0.00123 0.00041
Cu4 0.00065 -0.00003 0.00423
Cu5 -0.00065 0.00000 0.00049
Cu6 0.01934 0.00817 -0.04218
Cu7 -0.00309 -0.00086 0.00187
Cu8 0.00047 -0.00024 -0.00147
Cu9 -0.00083 0.00010 0.00057
Br1 0.00189 0.00050 0.00110
Br2 -0.00184 -0.00106 0.00027
Br3 0.00504 -0.04080 -0.00402
Br4 0.00229 0.00119 -0.00186
Br5 0.00115 0.00270 0.00019
Br6 -0.00157 -0.00271 0.00102
Br7 -0.00024 0.00017 0.00066
Br8 -0.00039 -0.00155 -0.00080
Br9 0.00078 -0.00103 -0.00005
Br10 -0.08202 -0.01580 -0.00082
Br11 -0.01537 0.01412 -0.01911
Br12 0.00689 0.00137 -0.01164
Br13 -0.03978 -0.00294 0.06545
Br14 -0.00151 -0.00429 -0.00067
Br15 0.00165 0.00098 0.00378
Br16 0.00006 -0.00048 0.00009
Br17 0.00079 -0.00221 0.00067
Br18 -0.00145 -0.00133 0.00064
Br19 0.00037 -0.00009 0.00083
Br20 -0.00012 0.00034 -0.00034
Br21 0.00022 0.00028 -0.00069
Br22 0.02398 0.00852 0.00769
Br23 0.00012 -0.00040 0.00119
Br24 -0.00004 -0.00016 0.00104
Br25 0.00220 0.00068 -0.00160
Br26 -0.00143 0.00043 -0.00011
Br27 0.00068 0.00080 0.00174
Br28 -0.00024 0.00026 -0.00250
Br29 -0.00165 -0.00107 -0.00123
Br30 -0.00003 -0.00001 -0.00055
Br31 0.00066 0.00112 -0.00041
Br32 -0.00160 0.00263 -0.00471
Br33 0.00062 -0.00037 -0.00084
Br34 -0.00068 -0.00055 -0.00054
Br35 0.00369 -0.00036 -0.00045
Br36 0.00131 -0.00217 -0.00148
Pd1 0.00214 -0.00058 -0.00017
Pd2 0.08212 0.03569 -0.00602
Hg1 -0.00028 -0.00030 0.00065
Hg2 0.00264 0.00007 0.00285
Hg3 0.00064 0.00121 -0.00004
Hg4 -0.00044 0.00029 -0.00156
Hg5 0.00256 0.00058 0.00622
Hg6 -0.00099 0.00020 0.00009

Br10 moved by -0.01500 -0.00002 -0.00002
Na1 -0.00160 0.00276 0.00238
Na2 -0.00100 0.00142 0.00159
Na3 0.00059 -0.00238 0.00299
Na4 -0.00427 0.00266 -0.00159
Na5 -0.00058 -0.00087 -0.00075
Na6 -0.00063 0.00055 -0.00082
Na7 -0.00039 0.00020 0.00062
Na8 0.00106 0.00044 -0.00050
Na9 0.00197 0.00042 -0.00058
Ca1 -0.00106 0.00099 -0.00051
Cu1 -0.00017 -0.00023 0.00063
Cu2 -0.01027 0.00976 -0.00137
Cu3 0.00133 0.00018 0.00015
Cu4 0.00036 -0.00010 0.00460
Cu5 -0.00049 0.00006 0.00071
Cu6 0.01849 0.00608 -0.04553
Cu7 -0.00333 -0.00094 0.00205
Cu8 0.00095 -0.00009 -0.00091
Cu9 -0.00050 -0.00035 0.00043
Br1 0.00060 -0.00004 -0.00090
Br2 -0.00116 0.00116 0.00024
Br3 -0.00244 -0.03560 -0.01133
Br4 0.00024 -0.00044 0.00077
Br5 0.00107 0.00245 -0.00004
Br6 -0.00102 0.00264 0.00154
Br7 -0.00041 0.00089 0.00069
Br8 -0.00067 -0.00188 -0.00110
Br9 0.00062 -0.00103 -0.00018
Br10 0.09762 0.01936 0.00031
Br11 -0.01482 0.01341 -0.01961
Br12 0.00186 0.00125 -0.00980
Br13 -0.04847 -0.01243 0.06664
Br14 -0.00209 -0.00419 -0.00058
Br15 0.00128 0.00100 0.00319
Br16 0.00035 -0.00044 -0.00010
Br17 0.00126 -0.00323 0.00066
Br18 -0.00163 -0.00192 0.00060
Br19 0.00026 -0.00018 0.00089
Br20 -0.00018 0.00034 -0.00049
Br21 -0.00011 0.00016 -0.00057
Br22 0.02369 0.00888 0.00799
Br23 0.00008 -0.00046 0.00105
Br24 -0.00014 -0.00029 0.00090
Br25 0.00232 0.00099 -0.00138
Br26 -0.00123 0.00024 -0.00011
Br27 -0.00030 -0.00152 -0.00075
Br28 -0.00024 0.00078 -0.00284
Br29 -0.00129 -0.00154 0.00081
Br30 -0.00006 -0.00004 -0.00036
Br31 0.00055 0.00046 0.00017
Br32 -0.00172 -0.00319 0.00126
Br33 0.00088 -0.00064 -0.00088
Br34 -0.00107 -0.00053 -0.00074
Br35 0.00075 0.00056 -0.00114
Br36 -0.00318 0.00187 0.00246
Pd1 0.00133 -0.00043 -0.00077
Pd2 -0.05788 -0.00911 -0.00779
Hg1 -0.00138 0.00114 0.00152
Hg2 0.00077 -0.00149 0.00217
Hg3 0.00150 0.00133 -0.00148
Hg4 -0.00051 0.00080 -0.00134
Hg5 0.00362 0.00026 0.00510
Hg6 0.00090 0.00007 0.00171

Br10 moved by -0.00515 0.01409 -0.00001
Na1 -0.00191 0.00502 0.00457
Na2 -0.00291 0.00610 0.00649
Na3 0.00089 -0.00279 0.00356
Na4 -0.00494 0.00647 -0.00512
Na5 -0.00049 -0.00125 -0.00059
Na6 -0.00233 0.00414 -0.00415
Na7 -0.00037 0.00016 0.00063
Na8 0.00064 0.00026 -0.00060
Na9 0.00189 0.00059 -0.00056
Ca1 -0.00060 0.00086 -0.00027
Cu1 -0.00009 -0.00031 0.00060
Cu2 -0.00992 0.00837 -0.00179
Cu3 0.00124 0.00026 0.00027
Cu4 0.00060 -0.00012 0.00412
Cu5 -0.00056 0.00006 0.00065
Cu6 0.01886 0.00746 -0.04395
Cu7 -0.00329 -0.00092 0.00187
Cu8 0.00067 -0.00023 -0.00124
Cu9 -0.00062 -0.00024 0.00052
Br1 0.00151 0.00005 0.00024
Br2 -0.00394 0.00442 0.00008
Br3 -0.00325 -0.04039 -0.00853
Br4 0.00176 0.00071 -0.00097
Br5 0.00118 0.00271 0.00021
Br6 -0.00210 0.00489 0.00142
Br7 -0.00035 0.00078 0.00077
Br8 -0.00056 -0.00169 -0.00098
Br9 0.00065 -0.00099 -0.00020
Br10 0.01928 -0.04196 0.00646
Br11 -0.01483 0.01441 -0.01878
Br12 0.00378 0.00125 -0.01025
Br13 -0.04297 -0.01164 0.06614
Br14 -0.00175 -0.00438 -0.00064
Br15 0.00144 0.00098 0.00348
Br16 0.00022 -0.00044 0.00016
Br17 0.00085 -0.00255 0.00057
Br18 -0.00144 -0.00153 0.00065
Br19 0.00033 -0.00016 0.00096
Br20 -0.00012 0.00031 -0.00037
Br21 0.00001 0.00027 -0.00065
Br22 0.02375 0.00861 0.00788
Br23 0.00010 -0.00040 0.00115
Br24 -0.00008 -0.00020 0.00110
Br25 0.00217 0.00099 -0.00124
Br26 -0.00130 0.00039 -0.00008
Br27 0.00064 0.00004 0.00087
Br28 -0.00028 0.00079 -0.00285
Br29 -0.00139 -0.00179 0.00006
Br30 -0.00001 -0.00005 -0.00047
Br31 0.00059 0.00084 -0.00012
Br32 0.00483 0.00243 -0.00431
Br33 0.00074 -0.00047 -0.00105
Br34 -0.00106 -0.00059 -0.00058
Br35 0.00198 -0.00007 -0.00106
Br36 -0.00280 0.00131 0.00132
Pd1 0.00271 -0.00048 -0.00029
Pd2 0.00973 0.02846 -0.01303
Hg1 -0.00089 0.00018 0.00089
Hg2 0.00055 -0.00175 0.00287
Hg3 0.00098 0.00133 -0.00055
Hg4 -0.00051 0.00047 -0.00151
Hg5 0.00326 0.00053 0.00530
Hg6 -0.00017 0.00051 0.00090

Br10 moved by 0.00515 -0.01409 0.00001
Na1 0.00110 -0.00466 -0.00479
Na2 0.00205 -0.00540 -0.00572
Na3 0.00124 -0.00270 0.00370
Na4 -0.00147 -0.00707 0.00756
Na5 -0.00095 -0.00004 -0.00058
Na6 0.00170 -0.00383 0.00299
Na7 -0.00046 0.00025 0.00073
Na8 0.00074 0.00049 -0.00066
Na9 0.00192 0.00061 -0.00035
Ca1 -0.00056 0.00053 -0.00025
Cu1 -0.00016 -0.00013 0.00063
Cu2 -0.01029 0.00790 -0.00200
Cu3 0.00032 0.00114 0.00029
Cu4 0.00041 -0.00001 0.00472
Cu5 -0.00057 0.00000 0.00055
Cu6 0.01900 0.00683 -0.04375
Cu7 -0.00312 -0.00087 0.00203
Cu8 0.00075 -0.00010 -0.00113
Cu9 -0.00070 -0.00001 0.00048
Br1 0.00098 0.00040 -0.00006
Br2 0.00087 -0.00418 0.00043
Br3 0.00591 -0.03610 -0.00674
Br4 0.00076 0.00002 -0.00010
Br5 0.00104 0.00244 -0.00007
Br6 -0.00043 -0.00509 0.00115
Br7 -0.00030 0.00028 0.00058
Br8 -0.00049 -0.00173 -0.00092
Br9 0.00074 -0.00107 -0.00002
Br10 -0.00954 0.04309 -0.00705
Br11 -0.01537 0.01311 -0.01995
Br12 0.00491 0.00137 -0.01113
Br13 -0.04494 -0.00351 0.06598
Br14 -0.00186 -0.00411 -0.00061
Br15 0.00149 0.00100 0.00349
Br16 0.00019 -0.00048 -0.00017
Br17 0.00120 -0.00287 0.00076
Br18 -0.00164 -0.00172 0.00059
Br19 0.00030 -0.00011 0.00076
Br20 -0.00018 0.00037 -0.00046
Br21 0.00009 0.00017 -0.00061
Br22 0.02391 0.00878 0.00781
Br23 0.00009 -0.00046 0.00108
Br24 -0.00010 -0.00025 0.00085
Br25 0.00236 0.00068 -0.00174
Br26 -0.00136 0.00028 -0.00014
Br27 -0.00026 -0.00077 0.00010
Br28 -0.00020 0.00025 -0.00249
Br29 -0.00155 -0.00082 -0.00046
Br30 -0.00008 0.00000 -0.00044
Br31 0.00062 0.00074 -0.00012
Br32 -0.00831 -0.00297 0.00087
Br33 0.00077 -0.00053 -0.00067
Br34 -0.00070 -0.00049 -0.00071
Br35 0.00242 0.00028 -0.00056
Br36 0.00094 -0.00162 -0.00035
Pd1 0.00078 -0.00052 -0.00066
Pd2 0.02012 0.00023 -0.00066
Hg1 -0.00078 0.00066 0.00129
Hg2 0.00286 0.00034 0.00215
Hg3 0.00116 0.00121 -0.00098
Hg4 -0.00044 0.00062 -0.00140
Hg5 0.00293 0.00032 0.00599
Hg6 0.00009 -0.00023 0.00092

Br10 moved by -0.00390 -0.00590 0.01323
Na1 -0.00129 0.00300 0.00341
Na2 -0.00171 0.00318 0.00442
Na3 0.00115 -0.00254 0.00346
Na4 -0.00171 -0.00707 0.00881
Na5 -0.00076 -0.00053 -0.00054
Na6 0.00198 -0.00409 0.00472
Na7 -0.00045 0.00023 0.00054
Na8 0.00093 0.00047 -0.00057
Na9 0.00196 0.00020 -0.00079
Ca1 -0.00121 0.00128 -0.00106
Cu1 -0.00006 -0.00019 0.00056
Cu2 -0.01019 0.00872 -0.00134
Cu3 0.00114 0.00036 0.00025
Cu4 0.00041 -0.00017 0.00431
Cu5 -0.00056 0.00008 0.00054
Cu6 0.01850 0.00633 -0.04456
Cu7 -0.00326 -0.00095 0.00190
Cu8 0.00035 -0.00036 -0.00172
Cu9 -0.00065 -0.00009 0.00045
Br1 0.00237 0.00074 0.00249
Br2 -0.00042 -0.00121 -0.00010
Br3 0.00790 -0.03521 -0.00772
Br4 0.00011 -0.00055 0.00039
Br5 0.00108 0.00260 0.00009
Br6 -0.00089 -0.00091 0.00083
Br7 -0.00039 0.00064 0.00057
Br8 -0.00060 -0.00181 -0.00100
Br9 0.00071 -0.00110 0.00001
Br10 0.03519 0.03181 -0.04340
Br11 -0.01488 0.01405 -0.01939
Br12 0.00286 0.00124 -0.01047
Br13 -0.04578 -0.00751 0.06283
Br14 -0.00200 -0.00422 -0.00058
Br15 0.00128 0.00100 0.00341
Br16 0.00041 -0.00043 -0.00016
Br17 0.00113 -0.00291 0.00061
Br18 -0.00173 -0.00192 0.00101
Br19 0.00017 -0.00025 0.00093
Br20 -0.00003 0.00033 -0.00029
Br21 0.00004 0.00015 -0.00069
Br22 0.02380 0.00880 0.00800
Br23 0.00006 -0.00046 0.00117
Br24 0.00001 -0.00001 0.00110
Br25 0.00226 0.00105 -0.00139
Br26 -0.00118 0.00033 0.00016
Br27 0.00020 -0.00043 0.00011
Br28 -0.00026 0.00063 -0.00269
Br29 -0.00161 -0.00174 0.00309
Br30 -0.00002 -0.00008 -0.00027
Br31 0.00061 0.00071 -0.00007
Br32 -0.01111 -0.00762 0.00200
Br33 0.00087 -0.00079 -0.00071
Br34 -0.00106 -0.00056 -0.00059
Br35 0.00222 0.00024 -0.00105
Br36 -0.00254 0.00118 0.00139
Pd1 0.00128 -0.00062 -0.00050
Pd2 -0.00939 -0.00507 0.01071
Hg1 -0.00109 0.00047 0.00115
Hg2 0.00173 -0.00075 0.00258
Hg3 0.00160 0.00167 -0.00132
Hg4 -0.00041 0.00066 -0.00151
Hg5 0.00341 0.00028 0.00543
Hg6 -0.00050 -0.00029 0.00109

Br10 moved by 0.00390 0.00590 -0.01323
Na1 0.00053 -0.00276 -0.00389
Na2 0.00077 -0.00238 -0.00337
Na3 0.00098 -0.00295 0.00379
Na4 -0.00482 0.00670 -0.00644
Na5 -0.00067 -0.00076 -0.00064
Na6 -0.00254 0.00430 -0.00586
Na7 -0.00037 0.00017 0.00082
Na8 0.00045 0.00028 -0.00069
Na9 0.00186 0.00101 -0.00010
Ca1 0.00006 0.00009 0.00055
Cu1 -0.00018 -0.00024 0.00068
Cu2 -0.01003 0.00756 -0.00245
Cu3 0.00042 0.00105 0.00030
Cu4 0.00061 0.00005 0.00452
Cu5 -0.00058 -0.00002 0.00066
Cu6 0.01935 0.00796 -0.04314
Cu7 -0.00316 -0.00083 0.00201
Cu8 0.00106 0.00003 -0.00066
Cu9 -0.00068 -0.00017 0.00055
Br1 0.00014 -0.00027 -0.00224
Br2 -0.00258 0.00130 0.00062
Br3 -0.00523 -0.04121 -0.00756
Br4 0.00243 0.00130 -0.00148
Br5 0.00114 0.00255 0.00005
Br6 -0.00169 0.00088 0.00174
Br7 -0.00026 0.00042 0.00079
Br8 -0.00045 -0.00161 -0.00090
Br9 0.00068 -0.00096 -0.00023
Br10 -0.02432 -0.03022 0.04293
Br11 -0.01531 0.01347 -0.01932
Br12 0.00584 0.00139 -0.01093
Br13 -0.04218 -0.00764 0.06923
Br14 -0.00161 -0.00427 -0.00067
Br15 0.00165 0.00098 0.00356
Br16 0.00000 -0.00049 0.00015
Br17 0.00092 -0.00252 0.00072
Br18 -0.00135 -0.00133 0.00023
Br19 0.00046 -0.00001 0.00078
Br20 -0.00027 0.00035 -0.00054
Br21 0.00006 0.00029 -0.00057
Br22 0.02386 0.00859 0.00768
Br23 0.00014 -0.00040 0.00107
Br24 -0.00019 -0.00044 0.00085
Br25 0.00227 0.00062 -0.00158
Br26 -0.00148 0.00033 -0.00038
Br27 0.00017 -0.00031 0.00086
Br28 -0.00023 0.00041 -0.00265
Br29 -0.00132 -0.00087 -0.00361
Br30 -0.00007 0.00004 -0.00064
Br31 0.00060 0.00087 -0.00017
Br32 0.00742 0.00680 -0.00536
Br33 0.00064 -0.00021 -0.00101
Br34 -0.00070 -0.00053 -0.00070
Br35 0.00217 -0.00004 -0.00057
Br36 0.00069 -0.00149 -0.00043
Pd1 0.00220 -0.00039 -0.00045
Pd2 0.03841 0.03335 -0.02439
Hg1 -0.00058 0.00037 0.00103
Hg2 0.00165 -0.00067 0.00244
Hg3 0.00054 0.00087 -0.00019
Hg4 -0.00054 0.00043 -0.00140
Hg5 0.00278 0.00056 0.00586
Hg6 0.00041 0.00057 0.00074

Br11 moved by 0.01500 0.00002 0.00002
Na1 -0.00039 0.00009 -0.00031
Na2 0.00979 0.00613 0.00173
Na3 0.00102 -0.00284 0.00384
Na4 -0.00306 -0.00038 0.00131
Na5 -0.00118 0.00005 -0.00081
Na6 -0.00021 -0.00018 -0.00111
Na7 -0.00035 0.00081 0.00127
Na8 0.00091 0.00010 -0.00059
Na9 0.00213 0.00015 0.00018
Ca1 -0.00043 0.00066 0.00010
Cu1 -0.00020 -0.00020 0.00054
Cu2 -0.01080 0.00838 -0.00206
Cu3 0.00065 0.00079 0.00039
Cu4 0.00813 -0.01373 -0.00904
Cu5 -0.00068 -0.00015 0.00056
Cu6 0.04242 -0.01219 -0.04251
Cu7 -0.00284 -0.00078 0.00138
Cu8 0.00076 -0.00014 -0.00133
Cu9 -0.00067 -0.00018 0.00047
Br1 0.00132 0.00025 0.00014
Br2 -0.00164 -0.00006 0.00025
Br3 0.00261 -0.04149 -0.00824
Br4 0.00139 0.00046 -0.00062
Br5 0.00111 0.00262 0.00020
Br6 0.00308 -0.00019 0.00519
Br7 0.00033 -0.00192 0.00193
Br8 -0.00022 -0.00171 -0.00088
Br9 0.00077 -0.00097 0.00002
Br10 0.00476 0.00085 -0.00012
Br11 -0.08652 0.04778 -0.00941
Br12 0.00490 0.00144 -0.01076
Br13 -0.04087 -0.00953 0.06376
Br14 -0.00175 -0.00428 -0.00068
Br15 0.00238 0.00109 0.00402
Br16 0.00006 -0.00048 0.00003
Br17 0.00106 -0.00267 0.00057
Br18 0.00048 0.00101 0.00238
Br19 0.00053 0.00004 0.00098
Br20 -0.00035 0.00168 -0.00060
Br21 0.00056 0.00198 -0.00290
Br22 0.03133 0.00555 0.01192
Br23 0.00051 -0.00049 0.00093
Br24 -0.00118 0.00002 0.00109
Br25 0.01476 0.00084 -0.00684
Br26 -0.00132 0.00031 -0.00018
Br27 0.00017 -0.00034 0.00044
Br28 -0.00025 0.00034 -0.00252
Br29 -0.00141 -0.00051 -0.00068
Br30 -0.00007 -0.00004 -0.00054
Br31 0.00074 0.00073 0.00004
Br32 -0.00184 -0.00033 -0.00165
Br33 0.00088 -0.00076 -0.00094
Br34 -0.00100 -0.00055 -0.00084
Br35 0.00246 0.00005 -0.00100
Br36 -0.00071 -0.00044 0.00051
Pd1 0.00179 -0.00007 -0.00107
Pd2 0.01437 0.01339 -0.00825
Hg1 -0.00082 0.00055 0.00088
Hg2 0.00257 -0.00248 0.00475
Hg3 0.00056 0.00063 -0.00067
Hg4 -0.00192 0.00032 -0.00153
Hg5 0.00120 0.00083 0.00597
Hg6 0.00015 0.00017 0.00090

Br11 moved by -0.01500 -0.00002 -0.00002
Na1 -0.00037 0.00006 -0.00020
Na2 -0.01022 -0.00481 -0.00052
Na3 0.00111 -0.00265 0.00342
Na4 -0.00330 -0.00047 0.00150
Na5 -0.00025 -0.00134 -0.00038
Na6 -0.00052 0.00064 -0.00030
Na7 -0.00047 -0.00039 0.00009
Na8 0.00047 0.00065 -0.00067
Na9 0.00169 0.00104 -0.00108
Ca1 -0.00072 0.00072 -0.00061
Cu1 -0.00005 -0.00023 0.00070
Cu2 -0.00942 0.00790 -0.00172
Cu3 0.00091 0.00061 0.00016
Cu4 -0.00709 0.01330 0.01740
Cu5 -0.00045 0.00021 0.00063
Cu6 -0.00617 0.02834 -0.04518
Cu7 -0.00359 -0.00101 0.00254
Cu8 0.00066 -0.00018 -0.00104
Cu9 -0.00066 -0.00008 0.00053
Br1 0.00117 0.00021 0.00006
Br2 -0.00136 0.00016 0.00026
Br3 0.00007 -0.03490 -0.00700
Br4 0.00113 0.00027 -0.00044
Br5 0.00111 0.00253 -0.00006
Br6 -0.00557 0.00014 -0.00253
Br7 -0.00098 0.00296 -0.00058
Br8 -0.00082 -0.00171 -0.00102
Br9 0.00062 -0.00109 -0.00025
Br10 0.00531 0.00047 -0.00061
Br11 0.05728 -0.02226 -0.02888
Br12 0.00377 0.00119 -0.01062
Br13 -0.04708 -0.00557 0.06845
Br14 -0.00186 -0.00420 -0.00057
Br15 0.00054 0.00090 0.00295
Br16 0.00035 -0.00043 -0.00004
Br17 0.00099 -0.00276 0.00076
Br18 -0.00358 -0.00432 -0.00118
Br19 0.00009 -0.00031 0.00074
Br20 0.00003 -0.00100 -0.00023
Br21 -0.00044 -0.00156 0.00167
Br22 0.01620 0.01190 0.00366
Br23 -0.00032 -0.00037 0.00130
Br24 0.00101 -0.00049 0.00090
Br25 -0.00997 0.00082 0.00372
Br26 -0.00134 0.00035 -0.00004
Br27 0.00020 -0.00039 0.00052
Br28 -0.00024 0.00070 -0.00282
Br29 -0.00153 -0.00209 0.00026
Br30 -0.00002 -0.00001 -0.00037
Br31 0.00048 0.00085 -0.00028
Br32 -0.00156 -0.00019 -0.00186
Br33 0.00063 -0.00025 -0.00078
Br34 -0.00077 -0.00053 -0.00044
Br35 0.00193 0.00016 -0.00062
Br36 -0.00112 0.00013 0.00045
Pd1 0.00168 -0.00094 0.00011
Pd2 0.01514 0.01513 -0.00544
Hg1 -0.00084 0.00029 0.00130
Hg2 0.00076 0.00108 0.00023
Hg3 0.00159 0.00192 -0.00085
Hg4 0.00095 0.00078 -0.00138
Hg5 0.00500 0.00000 0.00532
Hg6 -0.00023 0.00011 0.00092

Br11 moved by -0.00515 0.01409 -0.00001
Na1 -0.00040 -0.00015 -0.00047
Na2 0.00117 0.00276 0.00092
Na3 0.00102 -0.00209 0.00365
Na4 -0.00350 -0.00101 0.00147
Na5 -0.00023 -0.00110 -0.00053
Na6 -0.00064 0.00074 -0.00056
Na7 -0.00036 -0.00012 0.00035
Na8 0.00038 -0.00039 -0.00071
Na9 0.00167 0.00103 -0.00054
Ca1 -0.00055 0.00034 0.00003
Cu1 -0.00004 -0.00024 0.00079
Cu2 -0.00953 0.00788 -0.00189
Cu3 0.00108 0.00046 0.00015
Cu4 -0.01012 0.01707 0.02184
Cu5 -0.00038 0.00007 0.00059
Cu6 -0.01126 0.03060 -0.04698
Cu7 -0.00333 -0.00095 0.00255
Cu8 0.00109 0.00032 -0.00088
Cu9 -0.00065 -0.00001 0.00053
Br1 0.00127 0.00023 0.00020
Br2 -0.00130 0.00029 0.00031
Br3 -0.00046 -0.03060 -0.00548
Br4 0.00141 0.00057 -0.00054
Br5 0.00107 0.00255 -0.00009
Br6 -0.00543 -0.00137 -0.00111
Br7 -0.00230 0.00548 -0.00163
Br8 -0.00074 -0.00179 -0.00100
Br9 0.00065 -0.00107 -0.00022
Br10 0.00547 0.00138 0.00031
Br11 0.04373 -0.05172 -0.03329
Br12 0.00400 0.00129 -0.01068
Br13 -0.04767 -0.00594 0.06805
Br14 -0.00191 -0.00394 -0.00058
Br15 0.00070 0.00094 0.00291
Br16 0.00024 -0.00044 -0.00007
Br17 0.00090 -0.00285 0.00083
Br18 0.00134 0.00040 0.00231
Br19 0.00046 0.00011 0.00096
Br20 -0.00079 -0.00029 0.00136
Br21 0.00436 0.00229 -0.00373
Br22 0.01728 0.01112 0.00539
Br23 -0.00004 -0.00046 0.00133
Br24 0.00021 -0.00110 -0.00014
Br25 -0.00573 -0.00048 0.00212
Br26 -0.00134 0.00032 -0.00029
Br27 0.00028 -0.00018 0.00040
Br28 -0.00037 0.00079 -0.00288
Br29 -0.00106 -0.00054 -0.00082
Br30 -0.00010 0.00004 -0.00037
Br31 0.00060 0.00079 -0.00034
Br32 -0.00160 -0.00056 -0.00158
Br33 0.00066 -0.00016 -0.00081
Br34 -0.00085 -0.00055 -0.00054
Br35 0.00187 0.00023 -0.00049
Br36 -0.00130 0.00038 0.00053
Pd1 0.00164 -0.00142 0.00057
Pd2 0.01554 0.01692 -0.00447
Hg1 -0.00098 0.00025 0.00146
Hg2 -0.00029 0.00245 -0.00236
Hg3 0.00082 0.00036 -0.00078
Hg4 -0.00010 0.00115 -0.00141
Hg5 0.00453 -0.00017 0.00556
Hg6 -0.00010 0.00012 0.00080

Br11 moved by 0.00515 -0.01409 0.00001
Na1 -0.00036 0.00030 -0.00005
Na2 -0.00215 -0.00187 0.00020
Na3 0.00111 -0.00339 0.00361
Na4 -0.00287 0.00016 0.00134
Na5 -0.00121 -0.00019 -0.00065
Na6 -0.00009 -0.00027 -0.00085
Na7 -0.00047 0.00053 0.00101
Na8 0.00101 0.00115 -0.00056
Na9 0.00215 0.00017 -0.00036
Ca1 -0.00060 0.00105 -0.00055
Cu1 -0.00021 -0.00019 0.00044
Cu2 -0.01069 0.00840 -0.00189
Cu3 0.00048 0.00094 0.00041
Cu4 0.01172 -0.01769 -0.01424
Cu5 -0.00075 0.00000 0.00061
Cu6 0.04636 -0.01441 -0.04078
Cu7 -0.00309 -0.00084 0.00136
Cu8 0.00033 -0.00066 -0.00150
Cu9 -0.00068 -0.00024 0.00047
Br1 0.00122 0.00023 0.00000
Br2 -0.00170 -0.00020 0.00020
Br3 0.00313 -0.04561 -0.00970
Br4 0.00110 0.00015 -0.00053
Br5 0.00116 0.00260 0.00024
Br6 0.00290 0.00137 0.00370
Br7 0.00172 -0.00460 0.00305
Br8 -0.00031 -0.00163 -0.00090
Br9 0.00074 -0.00099 0.00000
Br10 0.00461 -0.00004 -0.00102
Br11 -0.07170 0.07774 -0.00446
Br12 0.00467 0.00133 -0.01071
Br13 -0.04029 -0.00917 0.06414
Br14 -0.00171 -0.00455 -0.00067
Br15 0.00223 0.00104 0.00405
Br16 0.00017 -0.00048 0.00007
Br17 0.00115 -0.00258 0.00050
Br18 -0.00445 -0.00365 -0.00109
Br19 0.00017 -0.00037 0.00076
Br20 0.00050 0.00091 -0.00227
Br21 -0.00432 -0.00185 0.00250
Br22 0.03029 0.00629 0.01026
Br23 0.00023 -0.00041 0.00091
Br24 -0.00037 0.00061 0.00215
Br25 0.01029 0.00221 -0.00513
Br26 -0.00132 0.00034 0.00007
Br27 0.00009 -0.00055 0.00057
Br28 -0.00012 0.00025 -0.00247
Br29 -0.00186 -0.00206 0.00040
Br30 0.00001 -0.00009 -0.00054
Br31 0.00061 0.00079 0.00010
Br32 -0.00180 0.00004 -0.00192
Br33 0.00085 -0.00084 -0.00091
Br34 -0.00091 -0.00053 -0.00074
Br35 0.00253 -0.00002 -0.00113
Br36 -0.00053 -0.00069 0.00044
Pd1 0.00185 0.00041 -0.00155
Pd2 0.01396 0.01166 -0.00918
Hg1 -0.00069 0.00059 0.00071
Hg2 0.00371 -0.00390 0.00756
Hg3 0.00133 0.00217 -0.00074
Hg4 -0.00085 -0.00006 -0.00150
Hg5 0.00166 0.00103 0.00573
Hg6 0.00002 0.00015 0.00102

Br11 moved by -0.00390 -0.00590 0.01323
Na1 -0.00041 -0.00001 -0.00051
Na2 -0.00362 -0.00185 0.00100
Na3 0.00141 -0.00329 0.00283
Na4 -0.00327 -0.00030 0.00174
Na5 -0.00094 -0.00062 0.00037
Na6 -0.00038 -0.00031 -0.00132
Na7 -0.00054 -0.00020 0.00031
Na8 0.00068 0.00099 0.00033
Na9 0.00218 0.00086 -0.00099
Ca1 -0.00076 0.00104 -0.00077
Cu1 -0.00032 -0.00013 0.00022
Cu2 -0.00968 0.00805 -0.00174
Cu3 0.00092 0.00087 0.00012
Cu4 -0.00878 0.01645 0.02616
Cu5 -0.00056 0.00039 0.00047
Cu6 0.02101 0.00421 -0.04279
Cu7 -0.00423 -0.00035 0.00185
Cu8 0.00116 -0.00072 -0.00055
Cu9 -0.00068 -0.00019 0.00026
Br1 0.00130 0.00042 0.00031
Br2 -0.00157 -0.00010 0.00025
Br3 0.00148 -0.03877 -0.00903
Br4 0.00119 0.00030 -0.00100
Br5 0.00174 0.00262 0.00052
Br6 0.00580 0.00134 0.00299
Br7 0.00066 -0.00141 0.00038
Br8 -0.00051 -0.00167 -0.00160
Br9 0.00067 -0.00115 0.00007
Br10 0.00519 0.00092 -0.00044
Br11 -0.00195 0.01712 -0.08047
Br12 0.00438 0.00126 -0.01104
Br13 -0.04576 -0.00655 0.06811
Br14 -0.00183 -0.00435 -0.00070
Br15 0.00168 0.00082 0.00378
Br16 0.00032 -0.00080 -0.00007
Br17 0.00114 -0.00277 0.00069
Br18 -0.00067 -0.00082 0.00029
Br19 0.00033 -0.00013 0.00109
Br20 -0.00089 -0.00074 -0.00079
Br21 -0.00871 -0.00674 0.00574
Br22 0.02735 0.00839 0.00894
Br23 -0.00004 -0.00032 0.00136
Br24 0.00271 -0.00350 0.01406
Br25 -0.00680 0.00170 0.00066
Br26 -0.00159 -0.00013 0.00039
Br27 0.00011 -0.00062 0.00128
Br28 -0.00003 0.00032 -0.00207
Br29 -0.00180 -0.00246 0.00026
Br30 0.00000 -0.00001 -0.00016
Br31 0.00051 0.00067 0.00038
Br32 -0.00186 0.00056 -0.00102
Br33 0.00078 -0.00042 -0.00097
Br34 -0.00116 -0.00052 -0.00043
Br35 0.00212 0.00026 -0.00059
Br36 -0.00111 0.00010 0.00053
Pd1 0.00180 -0.00054 -0.00050
Pd2 0.01457 0.01496 -0.00495
Hg1 -0.00089 0.00143 -0.00039
Hg2 0.00452 -0.00533 0.01277
Hg3 0.00108 0.00109 -0.00053
Hg4 -0.00025 0.00024 -0.00096
Hg5 0.00255 0.00104 0.00610
Hg6 0.00030 -0.00063 -0.00023

Br11 moved by 0.00390 0.00590 -0.01323
Na1 -0.00035 0.00016 0.00000
Na2 0.00268 0.00278 0.00018
Na3 0.00073 -0.00221 0.00442
Na4 -0.00309 -0.00055 0.00107
Na5 -0.00049 -0.00067 -0.00154
Na6 -0.00035 0.00077 -0.00009
Na7 -0.00028 0.00060 0.00105
Na8 0.00069 -0.00023 -0.00158
Na9 0.00164 0.00034 0.00008
Ca1 -0.00039 0.00034 0.00025
Cu1 0.00008 -0.00030 0.00101
Cu2 -0.01054 0.00824 -0.00204
Cu3 0.00064 0.00053 0.00044
Cu4 0.01040 -0.01760 -0.01827
Cu5 -0.00057 -0.00033 0.00072
Cu6 0.01692 0.00995 -0.04482
Cu7 -0.00218 -0.00145 0.00205
Cu8 0.00026 0.00039 -0.00183
Cu9 -0.00064 -0.00007 0.00073
Br1 0.00119 0.00003 -0.00011
Br2 -0.00143 0.00019 0.00026
Br3 0.00123 -0.03772 -0.00622
Br4 0.00133 0.00043 -0.00008
Br5 0.00047 0.00252 -0.00038
Br6 -0.00824 -0.00134 -0.00041
Br7 -0.00130 0.00245 0.00097
Br8 -0.00054 -0.00176 -0.00030
Br9 0.00073 -0.00091 -0.00029
Br10 0.00489 0.00040 -0.00029
Br11 -0.02918 0.01208 0.04197
Br12 0.00430 0.00137 -0.01035
Br13 -0.04213 -0.00858 0.06403
Br14 -0.00178 -0.00414 -0.00055
Br15 0.00126 0.00116 0.00319
Br16 0.00009 -0.00011 0.00006
Br17 0.00092 -0.00266 0.00064
Br18 -0.00238 -0.00240 0.00097
Br19 0.00031 -0.00013 0.00063
Br20 0.00059 0.00139 -0.00003
Br21 0.00853 0.00694 -0.00681
Br22 0.02036 0.00898 0.00676
Br23 0.00023 -0.00054 0.00088
Br24 -0.00296 0.00312 -0.01247
Br25 0.01139 -0.00005 -0.00363
Br26 -0.00106 0.00080 -0.00061
Br27 0.00027 -0.00012 -0.00031
Br28 -0.00046 0.00073 -0.00329
Br29 -0.00112 -0.00013 -0.00068
Br30 -0.00010 -0.00003 -0.00075
Br31 0.00070 0.00091 -0.00062
Br32 -0.00153 -0.00108 -0.00245
Br33 0.00073 -0.00058 -0.00075
Br34 -0.00060 -0.00056 -0.00085
Br35 0.00228 -0.00006 -0.00103
Br36 -0.00073 -0.00041 0.00043
Pd1 0.00168 -0.00047 -0.00046
Pd2 0.01492 0.01358 -0.00874
Hg1 -0.00076 -0.00060 0.00257
Hg2 -0.00085 0.00359 -0.00706
Hg3 0.00106 0.00143 -0.00099
Hg4 -0.00071 0.00085 -0.00195
Hg5 0.00363 -0.00019 0.00519
Hg6 -0.00039 0.00093 0.00205

Br12 moved by 0.01500 0.00002 0.00002
Na1 -0.00041 0.00023 -0.00011
Na2 0.00463 0.00228 0.00235
Na3 0.00111 -0.00259 0.00338
Na4 -0.00358 -0.00012 0.00156
Na5 -0.00060 -0.00109 -0.00055
Na6 -0.00044 0.00027 -0.00039
Na7 -0.00037 0.00004 0.00048
Na8 0.00091 0.00020 -0.00090
Na9 0.00171 0.00045 -0.00083
Ca1 -0.00103 0.00112 -0.00087
Cu1 0.00046 0.00001 0.00030
Cu2 0.00002 0.01469 0.00645
Cu3 0.00059 0.00064 -0.00015
Cu4 -0.00001 -0.00030 0.00433
Cu5 -0.00091 -0.00021 0.00082
Cu6 0.01806 0.00736 -0.04378
Cu7 -0.00351 -0.00110 0.00232
Cu8 0.00072 -0.00016 -0.00117
Cu9 -0.00067 -0.00033 0.00066
Br1 0.00123 0.00019 -0.00002
Br2 -0.00138 -0.00001 0.00016
Br3 0.00125 -0.03815 -0.00781
Br4 0.00116 -0.00086 0.00005
Br5 0.00084 0.00245 -0.00009
Br6 0.00094 0.00171 0.00041
Br7 -0.00027 0.00078 0.00083
Br8 -0.00056 -0.00295 -0.00087
Br9 0.00078 -0.00094 -0.00026
Br10 0.00751 0.00098 -0.00116
Br11 -0.01454 0.01361 -0.01921
Br12 -0.03906 -0.01033 0.00382
Br13 -0.03330 -0.00952 0.06865
Br14 -0.00098 0.00009 -0.00206
Br15 0.00187 0.00140 0.00798
Br16 0.00054 -0.00031 -0.00006
Br17 0.00351 0.00055 0.00275
Br18 -0.00175 -0.00163 0.00065
Br19 0.00010 -0.00023 0.00082
Br20 0.00010 0.00091 -0.00043
Br21 -0.00004 0.00012 -0.00064
Br22 0.02848 0.00649 0.00534
Br23 -0.00008 -0.00050 0.00102
Br24 0.00050 -0.00043 0.00084
Br25 0.00292 0.00197 -0.00050
Br26 -0.00107 0.00041 0.00005
Br27 0.00023 -0.00044 0.00047
Br28 -0.00013 0.00087 -0.00278
Br29 -0.00016 -0.00243 0.00149
Br30 -0.00003 -0.00002 -0.00041
Br31 0.00059 0.00082 -0.00024
Br32 -0.00153 -0.00031 -0.00188
Br33 0.00077 -0.00060 -0.00083
Br34 -0.00081 -0.00059 -0.00063
Br35 0.00170 0.00018 -0.00034
Br36 -0.00097 -0.00020 0.00045
Pd1 0.00152 -0.00023 -0.00015
Pd2 0.01392 0.01182 -0.00635
Hg1 -0.00112 0.00040 0.00154
Hg2 0.00061 -0.00100 0.00240
Hg3 0.00237 0.00152 -0.00120
Hg4 0.00021 0.00118 -0.00151
Hg5 0.00767 0.00143 -0.02552
Hg6 -0.00024 0.00044 0.00130

Br12 moved by -0.01500 -0.00002 -0.00002
Na1 -0.00035 -0.00008 -0.00041
Na2 -0.00606 -0.00154 -0.00138
Na3 0.00102 -0.00289 0.00388
Na4 -0.00278 -0.00074 0.00124
Na5 -0.00083 -0.00019 -0.00063
Na6 -0.00030 0.00020 -0.00103
Na7 -0.00045 0.00038 0.00089
Na8 0.00046 0.00056 -0.00037
Na9 0.00210 0.00075 -0.00007
Ca1 -0.00012 0.00025 0.00037
Cu1 -0.00073 -0.00045 0.00094
Cu2 -0.01958 0.00203 -0.00927
Cu3 0.00097 0.00076 0.00071
Cu4 0.00103 0.00018 0.00451
Cu5 -0.00023 0.00028 0.00039
Cu6 0.01979 0.00691 -0.04394
Cu7 -0.00291 -0.00070 0.00161
Cu8 0.00070 -0.00017 -0.00120
Cu9 -0.00065 0.00007 0.00034
Br1 0.00127 0.00027 0.00021
Br2 -0.00163 0.00010 0.00035
Br3 0.00144 -0.03829 -0.00743
Br4 0.00137 0.00160 -0.00112
Br5 0.00137 0.00269 0.00023
Br6 -0.00357 -0.00179 0.00218
Br7 -0.00038 0.00028 0.00053
Br8 -0.00050 -0.00049 -0.00103
Br9 0.00061 -0.00112 0.00003
Br10 0.00249 0.00035 0.00047
Br11 -0.01566 0.01391 -0.01951
Br12 0.04756 0.01269 -0.02591
Br13 -0.05432 -0.00571 0.06354
Br14 -0.00263 -0.00855 0.00080
Br15 0.00101 0.00058 -0.00107
Br16 -0.00013 -0.00060 0.00005
Br17 -0.00144 -0.00590 -0.00140
Br18 -0.00133 -0.00162 0.00059
Br19 0.00053 -0.00003 0.00090
Br20 -0.00040 -0.00024 -0.00040
Br21 0.00014 0.00032 -0.00062
Br22 0.01924 0.01088 0.01033
Br23 0.00027 -0.00036 0.00122
Br24 -0.00068 -0.00002 0.00111
Br25 0.00160 -0.00032 -0.00250
Br26 -0.00159 0.00026 -0.00027
Br27 0.00015 -0.00029 0.00050
Br28 -0.00035 0.00016 -0.00255
Br29 -0.00282 -0.00014 -0.00196
Br30 -0.00006 -0.00003 -0.00050
Br31 0.00062 0.00076 0.00000
Br32 -0.00186 -0.00022 -0.00163
Br33 0.00073 -0.00039 -0.00089
Br34 -0.00095 -0.00049 -0.00065
Br35 0.00276 0.00005 -0.00138
Br36 -0.00087 -0.00011 0.00051
Pd1 0.00197 -0.00077 -0.00081
Pd2 0.01559 0.01670 -0.00731
Hg1 -0.00054 0.00044 0.00064
Hg2 0.00280 -0.00041 0.00261
Hg3 -0.00023 0.00101 -0.00032
Hg4 -0.00117 -0.00009 -0.00140
Hg5 -0.00171 -0.00052 0.03674
Hg6 0.00016 -0.00015 0.00053

Br12 moved by -0.00515 0.01409 -0.00001
Na1 -0.00039 0.00007 -0.00030
Na2 -0.00058 0.00023 0.00055
Na3 0.00106 -0.00280 0.00373
Na4 -0.00292 -0.00042 0.00136
Na5 -0.00091 -0.00088 -0.00054
Na6 -0.00030 0.00021 -0.00070
Na7 -0.00047 0.00013 0.00063
Na8 0.00064 0.00002 -0.00076
Na9 0.00191 0.00074 -0.00044
Ca1 -0.00040 0.00054 -0.00007
Cu1 -0.00025 -0.00021 0.00065
Cu2 -0.00905 0.00689 -0.00204
Cu3 0.00062 0.00062 -0.00003
Cu4 0.00038 -0.00021 0.00436
Cu5 -0.00095 -0.00009 0.00099
Cu6 0.01941 0.00725 -0.04382
Cu7 -0.00303 -0.00066 0.00169
Cu8 0.00074 -0.00026 -0.00119
Cu9 -0.00072 -0.00001 0.00056
Br1 0.00123 0.00024 0.00009
Br2 -0.00140 -0.00001 0.00022
Br3 0.00136 -0.03825 -0.00762
Br4 0.00013 0.00332 -0.00110
Br5 0.00124 0.00259 0.00014
Br6 -0.00046 0.00067 0.00090
Br7 -0.00031 0.00059 0.00080
Br8 -0.00171 0.00152 -0.00030
Br9 0.00074 -0.00102 -0.00018
Br10 0.00422 0.00051 -0.00017
Br11 -0.01518 0.01383 -0.01943
Br12 0.00853 -0.00840 -0.01259
Br13 -0.04831 -0.00721 0.06537
Br14 -0.00014 -0.00132 -0.00200
Br15 0.00171 -0.00057 0.00278
Br16 0.00017 -0.00059 -0.00008
Br17 0.00290 -0.00042 0.00168
Br18 -0.00167 -0.00128 0.00058
Br19 0.00024 -0.00011 0.00072
Br20 -0.00003 0.00075 -0.00046
Br21 0.00007 0.00032 -0.00059
Br22 0.02102 0.00949 0.00913
Br23 0.00012 -0.00037 0.00123
Br24 -0.00034 -0.00009 0.00110
Br25 0.00271 0.00124 -0.00113
Br26 -0.00141 0.00029 -0.00018
Br27 0.00019 -0.00041 0.00047
Br28 -0.00019 0.00070 -0.00261
Br29 -0.00210 -0.00114 -0.00079
Br30 -0.00009 -0.00001 -0.00054
Br31 0.00066 0.00067 -0.00004
Br32 -0.00169 -0.00031 -0.00174
Br33 0.00070 -0.00031 -0.00086
Br34 -0.00088 -0.00052 -0.00057
Br35 0.00242 -0.00073 -0.00027
Br36 -0.00092 -0.00020 0.00053
Pd1 0.00138 -0.00017 -0.00040
Pd2 0.01507 0.01513 -0.00691
Hg1 -0.00070 0.00043 0.00094
Hg2 0.00161 -0.00082 0.00246
Hg3 0.00141 0.00072 -0.00008
Hg4 -0.00040 0.00009 -0.00211
Hg5 0.00324 -0.00004 0.00810
Hg6 0.00003 0.00005 0.00087

Br12 moved by 0.00515 -0.01409 0.00001
Na1 -0.00037 0.00008 -0.00022
Na2 -0.00032 0.00071 0.00059
Na3 0.00107 -0.00268 0.00352
Na4 -0.00344 -0.00043 0.00146
Na5 -0.00052 -0.00041 -0.00064
Na6 -0.00042 0.00027 -0.00072
Na7 -0.00036 0.00028 0.00073
Na8 0.00074 0.00074 -0.00051
Na9 0.00190 0.00046 -0.00046
Ca1 -0.00075 0.00084 -0.00045
Cu1 0.00000 -0.00022 0.00059
Cu2 -0.01132 0.00931 -0.00186
Cu3 0.00094 0.00078 0.00059
Cu4 0.00063 0.00008 0.00448
Cu5 -0.00018 0.00015 0.00020
Cu6 0.01845 0.00703 -0.04389
Cu7 -0.00339 -0.00113 0.00222
Cu8 0.00068 -0.00006 -0.00118
Cu9 -0.00061 -0.00023 0.00044
Br1 0.00126 0.00022 0.00011
Br2 -0.00160 0.00010 0.00029
Br3 0.00134 -0.03819 -0.00763
Br4 0.00234 -0.00247 0.00002
Br5 0.00099 0.00255 0.00001
Br6 -0.00213 -0.00073 0.00167
Br7 -0.00034 0.00048 0.00055
Br8 0.00071 -0.00508 -0.00162
Br9 0.00065 -0.00105 -0.00004
Br10 0.00584 0.00081 -0.00056
Br11 -0.01502 0.01369 -0.01929
Br12 0.00037 0.01113 -0.00928
Br13 -0.03954 -0.00791 0.06676
Br14 -0.00347 -0.00720 0.00074
Br15 0.00119 0.00255 0.00413
Br16 0.00024 -0.00033 0.00007
Br17 -0.00083 -0.00501 -0.00035
Br18 -0.00141 -0.00197 0.00066
Br19 0.00039 -0.00016 0.00100
Br20 -0.00027 -0.00008 -0.00037
Br21 0.00003 0.00012 -0.00067
Br22 0.02663 0.00792 0.00657
Br23 0.00007 -0.00049 0.00100
Br24 0.00016 -0.00036 0.00085
Br25 0.00181 0.00043 -0.00185
Br26 -0.00125 0.00038 -0.00004
Br27 0.00018 -0.00032 0.00050
Br28 -0.00029 0.00034 -0.00272
Br29 -0.00084 -0.00147 0.00037
Br30 0.00000 -0.00004 -0.00037
Br31 0.00056 0.00091 -0.00021
Br32 -0.00170 -0.00023 -0.00176
Br33 0.00081 -0.00069 -0.00086
Br34 -0.00088 -0.00057 -0.00071
Br35 0.00198 0.00094 -0.00135
Br36 -0.00092 -0.00011 0.00043
Pd1 0.00209 -0.00083 -0.00056
Pd2 0.01442 0.01340 -0.00676
Hg1 -0.00096 0.00041 0.00124
Hg2 0.00178 -0.00059 0.00256
Hg3 0.00072 0.00182 -0.00143
Hg4 -0.00055 0.00100 -0.00079
Hg5 0.00286 0.00089 0.00384
Hg6 -0.00011 0.00021 0.00094

Br12 moved by -0.00390 -0.00590 0.01323
Na1 -0.00031 -0.00029 -0.00062
Na2 -0.00037 0.00075 0.00113
Na3 0.00107 -0.00250 0.00342
Na4 -0.00314 -0.00066 0.00171
Na5 -0.00063 -0.00034 -0.00037
Na6 -0.00005 0.00065 -0.00132
Na7 -0.00033 0.00026 0.00057
Na8 0.00055 0.00068 -0.00001
Na9 0.00194 0.00050 -0.00050
Ca1 -0.00043 0.00096 -0.00036
Cu1 -0.00205 -0.00090 0.00091
Cu2 -0.00919 0.00955 -0.00344
Cu3 0.00080 0.00041 0.00002
Cu4 0.00067 0.00012 0.00462
Cu5 -0.00002 0.00059 0.00051
Cu6 0.01915 0.00680 -0.04382
Cu7 -0.00303 -0.00106 0.00211
Cu8 0.00042 -0.00015 -0.00118
Cu9 -0.00062 0.00120 -0.00053
Br1 0.00083 0.00035 0.00056
Br2 -0.00138 0.00009 0.00025
Br3 0.00135 -0.03793 -0.00777
Br4 0.00207 -0.00045 -0.00133
Br5 0.00108 0.00250 0.00049
Br6 -0.00442 -0.00226 0.00203
Br7 -0.00049 0.00032 0.00039
Br8 -0.00004 -0.00236 -0.00184
Br9 0.00011 -0.00152 0.00049
Br10 0.00354 0.00071 -0.00008
Br11 -0.01535 0.01378 -0.01976
Br12 0.03250 0.01316 -0.12585
Br13 -0.04108 -0.00698 0.06616
Br14 -0.00443 -0.01185 0.00225
Br15 -0.00145 0.00112 -0.00320
Br16 0.00001 -0.00065 0.00003
Br17 0.00204 -0.00311 0.00085
Br18 -0.00116 -0.00188 0.00063
Br19 0.00056 -0.00015 0.00110
Br20 -0.00040 -0.00053 -0.00009
Br21 0.00062 0.00027 -0.00053
Br22 0.02086 0.01036 0.01072
Br23 0.00019 -0.00036 0.00120
Br24 -0.00072 0.00011 0.00103
Br25 0.00211 0.00084 -0.00171
Br26 -0.00153 0.00025 0.00001
Br27 -0.00005 0.00014 0.00079
Br28 0.00018 0.00025 -0.00089
Br29 -0.00093 -0.00138 -0.00015
Br30 0.00021 -0.00022 -0.00006
Br31 0.00052 0.00059 0.00034
Br32 -0.00178 -0.00016 -0.00181
Br33 0.00073 -0.00061 -0.00100
Br34 -0.00066 -0.00024 -0.00028
Br35 -0.00067 0.00075 0.01751
Br36 -0.00103 0.00003 0.00052
Pd1 0.00134 -0.00055 -0.00019
Pd2 0.01495 0.01353 -0.00617
Hg1 -0.00031 0.00050 0.00000
Hg2 0.00268 0.00002 0.00216
Hg3 -0.00057 0.00175 -0.00048
Hg4 -0.00115 0.00011 -0.00079
Hg5 -0.01409 -0.00282 0.10238
Hg6 0.00078 -0.00210 -0.00072

Br12 moved by 0.00390 0.00590 -0.01323
Na1 -0.00045 0.00044 0.00010
Na2 -0.00058 0.00019 -0.00002
Na3 0.00106 -0.00299 0.00384
Na4 -0.00322 -0.00020 0.00111
Na5 -0.00080 -0.00095 -0.00081
Na6 -0.00068 -0.00018 -0.00010
Na7 -0.00049 0.00015 0.00079
Na8 0.00083 0.00008 -0.00127
Na9 0.00188 0.00070 -0.00041
Ca1 -0.00072 0.00042 -0.00015
Cu1 0.00179 0.00046 0.00034
Cu2 -0.01085 0.00681 -0.00031
Cu3 0.00077 0.00099 0.00054
Cu4 0.00035 -0.00024 0.00422
Cu5 -0.00112 -0.00052 0.00071
Cu6 0.01870 0.00748 -0.04390
Cu7 -0.00339 -0.00074 0.00182
Cu8 0.00100 -0.00018 -0.00119
Cu9 -0.00071 -0.00143 0.00152
Br1 0.00164 0.00011 -0.00035
Br2 -0.00162 0.00000 0.00026
Br3 0.00135 -0.03851 -0.00747
Br4 0.00045 0.00117 0.00028
Br5 0.00114 0.00264 -0.00035
Br6 0.00177 0.00217 0.00055
Br7 -0.00016 0.00074 0.00097
Br8 -0.00101 -0.00105 -0.00006
Br9 0.00128 -0.00055 -0.00071
Br10 0.00651 0.00061 -0.00065
Br11 -0.01484 0.01374 -0.01896
Br12 -0.02568 -0.01073 0.11063
Br13 -0.04684 -0.00815 0.06594
Br14 0.00094 0.00360 -0.00360
Br15 0.00444 0.00086 0.01002
Br16 0.00040 -0.00027 -0.00004
Br17 -0.00002 -0.00236 0.00046
Br18 -0.00192 -0.00137 0.00061
Br19 0.00006 -0.00012 0.00062
Br20 0.00010 0.00121 -0.00074
Br21 -0.00052 0.00016 -0.00073
Br22 0.02694 0.00699 0.00491
Br23 0.00000 -0.00051 0.00104
Br24 0.00054 -0.00056 0.00091
Br25 0.00241 0.00083 -0.00126
Br26 -0.00113 0.00041 -0.00022
Br27 0.00042 -0.00087 0.00018
Br28 -0.00067 0.00079 -0.00445
Br29 -0.00203 -0.00122 -0.00027
Br30 -0.00030 0.00017 -0.00085
Br31 0.00069 0.00099 -0.00058
Br32 -0.00161 -0.00037 -0.00169
Br33 0.00078 -0.00039 -0.00072
Br34 -0.00109 -0.00084 -0.00100
Br35 0.00505 -0.00050 -0.01868
Br36 -0.00080 -0.00033 0.00045
Pd1 0.00214 -0.00046 -0.00076
Pd2 0.01455 0.01502 -0.00751
Hg1 -0.00136 0.00034 0.00217
Hg2 0.00073 -0.00144 0.00286
Hg3 0.00273 0.00080 -0.00105
Hg4 0.00020 0.00098 -0.00212
Hg5 0.02182 0.00363 -0.09740
Hg6 -0.00086 0.00234 0.00254

Br13 moved by 0.01500 0.00002 0.00002
Na1 -0.00031 -0.00010 -0.00058
Na2 -0.00114 0.00031 0.00067
Na3 0.00128 -0.00552 0.00627
Na4 -0.00331 -0.00076 0.00179
Na5 -0.00095 -0.00074 -0.00055
Na6 -0.00067 0.00034 -0.00096
Na7 -0.00047 0.00028 0.00079
Na8 0.00076 0.00047 -0.00070
Na9 0.00185 0.00056 -0.00040
Ca1 -0.00061 0.00051 -0.00007
Cu1 -0.00019 -0.00021 0.00061
Cu2 0.00525 -0.01088 -0.00738
Cu3 0.00111 0.00072 0.00034
Cu4 0.00025 -0.00007 0.00502
Cu5 -0.00049 0.00005 0.00070
Cu6 0.02106 0.00420 -0.05124
Cu7 -0.00309 -0.00083 0.00187
Cu8 0.00075 -0.00015 -0.00118
Cu9 -0.00083 -0.00027 0.00073
Br1 0.00153 0.00016 0.00000
Br2 -0.00132 0.00009 0.00026
Br3 0.00212 -0.02768 -0.01457
Br4 0.00133 0.00041 -0.00062
Br5 0.00109 0.00260 -0.00014
Br6 -0.00104 0.00004 0.00133
Br7 -0.00038 0.00060 0.00082
Br8 0.00044 -0.00027 0.00040
Br9 0.00070 -0.00108 -0.00011
Br10 0.00962 0.00342 0.00007
Br11 -0.01197 0.01096 -0.02176
Br12 0.01470 0.00051 -0.00480
Br13 -0.16167 -0.01240 0.07065
Br14 -0.00200 -0.00441 -0.00059
Br15 0.00151 0.00101 0.00351
Br16 0.00037 -0.00045 -0.00032
Br17 0.00429 -0.00616 0.00022
Br18 -0.00170 -0.00160 0.00063
Br19 0.00029 -0.00014 0.00078
Br20 -0.00011 0.00037 -0.00044
Br21 0.00016 -0.00089 -0.00045
Br22 0.02397 0.00924 0.00721
Br23 0.00011 -0.00042 0.00124
Br24 -0.00015 -0.00018 0.00097
Br25 0.00286 0.00098 -0.00158
Br26 -0.00132 0.00041 -0.00017
Br27 0.00024 -0.00028 0.00060
Br28 -0.00026 0.00062 -0.00259
Br29 -0.00129 -0.00136 -0.00018
Br30 0.00006 0.00008 -0.00083
Br31 0.00105 0.00175 -0.00109
Br32 0.00266 -0.00142 0.00338
Br33 0.00082 -0.00038 -0.00089
Br34 -0.00087 -0.00064 -0.00084
Br35 0.00693 -0.00142 -0.00412
Br36 -0.00111 0.00124 0.00206
Pd1 0.00123 0.00065 -0.00114
Pd2 0.08162 0.03530 0.00041
Hg1 -0.00069 0.00002 0.00161
Hg2 0.00161 -0.00064 0.00208
Hg3 0.00112 0.00133 -0.00072
Hg4 -0.00017 0.00069 -0.00191
Hg5 0.00360 0.00056 0.00435
Hg6 -0.00025 0.00089 0.00159

Br13 moved by -0.01500 -0.00002 -0.00002
Na1 -0.00043 0.00023 0.00005
Na2 0.00017 0.00064 0.00048
Na3 0.00081 0.00008 0.00094
Na4 -0.00304 -0.00012 0.00104
Na5 -0.00048 -0.00056 -0.00063
Na6 -0.00007 0.00016 -0.00047
Na7 -0.00036 0.00013 0.00058
Na8 0.00062 0.00028 -0.00057
Na9 0.00197 0.00064 -0.00050
Ca1 -0.00054 0.00087 -0.00044
Cu1 -0.00005 -0.00022 0.00062
Cu2 -0.02694 0.02900 0.00404
Cu3 0.00045 0.00069 0.00022
Cu4 0.00077 -0.00005 0.00382
Cu5 -0.00065 0.00001 0.00050
Cu6 0.01678 0.01004 -0.03671
Cu7 -0.00333 -0.00096 0.00204
Cu8 0.00067 -0.00018 -0.00119
Cu9 -0.00051 0.00002 0.00026
Br1 0.00097 0.00030 0.00021
Br2 -0.00170 0.00001 0.00025
Br3 0.00046 -0.04868 -0.00073
Br4 0.00120 0.00032 -0.00046
Br5 0.00113 0.00255 0.00029
Br6 -0.00155 -0.00009 0.00124
Br7 -0.00027 0.00046 0.00053
Br8 -0.00151 -0.00319 -0.00233
Br9 0.00070 -0.00098 -0.00011
Br10 0.00093 -0.00185 -0.00075
Br11 -0.01818 0.01653 -0.01701
Br12 -0.00630 0.00215 -0.01678
Br13 0.07033 -0.00682 0.06094
Br14 -0.00161 -0.00408 -0.00066
Br15 0.00143 0.00097 0.00347
Br16 0.00004 -0.00047 0.00031
Br17 -0.00225 0.00071 0.00111
Br18 -0.00138 -0.00164 0.00061
Br19 0.00034 -0.00013 0.00094
Br20 -0.00018 0.00031 -0.00039
Br21 -0.00006 0.00131 -0.00081
Br22 0.02375 0.00814 0.00849
Br23 0.00008 -0.00044 0.00100
Br24 -0.00003 -0.00026 0.00098
Br25 0.00166 0.00069 -0.00140
Br26 -0.00134 0.00026 -0.00005
Br27 0.00014 -0.00045 0.00038
Br28 -0.00023 0.00041 -0.00274
Br29 -0.00164 -0.00124 -0.00025
Br30 -0.00016 -0.00013 -0.00008
Br31 0.00016 -0.00019 0.00087
Br32 -0.00598 0.00082 -0.00676
Br33 0.00069 -0.00062 -0.00083
Br34 -0.00088 -0.00044 -0.00044
Br35 -0.00263 0.00166 0.00261
Br36 -0.00074 -0.00157 -0.00111
Pd1 0.00226 -0.00166 0.00019
Pd2 -0.04726 -0.00470 -0.01372
Hg1 -0.00098 0.00081 0.00055
Hg2 0.00179 -0.00077 0.00295
Hg3 0.00102 0.00121 -0.00079
Hg4 -0.00079 0.00039 -0.00099
Hg5 0.00255 0.00030 0.00698
Hg6 0.00016 -0.00063 0.00021

Br13 moved by -0.00515 0.01409 -0.00001
Na1 -0.00046 -0.00008 -0.00030
Na2 -0.00031 0.00083 0.00081
Na3 -0.00029 0.00338 -0.00424
Na4 -0.00333 -0.00068 0.00140
Na5 -0.00063 -0.00063 -0.00058
Na6 -0.00043 0.00039 -0.00090
Na7 -0.00037 0.00017 0.00065
Na8 0.00070 0.00011 -0.00045
Na9 0.00190 0.00065 -0.00047
Ca1 -0.00051 0.00070 -0.00020
Cu1 -0.00014 -0.00021 0.00058
Cu2 -0.03623 0.03686 0.00522
Cu3 0.00064 0.00037 0.00008
Cu4 0.00061 -0.00011 0.00402
Cu5 -0.00059 0.00002 0.00061
Cu6 0.02055 0.00754 -0.04479
Cu7 -0.00318 -0.00090 0.00192
Cu8 0.00068 -0.00018 -0.00124
Cu9 -0.00061 -0.00014 0.00054
Br1 0.00136 0.00029 0.00020
Br2 -0.00216 0.00011 0.00032
Br3 0.00792 -0.03359 -0.01004
Br4 0.00129 0.00036 -0.00055
Br5 0.00116 0.00257 0.00015
Br6 -0.00125 -0.00012 0.00119
Br7 -0.00016 0.00044 0.00074
Br8 0.00030 -0.00079 -0.00067
Br9 0.00078 -0.00094 -0.00015
Br10 0.00804 -0.00267 -0.00021
Br11 -0.01800 0.01564 -0.01761
Br12 -0.00108 0.00128 -0.01278
Br13 -0.00514 -0.07472 0.07464
Br14 -0.00177 -0.00429 -0.00061
Br15 0.00145 0.00097 0.00360
Br16 0.00020 -0.00051 0.00009
Br17 -0.00264 0.00856 0.00122
Br18 -0.00142 -0.00156 0.00062
Br19 0.00034 -0.00011 0.00097
Br20 -0.00015 0.00029 -0.00042
Br21 -0.00127 0.00287 -0.00068
Br22 0.02373 0.00836 0.00871
Br23 0.00008 -0.00042 0.00110
Br24 -0.00005 -0.00026 0.00102
Br25 0.00187 0.00079 -0.00137
Br26 -0.00137 0.00031 -0.00014
Br27 0.00020 -0.00041 0.00050
Br28 -0.00020 0.00050 -0.00270
Br29 -0.00144 -0.00135 -0.00034
Br30 -0.00012 -0.00005 -0.00046
Br31 0.00089 0.00096 -0.00018
Br32 -0.00639 -0.00286 -0.00236
Br33 0.00073 -0.00044 -0.00088
Br34 -0.00108 -0.00062 -0.00049
Br35 -0.00018 0.00080 0.00020
Br36 -0.00066 0.00208 0.00084
Pd1 0.00241 -0.00227 0.00002
Pd2 0.01089 0.03028 -0.01464
Hg1 -0.00084 0.00046 0.00103
Hg2 0.00209 -0.00049 0.00297
Hg3 0.00097 0.00119 -0.00081
Hg4 -0.00054 0.00048 -0.00132
Hg5 0.00330 0.00064 0.00586
Hg6 -0.00009 0.00015 0.00075

Br13 moved by 0.00515 -0.01409 0.00001
Na1 -0.00029 0.00023 -0.00022
Na2 -0.00068 0.00009 0.00032
Na3 0.00245 -0.00902 0.01181
Na4 -0.00304 -0.00019 0.00142
Na5 -0.00081 -0.00067 -0.00060
Na6 -0.00032 0.00009 -0.00052
Na7 -0.00045 0.00024 0.00072
Na8 0.00068 0.00065 -0.00081
Na9 0.00191 0.00055 -0.00043
Ca1 -0.00064 0.00068 -0.00032
Cu1 -0.00010 -0.00022 0.00065
Cu2 0.01325 -0.01843 -0.00839
Cu3 0.00092 0.00103 0.00047
Cu4 0.00039 -0.00001 0.00483
Cu5 -0.00054 0.00004 0.00059
Cu6 0.01730 0.00677 -0.04290
Cu7 -0.00323 -0.00090 0.00199
Cu8 0.00074 -0.00015 -0.00113
Cu9 -0.00071 -0.00012 0.00046
Br1 0.00114 0.00017 0.00000
Br2 -0.00085 -0.00002 0.00019
Br3 -0.00515 -0.04290 -0.00524
Br4 0.00123 0.00037 -0.00052
Br5 0.00106 0.00258 -0.00001
Br6 -0.00132 0.00008 0.00138
Br7 -0.00048 0.00062 0.00062
Br8 -0.00137 -0.00265 -0.00124
Br9 0.00061 -0.00111 -0.00008
Br10 0.00211 0.00401 -0.00052
Br11 -0.01214 0.01186 -0.02114
Br12 0.00971 0.00133 -0.00859
Br13 -0.07981 0.05752 0.05646
Br14 -0.00185 -0.00420 -0.00063
Br15 0.00148 0.00101 0.00337
Br16 0.00021 -0.00041 -0.00010
Br17 0.00467 -0.01366 0.00012
Br18 -0.00167 -0.00169 0.00062
Br19 0.00029 -0.00015 0.00075
Br20 -0.00015 0.00039 -0.00041
Br21 0.00142 -0.00257 -0.00057
Br22 0.02393 0.00904 0.00701
Br23 0.00011 -0.00045 0.00114
Br24 -0.00013 -0.00019 0.00093
Br25 0.00266 0.00089 -0.00161
Br26 -0.00128 0.00036 -0.00007
Br27 0.00018 -0.00033 0.00046
Br28 -0.00028 0.00054 -0.00263
Br29 -0.00149 -0.00126 -0.00008
Br30 0.00002 0.00000 -0.00045
Br31 0.00033 0.00062 -0.00006
Br32 0.00304 0.00236 -0.00110
Br33 0.00078 -0.00056 -0.00083
Br34 -0.00069 -0.00047 -0.00079
Br35 0.00455 -0.00061 -0.00180
Br36 -0.00117 -0.00236 0.00013
Pd1 0.00108 0.00125 -0.00097
Pd2 0.01823 -0.00185 0.00094
Hg1 -0.00082 0.00039 0.00115
Hg2 0.00127 -0.00091 0.00204
Hg3 0.00117 0.00135 -0.00071
Hg4 -0.00041 0.00061 -0.00159
Hg5 0.00291 0.00021 0.00541
Hg6 0.00000 0.00014 0.00108

Br13 moved by -0.00390 -0.00590 0.01323
Na1 -0.00048 0.00028 0.00002
Na2 -0.00022 0.00037 0.00039
Na3 0.00265 -0.01095 0.01418
Na4 -0.00277 0.00000 0.00120
Na5 -0.00058 -0.00061 -0.00060
Na6 -0.00001 0.00013 -0.00040
Na7 -0.00041 0.00002 0.00048
Na8 0.00066 0.00044 -0.00059
Na9 0.00192 0.00059 -0.00055
Ca1 -0.00079 0.00105 -0.00075
Cu1 -0.00009 -0.00015 0.00060
Cu2 -0.00796 0.00713 0.00017
Cu3 0.00077 0.00066 0.00038
Cu4 0.00065 -0.00013 0.00409
Cu5 -0.00059 0.00005 0.00050
Cu6 0.01561 0.01072 -0.03524
Cu7 -0.00280 -0.00072 0.00185
Cu8 0.00071 -0.00021 -0.00117
Cu9 -0.00036 0.00010 0.00029
Br1 0.00094 0.00028 0.00015
Br2 -0.00139 -0.00009 0.00018
Br3 -0.01036 -0.05321 -0.00106
Br4 0.00121 0.00033 -0.00053
Br5 0.00117 0.00257 0.00052
Br6 -0.00144 0.00002 0.00130
Br7 -0.00038 0.00064 0.00053
Br8 -0.00065 -0.00197 -0.00157
Br9 0.00062 -0.00110 -0.00006
Br10 0.00156 0.00088 -0.00398
Br11 -0.01719 0.01517 -0.01724
Br12 0.00464 0.00182 -0.01138
Br13 -0.00925 0.03147 0.01852
Br14 -0.00176 -0.00418 -0.00068
Br15 0.00149 0.00097 0.00345
Br16 0.00008 -0.00055 0.00009
Br17 0.00026 -0.00534 -0.00019
Br18 -0.00147 -0.00166 0.00060
Br19 0.00035 -0.00015 0.00082
Br20 -0.00020 0.00034 -0.00040
Br21 0.00085 -0.00059 -0.00074
Br22 0.02463 0.00841 0.01480
Br23 0.00013 -0.00040 0.00109
Br24 -0.00009 -0.00021 0.00093
Br25 0.00186 0.00082 -0.00139
Br26 -0.00133 0.00019 0.00002
Br27 0.00011 -0.00038 0.00039
Br28 -0.00025 0.00055 -0.00269
Br29 -0.00155 -0.00131 -0.00004
Br30 -0.00016 -0.00017 0.00072
Br31 -0.00007 -0.00015 0.00060
Br32 0.00358 0.00258 -0.00320
Br33 0.00073 -0.00065 -0.00070
Br34 -0.00083 -0.00040 -0.00052
Br35 -0.00164 0.00087 0.00195
Br36 -0.00063 -0.00021 0.00025
Pd1 0.00198 -0.00068 -0.00014
Pd2 -0.00515 -0.00447 0.00711
Hg1 -0.00080 0.00081 0.00056
Hg2 0.00151 -0.00108 0.00241
Hg3 0.00110 0.00131 -0.00072
Hg4 -0.00078 0.00029 -0.00107
Hg5 0.00244 0.00048 0.00607
Hg6 0.00025 -0.00064 0.00032

Br13 moved by 0.00390 0.00590 -0.01323
Na1 -0.00028 -0.00013 -0.00053
Na2 -0.00075 0.00056 0.00073
Na3 -0.00037 0.00495 -0.00634
Na4 -0.00360 -0.00085 0.00161
Na5 -0.00085 -0.00069 -0.00058
Na6 -0.00072 0.00035 -0.00101
Na7 -0.00042 0.00038 0.00088
Na8 0.00072 0.00031 -0.00068
Na9 0.00190 0.00061 -0.00035
Ca1 -0.00036 0.00034 0.00022
Cu1 -0.00015 -0.00028 0.00063
Cu2 -0.01221 0.00900 -0.00396
Cu3 0.00079 0.00074 0.00017
Cu4 0.00037 0.00000 0.00475
Cu5 -0.00054 0.00001 0.00069
Cu6 0.02290 0.00337 -0.05362
Cu7 -0.00362 -0.00107 0.00205
Cu8 0.00071 -0.00012 -0.00120
Cu9 -0.00095 -0.00035 0.00071
Br1 0.00155 0.00018 0.00005
Br2 -0.00160 0.00018 0.00033
Br3 0.01344 -0.02279 -0.01434
Br4 0.00131 0.00039 -0.00054
Br5 0.00105 0.00258 -0.00039
Br6 -0.00114 -0.00007 0.00126
Br7 -0.00027 0.00042 0.00082
Br8 -0.00039 -0.00145 -0.00034
Br9 0.00077 -0.00096 -0.00016
Br10 0.00859 0.00045 0.00330
Br11 -0.01298 0.01234 -0.02150
Br12 0.00410 0.00080 -0.00999
Br13 -0.08033 -0.04622 0.11437
Br14 -0.00185 -0.00431 -0.00057
Br15 0.00144 0.00101 0.00353
Br16 0.00033 -0.00037 -0.00009
Br17 0.00184 -0.00016 0.00151
Br18 -0.00161 -0.00159 0.00064
Br19 0.00029 -0.00012 0.00090
Br20 -0.00010 0.00034 -0.00043
Br21 -0.00074 0.00102 -0.00052
Br22 0.02301 0.00898 0.00068
Br23 0.00007 -0.00046 0.00115
Br24 -0.00009 -0.00024 0.00102
Br25 0.00267 0.00086 -0.00159
Br26 -0.00133 0.00047 -0.00024
Br27 0.00027 -0.00035 0.00057
Br28 -0.00023 0.00049 -0.00265
Br29 -0.00139 -0.00131 -0.00038
Br30 0.00006 0.00012 -0.00159
Br31 0.00126 0.00170 -0.00082
Br32 -0.00695 -0.00316 -0.00030
Br33 0.00078 -0.00035 -0.00102
Br34 -0.00093 -0.00068 -0.00076
Br35 0.00600 -0.00065 -0.00353
Br36 -0.00120 -0.00012 0.00069
Pd1 0.00149 -0.00031 -0.00081
Pd2 0.03498 0.03320 -0.02074
Hg1 -0.00087 0.00004 0.00161
Hg2 0.00188 -0.00034 0.00262
Hg3 0.00104 0.00123 -0.00080
Hg4 -0.00018 0.00079 -0.00183
Hg5 0.00374 0.00037 0.00521
Hg6 -0.00034 0.00090 0.00149

Br14 moved by 0.01500 0.00002 0.00002
Na1 -0.00053 0.00009 -0.00013
Na2 -0.00066 0.00026 0.00058
Na3 0.00099 -0.00276 0.00359
Na4 -0.00440 -0.00094 0.00137
Na5 -0.00110 -0.00059 -0.00048
Na6 -0.00024 0.00016 -0.00067
Na7 -0.00097 0.00026 0.00060
Na8 0.00219 -0.00165 -0.00301
Na9 0.00163 0.00040 -0.00054
Ca1 -0.00385 -0.00092 -0.00033
Cu1 0.00019 -0.00029 0.00064
Cu2 -0.00993 0.00819 -0.00168
Cu3 0.00070 0.00062 0.00027
Cu4 0.00048 -0.00046 0.00416
Cu5 0.01201 0.00577 -0.02342
Cu6 0.01869 0.00747 -0.04411
Cu7 -0.00284 0.00018 0.00206
Cu8 0.00147 -0.00031 -0.00135
Cu9 -0.00084 -0.00016 0.00063
Br1 0.00100 0.00023 0.00000
Br2 -0.00111 0.00011 0.00018
Br3 0.00167 -0.03877 -0.00712
Br4 0.00851 -0.00195 -0.00817
Br5 0.00069 0.00226 -0.00008
Br6 -0.00109 0.00021 0.00135
Br7 0.00080 0.00207 0.00215
Br8 -0.00054 -0.00188 -0.00074
Br9 0.00148 -0.00027 -0.00167
Br10 0.00533 0.00082 -0.00043
Br11 -0.01504 0.01367 -0.01941
Br12 0.00517 0.00338 -0.01256
Br13 -0.04413 -0.00760 0.06604
Br14 -0.06139 -0.01735 0.03235
Br15 0.00237 0.00323 0.00535
Br16 0.01075 -0.00493 -0.00461
Br17 0.00095 -0.00268 0.00073
Br18 -0.00195 -0.00463 0.00095
Br19 0.00521 -0.00069 0.00497
Br20 0.00217 0.00633 -0.00279
Br21 -0.00022 0.00015 -0.00062
Br22 0.02445 0.00708 0.00766
Br23 0.00007 -0.00055 0.00104
Br24 -0.00004 -0.00059 0.00094
Br25 0.00268 0.00112 -0.00132
Br26 -0.00050 0.00049 -0.00028
Br27 0.00017 -0.00040 -0.00007
Br28 -0.00019 0.00059 -0.00258
Br29 -0.00102 -0.00085 -0.00002
Br30 0.00032 0.00007 -0.00046
Br31 0.00072 0.00072 -0.00030
Br32 -0.00158 -0.00069 -0.00121
Br33 0.00192 -0.00079 -0.00075
Br34 -0.00070 -0.00033 -0.00080
Br35 0.00226 0.00011 -0.00102
Br36 -0.00086 -0.00031 0.00061
Pd1 0.00157 -0.00039 -0.00105
Pd2 0.01481 0.01490 -0.00741
Hg1 -0.00118 0.00101 0.00210
Hg2 0.00195 -0.00102 0.00212
Hg3 0.01383 -0.00182 0.00370
Hg4 -0.00042 0.00129 -0.00157
Hg5 0.00778 0.01344 0.00511
Hg6 0.00029 -0.00012 0.00149

Br14 moved by -0.01500 -0.00002 -0.00002
Na1 -0.00023 0.00006 -0.00039
Na2 -0.00032 0.00066 0.00054
Na3 0.00114 -0.00273 0.00367
Na4 -0.00195 0.00010 0.00145
Na5 -0.00033 -0.00070 -0.00070
Na6 -0.00050 0.00032 -0.00075
Na7 0.00014 0.00014 0.00076
Na8 -0.00079 0.00239 0.00174
Na9 0.00218 0.00080 -0.00036
Ca1 0.00271 0.00230 -0.00019
Cu1 -0.00043 -0.00015 0.00059
Cu2 -0.01030 0.00810 -0.00210
Cu3 0.00086 0.00078 0.00028
Cu4 0.00053 0.00034 0.00467
Cu5 -0.01261 -0.00531 0.02315
Cu6 0.01917 0.00681 -0.04360
Cu7 -0.00357 -0.00197 0.00185
Cu8 -0.00004 -0.00001 -0.00103
Cu9 -0.00048 -0.00009 0.00036
Br1 0.00149 0.00023 0.00020
Br2 -0.00189 -0.00002 0.00033
Br3 0.00103 -0.03769 -0.00811
Br4 -0.00618 0.00275 0.00736
Br5 0.00153 0.00289 0.00023
Br6 -0.00148 -0.00024 0.00122
Br7 -0.00144 -0.00098 -0.00077
Br8 -0.00052 -0.00154 -0.00116
Br9 -0.00008 -0.00178 0.00149
Br10 0.00474 0.00050 -0.00030
Br11 -0.01515 0.01385 -0.01931
Br12 0.00352 -0.00077 -0.00880
Br13 -0.04374 -0.00754 0.06608
Br14 0.05828 0.00819 -0.03196
Br15 0.00057 -0.00125 0.00159
Br16 -0.01016 0.00390 0.00451
Br17 0.00110 -0.00276 0.00058
Br18 -0.00112 0.00140 0.00029
Br19 -0.00469 0.00045 -0.00337
Br20 -0.00247 -0.00559 0.00194
Br21 0.00032 0.00028 -0.00064
Br22 0.02320 0.01032 0.00803
Br23 0.00012 -0.00031 0.00120
Br24 -0.00014 0.00013 0.00101
Br25 0.00185 0.00056 -0.00166
Br26 -0.00216 0.00018 0.00006
Br27 0.00020 -0.00034 0.00105
Br28 -0.00030 0.00045 -0.00276
Br29 -0.00191 -0.00176 -0.00040
Br30 -0.00042 -0.00011 -0.00045
Br31 0.00049 0.00086 0.00006
Br32 -0.00181 0.00016 -0.00229
Br33 -0.00042 -0.00021 -0.00097
Br34 -0.00106 -0.00075 -0.00049
Br35 0.00214 0.00009 -0.00060
Br36 -0.00097 0.00000 0.00035
Pd1 0.00191 -0.00062 0.00009
Pd2 0.01469 0.01364 -0.00627
Hg1 -0.00048 -0.00016 0.00009
Hg2 0.00144 -0.00039 0.00290
Hg3 -0.01278 0.00478 -0.00549
Hg4 -0.00054 -0.00021 -0.00134
Hg5 -0.00152 -0.01282 0.00618
Hg6 -0.00038 0.00040 0.00032

Br14 moved by -0.00515 0.01409 -0.00001
Na1 -0.00029 -0.00001 -0.00035
Na2 -0.00123 0.00036 0.00035
Na3 0.00116 -0.00277 0.00371
Na4 -0.00224 0.00018 0.00142
Na5 -0.00071 -0.00103 -0.00070
Na6 -0.00059 0.00035 -0.00050
Na7 -0.00064 -0.00006 0.00083
Na8 -0.00123 0.00623 0.00388
Na9 0.00095 0.00038 -0.00027
Ca1 0.00166 0.00207 -0.00019
Cu1 -0.00035 -0.00012 -0.00019
Cu2 -0.00973 0.00839 -0.00104
Cu3 0.00068 0.00045 0.00017
Cu4 0.00019 -0.00075 0.00416
Cu5 -0.00024 -0.00119 0.00150
Cu6 0.01953 0.00670 -0.04364
Cu7 -0.00274 -0.00137 0.00155
Cu8 0.00044 -0.00099 -0.00057
Cu9 -0.00049 -0.00011 0.00066
Br1 0.00122 0.00020 -0.00019
Br2 -0.00182 -0.00005 0.00039
Br3 0.00099 -0.03796 -0.00795
Br4 -0.00428 0.00092 0.00533
Br5 0.00095 0.00260 0.00033
Br6 -0.00113 0.00012 0.00139
Br7 0.00099 0.00147 0.00197
Br8 -0.00072 -0.00131 -0.00075
Br9 0.00099 -0.00171 -0.00008
Br10 0.00489 0.00046 -0.00039
Br11 -0.01515 0.01408 -0.01934
Br12 0.00809 0.00501 -0.01507
Br13 -0.04403 -0.00766 0.06605
Br14 0.00750 -0.05220 -0.00801
Br15 0.00632 0.00562 0.00831
Br16 -0.00573 0.00140 0.00180
Br17 0.00092 -0.00276 0.00068
Br18 -0.00424 0.00642 -0.00073
Br19 -0.00345 -0.00025 -0.00254
Br20 0.00243 0.00564 -0.00180
Br21 0.00048 0.00050 -0.00029
Br22 0.02164 0.01322 0.00863
Br23 -0.00014 -0.00010 0.00088
Br24 -0.00039 0.00063 0.00099
Br25 0.00279 0.00157 -0.00132
Br26 -0.00165 0.00017 -0.00003
Br27 0.00016 -0.00025 0.00098
Br28 -0.00003 0.00039 -0.00163
Br29 -0.00158 -0.00214 -0.00027
Br30 -0.00038 -0.00017 -0.00071
Br31 0.00060 0.00070 -0.00005
Br32 -0.00175 0.00003 -0.00215
Br33 0.00002 -0.00026 -0.00095
Br34 -0.00053 -0.00028 -0.00065
Br35 0.00226 -0.00023 -0.00153
Br36 -0.00080 -0.00026 0.00053
Pd1 0.00199 -0.00009 -0.00054
Pd2 0.01485 0.01400 -0.00655
Hg1 -0.00029 0.00010 0.00046
Hg2 0.00118 -0.00079 0.00186
Hg3 -0.00430 0.00363 -0.00374
Hg4 0.00082 -0.00137 -0.00151
Hg5 0.00682 0.01400 0.00592
Hg6 -0.00064 0.00029 0.00152

Br14 moved by 0.00515 -0.01409 0.00001
Na1 -0.00046 0.00016 -0.00016
Na2 0.00026 0.00056 0.00077
Na3 0.00097 -0.00272 0.00354
Na4 -0.00413 -0.00104 0.00140
Na5 -0.00072 -0.00026 -0.00048
Na6 -0.00014 0.00013 -0.00091
Na7 -0.00018 0.00048 0.00053
Na8 0.00255 -0.00517 -0.00482
Na9 0.00288 0.00082 -0.00063
Ca1 -0.00280 -0.00068 -0.00033
Cu1 0.00010 -0.00032 0.00143
Cu2 -0.01050 0.00790 -0.00274
Cu3 0.00089 0.00095 0.00038
Cu4 0.00081 0.00062 0.00468
Cu5 -0.00101 0.00120 -0.00013
Cu6 0.01832 0.00758 -0.04408
Cu7 -0.00368 -0.00044 0.00237
Cu8 0.00097 0.00066 -0.00179
Cu9 -0.00083 -0.00014 0.00033
Br1 0.00128 0.00025 0.00039
Br2 -0.00118 0.00015 0.00012
Br3 0.00171 -0.03849 -0.00728
Br4 0.00676 -0.00020 -0.00634
Br5 0.00128 0.00255 -0.00018
Br6 -0.00145 -0.00016 0.00117
Br7 -0.00163 -0.00042 -0.00062
Br8 -0.00033 -0.00212 -0.00114
Br9 0.00039 -0.00035 -0.00010
Br10 0.00518 0.00087 -0.00034
Br11 -0.01504 0.01344 -0.01938
Br12 0.00053 -0.00241 -0.00625
Br13 -0.04385 -0.00748 0.06607
Br14 -0.00973 0.04438 0.00637
Br15 -0.00347 -0.00368 -0.00144
Br16 0.00615 -0.00228 -0.00182
Br17 0.00113 -0.00266 0.00064
Br18 0.00108 -0.00944 0.00194
Br19 0.00405 -0.00002 0.00424
Br20 -0.00271 -0.00498 0.00096
Br21 -0.00038 -0.00007 -0.00096
Br22 0.02610 0.00406 0.00704
Br23 0.00033 -0.00077 0.00135
Br24 0.00021 -0.00108 0.00096
Br25 0.00174 0.00010 -0.00166
Br26 -0.00101 0.00050 -0.00018
Br27 0.00022 -0.00048 -0.00001
Br28 -0.00046 0.00065 -0.00371
Br29 -0.00136 -0.00047 -0.00015
Br30 0.00029 0.00013 -0.00020
Br31 0.00061 0.00088 -0.00019
Br32 -0.00164 -0.00057 -0.00135
Br33 0.00149 -0.00074 -0.00077
Br34 -0.00123 -0.00080 -0.00063
Br35 0.00214 0.00043 -0.00009
Br36 -0.00104 -0.00004 0.00043
Pd1 0.00149 -0.00091 -0.00041
Pd2 0.01464 0.01455 -0.00713
Hg1 -0.00138 0.00074 0.00172
Hg2 0.00221 -0.00062 0.00316
Hg3 0.00593 -0.00101 0.00211
Hg4 -0.00174 0.00247 -0.00141
Hg5 -0.00116 -0.01415 0.00539
Hg6 0.00056 -0.00001 0.00030

Br14 moved by -0.00390 -0.00590 0.01323
Na1 -0.00041 0.00011 -0.00042
Na2 0.00009 0.00064 0.00079
Na3 0.00109 -0.00271 0.00344
Na4 -0.00292 -0.00035 0.00162
Na5 -0.00067 -0.00059 -0.00049
Na6 -0.00047 0.00049 -0.00116
Na7 -0.00002 0.00032 0.00067
Na8 -0.00033 0.00271 0.00209
Na9 0.00218 0.00062 -0.00040
Ca1 -0.00066 0.00080 0.00001
Cu1 -0.00006 -0.00062 0.00032
Cu2 -0.01050 0.00830 -0.00289
Cu3 0.00060 0.00060 -0.00019
Cu4 0.00064 0.00034 0.00472
Cu5 -0.02503 -0.00869 0.03909
Cu6 0.01876 0.00733 -0.04377
Cu7 -0.00347 -0.00129 0.00207
Cu8 0.00045 0.00034 -0.00139
Cu9 -0.00028 0.00000 0.00016
Br1 0.00124 0.00014 0.00026
Br2 -0.00152 0.00004 0.00024
Br3 0.00155 -0.03833 -0.00743
Br4 -0.00283 0.00188 0.00087
Br5 0.00117 0.00276 0.00007
Br6 -0.00155 -0.00015 0.00140
Br7 -0.00030 0.00060 0.00041
Br8 -0.00041 -0.00179 -0.00125
Br9 -0.00034 -0.00141 0.00819
Br10 0.00494 0.00065 -0.00030
Br11 -0.01514 0.01369 -0.01943
Br12 0.00112 -0.00288 -0.00623
Br13 -0.04379 -0.00750 0.06604
Br14 0.04580 0.02438 -0.06369
Br15 0.00057 0.00006 0.00368
Br16 -0.00629 0.00170 0.00277
Br17 0.00165 -0.00244 0.00269
Br18 -0.00037 -0.00434 0.00062
Br19 0.00201 -0.00001 0.00313
Br20 -0.00453 -0.00760 0.00260
Br21 0.00008 0.00029 -0.00061
Br22 0.02423 0.00759 0.00746
Br23 0.00017 -0.00052 0.00117
Br24 -0.00004 -0.00032 0.00096
Br25 0.00189 0.00043 -0.00176
Br26 -0.00141 0.00049 0.00009
Br27 0.00020 -0.00035 0.00061
Br28 -0.00027 0.00053 -0.00272
Br29 -0.00156 -0.00105 -0.00056
Br30 0.00013 -0.00003 -0.00020
Br31 0.00037 0.00103 0.00016
Br32 -0.00167 -0.00034 -0.00160
Br33 0.00068 -0.00060 -0.00113
Br34 -0.00106 -0.00074 -0.00035
Br35 0.00201 0.00007 -0.00010
Br36 -0.00088 -0.00009 0.00049
Pd1 0.00141 -0.00076 -0.00044
Pd2 0.01472 0.01429 -0.00686
Hg1 -0.00097 0.00011 0.00082
Hg2 0.00180 -0.00075 0.00259
Hg3 -0.00055 0.00131 -0.00042
Hg4 -0.00106 0.00107 -0.00115
Hg5 -0.00033 -0.00971 0.00431
Hg6 0.00014 0.00024 0.00031

Br14 moved by 0.00390 0.00590 -0.01323
Na1 -0.00035 0.00005 -0.00009
Na2 -0.00105 0.00029 0.00033
Na3 0.00104 -0.00277 0.00381
Na4 -0.00344 -0.00051 0.00119
Na5 -0.00076 -0.00070 -0.00069
Na6 -0.00026 -0.00001 -0.00025
Na7 -0.00081 0.00009 0.00069
Na8 0.00171 -0.00191 -0.00337
Na9 0.00164 0.00058 -0.00051
Ca1 -0.00047 0.00058 -0.00053
Cu1 -0.00019 0.00018 0.00091
Cu2 -0.00974 0.00799 -0.00091
Cu3 0.00096 0.00079 0.00074
Cu4 0.00038 -0.00045 0.00413
Cu5 0.02666 0.00953 -0.04136
Cu6 0.01909 0.00695 -0.04394
Cu7 -0.00295 -0.00052 0.00185
Cu8 0.00096 -0.00066 -0.00097
Cu9 -0.00104 -0.00025 0.00082
Br1 0.00126 0.00032 -0.00006
Br2 -0.00148 0.00005 0.00027
Br3 0.00114 -0.03812 -0.00780
Br4 0.00527 -0.00111 -0.00191
Br5 0.00106 0.00239 0.00008
Br6 -0.00104 0.00011 0.00116
Br7 -0.00036 0.00044 0.00094
Br8 -0.00064 -0.00163 -0.00065
Br9 0.00173 -0.00066 -0.00864
Br10 0.00513 0.00067 -0.00042
Br11 -0.01505 0.01383 -0.01929
Br12 0.00747 0.00539 -0.01499
Br13 -0.04408 -0.00764 0.06608
Br14 -0.05225 -0.03351 0.06617
Br15 0.00236 0.00191 0.00327
Br16 0.00677 -0.00265 -0.00278
Br17 0.00043 -0.00298 -0.00129
Br18 -0.00271 0.00112 0.00063
Br19 -0.00140 -0.00026 -0.00145
Br20 0.00433 0.00848 -0.00348
Br21 0.00002 0.00014 -0.00065
Br22 0.02345 0.00980 0.00822
Br23 0.00002 -0.00034 0.00107
Br24 -0.00014 -0.00012 0.00099
Br25 0.00264 0.00124 -0.00122
Br26 -0.00125 0.00017 -0.00031
Br27 0.00017 -0.00038 0.00036
Br28 -0.00021 0.00051 -0.00261
Br29 -0.00138 -0.00155 0.00014
Br30 -0.00023 -0.00002 -0.00070
Br31 0.00084 0.00055 -0.00040
Br32 -0.00172 -0.00020 -0.00190
Br33 0.00083 -0.00040 -0.00059
Br34 -0.00070 -0.00035 -0.00093
Br35 0.00239 0.00014 -0.00151
Br36 -0.00096 -0.00021 0.00048
Pd1 0.00206 -0.00025 -0.00051
Pd2 0.01477 0.01425 -0.00683
Hg1 -0.00070 0.00073 0.00134
Hg2 0.00160 -0.00066 0.00243
Hg3 0.00282 0.00118 -0.00106
Hg4 0.00012 0.00003 -0.00176
Hg5 0.00646 0.01036 0.00679
Hg6 -0.00022 0.00003 0.00150

Br15 moved by 0.01500 0.00002 0.00002
Na1 -0.00034 0.00028 0.00000
Na2 -0.00055 0.00033 0.00096
Na3 0.00101 -0.00255 0.00348
Na4 -0.00331 -0.00015 0.00181
Na5 -0.00056 -0.00081 -0.00039
Na6 -0.00029 0.00033 -0.00059
Na7 -0.00036 -0.00011 0.00060
Na8 0.00086 0.00002 -0.00113
Na9 0.01640 0.00595 -0.00221
Ca1 -0.00140 0.00141 -0.00069
Cu1 0.00767 0.00652 -0.01163
Cu2 -0.00984 0.00822 -0.00187
Cu3 0.00095 0.00037 0.00000
Cu4 -0.00012 -0.00027 0.00445
Cu5 -0.00077 -0.00031 0.00085
Cu6 0.01812 0.00720 -0.04462
Cu7 -0.00377 -0.00138 0.00273
Cu8 0.00064 -0.00025 -0.00120
Cu9 -0.00093 -0.00011 0.00065
Br1 0.00114 0.00014 0.00013
Br2 -0.00152 0.00009 0.00023
Br3 0.00157 -0.03815 -0.00762
Br4 0.00090 0.00028 -0.00040
Br5 0.01065 -0.00168 -0.00518
Br6 -0.00133 -0.00018 0.00141
Br7 -0.00020 0.00070 0.00089
Br8 -0.00075 -0.00186 -0.00080
Br9 0.00276 0.00256 -0.00205
Br10 0.00522 0.00070 -0.00050
Br11 -0.01417 0.01328 -0.01906
Br12 0.00475 0.00174 -0.01370
Br13 -0.04389 -0.00758 0.06610
Br14 -0.00091 0.00132 0.00110
Br15 -0.05082 -0.01218 -0.00643
Br16 0.00054 -0.00035 -0.00009
Br17 0.00106 -0.00263 0.00081
Br18 -0.00172 -0.00165 0.00051
Br19 0.00059 -0.00190 0.00071
Br20 0.00005 0.00069 -0.00043
Br21 0.00038 0.00024 -0.00038
Br22 0.03215 0.00520 0.00978
Br23 -0.00008 -0.00125 0.00080
Br24 0.00036 -0.00014 0.00081
Br25 0.00321 0.00251 -0.00272
Br26 -0.00024 0.00026 0.00039
Br27 0.00063 -0.00053 0.00039
Br28 0.00046 0.00064 0.00030
Br29 0.00160 -0.00310 -0.00264
Br30 0.00009 -0.00009 -0.00039
Br31 0.00075 0.00076 -0.00004
Br32 -0.00161 -0.00048 -0.00159
Br33 0.00074 -0.00070 -0.00089
Br34 0.00025 0.00040 0.00002
Br35 0.00229 0.00049 -0.00075
Br36 -0.00098 -0.00013 0.00054
Pd1 0.00177 -0.00053 -0.00063
Pd2 0.01457 0.01424 -0.00706
Hg1 -0.00220 -0.00045 0.00121
Hg2 0.00142 -0.00018 0.00152
Hg3 0.00266 0.00158 -0.00020
Hg4 0.00043 0.00153 -0.00137
Hg5 0.00489 0.00174 0.03531
Hg6 -0.00085 -0.00007 0.00078

Br15 moved by -0.01500 -0.00002 -0.00002
Na1 -0.00042 -0.00013 -0.00051
Na2 -0.00042 0.00060 0.00015
Na3 0.00112 -0.00294 0.00378
Na4 -0.00305 -0.00072 0.00100
Na5 -0.00087 -0.00048 -0.00080
Na6 -0.00044 0.00015 -0.00083
Na7 -0.00047 0.00053 0.00076
Na8 0.00052 0.00073 -0.00014
Na9 -0.01352 -0.00515 0.00140
Ca1 0.00026 -0.00004 0.00019
Cu1 -0.00756 -0.00663 0.01203
Cu2 -0.01039 0.00807 -0.00192
Cu3 0.00062 0.00103 0.00056
Cu4 0.00114 0.00015 0.00439
Cu5 -0.00036 0.00039 0.00036
Cu6 0.01973 0.00708 -0.04310
Cu7 -0.00263 -0.00042 0.00120
Cu8 0.00078 -0.00008 -0.00117
Cu9 -0.00039 -0.00013 0.00034
Br1 0.00136 0.00032 0.00007
Br2 -0.00148 0.00001 0.00028
Br3 0.00113 -0.03830 -0.00762
Br4 0.00162 0.00045 -0.00066
Br5 -0.00828 0.00674 0.00520
Br6 -0.00124 0.00015 0.00115
Br7 -0.00045 0.00036 0.00046
Br8 -0.00030 -0.00157 -0.00109
Br9 -0.00135 -0.00456 0.00181
Br10 0.00485 0.00062 -0.00022
Br11 -0.01602 0.01424 -0.01965
Br12 0.00387 0.00087 -0.00765
Br13 -0.04398 -0.00757 0.06602
Br14 -0.00270 -0.00979 -0.00235
Br15 0.05446 0.01421 0.01405
Br16 -0.00013 -0.00057 0.00008
Br17 0.00099 -0.00279 0.00052
Br18 -0.00136 -0.00160 0.00073
Br19 0.00004 0.00166 0.00101
Br20 -0.00035 -0.00002 -0.00040
Br21 -0.00028 0.00020 -0.00088
Br22 0.01561 0.01217 0.00597
Br23 0.00027 0.00038 0.00144
Br24 -0.00056 -0.00030 0.00114
Br25 0.00131 -0.00087 -0.00023
Br26 -0.00245 0.00040 -0.00063
Br27 -0.00025 -0.00021 0.00057
Br28 -0.00091 0.00040 -0.00559
Br29 -0.00463 0.00055 0.00230
Br30 -0.00019 0.00004 -0.00052
Br31 0.00047 0.00082 -0.00020
Br32 -0.00178 -0.00005 -0.00192
Br33 0.00076 -0.00029 -0.00083
Br34 -0.00203 -0.00151 -0.00131
Br35 0.00212 -0.00029 -0.00088
Br36 -0.00086 -0.00018 0.00042
Pd1 0.00171 -0.00048 -0.00032
Pd2 0.01493 0.01430 -0.00662
Hg1 0.00055 0.00129 0.00097
Hg2 0.00198 -0.00124 0.00350
Hg3 -0.00052 0.00095 -0.00133
Hg4 -0.00139 -0.00044 -0.00154
Hg5 0.00108 -0.00084 -0.02399
Hg6 0.00077 0.00035 0.00105

Br15 moved by -0.00515 0.01409 -0.00001
Na1 -0.00039 -0.00004 -0.00037
Na2 -0.00048 0.00073 0.00053
Na3 0.00108 -0.00275 0.00369
Na4 -0.00305 -0.00053 0.00125
Na5 -0.00072 -0.00078 -0.00051
Na6 -0.00030 0.00018 -0.00058
Na7 -0.00056 -0.00004 0.00063
Na8 0.00076 0.00006 -0.00089
Na9 0.00196 -0.00022 -0.00049
Ca1 0.00002 0.00060 -0.00008
Cu1 0.00159 -0.00124 -0.00040
Cu2 -0.01024 0.00813 -0.00191
Cu3 0.00076 0.00080 0.00016
Cu4 0.00026 -0.00022 0.00431
Cu5 -0.00104 0.00010 0.00070
Cu6 0.01927 0.00722 -0.04337
Cu7 -0.00293 -0.00046 0.00167
Cu8 0.00071 -0.00028 -0.00121
Cu9 -0.00098 -0.00012 0.00076
Br1 0.00121 0.00028 0.00011
Br2 -0.00149 0.00005 0.00029
Br3 0.00122 -0.03831 -0.00762
Br4 0.00117 0.00043 -0.00038
Br5 -0.00350 0.00348 0.00240
Br6 -0.00135 -0.00003 0.00121
Br7 -0.00022 0.00065 0.00075
Br8 -0.00050 -0.00165 -0.00102
Br9 0.00250 0.00101 -0.00093
Br10 0.00496 0.00064 -0.00031
Br11 -0.01533 0.01391 -0.01963
Br12 0.00455 -0.00025 -0.01001
Br13 -0.04393 -0.00759 0.06603
Br14 -0.00001 -0.00074 0.00084
Br15 0.00727 -0.00877 0.00757
Br16 0.00017 -0.00066 -0.00007
Br17 0.00107 -0.00270 0.00073
Br18 -0.00162 -0.00122 0.00056
Br19 -0.00168 0.00371 0.00049
Br20 -0.00011 0.00055 -0.00038
Br21 0.00003 0.00026 -0.00065
Br22 0.01953 0.00971 0.00646
Br23 -0.00068 0.00215 0.00125
Br24 -0.00017 -0.00016 0.00102
Br25 0.00317 0.00178 -0.00215
Br26 -0.00159 0.00027 -0.00025
Br27 0.00005 -0.00028 0.00064
Br28 -0.00047 -0.00037 -0.00454
Br29 -0.00329 -0.00093 0.00095
Br30 -0.00007 0.00001 -0.00053
Br31 0.00059 0.00070 -0.00016
Br32 -0.00172 -0.00021 -0.00184
Br33 0.00068 -0.00025 -0.00082
Br34 -0.00041 -0.00016 -0.00039
Br35 0.00226 0.00034 -0.00089
Br36 -0.00088 -0.00022 0.00047
Pd1 0.00170 -0.00044 -0.00049
Pd2 0.01485 0.01428 -0.00678
Hg1 -0.00022 0.00092 0.00095
Hg2 0.00174 -0.00087 0.00266
Hg3 0.00155 0.00037 -0.00137
Hg4 -0.00031 -0.00017 -0.00093
Hg5 0.00372 -0.00062 0.00198
Hg6 -0.00016 -0.00006 0.00087

Br15 moved by 0.00515 -0.01409 0.00001
Na1 -0.00037 0.00020 -0.00014
Na2 -0.00050 0.00019 0.00059
Na3 0.00105 -0.00273 0.00356
Na4 -0.00331 -0.00033 0.00157
Na5 -0.00072 -0.00052 -0.00067
Na6 -0.00043 0.00029 -0.00083
Na7 -0.00027 0.00045 0.00073
Na8 0.00062 0.00070 -0.00037
Na9 0.00198 0.00146 -0.00043
Ca1 -0.00117 0.00078 -0.00043
Cu1 -0.00195 0.00068 0.00181
Cu2 -0.00999 0.00816 -0.00187
Cu3 0.00080 0.00062 0.00040
Cu4 0.00075 0.00009 0.00453
Cu5 -0.00009 -0.00003 0.00049
Cu6 0.01859 0.00706 -0.04434
Cu7 -0.00349 -0.00133 0.00224
Cu8 0.00071 -0.00005 -0.00117
Cu9 -0.00034 -0.00014 0.00024
Br1 0.00128 0.00018 0.00009
Br2 -0.00151 0.00004 0.00022
Br3 0.00147 -0.03814 -0.00762
Br4 0.00135 0.00030 -0.00069
Br5 0.00575 0.00170 -0.00229
Br6 -0.00122 0.00000 0.00135
Br7 -0.00043 0.00041 0.00060
Br8 -0.00055 -0.00178 -0.00088
Br9 -0.00110 -0.00308 0.00070
Br10 0.00511 0.00068 -0.00042
Br11 -0.01487 0.01361 -0.01910
Br12 0.00409 0.00288 -0.01133
Br13 -0.04394 -0.00756 0.06609
Br14 -0.00359 -0.00777 -0.00208
Br15 -0.00417 0.01078 -0.00011
Br16 0.00024 -0.00026 0.00006
Br17 0.00098 -0.00273 0.00060
Br18 -0.00147 -0.00202 0.00068
Br19 0.00224 -0.00382 0.00120
Br20 -0.00019 0.00012 -0.00045
Br21 0.00006 0.00017 -0.00062
Br22 0.02813 0.00771 0.00925
Br23 0.00091 -0.00313 0.00098
Br24 -0.00001 -0.00028 0.00093
Br25 0.00135 -0.00012 -0.00082
Br26 -0.00107 0.00039 0.00003
Br27 0.00032 -0.00046 0.00033
Br28 -0.00003 0.00140 -0.00082
Br29 0.00034 -0.00167 -0.00135
Br30 -0.00002 -0.00006 -0.00038
Br31 0.00063 0.00088 -0.00008
Br32 -0.00167 -0.00032 -0.00167
Br33 0.00083 -0.00075 -0.00090
Br34 -0.00136 -0.00093 -0.00089
Br35 0.00215 -0.00013 -0.00074
Br36 -0.00095 -0.00009 0.00049
Pd1 0.00179 -0.00057 -0.00046
Pd2 0.01464 0.01426 -0.00690
Hg1 -0.00145 -0.00008 0.00123
Hg2 0.00166 -0.00056 0.00238
Hg3 0.00059 0.00218 -0.00016
Hg4 -0.00065 0.00126 -0.00199
Hg5 0.00240 0.00148 0.00865
Hg6 0.00007 0.00034 0.00095

Br15 moved by -0.00390 -0.00590 0.01323
Na1 -0.00048 -0.00024 -0.00060
Na2 -0.00061 0.00046 0.00020
Na3 0.00106 -0.00254 0.00358
Na4 -0.00320 -0.00066 0.00120
Na5 -0.00082 -0.00053 -0.00088
Na6 -0.00048 0.00038 -0.00086
Na7 -0.00052 0.00030 0.00095
Na8 0.00079 0.00024 -0.00083
Na9 -0.00661 -0.00224 0.00084
Ca1 -0.00082 0.00042 0.00041
Cu1 -0.00955 -0.00770 0.01195
Cu2 -0.00907 0.00845 -0.00207
Cu3 0.00080 0.00027 0.00020
Cu4 0.00094 0.00003 0.00465
Cu5 -0.00035 0.00000 0.00058
Cu6 0.01897 0.00741 -0.04369
Cu7 -0.00309 -0.00069 0.00209
Cu8 0.00085 -0.00014 -0.00111
Cu9 -0.00005 -0.00014 -0.00003
Br1 0.00101 0.00026 0.00006
Br2 -0.00140 0.00009 0.00031
Br3 0.00125 -0.03826 -0.00757
Br4 0.00126 0.00041 -0.00043
Br5 -0.00913 0.00610 0.00398
Br6 -0.00176 -0.00037 0.00158
Br7 -0.00038 0.00068 0.00097
Br8 -0.00053 -0.00171 -0.00089
Br9 -0.00322 -0.00584 0.00291
Br10 0.00525 0.00074 -0.00028
Br11 -0.01490 0.01353 -0.01909
Br12 0.00807 0.00263 -0.01464
Br13 -0.04393 -0.00745 0.06608
Br14 -0.00125 -0.00273 0.00107
Br15 0.01010 0.00999 -0.11450
Br16 0.00013 -0.00038 -0.00021
Br17 0.00103 -0.00283 0.00071
Br18 -0.00170 -0.00174 0.00058
Br19 0.00118 -0.00162 0.00040
Br20 -0.00027 0.00026 -0.00060
Br21 0.00099 0.00024 -0.00028
Br22 0.02756 0.00727 0.00919
Br23 0.00026 -0.00085 0.00070
Br24 -0.00007 -0.00029 0.00072
Br25 0.00083 -0.00139 -0.00018
Br26 -0.00060 0.00044 -0.00003
Br27 -0.00021 0.00000 0.00079
Br28 0.00389 -0.00072 0.01518
Br29 -0.00391 0.00013 0.00097
Br30 0.00000 -0.00005 -0.00038
Br31 0.00073 0.00062 0.00010
Br32 -0.00159 -0.00057 -0.00161
Br33 0.00085 -0.00047 -0.00097
Br34 -0.00044 -0.00024 -0.00061
Br35 0.00171 0.00006 0.00048
Br36 -0.00087 -0.00018 0.00062
Pd1 0.00159 -0.00059 -0.00054
Pd2 0.01455 0.01421 -0.00698
Hg1 -0.00025 0.00118 0.00128
Hg2 0.00128 0.00070 0.00070
Hg3 0.00119 0.00142 -0.00012
Hg4 -0.00034 0.00077 -0.00132
Hg5 0.01435 0.00375 0.08427
Hg6 -0.00008 -0.00028 0.00102

Br15 moved by 0.00390 0.00590 -0.01323
Na1 -0.00028 0.00039 0.00008
Na2 -0.00035 0.00047 0.00091
Na3 0.00107 -0.00294 0.00367
Na4 -0.00316 -0.00019 0.00161
Na5 -0.00062 -0.00076 -0.00031
Na6 -0.00025 0.00011 -0.00056
Na7 -0.00031 0.00010 0.00042
Na8 0.00059 0.00051 -0.00044
Na9 0.01025 0.00341 -0.00178
Ca1 -0.00033 0.00097 -0.00091
Cu1 0.01080 0.00802 -0.01267
Cu2 -0.01118 0.00783 -0.00175
Cu3 0.00076 0.00112 0.00034
Cu4 0.00009 -0.00015 0.00420
Cu5 -0.00078 0.00007 0.00063
Cu6 0.01888 0.00687 -0.04403
Cu7 -0.00331 -0.00110 0.00184
Cu8 0.00057 -0.00019 -0.00126
Cu9 -0.00128 -0.00009 0.00102
Br1 0.00147 0.00019 0.00014
Br2 -0.00160 0.00000 0.00021
Br3 0.00144 -0.03818 -0.00767
Br4 0.00125 0.00032 -0.00064
Br5 0.01150 -0.00106 -0.00388
Br6 -0.00082 0.00033 0.00100
Br7 -0.00027 0.00038 0.00039
Br8 -0.00052 -0.00172 -0.00100
Br9 0.00471 0.00392 -0.00320
Br10 0.00481 0.00058 -0.00044
Br11 -0.01529 0.01399 -0.01962
Br12 0.00062 0.00003 -0.00640
Br13 -0.04394 -0.00769 0.06604
Br14 -0.00233 -0.00568 -0.00232
Br15 -0.00992 -0.00937 0.12014
Br16 0.00029 -0.00054 0.00020
Br17 0.00103 -0.00259 0.00062
Br18 -0.00138 -0.00150 0.00066
Br19 -0.00055 0.00136 0.00132
Br20 -0.00003 0.00041 -0.00023
Br21 -0.00090 0.00019 -0.00098
Br22 0.02025 0.01010 0.00649
Br23 -0.00007 -0.00001 0.00153
Br24 -0.00011 -0.00016 0.00122
Br25 0.00364 0.00298 -0.00276
Br26 -0.00204 0.00022 -0.00019
Br27 0.00059 -0.00073 0.00017
Br28 -0.00450 0.00178 -0.02102
Br29 0.00091 -0.00271 -0.00138
Br30 -0.00009 0.00000 -0.00053
Br31 0.00048 0.00096 -0.00033
Br32 -0.00180 0.00003 -0.00189
Br33 0.00066 -0.00054 -0.00075
Br34 -0.00129 -0.00082 -0.00066
Br35 0.00268 0.00015 -0.00205
Br36 -0.00097 -0.00012 0.00034
Pd1 0.00189 -0.00042 -0.00041
Pd2 0.01494 0.01433 -0.00670
Hg1 -0.00141 -0.00035 0.00089
Hg2 0.00211 -0.00212 0.00431
Hg3 0.00097 0.00111 -0.00139
Hg4 -0.00061 0.00034 -0.00158
Hg5 -0.00694 -0.00235 -0.06948
Hg6 -0.00001 0.00054 0.00079

Br16 moved by 0.01500 0.00002 0.00002
Na1 -0.00020 -0.00022 -0.00059
Na2 -0.00057 0.00087 0.00001
Na3 0.00110 -0.00277 0.00426
Na4 -0.00325 -0.00060 0.00054
Na5 -0.00065 -0.00089 -0.00101
Na6 -0.00056 0.00070 -0.00118
Na7 -0.00034 -0.00029 0.00071
Na8 0.00072 0.00077 -0.00037
Na9 0.00142 0.00117 -0.00028
Ca1 0.02898 0.01141 -0.00574
Cu1 -0.00077 -0.00050 0.00054
Cu2 -0.01010 0.00811 -0.00187
Cu3 0.00064 0.00063 0.00038
Cu4 0.00064 0.00025 0.00438
Cu5 0.01794 -0.01568 0.00157
Cu6 0.01944 0.00724 -0.04347
Cu7 -0.00197 0.00808 0.00445
Cu8 0.00077 0.00031 -0.00113
Cu9 0.00031 0.00024 0.00071
Br1 0.00125 0.00008 -0.00004
Br2 -0.00149 0.00007 0.00046
Br3 0.00131 -0.03840 -0.00666
Br4 0.00233 0.00031 -0.00121
Br5 0.00374 0.00559 0.00409
Br6 -0.00123 0.00003 0.00148
Br7 -0.00041 0.00055 0.00071
Br8 -0.00022 -0.00134 -0.00113
Br9 0.00783 -0.00361 0.00877
Br10 0.00489 0.00062 -0.00019
Br11 -0.01524 0.01375 -0.01927
Br12 0.00467 0.00140 -0.01078
Br13 -0.04378 -0.00752 0.06599
Br14 0.00855 -0.00672 -0.00597
Br15 0.00180 0.00108 0.00353
Br16 -0.08269 -0.00632 0.00173
Br17 0.00096 -0.00272 0.00062
Br18 -0.00157 -0.00153 0.00076
Br19 0.00310 0.00050 0.00099
Br20 0.00086 -0.00098 -0.00046
Br21 0.00016 0.00018 -0.00073
Br22 0.02683 0.01405 0.00431
Br23 0.00029 -0.00021 0.00121
Br24 0.00173 -0.00322 0.00104
Br25 0.00234 0.00080 -0.00141
Br26 -0.00084 -0.00138 -0.00283
Br27 0.00001 -0.00054 0.00043
Br28 0.00007 0.00063 -0.00262
Br29 0.00214 -0.00243 0.00198
Br30 -0.00027 0.00196 -0.00285
Br31 0.00022 0.00060 0.00004
Br32 -0.00160 -0.00011 -0.00196
Br33 0.00156 0.00178 0.00060
Br34 -0.00091 -0.00059 -0.00076
Br35 0.00191 0.00011 -0.00088
Br36 -0.00076 -0.00008 0.00063
Pd1 0.00177 -0.00048 -0.00054
Pd2 0.01455 0.01418 -0.00683
Hg1 0.00165 0.00066 0.00004
Hg2 0.00149 -0.00072 0.00240
Hg3 -0.00136 0.00143 -0.00186
Hg4 -0.00122 -0.00063 -0.00160
Hg5 0.00182 -0.00005 0.00580
Hg6 0.00018 0.00039 0.00107

Br16 moved by -0.01500 -0.00002 -0.00002
Na1 -0.00056 0.00037 0.00007
Na2 -0.00040 0.00006 0.00110
Na3 0.00103 -0.00271 0.00301
Na4 -0.00312 -0.00026 0.00227
Na5 -0.00078 -0.00041 -0.00018
Na6 -0.00018 -0.00023 -0.00023
Na7 -0.00047 0.00070 0.00065
Na8 0.00066 -0.00002 -0.00090
Na9 0.00240 0.00005 -0.00062
Ca1 -0.02840 -0.00926 0.00486
Cu1 0.00052 0.00006 0.00068
Cu2 -0.01012 0.00818 -0.00191
Cu3 0.00092 0.00077 0.00017
Cu4 0.00037 -0.00037 0.00447
Cu5 -0.02079 0.01734 -0.00056
Cu6 0.01842 0.00704 -0.04424
Cu7 -0.00433 -0.00992 -0.00052
Cu8 0.00064 -0.00063 -0.00124
Cu9 -0.00163 -0.00050 0.00029
Br1 0.00125 0.00038 0.00024
Br2 -0.00151 0.00003 0.00005
Br3 0.00137 -0.03803 -0.00862
Br4 0.00019 0.00042 0.00015
Br5 -0.00153 -0.00043 -0.00397
Br6 -0.00135 -0.00007 0.00108
Br7 -0.00024 0.00052 0.00064
Br8 -0.00083 -0.00209 -0.00076
Br9 -0.00654 0.00161 -0.00918
Br10 0.00518 0.00070 -0.00054
Br11 -0.01495 0.01377 -0.01945
Br12 0.00401 0.00123 -0.01061
Br13 -0.04410 -0.00763 0.06613
Br14 -0.01235 -0.00171 0.00489
Br15 0.00113 0.00091 0.00344
Br16 0.08310 0.00294 -0.00117
Br17 0.00110 -0.00270 0.00071
Br18 -0.00151 -0.00172 0.00047
Br19 -0.00241 -0.00076 0.00074
Br20 -0.00115 0.00164 -0.00037
Br21 -0.00005 0.00025 -0.00053
Br22 0.02084 0.00330 0.01140
Br23 -0.00010 -0.00066 0.00102
Br24 -0.00194 0.00280 0.00092
Br25 0.00218 0.00087 -0.00157
Br26 -0.00178 0.00202 0.00255
Br27 0.00036 -0.00020 0.00054
Br28 -0.00055 0.00041 -0.00272
Br29 -0.00497 -0.00021 -0.00235
Br30 0.00015 -0.00199 0.00192
Br31 0.00098 0.00099 -0.00029
Br32 -0.00179 -0.00043 -0.00155
Br33 -0.00004 -0.00274 -0.00229
Br34 -0.00086 -0.00050 -0.00052
Br35 0.00248 0.00010 -0.00074
Br36 -0.00107 -0.00023 0.00033
Pd1 0.00171 -0.00053 -0.00041
Pd2 0.01495 0.01435 -0.00685
Hg1 -0.00331 0.00020 0.00217
Hg2 0.00190 -0.00069 0.00262
Hg3 0.00347 0.00110 0.00033
Hg4 0.00027 0.00171 -0.00131
Hg5 0.00436 0.00089 0.00550
Hg6 -0.00026 -0.00011 0.00073

Br16 moved by -0.00515 0.01409 -0.00001
Na1 -0.00021 -0.00018 -0.00062
Na2 -0.00043 0.00040 0.00073
Na3 0.00090 -0.00233 0.00371
Na4 -0.00326 -0.00014 0.00124
Na5 -0.00067 -0.00086 -0.00075
Na6 -0.00024 -0.00015 -0.00036
Na7 -0.00044 -0.00035 0.00068
Na8 0.00061 0.00003 -0.00083
Na9 0.00234 0.00050 -0.00042
Ca1 -0.00203 0.00219 0.00022
Cu1 -0.00002 0.00021 0.00065
Cu2 -0.01019 0.00818 -0.00175
Cu3 0.00076 0.00071 0.00021
Cu4 0.00060 -0.00112 0.00424
Cu5 -0.02038 0.01767 0.00047
Cu6 0.01935 0.00735 -0.04350
Cu7 0.00461 0.03379 0.01550
Cu8 0.00098 -0.00198 -0.00102
Cu9 -0.00062 -0.00010 0.00022
Br1 0.00126 0.00066 0.00033
Br2 -0.00155 0.00002 0.00039
Br3 0.00131 -0.03835 -0.00869
Br4 0.00069 0.00047 0.00021
Br5 0.00256 0.00707 0.00292
Br6 -0.00142 -0.00011 0.00114
Br7 -0.00032 0.00041 0.00079
Br8 -0.00028 -0.00132 -0.00117
Br9 -0.00548 0.00055 -0.00695
Br10 0.00507 0.00069 -0.00039
Br11 -0.01507 0.01377 -0.01976
Br12 0.00436 0.00120 -0.01087
Br13 -0.04398 -0.00764 0.06597
Br14 -0.00959 -0.00306 0.00251
Br15 0.00145 0.00080 0.00351
Br16 0.02620 -0.08511 -0.00874
Br17 0.00111 -0.00273 0.00071
Br18 -0.00152 -0.00123 0.00052
Br19 0.00039 0.00000 0.00066
Br20 -0.00303 0.00749 -0.00009
Br21 0.00011 0.00028 -0.00059
Br22 0.02896 0.01445 0.00363
Br23 0.00020 -0.00022 0.00108
Br24 -0.00359 0.00956 0.00178
Br25 0.00230 0.00110 -0.00148
Br26 -0.00201 0.00033 0.00098
Br27 0.00009 -0.00017 0.00057
Br28 -0.00055 0.00037 -0.00264
Br29 -0.00325 -0.00162 -0.00104
Br30 0.00141 0.00164 -0.00270
Br31 0.00060 0.00077 -0.00058
Br32 -0.00163 -0.00034 -0.00173
Br33 0.00226 0.00114 -0.00014
Br34 -0.00104 -0.00040 -0.00055
Br35 0.00223 0.00022 -0.00090
Br36 -0.00083 -0.00001 0.00058
Pd1 0.00175 -0.00040 -0.00052
Pd2 0.01475 0.01425 -0.00700
Hg1 -0.00123 0.00109 0.00290
Hg2 0.00183 -0.00069 0.00260
Hg3 0.00197 0.00078 -0.00057
Hg4 -0.00101 -0.00062 -0.00146
Hg5 0.00267 0.00163 0.00582
Hg6 0.00022 -0.00057 0.00034

Br16 moved by 0.00515 -0.01409 0.00001
Na1 -0.00055 0.00033 0.00010
Na2 -0.00054 0.00052 0.00039
Na3 0.00123 -0.00315 0.00355
Na4 -0.00310 -0.00071 0.00158
Na5 -0.00076 -0.00044 -0.00044
Na6 -0.00049 0.00062 -0.00105
Na7 -0.00038 0.00076 0.00068
Na8 0.00077 0.00073 -0.00043
Na9 0.00147 0.00069 -0.00049
Ca1 0.00065 -0.00088 -0.00071
Cu1 -0.00023 -0.00065 0.00058
Cu2 -0.01003 0.00811 -0.00204
Cu3 0.00081 0.00069 0.00035
Cu4 0.00041 0.00100 0.00458
Cu5 0.01713 -0.01624 0.00058
Cu6 0.01850 0.00693 -0.04420
Cu7 -0.01198 -0.03836 -0.01261
Cu8 0.00047 0.00167 -0.00135
Cu9 -0.00069 -0.00016 0.00077
Br1 0.00123 -0.00020 -0.00013
Br2 -0.00145 0.00007 0.00012
Br3 0.00138 -0.03808 -0.00658
Br4 0.00183 0.00026 -0.00127
Br5 -0.00041 -0.00199 -0.00284
Br6 -0.00116 0.00007 0.00142
Br7 -0.00033 0.00065 0.00056
Br8 -0.00077 -0.00211 -0.00071
Br9 0.00679 -0.00261 0.00664
Br10 0.00501 0.00064 -0.00034
Br11 -0.01512 0.01375 -0.01896
Br12 0.00432 0.00143 -0.01053
Br13 -0.04389 -0.00751 0.06615
Br14 0.00589 -0.00543 -0.00370
Br15 0.00148 0.00118 0.00346
Br16 -0.02233 0.08578 0.00994
Br17 0.00094 -0.00270 0.00062
Br18 -0.00156 -0.00202 0.00072
Br19 0.00023 -0.00027 0.00106
Br20 0.00270 -0.00663 -0.00073
Br21 -0.00001 0.00015 -0.00067
Br22 0.01861 0.00288 0.01213
Br23 -0.00001 -0.00064 0.00116
Br24 0.00353 -0.01025 0.00016
Br25 0.00223 0.00058 -0.00149
Br26 -0.00062 0.00034 -0.00122
Br27 0.00028 -0.00055 0.00040
Br28 0.00007 0.00067 -0.00270
Br29 0.00034 -0.00098 0.00063
Br30 -0.00147 -0.00167 0.00175
Br31 0.00062 0.00081 0.00035
Br32 -0.00175 -0.00020 -0.00177
Br33 -0.00072 -0.00213 -0.00156
Br34 -0.00072 -0.00069 -0.00074
Br35 0.00217 -0.00002 -0.00072
Br36 -0.00100 -0.00030 0.00038
Pd1 0.00173 -0.00060 -0.00043
Pd2 0.01475 0.01429 -0.00668
Hg1 -0.00043 -0.00023 -0.00075
Hg2 0.00157 -0.00073 0.00242
Hg3 0.00017 0.00177 -0.00095
Hg4 0.00006 0.00171 -0.00145
Hg5 0.00352 -0.00080 0.00547
Hg6 -0.00030 0.00085 0.00151

Br16 moved by -0.00390 -0.00590 0.01323
Na1 -0.00040 -0.00006 -0.00039
Na2 -0.00051 0.00048 0.00066
Na3 0.00131 -0.00275 0.00298
Na4 -0.00319 -0.00055 0.00157
Na5 -0.00069 -0.00054 -0.00050
Na6 -0.00055 0.00041 -0.00096
Na7 -0.00047 0.00062 0.00100
Na8 0.00066 0.00016 -0.00081
Na9 0.00199 0.00038 -0.00023
Ca1 -0.01804 -0.00609 0.00325
Cu1 -0.00028 -0.00049 0.00084
Cu2 -0.01009 0.00822 -0.00212
Cu3 0.00081 0.00062 0.00018
Cu4 0.00040 0.00016 0.00452
Cu5 0.00351 -0.00290 -0.00188
Cu6 0.01843 0.00683 -0.04426
Cu7 -0.00575 -0.00560 -0.00288
Cu8 0.00072 0.00015 -0.00119
Cu9 -0.00088 -0.00074 0.00137
Br1 0.00115 0.00010 0.00002
Br2 -0.00145 0.00010 0.00025
Br3 0.00236 -0.04026 -0.00280
Br4 0.00083 0.00046 -0.00028
Br5 0.00180 0.00228 0.00067
Br6 -0.00121 -0.00002 0.00137
Br7 -0.00028 0.00054 0.00069
Br8 -0.00079 -0.00203 -0.00063
Br9 0.00409 -0.00166 0.00291
Br10 0.00516 0.00085 -0.00047
Br11 -0.01501 0.01370 -0.01931
Br12 0.00415 0.00124 -0.01061
Br13 -0.04426 -0.00758 0.06613
Br14 -0.00683 -0.00349 0.00196
Br15 0.00126 0.00095 0.00319
Br16 0.02447 0.02876 -0.01761
Br17 0.00107 -0.00276 0.00072
Br18 -0.00153 -0.00170 0.00051
Br19 -0.00101 -0.00043 0.00071
Br20 0.00028 -0.00129 -0.00081
Br21 -0.00002 0.00019 -0.00052
Br22 0.01885 0.00160 0.01195
Br23 -0.00007 -0.00059 0.00075
Br24 0.00077 -0.00233 0.00044
Br25 0.00225 0.00079 -0.00155
Br26 -0.00245 0.00143 0.00105
Br27 0.00015 -0.00002 0.00065
Br28 -0.00031 0.00057 -0.00257
Br29 -0.00115 -0.00097 -0.00065
Br30 -0.00184 -0.00380 0.00263
Br31 0.00065 0.00098 -0.00020
Br32 -0.00153 -0.00093 -0.00121
Br33 0.00061 -0.00110 -0.00159
Br34 -0.00078 -0.00054 -0.00068
Br35 0.00222 -0.00001 -0.00067
Br36 -0.00091 -0.00006 0.00060
Pd1 0.00167 -0.00064 -0.00052
Pd2 0.01450 0.01568 -0.00727
Hg1 -0.00188 0.00065 0.00340
Hg2 0.00163 -0.00052 0.00233
Hg3 0.00222 0.00102 -0.00004
Hg4 0.00017 0.00156 -0.00116
Hg5 0.00419 0.00075 0.00582
Hg6 -0.00019 0.00023 0.00125

Br16 moved by 0.00390 0.00590 -0.01323
Na1 -0.00036 0.00020 -0.00013
Na2 -0.00047 0.00044 0.00046
Na3 0.00083 -0.00274 0.00428
Na4 -0.00317 -0.00030 0.00125
Na5 -0.00075 -0.00075 -0.00069
Na6 -0.00019 0.00006 -0.00046
Na7 -0.00035 -0.00021 0.00036
Na8 0.00072 0.00059 -0.00045
Na9 0.00183 0.00082 -0.00067
Ca1 0.01739 0.00760 -0.00365
Cu1 0.00003 0.00006 0.00039
Cu2 -0.01013 0.00807 -0.00166
Cu3 0.00075 0.00078 0.00037
Cu4 0.00061 -0.00029 0.00433
Cu5 -0.00452 0.00282 0.00314
Cu6 0.01942 0.00742 -0.04344
Cu7 -0.00066 0.00392 0.00675
Cu8 0.00070 -0.00048 -0.00119
Cu9 -0.00045 0.00050 -0.00040
Br1 0.00134 0.00036 0.00018
Br2 -0.00155 -0.00001 0.00026
Br3 0.00037 -0.03623 -0.01225
Br4 0.00169 0.00027 -0.00079
Br5 0.00045 0.00291 -0.00048
Br6 -0.00136 -0.00002 0.00120
Br7 -0.00037 0.00052 0.00066
Br8 -0.00026 -0.00140 -0.00126
Br9 -0.00273 -0.00039 -0.00311
Br10 0.00491 0.00048 -0.00026
Br11 -0.01518 0.01382 -0.01941
Br12 0.00453 0.00139 -0.01078
Br13 -0.04362 -0.00756 0.06599
Br14 0.00320 -0.00498 -0.00321
Br15 0.00167 0.00104 0.00378
Br16 -0.02479 -0.02977 0.01733
Br17 0.00099 -0.00268 0.00061
Br18 -0.00155 -0.00155 0.00073
Br19 0.00164 0.00017 0.00101
Br20 -0.00057 0.00197 -0.00002
Br21 0.00012 0.00024 -0.00074
Br22 0.02872 0.01565 0.00378
Br23 0.00026 -0.00027 0.00148
Br24 -0.00095 0.00190 0.00151
Br25 0.00228 0.00089 -0.00142
Br26 -0.00016 -0.00077 -0.00128
Br27 0.00022 -0.00071 0.00032
Br28 -0.00017 0.00047 -0.00277
Br29 -0.00179 -0.00163 0.00023
Br30 0.00183 0.00388 -0.00362
Br31 0.00056 0.00060 -0.00005
Br32 -0.00185 0.00038 -0.00229
Br33 0.00090 0.00010 -0.00012
Br34 -0.00099 -0.00054 -0.00060
Br35 0.00218 0.00021 -0.00095
Br36 -0.00092 -0.00024 0.00036
Pd1 0.00181 -0.00037 -0.00043
Pd2 0.01499 0.01288 -0.00640
Hg1 0.00023 0.00017 -0.00127
Hg2 0.00176 -0.00089 0.00269
Hg3 -0.00007 0.00152 -0.00149
Hg4 -0.00112 -0.00046 -0.00175
Hg5 0.00201 0.00009 0.00547
Hg6 0.00011 0.00004 0.00057

Br17 moved by 0.01500 0.00002 0.00002
Na1 -0.00095 0.00045 -0.00075
Na2 -0.00092 0.00029 0.00052
Na3 0.00097 -0.00266 0.00361
Na4 -0.00356 -0.00003 0.00186
Na5 -0.00059 -0.00117 -0.00008
Na6 -0.00072 0.00008 -0.00075
Na7 -0.00039 0.00013 0.00076
Na8 0.00092 0.00014 0.00026
Na9 0.00184 0.00058 -0.00039
Ca1 -0.00073 0.00078 -0.00025
Cu1 -0.00019 -0.00032 0.00044
Cu2 -0.01070 0.00987 0.00027
Cu3 0.00364 0.00436 0.00706
Cu4 0.00064 0.00034 0.00403
Cu5 -0.00026 0.00020 0.00052
Cu6 0.01897 0.00725 -0.04372
Cu7 -0.00317 -0.00093 0.00188
Cu8 0.00092 -0.00015 -0.00122
Cu9 -0.00032 -0.00079 0.00080
Br1 0.00141 0.00020 0.00000
Br2 0.00465 0.00335 -0.00066
Br3 0.00286 -0.04010 -0.00872
Br4 0.00297 0.00020 0.00054
Br5 0.00118 0.00257 0.00009
Br6 -0.00109 0.00024 0.00134
Br7 -0.00139 0.00357 -0.00349
Br8 -0.00044 -0.00160 -0.00106
Br9 0.00088 -0.00069 -0.00028
Br10 0.00481 0.00039 -0.00043
Br11 -0.01506 0.01364 -0.01928
Br12 0.00681 0.00420 -0.00752
Br13 -0.04066 -0.01021 0.06493
Br14 -0.00188 -0.00438 -0.00002
Br15 0.00150 0.00105 0.00352
Br16 0.00013 -0.00039 0.00005
Br17 -0.10033 -0.02533 -0.01066
Br18 -0.00158 -0.00182 0.00068
Br19 0.00038 -0.00014 0.00096
Br20 -0.00015 0.00031 -0.00062
Br21 0.00002 -0.00137 -0.00076
Br22 0.02368 0.00882 0.00791
Br23 0.00012 -0.00043 0.00108
Br24 -0.00021 -0.00008 0.00077
Br25 0.00236 0.00095 -0.00143
Br26 -0.00123 0.00033 -0.00013
Br27 0.00197 -0.00122 -0.00028
Br28 -0.00020 0.00223 -0.00155
Br29 -0.00133 -0.00127 -0.00014
Br30 -0.00012 0.00004 -0.00040
Br31 0.00075 0.00091 0.00003
Br32 -0.00168 -0.00021 -0.00198
Br33 0.00091 -0.00061 -0.00099
Br34 -0.00084 -0.00065 -0.00063
Br35 0.00485 0.00392 -0.00442
Br36 0.00982 -0.00655 0.00849
Pd1 0.07187 0.01420 -0.00067
Pd2 0.01465 0.01444 -0.00657
Hg1 -0.00109 0.00082 0.00133
Hg2 0.00205 -0.00065 0.00236
Hg3 0.00104 0.00146 -0.00124
Hg4 -0.00061 0.00056 -0.00143
Hg5 0.00352 0.00031 0.00458
Hg6 -0.00074 0.00057 0.00188

Br17 moved by -0.01500 -0.00002 -0.00002
Na1 0.00020 -0.00028 0.00022
Na2 -0.00005 0.00063 0.00060
Na3 0.00116 -0.00283 0.00365
Na4 -0.00280 -0.00080 0.00097
Na5 -0.00083 -0.00014 -0.00109
Na6 -0.00002 0.00040 -0.00066
Na7 -0.00043 0.00028 0.00061
Na8 0.00048 0.00059 -0.00151
Na9 0.00198 0.00062 -0.00050
Ca1 -0.00042 0.00061 -0.00025
Cu1 -0.00005 -0.00011 0.00079
Cu2 -0.00947 0.00652 -0.00407
Cu3 -0.00219 -0.00287 -0.00640
Cu4 0.00037 -0.00047 0.00481
Cu5 -0.00088 -0.00014 0.00068
Cu6 0.01888 0.00702 -0.04399
Cu7 -0.00326 -0.00086 0.00203
Cu8 0.00050 -0.00018 -0.00115
Cu9 -0.00101 0.00053 0.00019
Br1 0.00108 0.00026 0.00021
Br2 -0.00725 -0.00305 0.00113
Br3 -0.00017 -0.03635 -0.00654
Br4 -0.00051 0.00053 -0.00167
Br5 0.00104 0.00258 0.00005
Br6 -0.00150 -0.00028 0.00123
Br7 0.00065 -0.00244 0.00477
Br8 -0.00061 -0.00183 -0.00085
Br9 0.00051 -0.00137 0.00006
Br10 0.00527 0.00094 -0.00029
Br11 -0.01513 0.01388 -0.01944
Br12 0.00186 -0.00160 -0.01391
Br13 -0.04720 -0.00485 0.06720
Br14 -0.00172 -0.00411 -0.00124
Br15 0.00143 0.00093 0.00345
Br16 0.00028 -0.00052 -0.00006
Br17 0.09659 0.01798 0.01197
Br18 -0.00150 -0.00142 0.00055
Br19 0.00025 -0.00013 0.00076
Br20 -0.00014 0.00037 -0.00022
Br21 0.00009 0.00182 -0.00049
Br22 0.02398 0.00858 0.00778
Br23 0.00007 -0.00043 0.00115
Br24 0.00003 -0.00038 0.00118
Br25 0.00216 0.00073 -0.00155
Br26 -0.00142 0.00034 -0.00009
Br27 -0.00166 0.00050 0.00132
Br28 -0.00028 -0.00122 -0.00379
Br29 -0.00161 -0.00134 -0.00028
Br30 0.00003 -0.00009 -0.00051
Br31 0.00046 0.00068 -0.00027
Br32 -0.00171 -0.00033 -0.00152
Br33 0.00059 -0.00039 -0.00074
Br34 -0.00089 -0.00042 -0.00065
Br35 -0.00045 -0.00373 0.00284
Br36 -0.01144 0.00615 -0.00739
Pd1 -0.06300 -0.01366 -0.00037
Pd2 0.01485 0.01407 -0.00712
Hg1 -0.00057 0.00000 0.00083
Hg2 0.00133 -0.00075 0.00264
Hg3 0.00109 0.00108 -0.00026
Hg4 -0.00034 0.00053 -0.00147
Hg5 0.00266 0.00053 0.00673
Hg6 0.00064 -0.00029 -0.00010

Br17 moved by -0.00515 0.01409 -0.00001
Na1 -0.00007 -0.00001 -0.00022
Na2 -0.00053 0.00054 0.00057
Na3 0.00121 -0.00299 0.00379
Na4 -0.00302 -0.00054 0.00134
Na5 -0.00081 -0.00051 -0.00080
Na6 -0.00053 0.00021 -0.00070
Na7 -0.00042 0.00027 0.00061
Na8 -0.00080 0.00394 -0.00462
Na9 0.00197 0.00060 -0.00053
Ca1 -0.00055 0.00064 -0.00031
Cu1 -0.00042 -0.00020 0.00045
Cu2 -0.00821 0.04828 -0.00207
Cu3 -0.00119 0.00039 -0.00059
Cu4 0.00047 -0.00021 0.00459
Cu5 -0.00061 -0.00003 0.00053
Cu6 0.01916 0.00708 -0.04397
Cu7 -0.00322 -0.00086 0.00196
Cu8 0.00062 -0.00016 -0.00117
Cu9 -0.00041 -0.00029 0.00069
Br1 0.00111 0.00024 0.00014
Br2 -0.00223 -0.00466 0.00061
Br3 0.00022 -0.03690 -0.00750
Br4 0.00066 0.00037 -0.00076
Br5 0.00112 0.00260 0.00004
Br6 -0.00121 -0.00004 0.00118
Br7 0.00530 0.00193 -0.00030
Br8 -0.00056 -0.00177 -0.00086
Br9 0.00089 -0.00083 -0.00010
Br10 0.00558 0.00108 -0.00026
Br11 -0.01506 0.01368 -0.01948
Br12 0.00649 0.00371 -0.00978
Br13 -0.04821 0.00314 0.06713
Br14 -0.00174 -0.00424 -0.00055
Br15 0.00153 0.00101 0.00339
Br16 0.00022 -0.00050 -0.00007
Br17 0.01507 -0.08007 0.01348
Br18 -0.00153 -0.00157 0.00059
Br19 0.00031 -0.00013 0.00090
Br20 -0.00016 0.00037 -0.00023
Br21 -0.00136 0.00506 -0.00043
Br22 0.02391 0.00866 0.00792
Br23 0.00009 -0.00043 0.00121
Br24 0.00000 -0.00034 0.00102
Br25 0.00227 0.00084 -0.00145
Br26 -0.00142 0.00028 -0.00013
Br27 -0.00031 -0.00018 0.00048
Br28 0.00103 0.00279 -0.00130
Br29 -0.00154 -0.00129 -0.00021
Br30 -0.00007 -0.00007 -0.00045
Br31 0.00050 0.00075 -0.00021
Br32 -0.00174 -0.00039 -0.00160
Br33 0.00074 -0.00047 -0.00079
Br34 -0.00060 -0.00088 0.00040
Br35 0.00486 0.00399 -0.00266
Br36 -0.00888 -0.00021 -0.00206
Pd1 -0.00723 0.01419 -0.00835
Pd2 0.01548 0.01253 -0.00672
Hg1 -0.00074 0.00052 0.00117
Hg2 0.00107 -0.00097 0.00309
Hg3 0.00110 0.00123 -0.00076
Hg4 -0.00044 0.00052 -0.00157
Hg5 0.00270 0.00034 0.00548
Hg6 0.00016 -0.00004 0.00082

Br17 moved by 0.00515 -0.01409 0.00001
Na1 -0.00069 0.00017 -0.00030
Na2 -0.00045 0.00038 0.00055
Na3 0.00092 -0.00250 0.00346
Na4 -0.00335 -0.00030 0.00147
Na5 -0.00063 -0.00079 -0.00038
Na6 -0.00021 0.00026 -0.00071
Na7 -0.00040 0.00014 0.00076
Na8 0.00214 -0.00305 0.00315
Na9 0.00185 0.00059 -0.00038
Ca1 -0.00060 0.00074 -0.00020
Cu1 0.00017 -0.00023 0.00078
Cu2 -0.01280 -0.03576 -0.00167
Cu3 0.00275 0.00098 0.00112
Cu4 0.00055 0.00008 0.00426
Cu5 -0.00053 0.00010 0.00066
Cu6 0.01870 0.00719 -0.04373
Cu7 -0.00319 -0.00094 0.00195
Cu8 0.00080 -0.00017 -0.00120
Cu9 -0.00091 0.00003 0.00031
Br1 0.00139 0.00022 0.00006
Br2 -0.00070 0.00480 -0.00009
Br3 0.00250 -0.03957 -0.00774
Br4 0.00185 0.00036 -0.00031
Br5 0.00111 0.00255 0.00011
Br6 -0.00137 0.00001 0.00139
Br7 -0.00590 -0.00085 0.00160
Br8 -0.00049 -0.00165 -0.00103
Br9 0.00050 -0.00122 -0.00012
Br10 0.00447 0.00023 -0.00047
Br11 -0.01513 0.01384 -0.01924
Br12 0.00214 -0.00110 -0.01160
Br13 -0.03947 -0.01856 0.06493
Br14 -0.00187 -0.00426 -0.00070
Br15 0.00140 0.00097 0.00359
Br16 0.00019 -0.00042 0.00007
Br17 -0.01210 0.07841 -0.01190
Br18 -0.00156 -0.00167 0.00065
Br19 0.00032 -0.00014 0.00082
Br20 -0.00014 0.00031 -0.00060
Br21 0.00139 -0.00441 -0.00082
Br22 0.02375 0.00873 0.00777
Br23 0.00010 -0.00044 0.00102
Br24 -0.00018 -0.00011 0.00093
Br25 0.00226 0.00084 -0.00153
Br26 -0.00124 0.00039 -0.00009
Br27 0.00068 -0.00055 0.00050
Br28 -0.00150 -0.00172 -0.00403
Br29 -0.00140 -0.00132 -0.00020
Br30 -0.00003 0.00003 -0.00046
Br31 0.00071 0.00083 -0.00003
Br32 -0.00165 -0.00013 -0.00191
Br33 0.00077 -0.00054 -0.00093
Br34 -0.00115 -0.00021 -0.00173
Br35 -0.00049 -0.00381 0.00104
Br36 0.00710 -0.00004 0.00307
Pd1 0.01040 -0.01535 0.00744
Pd2 0.01402 0.01603 -0.00695
Hg1 -0.00093 0.00031 0.00101
Hg2 0.00230 -0.00047 0.00192
Hg3 0.00105 0.00131 -0.00076
Hg4 -0.00051 0.00057 -0.00134
Hg5 0.00351 0.00052 0.00579
Hg6 -0.00025 0.00034 0.00101

Br17 moved by -0.00390 -0.00590 0.01323
Na1 -0.00063 -0.00013 -0.00011
Na2 -0.00047 0.00038 0.00054
Na3 0.00101 -0.00269 0.00370
Na4 -0.00317 -0.00036 0.00138
Na5 -0.00071 -0.00059 -0.00064
Na6 -0.00004 0.00033 -0.00067
Na7 -0.00060 0.00052 0.00051
Na8 0.00276 -0.00372 0.00409
Na9 0.00193 0.00023 -0.00064
Ca1 -0.00059 0.00073 -0.00030
Cu1 -0.00012 -0.00015 0.00061
Cu2 -0.00998 -0.01166 -0.00135
Cu3 0.00016 0.00329 0.00199
Cu4 0.00054 -0.00010 0.00437
Cu5 -0.00036 0.00024 0.00040
Cu6 0.01887 0.00694 -0.04387
Cu7 -0.00316 -0.00097 0.00192
Cu8 0.00073 -0.00015 -0.00120
Cu9 -0.00099 0.00036 0.00023
Br1 0.00142 0.00035 0.00016
Br2 -0.00299 0.00099 -0.00296
Br3 0.00045 -0.03740 -0.00676
Br4 0.00165 0.00038 -0.00066
Br5 0.00108 0.00264 0.00008
Br6 -0.00133 -0.00003 0.00133
Br7 -0.00672 -0.00342 0.00348
Br8 -0.00050 -0.00169 -0.00094
Br9 0.00058 -0.00123 0.00022
Br10 0.00491 0.00051 -0.00048
Br11 -0.01521 0.01396 -0.01929
Br12 0.00427 0.00077 -0.01090
Br13 -0.04382 -0.01063 0.06525
Br14 -0.00174 -0.00415 0.00110
Br15 0.00155 0.00107 0.00364
Br16 0.00019 -0.00044 0.00006
Br17 0.02465 0.04728 -0.03466
Br18 -0.00155 -0.00169 0.00069
Br19 0.00037 -0.00014 0.00089
Br20 -0.00022 0.00024 -0.00047
Br21 0.00045 -0.00136 -0.00083
Br22 0.02380 0.00874 0.00784
Br23 0.00016 -0.00041 0.00113
Br24 -0.00021 -0.00021 0.00100
Br25 0.00225 0.00084 -0.00121
Br26 -0.00137 0.00038 -0.00013
Br27 -0.00080 0.00000 0.00079
Br28 0.00048 -0.00037 -0.00189
Br29 -0.00148 -0.00130 -0.00015
Br30 0.00003 -0.00008 -0.00050
Br31 0.00060 0.00071 -0.00017
Br32 -0.00175 -0.00017 -0.00176
Br33 0.00076 -0.00053 -0.00086
Br34 -0.00277 -0.00189 0.00695
Br35 -0.00213 -0.00488 0.00316
Br36 0.00882 0.00150 0.00072
Pd1 -0.01903 -0.01734 0.01475
Pd2 0.01457 0.01489 -0.00687
Hg1 -0.00079 0.00027 0.00109
Hg2 0.00209 -0.00079 0.00222
Hg3 0.00074 0.00139 -0.00075
Hg4 -0.00054 0.00052 -0.00151
Hg5 0.00305 0.00010 0.00553
Hg6 0.00090 0.00013 0.00071

Br17 moved by 0.00390 0.00590 -0.01323
Na1 -0.00012 0.00028 -0.00041
Na2 -0.00050 0.00054 0.00058
Na3 0.00112 -0.00280 0.00356
Na4 -0.00320 -0.00050 0.00144
Na5 -0.00072 -0.00070 -0.00054
Na6 -0.00068 0.00015 -0.00074
Na7 -0.00022 -0.00010 0.00086
Na8 -0.00151 0.00472 -0.00559
Na9 0.00188 0.00097 -0.00027
Ca1 -0.00056 0.00065 -0.00021
Cu1 -0.00012 -0.00028 0.00062
Cu2 -0.01028 0.02727 -0.00264
Cu3 0.00165 -0.00173 -0.00122
Cu4 0.00047 -0.00003 0.00447
Cu5 -0.00077 -0.00018 0.00079
Cu6 0.01899 0.00734 -0.04383
Cu7 -0.00325 -0.00082 0.00199
Cu8 0.00069 -0.00017 -0.00117
Cu9 -0.00034 -0.00061 0.00077
Br1 0.00107 0.00011 0.00004
Br2 0.00011 -0.00090 0.00353
Br3 0.00224 -0.03904 -0.00848
Br4 0.00089 0.00035 -0.00040
Br5 0.00114 0.00251 0.00007
Br6 -0.00125 -0.00001 0.00124
Br7 0.00630 0.00466 -0.00222
Br8 -0.00055 -0.00174 -0.00095
Br9 0.00081 -0.00083 -0.00044
Br10 0.00517 0.00081 -0.00025
Br11 -0.01498 0.01356 -0.01943
Br12 0.00443 0.00188 -0.01047
Br13 -0.04406 -0.00447 0.06685
Br14 -0.00188 -0.00434 -0.00241
Br15 0.00138 0.00092 0.00333
Br16 0.00023 -0.00047 -0.00006
Br17 -0.02351 -0.05289 0.03603
Br18 -0.00153 -0.00156 0.00055
Br19 0.00026 -0.00012 0.00082
Br20 -0.00008 0.00044 -0.00036
Br21 -0.00035 0.00181 -0.00042
Br22 0.02386 0.00865 0.00785
Br23 0.00003 -0.00045 0.00111
Br24 0.00003 -0.00024 0.00095
Br25 0.00228 0.00084 -0.00177
Br26 -0.00128 0.00029 -0.00009
Br27 0.00115 -0.00072 0.00020
Br28 -0.00097 0.00138 -0.00345
Br29 -0.00146 -0.00131 -0.00027
Br30 -0.00012 0.00003 -0.00041
Br31 0.00062 0.00087 -0.00007
Br32 -0.00164 -0.00036 -0.00175
Br33 0.00075 -0.00047 -0.00086
Br34 0.00098 0.00079 -0.00804
Br35 0.00643 0.00498 -0.00470
Br36 -0.01061 -0.00184 0.00025
Pd1 0.02311 0.01670 -0.01569
Pd2 0.01492 0.01364 -0.00681
Hg1 -0.00088 0.00056 0.00108
Hg2 0.00130 -0.00062 0.00279
Hg3 0.00141 0.00115 -0.00078
Hg4 -0.00041 0.00056 -0.00140
Hg5 0.00315 0.00075 0.00576
Hg6 -0.00099 0.00015 0.00110

Br18 moved by 0.01500 0.00002 0.00002
Na1 -0.00017 -0.00018 -0.00007
Na2 -0.00090 0.00023 0.00066
Na3 0.00116 -0.00273 0.00367
Na4 -0.00375 -0.00072 0.00154
Na5 -0.00199 -0.00102 -0.00049
Na6 -0.00031 0.00050 -0.00051
Na7 -0.00245 -0.00048 0.00069
Na8 0.00301 -0.00147 0.00205
Na9 0.00147 0.00031 -0.00066
Ca1 -0.00187 0.00009 -0.00058
Cu1 -0.00004 -0.00007 0.00052
Cu2 -0.01009 0.00820 -0.00167
Cu3 0.00062 0.00073 0.00030
Cu4 0.00057 -0.00013 0.00519
Cu5 -0.00031 0.00119 0.00113
Cu6 0.01952 0.00687 -0.04381
Cu7 -0.00247 -0.00113 0.00174
Cu8 0.01198 0.00421 -0.01806
Cu9 -0.00084 0.00011 0.00066
Br1 -0.00094 -0.00021 -0.00244
Br2 -0.00118 0.00018 0.00014
Br3 0.00129 -0.03820 -0.00765
Br4 0.00248 0.00317 -0.00382
Br5 0.00079 0.00260 -0.00007
Br6 -0.00077 0.00008 0.00130
Br7 0.00009 0.00028 0.00111
Br8 0.00454 -0.00380 -0.00707
Br9 0.00062 -0.00128 -0.00032
Br10 0.00513 0.00080 -0.00048
Br11 -0.01306 0.01764 -0.01604
Br12 0.00413 0.00110 -0.01042
Br13 -0.04409 -0.00750 0.06612
Br14 -0.00223 -0.00720 -0.00075
Br15 0.00128 0.00085 0.00318
Br16 0.00017 -0.00045 0.00000
Br17 0.00099 -0.00271 0.00064
Br18 -0.05934 -0.00570 0.01743
Br19 0.00202 0.00266 0.00395
Br20 0.01333 -0.00401 -0.00488
Br21 -0.00040 0.00011 -0.00041
Br22 0.02356 0.00692 0.00797
Br23 0.00599 -0.00217 0.00772
Br24 0.00164 0.00393 -0.00049
Br25 0.00369 0.00093 -0.00134
Br26 -0.00099 0.00082 -0.00013
Br27 0.00018 -0.00014 0.00007
Br28 -0.00026 0.00064 -0.00280
Br29 -0.00104 -0.00059 -0.00020
Br30 0.00047 -0.00023 -0.00059
Br31 0.00051 0.00093 -0.00063
Br32 -0.00167 -0.00037 -0.00163
Br33 0.00142 -0.00017 -0.00062
Br34 0.00030 -0.00008 -0.00059
Br35 0.00236 -0.00003 -0.00114
Br36 -0.00069 -0.00064 0.00099
Pd1 0.00158 0.00002 -0.00093
Pd2 0.01481 0.01433 -0.00700
Hg1 -0.00055 -0.00018 0.00163
Hg2 0.00157 -0.00065 0.00173
Hg3 0.00503 0.00653 -0.00092
Hg4 0.01140 -0.00371 -0.00208
Hg5 0.00357 0.00155 0.00566
Hg6 -0.00088 -0.00056 0.00348

Br18 moved by -0.01500 -0.00002 -0.00002
Na1 -0.00060 0.00034 -0.00044
Na2 -0.00007 0.00069 0.00046
Na3 0.00096 -0.00275 0.00359
Na4 -0.00262 -0.00013 0.00128
Na5 0.00058 -0.00026 -0.00069
Na6 -0.00042 -0.00003 -0.00090
Na7 0.00163 0.00089 0.00067
Na8 -0.00164 0.00219 -0.00325
Na9 0.00235 0.00089 -0.00025
Ca1 0.00071 0.00130 0.00006
Cu1 -0.00021 -0.00037 0.00071
Cu2 -0.01013 0.00808 -0.00212
Cu3 0.00094 0.00067 0.00026
Cu4 0.00044 0.00001 0.00367
Cu5 -0.00081 -0.00113 0.00006
Cu6 0.01834 0.00741 -0.04390
Cu7 -0.00395 -0.00066 0.00217
Cu8 -0.01001 -0.00420 0.01461
Cu9 -0.00048 -0.00037 0.00034
Br1 0.00342 0.00066 0.00271
Br2 -0.00182 -0.00009 0.00037
Br3 0.00140 -0.03824 -0.00759
Br4 0.00005 -0.00247 0.00281
Br5 0.00143 0.00255 0.00021
Br6 -0.00181 -0.00012 0.00126
Br7 -0.00073 0.00077 0.00025
Br8 -0.00571 0.00044 0.00537
Br9 0.00077 -0.00078 0.00010
Br10 0.00494 0.00052 -0.00024
Br11 -0.01711 0.00997 -0.02259
Br12 0.00455 0.00153 -0.01097
Br13 -0.04378 -0.00765 0.06600
Br14 -0.00140 -0.00126 -0.00050
Br15 0.00165 0.00114 0.00379
Br16 0.00023 -0.00047 -0.00001
Br17 0.00106 -0.00271 0.00069
Br18 0.05663 0.00182 -0.01520
Br19 -0.00138 -0.00294 -0.00227
Br20 -0.01329 0.00456 0.00389
Br21 0.00050 0.00032 -0.00086
Br22 0.02411 0.01049 0.00772
Br23 -0.00594 0.00136 -0.00568
Br24 -0.00182 -0.00432 0.00241
Br25 0.00082 0.00075 -0.00163
Br26 -0.00167 -0.00016 -0.00008
Br27 0.00019 -0.00060 0.00090
Br28 -0.00023 0.00040 -0.00254
Br29 -0.00189 -0.00201 -0.00021
Br30 -0.00057 0.00018 -0.00033
Br31 0.00071 0.00065 0.00040
Br32 -0.00171 -0.00016 -0.00188
Br33 0.00009 -0.00084 -0.00110
Br34 -0.00207 -0.00101 -0.00070
Br35 0.00204 0.00024 -0.00048
Br36 -0.00115 0.00034 -0.00003
Pd1 0.00191 -0.00103 -0.00002
Pd2 0.01468 0.01420 -0.00669
Hg1 -0.00113 0.00103 0.00054
Hg2 0.00183 -0.00076 0.00328
Hg3 -0.00295 -0.00425 -0.00059
Hg4 -0.01333 0.00526 -0.00078
Hg5 0.00261 -0.00071 0.00563
Hg6 0.00082 0.00085 -0.00169

Br18 moved by -0.00515 0.01409 -0.00001
Na1 -0.00050 0.00004 0.00000
Na2 -0.00061 0.00004 0.00059
Na3 0.00090 -0.00276 0.00349
Na4 -0.00402 -0.00055 0.00142
Na5 0.00005 -0.00007 -0.00064
Na6 -0.00032 0.00037 -0.00076
Na7 0.00069 0.00093 0.00055
Na8 -0.00149 0.00465 -0.00652
Na9 0.00168 0.00017 -0.00052
Ca1 -0.00235 0.00046 -0.00017
Cu1 0.00001 -0.00046 0.00054
Cu2 -0.01002 0.00797 -0.00179
Cu3 0.00084 0.00058 0.00052
Cu4 0.00058 0.00051 0.00449
Cu5 -0.00005 -0.00029 -0.00016
Cu6 0.01875 0.00666 -0.04430
Cu7 -0.00321 -0.00163 0.00225
Cu8 -0.00080 0.00115 -0.00049
Cu9 -0.00053 -0.00023 0.00026
Br1 0.00147 -0.00066 -0.00064
Br2 -0.00144 -0.00001 0.00021
Br3 0.00143 -0.03813 -0.00765
Br4 0.00399 0.00300 -0.00512
Br5 0.00104 0.00257 0.00010
Br6 -0.00138 -0.00008 0.00144
Br7 -0.00068 0.00062 0.00029
Br8 -0.00444 -0.00088 0.00408
Br9 0.00058 -0.00100 0.00013
Br10 0.00528 0.00081 -0.00046
Br11 -0.01328 0.01538 -0.01760
Br12 0.00440 0.00173 -0.01090
Br13 -0.04386 -0.00753 0.06604
Br14 -0.00446 0.00357 -0.00125
Br15 0.00150 0.00143 0.00362
Br16 0.00030 -0.00003 0.00013
Br17 0.00086 -0.00273 0.00054
Br18 0.01536 -0.03973 0.00581
Br19 0.00409 0.00311 0.00579
Br20 -0.00592 0.00064 0.00131
Br21 0.00000 0.00001 -0.00079
Br22 0.02229 0.01334 0.00814
Br23 -0.00480 0.00020 -0.00428
Br24 0.00222 0.00318 -0.00041
Br25 0.00150 0.00091 -0.00157
Br26 -0.00079 0.00081 0.00002
Br27 0.00020 -0.00035 0.00001
Br28 -0.00024 0.00058 -0.00265
Br29 -0.00097 -0.00032 -0.00022
Br30 0.00002 -0.00011 -0.00023
Br31 0.00074 0.00070 0.00037
Br32 -0.00167 -0.00046 -0.00146
Br33 0.00094 -0.00137 -0.00095
Br34 -0.00102 -0.00056 -0.00080
Br35 0.00227 -0.00001 -0.00093
Br36 -0.00104 0.00021 0.00010
Pd1 0.00187 -0.00089 -0.00024
Pd2 0.01437 0.01437 -0.00696
Hg1 -0.00138 0.00047 0.00120
Hg2 0.00186 -0.00031 0.00230
Hg3 0.00364 0.00867 -0.00061
Hg4 -0.00757 0.00372 -0.00181
Hg5 0.00333 -0.00253 0.00553
Hg6 -0.00019 0.00016 0.00161

Br18 moved by 0.00515 -0.01409 0.00001
Na1 -0.00026 0.00011 -0.00051
Na2 -0.00036 0.00089 0.00053
Na3 0.00123 -0.00272 0.00377
Na4 -0.00235 -0.00031 0.00139
Na5 -0.00148 -0.00122 -0.00054
Na6 -0.00041 0.00010 -0.00066
Na7 -0.00151 -0.00052 0.00081
Na8 0.00293 -0.00397 0.00552
Na9 0.00213 0.00103 -0.00038
Ca1 0.00120 0.00092 -0.00034
Cu1 -0.00026 0.00003 0.00069
Cu2 -0.01020 0.00832 -0.00199
Cu3 0.00073 0.00082 0.00003
Cu4 0.00042 -0.00064 0.00434
Cu5 -0.00109 0.00034 0.00136
Cu6 0.01909 0.00763 -0.04341
Cu7 -0.00321 -0.00016 0.00167
Cu8 0.00213 -0.00150 -0.00177
Cu9 -0.00079 -0.00002 0.00074
Br1 0.00104 0.00112 0.00090
Br2 -0.00156 0.00010 0.00030
Br3 0.00127 -0.03832 -0.00759
Br4 -0.00150 -0.00229 0.00412
Br5 0.00119 0.00258 0.00005
Br6 -0.00120 0.00004 0.00113
Br7 0.00003 0.00044 0.00107
Br8 0.00335 -0.00255 -0.00590
Br9 0.00081 -0.00106 -0.00035
Br10 0.00479 0.00051 -0.00026
Br11 -0.01688 0.01213 -0.02111
Br12 0.00427 0.00089 -0.01047
Br13 -0.04401 -0.00762 0.06608
Br14 0.00094 -0.01226 0.00003
Br15 0.00142 0.00055 0.00334
Br16 0.00011 -0.00088 -0.00014
Br17 0.00120 -0.00270 0.00079
Br18 -0.01749 0.03703 -0.00498
Br19 -0.00351 -0.00340 -0.00414
Br20 0.00564 0.00008 -0.00216
Br21 0.00010 0.00042 -0.00047
Br22 0.02533 0.00420 0.00755
Br23 0.00492 -0.00107 0.00642
Br24 -0.00238 -0.00361 0.00234
Br25 0.00302 0.00077 -0.00140
Br26 -0.00187 -0.00015 -0.00024
Br27 0.00018 -0.00039 0.00096
Br28 -0.00025 0.00046 -0.00269
Br29 -0.00196 -0.00228 -0.00020
Br30 -0.00012 0.00007 -0.00068
Br31 0.00048 0.00088 -0.00061
Br32 -0.00172 -0.00007 -0.00204
Br33 0.00057 0.00037 -0.00077
Br34 -0.00075 -0.00054 -0.00049
Br35 0.00213 0.00022 -0.00068
Br36 -0.00080 -0.00051 0.00086
Pd1 0.00161 -0.00012 -0.00070
Pd2 0.01513 0.01418 -0.00673
Hg1 -0.00029 0.00038 0.00098
Hg2 0.00154 -0.00110 0.00272
Hg3 -0.00187 -0.00664 -0.00090
Hg4 0.00611 -0.00252 -0.00109
Hg5 0.00291 0.00340 0.00576
Hg6 0.00012 0.00013 0.00018

Br18 moved by -0.00390 -0.00590 0.01323
Na1 -0.00072 0.00069 -0.00094
Na2 -0.00037 0.00069 0.00051
Na3 0.00117 -0.00291 0.00339
Na4 -0.00211 -0.00008 0.00141
Na5 -0.00025 -0.00066 -0.00049
Na6 -0.00034 -0.00053 -0.00123
Na7 0.00009 0.00017 0.00094
Na8 0.00310 -0.00555 0.00850
Na9 0.00241 0.00107 -0.00014
Ca1 0.00060 0.00095 0.00034
Cu1 -0.00033 -0.00020 0.00066
Cu2 -0.01006 0.00825 -0.00228
Cu3 0.00086 0.00084 -0.00004
Cu4 -0.00011 -0.00046 0.00429
Cu5 -0.00115 -0.00058 0.00093
Cu6 0.01888 0.00726 -0.04368
Cu7 -0.00375 -0.00021 0.00202
Cu8 -0.01468 -0.00797 0.02299
Cu9 -0.00063 -0.00032 0.00040
Br1 0.00264 0.00098 0.01206
Br2 -0.00182 -0.00008 0.00042
Br3 0.00131 -0.03831 -0.00755
Br4 -0.00248 -0.00471 0.00520
Br5 0.00127 0.00248 0.00010
Br6 -0.00158 -0.00004 0.00135
Br7 0.00007 0.00039 0.00101
Br8 -0.00350 -0.00022 0.00146
Br9 0.00077 -0.00088 -0.00018
Br10 0.00491 0.00058 0.00013
Br11 -0.01511 0.01369 -0.02033
Br12 0.00442 0.00119 -0.01071
Br13 -0.04389 -0.00762 0.06603
Br14 -0.00021 -0.00750 -0.00074
Br15 0.00142 0.00077 0.00344
Br16 0.00031 -0.00069 -0.00015
Br17 0.00117 -0.00272 0.00081
Br18 0.02838 0.02620 -0.05370
Br19 -0.00069 -0.00123 -0.00090
Br20 -0.00818 0.00300 0.00091
Br21 0.00070 0.00086 0.00021
Br22 0.02472 0.00747 0.00742
Br23 0.00181 -0.00051 0.00237
Br24 -0.00353 -0.00611 0.00273
Br25 0.00184 0.00068 -0.00175
Br26 -0.00161 -0.00019 0.00000
Br27 0.00016 -0.00081 0.00128
Br28 -0.00015 0.00032 -0.00235
Br29 -0.00201 -0.00220 -0.00043
Br30 -0.00033 0.00024 -0.00041
Br31 0.00061 0.00071 0.00012
Br32 -0.00164 0.00001 -0.00171
Br33 0.00020 -0.00024 -0.00129
Br34 -0.00171 -0.00095 -0.00057
Br35 0.00183 0.00040 -0.00017
Br36 -0.00094 -0.00019 0.00058
Pd1 0.00186 -0.00037 -0.00056
Pd2 0.01481 0.01417 -0.00675
Hg1 -0.00085 0.00100 0.00059
Hg2 0.00107 -0.00111 0.00242
Hg3 -0.00105 -0.00208 -0.00062
Hg4 -0.00230 0.00033 -0.00124
Hg5 0.00298 0.00168 0.00591
Hg6 0.00169 0.00113 -0.00199

Br18 moved by 0.00390 0.00590 -0.01323
Na1 -0.00004 -0.00054 0.00042
Na2 -0.00061 0.00023 0.00061
Na3 0.00096 -0.00258 0.00386
Na4 -0.00425 -0.00078 0.00141
Na5 -0.00119 -0.00063 -0.00069
Na6 -0.00039 0.00101 -0.00018
Na7 -0.00092 0.00024 0.00042
Na8 -0.00147 0.00597 -0.00926
Na9 0.00141 0.00013 -0.00077
Ca1 -0.00175 0.00043 -0.00085
Cu1 0.00008 -0.00023 0.00057
Cu2 -0.01017 0.00803 -0.00150
Cu3 0.00071 0.00056 0.00059
Cu4 0.00112 0.00033 0.00456
Cu5 0.00002 0.00064 0.00027
Cu6 0.01897 0.00702 -0.04403
Cu7 -0.00267 -0.00159 0.00189
Cu8 0.01803 0.00833 -0.02758
Cu9 -0.00070 0.00006 0.00059
Br1 -0.00018 -0.00055 -0.01215
Br2 -0.00119 0.00017 0.00009
Br3 0.00139 -0.03813 -0.00769
Br4 0.00490 0.00530 -0.00610
Br5 0.00095 0.00267 0.00004
Br6 -0.00100 0.00000 0.00122
Br7 -0.00072 0.00067 0.00035
Br8 0.00242 -0.00318 -0.00335
Br9 0.00062 -0.00118 -0.00004
Br10 0.00515 0.00074 -0.00087
Br11 -0.01510 0.01380 -0.01840
Br12 0.00426 0.00144 -0.01067
Br13 -0.04398 -0.00753 0.06609
Br14 -0.00338 -0.00099 -0.00051
Br15 0.00151 0.00121 0.00353
Br16 0.00011 -0.00023 0.00014
Br17 0.00088 -0.00271 0.00052
Br18 -0.03363 -0.02956 0.05693
Br19 0.00133 0.00097 0.00263
Br20 0.00797 -0.00235 -0.00173
Br21 -0.00060 -0.00042 -0.00145
Br22 0.02294 0.00992 0.00828
Br23 -0.00162 -0.00036 -0.00011
Br24 0.00344 0.00581 -0.00083
Br25 0.00270 0.00100 -0.00123
Br26 -0.00105 0.00086 -0.00022
Br27 0.00021 0.00008 -0.00031
Br28 -0.00033 0.00072 -0.00298
Br29 -0.00092 -0.00041 0.00001
Br30 0.00024 -0.00029 -0.00050
Br31 0.00060 0.00087 -0.00036
Br32 -0.00175 -0.00055 -0.00179
Br33 0.00130 -0.00075 -0.00043
Br34 -0.00004 -0.00013 -0.00071
Br35 0.00257 -0.00019 -0.00146
Br36 -0.00089 -0.00012 0.00039
Pd1 0.00161 -0.00064 -0.00039
Pd2 0.01468 0.01437 -0.00693
Hg1 -0.00081 -0.00016 0.00159
Hg2 0.00232 -0.00030 0.00260
Hg3 0.00311 0.00444 -0.00101
Hg4 0.00137 0.00076 -0.00170
Hg5 0.00322 -0.00083 0.00539
Hg6 -0.00177 -0.00085 0.00378

Br19 moved by 0.01500 0.00002 0.00002
Na1 -0.00031 -0.00002 -0.00014
Na2 -0.00040 0.00017 0.00086
Na3 0.00120 -0.00277 0.00320
Na4 -0.00311 -0.00056 0.00196
Na5 -0.00085 -0.00026 -0.00018
Na6 -0.00025 0.00030 -0.00064
Na7 -0.00081 0.00086 0.00060
Na8 0.00074 0.00030 -0.00126
Na9 0.00221 0.00020 -0.00052
Ca1 0.02473 0.00792 -0.00756
Cu1 -0.00018 -0.00002 0.00095
Cu2 -0.01012 0.00818 -0.00200
Cu3 0.00077 0.00071 0.00020
Cu4 0.00028 -0.00019 0.00443
Cu5 -0.00177 0.00017 0.00068
Cu6 0.01890 0.00705 -0.04392
Cu7 -0.00323 -0.00140 0.00184
Cu8 0.00004 -0.00057 -0.00083
Cu9 -0.00174 -0.00053 0.00043
Br1 0.00291 0.00221 -0.00114
Br2 -0.00141 0.00008 0.00010
Br3 0.00138 -0.03821 -0.00759
Br4 0.00062 0.00061 -0.00468
Br5 0.00099 0.00268 0.00016
Br6 -0.00124 0.00000 0.00128
Br7 -0.00011 0.00059 0.00068
Br8 -0.00078 -0.00181 -0.00090
Br9 0.00335 -0.00110 -0.00096
Br10 0.00509 0.00069 -0.00050
Br11 -0.01488 0.01399 -0.01918
Br12 0.00412 0.00115 -0.01055
Br13 -0.04396 -0.00756 0.06609
Br14 0.00315 -0.00643 0.00180
Br15 0.00174 -0.00100 0.00366
Br16 0.00293 0.00063 -0.00021
Br17 0.00109 -0.00269 0.00076
Br18 0.00015 0.00304 0.00205
Br19 -0.04443 -0.01225 -0.00574
Br20 0.00016 0.00032 -0.00047
Br21 -0.00001 0.00026 -0.00048
Br22 0.02397 0.00874 0.00770
Br23 -0.00005 -0.00139 0.00091
Br24 0.00006 0.00016 0.00094
Br25 0.00234 0.00080 -0.00146
Br26 0.00116 0.00285 0.00164
Br27 0.00027 0.00019 0.00051
Br28 -0.00028 0.00055 -0.00271
Br29 -0.00191 0.00057 -0.00245
Br30 0.00212 -0.00041 0.00115
Br31 0.00099 0.00071 0.00000
Br32 -0.00167 -0.00050 -0.00115
Br33 0.00246 -0.00233 -0.00361
Br34 -0.00090 -0.00055 -0.00062
Br35 0.00249 -0.00007 -0.00076
Br36 -0.00087 -0.00018 0.00052
Pd1 0.00162 -0.00049 -0.00054
Pd2 0.01481 0.01439 -0.00694
Hg1 -0.00203 -0.00009 0.00076
Hg2 0.00172 -0.00073 0.00241
Hg3 0.00284 0.00057 0.01631
Hg4 0.00097 0.00065 -0.00134
Hg5 0.00365 0.00193 0.00519
Hg6 -0.00071 -0.00015 0.00126

Br19 moved by -0.01500 -0.00002 -0.00002
Na1 -0.00044 0.00018 -0.00037
Na2 -0.00057 0.00074 0.00026
Na3 0.00093 -0.00272 0.00406
Na4 -0.00326 -0.00029 0.00086
Na5 -0.00058 -0.00104 -0.00101
Na6 -0.00048 0.00018 -0.00078
Na7 -0.00002 -0.00046 0.00076
Na8 0.00065 0.00046 0.00000
Na9 0.00161 0.00100 -0.00038
Ca1 -0.02764 -0.00717 0.00754
Cu1 -0.00005 -0.00040 0.00028
Cu2 -0.01010 0.00811 -0.00178
Cu3 0.00080 0.00069 0.00036
Cu4 0.00072 0.00006 0.00441
Cu5 0.00065 -0.00013 0.00052
Cu6 0.01895 0.00723 -0.04379
Cu7 -0.00319 -0.00038 0.00207
Cu8 0.00138 0.00024 -0.00155
Cu9 0.00041 0.00027 0.00057
Br1 -0.00040 -0.00171 0.00132
Br2 -0.00159 0.00002 0.00040
Br3 0.00131 -0.03823 -0.00765
Br4 0.00184 0.00010 0.00368
Br5 0.00124 0.00247 -0.00002
Br6 -0.00134 -0.00004 0.00128
Br7 -0.00054 0.00047 0.00067
Br8 -0.00027 -0.00162 -0.00099
Br9 -0.00185 -0.00097 0.00069
Br10 0.00498 0.00063 -0.00023
Br11 -0.01532 0.01352 -0.01954
Br12 0.00456 0.00148 -0.01084
Br13 -0.04391 -0.00759 0.06603
Br14 -0.00676 -0.00205 -0.00305
Br15 0.00119 0.00296 0.00331
Br16 -0.00257 -0.00156 0.00020
Br17 0.00096 -0.00274 0.00057
Br18 -0.00325 -0.00632 -0.00082
Br19 0.04701 0.01266 0.00732
Br20 -0.00046 0.00036 -0.00036
Br21 0.00011 0.00017 -0.00078
Br22 0.02369 0.00866 0.00799
Br23 0.00025 0.00052 0.00133
Br24 -0.00024 -0.00062 0.00100
Br25 0.00219 0.00088 -0.00152
Br26 -0.00385 -0.00222 -0.00187
Br27 0.00010 -0.00092 0.00045
Br28 -0.00021 0.00048 -0.00263
Br29 -0.00100 -0.00317 0.00204
Br30 -0.00225 0.00037 -0.00209
Br31 0.00022 0.00087 -0.00024
Br32 -0.00172 -0.00002 -0.00237
Br33 -0.00097 0.00135 0.00194
Br34 -0.00086 -0.00054 -0.00066
Br35 0.00191 0.00028 -0.00087
Br36 -0.00096 -0.00013 0.00044
Pd1 0.00186 -0.00051 -0.00042
Pd2 0.01469 0.01414 -0.00673
Hg1 0.00037 0.00093 0.00143
Hg2 0.00168 -0.00068 0.00261
Hg3 -0.00084 0.00196 -0.01817
Hg4 -0.00193 0.00044 -0.00157
Hg5 0.00254 -0.00109 0.00610
Hg6 0.00063 0.00043 0.00056

Br19 moved by -0.00515 0.01409 -0.00001
Na1 -0.00039 0.00010 -0.00024
Na2 -0.00043 0.00019 0.00075
Na3 0.00102 -0.00271 0.00370
Na4 -0.00329 0.00004 0.00136
Na5 -0.00060 -0.00088 -0.00084
Na6 -0.00028 0.00021 -0.00072
Na7 -0.00004 -0.00008 0.00080
Na8 0.00058 0.00065 -0.00070
Na9 0.00175 0.00014 -0.00060
Ca1 -0.00233 0.00148 0.00019
Cu1 0.00004 -0.00024 0.00023
Cu2 -0.01009 0.00813 -0.00180
Cu3 0.00079 0.00071 0.00029
Cu4 0.00047 -0.00013 0.00442
Cu5 -0.00027 0.00021 0.00050
Cu6 0.01894 0.00706 -0.04384
Cu7 -0.00316 -0.00092 0.00191
Cu8 0.00043 -0.00027 -0.00082
Cu9 -0.00030 0.00005 0.00056
Br1 0.00259 0.00172 -0.00093
Br2 -0.00153 0.00001 0.00034
Br3 0.00142 -0.03826 -0.00769
Br4 0.00191 -0.00149 0.00007
Br5 0.00100 0.00254 0.00014
Br6 -0.00132 0.00002 0.00131
Br7 -0.00043 0.00051 0.00074
Br8 -0.00054 -0.00161 -0.00079
Br9 -0.00038 -0.00103 0.00025
Br10 0.00506 0.00064 -0.00044
Br11 -0.01501 0.01398 -0.01924
Br12 0.00432 0.00136 -0.01079
Br13 -0.04393 -0.00756 0.06604
Br14 -0.00405 -0.00379 -0.00162
Br15 -0.00027 0.00474 0.00276
Br16 -0.00014 -0.00048 0.00008
Br17 0.00100 -0.00272 0.00062
Br18 0.00049 0.00097 0.00161
Br19 0.00428 -0.01301 0.00051
Br20 -0.00014 0.00027 -0.00045
Br21 0.00007 0.00028 -0.00057
Br22 0.02369 0.00891 0.00784
Br23 -0.00066 0.00205 0.00127
Br24 -0.00010 -0.00007 0.00096
Br25 0.00218 0.00108 -0.00149
Br26 0.00057 0.00136 0.00070
Br27 0.00018 -0.00006 0.00053
Br28 -0.00019 0.00044 -0.00272
Br29 0.00016 0.00026 -0.00191
Br30 -0.00095 -0.00021 -0.00098
Br31 0.00063 0.00067 0.00002
Br32 -0.00172 -0.00026 -0.00185
Br33 -0.00112 -0.00015 0.00068
Br34 -0.00091 -0.00053 -0.00066
Br35 0.00217 0.00009 -0.00096
Br36 -0.00090 -0.00018 0.00048
Pd1 0.00179 -0.00048 -0.00047
Pd2 0.01464 0.01436 -0.00677
Hg1 -0.00127 0.00034 0.00099
Hg2 0.00172 -0.00086 0.00240
Hg3 -0.00004 0.00272 -0.00050
Hg4 -0.00032 -0.00024 -0.00203
Hg5 0.00337 -0.00014 0.00634
Hg6 -0.00019 0.00007 0.00104

Br19 moved by 0.00515 -0.01409 0.00001
Na1 -0.00037 0.00005 -0.00027
Na2 -0.00055 0.00073 0.00037
Na3 0.00112 -0.00277 0.00356
Na4 -0.00308 -0.00089 0.00145
Na5 -0.00083 -0.00041 -0.00034
Na6 -0.00046 0.00026 -0.00068
Na7 -0.00078 0.00049 0.00057
Na8 0.00080 0.00010 -0.00057
Na9 0.00207 0.00106 -0.00031
Ca1 0.00137 -0.00005 -0.00077
Cu1 -0.00029 -0.00019 0.00101
Cu2 -0.01014 0.00815 -0.00198
Cu3 0.00077 0.00069 0.00026
Cu4 0.00054 0.00000 0.00442
Cu5 -0.00087 -0.00015 0.00069
Cu6 0.01892 0.00722 -0.04387
Cu7 -0.00326 -0.00088 0.00200
Cu8 0.00099 -0.00005 -0.00155
Cu9 -0.00103 -0.00030 0.00044
Br1 -0.00007 -0.00124 0.00111
Br2 -0.00147 0.00008 0.00017
Br3 0.00127 -0.03818 -0.00755
Br4 0.00057 0.00221 -0.00105
Br5 0.00122 0.00260 0.00000
Br6 -0.00126 -0.00006 0.00125
Br7 -0.00022 0.00055 0.00061
Br8 -0.00051 -0.00182 -0.00110
Br9 0.00179 -0.00103 -0.00048
Br10 0.00501 0.00068 -0.00029
Br11 -0.01519 0.01354 -0.01948
Br12 0.00436 0.00127 -0.01059
Br13 -0.04394 -0.00759 0.06608
Br14 0.00042 -0.00468 0.00037
Br15 0.00327 -0.00293 0.00424
Br16 0.00057 -0.00043 -0.00009
Br17 0.00106 -0.00271 0.00071
Br18 -0.00358 -0.00424 -0.00037
Br19 -0.00380 0.01279 0.00191
Br20 -0.00015 0.00041 -0.00038
Br21 0.00003 0.00015 -0.00069
Br22 0.02398 0.00849 0.00785
Br23 0.00081 -0.00282 0.00097
Br24 -0.00008 -0.00038 0.00100
Br25 0.00235 0.00060 -0.00148
Br26 -0.00325 -0.00071 -0.00093
Br27 0.00020 -0.00067 0.00044
Br28 -0.00029 0.00060 -0.00262
Br29 -0.00311 -0.00286 0.00151
Br30 0.00084 0.00016 0.00007
Br31 0.00059 0.00090 -0.00026
Br32 -0.00168 -0.00025 -0.00167
Br33 0.00261 -0.00086 -0.00238
Br34 -0.00085 -0.00056 -0.00063
Br35 0.00224 0.00011 -0.00066
Br36 -0.00094 -0.00013 0.00048
Pd1 0.00169 -0.00053 -0.00048
Pd2 0.01485 0.01416 -0.00690
Hg1 -0.00040 0.00050 0.00119
Hg2 0.00167 -0.00055 0.00261
Hg3 0.00216 -0.00021 -0.00176
Hg4 -0.00063 0.00133 -0.00089
Hg5 0.00282 0.00098 0.00494
Hg6 0.00010 0.00021 0.00078

Br19 moved by -0.00390 -0.00590 0.01323
Na1 -0.00049 0.00015 -0.00046
Na2 -0.00069 0.00098 -0.00011
Na3 0.00087 -0.00283 0.00310
Na4 -0.00283 -0.00053 0.00070
Na5 -0.00065 -0.00091 -0.00098
Na6 -0.00022 0.00040 -0.00125
Na7 -0.00058 0.00013 0.00124
Na8 0.00046 0.00017 -0.00077
Na9 0.00171 0.00088 0.00031
Ca1 -0.02143 -0.00625 0.00839
Cu1 0.00009 -0.00053 0.00061
Cu2 -0.01009 0.00817 -0.00216
Cu3 0.00067 0.00049 0.00022
Cu4 0.00067 0.00001 0.00449
Cu5 -0.00034 0.00029 0.00079
Cu6 0.01903 0.00719 -0.04392
Cu7 -0.00301 -0.00056 0.00200
Cu8 0.00117 -0.00004 -0.00109
Cu9 -0.00057 -0.00008 -0.00008
Br1 -0.00181 -0.00258 0.00104
Br2 -0.00160 0.00003 0.00038
Br3 0.00130 -0.03870 -0.00715
Br4 0.00490 0.00196 -0.00387
Br5 0.00086 0.00241 -0.00001
Br6 -0.00136 -0.00003 0.00146
Br7 -0.00037 0.00058 0.00094
Br8 -0.00053 -0.00157 -0.00091
Br9 -0.00096 -0.00107 0.00014
Br10 0.00498 0.00074 -0.00017
Br11 -0.01512 0.01371 -0.01916
Br12 0.00440 0.00121 -0.01055
Br13 -0.04399 -0.00750 0.06603
Br14 0.00082 -0.00538 0.00137
Br15 0.00196 -0.00019 0.00305
Br16 -0.00064 -0.00104 -0.00013
Br17 0.00110 -0.00265 0.00074
Br18 -0.00034 0.00105 0.00119
Br19 0.01115 0.00711 -0.11402
Br20 -0.00025 0.00030 -0.00062
Br21 0.00014 0.00034 -0.00046
Br22 0.02370 0.00863 0.00776
Br23 0.00034 -0.00122 0.00037
Br24 -0.00011 -0.00027 0.00068
Br25 0.00234 0.00075 -0.00159
Br26 0.00004 0.00108 -0.00053
Br27 0.00017 -0.00055 0.00126
Br28 -0.00018 0.00075 -0.00252
Br29 -0.00452 -0.00640 0.00268
Br30 0.00109 0.00022 -0.00058
Br31 0.00061 0.00089 0.00022
Br32 -0.00129 -0.00118 0.00119
Br33 -0.00183 0.00100 0.00022
Br34 -0.00060 -0.00040 -0.00069
Br35 0.00210 0.00005 -0.00043
Br36 -0.00087 -0.00015 0.00056
Pd1 0.00171 -0.00046 -0.00058
Pd2 0.01453 0.01499 -0.00734
Hg1 -0.00157 0.00020 0.00118
Hg2 0.00166 -0.00078 0.00191
Hg3 0.01033 0.00498 0.09933
Hg4 -0.00020 0.00021 -0.00064
Hg5 0.00334 0.00133 0.00608
Hg6 0.00079 0.00045 0.00113

Br19 moved by 0.00390 0.00590 -0.01323
Na1 -0.00027 0.00000 -0.00005
Na2 -0.00029 -0.00006 0.00123
Na3 0.00126 -0.00265 0.00415
Na4 -0.00353 -0.00033 0.00212
Na5 -0.00078 -0.00038 -0.00020
Na6 -0.00052 0.00007 -0.00015
Na7 -0.00025 0.00029 0.00012
Na8 0.00092 0.00058 -0.00048
Na9 0.00211 0.00031 -0.00122
Ca1 0.01962 0.00751 -0.00893
Cu1 -0.00034 0.00010 0.00061
Cu2 -0.01014 0.00812 -0.00162
Cu3 0.00090 0.00092 0.00033
Cu4 0.00034 -0.00013 0.00435
Cu5 -0.00079 -0.00024 0.00041
Cu6 0.01882 0.00709 -0.04379
Cu7 -0.00340 -0.00124 0.00190
Cu8 0.00025 -0.00028 -0.00129
Cu9 -0.00076 -0.00017 0.00108
Br1 0.00441 0.00313 -0.00087
Br2 -0.00140 0.00006 0.00013
Br3 0.00139 -0.03774 -0.00810
Br4 -0.00235 -0.00120 0.00300
Br5 0.00135 0.00274 0.00015
Br6 -0.00122 -0.00001 0.00110
Br7 -0.00028 0.00048 0.00042
Br8 -0.00052 -0.00185 -0.00098
Br9 0.00239 -0.00099 -0.00036
Br10 0.00509 0.00058 -0.00056
Br11 -0.01508 0.01381 -0.01956
Br12 0.00428 0.00141 -0.01084
Br13 -0.04388 -0.00765 0.06609
Br14 -0.00441 -0.00310 -0.00262
Br15 0.00097 0.00218 0.00391
Br16 0.00106 0.00013 0.00013
Br17 0.00096 -0.00278 0.00059
Br18 -0.00274 -0.00432 0.00004
Br19 -0.01118 -0.00812 0.11093
Br20 -0.00004 0.00038 -0.00021
Br21 -0.00004 0.00009 -0.00080
Br22 0.02396 0.00877 0.00793
Br23 -0.00015 0.00036 0.00188
Br24 -0.00008 -0.00018 0.00127
Br25 0.00219 0.00092 -0.00139
Br26 -0.00265 -0.00039 0.00034
Br27 0.00020 -0.00017 -0.00029
Br28 -0.00031 0.00028 -0.00282
Br29 0.00151 0.00370 -0.00304
Br30 -0.00118 -0.00027 -0.00031
Br31 0.00061 0.00068 -0.00046
Br32 -0.00212 0.00068 -0.00483
Br33 0.00331 -0.00199 -0.00194
Br34 -0.00117 -0.00069 -0.00059
Br35 0.00230 0.00015 -0.00119
Br36 -0.00096 -0.00016 0.00041
Pd1 0.00176 -0.00055 -0.00037
Pd2 0.01497 0.01353 -0.00633
Hg1 -0.00011 0.00063 0.00099
Hg2 0.00173 -0.00062 0.00311
Hg3 -0.00693 -0.00163 -0.09617
Hg4 -0.00077 0.00089 -0.00227
Hg5 0.00285 -0.00050 0.00522
Hg6 -0.00090 -0.00018 0.00068

Br20 moved by 0.01500 0.00002 0.00002
Na1 -0.00046 0.00053 -0.00067
Na2 -0.00018 0.00024 0.00016
Na3 0.00093 -0.00254 0.00395
Na4 -0.00325 -0.00021 0.00107
Na5 -0.00094 -0.00066 -0.00116
Na6 -0.00019 -0.00009 -0.00097
Na7 0.01310 0.00486 -0.00246
Na8 0.00097 0.00016 -0.00038
Na9 0.00214 0.00031 -0.00023
Ca1 -0.00124 0.00134 -0.00012
Cu1 -0.00034 -0.00022 0.00079
Cu2 -0.01016 0.00813 -0.00183
Cu3 0.00041 0.00055 0.00072
Cu4 0.00018 -0.00688 -0.00180
Cu5 0.00189 0.00933 0.00144
Cu6 0.01891 0.00724 -0.04383
Cu7 -0.00354 0.00001 0.00217
Cu8 0.02399 -0.01554 0.00970
Cu9 -0.00025 0.00003 0.00066
Br1 0.00644 -0.00152 0.00547
Br2 -0.00155 0.00002 0.00034
Br3 0.00134 -0.03833 -0.00762
Br4 0.00157 0.00056 -0.00055
Br5 0.00122 0.00243 0.00001
Br6 -0.00138 0.00003 0.00140
Br7 -0.00044 0.00032 0.00132
Br8 0.00020 -0.00190 -0.00151
Br9 0.00133 0.00078 0.00188
Br10 0.00507 0.00070 -0.00020
Br11 -0.01529 0.01300 -0.02059
Br12 0.00459 0.00153 -0.01081
Br13 -0.04390 -0.00756 0.06601
Br14 0.00052 -0.00066 -0.00336
Br15 0.00167 0.00111 0.00346
Br16 0.00122 -0.00313 -0.00042
Br17 0.00102 -0.00273 0.00058
Br18 0.01160 -0.00288 -0.00509
Br19 0.00063 -0.00001 0.00089
Br20 -0.07170 0.01087 -0.00211
Br21 0.00001 0.00024 -0.00068
Br22 0.02385 0.00852 0.00791
Br23 0.00063 -0.00039 0.00141
Br24 0.00205 -0.00459 0.00191
Br25 0.00600 0.00535 0.00087
Br26 -0.00138 0.00003 -0.00019
Br27 0.00005 -0.00049 0.00050
Br28 -0.00010 0.00068 -0.00266
Br29 -0.00136 -0.00129 -0.00014
Br30 0.00169 -0.00159 -0.00245
Br31 0.00049 0.00071 -0.00023
Br32 -0.00154 -0.00019 -0.00168
Br33 0.00363 -0.00147 0.00034
Br34 -0.00063 0.00047 -0.00197
Br35 0.00208 0.00009 -0.00090
Br36 -0.00079 -0.00029 0.00053
Pd1 0.00161 -0.00026 -0.00056
Pd2 0.01467 0.01430 -0.00689
Hg1 -0.00071 0.00086 0.00102
Hg2 0.00193 -0.00097 0.00255
Hg3 0.00023 0.00017 -0.00077
Hg4 -0.00273 0.00128 -0.00166
Hg5 0.00260 -0.00023 0.00551
Hg6 0.00155 -0.00020 0.00195

Br20 moved by -0.01500 -0.00002 -0.00002
Na1 -0.00031 -0.00038 0.00016
Na2 -0.00079 0.00068 0.00096
Na3 0.00120 -0.00294 0.00331
Na4 -0.00311 -0.00064 0.00174
Na5 -0.00049 -0.00063 -0.00003
Na6 -0.00054 0.00056 -0.00044
Na7 -0.01309 -0.00413 0.00361
Na8 0.00041 0.00059 -0.00089
Na9 0.00168 0.00089 -0.00068
Ca1 0.00009 0.00005 -0.00039
Cu1 0.00009 -0.00022 0.00044
Cu2 -0.01006 0.00815 -0.00196
Cu3 0.00115 0.00085 -0.00016
Cu4 0.00102 0.00657 0.01045
Cu5 -0.00294 -0.00935 -0.00028
Cu6 0.01894 0.00704 -0.04388
Cu7 -0.00289 -0.00180 0.00174
Cu8 -0.02441 0.01679 -0.01274
Cu9 -0.00107 -0.00028 0.00034
Br1 -0.00403 0.00200 -0.00539
Br2 -0.00145 0.00007 0.00017
Br3 0.00135 -0.03812 -0.00762
Br4 0.00095 0.00017 -0.00051
Br5 0.00100 0.00271 0.00014
Br6 -0.00120 -0.00007 0.00117
Br7 -0.00021 0.00075 0.00001
Br8 -0.00126 -0.00152 -0.00037
Br9 0.00007 -0.00283 -0.00211
Br10 0.00500 0.00062 -0.00052
Br11 -0.01492 0.01451 -0.01813
Br12 0.00409 0.00110 -0.01058
Br13 -0.04397 -0.00758 0.06610
Br14 -0.00412 -0.00784 0.00213
Br15 0.00126 0.00087 0.00351
Br16 -0.00080 0.00221 0.00041
Br17 0.00103 -0.00270 0.00075
Br18 -0.01501 -0.00031 0.00650
Br19 0.00001 -0.00025 0.00083
Br20 0.07237 -0.01189 0.00235
Br21 0.00009 0.00019 -0.00058
Br22 0.02381 0.00887 0.00778
Br23 -0.00044 -0.00047 0.00082
Br24 -0.00223 0.00413 0.00003
Br25 -0.00147 -0.00362 -0.00381
Br26 -0.00128 0.00063 -0.00003
Br27 0.00033 -0.00024 0.00047
Br28 -0.00038 0.00036 -0.00267
Br29 -0.00158 -0.00132 -0.00028
Br30 -0.00174 0.00151 0.00149
Br31 0.00072 0.00087 -0.00001
Br32 -0.00185 -0.00035 -0.00182
Br33 -0.00202 0.00043 -0.00201
Br34 -0.00114 -0.00155 0.00067
Br35 0.00232 0.00012 -0.00071
Br36 -0.00105 -0.00002 0.00043
Pd1 0.00187 -0.00075 -0.00039
Pd2 0.01482 0.01424 -0.00679
Hg1 -0.00096 -0.00001 0.00115
Hg2 0.00146 -0.00044 0.00247
Hg3 0.00190 0.00238 -0.00075
Hg4 0.00180 -0.00021 -0.00125
Hg5 0.00359 0.00107 0.00579
Hg6 -0.00160 0.00047 -0.00014

Br20 moved by -0.00515 0.01409 -0.00001
Na1 -0.00037 -0.00019 0.00003
Na2 -0.00033 0.00018 0.00023
Na3 0.00122 -0.00301 0.00339
Na4 -0.00314 -0.00060 0.00161
Na5 -0.00065 -0.00013 -0.00065
Na6 -0.00064 0.00072 -0.00081
Na7 0.00059 0.00116 0.00064
Na8 0.00047 0.00074 -0.00065
Na9 0.00162 0.00021 -0.00026
Ca1 0.00015 -0.00015 -0.00016
Cu1 -0.00054 -0.00122 0.00092
Cu2 -0.00995 0.00821 -0.00202
Cu3 0.00062 0.00048 0.00037
Cu4 -0.00348 0.02527 0.02704
Cu5 0.00112 0.01159 0.00000
Cu6 0.01878 0.00720 -0.04403
Cu7 -0.00180 -0.00310 0.00144
Cu8 -0.02959 0.01518 -0.01586
Cu9 -0.00062 -0.00004 0.00045
Br1 -0.00220 0.00133 -0.00286
Br2 -0.00144 0.00007 0.00017
Br3 0.00136 -0.03819 -0.00766
Br4 0.00118 0.00012 -0.00056
Br5 0.00064 0.00295 0.00005
Br6 -0.00134 -0.00004 0.00150
Br7 -0.00028 0.00033 0.00019
Br8 -0.00073 -0.00167 -0.00048
Br9 0.00363 0.00410 0.00457
Br10 0.00503 0.00062 -0.00044
Br11 -0.01377 0.01389 -0.01974
Br12 0.00479 0.00185 -0.01114
Br13 -0.04392 -0.00762 0.06607
Br14 0.00296 0.00185 -0.00330
Br15 0.00173 0.00129 0.00366
Br16 -0.00135 0.00697 0.00097
Br17 0.00100 -0.00269 0.00059
Br18 -0.01017 -0.00238 0.00376
Br19 0.00019 -0.00025 0.00077
Br20 0.03691 -0.09126 -0.00878
Br21 0.00023 0.00027 -0.00064
Br22 0.02369 0.00902 0.00788
Br23 -0.00007 -0.00047 0.00090
Br24 -0.00486 0.01241 -0.00181
Br25 0.00906 0.00666 0.00174
Br26 -0.00120 0.00095 -0.00023
Br27 0.00016 -0.00020 0.00034
Br28 0.00016 0.00110 -0.00253
Br29 -0.00155 -0.00093 -0.00025
Br30 -0.00184 0.00125 0.00126
Br31 0.00055 0.00098 -0.00001
Br32 -0.00179 -0.00036 -0.00177
Br33 -0.00128 -0.00011 -0.00175
Br34 -0.00044 -0.00016 -0.00125
Br35 0.00202 0.00004 -0.00056
Br36 -0.00082 -0.00006 0.00034
Pd1 0.00177 -0.00072 -0.00045
Pd2 0.01474 0.01431 -0.00675
Hg1 -0.00055 -0.00042 0.00171
Hg2 0.00164 -0.00060 0.00256
Hg3 0.00087 0.00259 -0.00079
Hg4 0.00037 0.00022 -0.00138
Hg5 0.00261 -0.00166 0.00547
Hg6 -0.00110 0.00210 -0.00107

Br20 moved by 0.00515 -0.01409 0.00001
Na1 -0.00039 0.00034 -0.00054
Na2 -0.00064 0.00074 0.00089
Na3 0.00091 -0.00247 0.00387
Na4 -0.00322 -0.00025 0.00121
Na5 -0.00078 -0.00117 -0.00053
Na6 -0.00009 -0.00025 -0.00060
Na7 -0.00148 -0.00079 0.00074
Na8 0.00092 0.00002 -0.00062
Na9 0.00220 0.00099 -0.00064
Ca1 -0.00131 0.00153 -0.00036
Cu1 0.00030 0.00080 0.00031
Cu2 -0.01027 0.00808 -0.00176
Cu3 0.00094 0.00093 0.00018
Cu4 0.00434 -0.02359 -0.01669
Cu5 -0.00285 -0.01327 0.00110
Cu6 0.01906 0.00709 -0.04368
Cu7 -0.00458 0.00132 0.00247
Cu8 0.02896 -0.01458 0.01274
Cu9 -0.00070 -0.00021 0.00054
Br1 0.00459 -0.00087 0.00300
Br2 -0.00156 0.00003 0.00034
Br3 0.00134 -0.03826 -0.00759
Br4 0.00134 0.00061 -0.00051
Br5 0.00158 0.00219 0.00009
Br6 -0.00124 0.00000 0.00107
Br7 -0.00037 0.00073 0.00115
Br8 -0.00032 -0.00176 -0.00141
Br9 -0.00229 -0.00623 -0.00488
Br10 0.00504 0.00070 -0.00028
Br11 -0.01642 0.01366 -0.01893
Br12 0.00388 0.00077 -0.01023
Br13 -0.04395 -0.00753 0.06605
Br14 -0.00664 -0.01040 0.00209
Br15 0.00120 0.00069 0.00330
Br16 0.00183 -0.00808 -0.00099
Br17 0.00105 -0.00274 0.00074
Br18 0.00702 -0.00089 -0.00249
Br19 0.00045 -0.00002 0.00095
Br20 -0.03424 0.09094 0.00740
Br21 -0.00013 0.00016 -0.00063
Br22 0.02397 0.00837 0.00781
Br23 0.00026 -0.00039 0.00134
Br24 0.00457 -0.01256 0.00370
Br25 -0.00442 -0.00493 -0.00467
Br26 -0.00146 -0.00028 0.00000
Br27 0.00022 -0.00055 0.00063
Br28 -0.00065 -0.00006 -0.00281
Br29 -0.00138 -0.00168 -0.00017
Br30 0.00179 -0.00131 -0.00221
Br31 0.00066 0.00060 -0.00023
Br32 -0.00159 -0.00018 -0.00173
Br33 0.00283 -0.00089 0.00005
Br34 -0.00130 -0.00091 -0.00005
Br35 0.00238 0.00016 -0.00106
Br36 -0.00101 -0.00025 0.00062
Pd1 0.00171 -0.00028 -0.00051
Pd2 0.01475 0.01423 -0.00693
Hg1 -0.00111 0.00126 0.00049
Hg2 0.00176 -0.00081 0.00246
Hg3 0.00126 -0.00005 -0.00074
Hg4 -0.00133 0.00087 -0.00153
Hg5 0.00358 0.00251 0.00582
Hg6 0.00103 -0.00182 0.00285

Br20 moved by -0.00390 -0.00590 0.01323
Na1 -0.00045 0.00031 -0.00056
Na2 -0.00057 0.00047 0.00060
Na3 0.00109 -0.00279 0.00344
Na4 -0.00316 -0.00037 0.00137
Na5 -0.00075 -0.00074 -0.00060
Na6 -0.00032 0.00004 -0.00095
Na7 -0.00922 -0.00305 0.00248
Na8 0.00081 0.00037 -0.00094
Na9 0.00208 0.00081 -0.00021
Ca1 -0.00043 0.00080 0.00016
Cu1 -0.00011 -0.00026 0.00064
Cu2 -0.01017 0.00805 -0.00213
Cu3 0.00115 0.00091 0.00000
Cu4 -0.00081 0.00347 0.01029
Cu5 -0.00288 -0.00985 -0.00088
Cu6 0.01913 0.00706 -0.04381
Cu7 -0.00364 -0.00045 0.00220
Cu8 0.00856 -0.00560 -0.00047
Cu9 -0.00077 -0.00010 0.00059
Br1 0.00367 -0.00002 0.00303
Br2 -0.00163 0.00007 0.00022
Br3 0.00130 -0.03814 -0.00754
Br4 0.00115 0.00037 -0.00049
Br5 0.00125 0.00250 0.00007
Br6 -0.00131 -0.00001 0.00139
Br7 0.00046 -0.00147 0.00510
Br8 -0.00075 -0.00160 -0.00077
Br9 0.00104 -0.00102 0.00027
Br10 0.00509 0.00073 -0.00023
Br11 -0.01576 0.01567 -0.01838
Br12 0.00403 0.00096 -0.01015
Br13 -0.04398 -0.00757 0.06608
Br14 -0.00687 -0.01036 0.00315
Br15 0.00126 0.00084 0.00324
Br16 0.00043 -0.00224 -0.00053
Br17 0.00087 -0.00261 0.00067
Br18 -0.00721 -0.00057 0.00192
Br19 0.00020 -0.00018 0.00064
Br20 0.01207 0.02563 -0.02452
Br21 0.00005 0.00027 -0.00053
Br22 0.02391 0.00871 0.00774
Br23 -0.00016 -0.00041 0.00076
Br24 0.00118 -0.00348 0.00125
Br25 0.00166 0.00084 -0.00279
Br26 -0.00137 0.00025 -0.00010
Br27 0.00029 -0.00060 0.00064
Br28 -0.00041 0.00020 -0.00246
Br29 -0.00155 -0.00136 -0.00034
Br30 -0.00142 0.00099 0.00053
Br31 0.00065 0.00072 -0.00005
Br32 -0.00165 -0.00019 -0.00157
Br33 0.00130 -0.00067 -0.00078
Br34 -0.00166 -0.00197 0.00043
Br35 0.00230 0.00012 -0.00079
Br36 -0.00092 -0.00047 0.00080
Pd1 0.00176 0.00060 -0.00091
Pd2 0.01471 0.01433 -0.00691
Hg1 -0.00095 0.00062 0.00085
Hg2 0.00170 -0.00082 0.00203
Hg3 0.00169 0.00136 -0.00047
Hg4 0.00036 0.00014 -0.00119
Hg5 0.00358 0.00187 0.00588
Hg6 0.00007 -0.00110 0.00360

Br20 moved by 0.00390 0.00590 -0.01323
Na1 -0.00031 -0.00017 0.00005
Na2 -0.00040 0.00045 0.00052
Na3 0.00104 -0.00270 0.00382
Na4 -0.00321 -0.00049 0.00144
Na5 -0.00068 -0.00055 -0.00058
Na6 -0.00041 0.00043 -0.00046
Na7 0.00865 0.00351 -0.00108
Na8 0.00057 0.00039 -0.00032
Na9 0.00174 0.00039 -0.00070
Ca1 -0.00072 0.00058 -0.00068
Cu1 -0.00013 -0.00017 0.00060
Cu2 -0.01005 0.00824 -0.00165
Cu3 0.00041 0.00049 0.00056
Cu4 0.00186 -0.00350 -0.00166
Cu5 0.00168 0.00953 0.00183
Cu6 0.01872 0.00722 -0.04389
Cu7 -0.00278 -0.00134 0.00171
Cu8 -0.00717 0.00524 -0.00166
Cu9 -0.00056 -0.00015 0.00040
Br1 -0.00119 0.00046 -0.00284
Br2 -0.00137 0.00003 0.00029
Br3 0.00139 -0.03831 -0.00770
Br4 0.00137 0.00035 -0.00058
Br5 0.00098 0.00265 0.00008
Br6 -0.00126 -0.00003 0.00117
Br7 -0.00109 0.00249 -0.00361
Br8 -0.00030 -0.00182 -0.00112
Br9 0.00036 -0.00103 -0.00047
Br10 0.00498 0.00060 -0.00050
Br11 -0.01446 0.01186 -0.02031
Br12 0.00464 0.00167 -0.01123
Br13 -0.04389 -0.00757 0.06604
Br14 0.00319 0.00178 -0.00434
Br15 0.00167 0.00114 0.00373
Br16 -0.00001 0.00132 0.00052
Br17 0.00119 -0.00281 0.00066
Br18 0.00409 -0.00265 -0.00070
Br19 0.00043 -0.00009 0.00108
Br20 -0.01252 -0.02468 0.02381
Br21 0.00004 0.00016 -0.00073
Br22 0.02375 0.00869 0.00795
Br23 0.00035 -0.00045 0.00148
Br24 -0.00136 0.00304 0.00071
Br25 0.00282 0.00078 -0.00019
Br26 -0.00129 0.00042 -0.00012
Br27 0.00008 -0.00015 0.00034
Br28 -0.00007 0.00085 -0.00288
Br29 -0.00138 -0.00124 -0.00008
Br30 0.00135 -0.00106 -0.00146
Br31 0.00056 0.00086 -0.00019
Br32 -0.00174 -0.00034 -0.00193
Br33 0.00021 -0.00033 -0.00093
Br34 -0.00004 0.00096 -0.00177
Br35 0.00210 0.00008 -0.00084
Br36 -0.00091 0.00015 0.00017
Pd1 0.00172 -0.00159 -0.00004
Pd2 0.01478 0.01421 -0.00676
Hg1 -0.00072 0.00022 0.00133
Hg2 0.00169 -0.00059 0.00299
Hg3 0.00045 0.00118 -0.00106
Hg4 -0.00130 0.00095 -0.00172
Hg5 0.00262 -0.00102 0.00541
Hg6 -0.00016 0.00143 -0.00188

Br21 moved by 0.01500 0.00002 0.00002
Na1 -0.00085 0.00000 -0.00024
Na2 -0.00100 0.00042 0.00016
Na3 0.00181 -0.00393 0.00225
Na4 -0.00366 -0.00051 0.00142
Na5 -0.00144 -0.00126 -0.00090
Na6 -0.00064 0.00032 -0.00037
Na7 -0.00056 0.00030 0.00076
Na8 0.00248 -0.00393 -0.00638
Na9 0.00216 0.00037 -0.00027
Ca1 -0.00072 0.00100 0.00025
Cu1 -0.00091 -0.00089 -0.00025
Cu2 -0.01051 0.00837 -0.00183
Cu3 0.00153 0.00133 0.00058
Cu4 0.00024 -0.00016 0.00475
Cu5 -0.00056 0.00004 0.00057
Cu6 0.01976 0.00733 -0.04443
Cu7 -0.00312 -0.00089 0.00175
Cu8 0.00102 -0.00003 -0.00129
Cu9 -0.00096 0.00039 0.00114
Br1 0.00139 0.00048 -0.00008
Br2 -0.00126 0.00009 0.00019
Br3 0.00124 -0.03832 -0.00752
Br4 0.00195 0.00127 0.00097
Br5 0.00154 0.00298 0.00002
Br6 -0.01130 -0.00416 0.00226
Br7 0.00349 -0.00296 -0.00327
Br8 0.00105 -0.00201 0.00093
Br9 0.00100 -0.00107 -0.00029
Br10 0.00520 0.00068 -0.00032
Br11 -0.01461 0.01858 -0.02689
Br12 0.00425 0.00130 -0.01008
Br13 -0.04382 -0.00895 0.06638
Br14 -0.00207 -0.00388 -0.00051
Br15 0.00180 0.00110 0.00470
Br16 0.00031 -0.00036 -0.00001
Br17 0.00099 -0.00419 0.00044
Br18 -0.00199 -0.00184 0.00113
Br19 0.00025 -0.00013 0.00095
Br20 -0.00019 0.00051 -0.00034
Br21 -0.10162 -0.02451 0.00816
Br22 0.02359 0.00846 0.00789
Br23 0.00011 -0.00044 0.00131
Br24 -0.00009 -0.00012 0.00038
Br25 0.00280 0.00075 -0.00133
Br26 -0.00108 0.00053 -0.00164
Br27 0.00113 0.00156 -0.00150
Br28 0.00597 -0.00297 0.00790
Br29 -0.00144 -0.00092 -0.00029
Br30 0.00005 -0.00030 -0.00073
Br31 0.00308 0.00041 -0.00188
Br32 -0.00207 0.00319 0.00099
Br33 0.00111 -0.00049 -0.00093
Br34 -0.00135 -0.00065 -0.00099
Br35 0.00215 0.00002 -0.00087
Br36 -0.00089 -0.00040 0.00053
Pd1 0.00165 0.00004 -0.00074
Pd2 0.01515 0.01441 -0.00692
Hg1 -0.00217 -0.00044 0.00329
Hg2 0.09593 0.03311 -0.00116
Hg3 0.00160 0.00118 -0.00185
Hg4 -0.00014 0.00074 -0.00278
Hg5 0.00254 0.00006 0.00459
Hg6 0.00067 -0.00062 0.00224

Br21 moved by -0.01500 -0.00002 -0.00002
Na1 0.00010 0.00015 -0.00028
Na2 0.00003 0.00049 0.00096
Na3 0.00033 -0.00153 0.00505
Na4 -0.00270 -0.00034 0.00140
Na5 0.00001 -0.00003 -0.00028
Na6 -0.00009 0.00016 -0.00104
Na7 -0.00026 0.00011 0.00060
Na8 -0.00116 0.00472 0.00515
Na9 0.00165 0.00083 -0.00063
Ca1 -0.00043 0.00038 -0.00076
Cu1 0.00065 0.00045 0.00148
Cu2 -0.00972 0.00791 -0.00194
Cu3 0.00004 0.00008 -0.00002
Cu4 0.00076 0.00004 0.00409
Cu5 -0.00057 0.00003 0.00062
Cu6 0.01810 0.00694 -0.04328
Cu7 -0.00330 -0.00090 0.00216
Cu8 0.00040 -0.00030 -0.00109
Cu9 -0.00037 -0.00065 -0.00015
Br1 0.00109 -0.00002 0.00028
Br2 -0.00175 0.00000 0.00032
Br3 0.00145 -0.03813 -0.00772
Br4 0.00057 -0.00056 -0.00206
Br5 0.00068 0.00217 0.00012
Br6 0.00871 0.00414 0.00032
Br7 -0.00405 0.00392 0.00453
Br8 -0.00216 -0.00140 -0.00289
Br9 0.00039 -0.00099 0.00007
Br10 0.00487 0.00064 -0.00041
Br11 -0.01561 0.00899 -0.01191
Br12 0.00443 0.00133 -0.01131
Br13 -0.04405 -0.00618 0.06574
Br14 -0.00154 -0.00461 -0.00074
Br15 0.00113 0.00089 0.00227
Br16 0.00010 -0.00056 0.00000
Br17 0.00106 -0.00124 0.00089
Br18 -0.00109 -0.00141 0.00011
Br19 0.00038 -0.00014 0.00077
Br20 -0.00011 0.00016 -0.00049
Br21 0.09620 0.02263 -0.00939
Br22 0.02407 0.00894 0.00780
Br23 0.00009 -0.00042 0.00092
Br24 -0.00009 -0.00033 0.00157
Br25 0.00172 0.00092 -0.00165
Br26 -0.00156 0.00013 0.00141
Br27 -0.00076 -0.00234 0.00251
Br28 -0.00633 0.00393 -0.01303
Br29 -0.00150 -0.00169 -0.00013
Br30 -0.00014 0.00025 -0.00017
Br31 -0.00195 0.00119 0.00170
Br32 -0.00134 -0.00368 -0.00446
Br33 0.00040 -0.00052 -0.00078
Br34 -0.00041 -0.00044 -0.00029
Br35 0.00225 0.00018 -0.00075
Br36 -0.00095 0.00009 0.00043
Pd1 0.00183 -0.00103 -0.00023
Pd2 0.01434 0.01413 -0.00675
Hg1 0.00050 0.00129 -0.00114
Hg2 -0.08694 -0.03219 0.00603
Hg3 0.00054 0.00136 0.00033
Hg4 -0.00083 0.00035 -0.00011
Hg5 0.00365 0.00078 0.00671
Hg6 -0.00077 0.00091 -0.00044

Br21 moved by -0.00515 0.01409 -0.00001
Na1 -0.00026 -0.00009 -0.00024
Na2 -0.00073 0.00041 0.00057
Na3 -0.00257 0.00642 0.01238
Na4 -0.00323 -0.00067 0.00142
Na5 -0.00040 -0.00028 -0.00056
Na6 -0.00085 0.00028 -0.00076
Na7 -0.00039 0.00017 0.00063
Na8 -0.00225 0.00761 0.00976
Na9 0.00175 0.00069 -0.00047
Ca1 -0.00057 0.00047 -0.00063
Cu1 0.00036 -0.00001 0.00107
Cu2 -0.00993 0.00700 -0.00203
Cu3 0.00108 0.00047 0.00079
Cu4 0.00030 0.00023 0.00462
Cu5 -0.00047 0.00002 0.00052
Cu6 0.01894 0.00674 -0.04336
Cu7 -0.00314 -0.00095 0.00205
Cu8 0.00072 -0.00007 -0.00134
Cu9 -0.00051 -0.00025 0.00042
Br1 0.00142 0.00027 0.00028
Br2 -0.00158 0.00009 0.00024
Br3 0.00137 -0.03785 -0.00775
Br4 0.00188 0.00092 -0.00012
Br5 0.00095 0.00245 -0.00001
Br6 -0.00016 -0.00106 0.00106
Br7 -0.00334 0.00229 0.00267
Br8 -0.00125 -0.00162 -0.00130
Br9 0.00064 -0.00107 -0.00012
Br10 0.00503 0.00072 -0.00041
Br11 -0.01359 0.01477 -0.02237
Br12 0.00427 0.00138 -0.01085
Br13 -0.04503 -0.00470 0.06582
Br14 -0.00177 -0.00411 -0.00048
Br15 0.00137 0.00101 0.00312
Br16 0.00014 -0.00044 -0.00001
Br17 -0.00044 0.00188 0.00047
Br18 -0.00149 -0.00179 0.00099
Br19 0.00038 -0.00006 0.00101
Br20 -0.00011 0.00034 -0.00035
Br21 0.01226 -0.03057 -0.02127
Br22 0.02365 0.00876 0.00779
Br23 0.00012 -0.00046 0.00113
Br24 -0.00021 -0.00019 0.00076
Br25 0.00253 0.00077 -0.00155
Br26 -0.00150 0.00005 0.00066
Br27 0.00087 0.00014 0.00026
Br28 -0.00251 0.00060 -0.00589
Br29 -0.00138 -0.00121 -0.00014
Br30 -0.00020 0.00010 -0.00024
Br31 -0.00036 0.00077 0.00025
Br32 -0.00016 0.00397 0.00029
Br33 0.00064 -0.00044 -0.00064
Br34 -0.00077 -0.00052 -0.00066
Br35 0.00229 0.00026 -0.00088
Br36 -0.00113 0.00007 0.00035
Pd1 0.00231 -0.00084 -0.00015
Pd2 0.01467 0.01348 -0.00632
Hg1 -0.00034 0.00075 0.00082
Hg2 -0.00061 0.00056 0.00464
Hg3 0.00093 0.00119 -0.00120
Hg4 -0.00057 0.00067 -0.00142
Hg5 0.00332 0.00025 0.00586
Hg6 -0.00038 0.00023 0.00078

Br21 moved by 0.00515 -0.01409 0.00001
Na1 -0.00050 0.00024 -0.00028
Na2 -0.00024 0.00051 0.00055
Na3 0.00449 -0.01152 -0.00463
Na4 -0.00313 -0.00019 0.00140
Na5 -0.00103 -0.00101 -0.00062
Na6 0.00012 0.00019 -0.00066
Na7 -0.00044 0.00024 0.00074
Na8 0.00368 -0.00707 -0.01149
Na9 0.00207 0.00051 -0.00043
Ca1 -0.00058 0.00092 0.00011
Cu1 -0.00060 -0.00042 0.00016
Cu2 -0.01027 0.00930 -0.00176
Cu3 0.00048 0.00092 -0.00024
Cu4 0.00072 -0.00035 0.00421
Cu5 -0.00066 0.00004 0.00068
Cu6 0.01891 0.00754 -0.04434
Cu7 -0.00328 -0.00084 0.00186
Cu8 0.00070 -0.00026 -0.00104
Cu9 -0.00081 -0.00001 0.00058
Br1 0.00108 0.00019 -0.00008
Br2 -0.00142 0.00000 0.00027
Br3 0.00133 -0.03859 -0.00749
Br4 0.00063 -0.00020 -0.00095
Br5 0.00127 0.00270 0.00015
Br6 -0.00232 0.00107 0.00149
Br7 0.00272 -0.00122 -0.00132
Br8 0.00018 -0.00180 -0.00061
Br9 0.00076 -0.00099 -0.00010
Br10 0.00504 0.00060 -0.00032
Br11 -0.01658 0.01271 -0.01632
Br12 0.00440 0.00124 -0.01054
Br13 -0.04288 -0.01034 0.06629
Br14 -0.00184 -0.00438 -0.00077
Br15 0.00156 0.00097 0.00384
Br16 0.00027 -0.00048 0.00000
Br17 0.00255 -0.00750 0.00086
Br18 -0.00160 -0.00146 0.00025
Br19 0.00025 -0.00021 0.00071
Br20 -0.00019 0.00034 -0.00048
Br21 -0.01160 0.03104 0.02000
Br22 0.02402 0.00864 0.00790
Br23 0.00007 -0.00040 0.00110
Br24 0.00003 -0.00026 0.00120
Br25 0.00200 0.00090 -0.00143
Br26 -0.00115 0.00061 -0.00089
Br27 -0.00050 -0.00088 0.00071
Br28 0.00201 0.00047 0.00051
Br29 -0.00156 -0.00140 -0.00027
Br30 0.00010 -0.00015 -0.00067
Br31 0.00156 0.00081 -0.00048
Br32 -0.00320 -0.00447 -0.00378
Br33 0.00087 -0.00057 -0.00108
Br34 -0.00099 -0.00056 -0.00062
Br35 0.00211 -0.00005 -0.00074
Br36 -0.00070 -0.00038 0.00062
Pd1 0.00116 -0.00017 -0.00080
Pd2 0.01482 0.01505 -0.00736
Hg1 -0.00132 0.00010 0.00135
Hg2 0.00344 -0.00217 0.00040
Hg3 0.00122 0.00135 -0.00032
Hg4 -0.00038 0.00042 -0.00149
Hg5 0.00287 0.00060 0.00544
Hg6 0.00029 0.00005 0.00103

Br21 moved by -0.00390 -0.00590 0.01323
Na1 -0.00022 0.00016 -0.00021
Na2 0.00018 0.00073 0.00087
Na3 -0.00051 0.00087 0.00638
Na4 -0.00301 -0.00040 0.00140
Na5 -0.00029 -0.00039 -0.00042
Na6 -0.00032 0.00014 -0.00074
Na7 -0.00036 0.00012 0.00052
Na8 -0.00222 0.00776 0.00814
Na9 0.00180 0.00094 -0.00083
Ca1 -0.00053 0.00010 -0.00096
Cu1 -0.00067 -0.00035 0.00011
Cu2 -0.01010 0.00837 -0.00194
Cu3 0.00045 0.00101 0.00011
Cu4 0.00101 -0.00026 0.00365
Cu5 -0.00056 -0.00006 0.00047
Cu6 0.01805 0.00760 -0.04377
Cu7 -0.00343 -0.00081 0.00191
Cu8 0.00075 -0.00013 -0.00131
Cu9 -0.00055 -0.00042 0.00027
Br1 0.00127 0.00018 0.00030
Br2 -0.00154 0.00003 0.00022
Br3 0.00142 -0.03820 -0.00779
Br4 0.00133 0.00030 -0.00100
Br5 0.00145 0.00253 0.00025
Br6 0.00217 0.00189 -0.00025
Br7 -0.00292 0.00260 0.00237
Br8 -0.00004 -0.00180 -0.00142
Br9 0.00070 -0.00093 0.00008
Br10 0.00492 0.00059 -0.00046
Br11 -0.01789 0.00780 -0.01111
Br12 0.00439 0.00132 -0.01077
Br13 -0.04337 -0.00818 0.06597
Br14 -0.00170 -0.00413 -0.00056
Br15 0.00159 0.00101 0.00358
Br16 0.00010 -0.00050 0.00009
Br17 0.00155 -0.00394 0.00066
Br18 -0.00119 -0.00154 0.00111
Br19 0.00045 -0.00006 0.00102
Br20 -0.00019 0.00025 -0.00039
Br21 0.04243 0.00604 -0.02594
Br22 0.02424 0.00866 0.00794
Br23 0.00015 -0.00044 0.00115
Br24 0.00011 -0.00055 0.00166
Br25 0.00164 0.00086 -0.00138
Br26 -0.00220 0.00023 0.00372
Br27 -0.00105 -0.00213 0.00146
Br28 0.00171 0.00069 -0.00185
Br29 -0.00150 -0.00155 0.00014
Br30 -0.00013 0.00021 -0.00027
Br31 -0.00077 0.00102 0.00056
Br32 -0.00125 -0.00054 -0.00304
Br33 0.00057 -0.00041 -0.00068
Br34 -0.00091 -0.00066 -0.00046
Br35 0.00221 0.00014 -0.00079
Br36 -0.00099 -0.00004 0.00031
Pd1 0.00163 -0.00084 -0.00003
Pd2 0.01476 0.01433 -0.00647
Hg1 0.00028 0.00119 0.00034
Hg2 -0.03546 -0.01285 0.00367
Hg3 0.00072 0.00092 -0.00061
Hg4 -0.00096 0.00061 -0.00098
Hg5 0.00286 0.00044 0.00570
Hg6 -0.00006 0.00045 0.00031

Br21 moved by 0.00390 0.00590 -0.01323
Na1 -0.00054 -0.00001 -0.00030
Na2 -0.00115 0.00019 0.00025
Na3 0.00261 -0.00628 0.00088
Na4 -0.00335 -0.00046 0.00141
Na5 -0.00114 -0.00090 -0.00076
Na6 -0.00040 0.00033 -0.00067
Na7 -0.00047 0.00029 0.00085
Na8 0.00363 -0.00725 -0.00953
Na9 0.00201 0.00026 -0.00008
Ca1 -0.00062 0.00127 0.00044
Cu1 0.00042 -0.00008 0.00112
Cu2 -0.01013 0.00791 -0.00185
Cu3 0.00111 0.00039 0.00045
Cu4 0.00000 0.00014 0.00520
Cu5 -0.00057 0.00013 0.00072
Cu6 0.01981 0.00668 -0.04395
Cu7 -0.00298 -0.00098 0.00200
Cu8 0.00067 -0.00020 -0.00107
Cu9 -0.00078 0.00016 0.00072
Br1 0.00122 0.00028 -0.00010
Br2 -0.00146 0.00007 0.00029
Br3 0.00127 -0.03825 -0.00745
Br4 0.00119 0.00043 -0.00006
Br5 0.00076 0.00261 -0.00010
Br6 -0.00466 -0.00190 0.00283
Br7 0.00228 -0.00156 -0.00102
Br8 -0.00100 -0.00163 -0.00046
Br9 0.00069 -0.00113 -0.00030
Br10 0.00515 0.00073 -0.00027
Br11 -0.01220 0.01986 -0.02778
Br12 0.00429 0.00130 -0.01062
Br13 -0.04450 -0.00696 0.06615
Br14 -0.00191 -0.00436 -0.00068
Br15 0.00134 0.00098 0.00338
Br16 0.00031 -0.00042 -0.00010
Br17 0.00051 -0.00149 0.00067
Br18 -0.00189 -0.00170 0.00012
Br19 0.00019 -0.00020 0.00070
Br20 -0.00011 0.00043 -0.00044
Br21 -0.04300 -0.00560 0.02448
Br22 0.02343 0.00874 0.00775
Br23 0.00004 -0.00042 0.00109
Br24 -0.00029 0.00010 0.00029
Br25 0.00290 0.00081 -0.00160
Br26 -0.00047 0.00045 -0.00380
Br27 0.00138 0.00133 -0.00047
Br28 -0.00218 0.00038 -0.00354
Br29 -0.00143 -0.00105 -0.00055
Br30 0.00004 -0.00025 -0.00064
Br31 0.00196 0.00057 -0.00078
Br32 -0.00214 -0.00002 -0.00049
Br33 0.00094 -0.00059 -0.00103
Br34 -0.00085 -0.00043 -0.00082
Br35 0.00219 0.00007 -0.00083
Br36 -0.00085 -0.00027 0.00066
Pd1 0.00185 -0.00017 -0.00092
Pd2 0.01473 0.01421 -0.00722
Hg1 -0.00193 -0.00034 0.00183
Hg2 0.03936 0.01145 0.00174
Hg3 0.00142 0.00161 -0.00091
Hg4 0.00001 0.00048 -0.00193
Hg5 0.00334 0.00041 0.00559
Hg6 -0.00003 -0.00016 0.00150

Br22 moved by 0.01500 0.00002 0.00002
Na1 -0.00034 0.00019 -0.00018
Na2 -0.00157 -0.00016 0.00050
Na3 0.00112 -0.00280 0.00366
Na4 -0.00373 -0.00064 0.00158
Na5 -0.00126 -0.00076 -0.00053
Na6 -0.00053 0.00023 -0.00070
Na7 -0.00087 0.00008 0.00066
Na8 0.00077 0.00077 -0.00048
Na9 0.00043 -0.00002 -0.00048
Ca1 -0.00170 0.00027 -0.00053
Cu1 -0.00013 -0.00012 -0.00031
Cu2 -0.00974 0.00837 -0.00122
Cu3 0.00075 0.00052 0.00026
Cu4 -0.00016 0.00036 0.00468
Cu5 0.00021 -0.00001 0.00064
Cu6 0.03891 0.01007 -0.02179
Cu7 0.00494 0.00228 -0.00797
Cu8 0.00077 0.00068 -0.00108
Cu9 -0.00054 -0.00018 0.00059
Br1 0.00109 -0.00002 -0.00011
Br2 -0.00145 0.00025 0.00030
Br3 0.00494 -0.03253 -0.00328
Br4 0.00124 0.00027 -0.00033
Br5 -0.00132 0.00167 -0.00032
Br6 -0.00037 0.00012 0.00169
Br7 -0.00029 0.00036 0.00075
Br8 0.00088 0.00081 -0.00407
Br9 0.00048 -0.00104 -0.00013
Br10 0.00517 0.00062 -0.00037
Br11 -0.00747 0.00955 -0.01498
Br12 0.00890 0.00004 -0.01328
Br13 -0.04381 -0.00764 0.06696
Br14 -0.00118 -0.00637 -0.00095
Br15 0.00963 -0.00053 0.00926
Br16 0.00319 0.00617 -0.00179
Br17 0.00088 -0.00268 0.00060
Br18 -0.00182 -0.00334 0.00077
Br19 0.00045 -0.00024 0.00071
Br20 -0.00013 0.00020 -0.00038
Br21 -0.00020 -0.00007 -0.00037
Br22 -0.05641 0.00259 -0.00503
Br23 0.00139 0.00151 0.00366
Br24 0.00891 -0.00418 -0.00349
Br25 0.00296 0.00095 -0.00158
Br26 -0.00016 0.00078 0.00003
Br27 0.00023 -0.00050 0.00035
Br28 -0.00005 0.00040 -0.00153
Br29 -0.00076 -0.00142 -0.00009
Br30 0.00002 0.00027 -0.00065
Br31 0.00058 0.00096 -0.00061
Br32 -0.00165 -0.00034 -0.00170
Br33 0.00123 0.00017 -0.00075
Br34 -0.00022 -0.00052 -0.00082
Br35 0.00224 -0.00008 -0.00133
Br36 -0.00083 -0.00025 0.00068
Pd1 0.00179 -0.00061 -0.00083
Pd2 0.01439 0.01438 -0.00803
Hg1 -0.00131 0.00030 0.00321
Hg2 0.00124 0.00023 0.00069
Hg3 0.00103 0.00209 -0.00085
Hg4 0.00253 0.00579 -0.00129
Hg5 0.01719 -0.00841 0.00023
Hg6 -0.00048 0.00111 0.00177

Br22 moved by -0.01500 -0.00002 -0.00002
Na1 -0.00041 -0.00004 -0.00034
Na2 0.00061 0.00108 0.00062
Na3 0.00101 -0.00270 0.00360
Na4 -0.00263 -0.00021 0.00123
Na5 -0.00017 -0.00053 -0.00066
Na6 -0.00020 0.00024 -0.00071
Na7 0.00005 0.00033 0.00070
Na8 0.00061 -0.00002 -0.00078
Na9 0.00340 0.00122 -0.00043
Ca1 0.00056 0.00112 0.00002
Cu1 -0.00013 -0.00031 0.00156
Cu2 -0.01051 0.00792 -0.00257
Cu3 0.00081 0.00089 0.00029
Cu4 0.00117 -0.00048 0.00416
Cu5 -0.00135 0.00008 0.00055
Cu6 -0.00005 0.00445 -0.06427
Cu7 -0.01103 -0.00380 0.01123
Cu8 0.00066 -0.00100 -0.00129
Cu9 -0.00078 -0.00008 0.00041
Br1 0.00140 0.00047 0.00030
Br2 -0.00155 -0.00016 0.00022
Br3 -0.00224 -0.04383 -0.01191
Br4 0.00128 0.00045 -0.00073
Br5 0.00355 0.00348 0.00055
Br6 -0.00220 -0.00016 0.00088
Br7 -0.00036 0.00070 0.00060
Br8 -0.00193 -0.00428 0.00222
Br9 0.00092 -0.00102 -0.00009
Br10 0.00488 0.00069 -0.00036
Br11 -0.02259 0.01786 -0.02367
Br12 -0.00034 0.00263 -0.00798
Br13 -0.04403 -0.00750 0.06510
Br14 -0.00243 -0.00209 -0.00029
Br15 -0.00690 0.00257 -0.00252
Br16 -0.00280 -0.00704 0.00176
Br17 0.00118 -0.00274 0.00073
Br18 -0.00127 0.00010 0.00046
Br19 0.00017 -0.00003 0.00101
Br20 -0.00017 0.00048 -0.00045
Br21 0.00029 0.00050 -0.00089
Br22 0.10383 0.01372 0.01956
Br23 -0.00120 -0.00240 -0.00146
Br24 -0.00889 0.00364 0.00531
Br25 0.00157 0.00073 -0.00140
Br26 -0.00250 -0.00012 -0.00025
Br27 0.00015 -0.00023 0.00062
Br28 -0.00044 0.00063 -0.00383
Br29 -0.00218 -0.00119 -0.00032
Br30 -0.00011 -0.00032 -0.00026
Br31 0.00063 0.00063 0.00037
Br32 -0.00175 -0.00018 -0.00181
Br33 0.00028 -0.00118 -0.00097
Br34 -0.00154 -0.00056 -0.00047
Br35 0.00217 0.00028 -0.00028
Br36 -0.00101 -0.00006 0.00028
Pd1 0.00169 -0.00040 -0.00013
Pd2 0.01511 0.01416 -0.00563
Hg1 -0.00034 0.00054 -0.00107
Hg2 0.00216 -0.00165 0.00432
Hg3 0.00111 0.00044 -0.00068
Hg4 -0.00353 -0.00487 -0.00162
Hg5 -0.01208 0.00996 0.01135
Hg6 0.00040 -0.00083 0.00006

Br22 moved by -0.00515 0.01409 -0.00001
Na1 -0.00036 0.00013 -0.00034
Na2 0.00024 0.00109 0.00066
Na3 0.00110 -0.00274 0.00375
Na4 -0.00328 -0.00069 0.00144
Na5 -0.00127 -0.00086 -0.00053
Na6 -0.00025 0.00021 -0.00071
Na7 -0.00093 0.00003 0.00064
Na8 0.00086 -0.00025 -0.00073
Na9 0.00285 0.00122 -0.00055
Ca1 -0.00099 0.00024 -0.00022
Cu1 -0.00010 -0.00032 0.00135
Cu2 -0.01044 0.00813 -0.00245
Cu3 0.00082 0.00091 0.00018
Cu4 0.00086 -0.00040 0.00408
Cu5 -0.00059 -0.00068 0.00096
Cu6 0.01681 0.00478 -0.04759
Cu7 -0.00213 0.00136 -0.00159
Cu8 0.00105 -0.00056 -0.00156
Cu9 -0.00086 -0.00004 0.00062
Br1 0.00121 0.00029 0.00028
Br2 -0.00134 0.00019 0.00024
Br3 0.00312 -0.03485 -0.00619
Br4 0.00112 0.00060 -0.00050
Br5 0.00155 0.00223 -0.00059
Br6 -0.00158 -0.00005 0.00093
Br7 -0.00032 0.00075 0.00062
Br8 0.00187 0.00044 -0.00503
Br9 0.00084 -0.00100 -0.00029
Br10 0.00482 0.00053 -0.00036
Br11 -0.02066 0.01650 -0.02145
Br12 0.00067 0.00179 -0.00857
Br13 -0.04346 -0.00770 0.06551
Br14 -0.00356 0.00058 -0.00034
Br15 -0.00468 0.00133 -0.00114
Br16 0.00425 0.00491 -0.00201
Br17 0.00119 -0.00272 0.00077
Br18 -0.00310 0.00285 0.00053
Br19 0.00030 0.00012 0.00094
Br20 -0.00032 0.00065 -0.00035
Br21 -0.00010 0.00029 -0.00084
Br22 0.04685 -0.02820 0.01491
Br23 0.00214 0.00129 0.00436
Br24 -0.00515 0.00120 0.00342
Br25 0.00211 0.00055 -0.00135
Br26 -0.00159 0.00021 -0.00028
Br27 0.00022 -0.00042 0.00049
Br28 -0.00042 0.00067 -0.00365
Br29 -0.00180 -0.00118 -0.00024
Br30 0.00014 0.00021 -0.00054
Br31 0.00056 0.00083 -0.00047
Br32 -0.00169 -0.00024 -0.00171
Br33 0.00104 0.00044 -0.00072
Br34 -0.00110 -0.00059 -0.00047
Br35 0.00219 0.00028 -0.00038
Br36 -0.00091 -0.00033 0.00069
Pd1 0.00156 -0.00049 -0.00056
Pd2 0.01470 0.01419 -0.00666
Hg1 -0.00071 0.00036 0.00112
Hg2 0.00205 -0.00136 0.00375
Hg3 0.00172 -0.00034 -0.00070
Hg4 0.00198 0.00539 -0.00128
Hg5 -0.00935 0.00855 0.01037
Hg6 0.00026 -0.00033 0.00030

Br22 moved by 0.00515 -0.01409 0.00001
Na1 -0.00040 0.00002 -0.00017
Na2 -0.00121 -0.00016 0.00046
Na3 0.00103 -0.00274 0.00351
Na4 -0.00307 -0.00016 0.00137
Na5 -0.00016 -0.00043 -0.00066
Na6 -0.00048 0.00026 -0.00070
Na7 0.00011 0.00038 0.00072
Na8 0.00052 0.00100 -0.00055
Na9 0.00097 -0.00002 -0.00035
Ca1 -0.00016 0.00115 -0.00030
Cu1 -0.00016 -0.00010 -0.00011
Cu2 -0.00978 0.00816 -0.00134
Cu3 0.00074 0.00049 0.00038
Cu4 0.00015 0.00028 0.00476
Cu5 -0.00055 0.00074 0.00025
Cu6 0.02089 0.00960 -0.04019
Cu7 -0.00433 -0.00323 0.00554
Cu8 0.00037 0.00022 -0.00081
Cu9 -0.00046 -0.00021 0.00037
Br1 0.00128 0.00017 -0.00008
Br2 -0.00166 -0.00010 0.00027
Br3 -0.00044 -0.04165 -0.00907
Br4 0.00139 0.00012 -0.00056
Br5 0.00069 0.00292 0.00077
Br6 -0.00100 0.00001 0.00163
Br7 -0.00033 0.00032 0.00074
Br8 -0.00296 -0.00389 0.00319
Br9 0.00056 -0.00106 0.00007
Br10 0.00525 0.00080 -0.00036
Br11 -0.00949 0.01100 -0.01726
Br12 0.00797 0.00084 -0.01279
Br13 -0.04442 -0.00744 0.06659
Br14 -0.00008 -0.00894 -0.00090
Br15 0.00754 0.00065 0.00803
Br16 -0.00379 -0.00581 0.00197
Br17 0.00086 -0.00271 0.00056
Br18 0.00007 -0.00625 0.00070
Br19 0.00033 -0.00039 0.00077
Br20 0.00003 0.00003 -0.00048
Br21 0.00020 0.00014 -0.00042
Br22 0.00215 0.04560 0.00072
Br23 -0.00197 -0.00217 -0.00216
Br24 0.00500 -0.00163 -0.00151
Br25 0.00242 0.00113 -0.00163
Br26 -0.00109 0.00045 0.00006
Br27 0.00015 -0.00031 0.00048
Br28 -0.00007 0.00037 -0.00169
Br29 -0.00113 -0.00143 -0.00018
Br30 -0.00024 -0.00026 -0.00038
Br31 0.00066 0.00075 0.00024
Br32 -0.00170 -0.00030 -0.00180
Br33 0.00047 -0.00144 -0.00100
Br34 -0.00066 -0.00049 -0.00082
Br35 0.00221 -0.00007 -0.00124
Br36 -0.00093 0.00002 0.00027
Pd1 0.00192 -0.00052 -0.00039
Pd2 0.01480 0.01436 -0.00702
Hg1 -0.00095 0.00048 0.00103
Hg2 0.00134 -0.00005 0.00127
Hg3 0.00045 0.00289 -0.00082
Hg4 -0.00315 -0.00454 -0.00163
Hg5 0.01462 -0.00742 0.00112
Hg6 -0.00034 0.00060 0.00153

Br22 moved by -0.00390 -0.00590 0.01323
Na1 -0.00038 -0.00049 -0.00069
Na2 -0.00019 0.00041 0.00071
Na3 0.00104 -0.00228 0.00308
Na4 -0.00315 -0.00038 0.00143
Na5 -0.00004 -0.00036 -0.00053
Na6 -0.00033 0.00025 -0.00094
Na7 -0.00011 0.00032 0.00086
Na8 0.00059 0.00048 -0.00064
Na9 0.00231 0.00058 -0.00013
Ca1 0.00067 0.00132 0.00010
Cu1 -0.00040 0.00054 0.00047
Cu2 -0.00982 0.00759 -0.00251
Cu3 0.00079 0.00065 0.00014
Cu4 0.00062 -0.00006 0.00480
Cu5 -0.00130 0.00056 0.00054
Cu6 0.03297 0.00798 -0.02676
Cu7 -0.01461 -0.00792 0.02230
Cu8 0.00049 -0.00074 -0.00101
Cu9 -0.00065 0.00000 0.00020
Br1 0.00123 0.00040 0.00018
Br2 -0.00153 -0.00001 0.00054
Br3 0.00280 -0.03737 -0.00680
Br4 0.00133 0.00031 -0.00077
Br5 0.00384 0.00352 0.00972
Br6 -0.00150 -0.00013 0.00146
Br7 -0.00033 0.00045 0.00070
Br8 -0.00384 -0.00596 0.00416
Br9 0.00078 -0.00123 0.00001
Br10 0.00494 0.00072 -0.00025
Br11 -0.01218 0.01334 -0.01851
Br12 0.00178 0.00204 -0.00804
Br13 -0.04476 -0.00688 0.07314
Br14 -0.00149 -0.00468 -0.00073
Br15 0.00236 0.00078 0.00456
Br16 -0.00574 -0.01038 0.00240
Br17 0.00108 -0.00263 0.00070
Br18 -0.00066 -0.00251 0.00034
Br19 0.00014 -0.00025 0.00074
Br20 -0.00003 0.00032 -0.00052
Br21 0.00025 0.00027 -0.00056
Br22 0.03498 0.02864 -0.05674
Br23 -0.00035 -0.00083 -0.00027
Br24 -0.00661 0.00279 0.00322
Br25 0.00197 0.00088 -0.00180
Br26 -0.00249 -0.00017 -0.00009
Br27 -0.00002 -0.00001 0.00078
Br28 -0.00023 0.00046 -0.00251
Br29 -0.00176 -0.00124 -0.00059
Br30 -0.00013 -0.00041 -0.00001
Br31 0.00062 0.00037 0.00085
Br32 -0.00171 -0.00017 -0.00193
Br33 0.00037 -0.00133 -0.00120
Br34 -0.00121 -0.00042 -0.00050
Br35 0.00204 0.00026 -0.00026
Br36 -0.00089 0.00002 0.00051
Pd1 0.00173 -0.00056 -0.00041
Pd2 0.01420 0.01413 -0.00719
Hg1 0.00041 0.00085 -0.00180
Hg2 0.00175 -0.00053 0.00221
Hg3 0.00099 0.00152 -0.00044
Hg4 -0.00264 -0.00331 -0.00179
Hg5 0.00176 0.00128 0.00559
Hg6 0.00023 -0.00076 0.00046

Br22 moved by 0.00390 0.00590 -0.01323
Na1 -0.00038 0.00065 0.00018
Na2 -0.00078 0.00051 0.00041
Na3 0.00109 -0.00320 0.00417
Na4 -0.00321 -0.00048 0.00138
Na5 -0.00139 -0.00093 -0.00066
Na6 -0.00040 0.00022 -0.00047
Na7 -0.00072 0.00009 0.00050
Na8 0.00079 0.00028 -0.00063
Na9 0.00150 0.00062 -0.00078
Ca1 -0.00183 0.00007 -0.00062
Cu1 0.00016 -0.00099 0.00076
Cu2 -0.01041 0.00868 -0.00128
Cu3 0.00078 0.00075 0.00042
Cu4 0.00039 -0.00007 0.00404
Cu5 0.00017 -0.00050 0.00066
Cu6 0.00560 0.00652 -0.06052
Cu7 0.00964 0.00685 -0.02048
Cu8 0.00093 0.00041 -0.00136
Cu9 -0.00067 -0.00025 0.00079
Br1 0.00126 0.00006 0.00002
Br2 -0.00147 0.00010 -0.00004
Br3 -0.00013 -0.03912 -0.00848
Br4 0.00119 0.00041 -0.00030
Br5 -0.00168 0.00161 -0.00983
Br6 -0.00109 0.00009 0.00110
Br7 -0.00032 0.00061 0.00065
Br8 0.00269 0.00240 -0.00591
Br9 0.00061 -0.00083 -0.00024
Br10 0.00513 0.00061 -0.00048
Br11 -0.01802 0.01419 -0.02023
Br12 0.00687 0.00060 -0.01328
Br13 -0.04312 -0.00824 0.05913
Br14 -0.00212 -0.00381 -0.00052
Br15 0.00057 0.00121 0.00242
Br16 0.00628 0.00969 -0.00245
Br17 0.00098 -0.00279 0.00063
Br18 -0.00242 -0.00074 0.00090
Br19 0.00050 -0.00002 0.00098
Br20 -0.00027 0.00036 -0.00030
Br21 -0.00015 0.00017 -0.00071
Br22 0.01046 -0.01208 0.07431
Br23 0.00054 -0.00003 0.00251
Br24 0.00653 -0.00329 -0.00130
Br25 0.00256 0.00080 -0.00118
Br26 -0.00015 0.00084 -0.00012
Br27 0.00039 -0.00074 0.00019
Br28 -0.00025 0.00058 -0.00282
Br29 -0.00118 -0.00137 0.00018
Br30 0.00004 0.00036 -0.00090
Br31 0.00060 0.00122 -0.00109
Br32 -0.00168 -0.00036 -0.00158
Br33 0.00114 0.00033 -0.00052
Br34 -0.00055 -0.00067 -0.00079
Br35 0.00236 -0.00005 -0.00136
Br36 -0.00095 -0.00033 0.00045
Pd1 0.00176 -0.00045 -0.00054
Pd2 0.01528 0.01441 -0.00648
Hg1 -0.00207 -0.00001 0.00396
Hg2 0.00165 -0.00088 0.00282
Hg3 0.00115 0.00102 -0.00108
Hg4 0.00163 0.00430 -0.00121
Hg5 0.00451 -0.00045 0.00560
Hg6 -0.00032 0.00104 0.00136

Br23 moved by 0.01500 0.00002 0.00002
Na1 -0.00012 0.00014 -0.00041
Na2 -0.00060 0.00071 0.00084
Na3 0.00113 -0.00284 0.00347
Na4 -0.00309 -0.00064 0.00167
Na5 -0.00065 -0.00067 -0.00020
Na6 -0.00036 0.00035 -0.00060
Na7 0.01836 0.00716 -0.00348
Na8 0.00057 0.00066 -0.00119
Na9 0.00160 0.00100 -0.00055
Ca1 -0.00032 -0.00005 -0.00043
Cu1 0.00017 -0.00028 0.00050
Cu2 -0.01012 0.00813 -0.00190
Cu3 0.00099 0.00089 0.00003
Cu4 -0.00031 -0.00022 0.00444
Cu5 -0.00065 -0.00005 0.00066
Cu6 0.01862 0.00717 -0.04415
Cu7 -0.00358 -0.00120 0.00231
Cu8 -0.00020 -0.00037 -0.00072
Cu9 -0.00104 -0.00023 0.00027
Br1 0.00545 -0.00057 -0.00221
Br2 -0.00150 0.00008 0.00016
Br3 0.00150 -0.03796 -0.00748
Br4 0.00102 0.00023 -0.00038
Br5 0.00283 0.00536 -0.00150
Br6 -0.00124 -0.00003 0.00119
Br7 -0.00022 0.00048 0.00072
Br8 -0.00247 -0.00185 -0.00437
Br9 0.00069 -0.00100 -0.00007
Br10 0.00506 0.00067 -0.00040
Br11 -0.01468 0.01377 -0.01939
Br12 0.00417 0.00128 -0.01065
Br13 -0.04392 -0.00758 0.06609
Br14 -0.00183 -0.00450 -0.00066
Br15 0.00129 0.00009 0.00321
Br16 0.00040 -0.00027 -0.00005
Br17 0.00105 -0.00271 0.00074
Br18 0.00444 -0.00462 0.00301
Br19 0.00016 -0.00097 0.00072
Br20 0.00039 0.00036 -0.00054
Br21 0.00006 0.00025 -0.00056
Br22 0.02512 0.01137 0.00891
Br23 -0.03806 -0.00934 -0.01029
Br24 0.00013 -0.00023 0.00094
Br25 0.00423 0.00011 -0.00302
Br26 -0.00132 0.00040 -0.00009
Br27 0.00048 -0.00050 0.00056
Br28 -0.00030 0.00048 -0.00270
Br29 -0.00153 -0.00133 -0.00021
Br30 0.00067 0.00092 0.00021
Br31 0.00073 0.00113 -0.00015
Br32 -0.00171 -0.00027 -0.00165
Br33 0.00081 0.00117 -0.00232
Br34 0.00203 -0.00077 0.00070
Br35 0.00250 0.00009 -0.00088
Br36 -0.00088 -0.00041 0.00116
Pd1 0.00188 -0.00031 -0.00064
Pd2 0.01473 0.01426 -0.00696
Hg1 -0.00137 0.00033 0.00129
Hg2 0.00158 -0.00069 0.00246
Hg3 0.00185 0.00240 -0.00094
Hg4 0.00281 0.00133 0.01868
Hg5 0.00406 0.00042 0.00583
Hg6 -0.00150 -0.00071 0.00093

Br23 moved by -0.01500 -0.00002 -0.00002
Na1 -0.00064 0.00001 -0.00012
Na2 -0.00038 0.00021 0.00028
Na3 0.00100 -0.00265 0.00379
Na4 -0.00328 -0.00022 0.00115
Na5 -0.00079 -0.00062 -0.00098
Na6 -0.00037 0.00012 -0.00081
Na7 -0.02037 -0.00727 0.00509
Na8 0.00082 0.00010 -0.00007
Na9 0.00221 0.00020 -0.00035
Ca1 -0.00084 0.00143 -0.00009
Cu1 -0.00041 -0.00015 0.00073
Cu2 -0.01011 0.00816 -0.00188
Cu3 0.00058 0.00051 0.00052
Cu4 0.00132 0.00009 0.00440
Cu5 -0.00048 0.00011 0.00053
Cu6 0.01923 0.00711 -0.04356
Cu7 -0.00283 -0.00059 0.00160
Cu8 0.00162 0.00004 -0.00165
Cu9 -0.00028 -0.00002 0.00072
Br1 -0.00282 0.00099 0.00232
Br2 -0.00150 0.00001 0.00035
Br3 0.00119 -0.03849 -0.00776
Br4 0.00150 0.00050 -0.00068
Br5 -0.00060 -0.00016 0.00162
Br6 -0.00134 -0.00001 0.00138
Br7 -0.00043 0.00058 0.00064
Br8 0.00137 -0.00158 0.00255
Br9 0.00071 -0.00106 -0.00016
Br10 0.00501 0.00065 -0.00033
Br11 -0.01551 0.01375 -0.01933
Br12 0.00451 0.00135 -0.01074
Br13 -0.04395 -0.00756 0.06603
Br14 -0.00178 -0.00398 -0.00059
Br15 0.00164 0.00190 0.00376
Br16 0.00001 -0.00064 0.00004
Br17 0.00100 -0.00271 0.00059
Br18 -0.00750 0.00137 -0.00173
Br19 0.00047 0.00070 0.00100
Br20 -0.00069 0.00032 -0.00029
Br21 0.00004 0.00019 -0.00070
Br22 0.02253 0.00602 0.00678
Br23 0.03961 0.00901 0.01287
Br24 -0.00032 -0.00022 0.00101
Br25 0.00027 0.00157 0.00008
Br26 -0.00134 0.00026 -0.00012
Br27 -0.00011 -0.00024 0.00040
Br28 -0.00018 0.00056 -0.00264
Br29 -0.00141 -0.00127 -0.00021
Br30 -0.00078 -0.00098 -0.00113
Br31 0.00049 0.00046 -0.00009
Br32 -0.00168 -0.00027 -0.00185
Br33 0.00071 -0.00216 0.00061
Br34 -0.00387 -0.00031 -0.00203
Br35 0.00191 0.00011 -0.00075
Br36 -0.00096 0.00012 -0.00022
Pd1 0.00161 -0.00071 -0.00030
Pd2 0.01476 0.01428 -0.00672
Hg1 -0.00030 0.00051 0.00089
Hg2 0.00181 -0.00072 0.00255
Hg3 0.00030 0.00013 -0.00059
Hg4 -0.00396 -0.00025 -0.02216
Hg5 0.00213 0.00043 0.00546
Hg6 0.00143 0.00098 0.00089

Br23 moved by -0.00515 0.01409 -0.00001
Na1 -0.00034 0.00007 -0.00022
Na2 -0.00041 0.00028 0.00046
Na3 0.00106 -0.00279 0.00354
Na4 -0.00315 -0.00069 0.00168
Na5 -0.00077 -0.00027 -0.00049
Na6 -0.00036 0.00018 -0.00077
Na7 -0.00022 0.00002 0.00061
Na8 0.00077 0.00024 -0.00034
Na9 0.00226 0.00038 -0.00041
Ca1 -0.00096 -0.00031 -0.00059
Cu1 -0.00014 -0.00049 0.00093
Cu2 -0.01010 0.00813 -0.00197
Cu3 0.00070 0.00072 0.00040
Cu4 0.00093 0.00012 0.00445
Cu5 -0.00056 -0.00003 0.00057
Cu6 0.01874 0.00713 -0.04413
Cu7 -0.00347 -0.00108 0.00227
Cu8 0.00106 0.00013 -0.00150
Cu9 -0.00085 -0.00023 0.00034
Br1 -0.00113 0.00043 0.00131
Br2 -0.00148 0.00004 0.00017
Br3 0.00145 -0.03799 -0.00753
Br4 0.00122 0.00043 -0.00068
Br5 0.00357 0.00517 -0.00148
Br6 -0.00129 -0.00003 0.00134
Br7 -0.00030 0.00050 0.00057
Br8 0.00018 -0.00443 0.00045
Br9 0.00070 -0.00099 -0.00009
Br10 0.00506 0.00070 -0.00036
Br11 -0.01529 0.01371 -0.01927
Br12 0.00433 0.00136 -0.01063
Br13 -0.04393 -0.00755 0.06609
Br14 -0.00191 -0.00386 -0.00061
Br15 0.00074 0.00372 0.00396
Br16 0.00035 -0.00023 0.00003
Br17 0.00102 -0.00271 0.00066
Br18 -0.00526 -0.00055 -0.00074
Br19 -0.00051 0.00221 0.00074
Br20 -0.00029 0.00031 -0.00035
Br21 0.00004 0.00017 -0.00069
Br22 0.02522 0.01017 0.00866
Br23 0.00481 -0.01231 0.00644
Br24 -0.00013 -0.00034 0.00096
Br25 0.00088 0.00093 -0.00066
Br26 -0.00131 0.00043 -0.00005
Br27 0.00015 -0.00048 0.00035
Br28 -0.00024 0.00050 -0.00269
Br29 -0.00156 -0.00097 -0.00025
Br30 0.00051 0.00043 0.00005
Br31 0.00067 0.00113 -0.00020
Br32 -0.00166 -0.00038 -0.00181
Br33 0.00214 0.00152 -0.00250
Br34 -0.00250 -0.00063 -0.00126
Br35 0.00210 0.00007 -0.00066
Br36 -0.00090 -0.00023 0.00027
Pd1 0.00170 -0.00053 -0.00037
Pd2 0.01471 0.01426 -0.00690
Hg1 -0.00138 0.00030 0.00117
Hg2 0.00173 -0.00063 0.00254
Hg3 0.00141 0.00042 -0.00009
Hg4 -0.00156 0.00392 -0.00646
Hg5 0.00317 -0.00020 0.00493
Hg6 0.00061 0.00068 0.00083

Br23 moved by 0.00515 -0.01409 0.00001
Na1 -0.00042 0.00008 -0.00029
Na2 -0.00056 0.00064 0.00066
Na3 0.00107 -0.00270 0.00372
Na4 -0.00322 -0.00017 0.00114
Na5 -0.00067 -0.00102 -0.00069
Na6 -0.00037 0.00029 -0.00064
Na7 -0.00047 0.00044 0.00072
Na8 0.00061 0.00051 -0.00092
Na9 0.00156 0.00082 -0.00050
Ca1 -0.00019 0.00169 0.00007
Cu1 -0.00010 0.00006 0.00031
Cu2 -0.01013 0.00815 -0.00181
Cu3 0.00087 0.00068 0.00015
Cu4 0.00008 -0.00025 0.00439
Cu5 -0.00057 0.00010 0.00062
Cu6 0.01912 0.00715 -0.04358
Cu7 -0.00295 -0.00071 0.00164
Cu8 0.00037 -0.00046 -0.00088
Cu9 -0.00048 -0.00002 0.00066
Br1 0.00367 0.00003 -0.00113
Br2 -0.00151 0.00005 0.00034
Br3 0.00124 -0.03845 -0.00771
Br4 0.00130 0.00030 -0.00038
Br5 -0.00129 0.00002 0.00159
Br6 -0.00129 -0.00001 0.00123
Br7 -0.00035 0.00057 0.00079
Br8 -0.00126 0.00101 -0.00225
Br9 0.00070 -0.00107 -0.00013
Br10 0.00502 0.00063 -0.00037
Br11 -0.01490 0.01381 -0.01945
Br12 0.00434 0.00127 -0.01076
Br13 -0.04394 -0.00759 0.06603
Br14 -0.00170 -0.00462 -0.00064
Br15 0.00216 -0.00162 0.00302
Br16 0.00006 -0.00068 -0.00004
Br17 0.00104 -0.00272 0.00066
Br18 0.00216 -0.00267 0.00199
Br19 0.00118 -0.00258 0.00098
Br20 -0.00001 0.00037 -0.00048
Br21 0.00006 0.00026 -0.00057
Br22 0.02244 0.00721 0.00703
Br23 -0.00469 0.01132 -0.00338
Br24 -0.00006 -0.00011 0.00099
Br25 0.00365 0.00074 -0.00230
Br26 -0.00135 0.00023 -0.00017
Br27 0.00022 -0.00026 0.00062
Br28 -0.00024 0.00054 -0.00264
Br29 -0.00138 -0.00163 -0.00017
Br30 -0.00061 -0.00048 -0.00096
Br31 0.00055 0.00046 -0.00004
Br32 -0.00173 -0.00016 -0.00170
Br33 -0.00064 -0.00251 0.00081
Br34 0.00071 -0.00046 -0.00004
Br35 0.00230 0.00013 -0.00096
Br36 -0.00095 -0.00005 0.00068
Pd1 0.00179 -0.00049 -0.00058
Pd2 0.01478 0.01428 -0.00678
Hg1 -0.00029 0.00054 0.00101
Hg2 0.00166 -0.00078 0.00248
Hg3 0.00073 0.00211 -0.00144
Hg4 0.00056 -0.00280 0.00271
Hg5 0.00302 0.00104 0.00635
Hg6 -0.00069 -0.00040 0.00099

Br23 moved by -0.00390 -0.00590 0.01323
Na1 -0.00032 0.00014 -0.00077
Na2 -0.00047 0.00026 0.00031
Na3 0.00109 -0.00284 0.00340
Na4 -0.00331 -0.00004 0.00086
Na5 -0.00019 -0.00063 -0.00110
Na6 -0.00042 0.00005 -0.00092
Na7 -0.01395 -0.00467 0.00409
Na8 0.00053 0.00063 -0.00100
Na9 0.00177 0.00060 0.00000
Ca1 -0.00072 0.00129 0.00123
Cu1 -0.00045 0.00028 0.00048
Cu2 -0.01004 0.00814 -0.00213
Cu3 0.00079 0.00095 -0.00008
Cu4 0.00098 0.00006 0.00458
Cu5 -0.00050 0.00017 0.00076
Cu6 0.01903 0.00700 -0.04371
Cu7 -0.00291 -0.00062 0.00217
Cu8 0.00094 -0.00030 -0.00086
Cu9 -0.00080 -0.00027 0.00022
Br1 -0.00243 0.00026 0.00079
Br2 -0.00168 0.00006 0.00041
Br3 0.00141 -0.03812 -0.00742
Br4 0.00135 0.00022 -0.00043
Br5 -0.00274 -0.00174 0.00155
Br6 -0.00140 -0.00003 0.00146
Br7 -0.00027 0.00020 0.00108
Br8 0.00297 -0.00062 -0.00430
Br9 0.00058 -0.00107 -0.00012
Br10 0.00508 0.00070 -0.00026
Br11 -0.01534 0.01392 -0.01913
Br12 0.00432 0.00138 -0.01065
Br13 -0.04384 -0.00756 0.06604
Br14 -0.00183 -0.00455 -0.00070
Br15 0.00155 0.00026 0.00291
Br16 0.00015 -0.00063 -0.00034
Br17 0.00099 -0.00264 0.00067
Br18 0.00353 -0.00372 0.00194
Br19 0.00055 -0.00072 0.00018
Br20 -0.00004 0.00023 -0.00072
Br21 0.00022 0.00030 -0.00053
Br22 0.02498 0.01088 0.00808
Br23 0.00317 0.00872 -0.13040
Br24 -0.00015 -0.00020 0.00064
Br25 0.00006 0.00166 -0.00086
Br26 -0.00107 0.00032 -0.00014
Br27 0.00023 -0.00055 0.00089
Br28 -0.00020 0.00043 -0.00254
Br29 -0.00131 -0.00146 -0.00038
Br30 0.00030 0.00050 -0.00058
Br31 0.00061 0.00018 0.00127
Br32 -0.00169 -0.00026 -0.00152
Br33 -0.00163 -0.00552 0.00116
Br34 0.00084 -0.00031 -0.00044
Br35 0.00198 0.00042 -0.00032
Br36 -0.00041 -0.00098 0.00380
Pd1 0.00167 0.00026 -0.00103
Pd2 0.01457 0.01422 -0.00705
Hg1 0.00021 0.00107 0.00091
Hg2 0.00160 -0.00065 0.00213
Hg3 0.00100 0.00212 -0.00027
Hg4 0.00744 0.00217 0.11941
Hg5 0.00361 0.00043 0.00631
Hg6 0.00003 0.00023 0.00101

Br23 moved by 0.00390 0.00590 -0.01323
Na1 -0.00044 0.00001 0.00027
Na2 -0.00051 0.00066 0.00082
Na3 0.00103 -0.00264 0.00385
Na4 -0.00306 -0.00081 0.00195
Na5 -0.00123 -0.00066 -0.00007
Na6 -0.00031 0.00043 -0.00048
Na7 0.01277 0.00500 -0.00278
Na8 0.00086 0.00012 -0.00026
Na9 0.00205 0.00060 -0.00091
Ca1 -0.00044 0.00008 -0.00174
Cu1 0.00022 -0.00072 0.00076
Cu2 -0.01019 0.00815 -0.00165
Cu3 0.00078 0.00045 0.00063
Cu4 0.00003 -0.00018 0.00426
Cu5 -0.00063 -0.00011 0.00043
Cu6 0.01883 0.00728 -0.04400
Cu7 -0.00351 -0.00117 0.00174
Cu8 0.00048 -0.00002 -0.00152
Cu9 -0.00053 0.00001 0.00077
Br1 0.00498 0.00019 -0.00059
Br2 -0.00132 0.00003 0.00010
Br3 0.00128 -0.03833 -0.00782
Br4 0.00117 0.00051 -0.00064
Br5 0.00508 0.00703 -0.00144
Br6 -0.00118 0.00000 0.00110
Br7 -0.00039 0.00088 0.00026
Br8 -0.00398 -0.00275 0.00267
Br9 0.00082 -0.00099 -0.00010
Br10 0.00499 0.00063 -0.00047
Br11 -0.01485 0.01360 -0.01959
Br12 0.00436 0.00125 -0.01074
Br13 -0.04404 -0.00759 0.06608
Br14 -0.00179 -0.00394 -0.00055
Br15 0.00138 0.00172 0.00406
Br16 0.00026 -0.00028 0.00034
Br17 0.00107 -0.00279 0.00066
Br18 -0.00657 0.00047 -0.00070
Br19 0.00008 0.00046 0.00153
Br20 -0.00025 0.00045 -0.00010
Br21 -0.00012 0.00014 -0.00074
Br22 0.02268 0.00651 0.00761
Br23 -0.00413 -0.01022 0.12653
Br24 -0.00003 -0.00025 0.00131
Br25 0.00445 0.00002 -0.00211
Br26 -0.00158 0.00034 -0.00007
Br27 0.00015 -0.00019 0.00007
Br28 -0.00029 0.00060 -0.00279
Br29 -0.00162 -0.00115 -0.00004
Br30 -0.00038 -0.00053 -0.00032
Br31 0.00061 0.00142 -0.00152
Br32 -0.00170 -0.00028 -0.00198
Br33 0.00308 0.00442 -0.00283
Br34 -0.00259 -0.00078 -0.00083
Br35 0.00242 -0.00022 -0.00131
Br36 -0.00145 0.00070 -0.00298
Pd1 0.00182 -0.00130 0.00009
Pd2 0.01492 0.01432 -0.00663
Hg1 -0.00191 -0.00023 0.00127
Hg2 0.00179 -0.00077 0.00289
Hg3 0.00115 0.00041 -0.00124
Hg4 -0.00703 -0.00042 -0.11632
Hg5 0.00258 0.00042 0.00499
Hg6 -0.00013 0.00003 0.00080

Br24 moved by 0.01500 0.00002 0.00002
Na1 -0.00040 -0.00014 -0.00082
Na2 -0.00060 0.00015 0.00012
Na3 0.00114 -0.00283 0.00378
Na4 -0.00318 -0.00047 0.00127
Na5 -0.00090 -0.00035 -0.00098
Na6 -0.00025 0.00006 -0.00103
Na7 -0.00087 0.00055 0.00074
Na8 0.00091 0.00042 -0.00043
Na9 0.01274 0.00406 -0.00072
Ca1 -0.00027 0.00046 -0.00026
Cu1 -0.00085 0.00022 0.00063
Cu2 -0.01002 0.00820 -0.00177
Cu3 0.00013 0.00019 0.00084
Cu4 0.00109 0.00224 0.00299
Cu5 -0.00063 0.00098 0.00078
Cu6 0.01971 0.00706 -0.04353
Cu7 0.01395 -0.01599 0.00302
Cu8 0.00020 0.00365 -0.00244
Cu9 -0.00044 -0.00002 0.00053
Br1 0.00268 0.00335 0.00394
Br2 -0.00133 0.00013 0.00035
Br3 0.00126 -0.03828 -0.00762
Br4 0.00150 0.00058 -0.00077
Br5 0.00822 0.00034 0.00601
Br6 -0.00124 0.00001 0.00146
Br7 -0.00040 0.00073 0.00056
Br8 -0.00021 -0.00159 -0.00102
Br9 0.00064 -0.00124 -0.00011
Br10 0.00508 0.00069 -0.00023
Br11 -0.01620 0.01367 -0.01652
Br12 0.00492 0.00126 -0.01125
Br13 -0.04400 -0.00755 0.06605
Br14 -0.00175 -0.00454 -0.00068
Br15 0.00192 0.00107 0.00368
Br16 0.00203 -0.00356 0.00012
Br17 0.00091 -0.00266 0.00052
Br18 0.00019 0.00145 -0.00144
Br19 0.00046 -0.00009 0.00090
Br20 0.00198 -0.00388 -0.00023
Br21 0.00005 0.00008 -0.00046
Br22 0.03262 0.00658 0.00215
Br23 0.00032 -0.00039 0.00114
Br24 -0.06038 0.01017 -0.00032
Br25 0.00600 -0.00003 0.00078
Br26 -0.00093 0.00230 -0.00164
Br27 -0.00017 -0.00054 0.00037
Br28 0.00057 0.00046 -0.00203
Br29 -0.00102 -0.00028 0.00023
Br30 -0.00010 -0.00013 -0.00049
Br31 0.00048 0.00065 -0.00020
Br32 -0.00159 -0.00015 -0.00160
Br33 0.00093 -0.00060 -0.00087
Br34 0.00305 -0.00161 -0.00362
Br35 0.00203 -0.00002 -0.00084
Br36 -0.00021 -0.00038 0.00054
Pd1 0.00161 -0.00045 -0.00055
Pd2 0.01476 0.01432 -0.00686
Hg1 0.00052 0.00010 0.00283
Hg2 0.00156 -0.00038 0.00173
Hg3 0.00054 0.00066 -0.00076
Hg4 -0.00128 0.00008 -0.00133
Hg5 0.00124 0.00138 0.00567
Hg6 0.00125 -0.00013 -0.00031

Br24 moved by -0.01500 -0.00002 -0.00002
Na1 -0.00037 0.00029 0.00031
Na2 -0.00038 0.00076 0.00099
Na3 0.00099 -0.00266 0.00347
Na4 -0.00318 -0.00039 0.00155
Na5 -0.00053 -0.00093 -0.00021
Na6 -0.00049 0.00042 -0.00038
Na7 0.00004 -0.00013 0.00063
Na8 0.00047 0.00034 -0.00084
Na9 -0.00824 -0.00258 -0.00020
Ca1 -0.00086 0.00093 -0.00025
Cu1 0.00061 -0.00067 0.00060
Cu2 -0.01021 0.00809 -0.00201
Cu3 0.00142 0.00120 -0.00027
Cu4 -0.00007 -0.00239 0.00586
Cu5 -0.00051 -0.00090 0.00042
Cu6 0.01814 0.00722 -0.04418
Cu7 -0.02185 0.01573 0.00070
Cu8 0.00128 -0.00406 0.00007
Cu9 -0.00088 -0.00023 0.00047
Br1 -0.00019 -0.00290 -0.00376
Br2 -0.00167 -0.00003 0.00015
Br3 0.00143 -0.03817 -0.00762
Br4 0.00102 0.00015 -0.00030
Br5 -0.00615 0.00485 -0.00601
Br6 -0.00134 -0.00005 0.00110
Br7 -0.00025 0.00034 0.00080
Br8 -0.00084 -0.00184 -0.00087
Br9 0.00075 -0.00082 -0.00011
Br10 0.00499 0.00063 -0.00050
Br11 -0.01400 0.01385 -0.02225
Br12 0.00375 0.00137 -0.01013
Br13 -0.04387 -0.00759 0.06607
Br14 -0.00186 -0.00394 -0.00056
Br15 0.00100 0.00091 0.00328
Br16 -0.00163 0.00264 -0.00014
Br17 0.00114 -0.00276 0.00081
Br18 -0.00328 -0.00472 0.00270
Br19 0.00017 -0.00018 0.00081
Br20 -0.00230 0.00457 -0.00060
Br21 0.00005 0.00035 -0.00080
Br22 0.01482 0.01088 0.01370
Br23 -0.00013 -0.00048 0.00110
Br24 0.06110 -0.01240 0.00250
Br25 -0.00136 0.00168 -0.00369
Br26 -0.00175 -0.00163 0.00141
Br27 0.00054 -0.00019 0.00060
Br28 -0.00106 0.00058 -0.00332
Br29 -0.00191 -0.00230 -0.00064
Br30 0.00001 0.00007 -0.00042
Br31 0.00074 0.00093 -0.00004
Br32 -0.00180 -0.00038 -0.00190
Br33 0.00057 -0.00041 -0.00085
Br34 -0.00468 0.00050 0.00223
Br35 0.00237 0.00023 -0.00078
Br36 -0.00162 0.00007 0.00042
Pd1 0.00187 -0.00056 -0.00040
Pd2 0.01473 0.01422 -0.00682
Hg1 -0.00216 0.00073 -0.00067
Hg2 0.00184 -0.00104 0.00329
Hg3 0.00161 0.00188 -0.00076
Hg4 0.00032 0.00102 -0.00158
Hg5 0.00497 -0.00055 0.00563
Hg6 -0.00135 0.00044 0.00220

Br24 moved by -0.00515 0.01409 -0.00001
Na1 -0.00048 0.00098 -0.00016
Na2 -0.00043 0.00093 0.00045
Na3 0.00110 -0.00308 0.00403
Na4 -0.00315 -0.00063 0.00114
Na5 -0.00052 -0.00084 -0.00038
Na6 -0.00001 -0.00028 -0.00106
Na7 0.00019 0.00008 0.00055
Na8 0.00071 0.00016 -0.00041
Na9 0.00072 0.00140 -0.00056
Ca1 -0.00148 -0.00082 -0.00046
Cu1 0.00021 -0.00049 0.00074
Cu2 -0.01022 0.00809 -0.00206
Cu3 0.00117 0.00107 0.00019
Cu4 -0.00232 -0.00061 0.00170
Cu5 0.00028 -0.00227 0.00039
Cu6 0.01824 0.00735 -0.04428
Cu7 -0.02132 0.01385 -0.00056
Cu8 0.00812 0.02459 0.00121
Cu9 -0.00075 -0.00027 0.00049
Br1 0.00436 0.00483 0.00586
Br2 -0.00176 -0.00007 0.00021
Br3 0.00142 -0.03834 -0.00758
Br4 0.00146 0.00076 -0.00071
Br5 -0.00450 0.00428 -0.00414
Br6 -0.00142 -0.00001 0.00117
Br7 -0.00026 0.00016 0.00086
Br8 -0.00064 -0.00193 -0.00094
Br9 0.00057 -0.00056 -0.00032
Br10 0.00508 0.00070 -0.00015
Br11 -0.01447 0.01303 -0.02416
Br12 0.00394 0.00140 -0.01017
Br13 -0.04388 -0.00760 0.06608
Br14 -0.00217 -0.00341 -0.00048
Br15 0.00138 0.00105 0.00341
Br16 -0.00331 0.00962 0.00084
Br17 0.00121 -0.00280 0.00074
Br18 0.00171 0.00210 -0.00172
Br19 0.00063 0.00014 0.00103
Br20 -0.00492 0.01261 -0.00025
Br21 0.00015 0.00034 -0.00097
Br22 0.01705 0.00950 0.01204
Br23 0.00001 -0.00056 0.00109
Br24 0.03286 -0.07868 0.00302
Br25 -0.00030 0.00098 -0.00295
Br26 -0.00046 0.00334 -0.00223
Br27 0.00011 -0.00044 0.00030
Br28 -0.00091 0.00052 -0.00337
Br29 -0.00064 -0.00019 0.00065
Br30 -0.00020 0.00048 -0.00050
Br31 0.00050 0.00101 -0.00009
Br32 -0.00142 -0.00010 -0.00154
Br33 0.00065 0.00000 -0.00070
Br34 -0.00343 -0.00027 0.00065
Br35 0.00218 0.00019 -0.00096
Br36 -0.00155 0.00005 0.00030
Pd1 0.00192 -0.00060 -0.00039
Pd2 0.01465 0.01440 -0.00701
Hg1 -0.00092 0.00179 -0.00153
Hg2 0.00181 -0.00122 0.00338
Hg3 0.00065 -0.00018 -0.00084
Hg4 -0.00057 0.00157 -0.00139
Hg5 0.00438 -0.00067 0.00530
Hg6 -0.00101 0.00356 0.00717

Br24 moved by 0.00515 -0.01409 0.00001
Na1 -0.00029 -0.00083 -0.00035
Na2 -0.00054 0.00000 0.00068
Na3 0.00103 -0.00241 0.00323
Na4 -0.00321 -0.00023 0.00167
Na5 -0.00091 -0.00046 -0.00080
Na6 -0.00073 0.00075 -0.00034
Na7 -0.00102 0.00033 0.00082
Na8 0.00067 0.00059 -0.00086
Na9 0.00307 -0.00020 -0.00035
Ca1 0.00032 0.00220 -0.00006
Cu1 -0.00046 0.00005 0.00049
Cu2 -0.01000 0.00820 -0.00173
Cu3 0.00040 0.00033 0.00037
Cu4 0.00351 0.00029 0.00743
Cu5 -0.00136 0.00235 0.00082
Cu6 0.01961 0.00694 -0.04342
Cu7 0.01283 -0.01425 0.00416
Cu8 -0.00746 -0.02713 -0.00379
Cu9 -0.00057 0.00002 0.00051
Br1 -0.00199 -0.00445 -0.00577
Br2 -0.00124 0.00017 0.00030
Br3 0.00128 -0.03811 -0.00766
Br4 0.00106 -0.00004 -0.00035
Br5 0.00658 0.00086 0.00420
Br6 -0.00116 -0.00002 0.00139
Br7 -0.00039 0.00091 0.00049
Br8 -0.00041 -0.00150 -0.00095
Br9 0.00082 -0.00150 0.00010
Br10 0.00499 0.00063 -0.00058
Br11 -0.01572 0.01450 -0.01460
Br12 0.00473 0.00123 -0.01121
Br13 -0.04399 -0.00754 0.06604
Br14 -0.00145 -0.00508 -0.00076
Br15 0.00155 0.00093 0.00356
Br16 0.00364 -0.01026 -0.00080
Br17 0.00085 -0.00263 0.00059
Br18 -0.00485 -0.00540 0.00300
Br19 0.00000 -0.00040 0.00069
Br20 0.00478 -0.01226 -0.00054
Br21 -0.00005 0.00010 -0.00029
Br22 0.03053 0.00788 0.00371
Br23 0.00018 -0.00030 0.00115
Br24 -0.03030 0.07937 -0.00060
Br25 0.00488 0.00071 0.00000
Br26 -0.00214 -0.00262 0.00197
Br27 0.00027 -0.00030 0.00067
Br28 0.00042 0.00052 -0.00198
Br29 -0.00228 -0.00242 -0.00106
Br30 0.00011 -0.00053 -0.00041
Br31 0.00072 0.00055 -0.00013
Br32 -0.00197 -0.00043 -0.00197
Br33 0.00086 -0.00100 -0.00102
Br34 0.00175 -0.00079 -0.00196
Br35 0.00221 0.00004 -0.00064
Br36 -0.00028 -0.00036 0.00066
Pd1 0.00156 -0.00041 -0.00056
Pd2 0.01484 0.01414 -0.00667
Hg1 -0.00073 -0.00093 0.00363
Hg2 0.00159 -0.00020 0.00165
Hg3 0.00150 0.00272 -0.00069
Hg4 -0.00039 -0.00047 -0.00152
Hg5 0.00182 0.00151 0.00599
Hg6 0.00095 -0.00334 -0.00553

Br24 moved by -0.00390 -0.00590 0.01323
Na1 -0.00048 -0.00023 -0.00046
Na2 -0.00069 0.00011 0.00061
Na3 0.00100 -0.00253 0.00318
Na4 -0.00316 -0.00039 0.00145
Na5 -0.00079 -0.00044 -0.00069
Na6 -0.00042 0.00020 -0.00087
Na7 -0.00059 0.00005 0.00110
Na8 0.00058 0.00061 -0.00086
Na9 -0.00294 -0.00154 -0.00029
Ca1 -0.00042 0.00140 0.00039
Cu1 -0.00010 -0.00015 0.00067
Cu2 -0.01009 0.00807 -0.00201
Cu3 0.00099 0.00069 -0.00002
Cu4 0.00303 -0.00100 0.00709
Cu5 -0.00060 0.00092 0.00078
Cu6 0.01923 0.00666 -0.04382
Cu7 -0.00124 -0.00344 0.00035
Cu8 -0.00278 -0.00873 -0.00620
Cu9 -0.00064 -0.00008 0.00046
Br1 0.00132 -0.00043 -0.00054
Br2 -0.00134 0.00011 0.00031
Br3 0.00134 -0.03815 -0.00755
Br4 0.00103 0.00006 -0.00012
Br5 0.00353 0.00253 0.00196
Br6 -0.00075 0.00000 0.00154
Br7 -0.00027 0.00060 0.00053
Br8 -0.00051 -0.00174 -0.00094
Br9 0.00065 -0.00124 -0.00009
Br10 0.00506 0.00077 -0.00030
Br11 -0.01483 0.01305 -0.00550
Br12 0.00414 0.00138 -0.01062
Br13 -0.04394 -0.00753 0.06603
Br14 -0.00171 -0.00447 -0.00068
Br15 0.00117 0.00092 0.00314
Br16 0.00098 -0.00259 -0.00057
Br17 0.00082 -0.00272 0.00065
Br18 -0.00492 -0.00623 0.00308
Br19 0.00010 -0.00029 0.00045
Br20 0.00186 -0.00545 -0.00106
Br21 -0.00052 -0.00018 -0.00020
Br22 0.01916 0.01014 0.00994
Br23 0.00001 -0.00042 0.00077
Br24 0.00983 0.02976 -0.02700
Br25 0.00380 0.00059 -0.00097
Br26 -0.00283 -0.00378 0.00198
Br27 0.00053 -0.00051 0.00212
Br28 -0.00008 0.00038 -0.00225
Br29 -0.00163 -0.00145 -0.00058
Br30 0.00009 -0.00021 -0.00049
Br31 0.00074 0.00067 -0.00013
Br32 -0.00176 -0.00018 -0.00153
Br33 0.00077 -0.00072 -0.00100
Br34 -0.00425 0.00041 0.00038
Br35 0.00225 0.00007 -0.00084
Br36 -0.00108 -0.00019 0.00102
Pd1 0.00171 -0.00038 -0.00074
Pd2 0.01473 0.01418 -0.00692
Hg1 -0.00073 -0.00161 0.00561
Hg2 0.00130 0.00046 0.00070
Hg3 0.00160 0.00230 -0.00057
Hg4 -0.00008 0.00049 -0.00114
Hg5 0.00404 0.00007 0.00606
Hg6 -0.00118 0.00135 0.00519

Br24 moved by 0.00390 0.00590 -0.01323
Na1 -0.00028 0.00039 -0.00005
Na2 -0.00028 0.00081 0.00051
Na3 0.00113 -0.00296 0.00409
Na4 -0.00320 -0.00046 0.00137
Na5 -0.00064 -0.00085 -0.00049
Na6 -0.00032 0.00027 -0.00055
Na7 -0.00023 0.00036 0.00026
Na8 0.00080 0.00014 -0.00041
Na9 0.00685 0.00277 -0.00057
Ca1 -0.00073 -0.00003 -0.00092
Cu1 -0.00015 -0.00028 0.00056
Cu2 -0.01013 0.00822 -0.00177
Cu3 0.00058 0.00072 0.00057
Cu4 -0.00179 0.00060 0.00197
Cu5 -0.00054 -0.00085 0.00042
Cu6 0.01862 0.00763 -0.04387
Cu7 -0.00517 0.00161 0.00363
Cu8 0.00413 0.00809 0.00360
Cu9 -0.00068 -0.00018 0.00054
Br1 0.00119 0.00090 0.00079
Br2 -0.00166 -0.00002 0.00020
Br3 0.00135 -0.03830 -0.00769
Br4 0.00149 0.00066 -0.00094
Br5 -0.00133 0.00258 -0.00181
Br6 -0.00181 -0.00004 0.00102
Br7 -0.00038 0.00046 0.00081
Br8 -0.00054 -0.00169 -0.00095
Br9 0.00074 -0.00082 -0.00013
Br10 0.00501 0.00055 -0.00043
Br11 -0.01533 0.01445 -0.03283
Br12 0.00453 0.00125 -0.01076
Br13 -0.04393 -0.00762 0.06609
Br14 -0.00190 -0.00402 -0.00057
Br15 0.00176 0.00106 0.00383
Br16 -0.00055 0.00166 0.00057
Br17 0.00124 -0.00271 0.00068
Br18 0.00177 0.00290 -0.00180
Br19 0.00053 0.00003 0.00127
Br20 -0.00213 0.00610 0.00021
Br21 0.00061 0.00061 -0.00106
Br22 0.02848 0.00729 0.00574
Br23 0.00018 -0.00045 0.00147
Br24 -0.01039 -0.02963 0.02870
Br25 0.00074 0.00109 -0.00201
Br26 0.00029 0.00461 -0.00227
Br27 -0.00016 -0.00023 -0.00124
Br28 -0.00040 0.00066 -0.00308
Br29 -0.00131 -0.00117 0.00016
Br30 -0.00018 0.00016 -0.00042
Br31 0.00048 0.00090 -0.00010
Br32 -0.00163 -0.00035 -0.00198
Br33 0.00073 -0.00027 -0.00071
Br34 0.00256 -0.00150 -0.00167
Br35 0.00214 0.00015 -0.00078
Br36 -0.00076 -0.00012 -0.00006
Pd1 0.00177 -0.00063 -0.00020
Pd2 0.01477 0.01435 -0.00676
Hg1 -0.00098 0.00254 -0.00357
Hg2 0.00209 -0.00186 0.00430
Hg3 0.00055 0.00025 -0.00095
Hg4 -0.00087 0.00060 -0.00177
Hg5 0.00216 0.00077 0.00523
Hg6 0.00110 -0.00115 -0.00343

Br25 moved by 0.01500 0.00002 0.00002
Na1 -0.00046 0.00014 -0.00021
Na2 0.00200 -0.00260 -0.00257
Na3 0.00091 -0.00275 0.00370
Na4 -0.00315 -0.00001 0.00115
Na5 0.00050 -0.00138 0.00019
Na6 -0.00030 0.00024 -0.00075
Na7 0.00087 -0.00022 0.00031
Na8 0.00048 0.00022 -0.00074
Na9 0.00389 -0.00224 0.00250
Ca1 -0.00047 0.00159 0.00024
Cu1 -0.00039 -0.00043 0.00117
Cu2 -0.01048 0.00811 -0.00232
Cu3 0.00079 0.00069 0.00031
Cu4 0.01889 0.00551 0.00757
Cu5 -0.00109 -0.00157 0.00051
Cu6 0.01749 0.00862 -0.04428
Cu7 -0.00423 -0.00040 0.00203
Cu8 -0.00042 -0.00047 -0.00152
Cu9 -0.00050 -0.00017 0.00041
Br1 0.00164 0.00037 0.00026
Br2 -0.00163 -0.00013 0.00042
Br3 0.00149 -0.03836 -0.00761
Br4 0.00140 0.00028 -0.00071
Br5 0.00169 0.00262 0.00040
Br6 -0.00218 -0.00002 0.00124
Br7 -0.00045 0.00108 0.00023
Br8 0.00222 -0.00244 0.00111
Br9 0.00108 -0.00042 0.00044
Br10 0.00498 0.00054 -0.00044
Br11 -0.00285 0.00980 -0.02770
Br12 0.00500 0.00204 -0.01034
Br13 -0.04334 -0.00777 0.06569
Br14 -0.00139 -0.00353 -0.00061
Br15 0.00241 0.00232 0.00275
Br16 0.00029 -0.00039 0.00004
Br17 0.00113 -0.00267 0.00070
Br18 -0.00009 -0.00191 0.00043
Br19 0.00039 -0.00020 0.00094
Br20 0.00356 0.00884 0.00381
Br21 0.00059 0.00070 -0.00097
Br22 0.02452 0.00879 0.00775
Br23 0.00211 -0.00119 -0.00116
Br24 0.00355 -0.00161 0.00314
Br25 -0.04560 0.00177 -0.00192
Br26 -0.00141 0.00013 -0.00012
Br27 0.00019 -0.00037 0.00052
Br28 -0.00024 0.00054 -0.00283
Br29 -0.00141 -0.00273 -0.00009
Br30 -0.00020 -0.00013 -0.00058
Br31 0.00063 0.00074 0.00009
Br32 -0.00175 -0.00023 -0.00191
Br33 0.00139 -0.00315 -0.00124
Br34 -0.00144 -0.00061 -0.00059
Br35 0.00215 0.00010 -0.00065
Br36 -0.00099 -0.00001 0.00026
Pd1 0.00191 -0.00060 -0.00019
Pd2 0.01452 0.01422 -0.00670
Hg1 -0.00107 0.00076 0.00062
Hg2 0.00239 -0.00147 0.00394
Hg3 0.00071 0.00153 -0.00074
Hg4 -0.00258 0.00081 -0.00120
Hg5 0.00220 -0.00094 0.00555
Hg6 0.00012 0.00002 0.00028

Br25 moved by -0.01500 -0.00002 -0.00002
Na1 -0.00030 0.00002 -0.00030
Na2 -0.00294 0.00357 0.00374
Na3 0.00122 -0.00274 0.00355
Na4 -0.00322 -0.00084 0.00166
Na5 -0.00194 0.00009 -0.00137
Na6 -0.00044 0.00023 -0.00066
Na7 -0.00170 0.00065 0.00107
Na8 0.00090 0.00053 -0.00052
Na9 -0.00003 0.00347 -0.00343
Ca1 -0.00069 -0.00020 -0.00076
Cu1 0.00015 0.00000 0.00007
Cu2 -0.00974 0.00818 -0.00147
Cu3 0.00077 0.00071 0.00024
Cu4 -0.02020 -0.00658 0.00105
Cu5 -0.00004 0.00163 0.00068
Cu6 0.02036 0.00564 -0.04343
Cu7 -0.00218 -0.00140 0.00188
Cu8 0.00182 0.00014 -0.00087
Cu9 -0.00083 -0.00009 0.00059
Br1 0.00085 0.00009 -0.00006
Br2 -0.00137 0.00022 0.00009
Br3 0.00120 -0.03808 -0.00763
Br4 0.00112 0.00044 -0.00036
Br5 0.00053 0.00253 -0.00026
Br6 -0.00039 -0.00002 0.00131
Br7 -0.00020 -0.00003 0.00114
Br8 -0.00320 -0.00101 -0.00292
Br9 0.00032 -0.00164 -0.00067
Br10 0.00509 0.00078 -0.00028
Br11 -0.02761 0.01781 -0.01082
Br12 0.00368 0.00059 -0.01103
Br13 -0.04454 -0.00737 0.06643
Br14 -0.00222 -0.00495 -0.00064
Br15 0.00052 -0.00031 0.00420
Br16 0.00012 -0.00053 -0.00004
Br17 0.00093 -0.00276 0.00064
Br18 -0.00296 -0.00134 0.00081
Br19 0.00024 -0.00007 0.00078
Br20 -0.00388 -0.00827 -0.00469
Br21 -0.00049 -0.00026 -0.00029
Br22 0.02314 0.00861 0.00794
Br23 -0.00186 0.00030 0.00331
Br24 -0.00382 0.00121 -0.00125
Br25 0.05260 0.00082 -0.00095
Br26 -0.00125 0.00053 -0.00009
Br27 0.00018 -0.00037 0.00045
Br28 -0.00025 0.00050 -0.00251
Br29 -0.00152 0.00011 -0.00033
Br30 0.00010 0.00008 -0.00033
Br31 0.00058 0.00084 -0.00033
Br32 -0.00164 -0.00031 -0.00159
Br33 0.00011 0.00213 -0.00047
Br34 -0.00032 -0.00047 -0.00068
Br35 0.00225 0.00011 -0.00097
Br36 -0.00085 -0.00029 0.00069
Pd1 0.00157 -0.00042 -0.00076
Pd2 0.01497 0.01432 -0.00698
Hg1 -0.00060 0.00008 0.00156
Hg2 0.00099 0.00006 0.00108
Hg3 0.00143 0.00101 -0.00078
Hg4 0.00165 0.00028 -0.00171
Hg5 0.00400 0.00177 0.00574
Hg6 -0.00021 0.00026 0.00153

Br25 moved by -0.00515 0.01409 -0.00001
Na1 -0.00029 0.00005 -0.00032
Na2 -0.00342 0.00643 0.00572
Na3 0.00118 -0.00282 0.00358
Na4 -0.00292 -0.00127 0.00146
Na5 -0.00270 0.00438 -0.00521
Na6 -0.00040 0.00026 -0.00083
Na7 -0.00199 0.00511 0.00489
Na8 0.00060 0.00040 -0.00055
Na9 -0.00085 0.00734 -0.00637
Ca1 0.00012 -0.00125 -0.00026
Cu1 -0.00042 -0.00039 0.00119
Cu2 -0.01033 0.00809 -0.00232
Cu3 0.00083 0.00075 0.00024
Cu4 -0.00009 0.00013 0.00237
Cu5 -0.00077 -0.00097 0.00053
Cu6 0.01934 0.00668 -0.04378
Cu7 -0.00279 -0.00134 0.00195
Cu8 0.00020 0.00081 -0.00132
Cu9 -0.00079 -0.00010 0.00041
Br1 0.00124 0.00007 0.00022
Br2 -0.00131 0.00025 0.00005
Br3 0.00124 -0.03816 -0.00758
Br4 0.00122 0.00060 -0.00054
Br5 0.00105 0.00265 -0.00020
Br6 -0.00097 -0.00043 0.00139
Br7 0.00002 0.00128 -0.00033
Br8 -0.00208 -0.00172 -0.00215
Br9 0.00097 -0.00067 0.00011
Br10 0.00491 0.00080 -0.00011
Br11 -0.01933 0.01377 -0.01613
Br12 0.00519 0.00187 -0.01013
Br13 -0.04400 -0.00750 0.06620
Br14 -0.00169 -0.00366 -0.00061
Br15 0.00273 0.00208 0.00255
Br16 0.00014 -0.00023 0.00003
Br17 0.00110 -0.00269 0.00070
Br18 -0.00195 -0.00142 0.00058
Br19 0.00025 0.00011 0.00083
Br20 0.00275 0.00475 0.00266
Br21 -0.00021 -0.00004 -0.00055
Br22 0.02370 0.00842 0.00783
Br23 -0.00127 -0.00033 0.00248
Br24 -0.00217 0.00010 -0.00036
Br25 0.01962 -0.03719 -0.00213
Br26 -0.00159 0.00055 -0.00030
Br27 0.00020 -0.00043 0.00046
Br28 -0.00033 0.00053 -0.00293
Br29 -0.00301 0.00404 -0.00084
Br30 -0.00006 0.00029 -0.00020
Br31 0.00055 0.00090 -0.00025
Br32 -0.00169 -0.00027 -0.00169
Br33 -0.00149 0.00483 -0.00027
Br34 -0.00080 -0.00098 -0.00074
Br35 0.00211 0.00013 -0.00053
Br36 -0.00095 -0.00023 0.00060
Pd1 0.00185 -0.00065 -0.00029
Pd2 0.01489 0.01421 -0.00690
Hg1 -0.00060 0.00019 0.00137
Hg2 0.00143 -0.00018 0.00229
Hg3 0.00116 0.00038 -0.00074
Hg4 0.00060 0.00124 -0.00150
Hg5 0.00205 -0.00003 0.00549
Hg6 -0.00001 0.00050 0.00075

Br25 moved by 0.00515 -0.01409 0.00001
Na1 -0.00047 0.00010 -0.00020
Na2 0.00231 -0.00524 -0.00425
Na3 0.00095 -0.00267 0.00368
Na4 -0.00344 0.00042 0.00134
Na5 0.00136 -0.00589 0.00435
Na6 -0.00034 0.00021 -0.00058
Na7 0.00122 -0.00492 -0.00384
Na8 0.00078 0.00036 -0.00071
Na9 0.00454 -0.00585 0.00507
Ca1 -0.00126 0.00264 -0.00022
Cu1 0.00017 -0.00004 0.00005
Cu2 -0.00989 0.00820 -0.00146
Cu3 0.00074 0.00065 0.00031
Cu4 0.00120 -0.00023 0.00649
Cu5 -0.00037 0.00102 0.00066
Cu6 0.01850 0.00761 -0.04393
Cu7 -0.00362 -0.00045 0.00196
Cu8 0.00122 -0.00114 -0.00105
Cu9 -0.00053 -0.00015 0.00059
Br1 0.00125 0.00039 -0.00002
Br2 -0.00169 -0.00015 0.00046
Br3 0.00146 -0.03829 -0.00766
Br4 0.00130 0.00013 -0.00053
Br5 0.00117 0.00250 0.00034
Br6 -0.00160 0.00039 0.00116
Br7 -0.00068 -0.00023 0.00169
Br8 0.00105 -0.00171 0.00028
Br9 0.00043 -0.00138 -0.00033
Br10 0.00516 0.00052 -0.00062
Br11 -0.01084 0.01371 -0.02260
Br12 0.00350 0.00076 -0.01125
Br13 -0.04387 -0.00765 0.06591
Br14 -0.00192 -0.00483 -0.00063
Br15 0.00021 -0.00008 0.00440
Br16 0.00026 -0.00069 -0.00004
Br17 0.00096 -0.00274 0.00063
Br18 -0.00113 -0.00182 0.00066
Br19 0.00039 -0.00038 0.00088
Br20 -0.00307 -0.00405 -0.00350
Br21 0.00031 0.00048 -0.00071
Br22 0.02397 0.00898 0.00785
Br23 0.00147 -0.00053 -0.00027
Br24 0.00197 -0.00055 0.00230
Br25 -0.01515 0.03876 -0.00082
Br26 -0.00107 0.00011 0.00008
Br27 0.00018 -0.00030 0.00051
Br28 -0.00016 0.00051 -0.00241
Br29 0.00004 -0.00653 0.00042
Br30 -0.00004 -0.00034 -0.00072
Br31 0.00066 0.00068 0.00001
Br32 -0.00170 -0.00027 -0.00182
Br33 0.00306 -0.00597 -0.00145
Br34 -0.00095 -0.00011 -0.00053
Br35 0.00229 0.00008 -0.00109
Br36 -0.00089 -0.00008 0.00036
Pd1 0.00163 -0.00036 -0.00066
Pd2 0.01460 0.01433 -0.00679
Hg1 -0.00106 0.00066 0.00081
Hg2 0.00195 -0.00124 0.00274
Hg3 0.00097 0.00215 -0.00078
Hg4 -0.00154 -0.00016 -0.00141
Hg5 0.00414 0.00088 0.00580
Hg6 -0.00009 -0.00022 0.00107

Br25 moved by -0.00390 -0.00590 0.01323
Na1 -0.00045 0.00001 -0.00050
Na2 -0.00232 0.00322 0.00508
Na3 0.00117 -0.00268 0.00335
Na4 -0.00337 -0.00028 0.00163
Na5 0.00115 -0.00642 0.00663
Na6 -0.00044 -0.00017 -0.00115
Na7 -0.00122 0.00195 0.00408
Na8 0.00092 0.00058 -0.00049
Na9 0.00425 -0.00555 0.00648
Ca1 -0.00078 0.00117 -0.00018
Cu1 0.00021 -0.00001 -0.00028
Cu2 -0.01003 0.00804 -0.00202
Cu3 0.00143 0.00111 -0.00026
Cu4 -0.00579 -0.00394 0.00479
Cu5 -0.00053 0.00024 0.00061
Cu6 0.01989 0.00609 -0.04352
Cu7 -0.00349 -0.00059 0.00203
Cu8 0.00101 -0.00051 -0.00089
Cu9 -0.00070 -0.00020 0.00038
Br1 0.00099 0.00024 0.00020
Br2 -0.00166 -0.00015 0.00037
Br3 0.00127 -0.03811 -0.00763
Br4 0.00124 0.00028 -0.00062
Br5 0.00101 0.00247 0.00022
Br6 -0.00237 0.00005 0.00474
Br7 -0.00068 -0.00100 0.00205
Br8 0.00054 -0.00170 -0.00112
Br9 0.00051 -0.00133 -0.00004
Br10 0.00501 0.00085 -0.00029
Br11 -0.02302 0.01708 -0.01578
Br12 0.00459 0.00145 -0.01073
Br13 -0.04423 -0.00744 0.06626
Br14 -0.00187 -0.00456 -0.00076
Br15 -0.00052 -0.00099 0.00466
Br16 0.00027 -0.00055 -0.00006
Br17 0.00101 -0.00269 0.00096
Br18 -0.00182 -0.00162 0.00047
Br19 0.00034 -0.00021 0.00075
Br20 -0.00079 -0.00116 -0.00242
Br21 0.00009 0.00013 -0.00038
Br22 0.02353 0.00889 0.00760
Br23 -0.00149 0.00009 0.00179
Br24 0.00127 -0.00046 0.00146
Br25 0.01453 0.01566 -0.03650
Br26 -0.00104 0.00017 0.00009
Br27 0.00040 -0.00050 0.00073
Br28 -0.00023 0.00016 -0.00196
Br29 -0.00088 -0.00290 -0.00068
Br30 -0.00001 0.00009 -0.00036
Br31 0.00066 0.00069 0.00009
Br32 -0.00184 -0.00013 -0.00154
Br33 0.00142 -0.00173 -0.00166
Br34 -0.00003 -0.00033 0.00305
Br35 0.00222 0.00041 -0.00053
Br36 -0.00100 -0.00015 0.00065
Pd1 0.00154 -0.00023 -0.00102
Pd2 0.01487 0.01423 -0.00686
Hg1 -0.00097 0.00069 0.00085
Hg2 0.00270 0.00014 0.00115
Hg3 0.00108 0.00155 -0.00058
Hg4 -0.00023 0.00026 0.00002
Hg5 0.00380 0.00079 0.00698
Hg6 -0.00116 -0.00051 0.00061

Br25 moved by 0.00390 0.00590 -0.01323
Na1 -0.00031 0.00015 -0.00001
Na2 0.00132 -0.00218 -0.00390
Na3 0.00096 -0.00280 0.00390
Na4 -0.00300 -0.00058 0.00119
Na5 -0.00239 0.00473 -0.00740
Na6 -0.00029 0.00063 -0.00026
Na7 0.00040 -0.00164 -0.00277
Na8 0.00047 0.00018 -0.00077
Na9 -0.00066 0.00719 -0.00781
Ca1 -0.00037 0.00021 -0.00035
Cu1 -0.00046 -0.00043 0.00152
Cu2 -0.01019 0.00825 -0.00175
Cu3 0.00012 0.00029 0.00082
Cu4 0.00666 0.00378 0.00394
Cu5 -0.00061 -0.00019 0.00059
Cu6 0.01796 0.00819 -0.04419
Cu7 -0.00293 -0.00120 0.00188
Cu8 0.00040 0.00018 -0.00148
Cu9 -0.00063 -0.00006 0.00062
Br1 0.00150 0.00022 0.00000
Br2 -0.00134 0.00025 0.00014
Br3 0.00142 -0.03833 -0.00761
Br4 0.00128 0.00045 -0.00045
Br5 0.00122 0.00268 -0.00007
Br6 -0.00022 -0.00008 -0.00208
Br7 0.00002 0.00203 -0.00066
Br8 -0.00160 -0.00172 -0.00078
Br9 0.00088 -0.00072 -0.00018
Br10 0.00506 0.00047 -0.00044
Br11 -0.00725 0.01048 -0.02294
Br12 0.00408 0.00117 -0.01066
Br13 -0.04364 -0.00771 0.06586
Br14 -0.00174 -0.00392 -0.00048
Br15 0.00349 0.00303 0.00227
Br16 0.00014 -0.00036 0.00006
Br17 0.00105 -0.00274 0.00037
Br18 -0.00126 -0.00162 0.00077
Br19 0.00029 -0.00006 0.00097
Br20 0.00053 0.00189 0.00161
Br21 0.00001 0.00030 -0.00089
Br22 0.02413 0.00851 0.00809
Br23 0.00171 -0.00097 0.00044
Br24 -0.00144 0.00000 0.00050
Br25 -0.00980 -0.01412 0.03365
Br26 -0.00162 0.00049 -0.00030
Br27 -0.00003 -0.00023 0.00023
Br28 -0.00025 0.00088 -0.00338
Br29 -0.00205 0.00029 0.00027
Br30 -0.00008 -0.00014 -0.00055
Br31 0.00056 0.00089 -0.00033
Br32 -0.00155 -0.00040 -0.00197
Br33 0.00009 0.00074 -0.00006
Br34 -0.00175 -0.00076 -0.00443
Br35 0.00218 -0.00020 -0.00110
Br36 -0.00084 -0.00016 0.00031
Pd1 0.00193 -0.00078 0.00006
Pd2 0.01462 0.01431 -0.00682
Hg1 -0.00070 0.00015 0.00132
Hg2 0.00071 -0.00155 0.00387
Hg3 0.00107 0.00098 -0.00095
Hg4 -0.00072 0.00083 -0.00294
Hg5 0.00240 0.00006 0.00430
Hg6 0.00109 0.00079 0.00121

Br26 moved by 0.01500 0.00002 0.00002
Na1 -0.00067 0.00003 -0.00015
Na2 -0.00053 0.00081 0.00024
Na3 0.00303 -0.00600 0.00742
Na4 -0.00295 -0.00068 0.00108
Na5 -0.00081 -0.00072 -0.00077
Na6 -0.00069 0.00024 -0.00076
Na7 -0.00033 0.00041 0.00060
Na8 0.00058 0.00049 -0.00052
Na9 0.00237 0.00048 0.00069
Ca1 0.00445 -0.00877 -0.00922
Cu1 -0.00035 -0.00128 0.00048
Cu2 -0.01004 0.00824 -0.00201
Cu3 0.00057 0.00115 0.00076
Cu4 0.00051 0.00022 0.00447
Cu5 -0.00090 -0.00001 0.00067
Cu6 0.01907 0.00718 -0.04390
Cu7 -0.00020 0.00038 -0.00157
Cu8 0.00039 -0.00017 -0.00103
Cu9 -0.00071 0.00000 0.00087
Br1 0.00172 0.00039 0.00004
Br2 -0.00144 0.00001 0.00023
Br3 0.00118 -0.03809 -0.00763
Br4 0.00149 0.00043 -0.00048
Br5 -0.00515 0.00070 0.00145
Br6 -0.00088 0.00017 0.00118
Br7 -0.00027 0.00046 0.00067
Br8 -0.00043 -0.00157 -0.00080
Br9 0.00096 -0.00088 -0.00021
Br10 0.00494 0.00066 -0.00022
Br11 -0.01509 0.01375 -0.01966
Br12 0.00459 0.00133 -0.01084
Br13 -0.04393 -0.00761 0.06604
Br14 -0.00097 -0.00428 -0.00049
Br15 0.00258 0.00112 0.00470
Br16 0.00066 -0.00100 -0.00139
Br17 0.00112 -0.00278 0.00061
Br18 -0.00120 -0.00092 0.00071
Br19 0.00283 0.00285 0.00446
Br20 -0.00020 0.00046 -0.00042
Br21 0.00029 0.00012 -0.00157
Br22 0.02500 0.00886 0.00694
Br23 0.00011 -0.00041 0.00142
Br24 0.00033 0.00080 -0.00019
Br25 0.00219 0.00053 -0.00132
Br26 -0.06787 -0.00140 -0.00573
Br27 0.00097 0.00334 0.00276
Br28 0.00564 -0.00049 -0.00530
Br29 -0.00158 -0.00108 0.00207
Br30 -0.00021 -0.00163 -0.00097
Br31 0.00508 -0.00179 0.00500
Br32 -0.00166 0.00035 -0.00254
Br33 0.00061 -0.00015 -0.00064
Br34 -0.00114 -0.00259 -0.00103
Br35 0.00206 0.00004 -0.00110
Br36 -0.00097 -0.00006 0.00032
Pd1 0.00167 -0.00052 -0.00027
Pd2 0.01526 0.01407 -0.00634
Hg1 0.04528 0.01387 0.00801
Hg2 0.00107 -0.00112 0.00352
Hg3 0.00016 0.00112 -0.00259
Hg4 -0.00060 0.00006 -0.00198
Hg5 0.00204 0.00060 0.00474
Hg6 0.00095 0.00029 0.00147

Br26 moved by -0.01500 -0.00002 -0.00002
Na1 -0.00009 0.00011 -0.00036
Na2 -0.00044 0.00011 0.00088
Na3 -0.00086 0.00051 -0.00019
Na4 -0.00342 -0.00017 0.00174
Na5 -0.00062 -0.00057 -0.00041
Na6 -0.00004 0.00023 -0.00065
Na7 -0.00050 0.00001 0.00077
Na8 0.00081 0.00026 -0.00075
Na9 0.00145 0.00067 -0.00154
Ca1 -0.00551 0.01012 0.00870
Cu1 0.00009 0.00086 0.00075
Cu2 -0.01018 0.00805 -0.00177
Cu3 0.00099 0.00025 -0.00020
Cu4 0.00050 -0.00034 0.00437
Cu5 -0.00023 0.00007 0.00053
Cu6 0.01877 0.00710 -0.04381
Cu7 -0.00627 -0.00221 0.00557
Cu8 0.00103 -0.00016 -0.00135
Cu9 -0.00063 -0.00026 0.00011
Br1 0.00077 0.00007 0.00015
Br2 -0.00156 0.00008 0.00028
Br3 0.00151 -0.03836 -0.00761
Br4 0.00102 0.00030 -0.00058
Br5 0.00749 0.00448 -0.00137
Br6 -0.00170 -0.00020 0.00138
Br7 -0.00039 0.00060 0.00069
Br8 -0.00063 -0.00186 -0.00110
Br9 0.00043 -0.00118 -0.00002
Br10 0.00513 0.00067 -0.00051
Br11 -0.01510 0.01377 -0.01906
Br12 0.00408 0.00130 -0.01055
Br13 -0.04395 -0.00753 0.06608
Br14 -0.00263 -0.00420 -0.00076
Br15 0.00038 0.00086 0.00230
Br16 -0.00027 0.00014 0.00144
Br17 0.00093 -0.00265 0.00072
Br18 -0.00188 -0.00232 0.00053
Br19 -0.00217 -0.00306 -0.00270
Br20 -0.00010 0.00022 -0.00041
Br21 -0.00019 0.00031 0.00032
Br22 0.02266 0.00854 0.00876
Br23 0.00008 -0.00046 0.00081
Br24 -0.00049 -0.00128 0.00217
Br25 0.00234 0.00115 -0.00166
Br26 0.06791 0.00323 0.00625
Br27 -0.00060 -0.00415 -0.00186
Br28 -0.00591 0.00148 -0.00015
Br29 -0.00137 -0.00153 -0.00251
Br30 0.00013 0.00158 0.00006
Br31 -0.00398 0.00348 -0.00541
Br32 -0.00173 -0.00088 -0.00097
Br33 0.00090 -0.00087 -0.00109
Br34 -0.00062 0.00149 -0.00026
Br35 0.00235 0.00016 -0.00051
Br36 -0.00087 -0.00025 0.00064
Pd1 0.00181 -0.00048 -0.00069
Pd2 0.01423 0.01447 -0.00734
Hg1 -0.04997 -0.01416 -0.00640
Hg2 0.00233 -0.00029 0.00150
Hg3 0.00199 0.00143 0.00106
Hg4 -0.00035 0.00104 -0.00093
Hg5 0.00416 0.00024 0.00655
Hg6 -0.00103 -0.00001 0.00034

Br26 moved by -0.00515 0.01409 -0.00001
Na1 -0.00078 -0.00001 -0.00027
Na2 -0.00045 0.00049 0.00062
Na3 -0.00124 0.00316 -0.00157
Na4 -0.00331 -0.00022 0.00120
Na5 -0.00054 -0.00085 -0.00072
Na6 -0.00039 0.00010 -0.00073
Na7 -0.00018 -0.00077 0.00047
Na8 0.00070 0.00033 -0.00067
Na9 -0.00024 0.00550 -0.00610
Ca1 -0.00606 0.01900 0.01569
Cu1 0.00012 -0.00001 0.00065
Cu2 -0.01010 0.00805 -0.00183
Cu3 0.00117 0.00068 -0.00012
Cu4 0.00069 -0.00046 0.00473
Cu5 -0.00031 -0.00021 0.00056
Cu6 0.01884 0.00722 -0.04375
Cu7 -0.00344 -0.00023 0.00188
Cu8 0.00066 -0.00108 -0.00125
Cu9 0.00049 -0.00005 0.00064
Br1 0.00129 0.00049 0.00019
Br2 -0.00151 0.00002 0.00039
Br3 0.00135 -0.03823 -0.00764
Br4 0.00128 0.00036 -0.00042
Br5 0.00112 0.00231 0.00014
Br6 -0.00147 -0.00011 0.00125
Br7 -0.00037 0.00050 0.00075
Br8 -0.00047 -0.00163 -0.00100
Br9 0.00048 -0.00109 -0.00015
Br10 0.00516 0.00075 -0.00035
Br11 -0.01511 0.01375 -0.01976
Br12 0.00432 0.00129 -0.01072
Br13 -0.04387 -0.00756 0.06594
Br14 -0.00194 -0.00434 -0.00050
Br15 0.00102 0.00087 0.00314
Br16 -0.00155 -0.00085 0.00093
Br17 0.00099 -0.00275 0.00071
Br18 -0.00120 -0.00122 0.00046
Br19 0.00184 0.00076 0.00197
Br20 -0.00042 0.00081 -0.00036
Br21 0.00015 0.00004 -0.00046
Br22 0.02386 0.00868 0.00776
Br23 0.00016 -0.00032 0.00108
Br24 0.00160 0.00305 -0.00090
Br25 0.00210 0.00109 -0.00171
Br26 0.01982 -0.04321 -0.00571
Br27 0.00134 0.00298 0.00297
Br28 -0.00248 0.00048 -0.00174
Br29 -0.00113 -0.00249 -0.00058
Br30 -0.00350 0.00631 -0.00004
Br31 -0.00134 0.00158 -0.00222
Br32 -0.00145 0.00000 -0.00211
Br33 0.00065 0.00103 0.00071
Br34 -0.00204 0.00306 -0.00057
Br35 0.00196 0.00056 -0.00077
Br36 -0.00100 -0.00010 0.00048
Pd1 0.00185 -0.00053 -0.00049
Pd2 0.01479 0.01424 -0.00672
Hg1 -0.00683 -0.00113 -0.00012
Hg2 0.00176 -0.00051 0.00257
Hg3 0.00087 0.00121 -0.00140
Hg4 -0.00074 0.00031 -0.00134
Hg5 0.00322 0.00063 0.00600
Hg6 -0.00020 -0.00173 0.00092

Br26 moved by 0.00515 -0.01409 0.00001
Na1 0.00002 0.00016 -0.00024
Na2 -0.00052 0.00043 0.00050
Na3 0.00331 -0.00844 0.00851
Na4 -0.00306 -0.00063 0.00162
Na5 -0.00090 -0.00045 -0.00047
Na6 -0.00034 0.00038 -0.00068
Na7 -0.00065 0.00117 0.00088
Na8 0.00068 0.00042 -0.00060
Na9 0.00419 -0.00450 0.00553
Ca1 0.00480 -0.01701 -0.01535
Cu1 -0.00037 -0.00043 0.00058
Cu2 -0.01012 0.00824 -0.00195
Cu3 0.00039 0.00071 0.00067
Cu4 0.00032 0.00034 0.00410
Cu5 -0.00082 0.00027 0.00063
Cu6 0.01902 0.00706 -0.04396
Cu7 -0.00296 -0.00155 0.00201
Cu8 0.00076 0.00076 -0.00112
Cu9 -0.00181 -0.00019 0.00036
Br1 0.00120 -0.00003 0.00001
Br2 -0.00149 0.00007 0.00012
Br3 0.00134 -0.03822 -0.00760
Br4 0.00124 0.00036 -0.00065
Br5 0.00104 0.00282 0.00002
Br6 -0.00110 0.00008 0.00132
Br7 -0.00029 0.00056 0.00060
Br8 -0.00058 -0.00180 -0.00089
Br9 0.00091 -0.00097 -0.00008
Br10 0.00491 0.00057 -0.00038
Br11 -0.01508 0.01377 -0.01896
Br12 0.00436 0.00134 -0.01067
Br13 -0.04400 -0.00759 0.06618
Br14 -0.00166 -0.00414 -0.00074
Br15 0.00191 0.00112 0.00384
Br16 0.00195 -0.00007 -0.00093
Br17 0.00106 -0.00268 0.00062
Br18 -0.00189 -0.00203 0.00079
Br19 -0.00120 -0.00102 -0.00024
Br20 0.00012 -0.00013 -0.00047
Br21 -0.00006 0.00040 -0.00079
Br22 0.02381 0.00872 0.00792
Br23 0.00004 -0.00055 0.00116
Br24 -0.00181 -0.00354 0.00289
Br25 0.00242 0.00058 -0.00127
Br26 -0.02264 0.04325 0.00454
Br27 -0.00099 -0.00372 -0.00202
Br28 0.00202 0.00056 -0.00361
Br29 -0.00180 -0.00012 0.00015
Br30 0.00331 -0.00618 -0.00086
Br31 0.00257 -0.00002 0.00200
Br32 -0.00193 -0.00053 -0.00140
Br33 0.00086 -0.00202 -0.00241
Br34 0.00033 -0.00428 -0.00071
Br35 0.00244 -0.00036 -0.00085
Br36 -0.00083 -0.00021 0.00048
Pd1 0.00163 -0.00048 -0.00045
Pd2 0.01471 0.01430 -0.00696
Hg1 0.00542 0.00197 0.00232
Hg2 0.00163 -0.00090 0.00245
Hg3 0.00128 0.00134 -0.00012
Hg4 -0.00021 0.00077 -0.00158
Hg5 0.00296 0.00022 0.00529
Hg6 0.00014 0.00201 0.00090

Br26 moved by -0.00390 -0.00590 0.01323
Na1 -0.00053 0.00001 -0.00017
Na2 -0.00051 0.00084 0.00007
Na3 0.00326 -0.00762 0.00876
Na4 -0.00297 -0.00068 0.00091
Na5 -0.00071 -0.00072 -0.00092
Na6 -0.00029 0.00032 -0.00059
Na7 -0.00046 0.00044 0.00113
Na8 0.00068 0.00004 -0.00104
Na9 0.00512 -0.00563 0.00783
Ca1 -0.00323 0.00955 0.01279
Cu1 -0.00015 -0.00005 0.00107
Cu2 -0.01021 0.00814 -0.00206
Cu3 0.00076 0.00052 0.00032
Cu4 0.00045 0.00018 0.00410
Cu5 -0.00002 -0.00020 0.00081
Cu6 0.01896 0.00719 -0.04407
Cu7 -0.00394 -0.00139 0.00361
Cu8 0.00098 0.00081 -0.00108
Cu9 -0.00136 0.00027 0.00090
Br1 0.00112 0.00012 -0.00023
Br2 -0.00145 0.00009 0.00031
Br3 0.00134 -0.03847 -0.00743
Br4 0.00134 0.00054 -0.00021
Br5 0.00181 0.00272 -0.00047
Br6 -0.00103 0.00009 0.00139
Br7 -0.00049 0.00070 0.00082
Br8 -0.00052 -0.00171 -0.00070
Br9 0.00076 -0.00100 -0.00046
Br10 0.00502 0.00066 -0.00014
Br11 -0.01515 0.01358 -0.01867
Br12 0.00438 0.00130 -0.01047
Br13 -0.04402 -0.00761 0.06621
Br14 -0.00223 -0.00417 -0.00056
Br15 0.00165 0.00102 0.00337
Br16 -0.00164 0.00011 0.00072
Br17 0.00099 -0.00270 0.00064
Br18 -0.00185 -0.00196 0.00081
Br19 0.00021 -0.00037 -0.00043
Br20 -0.00008 -0.00004 -0.00051
Br21 -0.00143 0.00056 0.00309
Br22 0.02347 0.00853 0.00824
Br23 0.00008 -0.00043 0.00101
Br24 -0.00234 -0.00455 0.00291
Br25 0.00235 0.00067 -0.00136
Br26 0.01189 0.01243 -0.03730
Br27 0.00030 0.00099 0.00047
Br28 -0.00335 0.00120 -0.00213
Br29 -0.00058 -0.00068 0.00339
Br30 0.00128 -0.00240 -0.00201
Br31 0.00316 -0.00103 0.00206
Br32 -0.00201 -0.00105 -0.00104
Br33 0.00067 0.00036 -0.00014
Br34 -0.00054 -0.00137 -0.00096
Br35 0.00226 0.00000 -0.00084
Br36 -0.00084 -0.00023 0.00052
Pd1 0.00170 -0.00052 -0.00050
Pd2 0.01441 0.01452 -0.00726
Hg1 -0.01306 -0.00342 -0.00214
Hg2 0.00281 -0.00057 0.00207
Hg3 0.00096 0.00085 -0.00042
Hg4 -0.00037 0.00058 -0.00162
Hg5 0.00321 0.00050 0.00550
Hg6 -0.00003 0.00012 0.00211

Br26 moved by 0.00390 0.00590 -0.01323
Na1 -0.00023 0.00014 -0.00034
Na2 -0.00047 0.00008 0.00105
Na3 -0.00129 0.00252 -0.00189
Na4 -0.00339 -0.00017 0.00190
Na5 -0.00072 -0.00058 -0.00026
Na6 -0.00044 0.00015 -0.00082
Na7 -0.00037 -0.00003 0.00024
Na8 0.00070 0.00072 -0.00023
Na9 -0.00105 0.00649 -0.00840
Ca1 0.00208 -0.00790 -0.01325
Cu1 -0.00009 -0.00039 0.00016
Cu2 -0.01001 0.00815 -0.00173
Cu3 0.00081 0.00089 0.00024
Cu4 0.00056 -0.00031 0.00474
Cu5 -0.00111 0.00026 0.00039
Cu6 0.01890 0.00709 -0.04364
Cu7 -0.00248 -0.00040 0.00028
Cu8 0.00044 -0.00112 -0.00129
Cu9 0.00003 -0.00053 0.00010
Br1 0.00138 0.00034 0.00043
Br2 -0.00155 0.00000 0.00020
Br3 0.00135 -0.03797 -0.00781
Br4 0.00118 0.00018 -0.00086
Br5 0.00036 0.00241 0.00062
Br6 -0.00154 -0.00013 0.00118
Br7 -0.00016 0.00036 0.00053
Br8 -0.00053 -0.00172 -0.00120
Br9 0.00064 -0.00106 0.00023
Br10 0.00505 0.00067 -0.00059
Br11 -0.01504 0.01394 -0.02005
Br12 0.00429 0.00132 -0.01091
Br13 -0.04385 -0.00753 0.06591
Br14 -0.00138 -0.00432 -0.00068
Br15 0.00127 0.00096 0.00360
Br16 0.00202 -0.00101 -0.00072
Br17 0.00107 -0.00273 0.00069
Br18 -0.00124 -0.00129 0.00043
Br19 0.00041 0.00010 0.00216
Br20 -0.00021 0.00071 -0.00032
Br21 0.00156 -0.00014 -0.00448
Br22 0.02419 0.00887 0.00744
Br23 0.00011 -0.00043 0.00123
Br24 0.00210 0.00397 -0.00090
Br25 0.00218 0.00100 -0.00162
Br26 -0.01473 -0.01206 0.03720
Br27 0.00008 -0.00169 0.00052
Br28 0.00294 -0.00018 -0.00322
Br29 -0.00234 -0.00191 -0.00375
Br30 -0.00137 0.00234 0.00111
Br31 -0.00195 0.00259 -0.00227
Br32 -0.00138 0.00054 -0.00248
Br33 0.00084 -0.00137 -0.00158
Br34 -0.00122 0.00029 -0.00033
Br35 0.00214 0.00021 -0.00078
Br36 -0.00099 -0.00008 0.00045
Pd1 0.00178 -0.00048 -0.00045
Pd2 0.01509 0.01402 -0.00641
Hg1 0.01152 0.00436 0.00415
Hg2 0.00056 -0.00085 0.00295
Hg3 0.00118 0.00169 -0.00111
Hg4 -0.00058 0.00050 -0.00130
Hg5 0.00298 0.00035 0.00580
Hg6 -0.00005 0.00015 -0.00028

Br27 moved by 0.01500 0.00002 0.00002
Na1 0.01411 0.00537 -0.00206
Na2 -0.00041 0.00037 0.00045
Na3 0.00132 -0.00273 0.00378
Na4 -0.00317 -0.00048 0.00118
Na5 -0.00078 -0.00051 -0.00077
Na6 -0.00008 0.00022 -0.00080
Na7 -0.00060 0.00078 0.00013
Na8 0.00075 0.00035 -0.00054
Na9 0.00196 0.00012 -0.00104
Ca1 -0.00038 0.00062 -0.00059
Cu1 -0.00072 0.00019 0.00065
Cu2 -0.01027 0.00848 -0.00151
Cu3 -0.00033 0.00033 0.00049
Cu4 0.00057 -0.00002 0.00439
Cu5 -0.00058 0.00017 0.00067
Cu6 0.01901 0.00712 -0.04379
Cu7 -0.00246 -0.00100 0.00241
Cu8 0.00144 -0.00017 -0.00144
Cu9 -0.00064 0.00056 0.00052
Br1 0.00117 0.00172 -0.00108
Br2 0.00079 0.00013 0.00116
Br3 0.00134 -0.03824 -0.00767
Br4 0.00132 0.00030 -0.00053
Br5 0.00436 0.00126 -0.00292
Br6 -0.00122 0.00003 0.00127
Br7 -0.00035 0.00061 0.00054
Br8 -0.00052 -0.00169 -0.00091
Br9 0.00073 -0.00123 -0.00012
Br10 0.00553 0.00132 0.00009
Br11 -0.01511 0.01385 -0.01941
Br12 0.00438 0.00133 -0.01094
Br13 -0.04389 -0.00754 0.06600
Br14 -0.00182 -0.00428 -0.00063
Br15 0.00190 0.00101 0.00318
Br16 0.00003 -0.00062 -0.00017
Br17 0.00287 -0.00258 0.00015
Br18 -0.00155 -0.00161 0.00059
Br19 0.00040 -0.00011 0.00088
Br20 -0.00029 0.00026 -0.00037
Br21 0.00100 0.00130 -0.00126
Br22 0.02387 0.00875 0.00765
Br23 0.00039 -0.00036 0.00129
Br24 -0.00045 -0.00044 0.00117
Br25 0.00227 0.00085 -0.00123
Br26 -0.00055 0.00187 0.00094
Br27 -0.03357 0.00683 0.00066
Br28 0.00000 0.00069 -0.00271
Br29 -0.00143 -0.00130 -0.00012
Br30 -0.00005 -0.00025 -0.00045
Br31 0.00111 -0.00239 0.00049
Br32 -0.00168 -0.00024 -0.00173
Br33 0.00074 -0.00048 -0.00075
Br34 0.00521 -0.00113 0.00377
Br35 0.00283 -0.00287 -0.00139
Br36 -0.00050 -0.00023 0.00040
Pd1 0.00084 -0.00136 -0.00022
Pd2 0.01451 0.01424 -0.00676
Hg1 0.00134 -0.00423 -0.00350
Hg2 0.00145 -0.00077 0.00248
Hg3 0.00098 0.00134 -0.00079
Hg4 -0.00050 0.00044 -0.00161
Hg5 0.00301 0.00049 0.00594
Hg6 0.00030 -0.00448 0.00652

Br27 moved by -0.01500 -0.00002 -0.00002
Na1 -0.01583 -0.00565 0.00164
Na2 -0.00056 0.00055 0.00067
Na3 0.00081 -0.00275 0.00348
Na4 -0.00320 -0.00038 0.00164
Na5 -0.00065 -0.00079 -0.00042
Na6 -0.00065 0.00025 -0.00061
Na7 -0.00023 -0.00037 0.00124
Na8 0.00063 0.00041 -0.00073
Na9 0.00186 0.00107 0.00013
Ca1 -0.00078 0.00076 0.00009
Cu1 0.00048 -0.00064 0.00058
Cu2 -0.00996 0.00781 -0.00227
Cu3 0.00189 0.00107 0.00008
Cu4 0.00044 -0.00011 0.00445
Cu5 -0.00055 -0.00011 0.00053
Cu6 0.01884 0.00716 -0.04392
Cu7 -0.00396 -0.00080 0.00150
Cu8 -0.00002 -0.00016 -0.00093
Cu9 -0.00068 -0.00080 0.00046
Br1 0.00134 -0.00127 0.00128
Br2 -0.00384 -0.00003 -0.00067
Br3 0.00135 -0.03821 -0.00757
Br4 0.00120 0.00042 -0.00054
Br5 -0.00221 0.00392 0.00311
Br6 -0.00136 -0.00006 0.00130
Br7 -0.00030 0.00045 0.00082
Br8 -0.00053 -0.00174 -0.00099
Br9 0.00066 -0.00083 -0.00010
Br10 0.00454 0.00000 -0.00082
Br11 -0.01508 0.01366 -0.01931
Br12 0.00430 0.00129 -0.01045
Br13 -0.04399 -0.00760 0.06612
Br14 -0.00179 -0.00421 -0.00062
Br15 0.00102 0.00097 0.00380
Br16 0.00038 -0.00029 0.00016
Br17 -0.00076 -0.00286 0.00116
Br18 -0.00153 -0.00163 0.00064
Br19 0.00023 -0.00015 0.00084
Br20 -0.00001 0.00042 -0.00046
Br21 -0.00089 -0.00084 -0.00002
Br22 0.02379 0.00865 0.00804
Br23 -0.00020 -0.00050 0.00095
Br24 0.00027 -0.00001 0.00078
Br25 0.00226 0.00083 -0.00174
Br26 -0.00213 -0.00121 -0.00116
Br27 0.03491 -0.00715 0.00013
Br28 -0.00048 0.00035 -0.00263
Br29 -0.00151 -0.00131 -0.00030
Br30 -0.00005 0.00020 -0.00046
Br31 0.00011 0.00398 -0.00073
Br32 -0.00171 -0.00030 -0.00177
Br33 0.00076 -0.00052 -0.00096
Br34 -0.00686 0.00004 -0.00499
Br35 0.00158 0.00305 -0.00024
Br36 -0.00134 -0.00008 0.00056
Pd1 0.00264 0.00035 -0.00074
Pd2 0.01498 0.01430 -0.00692
Hg1 -0.00290 0.00512 0.00570
Hg2 0.00195 -0.00065 0.00254
Hg3 0.00116 0.00119 -0.00072
Hg4 -0.00045 0.00065 -0.00130
Hg5 0.00318 0.00036 0.00536
Hg6 -0.00054 0.00469 -0.00467

Br27 moved by -0.00515 0.01409 -0.00001
Na1 -0.00025 0.00147 -0.00029
Na2 -0.00049 0.00036 0.00041
Na3 0.00048 -0.00361 0.00397
Na4 -0.00320 -0.00025 0.00126
Na5 -0.00057 -0.00068 -0.00044
Na6 -0.00064 -0.00079 -0.00098
Na7 -0.00016 -0.00047 0.00125
Na8 0.00062 0.00052 -0.00059
Na9 0.00160 0.00170 -0.00037
Ca1 -0.00042 -0.00065 -0.00140
Cu1 -0.00001 -0.00030 0.00034
Cu2 -0.00968 0.00778 -0.00262
Cu3 0.00153 0.00121 0.00040
Cu4 0.00057 -0.00001 0.00455
Cu5 -0.00039 -0.00031 0.00050
Cu6 0.01882 0.00711 -0.04395
Cu7 -0.00419 -0.00001 0.00140
Cu8 0.00041 0.00048 0.00035
Cu9 -0.00041 -0.00189 0.00034
Br1 0.00448 0.00417 -0.00380
Br2 -0.00319 -0.00038 -0.00014
Br3 0.00132 -0.03827 -0.00757
Br4 0.00118 0.00059 -0.00035
Br5 -0.00192 0.00279 0.00336
Br6 -0.00146 -0.00001 0.00134
Br7 -0.00017 0.00028 0.00076
Br8 -0.00051 -0.00179 -0.00111
Br9 0.00052 -0.00054 -0.00001
Br10 0.00595 0.00124 0.00010
Br11 -0.01507 0.01392 -0.01952
Br12 0.00426 0.00124 -0.01013
Br13 -0.04387 -0.00759 0.06608
Br14 -0.00183 -0.00412 -0.00057
Br15 0.00117 0.00102 0.00395
Br16 0.00010 -0.00027 0.00043
Br17 -0.00040 -0.00287 0.00093
Br18 -0.00132 -0.00153 0.00026
Br19 0.00081 0.00035 0.00103
Br20 -0.00022 0.00050 -0.00065
Br21 0.00157 0.00103 -0.00120
Br22 0.02369 0.00858 0.00822
Br23 -0.00013 -0.00061 0.00077
Br24 -0.00013 -0.00029 0.00065
Br25 0.00226 0.00077 -0.00175
Br26 0.00195 0.00447 0.00409
Br27 0.01851 -0.05058 0.00776
Br28 -0.00024 0.00032 -0.00257
Br29 -0.00144 -0.00132 0.00020
Br30 -0.00030 0.00079 -0.00051
Br31 -0.00237 0.01008 -0.00229
Br32 -0.00162 0.00002 -0.00156
Br33 0.00076 -0.00035 -0.00076
Br34 -0.00605 -0.00004 -0.00555
Br35 -0.00018 0.00677 0.00053
Br36 -0.00117 -0.00022 0.00061
Pd1 0.00267 0.00023 -0.00077
Pd2 0.01425 0.01442 -0.00672
Hg1 -0.00542 0.00983 0.01229
Hg2 0.00117 -0.00082 0.00247
Hg3 0.00108 0.00085 -0.00084
Hg4 -0.00059 0.00079 -0.00092
Hg5 0.00323 0.00030 0.00486
Hg6 -0.00496 0.01458 -0.01557

Br27 moved by 0.00515 -0.01409 0.00001
Na1 -0.00046 -0.00129 -0.00022
Na2 -0.00048 0.00056 0.00071
Na3 0.00164 -0.00187 0.00329
Na4 -0.00317 -0.00061 0.00155
Na5 -0.00086 -0.00061 -0.00074
Na6 -0.00008 0.00127 -0.00043
Na7 -0.00066 0.00089 0.00011
Na8 0.00076 0.00023 -0.00068
Na9 0.00222 -0.00050 -0.00054
Ca1 -0.00072 0.00202 0.00088
Cu1 -0.00023 -0.00014 0.00089
Cu2 -0.01055 0.00850 -0.00114
Cu3 0.00004 0.00019 0.00016
Cu4 0.00044 -0.00011 0.00429
Cu5 -0.00074 0.00037 0.00069
Cu6 0.01903 0.00717 -0.04376
Cu7 -0.00223 -0.00177 0.00251
Cu8 0.00101 -0.00082 -0.00273
Cu9 -0.00091 0.00164 0.00060
Br1 -0.00210 -0.00376 0.00405
Br2 0.00019 0.00046 0.00064
Br3 0.00137 -0.03817 -0.00768
Br4 0.00133 0.00013 -0.00069
Br5 0.00405 0.00233 -0.00317
Br6 -0.00112 -0.00003 0.00122
Br7 -0.00048 0.00078 0.00059
Br8 -0.00054 -0.00163 -0.00079
Br9 0.00087 -0.00152 -0.00020
Br10 0.00411 0.00008 -0.00083
Br11 -0.01512 0.01360 -0.01921
Br12 0.00442 0.00139 -0.01126
Br13 -0.04399 -0.00755 0.06603
Br14 -0.00178 -0.00436 -0.00068
Br15 0.00177 0.00096 0.00302
Br16 0.00030 -0.00065 -0.00044
Br17 0.00247 -0.00256 0.00039
Br18 -0.00176 -0.00172 0.00098
Br19 -0.00018 -0.00062 0.00070
Br20 -0.00008 0.00018 -0.00019
Br21 -0.00145 -0.00059 -0.00007
Br22 0.02398 0.00882 0.00747
Br23 0.00032 -0.00025 0.00147
Br24 -0.00005 -0.00017 0.00130
Br25 0.00227 0.00091 -0.00123
Br26 -0.00451 -0.00375 -0.00424
Br27 -0.01828 0.04984 -0.00919
Br28 -0.00025 0.00071 -0.00277
Br29 -0.00149 -0.00128 -0.00062
Br30 0.00021 -0.00083 -0.00040
Br31 0.00349 -0.00823 0.00198
Br32 -0.00177 -0.00056 -0.00195
Br33 0.00075 -0.00066 -0.00096
Br34 0.00440 -0.00100 0.00430
Br35 0.00467 -0.00676 -0.00220
Br36 -0.00067 -0.00009 0.00035
Pd1 0.00080 -0.00124 -0.00018
Pd2 0.01524 0.01412 -0.00696
Hg1 0.00342 -0.00815 -0.00908
Hg2 0.00222 -0.00059 0.00254
Hg3 0.00107 0.00169 -0.00071
Hg4 -0.00037 0.00030 -0.00200
Hg5 0.00296 0.00054 0.00643
Hg6 0.00529 -0.01525 0.01874

Br27 moved by -0.00390 -0.00590 0.01323
Na1 -0.01034 -0.00425 0.00157
Na2 -0.00045 0.00034 0.00041
Na3 0.00127 -0.00229 0.00383
Na4 -0.00347 -0.00061 0.00101
Na5 -0.00080 -0.00045 -0.00084
Na6 -0.00045 0.00053 -0.00001
Na7 -0.00052 0.00063 0.00034
Na8 0.00097 0.00049 -0.00105
Na9 0.00194 0.00015 -0.00060
Ca1 -0.00074 0.00076 -0.00034
Cu1 0.00003 -0.00031 0.00072
Cu2 -0.01009 0.00798 -0.00191
Cu3 0.00087 0.00084 0.00039
Cu4 0.00047 -0.00014 0.00413
Cu5 -0.00051 0.00016 0.00049
Cu6 0.01888 0.00710 -0.04394
Cu7 -0.00353 -0.00113 0.00228
Cu8 0.00065 -0.00050 -0.00196
Cu9 -0.00082 0.00020 0.00165
Br1 -0.00231 -0.00529 0.00372
Br2 -0.00003 0.00038 0.00035
Br3 0.00131 -0.03815 -0.00766
Br4 0.00069 0.00026 0.00293
Br5 -0.00121 0.00343 0.00133
Br6 -0.00102 0.00011 0.00120
Br7 -0.00042 0.00082 0.00057
Br8 -0.00059 -0.00168 -0.00067
Br9 0.00093 -0.00110 -0.00032
Br10 0.00555 0.00092 -0.00045
Br11 -0.01514 0.01356 -0.01854
Br12 0.00435 0.00132 -0.01054
Br13 -0.04388 -0.00752 0.06604
Br14 -0.00228 -0.00399 -0.00054
Br15 0.00133 0.00108 0.00375
Br16 0.00027 -0.00041 0.00006
Br17 0.00020 -0.00297 0.00072
Br18 -0.00199 -0.00224 0.00120
Br19 0.00010 -0.00030 0.00158
Br20 -0.00005 0.00018 -0.00025
Br21 -0.00269 -0.00139 -0.00009
Br22 0.02376 0.00869 0.00801
Br23 0.00014 -0.00048 0.00158
Br24 -0.00003 -0.00032 0.00262
Br25 0.00230 0.00085 -0.00123
Br26 -0.00097 0.00107 -0.00034
Br27 0.00630 0.02648 -0.05248
Br28 -0.00042 0.00067 -0.00324
Br29 -0.00136 -0.00101 -0.00005
Br30 -0.00010 -0.00025 -0.00067
Br31 0.00175 -0.00212 -0.00022
Br32 -0.00179 -0.00059 -0.00200
Br33 0.00094 -0.00065 -0.00065
Br34 0.00299 -0.00139 0.00236
Br35 0.00274 -0.00128 -0.00127
Br36 -0.00077 -0.00011 0.00024
Pd1 0.00159 -0.00085 0.00016
Pd2 0.01441 0.01428 -0.00677
Hg1 -0.00540 0.01260 0.01239
Hg2 0.00279 -0.00062 0.00291
Hg3 0.00200 0.00168 -0.00252
Hg4 -0.00042 0.00063 -0.00221
Hg5 0.00308 0.00017 0.00522
Hg6 0.01000 -0.02397 0.02757

Br27 moved by 0.00390 0.00590 -0.01323
Na1 0.00938 0.00434 -0.00216
Na2 -0.00053 0.00058 0.00070
Na3 0.00087 -0.00320 0.00342
Na4 -0.00288 -0.00024 0.00180
Na5 -0.00063 -0.00084 -0.00035
Na6 -0.00029 -0.00006 -0.00139
Na7 -0.00030 -0.00022 0.00103
Na8 0.00040 0.00027 -0.00021
Na9 0.00188 0.00105 -0.00030
Ca1 -0.00041 0.00063 -0.00016
Cu1 -0.00028 -0.00013 0.00051
Cu2 -0.01013 0.00831 -0.00188
Cu3 0.00070 0.00056 0.00017
Cu4 0.00053 0.00002 0.00471
Cu5 -0.00063 -0.00010 0.00071
Cu6 0.01898 0.00718 -0.04377
Cu7 -0.00289 -0.00067 0.00165
Cu8 0.00074 0.00015 -0.00038
Cu9 -0.00051 -0.00045 -0.00067
Br1 0.00467 0.00559 -0.00345
Br2 -0.00297 -0.00029 0.00018
Br3 0.00138 -0.03830 -0.00758
Br4 0.00184 0.00046 -0.00411
Br5 0.00339 0.00173 -0.00119
Br6 -0.00156 -0.00015 0.00137
Br7 -0.00023 0.00024 0.00079
Br8 -0.00046 -0.00175 -0.00122
Br9 0.00046 -0.00096 0.00010
Br10 0.00452 0.00041 -0.00027
Br11 -0.01505 0.01396 -0.02019
Br12 0.00433 0.00131 -0.01085
Br13 -0.04399 -0.00762 0.06608
Br14 -0.00132 -0.00450 -0.00071
Br15 0.00160 0.00090 0.00322
Br16 0.00014 -0.00051 -0.00007
Br17 0.00188 -0.00246 0.00061
Br18 -0.00109 -0.00100 0.00003
Br19 0.00053 0.00003 0.00012
Br20 -0.00025 0.00051 -0.00059
Br21 0.00287 0.00187 -0.00118
Br22 0.02391 0.00871 0.00767
Br23 0.00005 -0.00038 0.00065
Br24 -0.00015 -0.00012 -0.00061
Br25 0.00223 0.00082 -0.00175
Br26 -0.00170 -0.00043 0.00009
Br27 -0.00654 -0.02591 0.05222
Br28 -0.00006 0.00037 -0.00209
Br29 -0.00158 -0.00161 -0.00037
Br30 0.00000 0.00020 -0.00024
Br31 -0.00053 0.00368 0.00002
Br32 -0.00160 0.00006 -0.00151
Br33 0.00056 -0.00035 -0.00107
Br34 -0.00468 0.00032 -0.00364
Br35 0.00167 0.00148 -0.00034
Br36 -0.00106 -0.00020 0.00073
Pd1 0.00188 -0.00016 -0.00111
Pd2 0.01509 0.01426 -0.00691
Hg1 0.00372 -0.01143 -0.01020
Hg2 0.00058 -0.00079 0.00209
Hg3 0.00013 0.00085 0.00102
Hg4 -0.00053 0.00046 -0.00070
Hg5 0.00311 0.00068 0.00607
Hg6 -0.00922 0.02281 -0.02452

Br28 moved by 0.01500 0.00002 0.00002
Na1 -0.00058 0.00021 -0.00018
Na2 -0.00036 0.00046 0.00060
Na3 0.00084 -0.00232 0.00390
Na4 -0.00323 -0.00037 0.00149
Na5 -0.00073 -0.00067 -0.00050
Na6 -0.00033 0.00006 -0.00062
Na7 -0.00030 0.00009 0.00087
Na8 0.00084 0.00001 -0.00116
Na9 0.00197 0.00063 -0.00019
Ca1 -0.00051 0.00095 0.00006
Cu1 0.03084 0.00832 0.02369
Cu2 -0.01031 0.00787 -0.00185
Cu3 0.00200 0.01063 0.00343
Cu4 0.00056 -0.00008 0.00429
Cu5 -0.00080 -0.00002 0.00020
Cu6 0.01887 0.00723 -0.04393
Cu7 -0.00366 -0.00096 0.00113
Cu8 0.00077 -0.00013 -0.00133
Cu9 -0.00100 -0.00023 0.00077
Br1 0.00126 0.00017 0.00010
Br2 -0.00066 -0.00021 -0.00031
Br3 0.00136 -0.03826 -0.00760
Br4 0.00134 0.00045 -0.00040
Br5 0.00854 0.00037 0.00379
Br6 -0.00074 0.00141 -0.00024
Br7 -0.00048 0.00059 0.00074
Br8 -0.00042 -0.00173 -0.00076
Br9 0.00415 0.00226 0.00294
Br10 0.00504 0.00062 -0.00040
Br11 -0.01510 0.01362 -0.01918
Br12 0.00445 0.00141 -0.01013
Br13 -0.04395 -0.00754 0.06606
Br14 -0.00175 -0.00399 -0.00053
Br15 0.00213 0.00101 0.00846
Br16 0.00051 -0.00067 -0.00008
Br17 0.00107 -0.00135 0.00209
Br18 -0.00156 -0.00163 0.00072
Br19 0.00028 -0.00009 0.00094
Br20 -0.00001 0.00082 -0.00035
Br21 0.00615 0.00007 0.00327
Br22 0.02403 0.00858 0.00786
Br23 0.00004 -0.00045 0.00114
Br24 0.00073 -0.00064 0.00121
Br25 0.00227 0.00075 -0.00151
Br26 0.00434 0.00006 -0.00205
Br27 0.00043 -0.00027 0.00039
Br28 -0.05748 -0.01895 -0.04207
Br29 -0.00159 -0.00122 -0.00025
Br30 0.00009 -0.00004 -0.00046
Br31 0.00101 0.00067 -0.00009
Br32 -0.00154 -0.00104 -0.00173
Br33 0.00076 -0.00052 -0.00090
Br34 0.00139 0.00281 -0.00305
Br35 0.00225 0.00029 -0.00061
Br36 0.00078 -0.00160 -0.00059
Pd1 0.00170 -0.00093 -0.00012
Pd2 0.01468 0.01438 -0.00686
Hg1 -0.00257 -0.00058 0.00105
Hg2 0.00027 -0.00196 0.00581
Hg3 0.00117 0.00117 -0.00094
Hg4 -0.00046 0.00064 -0.00167
Hg5 0.00202 -0.00003 0.00490
Hg6 -0.00083 -0.00016 0.00072

Br28 moved by -0.01500 -0.00002 -0.00002
Na1 -0.00018 -0.00006 -0.00033
Na2 -0.00062 0.00046 0.00052
Na3 0.00129 -0.00316 0.00335
Na4 -0.00314 -0.00048 0.00132
Na5 -0.00070 -0.00062 -0.00069
Na6 -0.00040 0.00041 -0.00079
Na7 -0.00053 0.00032 0.00049
Na8 0.00054 0.00074 -0.00011
Na9 0.00184 0.00056 -0.00072
Ca1 -0.00065 0.00043 -0.00058
Cu1 -0.02928 -0.00813 -0.02045
Cu2 -0.00991 0.00842 -0.00193
Cu3 -0.00023 -0.00914 -0.00287
Cu4 0.00045 -0.00005 0.00455
Cu5 -0.00033 0.00008 0.00100
Cu6 0.01899 0.00705 -0.04378
Cu7 -0.00276 -0.00084 0.00278
Cu8 0.00065 -0.00020 -0.00105
Cu9 -0.00032 -0.00002 0.00023
Br1 0.00123 0.00028 0.00009
Br2 -0.00232 0.00029 0.00080
Br3 0.00133 -0.03819 -0.00764
Br4 0.00118 0.00028 -0.00066
Br5 -0.00616 0.00468 -0.00357
Br6 -0.00187 -0.00145 0.00278
Br7 -0.00017 0.00048 0.00061
Br8 -0.00063 -0.00170 -0.00114
Br9 -0.00271 -0.00424 -0.00312
Br10 0.00503 0.00070 -0.00033
Br11 -0.01509 0.01390 -0.01954
Br12 0.00423 0.00122 -0.01125
Br13 -0.04392 -0.00761 0.06606
Br14 -0.00186 -0.00449 -0.00072
Br15 0.00077 0.00098 -0.00152
Br16 -0.00011 -0.00024 0.00008
Br17 0.00099 -0.00408 -0.00079
Br18 -0.00153 -0.00162 0.00052
Br19 0.00035 -0.00017 0.00078
Br20 -0.00029 -0.00014 -0.00048
Br21 -0.00616 0.00038 -0.00463
Br22 0.02363 0.00881 0.00782
Br23 0.00016 -0.00041 0.00109
Br24 -0.00091 0.00018 0.00074
Br25 0.00226 0.00093 -0.00146
Br26 -0.00721 0.00063 0.00192
Br27 -0.00005 -0.00046 0.00057
Br28 0.05511 0.01925 0.03455
Br29 -0.00135 -0.00139 -0.00016
Br30 -0.00018 -0.00001 -0.00045
Br31 0.00020 0.00091 -0.00016
Br32 -0.00185 0.00051 -0.00178
Br33 0.00075 -0.00048 -0.00081
Br34 -0.00316 -0.00391 0.00179
Br35 0.00215 -0.00008 -0.00101
Br36 -0.00264 0.00131 0.00157
Pd1 0.00174 -0.00006 -0.00080
Pd2 0.01481 0.01415 -0.00682
Hg1 0.00091 0.00142 0.00114
Hg2 0.00321 0.00052 -0.00071
Hg3 0.00098 0.00137 -0.00058
Hg4 -0.00049 0.00045 -0.00124
Hg5 0.00417 0.00088 0.00640
Hg6 0.00075 0.00043 0.00110

Br28 moved by -0.00515 0.01409 -0.00001
Na1 0.00001 -0.00007 -0.00033
Na2 -0.00036 -0.00004 0.00107
Na3 0.00144 -0.00307 0.00332
Na4 -0.00306 -0.00057 0.00126
Na5 -0.00087 -0.00001 -0.00027
Na6 -0.00056 -0.00066 -0.00096
Na7 -0.00025 0.00001 0.00093
Na8 0.00047 0.00088 -0.00026
Na9 0.00181 0.00077 -0.00022
Ca1 -0.00047 0.00062 -0.00042
Cu1 -0.00481 -0.00302 -0.00368
Cu2 -0.01039 0.00795 -0.00177
Cu3 0.01172 0.04747 0.00343
Cu4 0.00049 -0.00013 0.00467
Cu5 -0.00080 -0.00015 0.00002
Cu6 0.01899 0.00682 -0.04388
Cu7 -0.00295 -0.00075 0.00250
Cu8 0.00074 -0.00030 -0.00134
Cu9 -0.00105 -0.00032 0.00079
Br1 0.00113 0.00033 0.00023
Br2 -0.00256 0.00029 0.00096
Br3 0.00131 -0.03763 -0.00776
Br4 0.00121 0.00029 -0.00058
Br5 -0.00387 0.00415 -0.00158
Br6 0.00334 0.00335 -0.00262
Br7 -0.00025 0.00042 0.00044
Br8 -0.00050 -0.00173 -0.00128
Br9 0.00341 0.00247 0.00113
Br10 0.00479 0.00085 -0.00023
Br11 -0.01526 0.01401 -0.01959
Br12 0.00463 0.00158 -0.01093
Br13 -0.04383 -0.00757 0.06613
Br14 -0.00175 -0.00443 -0.00067
Br15 0.00134 0.00015 0.00005
Br16 0.00020 -0.00050 0.00006
Br17 0.00261 -0.00035 0.00098
Br18 -0.00142 -0.00152 0.00046
Br19 0.00036 -0.00021 0.00107
Br20 -0.00005 0.00081 -0.00046
Br21 -0.00534 -0.00087 -0.00329
Br22 0.02365 0.00885 0.00779
Br23 0.00008 -0.00046 0.00099
Br24 -0.00043 -0.00011 0.00072
Br25 0.00228 0.00088 -0.00185
Br26 -0.00425 0.00005 0.00088
Br27 0.00027 -0.00054 0.00066
Br28 0.00199 -0.07360 0.01277
Br29 -0.00139 -0.00138 -0.00022
Br30 -0.00002 0.00014 -0.00041
Br31 0.00050 0.00070 0.00003
Br32 -0.00290 0.00278 -0.00277
Br33 0.00070 -0.00047 -0.00081
Br34 0.00374 0.00405 -0.00272
Br35 0.00239 0.00065 -0.00061
Br36 -0.00470 0.00768 0.00302
Pd1 -0.00030 0.00071 0.00182
Pd2 0.01512 0.01376 -0.00603
Hg1 0.00014 0.00151 0.00098
Hg2 0.00088 0.00321 -0.00623
Hg3 0.00087 0.00129 -0.00095
Hg4 -0.00051 0.00049 -0.00099
Hg5 0.00380 0.00056 0.00641
Hg6 -0.00152 -0.00007 0.00018

Br28 moved by 0.00515 -0.01409 0.00001
Na1 -0.00077 0.00022 -0.00018
Na2 -0.00061 0.00095 0.00006
Na3 0.00070 -0.00242 0.00393
Na4 -0.00331 -0.00029 0.00155
Na5 -0.00056 -0.00128 -0.00091
Na6 -0.00019 0.00112 -0.00045
Na7 -0.00058 0.00039 0.00044
Na8 0.00091 -0.00012 -0.00101
Na9 0.00201 0.00043 -0.00067
Ca1 -0.00068 0.00076 -0.00009
Cu1 0.00435 0.00261 0.00483
Cu2 -0.00984 0.00834 -0.00201
Cu3 -0.01140 -0.04966 -0.00325
Cu4 0.00052 0.00000 0.00418
Cu5 -0.00033 0.00021 0.00117
Cu6 0.01886 0.00746 -0.04383
Cu7 -0.00347 -0.00104 0.00141
Cu8 0.00068 -0.00003 -0.00104
Cu9 -0.00028 0.00006 0.00021
Br1 0.00137 0.00013 -0.00003
Br2 -0.00042 -0.00020 -0.00047
Br3 0.00138 -0.03881 -0.00749
Br4 0.00131 0.00043 -0.00048
Br5 0.00612 0.00100 0.00173
Br6 -0.00584 -0.00337 0.00514
Br7 -0.00040 0.00063 0.00092
Br8 -0.00055 -0.00170 -0.00061
Br9 -0.00201 -0.00453 -0.00137
Br10 0.00528 0.00047 -0.00049
Br11 -0.01493 0.01350 -0.01912
Br12 0.00404 0.00104 -0.01044
Br13 -0.04404 -0.00758 0.06599
Br14 -0.00185 -0.00405 -0.00058
Br15 0.00157 0.00185 0.00682
Br16 0.00021 -0.00042 -0.00006
Br17 -0.00059 -0.00511 0.00034
Br18 -0.00166 -0.00172 0.00078
Br19 0.00027 -0.00005 0.00066
Br20 -0.00025 -0.00013 -0.00037
Br21 0.00537 0.00127 0.00200
Br22 0.02401 0.00855 0.00790
Br23 0.00011 -0.00041 0.00124
Br24 0.00025 -0.00034 0.00123
Br25 0.00225 0.00079 -0.00113
Br26 0.00156 0.00060 -0.00108
Br27 0.00012 -0.00021 0.00031
Br28 -0.00102 0.07842 -0.01715
Br29 -0.00155 -0.00123 -0.00020
Br30 -0.00007 -0.00018 -0.00050
Br31 0.00071 0.00088 -0.00027
Br32 -0.00053 -0.00321 -0.00078
Br33 0.00081 -0.00052 -0.00090
Br34 -0.00557 -0.00518 0.00148
Br35 0.00201 -0.00044 -0.00101
Br36 0.00300 -0.00820 -0.00213
Pd1 0.00380 -0.00173 -0.00279
Pd2 0.01437 0.01478 -0.00761
Hg1 -0.00181 -0.00066 0.00121
Hg2 0.00249 -0.00460 0.01096
Hg3 0.00127 0.00125 -0.00058
Hg4 -0.00044 0.00060 -0.00192
Hg5 0.00240 0.00030 0.00489
Hg6 0.00142 0.00034 0.00164

Br28 moved by -0.00390 -0.00590 0.01323
Na1 -0.00033 0.00018 0.00009
Na2 -0.00056 0.00130 -0.00048
Na3 0.00057 -0.00226 0.00444
Na4 -0.00309 -0.00051 0.00115
Na5 -0.00030 -0.00123 -0.00146
Na6 -0.00023 0.00101 0.00018
Na7 -0.00067 0.00045 0.00039
Na8 0.00074 -0.00037 -0.00159
Na9 0.00229 0.00059 -0.00080
Ca1 -0.00068 0.00040 -0.00035
Cu1 0.01168 0.00252 0.00704
Cu2 -0.01021 0.00805 -0.00201
Cu3 -0.00080 -0.01843 -0.00212
Cu4 0.00061 -0.00011 0.00395
Cu5 -0.00041 -0.00004 0.00083
Cu6 0.01858 0.00732 -0.04405
Cu7 -0.00351 -0.00088 0.00177
Cu8 0.00074 0.00002 -0.00098
Cu9 -0.00061 0.00006 0.00069
Br1 0.00118 0.00015 -0.00016
Br2 -0.00183 0.00043 0.00051
Br3 0.00134 -0.03816 -0.00747
Br4 0.00127 0.00049 -0.00012
Br5 0.00395 0.00262 0.00071
Br6 -0.00991 -0.00784 0.00730
Br7 -0.00060 0.00127 0.00162
Br8 -0.00062 -0.00176 -0.00031
Br9 0.00049 -0.00248 -0.00074
Br10 0.00528 0.00049 -0.00043
Br11 -0.01489 0.01355 -0.01874
Br12 0.00407 0.00118 -0.00904
Br13 -0.04391 -0.00760 0.06603
Br14 -0.00177 -0.00325 -0.00023
Br15 0.00384 0.00054 0.02158
Br16 0.00012 -0.00031 0.00013
Br17 0.00133 -0.00261 0.00176
Br18 -0.00170 -0.00169 0.00092
Br19 0.00028 -0.00018 0.00085
Br20 -0.00024 0.00008 -0.00015
Br21 0.00895 0.00109 0.00259
Br22 0.02485 0.00813 0.00807
Br23 0.00010 -0.00045 0.00126
Br24 0.00029 -0.00055 0.00137
Br25 0.00211 0.00056 -0.00080
Br26 -0.00474 0.00061 0.00018
Br27 0.00002 -0.00026 -0.00011
Br28 -0.01177 0.04140 -0.05562
Br29 -0.00177 -0.00109 -0.00001
Br30 0.00005 -0.00008 -0.00060
Br31 0.00062 0.00109 -0.00096
Br32 -0.00093 -0.00228 -0.00162
Br33 0.00071 -0.00040 -0.00060
Br34 -0.00639 -0.00570 0.00183
Br35 0.00208 -0.00037 -0.00107
Br36 -0.00034 -0.00210 -0.00115
Pd1 0.00181 0.00054 0.00069
Pd2 0.01456 0.01434 -0.00721
Hg1 -0.00065 0.00010 0.00231
Hg2 0.00587 -0.00894 0.01969
Hg3 0.00146 0.00103 -0.00105
Hg4 -0.00028 0.00084 -0.00216
Hg5 0.00017 -0.00088 0.00215
Hg6 0.00173 0.00038 0.00210

Br28 moved by 0.00390 0.00590 -0.01323
Na1 -0.00042 -0.00003 -0.00061
Na2 -0.00041 -0.00039 0.00161
Na3 0.00156 -0.00323 0.00281
Na4 -0.00327 -0.00034 0.00166
Na5 -0.00114 -0.00005 0.00029
Na6 -0.00050 -0.00054 -0.00160
Na7 -0.00016 -0.00004 0.00098
Na8 0.00064 0.00113 0.00032
Na9 0.00153 0.00060 -0.00010
Ca1 -0.00047 0.00099 -0.00016
Cu1 -0.01159 -0.00281 -0.00580
Cu2 -0.01002 0.00823 -0.00178
Cu3 0.00235 0.01941 0.00234
Cu4 0.00041 -0.00002 0.00489
Cu5 -0.00072 0.00011 0.00038
Cu6 0.01927 0.00696 -0.04366
Cu7 -0.00290 -0.00091 0.00216
Cu8 0.00068 -0.00035 -0.00139
Cu9 -0.00071 -0.00031 0.00030
Br1 0.00131 0.00031 0.00035
Br2 -0.00116 -0.00034 0.00000
Br3 0.00135 -0.03828 -0.00777
Br4 0.00124 0.00023 -0.00094
Br5 -0.00177 0.00252 -0.00060
Br6 0.00758 0.00802 -0.00489
Br7 -0.00004 -0.00022 -0.00029
Br8 -0.00043 -0.00167 -0.00159
Br9 0.00087 0.00039 0.00049
Br10 0.00478 0.00084 -0.00030
Br11 -0.01529 0.01395 -0.01995
Br12 0.00462 0.00146 -0.01231
Br13 -0.04396 -0.00755 0.06609
Br14 -0.00184 -0.00521 -0.00102
Br15 -0.00085 0.00143 -0.01424
Br16 0.00029 -0.00060 -0.00014
Br17 0.00073 -0.00280 -0.00042
Br18 -0.00139 -0.00156 0.00032
Br19 0.00035 -0.00009 0.00086
Br20 -0.00006 0.00059 -0.00068
Br21 -0.00902 -0.00068 -0.00390
Br22 0.02284 0.00926 0.00762
Br23 0.00009 -0.00042 0.00097
Br24 -0.00047 0.00010 0.00058
Br25 0.00241 0.00111 -0.00219
Br26 0.00204 0.00006 -0.00040
Br27 0.00035 -0.00048 0.00107
Br28 0.01146 -0.04089 0.05166
Br29 -0.00117 -0.00151 -0.00041
Br30 -0.00014 0.00003 -0.00031
Br31 0.00059 0.00049 0.00072
Br32 -0.00247 0.00178 -0.00188
Br33 0.00079 -0.00060 -0.00112
Br34 0.00456 0.00456 -0.00310
Br35 0.00232 0.00058 -0.00054
Br36 -0.00149 0.00182 0.00211
Pd1 0.00167 -0.00156 -0.00163
Pd2 0.01493 0.01420 -0.00647
Hg1 -0.00101 0.00075 -0.00013
Hg2 -0.00295 0.00817 -0.01590
Hg3 0.00070 0.00150 -0.00046
Hg4 -0.00067 0.00025 -0.00074
Hg5 0.00599 0.00172 0.00912
Hg6 -0.00181 -0.00010 -0.00028

Br29 moved by 0.01500 0.00002 0.00002
Na1 -0.00033 0.00011 -0.00022
Na2 -0.00006 -0.00063 0.00157
Na3 0.00110 -0.00276 0.00343
Na4 -0.00129 -0.00252 -0.00025
Na5 -0.00081 -0.00033 -0.00046
Na6 -0.00032 0.00020 -0.00068
Na7 -0.00052 0.00063 0.00065
Na8 0.00030 0.00017 -0.00072
Na9 0.00284 -0.00163 -0.00227
Ca1 0.00462 -0.00482 0.00547
Cu1 -0.00048 -0.00045 0.00135
Cu2 -0.01042 0.00802 -0.00243
Cu3 0.00076 0.00079 0.00027
Cu4 0.00085 -0.00014 0.00445
Cu5 -0.00158 0.00064 0.00058
Cu6 0.01851 0.00661 -0.04385
Cu7 -0.00378 -0.00163 0.00177
Cu8 0.00046 -0.00056 -0.00104
Cu9 -0.00093 -0.00014 0.00032
Br1 0.00139 0.00035 0.00023
Br2 -0.00146 -0.00002 0.00012
Br3 0.00373 -0.03787 -0.00956
Br4 0.00193 0.00265 0.00203
Br5 0.00161 0.00274 0.00006
Br6 -0.00137 -0.00003 0.00131
Br7 -0.00026 0.00049 0.00063
Br8 -0.00058 -0.00178 -0.00109
Br9 0.00115 -0.00111 0.00020
Br10 0.00486 0.00068 -0.00057
Br11 -0.01503 0.01421 -0.01953
Br12 0.00568 0.00113 -0.00974
Br13 -0.04376 -0.00749 0.06606
Br14 -0.00136 -0.00419 -0.00057
Br15 0.00462 0.00018 0.00127
Br16 0.00372 -0.00106 0.00112
Br17 0.00117 -0.00274 0.00069
Br18 -0.00112 -0.00094 0.00043
Br19 -0.00014 0.00145 -0.00202
Br20 -0.00004 0.00029 -0.00050
Br21 0.00008 0.00033 -0.00061
Br22 0.02454 0.00860 0.00768
Br23 0.00003 -0.00055 0.00122
Br24 0.00035 0.00082 0.00139
Br25 0.00231 -0.00076 -0.00153
Br26 -0.00143 0.00065 0.00102
Br27 0.00023 -0.00033 0.00064
Br28 -0.00036 0.00056 -0.00303
Br29 -0.02078 0.01135 -0.00318
Br30 0.00060 -0.00066 0.00053
Br31 0.00068 0.00085 -0.00007
Br32 -0.00185 0.00000 -0.00198
Br33 0.00084 -0.00333 -0.00102
Br34 -0.00096 -0.00060 -0.00066
Br35 0.00218 0.00009 -0.00047
Br36 -0.00089 -0.00019 0.00045
Pd1 0.00160 -0.00038 -0.00031
Pd2 0.01501 0.01375 -0.00620
Hg1 -0.00128 -0.00005 0.00056
Hg2 0.00182 -0.00087 0.00282
Hg3 0.00200 0.00068 -0.00042
Hg4 -0.00023 0.00077 -0.00143
Hg5 0.00182 0.00080 0.00545
Hg6 0.00001 -0.00001 0.00065

Br29 moved by -0.01500 -0.00002 -0.00002
Na1 -0.00043 0.00004 -0.00029
Na2 -0.00093 0.00159 -0.00049
Na3 0.00103 -0.00273 0.00383
Na4 -0.00505 0.00171 0.00312
Na5 -0.00063 -0.00097 -0.00072
Na6 -0.00041 0.00027 -0.00073
Na7 -0.00030 -0.00022 0.00071
Na8 0.00108 0.00058 -0.00055
Na9 0.00094 0.00285 0.00140
Ca1 -0.00573 0.00635 -0.00614
Cu1 0.00023 0.00001 -0.00011
Cu2 -0.00981 0.00827 -0.00136
Cu3 0.00080 0.00062 0.00028
Cu4 0.00016 0.00001 0.00439
Cu5 0.00045 -0.00058 0.00062
Cu6 0.01934 0.00768 -0.04386
Cu7 -0.00264 -0.00016 0.00214
Cu8 0.00096 0.00022 -0.00133
Cu9 -0.00040 -0.00011 0.00068
Br1 0.00110 0.00010 -0.00003
Br2 -0.00154 0.00011 0.00038
Br3 -0.00110 -0.03857 -0.00563
Br4 0.00057 -0.00189 -0.00305
Br5 0.00061 0.00241 0.00008
Br6 -0.00121 -0.00001 0.00126
Br7 -0.00039 0.00057 0.00072
Br8 -0.00047 -0.00165 -0.00080
Br9 0.00024 -0.00095 -0.00043
Br10 0.00522 0.00064 -0.00017
Br11 -0.01516 0.01331 -0.01919
Br12 0.00302 0.00149 -0.01161
Br13 -0.04411 -0.00766 0.06606
Br14 -0.00225 -0.00429 -0.00067
Br15 -0.00161 0.00177 0.00561
Br16 -0.00339 0.00017 -0.00116
Br17 0.00088 -0.00269 0.00064
Br18 -0.00196 -0.00230 0.00081
Br19 0.00076 -0.00170 0.00370
Br20 -0.00026 0.00039 -0.00033
Br21 0.00002 0.00011 -0.00065
Br22 0.02313 0.00880 0.00801
Br23 0.00016 -0.00032 0.00102
Br24 -0.00053 -0.00127 0.00056
Br25 0.00221 0.00244 -0.00145
Br26 -0.00121 0.00002 -0.00121
Br27 0.00015 -0.00041 0.00032
Br28 -0.00012 0.00048 -0.00232
Br29 0.01779 -0.01428 0.00290
Br30 -0.00069 0.00061 -0.00143
Br31 0.00053 0.00073 -0.00017
Br32 -0.00154 -0.00053 -0.00152
Br33 0.00068 0.00233 -0.00070
Br34 -0.00080 -0.00049 -0.00062
Br35 0.00222 0.00012 -0.00115
Br36 -0.00095 -0.00012 0.00051
Pd1 0.00188 -0.00063 -0.00064
Pd2 0.01448 0.01479 -0.00748
Hg1 -0.00040 0.00089 0.00162
Hg2 0.00157 -0.00055 0.00220
Hg3 0.00020 0.00191 -0.00110
Hg4 -0.00071 0.00033 -0.00148
Hg5 0.00441 0.00005 0.00584
Hg6 -0.00009 0.00029 0.00117

Br29 moved by -0.00515 0.01409 -0.00001
Na1 -0.00039 0.00017 -0.00026
Na2 -0.00154 0.00641 -0.00443
Na3 0.00098 -0.00255 0.00394
Na4 -0.00601 0.00561 0.00574
Na5 -0.00020 -0.00168 -0.00078
Na6 -0.00045 0.00021 -0.00044
Na7 0.00011 -0.00100 0.00069
Na8 0.00016 0.00010 -0.00070
Na9 -0.00010 0.00832 0.00598
Ca1 -0.00818 0.01581 -0.01330
Cu1 0.00020 0.00013 -0.00013
Cu2 -0.00980 0.00834 -0.00124
Cu3 0.00083 0.00065 0.00016
Cu4 -0.00027 -0.00102 0.00416
Cu5 -0.00017 -0.00037 0.00065
Cu6 0.01857 0.00761 -0.04376
Cu7 -0.00339 0.00005 0.00198
Cu8 0.00055 -0.00081 -0.00111
Cu9 -0.00024 -0.00006 0.00087
Br1 0.00146 0.00045 0.00023
Br2 -0.00176 0.00003 0.00055
Br3 0.00039 -0.03879 -0.00685
Br4 0.00316 0.00230 0.00210
Br5 0.00078 0.00242 0.00021
Br6 -0.00127 0.00011 0.00098
Br7 -0.00041 0.00068 0.00079
Br8 -0.00058 -0.00140 -0.00083
Br9 0.00050 -0.00103 -0.00030
Br10 0.00532 0.00025 -0.00088
Br11 -0.01438 0.01463 -0.01986
Br12 0.00281 0.00115 -0.01151
Br13 -0.04405 -0.00767 0.06601
Br14 -0.00153 -0.00494 -0.00055
Br15 -0.00131 0.00101 0.00510
Br16 -0.00206 -0.00095 -0.00066
Br17 0.00101 -0.00268 0.00068
Br18 -0.00102 -0.00064 0.00047
Br19 0.00224 0.00153 -0.00205
Br20 -0.00018 0.00074 -0.00028
Br21 0.00040 0.00041 -0.00069
Br22 0.02348 0.00882 0.00798
Br23 0.00009 -0.00007 0.00105
Br24 0.00070 0.00088 0.00161
Br25 0.00092 0.00613 -0.00143
Br26 -0.00107 -0.00089 -0.00025
Br27 0.00017 -0.00040 0.00074
Br28 -0.00012 0.00046 -0.00232
Br29 0.01741 -0.05228 0.00818
Br30 -0.00130 0.00111 -0.00239
Br31 0.00057 0.00063 -0.00020
Br32 -0.00160 -0.00024 -0.00197
Br33 -0.00130 0.00652 -0.00076
Br34 -0.00082 -0.00035 -0.00036
Br35 0.00218 0.00017 -0.00127
Br36 -0.00093 -0.00012 0.00041
Pd1 0.00194 -0.00053 -0.00045
Pd2 0.01442 0.01436 -0.00692
Hg1 -0.00060 0.00086 0.00106
Hg2 0.00141 -0.00096 0.00288
Hg3 0.00009 0.00189 -0.00118
Hg4 -0.00051 -0.00055 -0.00152
Hg5 0.00502 0.00101 0.00580
Hg6 -0.00032 -0.00002 0.00063

Br29 moved by 0.00515 -0.01409 0.00001
Na1 -0.00037 -0.00002 -0.00025
Na2 0.00060 -0.00579 0.00593
Na3 0.00115 -0.00293 0.00331
Na4 -0.00049 -0.00623 -0.00260
Na5 -0.00123 0.00038 -0.00042
Na6 -0.00028 0.00026 -0.00096
Na7 -0.00093 0.00141 0.00069
Na8 0.00123 0.00065 -0.00057
Na9 0.00399 -0.00750 -0.00735
Ca1 0.00664 -0.01386 0.01193
Cu1 -0.00045 -0.00057 0.00137
Cu2 -0.01042 0.00795 -0.00255
Cu3 0.00074 0.00075 0.00039
Cu4 0.00130 0.00090 0.00468
Cu5 -0.00096 0.00044 0.00054
Cu6 0.01928 0.00667 -0.04395
Cu7 -0.00303 -0.00185 0.00193
Cu8 0.00087 0.00048 -0.00126
Cu9 -0.00108 -0.00019 0.00013
Br1 0.00103 0.00001 -0.00003
Br2 -0.00124 0.00006 -0.00004
Br3 0.00231 -0.03766 -0.00839
Br4 -0.00063 -0.00157 -0.00313
Br5 0.00144 0.00273 -0.00007
Br6 -0.00131 -0.00015 0.00159
Br7 -0.00024 0.00038 0.00057
Br8 -0.00046 -0.00203 -0.00106
Br9 0.00089 -0.00103 0.00008
Br10 0.00475 0.00108 0.00014
Br11 -0.01582 0.01288 -0.01885
Br12 0.00588 0.00148 -0.00986
Br13 -0.04382 -0.00748 0.06611
Br14 -0.00208 -0.00355 -0.00070
Br15 0.00426 0.00098 0.00183
Br16 0.00247 0.00003 0.00065
Br17 0.00104 -0.00275 0.00065
Br18 -0.00206 -0.00261 0.00077
Br19 -0.00159 -0.00180 0.00374
Br20 -0.00012 -0.00006 -0.00055
Br21 -0.00031 0.00002 -0.00057
Br22 0.02418 0.00858 0.00771
Br23 0.00011 -0.00079 0.00119
Br24 -0.00089 -0.00133 0.00034
Br25 0.00364 -0.00457 -0.00155
Br26 -0.00157 0.00154 0.00006
Br27 0.00020 -0.00033 0.00023
Br28 -0.00036 0.00058 -0.00302
Br29 -0.02004 0.04945 -0.00796
Br30 0.00119 -0.00115 0.00146
Br31 0.00065 0.00094 -0.00004
Br32 -0.00179 -0.00029 -0.00154
Br33 0.00276 -0.00736 -0.00097
Br34 -0.00094 -0.00074 -0.00092
Br35 0.00222 0.00004 -0.00035
Br36 -0.00090 -0.00019 0.00055
Pd1 0.00154 -0.00048 -0.00050
Pd2 0.01507 0.01418 -0.00676
Hg1 -0.00108 -0.00002 0.00112
Hg2 0.00199 -0.00046 0.00213
Hg3 0.00212 0.00073 -0.00036
Hg4 -0.00045 0.00163 -0.00139
Hg5 0.00118 -0.00017 0.00550
Hg6 0.00024 0.00029 0.00119

Br29 moved by -0.00390 -0.00590 0.01323
Na1 -0.00043 -0.00039 -0.00077
Na2 0.00066 -0.00675 0.00826
Na3 0.00117 -0.00240 0.00281
Na4 -0.00437 0.00069 0.00491
Na5 -0.00097 -0.00025 -0.00043
Na6 -0.00054 0.00056 -0.00137
Na7 -0.00063 0.00081 0.00102
Na8 0.00079 0.00047 -0.00043
Na9 0.00102 0.00461 0.00585
Ca1 0.00590 -0.01243 0.01628
Cu1 0.00009 -0.00021 0.00027
Cu2 -0.01037 0.00802 -0.00258
Cu3 0.00092 0.00057 0.00012
Cu4 0.00077 0.00047 0.00497
Cu5 -0.00078 0.00028 0.00070
Cu6 0.01967 0.00747 -0.04377
Cu7 -0.00314 -0.00132 0.00198
Cu8 0.00075 -0.00013 -0.00126
Cu9 -0.00103 -0.00011 0.00004
Br1 0.00111 0.00016 0.00032
Br2 -0.00155 0.00024 0.00030
Br3 -0.00108 -0.03831 -0.00592
Br4 0.00220 0.00117 -0.00189
Br5 0.00070 0.00266 0.00018
Br6 -0.00135 -0.00034 0.00159
Br7 -0.00031 0.00046 0.00070
Br8 -0.00047 -0.00184 -0.00112
Br9 0.00068 -0.00111 0.00007
Br10 0.00407 0.00074 0.00302
Br11 -0.01584 0.01247 -0.01905
Br12 0.00597 0.00147 -0.01021
Br13 -0.04392 -0.00768 0.06621
Br14 -0.00194 -0.00397 -0.00097
Br15 -0.00080 0.00158 0.00433
Br16 0.00163 -0.00009 -0.00010
Br17 0.00103 -0.00270 0.00073
Br18 -0.00193 -0.00232 0.00054
Br19 -0.00225 -0.00374 0.00441
Br20 -0.00012 0.00018 -0.00055
Br21 -0.00018 0.00013 -0.00027
Br22 0.02379 0.00870 0.00750
Br23 0.00013 -0.00058 0.00092
Br24 -0.00021 -0.00016 0.00071
Br25 0.00292 -0.00130 -0.00219
Br26 0.00062 0.00110 0.00382
Br27 0.00026 0.00004 0.00068
Br28 -0.00028 0.00051 -0.00249
Br29 -0.00393 0.02120 -0.04915
Br30 0.00123 -0.00133 0.00153
Br31 0.00090 0.00069 0.00037
Br32 -0.00174 -0.00061 -0.00132
Br33 0.00154 -0.00252 -0.00237
Br34 -0.00084 -0.00042 -0.00067
Br35 0.00224 0.00007 -0.00031
Br36 -0.00103 -0.00003 0.00066
Pd1 0.00176 -0.00066 -0.00065
Pd2 0.01544 0.01478 -0.00741
Hg1 -0.00238 -0.00031 0.00061
Hg2 0.00193 -0.00015 0.00177
Hg3 0.00091 0.00082 0.00183
Hg4 -0.00059 0.00097 -0.00109
Hg5 0.00216 0.00013 0.00745
Hg6 0.00004 -0.00008 0.00087

Br29 moved by 0.00390 0.00590 -0.01323
Na1 -0.00033 0.00053 0.00026
Na2 -0.00149 0.00710 -0.00662
Na3 0.00096 -0.00309 0.00445
Na4 -0.00204 -0.00143 -0.00200
Na5 -0.00047 -0.00104 -0.00074
Na6 -0.00019 -0.00009 -0.00004
Na7 -0.00020 -0.00040 0.00034
Na8 0.00059 0.00029 -0.00083
Na9 0.00280 -0.00356 -0.00680
Ca1 -0.00766 0.01462 -0.01762
Cu1 -0.00033 -0.00022 0.00095
Cu2 -0.00986 0.00827 -0.00121
Cu3 0.00065 0.00083 0.00044
Cu4 0.00024 -0.00060 0.00387
Cu5 -0.00036 -0.00022 0.00049
Cu6 0.01819 0.00682 -0.04394
Cu7 -0.00328 -0.00048 0.00193
Cu8 0.00067 -0.00021 -0.00112
Cu9 -0.00029 -0.00014 0.00096
Br1 0.00138 0.00030 -0.00012
Br2 -0.00145 -0.00015 0.00021
Br3 0.00373 -0.03813 -0.00930
Br4 0.00030 -0.00046 0.00081
Br5 0.00152 0.00249 -0.00004
Br6 -0.00123 0.00030 0.00097
Br7 -0.00034 0.00060 0.00066
Br8 -0.00058 -0.00159 -0.00077
Br9 0.00071 -0.00095 -0.00029
Br10 0.00598 0.00059 -0.00366
Br11 -0.01436 0.01502 -0.01966
Br12 0.00272 0.00116 -0.01117
Br13 -0.04395 -0.00746 0.06591
Br14 -0.00168 -0.00452 -0.00028
Br15 0.00375 0.00039 0.00263
Br16 -0.00121 -0.00083 0.00010
Br17 0.00102 -0.00273 0.00060
Br18 -0.00116 -0.00093 0.00070
Br19 0.00295 0.00358 -0.00279
Br20 -0.00018 0.00050 -0.00028
Br21 0.00028 0.00031 -0.00099
Br22 0.02387 0.00870 0.00818
Br23 0.00006 -0.00029 0.00132
Br24 0.00004 -0.00028 0.00125
Br25 0.00161 0.00298 -0.00079
Br26 -0.00330 -0.00045 -0.00410
Br27 0.00012 -0.00078 0.00029
Br28 -0.00020 0.00053 -0.00284
Br29 0.00141 -0.02415 0.04905
Br30 -0.00133 0.00130 -0.00246
Br31 0.00032 0.00089 -0.00061
Br32 -0.00165 0.00008 -0.00219
Br33 -0.00002 0.00150 0.00067
Br34 -0.00092 -0.00066 -0.00062
Br35 0.00216 0.00014 -0.00131
Br36 -0.00081 -0.00028 0.00030
Pd1 0.00172 -0.00035 -0.00031
Pd2 0.01406 0.01377 -0.00628
Hg1 0.00072 0.00116 0.00156
Hg2 0.00146 -0.00126 0.00325
Hg3 0.00130 0.00181 -0.00335
Hg4 -0.00036 0.00012 -0.00183
Hg5 0.00405 0.00071 0.00386
Hg6 -0.00013 0.00035 0.00095

Br30 moved by 0.01500 0.00002 0.00002
Na1 -0.00049 0.00000 -0.00028
Na2 -0.00060 0.00062 0.00032
Na3 0.00339 -0.00542 0.00088
Na4 -0.00311 -0.00034 0.00102
Na5 -0.00062 -0.00085 -0.00090
Na6 -0.00115 0.00005 -0.00082
Na7 0.00040 -0.00121 -0.00012
Na8 0.00056 0.00041 -0.00065
Na9 0.00172 0.00102 -0.00050
Ca1 0.00593 -0.00571 0.00787
Cu1 -0.00032 -0.00067 0.00064
Cu2 -0.00944 0.00830 -0.00266
Cu3 0.00092 0.00068 0.00030
Cu4 0.00062 0.00049 0.00458
Cu5 -0.00046 0.00000 0.00066
Cu6 0.01893 0.00712 -0.04385
Cu7 -0.00334 -0.00114 0.00204
Cu8 0.00035 0.00008 -0.00113
Cu9 0.02546 0.01308 0.00647
Br1 0.00158 0.00017 -0.00002
Br2 -0.00156 0.00000 0.00035
Br3 0.00128 -0.03810 -0.00761
Br4 0.00144 0.00043 -0.00047
Br5 0.00139 0.00271 -0.00006
Br6 -0.00105 -0.00001 0.00126
Br7 -0.00037 0.00055 0.00071
Br8 -0.00045 -0.00161 -0.00083
Br9 0.00384 0.00037 0.00068
Br10 0.00505 0.00071 -0.00031
Br11 -0.01512 0.01369 -0.01934
Br12 0.00435 0.00127 -0.01042
Br13 -0.04383 -0.00761 0.06596
Br14 -0.00143 -0.00447 -0.00041
Br15 0.00161 0.00102 0.00359
Br16 -0.00001 0.00099 -0.00150
Br17 0.00096 -0.00276 0.00070
Br18 -0.00102 -0.00136 0.00057
Br19 0.00253 -0.00029 0.00275
Br20 0.00155 -0.00095 -0.00203
Br21 0.00014 0.00009 -0.00075
Br22 0.02389 0.00893 0.00787
Br23 0.00082 0.00044 0.00211
Br24 -0.00015 -0.00041 0.00102
Br25 0.00212 0.00077 -0.00152
Br26 -0.00150 -0.00336 -0.00030
Br27 0.00019 -0.00064 0.00031
Br28 -0.00011 0.00059 -0.00249
Br29 -0.00082 -0.00239 0.00095
Br30 -0.05589 0.00059 -0.02418
Br31 0.00229 0.00566 0.00397
Br32 -0.00011 -0.00026 -0.00322
Br33 0.00050 0.00005 0.00073
Br34 -0.00100 -0.00136 -0.00086
Br35 0.00998 -0.00638 0.00770
Br36 -0.00106 0.00002 0.00026
Pd1 0.00194 -0.00062 -0.00026
Pd2 0.01499 0.01390 -0.00634
Hg1 0.00080 0.00013 0.00209
Hg2 0.00133 -0.00031 0.00270
Hg3 0.00034 0.00089 -0.00214
Hg4 -0.00077 0.00032 -0.00223
Hg5 0.00325 0.00062 0.00527
Hg6 -0.00067 0.00146 0.00184

Br30 moved by -0.01500 -0.00002 -0.00002
Na1 -0.00027 0.00015 -0.00023
Na2 -0.00037 0.00029 0.00080
Na3 -0.00129 -0.00010 0.00634
Na4 -0.00325 -0.00052 0.00180
Na5 -0.00082 -0.00045 -0.00028
Na6 0.00041 0.00042 -0.00059
Na7 -0.00122 0.00156 0.00141
Na8 0.00082 0.00034 -0.00061
Na9 0.00210 0.00018 -0.00040
Ca1 -0.00712 0.00695 -0.00821
Cu1 0.00007 0.00024 0.00059
Cu2 -0.01079 0.00799 -0.00112
Cu3 0.00065 0.00073 0.00026
Cu4 0.00039 -0.00063 0.00426
Cu5 -0.00068 0.00006 0.00054
Cu6 0.01892 0.00716 -0.04386
Cu7 -0.00308 -0.00065 0.00186
Cu8 0.00107 -0.00041 -0.00124
Cu9 -0.02908 -0.01455 -0.00665
Br1 0.00092 0.00029 0.00021
Br2 -0.00144 0.00009 0.00015
Br3 0.00141 -0.03835 -0.00763
Br4 0.00108 0.00030 -0.00060
Br5 0.00083 0.00244 0.00019
Br6 -0.00152 -0.00002 0.00130
Br7 -0.00028 0.00051 0.00065
Br8 -0.00061 -0.00182 -0.00106
Br9 -0.00258 -0.00249 -0.00089
Br10 0.00502 0.00062 -0.00042
Br11 -0.01507 0.01383 -0.01938
Br12 0.00433 0.00136 -0.01097
Br13 -0.04405 -0.00753 0.06617
Br14 -0.00217 -0.00402 -0.00084
Br15 0.00132 0.00096 0.00338
Br16 0.00041 -0.00192 0.00149
Br17 0.00110 -0.00267 0.00062
Br18 -0.00206 -0.00189 0.00067
Br19 -0.00184 0.00001 -0.00097
Br20 -0.00189 0.00166 0.00125
Br21 -0.00005 0.00034 -0.00051
Br22 0.02377 0.00847 0.00782
Br23 -0.00062 -0.00129 0.00014
Br24 -0.00003 -0.00004 0.00092
Br25 0.00242 0.00090 -0.00146
Br26 -0.00117 0.00400 0.00008
Br27 0.00019 -0.00010 0.00066
Br28 -0.00038 0.00044 -0.00285
Br29 -0.00212 -0.00022 -0.00137
Br30 0.05837 0.00078 0.02453
Br31 -0.00109 -0.00411 -0.00425
Br32 -0.00324 -0.00028 -0.00032
Br33 0.00100 -0.00104 -0.00245
Br34 -0.00076 0.00028 -0.00043
Br35 -0.00572 0.00672 -0.00952
Br36 -0.00078 -0.00033 0.00070
Pd1 0.00154 -0.00038 -0.00070
Pd2 0.01451 0.01464 -0.00733
Hg1 -0.00246 0.00069 0.00010
Hg2 0.00206 -0.00110 0.00232
Hg3 0.00181 0.00165 0.00059
Hg4 -0.00018 0.00077 -0.00069
Hg5 0.00294 0.00023 0.00601
Hg6 0.00059 -0.00118 -0.00001

Br30 moved by -0.00515 0.01409 -0.00001
Na1 -0.00047 -0.00005 -0.00025
Na2 -0.00039 0.00020 0.00076
Na3 -0.00234 0.00349 0.00989
Na4 -0.00328 -0.00022 0.00162
Na5 -0.00080 -0.00064 -0.00066
Na6 0.00008 0.00051 -0.00075
Na7 -0.00123 0.00768 0.00753
Na8 0.00082 0.00036 -0.00069
Na9 0.00230 -0.00027 -0.00027
Ca1 -0.01052 0.01725 -0.01628
Cu1 -0.00008 -0.00009 0.00066
Cu2 -0.01049 0.00806 -0.00112
Cu3 0.00054 0.00018 0.00057
Cu4 0.00052 -0.00070 0.00427
Cu5 -0.00087 0.00089 0.00056
Cu6 0.01893 0.00710 -0.04373
Cu7 -0.00322 -0.00145 0.00178
Cu8 0.00110 -0.00064 -0.00111
Cu9 0.00357 0.00154 0.00188
Br1 0.00113 0.00036 0.00012
Br2 -0.00127 0.00008 0.00025
Br3 0.00138 -0.03815 -0.00769
Br4 0.00122 0.00025 -0.00058
Br5 0.00097 0.00273 0.00014
Br6 -0.00130 0.00000 0.00130
Br7 -0.00042 0.00060 0.00067
Br8 -0.00052 -0.00169 -0.00084
Br9 0.00024 -0.00181 0.00006
Br10 0.00504 0.00062 -0.00045
Br11 -0.01510 0.01384 -0.01933
Br12 0.00434 0.00134 -0.01099
Br13 -0.04388 -0.00755 0.06598
Br14 -0.00185 -0.00429 -0.00074
Br15 0.00135 0.00100 0.00341
Br16 0.00213 0.00138 -0.00198
Br17 0.00112 -0.00273 0.00060
Br18 -0.00192 -0.00188 0.00079
Br19 -0.00080 -0.00040 0.00023
Br20 -0.00221 0.00154 0.00116
Br21 -0.00024 0.00029 -0.00040
Br22 0.02409 0.00896 0.00766
Br23 0.00074 0.00005 0.00194
Br24 -0.00017 0.00031 0.00094
Br25 0.00222 0.00114 -0.00126
Br26 -0.00275 0.00720 -0.00047
Br27 -0.00002 0.00046 0.00057
Br28 -0.00030 0.00065 -0.00273
Br29 -0.00229 -0.00002 -0.00177
Br30 0.01924 -0.04796 0.00358
Br31 0.00183 0.00413 0.00341
Br32 -0.00232 -0.00048 -0.00126
Br33 0.00126 -0.00175 -0.00059
Br34 -0.00182 0.00199 -0.00072
Br35 -0.00321 0.00346 -0.00638
Br36 -0.00098 0.00001 0.00029
Pd1 0.00174 -0.00050 -0.00028
Pd2 0.01452 0.01433 -0.00687
Hg1 -0.00257 -0.00139 0.00085
Hg2 0.00199 -0.00079 0.00236
Hg3 0.00143 0.00177 -0.00014
Hg4 -0.00059 0.00052 -0.00219
Hg5 0.00297 0.00028 0.00596
Hg6 0.00142 -0.00110 0.00074

Br30 moved by 0.00515 -0.01409 0.00001
Na1 -0.00029 0.00020 -0.00026
Na2 -0.00059 0.00072 0.00035
Na3 0.00460 -0.00916 -0.00300
Na4 -0.00308 -0.00064 0.00119
Na5 -0.00063 -0.00065 -0.00053
Na6 -0.00081 -0.00004 -0.00066
Na7 0.00041 -0.00693 -0.00577
Na8 0.00057 0.00040 -0.00058
Na9 0.00151 0.00147 -0.00064
Ca1 0.00978 -0.01631 0.01665
Cu1 -0.00017 -0.00034 0.00057
Cu2 -0.00973 0.00823 -0.00267
Cu3 0.00102 0.00122 -0.00001
Cu4 0.00049 0.00057 0.00457
Cu5 -0.00026 -0.00082 0.00063
Cu6 0.01893 0.00718 -0.04398
Cu7 -0.00319 -0.00035 0.00213
Cu8 0.00033 0.00031 -0.00126
Cu9 -0.00474 -0.00165 -0.00087
Br1 0.00136 0.00010 0.00008
Br2 -0.00173 0.00002 0.00026
Br3 0.00132 -0.03829 -0.00755
Br4 0.00130 0.00047 -0.00048
Br5 0.00126 0.00242 0.00000
Br6 -0.00128 -0.00003 0.00127
Br7 -0.00023 0.00046 0.00069
Br8 -0.00053 -0.00174 -0.00106
Br9 0.00116 -0.00025 -0.00027
Br10 0.00502 0.00070 -0.00028
Br11 -0.01509 0.01368 -0.01938
Br12 0.00434 0.00128 -0.01040
Br13 -0.04400 -0.00760 0.06615
Br14 -0.00176 -0.00420 -0.00051
Br15 0.00158 0.00099 0.00356
Br16 -0.00173 -0.00229 0.00200
Br17 0.00094 -0.00270 0.00073
Br18 -0.00117 -0.00137 0.00045
Br19 0.00143 0.00013 0.00149
Br20 0.00188 -0.00086 -0.00196
Br21 0.00034 0.00014 -0.00086
Br22 0.02357 0.00844 0.00803
Br23 -0.00054 -0.00091 0.00031
Br24 -0.00002 -0.00076 0.00101
Br25 0.00231 0.00053 -0.00172
Br26 0.00017 -0.00672 0.00027
Br27 0.00040 -0.00119 0.00040
Br28 -0.00018 0.00039 -0.00261
Br29 -0.00065 -0.00259 0.00136
Br30 -0.02003 0.04816 -0.00546
Br31 -0.00062 -0.00251 -0.00364
Br32 -0.00107 -0.00005 -0.00225
Br33 0.00024 0.00075 -0.00113
Br34 0.00004 -0.00300 -0.00056
Br35 0.00754 -0.00327 0.00470
Br36 -0.00086 -0.00031 0.00067
Pd1 0.00174 -0.00051 -0.00067
Pd2 0.01497 0.01421 -0.00681
Hg1 0.00093 0.00221 0.00134
Hg2 0.00140 -0.00063 0.00265
Hg3 0.00072 0.00076 -0.00138
Hg4 -0.00036 0.00057 -0.00073
Hg5 0.00323 0.00057 0.00533
Hg6 -0.00148 0.00138 0.00109

Br30 moved by -0.00390 -0.00590 0.01323
Na1 -0.00034 0.00016 -0.00014
Na2 -0.00050 0.00068 0.00007
Na3 -0.00085 0.00040 0.00829
Na4 -0.00305 -0.00012 0.00064
Na5 -0.00050 -0.00099 -0.00117
Na6 -0.00044 -0.00001 -0.00037
Na7 -0.00042 0.00353 0.00484
Na8 0.00056 0.00030 -0.00088
Na9 0.00179 0.00096 -0.00012
Ca1 0.00954 -0.01518 0.02108
Cu1 -0.00007 -0.00005 0.00078
Cu2 -0.01016 0.00843 -0.00276
Cu3 0.00075 0.00104 0.00023
Cu4 0.00053 -0.00038 0.00424
Cu5 -0.00002 -0.00039 0.00091
Cu6 0.01915 0.00723 -0.04443
Cu7 -0.00287 0.00030 0.00220
Cu8 0.00111 -0.00035 -0.00106
Cu9 -0.00314 -0.00181 -0.00122
Br1 0.00126 0.00020 -0.00023
Br2 -0.00173 -0.00004 0.00044
Br3 0.00131 -0.03868 -0.00736
Br4 0.00146 0.00040 -0.00020
Br5 0.00106 0.00243 -0.00022
Br6 -0.00133 0.00012 0.00143
Br7 -0.00032 0.00043 0.00098
Br8 -0.00046 -0.00153 -0.00075
Br9 -0.00132 -0.00139 0.00015
Br10 0.00495 0.00061 -0.00021
Br11 -0.01515 0.01380 -0.01908
Br12 0.00437 0.00126 -0.01030
Br13 -0.04433 -0.00769 0.06712
Br14 -0.00194 -0.00437 -0.00052
Br15 0.00151 0.00092 0.00354
Br16 -0.00265 -0.00473 0.00270
Br17 0.00106 -0.00267 0.00066
Br18 -0.00171 -0.00145 0.00066
Br19 0.00133 0.00007 0.00067
Br20 -0.00174 0.00136 0.00053
Br21 -0.00011 0.00035 -0.00051
Br22 0.02352 0.00836 0.00824
Br23 0.00012 -0.00029 0.00073
Br24 -0.00007 -0.00043 0.00089
Br25 0.00223 0.00094 -0.00142
Br26 -0.00111 -0.00086 -0.00148
Br27 0.00028 -0.00065 0.00029
Br28 -0.00028 0.00047 -0.00284
Br29 -0.00052 -0.00290 0.00157
Br30 -0.00708 0.01688 -0.04342
Br31 0.00135 0.00387 0.00070
Br32 -0.00316 -0.00013 -0.00076
Br33 0.00167 0.00054 0.00264
Br34 -0.00057 -0.00135 -0.00092
Br35 0.00744 -0.00338 0.00282
Br36 -0.00081 -0.00035 0.00069
Pd1 0.00161 -0.00037 -0.00073
Pd2 0.01492 0.01462 -0.00732
Hg1 -0.00039 0.00027 0.00267
Hg2 0.00186 -0.00110 0.00226
Hg3 0.00046 0.00107 -0.00110
Hg4 -0.00062 0.00003 -0.00140
Hg5 0.00327 0.00075 0.00523
Hg6 -0.00072 0.00085 0.00203

Br30 moved by 0.00390 0.00590 -0.01323
Na1 -0.00042 -0.00001 -0.00037
Na2 -0.00048 0.00024 0.00105
Na3 0.00306 -0.00607 -0.00117
Na4 -0.00331 -0.00074 0.00217
Na5 -0.00094 -0.00030 -0.00001
Na6 -0.00030 0.00049 -0.00105
Na7 -0.00039 -0.00306 -0.00350
Na8 0.00082 0.00045 -0.00039
Na9 0.00203 0.00024 -0.00078
Ca1 -0.00997 0.01580 -0.02074
Cu1 -0.00017 -0.00038 0.00045
Cu2 -0.01006 0.00786 -0.00102
Cu3 0.00082 0.00036 0.00032
Cu4 0.00048 0.00026 0.00460
Cu5 -0.00112 0.00044 0.00029
Cu6 0.01869 0.00705 -0.04327
Cu7 -0.00355 -0.00208 0.00172
Cu8 0.00031 0.00002 -0.00131
Cu9 0.00201 0.00168 0.00220
Br1 0.00123 0.00026 0.00043
Br2 -0.00127 0.00014 0.00007
Br3 0.00138 -0.03777 -0.00788
Br4 0.00106 0.00032 -0.00086
Br5 0.00116 0.00272 0.00036
Br6 -0.00124 -0.00016 0.00113
Br7 -0.00034 0.00064 0.00037
Br8 -0.00059 -0.00190 -0.00115
Br9 0.00273 -0.00066 -0.00037
Br10 0.00513 0.00071 -0.00052
Br11 -0.01504 0.01372 -0.01964
Br12 0.00430 0.00137 -0.01108
Br13 -0.04353 -0.00745 0.06496
Br14 -0.00167 -0.00411 -0.00073
Br15 0.00142 0.00106 0.00343
Br16 0.00300 0.00370 -0.00263
Br17 0.00099 -0.00276 0.00067
Br18 -0.00138 -0.00179 0.00058
Br19 -0.00069 -0.00033 0.00104
Br20 0.00142 -0.00067 -0.00134
Br21 0.00021 0.00008 -0.00075
Br22 0.02414 0.00903 0.00744
Br23 0.00006 -0.00057 0.00151
Br24 -0.00011 -0.00002 0.00105
Br25 0.00230 0.00074 -0.00156
Br26 -0.00155 0.00155 0.00125
Br27 0.00009 -0.00008 0.00068
Br28 -0.00021 0.00057 -0.00249
Br29 -0.00241 0.00028 -0.00197
Br30 0.00604 -0.01611 0.04167
Br31 -0.00012 -0.00226 -0.00090
Br32 -0.00020 -0.00041 -0.00275
Br33 -0.00015 -0.00153 -0.00431
Br34 -0.00119 0.00026 -0.00036
Br35 -0.00310 0.00358 -0.00443
Br36 -0.00102 0.00005 0.00027
Pd1 0.00187 -0.00063 -0.00022
Pd2 0.01457 0.01392 -0.00636
Hg1 -0.00128 0.00055 -0.00048
Hg2 0.00153 -0.00031 0.00275
Hg3 0.00168 0.00146 -0.00043
Hg4 -0.00033 0.00106 -0.00151
Hg5 0.00293 0.00009 0.00606
Hg6 0.00063 -0.00057 -0.00021

Br31 moved by 0.01500 0.00002 0.00002
Na1 -0.00017 -0.00011 -0.00039
Na2 -0.00055 0.00059 0.00045
Na3 0.01801 0.00340 0.00623
Na4 -0.00313 -0.00052 0.00131
Na5 -0.00080 -0.00071 -0.00077
Na6 -0.00073 0.00052 -0.00098
Na7 -0.00037 -0.00007 0.00042
Na8 0.00067 0.00056 -0.00043
Na9 0.00171 0.00114 -0.00094
Ca1 -0.00039 0.00010 -0.00163
Cu1 -0.00109 -0.00059 0.00064
Cu2 -0.00979 0.00819 -0.00203
Cu3 0.00071 0.00071 0.00033
Cu4 0.00045 -0.00001 0.00445
Cu5 -0.00006 0.00014 0.00131
Cu6 0.01890 0.00715 -0.04368
Cu7 -0.00254 -0.00107 0.00153
Cu8 0.00074 -0.00008 -0.00113
Cu9 -0.00277 -0.00450 -0.00178
Br1 0.00127 0.00010 0.00013
Br2 -0.00085 0.00055 0.00055
Br3 0.00136 -0.03811 -0.00762
Br4 0.00130 0.00038 -0.00056
Br5 0.00246 0.00392 -0.00111
Br6 0.00106 -0.00024 0.00231
Br7 -0.00016 0.00036 0.00060
Br8 -0.00046 -0.00174 -0.00118
Br9 0.00699 -0.00249 -0.00607
Br10 0.00509 0.00067 -0.00034
Br11 -0.01497 0.01380 -0.01941
Br12 0.00432 0.00136 -0.01077
Br13 -0.04349 -0.00711 0.06564
Br14 -0.00170 -0.00421 -0.00084
Br15 0.00160 0.00102 0.00368
Br16 -0.00017 -0.00061 -0.00013
Br17 0.00117 -0.00277 0.00067
Br18 -0.00164 -0.00152 0.00064
Br19 0.00070 0.00003 0.00104
Br20 -0.00026 0.00024 -0.00044
Br21 0.00259 0.00010 -0.00150
Br22 0.02381 0.00863 0.00782
Br23 0.00022 -0.00032 0.00120
Br24 -0.00022 -0.00039 0.00101
Br25 0.00229 0.00079 -0.00145
Br26 0.00324 -0.00010 0.00396
Br27 0.00069 -0.00329 0.00061
Br28 0.00016 0.00055 -0.00251
Br29 -0.00139 -0.00132 0.00014
Br30 0.00163 0.00191 0.00174
Br31 -0.03664 0.01237 -0.00978
Br32 -0.00140 -0.00017 -0.00184
Br33 0.00079 -0.00031 -0.00060
Br34 -0.00101 -0.00074 -0.00072
Br35 0.00264 -0.00291 -0.00115
Br36 -0.00098 -0.00006 0.00043
Pd1 0.00146 -0.00045 -0.00034
Pd2 0.01467 0.01427 -0.00693
Hg1 0.00143 -0.00886 0.01374
Hg2 0.00045 -0.00140 0.00257
Hg3 0.00083 0.00123 -0.00084
Hg4 -0.00047 0.00056 -0.00176
Hg5 0.00302 0.00036 0.00557
Hg6 -0.00020 0.00105 0.00091

Br31 moved by -0.01500 -0.00002 -0.00002
Na1 -0.00059 0.00026 -0.00012
Na2 -0.00043 0.00033 0.00067
Na3 -0.01488 -0.00843 0.00116
Na4 -0.00324 -0.00033 0.00151
Na5 -0.00063 -0.00058 -0.00041
Na6 -0.00001 -0.00005 -0.00043
Na7 -0.00046 0.00049 0.00094
Na8 0.00072 0.00019 -0.00084
Na9 0.00211 0.00006 0.00003
Ca1 -0.00075 0.00127 0.00112
Cu1 0.00085 0.00015 0.00059
Cu2 -0.01044 0.00810 -0.00175
Cu3 0.00086 0.00070 0.00023
Cu4 0.00056 -0.00012 0.00440
Cu5 -0.00107 -0.00008 -0.00012
Cu6 0.01896 0.00713 -0.04403
Cu7 -0.00388 -0.00072 0.00237
Cu8 0.00068 -0.00025 -0.00125
Cu9 0.00160 0.00415 0.00272
Br1 0.00122 0.00036 0.00007
Br2 -0.00215 -0.00046 -0.00005
Br3 0.00133 -0.03834 -0.00762
Br4 0.00121 0.00034 -0.00051
Br5 -0.00021 0.00123 0.00125
Br6 -0.00373 0.00022 0.00020
Br7 -0.00049 0.00070 0.00075
Br8 -0.00060 -0.00169 -0.00071
Br9 -0.00563 0.00046 0.00593
Br10 0.00498 0.00066 -0.00039
Br11 -0.01522 0.01372 -0.01931
Br12 0.00435 0.00127 -0.01062
Br13 -0.04438 -0.00803 0.06648
Br14 -0.00192 -0.00427 -0.00040
Br15 0.00133 0.00097 0.00329
Br16 0.00058 -0.00030 0.00013
Br17 0.00088 -0.00266 0.00066
Br18 -0.00144 -0.00173 0.00060
Br19 -0.00007 -0.00030 0.00068
Br20 -0.00003 0.00044 -0.00039
Br21 -0.00243 0.00032 0.00021
Br22 0.02385 0.00877 0.00787
Br23 -0.00003 -0.00054 0.00103
Br24 0.00004 -0.00005 0.00094
Br25 0.00224 0.00089 -0.00153
Br26 -0.00583 0.00076 -0.00413
Br27 -0.00032 0.00255 0.00035
Br28 -0.00065 0.00048 -0.00282
Br29 -0.00154 -0.00128 -0.00055
Br30 -0.00176 -0.00197 -0.00267
Br31 0.03693 -0.01112 0.00938
Br32 -0.00200 -0.00037 -0.00166
Br33 0.00072 -0.00070 -0.00112
Br34 -0.00075 -0.00034 -0.00057
Br35 0.00177 0.00312 -0.00048
Br36 -0.00085 -0.00025 0.00053
Pd1 0.00202 -0.00056 -0.00062
Pd2 0.01482 0.01427 -0.00675
Hg1 -0.00331 0.00964 -0.01149
Hg2 0.00295 -0.00001 0.00244
Hg3 0.00132 0.00131 -0.00068
Hg4 -0.00048 0.00053 -0.00114
Hg5 0.00318 0.00048 0.00573
Hg6 0.00011 -0.00077 0.00092

Br31 moved by -0.00515 0.01409 -0.00001
Na1 -0.00078 -0.00048 -0.00058
Na2 -0.00044 0.00036 0.00071
Na3 0.00003 -0.00207 0.00343
Na4 -0.00325 -0.00042 0.00137
Na5 -0.00057 -0.00048 -0.00049
Na6 0.00007 -0.00001 -0.00059
Na7 -0.00025 -0.00035 0.00033
Na8 0.00072 0.00032 -0.00076
Na9 0.00208 0.00007 0.00002
Ca1 -0.00127 0.00281 -0.00015
Cu1 0.00022 0.00040 0.00082
Cu2 -0.01021 0.00767 -0.00128
Cu3 0.00079 0.00053 0.00026
Cu4 0.00059 -0.00023 0.00455
Cu5 -0.00097 -0.00008 -0.00007
Cu6 0.01882 0.00715 -0.04351
Cu7 -0.00350 0.00008 0.00311
Cu8 0.00070 -0.00039 -0.00116
Cu9 -0.00431 0.02209 0.01812
Br1 0.00111 0.00061 0.00007
Br2 -0.00072 0.00065 0.00064
Br3 0.00139 -0.03803 -0.00767
Br4 0.00125 0.00030 -0.00045
Br5 0.00352 0.00566 -0.00328
Br6 -0.00313 -0.00025 0.00074
Br7 -0.00044 0.00052 0.00071
Br8 -0.00056 -0.00152 -0.00101
Br9 -0.00623 0.00059 0.00645
Br10 0.00533 0.00082 -0.00029
Br11 -0.01520 0.01372 -0.01950
Br12 0.00437 0.00119 -0.01092
Br13 -0.04318 -0.00723 0.06571
Br14 -0.00191 -0.00437 -0.00036
Br15 0.00139 0.00088 0.00318
Br16 0.00015 -0.00049 0.00015
Br17 0.00109 -0.00269 0.00060
Br18 -0.00138 -0.00170 0.00055
Br19 0.00011 -0.00033 0.00082
Br20 -0.00018 0.00053 -0.00043
Br21 -0.00117 0.00010 -0.00027
Br22 0.02400 0.00882 0.00749
Br23 0.00037 -0.00002 0.00073
Br24 -0.00018 0.00002 0.00087
Br25 0.00221 0.00095 -0.00158
Br26 -0.00531 0.00039 -0.00417
Br27 -0.00294 0.00857 0.00004
Br28 -0.00050 0.00037 -0.00250
Br29 -0.00144 -0.00143 -0.00047
Br30 0.00396 0.00432 0.00565
Br31 0.02442 -0.06717 -0.00035
Br32 -0.00166 -0.00040 -0.00165
Br33 0.00080 -0.00069 -0.00063
Br34 -0.00087 -0.00007 -0.00060
Br35 -0.00069 0.00965 0.00050
Br36 -0.00092 -0.00003 0.00057
Pd1 0.00160 -0.00047 -0.00036
Pd2 0.01417 0.01431 -0.00720
Hg1 -0.00845 0.01749 -0.02377
Hg2 0.00254 0.00016 0.00228
Hg3 0.00121 0.00132 -0.00092
Hg4 -0.00063 0.00015 -0.00082
Hg5 0.00308 0.00060 0.00620
Hg6 0.00117 -0.00279 0.00110

Br31 moved by 0.00515 -0.01409 0.00001
Na1 0.00003 0.00064 0.00007
Na2 -0.00053 0.00057 0.00040
Na3 0.00202 -0.00345 0.00381
Na4 -0.00312 -0.00043 0.00145
Na5 -0.00086 -0.00081 -0.00069
Na6 -0.00081 0.00049 -0.00082
Na7 -0.00057 0.00077 0.00104
Na8 0.00066 0.00043 -0.00051
Na9 0.00173 0.00113 -0.00093
Ca1 0.00013 -0.00145 -0.00036
Cu1 -0.00046 -0.00085 0.00041
Cu2 -0.01001 0.00862 -0.00250
Cu3 0.00078 0.00087 0.00029
Cu4 0.00042 0.00010 0.00429
Cu5 -0.00016 0.00014 0.00128
Cu6 0.01904 0.00713 -0.04420
Cu7 -0.00291 -0.00188 0.00080
Cu8 0.00072 0.00006 -0.00121
Cu9 0.00265 -0.02068 -0.01530
Br1 0.00138 -0.00016 0.00014
Br2 -0.00231 -0.00057 -0.00014
Br3 0.00131 -0.03842 -0.00758
Br4 0.00127 0.00042 -0.00062
Br5 -0.00139 -0.00056 0.00348
Br6 0.00052 0.00020 0.00182
Br7 -0.00021 0.00054 0.00065
Br8 -0.00050 -0.00190 -0.00086
Br9 0.00755 -0.00266 -0.00660
Br10 0.00474 0.00050 -0.00043
Br11 -0.01499 0.01380 -0.01922
Br12 0.00431 0.00144 -0.01047
Br13 -0.04469 -0.00792 0.06641
Br14 -0.00170 -0.00412 -0.00089
Br15 0.00154 0.00110 0.00379
Br16 0.00026 -0.00042 -0.00016
Br17 0.00097 -0.00273 0.00073
Br18 -0.00171 -0.00154 0.00070
Br19 0.00053 0.00007 0.00090
Br20 -0.00011 0.00014 -0.00040
Br21 0.00129 0.00034 -0.00099
Br22 0.02366 0.00858 0.00820
Br23 -0.00018 -0.00085 0.00151
Br24 0.00000 -0.00046 0.00107
Br25 0.00232 0.00073 -0.00140
Br26 0.00276 0.00031 0.00401
Br27 0.00341 -0.00956 0.00090
Br28 0.00001 0.00067 -0.00284
Br29 -0.00150 -0.00118 0.00006
Br30 -0.00402 -0.00435 -0.00652
Br31 -0.02314 0.06793 -0.00333
Br32 -0.00173 -0.00013 -0.00185
Br33 0.00071 -0.00031 -0.00109
Br34 -0.00088 -0.00101 -0.00067
Br35 0.00503 -0.00919 -0.00214
Br36 -0.00091 -0.00028 0.00039
Pd1 0.00188 -0.00054 -0.00059
Pd2 0.01532 0.01423 -0.00650
Hg1 0.00716 -0.01745 0.02744
Hg2 0.00085 -0.00157 0.00273
Hg3 0.00093 0.00122 -0.00060
Hg4 -0.00032 0.00094 -0.00210
Hg5 0.00311 0.00025 0.00509
Hg6 -0.00126 0.00309 0.00066

Br31 moved by -0.00390 -0.00590 0.01323
Na1 -0.00025 0.00057 0.00050
Na2 -0.00048 0.00066 0.00027
Na3 -0.00165 -0.00423 0.00397
Na4 -0.00308 -0.00046 0.00123
Na5 -0.00102 -0.00089 -0.00104
Na6 -0.00054 0.00025 -0.00007
Na7 -0.00043 0.00021 0.00059
Na8 0.00066 0.00012 -0.00087
Na9 0.00181 0.00115 -0.00094
Ca1 -0.00034 -0.00051 -0.00095
Cu1 0.00038 0.00012 0.00062
Cu2 -0.01028 0.00867 -0.00225
Cu3 0.00079 0.00089 0.00037
Cu4 0.00045 -0.00008 0.00414
Cu5 -0.00061 -0.00009 0.00009
Cu6 0.01901 0.00715 -0.04444
Cu7 -0.00359 -0.00233 0.00186
Cu8 0.00081 0.00001 -0.00132
Cu9 -0.00274 0.01519 0.00996
Br1 0.00146 0.00014 -0.00002
Br2 -0.00123 0.00007 0.00003
Br3 0.00129 -0.03849 -0.00752
Br4 0.00124 0.00039 -0.00034
Br5 -0.00291 -0.00318 0.00474
Br6 0.00047 0.00049 0.00128
Br7 -0.00051 0.00089 0.00078
Br8 -0.00107 -0.00173 0.00403
Br9 -0.00570 0.00102 0.00412
Br10 0.00464 0.00050 -0.00047
Br11 -0.01496 0.01361 -0.01881
Br12 0.00423 0.00139 -0.01012
Br13 -0.04528 -0.00827 0.06666
Br14 -0.00197 -0.00420 -0.00041
Br15 0.00151 0.00102 0.00377
Br16 0.00053 -0.00076 -0.00021
Br17 0.00108 -0.00273 0.00066
Br18 -0.00202 -0.00134 0.00088
Br19 0.00035 0.00005 0.00124
Br20 -0.00018 0.00037 -0.00032
Br21 -0.00202 0.00008 -0.00034
Br22 0.02334 0.00819 0.00863
Br23 -0.00010 -0.00074 0.00258
Br24 -0.00008 -0.00025 0.00095
Br25 0.00246 0.00076 -0.00123
Br26 0.00317 0.00019 0.00337
Br27 0.00186 -0.00479 -0.00016
Br28 -0.00027 0.00072 -0.00357
Br29 -0.00147 -0.00130 0.00024
Br30 0.00121 0.00201 0.00002
Br31 -0.00336 0.02338 -0.06012
Br32 -0.00177 -0.00029 -0.00212
Br33 0.00081 -0.00007 -0.00054
Br34 -0.00095 -0.00084 -0.00073
Br35 0.00341 -0.00328 -0.00086
Br36 -0.00101 -0.00038 0.00037
Pd1 0.00148 -0.00056 -0.00032
Pd2 0.01561 0.01421 -0.00624
Hg1 0.01200 -0.02533 0.03381
Hg2 0.00187 -0.00111 0.00329
Hg3 0.00111 0.00097 -0.00123
Hg4 0.00028 0.00073 -0.00341
Hg5 0.00318 0.00053 0.00466
Hg6 -0.00069 0.00156 0.00127

Br31 moved by 0.00390 0.00590 -0.01323
Na1 -0.00051 -0.00042 -0.00101
Na2 -0.00050 0.00026 0.00085
Na3 0.00381 -0.00126 0.00331
Na4 -0.00329 -0.00040 0.00159
Na5 -0.00040 -0.00040 -0.00015
Na6 -0.00020 0.00022 -0.00134
Na7 -0.00039 0.00021 0.00078
Na8 0.00072 0.00064 -0.00040
Na9 0.00200 0.00006 0.00003
Ca1 -0.00081 0.00187 0.00046
Cu1 -0.00062 -0.00058 0.00063
Cu2 -0.00993 0.00762 -0.00154
Cu3 0.00078 0.00051 0.00019
Cu4 0.00057 -0.00005 0.00471
Cu5 -0.00052 0.00015 0.00112
Cu6 0.01883 0.00713 -0.04326
Cu7 -0.00285 0.00051 0.00211
Cu8 0.00061 -0.00034 -0.00105
Cu9 0.00145 -0.01519 -0.00897
Br1 0.00104 0.00032 0.00022
Br2 -0.00177 0.00003 0.00048
Br3 0.00140 -0.03795 -0.00772
Br4 0.00127 0.00033 -0.00073
Br5 0.00494 0.00817 -0.00451
Br6 -0.00305 -0.00054 0.00130
Br7 -0.00014 0.00017 0.00058
Br8 0.00003 -0.00170 -0.00611
Br9 0.00702 -0.00304 -0.00432
Br10 0.00544 0.00082 -0.00025
Br11 -0.01523 0.01391 -0.01991
Br12 0.00445 0.00124 -0.01126
Br13 -0.04255 -0.00686 0.06545
Br14 -0.00165 -0.00429 -0.00084
Br15 0.00142 0.00097 0.00320
Br16 -0.00012 -0.00015 0.00022
Br17 0.00097 -0.00269 0.00067
Br18 -0.00105 -0.00191 0.00036
Br19 0.00028 -0.00032 0.00047
Br20 -0.00011 0.00031 -0.00051
Br21 0.00214 0.00036 -0.00092
Br22 0.02432 0.00922 0.00707
Br23 0.00028 -0.00013 -0.00038
Br24 -0.00011 -0.00018 0.00098
Br25 0.00207 0.00092 -0.00175
Br26 -0.00571 0.00048 -0.00356
Br27 -0.00147 0.00404 0.00112
Br28 -0.00022 0.00032 -0.00177
Br29 -0.00147 -0.00130 -0.00065
Br30 -0.00132 -0.00208 -0.00098
Br31 0.00355 -0.02020 0.05813
Br32 -0.00162 -0.00024 -0.00138
Br33 0.00069 -0.00095 -0.00118
Br34 -0.00082 -0.00025 -0.00056
Br35 0.00101 0.00342 -0.00075
Br36 -0.00083 0.00008 0.00059
Pd1 0.00201 -0.00045 -0.00063
Pd2 0.01386 0.01434 -0.00746
Hg1 -0.01262 0.02455 -0.02989
Hg2 0.00152 -0.00030 0.00173
Hg3 0.00103 0.00158 -0.00029
Hg4 -0.00125 0.00036 0.00052
Hg5 0.00302 0.00031 0.00663
Hg6 0.00060 -0.00128 0.00058

Br32 moved by 0.01500 0.00002 0.00002
Na1 -0.00026 -0.00010 -0.00021
Na2 -0.00038 0.00012 0.00096
Na3 0.01622 0.00510 0.00345
Na4 -0.00275 -0.00047 0.00171
Na5 -0.00089 -0.00014 -0.00013
Na6 0.01346 0.00221 -0.00018
Na7 -0.00045 0.00044 0.00087
Na8 0.00073 0.00038 -0.00076
Na9 0.00194 0.00053 -0.00038
Ca1 -0.00010 0.00050 0.00012
Cu1 -0.00017 -0.00011 0.00046
Cu2 -0.01055 0.00838 -0.00152
Cu3 0.00071 0.00111 0.00039
Cu4 0.00055 -0.00007 0.00438
Cu5 -0.00076 0.00002 0.00036
Cu6 0.01919 0.00757 -0.04355
Cu7 -0.00316 -0.00099 0.00187
Cu8 0.00044 -0.00022 -0.00163
Cu9 -0.00124 -0.00029 0.00038
Br1 0.00274 0.00137 0.00124
Br2 -0.00164 -0.00007 0.00024
Br3 -0.00272 -0.04063 -0.00575
Br4 0.00133 0.00040 -0.00050
Br5 0.00116 0.00266 0.00014
Br6 0.00272 -0.00191 -0.00182
Br7 -0.00028 0.00021 0.00054
Br8 -0.00042 -0.00173 -0.00118
Br9 0.00096 -0.00105 0.00020
Br10 0.00513 0.00774 -0.00777
Br11 -0.01524 0.01382 -0.01955
Br12 0.00450 0.00137 -0.01072
Br13 -0.03969 -0.01097 0.07167
Br14 -0.00169 -0.00426 -0.00057
Br15 0.00155 0.00099 0.00363
Br16 0.00029 -0.00036 0.00025
Br17 0.00104 -0.00276 0.00058
Br18 -0.00152 -0.00158 0.00071
Br19 0.00034 -0.00014 0.00134
Br20 0.00000 0.00029 -0.00034
Br21 -0.00030 0.00172 0.00043
Br22 0.02388 0.00873 0.00786
Br23 0.00008 -0.00040 0.00114
Br24 0.00001 0.00010 0.00107
Br25 0.00221 0.00083 -0.00168
Br26 -0.00129 0.00060 -0.00034
Br27 0.00020 -0.00028 0.00042
Br28 -0.00009 -0.00069 -0.00229
Br29 -0.00162 -0.00127 -0.00029
Br30 0.00150 -0.00012 -0.00170
Br31 0.00091 0.00093 -0.00006
Br32 -0.06339 -0.00612 -0.01341
Br33 0.00065 -0.00062 -0.00093
Br34 -0.00093 -0.00063 -0.00063
Br35 0.00252 0.00015 -0.00090
Br36 -0.00022 -0.00160 0.00025
Pd1 0.00176 -0.00028 -0.00062
Pd2 0.03817 0.01002 0.00500
Hg1 -0.00094 0.00020 0.00103
Hg2 0.00315 -0.00073 0.00229
Hg3 0.00091 0.00126 -0.00100
Hg4 -0.00048 0.00041 -0.00132
Hg5 0.00282 0.00050 0.00561
Hg6 -0.00062 -0.00007 0.00114

Br32 moved by -0.01500 -0.00002 -0.00002
Na1 -0.00049 0.00024 -0.00031
Na2 -0.00060 0.00080 0.00016
Na3 -0.01497 -0.01114 0.00384
Na4 -0.00361 -0.00039 0.00111
Na5 -0.00054 -0.00115 -0.00105
Na6 -0.01324 -0.00156 -0.00116
Na7 -0.00038 -0.00004 0.00050
Na8 0.00065 0.00038 -0.00051
Na9 0.00188 0.00067 -0.00052
Ca1 -0.00104 0.00088 -0.00063
Cu1 -0.00008 -0.00032 0.00078
Cu2 -0.00967 0.00790 -0.00227
Cu3 0.00086 0.00030 0.00017
Cu4 0.00046 -0.00006 0.00446
Cu5 -0.00037 0.00004 0.00083
Cu6 0.01867 0.00673 -0.04414
Cu7 -0.00326 -0.00080 0.00203
Cu8 0.00098 -0.00011 -0.00075
Cu9 -0.00009 0.00004 0.00062
Br1 -0.00023 -0.00089 -0.00102
Br2 -0.00136 0.00017 0.00027
Br3 0.00544 -0.03580 -0.00954
Br4 0.00119 0.00033 -0.00056
Br5 0.00106 0.00249 0.00000
Br6 -0.00523 0.00182 0.00432
Br7 -0.00037 0.00085 0.00082
Br8 -0.00063 -0.00170 -0.00072
Br9 0.00044 -0.00101 -0.00043
Br10 0.00501 -0.00628 0.00696
Br11 -0.01496 0.01370 -0.01916
Br12 0.00417 0.00125 -0.01067
Br13 -0.04833 -0.00409 0.06025
Br14 -0.00192 -0.00422 -0.00067
Br15 0.00138 0.00099 0.00334
Br16 0.00011 -0.00055 -0.00026
Br17 0.00102 -0.00266 0.00075
Br18 -0.00156 -0.00166 0.00054
Br19 0.00029 -0.00012 0.00038
Br20 -0.00030 0.00039 -0.00048
Br21 0.00042 -0.00127 -0.00169
Br22 0.02378 0.00867 0.00783
Br23 0.00011 -0.00046 0.00110
Br24 -0.00019 -0.00055 0.00088
Br25 0.00232 0.00085 -0.00130
Br26 -0.00136 0.00006 0.00011
Br27 0.00018 -0.00046 0.00055
Br28 -0.00040 0.00171 -0.00305
Br29 -0.00131 -0.00134 -0.00013
Br30 -0.00163 0.00007 0.00082
Br31 0.00031 0.00065 -0.00019
Br32 0.05996 0.00580 0.01018
Br33 0.00086 -0.00038 -0.00078
Br34 -0.00083 -0.00045 -0.00066
Br35 0.00189 0.00006 -0.00073
Br36 -0.00161 0.00128 0.00070
Pd1 0.00173 -0.00072 -0.00033
Pd2 -0.00875 0.01849 -0.01873
Hg1 -0.00072 0.00064 0.00115
Hg2 0.00023 -0.00071 0.00272
Hg3 0.00122 0.00128 -0.00054
Hg4 -0.00047 0.00068 -0.00159
Hg5 0.00337 0.00035 0.00568
Hg6 0.00053 0.00034 0.00068

Br32 moved by -0.00515 0.01409 -0.00001
Na1 -0.00064 -0.00014 -0.00023
Na2 -0.00065 0.00107 0.00017
Na3 0.00295 -0.00151 0.00355
Na4 -0.00397 -0.00085 0.00134
Na5 -0.00048 -0.00126 -0.00109
Na6 -0.00250 0.00029 -0.00066
Na7 -0.00037 0.00010 0.00057
Na8 0.00097 -0.00022 -0.00124
Na9 0.00191 0.00054 -0.00038
Ca1 -0.00135 0.00078 0.00002
Cu1 0.00019 -0.00020 0.00107
Cu2 -0.01050 0.00857 -0.00196
Cu3 0.00114 -0.00035 0.00000
Cu4 0.00043 -0.00005 0.00436
Cu5 -0.00030 -0.00003 0.00090
Cu6 0.01865 0.00626 -0.04526
Cu7 -0.00320 -0.00078 0.00206
Cu8 0.00070 -0.00016 -0.00146
Cu9 -0.00040 0.00012 0.00043
Br1 0.00198 0.00062 0.00069
Br2 -0.00120 0.00031 0.00033
Br3 0.00132 -0.03570 -0.01299
Br4 0.00130 0.00048 -0.00040
Br5 0.00087 0.00240 -0.00012
Br6 -0.00622 0.00099 0.00419
Br7 -0.00073 0.00140 0.00116
Br8 -0.00069 -0.00177 -0.00059
Br9 0.00042 -0.00108 -0.00039
Br10 0.00777 0.00194 -0.00307
Br11 -0.01512 0.01342 -0.01859
Br12 0.00424 0.00124 -0.01061
Br13 -0.04648 -0.00940 0.06551
Br14 -0.00225 -0.00409 -0.00077
Br15 0.00124 0.00097 0.00305
Br16 0.00032 -0.00051 -0.00076
Br17 0.00108 -0.00281 0.00076
Br18 -0.00165 -0.00186 0.00076
Br19 0.00008 -0.00022 -0.00041
Br20 -0.00012 0.00029 -0.00037
Br21 0.00333 0.00505 0.00206
Br22 0.02374 0.00869 0.00791
Br23 0.00010 -0.00055 0.00107
Br24 -0.00002 -0.00013 0.00115
Br25 0.00232 0.00086 -0.00126
Br26 -0.00077 0.00071 -0.00050
Br27 0.00021 -0.00010 0.00030
Br28 -0.00101 0.00361 -0.00394
Br29 -0.00116 -0.00120 -0.00042
Br30 -0.00057 -0.00020 0.00004
Br31 0.00060 0.00064 -0.00018
Br32 0.01407 -0.05015 0.03804
Br33 0.00096 -0.00039 -0.00091
Br34 -0.00082 -0.00034 -0.00063
Br35 0.00189 0.00014 -0.00067
Br36 -0.00297 0.00369 0.00119
Pd1 0.00164 -0.00094 -0.00025
Pd2 0.00502 0.04853 -0.04219
Hg1 -0.00140 0.00034 0.00136
Hg2 0.00117 0.00065 0.00336
Hg3 0.00171 0.00137 -0.00020
Hg4 -0.00041 0.00087 -0.00178
Hg5 0.00368 0.00025 0.00589
Hg6 -0.00004 -0.00025 0.00101

Br32 moved by 0.00515 -0.01409 0.00001
Na1 -0.00011 0.00030 -0.00028
Na2 -0.00032 -0.00016 0.00095
Na3 -0.00075 -0.00393 0.00371
Na4 -0.00240 -0.00001 0.00147
Na5 -0.00096 -0.00003 -0.00008
Na6 0.00173 0.00019 -0.00075
Na7 -0.00046 0.00031 0.00080
Na8 0.00041 0.00098 -0.00002
Na9 0.00191 0.00066 -0.00052
Ca1 0.00020 0.00060 -0.00053
Cu1 -0.00044 -0.00023 0.00016
Cu2 -0.00972 0.00772 -0.00182
Cu3 0.00044 0.00176 0.00055
Cu4 0.00058 -0.00008 0.00448
Cu5 -0.00083 0.00009 0.00029
Cu6 0.01921 0.00804 -0.04244
Cu7 -0.00321 -0.00101 0.00186
Cu8 0.00072 -0.00017 -0.00091
Cu9 -0.00093 -0.00038 0.00057
Br1 0.00051 -0.00016 -0.00049
Br2 -0.00180 -0.00022 0.00018
Br3 0.00134 -0.04068 -0.00250
Br4 0.00121 0.00025 -0.00066
Br5 0.00135 0.00274 0.00027
Br6 0.00378 -0.00103 -0.00168
Br7 0.00008 -0.00034 0.00020
Br8 -0.00036 -0.00166 -0.00131
Br9 0.00097 -0.00098 0.00017
Br10 0.00234 -0.00064 0.00232
Br11 -0.01508 0.01410 -0.02014
Br12 0.00444 0.00139 -0.01078
Br13 -0.04140 -0.00577 0.06661
Br14 -0.00137 -0.00440 -0.00048
Br15 0.00169 0.00101 0.00392
Br16 0.00008 -0.00041 0.00074
Br17 0.00097 -0.00262 0.00057
Br18 -0.00143 -0.00138 0.00048
Br19 0.00055 -0.00005 0.00211
Br20 -0.00017 0.00038 -0.00046
Br21 -0.00335 -0.00473 -0.00337
Br22 0.02392 0.00871 0.00777
Br23 0.00009 -0.00031 0.00116
Br24 -0.00016 -0.00032 0.00080
Br25 0.00221 0.00082 -0.00172
Br26 -0.00190 -0.00006 0.00028
Br27 0.00017 -0.00064 0.00067
Br28 0.00056 -0.00268 -0.00135
Br29 -0.00177 -0.00140 0.00001
Br30 0.00048 0.00016 -0.00095
Br31 0.00062 0.00094 -0.00005
Br32 -0.01716 0.04875 -0.03895
Br33 0.00055 -0.00061 -0.00081
Br34 -0.00094 -0.00075 -0.00065
Br35 0.00252 0.00007 -0.00095
Br36 0.00109 -0.00391 -0.00024
Pd1 0.00184 -0.00008 -0.00070
Pd2 0.02404 -0.01885 0.02649
Hg1 -0.00026 0.00050 0.00082
Hg2 0.00232 -0.00233 0.00141
Hg3 0.00043 0.00118 -0.00132
Hg4 -0.00054 0.00022 -0.00112
Hg5 0.00251 0.00060 0.00541
Hg6 -0.00005 0.00053 0.00081

Br32 moved by -0.00390 -0.00590 0.01323
Na1 -0.00034 -0.00029 -0.00018
Na2 -0.00044 0.00068 0.00057
Na3 -0.00449 -0.00578 0.00371
Na4 -0.00236 -0.00012 0.00143
Na5 -0.00067 -0.00078 -0.00078
Na6 -0.00637 -0.00077 -0.00086
Na7 -0.00039 -0.00005 0.00043
Na8 0.00047 0.00042 -0.00066
Na9 0.00179 0.00078 -0.00066
Ca1 0.00010 0.00104 -0.00135
Cu1 -0.00044 -0.00010 0.00033
Cu2 -0.00933 0.00748 -0.00171
Cu3 0.00096 0.00123 0.00048
Cu4 0.00063 -0.00020 0.00401
Cu5 -0.00074 0.00011 0.00028
Cu6 0.01897 0.00839 -0.04179
Cu7 -0.00318 -0.00092 0.00187
Cu8 0.00060 -0.00028 -0.00143
Cu9 -0.00036 -0.00003 0.00113
Br1 0.00203 0.00062 0.00038
Br2 -0.00168 -0.00003 0.00017
Br3 0.00427 -0.04395 -0.00430
Br4 0.00136 0.00041 -0.00025
Br5 0.00139 0.00271 0.00022
Br6 -0.00421 0.00053 0.00208
Br7 -0.00028 0.00052 0.00047
Br8 -0.00054 -0.00164 -0.00084
Br9 0.00093 -0.00104 0.00006
Br10 0.00131 -0.00599 0.00504
Br11 -0.01494 0.01407 -0.01878
Br12 0.00420 0.00129 -0.01082
Br13 -0.04018 -0.00442 0.06436
Br14 -0.00119 -0.00451 -0.00038
Br15 0.00167 0.00097 0.00378
Br16 -0.00007 -0.00053 0.00067
Br17 0.00080 -0.00259 0.00063
Br18 -0.00139 -0.00122 0.00074
Br19 0.00095 0.00002 0.00448
Br20 -0.00016 0.00038 -0.00026
Br21 0.00120 0.00036 -0.00152
Br22 0.02390 0.00875 0.00768
Br23 0.00019 -0.00041 0.00138
Br24 -0.00003 -0.00015 0.00123
Br25 0.00212 0.00085 -0.00133
Br26 -0.00229 -0.00054 0.00041
Br27 0.00019 -0.00033 0.00043
Br28 0.00005 -0.00125 -0.00256
Br29 -0.00173 -0.00164 0.00017
Br30 -0.00176 0.00009 0.00047
Br31 0.00041 0.00086 -0.00049
Br32 0.00692 0.05354 -0.07510
Br33 0.00050 -0.00046 -0.00049
Br34 -0.00107 -0.00072 -0.00065
Br35 0.00241 -0.00002 -0.00118
Br36 -0.00031 -0.00146 -0.00064
Pd1 0.00194 -0.00050 0.00010
Pd2 0.01668 -0.02779 0.05021
Hg1 0.00006 0.00053 0.00116
Hg2 0.00027 0.00196 0.00594
Hg3 0.00010 0.00080 -0.00213
Hg4 -0.00054 0.00016 -0.00180
Hg5 0.00262 0.00071 0.00534
Hg6 -0.00052 0.00021 0.00114

Br32 moved by 0.00390 0.00590 -0.01323
Na1 -0.00042 0.00045 -0.00033
Na2 -0.00052 0.00024 0.00053
Na3 0.00650 0.00025 0.00350
Na4 -0.00401 -0.00073 0.00137
Na5 -0.00076 -0.00052 -0.00041
Na6 0.00563 0.00122 -0.00049
Na7 -0.00043 0.00046 0.00093
Na8 0.00090 0.00033 -0.00061
Na9 0.00202 0.00043 -0.00024
Ca1 -0.00124 0.00034 0.00083
Cu1 0.00019 -0.00033 0.00091
Cu2 -0.01089 0.00882 -0.00206
Cu3 0.00060 0.00018 0.00007
Cu4 0.00038 0.00007 0.00483
Cu5 -0.00039 -0.00005 0.00091
Cu6 0.01889 0.00591 -0.04593
Cu7 -0.00324 -0.00087 0.00204
Cu8 0.00082 -0.00005 -0.00094
Cu9 -0.00096 -0.00022 -0.00012
Br1 0.00045 -0.00017 -0.00020
Br2 -0.00132 0.00012 0.00035
Br3 -0.00174 -0.03228 -0.01121
Br4 0.00115 0.00032 -0.00080
Br5 0.00084 0.00244 -0.00007
Br6 0.00168 -0.00058 0.00049
Br7 -0.00037 0.00055 0.00090
Br8 -0.00051 -0.00179 -0.00105
Br9 0.00046 -0.00102 -0.00029
Br10 0.00889 0.00755 -0.00593
Br11 -0.01525 0.01344 -0.01995
Br12 0.00447 0.00134 -0.01056
Br13 -0.04776 -0.01081 0.06783
Br14 -0.00241 -0.00398 -0.00086
Br15 0.00126 0.00101 0.00319
Br16 0.00047 -0.00039 -0.00069
Br17 0.00125 -0.00284 0.00070
Br18 -0.00169 -0.00202 0.00050
Br19 -0.00029 -0.00028 -0.00262
Br20 -0.00014 0.00030 -0.00056
Br21 -0.00110 0.00008 0.00026
Br22 0.02376 0.00864 0.00802
Br23 0.00000 -0.00045 0.00086
Br24 -0.00015 -0.00031 0.00071
Br25 0.00241 0.00083 -0.00164
Br26 -0.00040 0.00118 -0.00061
Br27 0.00018 -0.00041 0.00053
Br28 -0.00053 0.00226 -0.00278
Br29 -0.00120 -0.00098 -0.00058
Br30 0.00162 -0.00013 -0.00137
Br31 0.00080 0.00072 0.00024
Br32 -0.00905 -0.05730 0.07544
Br33 0.00101 -0.00054 -0.00123
Br34 -0.00069 -0.00037 -0.00063
Br35 0.00199 0.00022 -0.00044
Br36 -0.00152 0.00112 0.00160
Pd1 0.00154 -0.00052 -0.00107
Pd2 0.01179 0.05934 -0.06753
Hg1 -0.00171 0.00032 0.00103
Hg2 0.00309 -0.00339 -0.00088
Hg3 0.00203 0.00172 0.00057
Hg4 -0.00041 0.00093 -0.00111
Hg5 0.00358 0.00015 0.00594
Hg6 0.00043 0.00008 0.00069

Br33 moved by 0.01500 0.00002 0.00002
Na1 -0.00027 0.00001 -0.00021
Na2 -0.00054 0.00084 0.00056
Na3 0.00115 -0.00287 0.00355
Na4 -0.00214 -0.00233 0.00326
Na5 0.00021 -0.00156 -0.00154
Na6 -0.00045 0.00025 -0.00060
Na7 0.00119 -0.00150 0.00276
Na8 -0.00018 0.00007 -0.00081
Na9 0.00187 0.00101 -0.00047
Ca1 0.00202 -0.00333 -0.00374
Cu1 -0.00019 -0.00023 0.00071
Cu2 -0.01017 0.00815 -0.00202
Cu3 0.00082 0.00071 0.00022
Cu4 -0.00003 0.00036 0.00449
Cu5 -0.00132 -0.00038 0.00058
Cu6 0.01877 0.00697 -0.04398
Cu7 -0.00350 -0.00168 0.00207
Cu8 -0.00034 0.00041 -0.00109
Cu9 -0.00084 -0.00025 0.00039
Br1 0.00163 0.00020 0.00033
Br2 -0.00150 0.00013 -0.00020
Br3 0.00126 -0.03785 -0.00777
Br4 0.00444 -0.00077 0.00272
Br5 0.00136 0.00283 0.00027
Br6 -0.00133 -0.00018 0.00116
Br7 0.00153 0.00022 -0.00102
Br8 -0.00035 -0.00034 0.00071
Br9 0.00087 -0.00095 -0.00005
Br10 0.00490 0.00060 -0.00030
Br11 -0.01497 0.01370 -0.01933
Br12 0.00436 0.00127 -0.01073
Br13 -0.04387 -0.00757 0.06605
Br14 -0.00063 -0.00460 -0.00052
Br15 0.00145 0.00091 0.00355
Br16 0.00101 0.00142 0.00090
Br17 0.00119 -0.00268 0.00074
Br18 -0.00087 -0.00119 0.00039
Br19 0.00204 -0.00151 -0.00220
Br20 0.00264 -0.00080 0.00050
Br21 0.00041 0.00023 -0.00072
Br22 0.02430 0.00918 0.00776
Br23 0.00014 0.00107 -0.00089
Br24 0.00009 -0.00027 0.00103
Br25 0.00291 -0.00133 -0.00152
Br26 -0.00147 0.00018 -0.00031
Br27 0.00018 -0.00037 0.00069
Br28 -0.00024 0.00046 -0.00274
Br29 -0.00140 -0.00342 -0.00025
Br30 -0.00029 0.00043 0.00072
Br31 0.00064 0.00085 -0.00001
Br32 -0.00180 -0.00008 -0.00200
Br33 -0.01669 0.00924 -0.00093
Br34 -0.00092 -0.00068 -0.00050
Br35 0.00225 0.00009 -0.00077
Br36 -0.00102 0.00004 0.00030
Pd1 0.00172 -0.00092 0.00004
Pd2 0.01504 0.01410 -0.00655
Hg1 -0.00060 0.00028 0.00076
Hg2 0.00137 -0.00027 0.00297
Hg3 0.00030 0.00140 -0.00098
Hg4 0.00104 0.00123 -0.00159
Hg5 0.00312 0.00071 0.00563
Hg6 -0.00033 0.00035 0.00056

Br33 moved by -0.01500 -0.00002 -0.00002
Na1 -0.00049 0.00014 -0.00030
Na2 -0.00044 0.00008 0.00057
Na3 0.00098 -0.00261 0.00370
Na4 -0.00425 0.00151 -0.00047
Na5 -0.00162 0.00028 0.00038
Na6 -0.00029 0.00022 -0.00080
Na7 -0.00200 0.00196 -0.00145
Na8 0.00155 0.00068 -0.00045
Na9 0.00194 0.00018 -0.00044
Ca1 -0.00323 0.00480 0.00331
Cu1 -0.00006 -0.00020 0.00052
Cu2 -0.01005 0.00814 -0.00176
Cu3 0.00074 0.00069 0.00034
Cu4 0.00104 -0.00048 0.00435
Cu5 0.00018 0.00044 0.00062
Cu6 0.01908 0.00731 -0.04373
Cu7 -0.00292 -0.00011 0.00184
Cu8 0.00177 -0.00075 -0.00128
Cu9 -0.00049 -0.00001 0.00061
Br1 0.00086 0.00025 -0.00013
Br2 -0.00150 -0.00004 0.00070
Br3 0.00144 -0.03859 -0.00747
Br4 -0.00185 0.00146 -0.00367
Br5 0.00085 0.00232 -0.00013
Br6 -0.00125 0.00015 0.00141
Br7 -0.00223 0.00085 0.00242
Br8 -0.00071 -0.00307 -0.00258
Br9 0.00052 -0.00111 -0.00017
Br10 0.00516 0.00072 -0.00043
Br11 -0.01522 0.01382 -0.01939
Br12 0.00432 0.00136 -0.01065
Br13 -0.04400 -0.00757 0.06607
Br14 -0.00297 -0.00389 -0.00073
Br15 0.00147 0.00107 0.00342
Br16 -0.00060 -0.00236 -0.00092
Br17 0.00087 -0.00275 0.00059
Br18 -0.00221 -0.00206 0.00085
Br19 -0.00138 0.00121 0.00382
Br20 -0.00301 0.00151 -0.00137
Br21 -0.00031 0.00020 -0.00053
Br22 0.02336 0.00822 0.00792
Br23 0.00004 -0.00192 0.00310
Br24 -0.00027 -0.00018 0.00092
Br25 0.00163 0.00302 -0.00146
Br26 -0.00118 0.00050 0.00011
Br27 0.00020 -0.00037 0.00028
Br28 -0.00025 0.00058 -0.00260
Br29 -0.00155 0.00082 -0.00017
Br30 0.00021 -0.00048 -0.00161
Br31 0.00057 0.00073 -0.00023
Br32 -0.00159 -0.00045 -0.00151
Br33 0.01809 -0.01047 -0.00083
Br34 -0.00084 -0.00041 -0.00078
Br35 0.00216 0.00012 -0.00085
Br36 -0.00082 -0.00035 0.00066
Pd1 0.00175 -0.00008 -0.00099
Pd2 0.01446 0.01444 -0.00713
Hg1 -0.00107 0.00056 0.00142
Hg2 0.00203 -0.00114 0.00204
Hg3 0.00197 0.00111 -0.00055
Hg4 -0.00194 -0.00006 -0.00132
Hg5 0.00307 0.00014 0.00566
Hg6 0.00024 -0.00008 0.00127

Br33 moved by -0.00515 0.01409 -0.00001
Na1 -0.00058 0.00011 -0.00013
Na2 -0.00017 -0.00073 0.00078
Na3 0.00093 -0.00266 0.00327
Na4 -0.00497 0.00718 -0.00461
Na5 -0.00200 0.00313 0.00278
Na6 -0.00025 0.00021 -0.00081
Na7 -0.00277 0.00560 -0.00433
Na8 0.00127 0.00080 -0.00061
Na9 0.00232 -0.00072 -0.00053
Ca1 -0.00427 0.01940 0.01451
Cu1 -0.00004 -0.00035 0.00052
Cu2 -0.01000 0.00805 -0.00187
Cu3 0.00074 0.00058 0.00043
Cu4 0.00171 -0.00023 0.00443
Cu5 -0.00077 0.00090 0.00055
Cu6 0.01882 0.00675 -0.04393
Cu7 -0.00336 -0.00183 0.00197
Cu8 0.00121 -0.00075 -0.00109
Cu9 -0.00066 -0.00018 0.00029
Br1 0.00113 0.00029 -0.00012
Br2 -0.00152 -0.00039 0.00047
Br3 0.00146 -0.03763 -0.00793
Br4 -0.00115 0.00043 -0.00263
Br5 0.00120 0.00283 0.00032
Br6 -0.00154 0.00013 0.00159
Br7 -0.00154 0.00043 0.00172
Br8 0.00107 0.00037 0.00141
Br9 0.00064 -0.00114 0.00005
Br10 0.00521 0.00076 -0.00062
Br11 -0.01538 0.01403 -0.01924
Br12 0.00423 0.00149 -0.01075
Br13 -0.04384 -0.00747 0.06598
Br14 -0.00248 -0.00398 -0.00078
Br15 0.00128 0.00120 0.00352
Br16 0.00205 0.00131 0.00074
Br17 0.00087 -0.00273 0.00057
Br18 -0.00145 -0.00253 0.00073
Br19 -0.00200 0.00006 0.00284
Br20 -0.00202 0.00080 -0.00116
Br21 -0.00006 0.00028 -0.00046
Br22 0.02430 0.00971 0.00770
Br23 0.00166 0.00165 -0.00190
Br24 -0.00024 0.00026 0.00090
Br25 -0.00047 0.00615 -0.00152
Br26 -0.00094 0.00203 0.00172
Br27 0.00021 -0.00021 0.00033
Br28 -0.00026 0.00056 -0.00254
Br29 -0.00414 0.00532 -0.00046
Br30 0.00055 -0.00124 -0.00006
Br31 0.00078 0.00064 0.00031
Br32 -0.00177 -0.00026 -0.00163
Br33 0.01607 -0.05316 -0.01012
Br34 -0.00109 -0.00039 -0.00095
Br35 0.00225 -0.00002 -0.00084
Br36 -0.00088 -0.00008 0.00033
Pd1 0.00171 -0.00031 -0.00057
Pd2 0.01466 0.01423 -0.00665
Hg1 -0.00187 0.00015 0.00058
Hg2 0.00204 -0.00096 0.00205
Hg3 0.00250 0.00277 -0.00026
Hg4 -0.00209 -0.00015 -0.00137
Hg5 0.00349 -0.00043 0.00574
Hg6 0.00022 -0.00008 0.00133

Br33 moved by 0.00515 -0.01409 0.00001
Na1 -0.00018 0.00004 -0.00037
Na2 -0.00080 0.00165 0.00033
Na3 0.00120 -0.00282 0.00398
Na4 -0.00136 -0.00832 0.00782
Na5 0.00049 -0.00423 -0.00369
Na6 -0.00048 0.00026 -0.00060
Na7 0.00180 -0.00495 0.00534
Na8 0.00011 -0.00004 -0.00066
Na9 0.00150 0.00192 -0.00036
Ca1 0.00318 -0.01878 -0.01600
Cu1 -0.00021 -0.00008 0.00072
Cu2 -0.01022 0.00824 -0.00191
Cu3 0.00082 0.00082 0.00013
Cu4 -0.00069 0.00011 0.00441
Cu5 -0.00036 -0.00084 0.00064
Cu6 0.01903 0.00753 -0.04378
Cu7 -0.00305 0.00003 0.00194
Cu8 0.00021 0.00042 -0.00128
Cu9 -0.00067 -0.00008 0.00070
Br1 0.00136 0.00017 0.00032
Br2 -0.00147 0.00049 0.00002
Br3 0.00124 -0.03881 -0.00731
Br4 0.00368 0.00030 0.00160
Br5 0.00102 0.00232 -0.00018
Br6 -0.00104 -0.00017 0.00098
Br7 0.00088 0.00062 -0.00037
Br8 -0.00210 -0.00378 -0.00326
Br9 0.00075 -0.00092 -0.00028
Br10 0.00486 0.00056 -0.00011
Br11 -0.01481 0.01348 -0.01948
Br12 0.00444 0.00114 -0.01063
Br13 -0.04403 -0.00767 0.06614
Br14 -0.00113 -0.00450 -0.00046
Br15 0.00166 0.00078 0.00345
Br16 -0.00164 -0.00222 -0.00075
Br17 0.00119 -0.00270 0.00076
Br18 -0.00163 -0.00072 0.00051
Br19 0.00264 -0.00032 -0.00115
Br20 0.00170 -0.00012 0.00032
Br21 0.00016 0.00015 -0.00080
Br22 0.02336 0.00769 0.00799
Br23 -0.00145 -0.00250 0.00409
Br24 0.00006 -0.00071 0.00105
Br25 0.00494 -0.00434 -0.00146
Br26 -0.00171 -0.00138 -0.00195
Br27 0.00016 -0.00053 0.00064
Br28 -0.00022 0.00048 -0.00280
Br29 0.00126 -0.00807 0.00004
Br30 -0.00064 0.00121 -0.00082
Br31 0.00044 0.00094 -0.00055
Br32 -0.00162 -0.00027 -0.00188
Br33 -0.01459 0.05275 0.00906
Br34 -0.00067 -0.00070 -0.00034
Br35 0.00215 0.00023 -0.00078
Br36 -0.00095 -0.00023 0.00063
Pd1 0.00176 -0.00070 -0.00038
Pd2 0.01483 0.01431 -0.00703
Hg1 0.00021 0.00070 0.00160
Hg2 0.00135 -0.00045 0.00297
Hg3 -0.00028 -0.00026 -0.00128
Hg4 0.00117 0.00128 -0.00154
Hg5 0.00270 0.00127 0.00555
Hg6 -0.00031 0.00036 0.00050

Br33 moved by -0.00390 -0.00590 0.01323
Na1 -0.00055 0.00033 -0.00083
Na2 -0.00059 0.00071 0.00059
Na3 0.00135 -0.00300 0.00302
Na4 -0.00181 -0.00803 0.01010
Na5 -0.00157 0.00059 0.00229
Na6 -0.00045 0.00024 -0.00100
Na7 0.00198 -0.00487 0.00841
Na8 0.00075 0.00021 -0.00034
Na9 0.00187 0.00076 -0.00009
Ca1 -0.00205 0.00817 0.01154
Cu1 -0.00019 -0.00028 0.00051
Cu2 -0.01000 0.00823 -0.00208
Cu3 0.00090 0.00076 0.00004
Cu4 0.00042 0.00004 0.00464
Cu5 -0.00057 -0.00011 0.00078
Cu6 0.01917 0.00764 -0.04368
Cu7 -0.00314 -0.00075 0.00185
Cu8 0.00064 0.00002 -0.00120
Cu9 -0.00140 -0.00039 -0.00001
Br1 0.00110 0.00013 0.00018
Br2 -0.00252 -0.00027 0.00304
Br3 0.00126 -0.03925 -0.00712
Br4 0.00388 0.00014 -0.00038
Br5 0.00093 0.00249 0.00007
Br6 -0.00135 0.00014 0.00141
Br7 -0.00202 0.00086 0.00224
Br8 0.00010 -0.00123 -0.00196
Br9 0.00068 -0.00099 -0.00003
Br10 0.00503 0.00047 -0.00021
Br11 -0.01510 0.01368 -0.01955
Br12 0.00440 0.00127 -0.01078
Br13 -0.04403 -0.00765 0.06623
Br14 -0.00190 -0.00425 -0.00086
Br15 0.00152 0.00097 0.00334
Br16 0.00039 -0.00082 -0.00054
Br17 0.00092 -0.00270 0.00065
Br18 -0.00164 -0.00143 0.00030
Br19 -0.00185 0.00087 0.00184
Br20 0.00053 0.00014 -0.00031
Br21 -0.00012 0.00037 -0.00042
Br22 0.02354 0.00825 0.00770
Br23 -0.00184 -0.00389 0.00385
Br24 -0.00011 -0.00026 0.00091
Br25 0.00280 -0.00005 -0.00217
Br26 -0.00124 0.00123 0.00067
Br27 0.00028 -0.00031 0.00075
Br28 -0.00028 0.00055 -0.00244
Br29 -0.00051 -0.00319 -0.00163
Br30 0.00119 0.00106 0.00312
Br31 0.00075 0.00113 0.00018
Br32 -0.00168 -0.00042 -0.00139
Br33 0.00143 0.00873 -0.04480
Br34 -0.00069 -0.00062 -0.00054
Br35 0.00233 -0.00006 -0.00052
Br36 -0.00083 -0.00038 0.00074
Pd1 0.00243 0.00003 -0.00092
Pd2 0.01445 0.01448 -0.00730
Hg1 -0.00113 0.00008 0.00098
Hg2 0.00195 -0.00118 0.00202
Hg3 0.00046 0.00089 0.00176
Hg4 -0.00107 -0.00020 0.00057
Hg5 0.00291 0.00061 0.00599
Hg6 -0.00012 0.00029 0.00077

Br33 moved by 0.00390 0.00590 -0.01323
Na1 -0.00021 -0.00017 0.00031
Na2 -0.00039 0.00021 0.00053
Na3 0.00078 -0.00248 0.00424
Na4 -0.00440 0.00661 -0.00671
Na5 0.00011 -0.00178 -0.00341
Na6 -0.00028 0.00024 -0.00041
Na7 -0.00307 0.00565 -0.00745
Na8 0.00064 0.00055 -0.00092
Na9 0.00194 0.00043 -0.00082
Ca1 0.00088 -0.00702 -0.01211
Cu1 -0.00006 -0.00016 0.00072
Cu2 -0.01022 0.00806 -0.00170
Cu3 0.00067 0.00064 0.00052
Cu4 0.00058 -0.00016 0.00420
Cu5 -0.00056 0.00018 0.00042
Cu6 0.01869 0.00665 -0.04403
Cu7 -0.00328 -0.00105 0.00205
Cu8 0.00077 -0.00034 -0.00117
Cu9 0.00008 0.00014 0.00101
Br1 0.00139 0.00033 0.00002
Br2 -0.00049 0.00036 -0.00246
Br3 0.00143 -0.03721 -0.00811
Br4 -0.00135 0.00058 -0.00070
Br5 0.00129 0.00266 0.00007
Br6 -0.00122 -0.00018 0.00115
Br7 0.00134 0.00022 -0.00086
Br8 -0.00115 -0.00221 0.00005
Br9 0.00072 -0.00107 -0.00020
Br10 0.00504 0.00085 -0.00052
Br11 -0.01509 0.01383 -0.01917
Br12 0.00428 0.00136 -0.01061
Br13 -0.04384 -0.00750 0.06589
Br14 -0.00172 -0.00423 -0.00039
Br15 0.00140 0.00102 0.00363
Br16 0.00003 -0.00009 0.00053
Br17 0.00114 -0.00273 0.00068
Br18 -0.00145 -0.00182 0.00094
Br19 0.00250 -0.00115 -0.00013
Br20 -0.00082 0.00053 -0.00052
Br21 0.00021 0.00007 -0.00084
Br22 0.02412 0.00914 0.00798
Br23 0.00208 0.00311 -0.00169
Br24 -0.00007 -0.00019 0.00104
Br25 0.00174 0.00172 -0.00080
Br26 -0.00142 -0.00055 -0.00089
Br27 0.00010 -0.00043 0.00021
Br28 -0.00021 0.00049 -0.00290
Br29 -0.00242 0.00060 0.00121
Br30 -0.00130 -0.00113 -0.00408
Br31 0.00046 0.00045 -0.00042
Br32 -0.00171 -0.00012 -0.00211
Br33 0.00011 -0.00953 0.04294
Br34 -0.00107 -0.00047 -0.00074
Br35 0.00207 0.00027 -0.00110
Br36 -0.00101 0.00008 0.00023
Pd1 0.00106 -0.00104 -0.00003
Pd2 0.01503 0.01406 -0.00639
Hg1 -0.00054 0.00076 0.00120
Hg2 0.00145 -0.00024 0.00299
Hg3 0.00171 0.00164 -0.00327
Hg4 0.00017 0.00136 -0.00346
Hg5 0.00328 0.00023 0.00531
Hg6 0.00004 -0.00002 0.00105

Br34 moved by 0.01500 0.00002 0.00002
Na1 -0.00146 -0.00068 -0.00004
Na2 -0.00043 0.00032 0.00057
Na3 0.00129 -0.00262 0.00364
Na4 -0.00330 -0.00046 0.00137
Na5 -0.00077 -0.00052 -0.00065
Na6 -0.00097 0.00020 -0.00053
Na7 0.00129 -0.00213 0.00309
Na8 0.00087 0.00028 -0.00041
Na9 0.00321 -0.00261 -0.00407
Ca1 -0.00038 0.00108 -0.00031
Cu1 -0.00088 -0.00066 0.00041
Cu2 -0.00977 0.00820 -0.00200
Cu3 0.01178 0.00972 -0.01258
Cu4 0.00114 -0.00001 0.00490
Cu5 -0.00070 -0.00002 0.00052
Cu6 0.01891 0.00721 -0.04377
Cu7 -0.00383 -0.00069 0.00204
Cu8 0.00234 -0.00043 -0.00451
Cu9 -0.00047 -0.00010 0.00044
Br1 -0.00544 -0.00233 0.00147
Br2 -0.00143 0.00012 0.00026
Br3 0.00139 -0.03821 -0.00774
Br4 0.00132 0.00042 -0.00055
Br5 0.00168 0.00279 0.00006
Br6 -0.00068 0.00046 0.00096
Br7 -0.00031 0.00048 0.00067
Br8 -0.00040 -0.00172 -0.00098
Br9 0.00101 -0.00080 -0.00004
Br10 0.00523 0.00054 -0.00056
Br11 -0.01521 0.01374 -0.01972
Br12 0.00440 0.00134 -0.01042
Br13 -0.04393 -0.00778 0.06602
Br14 -0.00163 -0.00381 -0.00058
Br15 0.00261 0.00192 0.00472
Br16 0.00018 -0.00063 0.00003
Br17 0.00106 -0.00240 -0.00128
Br18 -0.00036 -0.00134 0.00015
Br19 0.00030 -0.00017 0.00116
Br20 0.00011 0.00088 -0.00100
Br21 -0.00042 0.00016 -0.00082
Br22 0.02449 0.00871 0.00767
Br23 0.00309 -0.00108 0.00368
Br24 0.00371 -0.00153 -0.00228
Br25 0.00171 0.00071 -0.00074
Br26 -0.00158 -0.00101 -0.00040
Br27 0.00615 -0.00366 0.00503
Br28 0.00202 0.00633 -0.00564
Br29 -0.00155 -0.00127 -0.00018
Br30 -0.00017 -0.00105 -0.00060
Br31 0.00048 0.00075 -0.00025
Br32 -0.00175 -0.00022 -0.00196
Br33 0.00071 -0.00074 -0.00076
Br34 -0.08153 -0.02078 0.01074
Br35 0.00330 0.00474 0.00344
Br36 0.00826 -0.00326 -0.00567
Pd1 0.00115 -0.00105 0.00118
Pd2 0.01457 0.01461 -0.00632
Hg1 -0.00115 0.00162 0.00187
Hg2 0.00213 -0.00115 0.00392
Hg3 0.00083 0.00095 -0.00121
Hg4 -0.00114 0.00057 -0.00285
Hg5 0.00266 0.00037 0.00455
Hg6 0.04628 0.01766 0.00686

Br34 moved by -0.01500 -0.00002 -0.00002
Na1 0.00070 0.00084 -0.00048
Na2 -0.00054 0.00060 0.00056
Na3 0.00084 -0.00287 0.00362
Na4 -0.00307 -0.00039 0.00145
Na5 -0.00066 -0.00078 -0.00053
Na6 0.00024 0.00027 -0.00089
Na7 -0.00215 0.00249 -0.00168
Na8 0.00051 0.00048 -0.00086
Na9 0.00064 0.00377 0.00314
Ca1 -0.00078 0.00030 -0.00020
Cu1 0.00064 0.00023 0.00083
Cu2 -0.01045 0.00807 -0.00178
Cu3 -0.00969 -0.00772 0.01206
Cu4 -0.00014 -0.00012 0.00393
Cu5 -0.00043 0.00009 0.00068
Cu6 0.01895 0.00707 -0.04394
Cu7 -0.00257 -0.00111 0.00187
Cu8 -0.00097 0.00009 0.00222
Cu9 -0.00086 -0.00015 0.00055
Br1 0.00806 0.00283 -0.00132
Br2 -0.00158 -0.00003 0.00026
Br3 0.00130 -0.03823 -0.00750
Br4 0.00119 0.00031 -0.00052
Br5 0.00053 0.00236 0.00009
Br6 -0.00189 -0.00050 0.00161
Br7 -0.00034 0.00058 0.00069
Br8 -0.00066 -0.00171 -0.00091
Br9 0.00038 -0.00127 -0.00019
Br10 0.00484 0.00078 -0.00017
Br11 -0.01498 0.01378 -0.01900
Br12 0.00427 0.00128 -0.01097
Br13 -0.04394 -0.00737 0.06610
Br14 -0.00198 -0.00468 -0.00067
Br15 0.00033 0.00007 0.00226
Br16 0.00023 -0.00028 -0.00004
Br17 0.00100 -0.00301 0.00266
Br18 -0.00273 -0.00192 0.00110
Br19 0.00034 -0.00010 0.00056
Br20 -0.00040 -0.00022 0.00020
Br21 0.00052 0.00027 -0.00043
Br22 0.02317 0.00869 0.00802
Br23 -0.00281 0.00019 -0.00138
Br24 -0.00401 0.00116 0.00436
Br25 0.00282 0.00096 -0.00227
Br26 -0.00106 0.00168 0.00019
Br27 -0.00593 0.00306 -0.00425
Br28 -0.00252 -0.00525 0.00028
Br29 -0.00138 -0.00134 -0.00024
Br30 0.00007 0.00101 -0.00031
Br31 0.00074 0.00083 0.00001
Br32 -0.00164 -0.00032 -0.00155
Br33 0.00079 -0.00026 -0.00095
Br34 0.08214 0.02050 -0.01034
Br35 0.00112 -0.00463 -0.00515
Br36 -0.00993 0.00285 0.00651
Pd1 0.00233 0.00006 -0.00215
Pd2 0.01492 0.01394 -0.00736
Hg1 -0.00052 -0.00080 0.00029
Hg2 0.00126 -0.00026 0.00110
Hg3 0.00132 0.00159 -0.00031
Hg4 0.00020 0.00051 -0.00006
Hg5 0.00354 0.00048 0.00674
Hg6 -0.04934 -0.01878 -0.00552

Br34 moved by -0.00515 0.01409 -0.00001
Na1 0.00006 0.00031 -0.00023
Na2 -0.00055 0.00050 0.00053
Na3 0.00123 -0.00317 0.00368
Na4 -0.00310 -0.00048 0.00140
Na5 -0.00070 -0.00061 -0.00054
Na6 -0.00069 0.00014 -0.00060
Na7 -0.00416 0.00849 -0.00754
Na8 0.00061 0.00039 -0.00055
Na9 -0.00033 0.00974 0.00904
Ca1 -0.00018 -0.00028 -0.00037
Cu1 -0.00046 -0.00033 0.00038
Cu2 -0.00983 0.00826 -0.00240
Cu3 0.00410 0.00209 -0.00498
Cu4 0.00031 0.00037 0.00434
Cu5 -0.00061 -0.00024 0.00055
Cu6 0.01894 0.00709 -0.04398
Cu7 -0.00298 -0.00122 0.00203
Cu8 0.00079 0.00034 -0.00148
Cu9 -0.00092 -0.00075 0.00042
Br1 0.00079 -0.00037 0.00008
Br2 -0.00164 -0.00002 0.00020
Br3 0.00136 -0.03822 -0.00756
Br4 0.00128 0.00039 -0.00060
Br5 0.00114 0.00266 0.00009
Br6 -0.00107 0.00014 0.00115
Br7 -0.00028 0.00046 0.00074
Br8 -0.00052 -0.00173 -0.00100
Br9 0.00086 -0.00080 -0.00007
Br10 0.00496 0.00065 -0.00034
Br11 -0.01507 0.01375 -0.01923
Br12 0.00427 0.00131 -0.01047
Br13 -0.04403 -0.00761 0.06614
Br14 -0.00167 -0.00406 -0.00064
Br15 0.00197 0.00139 0.00396
Br16 0.00017 -0.00027 0.00003
Br17 0.00091 -0.00319 -0.00027
Br18 -0.00151 -0.00157 0.00054
Br19 0.00032 -0.00011 0.00092
Br20 0.00070 0.00087 -0.00116
Br21 0.00011 0.00022 -0.00072
Br22 0.02362 0.00865 0.00803
Br23 -0.00113 -0.00038 0.00037
Br24 -0.00241 0.00013 0.00280
Br25 0.00239 0.00043 -0.00175
Br26 -0.00319 0.00383 -0.00014
Br27 -0.00243 0.00105 -0.00205
Br28 0.00214 0.00430 -0.00363
Br29 -0.00149 -0.00114 -0.00003
Br30 -0.00077 0.00250 -0.00050
Br31 0.00046 0.00121 -0.00026
Br32 -0.00176 -0.00011 -0.00181
Br33 0.00064 -0.00031 -0.00095
Br34 0.00771 -0.03173 0.00365
Br35 0.00335 0.00311 0.00216
Br36 -0.00342 0.00058 0.00168
Pd1 0.00169 -0.00056 -0.00018
Pd2 0.01489 0.01415 -0.00689
Hg1 0.00038 -0.00028 0.00100
Hg2 0.00161 -0.00087 0.00299
Hg3 0.00097 0.00116 -0.00072
Hg4 -0.00044 0.00065 -0.00114
Hg5 0.00316 0.00036 0.00517
Hg6 -0.00056 -0.00127 0.00071

Br34 moved by 0.00515 -0.01409 0.00001
Na1 -0.00082 -0.00016 -0.00028
Na2 -0.00043 0.00042 0.00059
Na3 0.00090 -0.00232 0.00359
Na4 -0.00327 -0.00037 0.00141
Na5 -0.00073 -0.00068 -0.00065
Na6 -0.00005 0.00033 -0.00081
Na7 0.00350 -0.00840 0.00937
Na8 0.00077 0.00037 -0.00072
Na9 0.00411 -0.00824 -0.00948
Ca1 -0.00098 0.00166 -0.00016
Cu1 0.00022 -0.00010 0.00085
Cu2 -0.01039 0.00802 -0.00138
Cu3 -0.00257 -0.00084 0.00568
Cu4 0.00070 -0.00050 0.00450
Cu5 -0.00053 0.00030 0.00064
Cu6 0.01892 0.00719 -0.04373
Cu7 -0.00344 -0.00057 0.00188
Cu8 0.00064 -0.00067 -0.00091
Cu9 -0.00040 0.00050 0.00058
Br1 0.00166 0.00081 0.00013
Br2 -0.00136 0.00011 0.00031
Br3 0.00134 -0.03822 -0.00768
Br4 0.00123 0.00033 -0.00046
Br5 0.00109 0.00248 0.00005
Br6 -0.00151 -0.00018 0.00142
Br7 -0.00037 0.00061 0.00061
Br8 -0.00053 -0.00169 -0.00089
Br9 0.00053 -0.00126 -0.00016
Br10 0.00511 0.00067 -0.00039
Br11 -0.01513 0.01377 -0.01949
Br12 0.00441 0.00132 -0.01091
Br13 -0.04384 -0.00754 0.06598
Br14 -0.00194 -0.00443 -0.00061
Br15 0.00096 0.00060 0.00302
Br16 0.00024 -0.00065 -0.00004
Br17 0.00115 -0.00223 0.00164
Br18 -0.00157 -0.00167 0.00069
Br19 0.00032 -0.00016 0.00080
Br20 -0.00102 -0.00020 0.00035
Br21 -0.00002 0.00021 -0.00054
Br22 0.02404 0.00874 0.00766
Br23 0.00133 -0.00049 0.00188
Br24 0.00222 -0.00059 -0.00084
Br25 0.00214 0.00125 -0.00123
Br26 0.00047 -0.00304 -0.00008
Br27 0.00282 -0.00182 0.00303
Br28 -0.00261 -0.00325 -0.00172
Br29 -0.00145 -0.00147 -0.00039
Br30 0.00070 -0.00263 -0.00040
Br31 0.00075 0.00037 0.00002
Br32 -0.00163 -0.00042 -0.00169
Br33 0.00087 -0.00070 -0.00076
Br34 -0.00984 0.03068 -0.00611
Br35 0.00102 -0.00290 -0.00379
Br36 0.00158 -0.00087 -0.00073
Pd1 0.00180 -0.00045 -0.00078
Pd2 0.01460 0.01439 -0.00679
Hg1 -0.00204 0.00114 0.00118
Hg2 0.00179 -0.00055 0.00203
Hg3 0.00117 0.00138 -0.00081
Hg4 -0.00051 0.00044 -0.00178
Hg5 0.00303 0.00049 0.00612
Hg6 0.00083 0.00164 0.00116

Br34 moved by -0.00390 -0.00590 0.01323
Na1 -0.00057 0.00016 -0.00026
Na2 -0.00038 0.00014 0.00018
Na3 0.00101 -0.00260 0.00368
Na4 -0.00324 -0.00035 0.00126
Na5 -0.00084 -0.00042 -0.00098
Na6 -0.00041 0.00012 -0.00078
Na7 0.00345 -0.00872 0.00973
Na8 0.00067 0.00072 -0.00104
Na9 0.00057 0.00545 0.00510
Ca1 -0.00081 0.00099 0.00010
Cu1 0.00024 -0.00010 0.00116
Cu2 -0.01006 0.00749 -0.00230
Cu3 -0.01830 -0.01557 0.02723
Cu4 0.00101 0.00001 0.00403
Cu5 -0.00031 0.00056 0.00079
Cu6 0.01902 0.00708 -0.04399
Cu7 -0.00262 -0.00119 0.00202
Cu8 0.00006 -0.00030 0.00086
Cu9 -0.00043 -0.00024 0.00091
Br1 0.00380 0.00132 -0.00056
Br2 -0.00122 0.00003 0.00039
Br3 0.00129 -0.03834 -0.00755
Br4 0.00127 0.00031 -0.00028
Br5 0.00091 0.00242 -0.00019
Br6 -0.00154 -0.00015 0.00179
Br7 -0.00048 0.00081 0.00035
Br8 -0.00046 -0.00170 -0.00078
Br9 0.00053 -0.00116 -0.00038
Br10 0.00507 0.00081 -0.00017
Br11 -0.01524 0.01380 -0.01910
Br12 0.00435 0.00138 -0.01050
Br13 -0.04408 -0.00740 0.06615
Br14 -0.00207 -0.00456 -0.00041
Br15 0.00138 0.00090 0.00319
Br16 0.00012 -0.00042 -0.00008
Br17 0.00105 -0.00166 0.00967
Br18 -0.00199 -0.00189 0.00087
Br19 0.00034 -0.00014 0.00066
Br20 -0.00180 -0.00114 0.00049
Br21 -0.00009 0.00011 -0.00048
Br22 0.02349 0.00882 0.00799
Br23 0.00062 -0.00033 0.00090
Br24 -0.00330 0.00047 0.00196
Br25 0.00248 0.00098 0.00207
Br26 -0.00079 -0.00062 -0.00042
Br27 0.00270 -0.00282 0.00238
Br28 -0.00425 -0.00608 -0.00046
Br29 -0.00144 -0.00113 -0.00021
Br30 0.00012 -0.00083 -0.00078
Br31 0.00065 0.00064 -0.00011
Br32 -0.00163 -0.00034 -0.00165
Br33 0.00094 -0.00073 -0.00082
Br34 0.03649 0.02817 -0.06234
Br35 0.00159 0.00138 -0.00024
Br36 -0.00828 0.00186 0.00486
Pd1 0.00274 0.00008 -0.00181
Pd2 0.01477 0.01414 -0.00709
Hg1 -0.00146 0.00111 0.00219
Hg2 0.00172 -0.00053 0.00150
Hg3 0.00123 0.00150 -0.00081
Hg4 -0.00054 0.00051 -0.00142
Hg5 0.00333 0.00036 0.00570
Hg6 -0.01040 -0.00318 -0.00216

Br34 moved by 0.00390 0.00590 -0.01323
Na1 -0.00018 -0.00002 -0.00024
Na2 -0.00059 0.00077 0.00094
Na3 0.00112 -0.00289 0.00358
Na4 -0.00311 -0.00051 0.00155
Na5 -0.00059 -0.00086 -0.00022
Na6 -0.00033 0.00037 -0.00062
Na7 -0.00402 0.00868 -0.00800
Na8 0.00070 0.00003 -0.00023
Na9 0.00325 -0.00414 -0.00598
Ca1 -0.00034 0.00039 -0.00061
Cu1 -0.00048 -0.00032 0.00008
Cu2 -0.01018 0.00880 -0.00147
Cu3 0.02221 0.01854 -0.02945
Cu4 0.00000 -0.00015 0.00480
Cu5 -0.00082 -0.00048 0.00040
Cu6 0.01884 0.00720 -0.04372
Cu7 -0.00378 -0.00061 0.00189
Cu8 0.00135 -0.00003 -0.00322
Cu9 -0.00090 -0.00001 0.00008
Br1 -0.00137 -0.00088 0.00075
Br2 -0.00179 0.00006 0.00012
Br3 0.00141 -0.03810 -0.00769
Br4 0.00125 0.00041 -0.00078
Br5 0.00130 0.00272 0.00033
Br6 -0.00105 0.00011 0.00078
Br7 -0.00017 0.00024 0.00102
Br8 -0.00059 -0.00172 -0.00111
Br9 0.00086 -0.00091 0.00015
Br10 0.00500 0.00051 -0.00056
Br11 -0.01495 0.01372 -0.01962
Br12 0.00433 0.00125 -0.01088
Br13 -0.04379 -0.00775 0.06597
Br14 -0.00154 -0.00393 -0.00084
Br15 0.00155 0.00108 0.00378
Br16 0.00029 -0.00050 0.00007
Br17 0.00099 -0.00382 -0.00860
Br18 -0.00111 -0.00136 0.00037
Br19 0.00029 -0.00013 0.00106
Br20 0.00146 0.00174 -0.00125
Br21 0.00020 0.00033 -0.00078
Br22 0.02417 0.00858 0.00771
Br23 -0.00044 -0.00053 0.00133
Br24 0.00305 -0.00087 0.00002
Br25 0.00206 0.00070 -0.00495
Br26 -0.00186 0.00128 0.00020
Br27 -0.00235 0.00209 -0.00142
Br28 0.00383 0.00725 -0.00488
Br29 -0.00149 -0.00148 -0.00021
Br30 -0.00021 0.00078 -0.00013
Br31 0.00056 0.00094 -0.00013
Br32 -0.00176 -0.00020 -0.00186
Br33 0.00057 -0.00028 -0.00089
Br34 -0.04101 -0.03054 0.06366
Br35 0.00284 -0.00118 -0.00139
Br36 0.00656 -0.00222 -0.00395
Pd1 0.00073 -0.00110 0.00084
Pd2 0.01472 0.01440 -0.00659
Hg1 -0.00020 -0.00028 0.00000
Hg2 0.00167 -0.00086 0.00351
Hg3 0.00092 0.00104 -0.00072
Hg4 -0.00041 0.00058 -0.00149
Hg5 0.00287 0.00049 0.00559
Hg6 0.01048 0.00354 0.00388

Br35 moved by 0.01500 0.00002 0.00002
Na1 -0.00089 0.00052 -0.00068
Na2 -0.00032 0.00052 0.00029
Na3 0.00095 -0.00240 0.00376
Na4 -0.00324 -0.00029 0.00131
Na5 -0.00065 -0.00080 -0.00067
Na6 0.00863 0.00342 -0.00166
Na7 -0.00035 -0.00010 0.00038
Na8 0.00086 0.00021 -0.00036
Na9 0.00200 0.00058 -0.00049
Ca1 -0.00086 0.00146 -0.00093
Cu1 -0.00043 -0.00076 0.00050
Cu2 0.00134 0.01152 -0.00937
Cu3 0.00070 0.00026 0.00035
Cu4 0.00064 0.00005 0.00454
Cu5 -0.00028 0.00014 0.00116
Cu6 0.01852 0.00717 -0.04295
Cu7 -0.00322 -0.00086 0.00207
Cu8 0.00125 -0.00018 -0.00053
Cu9 -0.00076 -0.00487 0.00232
Br1 0.00487 -0.00099 -0.00293
Br2 -0.00084 0.00001 0.00033
Br3 0.00131 -0.03822 -0.00779
Br4 0.00126 0.00043 -0.00067
Br5 0.00117 0.00258 0.00004
Br6 -0.00068 0.00069 0.00179
Br7 -0.00029 0.00070 0.00082
Br8 -0.00050 -0.00173 -0.00107
Br9 0.00260 0.00174 -0.00263
Br10 0.00649 0.00097 0.00023
Br11 -0.01483 0.01350 -0.01948
Br12 0.00382 0.00136 -0.01401
Br13 -0.03911 -0.00836 0.06277
Br14 -0.00174 -0.00416 -0.00079
Br15 0.00155 0.00108 0.00300
Br16 -0.00008 -0.00053 -0.00010
Br17 0.00367 0.00112 -0.00172
Br18 -0.00138 -0.00150 0.00031
Br19 0.00060 -0.00007 0.00086
Br20 -0.00026 0.00010 -0.00044
Br21 0.00000 0.00030 -0.00060
Br22 0.02386 0.00870 0.00767
Br23 0.00039 -0.00043 0.00096
Br24 -0.00026 -0.00030 0.00095
Br25 0.00222 0.00073 -0.00153
Br26 -0.00147 0.00003 -0.00022
Br27 0.00081 -0.00270 0.00022
Br28 -0.00019 0.00074 -0.00269
Br29 -0.00149 -0.00133 -0.00018
Br30 0.00785 -0.00291 0.00663
Br31 0.00104 -0.00208 0.00008
Br32 -0.00138 -0.00049 -0.00152
Br33 0.00080 -0.00043 -0.00066
Br34 0.00020 0.00110 -0.00029
Br35 -0.04260 0.00391 0.01692
Br36 -0.00081 -0.00040 0.00084
Pd1 0.00074 0.00032 -0.00124
Pd2 0.01396 0.01347 -0.00717
Hg1 -0.00085 0.00111 0.00122
Hg2 0.00123 -0.00094 0.00247
Hg3 0.00098 0.00106 -0.00062
Hg4 -0.00061 0.00062 -0.00122
Hg5 0.00216 0.00015 0.00639
Hg6 0.00194 -0.00453 -0.00398

Br35 moved by -0.01500 -0.00002 -0.00002
Na1 0.00013 -0.00037 0.00017
Na2 -0.00066 0.00040 0.00083
Na3 0.00119 -0.00308 0.00349
Na4 -0.00312 -0.00057 0.00150
Na5 -0.00078 -0.00050 -0.00051
Na6 -0.01000 -0.00324 0.00031
Na7 -0.00047 0.00051 0.00099
Na8 0.00052 0.00055 -0.00091
Na9 0.00181 0.00062 -0.00041
Ca1 -0.00029 -0.00008 0.00042
Cu1 0.00019 0.00033 0.00073
Cu2 -0.02092 0.00509 0.00459
Cu3 0.00088 0.00114 0.00021
Cu4 0.00037 -0.00017 0.00430
Cu5 -0.00086 -0.00008 0.00003
Cu6 0.01934 0.00711 -0.04474
Cu7 -0.00319 -0.00093 0.00184
Cu8 0.00016 -0.00016 -0.00185
Cu9 -0.00062 0.00454 -0.00128
Br1 -0.00248 0.00147 0.00321
Br2 -0.00216 0.00009 0.00018
Br3 0.00138 -0.03822 -0.00745
Br4 0.00126 0.00030 -0.00040
Br5 0.00105 0.00257 0.00011
Br6 -0.00190 -0.00074 0.00077
Br7 -0.00036 0.00037 0.00054
Br8 -0.00055 -0.00170 -0.00083
Br9 -0.00117 -0.00379 0.00240
Br10 0.00355 0.00036 -0.00096
Br11 -0.01536 0.01401 -0.01924
Br12 0.00486 0.00128 -0.00731
Br13 -0.04866 -0.00683 0.06928
Br14 -0.00187 -0.00433 -0.00046
Br15 0.00138 0.00090 0.00396
Br16 0.00049 -0.00039 0.00009
Br17 -0.00163 -0.00651 0.00303
Br18 -0.00170 -0.00175 0.00093
Br19 0.00003 -0.00020 0.00086
Br20 -0.00003 0.00058 -0.00039
Br21 0.00010 0.00014 -0.00066
Br22 0.02380 0.00870 0.00802
Br23 -0.00020 -0.00043 0.00128
Br24 0.00008 -0.00014 0.00100
Br25 0.00231 0.00095 -0.00145
Br26 -0.00118 0.00064 0.00001
Br27 -0.00044 0.00199 0.00074
Br28 -0.00029 0.00029 -0.00265
Br29 -0.00145 -0.00127 -0.00024
Br30 -0.00785 0.00279 -0.00740
Br31 0.00017 0.00366 -0.00033
Br32 -0.00201 -0.00005 -0.00199
Br33 0.00071 -0.00057 -0.00105
Br34 -0.00200 -0.00220 -0.00100
Br35 0.04690 -0.00362 -0.01783
Br36 -0.00103 0.00009 0.00013
Pd1 0.00274 -0.00132 0.00029
Pd2 0.01554 0.01506 -0.00652
Hg1 -0.00081 -0.00028 0.00096
Hg2 0.00216 -0.00047 0.00254
Hg3 0.00117 0.00148 -0.00090
Hg4 -0.00034 0.00047 -0.00169
Hg5 0.00403 0.00070 0.00490
Hg6 -0.00192 0.00485 0.00584

Br35 moved by -0.00515 0.01409 -0.00001
Na1 0.00017 -0.00007 0.00006
Na2 -0.00065 0.00040 0.00047
Na3 0.00142 -0.00313 0.00347
Na4 -0.00313 -0.00037 0.00152
Na5 -0.00075 -0.00071 -0.00066
Na6 -0.00071 0.00064 -0.00032
Na7 -0.00069 0.00118 0.00056
Na8 0.00071 0.00036 -0.00050
Na9 0.00204 0.00000 -0.00104
Ca1 -0.00019 -0.00031 0.00058
Cu1 -0.00025 -0.00100 0.00029
Cu2 -0.00912 0.00872 -0.00438
Cu3 0.00009 0.00033 0.00023
Cu4 0.00048 -0.00009 0.00424
Cu5 -0.00033 0.00025 0.00103
Cu6 0.01923 0.00712 -0.04440
Cu7 -0.00314 -0.00106 0.00191
Cu8 0.00037 0.00049 -0.00186
Cu9 -0.00314 0.01256 -0.00498
Br1 -0.00222 0.00025 0.00226
Br2 -0.00161 -0.00006 0.00016
Br3 0.00140 -0.03844 -0.00745
Br4 0.00126 0.00025 -0.00056
Br5 0.00096 0.00275 0.00022
Br6 -0.00050 0.00057 0.00146
Br7 -0.00023 0.00067 0.00073
Br8 -0.00054 -0.00171 -0.00083
Br9 0.00366 0.00346 -0.00427
Br10 0.00410 0.00022 -0.00070
Br11 -0.01524 0.01395 -0.01912
Br12 0.00458 0.00049 -0.00915
Br13 -0.04702 -0.00714 0.06763
Br14 -0.00182 -0.00460 -0.00075
Br15 0.00180 0.00133 0.00387
Br16 0.00030 -0.00031 -0.00004
Br17 0.00371 0.00119 -0.00039
Br18 -0.00172 -0.00183 0.00094
Br19 0.00005 -0.00023 0.00073
Br20 -0.00012 0.00035 -0.00042
Br21 -0.00001 0.00031 -0.00057
Br22 0.02365 0.00881 0.00807
Br23 -0.00001 -0.00046 0.00150
Br24 -0.00015 -0.00017 0.00091
Br25 0.00227 0.00090 -0.00114
Br26 -0.00134 0.00088 0.00000
Br27 -0.00286 0.00630 0.00083
Br28 -0.00009 0.00105 -0.00285
Br29 -0.00147 -0.00123 -0.00023
Br30 -0.00884 0.00207 -0.00784
Br31 -0.00236 0.01003 -0.00088
Br32 -0.00176 -0.00015 -0.00192
Br33 0.00073 -0.00066 -0.00116
Br34 0.00319 0.00354 0.00398
Br35 0.02108 -0.05601 -0.00385
Br36 -0.00079 -0.00005 0.00010
Pd1 0.00135 -0.00015 -0.00042
Pd2 0.01519 0.01504 -0.00666
Hg1 0.00010 -0.00191 0.00099
Hg2 0.00126 -0.00108 0.00271
Hg3 0.00102 0.00163 -0.00059
Hg4 -0.00039 0.00039 -0.00191
Hg5 0.00386 0.00040 0.00481
Hg6 -0.00685 0.01405 0.01557

Br35 moved by 0.00515 -0.01409 0.00001
Na1 -0.00092 0.00022 -0.00058
Na2 -0.00033 0.00052 0.00065
Na3 0.00072 -0.00236 0.00378
Na4 -0.00324 -0.00049 0.00129
Na5 -0.00068 -0.00058 -0.00053
Na6 0.00003 -0.00013 -0.00108
Na7 -0.00013 -0.00076 0.00080
Na8 0.00067 0.00040 -0.00076
Na9 0.00178 0.00119 0.00013
Ca1 -0.00095 0.00169 -0.00108
Cu1 0.00000 0.00056 0.00094
Cu2 -0.01113 0.00753 0.00062
Cu3 0.00146 0.00107 0.00034
Cu4 0.00053 -0.00004 0.00460
Cu5 -0.00080 -0.00018 0.00017
Cu6 0.01863 0.00716 -0.04331
Cu7 -0.00328 -0.00074 0.00200
Cu8 0.00104 -0.00081 -0.00052
Cu9 0.00222 -0.01432 0.00712
Br1 0.00463 0.00018 -0.00203
Br2 -0.00139 0.00016 0.00035
Br3 0.00129 -0.03800 -0.00780
Br4 0.00126 0.00048 -0.00051
Br5 0.00126 0.00241 -0.00007
Br6 -0.00208 -0.00061 0.00111
Br7 -0.00042 0.00039 0.00062
Br8 -0.00051 -0.00172 -0.00107
Br9 -0.00229 -0.00554 0.00409
Br10 0.00597 0.00110 -0.00003
Br11 -0.01495 0.01357 -0.01961
Br12 0.00410 0.00214 -0.01208
Br13 -0.04083 -0.00801 0.06449
Br14 -0.00179 -0.00389 -0.00050
Br15 0.00113 0.00065 0.00310
Br16 0.00011 -0.00060 0.00003
Br17 -0.00165 -0.00661 0.00172
Br18 -0.00136 -0.00142 0.00031
Br19 0.00058 -0.00004 0.00099
Br20 -0.00017 0.00032 -0.00040
Br21 0.00011 0.00012 -0.00069
Br22 0.02401 0.00859 0.00762
Br23 0.00020 -0.00040 0.00074
Br24 -0.00003 -0.00028 0.00102
Br25 0.00226 0.00078 -0.00183
Br26 -0.00133 -0.00021 -0.00022
Br27 0.00314 -0.00681 0.00011
Br28 -0.00040 -0.00001 -0.00249
Br29 -0.00146 -0.00138 -0.00018
Br30 0.00885 -0.00211 0.00702
Br31 0.00364 -0.00870 0.00061
Br32 -0.00163 -0.00039 -0.00158
Br33 0.00078 -0.00035 -0.00056
Br34 -0.00482 -0.00455 -0.00519
Br35 -0.01691 0.05701 -0.00022
Br36 -0.00104 -0.00026 0.00086
Pd1 0.00213 -0.00086 -0.00054
Pd2 0.01430 0.01349 -0.00702
Hg1 -0.00175 0.00270 0.00114
Hg2 0.00213 -0.00034 0.00230
Hg3 0.00112 0.00092 -0.00094
Hg4 -0.00056 0.00070 -0.00101
Hg5 0.00236 0.00045 0.00646
Hg6 0.00640 -0.01302 -0.01273

Br35 moved by -0.00390 -0.00590 0.01323
Na1 -0.00022 -0.00028 0.00035
Na2 -0.00098 0.00025 0.00054
Na3 0.00114 -0.00275 0.00406
Na4 -0.00319 -0.00034 0.00128
Na5 -0.00072 -0.00067 -0.00070
Na6 -0.00479 -0.00127 0.00041
Na7 -0.00042 0.00007 0.00037
Na8 0.00050 0.00064 -0.00099
Na9 0.00185 0.00036 -0.00078
Ca1 -0.00064 0.00150 -0.00110
Cu1 0.00005 0.00090 0.00088
Cu2 -0.02520 0.00345 0.00860
Cu3 0.00071 0.00096 0.00057
Cu4 0.00033 -0.00032 0.00417
Cu5 -0.00087 0.00010 -0.00028
Cu6 0.01929 0.00707 -0.04460
Cu7 -0.00305 -0.00084 0.00173
Cu8 -0.00004 -0.00015 -0.00102
Cu9 0.00249 -0.01362 0.00669
Br1 -0.00255 0.00130 0.00220
Br2 -0.00199 0.00015 0.00019
Br3 0.00137 -0.03819 -0.00761
Br4 0.00125 0.00030 -0.00026
Br5 0.00117 0.00262 0.00004
Br6 -0.00108 -0.00003 0.00102
Br7 -0.00048 0.00064 0.00047
Br8 -0.00057 -0.00158 -0.00070
Br9 -0.00498 -0.00921 0.00633
Br10 0.00513 0.00060 -0.00067
Br11 -0.01531 0.01402 -0.01913
Br12 0.00485 0.00229 0.00835
Br13 -0.04751 -0.00761 0.06850
Br14 -0.00201 -0.00487 -0.00019
Br15 0.00134 0.00076 0.00476
Br16 0.00022 -0.00060 0.00012
Br17 -0.00430 -0.00871 0.00373
Br18 -0.00182 -0.00182 0.00108
Br19 0.00036 -0.00024 0.00125
Br20 -0.00019 0.00063 -0.00030
Br21 0.00004 0.00006 -0.00070
Br22 0.02344 0.00889 0.00834
Br23 -0.00003 -0.00030 0.00156
Br24 -0.00002 -0.00038 0.00089
Br25 0.00242 0.00117 -0.00115
Br26 -0.00153 0.00017 -0.00024
Br27 0.00067 -0.00106 0.00031
Br28 -0.00015 0.00046 -0.00269
Br29 -0.00116 -0.00164 0.00023
Br30 0.00813 -0.00217 0.00461
Br31 0.00138 -0.00081 0.00047
Br32 -0.00187 -0.00012 -0.00212
Br33 0.00078 -0.00048 -0.00052
Br34 0.00081 0.00129 0.00084
Br35 0.02673 0.02635 -0.06362
Br36 -0.00085 -0.00002 0.00005
Pd1 0.00323 -0.00173 0.00065
Pd2 0.01505 0.01445 -0.00605
Hg1 -0.00078 0.00037 0.00143
Hg2 0.00171 -0.00064 0.00274
Hg3 0.00101 0.00162 -0.00143
Hg4 -0.00040 0.00019 -0.00208
Hg5 0.00597 0.00177 0.00240
Hg6 -0.00369 0.00703 0.00674

Br35 moved by 0.00390 0.00590 -0.01323
Na1 -0.00054 0.00042 -0.00085
Na2 0.00001 0.00068 0.00057
Na3 0.00101 -0.00274 0.00320
Na4 -0.00318 -0.00051 0.00154
Na5 -0.00072 -0.00062 -0.00049
Na6 0.00393 0.00171 -0.00185
Na7 -0.00041 0.00035 0.00100
Na8 0.00088 0.00012 -0.00028
Na9 0.00197 0.00084 -0.00013
Ca1 -0.00050 -0.00012 0.00060
Cu1 -0.00030 -0.00131 0.00037
Cu2 0.00674 0.01339 -0.01405
Cu3 0.00085 0.00044 -0.00001
Cu4 0.00068 0.00019 0.00466
Cu5 -0.00027 -0.00003 0.00147
Cu6 0.01857 0.00721 -0.04311
Cu7 -0.00337 -0.00095 0.00218
Cu8 0.00144 -0.00019 -0.00132
Cu9 -0.00339 0.01225 -0.00511
Br1 0.00492 -0.00083 -0.00198
Br2 -0.00100 -0.00006 0.00032
Br3 0.00133 -0.03826 -0.00763
Br4 0.00127 0.00042 -0.00080
Br5 0.00105 0.00253 0.00010
Br6 -0.00149 0.00000 0.00155
Br7 -0.00016 0.00042 0.00090
Br8 -0.00048 -0.00185 -0.00119
Br9 0.00622 0.00692 -0.00641
Br10 0.00494 0.00072 -0.00005
Br11 -0.01488 0.01350 -0.01958
Br12 0.00377 0.00027 -0.03019
Br13 -0.04029 -0.00756 0.06359
Br14 -0.00160 -0.00360 -0.00106
Br15 0.00158 0.00122 0.00218
Br16 0.00020 -0.00032 -0.00013
Br17 0.00648 0.00345 -0.00245
Br18 -0.00127 -0.00144 0.00017
Br19 0.00027 -0.00002 0.00047
Br20 -0.00010 0.00004 -0.00051
Br21 0.00005 0.00038 -0.00056
Br22 0.02424 0.00851 0.00735
Br23 0.00022 -0.00056 0.00068
Br24 -0.00016 -0.00008 0.00105
Br25 0.00210 0.00050 -0.00183
Br26 -0.00113 0.00050 0.00002
Br27 -0.00030 0.00034 0.00066
Br28 -0.00034 0.00058 -0.00266
Br29 -0.00178 -0.00096 -0.00065
Br30 -0.00812 0.00212 -0.00551
Br31 -0.00017 0.00244 -0.00071
Br32 -0.00152 -0.00041 -0.00139
Br33 0.00072 -0.00053 -0.00120
Br34 -0.00252 -0.00236 -0.00214
Br35 -0.02437 -0.02563 0.06343
Br36 -0.00098 -0.00029 0.00091
Pd1 0.00023 0.00076 -0.00161
Pd2 0.01446 0.01408 -0.00764
Hg1 -0.00087 0.00043 0.00077
Hg2 0.00168 -0.00078 0.00228
Hg3 0.00114 0.00092 -0.00009
Hg4 -0.00054 0.00089 -0.00084
Hg5 0.00018 -0.00095 0.00891
Hg6 0.00362 -0.00658 -0.00491

Br36 moved by 0.01500 0.00002 0.00002
Na1 0.01730 0.00414 0.00018
Na2 -0.00062 0.00077 0.00090
Na3 0.00120 -0.00255 0.00362
Na4 -0.00318 -0.00076 0.00151
Na5 -0.00032 -0.00058 -0.00044
Na6 -0.00070 0.00041 -0.00089
Na7 -0.00002 0.00004 0.00059
Na8 0.00036 0.00074 -0.00093
Na9 0.00199 0.00096 -0.00030
Ca1 -0.00065 0.00072 -0.00030
Cu1 0.00009 -0.00043 0.00047
Cu2 -0.01014 0.00817 -0.00199
Cu3 0.01724 -0.01963 -0.00671
Cu4 0.00037 -0.00021 0.00482
Cu5 -0.00055 -0.00010 0.00046
Cu6 0.01900 0.00724 -0.04368
Cu7 -0.00379 -0.00078 0.00149
Cu8 0.00052 -0.00032 -0.00164
Cu9 -0.00056 -0.00007 0.00059
Br1 0.00202 0.00031 0.00072
Br2 -0.00315 0.00519 -0.00585
Br3 0.00136 -0.03785 -0.00807
Br4 0.00139 0.00039 -0.00045
Br5 0.00248 0.00365 0.00107
Br6 -0.00118 -0.00019 0.00112
Br7 -0.00376 -0.00175 0.00280
Br8 -0.00051 -0.00173 -0.00087
Br9 0.00077 -0.00091 -0.00004
Br10 0.00731 -0.00053 -0.00208
Br11 -0.01489 0.01342 -0.01967
Br12 0.00429 0.00130 -0.01085
Br13 -0.04411 -0.00736 0.06642
Br14 -0.00175 -0.00410 -0.00050
Br15 0.00140 0.00101 0.00353
Br16 0.00036 -0.00031 0.00011
Br17 0.01150 -0.00727 0.01257
Br18 -0.00131 -0.00167 0.00064
Br19 0.00036 -0.00009 0.00094
Br20 -0.00002 0.00048 -0.00031
Br21 0.00008 0.00000 -0.00079
Br22 0.02392 0.00874 0.00793
Br23 0.00014 -0.00039 0.00174
Br24 0.00061 -0.00064 0.00082
Br25 0.00219 0.00078 -0.00163
Br26 -0.00138 0.00022 -0.00009
Br27 0.00061 -0.00048 0.00072
Br28 0.00147 -0.00294 -0.00306
Br29 -0.00144 -0.00131 -0.00033
Br30 -0.00019 -0.00014 -0.00043
Br31 0.00055 0.00076 -0.00025
Br32 -0.00100 -0.00218 -0.00172
Br33 0.00065 -0.00050 -0.00079
Br34 0.00812 0.00011 -0.00599
Br35 0.00231 0.00028 -0.00063
Br36 -0.07580 0.02588 -0.00599
Pd1 0.02321 -0.00392 0.01166
Pd2 0.01409 0.01392 -0.00712
Hg1 -0.00142 0.00038 0.00130
Hg2 0.00147 0.00022 0.00296
Hg3 0.00097 0.00126 -0.00093
Hg4 -0.00073 0.00060 -0.00186
Hg5 0.00312 0.00022 0.00567
Hg6 -0.00165 -0.00066 -0.00018

Br36 moved by -0.01500 -0.00002 -0.00002
Na1 -0.01690 -0.00371 -0.00067
Na2 -0.00035 0.00016 0.00022
Na3 0.00093 -0.00294 0.00364
Na4 -0.00318 -0.00009 0.00131
Na5 -0.00111 -0.00072 -0.00075
Na6 -0.00004 0.00007 -0.00052
Na7 -0.00081 0.00037 0.00078
Na8 0.00102 0.00001 -0.00033
Na9 0.00183 0.00023 -0.00060
Ca1 -0.00050 0.00067 -0.00020
Cu1 -0.00033 0.00000 0.00077
Cu2 -0.01009 0.00812 -0.00179
Cu3 -0.01688 0.02265 0.00764
Cu4 0.00065 0.00008 0.00403
Cu5 -0.00058 0.00017 0.00074
Cu6 0.01886 0.00705 -0.04403
Cu7 -0.00262 -0.00101 0.00241
Cu8 0.00090 -0.00001 -0.00073
Cu9 -0.00076 -0.00018 0.00040
Br1 0.00049 0.00015 -0.00051
Br2 0.00019 -0.00500 0.00630
Br3 0.00133 -0.03859 -0.00715
Br4 0.00113 0.00033 -0.00062
Br5 -0.00024 0.00151 -0.00091
Br6 -0.00140 0.00015 0.00145
Br7 0.00312 0.00285 -0.00148
Br8 -0.00054 -0.00170 -0.00102
Br9 0.00062 -0.00115 -0.00019
Br10 0.00282 0.00181 0.00130
Br11 -0.01530 0.01410 -0.01905
Br12 0.00439 0.00133 -0.01054
Br13 -0.04375 -0.00778 0.06570
Br14 -0.00186 -0.00439 -0.00075
Br15 0.00152 0.00097 0.00344
Br16 0.00005 -0.00061 -0.00012
Br17 -0.00974 0.00197 -0.01162
Br18 -0.00177 -0.00158 0.00060
Br19 0.00027 -0.00017 0.00078
Br20 -0.00027 0.00019 -0.00051
Br21 0.00002 0.00044 -0.00046
Br22 0.02374 0.00866 0.00776
Br23 0.00006 -0.00047 0.00049
Br24 -0.00080 0.00019 0.00114
Br25 0.00234 0.00090 -0.00135
Br26 -0.00128 0.00044 -0.00013
Br27 -0.00023 -0.00026 0.00025
Br28 -0.00196 0.00396 -0.00228
Br29 -0.00150 -0.00130 -0.00009
Br30 0.00009 0.00009 -0.00048
Br31 0.00067 0.00082 0.00001
Br32 -0.00239 0.00162 -0.00180
Br33 0.00085 -0.00050 -0.00093
Br34 -0.01006 -0.00121 0.00486
Br35 0.00209 -0.00007 -0.00099
Br36 0.07437 -0.02821 0.00680
Pd1 -0.01972 0.00281 -0.01253
Pd2 0.01538 0.01462 -0.00656
Hg1 -0.00026 0.00046 0.00088
Hg2 0.00191 -0.00162 0.00204
Hg3 0.00118 0.00128 -0.00059
Hg4 -0.00023 0.00049 -0.00107
Hg5 0.00308 0.00063 0.00562
Hg6 0.00156 0.00094 0.00202

Br36 moved by -0.00515 0.01409 -0.00001
Na1 -0.00012 0.00010 -0.00026
Na2 -0.00029 0.00005 0.00017
Na3 0.00092 -0.00317 0.00378
Na4 -0.00315 0.00003 0.00123
Na5 -0.00134 -0.00093 -0.00060
Na6 0.00007 -0.00011 -0.00047
Na7 -0.00098 0.00017 0.00099
Na8 0.00134 0.00023 -0.00050
Na9 0.00182 0.00042 -0.00049
Ca1 -0.00058 0.00053 -0.00022
Cu1 -0.00038 -0.00037 0.00035
Cu2 -0.01039 0.00751 -0.00212
Cu3 -0.02781 0.02645 0.01126
Cu4 0.00072 0.00040 0.00359
Cu5 -0.00054 0.00016 0.00076
Cu6 0.01895 0.00694 -0.04443
Cu7 -0.00295 -0.00097 0.00180
Cu8 0.00109 -0.00002 -0.00072
Cu9 -0.00087 -0.00025 0.00037
Br1 0.00024 0.00004 -0.00055
Br2 0.00266 0.00091 -0.00095
Br3 0.00120 -0.03874 -0.00651
Br4 0.00114 0.00034 -0.00051
Br5 0.00139 0.00287 0.00032
Br6 -0.00132 0.00034 0.00141
Br7 -0.00096 0.00210 -0.00434
Br8 -0.00051 -0.00166 -0.00119
Br9 0.00069 -0.00101 -0.00014
Br10 0.00240 0.00182 0.00140
Br11 -0.01544 0.01431 -0.01887
Br12 0.00431 0.00126 -0.01049
Br13 -0.04258 -0.00497 0.06746
Br14 -0.00197 -0.00446 -0.00072
Br15 0.00151 0.00093 0.00342
Br16 0.00022 -0.00034 0.00015
Br17 -0.00862 -0.00341 -0.00452
Br18 -0.00208 -0.00142 0.00052
Br19 0.00028 -0.00018 0.00081
Br20 -0.00031 0.00034 -0.00080
Br21 -0.00019 0.00043 -0.00045
Br22 0.02371 0.00847 0.00788
Br23 -0.00016 -0.00063 -0.00015
Br24 -0.00054 0.00005 0.00099
Br25 0.00242 0.00083 -0.00142
Br26 -0.00122 0.00046 -0.00013
Br27 -0.00002 -0.00042 0.00039
Br28 -0.00223 0.00925 -0.00171
Br29 -0.00151 -0.00128 -0.00004
Br30 0.00016 0.00023 -0.00053
Br31 0.00071 0.00095 -0.00023
Br32 -0.00326 0.00361 -0.00207
Br33 0.00098 -0.00036 -0.00101
Br34 -0.00690 -0.00110 0.00243
Br35 0.00194 0.00007 -0.00078
Br36 0.05172 -0.07392 0.02895
Pd1 -0.00460 0.03095 -0.03661
Pd2 0.01427 0.01499 -0.00541
Hg1 -0.00073 0.00037 0.00125
Hg2 0.00228 -0.00234 0.00227
Hg3 0.00125 0.00119 -0.00063
Hg4 0.00023 0.00053 -0.00039
Hg5 0.00297 0.00072 0.00550
Hg6 0.00096 0.00072 0.00151

Br36 moved by 0.00515 -0.01409 0.00001
Na1 -0.00073 0.00002 -0.00025
Na2 -0.00069 0.00087 0.00095
Na3 0.00121 -0.00230 0.00347
Na4 -0.00322 -0.00090 0.00158
Na5 -0.00010 -0.00037 -0.00058
Na6 -0.00081 0.00059 -0.00095
Na7 0.00016 0.00023 0.00038
Na8 0.00005 0.00053 -0.00077
Na9 0.00199 0.00079 -0.00041
Ca1 -0.00057 0.00086 -0.00029
Cu1 0.00014 -0.00006 0.00088
Cu2 -0.00983 0.00878 -0.00165
Cu3 0.02709 -0.02338 -0.01007
Cu4 0.00030 -0.00053 0.00526
Cu5 -0.00059 -0.00009 0.00044
Cu6 0.01891 0.00734 -0.04326
Cu7 -0.00347 -0.00082 0.00211
Cu8 0.00033 -0.00032 -0.00166
Cu9 -0.00045 0.00000 0.00063
Br1 0.00227 0.00043 0.00076
Br2 -0.00564 -0.00084 0.00149
Br3 0.00149 -0.03768 -0.00873
Br4 0.00138 0.00039 -0.00056
Br5 0.00084 0.00227 -0.00018
Br6 -0.00126 -0.00038 0.00116
Br7 0.00026 -0.00090 0.00543
Br8 -0.00054 -0.00176 -0.00070
Br9 0.00070 -0.00106 -0.00009
Br10 0.00775 -0.00052 -0.00217
Br11 -0.01475 0.01320 -0.01986
Br12 0.00436 0.00137 -0.01090
Br13 -0.04533 -0.01023 0.06463
Br14 -0.00164 -0.00403 -0.00053
Br15 0.00141 0.00105 0.00355
Br16 0.00019 -0.00058 -0.00016
Br17 0.01060 -0.00205 0.00576
Br18 -0.00100 -0.00183 0.00071
Br19 0.00035 -0.00008 0.00091
Br20 0.00002 0.00034 -0.00004
Br21 0.00029 0.00000 -0.00081
Br22 0.02396 0.00893 0.00781
Br23 0.00036 -0.00024 0.00237
Br24 0.00036 -0.00050 0.00096
Br25 0.00211 0.00085 -0.00157
Br26 -0.00144 0.00020 -0.00009
Br27 0.00040 -0.00032 0.00058
Br28 0.00171 -0.00801 -0.00362
Br29 -0.00142 -0.00133 -0.00039
Br30 -0.00027 -0.00029 -0.00038
Br31 0.00050 0.00063 -0.00001
Br32 -0.00007 -0.00430 -0.00144
Br33 0.00053 -0.00065 -0.00071
Br34 0.00509 0.00001 -0.00365
Br35 0.00247 0.00014 -0.00083
Br36 -0.05083 0.07099 -0.02641
Pd1 0.00781 -0.03098 0.03389
Pd2 0.01523 0.01350 -0.00837
Hg1 -0.00094 0.00048 0.00094
Hg2 0.00112 0.00094 0.00273
Hg3 0.00089 0.00135 -0.00089
Hg4 -0.00119 0.00057 -0.00253
Hg5 0.00323 0.00013 0.00580
Hg6 -0.00109 -0.00045 0.00031

Br36 moved by -0.00390 -0.00590 0.01323
Na1 -0.00864 -0.00163 -0.00086
Na2 -0.00039 0.00050 0.00052
Na3 0.00110 -0.00255 0.00375
Na4 -0.00314 -0.00031 0.00144
Na5 -0.00013 -0.00047 -0.00062
Na6 -0.00054 0.00035 -0.00061
Na7 -0.00007 0.00042 0.00025
Na8 0.00013 0.00027 -0.00063
Na9 0.00192 0.00038 -0.00073
Ca1 -0.00062 0.00092 -0.00043
Cu1 0.00004 -0.00046 0.00067
Cu2 -0.01006 0.00935 -0.00141
Cu3 0.00782 -0.00065 -0.00303
Cu4 0.00044 -0.00072 0.00506
Cu5 -0.00061 0.00001 0.00044
Cu6 0.01855 0.00698 -0.04382
Cu7 -0.00344 -0.00099 0.00175
Cu8 0.00033 -0.00017 -0.00127
Cu9 -0.00049 -0.00005 0.00075
Br1 0.00204 0.00038 0.00026
Br2 -0.00540 -0.00399 0.00405
Br3 0.00111 -0.03695 -0.00479
Br4 0.00128 0.00033 -0.00057
Br5 0.00159 0.00280 0.00035
Br6 -0.00128 -0.00014 0.00109
Br7 0.00270 -0.00277 0.00262
Br8 -0.00050 -0.00165 -0.00036
Br9 0.00070 -0.00102 -0.00015
Br10 0.00352 0.00078 0.00003
Br11 -0.01501 0.01373 -0.01937
Br12 0.00434 0.00138 -0.01068
Br13 -0.04304 -0.00790 0.06589
Br14 -0.00165 -0.00413 -0.00056
Br15 0.00152 0.00102 0.00365
Br16 0.00027 -0.00042 0.00011
Br17 0.00775 -0.00045 0.00035
Br18 -0.00095 -0.00189 0.00079
Br19 0.00035 -0.00012 0.00094
Br20 -0.00009 0.00016 -0.00003
Br21 0.00019 0.00010 -0.00084
Br22 0.02403 0.00904 0.00799
Br23 0.00080 -0.00033 0.00505
Br24 -0.00013 -0.00032 0.00152
Br25 0.00204 0.00091 -0.00133
Br26 -0.00149 0.00027 -0.00014
Br27 0.00004 -0.00020 0.00021
Br28 -0.00107 0.00036 -0.00390
Br29 -0.00149 -0.00138 -0.00010
Br30 -0.00028 -0.00035 -0.00039
Br31 0.00054 0.00080 -0.00011
Br32 -0.00151 -0.00055 -0.00256
Br33 0.00054 -0.00077 -0.00071
Br34 -0.00743 -0.00140 0.00274
Br35 0.00258 -0.00019 -0.00133
Br36 0.00268 0.04166 -0.06318
Pd1 0.00038 -0.03803 0.04903
Pd2 0.01406 0.01714 -0.00509
Hg1 -0.00105 0.00030 0.00109
Hg2 0.00150 -0.00019 0.00364
Hg3 0.00092 0.00144 -0.00089
Hg4 -0.00126 0.00019 -0.00271
Hg5 0.00313 0.00026 0.00541
Hg6 0.00083 0.00089 0.00176

Br36 moved by 0.00390 0.00590 -0.01323
Na1 0.00790 0.00175 0.00043
Na2 -0.00058 0.00042 0.00059
Na3 0.00104 -0.00292 0.00350
Na4 -0.00322 -0.00054 0.00136
Na5 -0.00132 -0.00083 -0.00057
Na6 -0.00020 0.00013 -0.00080
Na7 -0.00074 -0.00001 0.00111
Na8 0.00128 0.00050 -0.00064
Na9 0.00190 0.00082 -0.00017
Ca1 -0.00053 0.00047 -0.00008
Cu1 -0.00028 0.00003 0.00057
Cu2 -0.01016 0.00693 -0.00236
Cu3 -0.00590 0.00179 0.00340
Cu4 0.00057 0.00059 0.00379
Cu5 -0.00053 0.00006 0.00076
Cu6 0.01931 0.00730 -0.04389
Cu7 -0.00298 -0.00081 0.00216
Cu8 0.00109 -0.00016 -0.00110
Cu9 -0.00083 -0.00019 0.00026
Br1 0.00046 0.00008 -0.00006
Br2 0.00251 0.00423 -0.00362
Br3 0.00158 -0.03949 -0.01049
Br4 0.00124 0.00039 -0.00049
Br5 0.00063 0.00233 -0.00021
Br6 -0.00130 0.00011 0.00149
Br7 -0.00351 0.00414 -0.00159
Br8 -0.00055 -0.00178 -0.00150
Br9 0.00069 -0.00105 -0.00008
Br10 0.00658 0.00053 -0.00076
Br11 -0.01519 0.01381 -0.01935
Br12 0.00433 0.00125 -0.01071
Br13 -0.04483 -0.00723 0.06623
Br14 -0.00197 -0.00436 -0.00069
Br15 0.00141 0.00096 0.00332
Br16 0.00014 -0.00049 -0.00012
Br17 -0.00571 -0.00505 0.00108
Br18 -0.00212 -0.00137 0.00044
Br19 0.00028 -0.00015 0.00078
Br20 -0.00021 0.00051 -0.00082
Br21 -0.00009 0.00033 -0.00041
Br22 0.02364 0.00837 0.00770
Br23 -0.00059 -0.00053 -0.00267
Br24 -0.00005 -0.00013 0.00042
Br25 0.00248 0.00077 -0.00165
Br26 -0.00116 0.00039 -0.00008
Br27 0.00034 -0.00053 0.00076
Br28 0.00057 0.00064 -0.00144
Br29 -0.00145 -0.00122 -0.00032
Br30 0.00017 0.00028 -0.00051
Br31 0.00067 0.00078 -0.00012
Br32 -0.00188 0.00002 -0.00096
Br33 0.00096 -0.00025 -0.00101
Br34 0.00564 0.00034 -0.00399
Br35 0.00182 0.00040 -0.00027
Br36 -0.00386 -0.04495 0.06798
Pd1 0.00216 0.04000 -0.05352
Pd2 0.01542 0.01136 -0.00855
Hg1 -0.00062 0.00055 0.00109
Hg2 0.00189 -0.00124 0.00133
Hg3 0.00123 0.00111 -0.00063
Hg4 0.00029 0.00088 -0.00024
Hg5 0.00306 0.00059 0.00589
Hg6 -0.00094 -0.00062 0.00006

Pd1 moved by 0.01500 0.00002 0.00002
Na1 0.00145 -0.00204 0.00249
Na2 -0.00020 0.00044 0.00037
Na3 0.00126 -0.00281 0.00341
Na4 -0.00184 -0.00219 -0.00067
Na5 -0.00211 0.00147 -0.00320
Na6 -0.00005 0.00038 -0.00047
Na7 -0.00081 0.00044 0.00077
Na8 0.00127 -0.00132 0.00137
Na9 0.00199 0.00042 -0.00053
Ca1 -0.00045 0.00036 -0.00041
Cu1 -0.00022 -0.00003 0.00078
Cu2 -0.00957 0.01045 -0.00221
Cu3 -0.00010 -0.00096 -0.01286
Cu4 0.00052 -0.00026 0.00452
Cu5 -0.00073 0.00000 0.00071
Cu6 0.01875 0.00677 -0.04375
Cu7 -0.00292 -0.00090 0.00212
Cu8 0.00073 -0.00017 -0.00121
Cu9 -0.00099 0.00041 0.00037
Br1 0.00120 0.00033 0.00017
Br2 0.08084 0.02660 0.00450
Br3 0.00088 -0.03851 -0.00904
Br4 0.00063 0.00030 -0.00044
Br5 0.00068 0.00240 -0.00033
Br6 -0.00092 -0.00022 0.00131
Br7 0.02456 -0.00553 0.01541
Br8 -0.00083 -0.00203 -0.00041
Br9 0.00064 -0.00127 -0.00005
Br10 0.00544 0.00183 -0.00024
Br11 -0.01505 0.01368 -0.01932
Br12 0.00412 0.00085 -0.01142
Br13 -0.04445 -0.00707 0.06642
Br14 -0.00197 -0.00404 -0.00095
Br15 0.00149 0.00095 0.00330
Br16 0.00024 -0.00044 -0.00006
Br17 0.06570 0.01171 0.00347
Br18 -0.00170 -0.00155 0.00074
Br19 0.00020 -0.00012 0.00080
Br20 -0.00027 0.00032 -0.00046
Br21 -0.00004 0.00080 -0.00053
Br22 0.02389 0.00853 0.00776
Br23 0.00023 -0.00043 0.00108
Br24 -0.00022 -0.00009 0.00096
Br25 0.00244 0.00102 -0.00158
Br26 -0.00139 0.00043 -0.00013
Br27 -0.00070 0.00029 0.00037
Br28 -0.00026 -0.00165 -0.00357
Br29 -0.00161 -0.00115 -0.00015
Br30 0.00015 0.00005 -0.00052
Br31 0.00033 0.00054 -0.00061
Br32 -0.00168 -0.00037 -0.00156
Br33 0.00073 -0.00053 -0.00010
Br34 -0.00145 -0.00081 0.00023
Br35 0.00120 -0.00068 0.00026
Br36 0.02058 0.00101 0.00658
Pd1 -0.18929 -0.02876 -0.01438
Pd2 0.01432 0.01298 -0.00729
Hg1 -0.00019 0.00001 0.00142
Hg2 0.00111 -0.00156 0.00238
Hg3 0.00134 0.00110 -0.00079
Hg4 -0.00033 0.00058 -0.00168
Hg5 0.00269 0.00050 0.00629
Hg6 0.00081 -0.00049 0.00056

Pd1 moved by -0.01500 -0.00002 -0.00002
Na1 -0.00219 0.00222 -0.00302
Na2 -0.00077 0.00049 0.00075
Na3 0.00087 -0.00268 0.00384
Na4 -0.00452 0.00135 0.00351
Na5 0.00070 -0.00278 0.00204
Na6 -0.00069 0.00010 -0.00094
Na7 -0.00001 -0.00004 0.00061
Na8 0.00010 0.00207 -0.00263
Na9 0.00183 0.00078 -0.00037
Ca1 -0.00070 0.00103 -0.00009
Cu1 -0.00001 -0.00040 0.00045
Cu2 -0.01063 0.00593 -0.00158
Cu3 0.00181 0.00217 0.01354
Cu4 0.00050 0.00011 0.00435
Cu5 -0.00040 0.00007 0.00049
Cu6 0.01911 0.00751 -0.04396
Cu7 -0.00350 -0.00089 0.00179
Cu8 0.00070 -0.00016 -0.00116
Cu9 -0.00034 -0.00066 0.00062
Br1 0.00130 0.00013 0.00003
Br2 -0.07789 -0.02407 -0.00377
Br3 0.00179 -0.03795 -0.00620
Br4 0.00189 0.00042 -0.00065
Br5 0.00154 0.00274 0.00048
Br6 -0.00166 0.00018 0.00126
Br7 -0.02526 0.00680 -0.01446
Br8 -0.00022 -0.00140 -0.00148
Br9 0.00075 -0.00080 -0.00018
Br10 0.00463 -0.00052 -0.00048
Br11 -0.01516 0.01386 -0.01940
Br12 0.00455 0.00177 -0.00998
Br13 -0.04342 -0.00811 0.06570
Br14 -0.00163 -0.00445 -0.00030
Br15 0.00143 0.00103 0.00366
Br16 0.00018 -0.00048 0.00005
Br17 -0.06915 -0.01889 -0.00206
Br18 -0.00138 -0.00170 0.00049
Br19 0.00043 -0.00015 0.00091
Br20 -0.00002 0.00036 -0.00041
Br21 0.00015 -0.00036 -0.00073
Br22 0.02378 0.00888 0.00792
Br23 -0.00003 -0.00044 0.00117
Br24 0.00005 -0.00037 0.00098
Br25 0.00209 0.00066 -0.00141
Br26 -0.00126 0.00024 -0.00008
Br27 0.00110 -0.00104 0.00063
Br28 -0.00023 0.00271 -0.00178
Br29 -0.00133 -0.00146 -0.00027
Br30 -0.00024 -0.00010 -0.00040
Br31 0.00089 0.00104 0.00038
Br32 -0.00171 -0.00017 -0.00194
Br33 0.00077 -0.00047 -0.00162
Br34 -0.00027 -0.00027 -0.00146
Br35 0.00320 0.00088 -0.00186
Br36 -0.02235 -0.00148 -0.00519
Pd1 0.19215 0.02712 0.01294
Pd2 0.01518 0.01557 -0.00638
Hg1 -0.00148 0.00082 0.00074
Hg2 0.00228 0.00015 0.00261
Hg3 0.00080 0.00144 -0.00071
Hg4 -0.00063 0.00051 -0.00123
Hg5 0.00351 0.00035 0.00502
Hg6 -0.00094 0.00078 0.00122

Pd1 moved by -0.00515 0.01409 -0.00001
Na1 -0.00270 -0.00070 -0.00003
Na2 -0.00075 0.00074 0.00057
Na3 0.00105 -0.00244 0.00360
Na4 -0.00404 -0.00111 0.00133
Na5 0.00139 0.00016 -0.00047
Na6 -0.00073 0.00039 -0.00069
Na7 0.00006 0.00033 0.00031
Na8 -0.00133 -0.00009 -0.00043
Na9 0.00188 0.00065 -0.00053
Ca1 -0.00065 0.00064 -0.00033
Cu1 -0.00007 -0.00035 0.00070
Cu2 -0.00883 0.00791 -0.00115
Cu3 0.00208 -0.00168 0.00521
Cu4 0.00021 0.00049 0.00409
Cu5 -0.00054 -0.00028 0.00048
Cu6 0.01916 0.00856 -0.04362
Cu7 -0.00343 -0.00090 0.00195
Cu8 0.00032 -0.00001 -0.00131
Cu9 -0.00052 -0.00028 0.00065
Br1 0.00179 0.00027 0.00031
Br2 -0.00838 0.01433 -0.00619
Br3 0.00103 -0.03803 -0.00435
Br4 0.00094 0.00040 -0.00062
Br5 0.00128 0.00265 0.00016
Br6 -0.00116 -0.00068 0.00103
Br7 -0.01160 0.03534 -0.03845
Br8 -0.00045 -0.00162 -0.00102
Br9 0.00079 -0.00081 -0.00024
Br10 0.00483 0.00025 -0.00056
Br11 -0.01471 0.01304 -0.01963
Br12 0.00467 0.00189 -0.01023
Br13 -0.04267 -0.00912 0.06545
Br14 -0.00164 -0.00387 -0.00055
Br15 0.00143 0.00106 0.00348
Br16 0.00022 -0.00036 -0.00007
Br17 -0.00910 0.01160 -0.00584
Br18 -0.00099 -0.00185 0.00078
Br19 0.00037 -0.00011 0.00094
Br20 0.00012 0.00021 0.00075
Br21 0.00058 -0.00013 -0.00094
Br22 0.02372 0.00874 0.00777
Br23 0.00024 -0.00038 0.00204
Br24 0.00000 -0.00035 0.00109
Br25 0.00212 0.00060 -0.00128
Br26 -0.00132 0.00027 -0.00014
Br27 -0.00031 -0.00016 0.00014
Br28 -0.00065 0.00233 -0.00087
Br29 -0.00130 -0.00134 -0.00035
Br30 -0.00023 -0.00008 -0.00035
Br31 0.00075 0.00093 0.00004
Br32 -0.00150 -0.00058 -0.00191
Br33 0.00037 -0.00044 -0.00065
Br34 -0.00120 -0.00070 -0.00055
Br35 0.00333 0.00101 -0.00199
Br36 -0.01133 0.02871 -0.02961
Pd1 0.04112 -0.09741 0.06970
Pd2 0.01394 0.01672 -0.00631
Hg1 -0.00109 0.00054 0.00114
Hg2 0.00021 0.00243 0.00403
Hg3 0.00082 0.00130 -0.00085
Hg4 -0.00093 0.00071 -0.00221
Hg5 0.00340 0.00010 0.00543
Hg6 -0.00008 0.00054 0.00119

Pd1 moved by 0.00515 -0.01409 0.00001
Na1 0.00192 0.00086 -0.00048
Na2 -0.00022 0.00017 0.00055
Na3 0.00108 -0.00304 0.00365
Na4 -0.00232 0.00029 0.00150
Na5 -0.00284 -0.00148 -0.00071
Na6 -0.00001 0.00008 -0.00072
Na7 -0.00088 0.00008 0.00106
Na8 0.00274 0.00085 -0.00084
Na9 0.00194 0.00055 -0.00037
Ca1 -0.00050 0.00075 -0.00018
Cu1 -0.00016 -0.00008 0.00055
Cu2 -0.01144 0.00837 -0.00261
Cu3 -0.00028 0.00289 -0.00484
Cu4 0.00081 -0.00065 0.00479
Cu5 -0.00059 0.00035 0.00072
Cu6 0.01869 0.00569 -0.04409
Cu7 -0.00299 -0.00089 0.00195
Cu8 0.00110 -0.00033 -0.00106
Cu9 -0.00080 0.00003 0.00034
Br1 0.00071 0.00019 -0.00011
Br2 0.00531 -0.01422 0.00676
Br3 0.00168 -0.03844 -0.01100
Br4 0.00158 0.00033 -0.00046
Br5 0.00094 0.00249 -0.00001
Br6 -0.00142 0.00065 0.00154
Br7 0.01055 -0.03296 0.03729
Br8 -0.00060 -0.00180 -0.00087
Br9 0.00060 -0.00125 0.00001
Br10 0.00525 0.00107 -0.00017
Br11 -0.01550 0.01451 -0.01909
Br12 0.00401 0.00074 -0.01116
Br13 -0.04520 -0.00604 0.06666
Br14 -0.00197 -0.00463 -0.00070
Br15 0.00149 0.00092 0.00349
Br16 0.00020 -0.00056 0.00007
Br17 0.01110 -0.01699 0.00722
Br18 -0.00209 -0.00139 0.00046
Br19 0.00027 -0.00016 0.00077
Br20 -0.00042 0.00047 -0.00160
Br21 -0.00049 0.00057 -0.00031
Br22 0.02395 0.00866 0.00792
Br23 -0.00004 -0.00048 0.00019
Br24 -0.00018 -0.00010 0.00086
Br25 0.00241 0.00109 -0.00171
Br26 -0.00133 0.00040 -0.00008
Br27 0.00069 -0.00059 0.00085
Br28 0.00016 -0.00131 -0.00443
Br29 -0.00164 -0.00127 -0.00007
Br30 0.00013 0.00003 -0.00057
Br31 0.00046 0.00065 -0.00027
Br32 -0.00190 0.00006 -0.00161
Br33 0.00115 -0.00057 -0.00108
Br34 -0.00057 -0.00040 -0.00069
Br35 0.00109 -0.00079 0.00036
Br36 0.00975 -0.03006 0.03284
Pd1 -0.03757 0.09632 -0.07024
Pd2 0.01556 0.01183 -0.00737
Hg1 -0.00059 0.00029 0.00103
Hg2 0.00319 -0.00388 0.00094
Hg3 0.00133 0.00124 -0.00066
Hg4 -0.00003 0.00038 -0.00071
Hg5 0.00280 0.00075 0.00586
Hg6 -0.00003 -0.00024 0.00062

Pd1 moved by -0.00390 -0.00590 0.01323
Na1 0.00231 0.00194 -0.00167
Na2 -0.00070 0.00015 0.00057
Na3 0.00092 -0.00302 0.00360
Na4 -0.00425 0.00018 0.00210
Na5 -0.00316 -0.00239 0.00020
Na6 -0.00016 0.00005 -0.00090
Na7 -0.00064 -0.00008 0.00125
Na8 0.00344 0.00196 -0.00179
Na9 0.00185 0.00072 -0.00010
Ca1 -0.00059 0.00079 0.00016
Cu1 0.00008 0.00001 0.00073
Cu2 -0.01090 0.00720 -0.00260
Cu3 -0.01361 0.00741 0.02129
Cu4 0.00081 -0.00073 0.00503
Cu5 -0.00047 0.00019 0.00074
Cu6 0.01955 0.00731 -0.04412
Cu7 -0.00302 -0.00082 0.00211
Cu8 0.00113 -0.00029 -0.00100
Cu9 -0.00068 -0.00029 0.00026
Br1 0.00046 0.00007 -0.00012
Br2 -0.02567 -0.02107 0.01700
Br3 0.00113 -0.03743 -0.00685
Br4 0.00175 0.00036 0.00022
Br5 0.00075 0.00238 0.00004
Br6 -0.00155 0.00068 0.00189
Br7 0.00251 -0.03870 0.05571
Br8 -0.00058 -0.00181 -0.00088
Br9 0.00055 -0.00119 -0.00012
Br10 0.00523 0.00063 -0.00016
Br11 -0.01581 0.01491 -0.01908
Br12 0.00458 0.00144 -0.01015
Br13 -0.04486 -0.00689 0.06644
Br14 -0.00231 -0.00473 -0.00075
Br15 0.00133 0.00091 0.00342
Br16 0.00013 -0.00058 -0.00004
Br17 -0.02258 -0.02259 0.01414
Br18 -0.00210 -0.00149 0.00033
Br19 0.00029 -0.00016 0.00072
Br20 -0.00028 0.00040 -0.00136
Br21 -0.00038 0.00035 -0.00006
Br22 0.02355 0.00856 0.00779
Br23 -0.00017 -0.00041 0.00016
Br24 -0.00014 -0.00017 0.00067
Br25 0.00251 0.00114 -0.00189
Br26 -0.00112 0.00037 -0.00003
Br27 0.00098 -0.00091 0.00131
Br28 0.00024 0.00295 -0.00078
Br29 -0.00134 -0.00127 -0.00026
Br30 0.00014 0.00022 -0.00056
Br31 0.00078 0.00099 0.00028
Br32 -0.00191 0.00007 -0.00114
Br33 0.00138 -0.00044 -0.00153
Br34 0.00098 0.00047 -0.00155
Br35 0.00146 -0.00015 0.00011
Br36 0.00599 -0.04373 0.05443
Pd1 0.05076 0.11232 -0.15843
Pd2 0.01527 0.01415 -0.00829
Hg1 -0.00092 0.00053 0.00060
Hg2 0.00306 -0.00287 -0.00110
Hg3 0.00147 0.00131 -0.00099
Hg4 -0.00001 0.00039 -0.00062
Hg5 0.00347 0.00082 0.00542
Hg6 -0.00094 -0.00009 0.00021

Pd1 moved by 0.00390 0.00590 -0.01323
Na1 -0.00307 -0.00180 0.00116
Na2 -0.00027 0.00076 0.00055
Na3 0.00121 -0.00246 0.00366
Na4 -0.00211 -0.00103 0.00072
Na5 0.00172 0.00112 -0.00139
Na6 -0.00057 0.00043 -0.00051
Na7 -0.00018 0.00049 0.00012
Na8 -0.00206 -0.00118 0.00051
Na9 0.00197 0.00048 -0.00080
Ca1 -0.00056 0.00059 -0.00068
Cu1 -0.00032 -0.00044 0.00051
Cu2 -0.00936 0.00912 -0.00120
Cu3 0.01431 -0.00579 -0.01951
Cu4 0.00020 0.00057 0.00385
Cu5 -0.00066 -0.00012 0.00045
Cu6 0.01830 0.00696 -0.04358
Cu7 -0.00340 -0.00097 0.00180
Cu8 0.00029 -0.00004 -0.00138
Cu9 -0.00064 0.00004 0.00073
Br1 0.00203 0.00039 0.00032
Br2 0.02356 0.02162 -0.01643
Br3 0.00156 -0.03901 -0.00837
Br4 0.00079 0.00037 -0.00129
Br5 0.00146 0.00276 0.00010
Br6 -0.00102 -0.00071 0.00068
Br7 -0.00419 0.04316 -0.05800
Br8 -0.00046 -0.00162 -0.00102
Br9 0.00084 -0.00087 -0.00010
Br10 0.00486 0.00070 -0.00057
Br11 -0.01439 0.01262 -0.01964
Br12 0.00410 0.00118 -0.01125
Br13 -0.04303 -0.00825 0.06568
Br14 -0.00130 -0.00375 -0.00049
Br15 0.00160 0.00107 0.00355
Br16 0.00028 -0.00034 0.00004
Br17 0.02363 0.01660 -0.01279
Br18 -0.00098 -0.00176 0.00091
Br19 0.00034 -0.00011 0.00100
Br20 -0.00002 0.00028 0.00052
Br21 0.00045 0.00008 -0.00120
Br22 0.02412 0.00884 0.00789
Br23 0.00036 -0.00045 0.00207
Br24 -0.00004 -0.00028 0.00128
Br25 0.00202 0.00055 -0.00110
Br26 -0.00154 0.00029 -0.00018
Br27 -0.00062 0.00019 -0.00034
Br28 -0.00070 -0.00185 -0.00455
Br29 -0.00160 -0.00133 -0.00015
Br30 -0.00024 -0.00028 -0.00035
Br31 0.00044 0.00059 -0.00051
Br32 -0.00148 -0.00060 -0.00236
Br33 0.00013 -0.00057 -0.00018
Br34 -0.00270 -0.00152 0.00024
Br35 0.00293 0.00035 -0.00171
Br36 -0.00682 0.04024 -0.04977
Pd1 -0.04629 -0.11375 0.15617
Pd2 0.01420 0.01440 -0.00538
Hg1 -0.00074 0.00032 0.00158
Hg2 0.00035 0.00144 0.00607
Hg3 0.00067 0.00123 -0.00053
Hg4 -0.00095 0.00070 -0.00229
Hg5 0.00272 0.00003 0.00588
Hg6 0.00085 0.00036 0.00160

Pd2 moved by 0.01500 0.00002 0.00002
Na1 -0.00134 0.00205 0.00170
Na2 0.00062 -0.00121 -0.00147
Na3 -0.00099 -0.00140 0.00100
Na4 -0.00491 0.00152 -0.00127
Na5 -0.00042 -0.00074 -0.00085
Na6 0.00119 -0.00160 0.00166
Na7 -0.00032 0.00019 0.00067
Na8 0.00096 0.00040 -0.00044
Na9 0.00202 0.00043 -0.00050
Ca1 -0.00134 0.00097 0.00008
Cu1 -0.00009 -0.00022 0.00062
Cu2 -0.00747 0.00715 -0.00245
Cu3 0.00115 0.00023 0.00005
Cu4 0.00058 -0.00005 0.00417
Cu5 -0.00041 -0.00001 0.00054
Cu6 0.01724 0.00970 -0.03716
Cu7 -0.00346 -0.00088 0.00212
Cu8 0.00093 -0.00008 -0.00088
Cu9 -0.00051 -0.00018 0.00026
Br1 0.00054 0.00010 -0.00061
Br2 -0.00063 -0.00054 0.00035
Br3 0.02759 -0.04601 0.00910
Br4 0.00077 0.00003 0.00014
Br5 0.00100 0.00239 -0.00002
Br6 -0.00160 0.00101 0.00144
Br7 -0.00040 0.00076 0.00070
Br8 -0.00079 -0.00200 -0.00161
Br9 0.00058 -0.00099 -0.00011
Br10 0.07779 0.02184 0.00225
Br11 -0.01549 0.01446 -0.01935
Br12 0.00348 0.00135 -0.01072
Br13 0.01798 0.01106 0.07080
Br14 -0.00174 -0.00411 -0.00057
Br15 0.00129 0.00103 0.00324
Br16 0.00001 -0.00053 -0.00038
Br17 0.00092 -0.00198 0.00077
Br18 -0.00148 -0.00200 0.00055
Br19 0.00038 -0.00022 0.00059
Br20 -0.00022 0.00031 -0.00049
Br21 0.00046 0.00029 -0.00046
Br22 0.02348 0.00851 0.00704
Br23 0.00008 -0.00047 0.00090
Br24 -0.00008 -0.00032 0.00092
Br25 0.00203 0.00091 -0.00138
Br26 -0.00081 0.00056 -0.00024
Br27 -0.00005 -0.00097 -0.00024
Br28 -0.00031 0.00089 -0.00273
Br29 -0.00121 -0.00155 0.00054
Br30 0.00020 -0.00018 -0.00026
Br31 0.00053 0.00015 0.00057
Br32 0.02184 -0.00190 0.00743
Br33 0.00104 -0.00049 -0.00110
Br34 -0.00105 -0.00046 -0.00063
Br35 0.00141 0.00030 -0.00062
Br36 -0.00154 -0.00089 -0.00080
Pd1 0.00131 -0.00151 -0.00045
Pd2 -0.16548 -0.01558 -0.04056
Hg1 -0.00168 0.00115 0.00110
Hg2 0.00156 -0.00274 0.00183
Hg3 0.00132 0.00151 -0.00088
Hg4 -0.00076 0.00075 -0.00085
Hg5 0.00346 -0.00010 0.00577
Hg6 0.00080 -0.00010 0.00117

Pd2 moved by -0.01500 -0.00002 -0.00002
Na1 0.00060 -0.00191 -0.00223
Na2 -0.00158 0.00216 0.00261
Na3 0.00310 -0.00409 0.00625
Na4 -0.00143 -0.00238 0.00411
Na5 -0.00101 -0.00055 -0.00033
Na6 -0.00192 0.00210 -0.00308
Na7 -0.00051 0.00022 0.00069
Na8 0.00041 0.00035 -0.00083
Na9 0.00179 0.00077 -0.00041
Ca1 0.00019 0.00041 -0.00059
Cu1 -0.00015 -0.00021 0.00061
Cu2 -0.01269 0.00906 -0.00135
Cu3 0.00041 0.00117 0.00050
Cu4 0.00044 -0.00008 0.00466
Cu5 -0.00072 0.00007 0.00065
Cu6 0.02061 0.00469 -0.05053
Cu7 -0.00295 -0.00091 0.00178
Cu8 0.00048 -0.00025 -0.00150
Cu9 -0.00082 -0.00007 0.00073
Br1 0.00195 0.00036 0.00082
Br2 -0.00238 0.00064 0.00016
Br3 -0.02492 -0.03034 -0.02476
Br4 0.00175 0.00069 -0.00121
Br5 0.00122 0.00275 0.00017
Br6 -0.00101 -0.00106 0.00113
Br7 -0.00025 0.00030 0.00066
Br8 -0.00026 -0.00142 -0.00029
Br9 0.00081 -0.00107 -0.00012
Br10 -0.06220 -0.01836 -0.00267
Br11 -0.01471 0.01305 -0.01937
Br12 0.00516 0.00128 -0.01071
Br13 -0.11090 -0.02833 0.06082
Br14 -0.00186 -0.00438 -0.00068
Br15 0.00165 0.00095 0.00374
Br16 0.00040 -0.00039 0.00035
Br17 0.00112 -0.00346 0.00056
Br18 -0.00160 -0.00124 0.00070
Br19 0.00025 -0.00004 0.00114
Br20 -0.00007 0.00037 -0.00033
Br21 -0.00035 0.00015 -0.00080
Br22 0.02421 0.00889 0.00865
Br23 0.00011 -0.00039 0.00134
Br24 -0.00010 -0.00013 0.00104
Br25 0.00249 0.00076 -0.00159
Br26 -0.00184 0.00010 0.00002
Br27 0.00042 0.00025 0.00122
Br28 -0.00017 0.00013 -0.00260
Br29 -0.00174 -0.00106 -0.00095
Br30 -0.00029 0.00013 -0.00066
Br31 0.00069 0.00143 -0.00081
Br32 -0.02508 0.00117 -0.01062
Br33 0.00046 -0.00051 -0.00062
Br34 -0.00070 -0.00063 -0.00065
Br35 0.00299 -0.00008 -0.00099
Br36 -0.00026 0.00059 0.00177
Pd1 0.00217 0.00052 -0.00050
Pd2 0.19429 0.04415 0.02716
Hg1 0.00001 -0.00032 0.00107
Hg2 0.00184 0.00132 0.00321
Hg3 0.00082 0.00102 -0.00064
Hg4 -0.00020 0.00033 -0.00206
Hg5 0.00271 0.00095 0.00555
Hg6 -0.00090 0.00037 0.00063

Pd2 moved by -0.00515 0.01409 -0.00001
Na1 0.00081 -0.00012 -0.00042
Na2 -0.00081 0.00040 0.00092
Na3 0.00331 -0.00186 0.00388
Na4 -0.00099 0.00034 0.00169
Na5 -0.00077 -0.00037 -0.00052
Na6 -0.00253 -0.00017 -0.00073
Na7 -0.00045 0.00017 0.00066
Na8 0.00040 0.00057 -0.00063
Na9 0.00190 0.00064 -0.00047
Ca1 0.00043 0.00101 -0.00089
Cu1 -0.00019 -0.00011 0.00060
Cu2 -0.01072 0.00734 -0.00155
Cu3 -0.00043 0.00171 0.00045
Cu4 0.00039 0.00001 0.00457
Cu5 -0.00096 0.00028 0.00036
Cu6 0.01928 0.00538 -0.04086
Cu7 -0.00335 -0.00130 0.00189
Cu8 0.00054 -0.00025 -0.00136
Cu9 -0.00065 -0.00004 0.00067
Br1 0.00152 0.00043 0.00033
Br2 -0.00115 -0.00009 0.00014
Br3 -0.01120 -0.00569 -0.04652
Br4 0.00156 0.00054 -0.00097
Br5 0.00120 0.00271 0.00017
Br6 -0.00088 -0.00061 0.00096
Br7 -0.00020 0.00019 0.00045
Br8 -0.00036 -0.00153 -0.00078
Br9 0.00095 -0.00115 0.00009
Br10 0.00202 0.01553 -0.00580
Br11 -0.01579 0.01585 -0.01784
Br12 0.00235 0.00133 -0.01214
Br13 -0.04731 0.00858 0.06000
Br14 -0.00124 -0.00435 -0.00047
Br15 0.00150 0.00097 0.00350
Br16 0.00019 -0.00049 0.00157
Br17 0.00124 -0.00465 0.00059
Br18 -0.00150 -0.00137 0.00061
Br19 0.00042 0.00004 0.00183
Br20 -0.00009 0.00040 -0.00029
Br21 0.00004 -0.00055 -0.00092
Br22 0.02406 0.00872 0.00797
Br23 0.00009 -0.00043 0.00113
Br24 -0.00005 -0.00004 0.00099
Br25 0.00229 0.00073 -0.00162
Br26 -0.00170 0.00015 0.00010
Br27 0.00024 -0.00002 0.00080
Br28 -0.00011 -0.00009 -0.00275
Br29 -0.00205 -0.00131 -0.00012
Br30 -0.00048 -0.00003 -0.00029
Br31 0.00063 0.00105 -0.00041
Br32 -0.01351 0.03192 -0.03687
Br33 0.00050 -0.00059 -0.00064
Br34 -0.00050 -0.00057 -0.00070
Br35 0.00173 0.00054 -0.00067
Br36 -0.00104 0.00075 0.00425
Pd1 0.00067 0.00184 -0.00009
Pd2 0.04853 -0.08705 0.06770
Hg1 -0.00020 0.00011 0.00077
Hg2 0.00050 0.00272 0.00369
Hg3 0.00043 0.00116 -0.00135
Hg4 -0.00035 0.00039 -0.00150
Hg5 0.00241 0.00042 0.00616
Hg6 -0.00058 -0.00011 0.00067

Pd2 moved by 0.00515 -0.01409 0.00001
Na1 -0.00155 0.00026 -0.00011
Na2 -0.00016 0.00055 0.00021
Na3 -0.00116 -0.00361 0.00338
Na4 -0.00538 -0.00122 0.00113
Na5 -0.00065 -0.00093 -0.00066
Na6 0.00176 0.00065 -0.00068
Na7 -0.00037 0.00023 0.00070
Na8 0.00098 0.00018 -0.00064
Na9 0.00192 0.00056 -0.00043
Ca1 -0.00158 0.00037 0.00038
Cu1 -0.00006 -0.00032 0.00063
Cu2 -0.00956 0.00891 -0.00224
Cu3 0.00197 -0.00029 0.00011
Cu4 0.00063 -0.00014 0.00424
Cu5 -0.00017 -0.00023 0.00083
Cu6 0.01863 0.00915 -0.04672
Cu7 -0.00306 -0.00049 0.00202
Cu8 0.00087 -0.00008 -0.00102
Cu9 -0.00068 -0.00021 0.00033
Br1 0.00098 0.00003 -0.00012
Br2 -0.00184 0.00019 0.00037
Br3 0.01347 -0.06985 0.02894
Br4 0.00096 0.00019 -0.00009
Br5 0.00101 0.00243 -0.00003
Br6 -0.00170 0.00057 0.00160
Br7 -0.00045 0.00086 0.00091
Br8 -0.00070 -0.00190 -0.00113
Br9 0.00045 -0.00091 -0.00032
Br10 0.00808 -0.01428 0.00501
Br11 -0.01442 0.01167 -0.02090
Br12 0.00636 0.00130 -0.00924
Br13 -0.04053 -0.02375 0.07208
Br14 -0.00237 -0.00414 -0.00078
Br15 0.00144 0.00101 0.00348
Br16 0.00022 -0.00043 -0.00157
Br17 0.00082 -0.00077 0.00074
Br18 -0.00158 -0.00187 0.00063
Br19 0.00022 -0.00031 -0.00012
Br20 -0.00021 0.00028 -0.00053
Br21 0.00006 0.00098 -0.00035
Br22 0.02360 0.00867 0.00769
Br23 0.00010 -0.00043 0.00110
Br24 -0.00013 -0.00040 0.00097
Br25 0.00223 0.00094 -0.00135
Br26 -0.00096 0.00051 -0.00032
Br27 0.00014 -0.00071 0.00018
Br28 -0.00038 0.00111 -0.00259
Br29 -0.00088 -0.00130 -0.00031
Br30 0.00038 -0.00001 -0.00062
Br31 0.00058 0.00053 0.00017
Br32 0.01057 -0.03360 0.03576
Br33 0.00101 -0.00040 -0.00108
Br34 -0.00125 -0.00051 -0.00059
Br35 0.00268 -0.00034 -0.00095
Br36 -0.00081 -0.00101 -0.00316
Pd1 0.00282 -0.00286 -0.00087
Pd2 -0.01914 0.11568 -0.08157
Hg1 -0.00146 0.00073 0.00141
Hg2 0.00288 -0.00411 0.00137
Hg3 0.00170 0.00137 -0.00018
Hg4 -0.00060 0.00069 -0.00140
Hg5 0.00377 0.00044 0.00514
Hg6 0.00048 0.00038 0.00115

Pd2 moved by -0.00390 -0.00590 0.01323
Na1 0.00028 -0.00022 -0.00099
Na2 -0.00164 0.00100 0.00088
Na3 -0.00146 -0.00453 0.00423
Na4 -0.00568 -0.00254 0.00198
Na5 -0.00082 -0.00090 -0.00069
Na6 0.00216 0.00196 -0.00165
Na7 -0.00042 0.00022 0.00087
Na8 0.00088 0.00021 -0.00088
Na9 0.00185 0.00070 -0.00025
Ca1 -0.00115 0.00019 0.00063
Cu1 0.00013 -0.00027 0.00088
Cu2 -0.01111 0.00873 -0.00218
Cu3 0.00023 0.00077 0.00010
Cu4 0.00034 0.00003 0.00466
Cu5 -0.00022 -0.00027 0.00098
Cu6 0.02456 0.01607 -0.03780
Cu7 -0.00305 -0.00055 0.00218
Cu8 0.00082 -0.00007 -0.00106
Cu9 -0.00078 -0.00013 0.00017
Br1 0.00079 -0.00003 0.00015
Br2 -0.00214 0.00043 0.00045
Br3 0.00732 -0.07901 0.04957
Br4 0.00106 0.00024 -0.00011
Br5 0.00078 0.00233 -0.00015
Br6 -0.00148 0.00015 0.00195
Br7 -0.00040 0.00079 0.00123
Br8 -0.00039 -0.00148 -0.00041
Br9 0.00036 -0.00099 -0.00039
Br10 -0.02069 -0.01893 0.01630
Br11 -0.01590 0.01436 -0.01770
Br12 0.00595 0.00138 -0.00925
Br13 -0.06276 -0.02754 0.08004
Br14 -0.00256 -0.00417 -0.00083
Br15 0.00134 0.00097 0.00338
Br16 0.00030 -0.00057 -0.00101
Br17 0.00122 -0.00200 0.00078
Br18 -0.00172 -0.00173 0.00064
Br19 0.00016 -0.00014 0.00005
Br20 -0.00019 0.00039 -0.00049
Br21 -0.00019 0.00096 -0.00003
Br22 0.02285 0.00854 0.00735
Br23 0.00000 -0.00051 0.00092
Br24 -0.00013 -0.00043 0.00084
Br25 0.00246 0.00085 -0.00146
Br26 -0.00095 0.00058 -0.00032
Br27 0.00033 -0.00013 0.00080
Br28 -0.00029 0.00135 -0.00265
Br29 -0.00077 -0.00107 -0.00088
Br30 0.00047 0.00018 -0.00090
Br31 0.00055 0.00058 0.00016
Br32 0.00492 -0.04342 0.06100
Br33 0.00100 -0.00019 -0.00112
Br34 -0.00050 -0.00044 -0.00068
Br35 0.00242 -0.00009 -0.00020
Br36 -0.00087 0.00109 0.00167
Pd1 0.00197 -0.00073 -0.00206
Pd2 0.04347 0.12796 -0.16296
Hg1 -0.00115 0.00035 0.00120
Hg2 0.00285 -0.00315 -0.00058
Hg3 0.00173 0.00111 -0.00023
Hg4 -0.00014 0.00094 -0.00168
Hg5 0.00414 0.00063 0.00498
Hg6 -0.00014 0.00018 0.00056

Pd2 moved by 0.00390 0.00590 -0.01323
Na1 -0.00104 0.00036 0.00047
Na2 0.00067 -0.00006 0.00024
Na3 0.00362 -0.00096 0.00303
Na4 -0.00069 0.00170 0.00082
Na5 -0.00061 -0.00040 -0.00049
Na6 -0.00291 -0.00150 0.00024
Na7 -0.00041 0.00019 0.00050
Na8 0.00050 0.00054 -0.00038
Na9 0.00196 0.00050 -0.00066
Ca1 0.00001 0.00120 -0.00114
Cu1 -0.00038 -0.00016 0.00034
Cu2 -0.00911 0.00750 -0.00162
Cu3 0.00133 0.00064 0.00045
Cu4 0.00069 -0.00016 0.00416
Cu5 -0.00091 0.00032 0.00021
Cu6 0.01307 -0.00192 -0.04987
Cu7 -0.00336 -0.00123 0.00171
Cu8 0.00060 -0.00026 -0.00132
Cu9 -0.00054 -0.00013 0.00083
Br1 0.00171 0.00048 0.00004
Br2 -0.00086 -0.00033 0.00006
Br3 -0.00581 0.00573 -0.06887
Br4 0.00147 0.00049 -0.00096
Br5 0.00144 0.00282 0.00030
Br6 -0.00108 -0.00020 0.00060
Br7 -0.00026 0.00028 0.00012
Br8 -0.00066 -0.00194 -0.00150
Br9 0.00103 -0.00107 0.00016
Br10 0.03170 0.02076 -0.01688
Br11 -0.01430 0.01316 -0.02103
Br12 0.00275 0.00125 -0.01214
Br13 -0.02605 0.01192 0.05199
Br14 -0.00104 -0.00433 -0.00041
Br15 0.00161 0.00101 0.00360
Br16 0.00010 -0.00035 0.00100
Br17 0.00083 -0.00342 0.00055
Br18 -0.00136 -0.00151 0.00060
Br19 0.00047 -0.00012 0.00167
Br20 -0.00011 0.00029 -0.00034
Br21 0.00028 -0.00054 -0.00124
Br22 0.02486 0.00884 0.00834
Br23 0.00019 -0.00035 0.00132
Br24 -0.00005 -0.00002 0.00111
Br25 0.00206 0.00083 -0.00151
Br26 -0.00172 0.00007 0.00010
Br27 0.00005 -0.00060 0.00018
Br28 -0.00020 -0.00032 -0.00267
Br29 -0.00217 -0.00154 0.00048
Br30 -0.00057 -0.00022 -0.00002
Br31 0.00067 0.00099 -0.00039
Br32 -0.00710 0.03956 -0.06067
Br33 0.00051 -0.00080 -0.00061
Br34 -0.00126 -0.00064 -0.00060
Br35 0.00197 0.00030 -0.00141
Br36 -0.00097 -0.00137 -0.00074
Pd1 0.00152 -0.00029 0.00112
Pd2 -0.01381 -0.09916 0.14942
Hg1 -0.00051 0.00049 0.00096
Hg2 0.00052 0.00178 0.00567
Hg3 0.00040 0.00142 -0.00130
Hg4 -0.00082 0.00013 -0.00122
Hg5 0.00202 0.00024 0.00631
Hg6 0.00005 0.00010 0.00126

Hg1 moved by 0.01500 0.00002 0.00002
Na1 -0.00185 0.00290 0.00227
Na2 -0.00027 0.00014 0.00089
Na3 -0.00063 0.00093 -0.00035
Na4 -0.00363 -0.00012 0.00173
Na5 -0.00048 -0.00062 -0.00022
Na6 0.00001 -0.00014 -0.00039
Na7 0.00003 0.00028 0.00109
Na8 0.00093 0.00018 -0.00091
Na9 0.00407 -0.00205 0.00269
Ca1 -0.00368 0.00741 0.00699
Cu1 0.00456 -0.00323 0.00060
Cu2 -0.01013 0.00787 -0.00196
Cu3 0.00163 0.00059 0.00002
Cu4 0.00073 -0.00033 0.00459
Cu5 -0.00074 -0.00031 -0.00010
Cu6 0.01827 0.00723 -0.04418
Cu7 -0.00319 0.00090 -0.01649
Cu8 0.00055 -0.00079 -0.00150
Cu9 -0.00121 -0.00233 -0.00101
Br1 0.00171 0.00040 -0.00004
Br2 -0.00197 -0.00019 -0.00038
Br3 0.00155 -0.03834 -0.00761
Br4 0.00104 0.00032 -0.00036
Br5 0.03608 0.01958 -0.00493
Br6 -0.00155 -0.00004 0.00126
Br7 -0.00049 0.00066 0.00074
Br8 -0.00054 -0.00185 -0.00100
Br9 0.00024 0.00042 0.00020
Br10 0.00558 0.00081 -0.00043
Br11 -0.01508 0.01361 -0.01950
Br12 0.00405 0.00135 -0.01017
Br13 -0.04379 -0.00753 0.06616
Br14 -0.00215 -0.00379 -0.00068
Br15 0.00009 0.00114 0.00380
Br16 0.00269 0.00001 -0.00027
Br17 0.00077 -0.00271 0.00064
Br18 -0.00125 -0.00210 0.00048
Br19 -0.00089 -0.00104 -0.00073
Br20 -0.00002 0.00068 -0.00035
Br21 -0.00129 0.00025 0.00026
Br22 0.02334 0.00865 0.00908
Br23 -0.00043 -0.00120 0.00181
Br24 0.00124 0.00019 0.00167
Br25 0.00203 0.00100 -0.00164
Br26 0.04778 0.01179 0.00518
Br27 0.00224 -0.00429 -0.00577
Br28 -0.00198 0.00092 -0.00280
Br29 -0.00190 -0.00121 -0.00206
Br30 0.00159 -0.00130 -0.00003
Br31 0.00308 -0.00667 0.01123
Br32 -0.00181 -0.00092 -0.00106
Br33 0.00100 -0.00152 -0.00158
Br34 -0.00119 0.00064 -0.00092
Br35 0.00218 0.00107 -0.00033
Br36 -0.00150 -0.00025 0.00002
Pd1 0.00238 -0.00054 -0.00040
Pd2 0.01390 0.01463 -0.00730
Hg1 -0.09010 -0.01886 0.00553
Hg2 0.00325 -0.00053 0.00236
Hg3 0.00209 0.00146 0.00010
Hg4 -0.00085 0.00127 -0.00182
Hg5 0.00372 -0.00032 0.00519
Hg6 0.00018 -0.00418 0.00264

Hg1 moved by -0.01500 -0.00002 -0.00002
Na1 0.00111 -0.00278 -0.00280
Na2 -0.00070 0.00078 0.00023
Na3 0.00275 -0.00638 0.00757
Na4 -0.00273 -0.00074 0.00108
Na5 -0.00095 -0.00067 -0.00096
Na6 -0.00074 0.00061 -0.00102
Na7 -0.00086 0.00013 0.00028
Na8 0.00045 0.00057 -0.00036
Na9 -0.00024 0.00323 -0.00357
Ca1 0.00251 -0.00600 -0.00747
Cu1 -0.00489 0.00286 0.00064
Cu2 -0.01010 0.00841 -0.00182
Cu3 -0.00007 0.00081 0.00053
Cu4 0.00029 0.00019 0.00426
Cu5 -0.00039 0.00037 0.00130
Cu6 0.01958 0.00705 -0.04353
Cu7 -0.00321 -0.00278 0.02092
Cu8 0.00088 0.00046 -0.00088
Cu9 -0.00012 0.00208 0.00199
Br1 0.00077 0.00005 0.00024
Br2 -0.00102 0.00029 0.00090
Br3 0.00114 -0.03811 -0.00763
Br4 0.00148 0.00041 -0.00071
Br5 -0.03567 -0.01548 0.00552
Br6 -0.00103 0.00000 0.00130
Br7 -0.00017 0.00040 0.00062
Br8 -0.00052 -0.00158 -0.00089
Br9 0.00115 -0.00250 -0.00043
Br10 0.00449 0.00052 -0.00030
Br11 -0.01511 0.01391 -0.01922
Br12 0.00462 0.00128 -0.01122
Br13 -0.04408 -0.00762 0.06596
Br14 -0.00146 -0.00470 -0.00057
Br15 0.00284 0.00084 0.00316
Br16 -0.00226 -0.00095 0.00023
Br17 0.00128 -0.00272 0.00069
Br18 -0.00184 -0.00115 0.00076
Br19 0.00151 0.00076 0.00244
Br20 -0.00027 -0.00001 -0.00048
Br21 0.00138 0.00018 -0.00150
Br22 0.02431 0.00875 0.00661
Br23 0.00063 0.00034 0.00041
Br24 -0.00145 -0.00059 0.00025
Br25 0.00250 0.00068 -0.00134
Br26 -0.04748 -0.01003 -0.00471
Br27 -0.00200 0.00351 0.00672
Br28 0.00150 0.00012 -0.00254
Br29 -0.00103 -0.00140 0.00163
Br30 -0.00167 0.00124 -0.00088
Br31 -0.00165 0.00822 -0.01145
Br32 -0.00158 0.00038 -0.00244
Br33 0.00052 0.00052 -0.00014
Br34 -0.00056 -0.00171 -0.00036
Br35 0.00222 -0.00087 -0.00129
Br36 -0.00033 -0.00005 0.00095
Pd1 0.00109 -0.00047 -0.00055
Pd2 0.01559 0.01391 -0.00639
Hg1 0.08730 0.01976 -0.00499
Hg2 0.00016 -0.00088 0.00265
Hg3 0.00006 0.00108 -0.00161
Hg4 -0.00010 -0.00017 -0.00107
Hg5 0.00248 0.00117 0.00612
Hg6 -0.00028 0.00447 -0.00084

Hg1 moved by -0.00515 0.01409 -0.00001
Na1 0.00328 0.00133 0.00015
Na2 -0.00067 0.00062 0.00040
Na3 0.00532 -0.00130 0.00310
Na4 -0.00277 -0.00047 0.00177
Na5 -0.00121 -0.00090 -0.00101
Na6 -0.00076 0.00131 -0.00065
Na7 -0.00081 0.00103 0.00075
Na8 0.00045 0.00027 -0.00047
Na9 0.00096 -0.00003 -0.00081
Ca1 0.00241 0.00039 0.00045
Cu1 -0.00082 -0.00119 0.00081
Cu2 -0.01016 0.00864 -0.00188
Cu3 0.00023 0.00040 0.00026
Cu4 0.00008 0.00058 0.00372
Cu5 -0.00103 0.00082 0.00132
Cu6 0.01928 0.00702 -0.04407
Cu7 -0.00089 -0.00246 -0.00120
Cu8 0.00065 0.00085 -0.00154
Cu9 -0.00194 0.00450 0.00392
Br1 0.00118 -0.00128 0.00071
Br2 -0.00165 0.00020 -0.00004
Br3 0.00125 -0.03814 -0.00769
Br4 0.00154 0.00029 -0.00130
Br5 0.00355 0.00310 0.00052
Br6 -0.00017 0.00034 0.00137
Br7 -0.00037 0.00071 0.00072
Br8 -0.00058 -0.00168 -0.00011
Br9 0.00193 -0.00169 -0.00078
Br10 0.00418 0.00013 -0.00070
Br11 -0.01498 0.01368 -0.01826
Br12 0.00442 0.00131 -0.01079
Br13 -0.04436 -0.00769 0.06629
Br14 -0.00114 -0.00452 -0.00083
Br15 0.00112 0.00114 0.00404
Br16 -0.00044 0.00012 0.00073
Br17 0.00150 -0.00247 0.00074
Br18 -0.00221 -0.00162 0.00104
Br19 0.00025 -0.00008 0.00093
Br20 0.00022 -0.00047 -0.00041
Br21 -0.00031 0.00023 -0.00035
Br22 0.02389 0.00862 0.00780
Br23 0.00019 -0.00032 0.00148
Br24 -0.00084 0.00088 -0.00097
Br25 0.00266 0.00067 -0.00111
Br26 -0.00463 -0.00015 -0.00059
Br27 -0.00481 0.00797 0.01694
Br28 -0.00058 0.00112 -0.00292
Br29 -0.00176 -0.00106 -0.00035
Br30 -0.00087 -0.00148 -0.00168
Br31 -0.00908 0.01806 -0.02749
Br32 -0.00186 -0.00020 -0.00200
Br33 0.00054 -0.00047 -0.00115
Br34 0.00036 -0.00124 0.00040
Br35 0.00287 -0.00230 -0.00173
Br36 -0.00076 -0.00019 0.00047
Pd1 0.00114 -0.00051 -0.00050
Pd2 0.01573 0.01409 -0.00658
Hg1 0.01155 -0.03818 0.01824
Hg2 0.00083 -0.00097 0.00245
Hg3 0.00050 0.00156 0.00008
Hg4 0.00024 0.00034 -0.00277
Hg5 0.00274 0.00049 0.00545
Hg6 -0.00457 0.01029 -0.00427

Hg1 moved by 0.00515 -0.01409 0.00001
Na1 -0.00408 -0.00117 -0.00065
Na2 -0.00030 0.00031 0.00071
Na3 -0.00317 -0.00420 0.00417
Na4 -0.00360 -0.00039 0.00104
Na5 -0.00022 -0.00040 -0.00017
Na6 0.00003 -0.00084 -0.00077
Na7 -0.00001 -0.00062 0.00062
Na8 0.00094 0.00049 -0.00080
Na9 0.00287 0.00126 -0.00011
Ca1 -0.00352 0.00094 -0.00101
Cu1 0.00057 0.00073 0.00042
Cu2 -0.01006 0.00765 -0.00191
Cu3 0.00134 0.00101 0.00030
Cu4 0.00094 -0.00071 0.00513
Cu5 -0.00011 -0.00075 -0.00012
Cu6 0.01857 0.00727 -0.04364
Cu7 -0.00546 0.00077 0.00480
Cu8 0.00076 -0.00119 -0.00084
Cu9 0.00062 -0.00474 -0.00289
Br1 0.00131 0.00174 -0.00051
Br2 -0.00135 -0.00010 0.00055
Br3 0.00144 -0.03830 -0.00755
Br4 0.00098 0.00044 0.00024
Br5 -0.00122 0.00211 -0.00034
Br6 -0.00241 -0.00038 0.00120
Br7 -0.00028 0.00036 0.00063
Br8 -0.00047 -0.00174 -0.00177
Br9 -0.00053 -0.00035 0.00056
Br10 0.00590 0.00120 -0.00002
Br11 -0.01521 0.01384 -0.02047
Br12 0.00426 0.00132 -0.01059
Br13 -0.04351 -0.00746 0.06584
Br14 -0.00247 -0.00396 -0.00042
Br15 0.00181 0.00084 0.00294
Br16 0.00084 -0.00103 -0.00073
Br17 0.00055 -0.00296 0.00059
Br18 -0.00087 -0.00162 0.00019
Br19 0.00039 -0.00018 0.00080
Br20 -0.00051 0.00115 -0.00042
Br21 0.00041 0.00021 -0.00092
Br22 0.02378 0.00878 0.00789
Br23 0.00000 -0.00055 0.00077
Br24 0.00068 -0.00135 0.00300
Br25 0.00186 0.00101 -0.00187
Br26 0.00179 0.00082 0.00044
Br27 0.00550 -0.00948 -0.01693
Br28 0.00010 -0.00008 -0.00243
Br29 -0.00118 -0.00155 -0.00005
Br30 0.00077 0.00145 0.00076
Br31 0.00990 -0.01564 0.02582
Br32 -0.00153 -0.00033 -0.00151
Br33 0.00096 -0.00053 -0.00056
Br34 -0.00213 0.00016 -0.00169
Br35 0.00154 0.00250 0.00012
Br36 -0.00108 -0.00012 0.00049
Pd1 0.00234 -0.00050 -0.00044
Pd2 0.01376 0.01445 -0.00710
Hg1 -0.01321 0.03895 -0.01359
Hg2 0.00256 -0.00045 0.00258
Hg3 0.00165 0.00098 -0.00162
Hg4 -0.00119 0.00075 -0.00015
Hg5 0.00344 0.00036 0.00583
Hg6 0.00453 -0.01013 0.00612

Hg1 moved by -0.00390 -0.00590 0.01323
Na1 0.00123 -0.00059 -0.00238
Na2 -0.00044 0.00045 0.00105
Na3 -0.00344 -0.00633 0.00446
Na4 -0.00307 -0.00030 0.00184
Na5 -0.00037 -0.00057 0.00021
Na6 0.00015 0.00012 -0.00115
Na7 -0.00030 -0.00014 0.00009
Na8 0.00059 0.00058 0.00003
Na9 0.00261 0.00146 -0.00126
Ca1 0.00165 0.00127 -0.00283
Cu1 -0.00171 0.00169 0.00007
Cu2 -0.01023 0.00802 -0.00122
Cu3 0.00033 0.00056 0.00013
Cu4 0.00087 -0.00068 0.00525
Cu5 -0.00170 0.00045 0.00009
Cu6 0.01939 0.00723 -0.04280
Cu7 -0.01602 -0.00599 0.03417
Cu8 0.00020 -0.00181 -0.00100
Cu9 0.00125 -0.00486 -0.00419
Br1 0.00092 0.00036 0.00141
Br2 -0.00222 -0.00018 0.00055
Br3 0.00122 -0.03792 -0.00786
Br4 0.00155 0.00035 -0.00131
Br5 -0.02410 -0.00731 0.00201
Br6 -0.00287 -0.00066 0.00125
Br7 -0.00013 0.00010 0.00045
Br8 -0.00027 -0.00141 -0.00228
Br9 -0.00031 -0.00153 0.00149
Br10 0.00479 0.00050 -0.00039
Br11 -0.01533 0.01414 -0.02118
Br12 0.00482 0.00131 -0.01183
Br13 -0.04335 -0.00743 0.06560
Br14 -0.00106 -0.00457 -0.00063
Br15 0.00227 0.00078 0.00332
Br16 -0.00147 0.00050 0.00248
Br17 0.00115 -0.00266 0.00078
Br18 -0.00090 -0.00115 0.00026
Br19 0.00053 0.00001 0.00140
Br20 -0.00041 0.00110 -0.00045
Br21 0.00268 0.00067 -0.00106
Br22 0.02590 0.00948 0.00536
Br23 0.00044 -0.00004 0.00062
Br24 0.00127 -0.00276 0.00582
Br25 0.00177 0.00095 -0.00190
Br26 -0.01293 -0.00276 -0.00255
Br27 -0.00260 0.00603 0.00988
Br28 0.00056 -0.00002 -0.00137
Br29 -0.00164 -0.00164 -0.00010
Br30 0.00051 0.00119 0.00175
Br31 0.01424 -0.02242 0.03188
Br32 -0.00164 0.00019 -0.00178
Br33 0.00046 -0.00069 -0.00090
Br34 -0.00058 -0.00056 0.00041
Br35 0.00205 0.00068 -0.00027
Br36 -0.00057 0.00011 0.00083
Pd1 0.00203 -0.00033 -0.00082
Pd2 0.01469 0.01390 -0.00677
Hg1 0.03602 0.04068 -0.06791
Hg2 0.00106 -0.00062 0.00213
Hg3 0.00025 0.00123 -0.00048
Hg4 -0.00143 -0.00050 0.00036
Hg5 0.00148 0.00109 0.00689
Hg6 0.00013 0.00125 -0.00562

Hg1 moved by 0.00390 0.00590 -0.01323
Na1 -0.00199 0.00075 0.00187
Na2 -0.00053 0.00048 0.00007
Na3 0.00561 0.00090 0.00279
Na4 -0.00330 -0.00056 0.00098
Na5 -0.00106 -0.00073 -0.00139
Na6 -0.00088 0.00036 -0.00026
Na7 -0.00052 0.00055 0.00128
Na8 0.00079 0.00017 -0.00130
Na9 0.00122 -0.00024 0.00035
Ca1 -0.00279 0.00010 0.00229
Cu1 0.00146 -0.00212 0.00115
Cu2 -0.00999 0.00827 -0.00256
Cu3 0.00124 0.00084 0.00043
Cu4 0.00015 0.00055 0.00360
Cu5 0.00057 -0.00038 0.00110
Cu6 0.01846 0.00706 -0.04490
Cu7 0.00837 0.00374 -0.02778
Cu8 0.00122 0.00145 -0.00137
Cu9 -0.00260 0.00466 0.00522
Br1 0.00157 0.00010 -0.00120
Br2 -0.00077 0.00027 -0.00005
Br3 0.00147 -0.03852 -0.00738
Br4 0.00097 0.00038 0.00024
Br5 0.02554 0.01218 -0.00195
Br6 0.00031 0.00062 0.00131
Br7 -0.00052 0.00096 0.00090
Br8 -0.00078 -0.00202 0.00040
Br9 0.00171 -0.00053 -0.00172
Br10 0.00528 0.00082 -0.00033
Br11 -0.01486 0.01338 -0.01755
Br12 0.00386 0.00132 -0.00955
Br13 -0.04452 -0.00772 0.06653
Br14 -0.00255 -0.00391 -0.00061
Br15 0.00066 0.00120 0.00366
Br16 0.00189 -0.00136 -0.00244
Br17 0.00090 -0.00277 0.00055
Br18 -0.00218 -0.00209 0.00097
Br19 0.00010 -0.00027 0.00033
Br20 0.00011 -0.00041 -0.00038
Br21 -0.00260 -0.00023 -0.00019
Br22 0.02177 0.00791 0.01032
Br23 -0.00026 -0.00084 0.00162
Br24 -0.00136 0.00220 -0.00371
Br25 0.00275 0.00072 -0.00108
Br26 0.01010 0.00328 0.00250
Br27 0.00299 -0.00692 -0.00882
Br28 -0.00104 0.00106 -0.00398
Br29 -0.00130 -0.00096 -0.00031
Br30 -0.00061 -0.00124 -0.00267
Br31 -0.01404 0.02559 -0.03373
Br32 -0.00175 -0.00073 -0.00173
Br33 0.00105 -0.00031 -0.00081
Br34 -0.00118 -0.00053 -0.00169
Br35 0.00236 -0.00048 -0.00136
Br36 -0.00127 -0.00042 0.00013
Pd1 0.00145 -0.00068 -0.00013
Pd2 0.01480 0.01464 -0.00691
Hg1 -0.03463 -0.04041 0.06887
Hg2 0.00235 -0.00080 0.00291
Hg3 0.00189 0.00131 -0.00105
Hg4 0.00047 0.00159 -0.00328
Hg5 0.00470 -0.00025 0.00439
Hg6 -0.00021 -0.00097 0.00742

Hg2 moved by 0.01500 0.00002 0.00002
Na1 0.00001 -0.00010 0.00013
Na2 -0.00204 0.00330 -0.00276
Na3 0.00424 -0.00568 0.00024
Na4 -0.00283 -0.00061 0.00103
Na5 0.00210 -0.00306 -0.00392
Na6 -0.00163 0.00371 0.00268
Na7 -0.00028 -0.00002 0.00046
Na8 -0.00074 0.00418 0.00331
Na9 0.00142 0.00093 -0.00065
Ca1 -0.00034 0.00026 -0.00084
Cu1 0.00027 -0.00022 0.00116
Cu2 -0.00883 0.00863 -0.00179
Cu3 0.00013 -0.00052 -0.00040
Cu4 -0.00078 0.00040 0.00501
Cu5 -0.00030 0.00004 0.00098
Cu6 0.01934 0.00643 -0.04346
Cu7 -0.00307 -0.00099 0.00216
Cu8 0.00034 -0.00011 -0.00113
Cu9 -0.00014 -0.00026 0.00053
Br1 0.00136 -0.00004 0.00007
Br2 -0.00129 0.00122 0.00033
Br3 0.00134 -0.03747 -0.00773
Br4 0.00080 -0.00011 -0.00134
Br5 0.00091 0.00246 -0.00001
Br6 0.07668 0.02902 -0.00227
Br7 0.00099 0.00037 -0.00093
Br8 -0.00139 -0.00176 -0.00085
Br9 0.00016 -0.00105 -0.00069
Br10 0.00598 -0.00023 -0.00044
Br11 -0.01416 0.01197 -0.01685
Br12 0.00324 0.00083 -0.01012
Br13 -0.04403 -0.00717 0.06601
Br14 -0.00155 -0.00470 -0.00064
Br15 0.00119 0.00094 0.00291
Br16 0.00000 -0.00039 -0.00010
Br17 0.00139 -0.00323 0.00099
Br18 -0.00167 -0.00150 -0.00007
Br19 0.00034 -0.00010 0.00084
Br20 0.00008 0.00036 -0.00033
Br21 0.08871 0.03035 -0.00214
Br22 0.02337 0.00891 0.00786
Br23 -0.00002 -0.00044 0.00098
Br24 -0.00023 -0.00016 0.00051
Br25 0.00296 0.00082 -0.00016
Br26 -0.00195 0.00017 0.00090
Br27 -0.00006 -0.00102 0.00137
Br28 -0.00176 -0.00088 0.00126
Br29 -0.00134 -0.00157 -0.00002
Br30 -0.00041 0.00016 -0.00030
Br31 -0.00064 0.00124 -0.00009
Br32 -0.00022 -0.00034 -0.00294
Br33 0.00043 -0.00025 -0.00056
Br34 -0.00045 -0.00048 -0.00046
Br35 0.00174 -0.00053 -0.00120
Br36 -0.00114 0.00038 0.00044
Pd1 0.00115 -0.00230 0.00008
Pd2 0.01460 0.01296 -0.00616
Hg1 0.00071 0.00007 0.00066
Hg2 -0.16634 -0.05673 0.00401
Hg3 0.00069 0.00159 -0.00015
Hg4 -0.00011 0.00047 -0.00126
Hg5 0.00410 0.00051 0.00519
Hg6 -0.00104 0.00133 0.00064

Hg2 moved by -0.01500 -0.00002 -0.00002
Na1 -0.00077 0.00026 -0.00064
Na2 0.00106 -0.00237 0.00386
Na3 -0.00215 0.00021 0.00704
Na4 -0.00353 -0.00024 0.00178
Na5 -0.00351 0.00176 0.00271
Na6 0.00090 -0.00322 -0.00407
Na7 -0.00055 0.00043 0.00091
Na8 0.00212 -0.00345 -0.00459
Na9 0.00240 0.00027 -0.00026
Ca1 -0.00082 0.00113 0.00033
Cu1 -0.00053 -0.00022 0.00006
Cu2 -0.01139 0.00766 -0.00199
Cu3 0.00144 0.00193 0.00096
Cu4 0.00179 -0.00053 0.00383
Cu5 -0.00083 0.00002 0.00022
Cu6 0.01853 0.00785 -0.04425
Cu7 -0.00334 -0.00080 0.00175
Cu8 0.00108 -0.00022 -0.00125
Cu9 -0.00118 0.00001 0.00047
Br1 0.00113 0.00049 0.00012
Br2 -0.00171 -0.00111 0.00017
Br3 0.00135 -0.03898 -0.00752
Br4 0.00172 0.00084 0.00028
Br5 0.00131 0.00269 0.00015
Br6 -0.07481 -0.02686 0.00453
Br7 -0.00167 0.00068 0.00227
Br8 0.00034 -0.00167 -0.00104
Br9 0.00123 -0.00101 0.00046
Br10 0.00410 0.00155 -0.00029
Br11 -0.01597 0.01557 -0.02188
Br12 0.00543 0.00180 -0.01126
Br13 -0.04384 -0.00798 0.06612
Br14 -0.00206 -0.00379 -0.00061
Br15 0.00174 0.00105 0.00407
Br16 0.00041 -0.00052 0.00010
Br17 0.00066 -0.00219 0.00034
Br18 -0.00141 -0.00175 0.00132
Br19 0.00030 -0.00016 0.00088
Br20 -0.00038 0.00032 -0.00050
Br21 -0.09415 -0.03227 0.00099
Br22 0.02429 0.00848 0.00783
Br23 0.00021 -0.00043 0.00126
Br24 0.00005 -0.00029 0.00143
Br25 0.00157 0.00086 -0.00281
Br26 -0.00070 0.00049 -0.00113
Br27 0.00044 0.00028 -0.00041
Br28 0.00118 0.00193 -0.00665
Br29 -0.00159 -0.00104 -0.00039
Br30 0.00032 -0.00020 -0.00061
Br31 0.00186 0.00035 -0.00015
Br32 -0.00314 -0.00018 -0.00056
Br33 0.00108 -0.00075 -0.00115
Br34 -0.00132 -0.00061 -0.00083
Br35 0.00266 0.00073 -0.00042
Br36 -0.00070 -0.00069 0.00053
Pd1 0.00232 0.00128 -0.00103
Pd2 0.01489 0.01558 -0.00752
Hg1 -0.00238 0.00077 0.00153
Hg2 0.17086 0.05542 0.00128
Hg3 0.00146 0.00095 -0.00137
Hg4 -0.00084 0.00063 -0.00165
Hg5 0.00210 0.00033 0.00609
Hg6 0.00095 -0.00105 0.00118

Hg2 moved by -0.00515 0.01409 -0.00001
Na1 -0.00074 0.00093 -0.00023
Na2 0.00148 0.00139 -0.00015
Na3 -0.00155 -0.00405 0.00428
Na4 -0.00342 0.00049 0.00140
Na5 -0.00267 -0.00224 -0.00035
Na6 0.00228 0.00076 0.00016
Na7 -0.00055 0.00025 0.00070
Na8 0.00343 0.00036 0.00001
Na9 0.00238 0.00064 -0.00088
Ca1 -0.00080 0.00077 0.00003
Cu1 -0.00232 -0.00115 -0.00143
Cu2 -0.01019 0.00847 -0.00191
Cu3 0.00106 0.00349 0.00019
Cu4 0.00220 -0.00138 0.00289
Cu5 -0.00073 0.00007 0.00068
Cu6 0.01739 0.00874 -0.04387
Cu7 -0.00359 -0.00069 0.00153
Cu8 0.00107 -0.00033 -0.00088
Cu9 -0.00097 -0.00024 0.00052
Br1 0.00060 -0.00001 -0.00034
Br2 -0.00151 -0.00060 0.00003
Br3 0.00148 -0.04003 -0.00733
Br4 0.00117 0.00042 -0.00045
Br5 0.00187 0.00302 0.00045
Br6 -0.00193 0.00256 0.00282
Br7 -0.00057 0.00150 0.00414
Br8 -0.00059 -0.00155 -0.00089
Br9 0.00094 -0.00073 -0.00004
Br10 0.00545 0.00019 -0.00051
Br11 -0.01709 0.01695 -0.02439
Br12 0.00444 0.00127 -0.01030
Br13 -0.04385 -0.00747 0.06581
Br14 -0.00218 -0.00428 -0.00084
Br15 0.00205 0.00104 0.00534
Br16 0.00026 -0.00046 0.00023
Br17 0.00095 -0.00277 0.00038
Br18 -0.00144 -0.00125 0.00062
Br19 0.00029 -0.00031 0.00070
Br20 -0.00048 0.00034 -0.00063
Br21 -0.00060 0.00209 0.00160
Br22 0.02487 0.00830 0.00814
Br23 0.00015 -0.00035 0.00127
Br24 0.00027 -0.00065 0.00228
Br25 0.00130 0.00111 -0.00114
Br26 -0.00150 0.00044 -0.00040
Br27 0.00022 -0.00029 0.00020
Br28 -0.00089 0.00446 -0.01180
Br29 -0.00166 -0.00152 0.00014
Br30 0.00045 -0.00003 -0.00079
Br31 0.00038 0.00127 -0.00046
Br32 -0.00225 0.00136 0.00228
Br33 0.00127 -0.00070 -0.00138
Br34 -0.00145 -0.00088 -0.00079
Br35 0.00214 -0.00013 -0.00086
Br36 0.00003 -0.00166 0.00073
Pd1 0.00114 0.00295 -0.00192
Pd2 0.01288 0.01746 -0.00906
Hg1 -0.00119 0.00035 0.00128
Hg2 0.00696 -0.02013 0.00971
Hg3 0.00153 0.00110 -0.00041
Hg4 -0.00073 0.00035 -0.00164
Hg5 0.00187 0.00074 0.00447
Hg6 0.00118 0.00023 0.00107

Hg2 moved by 0.00515 -0.01409 0.00001
Na1 -0.00001 -0.00077 -0.00028
Na2 -0.00243 -0.00050 0.00129
Na3 0.00366 -0.00150 0.00295
Na4 -0.00294 -0.00134 0.00142
Na5 0.00125 0.00100 -0.00081
Na6 -0.00297 -0.00032 -0.00160
Na7 -0.00028 0.00017 0.00067
Na8 -0.00209 0.00044 -0.00124
Na9 0.00143 0.00056 -0.00002
Ca1 -0.00035 0.00060 -0.00054
Cu1 0.00208 0.00072 0.00266
Cu2 -0.01004 0.00781 -0.00188
Cu3 0.00051 -0.00210 0.00038
Cu4 -0.00118 0.00126 0.00595
Cu5 -0.00041 -0.00001 0.00050
Cu6 0.02046 0.00553 -0.04385
Cu7 -0.00283 -0.00110 0.00237
Cu8 0.00034 0.00000 -0.00149
Cu9 -0.00037 -0.00002 0.00047
Br1 0.00188 0.00046 0.00054
Br2 -0.00148 0.00069 0.00048
Br3 0.00121 -0.03642 -0.00791
Br4 0.00134 0.00030 -0.00063
Br5 0.00035 0.00212 -0.00031
Br6 -0.00077 -0.00262 -0.00026
Br7 -0.00001 -0.00059 -0.00300
Br8 -0.00046 -0.00188 -0.00103
Br9 0.00045 -0.00133 -0.00017
Br10 0.00462 0.00114 -0.00021
Br11 -0.01313 0.01059 -0.01447
Br12 0.00425 0.00137 -0.01110
Br13 -0.04403 -0.00767 0.06631
Br14 -0.00142 -0.00420 -0.00040
Br15 0.00087 0.00095 0.00162
Br16 0.00015 -0.00045 -0.00024
Br17 0.00110 -0.00267 0.00095
Br18 -0.00164 -0.00200 0.00061
Br19 0.00034 0.00004 0.00101
Br20 0.00018 0.00033 -0.00019
Br21 0.00093 -0.00156 -0.00286
Br22 0.02279 0.00910 0.00755
Br23 0.00004 -0.00051 0.00096
Br24 -0.00044 0.00019 -0.00032
Br25 0.00322 0.00056 -0.00185
Br26 -0.00115 0.00023 0.00019
Br27 0.00016 -0.00046 0.00078
Br28 0.00042 -0.00345 0.00673
Br29 -0.00127 -0.00109 -0.00055
Br30 -0.00054 -0.00001 -0.00012
Br31 0.00083 0.00031 0.00024
Br32 -0.00121 -0.00167 -0.00555
Br33 0.00023 -0.00031 -0.00033
Br34 -0.00031 -0.00020 -0.00049
Br35 0.00227 0.00034 -0.00075
Br36 -0.00186 0.00135 0.00024
Pd1 0.00235 -0.00399 0.00098
Pd2 0.01659 0.01112 -0.00464
Hg1 -0.00047 0.00051 0.00087
Hg2 -0.00366 0.01862 -0.00484
Hg3 0.00062 0.00144 -0.00110
Hg4 -0.00022 0.00074 -0.00124
Hg5 0.00431 0.00010 0.00684
Hg6 -0.00127 0.00005 0.00074

Hg2 moved by -0.00390 -0.00590 0.01323
Na1 -0.00033 -0.00020 -0.00066
Na2 -0.00271 -0.00284 0.00219
Na3 -0.00087 -0.00140 0.00440
Na4 -0.00341 -0.00062 0.00148
Na5 -0.00293 0.00078 0.00075
Na6 0.00070 -0.00046 -0.00290
Na7 -0.00045 0.00036 0.00130
Na8 0.00230 0.00060 -0.00217
Na9 0.00150 0.00004 0.00063
Ca1 -0.00064 0.00108 0.00077
Cu1 0.00382 0.00154 0.00413
Cu2 -0.01039 0.00758 -0.00183
Cu3 -0.00070 -0.00392 -0.00049
Cu4 -0.00118 0.00107 0.00780
Cu5 -0.00044 0.00030 0.00094
Cu6 0.02248 0.00495 -0.04452
Cu7 -0.00246 -0.00118 0.00253
Cu8 0.00086 -0.00008 -0.00108
Cu9 -0.00055 -0.00001 0.00010
Br1 0.00104 0.00019 0.00005
Br2 -0.00202 -0.00022 0.00064
Br3 0.00107 -0.03821 -0.00670
Br4 0.00143 0.00051 -0.00006
Br5 -0.00054 0.00199 -0.00054
Br6 -0.03315 -0.01159 0.00380
Br7 -0.00100 0.00086 0.00370
Br8 -0.00005 -0.00173 -0.00078
Br9 0.00013 -0.00147 -0.00035
Br10 0.00478 0.00167 0.00009
Br11 -0.01277 0.00938 -0.00985
Br12 0.00465 0.00146 -0.01151
Br13 -0.04432 -0.00748 0.06610
Br14 -0.00209 -0.00478 -0.00088
Br15 0.00046 0.00080 0.00078
Br16 0.00017 -0.00043 -0.00025
Br17 0.00079 -0.00198 0.00056
Br18 -0.00221 -0.00228 0.00040
Br19 0.00023 -0.00020 0.00025
Br20 -0.00007 0.00039 -0.00080
Br21 -0.04010 -0.01238 -0.00078
Br22 0.02199 0.00936 0.00719
Br23 0.00008 -0.00045 0.00072
Br24 -0.00086 0.00048 -0.00112
Br25 0.00363 0.00098 -0.00305
Br26 -0.00010 0.00073 -0.00041
Br27 0.00025 -0.00019 0.00064
Br28 0.00370 -0.00787 0.01569
Br29 -0.00116 -0.00066 -0.00089
Br30 0.00006 -0.00017 -0.00060
Br31 0.00126 0.00022 0.00074
Br32 -0.00227 -0.00002 0.00081
Br33 0.00108 -0.00080 -0.00125
Br34 0.00044 0.00049 -0.00089
Br35 0.00238 0.00064 -0.00032
Br36 -0.00082 0.00020 0.00164
Pd1 0.00213 0.00019 -0.00308
Pd2 0.01498 0.01434 -0.00910
Hg1 -0.00143 0.00049 0.00068
Hg2 0.06852 0.03733 -0.03145
Hg3 0.00137 0.00182 -0.00059
Hg4 -0.00030 0.00055 -0.00121
Hg5 0.00485 0.00056 0.00770
Hg6 -0.00079 -0.00031 0.00095

Hg2 moved by 0.00390 0.00590 -0.01323
Na1 -0.00042 0.00035 0.00014
Na2 0.00179 0.00377 -0.00104
Na3 0.00300 -0.00410 0.00282
Na4 -0.00295 -0.00023 0.00134
Na5 0.00150 -0.00206 -0.00190
Na6 -0.00143 0.00090 0.00145
Na7 -0.00037 0.00004 0.00006
Na8 -0.00093 0.00018 0.00095
Na9 0.00232 0.00116 -0.00153
Ca1 -0.00051 0.00031 -0.00128
Cu1 -0.00402 -0.00196 -0.00285
Cu2 -0.00984 0.00871 -0.00195
Cu3 0.00224 0.00526 0.00103
Cu4 0.00222 -0.00121 0.00099
Cu5 -0.00069 -0.00024 0.00026
Cu6 0.01532 0.00936 -0.04317
Cu7 -0.00396 -0.00061 0.00138
Cu8 0.00056 -0.00025 -0.00129
Cu9 -0.00077 -0.00024 0.00089
Br1 0.00145 0.00027 0.00016
Br2 -0.00098 0.00030 -0.00012
Br3 0.00163 -0.03824 -0.00855
Br4 0.00108 0.00021 -0.00102
Br5 0.00275 0.00315 0.00068
Br6 0.03156 0.01185 -0.00092
Br7 0.00035 0.00016 -0.00236
Br8 -0.00100 -0.00169 -0.00114
Br9 0.00125 -0.00060 0.00013
Br10 0.00528 -0.00034 -0.00082
Br11 -0.01767 0.01844 -0.02948
Br12 0.00403 0.00118 -0.00989
Br13 -0.04355 -0.00767 0.06602
Br14 -0.00152 -0.00371 -0.00037
Br15 0.00246 0.00118 0.00615
Br16 0.00025 -0.00049 0.00024
Br17 0.00127 -0.00345 0.00078
Br18 -0.00086 -0.00096 0.00084
Br19 0.00040 -0.00006 0.00147
Br20 -0.00023 0.00029 -0.00003
Br21 0.03935 0.01272 -0.00098
Br22 0.02570 0.00804 0.00850
Br23 0.00011 -0.00041 0.00151
Br24 0.00069 -0.00093 0.00310
Br25 0.00087 0.00070 0.00007
Br26 -0.00253 -0.00007 0.00020
Br27 0.00013 -0.00056 0.00035
Br28 -0.00377 0.00834 -0.01990
Br29 -0.00177 -0.00195 0.00047
Br30 -0.00016 0.00012 -0.00030
Br31 -0.00005 0.00136 -0.00095
Br32 -0.00112 -0.00050 -0.00433
Br33 0.00043 -0.00020 -0.00047
Br34 -0.00218 -0.00156 -0.00039
Br35 0.00202 -0.00042 -0.00129
Br36 -0.00101 -0.00050 -0.00067
Pd1 0.00135 -0.00118 0.00213
Pd2 0.01452 0.01419 -0.00457
Hg1 -0.00024 0.00036 0.00146
Hg2 -0.06550 -0.03861 0.03613
Hg3 0.00077 0.00072 -0.00091
Hg4 -0.00066 0.00054 -0.00168
Hg5 0.00134 0.00030 0.00363
Hg6 0.00069 0.00058 0.00084

Hg3 moved by 0.01500 0.00002 0.00002
Na1 -0.00024 0.00012 -0.00055
Na2 -0.00086 0.00143 -0.00045
Na3 0.00120 -0.00272 0.00391
Na4 -0.00044 0.00073 -0.00140
Na5 -0.00009 -0.00165 -0.00169
Na6 -0.00085 0.00025 -0.00065
Na7 0.00047 -0.00081 0.00170
Na8 0.00058 0.00230 0.00509
Na9 0.00144 0.00160 0.00053
Ca1 0.00671 0.00384 0.00542
Cu1 -0.00042 -0.00044 0.00034
Cu2 -0.01011 0.00814 -0.00160
Cu3 0.00095 0.00074 0.00033
Cu4 0.00130 0.00058 0.00454
Cu5 0.00264 0.00059 -0.00256
Cu6 0.01925 0.00718 -0.04359
Cu7 -0.00321 -0.00099 0.00182
Cu8 0.00188 0.00047 -0.00255
Cu9 -0.00007 -0.00004 0.00045
Br1 0.00194 0.00034 0.00090
Br2 -0.00196 -0.00002 0.00066
Br3 0.00109 -0.03806 -0.00774
Br4 0.00400 0.00040 -0.00276
Br5 0.00134 0.00273 0.00026
Br6 -0.00138 -0.00016 0.00129
Br7 -0.00100 0.00025 0.00041
Br8 0.00019 -0.00113 -0.00149
Br9 0.00066 -0.00098 0.00080
Br10 0.00460 0.00040 -0.00001
Br11 -0.01561 0.01330 -0.01970
Br12 0.00564 0.00216 -0.01181
Br13 -0.04389 -0.00766 0.06607
Br14 0.01198 -0.00499 0.00121
Br15 0.00306 0.00209 0.00457
Br16 -0.00222 -0.00038 0.00062
Br17 0.00100 -0.00270 0.00029
Br18 0.00246 0.00287 0.00138
Br19 0.00214 -0.00060 0.01127
Br20 -0.00098 -0.00018 -0.00018
Br21 0.00058 0.00025 -0.00085
Br22 0.02379 0.00936 0.00804
Br23 0.00087 0.00021 0.00156
Br24 -0.00062 -0.00087 0.00112
Br25 0.00191 0.00080 -0.00160
Br26 -0.00225 -0.00022 -0.00075
Br27 0.00010 -0.00040 0.00151
Br28 -0.00015 0.00034 -0.00229
Br29 -0.00059 -0.00208 -0.00050
Br30 -0.00079 0.00009 -0.00131
Br31 0.00036 0.00085 -0.00012
Br32 -0.00185 0.00036 -0.00262
Br33 -0.00011 0.00068 -0.00127
Br34 -0.00113 -0.00074 -0.00063
Br35 0.00211 0.00002 -0.00096
Br36 -0.00102 0.00000 0.00034
Pd1 0.00201 -0.00068 -0.00002
Pd2 0.01501 0.01368 -0.00626
Hg1 0.00019 0.00017 0.00035
Hg2 0.00130 -0.00036 0.00289
Hg3 -0.02670 -0.00229 -0.01615
Hg4 -0.00476 -0.00127 -0.00130
Hg5 -0.00116 -0.00788 0.00595
Hg6 -0.00027 0.00091 -0.00026

Hg3 moved by -0.01500 -0.00002 -0.00002
Na1 -0.00051 0.00003 0.00004
Na2 -0.00011 -0.00051 0.00158
Na3 0.00094 -0.00277 0.00335
Na4 -0.00590 -0.00159 0.00428
Na5 -0.00134 0.00037 0.00053
Na6 0.00011 0.00023 -0.00075
Na7 -0.00130 0.00123 -0.00037
Na8 0.00077 -0.00151 -0.00629
Na9 0.00238 -0.00041 -0.00144
Ca1 -0.00785 -0.00250 -0.00609
Cu1 0.00017 0.00001 0.00089
Cu2 -0.01012 0.00815 -0.00218
Cu3 0.00062 0.00066 0.00023
Cu4 -0.00030 -0.00070 0.00430
Cu5 -0.00372 -0.00052 0.00370
Cu6 0.01860 0.00709 -0.04412
Cu7 -0.00321 -0.00081 0.00209
Cu8 -0.00047 -0.00079 0.00018
Cu9 -0.00125 -0.00022 0.00055
Br1 0.00055 0.00012 -0.00069
Br2 -0.00105 0.00011 -0.00016
Br3 0.00160 -0.03837 -0.00751
Br4 -0.00160 0.00033 0.00148
Br5 0.00088 0.00242 -0.00011
Br6 -0.00119 0.00012 0.00127
Br7 0.00035 0.00081 0.00093
Br8 -0.00125 -0.00230 -0.00041
Br9 0.00074 -0.00108 -0.00101
Br10 0.00546 0.00091 -0.00072
Br11 -0.01458 0.01422 -0.01902
Br12 0.00305 0.00048 -0.00958
Br13 -0.04398 -0.00749 0.06605
Br14 -0.01463 -0.00383 -0.00229
Br15 -0.00011 -0.00010 0.00241
Br16 0.00262 -0.00052 -0.00061
Br17 0.00105 -0.00273 0.00104
Br18 -0.00552 -0.00594 -0.00016
Br19 -0.00155 0.00036 -0.00929
Br20 0.00069 0.00084 -0.00064
Br21 -0.00047 0.00018 -0.00041
Br22 0.02388 0.00804 0.00765
Br23 -0.00068 -0.00108 0.00069
Br24 0.00045 0.00043 0.00083
Br25 0.00262 0.00087 -0.00138
Br26 -0.00042 0.00088 0.00054
Br27 0.00028 -0.00034 -0.00052
Br28 -0.00034 0.00070 -0.00305
Br29 -0.00239 -0.00057 0.00009
Br30 0.00068 -0.00013 0.00041
Br31 0.00085 0.00073 -0.00012
Br32 -0.00154 -0.00088 -0.00090
Br33 0.00156 -0.00167 -0.00043
Br34 -0.00063 -0.00035 -0.00065
Br35 0.00230 0.00019 -0.00067
Br36 -0.00081 -0.00031 0.00062
Pd1 0.00147 -0.00033 -0.00093
Pd2 0.01450 0.01485 -0.00740
Hg1 -0.00184 0.00065 0.00182
Hg2 0.00208 -0.00105 0.00214
Hg3 0.02812 0.00504 0.01443
Hg4 0.00383 0.00236 -0.00161
Hg5 0.00730 0.00863 0.00534
Hg6 0.00016 -0.00062 0.00207

Hg3 moved by -0.00515 0.01409 -0.00001
Na1 -0.00047 0.00022 -0.00043
Na2 -0.00024 0.00147 -0.00005
Na3 0.00110 -0.00267 0.00371
Na4 -0.00307 -0.00198 0.00136
Na5 -0.00139 -0.00030 0.00005
Na6 -0.00024 -0.00005 -0.00078
Na7 -0.00103 0.00056 0.00011
Na8 0.00262 -0.00259 0.00030
Na9 0.00230 0.00172 0.00020
Ca1 0.00019 -0.00304 -0.00023
Cu1 -0.00028 0.00000 0.00127
Cu2 -0.01033 0.00820 -0.00243
Cu3 0.00073 0.00080 0.00009
Cu4 0.00113 0.00007 0.00429
Cu5 -0.00256 -0.00107 0.00268
Cu6 0.01875 0.00774 -0.04383
Cu7 -0.00332 -0.00014 0.00194
Cu8 0.00300 0.00045 -0.00362
Cu9 -0.00102 -0.00017 0.00074
Br1 0.00156 0.00043 0.00102
Br2 -0.00139 0.00012 0.00007
Br3 0.00117 -0.03848 -0.00730
Br4 -0.00009 0.00299 0.00204
Br5 0.00130 0.00245 -0.00011
Br6 -0.00129 -0.00001 0.00113
Br7 -0.00008 0.00088 0.00075
Br8 0.00016 -0.00240 -0.00178
Br9 0.00093 -0.00091 -0.00080
Br10 0.00512 0.00078 -0.00006
Br11 -0.01552 0.01279 -0.02011
Br12 0.00413 0.00056 -0.00994
Br13 -0.04390 -0.00761 0.06609
Br14 -0.00928 -0.00289 -0.00152
Br15 0.00122 -0.00018 0.00301
Br16 0.00118 -0.00092 -0.00063
Br17 0.00121 -0.00270 0.00098
Br18 0.00228 0.00658 0.00260
Br19 -0.00103 0.00125 0.00137
Br20 -0.00091 0.00145 -0.00028
Br21 -0.00021 0.00009 -0.00100
Br22 0.02462 0.00714 0.00768
Br23 0.00090 -0.00110 0.00200
Br24 -0.00048 -0.00166 0.00111
Br25 0.00263 0.00006 -0.00143
Br26 -0.00117 0.00040 -0.00043
Br27 0.00029 -0.00076 0.00043
Br28 -0.00037 0.00057 -0.00308
Br29 -0.00235 -0.00069 -0.00064
Br30 -0.00016 0.00032 -0.00031
Br31 0.00065 0.00081 -0.00044
Br32 -0.00165 -0.00038 -0.00192
Br33 0.00117 0.00067 -0.00038
Br34 -0.00109 -0.00069 -0.00059
Br35 0.00204 0.00042 -0.00032
Br36 -0.00089 -0.00029 0.00067
Pd1 0.00149 -0.00047 -0.00065
Pd2 0.01490 0.01444 -0.00713
Hg1 -0.00099 0.00085 0.00151
Hg2 0.00212 -0.00088 0.00303
Hg3 0.00678 -0.01601 -0.00333
Hg4 -0.00454 0.00557 -0.00123
Hg5 0.00276 0.00797 0.00486
Hg6 0.00088 0.00026 -0.00035

Hg3 moved by 0.00515 -0.01409 0.00001
Na1 -0.00028 -0.00007 -0.00009
Na2 -0.00074 -0.00055 0.00118
Na3 0.00104 -0.00281 0.00355
Na4 -0.00324 0.00114 0.00147
Na5 -0.00004 -0.00099 -0.00122
Na6 -0.00050 0.00053 -0.00063
Na7 0.00020 -0.00015 0.00124
Na8 -0.00130 0.00331 -0.00156
Na9 0.00152 -0.00052 -0.00111
Ca1 -0.00122 0.00445 -0.00032
Cu1 0.00003 -0.00042 -0.00004
Cu2 -0.00990 0.00809 -0.00135
Cu3 0.00083 0.00060 0.00046
Cu4 -0.00013 -0.00020 0.00455
Cu5 0.00144 0.00113 -0.00150
Cu6 0.01910 0.00654 -0.04388
Cu7 -0.00310 -0.00165 0.00197
Cu8 -0.00158 -0.00077 0.00123
Cu9 -0.00030 -0.00009 0.00025
Br1 0.00094 0.00003 -0.00080
Br2 -0.00162 -0.00003 0.00044
Br3 0.00153 -0.03796 -0.00795
Br4 0.00256 -0.00232 -0.00337
Br5 0.00093 0.00270 0.00026
Br6 -0.00129 -0.00003 0.00143
Br7 -0.00057 0.00019 0.00060
Br8 -0.00121 -0.00103 -0.00012
Br9 0.00047 -0.00114 0.00058
Br10 0.00494 0.00053 -0.00067
Br11 -0.01467 0.01472 -0.01862
Br12 0.00455 0.00207 -0.01145
Br13 -0.04398 -0.00754 0.06603
Br14 0.00606 -0.00566 0.00032
Br15 0.00171 0.00216 0.00395
Br16 -0.00079 0.00001 0.00063
Br17 0.00084 -0.00273 0.00035
Br18 -0.00507 -0.00941 -0.00136
Br19 0.00158 -0.00153 0.00076
Br20 0.00060 -0.00078 -0.00054
Br21 0.00032 0.00035 -0.00027
Br22 0.02304 0.01025 0.00801
Br23 -0.00070 0.00024 0.00024
Br24 0.00030 0.00121 0.00084
Br25 0.00190 0.00162 -0.00155
Br26 -0.00151 0.00025 0.00021
Br27 0.00009 0.00002 0.00056
Br28 -0.00012 0.00047 -0.00225
Br29 -0.00058 -0.00194 0.00023
Br30 0.00005 -0.00036 -0.00060
Br31 0.00056 0.00077 0.00020
Br32 -0.00174 -0.00014 -0.00161
Br33 0.00033 -0.00165 -0.00133
Br34 -0.00067 -0.00039 -0.00069
Br35 0.00236 -0.00021 -0.00130
Br36 -0.00094 -0.00002 0.00029
Pd1 0.00199 -0.00054 -0.00030
Pd2 0.01461 0.01408 -0.00653
Hg1 -0.00065 -0.00002 0.00066
Hg2 0.00126 -0.00052 0.00200
Hg3 -0.00524 0.01827 0.00160
Hg4 0.00354 -0.00441 -0.00167
Hg5 0.00344 -0.00720 0.00645
Hg6 -0.00097 0.00003 0.00214

Hg3 moved by -0.00390 -0.00590 0.01323
Na1 -0.00054 -0.00025 0.00065
Na2 -0.00071 -0.00076 0.00106
Na3 0.00123 -0.00252 0.00432
Na4 -0.00876 -0.00175 0.00234
Na5 -0.00111 -0.00015 -0.00064
Na6 -0.00060 0.00004 0.00023
Na7 -0.00014 0.00027 0.00017
Na8 0.00566 0.00386 -0.00191
Na9 0.00219 0.00013 -0.00146
Ca1 0.00504 0.00399 -0.00507
Cu1 -0.00023 0.00011 0.00086
Cu2 -0.00992 0.00789 -0.00127
Cu3 0.00093 0.00094 0.00075
Cu4 -0.00020 -0.00050 0.00431
Cu5 -0.00078 0.00047 0.00000
Cu6 0.01884 0.00675 -0.04408
Cu7 -0.00320 -0.00109 0.00201
Cu8 -0.00075 -0.00093 -0.00006
Cu9 -0.00073 -0.00015 0.00122
Br1 0.00189 0.00069 -0.00060
Br2 -0.00050 0.00015 0.00001
Br3 0.00153 -0.03777 -0.00784
Br4 -0.01394 -0.00138 0.09989
Br5 0.00132 0.00257 -0.00011
Br6 -0.00090 0.00009 0.00114
Br7 -0.00038 0.00051 0.00066
Br8 -0.00095 -0.00229 0.00046
Br9 0.00120 -0.00105 -0.00033
Br10 0.00581 0.00115 -0.00082
Br11 -0.01463 0.01436 -0.01865
Br12 0.00351 0.00178 -0.01016
Br13 -0.04394 -0.00756 0.06608
Br14 0.00003 -0.00583 -0.00002
Br15 0.00142 0.00065 0.00385
Br16 -0.00019 -0.00047 0.00037
Br17 0.00053 -0.00289 0.00050
Br18 -0.00479 -0.00659 -0.00027
Br19 0.01445 0.00519 0.09922
Br20 0.00049 0.00006 -0.00028
Br21 -0.00101 -0.00051 -0.00086
Br22 0.02344 0.00910 0.00814
Br23 -0.00071 0.00016 0.00127
Br24 0.00029 0.00057 0.00102
Br25 0.00227 0.00121 -0.00127
Br26 -0.00264 -0.00066 -0.00038
Br27 0.00016 -0.00027 -0.00170
Br28 -0.00039 0.00034 -0.00309
Br29 -0.00118 -0.00155 0.00264
Br30 -0.00091 -0.00007 -0.00080
Br31 0.00062 0.00058 -0.00055
Br32 -0.00185 -0.00001 -0.00255
Br33 0.00072 -0.00105 0.00175
Br34 -0.00109 -0.00051 -0.00088
Br35 0.00243 0.00022 -0.00150
Br36 -0.00104 -0.00010 0.00031
Pd1 0.00170 -0.00055 -0.00087
Pd2 0.01448 0.01384 -0.00670
Hg1 -0.00042 0.00140 0.00219
Hg2 0.00221 -0.00025 0.00269
Hg3 -0.00243 0.00279 -0.19746
Hg4 0.00307 -0.00082 -0.00410
Hg5 0.00492 -0.00039 0.00347
Hg6 -0.00083 -0.00121 0.00271

Hg3 moved by 0.00390 0.00590 -0.01323
Na1 -0.00022 0.00040 -0.00117
Na2 -0.00027 0.00168 0.00006
Na3 0.00091 -0.00296 0.00294
Na4 0.00237 0.00089 0.00050
Na5 -0.00033 -0.00114 -0.00054
Na6 -0.00014 0.00043 -0.00164
Na7 -0.00068 0.00013 0.00120
Na8 -0.00427 -0.00311 0.00063
Na9 0.00162 0.00107 0.00055
Ca1 -0.00619 -0.00260 0.00454
Cu1 -0.00002 -0.00054 0.00038
Cu2 -0.01030 0.00840 -0.00251
Cu3 0.00064 0.00046 -0.00020
Cu4 0.00121 0.00038 0.00453
Cu5 -0.00036 -0.00041 0.00120
Cu6 0.01901 0.00753 -0.04362
Cu7 -0.00322 -0.00070 0.00190
Cu8 0.00218 0.00061 -0.00232
Cu9 -0.00059 -0.00011 -0.00022
Br1 0.00059 -0.00024 0.00082
Br2 -0.00250 -0.00006 0.00050
Br3 0.00117 -0.03868 -0.00740
Br4 0.01571 0.00251 -0.09479
Br5 0.00090 0.00257 0.00025
Br6 -0.00167 -0.00013 0.00142
Br7 -0.00027 0.00055 0.00070
Br8 -0.00010 -0.00114 -0.00235
Br9 0.00019 -0.00101 0.00010
Br10 0.00426 0.00018 0.00009
Br11 -0.01556 0.01316 -0.02007
Br12 0.00516 0.00085 -0.01122
Br13 -0.04393 -0.00759 0.06604
Br14 -0.00374 -0.00261 -0.00128
Br15 0.00150 0.00133 0.00312
Br16 0.00062 -0.00045 -0.00038
Br17 0.00152 -0.00254 0.00083
Br18 0.00179 0.00348 0.00163
Br19 -0.01525 -0.00642 -0.10217
Br20 -0.00079 0.00062 -0.00055
Br21 0.00111 0.00094 -0.00040
Br22 0.02422 0.00829 0.00754
Br23 0.00090 -0.00103 0.00097
Br24 -0.00047 -0.00102 0.00093
Br25 0.00226 0.00047 -0.00171
Br26 -0.00002 0.00133 0.00017
Br27 0.00022 -0.00047 0.00268
Br28 -0.00010 0.00070 -0.00225
Br29 -0.00178 -0.00108 -0.00307
Br30 0.00082 0.00002 -0.00011
Br31 0.00060 0.00100 0.00031
Br32 -0.00154 -0.00052 -0.00096
Br33 0.00079 0.00005 -0.00347
Br34 -0.00067 -0.00058 -0.00040
Br35 0.00197 -0.00001 -0.00012
Br36 -0.00080 -0.00021 0.00065
Pd1 0.00178 -0.00045 -0.00008
Pd2 0.01502 0.01469 -0.00698
Hg1 -0.00124 -0.00057 -0.00002
Hg2 0.00119 -0.00117 0.00233
Hg3 0.00680 0.00013 0.19437
Hg4 -0.00404 0.00192 0.00120
Hg5 0.00128 0.00125 0.00782
Hg6 0.00075 0.00150 -0.00090

Hg4 moved by 0.01500 0.00002 0.00002
Na1 -0.00085 0.00016 -0.00012
Na2 0.00001 -0.00020 -0.00020
Na3 0.00076 -0.00273 0.00353
Na4 -0.00362 0.00036 0.00051
Na5 0.00189 0.00033 -0.00372
Na6 -0.00029 0.00003 -0.00091
Na7 0.00327 0.00152 0.00360
Na8 0.00144 -0.00076 0.00186
Na9 0.00245 -0.00009 0.00035
Ca1 -0.00123 0.00268 0.00163
Cu1 -0.00019 -0.00034 0.00065
Cu2 -0.01011 0.00802 -0.00193
Cu3 0.00091 0.00056 0.00042
Cu4 0.00370 0.00093 0.00433
Cu5 -0.00031 -0.00005 0.00020
Cu6 0.01997 0.00735 -0.04257
Cu7 -0.00254 -0.00048 0.00060
Cu8 0.00325 0.00114 -0.00371
Cu9 -0.00028 -0.00030 0.00035
Br1 0.00232 0.00056 0.00128
Br2 -0.00170 -0.00018 0.00056
Br3 0.00107 -0.03865 -0.00790
Br4 0.00252 0.00111 -0.00168
Br5 0.00172 0.00278 0.00054
Br6 -0.00173 -0.00001 0.00157
Br7 -0.00082 0.00056 0.00062
Br8 0.00177 -0.00146 0.00154
Br9 0.00054 -0.00094 0.00007
Br10 0.00507 0.00063 -0.00029
Br11 -0.01652 0.01363 -0.01959
Br12 0.00503 0.00165 -0.01111
Br13 -0.04363 -0.00753 0.06582
Br14 -0.00174 -0.00284 -0.00066
Br15 0.00237 0.00150 0.00414
Br16 -0.00054 -0.00130 0.00014
Br17 0.00089 -0.00273 0.00054
Br18 0.01124 -0.00456 0.00094
Br19 0.00177 0.00057 0.00193
Br20 -0.00242 0.00042 -0.00010
Br21 0.00040 0.00024 -0.00107
Br22 0.02688 0.01259 0.00802
Br23 0.00348 -0.00030 0.01068
Br24 -0.00089 -0.00062 0.00102
Br25 0.00013 0.00121 -0.00167
Br26 -0.00145 0.00000 -0.00017
Br27 0.00017 -0.00049 0.00049
Br28 -0.00023 0.00049 -0.00246
Br29 -0.00123 -0.00125 -0.00024
Br30 -0.00035 -0.00026 -0.00081
Br31 0.00061 0.00062 0.00068
Br32 -0.00170 -0.00020 -0.00180
Br33 0.00223 -0.00171 -0.00164
Br34 -0.00156 -0.00075 -0.00101
Br35 0.00206 0.00014 -0.00076
Br36 -0.00117 0.00053 -0.00019
Pd1 0.00190 -0.00094 -0.00007
Pd2 0.01446 0.01430 -0.00652
Hg1 -0.00122 0.00106 0.00017
Hg2 0.00206 -0.00085 0.00277
Hg3 -0.00325 -0.00463 -0.00061
Hg4 -0.02692 -0.00046 -0.01336
Hg5 -0.00081 -0.00043 0.00570
Hg6 0.00092 0.00034 -0.00035

Hg4 moved by -0.01500 -0.00002 -0.00002
Na1 0.00008 -0.00001 -0.00039
Na2 -0.00098 0.00113 0.00134
Na3 0.00136 -0.00275 0.00373
Na4 -0.00274 -0.00122 0.00232
Na5 -0.00330 -0.00163 0.00260
Na6 -0.00044 0.00044 -0.00050
Na7 -0.00408 -0.00112 -0.00231
Na8 -0.00005 0.00150 -0.00308
Na9 0.00136 0.00130 -0.00128
Ca1 0.00008 -0.00130 -0.00217
Cu1 -0.00006 -0.00009 0.00058
Cu2 -0.01011 0.00826 -0.00185
Cu3 0.00066 0.00083 0.00014
Cu4 -0.00271 -0.00106 0.00452
Cu5 -0.00082 0.00010 0.00099
Cu6 0.01787 0.00695 -0.04514
Cu7 -0.00389 -0.00131 0.00331
Cu8 -0.00180 -0.00145 0.00129
Cu9 -0.00104 0.00004 0.00064
Br1 0.00017 -0.00009 -0.00105
Br2 -0.00131 0.00027 -0.00005
Br3 0.00163 -0.03779 -0.00734
Br4 0.00001 -0.00038 0.00059
Br5 0.00051 0.00236 -0.00038
Br6 -0.00086 -0.00003 0.00099
Br7 0.00016 0.00050 0.00072
Br8 -0.00303 -0.00196 -0.00386
Br9 0.00085 -0.00112 -0.00029
Br10 0.00500 0.00069 -0.00044
Br11 -0.01366 0.01388 -0.01915
Br12 0.00365 0.00098 -0.01028
Br13 -0.04424 -0.00762 0.06629
Br14 -0.00187 -0.00561 -0.00059
Br15 0.00056 0.00048 0.00284
Br16 0.00095 0.00039 -0.00014
Br17 0.00116 -0.00270 0.00079
Br18 -0.01349 0.00096 0.00027
Br19 -0.00113 -0.00082 -0.00019
Br20 0.00211 0.00027 -0.00072
Br21 -0.00030 0.00019 -0.00020
Br22 0.02081 0.00490 0.00767
Br23 -0.00332 -0.00054 -0.00823
Br24 0.00071 0.00016 0.00094
Br25 0.00437 0.00048 -0.00130
Br26 -0.00120 0.00066 -0.00004
Br27 0.00021 -0.00025 0.00048
Br28 -0.00026 0.00055 -0.00288
Br29 -0.00171 -0.00136 -0.00017
Br30 0.00025 0.00020 -0.00009
Br31 0.00061 0.00095 -0.00089
Br32 -0.00169 -0.00033 -0.00171
Br33 -0.00076 0.00067 -0.00007
Br34 -0.00021 -0.00033 -0.00027
Br35 0.00234 0.00007 -0.00086
Br36 -0.00068 -0.00081 0.00113
Pd1 0.00160 -0.00009 -0.00086
Pd2 0.01502 0.01424 -0.00716
Hg1 -0.00047 -0.00019 0.00199
Hg2 0.00133 -0.00057 0.00227
Hg3 0.00534 0.00709 -0.00091
Hg4 0.02543 0.00187 0.01068
Hg5 0.00700 0.00125 0.00559
Hg6 -0.00099 -0.00006 0.00215

Hg4 moved by -0.00515 0.01409 -0.00001
Na1 -0.00021 -0.00010 -0.00029
Na2 -0.00085 0.00086 0.00073
Na3 0.00117 -0.00278 0.00378
Na4 -0.00280 0.00042 0.00061
Na5 -0.00076 -0.00211 -0.00092
Na6 -0.00043 0.00042 -0.00048
Na7 -0.00060 -0.00131 0.00103
Na8 -0.00016 0.00125 -0.00234
Na9 0.00139 0.00093 -0.00070
Ca1 0.00026 0.00262 0.00136
Cu1 -0.00017 0.00002 0.00030
Cu2 -0.01016 0.00828 -0.00159
Cu3 0.00066 0.00064 0.00027
Cu4 -0.00114 -0.00093 0.00436
Cu5 -0.00073 0.00054 0.00081
Cu6 0.02045 0.00712 -0.04218
Cu7 -0.00183 -0.00048 0.00025
Cu8 -0.00093 -0.00160 0.00077
Cu9 -0.00069 0.00009 0.00069
Br1 0.00064 0.00014 -0.00072
Br2 -0.00155 0.00005 0.00050
Br3 0.00084 -0.03896 -0.00804
Br4 0.00116 -0.00053 0.00037
Br5 0.00140 0.00282 0.00035
Br6 -0.00129 -0.00002 0.00116
Br7 -0.00026 0.00052 0.00106
Br8 -0.00139 0.00246 0.00265
Br9 0.00079 -0.00119 -0.00023
Br10 0.00478 0.00050 -0.00041
Br11 -0.01482 0.01433 -0.01945
Br12 0.00470 0.00096 -0.01094
Br13 -0.04390 -0.00760 0.06591
Br14 -0.00112 -0.00638 -0.00059
Br15 0.00208 0.00044 0.00359
Br16 -0.00064 -0.00174 0.00001
Br17 0.00109 -0.00273 0.00068
Br18 -0.00979 0.00086 -0.00026
Br19 -0.00008 -0.00112 -0.00017
Br20 0.00133 0.00025 -0.00077
Br21 0.00012 0.00040 -0.00027
Br22 0.02788 0.01427 0.00823
Br23 -0.00037 0.00317 0.00126
Br24 -0.00026 0.00077 0.00116
Br25 0.00323 0.00151 -0.00131
Br26 -0.00174 0.00005 -0.00035
Br27 0.00010 -0.00012 0.00063
Br28 -0.00016 0.00050 -0.00241
Br29 -0.00134 -0.00233 -0.00013
Br30 -0.00016 -0.00005 -0.00098
Br31 0.00062 0.00045 -0.00035
Br32 -0.00182 -0.00001 -0.00206
Br33 0.00084 -0.00059 -0.00146
Br34 -0.00063 -0.00036 -0.00050
Br35 0.00232 -0.00004 -0.00124
Br36 -0.00079 -0.00038 0.00034
Pd1 0.00173 -0.00019 -0.00068
Pd2 0.01503 0.01418 -0.00649
Hg1 -0.00004 0.00025 0.00049
Hg2 0.00150 -0.00088 0.00231
Hg3 0.00084 0.00761 -0.00083
Hg4 0.00721 -0.01971 -0.00482
Hg5 0.00020 0.00474 0.00633
Hg6 -0.00074 -0.00019 0.00198

Hg4 moved by 0.00515 -0.01409 0.00001
Na1 -0.00056 0.00025 -0.00022
Na2 -0.00013 0.00006 0.00039
Na3 0.00095 -0.00270 0.00347
Na4 -0.00356 -0.00128 0.00222
Na5 -0.00061 0.00084 -0.00026
Na6 -0.00030 0.00005 -0.00094
Na7 -0.00017 0.00174 0.00032
Na8 0.00155 -0.00050 0.00109
Na9 0.00243 0.00026 -0.00021
Ca1 -0.00141 -0.00124 -0.00189
Cu1 -0.00007 -0.00046 0.00093
Cu2 -0.01006 0.00800 -0.00219
Cu3 0.00091 0.00075 0.00029
Cu4 0.00214 0.00080 0.00449
Cu5 -0.00040 -0.00049 0.00038
Cu6 0.01741 0.00716 -0.04550
Cu7 -0.00459 -0.00132 0.00364
Cu8 0.00236 0.00128 -0.00316
Cu9 -0.00062 -0.00035 0.00030
Br1 0.00186 0.00032 0.00094
Br2 -0.00146 0.00004 0.00001
Br3 0.00184 -0.03749 -0.00721
Br4 0.00136 0.00125 -0.00144
Br5 0.00083 0.00232 -0.00019
Br6 -0.00131 -0.00002 0.00141
Br7 -0.00040 0.00055 0.00029
Br8 0.00025 -0.00591 -0.00494
Br9 0.00060 -0.00087 0.00001
Br10 0.00529 0.00082 -0.00032
Br11 -0.01537 0.01319 -0.01929
Br12 0.00398 0.00167 -0.01044
Br13 -0.04397 -0.00754 0.06621
Br14 -0.00250 -0.00210 -0.00066
Br15 0.00086 0.00155 0.00337
Br16 0.00105 0.00082 -0.00001
Br17 0.00097 -0.00270 0.00065
Br18 0.00713 -0.00420 0.00150
Br19 0.00072 0.00086 0.00190
Br20 -0.00163 0.00043 -0.00005
Br21 -0.00001 0.00003 -0.00099
Br22 0.01996 0.00331 0.00746
Br23 0.00051 -0.00401 0.00140
Br24 0.00007 -0.00122 0.00079
Br25 0.00129 0.00018 -0.00167
Br26 -0.00091 0.00062 0.00014
Br27 0.00028 -0.00062 0.00033
Br28 -0.00032 0.00053 -0.00292
Br29 -0.00159 -0.00027 -0.00028
Br30 0.00006 0.00000 0.00008
Br31 0.00060 0.00112 0.00014
Br32 -0.00157 -0.00052 -0.00145
Br33 0.00066 -0.00043 -0.00025
Br34 -0.00115 -0.00073 -0.00079
Br35 0.00208 0.00025 -0.00038
Br36 -0.00106 0.00009 0.00060
Pd1 0.00176 -0.00084 -0.00026
Pd2 0.01445 0.01436 -0.00718
Hg1 -0.00165 0.00061 0.00166
Hg2 0.00190 -0.00053 0.00271
Hg3 0.00131 -0.00515 -0.00070
Hg4 -0.00867 0.02074 0.00187
Hg5 0.00596 -0.00385 0.00498
Hg6 0.00067 0.00047 -0.00017

Hg4 moved by -0.00390 -0.00590 0.01323
Na1 -0.00058 -0.00013 0.00063
Na2 -0.00087 0.00071 0.00056
Na3 0.00133 -0.00241 0.00439
Na4 -0.00346 -0.00144 0.00191
Na5 -0.00662 -0.00228 0.00098
Na6 -0.00038 0.00058 -0.00022
Na7 0.00281 0.00196 -0.00127
Na8 0.00142 0.00015 -0.00131
Na9 0.00222 0.00055 -0.00096
Ca1 -0.00019 -0.00011 -0.00234
Cu1 0.00009 -0.00068 0.00112
Cu2 -0.01020 0.00842 -0.00142
Cu3 0.00086 0.00032 0.00071
Cu4 -0.00030 -0.00029 0.00418
Cu5 -0.00055 -0.00008 0.00060
Cu6 0.01800 0.00744 -0.04555
Cu7 -0.00403 -0.00137 0.00260
Cu8 0.00016 0.00004 -0.00139
Cu9 -0.00059 0.00047 0.00128
Br1 0.00228 0.00057 0.00001
Br2 -0.00066 0.00058 -0.00019
Br3 0.00181 -0.03770 -0.00729
Br4 0.00048 0.00103 0.00047
Br5 0.00161 0.00291 -0.00004
Br6 0.00000 0.00018 0.00090
Br7 -0.00024 0.00100 0.00047
Br8 -0.00841 0.00068 0.12557
Br9 0.00094 -0.00097 -0.00035
Br10 0.00503 0.00065 -0.00050
Br11 -0.01470 0.01359 -0.01876
Br12 0.00386 0.00069 -0.01006
Br13 -0.04449 -0.00760 0.06646
Br14 -0.00222 -0.00400 -0.00039
Br15 0.00092 0.00154 0.00356
Br16 0.00073 0.00037 0.00017
Br17 0.00108 -0.00280 0.00061
Br18 -0.00361 -0.00211 0.00068
Br19 0.00000 -0.00050 0.00148
Br20 -0.00003 0.00035 -0.00017
Br21 -0.00130 -0.00027 -0.00066
Br22 0.02112 0.00511 0.00750
Br23 0.01596 -0.00006 0.11851
Br24 0.00041 -0.00038 0.00127
Br25 0.00294 0.00045 0.00007
Br26 -0.00156 0.00053 -0.00030
Br27 0.00010 0.00003 -0.00017
Br28 -0.00047 0.00090 -0.00346
Br29 -0.00160 -0.00094 0.00013
Br30 -0.00056 -0.00086 -0.00065
Br31 0.00033 0.00150 -0.00214
Br32 -0.00152 -0.00066 -0.00203
Br33 -0.00002 0.00004 0.00171
Br34 -0.00195 -0.00069 -0.00095
Br35 0.00242 -0.00020 -0.00136
Br36 -0.00122 0.00056 -0.00015
Pd1 0.00149 -0.00125 -0.00011
Pd2 0.01527 0.01444 -0.00712
Hg1 -0.00135 -0.00110 0.00281
Hg2 0.00180 -0.00070 0.00272
Hg3 0.00305 0.00123 -0.00330
Hg4 -0.00249 0.00233 -0.24421
Hg5 0.00583 -0.00044 0.00311
Hg6 -0.00017 0.00010 0.00159

Hg4 moved by 0.00390 0.00590 -0.01323
Na1 -0.00018 0.00028 -0.00114
Na2 -0.00011 0.00021 0.00055
Na3 0.00079 -0.00307 0.00286
Na4 -0.00291 0.00057 0.00091
Na5 0.00513 0.00099 -0.00212
Na6 -0.00036 -0.00010 -0.00119
Na7 -0.00363 -0.00155 0.00263
Na8 -0.00004 0.00061 0.00004
Na9 0.00159 0.00065 0.00005
Ca1 -0.00096 0.00149 0.00181
Cu1 -0.00033 0.00025 0.00011
Cu2 -0.01002 0.00787 -0.00236
Cu3 0.00071 0.00108 -0.00016
Cu4 0.00131 0.00016 0.00466
Cu5 -0.00058 0.00015 0.00059
Cu6 0.01986 0.00684 -0.04214
Cu7 -0.00238 -0.00042 0.00130
Cu8 0.00126 -0.00038 -0.00097
Cu9 -0.00073 -0.00073 -0.00029
Br1 0.00020 -0.00011 0.00019
Br2 -0.00233 -0.00049 0.00070
Br3 0.00088 -0.03875 -0.00796
Br4 0.00203 -0.00030 -0.00153
Br5 0.00061 0.00223 0.00019
Br6 -0.00257 -0.00022 0.00166
Br7 -0.00041 0.00006 0.00088
Br8 0.00713 -0.00329 -0.12020
Br9 0.00045 -0.00109 0.00013
Br10 0.00504 0.00067 -0.00023
Br11 -0.01549 0.01393 -0.01996
Br12 0.00482 0.00194 -0.01133
Br13 -0.04339 -0.00755 0.06565
Br14 -0.00139 -0.00449 -0.00086
Br15 0.00201 0.00044 0.00341
Br16 -0.00032 -0.00128 -0.00017
Br17 0.00098 -0.00263 0.00072
Br18 0.00044 -0.00111 0.00058
Br19 0.00063 0.00023 0.00024
Br20 -0.00026 0.00032 -0.00065
Br21 0.00139 0.00070 -0.00061
Br22 0.02658 0.01235 0.00827
Br23 -0.01733 -0.00160 -0.12229
Br24 -0.00060 -0.00006 0.00068
Br25 0.00159 0.00122 -0.00305
Br26 -0.00109 0.00014 0.00008
Br27 0.00028 -0.00077 0.00113
Br28 -0.00001 0.00014 -0.00187
Br29 -0.00134 -0.00166 -0.00054
Br30 0.00047 0.00081 -0.00026
Br31 0.00089 0.00008 0.00193
Br32 -0.00187 0.00013 -0.00148
Br33 0.00151 -0.00106 -0.00343
Br34 0.00019 -0.00040 -0.00033
Br35 0.00199 0.00041 -0.00026
Br36 -0.00062 -0.00085 0.00110
Pd1 0.00199 0.00023 -0.00083
Pd2 0.01422 0.01410 -0.00656
Hg1 -0.00032 0.00196 -0.00065
Hg2 0.00159 -0.00071 0.00230
Hg3 -0.00089 0.00132 0.00176
Hg4 0.00346 -0.00133 0.23991
Hg5 0.00035 0.00130 0.00820
Hg6 0.00009 0.00018 0.00023

Hg5 moved by 0.01500 0.00002 0.00002
Na1 -0.00028 0.00001 -0.00039
Na2 0.00219 0.00161 -0.00058
Na3 0.00105 -0.00291 0.00372
Na4 -0.00266 -0.00087 0.00092
Na5 -0.00112 -0.00025 -0.00077
Na6 0.00009 0.00020 -0.00092
Na7 -0.00067 0.00058 0.00089
Na8 0.00040 0.00101 0.00086
Na9 0.00447 0.00169 0.00079
Ca1 0.00089 -0.00024 0.00078
Cu1 -0.00236 -0.00102 0.00395
Cu2 -0.01276 0.00732 -0.00449
Cu3 0.00084 0.00128 0.00036
Cu4 0.00187 0.00022 0.00438
Cu5 0.00024 0.00095 -0.00116
Cu6 0.02231 0.00687 -0.04040
Cu7 -0.00100 0.00055 -0.00187
Cu8 0.00092 -0.00036 -0.00147
Cu9 -0.00097 0.00039 0.00017
Br1 0.00116 0.00039 0.00052
Br2 -0.00125 0.00002 0.00019
Br3 0.00052 -0.03827 -0.00837
Br4 0.00224 0.00092 -0.00161
Br5 0.00322 0.00329 0.00066
Br6 -0.00173 -0.00001 0.00106
Br7 -0.00059 0.00025 0.00018
Br8 0.00052 -0.00115 -0.00210
Br9 0.00108 -0.00120 0.00025
Br10 0.00450 0.00064 -0.00017
Br11 -0.01700 0.01459 -0.02017
Br12 0.00905 0.00323 -0.02868
Br13 -0.04342 -0.00717 0.06565
Br14 0.00281 0.00179 -0.00045
Br15 0.00341 0.00241 0.01693
Br16 -0.00107 -0.00138 0.00045
Br17 0.00146 -0.00299 0.00062
Br18 -0.00106 -0.00122 0.00080
Br19 0.00086 0.00037 0.00152
Br20 -0.00064 -0.00036 -0.00033
Br21 -0.00051 0.00025 -0.00105
Br22 0.03898 0.00098 0.00720
Br23 0.00106 0.00000 0.00218
Br24 -0.00196 0.00046 0.00180
Br25 0.00136 -0.00061 -0.00160
Br26 -0.00239 0.00008 -0.00040
Br27 0.00010 -0.00026 0.00049
Br28 -0.00131 0.00087 -0.00614
Br29 -0.00278 0.00026 -0.00096
Br30 0.00011 -0.00011 -0.00025
Br31 0.00053 0.00075 -0.00007
Br32 -0.00197 0.00025 -0.00215
Br33 0.00078 -0.00007 -0.00087
Br34 -0.00132 -0.00064 -0.00055
Br35 0.00127 0.00056 0.00239
Br36 -0.00090 -0.00029 0.00047
Pd1 0.00133 -0.00033 -0.00009
Pd2 0.01512 0.01369 -0.00579
Hg1 -0.00021 0.00028 -0.00062
Hg2 0.00270 -0.00165 0.00439
Hg3 -0.00314 -0.00064 -0.00080
Hg4 -0.00439 -0.00396 -0.00150
Hg5 -0.02100 -0.00002 0.01266
Hg6 0.00102 -0.00107 -0.00049

Hg5 moved by -0.01500 -0.00002 -0.00002
Na1 -0.00048 0.00014 -0.00012
Na2 -0.00316 -0.00070 0.00174
Na3 0.00108 -0.00258 0.00353
Na4 -0.00370 0.00002 0.00190
Na5 -0.00032 -0.00105 -0.00041
Na6 -0.00081 0.00027 -0.00049
Na7 -0.00016 -0.00016 0.00047
Na8 0.00098 -0.00026 -0.00213
Na9 -0.00063 -0.00049 -0.00173
Ca1 -0.00204 0.00164 -0.00132
Cu1 0.00211 0.00058 -0.00271
Cu2 -0.00749 0.00897 0.00070
Cu3 0.00073 0.00013 0.00019
Cu4 -0.00086 -0.00036 0.00446
Cu5 -0.00139 -0.00089 0.00236
Cu6 0.01559 0.00740 -0.04727
Cu7 -0.00538 -0.00233 0.00574
Cu8 0.00051 0.00002 -0.00091
Cu9 -0.00036 -0.00064 0.00082
Br1 0.00133 0.00007 -0.00032
Br2 -0.00175 0.00007 0.00031
Br3 0.00216 -0.03819 -0.00688
Br4 0.00027 -0.00019 0.00054
Br5 -0.00102 0.00187 -0.00049
Br6 -0.00086 -0.00003 0.00150
Br7 -0.00006 0.00081 0.00117
Br8 -0.00157 -0.00227 0.00019
Br9 0.00032 -0.00086 -0.00048
Br10 0.00556 0.00068 -0.00056
Br11 -0.01320 0.01294 -0.01856
Br12 -0.00029 -0.00056 0.00720
Br13 -0.04446 -0.00797 0.06646
Br14 -0.00651 -0.01015 -0.00080
Br15 -0.00046 -0.00041 -0.00985
Br16 0.00147 0.00045 -0.00045
Br17 0.00060 -0.00244 0.00071
Br18 -0.00203 -0.00201 0.00043
Br19 -0.00024 -0.00063 0.00020
Br20 0.00035 0.00105 -0.00050
Br21 0.00060 0.00018 -0.00021
Br22 0.00973 0.01578 0.00830
Br23 -0.00087 -0.00086 0.00006
Br24 0.00177 -0.00090 0.00016
Br25 0.00316 0.00228 -0.00137
Br26 -0.00027 0.00058 0.00019
Br27 0.00027 -0.00048 0.00048
Br28 0.00083 0.00017 0.00078
Br29 -0.00018 -0.00288 0.00056
Br30 -0.00020 0.00005 -0.00065
Br31 0.00069 0.00083 -0.00017
Br32 -0.00142 -0.00078 -0.00136
Br33 0.00073 -0.00093 -0.00085
Br34 -0.00044 -0.00045 -0.00073
Br35 0.00315 -0.00035 -0.00401
Br36 -0.00094 -0.00002 0.00050
Pd1 0.00215 -0.00067 -0.00086
Pd2 0.01438 0.01486 -0.00788
Hg1 -0.00145 0.00057 0.00279
Hg2 0.00070 0.00022 0.00065
Hg3 0.00533 0.00317 -0.00072
Hg4 0.00341 0.00501 -0.00141
Hg5 0.02613 0.00134 -0.00117
Hg6 -0.00109 0.00133 0.00230

Hg5 moved by -0.00515 0.01409 -0.00001
Na1 -0.00046 0.00018 -0.00011
Na2 -0.00059 -0.00041 0.00078
Na3 0.00100 -0.00263 0.00340
Na4 -0.00399 -0.00047 0.00179
Na5 -0.00023 -0.00007 -0.00074
Na6 -0.00048 0.00037 -0.00096
Na7 0.00008 0.00063 0.00079
Na8 0.00031 0.00266 0.00126
Na9 0.00165 -0.00016 -0.00058
Ca1 -0.00186 0.00106 -0.00102
Cu1 0.00041 -0.00059 0.00040
Cu2 -0.00982 0.00795 -0.00179
Cu3 0.00105 0.00075 0.00052
Cu4 0.00090 0.00087 0.00481
Cu5 0.00253 0.00102 -0.00276
Cu6 0.01638 0.00692 -0.04667
Cu7 -0.00520 -0.00292 0.00492
Cu8 0.00050 0.00066 -0.00123
Cu9 -0.00032 -0.00018 0.00012
Br1 0.00136 0.00010 0.00015
Br2 -0.00150 0.00007 0.00018
Br3 0.00191 -0.03768 -0.00734
Br4 0.00266 -0.00036 -0.00169
Br5 0.00011 0.00260 -0.00043
Br6 -0.00092 0.00001 0.00148
Br7 -0.00084 0.00006 -0.00001
Br8 -0.00083 -0.00287 -0.00059
Br9 0.00039 -0.00090 0.00062
Br10 0.00536 0.00083 -0.00046
Br11 -0.01406 0.01302 -0.01852
Br12 0.00366 0.00052 -0.00800
Br13 -0.04399 -0.00745 0.06641
Br14 0.00917 0.01275 0.00054
Br15 0.00199 -0.00012 0.00237
Br16 0.00019 0.00091 0.00054
Br17 0.00078 -0.00274 0.00025
Br18 -0.00065 -0.00434 0.00106
Br19 0.00155 -0.00035 0.00201
Br20 -0.00059 -0.00173 -0.00011
Br21 -0.00010 -0.00010 -0.00071
Br22 0.01057 0.01592 0.00850
Br23 -0.00023 -0.00120 0.00048
Br24 0.00146 -0.00121 0.00026
Br25 0.00130 0.00041 -0.00185
Br26 -0.00080 0.00068 0.00024
Br27 0.00028 -0.00050 0.00019
Br28 -0.00031 0.00038 -0.00303
Br29 -0.00068 -0.00112 0.00017
Br30 0.00008 -0.00008 -0.00015
Br31 0.00058 0.00096 0.00003
Br32 -0.00153 -0.00059 -0.00136
Br33 0.00101 -0.00140 -0.00091
Br34 -0.00079 -0.00060 -0.00080
Br35 0.00227 -0.00017 -0.00057
Br36 -0.00111 0.00012 0.00036
Pd1 0.00195 -0.00086 -0.00029
Pd2 0.01413 0.01428 -0.00721
Hg1 -0.00174 0.00028 0.00209
Hg2 0.00145 -0.00004 0.00220
Hg3 -0.00526 0.00670 -0.00180
Hg4 0.00006 0.00607 -0.00082
Hg5 0.00996 -0.02647 0.00264
Hg6 -0.00018 0.00057 0.00093

Hg5 moved by 0.00515 -0.01409 0.00001
Na1 -0.00029 -0.00003 -0.00040
Na2 -0.00034 0.00134 0.00035
Na3 0.00113 -0.00285 0.00385
Na4 -0.00238 -0.00039 0.00103
Na5 -0.00121 -0.00123 -0.00044
Na6 -0.00025 0.00011 -0.00046
Na7 -0.00091 -0.00021 0.00057
Na8 0.00107 -0.00189 -0.00251
Na9 0.00222 0.00138 -0.00034
Ca1 0.00071 0.00031 0.00050
Cu1 -0.00070 0.00013 0.00089
Cu2 -0.01046 0.00832 -0.00204
Cu3 0.00051 0.00066 0.00003
Cu4 0.00011 -0.00099 0.00403
Cu5 -0.00364 -0.00095 0.00392
Cu6 0.02150 0.00736 -0.04101
Cu7 -0.00121 0.00113 -0.00104
Cu8 0.00092 -0.00099 -0.00115
Cu9 -0.00101 -0.00006 0.00088
Br1 0.00113 0.00036 0.00006
Br2 -0.00150 0.00003 0.00032
Br3 0.00077 -0.03877 -0.00791
Br4 -0.00013 0.00109 0.00062
Br5 0.00213 0.00256 0.00057
Br6 -0.00167 -0.00006 0.00109
Br7 0.00018 0.00099 0.00136
Br8 -0.00021 -0.00055 -0.00131
Br9 0.00100 -0.00115 -0.00084
Br10 0.00470 0.00050 -0.00026
Br11 -0.01614 0.01450 -0.02021
Br12 0.00501 0.00208 -0.01384
Br13 -0.04387 -0.00769 0.06571
Br14 -0.01225 -0.02031 -0.00177
Br15 0.00091 0.00207 0.00495
Br16 0.00021 -0.00183 -0.00054
Br17 0.00128 -0.00268 0.00108
Br18 -0.00245 0.00109 0.00018
Br19 -0.00091 0.00008 -0.00028
Br20 0.00029 0.00239 -0.00071
Br21 0.00019 0.00053 -0.00056
Br22 0.03789 0.00118 0.00706
Br23 0.00043 0.00034 0.00176
Br24 -0.00165 0.00077 0.00170
Br25 0.00323 0.00126 -0.00113
Br26 -0.00187 -0.00002 -0.00046
Br27 0.00009 -0.00023 0.00078
Br28 -0.00019 0.00067 -0.00236
Br29 -0.00227 -0.00147 -0.00058
Br30 -0.00017 0.00003 -0.00075
Br31 0.00064 0.00062 -0.00028
Br32 -0.00186 0.00006 -0.00214
Br33 0.00050 0.00040 -0.00081
Br34 -0.00098 -0.00050 -0.00048
Br35 0.00213 0.00038 -0.00102
Br36 -0.00072 -0.00043 0.00061
Pd1 0.00153 -0.00015 -0.00065
Pd2 0.01537 0.01425 -0.00646
Hg1 0.00008 0.00056 0.00007
Hg2 0.00196 -0.00138 0.00284
Hg3 0.00734 -0.00411 0.00026
Hg4 -0.00103 -0.00503 -0.00211
Hg5 -0.00501 0.02674 0.00891
Hg6 0.00012 -0.00030 0.00087

Hg5 moved by -0.00390 -0.00590 0.01323
Na1 -0.00041 0.00053 0.00034
Na2 -0.00492 -0.00094 -0.00014
Na3 0.00111 -0.00321 0.00415
Na4 -0.00327 -0.00006 0.00101
Na5 -0.00102 -0.00134 -0.00074
Na6 -0.00082 -0.00030 0.00038
Na7 -0.00026 0.00018 0.00049
Na8 0.00117 -0.00059 -0.00232
Na9 0.00457 0.00179 -0.00130
Ca1 -0.00007 0.00056 -0.00062
Cu1 -0.00298 -0.00167 0.00481
Cu2 -0.00486 0.01030 0.00465
Cu3 0.00082 0.00127 0.00100
Cu4 -0.00009 -0.00055 0.00413
Cu5 -0.00205 -0.00109 0.00218
Cu6 0.01844 0.00707 -0.04519
Cu7 -0.00380 -0.00053 0.00200
Cu8 0.00079 -0.00029 -0.00106
Cu9 -0.00093 -0.00109 0.00171
Br1 0.00167 0.00019 -0.00042
Br2 -0.00185 -0.00005 0.00026
Br3 0.00141 -0.03862 -0.00721
Br4 0.00034 -0.00008 0.00134
Br5 0.00235 0.00258 -0.00044
Br6 0.00045 0.00107 0.00091
Br7 0.00017 0.00088 0.00123
Br8 -0.00108 -0.00084 0.00032
Br9 0.00153 0.00003 -0.00124
Br10 0.00561 0.00046 -0.00053
Br11 -0.01448 0.01376 -0.01884
Br12 -0.02580 -0.00720 0.08672
Br13 -0.04529 -0.00800 0.06607
Br14 -0.00858 -0.01337 -0.00242
Br15 0.02570 0.00695 0.08430
Br16 0.00085 -0.00045 -0.00010
Br17 0.00001 -0.00309 0.00024
Br18 -0.00210 -0.00076 0.00058
Br19 -0.00082 0.00026 0.00065
Br20 0.00011 0.00128 -0.00047
Br21 -0.00060 0.00019 -0.00072
Br22 0.01866 0.01118 0.00749
Br23 0.00001 -0.00089 0.00139
Br24 0.00003 -0.00041 0.00122
Br25 0.00295 0.00143 -0.00005
Br26 -0.00192 0.00033 -0.00050
Br27 0.00044 -0.00100 -0.00003
Br28 -0.00045 0.00091 -0.00461
Br29 -0.00145 -0.00194 0.00172
Br30 -0.00049 0.00020 -0.00109
Br31 0.00058 0.00123 -0.00099
Br32 -0.00169 -0.00013 -0.00197
Br33 0.00062 -0.00021 -0.00046
Br34 -0.00170 -0.00128 -0.00119
Br35 0.00321 -0.00049 -0.00548
Br36 -0.00082 -0.00035 0.00025
Pd1 0.00238 -0.00042 -0.00076
Pd2 0.01496 0.01502 -0.00751
Hg1 -0.00111 0.00021 0.00234
Hg2 0.00101 -0.00187 0.00325
Hg3 0.00568 -0.00087 -0.00270
Hg4 0.00093 0.00069 -0.00395
Hg5 0.01759 0.01135 -0.17474
Hg6 -0.00046 0.00206 0.00270

Hg5 moved by 0.00390 0.00590 -0.01323
Na1 -0.00035 -0.00038 -0.00085
Na2 0.00392 0.00186 0.00127
Na3 0.00102 -0.00228 0.00311
Na4 -0.00310 -0.00080 0.00180
Na5 -0.00042 0.00005 -0.00043
Na6 0.00009 0.00077 -0.00180
Na7 -0.00056 0.00023 0.00087
Na8 0.00021 0.00135 0.00106
Na9 -0.00076 -0.00060 0.00039
Ca1 -0.00108 0.00082 0.00010
Cu1 0.00275 0.00125 -0.00360
Cu2 -0.01535 0.00599 -0.00842
Cu3 0.00074 0.00014 -0.00044
Cu4 0.00110 0.00042 0.00471
Cu5 0.00093 0.00116 -0.00100
Cu6 0.01941 0.00722 -0.04252
Cu7 -0.00261 -0.00126 0.00191
Cu8 0.00063 -0.00004 -0.00131
Cu9 -0.00039 0.00084 -0.00072
Br1 0.00081 0.00027 0.00062
Br2 -0.00114 0.00014 0.00025
Br3 0.00128 -0.03782 -0.00804
Br4 0.00218 0.00080 -0.00240
Br5 -0.00014 0.00258 0.00059
Br6 -0.00302 -0.00110 0.00165
Br7 -0.00083 0.00018 0.00012
Br8 0.00002 -0.00259 -0.00220
Br9 -0.00015 -0.00211 0.00103
Br10 0.00447 0.00087 -0.00020
Br11 -0.01571 0.01375 -0.01988
Br12 0.03264 0.00972 -0.10176
Br13 -0.04260 -0.00714 0.06605
Br14 0.00507 0.00511 0.00137
Br15 -0.02435 -0.00575 -0.08086
Br16 -0.00045 -0.00047 0.00010
Br17 0.00204 -0.00235 0.00108
Br18 -0.00099 -0.00250 0.00067
Br19 0.00146 -0.00053 0.00107
Br20 -0.00041 -0.00060 -0.00036
Br21 0.00069 0.00024 -0.00055
Br22 0.02886 0.00627 0.00827
Br23 0.00018 0.00003 0.00084
Br24 -0.00021 -0.00004 0.00073
Br25 0.00159 0.00025 -0.00292
Br26 -0.00073 0.00033 0.00028
Br27 -0.00006 0.00026 0.00100
Br28 -0.00005 0.00013 -0.00075
Br29 -0.00148 -0.00067 -0.00214
Br30 0.00040 -0.00025 0.00019
Br31 0.00063 0.00035 0.00075
Br32 -0.00170 -0.00041 -0.00153
Br33 0.00089 -0.00079 -0.00126
Br34 -0.00005 0.00020 -0.00008
Br35 0.00118 0.00071 0.00390
Br36 -0.00102 0.00004 0.00072
Pd1 0.00110 -0.00059 -0.00018
Pd2 0.01454 0.01352 -0.00617
Hg1 -0.00055 0.00063 -0.00016
Hg2 0.00239 0.00045 0.00178
Hg3 -0.00355 0.00342 0.00118
Hg4 -0.00187 0.00041 0.00103
Hg5 -0.00794 -0.00992 0.18293
Hg6 0.00038 -0.00180 -0.00088

Hg6 moved by 0.01500 0.00002 0.00002
Na1 0.00386 -0.00203 0.00315
Na2 -0.00093 0.00081 0.00069
Na3 0.00129 -0.00305 0.00330
Na4 -0.00287 -0.00057 0.00151
Na5 -0.00043 -0.00080 -0.00052
Na6 -0.00191 0.00330 0.00230
Na7 0.00147 -0.00235 0.00393
Na8 0.00002 0.00079 -0.00110
Na9 0.00039 0.00345 0.00258
Ca1 0.00037 0.00029 0.00050
Cu1 0.00106 -0.00019 0.00073
Cu2 -0.00944 0.00806 -0.00329
Cu3 0.00470 0.00344 -0.00488
Cu4 -0.00098 0.00021 0.00378
Cu5 -0.00066 -0.00014 0.00037
Cu6 0.01898 0.00698 -0.04417
Cu7 -0.00296 -0.00133 0.00153
Cu8 0.00221 0.00193 -0.01870
Cu9 -0.00090 -0.00204 0.00124
Br1 0.03796 0.01547 -0.00335
Br2 -0.00238 -0.00001 0.00013
Br3 0.00133 -0.03808 -0.00741
Br4 0.00131 0.00024 -0.00045
Br5 0.00053 0.00333 0.00045
Br6 -0.00126 -0.00035 0.00134
Br7 -0.00015 0.00025 0.00091
Br8 -0.00080 -0.00164 -0.00069
Br9 0.00105 -0.00129 -0.00020
Br10 0.00410 0.00018 -0.00137
Br11 -0.01490 0.01377 -0.01891
Br12 0.00414 0.00131 -0.00983
Br13 -0.04414 -0.00769 0.06627
Br14 -0.00147 -0.00476 -0.00056
Br15 0.00065 0.00057 0.00302
Br16 0.00043 -0.00010 0.00005
Br17 0.00034 -0.00275 0.00152
Br18 -0.00240 -0.00210 0.00211
Br19 -0.00036 -0.00053 0.00143
Br20 0.00143 -0.00021 -0.00008
Br21 0.00077 0.00012 -0.00047
Br22 0.02339 0.00886 0.00810
Br23 -0.00137 -0.00028 0.00084
Br24 0.00123 -0.00079 -0.00018
Br25 0.00243 0.00094 -0.00268
Br26 -0.00033 0.00051 0.00028
Br27 0.00069 -0.00568 0.00914
Br28 -0.00103 -0.00134 -0.00172
Br29 -0.00142 -0.00158 -0.00023
Br30 -0.00068 0.00130 -0.00082
Br31 0.00045 0.00202 -0.00034
Br32 -0.00227 -0.00047 -0.00255
Br33 0.00047 -0.00032 -0.00096
Br34 0.04840 0.01690 0.00940
Br35 0.00406 -0.00624 -0.00720
Br36 -0.00252 0.00035 0.00125
Pd1 0.00261 -0.00021 -0.00111
Pd2 0.01559 0.01402 -0.00681
Hg1 -0.00059 -0.00434 -0.00078
Hg2 0.00070 0.00024 0.00179
Hg3 0.00086 0.00218 -0.00131
Hg4 0.00049 0.00015 -0.00150
Hg5 0.00415 0.00065 0.00559
Hg6 -0.09471 -0.01936 0.00492

Hg6 moved by -0.01500 -0.00002 -0.00002
Na1 -0.00466 0.00221 -0.00371
Na2 -0.00005 0.00011 0.00043
Na3 0.00084 -0.00244 0.00395
Na4 -0.00350 -0.00029 0.00130
Na5 -0.00100 -0.00050 -0.00067
Na6 0.00119 -0.00285 -0.00373
Na7 -0.00228 0.00274 -0.00254
Na8 0.00136 -0.00003 -0.00016
Na9 0.00342 -0.00224 -0.00346
Ca1 -0.00152 0.00109 -0.00101
Cu1 -0.00131 -0.00024 0.00050
Cu2 -0.01078 0.00822 -0.00049
Cu3 -0.00309 -0.00201 0.00538
Cu4 0.00198 -0.00034 0.00506
Cu5 -0.00048 0.00020 0.00083
Cu6 0.01888 0.00730 -0.04354
Cu7 -0.00346 -0.00046 0.00238
Cu8 -0.00081 -0.00232 0.01687
Cu9 -0.00043 0.00179 -0.00025
Br1 -0.03750 -0.01608 0.00386
Br2 -0.00061 0.00010 0.00038
Br3 0.00137 -0.03837 -0.00784
Br4 0.00121 0.00049 -0.00062
Br5 0.00169 0.00180 -0.00031
Br6 -0.00131 0.00031 0.00123
Br7 -0.00050 0.00082 0.00044
Br8 -0.00025 -0.00179 -0.00120
Br9 0.00034 -0.00076 -0.00002
Br10 0.00598 0.00115 0.00065
Br11 -0.01529 0.01375 -0.01981
Br12 0.00454 0.00131 -0.01156
Br13 -0.04373 -0.00745 0.06584
Br14 -0.00214 -0.00373 -0.00069
Br15 0.00227 0.00141 0.00394
Br16 -0.00002 -0.00081 -0.00006
Br17 0.00172 -0.00268 -0.00018
Br18 -0.00070 -0.00115 -0.00088
Br19 0.00099 0.00027 0.00028
Br20 -0.00173 0.00091 -0.00078
Br21 -0.00067 0.00031 -0.00078
Br22 0.02427 0.00854 0.00759
Br23 0.00156 -0.00059 0.00138
Br24 -0.00138 0.00031 0.00211
Br25 0.00210 0.00074 -0.00031
Br26 -0.00231 0.00015 -0.00050
Br27 -0.00015 0.00493 -0.00816
Br28 0.00054 0.00237 -0.00362
Br29 -0.00152 -0.00102 -0.00019
Br30 0.00058 -0.00133 -0.00009
Br31 0.00076 -0.00044 0.00011
Br32 -0.00111 -0.00006 -0.00095
Br33 0.00104 -0.00068 -0.00076
Br34 -0.04720 -0.01662 -0.00999
Br35 0.00019 0.00637 0.00552
Br36 0.00069 -0.00066 -0.00027
Pd1 0.00087 -0.00080 0.00015
Pd2 0.01389 0.01452 -0.00687
Hg1 -0.00107 0.00517 0.00295
Hg2 0.00269 -0.00165 0.00322
Hg3 0.00129 0.00037 -0.00020
Hg4 -0.00143 0.00094 -0.00140
Hg5 0.00205 0.00020 0.00571
Hg6 0.09369 0.01948 -0.00446

Hg6 moved by -0.00515 0.01409 -0.00001
Na1 -0.00418 -0.00183 -0.00056
Na2 0.00001 0.00051 0.00091
Na3 0.00085 -0.00158 0.00354
Na4 -0.00353 -0.00063 0.00128
Na5 -0.00089 -0.00050 -0.00062
Na6 0.00271 0.00166 -0.00046
Na7 -0.00147 -0.00040 0.00018
Na8 0.00118 0.00025 -0.00092
Na9 0.00365 0.00082 0.00002
Ca1 -0.00114 0.00231 -0.00026
Cu1 -0.00021 0.00076 0.00086
Cu2 -0.01299 0.00649 0.00251
Cu3 0.00096 0.00029 0.00009
Cu4 0.00115 -0.00214 0.00505
Cu5 -0.00087 0.00063 0.00026
Cu6 0.01869 0.00731 -0.04320
Cu7 -0.00417 0.00024 0.00207
Cu8 0.00138 -0.00349 -0.00183
Cu9 -0.00183 0.00419 -0.00125
Br1 0.00272 0.00141 0.00000
Br2 -0.00010 0.00031 0.00053
Br3 0.00128 -0.03799 -0.00787
Br4 0.00097 0.00026 0.00022
Br5 0.00193 0.00175 -0.00064
Br6 -0.00182 -0.00038 0.00099
Br7 -0.00045 0.00056 0.00078
Br8 -0.00049 -0.00171 -0.00089
Br9 0.00040 -0.00243 0.00036
Br10 0.00542 0.00122 -0.00028
Br11 -0.01513 0.01375 -0.02034
Br12 0.00469 0.00134 -0.01325
Br13 -0.04316 -0.00727 0.06550
Br14 -0.00216 -0.00400 -0.00058
Br15 0.00155 0.00087 0.00303
Br16 0.00036 -0.00121 -0.00013
Br17 0.00167 -0.00275 0.00046
Br18 -0.00191 -0.00169 0.00087
Br19 0.00027 -0.00017 0.00085
Br20 -0.00100 0.00237 -0.00115
Br21 -0.00092 0.00007 -0.00065
Br22 0.02490 0.00851 0.00701
Br23 -0.00019 -0.00024 0.00120
Br24 -0.00082 0.00334 0.00417
Br25 0.00209 0.00112 -0.00166
Br26 -0.00152 -0.00155 -0.00103
Br27 -0.00445 0.01524 -0.02335
Br28 -0.00025 0.00086 -0.00296
Br29 -0.00163 -0.00141 -0.00057
Br30 0.00140 -0.00126 0.00043
Br31 0.00152 -0.00225 0.00055
Br32 -0.00169 -0.00066 -0.00167
Br33 0.00105 -0.00071 -0.00067
Br34 -0.00030 -0.00153 -0.00036
Br35 -0.00273 0.01381 0.01216
Br36 -0.00112 -0.00002 0.00093
Pd1 0.00084 -0.00044 -0.00060
Pd2 0.01424 0.01403 -0.00701
Hg1 -0.00502 0.01082 0.00560
Hg2 0.00316 -0.00053 0.00284
Hg3 0.00187 0.00134 -0.00164
Hg4 -0.00062 0.00042 -0.00156
Hg5 0.00161 0.00037 0.00739
Hg6 0.01421 -0.03847 0.00534

Hg6 moved by 0.00515 -0.01409 0.00001
Na1 0.00341 0.00195 0.00006
Na2 -0.00099 0.00041 0.00021
Na3 0.00128 -0.00391 0.00372
Na4 -0.00284 -0.00023 0.00154
Na5 -0.00054 -0.00079 -0.00056
Na6 -0.00347 -0.00118 -0.00094
Na7 0.00065 0.00084 0.00117
Na8 0.00021 0.00051 -0.00035
Na9 0.00019 0.00036 -0.00094
Ca1 0.00000 -0.00093 -0.00025
Cu1 -0.00004 -0.00120 0.00037
Cu2 -0.00721 0.00981 -0.00632
Cu3 0.00058 0.00109 0.00050
Cu4 -0.00013 0.00201 0.00380
Cu5 -0.00026 -0.00057 0.00094
Cu6 0.01916 0.00697 -0.04451
Cu7 -0.00226 -0.00202 0.00184
Cu8 0.00011 0.00319 -0.00079
Cu9 0.00051 -0.00448 0.00227
Br1 -0.00014 -0.00090 0.00024
Br2 -0.00290 -0.00022 -0.00002
Br3 0.00141 -0.03846 -0.00737
Br4 0.00155 0.00047 -0.00127
Br5 0.00029 0.00340 0.00078
Br6 -0.00075 0.00035 0.00158
Br7 -0.00021 0.00051 0.00057
Br8 -0.00056 -0.00171 -0.00100
Br9 0.00101 0.00039 -0.00058
Br10 0.00465 0.00010 -0.00045
Br11 -0.01506 0.01377 -0.01839
Br12 0.00399 0.00129 -0.00811
Br13 -0.04472 -0.00788 0.06663
Br14 -0.00144 -0.00448 -0.00067
Br15 0.00139 0.00112 0.00394
Br16 0.00005 0.00029 0.00012
Br17 0.00039 -0.00269 0.00087
Br18 -0.00117 -0.00156 0.00038
Br19 0.00035 -0.00011 0.00088
Br20 0.00071 -0.00171 0.00033
Br21 0.00101 0.00036 -0.00061
Br22 0.02277 0.00889 0.00868
Br23 0.00039 -0.00063 0.00105
Br24 0.00063 -0.00374 -0.00210
Br25 0.00243 0.00055 -0.00131
Br26 -0.00113 0.00221 0.00081
Br27 0.00444 -0.01508 0.02309
Br28 -0.00024 0.00019 -0.00238
Br29 -0.00131 -0.00120 0.00015
Br30 -0.00151 0.00121 -0.00135
Br31 -0.00030 0.00384 -0.00079
Br32 -0.00170 0.00012 -0.00184
Br33 0.00045 -0.00029 -0.00105
Br34 -0.00165 0.00038 -0.00089
Br35 0.00748 -0.01437 -0.01473
Br36 -0.00071 -0.00029 0.00002
Pd1 0.00264 -0.00058 -0.00035
Pd2 0.01526 0.01451 -0.00666
Hg1 0.00331 -0.00990 -0.00342
Hg2 0.00024 -0.00089 0.00219
Hg3 0.00028 0.00120 0.00010
Hg4 -0.00034 0.00067 -0.00138
Hg5 0.00459 0.00048 0.00388
Hg6 -0.01419 0.03853 -0.00133

Hg6 moved by -0.00390 -0.00590 0.01323
Na1 0.00255 0.00289 -0.00234
Na2 -0.00029 0.00067 0.00098
Na3 0.00040 -0.00321 0.00370
Na4 -0.00310 -0.00037 0.00196
Na5 -0.00066 -0.00080 -0.00005
Na6 0.00136 -0.00053 -0.00284
Na7 0.00067 0.00098 -0.00035
Na8 0.00077 -0.00013 0.00059
Na9 0.00297 0.00070 -0.00157
Ca1 -0.00064 0.00026 -0.00149
Cu1 -0.00044 -0.00039 0.00048
Cu2 -0.01134 0.00808 -0.00001
Cu3 -0.00038 0.00006 0.00078
Cu4 0.00204 0.00105 0.00642
Cu5 -0.00093 -0.00140 0.00021
Cu6 0.01869 0.00735 -0.04342
Cu7 -0.00509 -0.00003 0.00211
Cu8 -0.01049 -0.00581 0.02063
Cu9 -0.00080 0.00129 -0.00179
Br1 -0.02133 -0.00948 0.00296
Br2 -0.00223 -0.00012 0.00009
Br3 0.00138 -0.03824 -0.00778
Br4 0.00181 0.00088 -0.00218
Br5 0.00107 0.00281 0.00140
Br6 -0.00199 -0.00033 0.00123
Br7 -0.00035 0.00045 0.00038
Br8 -0.00016 -0.00189 -0.00183
Br9 0.00038 -0.00074 0.00063
Br10 0.00454 0.00036 -0.00015
Br11 -0.01516 0.01365 -0.02032
Br12 0.00462 0.00139 -0.01146
Br13 -0.04358 -0.00758 0.06583
Br14 -0.00127 -0.00337 -0.00078
Br15 0.00164 0.00113 0.00391
Br16 0.00020 -0.00078 0.00019
Br17 0.00190 -0.00246 0.00057
Br18 0.00125 0.00010 -0.00163
Br19 0.00091 0.00027 0.00106
Br20 0.00052 -0.00184 0.00215
Br21 0.00134 0.00062 -0.00079
Br22 0.02431 0.00841 0.00773
Br23 0.00083 -0.00065 0.00128
Br24 -0.00144 0.00414 0.00662
Br25 0.00171 0.00032 -0.00156
Br26 -0.00115 0.00124 0.00154
Br27 0.00642 -0.01822 0.02727
Br28 -0.00009 0.00038 -0.00213
Br29 -0.00165 -0.00149 -0.00031
Br30 0.00041 0.00010 0.00074
Br31 0.00028 0.00177 0.00012
Br32 -0.00127 0.00014 -0.00110
Br33 0.00043 -0.00021 -0.00101
Br34 -0.01502 -0.00518 -0.00518
Br35 -0.00080 0.00838 0.00593
Br36 -0.00115 -0.00020 0.00064
Pd1 0.00147 -0.00050 -0.00087
Pd2 0.01485 0.01433 -0.00712
Hg1 0.00236 -0.00629 -0.00801
Hg2 0.00125 -0.00109 0.00268
Hg3 -0.00020 -0.00067 0.00063
Hg4 -0.00191 0.00136 -0.00078
Hg5 0.00206 -0.00007 0.00618
Hg6 0.03750 0.02847 -0.05076

Hg6 moved by 0.00390 0.00590 -0.01323
Na1 -0.00332 -0.00276 0.00185
Na2 -0.00068 0.00025 0.00015
Na3 0.00173 -0.00228 0.00356
Na4 -0.00326 -0.00049 0.00085
Na5 -0.00077 -0.00049 -0.00113
Na6 -0.00209 0.00102 0.00145
Na7 -0.00148 -0.00056 0.00170
Na8 0.00061 0.00088 -0.00186
Na9 0.00085 0.00049 0.00066
Ca1 -0.00051 0.00113 0.00098
Cu1 0.00019 -0.00004 0.00075
Cu2 -0.00889 0.00820 -0.00377
Cu3 0.00195 0.00134 -0.00021
Cu4 -0.00103 -0.00115 0.00244
Cu5 -0.00021 0.00145 0.00097
Cu6 0.01916 0.00693 -0.04429
Cu7 -0.00134 -0.00177 0.00180
Cu8 0.01082 0.00510 -0.02116
Cu9 -0.00052 -0.00154 0.00279
Br1 0.02315 0.00970 -0.00288
Br2 -0.00076 0.00021 0.00042
Br3 0.00131 -0.03821 -0.00746
Br4 0.00071 -0.00015 0.00113
Br5 0.00114 0.00233 -0.00126
Br6 -0.00059 0.00029 0.00133
Br7 -0.00030 0.00062 0.00096
Br8 -0.00089 -0.00154 -0.00006
Br9 0.00102 -0.00131 -0.00086
Br10 0.00553 0.00097 -0.00058
Br11 -0.01503 0.01386 -0.01840
Br12 0.00406 0.00124 -0.00993
Br13 -0.04429 -0.00756 0.06629
Br14 -0.00233 -0.00510 -0.00047
Br15 0.00130 0.00085 0.00307
Br16 0.00021 -0.00013 -0.00020
Br17 0.00014 -0.00298 0.00076
Br18 -0.00432 -0.00335 0.00286
Br19 -0.00028 -0.00054 0.00067
Br20 -0.00076 0.00242 -0.00288
Br21 -0.00125 -0.00020 -0.00047
Br22 0.02335 0.00899 0.00796
Br23 -0.00064 -0.00022 0.00097
Br24 0.00125 -0.00446 -0.00459
Br25 0.00281 0.00135 -0.00141
Br26 -0.00150 -0.00057 -0.00176
Br27 -0.00681 0.01877 -0.02743
Br28 -0.00040 0.00066 -0.00322
Br29 -0.00129 -0.00111 -0.00010
Br30 -0.00051 -0.00015 -0.00165
Br31 0.00093 -0.00019 -0.00037
Br32 -0.00213 -0.00068 -0.00240
Br33 0.00107 -0.00079 -0.00071
Br34 0.01318 0.00396 0.00409
Br35 0.00522 -0.00833 -0.00749
Br36 -0.00068 -0.00011 0.00031
Pd1 0.00201 -0.00052 -0.00007
Pd2 0.01464 0.01421 -0.00656
Hg1 -0.00404 0.00716 0.01023
Hg2 0.00214 -0.00032 0.00234
Hg3 0.00234 0.00320 -0.00217
Hg4 0.00096 -0.00027 -0.00214
Hg5 0.00413 0.00091 0.00511
Hg6 -0.03505 -0.02864 0.05149
```

### The stretched cell

Its vectors, as rows in Å, are:

```
11.9528  -0.0204  -0.0088
-4.2548  11.5532   0.0117
-3.6963  -5.5527  12.5056
```

It returned this stress in GPa, positive in tension:

```
 0.2226  -0.0037  -0.0001
-0.0037   0.2328   0.0018
-0.0001   0.0018   0.2248
```

So its pressure is -0.2269 GPa from the relaxed cell's 0.0002, at a volume +1.20% from it. The largest force left on an atom is 57.4 meV/Å. Its displaced cells returned these forces in eV/Å, with the shifts in Å:

```
at rest
Na1 -0.00046 0.00027 -0.00009
Na2 -0.00047 -0.00038 0.00048
Na3 0.00130 -0.00343 0.00362
Na4 -0.00345 -0.00014 0.00149
Na5 -0.00105 -0.00046 -0.00050
Na6 -0.00026 -0.00016 -0.00061
Na7 -0.00040 0.00036 0.00079
Na8 0.00086 0.00058 -0.00057
Na9 0.00205 0.00036 -0.00049
Ca1 -0.00053 0.00097 -0.00047
Cu1 -0.00032 -0.00036 0.00064
Cu2 -0.01122 0.00859 -0.00223
Cu3 0.00078 0.00072 0.00031
Cu4 0.00039 -0.00064 0.00554
Cu5 -0.00066 0.00014 0.00063
Cu6 -0.02065 0.01228 0.03091
Cu7 -0.00261 -0.00080 0.00280
Cu8 0.00067 -0.00038 -0.00108
Cu9 -0.00075 -0.00030 0.00056
Br1 0.00114 0.00018 0.00002
Br2 -0.00136 0.00029 0.00044
Br3 0.00978 -0.05383 -0.01734
Br4 0.00103 0.00024 -0.00017
Br5 0.00112 0.00250 0.00033
Br6 0.00019 0.00051 0.00164
Br7 -0.00017 0.00049 0.00073
Br8 0.00035 -0.00082 -0.00010
Br9 0.00082 -0.00087 -0.00008
Br10 0.00281 0.00029 -0.00034
Br11 -0.01842 0.02465 -0.01923
Br12 0.00489 0.00128 -0.00963
Br13 -0.00469 -0.01097 -0.00343
Br14 -0.00152 -0.00466 -0.00034
Br15 0.00078 0.00135 0.00228
Br16 0.00030 -0.00081 0.00059
Br17 0.00102 -0.00235 0.00058
Br18 -0.00157 -0.00177 0.00051
Br19 0.00025 -0.00017 0.00052
Br20 -0.00013 0.00029 -0.00062
Br21 -0.00133 -0.00011 -0.00029
Br22 0.01926 0.01002 0.00707
Br23 -0.00008 -0.00067 0.00039
Br24 -0.00045 0.00048 0.00180
Br25 0.00227 0.00104 -0.00158
Br26 -0.00119 0.00041 -0.00002
Br27 0.00021 -0.00044 0.00029
Br28 -0.00019 0.00084 -0.00259
Br29 -0.00182 -0.00190 0.00009
Br30 -0.00001 0.00000 -0.00066
Br31 0.00062 0.00089 -0.00017
Br32 -0.00093 -0.00052 -0.00084
Br33 0.00073 -0.00073 -0.00082
Br34 -0.00078 -0.00048 -0.00079
Br35 0.00279 -0.00001 -0.00127
Br36 -0.00070 -0.00039 0.00098
Pd1 0.00180 -0.00088 -0.00131
Pd2 0.01477 0.01705 -0.00245
Hg1 -0.00095 0.00039 0.00105
Hg2 0.00178 -0.00046 0.00024
Hg3 0.00129 0.00146 -0.00078
Hg4 -0.00012 0.00138 -0.00173
Hg5 0.00318 -0.00070 0.00412
Hg6 0.00003 0.00029 0.00119

Na1 moved by 0.01500 -0.00003 -0.00001
Na1 -0.03857 -0.00075 -0.00590
Na2 -0.00039 -0.00053 0.00046
Na3 0.00145 -0.00315 0.00348
Na4 -0.00403 0.00024 0.00158
Na5 -0.00112 -0.00089 -0.00018
Na6 -0.00034 -0.00121 -0.00088
Na7 -0.00021 0.00034 0.00085
Na8 0.00125 0.00051 -0.00046
Na9 0.00220 0.00030 -0.00035
Ca1 -0.00078 0.00131 -0.00014
Cu1 -0.00027 -0.00067 0.00048
Cu2 -0.01072 0.00853 -0.00237
Cu3 0.00276 -0.00072 0.00014
Cu4 0.00055 -0.00056 0.00562
Cu5 -0.00062 0.00010 0.00073
Cu6 -0.02064 0.01244 0.03102
Cu7 -0.00312 -0.00076 0.00227
Cu8 0.00111 -0.00028 -0.00042
Cu9 -0.00063 -0.00035 0.00072
Br1 0.00102 -0.00235 0.00224
Br2 -0.00040 -0.00339 0.00419
Br3 0.00983 -0.05408 -0.01745
Br4 0.00099 0.00024 -0.00003
Br5 0.00244 0.00094 -0.00122
Br6 0.00026 0.00076 0.00168
Br7 -0.00043 0.00108 0.00042
Br8 0.00047 -0.00078 -0.00010
Br9 0.00080 -0.00067 -0.00015
Br10 0.00414 -0.00041 -0.00107
Br11 -0.01845 0.02465 -0.01932
Br12 0.00484 0.00126 -0.00957
Br13 -0.00463 -0.01105 -0.00355
Br14 -0.00166 -0.00462 -0.00040
Br15 0.00081 0.00136 0.00219
Br16 0.00047 -0.00056 0.00071
Br17 0.00042 -0.00221 0.00015
Br18 -0.00134 -0.00181 0.00015
Br19 0.00031 -0.00017 0.00043
Br20 -0.00022 0.00027 -0.00072
Br21 -0.00179 -0.00015 -0.00028
Br22 0.01929 0.01005 0.00708
Br23 0.00016 -0.00055 0.00061
Br24 -0.00046 0.00036 0.00161
Br25 0.00218 0.00110 -0.00165
Br26 -0.00147 -0.00012 -0.00051
Br27 0.01493 0.00508 -0.00389
Br28 -0.00039 0.00119 -0.00243
Br29 -0.00177 -0.00190 0.00003
Br30 -0.00012 -0.00014 -0.00071
Br31 0.00082 0.00055 -0.00014
Br32 -0.00081 -0.00078 -0.00086
Br33 0.00083 -0.00089 -0.00107
Br34 -0.00185 -0.00040 -0.00129
Br35 0.00227 0.00039 -0.00109
Br36 0.01515 0.00577 -0.00049
Pd1 0.00362 -0.00269 0.00146
Pd2 0.01385 0.01786 -0.00161
Hg1 -0.00249 0.00378 0.00395
Hg2 0.00216 -0.00072 0.00031
Hg3 0.00141 0.00140 -0.00093
Hg4 -0.00058 0.00141 -0.00208
Hg5 0.00328 -0.00075 0.00410
Hg6 0.00424 -0.00219 0.00462

Na1 moved by -0.01500 0.00003 0.00001
Na1 0.03787 0.00112 0.00580
Na2 -0.00054 -0.00023 0.00051
Na3 0.00115 -0.00370 0.00376
Na4 -0.00287 -0.00054 0.00141
Na5 -0.00099 -0.00003 -0.00082
Na6 -0.00019 0.00088 -0.00034
Na7 -0.00058 0.00037 0.00074
Na8 0.00048 0.00064 -0.00067
Na9 0.00190 0.00042 -0.00063
Ca1 -0.00027 0.00063 -0.00080
Cu1 -0.00035 -0.00006 0.00080
Cu2 -0.01173 0.00865 -0.00209
Cu3 -0.00120 0.00217 0.00049
Cu4 0.00022 -0.00071 0.00545
Cu5 -0.00070 0.00019 0.00053
Cu6 -0.02067 0.01213 0.03080
Cu7 -0.00209 -0.00085 0.00333
Cu8 0.00022 -0.00049 -0.00174
Cu9 -0.00087 -0.00024 0.00040
Br1 0.00125 0.00269 -0.00217
Br2 -0.00228 0.00399 -0.00334
Br3 0.00974 -0.05357 -0.01724
Br4 0.00107 0.00024 -0.00031
Br5 -0.00017 0.00406 0.00186
Br6 0.00011 0.00025 0.00160
Br7 0.00009 -0.00009 0.00103
Br8 0.00022 -0.00086 -0.00009
Br9 0.00083 -0.00107 -0.00002
Br10 0.00147 0.00100 0.00040
Br11 -0.01839 0.02466 -0.01914
Br12 0.00495 0.00130 -0.00969
Br13 -0.00475 -0.01089 -0.00330
Br14 -0.00138 -0.00469 -0.00028
Br15 0.00074 0.00134 0.00237
Br16 0.00013 -0.00106 0.00046
Br17 0.00162 -0.00249 0.00100
Br18 -0.00181 -0.00174 0.00087
Br19 0.00020 -0.00017 0.00062
Br20 -0.00004 0.00030 -0.00052
Br21 -0.00087 -0.00007 -0.00030
Br22 0.01923 0.01000 0.00706
Br23 -0.00033 -0.00079 0.00016
Br24 -0.00044 0.00060 0.00198
Br25 0.00235 0.00098 -0.00150
Br26 -0.00092 0.00094 0.00046
Br27 -0.01357 -0.00554 0.00438
Br28 0.00001 0.00049 -0.00275
Br29 -0.00187 -0.00190 0.00014
Br30 0.00011 0.00013 -0.00060
Br31 0.00042 0.00124 -0.00021
Br32 -0.00105 -0.00026 -0.00083
Br33 0.00062 -0.00056 -0.00057
Br34 0.00029 -0.00057 -0.00029
Br35 0.00330 -0.00040 -0.00146
Br36 -0.01772 -0.00681 0.00244
Pd1 -0.00003 0.00097 -0.00411
Pd2 0.01570 0.01625 -0.00328
Hg1 0.00057 -0.00298 -0.00183
Hg2 0.00140 -0.00019 0.00017
Hg3 0.00116 0.00152 -0.00062
Hg4 0.00033 0.00134 -0.00138
Hg5 0.00308 -0.00065 0.00414
Hg6 -0.00414 0.00274 -0.00220

Na1 moved by -0.00518 0.01408 0.00001
Na1 0.01185 -0.02278 0.00738
Na2 -0.00087 0.00026 0.00106
Na3 0.00166 -0.00316 0.00351
Na4 -0.00298 -0.00148 0.00152
Na5 -0.00114 0.00023 -0.00099
Na6 -0.00118 0.00203 -0.00067
Na7 -0.00051 0.00036 0.00079
Na8 0.00067 0.00070 -0.00072
Na9 0.00194 0.00038 -0.00040
Ca1 -0.00009 0.00093 -0.00045
Cu1 -0.00125 0.00074 0.00074
Cu2 -0.01153 0.00869 -0.00205
Cu3 0.00062 0.00055 0.00021
Cu4 0.00014 -0.00082 0.00557
Cu5 -0.00075 0.00035 0.00065
Cu6 -0.02047 0.01222 0.03114
Cu7 -0.00119 -0.00067 0.00420
Cu8 -0.00037 -0.00114 -0.00273
Cu9 -0.00086 0.00012 0.00063
Br1 0.00143 0.00792 -0.00537
Br2 -0.00352 0.00847 -0.00838
Br3 0.00975 -0.05333 -0.01730
Br4 0.00104 0.00023 -0.00010
Br5 -0.00246 0.00568 0.00481
Br6 0.00032 -0.00006 0.00155
Br7 0.00003 0.00048 0.00051
Br8 0.00022 -0.00087 0.00004
Br9 0.00096 -0.00147 -0.00003
Br10 0.00034 0.00309 0.00233
Br11 -0.01839 0.02444 -0.01942
Br12 0.00506 0.00133 -0.01000
Br13 -0.00488 -0.01123 -0.00336
Br14 -0.00145 -0.00476 -0.00033
Br15 0.00097 0.00129 0.00199
Br16 -0.00004 -0.00128 0.00018
Br17 0.00158 -0.00240 0.00062
Br18 -0.00190 -0.00188 0.00116
Br19 0.00014 -0.00018 0.00061
Br20 0.00033 0.00018 -0.00025
Br21 -0.00123 -0.00030 -0.00032
Br22 0.01935 0.01009 0.00655
Br23 -0.00011 -0.00070 0.00041
Br24 -0.00065 0.00134 0.00184
Br25 0.00236 0.00101 -0.00161
Br26 -0.00115 0.00049 0.00002
Br27 0.00015 0.00097 0.00018
Br28 0.00000 0.00063 -0.00253
Br29 -0.00182 -0.00178 -0.00034
Br30 -0.00004 -0.00012 -0.00063
Br31 0.00038 0.00039 0.00001
Br32 -0.00111 -0.00077 -0.00136
Br33 0.00062 -0.00066 -0.00048
Br34 -0.00112 -0.00054 -0.00074
Br35 0.00338 -0.00014 -0.00158
Br36 -0.00304 -0.00129 0.00138
Pd1 -0.00086 -0.00164 -0.00149
Pd2 0.01688 0.01724 -0.00239
Hg1 0.00221 0.00138 0.00108
Hg2 0.00148 0.00043 0.00024
Hg3 0.00128 0.00164 -0.00097
Hg4 0.00012 0.00122 -0.00187
Hg5 0.00308 -0.00058 0.00465
Hg6 -0.00337 -0.00147 0.00129

Na1 moved by 0.00518 -0.01408 -0.00001
Na1 -0.01274 0.02338 -0.00755
Na2 -0.00006 -0.00101 -0.00009
Na3 0.00094 -0.00370 0.00373
Na4 -0.00392 0.00119 0.00147
Na5 -0.00097 -0.00116 0.00000
Na6 0.00068 -0.00239 -0.00055
Na7 -0.00029 0.00035 0.00079
Na8 0.00105 0.00045 -0.00041
Na9 0.00216 0.00034 -0.00058
Ca1 -0.00096 0.00102 -0.00049
Cu1 0.00062 -0.00147 0.00054
Cu2 -0.01092 0.00849 -0.00241
Cu3 0.00095 0.00088 0.00042
Cu4 0.00063 -0.00045 0.00550
Cu5 -0.00058 -0.00006 0.00062
Cu6 -0.02083 0.01235 0.03068
Cu7 -0.00402 -0.00094 0.00141
Cu8 0.00170 0.00037 0.00058
Cu9 -0.00064 -0.00071 0.00049
Br1 0.00099 -0.00782 0.00577
Br2 0.00066 -0.00764 0.00882
Br3 0.00982 -0.05433 -0.01739
Br4 0.00103 0.00025 -0.00025
Br5 0.00464 -0.00049 -0.00389
Br6 0.00005 0.00108 0.00173
Br7 -0.00037 0.00051 0.00093
Br8 0.00048 -0.00077 -0.00024
Br9 0.00068 -0.00027 -0.00014
Br10 0.00532 -0.00268 -0.00322
Br11 -0.01844 0.02487 -0.01903
Br12 0.00473 0.00123 -0.00927
Br13 -0.00451 -0.01071 -0.00349
Br14 -0.00159 -0.00456 -0.00036
Br15 0.00058 0.00140 0.00257
Br16 0.00064 -0.00034 0.00100
Br17 0.00045 -0.00230 0.00053
Br18 -0.00125 -0.00166 -0.00015
Br19 0.00037 -0.00016 0.00044
Br20 -0.00060 0.00039 -0.00100
Br21 -0.00143 0.00007 -0.00026
Br22 0.01917 0.00995 0.00759
Br23 -0.00005 -0.00065 0.00036
Br24 -0.00025 -0.00038 0.00175
Br25 0.00218 0.00107 -0.00154
Br26 -0.00124 0.00033 -0.00006
Br27 0.00018 -0.00189 0.00041
Br28 -0.00038 0.00106 -0.00264
Br29 -0.00182 -0.00202 0.00051
Br30 0.00002 0.00011 -0.00068
Br31 0.00086 0.00140 -0.00037
Br32 -0.00075 -0.00026 -0.00031
Br33 0.00083 -0.00080 -0.00116
Br34 -0.00044 -0.00043 -0.00083
Br35 0.00219 0.00012 -0.00097
Br36 0.00170 0.00052 0.00058
Pd1 0.00446 -0.00012 -0.00111
Pd2 0.01265 0.01687 -0.00251
Hg1 -0.00409 -0.00061 0.00102
Hg2 0.00209 -0.00135 0.00023
Hg3 0.00129 0.00128 -0.00058
Hg4 -0.00037 0.00153 -0.00159
Hg5 0.00328 -0.00081 0.00359
Hg6 0.00344 0.00207 0.00109

Na1 moved by -0.00391 -0.00588 0.01323
Na1 0.00469 0.01535 -0.02330
Na2 -0.00066 -0.00011 0.00098
Na3 0.00124 -0.00348 0.00352
Na4 -0.00353 0.00020 0.00343
Na5 -0.00106 -0.00115 0.00029
Na6 -0.00009 -0.00073 -0.00183
Na7 -0.00052 0.00030 0.00080
Na8 0.00088 0.00043 -0.00032
Na9 0.00211 0.00045 -0.00053
Ca1 -0.00041 0.00091 -0.00037
Cu1 -0.00132 0.00022 0.00048
Cu2 -0.01117 0.00864 -0.00241
Cu3 0.00020 0.00124 0.00041
Cu4 0.00053 -0.00052 0.00587
Cu5 -0.00070 0.00005 0.00078
Cu6 -0.02053 0.01246 0.03113
Cu7 -0.00230 -0.00061 0.00357
Cu8 0.00149 0.00011 0.00057
Cu9 -0.00057 -0.00035 0.00024
Br1 0.00152 -0.00850 0.00727
Br2 0.00074 -0.00870 0.01006
Br3 0.00978 -0.05406 -0.01731
Br4 0.00131 0.00036 -0.00089
Br5 -0.00022 0.00487 0.00309
Br6 -0.00007 0.00044 0.00176
Br7 -0.00032 0.00009 0.00119
Br8 0.00047 -0.00075 -0.00054
Br9 0.00073 -0.00098 -0.00003
Br10 0.00145 0.00145 0.00201
Br11 -0.01846 0.02452 -0.01952
Br12 0.00499 0.00128 -0.00984
Br13 -0.00494 -0.01102 -0.00332
Br14 -0.00138 -0.00467 -0.00048
Br15 0.00092 0.00133 0.00215
Br16 0.00008 -0.00117 0.00031
Br17 0.00058 -0.00249 0.00071
Br18 -0.00137 -0.00141 -0.00012
Br19 0.00038 -0.00011 0.00037
Br20 -0.00066 0.00047 -0.00108
Br21 -0.00116 0.00001 -0.00022
Br22 0.01927 0.00992 0.00685
Br23 -0.00028 -0.00071 -0.00030
Br24 -0.00084 0.00006 0.00147
Br25 0.00231 0.00099 -0.00178
Br26 -0.00103 0.00061 0.00028
Br27 -0.00691 -0.00372 0.00316
Br28 -0.00012 0.00074 -0.00233
Br29 -0.00182 -0.00194 -0.00023
Br30 0.00003 0.00009 -0.00054
Br31 0.00052 0.00091 0.00030
Br32 -0.00084 -0.00030 -0.00048
Br33 0.00077 -0.00056 -0.00136
Br34 0.00000 -0.00040 -0.00052
Br35 0.00236 0.00004 -0.00066
Br36 -0.00608 -0.00249 0.00098
Pd1 0.00463 0.00129 -0.00266
Pd2 0.01594 0.01714 -0.00290
Hg1 0.00055 -0.00026 -0.00107
Hg2 0.00208 -0.00057 -0.00003
Hg3 0.00097 0.00114 0.00008
Hg4 0.00007 0.00143 -0.00060
Hg5 0.00305 -0.00063 0.00452
Hg6 0.00273 0.00286 -0.00108

Na1 moved by 0.00391 0.00588 -0.01323
Na1 -0.00565 -0.01497 0.02331
Na2 -0.00027 -0.00065 -0.00001
Na3 0.00136 -0.00338 0.00371
Na4 -0.00338 -0.00049 -0.00047
Na5 -0.00105 0.00023 -0.00128
Na6 -0.00043 0.00040 0.00061
Na7 -0.00028 0.00041 0.00078
Na8 0.00085 0.00073 -0.00081
Na9 0.00199 0.00028 -0.00046
Ca1 -0.00064 0.00103 -0.00058
Cu1 0.00069 -0.00094 0.00080
Cu2 -0.01128 0.00854 -0.00205
Cu3 0.00137 0.00020 0.00022
Cu4 0.00024 -0.00076 0.00520
Cu5 -0.00062 0.00023 0.00048
Cu6 -0.02078 0.01211 0.03069
Cu7 -0.00292 -0.00100 0.00203
Cu8 -0.00016 -0.00088 -0.00272
Cu9 -0.00093 -0.00024 0.00087
Br1 0.00101 0.00847 -0.00686
Br2 -0.00375 0.00975 -0.00969
Br3 0.00979 -0.05360 -0.01738
Br4 0.00076 0.00012 0.00055
Br5 0.00247 0.00021 -0.00240
Br6 0.00044 0.00057 0.00152
Br7 -0.00002 0.00089 0.00025
Br8 0.00023 -0.00089 0.00035
Br9 0.00090 -0.00076 -0.00014
Br10 0.00418 -0.00093 -0.00273
Br11 -0.01837 0.02479 -0.01894
Br12 0.00480 0.00128 -0.00942
Br13 -0.00444 -0.01092 -0.00354
Br14 -0.00166 -0.00464 -0.00021
Br15 0.00063 0.00136 0.00242
Br16 0.00052 -0.00045 0.00086
Br17 0.00146 -0.00221 0.00044
Br18 -0.00179 -0.00213 0.00113
Br19 0.00013 -0.00023 0.00067
Br20 0.00040 0.00010 -0.00017
Br21 -0.00150 -0.00023 -0.00036
Br22 0.01925 0.01013 0.00729
Br23 0.00011 -0.00063 0.00105
Br24 -0.00006 0.00090 0.00212
Br25 0.00223 0.00110 -0.00137
Br26 -0.00136 0.00021 -0.00032
Br27 0.00749 0.00288 -0.00253
Br28 -0.00026 0.00094 -0.00284
Br29 -0.00183 -0.00186 0.00040
Br30 -0.00004 -0.00010 -0.00077
Br31 0.00072 0.00088 -0.00065
Br32 -0.00102 -0.00073 -0.00121
Br33 0.00068 -0.00089 -0.00028
Br34 -0.00155 -0.00057 -0.00105
Br35 0.00321 -0.00006 -0.00189
Br36 0.00463 0.00173 0.00093
Pd1 -0.00103 -0.00305 0.00006
Pd2 0.01360 0.01697 -0.00199
Hg1 -0.00246 0.00102 0.00317
Hg2 0.00148 -0.00035 0.00050
Hg3 0.00160 0.00178 -0.00163
Hg4 -0.00032 0.00133 -0.00284
Hg5 0.00331 -0.00077 0.00371
Hg6 -0.00267 -0.00227 0.00345

Na2 moved by 0.01500 -0.00003 -0.00001
Na1 -0.00038 -0.00014 -0.00047
Na2 -0.02006 -0.00006 0.00056
Na3 0.00149 -0.00342 0.00352
Na4 -0.00357 -0.00120 0.00164
Na5 -0.00110 -0.00153 -0.00026
Na6 -0.00083 0.00017 -0.00069
Na7 -0.00027 0.00003 0.00050
Na8 0.00095 0.00109 -0.00049
Na9 0.00139 0.00078 -0.00058
Ca1 -0.00012 0.00054 -0.00015
Cu1 -0.00036 -0.00041 0.00047
Cu2 -0.00966 0.00921 0.00007
Cu3 0.00097 0.00065 0.00035
Cu4 -0.00166 -0.00019 0.00713
Cu5 -0.00046 0.00011 0.00057
Cu6 -0.01904 0.01134 0.03098
Cu7 -0.00243 -0.00086 0.00282
Cu8 0.00054 -0.00025 -0.00116
Cu9 -0.00065 -0.00040 0.00063
Br1 0.00134 0.00016 0.00014
Br2 -0.00153 0.00051 0.00045
Br3 0.00965 -0.05382 -0.01694
Br4 0.00117 0.00015 0.00005
Br5 0.00101 0.00248 0.00034
Br6 0.00251 -0.00083 0.00330
Br7 -0.00005 0.00048 0.00088
Br8 0.00000 -0.00058 0.00018
Br9 0.00080 -0.00083 -0.00006
Br10 0.00347 -0.00192 -0.00236
Br11 -0.01013 0.02907 -0.01808
Br12 0.00957 0.00302 -0.00716
Br13 -0.00533 -0.01108 -0.00340
Br14 -0.00164 -0.00548 -0.00010
Br15 0.00062 0.00132 0.00219
Br16 0.00019 -0.00078 0.00056
Br17 0.00061 -0.00258 0.00037
Br18 -0.00197 -0.00204 0.00041
Br19 0.00036 -0.00006 0.00037
Br20 0.00018 0.00054 -0.00052
Br21 -0.00174 -0.00048 0.00006
Br22 0.01821 0.01044 0.00735
Br23 -0.00019 -0.00064 0.00038
Br24 -0.00056 0.00050 0.00152
Br25 0.00468 -0.00070 -0.00343
Br26 -0.00126 0.00042 -0.00009
Br27 0.00028 -0.00042 0.00035
Br28 -0.00007 0.00100 -0.00254
Br29 -0.00114 -0.00310 0.00116
Br30 -0.00013 0.00007 -0.00070
Br31 0.00056 0.00093 -0.00019
Br32 -0.00082 -0.00067 -0.00083
Br33 0.00067 -0.00037 -0.00079
Br34 -0.00072 -0.00053 -0.00067
Br35 0.00295 -0.00012 -0.00183
Br36 -0.00084 -0.00024 0.00110
Pd1 0.00208 -0.00100 -0.00153
Pd2 0.01596 0.01724 -0.00323
Hg1 -0.00072 0.00028 0.00113
Hg2 0.00040 0.00083 -0.00177
Hg3 0.00088 0.00157 -0.00109
Hg4 0.00037 0.00119 -0.00214
Hg5 0.00602 -0.00002 0.00028
Hg6 -0.00041 0.00065 0.00145

Na2 moved by -0.01500 0.00003 0.00001
Na1 -0.00053 0.00068 0.00029
Na2 0.01912 -0.00053 0.00034
Na3 0.00111 -0.00344 0.00372
Na4 -0.00333 0.00091 0.00134
Na5 -0.00102 0.00061 -0.00074
Na6 0.00031 -0.00049 -0.00054
Na7 -0.00053 0.00068 0.00108
Na8 0.00078 0.00007 -0.00064
Na9 0.00270 -0.00006 -0.00038
Ca1 -0.00093 0.00140 -0.00078
Cu1 -0.00027 -0.00031 0.00081
Cu2 -0.01278 0.00797 -0.00453
Cu3 0.00060 0.00079 0.00028
Cu4 0.00245 -0.00109 0.00394
Cu5 -0.00086 0.00017 0.00069
Cu6 -0.02227 0.01323 0.03084
Cu7 -0.00278 -0.00075 0.00279
Cu8 0.00079 -0.00051 -0.00100
Cu9 -0.00085 -0.00019 0.00048
Br1 0.00095 0.00019 -0.00010
Br2 -0.00119 0.00007 0.00043
Br3 0.00992 -0.05384 -0.01775
Br4 0.00091 0.00033 -0.00039
Br5 0.00124 0.00252 0.00032
Br6 -0.00218 0.00185 -0.00003
Br7 -0.00029 0.00050 0.00057
Br8 0.00070 -0.00105 -0.00038
Br9 0.00084 -0.00091 -0.00011
Br10 0.00216 0.00255 0.00173
Br11 -0.02719 0.01988 -0.02046
Br12 0.00070 -0.00026 -0.01196
Br13 -0.00406 -0.01087 -0.00346
Br14 -0.00139 -0.00384 -0.00059
Br15 0.00094 0.00138 0.00237
Br16 0.00041 -0.00084 0.00061
Br17 0.00143 -0.00212 0.00078
Br18 -0.00118 -0.00150 0.00060
Br19 0.00015 -0.00027 0.00068
Br20 -0.00045 0.00003 -0.00073
Br21 -0.00092 0.00026 -0.00064
Br22 0.02031 0.00961 0.00680
Br23 0.00003 -0.00071 0.00039
Br24 -0.00033 0.00045 0.00208
Br25 -0.00017 0.00275 0.00024
Br26 -0.00113 0.00039 0.00005
Br27 0.00013 -0.00046 0.00022
Br28 -0.00032 0.00068 -0.00263
Br29 -0.00248 -0.00072 -0.00098
Br30 0.00012 -0.00008 -0.00062
Br31 0.00068 0.00086 -0.00016
Br32 -0.00104 -0.00037 -0.00086
Br33 0.00078 -0.00108 -0.00085
Br34 -0.00083 -0.00044 -0.00091
Br35 0.00262 0.00010 -0.00072
Br36 -0.00057 -0.00053 0.00086
Pd1 0.00153 -0.00075 -0.00108
Pd2 0.01359 0.01687 -0.00165
Hg1 -0.00118 0.00050 0.00098
Hg2 0.00318 -0.00174 0.00225
Hg3 0.00168 0.00135 -0.00046
Hg4 -0.00063 0.00155 -0.00133
Hg5 0.00037 -0.00136 0.00792
Hg6 0.00047 -0.00008 0.00093

Na2 moved by -0.00518 0.01408 0.00001
Na1 -0.00062 0.00099 0.00054
Na2 0.00652 -0.02658 0.00106
Na3 0.00125 -0.00361 0.00357
Na4 -0.00445 0.00246 0.00170
Na5 -0.00209 0.00208 -0.00066
Na6 0.00026 -0.00150 -0.00068
Na7 -0.00066 0.00126 0.00149
Na8 0.00120 0.00084 -0.00051
Na9 0.00268 -0.00145 -0.00058
Ca1 -0.00171 0.00275 -0.00217
Cu1 -0.00038 -0.00037 0.00044
Cu2 -0.01126 0.00854 -0.00234
Cu3 0.00061 0.00097 0.00051
Cu4 0.00231 0.00010 0.00608
Cu5 -0.00077 0.00052 0.00052
Cu6 -0.02052 0.01132 0.03092
Cu7 -0.00254 -0.00106 0.00273
Cu8 0.00092 -0.00048 -0.00088
Cu9 -0.00085 -0.00042 0.00051
Br1 0.00090 0.00014 -0.00033
Br2 -0.00117 -0.00021 0.00041
Br3 0.00990 -0.05385 -0.01774
Br4 0.00051 -0.00029 -0.00004
Br5 0.00104 0.00252 0.00035
Br6 -0.00384 0.00494 -0.00257
Br7 -0.00022 -0.00017 0.00070
Br8 0.00088 -0.00098 -0.00024
Br9 0.00091 -0.00088 0.00009
Br10 0.00177 0.00574 0.00447
Br11 -0.01692 0.02708 -0.01905
Br12 0.00491 0.00122 -0.00941
Br13 -0.00457 -0.01060 -0.00340
Br14 -0.00166 -0.00455 -0.00035
Br15 0.00069 0.00155 0.00239
Br16 0.00074 -0.00074 0.00077
Br17 0.00100 -0.00225 0.00052
Br18 -0.00166 -0.00220 0.00050
Br19 -0.00005 -0.00056 0.00086
Br20 -0.00045 -0.00018 -0.00089
Br21 -0.00122 -0.00004 -0.00015
Br22 0.01902 0.01029 0.00697
Br23 0.00020 -0.00078 0.00020
Br24 -0.00070 0.00084 0.00159
Br25 -0.00113 0.00575 0.00237
Br26 -0.00083 0.00056 0.00058
Br27 0.00010 -0.00057 0.00005
Br28 -0.00024 0.00028 -0.00193
Br29 -0.00320 0.00360 -0.00466
Br30 0.00020 -0.00024 -0.00046
Br31 0.00077 0.00083 0.00004
Br32 -0.00132 0.00006 -0.00054
Br33 0.00110 -0.00192 -0.00093
Br34 -0.00094 -0.00048 -0.00121
Br35 0.00279 -0.00002 -0.00133
Br36 -0.00039 -0.00071 0.00093
Pd1 0.00169 -0.00059 -0.00145
Pd2 0.01287 0.01632 -0.00240
Hg1 -0.00134 0.00046 0.00096
Hg2 0.00486 0.00085 -0.00084
Hg3 0.00231 0.00270 -0.00113
Hg4 -0.00092 0.00164 -0.00142
Hg5 0.00324 -0.00129 0.00398
Hg6 0.00051 0.00035 0.00152

Na2 moved by 0.00518 -0.01408 -0.00001
Na1 -0.00029 -0.00045 -0.00073
Na2 -0.00739 0.02579 0.00001
Na3 0.00135 -0.00325 0.00367
Na4 -0.00247 -0.00272 0.00129
Na5 0.00000 -0.00304 -0.00034
Na6 -0.00077 0.00118 -0.00054
Na7 -0.00013 -0.00055 0.00009
Na8 0.00052 0.00032 -0.00062
Na9 0.00142 0.00218 -0.00039
Ca1 0.00066 -0.00081 0.00122
Cu1 -0.00025 -0.00036 0.00084
Cu2 -0.01120 0.00864 -0.00214
Cu3 0.00096 0.00048 0.00012
Cu4 -0.00155 -0.00138 0.00500
Cu5 -0.00056 -0.00023 0.00075
Cu6 -0.02078 0.01324 0.03090
Cu7 -0.00267 -0.00055 0.00288
Cu8 0.00041 -0.00029 -0.00127
Cu9 -0.00064 -0.00017 0.00060
Br1 0.00139 0.00021 0.00037
Br2 -0.00154 0.00078 0.00047
Br3 0.00967 -0.05380 -0.01695
Br4 0.00156 0.00076 -0.00030
Br5 0.00120 0.00248 0.00031
Br6 0.00427 -0.00413 0.00613
Br7 -0.00012 0.00116 0.00075
Br8 -0.00018 -0.00066 0.00005
Br9 0.00073 -0.00086 -0.00026
Br10 0.00374 -0.00494 -0.00484
Br11 -0.01991 0.02225 -0.01940
Br12 0.00485 0.00133 -0.00986
Br13 -0.00481 -0.01135 -0.00345
Br14 -0.00137 -0.00476 -0.00034
Br15 0.00086 0.00114 0.00217
Br16 -0.00014 -0.00088 0.00041
Br17 0.00103 -0.00246 0.00063
Br18 -0.00149 -0.00134 0.00051
Br19 0.00056 0.00022 0.00019
Br20 0.00018 0.00076 -0.00035
Br21 -0.00145 -0.00019 -0.00043
Br22 0.01951 0.00975 0.00717
Br23 -0.00036 -0.00057 0.00057
Br24 -0.00020 0.00012 0.00201
Br25 0.00579 -0.00393 -0.00584
Br26 -0.00156 0.00025 -0.00062
Br27 0.00031 -0.00031 0.00053
Br28 -0.00014 0.00140 -0.00325
Br29 -0.00051 -0.00712 0.00447
Br30 -0.00021 0.00023 -0.00085
Br31 0.00047 0.00096 -0.00038
Br32 -0.00054 -0.00110 -0.00114
Br33 0.00035 0.00047 -0.00071
Br34 -0.00061 -0.00048 -0.00036
Br35 0.00278 0.00000 -0.00121
Br36 -0.00102 -0.00007 0.00103
Pd1 0.00191 -0.00116 -0.00116
Pd2 0.01667 0.01778 -0.00249
Hg1 -0.00056 0.00032 0.00114
Hg2 -0.00131 -0.00177 0.00131
Hg3 0.00027 0.00022 -0.00043
Hg4 0.00067 0.00111 -0.00204
Hg5 0.00311 -0.00010 0.00427
Hg6 -0.00044 0.00023 0.00086

Na2 moved by -0.00391 -0.00588 0.01323
Na1 -0.00044 0.00067 0.00052
Na2 0.00468 0.01100 -0.02452
Na3 0.00110 -0.00355 0.00396
Na4 -0.00267 -0.00075 -0.00033
Na5 -0.00040 -0.00108 -0.00217
Na6 -0.00008 0.00037 0.00144
Na7 -0.00043 0.00061 0.00147
Na8 0.00052 0.00027 -0.00082
Na9 0.00198 0.00104 0.00219
Ca1 0.00077 -0.00078 0.00208
Cu1 -0.00030 -0.00040 0.00128
Cu2 -0.01173 0.00830 -0.00312
Cu3 0.00048 0.00056 0.00034
Cu4 0.00217 -0.00028 0.00486
Cu5 -0.00044 0.00016 0.00084
Cu6 -0.02108 0.01290 0.03061
Cu7 -0.00240 -0.00067 0.00287
Cu8 0.00089 -0.00022 -0.00092
Cu9 -0.00063 -0.00025 0.00080
Br1 0.00096 0.00005 -0.00036
Br2 -0.00124 0.00033 0.00057
Br3 0.00960 -0.05403 -0.01706
Br4 0.00137 0.00068 0.00022
Br5 0.00114 0.00243 0.00010
Br6 0.00449 -0.00421 0.00838
Br7 -0.00017 0.00111 0.00110
Br8 0.00040 -0.00081 0.00027
Br9 0.00066 -0.00085 -0.00056
Br10 0.00219 0.00335 0.00352
Br11 -0.02173 0.02235 -0.01872
Br12 0.00457 0.00123 -0.00913
Br13 -0.00435 -0.01076 -0.00344
Br14 -0.00139 -0.00459 -0.00028
Br15 0.00127 0.00141 0.00206
Br16 -0.00033 -0.00087 0.00045
Br17 0.00116 -0.00230 0.00065
Br18 -0.00129 -0.00143 0.00054
Br19 0.00061 0.00021 0.00002
Br20 -0.00049 -0.00008 -0.00084
Br21 -0.00152 -0.00007 -0.00037
Br22 0.01974 0.00984 0.00718
Br23 0.00010 -0.00065 0.00028
Br24 -0.00069 0.00010 0.00183
Br25 0.00022 0.00265 0.00214
Br26 -0.00160 0.00029 -0.00085
Br27 0.00013 -0.00057 0.00010
Br28 -0.00018 0.00151 -0.00370
Br29 -0.00071 -0.00712 0.00628
Br30 -0.00027 0.00018 -0.00123
Br31 0.00048 0.00103 -0.00054
Br32 -0.00047 -0.00093 -0.00100
Br33 0.00059 -0.00016 -0.00066
Br34 -0.00074 -0.00050 -0.00106
Br35 0.00247 -0.00015 -0.00124
Br36 -0.00051 -0.00053 0.00089
Pd1 0.00159 -0.00100 -0.00120
Pd2 0.01339 0.01684 -0.00247
Hg1 -0.00059 0.00037 0.00163
Hg2 -0.00184 -0.00324 0.00162
Hg3 0.00019 0.00010 -0.00067
Hg4 -0.00067 0.00127 -0.00193
Hg5 0.00136 -0.00085 0.00449
Hg6 0.00012 0.00050 0.00158

Na2 moved by 0.00391 0.00588 -0.01323
Na1 -0.00047 -0.00013 -0.00071
Na2 -0.00554 -0.01182 0.02554
Na3 0.00151 -0.00331 0.00328
Na4 -0.00424 0.00046 0.00332
Na5 -0.00171 0.00017 0.00116
Na6 -0.00044 -0.00069 -0.00263
Na7 -0.00037 0.00010 0.00012
Na8 0.00121 0.00089 -0.00031
Na9 0.00211 -0.00032 -0.00321
Ca1 -0.00182 0.00273 -0.00303
Cu1 -0.00033 -0.00033 0.00000
Cu2 -0.01072 0.00888 -0.00135
Cu3 0.00109 0.00089 0.00028
Cu4 -0.00140 -0.00099 0.00622
Cu5 -0.00088 0.00013 0.00042
Cu6 -0.02022 0.01166 0.03121
Cu7 -0.00281 -0.00094 0.00273
Cu8 0.00044 -0.00054 -0.00124
Cu9 -0.00087 -0.00034 0.00031
Br1 0.00133 0.00031 0.00040
Br2 -0.00148 0.00025 0.00032
Br3 0.00997 -0.05362 -0.01762
Br4 0.00070 -0.00020 -0.00057
Br5 0.00110 0.00257 0.00055
Br6 -0.00398 0.00483 -0.00468
Br7 -0.00017 -0.00012 0.00035
Br8 0.00030 -0.00083 -0.00046
Br9 0.00098 -0.00089 0.00039
Br10 0.00339 -0.00264 -0.00412
Br11 -0.01513 0.02695 -0.01977
Br12 0.00520 0.00133 -0.01013
Br13 -0.00503 -0.01119 -0.00342
Br14 -0.00164 -0.00472 -0.00041
Br15 0.00027 0.00128 0.00250
Br16 0.00093 -0.00075 0.00072
Br17 0.00088 -0.00241 0.00051
Br18 -0.00186 -0.00211 0.00047
Br19 -0.00010 -0.00055 0.00102
Br20 0.00022 0.00065 -0.00041
Br21 -0.00115 -0.00016 -0.00021
Br22 0.01878 0.01020 0.00696
Br23 -0.00027 -0.00070 0.00049
Br24 -0.00021 0.00086 0.00177
Br25 0.00434 -0.00067 -0.00536
Br26 -0.00078 0.00052 0.00081
Br27 0.00029 -0.00031 0.00047
Br28 -0.00021 0.00018 -0.00148
Br29 -0.00309 0.00381 -0.00657
Br30 0.00025 -0.00019 -0.00008
Br31 0.00076 0.00076 0.00019
Br32 -0.00139 -0.00011 -0.00068
Br33 0.00086 -0.00130 -0.00098
Br34 -0.00082 -0.00046 -0.00051
Br35 0.00310 0.00013 -0.00131
Br36 -0.00090 -0.00025 0.00107
Pd1 0.00201 -0.00075 -0.00142
Pd2 0.01616 0.01726 -0.00242
Hg1 -0.00131 0.00041 0.00047
Hg2 0.00538 0.00230 -0.00113
Hg3 0.00239 0.00283 -0.00088
Hg4 0.00042 0.00148 -0.00152
Hg5 0.00501 -0.00054 0.00376
Hg6 -0.00006 0.00008 0.00081

Na3 moved by 0.01500 -0.00003 -0.00001
Na1 -0.00031 0.00071 0.00008
Na2 -0.00028 -0.00036 0.00032
Na3 -0.03650 -0.00920 0.00808
Na4 -0.00341 0.00009 0.00140
Na5 -0.00077 -0.00051 -0.00052
Na6 0.00102 -0.00005 -0.00032
Na7 -0.00029 -0.00011 0.00040
Na8 0.00095 0.00016 -0.00106
Na9 0.00218 0.00026 -0.00050
Ca1 -0.00171 0.00194 -0.00089
Cu1 0.00017 -0.00012 0.00082
Cu2 -0.01119 0.00811 -0.00182
Cu3 0.00057 0.00050 0.00039
Cu4 0.00053 -0.00077 0.00531
Cu5 -0.00062 0.00011 0.00035
Cu6 -0.02098 0.01239 0.03107
Cu7 -0.00272 -0.00079 0.00266
Cu8 0.00081 -0.00043 -0.00102
Cu9 0.00139 -0.00175 -0.00111
Br1 0.00073 0.00001 -0.00006
Br2 -0.00154 0.00022 0.00044
Br3 0.01003 -0.05430 -0.01688
Br4 0.00110 0.00028 -0.00008
Br5 0.00067 0.00196 0.00080
Br6 -0.00048 0.00061 0.00193
Br7 -0.00037 0.00072 0.00083
Br8 0.00047 -0.00079 -0.00016
Br9 0.00032 -0.00080 0.00010
Br10 0.00328 0.00024 -0.00010
Br11 -0.01845 0.02459 -0.01886
Br12 0.00493 0.00129 -0.00961
Br13 -0.00436 -0.01244 -0.00174
Br14 -0.00160 -0.00459 -0.00030
Br15 0.00071 0.00134 0.00225
Br16 0.00034 -0.00097 0.00079
Br17 0.00091 -0.00221 0.00054
Br18 -0.00149 -0.00192 0.00059
Br19 0.00039 -0.00017 0.00032
Br20 -0.00028 0.00041 -0.00058
Br21 -0.00065 -0.00294 -0.00279
Br22 0.01931 0.01007 0.00713
Br23 -0.00001 -0.00066 0.00044
Br24 -0.00038 0.00054 0.00177
Br25 0.00211 0.00111 -0.00147
Br26 0.00079 -0.00106 0.00210
Br27 0.00047 -0.00098 0.00036
Br28 -0.00044 0.00118 -0.00308
Br29 -0.00178 -0.00199 0.00020
Br30 0.00229 -0.00247 -0.00303
Br31 0.01615 0.00552 0.00358
Br32 0.01432 0.00689 0.00061
Br33 0.00082 -0.00083 -0.00051
Br34 -0.00054 -0.00023 -0.00067
Br35 0.00268 0.00031 -0.00109
Br36 -0.00058 -0.00050 0.00100
Pd1 0.00200 -0.00084 -0.00138
Pd2 0.01258 0.01875 -0.00526
Hg1 -0.00269 0.00425 -0.00277
Hg2 0.00500 -0.00212 -0.00156
Hg3 0.00144 0.00155 -0.00051
Hg4 -0.00042 0.00139 -0.00151
Hg5 0.00317 -0.00077 0.00412
Hg6 0.00024 0.00017 0.00046

Na3 moved by -0.01500 0.00003 0.00001
Na1 -0.00061 -0.00017 -0.00027
Na2 -0.00066 -0.00040 0.00065
Na3 0.03927 0.00232 -0.00075
Na4 -0.00350 -0.00038 0.00159
Na5 -0.00134 -0.00041 -0.00048
Na6 -0.00154 -0.00027 -0.00091
Na7 -0.00050 0.00082 0.00118
Na8 0.00078 0.00099 -0.00007
Na9 0.00191 0.00046 -0.00049
Ca1 0.00066 0.00000 -0.00007
Cu1 -0.00080 -0.00060 0.00046
Cu2 -0.01124 0.00907 -0.00264
Cu3 0.00099 0.00094 0.00024
Cu4 0.00024 -0.00051 0.00576
Cu5 -0.00070 0.00017 0.00092
Cu6 -0.02033 0.01218 0.03075
Cu7 -0.00249 -0.00082 0.00295
Cu8 0.00053 -0.00034 -0.00113
Cu9 -0.00293 0.00117 0.00226
Br1 0.00156 0.00035 0.00010
Br2 -0.00118 0.00036 0.00044
Br3 0.00954 -0.05335 -0.01781
Br4 0.00097 0.00020 -0.00026
Br5 0.00158 0.00304 -0.00014
Br6 0.00085 0.00041 0.00134
Br7 0.00003 0.00027 0.00062
Br8 0.00023 -0.00084 -0.00003
Br9 0.00132 -0.00094 -0.00027
Br10 0.00235 0.00035 -0.00058
Br11 -0.01839 0.02472 -0.01959
Br12 0.00485 0.00127 -0.00965
Br13 -0.00500 -0.00954 -0.00506
Br14 -0.00144 -0.00472 -0.00038
Br15 0.00085 0.00135 0.00231
Br16 0.00026 -0.00065 0.00038
Br17 0.00112 -0.00250 0.00062
Br18 -0.00166 -0.00163 0.00042
Br19 0.00012 -0.00017 0.00072
Br20 0.00001 0.00016 -0.00066
Br21 -0.00202 0.00267 0.00216
Br22 0.01921 0.00998 0.00701
Br23 -0.00015 -0.00069 0.00033
Br24 -0.00052 0.00041 0.00182
Br25 0.00242 0.00097 -0.00168
Br26 -0.00321 0.00188 -0.00215
Br27 -0.00005 0.00010 0.00022
Br28 0.00005 0.00051 -0.00209
Br29 -0.00186 -0.00181 -0.00002
Br30 -0.00230 0.00249 0.00176
Br31 -0.01590 -0.00415 -0.00403
Br32 -0.01532 -0.00741 -0.00233
Br33 0.00063 -0.00062 -0.00113
Br34 -0.00101 -0.00074 -0.00091
Br35 0.00289 -0.00033 -0.00146
Br36 -0.00083 -0.00028 0.00097
Pd1 0.00161 -0.00092 -0.00123
Pd2 0.01694 0.01536 0.00036
Hg1 0.00082 -0.00349 0.00490
Hg2 -0.00142 0.00118 0.00201
Hg3 0.00114 0.00137 -0.00103
Hg4 0.00017 0.00136 -0.00195
Hg5 0.00319 -0.00062 0.00412
Hg6 -0.00018 0.00041 0.00193

Na3 moved by -0.00518 0.01408 0.00001
Na1 -0.00025 0.00048 0.00003
Na2 -0.00052 -0.00056 0.00034
Na3 0.00891 -0.02934 0.00499
Na4 -0.00326 -0.00005 0.00140
Na5 -0.00117 -0.00039 -0.00043
Na6 -0.00020 -0.00031 -0.00054
Na7 -0.00049 0.00119 0.00137
Na8 0.00073 0.00134 0.00017
Na9 0.00163 0.00094 -0.00101
Ca1 0.00083 -0.00208 -0.00026
Cu1 -0.00064 -0.00059 0.00032
Cu2 -0.01228 0.00957 -0.00243
Cu3 0.00066 0.00125 0.00036
Cu4 0.00031 -0.00043 0.00556
Cu5 -0.00069 0.00009 0.00070
Cu6 -0.02007 0.01216 0.03009
Cu7 -0.00263 -0.00101 0.00280
Cu8 0.00058 -0.00013 -0.00101
Cu9 -0.00284 -0.00122 0.00008
Br1 0.00116 0.00000 -0.00012
Br2 -0.00147 0.00018 0.00039
Br3 0.00962 -0.05428 -0.01729
Br4 0.00089 0.00014 -0.00031
Br5 0.00156 0.00268 0.00027
Br6 -0.00012 0.00064 0.00179
Br7 0.00042 -0.00006 0.00044
Br8 0.00034 -0.00084 -0.00020
Br9 0.00088 -0.00062 0.00010
Br10 0.00217 0.00011 -0.00036
Br11 -0.01848 0.02522 -0.01958
Br12 0.00503 0.00128 -0.00930
Br13 -0.00734 -0.00418 -0.01215
Br14 -0.00151 -0.00471 -0.00033
Br15 0.00098 0.00140 0.00259
Br16 0.00026 -0.00035 0.00067
Br17 0.00114 -0.00263 0.00057
Br18 -0.00160 -0.00174 0.00030
Br19 0.00018 -0.00015 0.00049
Br20 0.00010 0.00004 -0.00072
Br21 -0.00201 0.00773 0.00622
Br22 0.01918 0.01001 0.00737
Br23 -0.00019 -0.00076 0.00019
Br24 -0.00055 0.00010 0.00185
Br25 0.00233 0.00094 -0.00159
Br26 -0.00468 0.00499 -0.00420
Br27 0.00013 -0.00113 0.00037
Br28 0.00028 0.00052 -0.00190
Br29 -0.00187 -0.00169 0.00052
Br30 -0.00300 0.00572 0.00463
Br31 0.00051 0.00197 -0.00030
Br32 0.00096 0.00077 -0.00072
Br33 0.00057 -0.00065 -0.00122
Br34 -0.00075 -0.00095 -0.00082
Br35 0.00314 -0.00039 -0.00138
Br36 -0.00056 -0.00070 0.00106
Pd1 0.00170 -0.00063 -0.00150
Pd2 0.01709 0.01780 -0.00233
Hg1 0.00296 0.00178 0.00084
Hg2 -0.00205 -0.00208 0.00023
Hg3 0.00127 0.00152 -0.00061
Hg4 -0.00001 0.00136 -0.00146
Hg5 0.00305 -0.00062 0.00355
Hg6 -0.00032 0.00139 0.00135

Na3 moved by 0.00518 -0.01408 -0.00001
Na1 -0.00066 0.00006 -0.00022
Na2 -0.00041 -0.00020 0.00063
Na3 -0.00640 0.02262 0.00246
Na4 -0.00365 -0.00024 0.00159
Na5 -0.00093 -0.00053 -0.00057
Na6 -0.00032 -0.00002 -0.00068
Na7 -0.00031 -0.00048 0.00021
Na8 0.00100 -0.00018 -0.00130
Na9 0.00246 -0.00021 0.00002
Ca1 -0.00188 0.00403 -0.00070
Cu1 0.00001 -0.00013 0.00096
Cu2 -0.01017 0.00762 -0.00204
Cu3 0.00091 0.00020 0.00027
Cu4 0.00046 -0.00085 0.00551
Cu5 -0.00063 0.00019 0.00056
Cu6 -0.02124 0.01241 0.03172
Cu7 -0.00259 -0.00060 0.00280
Cu8 0.00075 -0.00063 -0.00114
Cu9 0.00133 0.00061 0.00103
Br1 0.00113 0.00036 0.00016
Br2 -0.00124 0.00040 0.00049
Br3 0.00995 -0.05337 -0.01740
Br4 0.00118 0.00034 -0.00004
Br5 0.00068 0.00232 0.00038
Br6 0.00050 0.00037 0.00148
Br7 -0.00076 0.00105 0.00101
Br8 0.00036 -0.00080 0.00001
Br9 0.00075 -0.00112 -0.00027
Br10 0.00345 0.00048 -0.00032
Br11 -0.01836 0.02408 -0.01887
Br12 0.00475 0.00128 -0.00996
Br13 -0.00208 -0.01752 0.00490
Br14 -0.00153 -0.00460 -0.00036
Br15 0.00057 0.00129 0.00197
Br16 0.00034 -0.00127 0.00050
Br17 0.00089 -0.00207 0.00058
Br18 -0.00155 -0.00180 0.00071
Br19 0.00033 -0.00019 0.00055
Br20 -0.00037 0.00053 -0.00053
Br21 -0.00047 -0.00829 -0.00722
Br22 0.01935 0.01004 0.00678
Br23 0.00003 -0.00059 0.00058
Br24 -0.00035 0.00086 0.00174
Br25 0.00220 0.00114 -0.00156
Br26 0.00236 -0.00438 0.00444
Br27 0.00029 0.00025 0.00020
Br28 -0.00067 0.00116 -0.00328
Br29 -0.00178 -0.00211 -0.00035
Br30 0.00286 -0.00556 -0.00562
Br31 0.00082 -0.00014 -0.00002
Br32 -0.00289 -0.00187 -0.00097
Br33 0.00088 -0.00080 -0.00042
Br34 -0.00081 -0.00002 -0.00076
Br35 0.00244 0.00037 -0.00117
Br36 -0.00085 -0.00007 0.00091
Pd1 0.00191 -0.00112 -0.00112
Pd2 0.01247 0.01630 -0.00256
Hg1 -0.00489 -0.00099 0.00126
Hg2 0.00563 0.00117 0.00024
Hg3 0.00131 0.00140 -0.00094
Hg4 -0.00025 0.00139 -0.00199
Hg5 0.00331 -0.00077 0.00469
Hg6 0.00039 -0.00081 0.00104

Na3 moved by -0.00391 -0.00588 0.01323
Na1 -0.00073 -0.00014 -0.00041
Na2 -0.00060 -0.00039 0.00089
Na3 0.01731 0.01223 -0.02531
Na4 -0.00369 -0.00043 0.00188
Na5 -0.00116 -0.00037 -0.00033
Na6 -0.00109 -0.00014 -0.00099
Na7 -0.00038 0.00101 0.00146
Na8 0.00091 0.00091 0.00006
Na9 0.00258 -0.00034 0.00038
Ca1 -0.00015 0.00167 0.00392
Cu1 -0.00043 -0.00054 0.00053
Cu2 -0.00913 0.00778 -0.00289
Cu3 0.00109 0.00062 -0.00005
Cu4 0.00027 -0.00052 0.00600
Cu5 -0.00091 0.00020 0.00081
Cu6 -0.02092 0.01219 0.03188
Cu7 -0.00264 -0.00091 0.00278
Cu8 0.00043 -0.00057 -0.00114
Cu9 -0.00256 0.00015 0.00029
Br1 0.00136 0.00036 0.00024
Br2 -0.00117 0.00039 0.00045
Br3 0.00989 -0.05314 -0.01760
Br4 0.00095 0.00018 -0.00046
Br5 0.00079 0.00257 0.00036
Br6 0.00045 0.00034 0.00155
Br7 0.00004 0.00031 0.00055
Br8 0.00039 -0.00083 -0.00052
Br9 0.00107 -0.00090 0.00003
Br10 0.00353 0.00053 -0.00040
Br11 -0.01824 0.02451 -0.01988
Br12 0.00460 0.00129 -0.01007
Br13 -0.00158 -0.02024 0.00787
Br14 -0.00153 -0.00458 -0.00053
Br15 0.00058 0.00133 0.00209
Br16 0.00084 -0.00065 0.00012
Br17 0.00098 -0.00212 0.00072
Br18 -0.00157 -0.00185 0.00028
Br19 -0.00014 -0.00025 -0.00007
Br20 0.00012 0.00021 -0.00075
Br21 -0.00196 0.00377 0.00264
Br22 0.01933 0.01013 0.00657
Br23 -0.00020 -0.00077 0.00012
Br24 -0.00030 0.00103 0.00157
Br25 0.00236 0.00103 -0.00188
Br26 0.00266 -0.00407 0.00534
Br27 0.00027 0.00043 0.00062
Br28 -0.00006 0.00063 -0.00188
Br29 -0.00197 -0.00171 -0.00093
Br30 -0.00177 0.00311 0.00380
Br31 -0.00378 -0.00095 -0.00042
Br32 -0.00807 -0.00418 -0.00141
Br33 0.00068 -0.00107 -0.00158
Br34 -0.00089 -0.00035 -0.00075
Br35 0.00279 -0.00008 -0.00090
Br36 -0.00082 -0.00008 0.00112
Pd1 0.00158 -0.00108 -0.00131
Pd2 0.01228 0.01554 -0.00162
Hg1 -0.00532 -0.00351 0.00168
Hg2 -0.00085 0.00045 0.00052
Hg3 0.00150 0.00157 -0.00009
Hg4 -0.00016 0.00148 -0.00113
Hg5 0.00328 -0.00089 0.00485
Hg6 -0.00017 -0.00031 0.00133

Na3 moved by 0.00391 0.00588 -0.01323
Na1 -0.00019 0.00068 0.00023
Na2 -0.00033 -0.00037 0.00008
Na3 -0.01474 -0.01946 0.03262
Na4 -0.00322 0.00014 0.00110
Na5 -0.00095 -0.00055 -0.00067
Na6 0.00056 -0.00019 -0.00023
Na7 -0.00041 -0.00030 0.00012
Na8 0.00081 0.00025 -0.00119
Na9 0.00152 0.00107 -0.00136
Ca1 -0.00090 0.00029 -0.00482
Cu1 -0.00021 -0.00019 0.00075
Cu2 -0.01333 0.00940 -0.00157
Cu3 0.00048 0.00083 0.00067
Cu4 0.00050 -0.00075 0.00508
Cu5 -0.00042 0.00009 0.00045
Cu6 -0.02039 0.01238 0.02994
Cu7 -0.00257 -0.00070 0.00282
Cu8 0.00090 -0.00020 -0.00102
Cu9 0.00106 -0.00074 0.00081
Br1 0.00093 0.00000 -0.00021
Br2 -0.00155 0.00018 0.00044
Br3 0.00968 -0.05451 -0.01709
Br4 0.00112 0.00030 0.00011
Br5 0.00145 0.00243 0.00030
Br6 -0.00007 0.00067 0.00173
Br7 -0.00038 0.00068 0.00090
Br8 0.00031 -0.00080 0.00033
Br9 0.00056 -0.00084 -0.00019
Br10 0.00209 0.00006 -0.00027
Br11 -0.01860 0.02480 -0.01857
Br12 0.00519 0.00127 -0.00919
Br13 -0.00799 -0.00110 -0.01534
Br14 -0.00151 -0.00473 -0.00015
Br15 0.00097 0.00136 0.00247
Br16 -0.00024 -0.00097 0.00106
Br17 0.00105 -0.00259 0.00043
Br18 -0.00158 -0.00169 0.00073
Br19 0.00065 -0.00009 0.00111
Br20 -0.00038 0.00036 -0.00050
Br21 -0.00067 -0.00409 -0.00324
Br22 0.01919 0.00991 0.00757
Br23 0.00003 -0.00057 0.00065
Br24 -0.00060 -0.00007 0.00203
Br25 0.00218 0.00105 -0.00128
Br26 -0.00489 0.00453 -0.00500
Br27 0.00015 -0.00131 -0.00005
Br28 -0.00033 0.00105 -0.00329
Br29 -0.00167 -0.00209 0.00110
Br30 0.00169 -0.00297 -0.00498
Br31 0.00501 0.00274 0.00004
Br32 0.00637 0.00321 -0.00021
Br33 0.00077 -0.00038 -0.00007
Br34 -0.00066 -0.00061 -0.00083
Br35 0.00278 0.00007 -0.00165
Br36 -0.00059 -0.00070 0.00085
Pd1 0.00203 -0.00067 -0.00130
Pd2 0.01728 0.01858 -0.00328
Hg1 0.00337 0.00426 0.00042
Hg2 0.00441 -0.00137 -0.00004
Hg3 0.00108 0.00135 -0.00146
Hg4 -0.00009 0.00127 -0.00233
Hg5 0.00307 -0.00051 0.00339
Hg6 0.00023 0.00089 0.00105

Na4 moved by 0.01500 -0.00003 -0.00001
Na1 -0.00104 0.00056 -0.00023
Na2 -0.00059 -0.00148 0.00085
Na3 0.00134 -0.00321 0.00346
Na4 -0.03243 -0.00282 0.00437
Na5 -0.00136 -0.00149 -0.00028
Na6 -0.00030 -0.00029 -0.00067
Na7 -0.00027 0.00027 0.00081
Na8 0.00243 0.00115 -0.00034
Na9 0.00224 -0.00010 -0.00089
Ca1 -0.00213 0.00196 -0.00065
Cu1 -0.00030 -0.00042 0.00046
Cu2 -0.01088 0.00860 -0.00204
Cu3 0.00103 0.00071 0.00027
Cu4 0.00034 -0.00067 0.00569
Cu5 -0.00034 0.00009 0.00050
Cu6 -0.02061 0.01425 0.03156
Cu7 -0.00272 -0.00064 0.00281
Cu8 0.00090 -0.00039 -0.00127
Cu9 -0.00069 -0.00031 0.00048
Br1 0.00115 0.00023 0.00011
Br2 -0.00033 -0.00211 -0.00195
Br3 0.02214 -0.04981 -0.01646
Br4 0.01280 0.00421 0.00423
Br5 0.00115 0.00249 0.00035
Br6 0.00030 0.00072 0.00163
Br7 -0.00050 0.00069 0.00115
Br8 0.00051 -0.00099 0.00008
Br9 0.00075 -0.00085 -0.00001
Br10 0.00394 -0.00101 0.00093
Br11 -0.01838 0.02445 -0.01947
Br12 0.00443 0.00142 -0.00964
Br13 -0.00468 -0.01108 -0.00317
Br14 -0.00275 -0.00407 -0.00015
Br15 0.00062 0.00143 0.00225
Br16 0.00023 -0.00091 0.00046
Br17 0.00062 -0.00232 0.00050
Br18 -0.00214 -0.00287 0.00108
Br19 0.00034 -0.00026 0.00094
Br20 -0.00021 0.00030 -0.00060
Br21 -0.00180 -0.00033 -0.00036
Br22 0.01869 0.00971 0.00675
Br23 0.00001 -0.00061 0.00031
Br24 -0.00044 0.00050 0.00184
Br25 0.00229 0.00131 -0.00164
Br26 -0.00095 0.00037 0.00027
Br27 0.00022 -0.00046 -0.00006
Br28 -0.00024 0.00095 -0.00245
Br29 0.00006 -0.00406 -0.00157
Br30 0.00007 -0.00008 -0.00053
Br31 0.00068 0.00085 -0.00007
Br32 -0.00049 -0.00116 -0.00015
Br33 0.00190 -0.00212 0.00009
Br34 -0.00089 -0.00044 -0.00087
Br35 0.00272 0.00003 -0.00128
Br36 -0.00072 -0.00034 0.00105
Pd1 0.00308 -0.00125 -0.00224
Pd2 0.01298 0.01877 -0.00486
Hg1 -0.00141 0.00065 0.00117
Hg2 0.00212 -0.00058 0.00007
Hg3 0.00395 0.00254 -0.00576
Hg4 -0.00056 0.00163 -0.00206
Hg5 0.00374 -0.00137 0.00390
Hg6 0.00035 0.00006 0.00125

Na4 moved by -0.01500 0.00003 0.00001
Na1 0.00012 -0.00002 0.00003
Na2 -0.00035 0.00072 0.00011
Na3 0.00126 -0.00365 0.00378
Na4 0.02528 0.00266 -0.00149
Na5 -0.00074 0.00056 -0.00072
Na6 -0.00022 -0.00003 -0.00056
Na7 -0.00052 0.00044 0.00077
Na8 -0.00070 0.00000 -0.00079
Na9 0.00185 0.00082 -0.00008
Ca1 0.00108 -0.00001 -0.00027
Cu1 -0.00033 -0.00030 0.00082
Cu2 -0.01157 0.00858 -0.00242
Cu3 0.00053 0.00073 0.00036
Cu4 0.00044 -0.00060 0.00539
Cu5 -0.00098 0.00019 0.00077
Cu6 -0.02070 0.01031 0.03026
Cu7 -0.00250 -0.00097 0.00279
Cu8 0.00043 -0.00038 -0.00089
Cu9 -0.00081 -0.00028 0.00063
Br1 0.00114 0.00013 -0.00007
Br2 -0.00237 0.00272 0.00288
Br3 -0.00321 -0.05828 -0.01822
Br4 -0.00989 -0.00340 -0.00448
Br5 0.00110 0.00251 0.00030
Br6 0.00007 0.00029 0.00164
Br7 0.00016 0.00029 0.00030
Br8 0.00020 -0.00065 -0.00028
Br9 0.00088 -0.00089 -0.00016
Br10 0.00166 0.00162 -0.00164
Br11 -0.01846 0.02486 -0.01899
Br12 0.00536 0.00115 -0.00962
Br13 -0.00470 -0.01087 -0.00368
Br14 -0.00030 -0.00523 -0.00053
Br15 0.00093 0.00126 0.00231
Br16 0.00036 -0.00071 0.00071
Br17 0.00141 -0.00239 0.00066
Br18 -0.00101 -0.00068 -0.00006
Br19 0.00018 -0.00008 0.00010
Br20 -0.00006 0.00028 -0.00064
Br21 -0.00086 0.00010 -0.00022
Br22 0.01983 0.01034 0.00740
Br23 -0.00017 -0.00074 0.00046
Br24 -0.00046 0.00045 0.00176
Br25 0.00224 0.00077 -0.00152
Br26 -0.00144 0.00044 -0.00032
Br27 0.00020 -0.00042 0.00063
Br28 -0.00015 0.00073 -0.00272
Br29 -0.00372 0.00023 0.00170
Br30 -0.00008 0.00008 -0.00079
Br31 0.00057 0.00094 -0.00028
Br32 -0.00138 0.00013 -0.00154
Br33 -0.00042 0.00063 -0.00170
Br34 -0.00067 -0.00053 -0.00071
Br35 0.00285 -0.00004 -0.00127
Br36 -0.00069 -0.00044 0.00091
Pd1 0.00053 -0.00049 -0.00036
Pd2 0.01658 0.01533 -0.00003
Hg1 -0.00049 0.00013 0.00094
Hg2 0.00144 -0.00033 0.00041
Hg3 -0.00136 0.00039 0.00416
Hg4 0.00030 0.00111 -0.00140
Hg5 0.00262 -0.00003 0.00433
Hg6 -0.00028 0.00052 0.00113

Na4 moved by -0.00518 0.01408 0.00001
Na1 0.00011 -0.00103 -0.00011
Na2 -0.00140 0.00221 0.00041
Na3 0.00151 -0.00333 0.00351
Na4 0.00393 -0.02757 0.00355
Na5 -0.00203 0.00256 -0.00031
Na6 -0.00070 0.00043 -0.00120
Na7 -0.00087 0.00109 0.00014
Na8 0.00053 0.00064 -0.00065
Na9 0.00180 0.00129 0.00022
Ca1 0.00091 -0.00300 -0.00043
Cu1 -0.00038 -0.00031 0.00089
Cu2 -0.01148 0.00873 -0.00239
Cu3 0.00078 0.00065 0.00032
Cu4 0.00017 -0.00046 0.00574
Cu5 -0.00067 -0.00002 0.00060
Cu6 -0.02038 0.01251 0.03091
Cu7 -0.00250 -0.00088 0.00295
Cu8 0.00047 -0.00016 -0.00121
Cu9 -0.00092 -0.00020 0.00051
Br1 0.00137 0.00027 0.00034
Br2 -0.00230 0.00705 0.00626
Br3 0.01178 -0.05290 -0.01691
Br4 0.00065 0.00003 -0.00023
Br5 0.00105 0.00242 0.00012
Br6 0.00034 -0.00010 0.00153
Br7 0.00014 0.00041 0.00007
Br8 -0.00002 -0.00133 -0.00003
Br9 0.00086 -0.00090 -0.00011
Br10 -0.00030 0.00617 -0.00595
Br11 -0.01838 0.02414 -0.01927
Br12 0.00534 0.00135 -0.00976
Br13 -0.00495 -0.01134 -0.00340
Br14 -0.00159 -0.00442 -0.00028
Br15 0.00108 0.00133 0.00213
Br16 0.00014 -0.00053 0.00053
Br17 0.00155 -0.00239 0.00079
Br18 -0.00167 -0.00160 0.00050
Br19 0.00011 0.00027 0.00045
Br20 0.00010 0.00016 -0.00055
Br21 -0.00124 -0.00031 -0.00039
Br22 0.01926 0.00983 0.00703
Br23 -0.00031 -0.00102 0.00062
Br24 -0.00049 0.00025 0.00170
Br25 0.00266 0.00023 -0.00159
Br26 -0.00153 0.00054 -0.00043
Br27 0.00015 -0.00028 0.00025
Br28 -0.00013 0.00068 -0.00274
Br29 -0.00440 0.00383 0.00320
Br30 0.00006 0.00028 -0.00023
Br31 0.00052 0.00089 -0.00028
Br32 -0.00110 -0.00074 -0.00095
Br33 -0.00135 0.00660 -0.00587
Br34 -0.00076 -0.00057 -0.00071
Br35 0.00294 0.00009 -0.00109
Br36 -0.00100 -0.00009 0.00113
Pd1 -0.00036 -0.00194 -0.00135
Pd2 0.01719 0.01788 -0.00257
Hg1 -0.00049 0.00037 0.00127
Hg2 0.00150 0.00043 0.00044
Hg3 0.00143 0.00004 -0.00063
Hg4 0.00078 0.00238 -0.00197
Hg5 0.00271 -0.00072 0.00441
Hg6 -0.00021 0.00013 0.00109

Na4 moved by 0.00518 -0.01408 -0.00001
Na1 -0.00102 0.00157 -0.00008
Na2 0.00049 -0.00301 0.00056
Na3 0.00110 -0.00352 0.00373
Na4 -0.01080 0.02728 -0.00060
Na5 -0.00010 -0.00343 -0.00068
Na6 0.00018 -0.00076 -0.00002
Na7 0.00008 -0.00038 0.00144
Na8 0.00118 0.00052 -0.00048
Na9 0.00230 -0.00057 -0.00120
Ca1 -0.00196 0.00495 -0.00051
Cu1 -0.00025 -0.00041 0.00039
Cu2 -0.01097 0.00846 -0.00206
Cu3 0.00079 0.00080 0.00031
Cu4 0.00059 -0.00081 0.00534
Cu5 -0.00066 0.00030 0.00066
Cu6 -0.02093 0.01207 0.03091
Cu7 -0.00272 -0.00072 0.00266
Cu8 0.00086 -0.00061 -0.00095
Cu9 -0.00058 -0.00040 0.00060
Br1 0.00092 0.00009 -0.00030
Br2 -0.00054 -0.00625 -0.00504
Br3 0.00783 -0.05472 -0.01777
Br4 0.00134 0.00043 -0.00014
Br5 0.00119 0.00258 0.00053
Br6 0.00003 0.00111 0.00174
Br7 -0.00047 0.00058 0.00137
Br8 0.00071 -0.00031 -0.00016
Br9 0.00078 -0.00084 -0.00006
Br10 0.00598 -0.00586 0.00562
Br11 -0.01845 0.02517 -0.01918
Br12 0.00445 0.00121 -0.00950
Br13 -0.00443 -0.01061 -0.00345
Br14 -0.00145 -0.00490 -0.00041
Br15 0.00047 0.00136 0.00243
Br16 0.00046 -0.00109 0.00064
Br17 0.00049 -0.00231 0.00037
Br18 -0.00148 -0.00193 0.00050
Br19 0.00040 -0.00062 0.00060
Br20 -0.00036 0.00041 -0.00069
Br21 -0.00143 0.00008 -0.00019
Br22 0.01926 0.01021 0.00711
Br23 0.00015 -0.00032 0.00015
Br24 -0.00040 0.00071 0.00190
Br25 0.00188 0.00185 -0.00156
Br26 -0.00086 0.00028 0.00039
Br27 0.00027 -0.00061 0.00032
Br28 -0.00026 0.00100 -0.00243
Br29 0.00087 -0.00786 -0.00333
Br30 -0.00007 -0.00029 -0.00108
Br31 0.00073 0.00091 -0.00007
Br32 -0.00077 -0.00030 -0.00074
Br33 0.00276 -0.00778 0.00387
Br34 -0.00079 -0.00040 -0.00086
Br35 0.00264 -0.00010 -0.00145
Br36 -0.00041 -0.00069 0.00083
Pd1 0.00396 0.00019 -0.00126
Pd2 0.01234 0.01622 -0.00232
Hg1 -0.00141 0.00041 0.00084
Hg2 0.00206 -0.00134 0.00004
Hg3 0.00113 0.00288 -0.00090
Hg4 -0.00103 0.00037 -0.00150
Hg5 0.00365 -0.00067 0.00382
Hg6 0.00027 0.00045 0.00129

Na4 moved by -0.00391 -0.00588 0.01323
Na1 -0.00038 0.00075 0.00197
Na2 0.00011 -0.00078 -0.00131
Na3 0.00112 -0.00368 0.00404
Na4 0.00777 0.01536 -0.02809
Na5 -0.00023 -0.00130 -0.00234
Na6 0.00022 -0.00076 0.00037
Na7 0.00018 -0.00055 0.00195
Na8 0.00016 0.00034 -0.00081
Na9 0.00191 0.00089 0.00029
Ca1 -0.00004 0.00248 0.00484
Cu1 -0.00031 -0.00032 0.00094
Cu2 -0.01139 0.00849 -0.00236
Cu3 0.00042 0.00084 0.00047
Cu4 0.00080 -0.00069 0.00534
Cu5 -0.00046 0.00011 0.00078
Cu6 -0.02072 0.01135 0.03034
Cu7 -0.00237 -0.00042 0.00286
Cu8 0.00087 -0.00045 -0.00080
Cu9 -0.00056 -0.00032 0.00092
Br1 0.00088 0.00009 -0.00058
Br2 -0.00226 0.00389 0.00564
Br3 0.00350 -0.05616 -0.01801
Br4 -0.00173 -0.00066 -0.00076
Br5 0.00106 0.00231 0.00008
Br6 0.00018 0.00088 0.00179
Br7 -0.00029 0.00048 0.00096
Br8 0.00054 -0.00032 0.00026
Br9 0.00075 -0.00082 -0.00039
Br10 0.00619 -0.00667 0.00768
Br11 -0.01852 0.02497 -0.01873
Br12 0.00504 0.00121 -0.00921
Br13 -0.00422 -0.01060 -0.00357
Br14 -0.00102 -0.00501 -0.00025
Br15 0.00107 0.00132 0.00227
Br16 -0.00038 -0.00133 0.00037
Br17 0.00137 -0.00228 0.00064
Br18 -0.00118 -0.00134 0.00032
Br19 0.00077 -0.00019 -0.00009
Br20 -0.00050 0.00041 -0.00076
Br21 -0.00117 0.00007 -0.00021
Br22 0.01965 0.01033 0.00736
Br23 0.00021 -0.00021 0.00000
Br24 -0.00057 0.00027 0.00168
Br25 0.00187 0.00124 -0.00142
Br26 -0.00144 0.00007 -0.00071
Br27 0.00002 -0.00073 -0.00014
Br28 -0.00013 0.00075 -0.00284
Br29 -0.00293 -0.00038 0.00373
Br30 -0.00042 -0.00001 -0.00174
Br31 0.00055 0.00085 -0.00042
Br32 -0.00080 -0.00008 -0.00101
Br33 0.00251 -0.00753 0.00654
Br34 -0.00077 -0.00049 -0.00096
Br35 0.00267 0.00001 -0.00148
Br36 -0.00049 -0.00066 0.00090
Pd1 0.00035 -0.00102 -0.00103
Pd2 0.01215 0.01544 -0.00172
Hg1 -0.00067 0.00075 0.00164
Hg2 0.00144 -0.00091 0.00012
Hg3 -0.00219 0.00073 0.00091
Hg4 -0.00112 -0.00017 -0.00170
Hg5 0.00288 -0.00025 0.00363
Hg6 0.00009 0.00037 0.00176

Na4 moved by 0.00391 0.00588 -0.01323
Na1 -0.00053 -0.00020 -0.00214
Na2 -0.00104 0.00002 0.00228
Na3 0.00149 -0.00318 0.00320
Na4 -0.01458 -0.01565 0.03119
Na5 -0.00188 0.00037 0.00135
Na6 -0.00074 0.00044 -0.00159
Na7 -0.00097 0.00126 -0.00036
Na8 0.00155 0.00081 -0.00033
Na9 0.00219 -0.00016 -0.00127
Ca1 -0.00101 -0.00056 -0.00584
Cu1 -0.00032 -0.00041 0.00033
Cu2 -0.01106 0.00868 -0.00210
Cu3 0.00114 0.00061 0.00016
Cu4 -0.00003 -0.00059 0.00573
Cu5 -0.00086 0.00017 0.00048
Cu6 -0.02058 0.01323 0.03148
Cu7 -0.00284 -0.00119 0.00274
Cu8 0.00046 -0.00032 -0.00135
Cu9 -0.00094 -0.00027 0.00019
Br1 0.00141 0.00027 0.00062
Br2 -0.00051 -0.00318 -0.00465
Br3 0.01594 -0.05156 -0.01673
Br4 0.00382 0.00113 0.00043
Br5 0.00118 0.00269 0.00058
Br6 0.00019 0.00013 0.00148
Br7 -0.00005 0.00051 0.00050
Br8 0.00016 -0.00131 -0.00046
Br9 0.00089 -0.00092 0.00022
Br10 -0.00041 0.00677 -0.00790
Br11 -0.01831 0.02434 -0.01972
Br12 0.00475 0.00134 -0.01005
Br13 -0.00516 -0.01134 -0.00329
Br14 -0.00201 -0.00430 -0.00044
Br15 0.00048 0.00137 0.00229
Br16 0.00098 -0.00029 0.00081
Br17 0.00066 -0.00242 0.00051
Br18 -0.00197 -0.00220 0.00069
Br19 -0.00027 -0.00015 0.00114
Br20 0.00023 0.00016 -0.00048
Br21 -0.00150 -0.00029 -0.00037
Br22 0.01887 0.00971 0.00678
Br23 -0.00037 -0.00113 0.00077
Br24 -0.00033 0.00069 0.00191
Br25 0.00267 0.00084 -0.00174
Br26 -0.00094 0.00075 0.00067
Br27 0.00039 -0.00016 0.00071
Br28 -0.00026 0.00093 -0.00233
Br29 -0.00069 -0.00352 -0.00364
Br30 0.00041 0.00000 0.00043
Br31 0.00069 0.00094 0.00008
Br32 -0.00106 -0.00096 -0.00067
Br33 -0.00120 0.00661 -0.00873
Br34 -0.00078 -0.00048 -0.00062
Br35 0.00290 -0.00003 -0.00107
Br36 -0.00091 -0.00012 0.00107
Pd1 0.00326 -0.00073 -0.00158
Pd2 0.01737 0.01865 -0.00317
Hg1 -0.00124 0.00003 0.00046
Hg2 0.00212 -0.00001 0.00035
Hg3 0.00479 0.00219 -0.00245
Hg4 0.00087 0.00292 -0.00176
Hg5 0.00348 -0.00114 0.00460
Hg6 -0.00002 0.00021 0.00062

Na5 moved by 0.01500 -0.00003 -0.00001
Na1 -0.00052 0.00016 -0.00017
Na2 -0.00050 -0.00151 0.00072
Na3 0.00159 -0.00345 0.00357
Na4 -0.00377 -0.00129 0.00183
Na5 -0.03465 -0.00573 0.00206
Na6 -0.00019 -0.00061 -0.00108
Na7 -0.00114 0.00084 0.00078
Na8 0.00220 0.00059 -0.00023
Na9 0.00222 0.00004 -0.00031
Ca1 -0.00035 0.00006 -0.00120
Cu1 -0.00049 -0.00035 0.00051
Cu2 -0.01117 0.00878 -0.00207
Cu3 0.00073 0.00087 0.00030
Cu4 0.00105 -0.00098 0.00626
Cu5 -0.00073 0.00031 0.00065
Cu6 -0.02005 0.01216 0.03107
Cu7 -0.00237 -0.00087 0.00257
Cu8 0.00101 -0.00033 -0.00122
Cu9 -0.00098 -0.00008 0.00065
Br1 0.00108 0.00021 0.00009
Br2 -0.00064 -0.00064 0.00125
Br3 0.00972 -0.05396 -0.01743
Br4 0.00057 0.00047 0.00014
Br5 0.00113 0.00260 0.00031
Br6 0.00067 -0.00099 0.00006
Br7 0.01083 0.00570 0.00220
Br8 0.01669 0.00542 0.00405
Br9 0.00097 -0.00093 -0.00002
Br10 0.00268 0.00049 -0.00034
Br11 -0.01881 0.02503 -0.01951
Br12 0.00498 0.00111 -0.00959
Br13 -0.00490 -0.01101 -0.00333
Br14 -0.00188 -0.00479 -0.00046
Br15 0.00093 0.00140 0.00225
Br16 0.00037 -0.00074 0.00067
Br17 0.00117 -0.00241 0.00059
Br18 -0.00286 -0.00142 0.00083
Br19 0.00012 -0.00009 0.00060
Br20 -0.00036 0.00027 -0.00075
Br21 -0.00208 -0.00004 0.00003
Br22 0.01870 0.00930 0.00729
Br23 -0.00001 -0.00069 0.00103
Br24 -0.00063 0.00062 0.00173
Br25 0.00346 -0.00034 -0.00034
Br26 -0.00128 0.00057 0.00004
Br27 0.00014 -0.00031 0.00022
Br28 -0.00021 0.00067 -0.00219
Br29 -0.00192 -0.00138 0.00000
Br30 0.00010 -0.00005 -0.00039
Br31 0.00054 0.00100 -0.00051
Br32 -0.00111 -0.00033 -0.00076
Br33 0.00169 -0.00142 -0.00164
Br34 -0.00083 -0.00050 -0.00094
Br35 0.00285 -0.00002 -0.00127
Br36 -0.00029 -0.00093 0.00159
Pd1 0.00030 0.00088 -0.00373
Pd2 0.01503 0.01707 -0.00246
Hg1 -0.00073 -0.00004 0.00131
Hg2 0.00443 -0.00146 -0.00189
Hg3 0.00190 0.00098 -0.00124
Hg4 0.00246 0.00213 -0.00727
Hg5 0.00281 -0.00026 0.00383
Hg6 0.00032 0.00021 0.00130

Na5 moved by -0.01500 0.00003 0.00001
Na1 -0.00040 0.00038 -0.00002
Na2 -0.00042 0.00075 0.00025
Na3 0.00102 -0.00341 0.00367
Na4 -0.00315 0.00101 0.00116
Na5 0.03221 0.00468 -0.00315
Na6 -0.00033 0.00028 -0.00014
Na7 0.00034 -0.00013 0.00081
Na8 -0.00048 0.00056 -0.00090
Na9 0.00188 0.00068 -0.00066
Ca1 -0.00070 0.00189 0.00026
Cu1 -0.00014 -0.00037 0.00077
Cu2 -0.01128 0.00840 -0.00239
Cu3 0.00083 0.00058 0.00033
Cu4 -0.00028 -0.00029 0.00481
Cu5 -0.00059 -0.00002 0.00062
Cu6 -0.02126 0.01241 0.03075
Cu7 -0.00285 -0.00073 0.00304
Cu8 0.00032 -0.00044 -0.00094
Cu9 -0.00052 -0.00051 0.00046
Br1 0.00121 0.00015 -0.00005
Br2 -0.00209 0.00126 -0.00041
Br3 0.00985 -0.05370 -0.01725
Br4 0.00150 0.00002 -0.00048
Br5 0.00111 0.00240 0.00035
Br6 -0.00030 0.00203 0.00326
Br7 -0.01187 -0.00513 -0.00070
Br8 -0.01497 -0.00661 -0.00416
Br9 0.00066 -0.00082 -0.00015
Br10 0.00294 0.00009 -0.00033
Br11 -0.01802 0.02427 -0.01894
Br12 0.00481 0.00145 -0.00967
Br13 -0.00448 -0.01094 -0.00353
Br14 -0.00115 -0.00452 -0.00023
Br15 0.00062 0.00130 0.00231
Br16 0.00022 -0.00088 0.00050
Br17 0.00086 -0.00230 0.00057
Br18 -0.00029 -0.00212 0.00018
Br19 0.00040 -0.00025 0.00044
Br20 0.00009 0.00030 -0.00049
Br21 -0.00058 -0.00019 -0.00060
Br22 0.01982 0.01074 0.00686
Br23 -0.00015 -0.00065 -0.00026
Br24 -0.00027 0.00034 0.00187
Br25 0.00109 0.00243 -0.00282
Br26 -0.00110 0.00024 -0.00008
Br27 0.00028 -0.00057 0.00036
Br28 -0.00018 0.00101 -0.00298
Br29 -0.00173 -0.00242 0.00017
Br30 -0.00012 0.00004 -0.00092
Br31 0.00070 0.00079 0.00016
Br32 -0.00076 -0.00070 -0.00093
Br33 -0.00025 -0.00004 -0.00001
Br34 -0.00072 -0.00047 -0.00064
Br35 0.00272 0.00000 -0.00128
Br36 -0.00112 0.00015 0.00038
Pd1 0.00331 -0.00264 0.00113
Pd2 0.01452 0.01703 -0.00243
Hg1 -0.00117 0.00082 0.00079
Hg2 -0.00087 0.00056 0.00239
Hg3 0.00067 0.00194 -0.00032
Hg4 -0.00269 0.00063 0.00377
Hg5 0.00355 -0.00113 0.00440
Hg6 -0.00025 0.00037 0.00108

Na5 moved by -0.00518 0.01408 0.00001
Na1 -0.00084 0.00086 -0.00068
Na2 -0.00146 0.00222 0.00041
Na3 0.00116 -0.00336 0.00374
Na4 -0.00429 0.00287 0.00138
Na5 0.00567 -0.02379 0.00259
Na6 -0.00035 0.00064 0.00008
Na7 0.00027 -0.00118 0.00077
Na8 0.00084 0.00034 -0.00051
Na9 0.00171 0.00121 -0.00112
Ca1 -0.00074 0.00296 0.00104
Cu1 -0.00019 -0.00041 0.00060
Cu2 -0.01094 0.00859 -0.00202
Cu3 0.00091 0.00055 0.00012
Cu4 -0.00145 -0.00128 0.00504
Cu5 -0.00056 -0.00004 0.00079
Cu6 -0.02097 0.01284 0.03093
Cu7 -0.00280 -0.00050 0.00276
Cu8 0.00059 -0.00051 -0.00112
Cu9 -0.00048 -0.00029 0.00062
Br1 0.00115 0.00012 0.00004
Br2 -0.00427 0.00586 -0.00549
Br3 0.00982 -0.05428 -0.01726
Br4 0.00167 0.00019 -0.00044
Br5 0.00127 0.00256 0.00051
Br6 0.00043 0.00572 0.00573
Br7 0.00142 0.00157 0.00119
Br8 0.00034 -0.00059 0.00000
Br9 0.00068 -0.00083 -0.00025
Br10 0.00308 -0.00031 -0.00039
Br11 -0.01770 0.02427 -0.01904
Br12 0.00440 0.00090 -0.00964
Br13 -0.00470 -0.01095 -0.00345
Br14 -0.00132 -0.00496 -0.00040
Br15 0.00055 0.00114 0.00229
Br16 0.00006 -0.00113 0.00047
Br17 0.00046 -0.00234 0.00047
Br18 -0.00147 -0.00145 0.00047
Br19 0.00067 -0.00029 0.00029
Br20 -0.00007 0.00083 -0.00044
Br21 -0.00162 0.00004 -0.00025
Br22 0.01935 0.01002 0.00713
Br23 -0.00013 -0.00030 0.00035
Br24 -0.00011 0.00033 0.00209
Br25 0.00150 0.00603 -0.00537
Br26 -0.00123 0.00012 -0.00023
Br27 0.00037 -0.00047 0.00057
Br28 -0.00021 0.00152 -0.00307
Br29 -0.00148 -0.00300 0.00021
Br30 -0.00024 -0.00005 -0.00119
Br31 0.00058 0.00100 -0.00027
Br32 -0.00039 -0.00104 -0.00104
Br33 -0.00019 0.00224 0.00109
Br34 -0.00063 -0.00040 -0.00042
Br35 0.00262 -0.00011 -0.00139
Br36 -0.00079 -0.00046 0.00089
Pd1 0.00434 -0.00002 -0.00109
Pd2 0.01458 0.01727 -0.00264
Hg1 -0.00100 0.00031 0.00093
Hg2 -0.00135 -0.00256 0.00086
Hg3 0.00016 0.00159 -0.00038
Hg4 -0.00015 -0.00001 -0.00177
Hg5 0.00367 -0.00019 0.00394
Hg6 -0.00021 0.00040 0.00097

Na5 moved by 0.00518 -0.01408 -0.00001
Na1 -0.00008 -0.00031 0.00049
Na2 0.00052 -0.00294 0.00055
Na3 0.00145 -0.00349 0.00349
Na4 -0.00260 -0.00321 0.00161
Na5 -0.00760 0.02291 -0.00370
Na6 -0.00017 -0.00097 -0.00130
Na7 -0.00107 0.00189 0.00081
Na8 0.00088 0.00082 -0.00062
Na9 0.00238 -0.00049 0.00014
Ca1 -0.00031 -0.00102 -0.00199
Cu1 -0.00044 -0.00031 0.00068
Cu2 -0.01151 0.00859 -0.00243
Cu3 0.00065 0.00090 0.00051
Cu4 0.00222 0.00000 0.00603
Cu5 -0.00076 0.00033 0.00048
Cu6 -0.02034 0.01173 0.03089
Cu7 -0.00241 -0.00111 0.00284
Cu8 0.00074 -0.00025 -0.00103
Cu9 -0.00102 -0.00031 0.00048
Br1 0.00114 0.00024 0.00000
Br2 0.00158 -0.00556 0.00672
Br3 0.00975 -0.05337 -0.01743
Br4 0.00039 0.00029 0.00010
Br5 0.00097 0.00244 0.00015
Br6 -0.00017 -0.00450 -0.00217
Br7 -0.00171 -0.00053 0.00027
Br8 0.00027 -0.00108 -0.00022
Br9 0.00095 -0.00091 0.00008
Br10 0.00255 0.00090 -0.00029
Br11 -0.01913 0.02503 -0.01941
Br12 0.00538 0.00165 -0.00962
Br13 -0.00468 -0.01099 -0.00340
Br14 -0.00172 -0.00435 -0.00029
Br15 0.00100 0.00155 0.00227
Br16 0.00054 -0.00049 0.00071
Br17 0.00157 -0.00237 0.00068
Br18 -0.00168 -0.00209 0.00054
Br19 -0.00016 -0.00005 0.00076
Br20 -0.00019 -0.00025 -0.00080
Br21 -0.00105 -0.00026 -0.00033
Br22 0.01917 0.01003 0.00701
Br23 -0.00003 -0.00104 0.00042
Br24 -0.00079 0.00062 0.00151
Br25 0.00296 -0.00374 0.00193
Br26 -0.00115 0.00069 0.00019
Br27 0.00005 -0.00041 0.00000
Br28 -0.00018 0.00017 -0.00211
Br29 -0.00217 -0.00081 -0.00004
Br30 0.00023 0.00004 -0.00012
Br31 0.00066 0.00079 -0.00007
Br32 -0.00147 0.00000 -0.00064
Br33 0.00171 -0.00386 -0.00296
Br34 -0.00092 -0.00057 -0.00116
Br35 0.00295 0.00010 -0.00116
Br36 -0.00062 -0.00032 0.00108
Pd1 -0.00075 -0.00174 -0.00153
Pd2 0.01496 0.01684 -0.00225
Hg1 -0.00090 0.00047 0.00117
Hg2 0.00490 0.00163 -0.00038
Hg3 0.00241 0.00133 -0.00118
Hg4 -0.00012 0.00276 -0.00166
Hg5 0.00269 -0.00120 0.00430
Hg6 0.00027 0.00018 0.00141

Na5 moved by -0.00391 -0.00588 0.01323
Na1 0.00001 -0.00029 0.00089
Na2 0.00017 -0.00107 -0.00121
Na3 0.00123 -0.00338 0.00378
Na4 -0.00278 -0.00070 -0.00027
Na5 0.01208 0.01536 -0.02374
Na6 -0.00026 0.00021 0.00004
Na7 -0.00020 0.00078 0.00274
Na8 0.00006 0.00067 -0.00097
Na9 0.00232 -0.00043 0.00059
Ca1 -0.00050 0.00202 0.00110
Cu1 -0.00026 -0.00031 0.00114
Cu2 -0.01147 0.00856 -0.00245
Cu3 0.00046 0.00054 0.00054
Cu4 0.00286 0.00002 0.00553
Cu5 -0.00043 0.00044 0.00074
Cu6 -0.02082 0.01198 0.03075
Cu7 -0.00234 -0.00079 0.00302
Cu8 0.00090 -0.00048 -0.00086
Cu9 -0.00066 -0.00014 0.00088
Br1 0.00109 0.00020 -0.00030
Br2 0.00198 -0.00738 0.00918
Br3 0.00981 -0.05351 -0.01712
Br4 0.00120 0.00012 0.00031
Br5 0.00087 0.00232 -0.00005
Br6 -0.00023 0.00335 0.00476
Br7 -0.00601 -0.00222 -0.00014
Br8 -0.00432 -0.00261 -0.00070
Br9 0.00073 -0.00093 -0.00043
Br10 0.00289 0.00052 -0.00019
Br11 -0.01878 0.02468 -0.01834
Br12 0.00510 0.00156 -0.00938
Br13 -0.00456 -0.01096 -0.00347
Br14 -0.00136 -0.00455 -0.00017
Br15 0.00102 0.00157 0.00212
Br16 0.00000 -0.00098 0.00046
Br17 0.00164 -0.00239 0.00067
Br18 -0.00101 -0.00207 0.00050
Br19 0.00050 -0.00026 0.00028
Br20 -0.00059 -0.00017 -0.00095
Br21 -0.00114 -0.00025 -0.00040
Br22 0.01952 0.01039 0.00706
Br23 0.00026 -0.00060 -0.00017
Br24 -0.00087 0.00057 0.00154
Br25 0.00231 -0.00385 0.00392
Br26 -0.00129 0.00029 -0.00042
Br27 0.00002 -0.00041 -0.00007
Br28 -0.00010 0.00096 -0.00323
Br29 -0.00186 -0.00180 0.00021
Br30 -0.00024 -0.00013 -0.00128
Br31 0.00049 0.00084 -0.00051
Br32 -0.00068 -0.00070 -0.00101
Br33 0.00015 0.00020 0.00170
Br34 -0.00087 -0.00048 -0.00127
Br35 0.00276 -0.00004 -0.00140
Br36 -0.00070 -0.00010 0.00080
Pd1 -0.00097 -0.00263 -0.00051
Pd2 0.01455 0.01695 -0.00252
Hg1 -0.00069 0.00032 0.00178
Hg2 -0.00084 -0.00007 0.00109
Hg3 0.00057 0.00183 -0.00098
Hg4 -0.00384 0.00038 0.00061
Hg5 0.00303 -0.00122 0.00401
Hg6 0.00008 0.00027 0.00181

Na5 moved by 0.00391 0.00588 -0.01323
Na1 -0.00092 0.00083 -0.00107
Na2 -0.00110 0.00031 0.00219
Na3 0.00137 -0.00347 0.00346
Na4 -0.00413 0.00041 0.00326
Na5 -0.01404 -0.01604 0.02267
Na6 -0.00026 -0.00054 -0.00126
Na7 -0.00059 -0.00008 -0.00118
Na8 0.00166 0.00048 -0.00016
Na9 0.00177 0.00115 -0.00157
Ca1 -0.00056 -0.00007 -0.00204
Cu1 -0.00037 -0.00041 0.00014
Cu2 -0.01098 0.00862 -0.00201
Cu3 0.00110 0.00091 0.00009
Cu4 -0.00210 -0.00130 0.00555
Cu5 -0.00089 -0.00016 0.00053
Cu6 -0.02049 0.01259 0.03107
Cu7 -0.00287 -0.00082 0.00259
Cu8 0.00043 -0.00029 -0.00130
Cu9 -0.00084 -0.00045 0.00023
Br1 0.00119 0.00016 0.00034
Br2 -0.00457 0.00741 -0.00780
Br3 0.00976 -0.05414 -0.01757
Br4 0.00087 0.00036 -0.00065
Br5 0.00137 0.00268 0.00071
Br6 0.00056 -0.00224 -0.00142
Br7 0.00552 0.00316 0.00155
Br8 0.00507 0.00098 0.00054
Br9 0.00091 -0.00081 0.00026
Br10 0.00274 0.00006 -0.00049
Br11 -0.01804 0.02463 -0.02012
Br12 0.00469 0.00100 -0.00988
Br13 -0.00482 -0.01099 -0.00339
Br14 -0.00168 -0.00476 -0.00052
Br15 0.00053 0.00112 0.00245
Br16 0.00060 -0.00064 0.00071
Br17 0.00039 -0.00232 0.00048
Br18 -0.00214 -0.00147 0.00051
Br19 0.00001 -0.00009 0.00077
Br20 0.00033 0.00075 -0.00029
Br21 -0.00153 0.00003 -0.00017
Br22 0.01900 0.00966 0.00709
Br23 -0.00042 -0.00074 0.00094
Br24 -0.00003 0.00039 0.00206
Br25 0.00207 0.00629 -0.00746
Br26 -0.00110 0.00053 0.00038
Br27 0.00040 -0.00047 0.00065
Br28 -0.00029 0.00072 -0.00194
Br29 -0.00179 -0.00201 -0.00003
Br30 0.00022 0.00012 -0.00003
Br31 0.00075 0.00095 0.00016
Br32 -0.00119 -0.00033 -0.00067
Br33 0.00133 -0.00175 -0.00342
Br34 -0.00068 -0.00049 -0.00030
Br35 0.00281 0.00003 -0.00114
Br36 -0.00071 -0.00068 0.00116
Pd1 0.00455 0.00086 -0.00210
Pd2 0.01499 0.01715 -0.00237
Hg1 -0.00121 0.00046 0.00033
Hg2 0.00440 -0.00084 -0.00062
Hg3 0.00200 0.00109 -0.00057
Hg4 0.00364 0.00237 -0.00406
Hg5 0.00333 -0.00017 0.00423
Hg6 -0.00002 0.00031 0.00057

Na6 moved by 0.01500 -0.00003 -0.00001
Na1 -0.00053 -0.00075 -0.00037
Na2 -0.00104 -0.00004 0.00067
Na3 0.00258 -0.00289 0.00330
Na4 -0.00349 -0.00063 0.00181
Na5 -0.00098 -0.00053 -0.00050
Na6 -0.02735 0.00148 -0.00407
Na7 -0.00027 0.00032 0.00099
Na8 0.00076 0.00076 -0.00047
Na9 0.00190 0.00052 -0.00034
Ca1 -0.00001 0.00088 -0.00021
Cu1 -0.00085 -0.00123 0.00037
Cu2 -0.00985 0.00913 -0.00430
Cu3 0.00119 0.00086 0.00028
Cu4 0.00020 -0.00050 0.00569
Cu5 -0.00017 0.00039 0.00152
Cu6 -0.02054 0.01227 0.03098
Cu7 -0.00256 -0.00091 0.00289
Cu8 0.00019 -0.00047 -0.00173
Cu9 0.00081 -0.00147 0.00155
Br1 0.00342 -0.00216 -0.00194
Br2 -0.00160 0.00043 0.00047
Br3 0.00973 -0.05317 -0.01775
Br4 0.00118 0.00027 -0.00023
Br5 0.00113 0.00275 0.00028
Br6 0.00171 -0.00115 -0.00064
Br7 -0.00008 0.00061 0.00081
Br8 0.00033 -0.00080 -0.00013
Br9 0.00253 -0.00328 0.00341
Br10 0.00313 -0.00143 0.00109
Br11 -0.01829 0.02442 -0.01935
Br12 0.00476 0.00132 -0.00924
Br13 -0.00501 -0.01119 -0.00331
Br14 -0.00139 -0.00483 -0.00051
Br15 0.00086 0.00145 0.00221
Br16 0.00009 -0.00074 0.00037
Br17 0.00069 -0.00264 0.00070
Br18 -0.00152 -0.00170 0.00058
Br19 0.00036 -0.00005 0.00080
Br20 0.00005 0.00005 -0.00062
Br21 -0.00157 -0.00073 -0.00063
Br22 0.01911 0.01009 0.00709
Br23 -0.00008 -0.00067 0.00033
Br24 -0.00033 0.00091 0.00197
Br25 0.00233 0.00102 -0.00165
Br26 -0.00153 0.00026 -0.00010
Br27 0.00050 -0.00063 0.00020
Br28 -0.00015 0.00065 -0.00249
Br29 -0.00179 -0.00195 -0.00016
Br30 -0.00078 0.00019 -0.00089
Br31 0.00026 0.00122 -0.00035
Br32 0.01085 0.00185 -0.00251
Br33 0.00065 -0.00063 -0.00091
Br34 -0.00140 -0.00106 -0.00127
Br35 0.01179 0.00279 -0.00207
Br36 -0.00103 -0.00004 0.00086
Pd1 0.00211 -0.00112 -0.00109
Pd2 0.01627 0.01536 0.00008
Hg1 -0.00058 0.00014 0.00161
Hg2 0.00046 0.00193 0.00212
Hg3 0.00081 0.00140 -0.00117
Hg4 -0.00006 0.00133 -0.00173
Hg5 0.00366 -0.00068 0.00378
Hg6 -0.00157 0.00300 0.00390

Na6 moved by -0.01500 0.00003 0.00001
Na1 -0.00038 0.00129 0.00019
Na2 0.00010 -0.00072 0.00030
Na3 0.00002 -0.00397 0.00393
Na4 -0.00342 0.00034 0.00118
Na5 -0.00113 -0.00039 -0.00049
Na6 0.02707 -0.00192 0.00289
Na7 -0.00052 0.00039 0.00059
Na8 0.00096 0.00040 -0.00066
Na9 0.00219 0.00020 -0.00064
Ca1 -0.00104 0.00105 -0.00073
Cu1 0.00022 0.00051 0.00091
Cu2 -0.01259 0.00805 -0.00016
Cu3 0.00038 0.00059 0.00035
Cu4 0.00057 -0.00078 0.00538
Cu5 -0.00115 -0.00011 -0.00026
Cu6 -0.02076 0.01230 0.03084
Cu7 -0.00266 -0.00070 0.00271
Cu8 0.00113 -0.00030 -0.00043
Cu9 -0.00229 0.00086 -0.00042
Br1 -0.00108 0.00251 0.00197
Br2 -0.00112 0.00014 0.00041
Br3 0.00984 -0.05449 -0.01694
Br4 0.00089 0.00021 -0.00012
Br5 0.00111 0.00225 0.00037
Br6 -0.00139 0.00219 0.00395
Br7 -0.00026 0.00037 0.00065
Br8 0.00037 -0.00083 -0.00007
Br9 -0.00090 0.00149 -0.00350
Br10 0.00249 0.00205 -0.00180
Br11 -0.01855 0.02489 -0.01911
Br12 0.00503 0.00124 -0.01002
Br13 -0.00438 -0.01075 -0.00355
Br14 -0.00165 -0.00448 -0.00018
Br15 0.00069 0.00124 0.00235
Br16 0.00052 -0.00089 0.00080
Br17 0.00134 -0.00206 0.00045
Br18 -0.00163 -0.00184 0.00044
Br19 0.00015 -0.00030 0.00024
Br20 -0.00032 0.00052 -0.00062
Br21 -0.00110 0.00051 0.00005
Br22 0.01941 0.00996 0.00706
Br23 -0.00008 -0.00068 0.00044
Br24 -0.00056 0.00006 0.00163
Br25 0.00221 0.00106 -0.00150
Br26 -0.00085 0.00056 0.00005
Br27 -0.00008 -0.00025 0.00038
Br28 -0.00024 0.00103 -0.00268
Br29 -0.00185 -0.00185 0.00033
Br30 0.00077 -0.00020 -0.00042
Br31 0.00098 0.00057 -0.00001
Br32 -0.01363 -0.00306 0.00076
Br33 0.00080 -0.00082 -0.00074
Br34 -0.00015 0.00009 -0.00031
Br35 -0.00558 -0.00253 -0.00053
Br36 -0.00038 -0.00074 0.00111
Pd1 0.00150 -0.00063 -0.00152
Pd2 0.01325 0.01876 -0.00500
Hg1 -0.00132 0.00063 0.00050
Hg2 0.00313 -0.00286 -0.00165
Hg3 0.00177 0.00152 -0.00037
Hg4 -0.00019 0.00142 -0.00172
Hg5 0.00270 -0.00072 0.00445
Hg6 0.00161 -0.00241 -0.00150

Na6 moved by -0.00518 0.01408 0.00001
Na1 -0.00142 0.00249 -0.00007
Na2 0.00004 -0.00173 0.00053
Na3 0.00096 -0.00372 0.00373
Na4 -0.00356 0.00057 0.00096
Na5 -0.00150 0.00022 0.00007
Na6 0.01071 -0.02372 -0.00616
Na7 -0.00043 0.00037 0.00083
Na8 0.00106 0.00057 -0.00048
Na9 0.00227 0.00035 -0.00052
Ca1 -0.00081 0.00100 -0.00063
Cu1 -0.00017 0.00079 0.00040
Cu2 -0.01126 0.00859 -0.00241
Cu3 0.00080 0.00142 0.00048
Cu4 0.00068 -0.00065 0.00574
Cu5 -0.00153 -0.00045 -0.00109
Cu6 -0.02057 0.01211 0.03070
Cu7 -0.00273 -0.00053 0.00276
Cu8 0.00187 -0.00011 0.00055
Cu9 -0.00222 -0.00107 0.00109
Br1 -0.00453 0.00624 0.00614
Br2 -0.00119 -0.00015 0.00046
Br3 0.00991 -0.05399 -0.01737
Br4 0.00088 0.00023 0.00000
Br5 0.00130 0.00221 0.00029
Br6 -0.00361 0.00634 0.00834
Br7 -0.00019 -0.00015 0.00048
Br8 0.00053 -0.00084 -0.00031
Br9 -0.00143 0.00346 -0.00500
Br10 0.00259 0.00427 -0.00314
Br11 -0.01879 0.02510 -0.01966
Br12 0.00494 0.00127 -0.00930
Br13 -0.00449 -0.01067 -0.00347
Br14 -0.00164 -0.00452 -0.00001
Br15 0.00082 0.00126 0.00249
Br16 0.00085 -0.00108 0.00088
Br17 0.00098 -0.00232 0.00054
Br18 -0.00133 -0.00157 -0.00017
Br19 0.00027 -0.00021 0.00062
Br20 -0.00051 0.00074 -0.00077
Br21 -0.00121 0.00015 -0.00019
Br22 0.01931 0.00997 0.00708
Br23 0.00002 -0.00069 0.00023
Br24 -0.00065 -0.00025 0.00139
Br25 0.00225 0.00107 -0.00195
Br26 -0.00106 0.00033 0.00004
Br27 0.00009 -0.00143 0.00014
Br28 -0.00037 -0.00005 -0.00225
Br29 -0.00186 -0.00192 0.00049
Br30 0.00009 0.00015 -0.00080
Br31 0.00102 0.00062 -0.00011
Br32 -0.00355 -0.00055 -0.00056
Br33 0.00077 -0.00078 -0.00080
Br34 -0.00059 -0.00039 -0.00081
Br35 0.00260 0.00052 -0.00097
Br36 -0.00043 -0.00079 0.00107
Pd1 0.00182 -0.00059 -0.00146
Pd2 0.01257 0.01659 -0.00232
Hg1 -0.00144 0.00143 0.00107
Hg2 0.00550 0.00058 0.00044
Hg3 0.00146 0.00119 -0.00096
Hg4 -0.00034 0.00151 -0.00137
Hg5 0.00299 -0.00058 0.00370
Hg6 0.00345 0.00178 0.00137

Na6 moved by 0.00518 -0.01408 -0.00001
Na1 0.00049 -0.00192 -0.00012
Na2 -0.00097 0.00097 0.00044
Na3 0.00165 -0.00313 0.00350
Na4 -0.00334 -0.00086 0.00203
Na5 -0.00061 -0.00114 -0.00107
Na6 -0.01120 0.02334 0.00484
Na7 -0.00036 0.00034 0.00075
Na8 0.00066 0.00059 -0.00065
Na9 0.00182 0.00037 -0.00046
Ca1 -0.00024 0.00094 -0.00031
Cu1 -0.00046 -0.00152 0.00088
Cu2 -0.01119 0.00859 -0.00204
Cu3 0.00076 0.00002 0.00015
Cu4 0.00009 -0.00063 0.00533
Cu5 0.00021 0.00073 0.00235
Cu6 -0.02074 0.01246 0.03112
Cu7 -0.00248 -0.00108 0.00285
Cu8 -0.00054 -0.00065 -0.00270
Cu9 0.00073 0.00049 0.00002
Br1 0.00673 -0.00559 -0.00572
Br2 -0.00153 0.00073 0.00043
Br3 0.00965 -0.05366 -0.01732
Br4 0.00119 0.00025 -0.00034
Br5 0.00094 0.00279 0.00037
Br6 0.00402 -0.00559 -0.00545
Br7 -0.00015 0.00114 0.00097
Br8 0.00017 -0.00079 0.00011
Br9 0.00318 -0.00533 0.00511
Br10 0.00295 -0.00353 0.00226
Br11 -0.01804 0.02421 -0.01879
Br12 0.00485 0.00129 -0.00997
Br13 -0.00489 -0.01128 -0.00338
Br14 -0.00140 -0.00480 -0.00068
Br15 0.00073 0.00143 0.00207
Br16 -0.00024 -0.00054 0.00029
Br17 0.00106 -0.00239 0.00061
Br18 -0.00181 -0.00197 0.00118
Br19 0.00024 -0.00013 0.00043
Br20 0.00024 -0.00017 -0.00048
Br21 -0.00146 -0.00038 -0.00039
Br22 0.01921 0.01008 0.00706
Br23 -0.00018 -0.00065 0.00054
Br24 -0.00025 0.00121 0.00220
Br25 0.00229 0.00101 -0.00121
Br26 -0.00132 0.00049 -0.00008
Br27 0.00032 0.00054 0.00043
Br28 -0.00002 0.00174 -0.00292
Br29 -0.00179 -0.00188 -0.00032
Br30 -0.00011 -0.00016 -0.00051
Br31 0.00022 0.00118 -0.00024
Br32 0.00172 -0.00051 -0.00113
Br33 0.00068 -0.00067 -0.00084
Br34 -0.00096 -0.00057 -0.00076
Br35 0.00292 -0.00056 -0.00157
Br36 -0.00098 0.00001 0.00090
Pd1 0.00178 -0.00116 -0.00115
Pd2 0.01696 0.01750 -0.00256
Hg1 -0.00046 -0.00065 0.00104
Hg2 -0.00195 -0.00149 0.00003
Hg3 0.00111 0.00173 -0.00059
Hg4 0.00009 0.00124 -0.00208
Hg5 0.00337 -0.00082 0.00454
Hg6 -0.00336 -0.00121 0.00101

Na6 moved by -0.00391 -0.00588 0.01323
Na1 -0.00027 -0.00038 -0.00134
Na2 -0.00051 -0.00005 0.00235
Na3 0.00119 -0.00336 0.00346
Na4 -0.00344 -0.00082 0.00230
Na5 -0.00131 -0.00021 0.00002
Na6 0.00298 0.00271 -0.01999
Na7 -0.00038 0.00046 0.00076
Na8 0.00097 0.00060 -0.00040
Na9 0.00208 0.00029 -0.00044
Ca1 -0.00073 0.00087 -0.00030
Cu1 -0.00092 -0.00182 0.00055
Cu2 -0.01172 0.00844 -0.00172
Cu3 0.00077 0.00028 0.00026
Cu4 0.00044 -0.00041 0.00590
Cu5 0.00004 0.00054 0.00234
Cu6 -0.02052 0.01234 0.03121
Cu7 -0.00266 -0.00097 0.00300
Cu8 0.00091 -0.00015 -0.00031
Cu9 0.00051 0.00106 -0.00111
Br1 -0.00154 0.00371 0.00419
Br2 -0.00156 0.00044 0.00048
Br3 0.00963 -0.05404 -0.01714
Br4 0.00119 0.00031 -0.00062
Br5 0.00097 0.00268 0.00041
Br6 -0.00250 0.00364 0.00604
Br7 -0.00028 0.00011 0.00058
Br8 0.00044 -0.00085 -0.00035
Br9 0.00406 -0.00609 0.00632
Br10 0.00254 -0.00324 0.00344
Br11 -0.01861 0.02454 -0.01971
Br12 0.00530 0.00141 -0.01045
Br13 -0.00491 -0.01133 -0.00338
Br14 -0.00150 -0.00443 -0.00076
Br15 0.00084 0.00151 0.00215
Br16 -0.00028 -0.00054 0.00026
Br17 0.00113 -0.00226 0.00056
Br18 -0.00152 -0.00186 0.00029
Br19 0.00029 -0.00019 -0.00016
Br20 -0.00029 0.00001 -0.00095
Br21 -0.00103 0.00006 -0.00010
Br22 0.01929 0.01002 0.00684
Br23 -0.00003 -0.00069 0.00027
Br24 -0.00069 0.00016 0.00146
Br25 0.00221 0.00090 -0.00189
Br26 -0.00117 0.00046 0.00006
Br27 0.00006 -0.00024 0.00092
Br28 -0.00007 0.00109 -0.00195
Br29 -0.00181 -0.00163 -0.00055
Br30 0.00016 -0.00022 -0.00024
Br31 0.00035 0.00090 0.00042
Br32 -0.00433 -0.00134 -0.00015
Br33 0.00082 -0.00080 -0.00109
Br34 -0.00044 -0.00013 -0.00055
Br35 -0.00134 -0.00121 -0.00014
Br36 -0.00082 -0.00023 0.00112
Pd1 0.00186 -0.00079 -0.00144
Pd2 0.01714 0.01875 -0.00359
Hg1 -0.00062 0.00023 0.00054
Hg2 0.00367 0.00012 -0.00121
Hg3 0.00145 0.00154 0.00037
Hg4 -0.00025 0.00148 -0.00138
Hg5 0.00285 -0.00107 0.00534
Hg6 0.00191 -0.00026 -0.00079

Na6 moved by 0.00391 0.00588 -0.01323
Na1 -0.00065 0.00092 0.00116
Na2 -0.00042 -0.00072 -0.00141
Na3 0.00142 -0.00349 0.00377
Na4 -0.00347 0.00053 0.00069
Na5 -0.00080 -0.00070 -0.00101
Na6 -0.00371 -0.00302 0.01871
Na7 -0.00041 0.00025 0.00082
Na8 0.00076 0.00056 -0.00074
Na9 0.00201 0.00043 -0.00054
Ca1 -0.00034 0.00107 -0.00065
Cu1 0.00029 0.00109 0.00072
Cu2 -0.01073 0.00874 -0.00272
Cu3 0.00080 0.00116 0.00037
Cu4 0.00033 -0.00086 0.00517
Cu5 -0.00137 -0.00026 -0.00107
Cu6 -0.02078 0.01223 0.03061
Cu7 -0.00255 -0.00064 0.00261
Cu8 0.00041 -0.00062 -0.00185
Cu9 -0.00201 -0.00165 0.00221
Br1 0.00383 -0.00324 -0.00411
Br2 -0.00116 0.00014 0.00041
Br3 0.00994 -0.05361 -0.01755
Br4 0.00088 0.00017 0.00028
Br5 0.00127 0.00232 0.00025
Br6 0.00287 -0.00274 -0.00282
Br7 -0.00006 0.00087 0.00087
Br8 0.00026 -0.00079 0.00016
Br9 -0.00218 0.00410 -0.00615
Br10 0.00295 0.00404 -0.00436
Br11 -0.01823 0.02477 -0.01874
Br12 0.00448 0.00115 -0.00881
Br13 -0.00447 -0.01061 -0.00348
Br14 -0.00154 -0.00488 0.00008
Br15 0.00071 0.00119 0.00241
Br16 0.00088 -0.00108 0.00091
Br17 0.00090 -0.00244 0.00059
Br18 -0.00163 -0.00169 0.00072
Br19 0.00022 -0.00015 0.00120
Br20 0.00002 0.00056 -0.00029
Br21 -0.00164 -0.00029 -0.00048
Br22 0.01923 0.01003 0.00730
Br23 -0.00013 -0.00066 0.00050
Br24 -0.00021 0.00080 0.00214
Br25 0.00232 0.00118 -0.00126
Br26 -0.00122 0.00036 -0.00010
Br27 0.00036 -0.00064 -0.00035
Br28 -0.00032 0.00060 -0.00322
Br29 -0.00184 -0.00217 0.00072
Br30 -0.00018 0.00021 -0.00107
Br31 0.00089 0.00089 -0.00076
Br32 0.00247 0.00031 -0.00157
Br33 0.00063 -0.00066 -0.00056
Br34 -0.00111 -0.00083 -0.00102
Br35 0.00702 0.00123 -0.00239
Br36 -0.00058 -0.00055 0.00085
Pd1 0.00174 -0.00096 -0.00118
Pd2 0.01239 0.01534 -0.00129
Hg1 -0.00128 0.00055 0.00157
Hg2 -0.00010 -0.00101 0.00169
Hg3 0.00113 0.00138 -0.00191
Hg4 0.00000 0.00127 -0.00208
Hg5 0.00352 -0.00033 0.00288
Hg6 -0.00186 0.00083 0.00317

Na7 moved by 0.01500 -0.00003 -0.00001
Na1 -0.00027 0.00022 -0.00019
Na2 -0.00033 -0.00062 0.00038
Na3 0.00141 -0.00349 0.00364
Na4 -0.00333 -0.00060 0.00198
Na5 -0.00180 -0.00002 -0.00031
Na6 -0.00013 -0.00015 -0.00056
Na7 -0.03865 -0.00170 0.00100
Na8 0.00110 0.00053 -0.00055
Na9 0.00194 -0.00048 -0.00069
Ca1 -0.00093 -0.00153 -0.00127
Cu1 -0.00036 -0.00011 0.00049
Cu2 -0.01131 0.00866 -0.00213
Cu3 -0.00015 0.00058 0.00084
Cu4 0.00094 -0.00242 0.00468
Cu5 -0.00034 0.00214 0.00088
Cu6 -0.02036 0.01222 0.03106
Cu7 -0.00204 -0.00083 0.00266
Cu8 0.00275 -0.00159 -0.00104
Cu9 -0.00136 -0.00011 0.00039
Br1 0.00037 0.00018 -0.00041
Br2 -0.00111 0.00038 0.00020
Br3 0.00971 -0.05382 -0.01748
Br4 0.00077 0.00028 -0.00011
Br5 0.00069 0.00236 0.00024
Br6 0.00025 0.00055 0.00166
Br7 -0.00006 0.00036 0.00077
Br8 0.00029 -0.00090 -0.00053
Br9 0.00069 -0.00122 -0.00029
Br10 0.00281 0.00034 -0.00037
Br11 -0.01836 0.02476 -0.01934
Br12 0.00493 0.00123 -0.00956
Br13 -0.00474 -0.01096 -0.00341
Br14 -0.00206 -0.00511 -0.00023
Br15 0.00083 0.00120 0.00213
Br16 0.00037 -0.00082 0.00054
Br17 0.00105 -0.00236 0.00037
Br18 -0.00363 -0.00134 0.00070
Br19 -0.00013 0.00008 0.00033
Br20 0.01113 0.00540 -0.00386
Br21 -0.00148 -0.00014 -0.00029
Br22 0.01878 0.00935 0.00698
Br23 0.01815 0.00613 -0.00550
Br24 -0.00092 0.00097 0.00169
Br25 0.00359 -0.00009 -0.00251
Br26 -0.00110 0.00069 0.00009
Br27 0.00002 -0.00024 0.00019
Br28 -0.00007 0.00107 -0.00274
Br29 -0.00193 -0.00138 0.00005
Br30 0.00091 -0.00049 -0.00058
Br31 0.00066 0.00108 -0.00009
Br32 -0.00097 -0.00049 -0.00081
Br33 0.00226 -0.00222 0.00130
Br34 0.00093 -0.00359 0.00202
Br35 0.00283 -0.00028 -0.00141
Br36 -0.00033 -0.00082 0.00125
Pd1 0.00140 -0.00055 -0.00151
Pd2 0.01485 0.01703 -0.00244
Hg1 -0.00051 0.00012 0.00118
Hg2 0.00192 -0.00055 0.00021
Hg3 0.00215 0.00114 -0.00037
Hg4 0.00346 0.00234 0.00354
Hg5 0.00292 -0.00021 0.00439
Hg6 0.00190 -0.00017 0.00273

Na7 moved by -0.01500 0.00003 0.00001
Na1 -0.00064 0.00032 0.00001
Na2 -0.00060 -0.00015 0.00058
Na3 0.00119 -0.00337 0.00360
Na4 -0.00358 0.00031 0.00100
Na5 -0.00031 -0.00091 -0.00070
Na6 -0.00038 -0.00017 -0.00066
Na7 0.03754 0.00214 0.00050
Na8 0.00062 0.00063 -0.00058
Na9 0.00216 0.00120 -0.00029
Ca1 -0.00014 0.00348 0.00033
Cu1 -0.00028 -0.00062 0.00079
Cu2 -0.01114 0.00852 -0.00233
Cu3 0.00171 0.00087 -0.00022
Cu4 -0.00016 0.00116 0.00641
Cu5 -0.00099 -0.00186 0.00039
Cu6 -0.02094 0.01235 0.03076
Cu7 -0.00318 -0.00078 0.00294
Cu8 -0.00143 0.00083 -0.00111
Cu9 -0.00013 -0.00048 0.00072
Br1 0.00192 0.00018 0.00045
Br2 -0.00161 0.00019 0.00068
Br3 0.00985 -0.05384 -0.01720
Br4 0.00130 0.00020 -0.00024
Br5 0.00155 0.00264 0.00042
Br6 0.00012 0.00046 0.00161
Br7 -0.00028 0.00062 0.00068
Br8 0.00041 -0.00073 0.00034
Br9 0.00094 -0.00052 0.00012
Br10 0.00282 0.00024 -0.00031
Br11 -0.01847 0.02455 -0.01911
Br12 0.00486 0.00133 -0.00970
Br13 -0.00464 -0.01098 -0.00344
Br14 -0.00098 -0.00420 -0.00045
Br15 0.00072 0.00150 0.00243
Br16 0.00023 -0.00080 0.00063
Br17 0.00099 -0.00235 0.00078
Br18 0.00048 -0.00220 0.00031
Br19 0.00064 -0.00042 0.00071
Br20 -0.01220 -0.00513 0.00282
Br21 -0.00119 -0.00008 -0.00029
Br22 0.01974 0.01069 0.00717
Br23 -0.01719 -0.00700 0.00606
Br24 0.00002 -0.00002 0.00191
Br25 0.00095 0.00216 -0.00066
Br26 -0.00128 0.00012 -0.00013
Br27 0.00039 -0.00064 0.00038
Br28 -0.00032 0.00061 -0.00243
Br29 -0.00172 -0.00242 0.00012
Br30 -0.00094 0.00053 -0.00068
Br31 0.00058 0.00071 -0.00026
Br32 -0.00089 -0.00055 -0.00087
Br33 -0.00082 0.00074 -0.00291
Br34 -0.00246 0.00265 -0.00363
Br35 0.00274 0.00026 -0.00114
Br36 -0.00108 0.00004 0.00071
Pd1 0.00221 -0.00120 -0.00110
Pd2 0.01469 0.01707 -0.00246
Hg1 -0.00139 0.00066 0.00092
Hg2 0.00165 -0.00037 0.00027
Hg3 0.00042 0.00178 -0.00118
Hg4 -0.00368 0.00043 -0.00695
Hg5 0.00343 -0.00118 0.00385
Hg6 -0.00183 0.00076 -0.00037

Na7 moved by -0.00518 0.01408 0.00001
Na1 -0.00054 0.00029 -0.00013
Na2 -0.00082 0.00049 0.00105
Na3 0.00083 -0.00273 0.00448
Na4 -0.00357 0.00072 0.00065
Na5 -0.00034 -0.00198 -0.00058
Na6 -0.00034 -0.00017 -0.00053
Na7 0.01100 -0.02896 0.00212
Na8 0.00069 0.00052 -0.00061
Na9 0.00124 0.00273 -0.00048
Ca1 -0.00251 0.00717 -0.00070
Cu1 -0.00012 -0.00020 0.00056
Cu2 -0.01119 0.00845 -0.00208
Cu3 0.00218 0.00137 -0.00088
Cu4 -0.00157 -0.00120 0.00572
Cu5 -0.00047 -0.00044 0.00049
Cu6 -0.02084 0.01253 0.03089
Cu7 -0.00282 -0.00018 0.00289
Cu8 0.00076 -0.00077 -0.00121
Cu9 0.00124 0.00013 0.00165
Br1 0.00078 0.00014 0.00016
Br2 -0.00163 0.00024 0.00083
Br3 0.00981 -0.05393 -0.01724
Br4 0.00153 0.00020 0.00000
Br5 0.00123 0.00237 0.00033
Br6 0.00028 0.00047 0.00131
Br7 -0.00028 0.00057 0.00085
Br8 0.00027 -0.00048 0.00000
Br9 0.00064 -0.00089 -0.00014
Br10 0.00282 0.00022 -0.00031
Br11 -0.01789 0.02448 -0.01948
Br12 0.00471 0.00116 -0.00971
Br13 -0.00460 -0.01095 -0.00363
Br14 -0.00125 -0.00474 -0.00036
Br15 0.00043 0.00103 0.00219
Br16 -0.00018 -0.00155 0.00059
Br17 0.00095 -0.00231 0.00098
Br18 -0.00148 -0.00142 0.00044
Br19 0.00100 -0.00031 0.00067
Br20 -0.00051 0.00091 -0.00047
Br21 -0.00119 -0.00011 -0.00035
Br22 0.01931 0.01004 0.00712
Br23 -0.00011 -0.00077 0.00043
Br24 0.00003 0.00029 0.00175
Br25 0.00150 0.00607 0.00241
Br26 -0.00103 -0.00059 -0.00016
Br27 0.00081 -0.00099 0.00069
Br28 -0.00036 0.00052 -0.00242
Br29 -0.00138 -0.00314 0.00038
Br30 -0.00159 0.00654 0.00486
Br31 0.00034 0.00015 -0.00057
Br32 -0.00071 -0.00055 -0.00106
Br33 -0.00108 0.00389 -0.00474
Br34 -0.00328 0.00790 -0.00766
Br35 0.00250 0.00095 -0.00106
Br36 -0.00098 -0.00034 0.00105
Pd1 0.00216 -0.00078 -0.00139
Pd2 0.01469 0.01702 -0.00246
Hg1 -0.00102 0.00134 0.00102
Hg2 0.00153 -0.00044 0.00032
Hg3 0.00004 0.00153 -0.00112
Hg4 -0.00019 -0.00004 -0.00182
Hg5 0.00361 -0.00038 0.00433
Hg6 -0.00302 -0.00107 0.00011

Na7 moved by 0.00518 -0.01408 -0.00001
Na1 -0.00038 0.00026 -0.00006
Na2 -0.00011 -0.00125 -0.00008
Na3 0.00177 -0.00412 0.00275
Na4 -0.00333 -0.00101 0.00234
Na5 -0.00177 0.00106 -0.00042
Na6 -0.00019 -0.00016 -0.00069
Na7 -0.01163 0.02977 -0.00033
Na8 0.00104 0.00064 -0.00053
Na9 0.00285 -0.00197 -0.00050
Ca1 0.00148 -0.00533 -0.00024
Cu1 -0.00051 -0.00053 0.00071
Cu2 -0.01126 0.00873 -0.00238
Cu3 -0.00062 0.00009 0.00150
Cu4 0.00233 -0.00009 0.00536
Cu5 -0.00085 0.00074 0.00077
Cu6 -0.02046 0.01204 0.03093
Cu7 -0.00239 -0.00143 0.00271
Cu8 0.00058 0.00000 -0.00095
Cu9 -0.00275 -0.00072 -0.00055
Br1 0.00151 0.00022 -0.00012
Br2 -0.00109 0.00034 0.00005
Br3 0.00976 -0.05372 -0.01744
Br4 0.00054 0.00027 -0.00035
Br5 0.00102 0.00263 0.00032
Br6 0.00009 0.00054 0.00197
Br7 -0.00006 0.00042 0.00060
Br8 0.00043 -0.00116 -0.00019
Br9 0.00100 -0.00085 -0.00003
Br10 0.00280 0.00036 -0.00036
Br11 -0.01894 0.02483 -0.01897
Br12 0.00508 0.00140 -0.00955
Br13 -0.00478 -0.01100 -0.00323
Br14 -0.00178 -0.00457 -0.00032
Br15 0.00112 0.00166 0.00237
Br16 0.00078 -0.00006 0.00058
Br17 0.00109 -0.00239 0.00017
Br18 -0.00167 -0.00212 0.00057
Br19 -0.00050 -0.00002 0.00037
Br20 0.00032 -0.00031 -0.00079
Br21 -0.00148 -0.00011 -0.00023
Br22 0.01922 0.01001 0.00703
Br23 -0.00017 -0.00062 0.00038
Br24 -0.00093 0.00067 0.00184
Br25 0.00298 -0.00377 -0.00528
Br26 -0.00135 0.00141 0.00012
Br27 -0.00039 0.00010 -0.00012
Br28 -0.00003 0.00116 -0.00276
Br29 -0.00227 -0.00066 -0.00022
Br30 0.00157 -0.00690 -0.00654
Br31 0.00090 0.00164 0.00022
Br32 -0.00115 -0.00048 -0.00063
Br33 0.00265 -0.00555 0.00339
Br34 0.00156 -0.00854 0.00567
Br35 0.00307 -0.00097 -0.00148
Br36 -0.00043 -0.00044 0.00091
Pd1 0.00145 -0.00098 -0.00123
Pd2 0.01485 0.01708 -0.00243
Hg1 -0.00088 -0.00056 0.00108
Hg2 0.00204 -0.00047 0.00016
Hg3 0.00253 0.00139 -0.00043
Hg4 -0.00007 0.00279 -0.00166
Hg5 0.00275 -0.00102 0.00391
Hg6 0.00308 0.00164 0.00228

Na7 moved by -0.00391 -0.00588 0.01323
Na1 -0.00045 0.00030 -0.00001
Na2 -0.00063 -0.00009 0.00113
Na3 0.00111 -0.00328 0.00401
Na4 -0.00344 -0.00093 0.00254
Na5 -0.00106 -0.00003 0.00141
Na6 -0.00010 -0.00007 -0.00060
Na7 0.01051 0.01458 -0.02373
Na8 0.00091 0.00059 -0.00044
Na9 0.00223 -0.00017 -0.00197
Ca1 -0.00024 -0.00112 -0.00400
Cu1 -0.00040 -0.00048 0.00056
Cu2 -0.01120 0.00865 -0.00183
Cu3 -0.00022 -0.00011 0.00149
Cu4 -0.00097 0.00015 0.00569
Cu5 -0.00093 -0.00090 0.00038
Cu6 -0.02084 0.01232 0.03087
Cu7 -0.00286 -0.00111 0.00278
Cu8 -0.00078 0.00076 -0.00104
Cu9 0.00006 -0.00002 0.00088
Br1 0.00201 0.00026 0.00036
Br2 -0.00110 0.00038 0.00007
Br3 0.00984 -0.05361 -0.01751
Br4 0.00055 0.00028 -0.00049
Br5 0.00134 0.00265 0.00051
Br6 0.00031 0.00049 0.00136
Br7 -0.00007 0.00076 0.00018
Br8 0.00004 -0.00115 -0.00010
Br9 0.00084 -0.00072 0.00020
Br10 0.00288 0.00028 -0.00047
Br11 -0.01815 0.02455 -0.01932
Br12 0.00477 0.00123 -0.00984
Br13 -0.00463 -0.01096 -0.00352
Br14 -0.00148 -0.00431 -0.00036
Br15 0.00081 0.00146 0.00259
Br16 0.00049 -0.00050 0.00094
Br17 0.00108 -0.00241 0.00031
Br18 -0.00078 -0.00220 0.00067
Br19 0.00003 -0.00012 0.00110
Br20 -0.00715 -0.00302 0.00127
Br21 -0.00127 -0.00013 -0.00042
Br22 0.01942 0.01024 0.00725
Br23 -0.01041 -0.00453 0.00444
Br24 -0.00040 0.00024 0.00224
Br25 0.00187 0.00302 0.00191
Br26 -0.00136 0.00048 0.00032
Br27 -0.00045 0.00005 -0.00014
Br28 0.00000 0.00118 -0.00272
Br29 -0.00196 -0.00158 0.00031
Br30 -0.00032 0.00289 0.00317
Br31 0.00050 0.00070 -0.00037
Br32 -0.00085 -0.00057 -0.00096
Br33 0.00250 -0.00545 0.00630
Br34 0.00118 -0.00881 0.00623
Br35 0.00261 -0.00050 -0.00177
Br36 -0.00083 0.00003 0.00050
Pd1 0.00189 -0.00138 -0.00076
Pd2 0.01472 0.01702 -0.00230
Hg1 -0.00075 0.00030 0.00059
Hg2 0.00164 -0.00049 0.00074
Hg3 0.00232 0.00136 -0.00114
Hg4 0.00101 0.00283 -0.00443
Hg5 0.00323 -0.00092 0.00388
Hg6 0.00338 0.00161 0.00105

Na7 moved by 0.00391 0.00588 -0.01323
Na1 -0.00046 0.00024 -0.00018
Na2 -0.00030 -0.00067 -0.00017
Na3 0.00149 -0.00358 0.00323
Na4 -0.00347 0.00064 0.00045
Na5 -0.00104 -0.00089 -0.00239
Na6 -0.00041 -0.00026 -0.00062
Na7 -0.01128 -0.01403 0.02518
Na8 0.00081 0.00057 -0.00070
Na9 0.00186 0.00089 0.00100
Ca1 -0.00081 0.00307 0.00303
Cu1 -0.00023 -0.00024 0.00072
Cu2 -0.01125 0.00853 -0.00263
Cu3 0.00178 0.00157 -0.00087
Cu4 0.00174 -0.00142 0.00538
Cu5 -0.00039 0.00119 0.00088
Cu6 -0.02047 0.01225 0.03095
Cu7 -0.00236 -0.00050 0.00282
Cu8 0.00212 -0.00153 -0.00112
Cu9 -0.00155 -0.00057 0.00023
Br1 0.00028 0.00010 -0.00032
Br2 -0.00162 0.00019 0.00081
Br3 0.00973 -0.05404 -0.01718
Br4 0.00152 0.00020 0.00014
Br5 0.00091 0.00236 0.00015
Br6 0.00006 0.00052 0.00192
Br7 -0.00027 0.00023 0.00127
Br8 0.00066 -0.00049 -0.00009
Br9 0.00079 -0.00102 -0.00037
Br10 0.00275 0.00030 -0.00020
Br11 -0.01869 0.02476 -0.01912
Br12 0.00502 0.00133 -0.00942
Br13 -0.00476 -0.01098 -0.00334
Br14 -0.00156 -0.00500 -0.00032
Br15 0.00074 0.00124 0.00197
Br16 0.00011 -0.00112 0.00023
Br17 0.00095 -0.00229 0.00084
Br18 -0.00238 -0.00134 0.00034
Br19 0.00048 -0.00022 -0.00005
Br20 0.00665 0.00353 -0.00253
Br21 -0.00139 -0.00010 -0.00016
Br22 0.01911 0.00981 0.00690
Br23 0.01054 0.00326 -0.00362
Br24 -0.00049 0.00072 0.00135
Br25 0.00265 -0.00085 -0.00500
Br26 -0.00102 0.00033 -0.00036
Br27 0.00087 -0.00093 0.00072
Br28 -0.00038 0.00050 -0.00246
Br29 -0.00169 -0.00222 -0.00014
Br30 0.00029 -0.00295 -0.00446
Br31 0.00074 0.00109 0.00002
Br32 -0.00101 -0.00047 -0.00072
Br33 -0.00084 0.00367 -0.00757
Br34 -0.00297 0.00826 -0.00815
Br35 0.00296 0.00049 -0.00078
Br36 -0.00058 -0.00081 0.00147
Pd1 0.00171 -0.00036 -0.00186
Pd2 0.01482 0.01708 -0.00259
Hg1 -0.00115 0.00048 0.00152
Hg2 0.00192 -0.00042 -0.00026
Hg3 0.00025 0.00155 -0.00042
Hg4 -0.00127 -0.00009 0.00095
Hg5 0.00313 -0.00048 0.00436
Hg6 -0.00333 -0.00104 0.00134

Na8 moved by 0.01500 -0.00003 -0.00001
Na1 -0.00007 0.00021 0.00001
Na2 -0.00038 0.00001 0.00029
Na3 0.00139 -0.00354 0.00365
Na4 -0.00189 0.00009 0.00127
Na5 0.00028 0.00001 -0.00080
Na6 -0.00036 0.00001 -0.00044
Na7 -0.00016 0.00026 0.00087
Na8 -0.03902 -0.00454 -0.00533
Na9 0.00191 0.00060 -0.00037
Ca1 0.00015 0.00100 -0.00010
Cu1 -0.00025 -0.00036 0.00073
Cu2 -0.01163 0.00811 -0.00248
Cu3 0.00099 0.00080 0.00063
Cu4 0.00032 -0.00026 0.00517
Cu5 -0.00054 0.00004 0.00037
Cu6 -0.02097 0.01221 0.03077
Cu7 -0.00262 -0.00081 0.00289
Cu8 -0.00042 -0.00046 -0.00053
Cu9 -0.00070 -0.00036 0.00062
Br1 0.00116 0.00010 -0.00033
Br2 -0.00164 0.00047 0.00042
Br3 0.00979 -0.05362 -0.01730
Br4 0.01388 0.00652 -0.00373
Br5 0.00110 0.00247 0.00032
Br6 -0.00016 -0.00016 0.00137
Br7 0.02098 0.00331 -0.00041
Br8 -0.00014 -0.00056 -0.00038
Br9 0.00083 -0.00085 -0.00007
Br10 0.00243 0.00009 -0.00025
Br11 -0.01818 0.02438 -0.01920
Br12 0.00515 0.00130 -0.00970
Br13 -0.00461 -0.01092 -0.00344
Br14 -0.00005 -0.00585 -0.00156
Br15 0.00096 0.00150 0.00250
Br16 0.00032 -0.00089 0.00053
Br17 0.00120 -0.00353 0.00202
Br18 0.00073 -0.00293 0.00266
Br19 0.00029 -0.00026 0.00016
Br20 0.00014 0.00015 -0.00045
Br21 0.00061 -0.00233 -0.00373
Br22 0.01936 0.01023 0.00709
Br23 -0.00021 -0.00063 0.00017
Br24 -0.00024 0.00059 0.00179
Br25 0.00206 0.00088 -0.00147
Br26 -0.00132 0.00037 -0.00009
Br27 0.00026 -0.00050 0.00062
Br28 -0.00004 0.00066 -0.00257
Br29 -0.00222 -0.00258 -0.00022
Br30 -0.00014 0.00008 -0.00081
Br31 0.00059 0.00092 -0.00020
Br32 -0.00090 -0.00019 -0.00093
Br33 -0.00012 -0.00043 -0.00088
Br34 -0.00060 -0.00050 -0.00077
Br35 0.00294 0.00007 -0.00139
Br36 -0.00105 0.00021 0.00043
Pd1 0.00234 -0.00286 0.00115
Pd2 0.01505 0.01687 -0.00225
Hg1 -0.00071 0.00023 0.00094
Hg2 0.00032 0.00189 0.00261
Hg3 0.00091 0.00332 0.00555
Hg4 0.00062 0.00073 -0.00094
Hg5 0.00293 -0.00127 0.00436
Hg6 -0.00064 0.00054 0.00121

Na8 moved by -0.01500 0.00003 0.00001
Na1 -0.00084 0.00033 -0.00020
Na2 -0.00055 -0.00077 0.00068
Na3 0.00122 -0.00332 0.00358
Na4 -0.00502 -0.00038 0.00172
Na5 -0.00240 -0.00094 -0.00020
Na6 -0.00016 -0.00034 -0.00078
Na7 -0.00063 0.00045 0.00071
Na8 0.04015 0.00605 0.00415
Na9 0.00218 0.00013 -0.00061
Ca1 -0.00120 0.00094 -0.00084
Cu1 -0.00038 -0.00037 0.00055
Cu2 -0.01081 0.00908 -0.00197
Cu3 0.00058 0.00064 -0.00001
Cu4 0.00045 -0.00102 0.00590
Cu5 -0.00079 0.00024 0.00090
Cu6 -0.02034 0.01236 0.03105
Cu7 -0.00260 -0.00080 0.00272
Cu8 0.00174 -0.00030 -0.00162
Cu9 -0.00079 -0.00023 0.00049
Br1 0.00113 0.00026 0.00037
Br2 -0.00107 0.00011 0.00047
Br3 0.00978 -0.05403 -0.01738
Br4 -0.01263 -0.00653 0.00345
Br5 0.00115 0.00253 0.00034
Br6 0.00053 0.00117 0.00190
Br7 -0.01995 -0.00214 0.00194
Br8 0.00085 -0.00108 0.00020
Br9 0.00080 -0.00089 -0.00010
Br10 0.00319 0.00049 -0.00042
Br11 -0.01865 0.02493 -0.01925
Br12 0.00464 0.00126 -0.00956
Br13 -0.00477 -0.01102 -0.00341
Br14 -0.00301 -0.00344 0.00089
Br15 0.00059 0.00120 0.00206
Br16 0.00028 -0.00073 0.00064
Br17 0.00082 -0.00119 -0.00086
Br18 -0.00387 -0.00060 -0.00168
Br19 0.00021 -0.00008 0.00089
Br20 -0.00041 0.00042 -0.00079
Br21 -0.00322 0.00207 0.00311
Br22 0.01916 0.00981 0.00706
Br23 0.00004 -0.00071 0.00060
Br24 -0.00066 0.00037 0.00181
Br25 0.00248 0.00120 -0.00169
Br26 -0.00107 0.00045 0.00005
Br27 0.00016 -0.00038 -0.00004
Br28 -0.00034 0.00102 -0.00260
Br29 -0.00143 -0.00122 0.00039
Br30 0.00013 -0.00009 -0.00050
Br31 0.00065 0.00087 -0.00015
Br32 -0.00096 -0.00085 -0.00075
Br33 0.00157 -0.00102 -0.00076
Br34 -0.00095 -0.00047 -0.00081
Br35 0.00263 -0.00009 -0.00116
Br36 -0.00037 -0.00099 0.00153
Pd1 0.00127 0.00109 -0.00374
Pd2 0.01449 0.01724 -0.00264
Hg1 -0.00119 0.00055 0.00117
Hg2 0.00322 -0.00279 -0.00212
Hg3 0.00168 -0.00041 -0.00717
Hg4 -0.00086 0.00202 -0.00253
Hg5 0.00343 -0.00011 0.00387
Hg6 0.00070 0.00003 0.00118

Na8 moved by -0.00518 0.01408 0.00001
Na1 -0.00065 0.00039 -0.00026
Na2 -0.00002 -0.00008 0.00056
Na3 0.00089 -0.00277 0.00412
Na4 -0.00345 0.00004 0.00159
Na5 -0.00151 -0.00086 -0.00039
Na6 -0.00006 -0.00017 -0.00058
Na7 -0.00053 0.00031 0.00073
Na8 0.00951 -0.01649 -0.00649
Na9 0.00226 0.00038 -0.00053
Ca1 -0.00066 0.00102 -0.00033
Cu1 -0.00023 -0.00020 0.00092
Cu2 -0.01096 0.00982 -0.00224
Cu3 0.00011 0.00008 -0.00090
Cu4 0.00099 -0.00075 0.00500
Cu5 -0.00187 -0.00056 0.00187
Cu6 -0.02108 0.01290 0.03094
Cu7 -0.00266 -0.00053 0.00276
Cu8 0.00184 -0.00004 -0.00184
Cu9 -0.00090 -0.00016 0.00062
Br1 0.00113 0.00023 0.00057
Br2 -0.00095 0.00039 0.00037
Br3 0.00984 -0.05414 -0.01734
Br4 0.00274 0.00098 -0.00044
Br5 0.00112 0.00248 0.00031
Br6 0.00033 0.00083 0.00162
Br7 -0.00550 -0.00026 0.00099
Br8 0.00089 -0.00089 0.00008
Br9 0.00087 -0.00085 -0.00055
Br10 0.00291 0.00022 -0.00034
Br11 -0.01869 0.02387 -0.01897
Br12 0.00466 0.00083 -0.00955
Br13 -0.00464 -0.01125 -0.00343
Br14 -0.00350 -0.00061 0.00313
Br15 0.00038 0.00086 0.00176
Br16 0.00067 -0.00102 0.00039
Br17 0.00108 0.00073 -0.00201
Br18 -0.00380 0.00198 -0.00465
Br19 0.00018 0.00011 0.00050
Br20 -0.00043 0.00064 -0.00061
Br21 -0.00584 0.00612 0.00956
Br22 0.01958 0.00945 0.00702
Br23 0.00022 -0.00072 0.00079
Br24 -0.00048 0.00025 0.00198
Br25 0.00219 0.00108 -0.00145
Br26 -0.00104 0.00042 -0.00032
Br27 0.00016 -0.00029 0.00035
Br28 -0.00058 0.00130 -0.00332
Br29 -0.00188 -0.00202 0.00008
Br30 0.00007 -0.00004 -0.00068
Br31 0.00080 0.00089 -0.00037
Br32 -0.00092 -0.00127 -0.00100
Br33 0.00074 -0.00051 -0.00094
Br34 -0.00092 -0.00049 -0.00047
Br35 0.00258 -0.00011 -0.00105
Br36 -0.00024 -0.00061 0.00114
Pd1 0.00006 -0.00122 -0.00141
Pd2 0.01468 0.01730 -0.00263
Hg1 -0.00121 0.00027 0.00116
Hg2 0.00581 -0.00017 0.00124
Hg3 0.00298 -0.00142 0.00026
Hg4 -0.00141 0.00204 -0.00237
Hg5 0.00368 0.00208 0.00426
Hg6 0.00064 0.00021 0.00077

Na8 moved by 0.00518 -0.01408 -0.00001
Na1 -0.00026 0.00015 0.00007
Na2 -0.00091 -0.00068 0.00041
Na3 0.00172 -0.00409 0.00311
Na4 -0.00345 -0.00032 0.00139
Na5 -0.00061 -0.00007 -0.00061
Na6 -0.00046 -0.00016 -0.00064
Na7 -0.00027 0.00040 0.00085
Na8 -0.00784 0.01764 0.00524
Na9 0.00184 0.00034 -0.00045
Ca1 -0.00039 0.00092 -0.00061
Cu1 -0.00040 -0.00053 0.00035
Cu2 -0.01149 0.00736 -0.00222
Cu3 0.00146 0.00137 0.00153
Cu4 -0.00022 -0.00053 0.00607
Cu5 0.00055 0.00084 -0.00062
Cu6 -0.02023 0.01167 0.03087
Cu7 -0.00255 -0.00108 0.00285
Cu8 -0.00051 -0.00073 -0.00031
Cu9 -0.00060 -0.00043 0.00049
Br1 0.00116 0.00013 -0.00053
Br2 -0.00176 0.00019 0.00051
Br3 0.00973 -0.05351 -0.01734
Br4 -0.00061 -0.00045 0.00008
Br5 0.00112 0.00252 0.00035
Br6 0.00004 0.00018 0.00165
Br7 0.00512 0.00130 0.00047
Br8 -0.00018 -0.00074 -0.00026
Br9 0.00076 -0.00089 0.00038
Br10 0.00271 0.00036 -0.00033
Br11 -0.01815 0.02543 -0.01948
Br12 0.00513 0.00173 -0.00971
Br13 -0.00474 -0.01069 -0.00342
Br14 0.00052 -0.00895 -0.00408
Br15 0.00117 0.00184 0.00280
Br16 -0.00007 -0.00060 0.00079
Br17 0.00100 -0.00556 0.00333
Br18 0.00058 -0.00544 0.00542
Br19 0.00033 -0.00045 0.00055
Br20 0.00017 -0.00007 -0.00063
Br21 0.00312 -0.00613 -0.00970
Br22 0.01894 0.01059 0.00713
Br23 -0.00039 -0.00062 -0.00002
Br24 -0.00042 0.00071 0.00162
Br25 0.00234 0.00100 -0.00171
Br26 -0.00134 0.00040 0.00028
Br27 0.00026 -0.00060 0.00023
Br28 0.00019 0.00038 -0.00186
Br29 -0.00177 -0.00178 0.00009
Br30 -0.00008 0.00004 -0.00063
Br31 0.00044 0.00090 0.00003
Br32 -0.00094 0.00024 -0.00069
Br33 0.00071 -0.00094 -0.00070
Br34 -0.00063 -0.00047 -0.00111
Br35 0.00299 0.00010 -0.00149
Br36 -0.00117 -0.00017 0.00083
Pd1 0.00356 -0.00052 -0.00120
Pd2 0.01486 0.01680 -0.00227
Hg1 -0.00069 0.00051 0.00094
Hg2 -0.00224 -0.00076 -0.00076
Hg3 -0.00041 0.00436 -0.00178
Hg4 0.00116 0.00070 -0.00110
Hg5 0.00269 -0.00348 0.00397
Hg6 -0.00058 0.00037 0.00161

Na8 moved by -0.00391 -0.00588 0.01323
Na1 -0.00044 0.00014 0.00016
Na2 -0.00062 -0.00059 0.00033
Na3 0.00101 -0.00313 0.00413
Na4 -0.00389 -0.00032 0.00136
Na5 -0.00112 -0.00033 -0.00067
Na6 -0.00022 -0.00012 -0.00045
Na7 -0.00043 0.00038 0.00090
Na8 0.00922 0.00274 -0.02215
Na9 0.00208 0.00028 -0.00039
Ca1 -0.00043 0.00113 -0.00046
Cu1 -0.00013 -0.00028 0.00096
Cu2 -0.01202 0.00691 -0.00242
Cu3 0.00133 0.00115 0.00166
Cu4 -0.00013 -0.00121 0.00582
Cu5 -0.00086 0.00043 0.00117
Cu6 -0.02053 0.01200 0.03072
Cu7 -0.00249 -0.00087 0.00291
Cu8 -0.00026 -0.00102 0.00000
Cu9 -0.00078 -0.00034 0.00076
Br1 0.00105 0.00021 -0.00071
Br2 -0.00184 0.00003 0.00060
Br3 0.00975 -0.05376 -0.01715
Br4 -0.00651 -0.00339 0.00220
Br5 0.00102 0.00242 0.00015
Br6 0.00041 0.00069 0.00180
Br7 -0.00567 -0.00021 0.00088
Br8 -0.00003 -0.00080 0.00057
Br9 0.00081 -0.00091 -0.00031
Br10 0.00279 0.00038 -0.00034
Br11 -0.01834 0.02508 -0.01850
Br12 0.00465 0.00126 -0.00916
Br13 -0.00475 -0.01071 -0.00337
Br14 -0.00306 -0.00360 0.00175
Br15 0.00039 0.00107 0.00187
Br16 0.00039 -0.00081 0.00053
Br17 0.00141 -0.00588 0.00399
Br18 0.00029 -0.00689 0.00825
Br19 -0.00029 -0.00052 0.00027
Br20 0.00011 0.00026 -0.00093
Br21 -0.00498 0.00567 0.00705
Br22 0.01923 0.01013 0.00707
Br23 -0.00067 -0.00057 -0.00018
Br24 -0.00035 0.00081 0.00167
Br25 0.00229 0.00113 -0.00155
Br26 -0.00110 0.00043 -0.00024
Br27 0.00031 -0.00041 -0.00027
Br28 -0.00055 0.00092 -0.00330
Br29 -0.00172 -0.00166 0.00034
Br30 0.00000 -0.00007 -0.00086
Br31 0.00073 0.00083 -0.00030
Br32 -0.00105 -0.00098 -0.00108
Br33 0.00090 -0.00097 -0.00053
Br34 -0.00058 -0.00032 -0.00122
Br35 0.00303 0.00021 -0.00150
Br36 -0.00104 -0.00051 0.00108
Pd1 0.00405 0.00091 -0.00250
Pd2 0.01489 0.01711 -0.00263
Hg1 -0.00118 0.00057 0.00168
Hg2 0.00420 0.00016 -0.00066
Hg3 0.00549 0.00462 -0.00243
Hg4 0.00228 0.00054 -0.00219
Hg5 0.00431 0.00077 0.00358
Hg6 -0.00038 -0.00021 0.00227

Na8 moved by 0.00391 0.00588 -0.01323
Na1 -0.00048 0.00041 -0.00034
Na2 -0.00031 -0.00017 0.00064
Na3 0.00160 -0.00374 0.00311
Na4 -0.00301 0.00003 0.00163
Na5 -0.00099 -0.00060 -0.00033
Na6 -0.00030 -0.00021 -0.00077
Na7 -0.00036 0.00033 0.00068
Na8 -0.00716 -0.00175 0.02119
Na9 0.00201 0.00045 -0.00059
Ca1 -0.00062 0.00082 -0.00048
Cu1 -0.00051 -0.00045 0.00032
Cu2 -0.01043 0.01026 -0.00204
Cu3 0.00024 0.00031 -0.00103
Cu4 0.00090 -0.00006 0.00525
Cu5 -0.00047 -0.00016 0.00010
Cu6 -0.02078 0.01257 0.03109
Cu7 -0.00273 -0.00074 0.00269
Cu8 0.00158 0.00026 -0.00216
Cu9 -0.00072 -0.00026 0.00035
Br1 0.00124 0.00014 0.00075
Br2 -0.00088 0.00055 0.00029
Br3 0.00982 -0.05390 -0.01753
Br4 0.00841 0.00380 -0.00261
Br5 0.00123 0.00258 0.00051
Br6 -0.00004 0.00032 0.00148
Br7 0.00532 0.00118 0.00063
Br8 0.00073 -0.00083 -0.00077
Br9 0.00082 -0.00083 0.00014
Br10 0.00283 0.00020 -0.00033
Br11 -0.01849 0.02422 -0.01995
Br12 0.00514 0.00130 -0.01010
Br13 -0.00463 -0.01123 -0.00349
Br14 0.00003 -0.00575 -0.00245
Br15 0.00116 0.00162 0.00270
Br16 0.00021 -0.00081 0.00065
Br17 0.00073 0.00097 -0.00263
Br18 -0.00368 0.00365 -0.00774
Br19 0.00080 0.00018 0.00078
Br20 -0.00038 0.00031 -0.00031
Br21 0.00229 -0.00567 -0.00749
Br22 0.01929 0.00992 0.00707
Br23 0.00051 -0.00077 0.00095
Br24 -0.00055 0.00015 0.00193
Br25 0.00224 0.00095 -0.00161
Br26 -0.00129 0.00039 0.00020
Br27 0.00011 -0.00048 0.00084
Br28 0.00016 0.00076 -0.00187
Br29 -0.00193 -0.00215 -0.00017
Br30 -0.00001 0.00007 -0.00045
Br31 0.00051 0.00095 -0.00005
Br32 -0.00082 -0.00005 -0.00060
Br33 0.00055 -0.00048 -0.00112
Br34 -0.00097 -0.00065 -0.00036
Br35 0.00254 -0.00023 -0.00105
Br36 -0.00037 -0.00027 0.00089
Pd1 -0.00043 -0.00264 -0.00013
Pd2 0.01465 0.01700 -0.00227
Hg1 -0.00072 0.00021 0.00043
Hg2 -0.00065 -0.00110 0.00112
Hg3 -0.00291 -0.00171 0.00091
Hg4 -0.00253 0.00221 -0.00126
Hg5 0.00205 -0.00215 0.00465
Hg6 0.00045 0.00078 0.00011

Na9 moved by 0.01500 -0.00003 -0.00001
Na1 -0.00031 0.00021 -0.00001
Na2 -0.00112 0.00005 0.00039
Na3 0.00144 -0.00382 0.00409
Na4 -0.00326 -0.00034 0.00130
Na5 -0.00089 -0.00076 -0.00027
Na6 -0.00040 0.00003 -0.00053
Na7 -0.00051 -0.00055 0.00057
Na8 0.00073 0.00075 -0.00049
Na9 -0.02569 0.00169 -0.00124
Ca1 -0.00039 -0.00154 -0.00088
Cu1 0.00093 0.00016 -0.00149
Cu2 -0.01115 0.00860 -0.00205
Cu3 0.00087 0.00053 0.00003
Cu4 -0.00101 0.00041 0.00450
Cu5 -0.00017 0.00022 0.00066
Cu6 -0.02033 0.01227 0.03079
Cu7 -0.00087 -0.00194 0.00285
Cu8 0.00095 0.00194 -0.00123
Cu9 -0.00052 -0.00035 0.00049
Br1 0.00066 -0.00045 -0.00056
Br2 -0.00142 0.00033 0.00044
Br3 0.00974 -0.05384 -0.01732
Br4 0.00120 0.00034 -0.00002
Br5 0.00017 0.00254 0.00023
Br6 0.00023 0.00039 0.00160
Br7 -0.00016 0.00056 0.00062
Br8 0.00026 -0.00076 -0.00008
Br9 0.00041 -0.00122 0.00009
Br10 0.00274 0.00025 -0.00029
Br11 -0.01821 0.02445 -0.01896
Br12 0.00465 0.00121 -0.00979
Br13 -0.00473 -0.01099 -0.00345
Br14 -0.00175 -0.00583 -0.00064
Br15 0.01465 0.00634 0.00010
Br16 -0.00021 -0.00056 0.00067
Br17 0.00096 -0.00232 0.00060
Br18 -0.00200 -0.00216 0.00076
Br19 0.00057 -0.00022 0.00036
Br20 0.00009 0.00006 -0.00047
Br21 -0.00105 -0.00018 -0.00036
Br22 0.01770 0.01053 0.00732
Br23 -0.00037 -0.00041 0.00024
Br24 0.00708 0.00200 0.00073
Br25 0.00414 -0.00074 0.00041
Br26 -0.00075 -0.00157 0.00230
Br27 0.00024 -0.00074 0.00019
Br28 -0.00016 0.00074 -0.00214
Br29 -0.00062 -0.00396 -0.00177
Br30 -0.00021 0.00037 -0.00070
Br31 0.00039 0.00101 -0.00031
Br32 -0.00090 -0.00051 -0.00095
Br33 0.00068 -0.00026 -0.00068
Br34 0.00051 -0.00205 -0.00241
Br35 0.00288 0.00016 -0.00122
Br36 -0.00064 -0.00043 0.00098
Pd1 0.00188 -0.00088 -0.00134
Pd2 0.01487 0.01707 -0.00245
Hg1 0.00125 0.00027 0.00229
Hg2 0.00130 -0.00012 -0.00024
Hg3 0.00077 0.00170 -0.00048
Hg4 0.00038 0.00101 -0.00137
Hg5 0.00588 -0.00020 0.00814
Hg6 -0.00145 0.00152 0.00244

Na9 moved by -0.01500 0.00003 0.00001
Na1 -0.00061 0.00033 -0.00018
Na2 0.00019 -0.00081 0.00056
Na3 0.00117 -0.00304 0.00315
Na4 -0.00365 0.00005 0.00168
Na5 -0.00122 -0.00016 -0.00073
Na6 -0.00012 -0.00035 -0.00070
Na7 -0.00029 0.00126 0.00101
Na8 0.00100 0.00040 -0.00064
Na9 0.02942 -0.00119 0.00032
Ca1 -0.00065 0.00348 -0.00006
Cu1 -0.00156 -0.00088 0.00276
Cu2 -0.01130 0.00858 -0.00241
Cu3 0.00068 0.00091 0.00060
Cu4 0.00179 -0.00169 0.00657
Cu5 -0.00115 0.00007 0.00061
Cu6 -0.02098 0.01230 0.03103
Cu7 -0.00436 0.00033 0.00276
Cu8 0.00038 -0.00272 -0.00092
Cu9 -0.00098 -0.00024 0.00062
Br1 0.00163 0.00081 0.00060
Br2 -0.00130 0.00024 0.00045
Br3 0.00983 -0.05382 -0.01737
Br4 0.00087 0.00014 -0.00033
Br5 0.00208 0.00246 0.00043
Br6 0.00013 0.00062 0.00168
Br7 -0.00018 0.00043 0.00083
Br8 0.00045 -0.00087 -0.00012
Br9 0.00122 -0.00053 -0.00026
Br10 0.00289 0.00034 -0.00038
Br11 -0.01862 0.02486 -0.01950
Br12 0.00514 0.00135 -0.00947
Br13 -0.00465 -0.01096 -0.00341
Br14 -0.00128 -0.00349 -0.00005
Br15 -0.01217 -0.00327 0.00441
Br16 0.00080 -0.00106 0.00051
Br17 0.00108 -0.00239 0.00055
Br18 -0.00115 -0.00138 0.00025
Br19 -0.00006 -0.00012 0.00069
Br20 -0.00035 0.00052 -0.00077
Br21 -0.00162 -0.00004 -0.00022
Br22 0.02082 0.00952 0.00683
Br23 0.00021 -0.00093 0.00053
Br24 -0.00855 -0.00127 0.00288
Br25 0.00037 0.00281 -0.00356
Br26 -0.00165 0.00244 -0.00240
Br27 0.00017 -0.00014 0.00038
Br28 -0.00023 0.00094 -0.00303
Br29 -0.00299 0.00015 0.00192
Br30 0.00019 -0.00037 -0.00062
Br31 0.00085 0.00078 -0.00004
Br32 -0.00097 -0.00053 -0.00073
Br33 0.00077 -0.00119 -0.00096
Br34 -0.00210 0.00113 0.00088
Br35 0.00269 -0.00018 -0.00133
Br36 -0.00077 -0.00035 0.00098
Pd1 0.00173 -0.00087 -0.00127
Pd2 0.01467 0.01703 -0.00244
Hg1 -0.00315 0.00052 -0.00019
Hg2 0.00226 -0.00080 0.00071
Hg3 0.00179 0.00122 -0.00107
Hg4 -0.00064 0.00174 -0.00208
Hg5 0.00050 -0.00119 0.00012
Hg6 0.00153 -0.00094 -0.00007

Na9 moved by -0.00518 0.01408 0.00001
Na1 -0.00057 0.00029 -0.00005
Na2 0.00015 -0.00220 0.00061
Na3 0.00116 -0.00275 0.00292
Na4 -0.00395 0.00070 0.00233
Na5 -0.00141 0.00038 -0.00117
Na6 -0.00006 -0.00019 -0.00065
Na7 -0.00113 0.00271 0.00099
Na8 0.00113 0.00062 -0.00057
Na9 0.01296 -0.03084 -0.00534
Ca1 -0.00305 0.00638 -0.00084
Cu1 -0.00031 -0.00039 0.00075
Cu2 -0.01122 0.00865 -0.00206
Cu3 -0.00034 -0.00019 0.00138
Cu4 0.00259 0.00008 0.00529
Cu5 -0.00084 0.00069 0.00064
Cu6 -0.02066 0.01199 0.03107
Cu7 -0.00228 -0.00131 0.00260
Cu8 0.00084 -0.00087 -0.00087
Cu9 -0.00090 -0.00008 0.00050
Br1 0.00144 0.00042 -0.00003
Br2 -0.00121 0.00024 0.00039
Br3 0.00997 -0.05373 -0.01759
Br4 0.00067 -0.00017 -0.00042
Br5 0.00044 0.00256 0.00042
Br6 0.00002 0.00059 0.00200
Br7 -0.00027 0.00044 0.00083
Br8 0.00067 -0.00090 0.00006
Br9 0.00090 -0.00092 -0.00007
Br10 0.00302 0.00037 -0.00073
Br11 -0.01891 0.02507 -0.01908
Br12 0.00483 0.00138 -0.00971
Br13 -0.00471 -0.01094 -0.00342
Br14 -0.00163 -0.00454 -0.00039
Br15 0.00062 0.00058 0.00221
Br16 0.00099 -0.00081 0.00053
Br17 0.00102 -0.00236 0.00017
Br18 -0.00170 -0.00219 0.00060
Br19 -0.00023 -0.00078 0.00045
Br20 -0.00049 -0.00014 -0.00076
Br21 -0.00163 -0.00006 0.00002
Br22 0.01920 0.01026 0.00697
Br23 0.00040 -0.00086 0.00051
Br24 -0.00097 0.00168 0.00174
Br25 -0.00069 0.00654 -0.00636
Br26 -0.00128 0.00564 -0.00446
Br27 -0.00025 0.00059 0.00013
Br28 -0.00019 0.00107 -0.00263
Br29 -0.00444 0.00535 0.00710
Br30 0.00047 -0.00086 -0.00047
Br31 0.00122 0.00051 0.00046
Br32 -0.00100 -0.00060 -0.00068
Br33 0.00113 -0.00207 -0.00110
Br34 -0.00395 0.00719 0.00652
Br35 0.00272 -0.00068 -0.00182
Br36 -0.00040 -0.00041 0.00081
Pd1 0.00161 -0.00090 -0.00122
Pd2 0.01458 0.01701 -0.00241
Hg1 -0.00416 -0.00115 0.00011
Hg2 0.00225 -0.00044 -0.00001
Hg3 0.00239 0.00279 -0.00038
Hg4 -0.00095 0.00162 -0.00204
Hg5 0.00318 -0.00112 0.00409
Hg6 0.00322 0.00106 0.00212

Na9 moved by 0.00518 -0.01408 -0.00001
Na1 -0.00035 0.00025 -0.00014
Na2 -0.00108 0.00144 0.00035
Na3 0.00144 -0.00411 0.00432
Na4 -0.00295 -0.00099 0.00065
Na5 -0.00070 -0.00131 0.00017
Na6 -0.00046 -0.00014 -0.00057
Na7 0.00035 -0.00203 0.00059
Na8 0.00060 0.00054 -0.00056
Na9 -0.00868 0.03159 0.00428
Ca1 0.00196 -0.00436 -0.00011
Cu1 -0.00033 -0.00034 0.00054
Cu2 -0.01123 0.00852 -0.00240
Cu3 0.00191 0.00164 -0.00075
Cu4 -0.00183 -0.00136 0.00579
Cu5 -0.00049 -0.00041 0.00062
Cu6 -0.02065 0.01258 0.03075
Cu7 -0.00293 -0.00031 0.00300
Cu8 0.00049 0.00011 -0.00128
Cu9 -0.00060 -0.00051 0.00061
Br1 0.00084 -0.00007 0.00007
Br2 -0.00151 0.00034 0.00050
Br3 0.00960 -0.05392 -0.01709
Br4 0.00140 0.00065 0.00007
Br5 0.00180 0.00244 0.00024
Br6 0.00035 0.00042 0.00128
Br7 -0.00007 0.00054 0.00062
Br8 0.00003 -0.00073 -0.00026
Br9 0.00073 -0.00082 -0.00010
Br10 0.00261 0.00021 0.00005
Br11 -0.01792 0.02424 -0.01937
Br12 0.00496 0.00118 -0.00955
Br13 -0.00467 -0.01100 -0.00343
Br14 -0.00141 -0.00477 -0.00029
Br15 0.00084 0.00209 0.00236
Br16 -0.00038 -0.00081 0.00064
Br17 0.00101 -0.00234 0.00099
Br18 -0.00145 -0.00135 0.00041
Br19 0.00073 0.00043 0.00060
Br20 0.00022 0.00071 -0.00049
Br21 -0.00104 -0.00016 -0.00059
Br22 0.01932 0.00978 0.00717
Br23 -0.00057 -0.00049 0.00026
Br24 0.00012 -0.00071 0.00185
Br25 0.00534 -0.00475 0.00356
Br26 -0.00124 -0.00462 0.00413
Br27 0.00067 -0.00147 0.00044
Br28 -0.00020 0.00061 -0.00255
Br29 0.00069 -0.00881 -0.00650
Br30 -0.00048 0.00085 -0.00084
Br31 0.00002 0.00128 -0.00081
Br32 -0.00086 -0.00044 -0.00101
Br33 0.00032 0.00062 -0.00054
Br34 0.00244 -0.00846 -0.00850
Br35 0.00285 0.00066 -0.00073
Br36 -0.00101 -0.00037 0.00115
Pd1 0.00199 -0.00085 -0.00140
Pd2 0.01496 0.01709 -0.00248
Hg1 0.00224 0.00192 0.00200
Hg2 0.00131 -0.00048 0.00048
Hg3 0.00019 0.00013 -0.00116
Hg4 0.00071 0.00114 -0.00142
Hg5 0.00317 -0.00028 0.00413
Hg6 -0.00316 -0.00048 0.00026

Na9 moved by -0.00391 -0.00588 0.01323
Na1 -0.00034 0.00042 -0.00008
Na2 -0.00054 0.00009 0.00310
Na3 0.00130 -0.00404 0.00437
Na4 -0.00368 0.00012 0.00213
Na5 -0.00082 -0.00123 0.00058
Na6 -0.00015 -0.00021 -0.00052
Na7 -0.00022 -0.00032 -0.00077
Na8 0.00091 0.00049 -0.00046
Na9 0.00797 0.00815 -0.02469
Ca1 -0.00036 -0.00006 -0.00386
Cu1 -0.00101 -0.00054 0.00083
Cu2 -0.01116 0.00867 -0.00195
Cu3 0.00038 0.00091 0.00098
Cu4 -0.00182 -0.00235 0.00581
Cu5 -0.00084 -0.00022 0.00051
Cu6 -0.02109 0.01250 0.03092
Cu7 -0.00371 -0.00023 0.00294
Cu8 0.00031 -0.00109 -0.00104
Cu9 -0.00065 -0.00033 0.00054
Br1 0.00150 0.00046 0.00037
Br2 -0.00126 0.00030 0.00033
Br3 0.00990 -0.05377 -0.01753
Br4 0.00080 0.00007 -0.00039
Br5 0.00215 0.00257 0.00051
Br6 0.00044 0.00067 0.00105
Br7 -0.00008 0.00067 0.00042
Br8 -0.00003 -0.00080 -0.00029
Br9 0.00095 -0.00068 0.00006
Br10 0.00289 0.00023 -0.00055
Br11 -0.01775 0.02468 -0.01968
Br12 0.00466 0.00113 -0.00973
Br13 -0.00463 -0.01095 -0.00349
Br14 -0.00145 -0.00407 -0.00011
Br15 -0.00560 -0.00072 0.00391
Br16 0.00039 -0.00083 0.00089
Br17 0.00107 -0.00242 0.00054
Br18 -0.00153 -0.00157 0.00056
Br19 0.00025 -0.00005 0.00127
Br20 0.00012 0.00081 -0.00020
Br21 -0.00119 -0.00007 -0.00069
Br22 0.01990 0.00961 0.00727
Br23 -0.00026 -0.00069 0.00082
Br24 -0.00352 -0.00084 0.00240
Br25 0.00512 -0.00439 0.00504
Br26 -0.00075 -0.00513 0.00600
Br27 -0.00013 -0.00085 0.00008
Br28 0.00005 0.00109 -0.00299
Br29 -0.00291 0.00098 0.00589
Br30 -0.00016 0.00036 -0.00032
Br31 0.00004 0.00129 -0.00085
Br32 -0.00087 -0.00040 -0.00101
Br33 0.00056 -0.00045 -0.00044
Br34 -0.00286 0.00357 0.00388
Br35 0.00272 -0.00036 -0.00163
Br36 -0.00073 -0.00035 0.00082
Pd1 0.00179 -0.00098 -0.00105
Pd2 0.01474 0.01700 -0.00230
Hg1 0.00217 0.00180 0.00123
Hg2 0.00162 -0.00109 0.00137
Hg3 0.00185 0.00166 -0.00139
Hg4 0.00073 0.00144 -0.00201
Hg5 0.00285 -0.00050 0.00207
Hg6 0.00196 0.00086 0.00056

Na9 moved by 0.00391 0.00588 -0.01323
Na1 -0.00057 0.00012 -0.00010
Na2 -0.00039 -0.00084 -0.00210
Na3 0.00130 -0.00282 0.00287
Na4 -0.00323 -0.00041 0.00085
Na5 -0.00129 0.00031 -0.00158
Na6 -0.00037 -0.00012 -0.00069
Na7 -0.00057 0.00104 0.00234
Na8 0.00081 0.00067 -0.00067
Na9 -0.00387 -0.00728 0.02352
Ca1 -0.00069 0.00199 0.00293
Cu1 0.00039 -0.00019 0.00047
Cu2 -0.01129 0.00851 -0.00251
Cu3 0.00118 0.00052 -0.00035
Cu4 0.00257 0.00105 0.00527
Cu5 -0.00048 0.00050 0.00075
Cu6 -0.02022 0.01208 0.03090
Cu7 -0.00150 -0.00139 0.00266
Cu8 0.00102 0.00033 -0.00112
Cu9 -0.00085 -0.00027 0.00058
Br1 0.00079 -0.00010 -0.00033
Br2 -0.00146 0.00028 0.00056
Br3 0.00967 -0.05388 -0.01715
Br4 0.00127 0.00041 0.00004
Br5 0.00009 0.00243 0.00014
Br6 -0.00007 0.00034 0.00222
Br7 -0.00026 0.00032 0.00103
Br8 0.00073 -0.00083 0.00009
Br9 0.00069 -0.00106 -0.00024
Br10 0.00274 0.00036 -0.00012
Br11 -0.01908 0.02463 -0.01877
Br12 0.00513 0.00143 -0.00953
Br13 -0.00475 -0.01099 -0.00336
Br14 -0.00158 -0.00524 -0.00057
Br15 0.00727 0.00343 0.00071
Br16 0.00021 -0.00079 0.00028
Br17 0.00097 -0.00229 0.00061
Br18 -0.00162 -0.00198 0.00045
Br19 0.00025 -0.00029 -0.00023
Br20 -0.00039 -0.00024 -0.00104
Br21 -0.00147 -0.00015 0.00011
Br22 0.01862 0.01044 0.00688
Br23 0.00010 -0.00065 -0.00005
Br24 0.00256 0.00178 0.00116
Br25 -0.00040 0.00607 -0.00781
Br26 -0.00186 0.00624 -0.00634
Br27 0.00055 -0.00003 0.00049
Br28 -0.00044 0.00058 -0.00217
Br29 -0.00075 -0.00466 -0.00567
Br30 0.00014 -0.00037 -0.00099
Br31 0.00120 0.00050 0.00050
Br32 -0.00100 -0.00064 -0.00067
Br33 0.00089 -0.00099 -0.00120
Br34 0.00130 -0.00465 -0.00549
Br35 0.00285 0.00034 -0.00092
Br36 -0.00068 -0.00043 0.00115
Pd1 0.00181 -0.00077 -0.00156
Pd2 0.01480 0.01710 -0.00259
Hg1 -0.00409 -0.00103 0.00088
Hg2 0.00194 0.00018 -0.00090
Hg3 0.00072 0.00125 -0.00015
Hg4 -0.00098 0.00131 -0.00145
Hg5 0.00351 -0.00089 0.00615
Hg6 -0.00188 -0.00028 0.00183

Ca1 moved by 0.01500 -0.00003 -0.00001
Na1 -0.00071 0.00064 0.00012
Na2 -0.00006 -0.00149 0.00157
Na3 0.00012 -0.00241 0.00415
Na4 -0.00506 0.00081 0.00197
Na5 -0.00087 -0.00063 -0.00050
Na6 0.00026 -0.00028 -0.00073
Na7 -0.00079 -0.00193 0.00000
Na8 0.00154 0.00069 -0.00021
Na9 0.00217 -0.00227 -0.00143
Ca1 -0.07429 0.00534 -0.00345
Cu1 0.00050 -0.00021 0.00025
Cu2 -0.01114 0.00850 -0.00176
Cu3 0.00075 0.00053 0.00043
Cu4 0.00025 -0.00106 0.00514
Cu5 0.00354 -0.00246 0.00071
Cu6 -0.02104 0.01255 0.03067
Cu7 -0.00155 0.00499 0.00311
Cu8 0.00175 -0.00023 -0.00136
Cu9 0.00110 -0.00011 0.00186
Br1 0.00025 -0.00012 0.00001
Br2 -0.00122 0.00030 0.00042
Br3 0.01029 -0.05437 -0.01734
Br4 0.00042 -0.00021 -0.00047
Br5 -0.00029 0.00096 -0.00051
Br6 0.00015 0.00057 0.00155
Br7 -0.00028 0.00061 0.00064
Br8 0.00047 -0.00081 0.00016
Br9 -0.00097 -0.00073 -0.00109
Br10 0.00327 0.00043 -0.00086
Br11 -0.01831 0.02480 -0.01935
Br12 0.00440 0.00130 -0.00959
Br13 -0.00467 -0.01085 -0.00369
Br14 -0.00477 -0.00346 -0.00082
Br15 -0.00016 0.00166 0.00192
Br16 0.02731 0.00730 -0.00613
Br17 0.00087 -0.00238 0.00051
Br18 -0.00286 -0.00413 0.00041
Br19 0.02522 0.00685 -0.01143
Br20 -0.00081 0.00083 -0.00043
Br21 -0.00150 -0.00015 -0.00031
Br22 0.01808 0.00913 0.00778
Br23 0.00019 -0.00097 0.00018
Br24 -0.00018 -0.00028 0.00169
Br25 0.00237 0.00178 -0.00142
Br26 0.00405 -0.00342 -0.00323
Br27 0.00041 -0.00020 0.00028
Br28 -0.00016 0.00099 -0.00263
Br29 0.00340 -0.00773 0.00630
Br30 0.00646 -0.00807 0.00819
Br31 0.00083 0.00020 -0.00017
Br32 -0.00050 -0.00109 -0.00028
Br33 0.00353 -0.00355 -0.00287
Br34 -0.00058 0.00001 -0.00076
Br35 0.00251 0.00029 -0.00128
Br36 -0.00078 -0.00042 0.00090
Pd1 0.00191 -0.00090 -0.00130
Pd2 0.01397 0.01775 -0.00295
Hg1 -0.00418 0.00231 0.00344
Hg2 0.00203 -0.00062 0.00018
Hg3 0.00858 0.00490 0.00912
Hg4 -0.00079 0.00200 -0.00121
Hg5 0.00462 -0.00148 0.00465
Hg6 0.00095 0.00002 0.00125

Ca1 moved by -0.01500 0.00003 0.00001
Na1 -0.00020 -0.00010 -0.00031
Na2 -0.00087 0.00074 -0.00061
Na3 0.00249 -0.00445 0.00310
Na4 -0.00185 -0.00109 0.00099
Na5 -0.00123 -0.00030 -0.00051
Na6 -0.00078 -0.00005 -0.00049
Na7 0.00001 0.00263 0.00159
Na8 0.00019 0.00047 -0.00092
Na9 0.00191 0.00299 0.00045
Ca1 0.07337 -0.00320 0.00269
Cu1 -0.00114 -0.00052 0.00103
Cu2 -0.01131 0.00868 -0.00270
Cu3 0.00081 0.00092 0.00020
Cu4 0.00053 -0.00021 0.00594
Cu5 -0.00488 0.00274 0.00055
Cu6 -0.02026 0.01202 0.03115
Cu7 -0.00368 -0.00663 0.00250
Cu8 -0.00042 -0.00053 -0.00079
Cu9 -0.00257 -0.00048 -0.00075
Br1 0.00204 0.00047 0.00003
Br2 -0.00150 0.00028 0.00047
Br3 0.00927 -0.05328 -0.01735
Br4 0.00165 0.00069 0.00013
Br5 0.00254 0.00405 0.00117
Br6 0.00022 0.00044 0.00173
Br7 -0.00006 0.00038 0.00081
Br8 0.00023 -0.00082 -0.00035
Br9 0.00261 -0.00101 0.00093
Br10 0.00235 0.00015 0.00018
Br11 -0.01853 0.02450 -0.01911
Br12 0.00539 0.00126 -0.00968
Br13 -0.00471 -0.01109 -0.00317
Br14 0.00172 -0.00584 0.00013
Br15 0.00171 0.00104 0.00264
Br16 -0.02858 -0.00970 0.00766
Br17 0.00116 -0.00233 0.00065
Br18 -0.00029 0.00057 0.00060
Br19 -0.02298 -0.00662 0.01196
Br20 0.00054 -0.00026 -0.00081
Br21 -0.00117 -0.00007 -0.00027
Br22 0.02045 0.01092 0.00636
Br23 -0.00034 -0.00037 0.00059
Br24 -0.00072 0.00124 0.00191
Br25 0.00216 0.00030 -0.00174
Br26 -0.00652 0.00431 0.00327
Br27 0.00000 -0.00068 0.00029
Br28 -0.00022 0.00069 -0.00254
Br29 -0.00706 0.00382 -0.00600
Br30 -0.00648 0.00823 -0.00971
Br31 0.00040 0.00159 -0.00019
Br32 -0.00136 0.00005 -0.00140
Br33 -0.00202 0.00198 0.00112
Br34 -0.00098 -0.00098 -0.00081
Br35 0.00305 -0.00030 -0.00127
Br36 -0.00063 -0.00036 0.00106
Pd1 0.00170 -0.00085 -0.00132
Pd2 0.01557 0.01636 -0.00194
Hg1 0.00232 -0.00153 -0.00134
Hg2 0.00153 -0.00030 0.00030
Hg3 -0.00595 -0.00195 -0.01057
Hg4 0.00052 0.00074 -0.00224
Hg5 0.00173 0.00007 0.00360
Hg6 -0.00088 0.00056 0.00112

Ca1 moved by -0.00518 0.01408 0.00001
Na1 -0.00005 0.00022 -0.00011
Na2 -0.00100 0.00164 -0.00115
Na3 0.00262 -0.00650 0.00323
Na4 -0.00199 -0.00411 0.00160
Na5 -0.00197 0.00127 0.00110
Na6 -0.00052 -0.00013 -0.00070
Na7 -0.00262 0.00658 0.00053
Na8 0.00066 0.00060 -0.00049
Na9 -0.00033 0.00573 0.00005
Ca1 0.02886 -0.07126 -0.00248
Cu1 -0.00078 -0.00061 0.00085
Cu2 -0.01133 0.00873 -0.00294
Cu3 0.00072 0.00114 0.00031
Cu4 0.00005 0.00022 0.00563
Cu5 -0.00042 -0.00082 0.00090
Cu6 -0.02020 0.01240 0.03059
Cu7 -0.00239 -0.00182 0.00297
Cu8 0.00023 0.00090 -0.00116
Cu9 -0.00450 -0.00185 -0.00180
Br1 0.00129 -0.00010 -0.00003
Br2 -0.00111 0.00052 -0.00032
Br3 0.00937 -0.05378 -0.01703
Br4 0.00071 0.00120 0.00000
Br5 0.00218 0.00288 0.00006
Br6 0.00029 0.00040 0.00162
Br7 0.00033 0.00036 0.00024
Br8 -0.00011 -0.00152 -0.00070
Br9 0.00113 -0.00041 -0.00009
Br10 0.00234 0.00030 0.00046
Br11 -0.01845 0.02415 -0.01894
Br12 0.00546 0.00131 -0.00926
Br13 -0.00484 -0.01109 -0.00299
Br14 -0.00190 -0.00426 -0.00011
Br15 0.00177 0.00141 0.00241
Br16 -0.00003 0.00138 0.00102
Br17 0.00115 -0.00237 0.00066
Br18 -0.00171 -0.00137 0.00046
Br19 -0.00189 0.00069 0.00107
Br20 0.00074 -0.00058 -0.00067
Br21 -0.00099 -0.00022 -0.00083
Br22 0.01920 0.00980 0.00710
Br23 -0.00087 -0.00179 0.00031
Br24 -0.00074 -0.00082 0.00182
Br25 0.00309 -0.00087 -0.00161
Br26 -0.01167 0.01527 0.01297
Br27 0.00007 -0.00185 -0.00023
Br28 0.00004 0.00079 -0.00279
Br29 -0.00877 0.01264 -0.01157
Br30 -0.00804 0.01742 -0.01548
Br31 -0.00001 0.00309 -0.00077
Br32 -0.00124 -0.00028 -0.00073
Br33 -0.00380 0.01776 0.01428
Br34 -0.00049 -0.00149 -0.00076
Br35 0.00359 -0.00085 -0.00056
Br36 -0.00066 -0.00051 0.00117
Pd1 0.00145 -0.00103 -0.00137
Pd2 0.01536 0.01721 -0.00250
Hg1 0.00633 0.00181 0.00360
Hg2 0.00130 -0.00046 0.00049
Hg3 0.00170 -0.00212 -0.00114
Hg4 0.00197 0.00369 -0.00107
Hg5 0.00211 -0.00050 0.00357
Hg6 -0.00068 0.00186 0.00127

Ca1 moved by 0.00518 -0.01408 -0.00001
Na1 -0.00087 0.00033 -0.00008
Na2 0.00008 -0.00240 0.00212
Na3 -0.00001 -0.00036 0.00400
Na4 -0.00492 0.00382 0.00139
Na5 -0.00014 -0.00219 -0.00210
Na6 0.00000 -0.00020 -0.00052
Na7 0.00179 -0.00577 0.00104
Na8 0.00107 0.00055 -0.00065
Na9 0.00446 -0.00509 -0.00103
Ca1 -0.02995 0.07306 0.00147
Cu1 0.00015 -0.00011 0.00042
Cu2 -0.01112 0.00845 -0.00152
Cu3 0.00084 0.00031 0.00031
Cu4 0.00072 -0.00150 0.00545
Cu5 -0.00089 0.00109 0.00037
Cu6 -0.02111 0.01217 0.03123
Cu7 -0.00282 0.00024 0.00263
Cu8 0.00109 -0.00167 -0.00100
Cu9 0.00300 0.00126 0.00291
Br1 0.00100 0.00046 0.00007
Br2 -0.00160 0.00005 0.00120
Br3 0.01020 -0.05388 -0.01766
Br4 0.00135 -0.00072 -0.00034
Br5 0.00005 0.00211 0.00060
Br6 0.00008 0.00061 0.00165
Br7 -0.00067 0.00063 0.00121
Br8 0.00081 -0.00011 0.00051
Br9 0.00050 -0.00133 -0.00009
Br10 0.00329 0.00029 -0.00114
Br11 -0.01838 0.02516 -0.01951
Br12 0.00433 0.00125 -0.01000
Br13 -0.00454 -0.01086 -0.00386
Br14 -0.00113 -0.00506 -0.00057
Br15 -0.00022 0.00128 0.00215
Br16 0.00081 -0.00292 0.00011
Br17 0.00088 -0.00233 0.00050
Br18 -0.00143 -0.00216 0.00055
Br19 0.00224 -0.00106 0.00005
Br20 -0.00100 0.00114 -0.00057
Br21 -0.00167 -0.00001 0.00025
Br22 0.01931 0.01024 0.00705
Br23 0.00070 0.00044 0.00045
Br24 -0.00015 0.00178 0.00178
Br25 0.00144 0.00295 -0.00155
Br26 0.00946 -0.01506 -0.01382
Br27 0.00035 0.00097 0.00080
Br28 -0.00042 0.00089 -0.00238
Br29 0.00550 -0.01704 0.01255
Br30 0.00761 -0.01692 0.01332
Br31 0.00125 -0.00129 0.00043
Br32 -0.00063 -0.00076 -0.00096
Br33 0.00518 -0.01844 -0.01501
Br34 -0.00106 0.00052 -0.00082
Br35 0.00198 0.00083 -0.00199
Br36 -0.00075 -0.00026 0.00080
Pd1 0.00215 -0.00073 -0.00124
Pd2 0.01418 0.01689 -0.00240
Hg1 -0.00826 -0.00104 -0.00149
Hg2 0.00227 -0.00045 -0.00002
Hg3 0.00084 0.00503 -0.00047
Hg4 -0.00221 -0.00093 -0.00237
Hg5 0.00426 -0.00088 0.00468
Hg6 0.00075 -0.00128 0.00111

Ca1 moved by -0.00391 -0.00588 0.01323
Na1 -0.00023 0.00027 0.00007
Na2 -0.00013 -0.00226 0.00270
Na3 0.00087 -0.00249 0.00784
Na4 -0.00358 0.00111 0.00657
Na5 -0.00138 0.00007 0.00073
Na6 -0.00013 -0.00020 -0.00031
Na7 -0.00002 -0.00177 -0.00271
Na8 0.00100 0.00078 -0.00052
Na9 0.00263 -0.00131 -0.00406
Ca1 0.01434 0.02665 -0.07010
Cu1 -0.00056 0.00002 0.00023
Cu2 -0.01118 0.00851 -0.00126
Cu3 0.00062 0.00069 0.00053
Cu4 -0.00007 -0.00115 0.00534
Cu5 -0.00301 0.00215 -0.00006
Cu6 -0.02103 0.01168 0.03135
Cu7 -0.00353 -0.00394 0.00278
Cu8 0.00030 -0.00086 -0.00107
Cu9 0.00322 0.00128 0.00284
Br1 0.00146 0.00042 0.00031
Br2 -0.00101 0.00027 0.00007
Br3 0.00995 -0.05282 -0.01830
Br4 0.00031 -0.00042 -0.00068
Br5 0.00220 0.00338 0.00116
Br6 0.00026 0.00050 0.00129
Br7 0.00000 0.00054 0.00024
Br8 0.00004 -0.00120 -0.00041
Br9 0.00125 -0.00143 0.00078
Br10 0.00309 0.00033 -0.00121
Br11 -0.01814 0.02525 -0.01951
Br12 0.00429 0.00120 -0.01005
Br13 -0.00449 -0.01081 -0.00389
Br14 -0.00010 -0.00525 0.00002
Br15 0.00035 0.00117 0.00289
Br16 -0.01521 -0.00631 0.00466
Br17 0.00102 -0.00239 0.00050
Br18 -0.00129 -0.00100 0.00106
Br19 -0.01466 -0.00503 0.01086
Br20 -0.00011 0.00057 -0.00016
Br21 -0.00098 -0.00023 -0.00068
Br22 0.01953 0.01040 0.00706
Br23 -0.00002 -0.00046 0.00174
Br24 -0.00041 0.00114 0.00241
Br25 0.00233 0.00167 -0.00132
Br26 -0.00672 0.00635 0.01091
Br27 -0.00012 -0.00112 -0.00015
Br28 -0.00003 0.00075 -0.00257
Br29 0.00435 -0.01571 0.01677
Br30 0.00709 -0.01596 0.01819
Br31 -0.00040 -0.00010 -0.00112
Br32 -0.00068 -0.00002 -0.00191
Br33 -0.00135 0.00521 0.00994
Br34 -0.00100 -0.00036 -0.00051
Br35 0.00197 0.00079 -0.00228
Br36 -0.00074 -0.00031 0.00076
Pd1 0.00174 -0.00094 -0.00097
Pd2 0.01503 0.01618 -0.00156
Hg1 0.00361 0.00211 -0.00029
Hg2 0.00137 -0.00033 0.00102
Hg3 0.00290 0.00324 -0.00720
Hg4 0.00095 0.00225 -0.00282
Hg5 0.00364 -0.00072 0.00391
Hg6 0.00060 -0.00004 0.00017

Ca1 moved by 0.00391 0.00588 -0.01323
Na1 -0.00068 0.00027 -0.00026
Na2 -0.00080 0.00150 -0.00173
Na3 0.00173 -0.00438 -0.00066
Na4 -0.00332 -0.00138 -0.00352
Na5 -0.00072 -0.00100 -0.00174
Na6 -0.00039 -0.00013 -0.00091
Na7 -0.00077 0.00248 0.00431
Na8 0.00072 0.00038 -0.00061
Na9 0.00146 0.00204 0.00306
Ca1 -0.01533 -0.02463 0.06935
Cu1 -0.00007 -0.00074 0.00104
Cu2 -0.01127 0.00866 -0.00320
Cu3 0.00095 0.00076 0.00009
Cu4 0.00084 -0.00013 0.00573
Cu5 0.00169 -0.00187 0.00133
Cu6 -0.02028 0.01288 0.03047
Cu7 -0.00168 0.00234 0.00283
Cu8 0.00103 0.00009 -0.00108
Cu9 -0.00473 -0.00187 -0.00174
Br1 0.00082 -0.00006 -0.00027
Br2 -0.00170 0.00030 0.00082
Br3 0.00962 -0.05482 -0.01639
Br4 0.00176 0.00090 0.00034
Br5 0.00005 0.00162 -0.00050
Br6 0.00011 0.00052 0.00199
Br7 -0.00034 0.00045 0.00121
Br8 0.00066 -0.00044 0.00022
Br9 0.00039 -0.00031 -0.00095
Br10 0.00254 0.00025 0.00053
Br11 -0.01869 0.02406 -0.01894
Br12 0.00550 0.00136 -0.00921
Br13 -0.00489 -0.01114 -0.00296
Br14 -0.00294 -0.00406 -0.00070
Br15 0.00120 0.00153 0.00168
Br16 0.01534 0.00457 -0.00357
Br17 0.00102 -0.00232 0.00065
Br18 -0.00186 -0.00254 -0.00005
Br19 0.01572 0.00480 -0.00984
Br20 -0.00015 0.00000 -0.00109
Br21 -0.00169 0.00001 0.00010
Br22 0.01899 0.00964 0.00708
Br23 -0.00014 -0.00089 -0.00098
Br24 -0.00049 -0.00018 0.00119
Br25 0.00220 0.00041 -0.00183
Br26 0.00433 -0.00574 -0.01105
Br27 0.00053 0.00023 0.00072
Br28 -0.00036 0.00093 -0.00261
Br29 -0.00743 0.01112 -0.01575
Br30 -0.00779 0.01672 -0.02041
Br31 0.00164 0.00190 0.00077
Br32 -0.00119 -0.00102 0.00023
Br33 0.00282 -0.00649 -0.01152
Br34 -0.00055 -0.00062 -0.00106
Br35 0.00360 -0.00081 -0.00027
Br36 -0.00067 -0.00047 0.00120
Pd1 0.00186 -0.00081 -0.00164
Pd2 0.01451 0.01792 -0.00333
Hg1 -0.00550 -0.00132 0.00241
Hg2 0.00219 -0.00059 -0.00055
Hg3 -0.00036 -0.00032 0.00563
Hg4 -0.00120 0.00049 -0.00063
Hg5 0.00272 -0.00068 0.00433
Hg6 -0.00053 0.00062 0.00221

Cu1 moved by 0.01500 -0.00003 -0.00001
Na1 -0.00042 -0.00071 -0.00166
Na2 -0.00051 -0.00047 0.00045
Na3 0.00179 -0.00359 0.00356
Na4 -0.00344 -0.00021 0.00147
Na5 -0.00123 -0.00039 -0.00046
Na6 -0.00079 -0.00021 -0.00147
Na7 -0.00044 0.00055 0.00077
Na8 0.00093 0.00069 -0.00028
Na9 0.00330 0.00083 -0.00070
Ca1 0.00029 0.00077 -0.00059
Cu1 -0.05320 -0.00451 -0.00967
Cu2 -0.01087 0.00883 -0.00236
Cu3 0.00129 0.00417 0.00041
Cu4 0.00057 -0.00047 0.00581
Cu5 -0.00047 0.00044 0.00207
Cu6 -0.02039 0.01230 0.03107
Cu7 -0.00073 -0.00021 0.00515
Cu8 0.00070 -0.00042 -0.00068
Cu9 0.00017 -0.00004 0.00047
Br1 0.00083 0.00028 0.00003
Br2 -0.00107 0.00027 0.00062
Br3 0.00971 -0.05383 -0.01749
Br4 0.00107 0.00025 -0.00024
Br5 0.01302 -0.01780 -0.00037
Br6 0.00037 0.00085 0.00124
Br7 -0.00014 0.00053 0.00056
Br8 0.00037 -0.00078 -0.00023
Br9 0.00315 0.01164 -0.00073
Br10 0.00287 0.00035 -0.00023
Br11 -0.01850 0.02473 -0.01946
Br12 0.00560 0.00136 -0.01133
Br13 -0.00477 -0.01103 -0.00341
Br14 -0.00122 -0.00484 -0.00019
Br15 0.00878 0.00602 -0.00536
Br16 -0.00033 -0.00094 0.00017
Br17 0.00093 -0.00271 0.00039
Br18 -0.00148 -0.00159 0.00037
Br19 0.00017 -0.00001 0.00082
Br20 -0.00034 -0.00026 -0.00089
Br21 -0.00201 0.00013 -0.00103
Br22 0.01918 0.01011 0.00679
Br23 0.00019 -0.00060 0.00013
Br24 -0.00122 0.00060 0.00164
Br25 0.00196 0.00061 -0.00149
Br26 -0.00142 0.00058 -0.00002
Br27 -0.00042 -0.00054 0.00025
Br28 0.02575 0.00601 0.01875
Br29 -0.00220 -0.00169 0.00026
Br30 -0.00023 -0.00003 -0.00067
Br31 -0.00039 0.00089 0.00007
Br32 -0.00098 -0.00023 -0.00105
Br33 0.00065 -0.00067 -0.00089
Br34 -0.00158 -0.00115 -0.00088
Br35 0.00245 -0.00027 -0.00125
Br36 -0.00047 -0.00061 0.00114
Pd1 0.00171 -0.00088 -0.00112
Pd2 0.01481 0.01700 -0.00219
Hg1 0.00375 0.00147 0.00102
Hg2 0.00218 -0.00270 0.00390
Hg3 0.00099 0.00116 -0.00110
Hg4 -0.00020 0.00131 -0.00154
Hg5 0.00069 -0.00096 0.00029
Hg6 0.00124 0.00061 0.00134

Cu1 moved by -0.01500 0.00003 0.00001
Na1 -0.00049 0.00125 0.00147
Na2 -0.00042 -0.00029 0.00052
Na3 0.00082 -0.00327 0.00367
Na4 -0.00347 -0.00008 0.00152
Na5 -0.00088 -0.00053 -0.00054
Na6 0.00027 -0.00012 0.00025
Na7 -0.00035 0.00016 0.00082
Na8 0.00080 0.00046 -0.00085
Na9 0.00080 -0.00011 -0.00027
Ca1 -0.00135 0.00117 -0.00035
Cu1 0.05365 0.00575 0.01203
Cu2 -0.01158 0.00835 -0.00210
Cu3 0.00027 -0.00272 0.00022
Cu4 0.00020 -0.00081 0.00527
Cu5 -0.00084 -0.00016 -0.00078
Cu6 -0.02092 0.01227 0.03075
Cu7 -0.00449 -0.00140 0.00047
Cu8 0.00063 -0.00035 -0.00148
Cu9 -0.00166 -0.00055 0.00062
Br1 0.00146 0.00007 0.00001
Br2 -0.00165 0.00030 0.00027
Br3 0.00986 -0.05382 -0.01719
Br4 0.00099 0.00023 -0.00011
Br5 -0.00976 0.02136 0.00102
Br6 0.00002 0.00018 0.00203
Br7 -0.00020 0.00045 0.00089
Br8 0.00033 -0.00086 0.00003
Br9 -0.00169 -0.01319 0.00056
Br10 0.00276 0.00023 -0.00045
Br11 -0.01833 0.02458 -0.01899
Br12 0.00419 0.00121 -0.00792
Br13 -0.00461 -0.01091 -0.00345
Br14 -0.00182 -0.00445 -0.00049
Br15 -0.00755 -0.00357 0.01061
Br16 0.00096 -0.00067 0.00101
Br17 0.00111 -0.00199 0.00076
Br18 -0.00167 -0.00195 0.00064
Br19 0.00034 -0.00033 0.00022
Br20 0.00008 0.00083 -0.00036
Br21 -0.00067 -0.00036 0.00045
Br22 0.01937 0.00992 0.00736
Br23 -0.00035 -0.00075 0.00063
Br24 0.00033 0.00037 0.00195
Br25 0.00258 0.00147 -0.00167
Br26 -0.00097 0.00023 -0.00002
Br27 0.00084 -0.00035 0.00032
Br28 -0.02780 -0.00479 -0.02575
Br29 -0.00145 -0.00211 -0.00009
Br30 0.00021 0.00002 -0.00064
Br31 0.00164 0.00092 -0.00041
Br32 -0.00089 -0.00081 -0.00064
Br33 0.00080 -0.00078 -0.00076
Br34 0.00002 0.00018 -0.00069
Br35 0.00312 0.00026 -0.00129
Br36 -0.00094 -0.00017 0.00082
Pd1 0.00189 -0.00087 -0.00149
Pd2 0.01473 0.01711 -0.00270
Hg1 -0.00564 -0.00071 0.00108
Hg2 0.00139 0.00176 -0.00340
Hg3 0.00159 0.00176 -0.00044
Hg4 -0.00004 0.00144 -0.00191
Hg5 0.00566 -0.00043 0.00794
Hg6 -0.00118 -0.00003 0.00103

Cu1 moved by -0.00518 0.01408 0.00001
Na1 -0.00075 0.00161 0.00143
Na2 -0.00050 -0.00037 0.00043
Na3 0.00135 -0.00352 0.00345
Na4 -0.00352 -0.00009 0.00155
Na5 -0.00098 -0.00053 -0.00048
Na6 -0.00089 0.00071 -0.00171
Na7 -0.00014 0.00054 0.00085
Na8 0.00084 0.00070 -0.00050
Na9 0.00210 0.00035 -0.00039
Ca1 -0.00067 0.00084 -0.00007
Cu1 0.01139 -0.05351 0.00515
Cu2 -0.01094 0.00858 -0.00256
Cu3 0.00113 -0.00004 0.00063
Cu4 0.00033 -0.00023 0.00554
Cu5 0.00090 0.00026 0.00315
Cu6 -0.02089 0.01223 0.03072
Cu7 -0.00535 -0.00195 -0.00004
Cu8 0.00043 0.00007 -0.00109
Cu9 0.00219 0.00020 -0.00155
Br1 0.00164 -0.00080 -0.00005
Br2 -0.00159 0.00019 0.00004
Br3 0.00984 -0.05389 -0.01722
Br4 0.00109 0.00020 -0.00034
Br5 -0.01675 0.02843 0.00106
Br6 0.00048 0.00073 0.00204
Br7 -0.00017 0.00050 0.00073
Br8 0.00033 -0.00085 -0.00004
Br9 0.01035 0.03094 0.00189
Br10 0.00280 0.00019 -0.00037
Br11 -0.01837 0.02461 -0.01906
Br12 0.00489 0.00133 -0.00948
Br13 -0.00467 -0.01095 -0.00338
Br14 -0.00168 -0.00448 -0.00081
Br15 0.00417 0.00114 -0.00139
Br16 0.00027 -0.00031 0.00055
Br17 0.00095 -0.00225 0.00067
Br18 -0.00147 -0.00203 0.00052
Br19 0.00046 -0.00020 0.00015
Br20 -0.00005 -0.00048 -0.00099
Br21 -0.00168 -0.00019 -0.00038
Br22 0.01938 0.00996 0.00797
Br23 -0.00023 -0.00099 0.00085
Br24 0.00022 0.00033 0.00199
Br25 0.00217 0.00094 -0.00157
Br26 -0.00213 0.00017 -0.00022
Br27 0.00081 -0.00034 0.00035
Br28 -0.00247 -0.00072 -0.00561
Br29 -0.00192 -0.00171 0.00006
Br30 -0.00037 -0.00002 -0.00062
Br31 0.00061 0.00139 0.00021
Br32 -0.00082 -0.00058 -0.00060
Br33 0.00073 -0.00088 -0.00093
Br34 -0.00094 -0.00053 -0.00090
Br35 0.00234 -0.00096 -0.00065
Br36 -0.00099 -0.00053 0.00050
Pd1 0.00201 -0.00096 -0.00110
Pd2 0.01477 0.01718 -0.00254
Hg1 -0.00549 -0.00197 0.00143
Hg2 0.00162 -0.00067 0.00045
Hg3 0.00120 0.00168 -0.00032
Hg4 -0.00023 0.00159 -0.00223
Hg5 0.00318 -0.00124 0.00343
Hg6 -0.00034 0.00118 0.00143

Cu1 moved by 0.00518 -0.01408 -0.00001
Na1 -0.00016 -0.00106 -0.00160
Na2 -0.00044 -0.00039 0.00053
Na3 0.00124 -0.00334 0.00379
Na4 -0.00339 -0.00020 0.00144
Na5 -0.00112 -0.00039 -0.00053
Na6 0.00038 -0.00104 0.00051
Na7 -0.00065 0.00017 0.00073
Na8 0.00088 0.00045 -0.00064
Na9 0.00199 0.00037 -0.00060
Ca1 -0.00040 0.00110 -0.00088
Cu1 -0.01573 0.05293 -0.00416
Cu2 -0.01150 0.00860 -0.00188
Cu3 0.00044 0.00147 0.00001
Cu4 0.00044 -0.00105 0.00552
Cu5 -0.00222 0.00003 -0.00191
Cu6 -0.02041 0.01234 0.03110
Cu7 0.00014 0.00033 0.00564
Cu8 0.00090 -0.00084 -0.00107
Cu9 -0.00370 -0.00081 0.00266
Br1 0.00066 0.00116 0.00008
Br2 -0.00113 0.00039 0.00085
Br3 0.00973 -0.05377 -0.01746
Br4 0.00097 0.00028 -0.00001
Br5 0.02156 -0.02582 -0.00041
Br6 -0.00014 0.00027 0.00124
Br7 -0.00017 0.00049 0.00073
Br8 0.00037 -0.00079 -0.00015
Br9 -0.00770 -0.03053 -0.00192
Br10 0.00282 0.00039 -0.00030
Br11 -0.01847 0.02470 -0.01939
Br12 0.00491 0.00123 -0.00983
Br13 -0.00471 -0.01099 -0.00347
Br14 -0.00137 -0.00485 0.00014
Br15 -0.00270 0.00163 0.00587
Br16 0.00036 -0.00129 0.00065
Br17 0.00109 -0.00245 0.00049
Br18 -0.00168 -0.00152 0.00049
Br19 0.00004 -0.00014 0.00090
Br20 -0.00021 0.00106 -0.00025
Br21 -0.00095 -0.00003 -0.00019
Br22 0.01911 0.01009 0.00619
Br23 0.00007 -0.00035 -0.00007
Br24 -0.00111 0.00063 0.00161
Br25 0.00237 0.00115 -0.00158
Br26 -0.00026 0.00064 0.00017
Br27 -0.00038 -0.00056 0.00021
Br28 0.00231 0.00240 0.00070
Br29 -0.00172 -0.00210 0.00012
Br30 0.00036 0.00002 -0.00069
Br31 0.00065 0.00042 -0.00059
Br32 -0.00104 -0.00046 -0.00108
Br33 0.00072 -0.00057 -0.00071
Br34 -0.00062 -0.00044 -0.00068
Br35 0.00324 0.00095 -0.00191
Br36 -0.00042 -0.00025 0.00146
Pd1 0.00160 -0.00079 -0.00151
Pd2 0.01477 0.01692 -0.00236
Hg1 0.00352 0.00275 0.00069
Hg2 0.00194 -0.00022 -0.00001
Hg3 0.00137 0.00124 -0.00123
Hg4 -0.00002 0.00116 -0.00123
Hg5 0.00323 -0.00014 0.00482
Hg6 0.00039 -0.00060 0.00095

Cu1 moved by -0.00391 -0.00588 0.01323
Na1 -0.00049 0.00015 -0.00027
Na2 -0.00058 -0.00059 0.00101
Na3 0.00125 -0.00357 0.00354
Na4 -0.00359 0.00003 0.00181
Na5 -0.00113 -0.00054 -0.00009
Na6 -0.00002 -0.00082 -0.00009
Na7 -0.00062 0.00008 0.00060
Na8 0.00092 0.00077 -0.00024
Na9 -0.00036 -0.00042 -0.00108
Ca1 -0.00114 0.00119 -0.00106
Cu1 0.00684 0.02497 -0.02562
Cu2 -0.01129 0.00861 -0.00189
Cu3 0.00088 0.00263 0.00020
Cu4 0.00000 -0.00094 0.00539
Cu5 -0.00138 0.00004 -0.00150
Cu6 -0.02036 0.01228 0.03115
Cu7 -0.00209 -0.00096 0.00274
Cu8 0.00073 -0.00056 -0.00129
Cu9 -0.00201 -0.00081 0.00119
Br1 0.00106 0.00045 0.00008
Br2 -0.00127 0.00014 0.00026
Br3 0.00978 -0.05379 -0.01755
Br4 0.00103 0.00017 -0.00031
Br5 0.00674 -0.00206 0.00042
Br6 0.00020 0.00071 0.00101
Br7 -0.00016 0.00036 0.00045
Br8 0.00037 -0.00078 -0.00026
Br9 -0.00396 -0.01655 0.00060
Br10 0.00279 0.00029 -0.00045
Br11 -0.01849 0.02479 -0.01960
Br12 0.00431 0.00117 -0.00907
Br13 -0.00467 -0.01099 -0.00348
Br14 -0.00154 -0.00545 -0.00082
Br15 -0.01591 -0.00606 0.01716
Br16 0.00062 -0.00095 0.00105
Br17 0.00091 -0.00248 0.00045
Br18 -0.00174 -0.00184 0.00054
Br19 0.00050 -0.00048 0.00055
Br20 0.00006 0.00112 -0.00013
Br21 -0.00170 -0.00003 -0.00063
Br22 0.01835 0.01038 0.00665
Br23 -0.00023 -0.00030 0.00025
Br24 -0.00042 0.00066 0.00190
Br25 0.00293 0.00199 -0.00204
Br26 -0.00088 0.00040 0.00047
Br27 0.00027 -0.00069 0.00027
Br28 0.00773 0.00217 0.00212
Br29 -0.00099 -0.00251 -0.00029
Br30 0.00028 0.00006 -0.00047
Br31 0.00107 0.00090 -0.00034
Br32 -0.00111 -0.00025 -0.00102
Br33 0.00083 -0.00074 -0.00085
Br34 -0.00061 -0.00051 -0.00033
Br35 0.00303 0.00019 -0.00154
Br36 -0.00081 -0.00055 0.00097
Pd1 0.00189 -0.00076 -0.00126
Pd2 0.01474 0.01699 -0.00226
Hg1 -0.00106 0.00103 0.00039
Hg2 0.00217 -0.00131 0.00166
Hg3 0.00117 0.00203 -0.00045
Hg4 -0.00001 0.00102 -0.00121
Hg5 0.00739 0.00042 0.01156
Hg6 -0.00020 0.00004 0.00101

Cu1 moved by 0.00391 0.00588 -0.01323
Na1 -0.00043 0.00039 0.00009
Na2 -0.00035 -0.00017 -0.00004
Na3 0.00136 -0.00329 0.00369
Na4 -0.00331 -0.00032 0.00117
Na5 -0.00098 -0.00038 -0.00091
Na6 -0.00050 0.00049 -0.00112
Na7 -0.00018 0.00063 0.00098
Na8 0.00080 0.00038 -0.00089
Na9 0.00445 0.00114 0.00011
Ca1 0.00009 0.00076 0.00012
Cu1 -0.00601 -0.02545 0.02479
Cu2 -0.01117 0.00857 -0.00257
Cu3 0.00069 -0.00117 0.00042
Cu4 0.00077 -0.00034 0.00568
Cu5 0.00006 0.00024 0.00276
Cu6 -0.02095 0.01229 0.03067
Cu7 -0.00313 -0.00065 0.00287
Cu8 0.00060 -0.00021 -0.00086
Cu9 0.00049 0.00024 -0.00007
Br1 0.00123 -0.00010 -0.00004
Br2 -0.00145 0.00043 0.00062
Br3 0.00979 -0.05387 -0.01714
Br4 0.00104 0.00031 -0.00003
Br5 -0.00449 0.00720 0.00010
Br6 0.00018 0.00030 0.00226
Br7 -0.00018 0.00063 0.00101
Br8 0.00033 -0.00086 0.00007
Br9 0.00580 0.01522 -0.00064
Br10 0.00283 0.00029 -0.00023
Br11 -0.01834 0.02452 -0.01886
Br12 0.00549 0.00140 -0.01018
Br13 -0.00471 -0.01096 -0.00338
Br14 -0.00150 -0.00385 0.00015
Br15 0.01587 0.00802 -0.01049
Br16 -0.00001 -0.00068 0.00012
Br17 0.00113 -0.00223 0.00070
Br18 -0.00141 -0.00170 0.00047
Br19 0.00001 0.00014 0.00050
Br20 -0.00033 -0.00057 -0.00112
Br21 -0.00097 -0.00020 0.00005
Br22 0.02019 0.00966 0.00749
Br23 0.00006 -0.00104 0.00052
Br24 -0.00048 0.00031 0.00169
Br25 0.00160 0.00009 -0.00112
Br26 -0.00152 0.00041 -0.00051
Br27 0.00015 -0.00018 0.00031
Br28 -0.00817 -0.00056 -0.00729
Br29 -0.00266 -0.00129 0.00046
Br30 -0.00029 -0.00007 -0.00085
Br31 0.00018 0.00088 0.00000
Br32 -0.00075 -0.00079 -0.00067
Br33 0.00062 -0.00071 -0.00079
Br34 -0.00094 -0.00046 -0.00125
Br35 0.00254 -0.00019 -0.00102
Br36 -0.00060 -0.00023 0.00099
Pd1 0.00171 -0.00100 -0.00136
Pd2 0.01480 0.01711 -0.00263
Hg1 -0.00085 -0.00026 0.00169
Hg2 0.00139 0.00037 -0.00117
Hg3 0.00141 0.00089 -0.00111
Hg4 -0.00024 0.00173 -0.00224
Hg5 -0.00106 -0.00183 -0.00332
Hg6 0.00026 0.00053 0.00136

Cu2 moved by 0.01500 -0.00003 -0.00001
Na1 0.00005 0.00013 0.00006
Na2 0.00110 0.00016 0.00061
Na3 0.00133 -0.00455 0.00551
Na4 -0.00310 -0.00029 0.00135
Na5 -0.00100 -0.00013 -0.00062
Na6 0.00111 0.00031 -0.00056
Na7 -0.00048 0.00037 0.00080
Na8 0.00045 0.00071 -0.00153
Na9 0.00213 0.00039 -0.00038
Ca1 -0.00044 0.00088 -0.00043
Cu1 0.00004 0.00007 0.00087
Cu2 -0.05419 0.02290 0.00571
Cu3 0.00072 0.00118 0.00131
Cu4 0.00060 -0.00073 0.00534
Cu5 -0.00083 0.00007 0.00038
Cu6 -0.01976 0.01242 0.02951
Cu7 -0.00251 -0.00069 0.00272
Cu8 0.00064 -0.00040 -0.00123
Cu9 -0.00179 0.00183 -0.00067
Br1 0.00105 0.00055 0.00037
Br2 -0.00200 0.00005 0.00049
Br3 0.00942 -0.05318 -0.01819
Br4 0.00105 0.00051 -0.00024
Br5 0.00107 0.00244 0.00029
Br6 -0.00048 0.00005 0.00163
Br7 -0.00025 0.00029 0.00071
Br8 0.00053 -0.00091 0.00009
Br9 0.00036 -0.00177 0.00046
Br10 0.00312 0.00058 -0.00027
Br11 -0.01882 0.02486 -0.01891
Br12 0.01207 0.00444 -0.00622
Br13 0.01641 -0.03596 -0.00770
Br14 -0.00137 -0.00420 -0.00049
Br15 0.00107 0.00130 0.00321
Br16 0.00032 -0.00089 0.00058
Br17 0.00053 -0.00127 0.00160
Br18 -0.00158 -0.00167 0.00062
Br19 0.00024 -0.00015 0.00055
Br20 -0.00018 0.00046 -0.00064
Br21 -0.00180 -0.00014 -0.00035
Br22 0.01956 0.00984 0.00718
Br23 -0.00009 -0.00067 0.00046
Br24 -0.00036 0.00040 0.00180
Br25 0.00199 0.00070 -0.00175
Br26 -0.00111 0.00046 -0.00011
Br27 0.00005 -0.00005 0.00045
Br28 -0.00040 0.00045 -0.00296
Br29 -0.00213 -0.00170 -0.00016
Br30 0.00069 -0.00016 -0.00062
Br31 0.00096 0.00097 -0.00029
Br32 -0.00130 -0.00124 -0.00013
Br33 0.00067 -0.00063 -0.00067
Br34 -0.00043 -0.00006 -0.00042
Br35 0.01338 0.00486 -0.01209
Br36 -0.00068 -0.00064 0.00090
Pd1 0.00246 0.00070 -0.00138
Pd2 0.01768 0.01769 -0.00282
Hg1 -0.00096 0.00028 0.00094
Hg2 0.00301 0.00001 0.00042
Hg3 0.00132 0.00124 -0.00068
Hg4 -0.00008 0.00136 -0.00188
Hg5 0.00027 -0.00120 0.00876
Hg6 0.00070 -0.00263 -0.00130

Cu2 moved by -0.01500 0.00003 0.00001
Na1 -0.00096 0.00040 -0.00024
Na2 -0.00202 -0.00092 0.00035
Na3 0.00128 -0.00231 0.00173
Na4 -0.00380 -0.00001 0.00163
Na5 -0.00110 -0.00078 -0.00039
Na6 -0.00163 -0.00063 -0.00066
Na7 -0.00031 0.00035 0.00078
Na8 0.00127 0.00045 0.00039
Na9 0.00197 0.00033 -0.00060
Ca1 -0.00061 0.00105 -0.00051
Cu1 -0.00067 -0.00079 0.00042
Cu2 0.03107 -0.00309 -0.01009
Cu3 0.00084 0.00027 -0.00068
Cu4 0.00017 -0.00055 0.00574
Cu5 -0.00050 0.00022 0.00089
Cu6 -0.02156 0.01215 0.03233
Cu7 -0.00270 -0.00092 0.00289
Cu8 0.00068 -0.00037 -0.00092
Cu9 0.00029 -0.00243 0.00179
Br1 0.00123 -0.00019 -0.00033
Br2 -0.00077 0.00051 0.00041
Br3 0.01015 -0.05444 -0.01652
Br4 0.00102 -0.00003 -0.00010
Br5 0.00118 0.00256 0.00036
Br6 0.00085 0.00097 0.00165
Br7 -0.00008 0.00069 0.00075
Br8 0.00017 -0.00073 -0.00028
Br9 0.00128 0.00003 -0.00063
Br10 0.00253 0.00003 -0.00040
Br11 -0.01800 0.02444 -0.01954
Br12 -0.00274 -0.00215 -0.01366
Br13 -0.02404 0.01228 0.00044
Br14 -0.00166 -0.00508 -0.00020
Br15 0.00047 0.00139 0.00131
Br16 0.00028 -0.00073 0.00059
Br17 0.00152 -0.00371 -0.00040
Br18 -0.00157 -0.00187 0.00039
Br19 0.00027 -0.00019 0.00049
Br20 -0.00008 0.00012 -0.00061
Br21 -0.00087 -0.00009 -0.00023
Br22 0.01899 0.01019 0.00695
Br23 -0.00007 -0.00068 0.00031
Br24 -0.00054 0.00055 0.00179
Br25 0.00255 0.00137 -0.00141
Br26 -0.00127 0.00036 0.00007
Br27 0.00036 -0.00083 0.00012
Br28 0.00001 0.00123 -0.00223
Br29 -0.00152 -0.00210 0.00033
Br30 -0.00071 0.00015 -0.00069
Br31 0.00028 0.00082 -0.00007
Br32 -0.00057 0.00021 -0.00155
Br33 0.00078 -0.00082 -0.00097
Br34 -0.00111 -0.00090 -0.00115
Br35 -0.00849 -0.00513 0.01051
Br36 -0.00071 -0.00013 0.00108
Pd1 0.00116 -0.00239 -0.00128
Pd2 0.01187 0.01626 -0.00207
Hg1 -0.00094 0.00049 0.00118
Hg2 0.00055 -0.00091 0.00006
Hg3 0.00126 0.00168 -0.00088
Hg4 -0.00016 0.00140 -0.00158
Hg5 0.00607 -0.00021 -0.00052
Hg6 -0.00063 0.00318 0.00367

Cu2 moved by -0.00518 0.01408 0.00001
Na1 -0.00069 0.00041 -0.00008
Na2 -0.00043 -0.00041 0.00038
Na3 0.00085 -0.00223 0.00232
Na4 -0.00356 0.00004 0.00151
Na5 -0.00089 -0.00051 -0.00041
Na6 -0.00023 -0.00014 -0.00056
Na7 -0.00030 0.00024 0.00082
Na8 0.00056 0.00159 -0.00167
Na9 0.00203 0.00042 -0.00041
Ca1 -0.00064 0.00111 -0.00054
Cu1 -0.00021 -0.00044 0.00068
Cu2 0.01366 -0.06344 -0.00865
Cu3 0.00281 0.00160 0.00268
Cu4 0.00035 -0.00056 0.00560
Cu5 -0.00051 0.00020 0.00059
Cu6 -0.02171 0.01195 0.03202
Cu7 -0.00272 -0.00090 0.00290
Cu8 0.00068 -0.00036 -0.00108
Cu9 -0.00048 -0.00049 0.00044
Br1 0.00111 0.00025 0.00005
Br2 0.00068 0.00095 0.00041
Br3 0.01018 -0.05437 -0.01618
Br4 0.00131 0.00017 0.00018
Br5 0.00113 0.00245 0.00030
Br6 0.00011 0.00054 0.00170
Br7 -0.00112 0.00077 0.00023
Br8 0.00028 -0.00095 -0.00048
Br9 0.00094 -0.00066 -0.00024
Br10 0.00088 -0.00023 -0.00033
Br11 -0.01819 0.02453 -0.01933
Br12 0.00693 0.00092 -0.00832
Br13 -0.03257 0.02103 0.00235
Br14 -0.00154 -0.00455 -0.00003
Br15 0.00076 0.00137 0.00222
Br16 0.00026 -0.00075 0.00068
Br17 0.00201 0.03854 -0.00166
Br18 -0.00152 -0.00195 0.00052
Br19 0.00029 -0.00018 0.00054
Br20 -0.00013 0.00029 -0.00069
Br21 -0.00097 -0.00110 -0.00043
Br22 0.01931 0.01014 0.00669
Br23 -0.00009 -0.00069 0.00035
Br24 -0.00043 0.00047 0.00172
Br25 0.00230 0.00108 -0.00166
Br26 -0.00112 0.00032 0.00001
Br27 0.00059 -0.00085 0.00005
Br28 -0.00039 0.00071 -0.00277
Br29 -0.00183 -0.00184 0.00010
Br30 -0.00009 0.00000 -0.00029
Br31 0.00055 0.00040 0.00023
Br32 -0.00066 0.00043 -0.00172
Br33 0.00075 -0.00085 -0.00082
Br34 -0.00083 -0.00048 -0.00153
Br35 0.00232 0.00014 -0.00094
Br36 -0.00064 -0.00100 0.00206
Pd1 0.00368 -0.00084 -0.00141
Pd2 0.01255 0.01538 -0.00236
Hg1 -0.00122 0.00085 0.00104
Hg2 0.00185 -0.00023 -0.00006
Hg3 0.00130 0.00158 -0.00104
Hg4 -0.00026 0.00146 -0.00137
Hg5 0.00326 -0.00097 0.00446
Hg6 -0.00025 -0.00037 0.00122

Cu2 moved by 0.00518 -0.01408 -0.00001
Na1 -0.00024 0.00014 -0.00012
Na2 -0.00051 -0.00036 0.00059
Na3 0.00176 -0.00463 0.00490
Na4 -0.00335 -0.00033 0.00148
Na5 -0.00122 -0.00042 -0.00059
Na6 -0.00029 -0.00019 -0.00067
Na7 -0.00049 0.00047 0.00076
Na8 0.00118 -0.00044 0.00056
Na9 0.00206 0.00030 -0.00058
Ca1 -0.00041 0.00083 -0.00040
Cu1 -0.00042 -0.00029 0.00059
Cu2 -0.03996 0.07949 0.00494
Cu3 -0.00125 -0.00016 -0.00208
Cu4 0.00041 -0.00071 0.00547
Cu5 -0.00081 0.00009 0.00068
Cu6 -0.01960 0.01262 0.02981
Cu7 -0.00249 -0.00071 0.00270
Cu8 0.00066 -0.00040 -0.00107
Cu9 -0.00101 -0.00012 0.00067
Br1 0.00121 0.00011 -0.00002
Br2 -0.00336 -0.00036 0.00047
Br3 0.00939 -0.05330 -0.01848
Br4 0.00076 0.00031 -0.00053
Br5 0.00111 0.00255 0.00036
Br6 0.00026 0.00048 0.00158
Br7 0.00077 0.00022 0.00122
Br8 0.00042 -0.00068 0.00028
Br9 0.00070 -0.00107 0.00007
Br10 0.00476 0.00080 -0.00035
Br11 -0.01864 0.02478 -0.01913
Br12 0.00284 0.00165 -0.01082
Br13 0.02631 -0.04546 -0.00988
Br14 -0.00150 -0.00477 -0.00066
Br15 0.00080 0.00132 0.00237
Br16 0.00034 -0.00087 0.00049
Br17 0.00075 -0.03965 0.00275
Br18 -0.00163 -0.00159 0.00048
Br19 0.00022 -0.00016 0.00050
Br20 -0.00013 0.00028 -0.00056
Br21 -0.00170 0.00088 -0.00014
Br22 0.01921 0.00991 0.00746
Br23 -0.00007 -0.00066 0.00043
Br24 -0.00047 0.00049 0.00188
Br25 0.00224 0.00100 -0.00150
Br26 -0.00127 0.00049 -0.00005
Br27 -0.00016 -0.00005 0.00053
Br28 0.00001 0.00098 -0.00239
Br29 -0.00181 -0.00197 0.00007
Br30 0.00007 -0.00001 -0.00102
Br31 0.00069 0.00139 -0.00058
Br32 -0.00121 -0.00145 0.00002
Br33 0.00070 -0.00060 -0.00083
Br34 -0.00074 -0.00050 -0.00005
Br35 0.00331 -0.00015 -0.00179
Br36 -0.00076 0.00021 -0.00008
Pd1 -0.00014 -0.00095 -0.00121
Pd2 0.01695 0.01873 -0.00251
Hg1 -0.00069 -0.00006 0.00106
Hg2 0.00170 -0.00070 0.00053
Hg3 0.00127 0.00135 -0.00051
Hg4 0.00001 0.00129 -0.00208
Hg5 0.00313 -0.00041 0.00376
Hg6 0.00031 0.00100 0.00119

Cu2 moved by -0.00391 -0.00588 0.01323
Na1 -0.00069 0.00040 -0.00032
Na2 0.00092 0.00006 0.00048
Na3 0.00184 -0.00353 0.00282
Na4 -0.00338 -0.00025 0.00143
Na5 -0.00100 -0.00033 -0.00056
Na6 -0.00266 -0.00121 -0.00106
Na7 -0.00031 0.00058 0.00128
Na8 0.00094 0.00001 0.00000
Na9 0.00219 0.00054 -0.00015
Ca1 -0.00010 0.00043 0.00040
Cu1 -0.00062 -0.00087 0.00067
Cu2 0.00266 0.02924 -0.02055
Cu3 -0.00026 0.00049 -0.00160
Cu4 0.00057 -0.00043 0.00572
Cu5 -0.00082 0.00004 0.00129
Cu6 -0.02064 0.01251 0.03088
Cu7 -0.00274 -0.00088 0.00302
Cu8 0.00077 -0.00036 -0.00075
Cu9 0.00005 -0.00347 0.00276
Br1 0.00158 -0.00048 -0.00078
Br2 -0.00182 0.00007 0.00050
Br3 0.00988 -0.05422 -0.01711
Br4 0.00077 0.00044 -0.00051
Br5 0.00120 0.00261 0.00015
Br6 0.00028 0.00065 0.00194
Br7 0.00016 0.00013 0.00125
Br8 0.00039 -0.00101 -0.00031
Br9 0.00152 0.00041 -0.00107
Br10 0.00297 0.00029 0.00001
Br11 -0.01840 0.02453 -0.01925
Br12 0.00635 0.00162 -0.01118
Br13 -0.00639 -0.00923 -0.00198
Br14 -0.00140 -0.00400 -0.00099
Br15 0.00071 0.00136 0.00163
Br16 0.00033 -0.00065 0.00039
Br17 0.00293 -0.01941 0.00293
Br18 -0.00140 -0.00157 0.00018
Br19 0.00014 -0.00013 0.00023
Br20 -0.00005 0.00013 -0.00086
Br21 -0.00127 0.00025 -0.00027
Br22 0.01976 0.00975 0.00656
Br23 -0.00009 -0.00074 0.00010
Br24 -0.00038 0.00039 0.00168
Br25 0.00202 0.00064 -0.00196
Br26 -0.00136 0.00045 -0.00018
Br27 0.00044 -0.00098 0.00013
Br28 0.00000 0.00120 -0.00241
Br29 -0.00215 -0.00160 -0.00041
Br30 -0.00093 0.00055 -0.00168
Br31 0.00038 0.00157 -0.00050
Br32 -0.00054 -0.00051 -0.00053
Br33 0.00062 -0.00074 -0.00112
Br34 -0.00096 -0.00116 -0.00127
Br35 -0.00786 -0.00645 0.01053
Br36 -0.00081 -0.00031 0.00093
Pd1 0.00041 -0.00093 -0.00176
Pd2 0.01413 0.01762 -0.00258
Hg1 -0.00091 0.00024 0.00177
Hg2 0.00134 -0.00075 0.00035
Hg3 0.00152 0.00111 -0.00017
Hg4 -0.00011 0.00160 -0.00125
Hg5 0.00166 -0.00110 0.00783
Hg6 -0.00136 0.00538 0.00529

Cu2 moved by 0.00391 0.00588 -0.01323
Na1 -0.00022 0.00015 0.00014
Na2 -0.00184 -0.00083 0.00048
Na3 0.00076 -0.00333 0.00442
Na4 -0.00352 -0.00003 0.00156
Na5 -0.00111 -0.00059 -0.00044
Na6 0.00215 0.00089 -0.00014
Na7 -0.00048 0.00014 0.00030
Na8 0.00079 0.00115 -0.00112
Na9 0.00191 0.00018 -0.00084
Ca1 -0.00096 0.00151 -0.00135
Cu1 -0.00001 0.00014 0.00061
Cu2 -0.02341 -0.01236 0.01448
Cu3 0.00182 0.00095 0.00223
Cu4 0.00020 -0.00085 0.00535
Cu5 -0.00050 0.00025 -0.00003
Cu6 -0.02067 0.01205 0.03093
Cu7 -0.00247 -0.00073 0.00259
Cu8 0.00056 -0.00040 -0.00140
Cu9 -0.00155 0.00288 -0.00165
Br1 0.00068 0.00083 0.00082
Br2 -0.00089 0.00050 0.00038
Br3 0.00971 -0.05345 -0.01756
Br4 0.00129 0.00004 0.00016
Br5 0.00104 0.00239 0.00051
Br6 0.00009 0.00037 0.00134
Br7 -0.00049 0.00086 0.00020
Br8 0.00031 -0.00063 0.00012
Br9 0.00011 -0.00216 0.00091
Br10 0.00261 0.00027 -0.00069
Br11 -0.01843 0.02478 -0.01920
Br12 0.00341 0.00089 -0.00813
Br13 -0.00316 -0.01241 -0.00489
Br14 -0.00164 -0.00531 0.00030
Br15 0.00084 0.00134 0.00293
Br16 0.00027 -0.00097 0.00079
Br17 -0.00074 0.01530 -0.00168
Br18 -0.00175 -0.00198 0.00083
Br19 0.00037 -0.00021 0.00082
Br20 -0.00021 0.00045 -0.00038
Br21 -0.00140 -0.00046 -0.00030
Br22 0.01877 0.01030 0.00758
Br23 -0.00007 -0.00060 0.00068
Br24 -0.00051 0.00056 0.00191
Br25 0.00251 0.00144 -0.00120
Br26 -0.00103 0.00037 0.00014
Br27 -0.00003 0.00011 0.00043
Br28 -0.00039 0.00049 -0.00277
Br29 -0.00150 -0.00220 0.00058
Br30 0.00092 -0.00056 0.00037
Br31 0.00086 0.00022 0.00015
Br32 -0.00133 -0.00050 -0.00117
Br33 0.00083 -0.00072 -0.00052
Br34 -0.00057 0.00021 -0.00029
Br35 0.01186 0.00591 -0.01152
Br36 -0.00060 -0.00048 0.00104
Pd1 0.00314 -0.00078 -0.00085
Pd2 0.01542 0.01647 -0.00231
Hg1 -0.00099 0.00054 0.00033
Hg2 0.00222 -0.00018 0.00012
Hg3 0.00105 0.00181 -0.00138
Hg4 -0.00014 0.00114 -0.00221
Hg5 0.00467 -0.00031 0.00041
Hg6 0.00143 -0.00483 -0.00293

Cu3 moved by 0.01500 -0.00003 -0.00001
Na1 0.00152 0.00082 0.00008
Na2 -0.00028 -0.00050 0.00014
Na3 0.00109 -0.00364 0.00381
Na4 -0.00320 -0.00006 0.00120
Na5 -0.00111 -0.00034 -0.00083
Na6 0.00015 0.00000 -0.00043
Na7 -0.00132 0.00151 -0.00010
Na8 0.00107 -0.00007 -0.00018
Na9 0.00214 -0.00081 -0.00144
Ca1 -0.00056 0.00090 -0.00070
Cu1 0.00019 0.00019 0.00114
Cu2 -0.01128 0.01072 -0.00247
Cu3 -0.03461 0.00075 0.02772
Cu4 0.00062 -0.00075 0.00533
Cu5 -0.00068 0.00035 0.00077
Cu6 -0.02071 0.01211 0.03071
Cu7 -0.00216 -0.00092 0.00310
Cu8 0.00079 -0.00029 -0.00079
Cu9 -0.00074 -0.00005 0.00052
Br1 0.00094 0.00013 -0.00028
Br2 -0.00051 0.00057 0.00107
Br3 0.00977 -0.05358 -0.01696
Br4 0.00085 0.00021 -0.00022
Br5 0.00055 0.00224 0.00015
Br6 -0.00039 0.00018 0.00203
Br7 -0.00021 0.00152 -0.00068
Br8 0.00034 -0.00081 -0.00001
Br9 0.00078 -0.00088 -0.00014
Br10 0.00236 0.00058 0.00001
Br11 -0.01853 0.02489 -0.01896
Br12 0.00474 0.00104 -0.00979
Br13 -0.00441 -0.01101 -0.00329
Br14 -0.00158 -0.00482 -0.00058
Br15 0.00094 0.00138 0.00231
Br16 0.00017 -0.00090 0.00054
Br17 0.00401 -0.00327 0.00006
Br18 -0.00174 -0.00177 0.00054
Br19 0.00024 -0.00017 0.00039
Br20 -0.00051 -0.00001 -0.00046
Br21 -0.00061 0.00045 -0.00014
Br22 0.01923 0.01006 0.00709
Br23 0.00011 -0.00067 0.00040
Br24 -0.00111 0.00066 0.00192
Br25 0.00228 0.00108 -0.00079
Br26 -0.00142 0.00077 0.00004
Br27 -0.00090 -0.00006 0.00025
Br28 0.00075 0.01254 0.00166
Br29 -0.00186 -0.00185 0.00025
Br30 0.00013 -0.00021 -0.00075
Br31 0.00055 0.00087 -0.00018
Br32 -0.00101 -0.00017 -0.00055
Br33 0.00077 -0.00076 -0.00070
Br34 0.00944 0.00610 -0.01600
Br35 0.00270 -0.00075 -0.00170
Br36 0.01691 -0.02370 0.00286
Pd1 0.00060 0.00006 -0.01653
Pd2 0.01506 0.01604 -0.00337
Hg1 -0.00011 0.00011 0.00066
Hg2 0.00116 -0.00036 -0.00166
Hg3 0.00144 0.00148 -0.00055
Hg4 0.00000 0.00129 -0.00163
Hg5 0.00321 -0.00038 0.00432
Hg6 0.00400 0.00195 0.00177

Cu3 moved by -0.01500 0.00003 0.00001
Na1 -0.00244 -0.00029 -0.00026
Na2 -0.00065 -0.00026 0.00083
Na3 0.00151 -0.00321 0.00343
Na4 -0.00370 -0.00024 0.00178
Na5 -0.00101 -0.00058 -0.00018
Na6 -0.00067 -0.00033 -0.00079
Na7 0.00053 -0.00079 0.00168
Na8 0.00066 0.00122 -0.00096
Na9 0.00195 0.00152 0.00046
Ca1 -0.00050 0.00105 -0.00024
Cu1 -0.00082 -0.00091 0.00015
Cu2 -0.01117 0.00645 -0.00198
Cu3 0.03575 0.00277 -0.02714
Cu4 0.00015 -0.00052 0.00574
Cu5 -0.00064 -0.00007 0.00050
Cu6 -0.02059 0.01246 0.03111
Cu7 -0.00305 -0.00069 0.00251
Cu8 0.00054 -0.00047 -0.00136
Cu9 -0.00076 -0.00054 0.00059
Br1 0.00138 0.00023 0.00032
Br2 -0.00228 -0.00001 -0.00015
Br3 0.00980 -0.05407 -0.01772
Br4 0.00122 0.00027 -0.00013
Br5 0.00170 0.00276 0.00050
Br6 0.00075 0.00083 0.00125
Br7 -0.00013 -0.00050 0.00205
Br8 0.00036 -0.00083 -0.00018
Br9 0.00085 -0.00087 -0.00003
Br10 0.00327 0.00001 -0.00069
Br11 -0.01830 0.02442 -0.01949
Br12 0.00505 0.00152 -0.00947
Br13 -0.00496 -0.01093 -0.00356
Br14 -0.00146 -0.00450 -0.00010
Br15 0.00061 0.00131 0.00225
Br16 0.00043 -0.00072 0.00063
Br17 -0.00188 -0.00138 0.00091
Br18 -0.00141 -0.00177 0.00047
Br19 0.00027 -0.00017 0.00066
Br20 0.00024 0.00058 -0.00079
Br21 -0.00206 -0.00068 -0.00043
Br22 0.01929 0.00999 0.00706
Br23 -0.00027 -0.00067 0.00037
Br24 0.00021 0.00030 0.00168
Br25 0.00226 0.00100 -0.00237
Br26 -0.00097 0.00005 -0.00008
Br27 0.00132 -0.00082 0.00031
Br28 -0.00141 -0.01099 -0.00687
Br29 -0.00179 -0.00195 -0.00008
Br30 -0.00014 0.00020 -0.00056
Br31 0.00070 0.00092 -0.00017
Br32 -0.00086 -0.00087 -0.00114
Br33 0.00069 -0.00070 -0.00094
Br34 -0.01149 -0.00755 0.01534
Br35 0.00286 0.00072 -0.00085
Br36 -0.01708 0.02133 -0.00111
Pd1 0.00291 -0.00174 0.01349
Pd2 0.01448 0.01806 -0.00153
Hg1 -0.00179 0.00067 0.00144
Hg2 0.00241 -0.00056 0.00212
Hg3 0.00114 0.00145 -0.00100
Hg4 -0.00025 0.00145 -0.00184
Hg5 0.00315 -0.00101 0.00392
Hg6 -0.00389 -0.00136 0.00065

Cu3 moved by -0.00518 0.01408 0.00001
Na1 -0.00250 -0.00058 -0.00030
Na2 -0.00059 -0.00012 0.00051
Na3 0.00117 -0.00291 0.00358
Na4 -0.00355 -0.00025 0.00168
Na5 -0.00090 -0.00062 -0.00059
Na6 -0.00028 0.00052 -0.00077
Na7 -0.00021 0.00054 0.00043
Na8 0.00087 0.00018 -0.00051
Na9 0.00183 -0.00021 -0.00044
Ca1 -0.00070 0.00135 -0.00032
Cu1 0.00274 -0.00012 0.00363
Cu2 -0.01078 0.00889 -0.00180
Cu3 0.01022 -0.06978 -0.01312
Cu4 0.00038 -0.00056 0.00550
Cu5 -0.00050 0.00027 0.00097
Cu6 -0.02068 0.01245 0.03120
Cu7 -0.00253 -0.00085 0.00281
Cu8 0.00054 -0.00042 -0.00111
Cu9 -0.00037 -0.00001 0.00035
Br1 0.00181 0.00038 0.00025
Br2 -0.00216 0.00024 0.00003
Br3 0.00983 -0.05390 -0.01753
Br4 0.00101 0.00026 -0.00030
Br5 0.00090 0.00239 0.00027
Br6 0.00009 0.00004 0.00224
Br7 -0.00007 -0.00025 0.00184
Br8 0.00036 -0.00081 0.00001
Br9 -0.00013 -0.00174 -0.00059
Br10 0.00341 -0.00006 -0.00078
Br11 -0.01831 0.02437 -0.01920
Br12 0.00491 0.00126 -0.00997
Br13 -0.00476 -0.01133 -0.00367
Br14 -0.00156 -0.00488 -0.00047
Br15 0.00033 0.00132 0.00157
Br16 0.00027 -0.00079 0.00049
Br17 0.00342 -0.00101 0.00476
Br18 -0.00149 -0.00188 0.00060
Br19 0.00027 -0.00016 0.00035
Br20 -0.00014 0.00010 -0.00061
Br21 -0.00101 -0.00035 0.00017
Br22 0.01909 0.01015 0.00703
Br23 0.00004 -0.00060 0.00075
Br24 -0.00072 0.00063 0.00171
Br25 0.00224 0.00106 -0.00139
Br26 -0.00067 0.00038 -0.00008
Br27 0.00025 -0.00018 0.00052
Br28 0.00862 0.04817 0.00244
Br29 -0.00175 -0.00193 -0.00010
Br30 -0.00008 -0.00045 -0.00051
Br31 0.00065 0.00074 -0.00003
Br32 -0.00053 -0.00152 -0.00068
Br33 0.00073 -0.00083 -0.00085
Br34 0.00282 0.00112 -0.00790
Br35 0.00241 -0.00028 -0.00122
Br36 -0.02464 0.02354 0.00095
Pd1 0.00067 -0.00376 0.00905
Pd2 0.01425 0.01815 -0.00189
Hg1 -0.00133 0.00014 0.00084
Hg2 0.00087 0.00194 -0.00333
Hg3 0.00127 0.00157 -0.00053
Hg4 -0.00030 0.00131 -0.00225
Hg5 0.00374 -0.00058 0.00494
Hg6 0.00124 0.00027 0.00136

Cu3 moved by 0.00518 -0.01408 -0.00001
Na1 0.00158 0.00113 0.00011
Na2 -0.00034 -0.00064 0.00047
Na3 0.00144 -0.00395 0.00365
Na4 -0.00336 -0.00004 0.00131
Na5 -0.00121 -0.00030 -0.00040
Na6 -0.00025 -0.00086 -0.00046
Na7 -0.00058 0.00016 0.00116
Na8 0.00086 0.00098 -0.00062
Na9 0.00227 0.00094 -0.00053
Ca1 -0.00036 0.00059 -0.00062
Cu1 -0.00338 -0.00061 -0.00236
Cu2 -0.01168 0.00828 -0.00266
Cu3 -0.01198 0.06924 0.01406
Cu4 0.00039 -0.00071 0.00558
Cu5 -0.00083 0.00001 0.00030
Cu6 -0.02063 0.01212 0.03063
Cu7 -0.00269 -0.00075 0.00279
Cu8 0.00080 -0.00035 -0.00104
Cu9 -0.00113 -0.00059 0.00077
Br1 0.00050 -0.00001 -0.00021
Br2 -0.00058 0.00031 0.00087
Br3 0.00974 -0.05376 -0.01715
Br4 0.00106 0.00022 -0.00005
Br5 0.00135 0.00262 0.00039
Br6 0.00031 0.00099 0.00103
Br7 -0.00027 0.00125 -0.00042
Br8 0.00034 -0.00082 -0.00021
Br9 0.00177 0.00001 0.00042
Br10 0.00222 0.00065 0.00011
Br11 -0.01852 0.02494 -0.01925
Br12 0.00488 0.00130 -0.00928
Br13 -0.00463 -0.01061 -0.00318
Br14 -0.00147 -0.00442 -0.00021
Br15 0.00123 0.00137 0.00299
Br16 0.00033 -0.00083 0.00068
Br17 -0.00138 -0.00363 -0.00359
Br18 -0.00165 -0.00165 0.00041
Br19 0.00024 -0.00018 0.00070
Br20 -0.00012 0.00049 -0.00065
Br21 -0.00169 0.00013 -0.00076
Br22 0.01943 0.00989 0.00711
Br23 -0.00020 -0.00074 0.00001
Br24 -0.00017 0.00031 0.00187
Br25 0.00229 0.00102 -0.00177
Br26 -0.00172 0.00043 0.00004
Br27 0.00018 -0.00072 0.00007
Br28 -0.00795 -0.04310 -0.00725
Br29 -0.00190 -0.00188 0.00027
Br30 0.00006 0.00045 -0.00081
Br31 0.00059 0.00105 -0.00032
Br32 -0.00134 0.00049 -0.00101
Br33 0.00072 -0.00062 -0.00080
Br34 -0.00437 -0.00196 0.00624
Br35 0.00315 0.00029 -0.00130
Br36 0.02554 -0.02605 0.00045
Pd1 0.00291 0.00210 -0.01170
Pd2 0.01529 0.01596 -0.00300
Hg1 -0.00058 0.00065 0.00127
Hg2 0.00272 -0.00288 0.00386
Hg3 0.00130 0.00135 -0.00102
Hg4 0.00005 0.00144 -0.00120
Hg5 0.00262 -0.00082 0.00329
Hg6 -0.00121 0.00031 0.00098

Cu3 moved by -0.00391 -0.00588 0.01323
Na1 -0.00056 0.00025 -0.00009
Na2 -0.00045 -0.00025 0.00074
Na3 0.00151 -0.00349 0.00325
Na4 -0.00355 -0.00015 0.00167
Na5 -0.00111 -0.00063 -0.00020
Na6 -0.00045 -0.00038 -0.00061
Na7 0.00036 -0.00113 0.00220
Na8 0.00105 -0.00004 0.00022
Na9 0.00185 0.00198 0.00087
Ca1 -0.00034 0.00088 -0.00018
Cu1 -0.00171 -0.00036 -0.00076
Cu2 -0.01051 0.01017 -0.00281
Cu3 0.03533 0.02699 -0.04546
Cu4 0.00014 -0.00060 0.00576
Cu5 -0.00093 -0.00019 0.00057
Cu6 -0.02059 0.01253 0.03102
Cu7 -0.00296 -0.00061 0.00271
Cu8 0.00068 -0.00047 -0.00152
Cu9 -0.00106 -0.00049 0.00047
Br1 0.00006 -0.00022 0.00026
Br2 -0.00268 -0.00026 0.00028
Br3 0.00986 -0.05433 -0.01742
Br4 0.00088 0.00026 -0.00051
Br5 0.00138 0.00269 0.00049
Br6 0.00024 0.00065 0.00148
Br7 0.00040 -0.00083 0.00251
Br8 0.00033 -0.00082 -0.00033
Br9 0.00131 -0.00044 0.00019
Br10 0.00290 0.00037 -0.00029
Br11 -0.01834 0.02458 -0.01950
Br12 0.00460 0.00094 -0.01002
Br13 -0.00475 -0.01103 -0.00329
Br14 -0.00145 -0.00460 -0.00066
Br15 0.00061 0.00113 0.00228
Br16 0.00045 -0.00081 0.00056
Br17 0.00482 -0.00119 0.00260
Br18 -0.00153 -0.00149 0.00026
Br19 0.00019 -0.00018 0.00058
Br20 0.00041 0.00071 -0.00075
Br21 -0.00153 0.00032 -0.00037
Br22 0.01933 0.00985 0.00690
Br23 -0.00043 -0.00065 -0.00019
Br24 0.00043 0.00044 0.00168
Br25 0.00231 0.00100 -0.00252
Br26 -0.00090 0.00005 0.00004
Br27 0.00080 -0.00049 0.00042
Br28 -0.00121 -0.01806 -0.00541
Br29 -0.00184 -0.00201 -0.00011
Br30 -0.00002 0.00053 -0.00059
Br31 0.00068 0.00097 -0.00013
Br32 -0.00097 -0.00045 -0.00089
Br33 0.00065 -0.00055 -0.00105
Br34 -0.01759 -0.01253 0.02980
Br35 0.00308 0.00034 -0.00087
Br36 -0.00397 0.00627 -0.00115
Pd1 -0.00805 0.00018 0.01578
Pd2 0.01465 0.01709 -0.00246
Hg1 -0.00134 0.00051 0.00104
Hg2 0.00182 -0.00176 0.00138
Hg3 0.00125 0.00125 -0.00055
Hg4 0.00002 0.00146 -0.00108
Hg5 0.00299 -0.00062 0.00457
Hg6 -0.00657 -0.00226 -0.00075

Cu3 moved by 0.00391 0.00588 -0.01323
Na1 -0.00035 0.00029 -0.00009
Na2 -0.00048 -0.00051 0.00022
Na3 0.00109 -0.00336 0.00399
Na4 -0.00335 -0.00014 0.00131
Na5 -0.00099 -0.00029 -0.00081
Na6 -0.00007 0.00005 -0.00060
Na7 -0.00117 0.00185 -0.00062
Na8 0.00066 0.00119 -0.00135
Na9 0.00224 -0.00127 -0.00186
Ca1 -0.00071 0.00106 -0.00077
Cu1 0.00108 -0.00036 0.00203
Cu2 -0.01194 0.00702 -0.00163
Cu3 -0.03229 -0.02431 0.04485
Cu4 0.00063 -0.00067 0.00531
Cu5 -0.00039 0.00048 0.00070
Cu6 -0.02072 0.01203 0.03080
Cu7 -0.00225 -0.00100 0.00290
Cu8 0.00065 -0.00029 -0.00063
Cu9 -0.00043 -0.00010 0.00064
Br1 0.00224 0.00058 -0.00022
Br2 -0.00002 0.00084 0.00059
Br3 0.00971 -0.05332 -0.01725
Br4 0.00119 0.00022 0.00016
Br5 0.00086 0.00232 0.00017
Br6 0.00012 0.00035 0.00179
Br7 -0.00074 0.00181 -0.00106
Br8 0.00036 -0.00082 0.00014
Br9 0.00032 -0.00130 -0.00036
Br10 0.00273 0.00022 -0.00039
Br11 -0.01849 0.02472 -0.01895
Br12 0.00519 0.00162 -0.00924
Br13 -0.00463 -0.01091 -0.00356
Br14 -0.00158 -0.00471 -0.00002
Br15 0.00094 0.00156 0.00228
Br16 0.00014 -0.00081 0.00061
Br17 -0.00296 -0.00369 -0.00173
Br18 -0.00163 -0.00205 0.00076
Br19 0.00032 -0.00016 0.00047
Br20 -0.00068 -0.00014 -0.00049
Br21 -0.00113 -0.00054 -0.00021
Br22 0.01919 0.01020 0.00724
Br23 0.00027 -0.00069 0.00096
Br24 -0.00134 0.00052 0.00192
Br25 0.00223 0.00108 -0.00062
Br26 -0.00149 0.00078 -0.00008
Br27 -0.00041 -0.00037 0.00014
Br28 0.00090 0.01996 0.00046
Br29 -0.00181 -0.00179 0.00028
Br30 0.00000 -0.00054 -0.00072
Br31 0.00056 0.00082 -0.00022
Br32 -0.00090 -0.00058 -0.00079
Br33 0.00080 -0.00090 -0.00059
Br34 0.01389 0.01022 -0.02879
Br35 0.00249 -0.00039 -0.00170
Br36 0.00245 -0.00687 0.00310
Pd1 0.01248 -0.00212 -0.01963
Pd2 0.01489 0.01702 -0.00243
Hg1 -0.00055 0.00027 0.00106
Hg2 0.00174 0.00087 -0.00090
Hg3 0.00132 0.00167 -0.00100
Hg4 -0.00027 0.00129 -0.00238
Hg5 0.00336 -0.00078 0.00367
Hg6 0.00669 0.00287 0.00313

Cu4 moved by 0.01500 -0.00003 -0.00001
Na1 -0.00029 0.00007 0.00003
Na2 -0.00252 0.00091 0.00247
Na3 0.00145 -0.00345 0.00352
Na4 -0.00351 -0.00039 0.00184
Na5 -0.00039 -0.00217 0.00174
Na6 -0.00044 0.00008 -0.00049
Na7 0.00015 -0.00152 -0.00142
Na8 0.00080 0.00120 -0.00088
Na9 0.00065 0.00220 -0.00257
Ca1 -0.00067 0.00056 -0.00121
Cu1 -0.00013 -0.00035 0.00026
Cu2 -0.01101 0.00864 -0.00194
Cu3 0.00102 0.00080 0.00014
Cu4 -0.03414 0.00405 0.01481
Cu5 -0.00079 -0.00062 0.00057
Cu6 -0.01932 0.01126 0.03091
Cu7 -0.00150 -0.00157 0.00263
Cu8 0.00537 0.00268 0.00260
Cu9 -0.00077 -0.00030 0.00052
Br1 0.00049 -0.00020 -0.00071
Br2 -0.00130 0.00038 0.00037
Br3 0.00973 -0.05353 -0.01727
Br4 0.00085 0.00015 -0.00021
Br5 0.00093 0.00259 0.00020
Br6 0.00119 0.00042 0.00114
Br7 0.00039 0.00073 0.00025
Br8 -0.00061 -0.00064 -0.00039
Br9 0.00087 -0.00077 0.00014
Br10 0.00294 0.00045 -0.00034
Br11 -0.01142 0.01709 -0.03107
Br12 0.00432 0.00096 -0.00975
Br13 -0.00492 -0.01097 -0.00334
Br14 -0.00153 -0.00492 -0.00037
Br15 0.00004 0.00085 0.00235
Br16 0.00043 -0.00067 0.00058
Br17 0.00113 -0.00237 0.00066
Br18 -0.00140 -0.00163 -0.00004
Br19 0.00006 -0.00026 0.00059
Br20 -0.00084 -0.00349 -0.00366
Br21 -0.00158 -0.00041 0.00002
Br22 0.01852 0.01017 0.00711
Br23 -0.00088 -0.00052 0.00076
Br24 0.00007 -0.00256 0.00341
Br25 0.02449 0.00831 0.00036
Br26 -0.00120 0.00061 0.00000
Br27 0.00028 -0.00035 0.00030
Br28 -0.00014 0.00083 -0.00245
Br29 -0.00142 -0.00253 0.00015
Br30 0.00012 0.00006 -0.00055
Br31 0.00057 0.00096 -0.00023
Br32 -0.00089 -0.00058 -0.00074
Br33 0.00020 0.00038 -0.00059
Br34 -0.00012 -0.00045 -0.00002
Br35 0.00291 0.00003 -0.00139
Br36 -0.00084 -0.00024 0.00094
Pd1 0.00183 -0.00114 -0.00117
Pd2 0.01487 0.01697 -0.00263
Hg1 -0.00074 0.00000 0.00137
Hg2 0.00067 0.00070 -0.00127
Hg3 0.00201 0.00225 -0.00090
Hg4 0.00292 0.00085 -0.00197
Hg5 0.00452 -0.00003 0.00426
Hg6 -0.00146 0.00044 0.00257

Cu4 moved by -0.01500 0.00003 0.00001
Na1 -0.00062 0.00047 -0.00022
Na2 0.00158 -0.00168 -0.00151
Na3 0.00115 -0.00340 0.00372
Na4 -0.00340 0.00010 0.00114
Na5 -0.00172 0.00126 -0.00275
Na6 -0.00008 -0.00041 -0.00073
Na7 -0.00095 0.00223 0.00300
Na8 0.00093 -0.00005 -0.00023
Na9 0.00344 -0.00148 0.00160
Ca1 -0.00039 0.00138 0.00027
Cu1 -0.00050 -0.00037 0.00102
Cu2 -0.01144 0.00854 -0.00253
Cu3 0.00055 0.00065 0.00049
Cu4 0.03330 -0.00646 -0.00413
Cu5 -0.00052 0.00094 0.00069
Cu6 -0.02197 0.01328 0.03095
Cu7 -0.00371 -0.00004 0.00298
Cu8 -0.00426 -0.00360 -0.00514
Cu9 -0.00073 -0.00030 0.00059
Br1 0.00180 0.00056 0.00074
Br2 -0.00143 0.00019 0.00052
Br3 0.00983 -0.05412 -0.01741
Br4 0.00122 0.00034 -0.00014
Br5 0.00132 0.00241 0.00045
Br6 -0.00081 0.00059 0.00214
Br7 -0.00073 0.00023 0.00123
Br8 0.00132 -0.00100 0.00019
Br9 0.00076 -0.00098 -0.00032
Br10 0.00269 0.00013 -0.00033
Br11 -0.02552 0.03253 -0.00684
Br12 0.00547 0.00160 -0.00951
Br13 -0.00447 -0.01097 -0.00351
Br14 -0.00152 -0.00439 -0.00031
Br15 0.00151 0.00185 0.00221
Br16 0.00017 -0.00096 0.00059
Br17 0.00092 -0.00234 0.00049
Br18 -0.00170 -0.00189 0.00106
Br19 0.00046 -0.00007 0.00046
Br20 0.00033 0.00412 0.00248
Br21 -0.00110 0.00017 -0.00059
Br22 0.02000 0.00987 0.00703
Br23 0.00073 -0.00082 0.00001
Br24 -0.00103 0.00359 0.00009
Br25 -0.01771 -0.00537 -0.00325
Br26 -0.00120 0.00020 -0.00004
Br27 0.00014 -0.00054 0.00027
Br28 -0.00024 0.00085 -0.00272
Br29 -0.00223 -0.00126 0.00001
Br30 -0.00013 -0.00007 -0.00076
Br31 0.00067 0.00082 -0.00012
Br32 -0.00097 -0.00046 -0.00093
Br33 0.00125 -0.00183 -0.00105
Br34 -0.00144 -0.00052 -0.00156
Br35 0.00266 -0.00004 -0.00115
Br36 -0.00058 -0.00052 0.00101
Pd1 0.00177 -0.00062 -0.00144
Pd2 0.01468 0.01713 -0.00227
Hg1 -0.00117 0.00079 0.00073
Hg2 0.00288 -0.00159 0.00171
Hg3 0.00056 0.00063 -0.00065
Hg4 -0.00322 0.00192 -0.00148
Hg5 0.00183 -0.00136 0.00398
Hg6 0.00154 0.00014 -0.00020

Cu4 moved by -0.00518 0.01408 0.00001
Na1 -0.00044 0.00018 -0.00006
Na2 0.00067 0.00007 0.00070
Na3 0.00113 -0.00325 0.00381
Na4 -0.00347 0.00010 0.00138
Na5 -0.00160 -0.00063 -0.00101
Na6 -0.00007 -0.00021 -0.00035
Na7 -0.00227 -0.00017 0.00137
Na8 0.00124 0.00039 -0.00094
Na9 0.00353 0.00081 -0.00081
Ca1 -0.00088 0.00182 -0.00056
Cu1 -0.00022 0.00010 0.00071
Cu2 -0.01138 0.00862 -0.00212
Cu3 0.00059 0.00073 0.00040
Cu4 0.01724 -0.03540 -0.02910
Cu5 0.00053 0.00422 0.00057
Cu6 -0.02184 0.01352 0.03140
Cu7 -0.00509 0.00141 0.00315
Cu8 0.00451 -0.00618 0.00021
Cu9 -0.00082 -0.00019 0.00083
Br1 0.00070 0.00079 -0.00031
Br2 -0.00157 0.00013 0.00059
Br3 0.00980 -0.05379 -0.01738
Br4 0.00097 0.00022 0.00000
Br5 0.00139 0.00215 0.00075
Br6 -0.00010 0.00072 0.00133
Br7 -0.00001 -0.00057 0.00288
Br8 0.00036 -0.00073 -0.00006
Br9 0.00029 -0.00180 -0.00099
Br10 0.00284 0.00021 -0.00046
Br11 -0.03307 0.03906 0.00453
Br12 0.00485 0.00116 -0.00956
Br13 -0.00466 -0.01101 -0.00352
Br14 -0.00187 -0.00542 -0.00037
Br15 0.00083 0.00129 0.00217
Br16 0.00056 -0.00185 0.00049
Br17 0.00128 -0.00237 0.00061
Br18 -0.00163 -0.00122 0.00055
Br19 0.00021 -0.00023 0.00050
Br20 -0.00602 0.02213 0.01056
Br21 -0.00137 0.00020 -0.00053
Br22 0.02003 0.00974 0.00710
Br23 0.00007 -0.00059 0.00041
Br24 0.00166 0.00168 0.00108
Br25 0.00079 0.00103 -0.00360
Br26 -0.00092 0.00003 0.00019
Br27 0.00023 -0.00042 0.00026
Br28 -0.00024 0.00080 -0.00274
Br29 -0.00200 -0.00267 0.00016
Br30 0.00048 -0.00048 -0.00105
Br31 0.00069 0.00073 -0.00021
Br32 -0.00095 -0.00050 -0.00100
Br33 0.00130 -0.00114 -0.00068
Br34 -0.00097 -0.00003 -0.00074
Br35 0.00284 0.00000 -0.00147
Br36 -0.00077 -0.00012 0.00056
Pd1 0.00165 -0.00035 -0.00176
Pd2 0.01473 0.01716 -0.00226
Hg1 -0.00128 0.00110 0.00042
Hg2 0.00251 -0.00180 0.00154
Hg3 0.00160 0.00144 -0.00086
Hg4 -0.00032 0.00106 -0.00185
Hg5 0.00286 0.00011 0.00411
Hg6 0.00084 -0.00181 0.00106

Cu4 moved by 0.00518 -0.01408 -0.00001
Na1 -0.00047 0.00036 -0.00013
Na2 -0.00160 -0.00083 0.00027
Na3 0.00148 -0.00360 0.00342
Na4 -0.00344 -0.00039 0.00160
Na5 -0.00050 -0.00029 0.00001
Na6 -0.00045 -0.00012 -0.00087
Na7 0.00148 0.00088 0.00021
Na8 0.00048 0.00077 -0.00019
Na9 0.00059 -0.00008 -0.00017
Ca1 -0.00018 0.00012 -0.00038
Cu1 -0.00041 -0.00082 0.00057
Cu2 -0.01107 0.00856 -0.00234
Cu3 0.00097 0.00072 0.00023
Cu4 -0.01578 0.03553 0.04051
Cu5 -0.00183 -0.00389 0.00070
Cu6 -0.01947 0.01104 0.03046
Cu7 -0.00014 -0.00299 0.00247
Cu8 -0.00315 0.00538 -0.00235
Cu9 -0.00068 -0.00041 0.00028
Br1 0.00158 -0.00043 0.00035
Br2 -0.00115 0.00044 0.00030
Br3 0.00977 -0.05385 -0.01731
Br4 0.00110 0.00026 -0.00034
Br5 0.00087 0.00285 -0.00009
Br6 0.00048 0.00030 0.00194
Br7 -0.00032 0.00155 -0.00146
Br8 0.00034 -0.00091 -0.00014
Br9 0.00134 0.00005 0.00081
Br10 0.00278 0.00038 -0.00021
Br11 -0.00426 0.01059 -0.04171
Br12 0.00493 0.00140 -0.00970
Br13 -0.00473 -0.01094 -0.00334
Br14 -0.00117 -0.00390 -0.00032
Br15 0.00072 0.00140 0.00239
Br16 0.00004 0.00020 0.00068
Br17 0.00076 -0.00234 0.00054
Br18 -0.00152 -0.00231 0.00046
Br19 0.00029 -0.00011 0.00055
Br20 0.00584 -0.02346 -0.01318
Br21 -0.00131 -0.00043 -0.00004
Br22 0.01850 0.01030 0.00704
Br23 -0.00023 -0.00075 0.00036
Br24 -0.00267 -0.00057 0.00227
Br25 0.00353 0.00101 0.00046
Br26 -0.00147 0.00078 -0.00023
Br27 0.00018 -0.00047 0.00031
Br28 -0.00015 0.00088 -0.00243
Br29 -0.00165 -0.00113 0.00001
Br30 -0.00049 0.00047 -0.00026
Br31 0.00055 0.00106 -0.00013
Br32 -0.00092 -0.00054 -0.00068
Br33 0.00015 -0.00031 -0.00096
Br34 -0.00058 -0.00093 -0.00083
Br35 0.00273 -0.00001 -0.00108
Br36 -0.00064 -0.00066 0.00140
Pd1 0.00196 -0.00140 -0.00084
Pd2 0.01481 0.01694 -0.00263
Hg1 -0.00063 -0.00031 0.00166
Hg2 0.00104 0.00091 -0.00108
Hg3 0.00098 0.00148 -0.00070
Hg4 0.00007 0.00169 -0.00161
Hg5 0.00350 -0.00150 0.00413
Hg6 -0.00078 0.00237 0.00133

Cu4 moved by -0.00391 -0.00588 0.01323
Na1 -0.00045 0.00045 0.00022
Na2 0.00129 -0.00007 -0.00022
Na3 0.00112 -0.00354 0.00396
Na4 -0.00329 0.00009 0.00134
Na5 -0.00045 0.00008 -0.00112
Na6 -0.00013 0.00000 -0.00025
Na7 -0.00060 0.00122 0.00133
Na8 0.00040 -0.00022 -0.00036
Na9 0.00109 -0.00113 0.00023
Ca1 -0.00068 0.00074 -0.00045
Cu1 -0.00019 -0.00046 0.00074
Cu2 -0.01142 0.00856 -0.00227
Cu3 0.00059 0.00059 0.00048
Cu4 0.01577 -0.01806 -0.02654
Cu5 -0.00017 0.00093 0.00062
Cu6 -0.02332 0.01463 0.02937
Cu7 0.00024 -0.00265 0.00223
Cu8 0.00349 0.00293 0.00030
Cu9 -0.00077 -0.00034 0.00063
Br1 0.00089 -0.00023 -0.00055
Br2 -0.00098 0.00046 0.00022
Br3 0.01010 -0.05451 -0.01749
Br4 0.00109 0.00030 -0.00012
Br5 0.00073 0.00275 -0.00006
Br6 -0.00048 0.00050 0.00127
Br7 -0.00096 0.00278 -0.00175
Br8 0.00080 -0.00092 0.00020
Br9 0.00084 -0.00079 -0.00005
Br10 0.00263 -0.00009 -0.00059
Br11 -0.02750 0.03358 0.00215
Br12 0.00507 0.00136 -0.00950
Br13 -0.00430 -0.01100 -0.00360
Br14 -0.00161 -0.00459 -0.00020
Br15 0.00108 0.00147 0.00251
Br16 0.00009 -0.00064 0.00063
Br17 0.00056 -0.00229 0.00039
Br18 -0.00104 -0.00174 0.00092
Br19 0.00036 -0.00011 0.00059
Br20 -0.00246 0.01010 0.00752
Br21 -0.00101 0.00014 -0.00083
Br22 0.01943 0.00979 0.00740
Br23 0.00020 -0.00072 0.00040
Br24 -0.00300 -0.00178 0.00216
Br25 -0.00203 -0.00238 -0.00046
Br26 -0.00127 0.00079 -0.00027
Br27 0.00014 -0.00038 0.00005
Br28 -0.00031 0.00108 -0.00301
Br29 -0.00190 -0.00160 0.00050
Br30 -0.00012 0.00008 -0.00069
Br31 0.00063 0.00106 -0.00034
Br32 -0.00098 -0.00058 -0.00122
Br33 0.00076 -0.00097 -0.00074
Br34 -0.00054 -0.00061 -0.00131
Br35 0.00280 -0.00013 -0.00139
Br36 -0.00031 -0.00113 0.00153
Pd1 0.00189 -0.00123 -0.00073
Pd2 0.01454 0.01709 -0.00230
Hg1 -0.00075 -0.00035 0.00172
Hg2 0.00238 -0.00154 0.00289
Hg3 0.00097 0.00106 -0.00080
Hg4 -0.00137 0.00161 -0.00185
Hg5 0.00267 -0.00091 0.00394
Hg6 -0.00025 0.00148 0.00263

Cu4 moved by 0.00391 0.00588 -0.01323
Na1 -0.00046 0.00009 -0.00041
Na2 -0.00223 -0.00070 0.00118
Na3 0.00149 -0.00332 0.00328
Na4 -0.00361 -0.00038 0.00164
Na5 -0.00165 -0.00099 0.00012
Na6 -0.00039 -0.00033 -0.00097
Na7 -0.00019 -0.00051 0.00026
Na8 0.00132 0.00137 -0.00076
Na9 0.00302 0.00187 -0.00121
Ca1 -0.00038 0.00121 -0.00049
Cu1 -0.00044 -0.00026 0.00054
Cu2 -0.01103 0.00862 -0.00219
Cu3 0.00098 0.00086 0.00014
Cu4 -0.01429 0.01580 0.03651
Cu5 -0.00115 -0.00062 0.00064
Cu6 -0.01799 0.00993 0.03246
Cu7 -0.00550 0.00107 0.00339
Cu8 -0.00220 -0.00377 -0.00253
Cu9 -0.00073 -0.00025 0.00048
Br1 0.00141 0.00060 0.00060
Br2 -0.00173 0.00011 0.00066
Br3 0.00947 -0.05314 -0.01720
Br4 0.00098 0.00018 -0.00023
Br5 0.00153 0.00224 0.00072
Br6 0.00086 0.00051 0.00201
Br7 0.00059 -0.00174 0.00316
Br8 -0.00010 -0.00072 -0.00040
Br9 0.00080 -0.00096 -0.00013
Br10 0.00299 0.00067 -0.00009
Br11 -0.00988 0.01661 -0.03947
Br12 0.00473 0.00120 -0.00976
Br13 -0.00509 -0.01095 -0.00325
Br14 -0.00142 -0.00472 -0.00048
Br15 0.00047 0.00122 0.00205
Br16 0.00051 -0.00100 0.00054
Br17 0.00147 -0.00242 0.00076
Br18 -0.00209 -0.00179 0.00009
Br19 0.00015 -0.00023 0.00046
Br20 0.00214 -0.00960 -0.00856
Br21 -0.00167 -0.00038 0.00026
Br22 0.01909 0.01025 0.00674
Br23 -0.00036 -0.00062 0.00037
Br24 0.00200 0.00293 0.00128
Br25 0.00663 0.00444 -0.00262
Br26 -0.00113 0.00002 0.00023
Br27 0.00028 -0.00050 0.00053
Br28 -0.00008 0.00060 -0.00216
Br29 -0.00175 -0.00220 -0.00034
Br30 0.00011 -0.00009 -0.00062
Br31 0.00061 0.00073 -0.00001
Br32 -0.00089 -0.00045 -0.00046
Br33 0.00069 -0.00048 -0.00090
Br34 -0.00102 -0.00036 -0.00028
Br35 0.00277 0.00012 -0.00115
Br36 -0.00110 0.00034 0.00045
Pd1 0.00173 -0.00054 -0.00187
Pd2 0.01500 0.01701 -0.00259
Hg1 -0.00115 0.00114 0.00037
Hg2 0.00117 0.00066 -0.00243
Hg3 0.00160 0.00186 -0.00075
Hg4 0.00110 0.00114 -0.00161
Hg5 0.00368 -0.00049 0.00430
Hg6 0.00031 -0.00092 -0.00027

Cu5 moved by 0.01500 -0.00003 -0.00001
Na1 -0.00042 0.00020 -0.00016
Na2 -0.00027 -0.00042 0.00077
Na3 0.00134 -0.00345 0.00334
Na4 -0.00313 -0.00004 0.00186
Na5 -0.00113 -0.00038 -0.00022
Na6 0.00023 -0.00091 0.00001
Na7 -0.00007 0.00068 0.00072
Na8 0.00098 -0.00067 -0.00131
Na9 0.00254 0.00036 -0.00055
Ca1 0.00367 0.00277 -0.00109
Cu1 -0.00013 0.00137 0.00066
Cu2 -0.01139 0.00869 -0.00242
Cu3 0.00077 0.00090 0.00008
Cu4 0.00026 0.00057 0.00659
Cu5 -0.03517 0.00451 0.00927
Cu6 -0.02068 0.01218 0.03119
Cu7 -0.00434 -0.00486 0.00223
Cu8 -0.00045 -0.00039 -0.00096
Cu9 -0.00258 -0.00062 0.00167
Br1 0.00123 0.00047 0.00009
Br2 -0.00134 0.00024 0.00041
Br3 0.00970 -0.05352 -0.01761
Br4 0.00011 0.00035 0.00005
Br5 0.00152 0.00279 0.00052
Br6 -0.00002 0.00041 0.00132
Br7 0.00008 0.00058 0.00079
Br8 0.00032 -0.00081 -0.00027
Br9 0.00215 0.00006 0.00878
Br10 0.00274 0.00027 -0.00037
Br11 -0.01852 0.02477 -0.01920
Br12 0.00459 0.00074 -0.00936
Br13 -0.00463 -0.01099 -0.00341
Br14 0.00955 -0.00120 -0.02132
Br15 0.00057 0.00074 0.00222
Br16 0.01821 -0.01230 0.00501
Br17 0.00130 -0.00229 0.00090
Br18 -0.00135 -0.00108 0.00021
Br19 -0.00097 -0.00029 0.00038
Br20 0.00223 0.00185 -0.00118
Br21 -0.00134 -0.00001 -0.00023
Br22 0.02007 0.01028 0.00656
Br23 -0.00017 -0.00070 0.00041
Br24 -0.00049 0.00123 0.00213
Br25 0.00176 0.00065 -0.00188
Br26 -0.00154 0.00055 0.00056
Br27 0.00020 -0.00026 0.00043
Br28 -0.00044 0.00049 -0.00265
Br29 -0.00281 -0.00183 -0.00043
Br30 0.00014 -0.00028 -0.00015
Br31 0.00114 0.00065 -0.00016
Br32 -0.00113 -0.00032 -0.00098
Br33 -0.00001 -0.00121 -0.00126
Br34 -0.00093 -0.00058 -0.00058
Br35 0.00309 0.00037 -0.00138
Br36 -0.00069 -0.00037 0.00096
Pd1 0.00165 -0.00090 -0.00130
Pd2 0.01493 0.01672 -0.00220
Hg1 -0.00110 -0.00015 -0.00051
Hg2 0.00206 -0.00054 0.00042
Hg3 0.00437 0.00050 -0.00050
Hg4 0.00013 0.00128 -0.00168
Hg5 0.00368 0.00325 0.00418
Hg6 -0.00006 -0.00007 0.00057

Cu5 moved by -0.01500 0.00003 0.00001
Na1 -0.00049 0.00035 -0.00003
Na2 -0.00066 -0.00034 0.00019
Na3 0.00127 -0.00341 0.00390
Na4 -0.00377 -0.00025 0.00112
Na5 -0.00098 -0.00054 -0.00078
Na6 -0.00075 0.00058 -0.00122
Na7 -0.00072 0.00003 0.00086
Na8 0.00074 0.00182 0.00017
Na9 0.00156 0.00037 -0.00043
Ca1 -0.00475 -0.00084 0.00015
Cu1 -0.00050 -0.00209 0.00063
Cu2 -0.01106 0.00849 -0.00204
Cu3 0.00080 0.00055 0.00054
Cu4 0.00052 -0.00184 0.00449
Cu5 0.03289 -0.00270 -0.00916
Cu6 -0.02063 0.01239 0.03062
Cu7 -0.00088 0.00326 0.00337
Cu8 0.00178 -0.00038 -0.00120
Cu9 0.00108 0.00002 -0.00054
Br1 0.00107 -0.00011 -0.00005
Br2 -0.00139 0.00034 0.00048
Br3 0.00987 -0.05413 -0.01708
Br4 0.00196 0.00014 -0.00041
Br5 0.00072 0.00220 0.00012
Br6 0.00039 0.00060 0.00195
Br7 -0.00042 0.00040 0.00067
Br8 0.00038 -0.00083 0.00007
Br9 -0.00043 -0.00176 -0.00914
Br10 0.00288 0.00031 -0.00030
Br11 -0.01832 0.02454 -0.01925
Br12 0.00520 0.00182 -0.00991
Br13 -0.00475 -0.01095 -0.00344
Br14 -0.01308 -0.00836 0.02183
Br15 0.00097 0.00194 0.00235
Br16 -0.01614 0.00935 -0.00371
Br17 0.00074 -0.00241 0.00025
Br18 -0.00180 -0.00245 0.00080
Br19 0.00147 -0.00005 0.00068
Br20 -0.00255 -0.00125 -0.00007
Br21 -0.00132 -0.00021 -0.00034
Br22 0.01845 0.00976 0.00759
Br23 0.00001 -0.00065 0.00036
Br24 -0.00041 -0.00028 0.00146
Br25 0.00278 0.00143 -0.00128
Br26 -0.00085 0.00026 -0.00060
Br27 0.00022 -0.00062 0.00015
Br28 0.00006 0.00119 -0.00252
Br29 -0.00083 -0.00197 0.00060
Br30 -0.00014 0.00028 -0.00118
Br31 0.00010 0.00114 -0.00019
Br32 -0.00074 -0.00071 -0.00071
Br33 0.00146 -0.00024 -0.00038
Br34 -0.00064 -0.00039 -0.00100
Br35 0.00248 -0.00038 -0.00118
Br36 -0.00072 -0.00040 0.00100
Pd1 0.00196 -0.00085 -0.00132
Pd2 0.01461 0.01738 -0.00269
Hg1 -0.00081 0.00094 0.00263
Hg2 0.00151 -0.00038 0.00006
Hg3 -0.00180 0.00241 -0.00105
Hg4 -0.00038 0.00147 -0.00178
Hg5 0.00268 -0.00462 0.00405
Hg6 0.00012 0.00065 0.00180

Cu5 moved by -0.00518 0.01408 0.00001
Na1 -0.00051 0.00049 -0.00010
Na2 -0.00056 0.00000 0.00056
Na3 0.00126 -0.00349 0.00374
Na4 -0.00361 -0.00036 0.00124
Na5 -0.00087 -0.00061 -0.00028
Na6 -0.00019 -0.00041 -0.00054
Na7 0.00137 0.00034 0.00030
Na8 0.00072 0.00027 -0.00035
Na9 0.00195 0.00094 -0.00057
Ca1 -0.00443 -0.00151 0.00033
Cu1 -0.00009 -0.00073 0.00071
Cu2 -0.01124 0.00859 -0.00228
Cu3 0.00099 0.00087 0.00019
Cu4 -0.00030 0.00272 0.00746
Cu5 0.01316 -0.02901 -0.00058
Cu6 -0.02090 0.01259 0.03059
Cu7 -0.00217 0.00342 0.00341
Cu8 -0.00151 0.00201 -0.00113
Cu9 -0.00069 -0.00051 0.00086
Br1 0.00142 -0.00020 0.00049
Br2 -0.00141 0.00030 0.00047
Br3 0.00993 -0.05422 -0.01694
Br4 0.00112 0.00038 -0.00068
Br5 0.00134 0.00190 -0.00009
Br6 0.00022 0.00047 0.00152
Br7 -0.00025 0.00072 0.00036
Br8 0.00034 -0.00090 -0.00022
Br9 0.00207 -0.00164 0.00164
Br10 0.00280 0.00031 -0.00027
Br11 -0.01853 0.02452 -0.01886
Br12 0.00474 0.00126 -0.00926
Br13 -0.00468 -0.01096 -0.00342
Br14 -0.00132 -0.00554 0.00069
Br15 0.00050 0.00152 0.00214
Br16 -0.01878 0.01303 -0.00344
Br17 0.00106 -0.00239 0.00070
Br18 -0.00056 -0.00191 0.00028
Br19 0.00084 0.00010 0.00098
Br20 0.00720 0.01310 -0.00124
Br21 -0.00134 -0.00016 -0.00041
Br22 0.01894 0.00917 0.00745
Br23 -0.00012 -0.00075 0.00047
Br24 0.00051 -0.00185 0.00199
Br25 0.00092 -0.00038 -0.00241
Br26 -0.00111 0.00008 -0.00059
Br27 0.00034 -0.00079 0.00029
Br28 -0.00017 0.00076 -0.00276
Br29 -0.00091 -0.00215 0.00062
Br30 -0.00008 0.00096 -0.00092
Br31 0.00056 0.00090 -0.00032
Br32 -0.00087 -0.00064 -0.00075
Br33 0.00061 0.00019 -0.00060
Br34 -0.00077 -0.00074 -0.00045
Br35 0.00278 0.00010 -0.00099
Br36 -0.00084 -0.00033 0.00097
Pd1 0.00185 -0.00116 -0.00129
Pd2 0.01466 0.01739 -0.00272
Hg1 -0.00125 0.00129 0.00222
Hg2 0.00171 -0.00040 0.00047
Hg3 0.00069 0.00090 -0.00066
Hg4 -0.00028 0.00187 -0.00167
Hg5 0.00384 -0.00072 0.00364
Hg6 -0.00008 0.00099 0.00004

Cu5 moved by 0.00518 -0.01408 -0.00001
Na1 -0.00040 0.00006 -0.00009
Na2 -0.00037 -0.00076 0.00041
Na3 0.00134 -0.00337 0.00350
Na4 -0.00330 0.00007 0.00174
Na5 -0.00123 -0.00031 -0.00072
Na6 -0.00033 0.00008 -0.00067
Na7 -0.00215 0.00037 0.00127
Na8 0.00100 0.00088 -0.00078
Na9 0.00214 -0.00022 -0.00041
Ca1 0.00336 0.00345 -0.00128
Cu1 -0.00053 0.00002 0.00057
Cu2 -0.01121 0.00859 -0.00218
Cu3 0.00058 0.00058 0.00044
Cu4 0.00106 -0.00401 0.00361
Cu5 -0.01704 0.02902 0.00164
Cu6 -0.02041 0.01198 0.03122
Cu7 -0.00302 -0.00503 0.00219
Cu8 0.00284 -0.00277 -0.00103
Cu9 -0.00080 -0.00009 0.00024
Br1 0.00086 0.00056 -0.00046
Br2 -0.00131 0.00027 0.00042
Br3 0.00964 -0.05343 -0.01775
Br4 0.00095 0.00010 0.00032
Br5 0.00090 0.00308 0.00074
Br6 0.00015 0.00054 0.00176
Br7 -0.00009 0.00027 0.00109
Br8 0.00036 -0.00074 0.00002
Br9 -0.00043 -0.00005 -0.00155
Br10 0.00283 0.00028 -0.00040
Br11 -0.01830 0.02479 -0.01959
Br12 0.00505 0.00130 -0.01000
Br13 -0.00470 -0.01098 -0.00344
Br14 -0.00160 -0.00376 -0.00168
Br15 0.00105 0.00118 0.00242
Br16 0.02131 -0.01600 0.00476
Br17 0.00098 -0.00232 0.00046
Br18 -0.00260 -0.00162 0.00074
Br19 -0.00033 -0.00044 0.00007
Br20 -0.00695 -0.01097 0.00011
Br21 -0.00132 -0.00007 -0.00017
Br22 0.01958 0.01087 0.00669
Br23 -0.00004 -0.00059 0.00030
Br24 -0.00140 0.00281 0.00160
Br25 0.00362 0.00246 -0.00075
Br26 -0.00127 0.00073 0.00055
Br27 0.00008 -0.00009 0.00029
Br28 -0.00022 0.00092 -0.00241
Br29 -0.00274 -0.00165 -0.00045
Br30 0.00007 -0.00097 -0.00039
Br31 0.00068 0.00090 -0.00002
Br32 -0.00100 -0.00040 -0.00093
Br33 0.00084 -0.00164 -0.00104
Br34 -0.00078 -0.00023 -0.00112
Br35 0.00279 -0.00012 -0.00155
Br36 -0.00057 -0.00044 0.00100
Pd1 0.00176 -0.00059 -0.00132
Pd2 0.01488 0.01671 -0.00218
Hg1 -0.00066 -0.00049 -0.00010
Hg2 0.00186 -0.00052 0.00000
Hg3 0.00189 0.00202 -0.00089
Hg4 0.00003 0.00088 -0.00179
Hg5 0.00252 -0.00067 0.00460
Hg6 0.00015 -0.00042 0.00235

Cu5 moved by -0.00391 -0.00588 0.01323
Na1 -0.00036 0.00026 0.00013
Na2 -0.00056 -0.00065 0.00048
Na3 0.00106 -0.00342 0.00378
Na4 -0.00363 -0.00017 0.00153
Na5 -0.00109 -0.00028 -0.00053
Na6 0.00030 -0.00110 0.00046
Na7 -0.00105 0.00018 0.00081
Na8 0.00064 0.00229 0.00058
Na9 0.00192 0.00014 -0.00053
Ca1 -0.00052 0.00155 -0.00111
Cu1 0.00077 0.00194 0.00011
Cu2 -0.01138 0.00842 -0.00160
Cu3 0.00083 0.00096 0.00059
Cu4 0.00067 -0.00261 0.00425
Cu5 0.01660 0.01315 -0.06134
Cu6 -0.02050 0.01209 0.03096
Cu7 -0.00259 -0.00144 0.00254
Cu8 0.00149 -0.00109 -0.00136
Cu9 -0.00241 -0.00122 0.00057
Br1 0.00115 0.00077 -0.00004
Br2 -0.00133 0.00028 0.00038
Br3 0.00972 -0.05350 -0.01759
Br4 0.00209 -0.00006 0.00008
Br5 0.00118 0.00236 0.00052
Br6 0.00004 0.00035 0.00125
Br7 -0.00043 0.00009 0.00036
Br8 0.00044 -0.00083 -0.00006
Br9 0.01318 0.00384 0.02624
Br10 0.00276 0.00031 -0.00044
Br11 -0.01836 0.02465 -0.01951
Br12 0.00521 0.00193 -0.00968
Br13 -0.00464 -0.01092 -0.00348
Br14 -0.02670 -0.01144 0.03920
Br15 0.00119 0.00171 0.00253
Br16 0.00242 -0.00202 -0.00133
Br17 0.00080 -0.00245 0.00014
Br18 -0.00163 -0.00253 0.00095
Br19 0.00057 -0.00029 0.00058
Br20 -0.00315 -0.00512 -0.00108
Br21 -0.00136 -0.00022 -0.00042
Br22 0.01914 0.01059 0.00724
Br23 0.00003 -0.00064 0.00051
Br24 -0.00065 0.00100 0.00175
Br25 0.00296 0.00171 -0.00116
Br26 -0.00104 0.00047 0.00021
Br27 0.00022 -0.00042 0.00013
Br28 -0.00046 0.00034 -0.00267
Br29 -0.00182 -0.00177 0.00017
Br30 0.00002 -0.00032 -0.00041
Br31 0.00109 0.00057 -0.00058
Br32 -0.00110 -0.00034 -0.00109
Br33 0.00105 -0.00097 -0.00059
Br34 -0.00078 -0.00040 -0.00087
Br35 0.00317 0.00039 -0.00178
Br36 -0.00077 -0.00033 0.00086
Pd1 0.00194 -0.00083 -0.00118
Pd2 0.01469 0.01679 -0.00218
Hg1 -0.00137 0.00068 0.00067
Hg2 0.00206 -0.00023 0.00059
Hg3 -0.00245 0.00300 -0.00190
Hg4 -0.00051 0.00130 -0.00183
Hg5 0.00130 -0.00626 0.00392
Hg6 -0.00006 -0.00026 0.00129

Cu5 moved by 0.00391 0.00588 -0.01323
Na1 -0.00055 0.00028 -0.00032
Na2 -0.00037 -0.00011 0.00049
Na3 0.00155 -0.00343 0.00346
Na4 -0.00327 -0.00011 0.00145
Na5 -0.00102 -0.00064 -0.00047
Na6 -0.00082 0.00076 -0.00168
Na7 0.00026 0.00053 0.00077
Na8 0.00108 -0.00114 -0.00172
Na9 0.00219 0.00058 -0.00044
Ca1 -0.00051 0.00040 0.00017
Cu1 -0.00142 -0.00266 0.00117
Cu2 -0.01108 0.00876 -0.00287
Cu3 0.00074 0.00049 0.00003
Cu4 0.00010 0.00134 0.00683
Cu5 -0.01458 -0.01217 0.06070
Cu6 -0.02081 0.01248 0.03086
Cu7 -0.00265 -0.00018 0.00308
Cu8 -0.00017 0.00032 -0.00079
Cu9 0.00090 0.00063 0.00060
Br1 0.00115 -0.00041 0.00008
Br2 -0.00139 0.00030 0.00051
Br3 0.00985 -0.05415 -0.01710
Br4 -0.00004 0.00054 -0.00040
Br5 0.00110 0.00264 0.00014
Br6 0.00033 0.00066 0.00203
Br7 0.00009 0.00090 0.00109
Br8 0.00026 -0.00081 -0.00013
Br9 -0.01236 -0.00605 -0.02790
Br10 0.00286 0.00027 -0.00024
Br11 -0.01848 0.02466 -0.01894
Br12 0.00457 0.00062 -0.00955
Br13 -0.00474 -0.01102 -0.00337
Br14 0.02108 0.00145 -0.03663
Br15 0.00034 0.00097 0.00202
Br16 -0.00191 0.00054 0.00244
Br17 0.00124 -0.00226 0.00101
Br18 -0.00151 -0.00099 0.00006
Br19 -0.00010 -0.00005 0.00044
Br20 0.00298 0.00596 -0.00003
Br21 -0.00131 0.00000 -0.00015
Br22 0.01940 0.00944 0.00690
Br23 -0.00019 -0.00070 0.00026
Br24 -0.00024 -0.00004 0.00185
Br25 0.00156 0.00037 -0.00200
Br26 -0.00137 0.00034 -0.00025
Br27 0.00020 -0.00046 0.00045
Br28 0.00007 0.00134 -0.00250
Br29 -0.00184 -0.00203 -0.00001
Br30 0.00000 0.00031 -0.00091
Br31 0.00016 0.00121 0.00024
Br32 -0.00077 -0.00069 -0.00059
Br33 0.00040 -0.00048 -0.00106
Br34 -0.00079 -0.00058 -0.00071
Br35 0.00240 -0.00040 -0.00076
Br36 -0.00064 -0.00045 0.00110
Pd1 0.00167 -0.00092 -0.00143
Pd2 0.01485 0.01731 -0.00271
Hg1 -0.00053 0.00009 0.00141
Hg2 0.00151 -0.00068 -0.00011
Hg3 0.00509 -0.00011 0.00036
Hg4 0.00026 0.00145 -0.00163
Hg5 0.00508 0.00494 0.00432
Hg6 0.00013 0.00084 0.00108

Cu6 moved by 0.01500 -0.00003 -0.00001
Na1 -0.00044 0.00047 0.00014
Na2 0.00116 0.00035 0.00080
Na3 0.00097 -0.00293 0.00345
Na4 -0.00341 0.00017 0.00156
Na5 -0.00045 -0.00057 -0.00056
Na6 -0.00015 -0.00003 -0.00037
Na7 -0.00010 0.00026 0.00063
Na8 0.00054 0.00000 -0.00078
Na9 0.00238 0.00048 -0.00084
Ca1 -0.00092 0.00131 -0.00086
Cu1 -0.00005 -0.00052 0.00098
Cu2 -0.01033 0.00780 -0.00230
Cu3 0.00072 0.00068 0.00035
Cu4 0.00171 -0.00141 0.00257
Cu5 -0.00069 -0.00013 0.00068
Cu6 -0.06938 0.03900 0.01089
Cu7 -0.00503 -0.00171 0.00514
Cu8 0.00048 -0.00047 -0.00103
Cu9 -0.00072 -0.00031 0.00059
Br1 0.00119 0.00022 0.00006
Br2 -0.00141 0.00023 0.00040
Br3 0.00661 -0.05482 -0.02211
Br4 0.00094 0.00019 -0.00012
Br5 0.00110 0.00242 -0.00060
Br6 -0.00061 0.00043 0.00107
Br7 -0.00041 0.00111 0.00020
Br8 -0.00017 -0.00130 -0.00005
Br9 0.00081 -0.00078 -0.00015
Br10 0.00326 0.00031 -0.00042
Br11 0.00683 -0.00655 -0.01693
Br12 0.00429 0.00141 -0.00976
Br13 -0.00441 -0.00956 -0.00202
Br14 -0.00189 -0.00411 -0.00034
Br15 -0.00020 0.00153 0.00217
Br16 0.00090 -0.00028 0.00056
Br17 0.00112 -0.00229 0.00061
Br18 -0.00105 -0.00192 0.00060
Br19 0.00018 -0.00020 0.00059
Br20 -0.00013 0.00024 -0.00042
Br21 -0.00056 0.00021 -0.00088
Br22 0.04210 0.01783 0.02553
Br23 -0.00041 -0.00107 0.00028
Br24 0.00036 0.00015 0.00225
Br25 0.00132 0.00111 -0.00113
Br26 -0.00101 0.00039 0.00002
Br27 0.00030 -0.00051 0.00021
Br28 -0.00028 0.00092 -0.00301
Br29 -0.00224 -0.00254 0.00054
Br30 0.00000 0.00000 -0.00056
Br31 0.00065 0.00089 -0.00026
Br32 -0.00086 -0.00044 -0.00092
Br33 0.00060 -0.00092 -0.00074
Br34 -0.00079 -0.00049 -0.00073
Br35 0.00256 0.00008 -0.00106
Br36 -0.00076 -0.00028 0.00061
Pd1 0.00172 -0.00082 -0.00068
Pd2 0.01344 0.01555 -0.00072
Hg1 -0.00167 0.00044 0.00157
Hg2 0.00217 -0.00162 0.00347
Hg3 0.00171 0.00149 -0.00083
Hg4 0.00101 0.00369 -0.00176
Hg5 0.00736 -0.00295 0.00351
Hg6 0.00004 0.00016 0.00095

Cu6 moved by -0.01500 0.00003 0.00001
Na1 -0.00047 0.00008 -0.00032
Na2 -0.00208 -0.00112 0.00017
Na3 0.00163 -0.00394 0.00379
Na4 -0.00349 -0.00045 0.00142
Na5 -0.00166 -0.00034 -0.00044
Na6 -0.00037 -0.00030 -0.00085
Na7 -0.00069 0.00045 0.00096
Na8 0.00118 0.00115 -0.00036
Na9 0.00172 0.00024 -0.00014
Ca1 -0.00014 0.00063 -0.00008
Cu1 -0.00058 -0.00020 0.00030
Cu2 -0.01213 0.00938 -0.00216
Cu3 0.00084 0.00077 0.00028
Cu4 -0.00093 0.00013 0.00853
Cu5 -0.00064 0.00041 0.00059
Cu6 0.02846 -0.01158 0.05253
Cu7 -0.00019 0.00010 0.00048
Cu8 0.00085 -0.00030 -0.00112
Cu9 -0.00078 -0.00028 0.00053
Br1 0.00109 0.00014 -0.00003
Br2 -0.00131 0.00035 0.00049
Br3 0.01301 -0.05328 -0.01272
Br4 0.00112 0.00028 -0.00022
Br5 0.00114 0.00258 0.00126
Br6 0.00099 0.00059 0.00221
Br7 0.00008 -0.00014 0.00126
Br8 0.00086 -0.00034 -0.00013
Br9 0.00082 -0.00096 -0.00003
Br10 0.00234 0.00027 -0.00023
Br11 -0.04248 0.05390 -0.02128
Br12 0.00549 0.00115 -0.00949
Br13 -0.00496 -0.01239 -0.00485
Br14 -0.00114 -0.00520 -0.00035
Br15 0.00173 0.00117 0.00237
Br16 -0.00029 -0.00134 0.00062
Br17 0.00092 -0.00242 0.00054
Br18 -0.00210 -0.00164 0.00041
Br19 0.00032 -0.00015 0.00045
Br20 -0.00013 0.00033 -0.00082
Br21 -0.00211 -0.00043 0.00031
Br22 -0.00530 0.00177 -0.01306
Br23 0.00024 -0.00028 0.00048
Br24 -0.00126 0.00081 0.00134
Br25 0.00324 0.00098 -0.00203
Br26 -0.00137 0.00043 -0.00006
Br27 0.00011 -0.00037 0.00036
Br28 -0.00011 0.00077 -0.00216
Br29 -0.00141 -0.00126 -0.00037
Br30 -0.00002 0.00000 -0.00076
Br31 0.00059 0.00090 -0.00009
Br32 -0.00102 -0.00057 -0.00078
Br33 0.00085 -0.00053 -0.00090
Br34 -0.00076 -0.00048 -0.00085
Br35 0.00301 -0.00010 -0.00149
Br36 -0.00065 -0.00049 0.00135
Pd1 0.00189 -0.00093 -0.00193
Pd2 0.01614 0.01857 -0.00416
Hg1 -0.00024 0.00033 0.00054
Hg2 0.00140 0.00070 -0.00302
Hg3 0.00087 0.00143 -0.00072
Hg4 -0.00124 -0.00090 -0.00171
Hg5 -0.00095 0.00152 0.00471
Hg6 0.00002 0.00042 0.00143

Cu6 moved by -0.00518 0.01408 0.00001
Na1 -0.00032 0.00019 0.00005
Na2 -0.00192 -0.00193 0.00020
Na3 0.00152 -0.00369 0.00356
Na4 -0.00161 0.00065 0.00142
Na5 -0.00138 0.00009 -0.00061
Na6 -0.00031 -0.00039 -0.00072
Na7 -0.00056 0.00061 0.00097
Na8 0.00090 0.00137 -0.00055
Na9 0.00191 0.00002 -0.00029
Ca1 -0.00014 0.00106 -0.00081
Cu1 -0.00039 -0.00035 0.00050
Cu2 -0.01141 0.00858 -0.00205
Cu3 0.00064 0.00085 0.00056
Cu4 -0.00102 0.00051 0.00920
Cu5 -0.00075 0.00051 0.00050
Cu6 0.01774 -0.07263 0.02280
Cu7 -0.00213 -0.00107 0.00233
Cu8 0.00063 -0.00032 -0.00098
Cu9 -0.00076 -0.00032 0.00053
Br1 0.00112 0.00015 -0.00011
Br2 -0.00154 -0.00025 0.00005
Br3 0.01169 -0.00429 -0.00388
Br4 0.00095 0.00010 -0.00011
Br5 0.00107 0.00256 0.00039
Br6 0.00072 0.00043 0.00237
Br7 0.00029 -0.00071 0.00110
Br8 0.00033 -0.00078 -0.00008
Br9 0.00087 -0.00092 0.00002
Br10 0.00297 0.00084 -0.00056
Br11 -0.05440 0.06447 -0.02699
Br12 0.00537 0.00137 -0.00986
Br13 -0.00615 -0.01160 -0.00271
Br14 -0.00108 -0.00523 -0.00020
Br15 0.00114 0.00142 0.00268
Br16 0.00022 -0.00054 0.00028
Br17 0.00115 -0.00240 0.00041
Br18 -0.00202 -0.00243 0.00027
Br19 0.00018 -0.00028 0.00048
Br20 -0.00005 0.00038 -0.00074
Br21 -0.00156 -0.00055 0.00031
Br22 0.01497 0.00551 0.00162
Br23 0.00001 -0.00062 0.00026
Br24 -0.00090 0.00091 0.00147
Br25 0.00389 0.00106 -0.00239
Br26 -0.00124 0.00049 0.00008
Br27 0.00016 -0.00046 0.00025
Br28 -0.00009 0.00054 -0.00234
Br29 -0.00221 -0.00142 0.00024
Br30 -0.00002 -0.00006 -0.00062
Br31 0.00061 0.00088 -0.00009
Br32 -0.00073 -0.00103 -0.00003
Br33 0.00065 -0.00108 -0.00063
Br34 -0.00072 -0.00051 -0.00087
Br35 0.00288 -0.00003 -0.00141
Br36 -0.00065 -0.00057 0.00081
Pd1 0.00151 0.00040 -0.00084
Pd2 0.01692 0.01618 0.00377
Hg1 -0.00069 0.00028 0.00091
Hg2 0.00112 0.00115 -0.00289
Hg3 0.00120 0.00209 -0.00088
Hg4 -0.00026 0.00088 -0.00154
Hg5 0.00179 -0.00048 0.00391
Hg6 -0.00010 0.00041 0.00150

Cu6 moved by 0.00518 -0.01408 -0.00001
Na1 -0.00060 0.00035 -0.00024
Na2 0.00098 0.00116 0.00077
Na3 0.00109 -0.00317 0.00367
Na4 -0.00529 -0.00094 0.00158
Na5 -0.00074 -0.00101 -0.00038
Na6 -0.00022 0.00006 -0.00051
Na7 -0.00024 0.00010 0.00061
Na8 0.00083 -0.00021 -0.00058
Na9 0.00218 0.00070 -0.00069
Ca1 -0.00091 0.00089 -0.00013
Cu1 -0.00024 -0.00037 0.00077
Cu2 -0.01104 0.00861 -0.00240
Cu3 0.00093 0.00060 0.00006
Cu4 0.00178 -0.00181 0.00192
Cu5 -0.00058 -0.00022 0.00076
Cu6 -0.06323 0.09708 0.03665
Cu7 -0.00307 -0.00054 0.00324
Cu8 0.00070 -0.00044 -0.00118
Cu9 -0.00074 -0.00027 0.00058
Br1 0.00117 0.00021 0.00015
Br2 -0.00118 0.00083 0.00083
Br3 0.00831 -0.09977 -0.02930
Br4 0.00113 0.00038 -0.00024
Br5 0.00118 0.00244 0.00028
Br6 -0.00033 0.00059 0.00092
Br7 -0.00062 0.00169 0.00035
Br8 0.00038 -0.00085 -0.00013
Br9 0.00076 -0.00083 -0.00019
Br10 0.00264 -0.00025 -0.00012
Br11 0.02099 -0.01852 -0.01081
Br12 0.00444 0.00119 -0.00944
Br13 -0.00326 -0.01036 -0.00412
Br14 -0.00194 -0.00411 -0.00048
Br15 0.00046 0.00127 0.00193
Br16 0.00038 -0.00108 0.00087
Br17 0.00089 -0.00231 0.00074
Br18 -0.00113 -0.00113 0.00074
Br19 0.00033 -0.00006 0.00057
Br20 -0.00022 0.00018 -0.00051
Br21 -0.00112 0.00031 -0.00088
Br22 0.02387 0.01443 0.01267
Br23 -0.00016 -0.00071 0.00053
Br24 0.00000 0.00006 0.00211
Br25 0.00067 0.00103 -0.00077
Br26 -0.00114 0.00033 -0.00012
Br27 0.00025 -0.00042 0.00033
Br28 -0.00030 0.00114 -0.00282
Br29 -0.00143 -0.00238 -0.00008
Br30 0.00001 0.00005 -0.00069
Br31 0.00063 0.00091 -0.00025
Br32 -0.00112 -0.00005 -0.00161
Br33 0.00081 -0.00036 -0.00101
Br34 -0.00083 -0.00046 -0.00071
Br35 0.00269 0.00002 -0.00115
Br36 -0.00076 -0.00021 0.00116
Pd1 0.00210 -0.00215 -0.00178
Pd2 0.01268 0.01796 -0.00863
Hg1 -0.00120 0.00050 0.00118
Hg2 0.00243 -0.00205 0.00332
Hg3 0.00135 0.00084 -0.00067
Hg4 0.00000 0.00182 -0.00191
Hg5 0.00447 -0.00086 0.00434
Hg6 0.00016 0.00017 0.00088

Cu6 moved by -0.00391 -0.00588 0.01323
Na1 -0.00042 0.00048 0.00012
Na2 -0.00045 0.00000 0.00021
Na3 0.00149 -0.00425 0.00441
Na4 -0.00367 -0.00039 0.00119
Na5 -0.00102 -0.00057 -0.00051
Na6 -0.00022 -0.00030 -0.00043
Na7 -0.00032 0.00032 0.00080
Na8 0.00085 0.00047 -0.00071
Na9 0.00186 0.00057 -0.00041
Ca1 -0.00074 0.00042 0.00003
Cu1 -0.00025 -0.00043 0.00078
Cu2 -0.01278 0.00951 -0.00242
Cu3 0.00069 0.00090 0.00034
Cu4 0.00042 -0.00038 0.00388
Cu5 -0.00036 -0.00010 0.00070
Cu6 -0.03617 0.02433 0.01580
Cu7 -0.00238 -0.00071 0.00349
Cu8 0.00079 0.00002 -0.00108
Cu9 -0.00084 -0.00043 0.00076
Br1 0.00114 0.00006 -0.00024
Br2 -0.00143 0.00037 0.00054
Br3 0.00705 -0.05324 -0.01899
Br4 0.00102 0.00030 0.00004
Br5 0.00095 0.00241 0.00033
Br6 0.00053 0.00076 0.00164
Br7 -0.00011 0.00050 0.00077
Br8 0.00042 -0.00086 0.00026
Br9 0.00076 -0.00076 -0.00029
Br10 0.00248 -0.00008 -0.00042
Br11 -0.00939 0.01212 -0.01361
Br12 0.00503 0.00126 -0.00936
Br13 -0.00367 -0.01230 -0.00555
Br14 -0.00176 -0.00459 -0.00029
Br15 0.00037 0.00147 0.00211
Br16 0.00031 -0.00102 0.00069
Br17 0.00098 -0.00226 0.00063
Br18 -0.00153 -0.00180 0.00061
Br19 0.00029 -0.00009 0.00043
Br20 -0.00020 0.00007 -0.00064
Br21 -0.00198 0.00007 -0.00021
Br22 0.02658 0.01261 0.01781
Br23 -0.00025 -0.00088 0.00034
Br24 -0.00054 0.00017 0.00181
Br25 0.00124 0.00086 -0.00104
Br26 -0.00117 0.00049 -0.00025
Br27 0.00024 -0.00058 0.00018
Br28 -0.00024 0.00085 -0.00276
Br29 -0.00127 -0.00161 0.00005
Br30 0.00000 0.00015 -0.00109
Br31 0.00070 0.00115 -0.00047
Br32 -0.00066 -0.00107 0.00063
Br33 0.00067 -0.00059 -0.00075
Br34 -0.00073 -0.00058 -0.00088
Br35 0.00329 -0.00018 -0.00169
Br36 -0.00047 -0.00077 0.00103
Pd1 0.00193 -0.00103 -0.00173
Pd2 0.01553 0.01688 -0.00008
Hg1 -0.00105 0.00024 0.00182
Hg2 0.00201 -0.00060 -0.00024
Hg3 0.00132 0.00122 -0.00086
Hg4 0.00044 0.00242 -0.00217
Hg5 0.00488 -0.00175 0.00329
Hg6 -0.00017 0.00075 0.00166

Cu6 moved by 0.00391 0.00588 -0.01323
Na1 -0.00049 0.00006 -0.00030
Na2 -0.00049 -0.00077 0.00076
Na3 0.00112 -0.00262 0.00284
Na4 -0.00326 0.00010 0.00180
Na5 -0.00109 -0.00035 -0.00049
Na6 -0.00030 -0.00003 -0.00079
Na7 -0.00047 0.00040 0.00079
Na8 0.00087 0.00069 -0.00042
Na9 0.00224 0.00015 -0.00057
Ca1 -0.00031 0.00153 -0.00098
Cu1 -0.00038 -0.00030 0.00050
Cu2 -0.00971 0.00770 -0.00205
Cu3 0.00088 0.00056 0.00029
Cu4 0.00035 -0.00091 0.00723
Cu5 -0.00097 0.00039 0.00056
Cu6 -0.00518 0.00043 0.04608
Cu7 -0.00285 -0.00091 0.00215
Cu8 0.00053 -0.00080 -0.00107
Cu9 -0.00066 -0.00016 0.00035
Br1 0.00115 0.00030 0.00028
Br2 -0.00128 0.00022 0.00035
Br3 0.01257 -0.05464 -0.01576
Br4 0.00105 0.00018 -0.00038
Br5 0.00130 0.00259 0.00032
Br6 -0.00015 0.00026 0.00164
Br7 -0.00023 0.00048 0.00070
Br8 0.00028 -0.00078 -0.00045
Br9 0.00087 -0.00098 0.00012
Br10 0.00315 0.00066 -0.00026
Br11 -0.02739 0.03729 -0.02502
Br12 0.00476 0.00130 -0.00990
Br13 -0.00565 -0.00968 -0.00140
Br14 -0.00128 -0.00472 -0.00040
Br15 0.00117 0.00122 0.00245
Br16 0.00029 -0.00058 0.00047
Br17 0.00106 -0.00245 0.00053
Br18 -0.00162 -0.00174 0.00040
Br19 0.00022 -0.00025 0.00061
Br20 -0.00007 0.00050 -0.00061
Br21 -0.00069 -0.00029 -0.00037
Br22 0.01175 0.00733 -0.00365
Br23 0.00009 -0.00047 0.00043
Br24 -0.00034 0.00080 0.00179
Br25 0.00330 0.00122 -0.00212
Br26 -0.00122 0.00033 0.00021
Br27 0.00018 -0.00030 0.00040
Br28 -0.00015 0.00083 -0.00241
Br29 -0.00239 -0.00220 0.00011
Br30 -0.00001 -0.00016 -0.00023
Br31 0.00054 0.00064 0.00012
Br32 -0.00120 0.00001 -0.00226
Br33 0.00078 -0.00087 -0.00089
Br34 -0.00082 -0.00039 -0.00070
Br35 0.00229 0.00016 -0.00087
Br36 -0.00093 -0.00001 0.00094
Pd1 0.00168 -0.00073 -0.00090
Pd2 0.01408 0.01735 -0.00460
Hg1 -0.00085 0.00053 0.00028
Hg2 0.00156 -0.00031 0.00068
Hg3 0.00126 0.00170 -0.00069
Hg4 -0.00068 0.00035 -0.00130
Hg5 0.00152 0.00034 0.00493
Hg6 0.00023 -0.00017 0.00073

Cu7 moved by 0.01500 -0.00003 -0.00001
Na1 -0.00097 0.00159 0.00069
Na2 -0.00029 -0.00025 0.00082
Na3 0.00119 -0.00349 0.00352
Na4 -0.00357 -0.00007 0.00176
Na5 -0.00081 -0.00058 -0.00018
Na6 -0.00021 -0.00028 -0.00071
Na7 0.00017 0.00033 0.00067
Na8 0.00085 0.00051 -0.00046
Na9 0.00380 0.00135 -0.00078
Ca1 0.00053 0.00160 -0.00092
Cu1 0.00157 -0.00260 0.00080
Cu2 -0.01113 0.00850 -0.00240
Cu3 0.00123 0.00097 0.00016
Cu4 0.00149 -0.00288 0.00813
Cu5 -0.00239 -0.00005 0.00007
Cu6 -0.02308 0.01190 0.03028
Cu7 -0.05022 -0.00689 0.00428
Cu8 -0.00055 -0.00379 -0.00086
Cu9 -0.00084 -0.00038 0.00035
Br1 0.00157 0.00056 0.00071
Br2 -0.00162 0.00017 0.00004
Br3 0.01003 -0.05337 -0.01722
Br4 0.00109 0.00024 -0.00048
Br5 0.01856 0.01141 0.01863
Br6 0.00005 0.00052 0.00152
Br7 -0.00017 0.00043 0.00072
Br8 0.00004 -0.00117 -0.00017
Br9 0.00102 -0.00022 0.00010
Br10 0.00289 0.00023 -0.00038
Br11 -0.01802 0.02463 -0.02034
Br12 0.00459 0.00137 -0.00947
Br13 -0.00458 -0.01092 -0.00322
Br14 -0.00117 -0.00398 -0.00025
Br15 0.00017 0.00143 0.00227
Br16 0.00103 0.00580 0.00130
Br17 0.00104 -0.00236 0.00063
Br18 -0.00085 -0.00150 0.00022
Br19 0.00024 -0.00012 0.00075
Br20 -0.00050 0.00175 -0.00058
Br21 -0.00127 -0.00002 -0.00046
Br22 0.02577 0.01364 -0.00094
Br23 -0.00044 -0.00107 0.00047
Br24 0.01720 -0.01055 0.00349
Br25 0.00128 0.00113 -0.00217
Br26 0.00178 0.00126 0.00040
Br27 0.00098 -0.00125 -0.00020
Br28 -0.00069 0.00095 -0.00303
Br29 -0.00233 -0.00231 -0.00020
Br30 -0.00013 -0.00005 -0.00035
Br31 0.00127 0.00086 -0.00049
Br32 -0.00089 -0.00048 -0.00079
Br33 0.00045 -0.00097 -0.00094
Br34 -0.00141 -0.00046 -0.00031
Br35 0.00277 0.00006 -0.00107
Br36 -0.00128 -0.00035 0.00060
Pd1 0.00210 -0.00101 -0.00108
Pd2 0.01461 0.01692 -0.00247
Hg1 -0.00141 0.00271 -0.01098
Hg2 0.00190 -0.00081 0.00093
Hg3 0.00127 0.00133 -0.00081
Hg4 0.00047 0.00291 -0.00172
Hg5 0.00551 -0.00222 0.00341
Hg6 0.00029 -0.00062 -0.00129

Cu7 moved by -0.01500 0.00003 0.00001
Na1 0.00005 -0.00104 -0.00087
Na2 -0.00064 -0.00051 0.00014
Na3 0.00142 -0.00336 0.00371
Na4 -0.00334 -0.00022 0.00123
Na5 -0.00129 -0.00034 -0.00082
Na6 -0.00031 -0.00004 -0.00051
Na7 -0.00096 0.00038 0.00091
Na8 0.00087 0.00064 -0.00067
Na9 0.00030 -0.00063 -0.00020
Ca1 -0.00159 0.00036 -0.00001
Cu1 -0.00218 0.00186 0.00049
Cu2 -0.01132 0.00868 -0.00207
Cu3 0.00034 0.00047 0.00047
Cu4 -0.00072 0.00160 0.00295
Cu5 0.00107 0.00033 0.00120
Cu6 -0.01824 0.01268 0.03152
Cu7 0.04449 0.00716 0.00252
Cu8 0.00186 0.00302 -0.00130
Cu9 -0.00066 -0.00021 0.00075
Br1 0.00071 -0.00021 -0.00068
Br2 -0.00110 0.00040 0.00085
Br3 0.00954 -0.05428 -0.01746
Br4 0.00098 0.00024 0.00013
Br5 -0.01679 -0.00667 -0.01925
Br6 0.00032 0.00049 0.00175
Br7 -0.00017 0.00056 0.00073
Br8 0.00065 -0.00047 -0.00001
Br9 0.00060 -0.00150 -0.00028
Br10 0.00274 0.00035 -0.00029
Br11 -0.01881 0.02468 -0.01812
Br12 0.00520 0.00119 -0.00978
Br13 -0.00480 -0.01102 -0.00363
Br14 -0.00187 -0.00532 -0.00043
Br15 0.00136 0.00126 0.00230
Br16 -0.00060 -0.00759 -0.00024
Br17 0.00100 -0.00235 0.00052
Br18 -0.00229 -0.00204 0.00078
Br19 0.00026 -0.00022 0.00029
Br20 0.00023 -0.00117 -0.00067
Br21 -0.00139 -0.00020 -0.00011
Br22 0.01253 0.00624 0.01562
Br23 0.00028 -0.00028 0.00030
Br24 -0.01668 0.01023 0.00018
Br25 0.00326 0.00095 -0.00098
Br26 -0.00418 -0.00044 -0.00046
Br27 -0.00056 0.00036 0.00076
Br28 0.00029 0.00073 -0.00215
Br29 -0.00132 -0.00150 0.00036
Br30 0.00012 0.00004 -0.00096
Br31 -0.00003 0.00092 0.00017
Br32 -0.00097 -0.00055 -0.00089
Br33 0.00100 -0.00048 -0.00070
Br34 -0.00014 -0.00051 -0.00127
Br35 0.00280 -0.00007 -0.00147
Br36 -0.00013 -0.00043 0.00136
Pd1 0.00151 -0.00074 -0.00153
Pd2 0.01493 0.01718 -0.00243
Hg1 -0.00051 -0.00192 0.01265
Hg2 0.00167 -0.00011 -0.00046
Hg3 0.00131 0.00159 -0.00073
Hg4 -0.00071 -0.00013 -0.00174
Hg5 0.00088 0.00080 0.00484
Hg6 -0.00023 0.00120 0.00367

Cu7 moved by -0.00518 0.01408 0.00001
Na1 -0.00024 -0.00004 -0.00008
Na2 -0.00057 -0.00069 0.00037
Na3 0.00136 -0.00361 0.00345
Na4 -0.00326 -0.00019 0.00185
Na5 -0.00120 -0.00014 -0.00049
Na6 -0.00037 0.00012 -0.00067
Na7 -0.00061 0.00097 0.00078
Na8 0.00086 0.00087 -0.00055
Na9 0.00038 -0.00087 -0.00048
Ca1 0.00455 0.00174 -0.00160
Cu1 -0.00040 -0.00052 0.00018
Cu2 -0.01115 0.00857 -0.00225
Cu3 0.00052 0.00055 0.00051
Cu4 -0.00071 0.00207 0.00331
Cu5 -0.00386 0.00303 0.00029
Cu6 -0.02067 0.01184 0.03072
Cu7 0.00560 -0.05174 -0.00467
Cu8 0.00088 0.00337 -0.00127
Cu9 -0.00073 -0.00025 0.00008
Br1 0.00122 -0.00058 -0.00072
Br2 -0.00127 0.00030 0.00040
Br3 0.00970 -0.05340 -0.01760
Br4 0.00109 0.00010 -0.00035
Br5 0.00301 -0.00061 0.00261
Br6 0.00028 0.00052 0.00179
Br7 -0.00013 0.00050 0.00059
Br8 0.00041 -0.00083 -0.00011
Br9 0.00140 -0.00134 0.00075
Br10 0.00280 0.00030 -0.00039
Br11 -0.01831 0.02455 -0.01818
Br12 0.00485 0.00141 -0.00986
Br13 -0.00469 -0.01096 -0.00334
Br14 -0.00063 -0.00499 -0.00056
Br15 0.00057 0.00161 0.00249
Br16 0.00734 0.03508 0.01426
Br17 0.00098 -0.00232 0.00049
Br18 -0.00204 -0.00268 0.00091
Br19 -0.00020 -0.00037 0.00057
Br20 0.00083 -0.00212 -0.00075
Br21 -0.00136 -0.00019 -0.00016
Br22 0.01927 0.01231 0.00478
Br23 -0.00024 -0.00082 0.00043
Br24 -0.01941 0.01168 -0.00140
Br25 0.00306 0.00074 -0.00104
Br26 -0.00104 0.00122 0.00015
Br27 -0.00016 0.00067 0.00055
Br28 -0.00008 0.00092 -0.00237
Br29 -0.00234 -0.00103 -0.00016
Br30 -0.00020 -0.00064 0.00016
Br31 0.00023 0.00183 -0.00117
Br32 -0.00104 -0.00044 -0.00087
Br33 0.00012 -0.00181 -0.00136
Br34 -0.00036 -0.00076 -0.00132
Br35 0.00281 -0.00017 -0.00135
Br36 -0.00041 -0.00043 0.00102
Pd1 0.00171 -0.00085 -0.00131
Pd2 0.01489 0.01673 -0.00228
Hg1 0.00084 -0.00142 0.00025
Hg2 0.00166 -0.00019 -0.00026
Hg3 0.00119 0.00223 -0.00068
Hg4 0.00005 0.00142 -0.00188
Hg5 0.00375 -0.00185 0.00453
Hg6 -0.00047 0.00160 0.00328

Cu7 moved by 0.00518 -0.01408 -0.00001
Na1 -0.00068 0.00057 -0.00011
Na2 -0.00036 -0.00007 0.00059
Na3 0.00125 -0.00324 0.00378
Na4 -0.00364 -0.00010 0.00114
Na5 -0.00090 -0.00079 -0.00051
Na6 -0.00015 -0.00044 -0.00055
Na7 -0.00018 -0.00027 0.00081
Na8 0.00087 0.00029 -0.00058
Na9 0.00372 0.00159 -0.00050
Ca1 -0.00562 0.00021 0.00067
Cu1 -0.00022 -0.00020 0.00112
Cu2 -0.01129 0.00861 -0.00222
Cu3 0.00104 0.00090 0.00012
Cu4 0.00148 -0.00335 0.00776
Cu5 0.00256 -0.00274 0.00099
Cu6 -0.02065 0.01273 0.03109
Cu7 -0.01375 0.04852 0.00885
Cu8 0.00046 -0.00414 -0.00088
Cu9 -0.00076 -0.00034 0.00103
Br1 0.00105 0.00093 0.00075
Br2 -0.00145 0.00028 0.00049
Br3 0.00987 -0.05425 -0.01708
Br4 0.00098 0.00038 0.00001
Br5 -0.00045 0.00575 -0.00162
Br6 0.00009 0.00050 0.00148
Br7 -0.00021 0.00049 0.00086
Br8 0.00028 -0.00082 -0.00008
Br9 0.00023 -0.00039 -0.00094
Br10 0.00283 0.00029 -0.00029
Br11 -0.01852 0.02475 -0.02027
Br12 0.00494 0.00115 -0.00940
Br13 -0.00470 -0.01098 -0.00351
Br14 -0.00242 -0.00431 -0.00012
Br15 0.00097 0.00109 0.00206
Br16 -0.00597 -0.03395 -0.01224
Br17 0.00105 -0.00239 0.00067
Br18 -0.00111 -0.00086 0.00010
Br19 0.00071 0.00003 0.00047
Br20 -0.00109 0.00268 -0.00049
Br21 -0.00131 -0.00003 -0.00042
Br22 0.01925 0.00778 0.00929
Br23 0.00007 -0.00053 0.00033
Br24 0.02044 -0.01202 0.00519
Br25 0.00148 0.00134 -0.00211
Br26 -0.00139 -0.00042 -0.00021
Br27 0.00056 -0.00154 0.00004
Br28 -0.00030 0.00076 -0.00280
Br29 -0.00131 -0.00277 0.00033
Br30 0.00019 0.00063 -0.00148
Br31 0.00100 -0.00004 0.00084
Br32 -0.00082 -0.00060 -0.00081
Br33 0.00134 0.00036 -0.00028
Br34 -0.00118 -0.00021 -0.00026
Br35 0.00276 0.00016 -0.00120
Br36 -0.00100 -0.00035 0.00095
Pd1 0.00190 -0.00090 -0.00130
Pd2 0.01465 0.01738 -0.00262
Hg1 -0.00277 0.00216 0.00192
Hg2 0.00190 -0.00072 0.00073
Hg3 0.00139 0.00069 -0.00087
Hg4 -0.00030 0.00135 -0.00157
Hg5 0.00264 0.00044 0.00371
Hg6 0.00054 -0.00103 -0.00088

Cu7 moved by -0.00391 -0.00588 0.01323
Na1 -0.00080 0.00101 0.00072
Na2 -0.00048 -0.00037 0.00044
Na3 0.00120 -0.00337 0.00365
Na4 -0.00348 -0.00002 0.00136
Na5 -0.00130 -0.00066 -0.00053
Na6 -0.00015 -0.00024 -0.00033
Na7 -0.00066 0.00015 0.00081
Na8 0.00094 0.00047 -0.00049
Na9 0.00208 0.00030 -0.00029
Ca1 -0.00282 0.00067 0.00037
Cu1 0.00103 -0.00131 0.00048
Cu2 -0.01137 0.00870 -0.00194
Cu3 0.00097 0.00080 0.00033
Cu4 0.00024 -0.00060 0.00490
Cu5 0.00088 -0.00060 0.00077
Cu6 -0.01761 0.01295 0.03265
Cu7 0.01347 0.01711 -0.04982
Cu8 0.00111 -0.00061 -0.00134
Cu9 -0.00094 -0.00052 0.00080
Br1 0.00108 0.00007 0.00009
Br2 -0.00140 0.00025 0.00021
Br3 0.00941 -0.05436 -0.01790
Br4 0.00099 0.00031 0.00003
Br5 0.01928 0.01088 0.00880
Br6 0.00019 0.00058 0.00148
Br7 -0.00021 0.00057 0.00068
Br8 0.00084 -0.00019 -0.00021
Br9 0.00050 -0.00035 -0.00037
Br10 0.00272 0.00021 -0.00041
Br11 -0.01912 0.02503 -0.01928
Br12 0.00529 0.00105 -0.00936
Br13 -0.00474 -0.01104 -0.00365
Br14 -0.00196 -0.00510 -0.00029
Br15 0.00176 0.00120 0.00250
Br16 -0.00125 -0.00541 -0.00370
Br17 0.00096 -0.00238 0.00053
Br18 -0.00185 -0.00130 0.00056
Br19 0.00035 -0.00018 0.00038
Br20 -0.00019 0.00024 -0.00048
Br21 -0.00153 -0.00009 -0.00036
Br22 0.00781 0.00065 0.02796
Br23 0.00042 -0.00008 0.00078
Br24 0.00183 -0.00195 0.00035
Br25 0.00242 0.00116 -0.00144
Br26 -0.00563 -0.00152 -0.00012
Br27 0.00043 -0.00090 0.00070
Br28 -0.00076 0.00101 -0.00282
Br29 -0.00156 -0.00212 0.00025
Br30 0.00021 0.00014 -0.00091
Br31 0.00016 0.00154 0.00056
Br32 -0.00098 -0.00048 -0.00093
Br33 0.00118 -0.00014 -0.00059
Br34 -0.00061 -0.00029 -0.00064
Br35 0.00288 0.00003 -0.00151
Br36 -0.00099 -0.00065 0.00068
Pd1 0.00187 -0.00080 -0.00118
Pd2 0.01487 0.01715 -0.00227
Hg1 -0.01691 -0.00815 0.02632
Hg2 0.00197 -0.00076 0.00064
Hg3 0.00124 0.00113 -0.00080
Hg4 -0.00157 -0.00104 -0.00227
Hg5 -0.00145 0.00212 0.00407
Hg6 -0.00022 0.00009 0.00139

Cu7 moved by 0.00391 0.00588 -0.01323
Na1 -0.00011 -0.00047 -0.00092
Na2 -0.00045 -0.00039 0.00053
Na3 0.00141 -0.00348 0.00358
Na4 -0.00343 -0.00027 0.00163
Na5 -0.00081 -0.00026 -0.00047
Na6 -0.00037 -0.00008 -0.00089
Na7 -0.00013 0.00056 0.00077
Na8 0.00078 0.00069 -0.00064
Na9 0.00202 0.00041 -0.00068
Ca1 0.00175 0.00129 -0.00129
Cu1 -0.00165 0.00057 0.00081
Cu2 -0.01108 0.00848 -0.00253
Cu3 0.00059 0.00064 0.00030
Cu4 0.00052 -0.00066 0.00616
Cu5 -0.00220 0.00088 0.00051
Cu6 -0.02370 0.01162 0.02915
Cu7 -0.01835 -0.01845 0.05665
Cu8 0.00022 -0.00015 -0.00081
Cu9 -0.00055 -0.00007 0.00031
Br1 0.00121 0.00029 -0.00005
Br2 -0.00132 0.00032 0.00068
Br3 0.01015 -0.05328 -0.01679
Br4 0.00108 0.00017 -0.00038
Br5 -0.01719 -0.00600 -0.00846
Br6 0.00018 0.00043 0.00180
Br7 -0.00013 0.00041 0.00077
Br8 -0.00015 -0.00145 0.00003
Br9 0.00113 -0.00139 0.00019
Br10 0.00291 0.00038 -0.00027
Br11 -0.01771 0.02428 -0.01918
Br12 0.00447 0.00151 -0.00987
Br13 -0.00463 -0.01090 -0.00320
Br14 -0.00106 -0.00419 -0.00040
Br15 -0.00023 0.00149 0.00202
Br16 0.00191 0.00365 0.00478
Br17 0.00108 -0.00233 0.00063
Br18 -0.00129 -0.00223 0.00045
Br19 0.00016 -0.00016 0.00066
Br20 -0.00007 0.00033 -0.00077
Br21 -0.00114 -0.00014 -0.00022
Br22 0.02941 0.01875 -0.01190
Br23 -0.00059 -0.00126 -0.00003
Br24 -0.00279 0.00305 0.00311
Br25 0.00212 0.00092 -0.00171
Br26 0.00323 0.00232 0.00007
Br27 0.00000 0.00002 -0.00015
Br28 0.00037 0.00067 -0.00235
Br29 -0.00209 -0.00167 -0.00009
Br30 -0.00022 -0.00015 -0.00040
Br31 0.00108 0.00029 -0.00096
Br32 -0.00088 -0.00056 -0.00075
Br33 0.00027 -0.00131 -0.00105
Br34 -0.00094 -0.00068 -0.00094
Br35 0.00268 -0.00005 -0.00103
Br36 -0.00042 -0.00013 0.00129
Pd1 0.00174 -0.00095 -0.00144
Pd2 0.01467 0.01695 -0.00262
Hg1 0.01610 0.00936 -0.02670
Hg2 0.00159 -0.00016 -0.00017
Hg3 0.00134 0.00179 -0.00075
Hg4 0.00134 0.00383 -0.00118
Hg5 0.00788 -0.00356 0.00419
Hg6 0.00029 0.00049 0.00101

Cu8 moved by 0.01500 -0.00003 -0.00001
Na1 -0.00001 -0.00067 0.00056
Na2 -0.00059 -0.00015 0.00080
Na3 0.00144 -0.00347 0.00338
Na4 -0.00322 -0.00026 0.00174
Na5 -0.00070 -0.00041 -0.00011
Na6 -0.00073 0.00094 0.00003
Na7 0.00170 0.00121 0.00016
Na8 -0.00023 0.00144 -0.00155
Na9 0.00233 0.00065 -0.00068
Ca1 0.00056 0.00092 -0.00059
Cu1 -0.00028 -0.00060 0.00062
Cu2 -0.01125 0.00859 -0.00211
Cu3 0.00091 0.00063 0.00033
Cu4 0.00533 0.00532 0.01297
Cu5 -0.00178 -0.00258 0.00002
Cu6 -0.02083 0.01218 0.03096
Cu7 -0.00381 -0.00103 0.00286
Cu8 -0.05679 -0.00123 -0.00758
Cu9 -0.00086 -0.00030 0.00035
Br1 0.01598 0.00655 0.01774
Br2 -0.00147 0.00028 0.00043
Br3 0.00980 -0.05369 -0.01737
Br4 0.00056 -0.00044 -0.00011
Br5 0.00131 0.00291 0.00039
Br6 0.00015 0.00036 0.00154
Br7 -0.00005 0.00062 0.00039
Br8 -0.00020 -0.00071 0.00000
Br9 0.00111 -0.00072 0.00027
Br10 0.00258 0.00016 -0.00083
Br11 -0.01838 0.02508 -0.01851
Br12 0.00492 0.00131 -0.00993
Br13 -0.00464 -0.01100 -0.00343
Br14 -0.00076 -0.00467 -0.00044
Br15 0.00070 0.00132 0.00239
Br16 0.00036 -0.00051 0.00073
Br17 0.00120 -0.00237 0.00066
Br18 0.00839 0.00012 -0.01179
Br19 -0.00041 -0.00071 0.00059
Br20 0.02436 -0.02255 0.00545
Br21 -0.00103 0.00000 -0.00010
Br22 0.01937 0.01040 0.00702
Br23 -0.00101 -0.00063 0.00039
Br24 -0.00096 0.00801 0.00119
Br25 0.00116 0.00009 -0.00198
Br26 -0.00153 0.00022 0.00011
Br27 0.00094 -0.00045 0.00042
Br28 -0.00013 0.00089 -0.00250
Br29 -0.00207 -0.00217 -0.00007
Br30 -0.00038 0.00029 -0.00019
Br31 0.00065 0.00090 -0.00005
Br32 -0.00119 -0.00062 -0.00109
Br33 -0.00032 -0.00057 -0.00114
Br34 0.00073 0.00012 -0.00073
Br35 0.00332 -0.00015 -0.00197
Br36 -0.00089 -0.00007 0.00067
Pd1 0.00184 -0.00125 -0.00104
Pd2 0.01498 0.01696 -0.00231
Hg1 -0.00111 0.00028 0.00037
Hg2 0.00143 -0.00021 0.00039
Hg3 0.00245 0.00443 -0.00079
Hg4 0.00243 0.00050 -0.00198
Hg5 0.00339 -0.00086 0.00422
Hg6 0.00126 0.00138 -0.00916

Cu8 moved by -0.01500 0.00003 0.00001
Na1 -0.00090 0.00120 -0.00074
Na2 -0.00034 -0.00061 0.00017
Na3 0.00116 -0.00339 0.00386
Na4 -0.00368 -0.00002 0.00125
Na5 -0.00140 -0.00051 -0.00089
Na6 0.00020 -0.00127 -0.00124
Na7 -0.00249 -0.00052 0.00144
Na8 0.00194 -0.00027 0.00041
Na9 0.00177 0.00008 -0.00029
Ca1 -0.00161 0.00103 -0.00035
Cu1 -0.00035 -0.00012 0.00066
Cu2 -0.01121 0.00858 -0.00235
Cu3 0.00066 0.00082 0.00030
Cu4 -0.00431 -0.00640 -0.00152
Cu5 0.00045 0.00289 0.00124
Cu6 -0.02047 0.01239 0.03086
Cu7 -0.00141 -0.00058 0.00275
Cu8 0.05663 0.00223 0.00516
Cu9 -0.00064 -0.00029 0.00077
Br1 -0.01375 -0.00630 -0.01863
Br2 -0.00125 0.00029 0.00045
Br3 0.00977 -0.05396 -0.01732
Br4 0.00150 0.00090 -0.00021
Br5 0.00094 0.00209 0.00026
Br6 0.00022 0.00065 0.00174
Br7 -0.00028 0.00037 0.00106
Br8 0.00089 -0.00092 -0.00019
Br9 0.00053 -0.00103 -0.00045
Br10 0.00304 0.00042 0.00015
Br11 -0.01845 0.02423 -0.01993
Br12 0.00487 0.00125 -0.00933
Br13 -0.00474 -0.01095 -0.00342
Br14 -0.00227 -0.00465 -0.00024
Br15 0.00085 0.00137 0.00217
Br16 0.00024 -0.00112 0.00043
Br17 0.00083 -0.00233 0.00050
Br18 -0.01202 -0.00396 0.01369
Br19 0.00091 0.00036 0.00044
Br20 -0.02281 0.02161 -0.00622
Br21 -0.00164 -0.00023 -0.00048
Br22 0.01916 0.00965 0.00713
Br23 0.00085 -0.00071 0.00037
Br24 -0.00003 -0.00719 0.00232
Br25 0.00338 0.00199 -0.00116
Br26 -0.00086 0.00059 -0.00015
Br27 -0.00052 -0.00045 0.00017
Br28 -0.00025 0.00079 -0.00267
Br29 -0.00158 -0.00164 0.00024
Br30 0.00037 -0.00030 -0.00113
Br31 0.00059 0.00089 -0.00030
Br32 -0.00068 -0.00042 -0.00060
Br33 0.00178 -0.00088 -0.00050
Br34 -0.00230 -0.00109 -0.00086
Br35 0.00225 0.00013 -0.00057
Br36 -0.00052 -0.00070 0.00129
Pd1 0.00177 -0.00050 -0.00158
Pd2 0.01457 0.01715 -0.00258
Hg1 -0.00079 0.00051 0.00173
Hg2 0.00213 -0.00070 0.00008
Hg3 0.00014 -0.00145 -0.00076
Hg4 -0.00264 0.00222 -0.00147
Hg5 0.00297 -0.00053 0.00402
Hg6 -0.00112 -0.00073 0.01105

Cu8 moved by -0.00518 0.01408 0.00001
Na1 -0.00051 -0.00013 -0.00008
Na2 -0.00030 -0.00051 0.00056
Na3 0.00121 -0.00318 0.00359
Na4 -0.00354 0.00012 0.00144
Na5 -0.00113 -0.00059 -0.00077
Na6 -0.00018 -0.00030 -0.00050
Na7 -0.00225 -0.00075 0.00154
Na8 0.00116 0.00060 -0.00079
Na9 0.00414 0.00058 -0.00039
Ca1 -0.00076 0.00232 -0.00031
Cu1 -0.00036 0.00017 0.00065
Cu2 -0.01123 0.00860 -0.00225
Cu3 0.00082 0.00076 0.00023
Cu4 0.00164 -0.00736 0.00537
Cu5 -0.00027 0.00349 0.00115
Cu6 -0.02067 0.01235 0.03132
Cu7 -0.00538 0.00186 0.00274
Cu8 0.01723 -0.03549 0.00738
Cu9 -0.00076 -0.00027 0.00087
Br1 0.00190 -0.00135 -0.00095
Br2 -0.00138 0.00027 0.00051
Br3 0.00977 -0.05385 -0.01739
Br4 0.00112 0.00037 -0.00015
Br5 0.00148 0.00201 0.00055
Br6 0.00007 0.00052 0.00165
Br7 -0.00015 0.00032 0.00118
Br8 0.00016 -0.00065 0.00005
Br9 0.00071 -0.00144 -0.00041
Br10 0.00284 0.00026 -0.00043
Br11 -0.01846 0.02507 -0.01985
Br12 0.00490 0.00116 -0.00956
Br13 -0.00469 -0.01098 -0.00347
Br14 -0.00188 -0.00556 -0.00021
Br15 0.00073 0.00121 0.00217
Br16 0.00072 -0.00251 0.00027
Br17 0.00097 -0.00234 0.00056
Br18 -0.00145 0.00040 -0.00090
Br19 0.00009 -0.00025 0.00040
Br20 -0.02219 0.01681 -0.00824
Br21 -0.00133 -0.00003 -0.00022
Br22 0.02004 0.00974 0.00670
Br23 0.00004 -0.00046 0.00027
Br24 0.00314 0.02408 0.00567
Br25 0.00237 0.00225 -0.00148
Br26 -0.00108 -0.00047 0.00056
Br27 -0.00003 0.00018 0.00024
Br28 -0.00018 0.00071 -0.00247
Br29 -0.00208 -0.00261 -0.00030
Br30 0.00036 -0.00052 -0.00113
Br31 0.00069 0.00070 -0.00009
Br32 -0.00089 -0.00050 -0.00089
Br33 0.00161 -0.00117 -0.00054
Br34 -0.00160 -0.00028 -0.00083
Br35 0.00262 0.00065 -0.00078
Br36 -0.00078 -0.00041 0.00110
Pd1 0.00179 -0.00059 -0.00147
Pd2 0.01476 0.01703 -0.00241
Hg1 -0.00150 0.00123 -0.00023
Hg2 0.00194 -0.00065 0.00020
Hg3 0.00147 0.00129 -0.00103
Hg4 0.00025 0.00069 -0.00152
Hg5 0.00285 0.00023 0.00424
Hg6 0.00142 -0.00281 -0.00117

Cu8 moved by 0.00518 -0.01408 -0.00001
Na1 -0.00041 0.00067 -0.00011
Na2 -0.00063 -0.00025 0.00041
Na3 0.00139 -0.00368 0.00364
Na4 -0.00337 -0.00041 0.00155
Na5 -0.00099 -0.00033 -0.00023
Na6 -0.00034 -0.00003 -0.00073
Na7 0.00146 0.00146 0.00004
Na8 0.00056 0.00056 -0.00035
Na9 -0.00004 0.00015 -0.00059
Ca1 -0.00029 -0.00038 -0.00064
Cu1 -0.00027 -0.00089 0.00063
Cu2 -0.01122 0.00858 -0.00221
Cu3 0.00074 0.00070 0.00039
Cu4 -0.00090 0.00608 0.00568
Cu5 -0.00104 -0.00318 0.00012
Cu6 -0.02063 0.01222 0.03050
Cu7 0.00017 -0.00346 0.00286
Cu8 -0.01859 0.03374 -0.01044
Cu9 -0.00074 -0.00032 0.00024
Br1 0.00063 0.00178 0.00129
Br2 -0.00134 0.00030 0.00038
Br3 0.00980 -0.05380 -0.01730
Br4 0.00094 0.00010 -0.00019
Br5 0.00076 0.00299 0.00010
Br6 0.00030 0.00049 0.00163
Br7 -0.00019 0.00067 0.00027
Br8 0.00054 -0.00098 -0.00025
Br9 0.00092 -0.00032 0.00023
Br10 0.00279 0.00033 -0.00025
Br11 -0.01837 0.02424 -0.01858
Br12 0.00489 0.00140 -0.00970
Br13 -0.00469 -0.01096 -0.00338
Br14 -0.00116 -0.00376 -0.00047
Br15 0.00082 0.00149 0.00239
Br16 -0.00012 0.00089 0.00091
Br17 0.00107 -0.00237 0.00059
Br18 -0.00163 -0.00392 0.00174
Br19 0.00041 -0.00010 0.00065
Br20 0.02384 -0.01724 0.00758
Br21 -0.00134 -0.00020 -0.00035
Br22 0.01848 0.01031 0.00745
Br23 -0.00021 -0.00088 0.00049
Br24 -0.00344 -0.02119 -0.00194
Br25 0.00216 -0.00016 -0.00168
Br26 -0.00130 0.00129 -0.00060
Br27 0.00045 -0.00107 0.00034
Br28 -0.00021 0.00097 -0.00271
Br29 -0.00157 -0.00119 0.00047
Br30 -0.00037 0.00051 -0.00019
Br31 0.00055 0.00109 -0.00026
Br32 -0.00097 -0.00054 -0.00080
Br33 -0.00016 -0.00028 -0.00110
Br34 0.00001 -0.00071 -0.00075
Br35 0.00295 -0.00066 -0.00175
Br36 -0.00063 -0.00037 0.00087
Pd1 0.00182 -0.00116 -0.00115
Pd2 0.01478 0.01707 -0.00248
Hg1 -0.00040 -0.00044 0.00235
Hg2 0.00162 -0.00026 0.00027
Hg3 0.00110 0.00165 -0.00052
Hg4 -0.00049 0.00205 -0.00193
Hg5 0.00350 -0.00162 0.00400
Hg6 -0.00140 0.00335 0.00360

Cu8 moved by -0.00391 -0.00588 0.01323
Na1 -0.00003 -0.00052 0.00086
Na2 -0.00055 -0.00026 0.00054
Na3 0.00133 -0.00344 0.00372
Na4 -0.00368 -0.00039 0.00156
Na5 -0.00129 -0.00052 -0.00040
Na6 -0.00067 0.00077 0.00027
Na7 -0.00044 0.00035 0.00074
Na8 0.00165 -0.00032 0.00090
Na9 0.00093 0.00030 -0.00039
Ca1 -0.00112 0.00027 -0.00064
Cu1 0.00004 -0.00037 0.00059
Cu2 -0.01135 0.00852 -0.00201
Cu3 0.00097 0.00081 -0.00001
Cu4 0.00135 0.00227 0.00622
Cu5 -0.00027 -0.00014 0.00041
Cu6 -0.02053 0.01241 0.03078
Cu7 -0.00078 -0.00194 0.00255
Cu8 0.01094 0.02118 -0.05085
Cu9 -0.00093 -0.00028 0.00042
Br1 0.02223 0.00945 0.01115
Br2 -0.00134 0.00035 0.00033
Br3 0.00977 -0.05380 -0.01740
Br4 0.00153 0.00104 -0.00046
Br5 0.00078 0.00284 0.00032
Br6 0.00026 0.00042 0.00151
Br7 -0.00034 0.00059 0.00047
Br8 0.00105 -0.00109 -0.00034
Br9 0.00082 -0.00111 0.00001
Br10 0.00267 0.00022 -0.00075
Br11 -0.01854 0.02460 -0.01842
Br12 0.00489 0.00132 -0.00955
Br13 -0.00470 -0.01101 -0.00342
Br14 -0.00185 -0.00374 -0.00037
Br15 0.00081 0.00140 0.00235
Br16 0.00014 -0.00006 0.00075
Br17 0.00094 -0.00235 0.00053
Br18 -0.01950 -0.00782 0.02428
Br19 0.00089 0.00051 0.00094
Br20 0.00922 -0.00710 -0.00085
Br21 -0.00156 -0.00037 -0.00061
Br22 0.01896 0.00969 0.00731
Br23 0.00064 -0.00092 0.00081
Br24 -0.00268 -0.01072 -0.00367
Br25 0.00238 0.00069 -0.00134
Br26 -0.00097 0.00084 -0.00017
Br27 -0.00018 0.00069 0.00002
Br28 -0.00036 0.00067 -0.00259
Br29 -0.00149 -0.00139 0.00032
Br30 0.00004 0.00018 -0.00046
Br31 0.00063 0.00102 -0.00035
Br32 -0.00121 -0.00087 -0.00123
Br33 0.00088 -0.00048 -0.00075
Br34 -0.00394 -0.00214 -0.00025
Br35 0.00326 -0.00064 -0.00106
Br36 -0.00100 -0.00023 0.00099
Pd1 0.00177 -0.00096 -0.00124
Pd2 0.01494 0.01701 -0.00236
Hg1 -0.00091 -0.00035 0.00173
Hg2 0.00190 -0.00015 0.00041
Hg3 -0.00044 -0.00242 -0.00108
Hg4 -0.00350 0.00306 -0.00208
Hg5 0.00297 -0.00117 0.00404
Hg6 -0.01545 -0.00442 0.01726

Cu8 moved by 0.00391 0.00588 -0.01323
Na1 -0.00088 0.00106 -0.00105
Na2 -0.00038 -0.00050 0.00043
Na3 0.00127 -0.00342 0.00352
Na4 -0.00322 0.00011 0.00143
Na5 -0.00081 -0.00041 -0.00060
Na6 0.00015 -0.00110 -0.00150
Na7 -0.00035 0.00035 0.00086
Na8 0.00006 0.00148 -0.00204
Na9 0.00317 0.00043 -0.00059
Ca1 0.00007 0.00169 -0.00030
Cu1 -0.00067 -0.00036 0.00069
Cu2 -0.01110 0.00865 -0.00245
Cu3 0.00060 0.00064 0.00063
Cu4 -0.00052 -0.00352 0.00493
Cu5 -0.00106 0.00044 0.00086
Cu6 -0.02077 0.01216 0.03105
Cu7 -0.00446 0.00033 0.00306
Cu8 -0.00882 -0.02187 0.04925
Cu9 -0.00057 -0.00031 0.00069
Br1 -0.02027 -0.00938 -0.01162
Br2 -0.00138 0.00022 0.00056
Br3 0.00979 -0.05386 -0.01728
Br4 0.00052 -0.00057 0.00014
Br5 0.00147 0.00216 0.00034
Br6 0.00011 0.00059 0.00177
Br7 0.00000 0.00040 0.00098
Br8 -0.00037 -0.00054 0.00017
Br9 0.00081 -0.00064 -0.00018
Br10 0.00296 0.00036 0.00007
Br11 -0.01830 0.02473 -0.02001
Br12 0.00490 0.00124 -0.00972
Br13 -0.00468 -0.01093 -0.00344
Br14 -0.00118 -0.00557 -0.00032
Br15 0.00074 0.00130 0.00221
Br16 0.00046 -0.00157 0.00042
Br17 0.00110 -0.00236 0.00063
Br18 0.01462 0.00369 -0.02137
Br19 -0.00039 -0.00086 0.00008
Br20 -0.00941 0.00784 -0.00069
Br21 -0.00110 0.00015 0.00004
Br22 0.01957 0.01037 0.00683
Br23 -0.00081 -0.00042 -0.00008
Br24 0.00198 0.01180 0.00737
Br25 0.00216 0.00139 -0.00181
Br26 -0.00142 -0.00002 0.00013
Br27 0.00059 -0.00153 0.00050
Br28 -0.00003 0.00100 -0.00258
Br29 -0.00216 -0.00242 -0.00016
Br30 -0.00006 -0.00019 -0.00085
Br31 0.00061 0.00077 0.00000
Br32 -0.00065 -0.00017 -0.00045
Br33 0.00057 -0.00098 -0.00090
Br34 0.00239 0.00116 -0.00135
Br35 0.00232 0.00064 -0.00149
Br36 -0.00041 -0.00055 0.00097
Pd1 0.00184 -0.00079 -0.00138
Pd2 0.01461 0.01710 -0.00253
Hg1 -0.00098 0.00113 0.00036
Hg2 0.00165 -0.00077 0.00006
Hg3 0.00302 0.00540 -0.00046
Hg4 0.00329 -0.00035 -0.00137
Hg5 0.00339 -0.00022 0.00420
Hg6 0.01645 0.00539 -0.01664

Cu9 moved by 0.01500 -0.00003 -0.00001
Na1 -0.00033 0.00020 0.00012
Na2 -0.00037 -0.00045 0.00062
Na3 0.00349 -0.00486 0.00156
Na4 -0.00339 -0.00031 0.00165
Na5 -0.00128 -0.00025 -0.00037
Na6 0.00128 -0.00116 0.00083
Na7 -0.00101 0.00225 0.00236
Na8 0.00091 0.00043 -0.00065
Na9 0.00228 0.00028 -0.00034
Ca1 0.00129 -0.00234 0.00308
Cu1 0.00060 0.00312 0.00104
Cu2 -0.01227 0.00848 -0.00167
Cu3 0.00079 0.00113 0.00014
Cu4 0.00037 -0.00072 0.00547
Cu5 -0.00249 -0.00047 -0.00205
Cu6 -0.02062 0.01228 0.03081
Cu7 -0.00269 -0.00082 0.00255
Cu8 0.00056 -0.00044 -0.00134
Cu9 -0.05069 -0.00774 0.00118
Br1 0.00100 0.00086 0.00019
Br2 -0.00130 0.00037 0.00039
Br3 0.00979 -0.05387 -0.01735
Br4 0.00084 0.00025 -0.00004
Br5 0.00103 0.00235 0.00023
Br6 0.00002 0.00038 0.00124
Br7 -0.00008 0.00042 0.00070
Br8 0.00027 -0.00085 -0.00009
Br9 0.02415 0.00298 -0.01129
Br10 0.00264 0.00029 -0.00037
Br11 -0.01841 0.02467 -0.01924
Br12 0.00490 0.00121 -0.00960
Br13 -0.00481 -0.01102 -0.00307
Br14 -0.00169 -0.00455 0.00009
Br15 0.00049 0.00086 0.00274
Br16 0.00133 -0.00043 0.00076
Br17 0.00137 -0.00197 0.00048
Br18 -0.00176 -0.00170 0.00053
Br19 -0.00079 -0.00017 0.00029
Br20 0.00029 0.00050 -0.00052
Br21 -0.00164 -0.00007 -0.00023
Br22 0.01939 0.00986 0.00702
Br23 -0.00045 -0.00099 -0.00003
Br24 -0.00022 0.00046 0.00188
Br25 0.00244 0.00096 -0.00159
Br26 -0.00129 0.00168 -0.00029
Br27 0.00024 -0.00020 0.00020
Br28 -0.00055 0.00027 -0.00289
Br29 -0.00207 -0.00153 -0.00027
Br30 0.02665 0.01381 0.01088
Br31 -0.00114 -0.00388 -0.00538
Br32 -0.00147 -0.00044 -0.00067
Br33 0.00055 -0.00080 -0.00178
Br34 -0.00060 -0.00069 -0.00055
Br35 0.00293 -0.00272 0.00065
Br36 -0.00061 -0.00054 0.00108
Pd1 0.00149 -0.00086 -0.00140
Pd2 0.01496 0.01711 -0.00250
Hg1 -0.00146 -0.00136 0.00240
Hg2 0.00232 -0.00058 0.00049
Hg3 0.00190 0.00131 -0.00073
Hg4 0.00026 0.00147 -0.00150
Hg5 0.00282 -0.00042 0.00381
Hg6 -0.00017 -0.00107 0.00035

Cu9 moved by -0.01500 0.00003 0.00001
Na1 -0.00058 0.00034 -0.00030
Na2 -0.00057 -0.00030 0.00035
Na3 -0.00083 -0.00201 0.00566
Na4 -0.00351 0.00002 0.00134
Na5 -0.00083 -0.00067 -0.00063
Na6 -0.00182 0.00084 -0.00206
Na7 0.00022 -0.00154 -0.00078
Na8 0.00082 0.00072 -0.00048
Na9 0.00181 0.00044 -0.00064
Ca1 -0.00236 0.00430 -0.00405
Cu1 -0.00124 -0.00383 0.00024
Cu2 -0.01018 0.00869 -0.00278
Cu3 0.00077 0.00032 0.00049
Cu4 0.00040 -0.00056 0.00560
Cu5 0.00117 0.00075 0.00332
Cu6 -0.02068 0.01229 0.03101
Cu7 -0.00252 -0.00078 0.00306
Cu8 0.00078 -0.00033 -0.00082
Cu9 0.04925 0.00662 -0.00231
Br1 0.00131 -0.00050 -0.00016
Br2 -0.00142 0.00020 0.00049
Br3 0.00978 -0.05378 -0.01733
Br4 0.00123 0.00022 -0.00030
Br5 0.00123 0.00265 0.00042
Br6 0.00035 0.00063 0.00203
Br7 -0.00026 0.00056 0.00076
Br8 0.00043 -0.00079 -0.00012
Br9 -0.02461 -0.00540 0.01229
Br10 0.00298 0.00030 -0.00030
Br11 -0.01842 0.02464 -0.01921
Br12 0.00489 0.00134 -0.00968
Br13 -0.00457 -0.01092 -0.00378
Br14 -0.00135 -0.00476 -0.00078
Br15 0.00106 0.00183 0.00183
Br16 -0.00073 -0.00121 0.00042
Br17 0.00068 -0.00273 0.00067
Br18 -0.00139 -0.00184 0.00048
Br19 0.00130 -0.00016 0.00077
Br20 -0.00056 0.00008 -0.00072
Br21 -0.00103 -0.00016 -0.00035
Br22 0.01913 0.01018 0.00712
Br23 0.00029 -0.00035 0.00080
Br24 -0.00067 0.00050 0.00172
Br25 0.00210 0.00112 -0.00156
Br26 -0.00111 -0.00088 0.00024
Br27 0.00019 -0.00069 0.00038
Br28 0.00016 0.00140 -0.00229
Br29 -0.00157 -0.00227 0.00044
Br30 -0.02456 -0.01276 -0.01102
Br31 0.00220 0.00578 0.00504
Br32 -0.00039 -0.00060 -0.00102
Br33 0.00090 -0.00065 0.00015
Br34 -0.00097 -0.00028 -0.00103
Br35 0.00271 0.00276 -0.00330
Br36 -0.00080 -0.00023 0.00088
Pd1 0.00211 -0.00089 -0.00121
Pd2 0.01458 0.01699 -0.00240
Hg1 -0.00045 0.00215 -0.00028
Hg2 0.00124 -0.00033 -0.00001
Hg3 0.00067 0.00161 -0.00083
Hg4 -0.00051 0.00127 -0.00196
Hg5 0.00353 -0.00097 0.00443
Hg6 0.00024 0.00164 0.00204

Cu9 moved by -0.00518 0.01408 0.00001
Na1 -0.00055 0.00069 -0.00006
Na2 -0.00060 -0.00051 0.00039
Na3 -0.00082 -0.00436 0.00376
Na4 -0.00349 0.00001 0.00145
Na5 -0.00077 -0.00045 -0.00028
Na6 -0.00189 -0.00100 -0.00052
Na7 0.00000 0.00019 0.00081
Na8 0.00078 0.00074 -0.00055
Na9 0.00192 0.00059 -0.00050
Ca1 -0.00098 0.00063 -0.00065
Cu1 -0.00039 -0.00098 0.00027
Cu2 -0.00886 0.00918 -0.00496
Cu3 0.00101 0.00096 0.00040
Cu4 0.00039 -0.00050 0.00556
Cu5 -0.00034 0.00003 0.00035
Cu6 -0.02068 0.01226 0.03078
Cu7 -0.00266 -0.00078 0.00265
Cu8 0.00070 -0.00034 -0.00096
Cu9 0.00974 -0.03917 -0.01014
Br1 0.00142 -0.00035 -0.00038
Br2 -0.00181 0.00009 0.00040
Br3 0.00982 -0.05389 -0.01726
Br4 0.00106 0.00023 -0.00019
Br5 0.00158 0.00202 0.00075
Br6 0.00006 0.00066 0.00175
Br7 -0.00012 0.00043 0.00068
Br8 0.00041 -0.00091 -0.00052
Br9 -0.00132 -0.00114 0.00054
Br10 0.00303 0.00024 -0.00025
Br11 -0.01845 0.02474 -0.01924
Br12 0.00464 0.00137 -0.00827
Br13 -0.00476 -0.01095 -0.00340
Br14 -0.00150 -0.00469 -0.00035
Br15 0.00086 0.00151 0.00219
Br16 0.00032 -0.00074 0.00013
Br17 0.00030 -0.00286 0.00077
Br18 -0.00130 -0.00182 0.00035
Br19 0.00027 -0.00013 0.00056
Br20 -0.00013 0.00033 -0.00056
Br21 -0.00076 -0.00007 -0.00043
Br22 0.01916 0.01013 0.00725
Br23 -0.00005 -0.00070 0.00030
Br24 -0.00041 0.00036 0.00181
Br25 0.00218 0.00107 -0.00165
Br26 -0.00091 0.00005 0.00063
Br27 0.00083 -0.00203 0.00019
Br28 -0.00017 0.00080 -0.00243
Br29 -0.00175 -0.00196 0.00026
Br30 0.00284 0.00110 0.00006
Br31 -0.00291 0.02166 0.02354
Br32 -0.00089 -0.00032 -0.00081
Br33 0.00068 -0.00078 -0.00084
Br34 -0.00078 -0.00102 -0.00127
Br35 -0.00173 0.01312 -0.01187
Br36 -0.00069 -0.00043 0.00097
Pd1 0.00240 -0.00085 -0.00130
Pd2 0.01468 0.01713 -0.00237
Hg1 -0.00292 0.00514 -0.00326
Hg2 0.00148 -0.00055 0.00014
Hg3 0.00117 0.00150 -0.00081
Hg4 -0.00041 0.00150 -0.00117
Hg5 0.00381 -0.00069 0.00336
Hg6 -0.00171 0.00451 0.00418

Cu9 moved by 0.00518 -0.01408 -0.00001
Na1 -0.00036 -0.00015 -0.00012
Na2 -0.00033 -0.00025 0.00058
Na3 0.00342 -0.00250 0.00348
Na4 -0.00342 -0.00030 0.00154
Na5 -0.00134 -0.00047 -0.00072
Na6 0.00137 0.00067 -0.00070
Na7 -0.00078 0.00052 0.00077
Na8 0.00094 0.00042 -0.00059
Na9 0.00217 0.00014 -0.00048
Ca1 -0.00007 0.00132 -0.00031
Cu1 -0.00023 0.00025 0.00100
Cu2 -0.01357 0.00800 0.00049
Cu3 0.00056 0.00049 0.00023
Cu4 0.00038 -0.00078 0.00552
Cu5 -0.00100 0.00025 0.00092
Cu6 -0.02063 0.01231 0.03104
Cu7 -0.00256 -0.00084 0.00297
Cu8 0.00063 -0.00043 -0.00119
Cu9 -0.01120 0.03887 0.01384
Br1 0.00087 0.00070 0.00042
Br2 -0.00092 0.00048 0.00049
Br3 0.00975 -0.05376 -0.01742
Br4 0.00101 0.00025 -0.00016
Br5 0.00065 0.00297 -0.00009
Br6 0.00031 0.00035 0.00152
Br7 -0.00021 0.00054 0.00078
Br8 0.00029 -0.00072 0.00032
Br9 0.00310 -0.00060 -0.00067
Br10 0.00260 0.00034 -0.00043
Br11 -0.01838 0.02457 -0.01921
Br12 0.00514 0.00119 -0.01098
Br13 -0.00461 -0.01099 -0.00345
Br14 -0.00154 -0.00463 -0.00033
Br15 0.00069 0.00119 0.00239
Br16 0.00028 -0.00086 0.00105
Br17 0.00174 -0.00184 0.00038
Br18 -0.00185 -0.00172 0.00066
Br19 0.00024 -0.00021 0.00049
Br20 -0.00013 0.00024 -0.00068
Br21 -0.00190 -0.00015 -0.00015
Br22 0.01936 0.00992 0.00689
Br23 -0.00011 -0.00064 0.00048
Br24 -0.00048 0.00060 0.00178
Br25 0.00236 0.00101 -0.00150
Br26 -0.00144 0.00076 -0.00065
Br27 -0.00041 0.00113 0.00039
Br28 -0.00022 0.00088 -0.00274
Br29 -0.00190 -0.00184 -0.00008
Br30 -0.00301 -0.00122 -0.00134
Br31 0.00453 -0.02151 -0.02558
Br32 -0.00097 -0.00072 -0.00088
Br33 0.00077 -0.00067 -0.00080
Br34 -0.00077 0.00005 -0.00031
Br35 0.00688 -0.01170 0.00831
Br36 -0.00072 -0.00034 0.00098
Pd1 0.00121 -0.00090 -0.00131
Pd2 0.01486 0.01698 -0.00253
Hg1 0.00100 -0.00431 0.00535
Hg2 0.00208 -0.00037 0.00033
Hg3 0.00140 0.00142 -0.00075
Hg4 0.00016 0.00125 -0.00229
Hg5 0.00256 -0.00070 0.00487
Hg6 0.00177 -0.00392 -0.00180

Cu9 moved by -0.00391 -0.00588 0.01323
Na1 -0.00032 0.00024 -0.00041
Na2 -0.00039 -0.00031 0.00073
Na3 -0.00016 -0.00347 0.00324
Na4 -0.00353 -0.00020 0.00177
Na5 -0.00100 -0.00045 -0.00025
Na6 0.00067 0.00141 -0.00227
Na7 -0.00045 0.00064 0.00087
Na8 0.00093 0.00065 -0.00028
Na9 0.00195 0.00023 -0.00062
Ca1 0.00009 0.00066 -0.00001
Cu1 -0.00073 -0.00351 0.00035
Cu2 -0.01288 0.00788 0.00034
Cu3 0.00065 0.00026 0.00016
Cu4 0.00036 -0.00042 0.00572
Cu5 0.00093 0.00110 0.00238
Cu6 -0.02063 0.01229 0.03121
Cu7 -0.00273 -0.00133 0.00294
Cu8 0.00051 -0.00016 -0.00111
Cu9 0.01751 0.00808 -0.01520
Br1 0.00114 0.00006 0.00052
Br2 -0.00130 0.00028 0.00044
Br3 0.00975 -0.05367 -0.01755
Br4 0.00115 0.00022 -0.00062
Br5 0.00096 0.00279 0.00059
Br6 -0.00027 0.00025 0.00184
Br7 -0.00019 0.00049 0.00060
Br8 0.00041 -0.00088 -0.00031
Br9 -0.01509 -0.00364 0.00711
Br10 0.00286 0.00036 -0.00039
Br11 -0.01843 0.02462 -0.01942
Br12 0.00518 0.00137 -0.01120
Br13 -0.00439 -0.01083 -0.00357
Br14 -0.00135 -0.00448 -0.00073
Br15 0.00097 0.00178 0.00176
Br16 0.00005 -0.00117 0.00150
Br17 0.00143 -0.00202 0.00048
Br18 -0.00149 -0.00195 0.00043
Br19 0.00058 -0.00015 0.00005
Br20 -0.00016 0.00018 -0.00056
Br21 -0.00092 -0.00003 -0.00023
Br22 0.01931 0.01019 0.00683
Br23 -0.00014 -0.00074 0.00016
Br24 -0.00052 0.00053 0.00173
Br25 0.00216 0.00095 -0.00174
Br26 -0.00102 0.00029 0.00042
Br27 -0.00003 0.00001 0.00147
Br28 0.00018 0.00146 -0.00209
Br29 -0.00191 -0.00173 -0.00022
Br30 -0.00629 -0.00270 -0.00384
Br31 0.00104 0.00733 0.00631
Br32 -0.00082 -0.00073 -0.00040
Br33 0.00072 -0.00090 -0.00107
Br34 -0.00091 -0.00027 -0.00031
Br35 0.00569 -0.00767 0.00579
Br36 -0.00066 -0.00041 0.00118
Pd1 0.00155 -0.00079 -0.00150
Pd2 0.01448 0.01706 -0.00284
Hg1 -0.00125 0.00180 -0.00164
Hg2 0.00171 -0.00031 -0.00024
Hg3 0.00104 0.00172 0.00001
Hg4 -0.00029 0.00141 -0.00126
Hg5 0.00276 -0.00129 0.00550
Hg6 0.00150 -0.00238 -0.00252

Cu9 moved by 0.00391 0.00588 -0.01323
Na1 -0.00059 0.00030 0.00023
Na2 -0.00054 -0.00045 0.00024
Na3 0.00279 -0.00341 0.00398
Na4 -0.00338 -0.00009 0.00122
Na5 -0.00111 -0.00047 -0.00075
Na6 -0.00118 -0.00174 0.00105
Na7 -0.00034 0.00008 0.00072
Na8 0.00079 0.00051 -0.00085
Na9 0.00214 0.00049 -0.00037
Ca1 -0.00112 0.00127 -0.00093
Cu1 0.00009 0.00281 0.00093
Cu2 -0.00958 0.00931 -0.00481
Cu3 0.00091 0.00120 0.00047
Cu4 0.00041 -0.00086 0.00534
Cu5 -0.00223 -0.00079 -0.00115
Cu6 -0.02068 0.01228 0.03061
Cu7 -0.00249 -0.00029 0.00267
Cu8 0.00082 -0.00061 -0.00104
Cu9 -0.01724 -0.00897 0.01628
Br1 0.00113 0.00030 -0.00048
Br2 -0.00143 0.00029 0.00044
Br3 0.00982 -0.05398 -0.01713
Br4 0.00091 0.00026 0.00027
Br5 0.00127 0.00219 0.00008
Br6 0.00063 0.00077 0.00143
Br7 -0.00014 0.00049 0.00085
Br8 0.00028 -0.00076 0.00012
Br9 0.01540 0.00154 -0.00683
Br10 0.00276 0.00023 -0.00029
Br11 -0.01840 0.02469 -0.01902
Br12 0.00461 0.00119 -0.00806
Br13 -0.00498 -0.01111 -0.00328
Br14 -0.00169 -0.00484 0.00005
Br15 0.00058 0.00091 0.00282
Br16 0.00058 -0.00048 -0.00029
Br17 0.00061 -0.00268 0.00067
Br18 -0.00167 -0.00159 0.00058
Br19 -0.00007 -0.00019 0.00101
Br20 -0.00010 0.00042 -0.00066
Br21 -0.00175 -0.00020 -0.00035
Br22 0.01921 0.00985 0.00732
Br23 -0.00003 -0.00060 0.00061
Br24 -0.00037 0.00043 0.00187
Br25 0.00238 0.00113 -0.00142
Br26 -0.00135 0.00053 -0.00045
Br27 0.00045 -0.00091 -0.00090
Br28 -0.00057 0.00022 -0.00308
Br29 -0.00174 -0.00207 0.00039
Br30 0.00606 0.00253 0.00248
Br31 0.00023 -0.00564 -0.00656
Br32 -0.00105 -0.00030 -0.00128
Br33 0.00073 -0.00056 -0.00057
Br34 -0.00063 -0.00069 -0.00126
Br35 -0.00046 0.00860 -0.00885
Br36 -0.00075 -0.00037 0.00078
Pd1 0.00205 -0.00096 -0.00111
Pd2 0.01506 0.01704 -0.00206
Hg1 -0.00066 -0.00102 0.00374
Hg2 0.00185 -0.00061 0.00071
Hg3 0.00153 0.00120 -0.00156
Hg4 0.00004 0.00134 -0.00220
Hg5 0.00359 -0.00011 0.00272
Hg6 -0.00143 0.00294 0.00491

Br1 moved by 0.01500 -0.00003 -0.00001
Na1 -0.00057 0.00047 0.00023
Na2 -0.00027 -0.00057 0.00025
Na3 0.00089 -0.00356 0.00368
Na4 -0.00344 0.00010 0.00130
Na5 -0.00112 -0.00048 -0.00058
Na6 0.00195 -0.00535 -0.00531
Na7 -0.00117 -0.00032 0.00124
Na8 0.00088 0.00057 -0.00067
Na9 0.00157 0.00050 -0.00016
Ca1 -0.00142 0.00080 -0.00045
Cu1 -0.00063 0.00004 0.00063
Cu2 -0.01132 0.00849 -0.00178
Cu3 0.00057 0.00134 -0.00072
Cu4 -0.00026 -0.00135 0.00474
Cu5 -0.00058 0.00047 0.00080
Cu6 -0.02061 0.01228 0.03092
Cu7 -0.00218 -0.00055 0.00297
Cu8 0.01557 0.00586 0.03068
Cu9 -0.00090 -0.00005 0.00061
Br1 -0.06152 -0.01578 -0.01834
Br2 -0.00109 0.00021 0.00058
Br3 0.00977 -0.05401 -0.01734
Br4 0.00085 0.00009 -0.00002
Br5 0.00091 0.00112 -0.00004
Br6 0.00010 0.00070 0.00179
Br7 -0.00016 0.00041 0.00086
Br8 0.00017 -0.00076 -0.00015
Br9 0.00077 -0.00220 -0.00023
Br10 0.00347 0.00082 0.00124
Br11 -0.01835 0.02472 -0.01910
Br12 0.00489 0.00124 -0.01011
Br13 -0.00439 -0.01071 -0.00352
Br14 -0.00176 -0.00478 -0.00046
Br15 0.00065 0.00126 0.00195
Br16 0.00029 -0.00081 0.00049
Br17 0.00119 -0.00245 0.00080
Br18 -0.00368 -0.00230 0.00106
Br19 0.00163 0.00138 -0.00133
Br20 0.00509 -0.00144 0.00287
Br21 -0.00120 0.00012 -0.00011
Br22 0.01911 0.00993 0.00699
Br23 0.00319 -0.00146 -0.00264
Br24 0.00088 0.00426 0.00395
Br25 0.00265 0.00118 -0.00168
Br26 -0.00072 0.00063 0.00008
Br27 0.00004 0.00301 -0.00217
Br28 -0.00019 0.00072 -0.00271
Br29 -0.00168 -0.00163 0.00013
Br30 0.00034 -0.00001 -0.00053
Br31 0.00065 0.00074 0.00004
Br32 0.00041 0.00062 0.00093
Br33 0.00110 -0.00071 -0.00086
Br34 -0.00758 -0.00343 -0.00117
Br35 0.00650 -0.00236 -0.00558
Br36 0.00002 -0.00118 0.00172
Pd1 0.00173 -0.00036 -0.00197
Pd2 0.01406 0.01708 -0.00315
Hg1 -0.00049 0.00052 0.00085
Hg2 0.00192 -0.00110 -0.00022
Hg3 0.00197 0.00200 0.00040
Hg4 0.00091 0.00111 -0.00035
Hg5 0.00309 -0.00059 0.00460
Hg6 0.03748 0.01551 -0.00593

Br1 moved by -0.01500 0.00003 0.00001
Na1 -0.00035 0.00010 -0.00045
Na2 -0.00066 -0.00019 0.00072
Na3 0.00172 -0.00329 0.00355
Na4 -0.00346 -0.00039 0.00169
Na5 -0.00099 -0.00044 -0.00042
Na6 -0.00253 0.00502 0.00407
Na7 0.00038 0.00103 0.00034
Na8 0.00085 0.00059 -0.00046
Na9 0.00253 0.00023 -0.00081
Ca1 0.00037 0.00115 -0.00049
Cu1 -0.00001 -0.00077 0.00064
Cu2 -0.01114 0.00867 -0.00267
Cu3 0.00101 0.00011 0.00133
Cu4 0.00104 0.00008 0.00635
Cu5 -0.00074 -0.00018 0.00047
Cu6 -0.02070 0.01229 0.03090
Cu7 -0.00304 -0.00106 0.00264
Cu8 -0.01418 -0.00640 -0.03168
Cu9 -0.00060 -0.00053 0.00049
Br1 0.06200 0.01503 0.01773
Br2 -0.00163 0.00037 0.00030
Br3 0.00980 -0.05364 -0.01735
Br4 0.00122 0.00039 -0.00033
Br5 0.00133 0.00389 0.00070
Br6 0.00027 0.00032 0.00149
Br7 -0.00018 0.00057 0.00059
Br8 0.00053 -0.00087 -0.00004
Br9 0.00085 0.00045 0.00006
Br10 0.00217 -0.00024 -0.00191
Br11 -0.01848 0.02458 -0.01935
Br12 0.00490 0.00132 -0.00916
Br13 -0.00499 -0.01123 -0.00333
Br14 -0.00127 -0.00453 -0.00022
Br15 0.00090 0.00143 0.00261
Br16 0.00030 -0.00081 0.00068
Br17 0.00085 -0.00226 0.00036
Br18 0.00054 -0.00124 -0.00008
Br19 -0.00113 -0.00176 0.00240
Br20 -0.00530 0.00197 -0.00407
Br21 -0.00147 -0.00035 -0.00047
Br22 0.01941 0.01011 0.00716
Br23 -0.00349 0.00016 0.00351
Br24 -0.00179 -0.00328 -0.00033
Br25 0.00188 0.00090 -0.00147
Br26 -0.00167 0.00019 -0.00012
Br27 0.00035 -0.00379 0.00267
Br28 -0.00020 0.00096 -0.00246
Br29 -0.00197 -0.00217 0.00004
Br30 -0.00035 0.00000 -0.00078
Br31 0.00059 0.00105 -0.00038
Br32 -0.00228 -0.00169 -0.00264
Br33 0.00035 -0.00075 -0.00078
Br34 0.00587 0.00242 -0.00044
Br35 -0.00079 0.00223 0.00287
Br36 -0.00145 0.00041 0.00023
Pd1 0.00186 -0.00140 -0.00064
Pd2 0.01548 0.01702 -0.00174
Hg1 -0.00141 0.00026 0.00124
Hg2 0.00164 0.00019 0.00069
Hg3 0.00060 0.00091 -0.00196
Hg4 -0.00117 0.00164 -0.00312
Hg5 0.00326 -0.00081 0.00364
Hg6 -0.03543 -0.01397 0.00799

Br1 moved by -0.00518 0.01408 0.00001
Na1 -0.00283 0.00732 -0.00699
Na2 -0.00055 -0.00036 0.00040
Na3 0.00128 -0.00362 0.00364
Na4 -0.00341 -0.00012 0.00153
Na5 -0.00101 -0.00050 -0.00046
Na6 -0.00318 0.00660 0.00614
Na7 -0.00013 0.00055 0.00070
Na8 0.00078 0.00061 -0.00050
Na9 0.00162 0.00034 -0.00047
Ca1 -0.00049 0.00065 -0.00047
Cu1 -0.00010 -0.00144 0.00054
Cu2 -0.01085 0.00881 -0.00289
Cu3 0.00081 0.00069 0.00031
Cu4 0.00026 0.00009 0.00548
Cu5 -0.00041 -0.00025 0.00115
Cu6 -0.02064 0.01227 0.03078
Cu7 -0.00240 -0.00152 0.00246
Cu8 0.00150 -0.00189 0.00011
Cu9 -0.00007 -0.00067 0.00046
Br1 0.00814 -0.02697 -0.00006
Br2 -0.00154 0.00031 0.00031
Br3 0.00980 -0.05390 -0.01728
Br4 0.00106 0.00024 -0.00032
Br5 0.00025 0.00474 0.00070
Br6 0.00028 0.00065 0.00180
Br7 -0.00016 0.00055 0.00066
Br8 0.00036 -0.00082 -0.00006
Br9 -0.00067 0.00297 -0.00062
Br10 0.00283 0.00004 -0.00034
Br11 -0.01841 0.02462 -0.01904
Br12 0.00486 0.00129 -0.00933
Br13 -0.00487 -0.01101 -0.00334
Br14 -0.00144 -0.00463 -0.00040
Br15 0.00073 0.00142 0.00242
Br16 0.00016 -0.00044 0.00061
Br17 0.00094 -0.00231 0.00061
Br18 -0.00123 -0.00260 0.00049
Br19 0.00123 0.00093 -0.00008
Br20 -0.00356 0.00134 -0.00232
Br21 -0.00116 -0.00007 -0.00027
Br22 0.01908 0.01005 0.00721
Br23 -0.00184 -0.00043 0.00123
Br24 0.00195 0.00476 0.00373
Br25 0.00226 0.00088 -0.00154
Br26 -0.00121 0.00065 0.00002
Br27 0.00172 0.00294 -0.00227
Br28 -0.00024 0.00097 -0.00261
Br29 -0.00176 -0.00173 0.00017
Br30 -0.00018 0.00011 -0.00070
Br31 0.00049 0.00128 -0.00023
Br32 -0.00044 -0.00025 -0.00048
Br33 0.00058 -0.00069 -0.00089
Br34 -0.00083 -0.00094 -0.00086
Br35 0.00031 0.00039 0.00081
Br36 -0.00089 -0.00026 0.00082
Pd1 0.00192 -0.00100 -0.00118
Pd2 0.01490 0.01723 -0.00244
Hg1 -0.00094 -0.00111 0.00064
Hg2 0.00150 -0.00058 0.00014
Hg3 0.00115 0.00149 -0.00054
Hg4 -0.00021 0.00148 -0.00177
Hg5 0.00338 -0.00083 0.00391
Hg6 0.00152 0.00169 0.00080

Br1 moved by 0.00518 -0.01408 -0.00001
Na1 0.00180 -0.00655 0.00644
Na2 -0.00038 -0.00040 0.00057
Na3 0.00132 -0.00324 0.00360
Na4 -0.00349 -0.00017 0.00146
Na5 -0.00111 -0.00042 -0.00053
Na6 0.00273 -0.00719 -0.00774
Na7 -0.00066 0.00016 0.00087
Na8 0.00094 0.00055 -0.00063
Na9 0.00248 0.00038 -0.00051
Ca1 -0.00056 0.00129 -0.00047
Cu1 -0.00051 0.00072 0.00074
Cu2 -0.01161 0.00836 -0.00156
Cu3 0.00075 0.00076 0.00032
Cu4 0.00052 -0.00136 0.00560
Cu5 -0.00091 0.00054 0.00010
Cu6 -0.02067 0.01230 0.03104
Cu7 -0.00282 -0.00009 0.00314
Cu8 -0.00031 0.00107 -0.00253
Cu9 -0.00145 0.00008 0.00065
Br1 -0.00551 0.02759 0.00111
Br2 -0.00118 0.00026 0.00057
Br3 0.00977 -0.05375 -0.01740
Br4 0.00101 0.00024 -0.00003
Br5 0.00197 0.00033 -0.00004
Br6 0.00009 0.00036 0.00148
Br7 -0.00018 0.00044 0.00079
Br8 0.00034 -0.00082 -0.00014
Br9 0.00236 -0.00484 0.00047
Br10 0.00280 0.00055 -0.00034
Br11 -0.01842 0.02469 -0.01941
Br12 0.00494 0.00127 -0.00992
Br13 -0.00451 -0.01094 -0.00351
Br14 -0.00159 -0.00468 -0.00029
Br15 0.00082 0.00128 0.00215
Br16 0.00044 -0.00118 0.00057
Br17 0.00110 -0.00239 0.00054
Br18 -0.00190 -0.00093 0.00046
Br19 -0.00074 -0.00129 0.00115
Br20 0.00328 -0.00077 0.00107
Br21 -0.00151 -0.00016 -0.00031
Br22 0.01944 0.00999 0.00694
Br23 0.00164 -0.00091 -0.00043
Br24 -0.00283 -0.00382 -0.00012
Br25 0.00228 0.00120 -0.00161
Br26 -0.00118 0.00017 -0.00006
Br27 -0.00128 -0.00381 0.00282
Br28 -0.00015 0.00072 -0.00257
Br29 -0.00188 -0.00207 0.00000
Br30 0.00017 -0.00012 -0.00061
Br31 0.00075 0.00051 -0.00012
Br32 -0.00143 -0.00080 -0.00122
Br33 0.00087 -0.00076 -0.00075
Br34 -0.00067 -0.00001 -0.00071
Br35 0.00529 -0.00039 -0.00336
Br36 -0.00052 -0.00051 0.00114
Pd1 0.00169 -0.00075 -0.00143
Pd2 0.01464 0.01688 -0.00245
Hg1 -0.00097 0.00188 0.00147
Hg2 0.00206 -0.00033 0.00034
Hg3 0.00141 0.00143 -0.00102
Hg4 -0.00005 0.00127 -0.00169
Hg5 0.00297 -0.00057 0.00432
Hg6 -0.00168 -0.00123 0.00162

Br1 moved by -0.00391 -0.00588 0.01323
Na1 0.00238 -0.00704 0.00803
Na2 -0.00041 -0.00060 0.00014
Na3 0.00141 -0.00345 0.00372
Na4 -0.00339 0.00008 0.00113
Na5 -0.00099 -0.00040 -0.00077
Na6 -0.00164 0.00394 0.00422
Na7 -0.00057 0.00054 0.00087
Na8 0.00058 0.00098 -0.00119
Na9 0.00191 0.00008 -0.00054
Ca1 -0.00018 0.00112 -0.00022
Cu1 -0.00027 -0.00013 0.00072
Cu2 -0.01104 0.00868 -0.00278
Cu3 0.00059 0.00061 0.00094
Cu4 0.00007 -0.00120 0.00488
Cu5 -0.00074 0.00064 0.00052
Cu6 -0.02064 0.01219 0.03066
Cu7 -0.00226 -0.00107 0.00293
Cu8 0.01062 0.00277 0.00428
Cu9 -0.00082 -0.00055 0.00097
Br1 0.00693 0.01106 -0.04777
Br2 -0.00130 0.00019 0.00056
Br3 0.00982 -0.05387 -0.01725
Br4 0.00082 0.00002 0.00024
Br5 0.00135 0.00196 -0.00004
Br6 0.00030 0.00068 0.00170
Br7 -0.00011 0.00042 0.00092
Br8 0.00018 -0.00076 0.00017
Br9 0.00139 -0.00190 -0.00029
Br10 0.00334 0.00063 0.00146
Br11 -0.01839 0.02474 -0.01908
Br12 0.00480 0.00125 -0.00913
Br13 -0.00485 -0.01098 -0.00337
Br14 -0.00152 -0.00494 -0.00027
Br15 0.00086 0.00137 0.00232
Br16 0.00024 -0.00080 0.00057
Br17 0.00090 -0.00232 0.00050
Br18 -0.00322 -0.00279 0.01085
Br19 -0.00166 -0.00241 0.00151
Br20 0.00410 -0.00053 0.00260
Br21 -0.00159 -0.00009 -0.00017
Br22 0.01921 0.01016 0.00711
Br23 -0.00242 -0.00008 0.00152
Br24 0.00131 0.00384 0.00337
Br25 0.00225 0.00122 -0.00134
Br26 -0.00142 0.00028 -0.00040
Br27 -0.00141 -0.00729 0.00368
Br28 -0.00017 0.00096 -0.00273
Br29 -0.00181 -0.00191 0.00037
Br30 -0.00018 -0.00006 -0.00107
Br31 0.00068 0.00078 -0.00038
Br32 -0.00078 -0.00027 -0.00081
Br33 0.00083 -0.00089 -0.00070
Br34 0.00317 0.00130 -0.00074
Br35 -0.00038 0.00177 0.00126
Br36 -0.00040 -0.00051 0.00087
Pd1 0.00185 -0.00083 -0.00119
Pd2 0.01443 0.01699 -0.00227
Hg1 -0.00128 0.00151 0.00284
Hg2 0.00182 -0.00059 0.00024
Hg3 0.00177 0.00238 -0.00137
Hg4 0.00051 0.00102 -0.00226
Hg5 0.00354 -0.00050 0.00366
Hg6 -0.01810 -0.00740 0.00582

Br1 moved by 0.00391 0.00588 -0.01323
Na1 -0.00354 0.00796 -0.00857
Na2 -0.00052 -0.00015 0.00083
Na3 0.00120 -0.00341 0.00352
Na4 -0.00351 -0.00037 0.00186
Na5 -0.00112 -0.00052 -0.00023
Na6 0.00113 -0.00437 -0.00546
Na7 -0.00021 0.00017 0.00072
Na8 0.00114 0.00018 0.00005
Na9 0.00219 0.00065 -0.00044
Ca1 -0.00086 0.00082 -0.00073
Cu1 -0.00036 -0.00059 0.00056
Cu2 -0.01142 0.00850 -0.00168
Cu3 0.00097 0.00084 -0.00032
Cu4 0.00071 -0.00008 0.00620
Cu5 -0.00059 -0.00036 0.00075
Cu6 -0.02067 0.01238 0.03116
Cu7 -0.00296 -0.00054 0.00268
Cu8 -0.00870 -0.00320 -0.00593
Cu9 -0.00067 -0.00004 0.00014
Br1 -0.00549 -0.01149 0.04744
Br2 -0.00142 0.00038 0.00032
Br3 0.00974 -0.05378 -0.01744
Br4 0.00125 0.00046 -0.00059
Br5 0.00090 0.00303 0.00070
Br6 0.00007 0.00034 0.00157
Br7 -0.00023 0.00057 0.00054
Br8 0.00052 -0.00088 -0.00037
Br9 0.00025 0.00016 0.00012
Br10 0.00227 -0.00006 -0.00218
Br11 -0.01844 0.02457 -0.01938
Br12 0.00499 0.00131 -0.01013
Br13 -0.00453 -0.01096 -0.00348
Br14 -0.00152 -0.00437 -0.00042
Br15 0.00069 0.00132 0.00224
Br16 0.00035 -0.00082 0.00060
Br17 0.00114 -0.00238 0.00065
Br18 0.00005 -0.00075 -0.00961
Br19 0.00210 0.00198 -0.00043
Br20 -0.00432 0.00110 -0.00383
Br21 -0.00107 -0.00013 -0.00040
Br22 0.01932 0.00989 0.00703
Br23 0.00221 -0.00124 -0.00073
Br24 -0.00221 -0.00290 0.00023
Br25 0.00228 0.00086 -0.00182
Br26 -0.00096 0.00053 0.00037
Br27 0.00187 0.00658 -0.00320
Br28 -0.00022 0.00072 -0.00244
Br29 -0.00184 -0.00189 -0.00020
Br30 0.00017 0.00005 -0.00024
Br31 0.00056 0.00101 0.00003
Br32 -0.00108 -0.00077 -0.00087
Br33 0.00063 -0.00056 -0.00095
Br34 -0.00473 -0.00228 -0.00084
Br35 0.00600 -0.00183 -0.00384
Br36 -0.00101 -0.00027 0.00110
Pd1 0.00175 -0.00092 -0.00142
Pd2 0.01511 0.01712 -0.00262
Hg1 -0.00061 -0.00074 -0.00076
Hg2 0.00174 -0.00033 0.00024
Hg3 0.00080 0.00054 -0.00018
Hg4 -0.00076 0.00173 -0.00120
Hg5 0.00282 -0.00090 0.00458
Hg6 0.01866 0.00813 -0.00328

Br2 moved by 0.01500 -0.00003 -0.00001
Na1 0.00047 -0.00162 0.00191
Na2 -0.00064 -0.00024 0.00062
Na3 0.00112 -0.00362 0.00369
Na4 -0.00243 -0.00073 0.00053
Na5 -0.00031 -0.00334 0.00218
Na6 -0.00050 -0.00007 -0.00087
Na7 -0.00014 0.00016 0.00107
Na8 0.00057 0.00090 -0.00105
Na9 0.00199 0.00050 -0.00033
Ca1 -0.00038 0.00128 0.00010
Cu1 -0.00002 -0.00050 0.00077
Cu2 -0.01183 0.01052 -0.00208
Cu3 0.00165 0.00021 -0.00117
Cu4 0.00045 -0.00084 0.00589
Cu5 -0.00064 0.00009 0.00066
Cu6 -0.02070 0.01207 0.03072
Cu7 -0.00287 -0.00080 0.00268
Cu8 0.00055 -0.00044 -0.00111
Cu9 -0.00069 -0.00075 0.00044
Br1 0.00142 0.00008 0.00013
Br2 -0.09697 -0.01756 -0.00666
Br3 0.00979 -0.05285 -0.01612
Br4 0.00254 0.00031 -0.00150
Br5 0.00139 0.00276 0.00079
Br6 -0.00003 -0.00015 0.00186
Br7 0.00578 -0.00046 0.00488
Br8 0.00095 -0.00017 -0.00117
Br9 0.00088 -0.00067 -0.00020
Br10 0.00237 -0.00238 -0.00042
Br11 -0.01851 0.02479 -0.01925
Br12 0.00504 0.00144 -0.00938
Br13 -0.00443 -0.01168 -0.00365
Br14 -0.00114 -0.00486 -0.00035
Br15 0.00075 0.00136 0.00238
Br16 0.00031 -0.00085 0.00061
Br17 0.00693 -0.00149 0.00103
Br18 -0.00125 -0.00160 0.00032
Br19 0.00034 -0.00017 0.00041
Br20 -0.00018 0.00033 -0.00078
Br21 -0.00110 -0.00012 -0.00023
Br22 0.01932 0.01022 0.00714
Br23 -0.00008 -0.00065 0.00018
Br24 -0.00030 0.00029 0.00189
Br25 0.00213 0.00119 -0.00174
Br26 -0.00113 0.00042 0.00004
Br27 0.00244 -0.00137 0.00220
Br28 0.00047 0.00014 -0.00293
Br29 -0.00180 -0.00216 -0.00010
Br30 -0.00009 0.00021 -0.00088
Br31 0.00111 0.00175 0.00065
Br32 -0.00109 -0.00022 -0.00100
Br33 0.00072 -0.00075 -0.00203
Br34 -0.00071 -0.00060 -0.00050
Br35 0.00346 0.00008 -0.00156
Br36 -0.00234 0.00322 -0.00207
Pd1 0.07808 0.01843 0.00246
Pd2 0.01567 0.01776 -0.00255
Hg1 -0.00140 0.00004 -0.00001
Hg2 0.00200 -0.00038 -0.00037
Hg3 0.00082 0.00141 0.00021
Hg4 -0.00034 0.00127 -0.00087
Hg5 0.00346 -0.00062 0.00382
Hg6 -0.00093 0.00150 0.00063

Br2 moved by -0.01500 0.00003 0.00001
Na1 -0.00142 0.00216 -0.00208
Na2 -0.00029 -0.00051 0.00034
Na3 0.00149 -0.00324 0.00354
Na4 -0.00448 0.00043 0.00245
Na5 -0.00175 0.00237 -0.00313
Na6 -0.00002 -0.00025 -0.00035
Na7 -0.00065 0.00055 0.00051
Na8 0.00114 0.00024 -0.00008
Na9 0.00210 0.00022 -0.00065
Ca1 -0.00067 0.00066 -0.00104
Cu1 -0.00061 -0.00022 0.00051
Cu2 -0.01062 0.00667 -0.00238
Cu3 -0.00011 0.00125 0.00178
Cu4 0.00032 -0.00043 0.00518
Cu5 -0.00069 0.00019 0.00061
Cu6 -0.02061 0.01249 0.03110
Cu7 -0.00235 -0.00081 0.00292
Cu8 0.00077 -0.00032 -0.00104
Cu9 -0.00081 0.00016 0.00066
Br1 0.00087 0.00027 -0.00009
Br2 0.10044 0.02048 0.00761
Br3 0.00977 -0.05478 -0.01857
Br4 -0.00044 0.00016 0.00111
Br5 0.00085 0.00225 -0.00013
Br6 0.00040 0.00116 0.00141
Br7 -0.00630 0.00148 -0.00359
Br8 -0.00025 -0.00146 0.00096
Br9 0.00076 -0.00107 0.00003
Br10 0.00325 0.00294 -0.00026
Br11 -0.01832 0.02451 -0.01921
Br12 0.00475 0.00112 -0.00990
Br13 -0.00496 -0.01026 -0.00320
Br14 -0.00189 -0.00445 -0.00034
Br15 0.00080 0.00134 0.00218
Br16 0.00030 -0.00077 0.00056
Br17 -0.00530 -0.00340 0.00017
Br18 -0.00189 -0.00194 0.00069
Br19 0.00017 -0.00017 0.00063
Br20 -0.00009 0.00024 -0.00046
Br21 -0.00155 -0.00011 -0.00035
Br22 0.01921 0.00984 0.00700
Br23 -0.00009 -0.00069 0.00059
Br24 -0.00060 0.00066 0.00171
Br25 0.00241 0.00089 -0.00141
Br26 -0.00125 0.00040 -0.00008
Br27 -0.00196 0.00046 -0.00156
Br28 -0.00086 0.00155 -0.00223
Br29 -0.00185 -0.00164 0.00026
Br30 0.00008 -0.00022 -0.00043
Br31 0.00013 0.00007 -0.00098
Br32 -0.00078 -0.00082 -0.00069
Br33 0.00072 -0.00070 0.00039
Br34 -0.00084 -0.00037 -0.00107
Br35 0.00211 -0.00011 -0.00098
Br36 0.00103 -0.00406 0.00413
Pd1 -0.08022 -0.02225 -0.00520
Pd2 0.01387 0.01633 -0.00234
Hg1 -0.00050 0.00073 0.00210
Hg2 0.00155 -0.00052 0.00085
Hg3 0.00174 0.00150 -0.00173
Hg4 0.00009 0.00149 -0.00258
Hg5 0.00290 -0.00078 0.00442
Hg6 0.00099 -0.00089 0.00173

Br2 moved by -0.00518 0.01408 0.00001
Na1 -0.00417 0.00759 -0.00837
Na2 -0.00020 -0.00084 0.00036
Na3 0.00130 -0.00350 0.00362
Na4 -0.00600 0.00577 0.00733
Na5 -0.00220 0.00604 -0.00732
Na6 -0.00004 -0.00059 -0.00050
Na7 -0.00040 0.00040 0.00081
Na8 0.00113 0.00063 -0.00055
Na9 0.00211 0.00028 -0.00053
Ca1 -0.00057 0.00110 -0.00058
Cu1 -0.00043 -0.00042 0.00039
Cu2 -0.01123 0.00851 -0.00232
Cu3 0.00075 0.00097 0.00034
Cu4 0.00046 -0.00069 0.00557
Cu5 -0.00072 0.00016 0.00060
Cu6 -0.02069 0.01180 0.03079
Cu7 -0.00262 -0.00083 0.00276
Cu8 0.00070 -0.00038 -0.00100
Cu9 -0.00069 -0.00030 0.00054
Br1 0.00097 0.00021 -0.00015
Br2 0.01461 -0.03788 0.01885
Br3 0.01010 -0.05193 -0.01672
Br4 0.00058 0.00017 0.00014
Br5 0.00123 0.00247 0.00037
Br6 -0.00115 0.00297 0.00181
Br7 -0.00742 -0.00110 -0.00173
Br8 0.00072 -0.00060 -0.00035
Br9 0.00084 -0.00089 -0.00002
Br10 0.00201 0.00488 -0.00018
Br11 -0.01844 0.02480 -0.01925
Br12 0.00480 0.00116 -0.00972
Br13 -0.00475 -0.01066 -0.00344
Br14 -0.00159 -0.00467 -0.00036
Br15 0.00082 0.00136 0.00232
Br16 0.00032 -0.00081 0.00063
Br17 0.00202 -0.00638 0.00061
Br18 -0.00156 -0.00184 0.00047
Br19 0.00025 -0.00020 0.00054
Br20 -0.00014 0.00028 -0.00057
Br21 -0.00139 -0.00005 -0.00027
Br22 0.01946 0.01017 0.00717
Br23 -0.00005 -0.00067 0.00047
Br24 -0.00044 0.00047 0.00180
Br25 0.00215 0.00113 -0.00173
Br26 -0.00123 0.00037 -0.00002
Br27 -0.00049 -0.00051 -0.00020
Br28 -0.00060 0.00122 -0.00211
Br29 -0.00190 -0.00184 0.00034
Br30 -0.00002 -0.00006 -0.00068
Br31 0.00079 0.00119 -0.00004
Br32 -0.00100 -0.00039 -0.00080
Br33 0.00081 -0.00114 -0.00089
Br34 -0.00074 -0.00049 -0.00091
Br35 0.00251 -0.00017 -0.00112
Br36 0.00474 0.00071 0.00028
Pd1 -0.00344 0.01439 -0.00853
Pd2 0.01390 0.01647 -0.00231
Hg1 -0.00104 0.00062 0.00116
Hg2 0.00276 -0.00072 0.00030
Hg3 0.00139 0.00153 -0.00101
Hg4 -0.00026 0.00136 -0.00154
Hg5 0.00304 -0.00071 0.00411
Hg6 0.00031 0.00010 0.00133

Br2 moved by 0.00518 -0.01408 -0.00001
Na1 0.00339 -0.00728 0.00862
Na2 -0.00073 0.00009 0.00062
Na3 0.00130 -0.00336 0.00361
Na4 -0.00079 -0.00626 -0.00469
Na5 0.00007 -0.00670 0.00596
Na6 -0.00048 0.00026 -0.00073
Na7 -0.00040 0.00031 0.00077
Na8 0.00059 0.00053 -0.00058
Na9 0.00198 0.00045 -0.00045
Ca1 -0.00048 0.00084 -0.00037
Cu1 -0.00020 -0.00030 0.00089
Cu2 -0.01122 0.00869 -0.00214
Cu3 0.00082 0.00048 0.00028
Cu4 0.00031 -0.00059 0.00550
Cu5 -0.00061 0.00012 0.00066
Cu6 -0.02061 0.01277 0.03103
Cu7 -0.00259 -0.00078 0.00284
Cu8 0.00063 -0.00039 -0.00115
Cu9 -0.00081 -0.00029 0.00057
Br1 0.00132 0.00015 0.00019
Br2 -0.01781 0.03858 -0.01764
Br3 0.00946 -0.05574 -0.01797
Br4 0.00149 0.00031 -0.00049
Br5 0.00101 0.00252 0.00028
Br6 0.00148 -0.00187 0.00146
Br7 0.00698 0.00204 0.00311
Br8 -0.00002 -0.00104 0.00015
Br9 0.00080 -0.00085 -0.00015
Br10 0.00366 -0.00444 -0.00050
Br11 -0.01839 0.02451 -0.01920
Br12 0.00499 0.00141 -0.00955
Br13 -0.00463 -0.01129 -0.00342
Br14 -0.00145 -0.00464 -0.00032
Br15 0.00073 0.00134 0.00224
Br16 0.00028 -0.00081 0.00054
Br17 -0.00001 0.00164 0.00056
Br18 -0.00159 -0.00170 0.00054
Br19 0.00026 -0.00014 0.00051
Br20 -0.00012 0.00029 -0.00067
Br21 -0.00128 -0.00017 -0.00031
Br22 0.01907 0.00987 0.00697
Br23 -0.00011 -0.00067 0.00030
Br24 -0.00046 0.00049 0.00180
Br25 0.00239 0.00095 -0.00143
Br26 -0.00115 0.00045 -0.00002
Br27 0.00091 -0.00038 0.00078
Br28 0.00021 0.00046 -0.00305
Br29 -0.00175 -0.00196 -0.00017
Br30 0.00000 0.00005 -0.00064
Br31 0.00045 0.00061 -0.00030
Br32 -0.00087 -0.00065 -0.00088
Br33 0.00064 -0.00031 -0.00074
Br34 -0.00081 -0.00048 -0.00066
Br35 0.00306 0.00015 -0.00142
Br36 -0.00621 -0.00148 0.00173
Pd1 0.00745 -0.01597 0.00588
Pd2 0.01566 0.01764 -0.00258
Hg1 -0.00086 0.00016 0.00094
Hg2 0.00082 -0.00019 0.00017
Hg3 0.00118 0.00139 -0.00053
Hg4 0.00001 0.00139 -0.00192
Hg5 0.00332 -0.00069 0.00413
Hg6 -0.00025 0.00048 0.00105

Br2 moved by -0.00391 -0.00588 0.01323
Na1 0.00422 -0.00919 0.01070
Na2 -0.00050 -0.00027 0.00059
Na3 0.00137 -0.00337 0.00357
Na4 -0.00487 0.00204 0.00585
Na5 -0.00020 -0.00718 0.00724
Na6 -0.00023 0.00000 -0.00050
Na7 -0.00071 0.00070 0.00037
Na8 0.00084 0.00035 -0.00026
Na9 0.00204 0.00029 -0.00068
Ca1 -0.00060 0.00007 -0.00136
Cu1 -0.00023 -0.00061 0.00041
Cu2 -0.01094 0.00784 -0.00219
Cu3 0.00098 0.00063 0.00080
Cu4 0.00027 -0.00042 0.00519
Cu5 -0.00068 0.00017 0.00057
Cu6 -0.02066 0.01219 0.03095
Cu7 -0.00285 -0.00097 0.00245
Cu8 0.00069 -0.00030 -0.00118
Cu9 -0.00084 -0.00017 0.00057
Br1 0.00123 0.00013 0.00016
Br2 0.02592 0.03912 -0.04317
Br3 0.00993 -0.05342 -0.01771
Br4 0.00005 0.00019 0.00036
Br5 0.00162 0.00298 0.00166
Br6 0.00100 -0.00024 0.00127
Br7 0.00837 0.00184 0.00106
Br8 -0.00040 -0.00146 0.00060
Br9 0.00081 -0.00088 -0.00003
Br10 0.00337 -0.00069 -0.00080
Br11 -0.01835 0.02457 -0.01919
Br12 0.00479 0.00120 -0.00976
Br13 -0.00478 -0.01077 -0.00336
Br14 -0.00171 -0.00446 -0.00032
Br15 0.00074 0.00136 0.00229
Br16 0.00047 -0.00060 0.00069
Br17 -0.00273 -0.00098 -0.00313
Br18 -0.00182 -0.00189 0.00070
Br19 0.00009 -0.00013 0.00066
Br20 -0.00003 0.00022 -0.00059
Br21 -0.00146 -0.00017 -0.00040
Br22 0.01921 0.00990 0.00730
Br23 -0.00017 -0.00078 0.00053
Br24 -0.00043 0.00055 0.00184
Br25 0.00252 0.00080 -0.00134
Br26 -0.00122 0.00054 0.00006
Br27 0.00034 -0.00008 -0.00001
Br28 -0.00069 0.00140 -0.00239
Br29 -0.00191 -0.00158 0.00017
Br30 0.00013 -0.00004 -0.00032
Br31 0.00055 0.00080 -0.00052
Br32 -0.00086 -0.00064 -0.00085
Br33 0.00028 -0.00049 0.00230
Br34 -0.00084 -0.00050 -0.00075
Br35 0.00268 -0.00005 -0.00129
Br36 -0.00792 -0.00551 0.00364
Pd1 -0.02613 -0.02080 0.01590
Pd2 0.01483 0.01690 -0.00229
Hg1 -0.00129 -0.00003 0.00132
Hg2 0.00137 -0.00057 0.00079
Hg3 0.00178 0.00141 -0.00123
Hg4 0.00029 0.00173 -0.00239
Hg5 0.00304 -0.00081 0.00420
Hg6 0.00022 0.00009 0.00126

Br2 moved by 0.00391 0.00588 -0.01323
Na1 -0.00482 0.00925 -0.01039
Na2 -0.00043 -0.00050 0.00037
Na3 0.00123 -0.00349 0.00367
Na4 -0.00198 -0.00246 -0.00296
Na5 -0.00202 0.00679 -0.00871
Na6 -0.00029 -0.00033 -0.00072
Na7 -0.00008 0.00000 0.00122
Na8 0.00088 0.00081 -0.00087
Na9 0.00205 0.00044 -0.00030
Ca1 -0.00046 0.00188 0.00043
Cu1 -0.00040 -0.00012 0.00087
Cu2 -0.01151 0.00936 -0.00227
Cu3 0.00058 0.00081 -0.00020
Cu4 0.00050 -0.00086 0.00589
Cu5 -0.00064 0.00012 0.00070
Cu6 -0.02065 0.01237 0.03086
Cu7 -0.00236 -0.00064 0.00315
Cu8 0.00064 -0.00047 -0.00097
Cu9 -0.00066 -0.00043 0.00054
Br1 0.00106 0.00023 -0.00013
Br2 -0.02789 -0.03802 0.04415
Br3 0.00963 -0.05421 -0.01696
Br4 0.00203 0.00028 -0.00072
Br5 0.00063 0.00202 -0.00096
Br6 -0.00063 0.00125 0.00201
Br7 -0.00875 -0.00078 0.00036
Br8 0.00112 -0.00016 -0.00081
Br9 0.00082 -0.00086 -0.00014
Br10 0.00225 0.00129 0.00013
Br11 -0.01848 0.02474 -0.01926
Br12 0.00499 0.00136 -0.00950
Br13 -0.00460 -0.01117 -0.00349
Br14 -0.00132 -0.00485 -0.00037
Br15 0.00081 0.00133 0.00227
Br16 0.00013 -0.00103 0.00048
Br17 0.00465 -0.00375 0.00423
Br18 -0.00133 -0.00165 0.00031
Br19 0.00042 -0.00021 0.00038
Br20 -0.00023 0.00035 -0.00066
Br21 -0.00121 -0.00005 -0.00017
Br22 0.01932 0.01015 0.00685
Br23 0.00001 -0.00056 0.00024
Br24 -0.00046 0.00041 0.00175
Br25 0.00201 0.00129 -0.00182
Br26 -0.00117 0.00028 -0.00011
Br27 0.00006 -0.00080 0.00058
Br28 0.00030 0.00028 -0.00278
Br29 -0.00173 -0.00223 0.00000
Br30 -0.00015 0.00004 -0.00100
Br31 0.00069 0.00099 0.00017
Br32 -0.00101 -0.00039 -0.00083
Br33 0.00118 -0.00097 -0.00402
Br34 -0.00072 -0.00047 -0.00082
Br35 0.00289 0.00003 -0.00125
Br36 0.00627 0.00453 -0.00158
Pd1 0.02911 0.01870 -0.01847
Pd2 0.01470 0.01720 -0.00260
Hg1 -0.00061 0.00081 0.00079
Hg2 0.00220 -0.00035 -0.00032
Hg3 0.00078 0.00151 -0.00031
Hg4 -0.00055 0.00101 -0.00105
Hg5 0.00332 -0.00059 0.00403
Hg6 -0.00016 0.00049 0.00113

Br3 moved by 0.01500 -0.00003 -0.00001
Na1 -0.00041 0.00025 -0.00009
Na2 -0.00060 -0.00031 0.00026
Na3 0.00155 -0.00351 0.00378
Na4 0.00953 0.00685 0.00119
Na5 -0.00112 -0.00045 -0.00049
Na6 -0.00032 -0.00004 -0.00075
Na7 -0.00047 0.00035 0.00083
Na8 0.00086 0.00064 -0.00058
Na9 0.00201 0.00055 -0.00029
Ca1 -0.00002 0.00071 -0.00026
Cu1 -0.00039 -0.00033 0.00062
Cu2 -0.01159 0.00887 -0.00212
Cu3 0.00076 0.00077 0.00041
Cu4 0.00033 -0.00064 0.00587
Cu5 -0.00074 0.00027 0.00059
Cu6 -0.02386 0.01298 0.02717
Cu7 -0.00236 -0.00080 0.00245
Cu8 0.00068 -0.00039 -0.00109
Cu9 -0.00075 -0.00026 0.00053
Br1 0.00113 0.00019 0.00007
Br2 -0.00135 0.00063 0.00077
Br3 -0.03458 -0.05637 -0.03247
Br4 0.00114 0.00031 -0.00016
Br5 0.00122 0.00256 0.00050
Br6 0.00022 0.00048 0.00170
Br7 0.00000 -0.00006 0.00090
Br8 0.00041 -0.00077 -0.00029
Br9 0.00085 -0.00091 -0.00005
Br10 0.00698 -0.00327 0.00643
Br11 -0.01676 0.02201 -0.01879
Br12 0.00481 0.00124 -0.00976
Br13 -0.00448 -0.00480 -0.01161
Br14 -0.00118 -0.00497 -0.00015
Br15 0.00108 0.00129 0.00229
Br16 0.00024 -0.00083 0.00144
Br17 0.00222 -0.00285 -0.00010
Br18 -0.00164 -0.00169 0.00048
Br19 0.00030 -0.00008 0.00055
Br20 -0.00013 0.00028 -0.00068
Br21 -0.00140 -0.00014 -0.00024
Br22 0.02331 0.01286 0.01131
Br23 0.00007 -0.00051 0.00058
Br24 -0.00055 0.00053 0.00177
Br25 0.00238 0.00098 -0.00164
Br26 -0.00137 0.00035 -0.00007
Br27 0.00019 -0.00045 0.00026
Br28 -0.00018 0.00080 -0.00257
Br29 0.00023 -0.00204 -0.00172
Br30 -0.00007 0.00000 -0.00067
Br31 0.00062 0.00090 -0.00017
Br32 -0.00471 -0.00234 0.00110
Br33 0.00060 -0.00067 -0.00085
Br34 -0.00074 -0.00046 -0.00081
Br35 0.00275 0.00005 -0.00124
Br36 -0.00069 -0.00048 0.00073
Pd1 0.00138 -0.00120 -0.00179
Pd2 0.04091 0.01199 0.01313
Hg1 -0.00073 0.00038 0.00091
Hg2 0.00172 -0.00027 -0.00004
Hg3 0.00103 0.00121 -0.00078
Hg4 -0.00042 0.00073 -0.00159
Hg5 0.00207 -0.00029 0.00414
Hg6 0.00003 0.00019 0.00117

Br3 moved by -0.01500 0.00003 0.00001
Na1 -0.00050 0.00029 -0.00009
Na2 -0.00033 -0.00046 0.00070
Na3 0.00106 -0.00334 0.00346
Na4 -0.01583 -0.00669 0.00178
Na5 -0.00099 -0.00047 -0.00051
Na6 -0.00020 -0.00028 -0.00047
Na7 -0.00033 0.00036 0.00075
Na8 0.00086 0.00051 -0.00055
Na9 0.00209 0.00018 -0.00069
Ca1 -0.00104 0.00123 -0.00069
Cu1 -0.00024 -0.00040 0.00065
Cu2 -0.01086 0.00830 -0.00235
Cu3 0.00080 0.00068 0.00021
Cu4 0.00044 -0.00063 0.00520
Cu5 -0.00057 0.00001 0.00068
Cu6 -0.01745 0.01193 0.03485
Cu7 -0.00285 -0.00080 0.00315
Cu8 0.00065 -0.00038 -0.00107
Cu9 -0.00075 -0.00034 0.00058
Br1 0.00116 0.00016 -0.00003
Br2 -0.00137 -0.00005 0.00012
Br3 0.05338 -0.05181 -0.00270
Br4 0.00092 0.00017 -0.00018
Br5 0.00102 0.00244 0.00016
Br6 0.00015 0.00054 0.00157
Br7 -0.00035 0.00105 0.00055
Br8 0.00029 -0.00087 0.00010
Br9 0.00078 -0.00083 -0.00012
Br10 -0.00119 0.00376 -0.00689
Br11 -0.02008 0.02733 -0.01966
Br12 0.00498 0.00132 -0.00950
Br13 -0.00491 -0.01726 0.00484
Br14 -0.00188 -0.00433 -0.00054
Br15 0.00047 0.00141 0.00228
Br16 0.00038 -0.00080 -0.00029
Br17 -0.00021 -0.00183 0.00127
Br18 -0.00151 -0.00185 0.00053
Br19 0.00021 -0.00025 0.00050
Br20 -0.00013 0.00030 -0.00056
Br21 -0.00127 -0.00008 -0.00033
Br22 0.01523 0.00719 0.00283
Br23 -0.00023 -0.00084 0.00019
Br24 -0.00035 0.00043 0.00182
Br25 0.00216 0.00110 -0.00152
Br26 -0.00101 0.00047 0.00003
Br27 0.00022 -0.00044 0.00032
Br28 -0.00021 0.00088 -0.00260
Br29 -0.00382 -0.00176 0.00185
Br30 0.00006 0.00000 -0.00064
Br31 0.00062 0.00089 -0.00018
Br32 0.00281 0.00129 -0.00274
Br33 0.00085 -0.00079 -0.00079
Br34 -0.00081 -0.00051 -0.00076
Br35 0.00282 -0.00006 -0.00131
Br36 -0.00071 -0.00031 0.00122
Pd1 0.00223 -0.00057 -0.00084
Pd2 -0.01139 0.02206 -0.01801
Hg1 -0.00118 0.00041 0.00120
Hg2 0.00184 -0.00066 0.00052
Hg3 0.00155 0.00171 -0.00077
Hg4 0.00017 0.00202 -0.00187
Hg5 0.00430 -0.00110 0.00410
Hg6 0.00003 0.00038 0.00121

Br3 moved by -0.00518 0.01408 0.00001
Na1 -0.00072 0.00069 -0.00023
Na2 -0.00040 -0.00043 0.00034
Na3 0.00078 -0.00402 0.00388
Na4 -0.00390 -0.00012 0.00138
Na5 -0.00116 -0.00097 -0.00042
Na6 0.00037 -0.00014 -0.00057
Na7 -0.00036 0.00025 0.00096
Na8 0.00105 0.00031 -0.00054
Na9 0.00205 0.00039 -0.00046
Ca1 -0.00122 0.00092 0.00030
Cu1 -0.00030 -0.00043 0.00066
Cu2 -0.01050 0.00818 -0.00265
Cu3 0.00102 0.00072 -0.00019
Cu4 0.00068 -0.00051 0.00483
Cu5 -0.00035 -0.00019 0.00095
Cu6 -0.02038 0.05784 0.05314
Cu7 -0.00226 -0.00022 0.00272
Cu8 0.00079 -0.00036 -0.00099
Cu9 -0.00080 -0.00039 0.00068
Br1 0.00098 0.00004 -0.00016
Br2 -0.00043 0.00243 0.00204
Br3 0.02269 -0.15005 0.00475
Br4 0.00107 0.00026 -0.00010
Br5 0.00101 0.00239 0.00027
Br6 0.00018 0.00083 0.00186
Br7 -0.00106 0.00328 0.00044
Br8 0.00048 -0.00067 -0.00013
Br9 0.00067 -0.00073 -0.00030
Br10 -0.00104 -0.00156 -0.00142
Br11 -0.02117 0.03162 -0.01760
Br12 0.00503 0.00131 -0.00916
Br13 0.00285 -0.00724 -0.00763
Br14 -0.00218 -0.00446 -0.00063
Br15 0.00063 0.00133 0.00211
Br16 0.00022 -0.00115 -0.00152
Br17 -0.00106 -0.00135 0.00146
Br18 -0.00156 -0.00167 0.00047
Br19 0.00023 -0.00024 0.00005
Br20 -0.00023 0.00032 -0.00053
Br21 -0.00146 0.00023 -0.00012
Br22 0.02339 0.01518 0.01179
Br23 0.00013 -0.00042 0.00062
Br24 -0.00047 0.00035 0.00178
Br25 0.00222 0.00110 -0.00151
Br26 -0.00101 0.00048 -0.00019
Br27 0.00021 -0.00051 0.00034
Br28 -0.00023 0.00133 -0.00234
Br29 -0.00233 -0.00234 0.00056
Br30 0.00011 0.00010 -0.00101
Br31 0.00071 0.00110 -0.00030
Br32 -0.00202 0.00187 -0.00701
Br33 0.00110 -0.00008 -0.00144
Br34 -0.00078 -0.00051 -0.00089
Br35 0.00289 -0.00026 -0.00141
Br36 -0.00033 -0.00081 0.00228
Pd1 0.00182 -0.00057 -0.00059
Pd2 -0.00190 0.04667 -0.04268
Hg1 -0.00111 0.00043 0.00135
Hg2 0.00244 -0.00189 -0.00041
Hg3 0.00159 0.00137 -0.00040
Hg4 -0.00049 0.00071 -0.00169
Hg5 0.00366 -0.00036 0.00385
Hg6 0.00014 0.00066 0.00140

Br3 moved by 0.00518 -0.01408 -0.00001
Na1 -0.00020 -0.00015 0.00004
Na2 -0.00052 -0.00033 0.00063
Na3 0.00184 -0.00283 0.00336
Na4 -0.00308 -0.00019 0.00161
Na5 -0.00096 0.00004 -0.00057
Na6 -0.00091 -0.00019 -0.00064
Na7 -0.00043 0.00045 0.00062
Na8 0.00068 0.00084 -0.00059
Na9 0.00204 0.00034 -0.00052
Ca1 0.00016 0.00103 -0.00124
Cu1 -0.00034 -0.00029 0.00061
Cu2 -0.01194 0.00901 -0.00181
Cu3 0.00055 0.00073 0.00080
Cu4 0.00010 -0.00078 0.00624
Cu5 -0.00097 0.00047 0.00032
Cu6 -0.02135 -0.03674 0.00721
Cu7 -0.00294 -0.00138 0.00286
Cu8 0.00054 -0.00041 -0.00116
Cu9 -0.00070 -0.00020 0.00044
Br1 0.00131 0.00032 0.00020
Br2 -0.00225 -0.00180 -0.00111
Br3 -0.00310 0.04702 -0.04016
Br4 0.00100 0.00022 -0.00025
Br5 0.00124 0.00260 0.00039
Br6 0.00018 0.00018 0.00141
Br7 0.00069 -0.00217 0.00101
Br8 0.00023 -0.00096 -0.00007
Br9 0.00097 -0.00101 0.00013
Br10 0.00668 0.00217 0.00072
Br11 -0.01559 0.01749 -0.02087
Br12 0.00478 0.00125 -0.01013
Br13 -0.01232 -0.01471 0.00082
Br14 -0.00088 -0.00486 -0.00007
Br15 0.00095 0.00136 0.00248
Br16 0.00039 -0.00051 0.00268
Br17 0.00304 -0.00334 -0.00028
Br18 -0.00158 -0.00186 0.00054
Br19 0.00029 -0.00010 0.00100
Br20 -0.00003 0.00026 -0.00072
Br21 -0.00121 -0.00045 -0.00046
Br22 0.01514 0.00482 0.00229
Br23 -0.00029 -0.00092 0.00016
Br24 -0.00043 0.00062 0.00182
Br25 0.00230 0.00098 -0.00164
Br26 -0.00138 0.00033 0.00016
Br27 0.00021 -0.00037 0.00024
Br28 -0.00016 0.00036 -0.00281
Br29 -0.00132 -0.00147 -0.00039
Br30 -0.00012 -0.00010 -0.00030
Br31 0.00053 0.00068 -0.00005
Br32 0.00021 -0.00305 0.00564
Br33 0.00036 -0.00135 -0.00022
Br34 -0.00077 -0.00045 -0.00068
Br35 0.00268 0.00024 -0.00114
Br36 -0.00107 0.00002 -0.00029
Pd1 0.00178 -0.00117 -0.00198
Pd2 0.03190 -0.01351 0.03963
Hg1 -0.00079 0.00035 0.00074
Hg2 0.00112 0.00097 0.00091
Hg3 0.00098 0.00154 -0.00116
Hg4 0.00022 0.00201 -0.00177
Hg5 0.00264 -0.00098 0.00440
Hg6 -0.00008 -0.00009 0.00098

Br3 moved by -0.00391 -0.00588 0.01323
Na1 -0.00046 0.00011 -0.00003
Na2 -0.00007 -0.00062 0.00092
Na3 0.00185 -0.00294 0.00341
Na4 -0.00760 -0.00219 0.00158
Na5 -0.00106 -0.00021 -0.00031
Na6 -0.00088 -0.00038 -0.00054
Na7 -0.00050 0.00044 0.00053
Na8 0.00082 0.00068 -0.00037
Na9 0.00208 0.00005 -0.00086
Ca1 -0.00044 0.00140 -0.00170
Cu1 -0.00043 -0.00028 0.00042
Cu2 -0.01212 0.00946 -0.00173
Cu3 0.00103 0.00066 0.00047
Cu4 0.00035 -0.00071 0.00556
Cu5 -0.00099 0.00052 0.00033
Cu6 -0.02366 0.00296 0.02475
Cu7 -0.00274 -0.00124 0.00235
Cu8 0.00059 -0.00044 -0.00120
Cu9 -0.00074 -0.00020 0.00034
Br1 0.00123 0.00029 0.00020
Br2 -0.00067 0.00025 0.00004
Br3 0.00837 0.00608 -0.09204
Br4 0.00098 0.00017 -0.00044
Br5 0.00125 0.00260 0.00044
Br6 0.00031 0.00032 0.00132
Br7 -0.00012 0.00026 0.00013
Br8 0.00034 -0.00083 -0.00026
Br9 0.00102 -0.00099 0.00020
Br10 0.00615 0.00287 -0.00179
Br11 -0.01794 0.02483 -0.02065
Br12 0.00471 0.00121 -0.01010
Br13 -0.01236 -0.01920 0.00395
Br14 -0.00090 -0.00480 -0.00006
Br15 0.00079 0.00136 0.00243
Br16 0.00101 -0.00131 0.00510
Br17 0.00053 -0.00291 0.00095
Br18 -0.00159 -0.00184 0.00058
Br19 0.00027 -0.00022 0.00115
Br20 -0.00008 0.00026 -0.00056
Br21 -0.00127 -0.00039 -0.00058
Br22 0.02105 0.01062 0.00707
Br23 -0.00006 -0.00066 0.00058
Br24 -0.00041 0.00061 0.00192
Br25 0.00227 0.00108 -0.00159
Br26 -0.00127 0.00037 0.00028
Br27 0.00017 -0.00033 0.00028
Br28 -0.00018 0.00055 -0.00257
Br29 -0.00402 -0.00161 0.00170
Br30 -0.00002 -0.00013 -0.00024
Br31 0.00058 0.00076 -0.00002
Br32 0.00325 -0.00585 0.00359
Br33 0.00051 -0.00133 -0.00031
Br34 -0.00090 -0.00046 -0.00068
Br35 0.00264 0.00018 -0.00122
Br36 -0.00129 0.00081 0.00340
Pd1 0.00090 0.00131 -0.00001
Pd2 0.02569 -0.02390 0.05906
Hg1 -0.00090 0.00027 0.00061
Hg2 0.00141 0.00047 0.00156
Hg3 0.00111 0.00181 -0.00105
Hg4 -0.00021 0.00123 -0.00172
Hg5 0.00242 -0.00084 0.00455
Hg6 0.00018 -0.00002 0.00090

Br3 moved by 0.00391 0.00588 -0.01323
Na1 -0.00045 0.00043 -0.00016
Na2 -0.00085 -0.00013 0.00005
Na3 0.00078 -0.00392 0.00383
Na4 0.00078 0.00194 0.00145
Na5 -0.00104 -0.00072 -0.00069
Na6 0.00033 0.00005 -0.00068
Na7 -0.00029 0.00026 0.00106
Na8 0.00090 0.00048 -0.00077
Na9 0.00201 0.00068 -0.00012
Ca1 -0.00061 0.00054 0.00076
Cu1 -0.00020 -0.00044 0.00085
Cu2 -0.01035 0.00773 -0.00273
Cu3 0.00054 0.00080 0.00015
Cu4 0.00043 -0.00057 0.00550
Cu5 -0.00033 -0.00024 0.00093
Cu6 -0.01760 0.02208 0.03726
Cu7 -0.00247 -0.00035 0.00325
Cu8 0.00074 -0.00032 -0.00096
Cu9 -0.00076 -0.00040 0.00078
Br1 0.00107 0.00007 -0.00015
Br2 -0.00206 0.00033 0.00085
Br3 0.00986 -0.11090 0.05315
Br4 0.00110 0.00032 0.00010
Br5 0.00099 0.00240 0.00022
Br6 0.00007 0.00069 0.00194
Br7 -0.00022 0.00072 0.00133
Br8 0.00036 -0.00080 0.00006
Br9 0.00061 -0.00075 -0.00037
Br10 -0.00047 -0.00219 0.00102
Br11 -0.01892 0.02450 -0.01780
Br12 0.00509 0.00135 -0.00917
Br13 0.00283 -0.00304 -0.01059
Br14 -0.00214 -0.00451 -0.00062
Br15 0.00078 0.00133 0.00215
Br16 -0.00044 -0.00031 -0.00413
Br17 0.00150 -0.00180 0.00021
Br18 -0.00155 -0.00169 0.00043
Br19 0.00024 -0.00011 -0.00010
Br20 -0.00019 0.00032 -0.00069
Br21 -0.00140 0.00016 0.00000
Br22 0.01753 0.00947 0.00711
Br23 -0.00010 -0.00068 0.00019
Br24 -0.00049 0.00036 0.00168
Br25 0.00226 0.00100 -0.00156
Br26 -0.00112 0.00044 -0.00032
Br27 0.00025 -0.00055 0.00029
Br28 -0.00021 0.00112 -0.00260
Br29 0.00043 -0.00221 -0.00156
Br30 0.00000 0.00012 -0.00108
Br31 0.00066 0.00103 -0.00033
Br32 -0.00491 0.00454 -0.00495
Br33 0.00095 -0.00010 -0.00135
Br34 -0.00066 -0.00051 -0.00089
Br35 0.00293 -0.00020 -0.00133
Br36 -0.00012 -0.00158 -0.00141
Pd1 0.00271 -0.00305 -0.00264
Pd2 0.00491 0.05500 -0.06027
Hg1 -0.00100 0.00052 0.00150
Hg2 0.00214 -0.00136 -0.00105
Hg3 0.00145 0.00110 -0.00051
Hg4 -0.00005 0.00150 -0.00173
Hg5 0.00391 -0.00053 0.00369
Hg6 -0.00012 0.00060 0.00148

Br4 moved by 0.01500 -0.00003 -0.00001
Na1 -0.00050 0.00026 0.00020
Na2 -0.00034 -0.00089 0.00068
Na3 0.00136 -0.00356 0.00349
Na4 0.00747 0.00350 0.00334
Na5 -0.00152 0.00005 -0.00023
Na6 -0.00012 -0.00027 -0.00044
Na7 -0.00066 0.00078 0.00036
Na8 0.01452 0.00749 -0.00217
Na9 0.00221 0.00004 -0.00086
Ca1 -0.00115 0.00041 -0.00173
Cu1 -0.00028 -0.00028 0.00068
Cu2 -0.01121 0.00889 -0.00239
Cu3 0.00060 0.00063 0.00004
Cu4 0.00020 -0.00077 0.00548
Cu5 -0.00159 -0.00012 0.00146
Cu6 -0.02074 0.01216 0.03081
Cu7 -0.00255 -0.00073 0.00280
Cu8 0.00020 -0.00046 -0.00068
Cu9 -0.00095 -0.00034 0.00061
Br1 0.00096 0.00014 -0.00030
Br2 0.00012 0.00035 -0.00021
Br3 0.00989 -0.05375 -0.01734
Br4 -0.04230 -0.01158 0.01261
Br5 0.00104 0.00244 0.00026
Br6 0.00022 0.00058 0.00163
Br7 0.00013 0.00057 0.00071
Br8 0.00026 -0.00186 0.00015
Br9 0.00091 -0.00085 -0.00026
Br10 0.00374 0.00108 -0.00088
Br11 -0.01829 0.02487 -0.01917
Br12 0.00478 0.00005 -0.00926
Br13 -0.00463 -0.01091 -0.00341
Br14 0.00563 -0.00771 -0.00404
Br15 0.00040 0.00111 0.00207
Br16 0.00136 -0.00105 0.00032
Br17 0.00252 -0.00236 0.00146
Br18 -0.00038 0.00156 -0.00180
Br19 -0.00030 0.00040 0.00481
Br20 0.00017 0.00037 -0.00064
Br21 -0.00077 0.00063 0.00031
Br22 0.01924 0.00988 0.00707
Br23 -0.00033 -0.00080 0.00036
Br24 -0.00021 0.00079 0.00174
Br25 0.00241 0.00104 -0.00154
Br26 -0.00094 0.00053 0.00020
Br27 0.00030 -0.00050 -0.00028
Br28 -0.00012 0.00082 -0.00256
Br29 -0.00110 0.00029 0.00227
Br30 0.00019 0.00002 -0.00036
Br31 0.00067 0.00090 -0.00018
Br32 -0.00087 -0.00044 -0.00069
Br33 0.00378 -0.00214 0.00230
Br34 -0.00071 -0.00044 -0.00073
Br35 0.00279 -0.00001 -0.00130
Br36 -0.00058 -0.00046 0.00101
Pd1 0.00120 -0.00138 -0.00122
Pd2 0.01429 0.01717 -0.00272
Hg1 -0.00118 0.00057 0.00139
Hg2 0.00135 -0.00071 0.00017
Hg3 0.00416 0.00099 -0.01713
Hg4 0.00113 0.00171 -0.00208
Hg5 0.00402 0.00126 0.00414
Hg6 0.00006 0.00002 0.00169

Br4 moved by -0.01500 0.00003 0.00001
Na1 -0.00041 0.00028 -0.00039
Na2 -0.00060 0.00013 0.00029
Na3 0.00124 -0.00330 0.00375
Na4 -0.01521 -0.00411 -0.00044
Na5 -0.00059 -0.00098 -0.00077
Na6 -0.00040 -0.00005 -0.00078
Na7 -0.00013 -0.00008 0.00123
Na8 -0.01199 -0.00585 0.00098
Na9 0.00188 0.00068 -0.00013
Ca1 0.00009 0.00154 0.00078
Cu1 -0.00036 -0.00044 0.00059
Cu2 -0.01124 0.00829 -0.00207
Cu3 0.00097 0.00082 0.00059
Cu4 0.00057 -0.00050 0.00559
Cu5 0.00026 0.00039 -0.00018
Cu6 -0.02056 0.01241 0.03101
Cu7 -0.00266 -0.00088 0.00281
Cu8 0.00113 -0.00031 -0.00148
Cu9 -0.00055 -0.00025 0.00049
Br1 0.00133 0.00021 0.00034
Br2 -0.00286 0.00022 0.00110
Br3 0.00968 -0.05391 -0.01734
Br4 0.04450 0.01192 -0.01309
Br5 0.00120 0.00256 0.00040
Br6 0.00015 0.00043 0.00165
Br7 -0.00047 0.00042 0.00074
Br8 0.00044 0.00023 -0.00035
Br9 0.00073 -0.00089 0.00009
Br10 0.00187 -0.00052 0.00021
Br11 -0.01855 0.02444 -0.01928
Br12 0.00500 0.00251 -0.01000
Br13 -0.00476 -0.01103 -0.00344
Br14 -0.00858 -0.00162 0.00325
Br15 0.00115 0.00159 0.00249
Br16 -0.00076 -0.00057 0.00085
Br17 -0.00045 -0.00236 -0.00028
Br18 -0.00278 -0.00512 0.00281
Br19 0.00075 -0.00075 -0.00380
Br20 -0.00044 0.00021 -0.00061
Br21 -0.00190 -0.00085 -0.00088
Br22 0.01928 0.01017 0.00708
Br23 0.00017 -0.00054 0.00042
Br24 -0.00069 0.00017 0.00185
Br25 0.00212 0.00104 -0.00161
Br26 -0.00144 0.00029 -0.00024
Br27 0.00012 -0.00039 0.00088
Br28 -0.00027 0.00086 -0.00261
Br29 -0.00254 -0.00409 -0.00212
Br30 -0.00020 -0.00003 -0.00095
Br31 0.00057 0.00089 -0.00016
Br32 -0.00099 -0.00060 -0.00099
Br33 -0.00238 0.00072 -0.00402
Br34 -0.00084 -0.00053 -0.00084
Br35 0.00278 -0.00001 -0.00125
Br36 -0.00083 -0.00031 0.00095
Pd1 0.00241 -0.00036 -0.00138
Pd2 0.01526 0.01693 -0.00217
Hg1 -0.00072 0.00020 0.00070
Hg2 0.00221 -0.00021 0.00031
Hg3 -0.00166 0.00196 0.01602
Hg4 -0.00139 0.00104 -0.00137
Hg5 0.00235 -0.00266 0.00409
Hg6 0.00000 0.00057 0.00068

Br4 moved by -0.00518 0.01408 0.00001
Na1 -0.00044 0.00027 -0.00007
Na2 -0.00059 -0.00076 0.00061
Na3 0.00132 -0.00347 0.00357
Na4 -0.00375 -0.00033 0.00145
Na5 -0.00068 -0.00061 -0.00065
Na6 -0.00028 -0.00013 -0.00059
Na7 -0.00027 0.00018 0.00099
Na8 0.00236 0.00121 -0.00070
Na9 0.00209 0.00010 -0.00069
Ca1 -0.00073 0.00197 -0.00051
Cu1 -0.00032 -0.00042 0.00053
Cu2 -0.01098 0.00851 -0.00187
Cu3 0.00082 0.00076 0.00043
Cu4 0.00036 -0.00064 0.00557
Cu5 -0.00024 0.00041 0.00015
Cu6 -0.02066 0.01217 0.03092
Cu7 -0.00263 -0.00098 0.00281
Cu8 0.00020 -0.00045 -0.00059
Cu9 -0.00067 -0.00029 0.00051
Br1 0.00107 0.00014 -0.00016
Br2 -0.00181 0.00023 0.00063
Br3 0.00982 -0.05381 -0.01738
Br4 0.00502 -0.01136 -0.00431
Br5 0.00112 0.00254 0.00038
Br6 0.00017 0.00051 0.00166
Br7 -0.00015 0.00043 0.00075
Br8 -0.00063 0.00188 -0.00028
Br9 0.00077 -0.00089 0.00002
Br10 0.00312 0.00052 -0.00055
Br11 -0.01838 0.02483 -0.01918
Br12 0.00377 0.00401 -0.00989
Br13 -0.00468 -0.01097 -0.00344
Br14 -0.00597 -0.00386 0.00162
Br15 0.00082 0.00146 0.00239
Br16 -0.00009 -0.00064 0.00079
Br17 0.00041 -0.00240 0.00025
Br18 0.00063 0.00064 -0.00161
Br19 0.00074 -0.00216 0.00017
Br20 -0.00006 0.00007 -0.00063
Br21 -0.00083 0.00032 -0.00003
Br22 0.01919 0.01027 0.00710
Br23 -0.00013 -0.00061 0.00021
Br24 -0.00034 0.00084 0.00177
Br25 0.00214 0.00123 -0.00161
Br26 -0.00122 0.00039 0.00011
Br27 0.00012 -0.00019 0.00044
Br28 -0.00015 0.00081 -0.00246
Br29 -0.00008 -0.00022 0.00177
Br30 -0.00001 -0.00010 -0.00073
Br31 0.00062 0.00085 -0.00015
Br32 -0.00093 -0.00042 -0.00079
Br33 -0.00133 -0.00057 -0.00255
Br34 -0.00075 -0.00045 -0.00082
Br35 0.00285 -0.00010 -0.00136
Br36 -0.00072 -0.00037 0.00095
Pd1 0.00195 -0.00070 -0.00135
Pd2 0.01465 0.01707 -0.00251
Hg1 -0.00092 0.00024 0.00087
Hg2 0.00151 -0.00047 0.00023
Hg3 0.00033 0.00455 0.00380
Hg4 0.00015 0.00063 -0.00098
Hg5 0.00342 -0.00189 0.00357
Hg6 -0.00010 0.00024 0.00145

Br4 moved by 0.00518 -0.01408 -0.00001
Na1 -0.00047 0.00028 -0.00012
Na2 -0.00034 0.00000 0.00036
Na3 0.00129 -0.00339 0.00366
Na4 -0.00306 0.00006 0.00156
Na5 -0.00143 -0.00031 -0.00035
Na6 -0.00024 -0.00020 -0.00063
Na7 -0.00052 0.00053 0.00059
Na8 -0.00072 -0.00012 -0.00041
Na9 0.00201 0.00062 -0.00030
Ca1 -0.00032 -0.00003 -0.00044
Cu1 -0.00031 -0.00030 0.00075
Cu2 -0.01147 0.00867 -0.00259
Cu3 0.00074 0.00068 0.00020
Cu4 0.00041 -0.00063 0.00550
Cu5 -0.00108 -0.00013 0.00113
Cu6 -0.02064 0.01240 0.03090
Cu7 -0.00258 -0.00064 0.00279
Cu8 0.00113 -0.00032 -0.00157
Cu9 -0.00083 -0.00030 0.00060
Br1 0.00122 0.00021 0.00020
Br2 -0.00092 0.00035 0.00026
Br3 0.00975 -0.05384 -0.01730
Br4 -0.00291 0.01185 0.00337
Br5 0.00112 0.00246 0.00028
Br6 0.00020 0.00051 0.00161
Br7 -0.00019 0.00056 0.00070
Br8 0.00129 -0.00341 0.00008
Br9 0.00087 -0.00084 -0.00019
Br10 0.00250 0.00006 -0.00012
Br11 -0.01845 0.02448 -0.01927
Br12 0.00607 -0.00157 -0.00936
Br13 -0.00470 -0.01097 -0.00341
Br14 0.00294 -0.00542 -0.00233
Br15 0.00073 0.00124 0.00217
Br16 0.00069 -0.00098 0.00038
Br17 0.00163 -0.00231 0.00091
Br18 -0.00378 -0.00421 0.00261
Br19 -0.00028 0.00181 0.00081
Br20 -0.00021 0.00050 -0.00062
Br21 -0.00183 -0.00054 -0.00054
Br22 0.01933 0.00978 0.00705
Br23 -0.00003 -0.00073 0.00057
Br24 -0.00056 0.00012 0.00182
Br25 0.00239 0.00085 -0.00155
Br26 -0.00117 0.00043 -0.00015
Br27 0.00030 -0.00069 0.00016
Br28 -0.00024 0.00087 -0.00271
Br29 -0.00358 -0.00359 -0.00163
Br30 -0.00001 0.00009 -0.00058
Br31 0.00062 0.00094 -0.00020
Br32 -0.00093 -0.00061 -0.00089
Br33 0.00276 -0.00088 0.00088
Br34 -0.00080 -0.00052 -0.00075
Br35 0.00272 0.00008 -0.00119
Br36 -0.00069 -0.00040 0.00102
Pd1 0.00166 -0.00105 -0.00126
Pd2 0.01489 0.01703 -0.00238
Hg1 -0.00098 0.00053 0.00122
Hg2 0.00205 -0.00045 0.00025
Hg3 0.00225 -0.00157 -0.00470
Hg4 -0.00040 0.00212 -0.00247
Hg5 0.00293 0.00048 0.00467
Hg6 0.00016 0.00035 0.00092

Br4 moved by -0.00391 -0.00588 0.01323
Na1 -0.00032 0.00040 -0.00086
Na2 -0.00027 0.00018 0.00089
Na3 0.00135 -0.00345 0.00339
Na4 -0.00406 -0.00023 0.00190
Na5 -0.00075 -0.00076 -0.00005
Na6 -0.00036 0.00001 -0.00109
Na7 -0.00029 0.00044 0.00067
Na8 -0.00823 -0.00379 0.00101
Na9 0.00210 0.00042 -0.00052
Ca1 -0.00045 0.00084 -0.00052
Cu1 -0.00039 -0.00055 0.00043
Cu2 -0.01139 0.00881 -0.00253
Cu3 0.00080 0.00061 -0.00003
Cu4 0.00044 -0.00043 0.00566
Cu5 -0.00026 -0.00027 0.00064
Cu6 -0.02057 0.01246 0.03120
Cu7 -0.00289 -0.00104 0.00280
Cu8 0.00109 -0.00028 -0.00170
Cu9 -0.00059 -0.00025 0.00015
Br1 0.00139 0.00012 0.00065
Br2 -0.00294 0.00016 0.00078
Br3 0.00973 -0.05379 -0.01757
Br4 0.02776 0.01062 -0.10375
Br5 0.00121 0.00266 0.00057
Br6 -0.00002 0.00038 0.00163
Br7 -0.00022 0.00044 0.00054
Br8 0.00085 -0.00120 -0.00110
Br9 0.00065 -0.00083 0.00016
Br10 0.00122 -0.00090 0.00018
Br11 -0.01858 0.02444 -0.01973
Br12 0.00603 0.00026 -0.01048
Br13 -0.00482 -0.01106 -0.00346
Br14 -0.00902 -0.00100 0.00091
Br15 0.00103 0.00158 0.00251
Br16 -0.00056 -0.00029 0.00090
Br17 0.00153 -0.00218 0.00060
Br18 -0.00581 -0.00934 0.00459
Br19 -0.00353 -0.00056 -0.00536
Br20 -0.00032 0.00028 -0.00058
Br21 -0.00057 0.00013 -0.00034
Br22 0.01947 0.01006 0.00693
Br23 0.00018 -0.00074 0.00055
Br24 -0.00079 -0.00006 0.00206
Br25 0.00212 0.00089 -0.00174
Br26 -0.00124 0.00049 0.00021
Br27 0.00021 -0.00038 0.00324
Br28 -0.00013 0.00086 -0.00222
Br29 -0.00085 -0.00070 -0.00098
Br30 -0.00002 -0.00001 -0.00041
Br31 0.00057 0.00098 0.00006
Br32 -0.00093 -0.00048 -0.00057
Br33 0.00293 -0.00110 -0.00096
Br34 -0.00085 -0.00059 -0.00059
Br35 0.00264 -0.00004 -0.00101
Br36 -0.00066 -0.00033 0.00100
Pd1 0.00210 -0.00079 -0.00063
Pd2 0.01559 0.01683 -0.00187
Hg1 -0.00073 -0.00026 -0.00004
Hg2 0.00137 -0.00049 0.00038
Hg3 -0.00114 0.00219 0.09954
Hg4 -0.00177 0.00202 -0.00094
Hg5 0.00176 -0.00249 0.00536
Hg6 0.00018 0.00111 -0.00044

Br4 moved by 0.00391 0.00588 -0.01323
Na1 -0.00059 0.00015 0.00066
Na2 -0.00066 -0.00094 0.00008
Na3 0.00125 -0.00340 0.00385
Na4 -0.00286 -0.00006 0.00109
Na5 -0.00136 -0.00016 -0.00094
Na6 -0.00017 -0.00033 -0.00013
Na7 -0.00051 0.00028 0.00091
Na8 0.01014 0.00500 -0.00207
Na9 0.00199 0.00030 -0.00047
Ca1 -0.00059 0.00110 -0.00044
Cu1 -0.00025 -0.00018 0.00084
Cu2 -0.01106 0.00837 -0.00193
Cu3 0.00077 0.00083 0.00065
Cu4 0.00032 -0.00084 0.00541
Cu5 -0.00106 0.00054 0.00065
Cu6 -0.02074 0.01211 0.03062
Cu7 -0.00233 -0.00058 0.00280
Cu8 0.00023 -0.00048 -0.00043
Cu9 -0.00091 -0.00034 0.00095
Br1 0.00090 0.00023 -0.00060
Br2 0.00020 0.00041 0.00011
Br3 0.00983 -0.05386 -0.01712
Br4 -0.02664 -0.00987 0.10965
Br5 0.00103 0.00234 0.00009
Br6 0.00039 0.00064 0.00165
Br7 -0.00012 0.00055 0.00091
Br8 -0.00015 -0.00045 0.00091
Br9 0.00098 -0.00091 -0.00033
Br10 0.00436 0.00145 -0.00084
Br11 -0.01825 0.02487 -0.01872
Br12 0.00377 0.00230 -0.00880
Br13 -0.00457 -0.01089 -0.00340
Br14 0.00613 -0.00834 -0.00163
Br15 0.00052 0.00111 0.00206
Br16 0.00115 -0.00132 0.00028
Br17 0.00049 -0.00253 0.00054
Br18 0.00279 0.00598 -0.00367
Br19 0.00405 0.00019 0.00630
Br20 0.00006 0.00029 -0.00066
Br21 -0.00211 -0.00036 -0.00024
Br22 0.01905 0.00999 0.00721
Br23 -0.00034 -0.00060 0.00022
Br24 -0.00010 0.00102 0.00154
Br25 0.00242 0.00119 -0.00142
Br26 -0.00114 0.00033 -0.00025
Br27 0.00020 -0.00050 -0.00255
Br28 -0.00025 0.00082 -0.00295
Br29 -0.00279 -0.00309 0.00116
Br30 0.00000 0.00000 -0.00090
Br31 0.00067 0.00081 -0.00041
Br32 -0.00094 -0.00055 -0.00111
Br33 -0.00149 -0.00036 -0.00067
Br34 -0.00070 -0.00038 -0.00098
Br35 0.00293 0.00003 -0.00154
Br36 -0.00075 -0.00044 0.00097
Pd1 0.00151 -0.00096 -0.00198
Pd2 0.01397 0.01726 -0.00301
Hg1 -0.00117 0.00102 0.00213
Hg2 0.00220 -0.00042 0.00010
Hg3 0.00430 0.00032 -0.10731
Hg4 0.00152 0.00074 -0.00252
Hg5 0.00459 0.00108 0.00288
Hg6 -0.00013 -0.00052 0.00281

Br5 moved by 0.01500 -0.00003 -0.00001
Na1 0.00084 -0.00304 -0.00272
Na2 -0.00058 -0.00050 0.00042
Na3 0.00084 -0.00313 0.00324
Na4 -0.00343 -0.00021 0.00140
Na5 -0.00104 -0.00030 -0.00071
Na6 -0.00025 0.00004 -0.00069
Na7 -0.00082 0.00031 0.00089
Na8 0.00084 0.00057 -0.00070
Na9 0.00109 -0.00072 -0.00008
Ca1 -0.00194 0.00159 0.00060
Cu1 0.01053 -0.01577 0.00315
Cu2 -0.01128 0.00858 -0.00216
Cu3 0.00021 0.00027 0.00024
Cu4 0.00019 -0.00042 0.00510
Cu5 -0.00026 0.00053 0.00097
Cu6 -0.02067 0.01222 0.03068
Cu7 0.01530 0.00769 0.03310
Cu8 0.00086 0.00008 -0.00121
Cu9 -0.00084 0.00016 0.00055
Br1 0.00093 -0.00082 -0.00023
Br2 -0.00109 0.00050 0.00118
Br3 0.00988 -0.05391 -0.01721
Br4 0.00095 0.00021 -0.00011
Br5 -0.09100 0.00317 -0.01636
Br6 0.00014 0.00033 0.00189
Br7 -0.00016 0.00052 0.00076
Br8 0.00022 -0.00098 -0.00009
Br9 0.00247 -0.00525 -0.00013
Br10 0.00284 0.00037 -0.00033
Br11 -0.01840 0.02459 -0.01848
Br12 0.00465 0.00131 -0.00976
Br13 -0.00466 -0.01091 -0.00337
Br14 -0.00195 -0.00500 -0.00053
Br15 0.00953 -0.00011 -0.00697
Br16 0.00297 0.00192 0.00330
Br17 0.00111 -0.00233 0.00058
Br18 -0.00192 -0.00197 0.00052
Br19 0.00013 -0.00033 0.00012
Br20 -0.00002 -0.00019 -0.00066
Br21 -0.00093 -0.00013 0.00021
Br22 0.01684 0.00962 0.00940
Br23 0.00142 0.00214 -0.00194
Br24 0.00667 -0.00277 0.00508
Br25 0.00285 0.00118 -0.00145
Br26 -0.00756 -0.00196 -0.00216
Br27 0.00339 -0.00229 -0.00211
Br28 0.00704 -0.00164 0.00154
Br29 -0.00137 -0.00202 -0.00026
Br30 0.00029 -0.00006 -0.00066
Br31 0.00203 0.00400 -0.00297
Br32 -0.00089 -0.00073 -0.00065
Br33 0.00099 -0.00054 -0.00086
Br34 -0.00019 -0.00025 -0.00074
Br35 0.00284 -0.00014 -0.00123
Br36 0.00062 0.00034 0.00224
Pd1 0.00137 -0.00081 -0.00181
Pd2 0.01467 0.01712 -0.00276
Hg1 0.03538 0.01606 -0.00990
Hg2 0.00159 0.00028 -0.00136
Hg3 0.00153 0.00174 -0.00035
Hg4 0.00049 0.00187 -0.00074
Hg5 0.00528 -0.00098 0.00600
Hg6 -0.00054 0.00090 0.00131

Br5 moved by -0.01500 0.00003 0.00001
Na1 -0.00177 0.00358 0.00252
Na2 -0.00035 -0.00025 0.00055
Na3 0.00175 -0.00373 0.00399
Na4 -0.00348 -0.00008 0.00159
Na5 -0.00106 -0.00062 -0.00029
Na6 -0.00027 -0.00036 -0.00053
Na7 0.00003 0.00041 0.00069
Na8 0.00089 0.00059 -0.00043
Na9 0.00300 0.00143 -0.00089
Ca1 0.00088 0.00036 -0.00154
Cu1 -0.01226 0.01673 -0.00192
Cu2 -0.01117 0.00860 -0.00230
Cu3 0.00135 0.00118 0.00039
Cu4 0.00057 -0.00083 0.00595
Cu5 -0.00105 -0.00024 0.00031
Cu6 -0.02063 0.01235 0.03115
Cu7 -0.02006 -0.00896 -0.02605
Cu8 0.00048 -0.00084 -0.00094
Cu9 -0.00065 -0.00076 0.00055
Br1 0.00135 0.00116 0.00027
Br2 -0.00163 0.00007 -0.00029
Br3 0.00969 -0.05374 -0.01748
Br4 0.00112 0.00027 -0.00024
Br5 0.09240 -0.00097 0.01616
Br6 0.00023 0.00069 0.00139
Br7 -0.00018 0.00047 0.00069
Br8 0.00048 -0.00065 -0.00011
Br9 -0.00086 0.00348 -0.00004
Br10 0.00279 0.00021 -0.00035
Br11 -0.01843 0.02472 -0.01996
Br12 0.00515 0.00125 -0.00951
Br13 -0.00472 -0.01104 -0.00349
Br14 -0.00109 -0.00431 -0.00015
Br15 -0.00817 0.00285 0.01175
Br16 -0.00239 -0.00348 -0.00208
Br17 0.00093 -0.00238 0.00057
Br18 -0.00123 -0.00157 0.00049
Br19 0.00038 -0.00001 0.00092
Br20 -0.00024 0.00075 -0.00059
Br21 -0.00174 -0.00009 -0.00079
Br22 0.02167 0.01043 0.00473
Br23 -0.00158 -0.00353 0.00274
Br24 -0.00743 0.00360 -0.00138
Br25 0.00169 0.00090 -0.00170
Br26 0.00506 0.00275 0.00206
Br27 -0.00284 0.00127 0.00254
Br28 -0.00760 0.00337 -0.00683
Br29 -0.00229 -0.00178 0.00043
Br30 -0.00030 0.00005 -0.00064
Br31 -0.00078 -0.00209 0.00251
Br32 -0.00097 -0.00031 -0.00103
Br33 0.00046 -0.00092 -0.00079
Br34 -0.00136 -0.00072 -0.00083
Br35 0.00273 0.00012 -0.00131
Br36 -0.00204 -0.00115 -0.00029
Pd1 0.00224 -0.00094 -0.00080
Pd2 0.01487 0.01699 -0.00213
Hg1 -0.03549 -0.01440 0.01157
Hg2 0.00197 -0.00120 0.00184
Hg3 0.00104 0.00118 -0.00120
Hg4 -0.00074 0.00088 -0.00271
Hg5 0.00107 -0.00042 0.00224
Hg6 0.00060 -0.00030 0.00105

Br5 moved by -0.00518 0.01408 0.00001
Na1 -0.00233 0.00388 0.00387
Na2 -0.00044 -0.00032 0.00044
Na3 0.00095 -0.00354 0.00368
Na4 -0.00347 -0.00021 0.00128
Na5 -0.00096 -0.00042 -0.00055
Na6 -0.00003 -0.00043 -0.00041
Na7 -0.00038 0.00019 0.00079
Na8 0.00084 0.00055 -0.00063
Na9 0.00241 0.00081 -0.00052
Ca1 -0.00149 0.00061 -0.00040
Cu1 -0.02388 0.02682 -0.00155
Cu2 -0.01126 0.00852 -0.00218
Cu3 0.00074 0.00067 0.00037
Cu4 0.00053 -0.00103 0.00583
Cu5 -0.00051 -0.00047 0.00023
Cu6 -0.02072 0.01234 0.03089
Cu7 -0.00030 -0.00378 0.00391
Cu8 0.00098 -0.00089 -0.00072
Cu9 -0.00086 -0.00098 0.00059
Br1 -0.00006 0.00220 -0.00008
Br2 -0.00122 0.00028 0.00080
Br3 0.00980 -0.05388 -0.01731
Br4 0.00101 0.00027 -0.00004
Br5 0.03618 -0.05074 -0.00601
Br6 -0.00013 0.00035 0.00161
Br7 -0.00016 0.00047 0.00082
Br8 0.00032 -0.00083 -0.00019
Br9 -0.00109 0.00996 0.00018
Br10 0.00290 0.00042 -0.00022
Br11 -0.01838 0.02465 -0.01939
Br12 0.00489 0.00125 -0.00973
Br13 -0.00462 -0.01095 -0.00345
Br14 -0.00168 -0.00464 -0.00019
Br15 -0.00614 0.00139 0.00781
Br16 0.00204 0.00387 0.00261
Br17 0.00099 -0.00234 0.00066
Br18 -0.00144 -0.00169 0.00041
Br19 0.00040 -0.00010 0.00053
Br20 -0.00031 0.00077 -0.00059
Br21 -0.00106 -0.00009 -0.00037
Br22 0.01922 0.00958 0.00663
Br23 0.00165 0.00144 -0.00093
Br24 -0.00496 0.00249 0.00046
Br25 0.00211 0.00108 -0.00168
Br26 -0.00059 0.00035 -0.00001
Br27 -0.00208 -0.00005 0.00149
Br28 -0.00469 0.00238 -0.00418
Br29 -0.00183 -0.00196 0.00030
Br30 0.00002 0.00023 -0.00068
Br31 0.00137 0.00347 -0.00340
Br32 -0.00087 -0.00056 -0.00082
Br33 0.00087 -0.00044 -0.00066
Br34 -0.00077 -0.00041 -0.00082
Br35 0.00277 0.00022 -0.00117
Br36 -0.00018 -0.00005 0.00137
Pd1 0.00179 -0.00085 -0.00137
Pd2 0.01463 0.01710 -0.00257
Hg1 0.00243 0.00132 0.00228
Hg2 0.00174 -0.00027 0.00028
Hg3 0.00134 0.00128 -0.00092
Hg4 -0.00013 0.00149 -0.00151
Hg5 0.00319 -0.00033 0.00378
Hg6 0.00090 -0.00046 0.00134

Br5 moved by 0.00518 -0.01408 -0.00001
Na1 0.00148 -0.00349 -0.00429
Na2 -0.00049 -0.00044 0.00053
Na3 0.00165 -0.00332 0.00357
Na4 -0.00344 -0.00008 0.00171
Na5 -0.00115 -0.00051 -0.00045
Na6 -0.00049 0.00011 -0.00080
Na7 -0.00041 0.00051 0.00079
Na8 0.00088 0.00061 -0.00050
Na9 0.00167 -0.00008 -0.00047
Ca1 0.00043 0.00132 -0.00056
Cu1 0.02069 -0.02514 0.00281
Cu2 -0.01119 0.00866 -0.00227
Cu3 0.00083 0.00076 0.00025
Cu4 0.00024 -0.00024 0.00523
Cu5 -0.00079 0.00076 0.00103
Cu6 -0.02058 0.01223 0.03093
Cu7 -0.00508 0.00209 0.00143
Cu8 0.00035 0.00013 -0.00145
Cu9 -0.00064 0.00039 0.00050
Br1 0.00239 -0.00193 0.00012
Br2 -0.00151 0.00030 0.00008
Br3 0.00976 -0.05377 -0.01738
Br4 0.00106 0.00021 -0.00031
Br5 -0.03091 0.05350 0.00709
Br6 0.00049 0.00065 0.00167
Br7 -0.00018 0.00052 0.00063
Br8 0.00038 -0.00080 -0.00001
Br9 0.00271 -0.01139 -0.00033
Br10 0.00272 0.00016 -0.00046
Br11 -0.01846 0.02466 -0.01906
Br12 0.00490 0.00131 -0.00954
Br13 -0.00476 -0.01099 -0.00341
Br14 -0.00136 -0.00468 -0.00049
Br15 0.00758 0.00127 -0.00318
Br16 -0.00145 -0.00547 -0.00142
Br17 0.00104 -0.00236 0.00050
Br18 -0.00171 -0.00186 0.00060
Br19 0.00011 -0.00024 0.00052
Br20 0.00004 -0.00020 -0.00065
Br21 -0.00158 -0.00013 -0.00020
Br22 0.01929 0.01048 0.00747
Br23 -0.00185 -0.00282 0.00173
Br24 0.00409 -0.00154 0.00316
Br25 0.00243 0.00101 -0.00148
Br26 -0.00174 0.00049 -0.00001
Br27 0.00255 -0.00085 -0.00095
Br28 0.00425 -0.00070 -0.00100
Br29 -0.00181 -0.00184 -0.00013
Br30 -0.00003 -0.00024 -0.00063
Br31 -0.00012 -0.00164 0.00301
Br32 -0.00099 -0.00048 -0.00086
Br33 0.00058 -0.00101 -0.00098
Br34 -0.00078 -0.00056 -0.00075
Br35 0.00280 -0.00024 -0.00139
Br36 -0.00124 -0.00073 0.00059
Pd1 0.00181 -0.00091 -0.00124
Pd2 0.01492 0.01700 -0.00233
Hg1 -0.00464 -0.00071 -0.00007
Hg2 0.00182 -0.00063 0.00016
Hg3 0.00123 0.00164 -0.00063
Hg4 -0.00012 0.00125 -0.00195
Hg5 0.00319 -0.00105 0.00448
Hg6 -0.00087 0.00105 0.00103

Br5 moved by -0.00391 -0.00588 0.01323
Na1 -0.00153 0.00362 0.00320
Na2 -0.00042 -0.00033 0.00032
Na3 0.00204 -0.00340 0.00394
Na4 -0.00344 -0.00028 0.00129
Na5 -0.00111 -0.00038 -0.00070
Na6 -0.00040 -0.00018 -0.00062
Na7 -0.00031 0.00042 0.00090
Na8 0.00087 0.00057 -0.00068
Na9 0.00219 0.00066 -0.00046
Ca1 -0.00029 0.00035 -0.00056
Cu1 0.00380 -0.00424 0.00075
Cu2 -0.01122 0.00858 -0.00248
Cu3 0.00088 0.00082 0.00038
Cu4 0.00029 -0.00021 0.00532
Cu5 -0.00071 -0.00008 0.00076
Cu6 -0.02144 0.01204 0.03067
Cu7 0.00620 0.00534 0.00763
Cu8 0.00051 -0.00012 -0.00107
Cu9 -0.00075 0.00017 0.00092
Br1 0.00142 -0.00006 -0.00020
Br2 -0.00112 0.00040 0.00149
Br3 0.00989 -0.05377 -0.01726
Br4 0.00102 0.00026 -0.00002
Br5 0.00929 0.01194 -0.03792
Br6 0.00045 0.00063 0.00163
Br7 -0.00015 0.00052 0.00074
Br8 0.00032 -0.00084 0.00011
Br9 0.00117 -0.00318 -0.00098
Br10 0.00281 0.00035 -0.00028
Br11 -0.01831 0.02460 -0.01908
Br12 0.00484 0.00129 -0.00913
Br13 -0.00484 -0.01101 -0.00326
Br14 -0.00142 -0.00432 -0.00028
Br15 -0.00443 0.00243 0.00675
Br16 0.00207 0.00049 0.00203
Br17 0.00102 -0.00240 0.00054
Br18 -0.00161 -0.00175 0.00052
Br19 0.00033 -0.00004 0.00067
Br20 -0.00016 0.00025 -0.00067
Br21 -0.00163 -0.00019 -0.00034
Br22 0.01989 0.00970 0.01516
Br23 -0.00270 -0.00453 0.00213
Br24 0.00369 -0.00097 0.00348
Br25 0.00239 0.00082 -0.00142
Br26 0.00244 0.00194 0.00089
Br27 -0.00268 0.00215 0.00201
Br28 0.00173 0.00091 -0.00223
Br29 -0.00201 -0.00172 0.00030
Br30 -0.00026 -0.00005 -0.00099
Br31 -0.00129 -0.00492 0.00490
Br32 -0.00092 -0.00052 -0.00087
Br33 0.00073 -0.00062 -0.00068
Br34 -0.00103 -0.00060 -0.00106
Br35 0.00274 0.00005 -0.00133
Br36 -0.00060 -0.00031 0.00106
Pd1 0.00163 -0.00094 -0.00123
Pd2 0.01483 0.01704 -0.00241
Hg1 -0.02105 -0.00740 0.00523
Hg2 0.00181 -0.00053 0.00041
Hg3 0.00133 0.00132 -0.00108
Hg4 0.00001 0.00149 -0.00206
Hg5 0.00296 -0.00110 0.00292
Hg6 0.00023 -0.00017 0.00228

Br5 moved by 0.00391 0.00588 -0.01323
Na1 0.00062 -0.00315 -0.00339
Na2 -0.00051 -0.00043 0.00065
Na3 0.00055 -0.00345 0.00329
Na4 -0.00347 -0.00001 0.00169
Na5 -0.00099 -0.00054 -0.00029
Na6 -0.00012 -0.00014 -0.00060
Na7 -0.00048 0.00029 0.00068
Na8 0.00085 0.00058 -0.00046
Na9 0.00190 0.00006 -0.00052
Ca1 -0.00076 0.00160 -0.00038
Cu1 -0.00436 0.00338 0.00060
Cu2 -0.01123 0.00859 -0.00198
Cu3 0.00069 0.00063 0.00024
Cu4 0.00048 -0.00107 0.00575
Cu5 -0.00062 0.00037 0.00050
Cu6 -0.01988 0.01253 0.03115
Cu7 -0.01094 -0.00665 -0.00174
Cu8 0.00081 -0.00064 -0.00109
Cu9 -0.00075 -0.00076 0.00017
Br1 0.00088 0.00041 0.00024
Br2 -0.00160 0.00017 -0.00065
Br3 0.00968 -0.05388 -0.01743
Br4 0.00105 0.00022 -0.00032
Br5 -0.00820 -0.00713 0.03804
Br6 -0.00008 0.00038 0.00165
Br7 -0.00019 0.00047 0.00071
Br8 0.00038 -0.00079 -0.00031
Br9 0.00048 0.00142 0.00082
Br10 0.00281 0.00023 -0.00040
Br11 -0.01853 0.02471 -0.01938
Br12 0.00495 0.00127 -0.01013
Br13 -0.00454 -0.01094 -0.00359
Br14 -0.00161 -0.00499 -0.00041
Br15 0.00591 0.00030 -0.00217
Br16 -0.00147 -0.00213 -0.00087
Br17 0.00101 -0.00231 0.00061
Br18 -0.00154 -0.00179 0.00049
Br19 0.00018 -0.00030 0.00038
Br20 -0.00010 0.00032 -0.00057
Br21 -0.00104 -0.00004 -0.00023
Br22 0.01866 0.01035 -0.00084
Br23 0.00245 0.00304 -0.00132
Br24 -0.00456 0.00193 0.00011
Br25 0.00214 0.00126 -0.00174
Br26 -0.00486 -0.00114 -0.00094
Br27 0.00313 -0.00308 -0.00147
Br28 -0.00208 0.00075 -0.00292
Br29 -0.00164 -0.00208 -0.00014
Br30 0.00025 0.00004 -0.00032
Br31 0.00257 0.00687 -0.00538
Br32 -0.00094 -0.00051 -0.00081
Br33 0.00072 -0.00084 -0.00096
Br34 -0.00053 -0.00036 -0.00052
Br35 0.00283 -0.00007 -0.00122
Br36 -0.00081 -0.00046 0.00091
Pd1 0.00197 -0.00081 -0.00138
Pd2 0.01470 0.01706 -0.00249
Hg1 0.01978 0.00836 -0.00298
Hg2 0.00175 -0.00038 0.00007
Hg3 0.00124 0.00160 -0.00047
Hg4 -0.00026 0.00126 -0.00139
Hg5 0.00339 -0.00030 0.00531
Hg6 -0.00017 0.00075 0.00009

Br6 moved by 0.01500 -0.00003 -0.00001
Na1 -0.00039 0.00044 -0.00029
Na2 0.00190 -0.00384 0.00444
Na3 0.00063 -0.00401 0.00346
Na4 -0.00333 0.00007 0.00161
Na5 -0.00056 0.00002 -0.00060
Na6 0.00131 -0.00369 -0.00478
Na7 -0.00033 0.00048 0.00101
Na8 0.00051 0.00061 -0.00040
Na9 0.00210 0.00020 -0.00026
Ca1 -0.00056 0.00107 -0.00036
Cu1 -0.00015 0.00003 0.00087
Cu2 -0.01189 0.00826 -0.00246
Cu3 0.00021 0.00041 0.00008
Cu4 0.00138 -0.00058 0.00510
Cu5 -0.00086 0.00010 0.00039
Cu6 -0.02145 0.01254 0.03117
Cu7 -0.00274 -0.00076 0.00279
Cu8 0.00062 -0.00052 -0.00106
Cu9 -0.00091 -0.00049 -0.00009
Br1 0.00106 0.00025 0.00015
Br2 -0.00157 -0.00120 0.00065
Br3 0.00982 -0.05381 -0.01719
Br4 0.00107 0.00024 -0.00040
Br5 0.00108 0.00215 0.00047
Br6 -0.08294 -0.01841 0.00728
Br7 -0.00063 0.00356 0.00359
Br8 0.00159 -0.00093 -0.00162
Br9 0.00095 -0.00094 0.00043
Br10 0.00260 -0.00057 -0.00035
Br11 -0.01491 0.02210 -0.01210
Br12 0.00702 0.00266 -0.01147
Br13 -0.00450 -0.01089 -0.00350
Br14 -0.00134 -0.00445 -0.00046
Br15 0.00073 0.00129 0.00165
Br16 0.00036 -0.00093 0.00063
Br17 0.00120 -0.00219 0.00066
Br18 -0.00110 -0.00171 0.00037
Br19 0.00030 -0.00019 0.00045
Br20 -0.00023 0.00020 -0.00071
Br21 -0.01105 -0.00215 -0.00109
Br22 0.02013 0.01002 0.00700
Br23 -0.00003 -0.00066 0.00027
Br24 -0.00040 0.00037 0.00231
Br25 0.00144 0.00103 -0.00308
Br26 -0.00079 0.00036 0.00033
Br27 0.00028 -0.00056 0.00053
Br28 0.00049 0.00551 -0.00929
Br29 -0.00193 -0.00190 -0.00002
Br30 0.00021 0.00006 -0.00061
Br31 0.00280 -0.00011 0.00186
Br32 0.00300 -0.00438 -0.00452
Br33 0.00069 -0.00101 -0.00103
Br34 -0.00016 -0.00002 -0.00070
Br35 0.00335 0.00101 -0.00041
Br36 -0.00059 -0.00040 0.00104
Pd1 0.00217 -0.00060 -0.00142
Pd2 0.01457 0.01738 -0.00272
Hg1 -0.00122 0.00146 -0.00026
Hg2 0.07765 0.02608 -0.00269
Hg3 0.00119 0.00146 -0.00041
Hg4 -0.00055 0.00124 -0.00048
Hg5 0.00265 -0.00047 0.00603
Hg6 0.00005 -0.00029 0.00020

Br6 moved by -0.01500 0.00003 0.00001
Na1 -0.00053 0.00010 0.00010
Na2 -0.00279 0.00308 -0.00347
Na3 0.00197 -0.00286 0.00377
Na4 -0.00357 -0.00035 0.00137
Na5 -0.00154 -0.00096 -0.00042
Na6 -0.00178 0.00333 0.00354
Na7 -0.00046 0.00023 0.00057
Na8 0.00121 0.00055 -0.00073
Na9 0.00200 0.00052 -0.00073
Ca1 -0.00049 0.00087 -0.00059
Cu1 -0.00049 -0.00076 0.00040
Cu2 -0.01056 0.00891 -0.00200
Cu3 0.00135 0.00105 0.00055
Cu4 -0.00062 -0.00069 0.00597
Cu5 -0.00046 0.00018 0.00088
Cu6 -0.01985 0.01202 0.03064
Cu7 -0.00247 -0.00086 0.00281
Cu8 0.00070 -0.00024 -0.00109
Cu9 -0.00058 -0.00011 0.00119
Br1 0.00122 0.00011 -0.00012
Br2 -0.00115 0.00177 0.00024
Br3 0.00975 -0.05384 -0.01750
Br4 0.00099 0.00024 0.00005
Br5 0.00117 0.00284 0.00019
Br6 0.08782 0.02166 -0.00437
Br7 0.00031 -0.00261 -0.00217
Br8 -0.00085 -0.00072 0.00138
Br9 0.00069 -0.00080 -0.00060
Br10 0.00304 0.00114 -0.00033
Br11 -0.02199 0.02725 -0.02648
Br12 0.00279 -0.00007 -0.00782
Br13 -0.00487 -0.01105 -0.00336
Br14 -0.00169 -0.00485 -0.00023
Br15 0.00082 0.00140 0.00291
Br16 0.00024 -0.00069 0.00054
Br17 0.00084 -0.00252 0.00050
Br18 -0.00205 -0.00184 0.00064
Br19 0.00021 -0.00015 0.00060
Br20 -0.00003 0.00037 -0.00054
Br21 0.00837 0.00188 0.00053
Br22 0.01840 0.01003 0.00715
Br23 -0.00014 -0.00069 0.00050
Br24 -0.00049 0.00059 0.00128
Br25 0.00309 0.00105 -0.00006
Br26 -0.00158 0.00046 -0.00037
Br27 0.00014 -0.00033 0.00005
Br28 -0.00086 -0.00389 0.00420
Br29 -0.00172 -0.00190 0.00019
Br30 -0.00023 -0.00007 -0.00070
Br31 -0.00148 0.00186 -0.00214
Br32 -0.00495 0.00345 0.00292
Br33 0.00076 -0.00044 -0.00061
Br34 -0.00138 -0.00094 -0.00087
Br35 0.00223 -0.00101 -0.00212
Br36 -0.00082 -0.00038 0.00092
Pd1 0.00144 -0.00114 -0.00120
Pd2 0.01496 0.01672 -0.00216
Hg1 -0.00069 -0.00066 0.00234
Hg2 -0.07869 -0.02916 0.00354
Hg3 0.00138 0.00147 -0.00114
Hg4 0.00030 0.00151 -0.00296
Hg5 0.00370 -0.00092 0.00222
Hg6 0.00001 0.00086 0.00217

Br6 moved by -0.00518 0.01408 0.00001
Na1 -0.00024 -0.00027 -0.00024
Na2 -0.00255 0.00499 -0.00439
Na3 0.00163 -0.00306 0.00360
Na4 -0.00330 -0.00075 0.00168
Na5 -0.00258 0.00387 0.00399
Na6 -0.00237 0.00656 0.00634
Na7 -0.00038 0.00029 0.00070
Na8 0.00036 0.00066 -0.00057
Na9 0.00192 0.00046 -0.00041
Ca1 -0.00045 0.00085 -0.00054
Cu1 -0.00006 -0.00015 0.00102
Cu2 -0.01143 0.00858 -0.00218
Cu3 0.00067 0.00025 0.00020
Cu4 -0.00004 -0.00048 0.00574
Cu5 -0.00068 0.00008 0.00050
Cu6 -0.02045 0.01209 0.03102
Cu7 -0.00255 -0.00081 0.00289
Cu8 0.00054 -0.00037 -0.00123
Cu9 -0.00081 -0.00012 0.00052
Br1 0.00135 0.00036 0.00030
Br2 -0.00189 0.00294 0.00037
Br3 0.00975 -0.05351 -0.01746
Br4 0.00109 0.00027 -0.00020
Br5 0.00097 0.00241 0.00027
Br6 0.01068 -0.03098 -0.00574
Br7 0.00113 0.00469 0.00305
Br8 -0.00012 -0.00086 0.00015
Br9 0.00091 -0.00100 0.00016
Br10 0.00045 0.00442 -0.00026
Br11 -0.01996 0.02418 -0.02125
Br12 0.00553 0.00177 -0.01010
Br13 -0.00472 -0.01113 -0.00342
Br14 -0.00138 -0.00452 -0.00028
Br15 0.00061 0.00131 0.00199
Br16 0.00032 -0.00085 0.00056
Br17 0.00120 -0.00236 0.00064
Br18 -0.00165 -0.00182 0.00055
Br19 0.00026 -0.00012 0.00057
Br20 -0.00005 0.00031 -0.00057
Br21 -0.00199 -0.00192 -0.00055
Br22 0.01907 0.01004 0.00700
Br23 -0.00011 -0.00069 0.00040
Br24 -0.00044 0.00054 0.00165
Br25 0.00255 0.00065 -0.00120
Br26 -0.00116 0.00039 0.00000
Br27 0.00022 -0.00036 0.00036
Br28 0.00080 0.00284 -0.00623
Br29 -0.00182 -0.00177 -0.00018
Br30 -0.00007 -0.00001 -0.00053
Br31 -0.00028 0.00093 -0.00050
Br32 -0.00400 0.00115 0.00067
Br33 0.00058 -0.00054 -0.00059
Br34 -0.00052 -0.00031 -0.00068
Br35 0.00323 0.00044 -0.00102
Br36 -0.00091 -0.00009 0.00090
Pd1 0.00151 -0.00166 -0.00089
Pd2 0.01577 0.01676 -0.00205
Hg1 -0.00087 0.00038 0.00098
Hg2 0.00246 0.00300 0.00172
Hg3 0.00118 0.00143 -0.00084
Hg4 0.00002 0.00142 -0.00193
Hg5 0.00334 -0.00077 0.00464
Hg6 -0.00029 -0.00001 0.00090

Br6 moved by 0.00518 -0.01408 -0.00001
Na1 -0.00067 0.00081 0.00004
Na2 0.00158 -0.00556 0.00506
Na3 0.00098 -0.00380 0.00364
Na4 -0.00361 0.00046 0.00132
Na5 0.00058 -0.00497 -0.00527
Na6 0.00181 -0.00665 -0.00719
Na7 -0.00041 0.00042 0.00088
Na8 0.00136 0.00049 -0.00056
Na9 0.00217 0.00026 -0.00057
Ca1 -0.00060 0.00109 -0.00040
Cu1 -0.00057 -0.00057 0.00026
Cu2 -0.01102 0.00860 -0.00228
Cu3 0.00089 0.00120 0.00042
Cu4 0.00081 -0.00080 0.00533
Cu5 -0.00064 0.00020 0.00077
Cu6 -0.02086 0.01249 0.03080
Cu7 -0.00267 -0.00080 0.00271
Cu8 0.00079 -0.00040 -0.00093
Cu9 -0.00069 -0.00048 0.00059
Br1 0.00094 -0.00001 -0.00026
Br2 -0.00081 -0.00246 0.00051
Br3 0.00982 -0.05414 -0.01722
Br4 0.00098 0.00021 -0.00014
Br5 0.00128 0.00259 0.00038
Br6 -0.01065 0.03159 0.00925
Br7 -0.00150 -0.00373 -0.00162
Br8 0.00082 -0.00078 -0.00035
Br9 0.00072 -0.00074 -0.00034
Br10 0.00511 -0.00370 -0.00042
Br11 -0.01687 0.02510 -0.01717
Br12 0.00427 0.00080 -0.00917
Br13 -0.00467 -0.01081 -0.00343
Br14 -0.00165 -0.00479 -0.00041
Br15 0.00094 0.00138 0.00257
Br16 0.00028 -0.00078 0.00062
Br17 0.00084 -0.00235 0.00051
Br18 -0.00149 -0.00172 0.00046
Br19 0.00025 -0.00022 0.00048
Br20 -0.00022 0.00026 -0.00068
Br21 -0.00078 0.00167 -0.00003
Br22 0.01946 0.01001 0.00714
Br23 -0.00005 -0.00066 0.00037
Br24 -0.00046 0.00042 0.00195
Br25 0.00199 0.00143 -0.00195
Br26 -0.00123 0.00043 -0.00004
Br27 0.00019 -0.00052 0.00021
Br28 -0.00120 -0.00113 0.00103
Br29 -0.00183 -0.00203 0.00035
Br30 0.00006 0.00000 -0.00078
Br31 0.00153 0.00086 0.00017
Br32 0.00210 -0.00219 -0.00235
Br33 0.00087 -0.00092 -0.00106
Br34 -0.00102 -0.00065 -0.00090
Br35 0.00234 -0.00045 -0.00152
Br36 -0.00050 -0.00068 0.00106
Pd1 0.00210 -0.00009 -0.00173
Pd2 0.01378 0.01735 -0.00284
Hg1 -0.00104 0.00040 0.00111
Hg2 0.00157 -0.00376 -0.00127
Hg3 0.00139 0.00149 -0.00070
Hg4 -0.00027 0.00133 -0.00152
Hg5 0.00302 -0.00062 0.00360
Hg6 0.00035 0.00059 0.00147

Br6 moved by -0.00391 -0.00588 0.01323
Na1 -0.00054 0.00036 0.00015
Na2 0.00085 -0.00454 0.00604
Na3 0.00170 -0.00311 0.00378
Na4 -0.00357 -0.00008 0.00148
Na5 -0.00198 0.00065 0.00167
Na6 -0.00202 0.00430 0.00465
Na7 -0.00041 0.00003 0.00034
Na8 0.00098 0.00043 -0.00058
Na9 0.00204 0.00071 -0.00107
Ca1 -0.00062 0.00094 -0.00088
Cu1 -0.00085 -0.00037 -0.00023
Cu2 -0.01088 0.00878 -0.00184
Cu3 0.00140 0.00176 0.00072
Cu4 -0.00028 -0.00117 0.00492
Cu5 -0.00085 -0.00003 0.00022
Cu6 -0.02092 0.01276 0.03083
Cu7 -0.00268 -0.00072 0.00263
Cu8 0.00064 -0.00036 -0.00118
Cu9 -0.00101 -0.00031 0.00092
Br1 0.00122 0.00027 0.00004
Br2 -0.00085 0.00000 0.00019
Br3 0.00984 -0.05373 -0.01755
Br4 0.00098 0.00025 -0.00008
Br5 0.00142 0.00273 0.00037
Br6 0.03595 0.01649 -0.02583
Br7 0.00043 0.00012 -0.00087
Br8 -0.00044 -0.00077 0.00069
Br9 0.00134 -0.00076 0.00082
Br10 0.00374 -0.00108 -0.00085
Br11 -0.01593 0.02489 -0.01891
Br12 0.00314 0.00007 -0.00850
Br13 -0.00471 -0.01099 -0.00345
Br14 -0.00160 -0.00467 -0.00013
Br15 0.00101 0.00135 0.00304
Br16 0.00045 -0.00082 0.00069
Br17 0.00090 -0.00251 0.00054
Br18 -0.00172 -0.00162 0.00068
Br19 0.00024 -0.00015 0.00073
Br20 -0.00004 0.00055 -0.00036
Br21 0.00424 0.00168 -0.00115
Br22 0.01938 0.00981 0.00731
Br23 -0.00017 -0.00065 0.00060
Br24 -0.00031 0.00045 0.00196
Br25 0.00248 0.00130 0.00185
Br26 -0.00148 0.00037 -0.00013
Br27 0.00016 -0.00037 0.00008
Br28 -0.00204 -0.00596 0.00564
Br29 -0.00174 -0.00223 0.00043
Br30 -0.00008 -0.00002 -0.00059
Br31 0.00093 0.00116 -0.00073
Br32 -0.00392 0.00217 0.00078
Br33 0.00069 -0.00045 -0.00063
Br34 -0.00144 -0.00098 -0.00057
Br35 0.00279 -0.00032 -0.00173
Br36 -0.00081 -0.00044 0.00077
Pd1 0.00180 -0.00089 -0.00090
Pd2 0.01448 0.01679 -0.00193
Hg1 -0.00090 -0.00001 0.00164
Hg2 -0.03537 -0.01351 0.00279
Hg3 0.00137 0.00133 -0.00110
Hg4 0.00023 0.00138 -0.00249
Hg5 0.00309 -0.00065 0.00272
Hg6 0.00022 0.00040 0.00159

Br6 moved by 0.00391 0.00588 -0.01323
Na1 -0.00037 0.00019 -0.00033
Na2 -0.00191 0.00418 -0.00548
Na3 0.00091 -0.00375 0.00345
Na4 -0.00334 -0.00021 0.00150
Na5 -0.00009 -0.00164 -0.00272
Na6 0.00150 -0.00450 -0.00583
Na7 -0.00039 0.00068 0.00125
Na8 0.00074 0.00073 -0.00055
Na9 0.00205 0.00001 0.00009
Ca1 -0.00043 0.00101 -0.00006
Cu1 0.00020 -0.00036 0.00151
Cu2 -0.01157 0.00840 -0.00262
Cu3 0.00016 -0.00029 -0.00008
Cu4 0.00106 -0.00009 0.00615
Cu5 -0.00048 0.00032 0.00104
Cu6 -0.02039 0.01181 0.03099
Cu7 -0.00253 -0.00089 0.00298
Cu8 0.00069 -0.00041 -0.00097
Cu9 -0.00049 -0.00028 0.00019
Br1 0.00107 0.00009 0.00000
Br2 -0.00187 0.00058 0.00070
Br3 0.00973 -0.05392 -0.01714
Br4 0.00108 0.00023 -0.00027
Br5 0.00082 0.00227 0.00028
Br6 -0.03452 -0.01563 0.02973
Br7 -0.00077 0.00089 0.00234
Br8 0.00116 -0.00087 -0.00090
Br9 0.00030 -0.00098 -0.00097
Br10 0.00188 0.00166 0.00019
Br11 -0.02092 0.02440 -0.01952
Br12 0.00669 0.00253 -0.01079
Br13 -0.00467 -0.01095 -0.00341
Br14 -0.00144 -0.00464 -0.00055
Br15 0.00054 0.00134 0.00152
Br16 0.00015 -0.00080 0.00048
Br17 0.00114 -0.00220 0.00061
Br18 -0.00142 -0.00192 0.00033
Br19 0.00027 -0.00019 0.00031
Br20 -0.00023 0.00001 -0.00089
Br21 -0.00697 -0.00191 0.00054
Br22 0.01915 0.01023 0.00683
Br23 0.00001 -0.00069 0.00017
Br24 -0.00059 0.00050 0.00164
Br25 0.00205 0.00077 -0.00509
Br26 -0.00091 0.00044 0.00009
Br27 0.00026 -0.00051 0.00049
Br28 0.00160 0.00751 -0.01068
Br29 -0.00191 -0.00157 -0.00027
Br30 0.00007 0.00001 -0.00072
Br31 0.00030 0.00063 0.00038
Br32 0.00203 -0.00319 -0.00247
Br33 0.00076 -0.00100 -0.00101
Br34 -0.00012 0.00001 -0.00100
Br35 0.00278 0.00030 -0.00081
Br36 -0.00059 -0.00033 0.00120
Pd1 0.00180 -0.00086 -0.00171
Pd2 0.01505 0.01731 -0.00296
Hg1 -0.00100 0.00078 0.00047
Hg2 0.03809 0.01238 -0.00258
Hg3 0.00120 0.00159 -0.00045
Hg4 -0.00048 0.00137 -0.00096
Hg5 0.00327 -0.00074 0.00553
Hg6 -0.00016 0.00017 0.00079

Br7 moved by 0.01500 -0.00003 -0.00001
Na1 -0.00072 0.00039 -0.00029
Na2 -0.00035 -0.00039 0.00051
Na3 0.00110 -0.00287 0.00404
Na4 -0.00378 0.00006 0.00135
Na5 0.01064 0.00559 -0.00110
Na6 -0.00017 -0.00015 -0.00070
Na7 -0.00028 0.00028 0.00091
Na8 0.02065 0.00237 0.00004
Na9 0.00206 0.00026 -0.00043
Ca1 -0.00063 0.00147 -0.00009
Cu1 -0.00029 -0.00035 0.00067
Cu2 -0.01131 0.00756 -0.00235
Cu3 0.00075 0.00081 0.00097
Cu4 0.00094 -0.00027 0.00499
Cu5 -0.00041 0.00015 0.00041
Cu6 -0.02090 0.01268 0.03108
Cu7 -0.00260 -0.00077 0.00277
Cu8 0.00078 -0.00032 -0.00121
Cu9 -0.00066 -0.00022 0.00059
Br1 0.00115 0.00020 0.00010
Br2 0.00480 -0.00523 0.00965
Br3 0.00996 -0.05469 -0.01761
Br4 0.00134 0.00038 -0.00008
Br5 0.00113 0.00252 0.00035
Br6 -0.00030 0.00171 0.00272
Br7 -0.06659 -0.00128 -0.01386
Br8 0.00061 -0.00074 -0.00004
Br9 0.00081 -0.00090 -0.00002
Br10 0.00291 0.00030 -0.00038
Br11 -0.01782 0.02293 -0.01881
Br12 0.00495 0.00132 -0.00979
Br13 -0.00474 -0.01082 -0.00343
Br14 -0.00052 -0.00290 0.00084
Br15 0.00090 0.00150 0.00233
Br16 0.00021 -0.00084 0.00061
Br17 0.00005 0.00335 -0.00471
Br18 -0.00122 -0.00199 0.00095
Br19 0.00046 -0.00019 0.00054
Br20 -0.00022 0.00028 0.00002
Br21 0.00240 -0.00202 -0.00292
Br22 0.01929 0.01003 0.00706
Br23 0.00002 -0.00062 0.00052
Br24 -0.00050 0.00051 0.00187
Br25 0.00211 0.00133 -0.00184
Br26 -0.00113 0.00039 -0.00020
Br27 0.00019 -0.00029 0.00025
Br28 -0.00035 0.00090 -0.00293
Br29 -0.00176 -0.00197 0.00009
Br30 -0.00005 -0.00012 -0.00070
Br31 0.00077 0.00084 -0.00034
Br32 -0.00087 -0.00097 -0.00094
Br33 0.00226 -0.00128 -0.00219
Br34 -0.00077 -0.00043 -0.00094
Br35 0.00281 0.00010 -0.00139
Br36 -0.00417 -0.00246 0.00291
Pd1 0.02712 -0.00416 0.00865
Pd2 0.01468 0.01714 -0.00253
Hg1 -0.00111 0.00029 0.00115
Hg2 0.00312 -0.00001 0.00021
Hg3 0.00065 0.00147 -0.00103
Hg4 -0.00060 0.00129 -0.00183
Hg5 0.00296 -0.00134 0.00434
Hg6 0.00022 0.00022 0.00118

Br7 moved by -0.01500 0.00003 0.00001
Na1 -0.00019 0.00016 0.00010
Na2 -0.00059 -0.00037 0.00045
Na3 0.00150 -0.00399 0.00319
Na4 -0.00312 -0.00035 0.00163
Na5 -0.01206 -0.00610 0.00006
Na6 -0.00035 -0.00018 -0.00052
Na7 -0.00051 0.00043 0.00068
Na8 -0.02027 -0.00138 -0.00126
Na9 0.00203 0.00046 -0.00055
Ca1 -0.00042 0.00048 -0.00086
Cu1 -0.00034 -0.00037 0.00062
Cu2 -0.01114 0.00964 -0.00211
Cu3 0.00083 0.00063 -0.00037
Cu4 -0.00017 -0.00102 0.00608
Cu5 -0.00091 0.00014 0.00085
Cu6 -0.02041 0.01188 0.03074
Cu7 -0.00260 -0.00084 0.00283
Cu8 0.00055 -0.00045 -0.00094
Cu9 -0.00084 -0.00038 0.00052
Br1 0.00114 0.00016 -0.00006
Br2 -0.00727 0.00567 -0.00847
Br3 0.00961 -0.05295 -0.01706
Br4 0.00073 0.00010 -0.00027
Br5 0.00111 0.00248 0.00030
Br6 0.00064 -0.00072 0.00055
Br7 0.06678 0.00216 0.01508
Br8 0.00009 -0.00090 -0.00015
Br9 0.00083 -0.00084 -0.00015
Br10 0.00271 0.00029 -0.00029
Br11 -0.01903 0.02641 -0.01964
Br12 0.00484 0.00124 -0.00947
Br13 -0.00464 -0.01113 -0.00343
Br14 -0.00253 -0.00644 -0.00154
Br15 0.00065 0.00119 0.00223
Br16 0.00039 -0.00079 0.00057
Br17 0.00193 -0.00816 0.00593
Br18 -0.00194 -0.00155 0.00006
Br19 0.00005 -0.00015 0.00050
Br20 -0.00005 0.00029 -0.00129
Br21 -0.00513 0.00183 0.00240
Br22 0.01924 0.01002 0.00708
Br23 -0.00019 -0.00073 0.00025
Br24 -0.00040 0.00045 0.00172
Br25 0.00242 0.00075 -0.00131
Br26 -0.00125 0.00043 0.00015
Br27 0.00023 -0.00060 0.00033
Br28 -0.00004 0.00078 -0.00226
Br29 -0.00189 -0.00183 0.00008
Br30 0.00003 0.00012 -0.00061
Br31 0.00047 0.00095 0.00000
Br32 -0.00099 -0.00007 -0.00074
Br33 -0.00077 -0.00018 0.00051
Br34 -0.00079 -0.00054 -0.00063
Br35 0.00276 -0.00012 -0.00116
Br36 0.00272 0.00166 -0.00091
Pd1 -0.02349 0.00247 -0.01127
Pd2 0.01486 0.01697 -0.00237
Hg1 -0.00079 0.00049 0.00096
Hg2 0.00045 -0.00087 0.00028
Hg3 0.00192 0.00145 -0.00052
Hg4 0.00035 0.00146 -0.00163
Hg5 0.00340 -0.00005 0.00390
Hg6 -0.00016 0.00035 0.00121

Br7 moved by -0.00518 0.01408 0.00001
Na1 0.00017 0.00042 -0.00020
Na2 -0.00051 -0.00105 0.00083
Na3 0.00158 -0.00411 0.00312
Na4 -0.00315 -0.00023 0.00158
Na5 0.00009 0.00042 -0.00036
Na6 -0.00018 -0.00077 -0.00122
Na7 -0.00055 0.00042 0.00101
Na8 -0.00364 0.00007 -0.00070
Na9 0.00210 0.00037 -0.00032
Ca1 -0.00038 0.00071 -0.00057
Cu1 -0.00029 -0.00035 0.00050
Cu2 -0.01138 0.00915 -0.00254
Cu3 0.00175 0.00029 -0.00122
Cu4 0.00042 -0.00175 0.00778
Cu5 -0.00066 0.00040 0.00041
Cu6 -0.01998 0.01116 0.03060
Cu7 -0.00266 -0.00084 0.00287
Cu8 0.00074 -0.00053 -0.00095
Cu9 -0.00085 -0.00040 0.00048
Br1 0.00107 0.00020 -0.00009
Br2 -0.00433 0.00029 -0.00239
Br3 0.00922 -0.05102 -0.01652
Br4 0.00100 0.00015 -0.00027
Br5 0.00115 0.00248 0.00035
Br6 0.00330 0.00541 0.00408
Br7 0.02103 -0.04716 0.03786
Br8 0.00038 -0.00084 -0.00037
Br9 0.00087 -0.00090 0.00003
Br10 0.00242 0.00041 -0.00026
Br11 -0.02070 0.02933 -0.02025
Br12 0.00512 0.00141 -0.00963
Br13 -0.00461 -0.01108 -0.00334
Br14 -0.00052 -0.00388 0.00042
Br15 0.00089 0.00145 0.00253
Br16 0.00033 -0.00089 0.00055
Br17 0.00414 -0.00200 0.00010
Br18 -0.00193 -0.00169 0.00013
Br19 0.00024 -0.00017 0.00057
Br20 -0.00028 0.00011 -0.00266
Br21 -0.00601 0.00117 0.00218
Br22 0.01912 0.01021 0.00707
Br23 -0.00017 -0.00073 -0.00006
Br24 -0.00030 0.00023 0.00167
Br25 0.00273 0.00172 -0.00242
Br26 -0.00127 0.00037 0.00017
Br27 0.00030 -0.00073 0.00052
Br28 -0.00009 0.00067 -0.00173
Br29 -0.00188 -0.00174 0.00006
Br30 0.00002 0.00013 -0.00072
Br31 0.00043 0.00085 0.00018
Br32 -0.00130 0.00045 -0.00060
Br33 -0.00001 -0.00072 -0.00025
Br34 -0.00082 -0.00059 -0.00049
Br35 0.00294 0.00015 -0.00098
Br36 -0.00183 0.00134 -0.00414
Pd1 -0.01294 0.03231 -0.03482
Pd2 0.01506 0.01680 -0.00219
Hg1 -0.00076 0.00064 0.00075
Hg2 0.00138 0.00011 0.00063
Hg3 0.00125 0.00171 -0.00068
Hg4 0.00007 0.00139 -0.00116
Hg5 0.00305 -0.00099 0.00408
Hg6 -0.00034 0.00025 0.00103

Br7 moved by 0.00518 -0.01408 -0.00001
Na1 -0.00110 0.00012 0.00002
Na2 -0.00042 0.00028 0.00014
Na3 0.00103 -0.00276 0.00411
Na4 -0.00375 -0.00006 0.00141
Na5 -0.00224 -0.00138 -0.00064
Na6 -0.00034 0.00044 0.00000
Na7 -0.00023 0.00030 0.00057
Na8 0.00539 0.00104 -0.00043
Na9 0.00199 0.00035 -0.00066
Ca1 -0.00067 0.00123 -0.00038
Cu1 -0.00034 -0.00037 0.00078
Cu2 -0.01106 0.00802 -0.00192
Cu3 -0.00016 0.00115 0.00184
Cu4 0.00035 0.00046 0.00334
Cu5 -0.00066 -0.00011 0.00085
Cu6 -0.02131 0.01340 0.03122
Cu7 -0.00255 -0.00077 0.00273
Cu8 0.00058 -0.00023 -0.00120
Cu9 -0.00065 -0.00019 0.00063
Br1 0.00122 0.00015 0.00013
Br2 0.00165 0.00033 0.00331
Br3 0.01037 -0.05669 -0.01817
Br4 0.00107 0.00033 -0.00008
Br5 0.00110 0.00252 0.00031
Br6 -0.00283 -0.00430 -0.00076
Br7 -0.02170 0.04925 -0.03911
Br8 0.00032 -0.00079 0.00017
Br9 0.00077 -0.00084 -0.00020
Br10 0.00321 0.00018 -0.00042
Br11 -0.01622 0.02015 -0.01823
Br12 0.00468 0.00115 -0.00964
Br13 -0.00478 -0.01086 -0.00352
Br14 -0.00252 -0.00542 -0.00111
Br15 0.00066 0.00124 0.00203
Br16 0.00027 -0.00073 0.00062
Br17 -0.00214 -0.00268 0.00105
Br18 -0.00122 -0.00185 0.00088
Br19 0.00027 -0.00017 0.00048
Br20 0.00002 0.00044 0.00141
Br21 0.00323 -0.00139 -0.00272
Br22 0.01940 0.00984 0.00707
Br23 0.00001 -0.00061 0.00084
Br24 -0.00060 0.00072 0.00192
Br25 0.00182 0.00038 -0.00075
Br26 -0.00111 0.00044 -0.00021
Br27 0.00012 -0.00016 0.00006
Br28 -0.00030 0.00102 -0.00344
Br29 -0.00177 -0.00206 0.00011
Br30 -0.00004 -0.00014 -0.00059
Br31 0.00081 0.00094 -0.00052
Br32 -0.00056 -0.00149 -0.00109
Br33 0.00147 -0.00073 -0.00140
Br34 -0.00074 -0.00039 -0.00108
Br35 0.00263 -0.00017 -0.00156
Br36 0.00043 -0.00222 0.00637
Pd1 0.01700 -0.03537 0.03435
Pd2 0.01448 0.01731 -0.00270
Hg1 -0.00114 0.00014 0.00135
Hg2 0.00211 -0.00085 0.00007
Hg3 0.00132 0.00121 -0.00088
Hg4 -0.00033 0.00136 -0.00230
Hg5 0.00330 -0.00041 0.00416
Hg6 0.00041 0.00033 0.00135

Br7 moved by -0.00391 -0.00588 0.01323
Na1 -0.00090 -0.00014 0.00029
Na2 -0.00036 -0.00008 0.00075
Na3 0.00136 -0.00361 0.00340
Na4 -0.00307 -0.00066 0.00165
Na5 -0.00480 -0.00228 -0.00037
Na6 -0.00026 -0.00012 -0.00053
Na7 -0.00033 0.00050 0.00019
Na8 -0.00657 -0.00010 -0.00105
Na9 0.00193 0.00046 -0.00089
Ca1 -0.00062 0.00040 -0.00131
Cu1 -0.00049 -0.00043 0.00034
Cu2 -0.01114 0.00830 -0.00174
Cu3 -0.00079 0.00148 0.00239
Cu4 -0.00027 0.00152 0.00311
Cu5 -0.00071 -0.00029 0.00032
Cu6 -0.02130 0.01276 0.03095
Cu7 -0.00259 -0.00094 0.00268
Cu8 0.00030 -0.00003 -0.00127
Cu9 -0.00077 -0.00034 0.00041
Br1 0.00129 0.00015 0.00025
Br2 0.00119 0.00165 -0.00104
Br3 0.01011 -0.05486 -0.01823
Br4 0.00091 0.00024 -0.00036
Br5 0.00114 0.00260 0.00037
Br6 0.00164 0.00111 0.00072
Br7 0.00453 0.05457 -0.07154
Br8 0.00015 -0.00095 -0.00018
Br9 0.00085 -0.00076 0.00006
Br10 0.00295 0.00033 -0.00043
Br11 -0.01671 0.02165 -0.01942
Br12 0.00491 0.00137 -0.00975
Br13 -0.00463 -0.01088 -0.00353
Br14 -0.00109 -0.00395 -0.00023
Br15 0.00089 0.00138 0.00259
Br16 0.00035 -0.00064 0.00068
Br17 -0.00356 -0.00710 0.00370
Br18 -0.00120 -0.00193 0.00082
Br19 0.00020 -0.00010 0.00079
Br20 0.00044 0.00015 0.00324
Br21 -0.00442 0.00078 0.00065
Br22 0.01938 0.00991 0.00712
Br23 -0.00005 -0.00076 0.00090
Br24 -0.00057 0.00069 0.00179
Br25 0.00183 -0.00029 -0.00044
Br26 -0.00119 0.00049 0.00015
Br27 0.00005 -0.00034 0.00008
Br28 -0.00015 0.00072 -0.00200
Br29 -0.00186 -0.00186 0.00015
Br30 0.00003 -0.00002 -0.00028
Br31 0.00058 0.00094 -0.00017
Br32 -0.00094 -0.00034 -0.00097
Br33 -0.00086 -0.00011 0.00064
Br34 -0.00074 -0.00040 -0.00115
Br35 0.00283 -0.00002 -0.00148
Br36 0.00328 -0.00474 0.00392
Pd1 0.01149 -0.04633 0.05817
Pd2 0.01467 0.01691 -0.00206
Hg1 -0.00092 0.00039 0.00094
Hg2 0.00021 0.00155 0.00381
Hg3 0.00128 0.00134 -0.00081
Hg4 -0.00009 0.00173 -0.00202
Hg5 0.00288 -0.00117 0.00415
Hg6 0.00034 0.00047 0.00109

Br7 moved by 0.00391 0.00588 -0.01323
Na1 -0.00003 0.00068 -0.00047
Na2 -0.00057 -0.00069 0.00021
Na3 0.00125 -0.00325 0.00383
Na4 -0.00384 0.00038 0.00134
Na5 0.00281 0.00141 -0.00059
Na6 -0.00026 -0.00021 -0.00069
Na7 -0.00046 0.00021 0.00140
Na8 0.00831 0.00129 -0.00015
Na9 0.00217 0.00026 -0.00009
Ca1 -0.00043 0.00155 0.00037
Cu1 -0.00015 -0.00030 0.00094
Cu2 -0.01131 0.00887 -0.00272
Cu3 0.00238 -0.00004 -0.00176
Cu4 0.00107 -0.00287 0.00803
Cu5 -0.00061 0.00058 0.00094
Cu6 -0.02000 0.01179 0.03087
Cu7 -0.00263 -0.00067 0.00293
Cu8 0.00104 -0.00075 -0.00088
Cu9 -0.00073 -0.00025 0.00070
Br1 0.00100 0.00021 -0.00022
Br2 -0.00388 -0.00099 0.00182
Br3 0.00946 -0.05278 -0.01646
Br4 0.00116 0.00024 0.00001
Br5 0.00111 0.00240 0.00028
Br6 -0.00127 -0.00010 0.00255
Br7 -0.00609 -0.05027 0.06926
Br8 0.00056 -0.00069 -0.00002
Br9 0.00079 -0.00098 -0.00023
Br10 0.00268 0.00025 -0.00024
Br11 -0.02016 0.02771 -0.01902
Br12 0.00488 0.00119 -0.00952
Br13 -0.00475 -0.01106 -0.00332
Br14 -0.00193 -0.00535 -0.00044
Br15 0.00067 0.00131 0.00198
Br16 0.00025 -0.00098 0.00049
Br17 0.00545 0.00222 -0.00243
Br18 -0.00194 -0.00161 0.00019
Br19 0.00031 -0.00024 0.00026
Br20 -0.00073 0.00042 -0.00464
Br21 0.00170 -0.00099 -0.00122
Br22 0.01915 0.01015 0.00702
Br23 -0.00011 -0.00058 -0.00012
Br24 -0.00032 0.00027 0.00182
Br25 0.00272 0.00243 -0.00275
Br26 -0.00119 0.00032 -0.00019
Br27 0.00037 -0.00055 0.00049
Br28 -0.00024 0.00096 -0.00315
Br29 -0.00179 -0.00194 0.00002
Br30 -0.00005 0.00001 -0.00103
Br31 0.00066 0.00085 -0.00018
Br32 -0.00092 -0.00070 -0.00072
Br33 0.00235 -0.00136 -0.00231
Br34 -0.00081 -0.00057 -0.00042
Br35 0.00274 0.00001 -0.00107
Br36 -0.00455 0.00372 -0.00168
Pd1 -0.00684 0.04144 -0.05722
Pd2 0.01487 0.01720 -0.00282
Hg1 -0.00098 0.00039 0.00116
Hg2 0.00337 -0.00240 -0.00334
Hg3 0.00128 0.00159 -0.00074
Hg4 -0.00017 0.00101 -0.00145
Hg5 0.00348 -0.00024 0.00409
Hg6 -0.00027 0.00010 0.00129

Br8 moved by 0.01500 -0.00003 -0.00001
Na1 -0.00033 0.00018 0.00004
Na2 -0.00082 0.00006 0.00063
Na3 0.00142 -0.00340 0.00372
Na4 -0.00330 -0.00048 0.00160
Na5 0.01427 0.00518 0.00141
Na6 -0.00028 0.00002 -0.00043
Na7 -0.00046 0.00025 0.00037
Na8 0.00037 0.00097 -0.00097
Na9 0.00195 0.00066 -0.00081
Ca1 -0.00041 0.00053 -0.00098
Cu1 -0.00029 -0.00038 0.00066
Cu2 -0.01104 0.00858 -0.00213
Cu3 0.00077 0.00073 0.00029
Cu4 -0.00058 -0.00099 0.00560
Cu5 -0.00069 0.00012 0.00071
Cu6 -0.02117 0.01207 0.03074
Cu7 -0.00291 -0.00085 0.00325
Cu8 0.00012 -0.00079 -0.00061
Cu9 -0.00082 -0.00027 0.00062
Br1 0.00097 0.00013 -0.00025
Br2 -0.00076 0.00090 0.00004
Br3 0.00985 -0.05367 -0.01726
Br4 0.00094 -0.00083 -0.00011
Br5 0.00099 0.00242 0.00022
Br6 0.00140 0.00046 0.00107
Br7 0.00009 0.00062 0.00063
Br8 -0.02785 -0.00734 0.00486
Br9 0.00086 -0.00087 -0.00016
Br10 0.00292 0.00030 -0.00039
Br11 -0.01812 0.02456 -0.01918
Br12 0.00479 0.00024 -0.00965
Br13 -0.00406 -0.01018 -0.00302
Br14 -0.00150 -0.00488 -0.00031
Br15 0.00054 0.00128 0.00219
Br16 0.00059 -0.00044 0.00054
Br17 0.00111 -0.00238 0.00062
Br18 0.00329 -0.00396 -0.00216
Br19 -0.00001 -0.00029 0.00039
Br20 0.00058 0.00034 -0.00063
Br21 0.00002 -0.00020 0.00044
Br22 0.02067 0.01291 0.00530
Br23 -0.00205 -0.00066 0.00387
Br24 -0.00013 0.00047 0.00188
Br25 0.00493 0.00036 0.00017
Br26 -0.00110 0.00050 0.00005
Br27 0.00021 -0.00041 0.00022
Br28 -0.00009 0.00089 -0.00263
Br29 -0.00186 -0.00198 0.00009
Br30 0.00007 0.00002 -0.00056
Br31 0.00074 0.00089 -0.00071
Br32 -0.00082 -0.00062 -0.00087
Br33 0.00085 0.00096 0.00068
Br34 -0.00065 -0.00044 -0.00065
Br35 0.00281 -0.00002 -0.00132
Br36 -0.00069 -0.00038 0.00100
Pd1 0.00150 -0.00089 -0.00145
Pd2 0.01460 0.01712 -0.00234
Hg1 -0.00096 0.00031 0.00132
Hg2 0.00095 -0.00083 0.00038
Hg3 0.00198 0.00247 -0.00059
Hg4 0.00267 0.00139 -0.01079
Hg5 0.00424 -0.00070 0.00384
Hg6 -0.00025 0.00022 0.00151

Br8 moved by -0.01500 0.00003 0.00001
Na1 -0.00058 0.00036 -0.00023
Na2 -0.00011 -0.00082 0.00034
Na3 0.00118 -0.00346 0.00352
Na4 -0.00361 0.00019 0.00139
Na5 -0.01739 -0.00655 -0.00250
Na6 -0.00024 -0.00035 -0.00079
Na7 -0.00033 0.00047 0.00121
Na8 0.00135 0.00019 -0.00016
Na9 0.00214 0.00006 -0.00017
Ca1 -0.00065 0.00141 0.00003
Cu1 -0.00034 -0.00035 0.00062
Cu2 -0.01141 0.00860 -0.00233
Cu3 0.00080 0.00072 0.00033
Cu4 0.00135 -0.00029 0.00547
Cu5 -0.00063 0.00017 0.00055
Cu6 -0.02014 0.01250 0.03108
Cu7 -0.00230 -0.00076 0.00235
Cu8 0.00121 0.00002 -0.00154
Cu9 -0.00067 -0.00034 0.00048
Br1 0.00132 0.00023 0.00028
Br2 -0.00196 -0.00033 0.00085
Br3 0.00972 -0.05398 -0.01742
Br4 0.00112 0.00130 -0.00024
Br5 0.00125 0.00257 0.00044
Br6 -0.00105 0.00056 0.00221
Br7 -0.00043 0.00037 0.00082
Br8 0.02966 0.00613 -0.00566
Br9 0.00077 -0.00087 -0.00001
Br10 0.00271 0.00029 -0.00029
Br11 -0.01871 0.02475 -0.01927
Br12 0.00501 0.00233 -0.00961
Br13 -0.00532 -0.01175 -0.00382
Br14 -0.00153 -0.00443 -0.00037
Br15 0.00102 0.00141 0.00237
Br16 0.00001 -0.00118 0.00064
Br17 0.00093 -0.00233 0.00053
Br18 -0.00644 0.00042 0.00313
Br19 0.00052 -0.00005 0.00066
Br20 -0.00085 0.00023 -0.00061
Br21 -0.00265 -0.00004 -0.00098
Br22 0.01783 0.00712 0.00883
Br23 0.00184 -0.00068 -0.00317
Br24 -0.00077 0.00049 0.00171
Br25 -0.00044 0.00173 -0.00336
Br26 -0.00128 0.00032 -0.00009
Br27 0.00020 -0.00047 0.00036
Br28 -0.00029 0.00079 -0.00254
Br29 -0.00178 -0.00182 0.00008
Br30 -0.00008 -0.00003 -0.00075
Br31 0.00051 0.00090 0.00039
Br32 -0.00104 -0.00041 -0.00082
Br33 0.00061 -0.00241 -0.00233
Br34 -0.00090 -0.00053 -0.00092
Br35 0.00276 0.00001 -0.00122
Br36 -0.00072 -0.00040 0.00096
Pd1 0.00211 -0.00086 -0.00116
Pd2 0.01494 0.01699 -0.00255
Hg1 -0.00095 0.00049 0.00076
Hg2 0.00262 -0.00008 0.00010
Hg3 0.00060 0.00044 -0.00096
Hg4 -0.00294 0.00137 0.00810
Hg5 0.00212 -0.00069 0.00440
Hg6 0.00032 0.00036 0.00087

Br8 moved by -0.00518 0.01408 0.00001
Na1 -0.00046 0.00027 -0.00007
Na2 -0.00013 -0.00061 0.00048
Na3 0.00128 -0.00345 0.00357
Na4 -0.00367 -0.00060 0.00169
Na5 -0.00082 -0.00014 -0.00037
Na6 -0.00024 -0.00024 -0.00071
Na7 -0.00046 0.00070 0.00070
Na8 0.00128 0.00046 -0.00033
Na9 0.00213 0.00019 -0.00038
Ca1 -0.00057 0.00042 -0.00102
Cu1 -0.00029 -0.00037 0.00068
Cu2 -0.01137 0.00842 -0.00257
Cu3 0.00080 0.00074 0.00033
Cu4 0.00088 -0.00037 0.00552
Cu5 -0.00064 0.00007 0.00056
Cu6 -0.02092 0.01223 0.03074
Cu7 -0.00283 -0.00092 0.00317
Cu8 0.00096 -0.00004 -0.00141
Cu9 -0.00075 -0.00042 0.00041
Br1 0.00126 0.00021 0.00020
Br2 -0.00096 0.00052 0.00027
Br3 0.00981 -0.05372 -0.01731
Br4 0.00011 0.00284 0.00012
Br5 0.00101 0.00245 0.00026
Br6 -0.00034 0.00045 0.00182
Br7 -0.00018 0.00045 0.00064
Br8 0.00391 -0.01244 -0.00891
Br9 0.00075 -0.00084 -0.00001
Br10 0.00291 0.00036 -0.00036
Br11 -0.01852 0.02463 -0.01920
Br12 0.00406 0.00404 -0.00939
Br13 -0.00400 -0.01027 -0.00307
Br14 -0.00169 -0.00424 -0.00033
Br15 0.00073 0.00138 0.00229
Br16 0.00051 -0.00044 0.00061
Br17 0.00109 -0.00237 0.00060
Br18 -0.00510 -0.00092 0.00236
Br19 0.00026 -0.00006 0.00073
Br20 -0.00055 0.00023 -0.00058
Br21 -0.00199 -0.00010 -0.00066
Br22 0.02094 0.01168 0.00558
Br23 0.00039 -0.00351 -0.00121
Br24 -0.00045 0.00032 0.00169
Br25 0.00065 0.00102 -0.00251
Br26 -0.00110 0.00051 0.00006
Br27 0.00023 -0.00052 0.00032
Br28 -0.00024 0.00080 -0.00263
Br29 -0.00186 -0.00158 0.00007
Br30 0.00007 0.00004 -0.00044
Br31 0.00055 0.00112 0.00011
Br32 -0.00098 -0.00052 -0.00078
Br33 0.00191 0.00114 0.00063
Br34 -0.00083 -0.00052 -0.00084
Br35 0.00276 -0.00001 -0.00112
Br36 -0.00072 -0.00036 0.00104
Pd1 0.00161 -0.00088 -0.00143
Pd2 0.01466 0.01711 -0.00227
Hg1 -0.00107 0.00041 0.00121
Hg2 0.00204 -0.00019 0.00022
Hg3 0.00158 0.00067 -0.00149
Hg4 -0.00090 0.00615 0.00695
Hg5 0.00327 -0.00172 0.00484
Hg6 0.00020 0.00034 0.00094

Br8 moved by 0.00518 -0.01408 -0.00001
Na1 -0.00045 0.00027 -0.00012
Na2 -0.00080 -0.00015 0.00049
Na3 0.00132 -0.00341 0.00366
Na4 -0.00324 0.00031 0.00130
Na5 -0.00118 -0.00074 -0.00061
Na6 -0.00028 -0.00008 -0.00051
Na7 -0.00034 0.00001 0.00088
Na8 0.00045 0.00070 -0.00080
Na9 0.00196 0.00053 -0.00060
Ca1 -0.00049 0.00152 0.00006
Cu1 -0.00035 -0.00035 0.00060
Cu2 -0.01108 0.00876 -0.00190
Cu3 0.00077 0.00071 0.00030
Cu4 -0.00011 -0.00091 0.00555
Cu5 -0.00068 0.00021 0.00070
Cu6 -0.02038 0.01234 0.03108
Cu7 -0.00238 -0.00069 0.00244
Cu8 0.00037 -0.00073 -0.00074
Cu9 -0.00074 -0.00018 0.00070
Br1 0.00103 0.00015 -0.00016
Br2 -0.00176 0.00006 0.00061
Br3 0.00976 -0.05393 -0.01738
Br4 0.00200 -0.00247 -0.00048
Br5 0.00123 0.00255 0.00039
Br6 0.00070 0.00056 0.00145
Br7 -0.00016 0.00053 0.00081
Br8 -0.00328 0.01068 0.00794
Br9 0.00088 -0.00089 -0.00015
Br10 0.00271 0.00022 -0.00032
Br11 -0.01831 0.02468 -0.01925
Br12 0.00569 -0.00137 -0.00985
Br13 -0.00536 -0.01166 -0.00377
Br14 -0.00135 -0.00507 -0.00035
Br15 0.00082 0.00131 0.00228
Br16 0.00009 -0.00118 0.00057
Br17 0.00094 -0.00234 0.00055
Br18 0.00194 -0.00260 -0.00136
Br19 0.00025 -0.00028 0.00032
Br20 0.00028 0.00034 -0.00067
Br21 -0.00066 -0.00012 0.00009
Br22 0.01758 0.00835 0.00855
Br23 -0.00059 0.00218 0.00191
Br24 -0.00045 0.00064 0.00191
Br25 0.00389 0.00105 -0.00065
Br26 -0.00128 0.00031 -0.00009
Br27 0.00019 -0.00036 0.00026
Br28 -0.00015 0.00088 -0.00255
Br29 -0.00179 -0.00222 0.00010
Br30 -0.00008 -0.00005 -0.00087
Br31 0.00070 0.00066 -0.00043
Br32 -0.00089 -0.00051 -0.00090
Br33 -0.00047 -0.00258 -0.00228
Br34 -0.00073 -0.00045 -0.00073
Br35 0.00281 -0.00001 -0.00142
Br36 -0.00069 -0.00042 0.00092
Pd1 0.00199 -0.00087 -0.00118
Pd2 0.01488 0.01700 -0.00262
Hg1 -0.00084 0.00039 0.00088
Hg2 0.00152 -0.00073 0.00026
Hg3 0.00099 0.00224 -0.00005
Hg4 0.00068 -0.00331 -0.00960
Hg5 0.00307 0.00032 0.00341
Hg6 -0.00013 0.00024 0.00144

Br8 moved by -0.00391 -0.00588 0.01323
Na1 -0.00051 0.00044 -0.00055
Na2 -0.00022 -0.00050 0.00085
Na3 0.00120 -0.00356 0.00310
Na4 -0.00327 0.00030 0.00184
Na5 -0.00394 -0.00153 -0.00027
Na6 -0.00029 -0.00041 -0.00100
Na7 -0.00072 0.00020 0.00085
Na8 0.00063 0.00054 0.00012
Na9 0.00207 0.00047 -0.00052
Ca1 -0.00033 0.00089 -0.00051
Cu1 -0.00045 -0.00035 0.00041
Cu2 -0.01107 0.00837 -0.00243
Cu3 0.00086 0.00085 0.00017
Cu4 0.00031 -0.00066 0.00572
Cu5 -0.00081 0.00001 0.00055
Cu6 -0.02030 0.01243 0.03143
Cu7 -0.00247 -0.00078 0.00231
Cu8 0.00085 -0.00019 -0.00128
Cu9 -0.00071 -0.00065 0.00021
Br1 0.00112 0.00020 0.00032
Br2 -0.00272 -0.00065 0.00085
Br3 0.00958 -0.05402 -0.01764
Br4 0.00169 -0.00052 -0.00131
Br5 0.00123 0.00247 0.00058
Br6 -0.00143 0.00030 0.00208
Br7 -0.00022 0.00022 0.00063
Br8 0.01490 0.00101 -0.12730
Br9 0.00087 -0.00085 0.00008
Br10 0.00290 0.00028 -0.00033
Br11 -0.01841 0.02465 -0.01987
Br12 0.00543 0.00118 -0.01023
Br13 -0.00433 -0.01107 -0.00376
Br14 -0.00129 -0.00449 -0.00050
Br15 0.00103 0.00134 0.00239
Br16 -0.00004 -0.00136 0.00074
Br17 0.00084 -0.00228 0.00055
Br18 -0.00707 0.00127 0.00262
Br19 0.00040 0.00000 0.00059
Br20 -0.00071 0.00053 -0.00052
Br21 -0.00012 0.00024 -0.00035
Br22 0.01557 0.00402 0.01002
Br23 -0.00258 0.00084 -0.00436
Br24 -0.00064 0.00052 0.00180
Br25 0.00357 0.00085 -0.00179
Br26 -0.00116 0.00033 0.00020
Br27 0.00024 -0.00055 0.00056
Br28 -0.00006 0.00057 -0.00199
Br29 -0.00191 -0.00194 -0.00009
Br30 0.00003 0.00011 -0.00049
Br31 0.00043 0.00073 0.00382
Br32 -0.00115 -0.00021 -0.00069
Br33 0.00156 0.00040 -0.00147
Br34 -0.00082 -0.00055 -0.00069
Br35 0.00268 0.00007 -0.00106
Br36 -0.00063 -0.00063 0.00139
Pd1 0.00251 -0.00077 -0.00098
Pd2 0.01436 0.01702 -0.00218
Hg1 -0.00093 0.00112 -0.00011
Hg2 0.00208 -0.00028 0.00034
Hg3 0.00041 0.00041 0.00030
Hg4 -0.00004 0.00351 0.12155
Hg5 0.00169 -0.00031 0.00489
Hg6 0.00030 0.00044 0.00041

Br8 moved by 0.00391 0.00588 -0.01323
Na1 -0.00041 0.00010 0.00036
Na2 -0.00071 -0.00025 0.00012
Na3 0.00140 -0.00330 0.00413
Na4 -0.00364 -0.00059 0.00115
Na5 0.00178 0.00060 -0.00076
Na6 -0.00023 0.00008 -0.00022
Na7 -0.00006 0.00051 0.00072
Na8 0.00109 0.00062 -0.00125
Na9 0.00203 0.00026 -0.00046
Ca1 -0.00072 0.00105 -0.00044
Cu1 -0.00018 -0.00038 0.00086
Cu2 -0.01137 0.00882 -0.00203
Cu3 0.00071 0.00059 0.00046
Cu4 0.00045 -0.00062 0.00535
Cu5 -0.00051 0.00027 0.00072
Cu6 -0.02101 0.01214 0.03038
Cu7 -0.00276 -0.00083 0.00330
Cu8 0.00048 -0.00058 -0.00087
Cu9 -0.00079 0.00005 0.00091
Br1 0.00117 0.00015 -0.00027
Br2 -0.00002 0.00120 0.00004
Br3 0.00999 -0.05363 -0.01705
Br4 0.00038 0.00101 0.00095
Br5 0.00101 0.00253 0.00009
Br6 0.00178 0.00071 0.00119
Br7 -0.00012 0.00077 0.00082
Br8 -0.01447 -0.00185 0.13456
Br9 0.00077 -0.00089 -0.00025
Br10 0.00272 0.00030 -0.00035
Br11 -0.01842 0.02466 -0.01858
Br12 0.00436 0.00136 -0.00903
Br13 -0.00506 -0.01089 -0.00309
Br14 -0.00175 -0.00482 -0.00019
Br15 0.00052 0.00136 0.00218
Br16 0.00064 -0.00025 0.00044
Br17 0.00119 -0.00243 0.00060
Br18 0.00402 -0.00485 -0.00164
Br19 0.00011 -0.00034 0.00046
Br20 0.00045 0.00005 -0.00073
Br21 -0.00254 -0.00046 -0.00024
Br22 0.02306 0.01616 0.00405
Br23 0.00238 -0.00225 0.00489
Br24 -0.00026 0.00044 0.00179
Br25 0.00097 0.00122 -0.00136
Br26 -0.00122 0.00049 -0.00023
Br27 0.00018 -0.00033 0.00002
Br28 -0.00033 0.00111 -0.00318
Br29 -0.00174 -0.00186 0.00026
Br30 -0.00005 -0.00012 -0.00082
Br31 0.00080 0.00106 -0.00401
Br32 -0.00072 -0.00082 -0.00100
Br33 -0.00012 -0.00185 -0.00016
Br34 -0.00074 -0.00042 -0.00089
Br35 0.00289 -0.00009 -0.00149
Br36 -0.00078 -0.00014 0.00057
Pd1 0.00111 -0.00099 -0.00162
Pd2 0.01518 0.01709 -0.00271
Hg1 -0.00098 -0.00032 0.00220
Hg2 0.00148 -0.00063 0.00014
Hg3 0.00216 0.00250 -0.00185
Hg4 -0.00001 -0.00155 -0.13226
Hg5 0.00467 -0.00107 0.00333
Hg6 -0.00024 0.00014 0.00197

Br9 moved by 0.01500 -0.00003 -0.00001
Na1 -0.00047 0.00041 -0.00013
Na2 -0.00049 -0.00029 0.00034
Na3 0.00081 -0.00355 0.00371
Na4 -0.00352 -0.00013 0.00140
Na5 -0.00090 -0.00055 -0.00059
Na6 0.00146 -0.00198 0.00259
Na7 -0.00052 0.00012 0.00068
Na8 0.00088 0.00065 -0.00054
Na9 0.00164 0.00030 -0.00049
Ca1 -0.00232 0.00064 -0.00066
Cu1 0.00216 0.00993 0.00048
Cu2 -0.01168 0.00855 -0.00159
Cu3 0.00074 -0.00029 0.00041
Cu4 0.00044 -0.00118 0.00533
Cu5 0.00057 0.00196 0.01637
Cu6 -0.02066 0.01234 0.03087
Cu7 -0.00239 -0.00010 0.00282
Cu8 0.00096 -0.00039 -0.00099
Cu9 0.02470 0.00670 -0.00714
Br1 0.00111 -0.00145 -0.00007
Br2 -0.00130 0.00033 0.00047
Br3 0.00982 -0.05397 -0.01717
Br4 0.00112 0.00022 -0.00034
Br5 0.00277 0.00109 0.00058
Br6 0.00032 0.00065 0.00233
Br7 -0.00018 0.00054 0.00078
Br8 0.00040 -0.00087 -0.00005
Br9 -0.05839 -0.02149 -0.00385
Br10 0.00290 0.00027 -0.00030
Br11 -0.01836 0.02464 -0.01923
Br12 0.00499 0.00134 -0.01025
Br13 -0.00470 -0.01085 -0.00346
Br14 -0.00074 -0.00405 -0.00106
Br15 0.00264 0.00397 -0.00048
Br16 0.00759 -0.00491 0.00490
Br17 0.00121 -0.00208 0.00063
Br18 -0.00166 -0.00193 0.00050
Br19 0.00230 -0.00030 -0.00047
Br20 0.00043 0.00356 0.00131
Br21 -0.00104 -0.00007 -0.00017
Br22 0.01900 0.01008 0.00715
Br23 -0.00009 -0.00067 0.00026
Br24 -0.00050 0.00033 0.00166
Br25 0.00265 0.00146 -0.00148
Br26 -0.00093 0.00027 0.00007
Br27 0.00025 -0.00061 0.00050
Br28 0.00317 0.00497 0.00001
Br29 -0.00137 -0.00196 0.00020
Br30 0.00317 0.00070 -0.00161
Br31 0.00707 -0.00423 -0.00767
Br32 -0.00068 -0.00071 -0.00058
Br33 0.00089 -0.00070 -0.00077
Br34 -0.00046 -0.00019 -0.00075
Br35 0.00465 0.00389 -0.00524
Br36 -0.00063 -0.00038 0.00104
Pd1 0.00173 -0.00079 -0.00146
Pd2 0.01465 0.01727 -0.00276
Hg1 -0.00142 0.00158 0.00027
Hg2 0.00122 -0.00040 -0.00058
Hg3 0.00122 0.00169 -0.00014
Hg4 -0.00027 0.00141 -0.00149
Hg5 0.00363 -0.00090 0.00509
Hg6 0.00038 0.00010 0.00083

Br9 moved by -0.01500 0.00003 0.00001
Na1 -0.00044 0.00013 -0.00006
Na2 -0.00044 -0.00047 0.00063
Na3 0.00181 -0.00331 0.00353
Na4 -0.00339 -0.00016 0.00158
Na5 -0.00121 -0.00037 -0.00041
Na6 -0.00197 0.00168 -0.00387
Na7 -0.00027 0.00059 0.00091
Na8 0.00084 0.00051 -0.00059
Na9 0.00245 0.00042 -0.00049
Ca1 0.00127 0.00130 -0.00028
Cu1 -0.00267 -0.01095 0.00077
Cu2 -0.01076 0.00863 -0.00288
Cu3 0.00082 0.00175 0.00022
Cu4 0.00033 -0.00010 0.00574
Cu5 -0.00202 -0.00163 -0.01486
Cu6 -0.02065 0.01223 0.03095
Cu7 -0.00281 -0.00150 0.00279
Cu8 0.00037 -0.00038 -0.00116
Cu9 -0.02407 -0.00658 0.00712
Br1 0.00119 0.00182 0.00011
Br2 -0.00142 0.00024 0.00041
Br3 0.00975 -0.05368 -0.01752
Br4 0.00095 0.00026 0.00000
Br5 -0.00056 0.00396 0.00007
Br6 0.00005 0.00036 0.00094
Br7 -0.00016 0.00044 0.00067
Br8 0.00030 -0.00077 -0.00014
Br9 0.05775 0.01929 0.00477
Br10 0.00273 0.00031 -0.00037
Br11 -0.01848 0.02467 -0.01922
Br12 0.00480 0.00122 -0.00902
Br13 -0.00468 -0.01109 -0.00339
Br14 -0.00227 -0.00525 0.00034
Br15 -0.00109 -0.00130 0.00508
Br16 -0.00689 0.00323 -0.00364
Br17 0.00083 -0.00263 0.00052
Br18 -0.00149 -0.00161 0.00051
Br19 -0.00188 -0.00003 0.00157
Br20 -0.00070 -0.00297 -0.00255
Br21 -0.00163 -0.00016 -0.00041
Br22 0.01952 0.00997 0.00699
Br23 -0.00008 -0.00067 0.00051
Br24 -0.00040 0.00063 0.00194
Br25 0.00189 0.00062 -0.00168
Br26 -0.00146 0.00055 -0.00011
Br27 0.00017 -0.00028 0.00007
Br28 -0.00361 -0.00334 -0.00523
Br29 -0.00227 -0.00184 -0.00003
Br30 -0.00307 -0.00066 0.00030
Br31 -0.00576 0.00596 0.00717
Br32 -0.00119 -0.00032 -0.00111
Br33 0.00055 -0.00075 -0.00087
Br34 -0.00110 -0.00078 -0.00083
Br35 0.00093 -0.00387 0.00264
Br36 -0.00078 -0.00039 0.00092
Pd1 0.00187 -0.00096 -0.00115
Pd2 0.01489 0.01683 -0.00213
Hg1 -0.00047 -0.00082 0.00185
Hg2 0.00235 -0.00051 0.00106
Hg3 0.00134 0.00123 -0.00142
Hg4 0.00002 0.00134 -0.00196
Hg5 0.00272 -0.00051 0.00314
Hg6 -0.00032 0.00049 0.00156

Br9 moved by -0.00518 0.01408 0.00001
Na1 -0.00027 -0.00031 -0.00038
Na2 -0.00042 -0.00041 0.00057
Na3 0.00154 -0.00312 0.00369
Na4 -0.00341 -0.00017 0.00158
Na5 -0.00116 -0.00041 -0.00054
Na6 -0.00313 0.00409 -0.00634
Na7 -0.00068 0.00030 0.00083
Na8 0.00087 0.00058 -0.00060
Na9 0.00186 0.00021 -0.00046
Ca1 0.00023 0.00160 -0.00074
Cu1 0.00997 0.02994 0.00274
Cu2 -0.01191 0.00850 -0.00138
Cu3 0.00079 0.00020 0.00035
Cu4 0.00046 -0.00134 0.00533
Cu5 -0.00027 -0.00099 0.00042
Cu6 -0.02057 0.01225 0.03106
Cu7 -0.00208 -0.00130 0.00342
Cu8 0.00071 -0.00089 -0.00154
Cu9 -0.00533 -0.00140 0.00195
Br1 -0.00011 0.00426 0.00012
Br2 -0.00119 0.00032 0.00050
Br3 0.00973 -0.05365 -0.01749
Br4 0.00102 0.00023 -0.00007
Br5 -0.00347 0.01203 0.00065
Br6 0.00007 0.00030 0.00143
Br7 -0.00019 0.00044 0.00080
Br8 0.00034 -0.00078 -0.00008
Br9 0.00235 -0.06268 0.00227
Br10 0.00279 0.00034 -0.00042
Br11 -0.01840 0.02466 -0.01936
Br12 0.00496 0.00128 -0.00995
Br13 -0.00473 -0.01095 -0.00346
Br14 -0.00113 -0.00532 -0.00036
Br15 0.00327 0.00372 0.00047
Br16 -0.00463 0.00127 -0.00197
Br17 0.00128 -0.00214 0.00059
Br18 -0.00178 -0.00177 0.00059
Br19 -0.00050 -0.00014 0.00079
Br20 0.00123 0.00473 0.00159
Br21 -0.00144 -0.00017 -0.00026
Br22 0.01932 0.01004 0.00685
Br23 -0.00005 -0.00062 0.00041
Br24 -0.00065 0.00097 0.00175
Br25 0.00271 0.00146 -0.00151
Br26 -0.00117 0.00044 0.00001
Br27 0.00000 0.00007 0.00027
Br28 0.00182 0.00402 -0.00196
Br29 -0.00204 -0.00191 -0.00007
Br30 0.00021 -0.00054 -0.00045
Br31 -0.00291 0.00370 0.00449
Br32 -0.00104 -0.00052 -0.00097
Br33 0.00073 -0.00082 -0.00081
Br34 -0.00065 -0.00026 -0.00072
Br35 0.00475 0.00423 -0.00519
Br36 -0.00062 -0.00033 0.00105
Pd1 0.00160 -0.00077 -0.00142
Pd2 0.01483 0.01686 -0.00235
Hg1 0.00059 -0.00021 0.00105
Hg2 0.00195 -0.00015 0.00014
Hg3 0.00136 0.00152 -0.00095
Hg4 0.00001 0.00122 -0.00177
Hg5 0.00294 -0.00054 0.00496
Hg6 -0.00035 -0.00119 0.00085

Br9 moved by 0.00518 -0.01408 -0.00001
Na1 -0.00064 0.00085 0.00020
Na2 -0.00051 -0.00035 0.00040
Na3 0.00107 -0.00374 0.00354
Na4 -0.00350 -0.00012 0.00141
Na5 -0.00095 -0.00051 -0.00046
Na6 0.00251 -0.00432 0.00487
Na7 -0.00011 0.00041 0.00075
Na8 0.00085 0.00058 -0.00053
Na9 0.00223 0.00051 -0.00052
Ca1 -0.00128 0.00035 -0.00020
Cu1 -0.01179 -0.03288 -0.00160
Cu2 -0.01054 0.00868 -0.00307
Cu3 0.00078 0.00124 0.00028
Cu4 0.00031 0.00006 0.00574
Cu5 -0.00110 0.00121 0.00058
Cu6 -0.02074 0.01232 0.03076
Cu7 -0.00313 -0.00032 0.00218
Cu8 0.00062 0.00012 -0.00062
Cu9 0.00368 0.00083 -0.00084
Br1 0.00233 -0.00376 -0.00008
Br2 -0.00153 0.00026 0.00039
Br3 0.00984 -0.05400 -0.01720
Br4 0.00105 0.00025 -0.00027
Br5 0.00584 -0.00728 0.00000
Br6 0.00029 0.00071 0.00185
Br7 -0.00015 0.00055 0.00065
Br8 0.00036 -0.00086 -0.00011
Br9 0.00073 0.06321 -0.00180
Br10 0.00284 0.00024 -0.00026
Br11 -0.01843 0.02465 -0.01909
Br12 0.00483 0.00128 -0.00933
Br13 -0.00465 -0.01099 -0.00340
Br14 -0.00192 -0.00400 -0.00035
Br15 -0.00177 -0.00105 0.00412
Br16 0.00526 -0.00288 0.00318
Br17 0.00075 -0.00257 0.00057
Br18 -0.00137 -0.00177 0.00042
Br19 0.00100 -0.00020 0.00026
Br20 -0.00149 -0.00415 -0.00281
Br21 -0.00122 -0.00005 -0.00032
Br22 0.01920 0.01001 0.00730
Br23 -0.00011 -0.00073 0.00036
Br24 -0.00025 -0.00001 0.00185
Br25 0.00183 0.00062 -0.00165
Br26 -0.00121 0.00038 -0.00006
Br27 0.00042 -0.00095 0.00030
Br28 -0.00224 -0.00235 -0.00321
Br29 -0.00161 -0.00189 0.00024
Br30 -0.00023 0.00053 -0.00084
Br31 0.00417 -0.00190 -0.00486
Br32 -0.00082 -0.00051 -0.00071
Br33 0.00072 -0.00063 -0.00083
Br34 -0.00090 -0.00071 -0.00086
Br35 0.00086 -0.00424 0.00261
Br36 -0.00079 -0.00044 0.00091
Pd1 0.00200 -0.00099 -0.00119
Pd2 0.01471 0.01725 -0.00254
Hg1 -0.00250 0.00099 0.00104
Hg2 0.00161 -0.00076 0.00032
Hg3 0.00121 0.00140 -0.00061
Hg4 -0.00026 0.00152 -0.00169
Hg5 0.00343 -0.00085 0.00329
Hg6 0.00039 0.00176 0.00153

Br9 moved by -0.00391 -0.00588 0.01323
Na1 -0.00058 0.00048 0.00010
Na2 -0.00045 -0.00023 0.00012
Na3 0.00158 -0.00328 0.00381
Na4 -0.00338 -0.00014 0.00121
Na5 -0.00101 -0.00058 -0.00083
Na6 0.00316 -0.00470 0.00579
Na7 -0.00040 0.00036 0.00100
Na8 0.00086 0.00012 -0.00097
Na9 0.00244 0.00052 -0.00028
Ca1 -0.00100 0.00051 0.00017
Cu1 -0.00650 -0.01641 0.00084
Cu2 -0.01028 0.00868 -0.00367
Cu3 0.00075 0.00086 0.00030
Cu4 0.00054 -0.00089 0.00547
Cu5 0.00700 0.00450 0.02647
Cu6 -0.02074 0.01236 0.03068
Cu7 -0.00275 -0.00003 0.00269
Cu8 0.00084 -0.00035 -0.00081
Cu9 -0.01845 -0.00562 0.00512
Br1 0.00154 -0.00139 -0.00047
Br2 -0.00155 0.00028 0.00045
Br3 0.00982 -0.05403 -0.01715
Br4 0.00085 0.00029 0.00007
Br5 0.00236 -0.00073 -0.00074
Br6 0.00063 0.00093 0.00264
Br7 -0.00010 0.00063 0.00089
Br8 0.00027 -0.00077 0.00004
Br9 0.01914 0.03404 -0.06731
Br10 0.00284 0.00022 -0.00020
Br11 -0.01834 0.02461 -0.01897
Br12 0.00468 0.00114 -0.00870
Br13 -0.00467 -0.01106 -0.00338
Br14 -0.00337 -0.00511 0.00766
Br15 -0.00285 -0.00227 0.00629
Br16 0.00746 -0.00367 0.00369
Br17 0.00070 -0.00259 0.00079
Br18 -0.00163 -0.00155 0.00042
Br19 -0.00087 -0.00007 0.00086
Br20 0.00070 0.00191 0.00057
Br21 -0.00154 -0.00016 -0.00025
Br22 0.01933 0.00981 0.00717
Br23 -0.00006 -0.00067 0.00043
Br24 -0.00033 0.00012 0.00181
Br25 0.00239 0.00105 -0.00127
Br26 -0.00139 0.00040 -0.00049
Br27 0.00027 -0.00051 0.00002
Br28 0.00015 -0.00016 -0.00277
Br29 -0.00164 -0.00196 0.00034
Br30 -0.00069 0.00031 0.00026
Br31 -0.00574 0.00592 0.00514
Br32 -0.00071 -0.00060 -0.00071
Br33 0.00070 -0.00053 -0.00067
Br34 -0.00088 -0.00064 -0.00106
Br35 -0.00090 -0.00800 0.00533
Br36 -0.00072 -0.00040 0.00089
Pd1 0.00198 -0.00104 -0.00121
Pd2 0.01483 0.01725 -0.00254
Hg1 -0.00114 -0.00042 0.00286
Hg2 0.00140 -0.00077 0.00017
Hg3 0.00207 0.00101 -0.00110
Hg4 0.00004 0.00138 -0.00202
Hg5 0.00340 0.00022 0.00262
Hg6 -0.00005 0.00142 0.00242

Br9 moved by 0.00391 0.00588 -0.01323
Na1 -0.00033 0.00006 -0.00029
Na2 -0.00048 -0.00053 0.00085
Na3 0.00104 -0.00358 0.00342
Na4 -0.00353 -0.00015 0.00178
Na5 -0.00110 -0.00034 -0.00016
Na6 -0.00392 0.00461 -0.00732
Na7 -0.00039 0.00036 0.00058
Na8 0.00086 0.00103 -0.00016
Na9 0.00166 0.00021 -0.00070
Ca1 -0.00004 0.00142 -0.00110
Cu1 0.00569 0.01516 0.00022
Cu2 -0.01219 0.00850 -0.00078
Cu3 0.00082 0.00058 0.00032
Cu4 0.00023 -0.00037 0.00561
Cu5 -0.00748 -0.00375 -0.02367
Cu6 -0.02057 0.01221 0.03114
Cu7 -0.00247 -0.00158 0.00292
Cu8 0.00048 -0.00041 -0.00134
Cu9 0.01836 0.00535 -0.00438
Br1 0.00075 0.00176 0.00052
Br2 -0.00116 0.00029 0.00044
Br3 0.00975 -0.05362 -0.01754
Br4 0.00122 0.00019 -0.00042
Br5 -0.00010 0.00574 0.00138
Br6 -0.00027 0.00007 0.00060
Br7 -0.00024 0.00036 0.00056
Br8 0.00043 -0.00086 -0.00023
Br9 -0.01951 -0.03624 0.06647
Br10 0.00279 0.00037 -0.00047
Br11 -0.01850 0.02470 -0.01948
Br12 0.00511 0.00142 -0.01056
Br13 -0.00471 -0.01088 -0.00348
Br14 0.00027 -0.00421 -0.00813
Br15 0.00433 0.00489 -0.00164
Br16 -0.00676 0.00202 -0.00250
Br17 0.00134 -0.00211 0.00036
Br18 -0.00151 -0.00199 0.00059
Br19 0.00135 -0.00026 0.00019
Br20 -0.00097 -0.00139 -0.00184
Br21 -0.00113 -0.00007 -0.00033
Br22 0.01920 0.01024 0.00697
Br23 -0.00011 -0.00068 0.00034
Br24 -0.00057 0.00083 0.00179
Br25 0.00213 0.00102 -0.00189
Br26 -0.00100 0.00041 0.00045
Br27 0.00014 -0.00037 0.00056
Br28 -0.00049 0.00187 -0.00238
Br29 -0.00201 -0.00184 -0.00017
Br30 0.00068 -0.00032 -0.00158
Br31 0.00707 -0.00422 -0.00555
Br32 -0.00115 -0.00044 -0.00097
Br33 0.00075 -0.00093 -0.00097
Br34 -0.00067 -0.00033 -0.00052
Br35 0.00656 0.00819 -0.00803
Br36 -0.00069 -0.00038 0.00108
Pd1 0.00162 -0.00070 -0.00140
Pd2 0.01471 0.01685 -0.00235
Hg1 -0.00076 0.00119 -0.00076
Hg2 0.00217 -0.00014 0.00029
Hg3 0.00051 0.00191 -0.00045
Hg4 -0.00029 0.00137 -0.00144
Hg5 0.00295 -0.00161 0.00561
Hg6 0.00011 -0.00085 -0.00005

Br10 moved by 0.01500 -0.00003 -0.00001
Na1 0.00089 -0.00191 -0.00222
Na2 0.00019 -0.00121 -0.00039
Na3 0.00176 -0.00394 0.00433
Na4 -0.00229 -0.00309 0.00429
Na5 -0.00118 -0.00023 -0.00035
Na6 0.00006 -0.00024 -0.00077
Na7 -0.00040 0.00036 0.00087
Na8 0.00048 0.00054 -0.00072
Na9 0.00197 0.00055 -0.00034
Ca1 -0.00006 0.00064 -0.00017
Cu1 -0.00026 -0.00035 0.00064
Cu2 -0.01094 0.00663 -0.00281
Cu3 0.00032 0.00119 0.00048
Cu4 0.00051 -0.00056 0.00540
Cu5 -0.00073 0.00010 0.00054
Cu6 -0.02020 0.01262 0.03081
Cu7 -0.00253 -0.00080 0.00272
Cu8 0.00043 -0.00044 -0.00133
Cu9 -0.00092 -0.00013 0.00064
Br1 0.00179 0.00044 0.00093
Br2 -0.00180 -0.00076 0.00048
Br3 0.01381 -0.05641 -0.01360
Br4 0.00197 0.00092 -0.00138
Br5 0.00114 0.00260 0.00038
Br6 -0.00004 -0.00208 0.00149
Br7 -0.00007 0.00011 0.00074
Br8 0.00045 -0.00067 0.00009
Br9 0.00090 -0.00086 -0.00003
Br10 -0.08269 -0.01599 0.00016
Br11 -0.01884 0.02521 -0.01877
Br12 0.00722 0.00145 -0.01018
Br13 0.00026 -0.00512 -0.00334
Br14 -0.00124 -0.00471 -0.00038
Br15 0.00094 0.00134 0.00253
Br16 0.00018 -0.00082 0.00068
Br17 0.00073 -0.00175 0.00056
Br18 -0.00147 -0.00149 0.00052
Br19 0.00031 -0.00013 0.00047
Br20 -0.00010 0.00027 -0.00058
Br21 -0.00127 -0.00009 -0.00029
Br22 0.01943 0.00985 0.00703
Br23 -0.00008 -0.00066 0.00042
Br24 -0.00041 0.00052 0.00185
Br25 0.00218 0.00087 -0.00169
Br26 -0.00129 0.00050 -0.00005
Br27 0.00061 0.00051 0.00139
Br28 -0.00020 0.00057 -0.00244
Br29 -0.00205 -0.00164 -0.00099
Br30 0.00001 0.00003 -0.00079
Br31 0.00068 0.00124 -0.00047
Br32 -0.00108 0.00248 -0.00403
Br33 0.00060 -0.00057 -0.00081
Br34 -0.00063 -0.00051 -0.00070
Br35 0.00411 -0.00041 -0.00095
Br36 0.00102 -0.00185 -0.00060
Pd1 0.00230 -0.00097 -0.00104
Pd2 0.08054 0.03632 -0.00237
Hg1 -0.00045 -0.00030 0.00072
Hg2 0.00272 0.00036 0.00034
Hg3 0.00086 0.00140 -0.00005
Hg4 -0.00003 0.00122 -0.00186
Hg5 0.00276 -0.00054 0.00453
Hg6 -0.00088 0.00040 0.00047

Br10 moved by -0.01500 0.00003 0.00001
Na1 -0.00177 0.00243 0.00202
Na2 -0.00112 0.00044 0.00134
Na3 0.00084 -0.00291 0.00289
Na4 -0.00457 0.00277 -0.00127
Na5 -0.00092 -0.00069 -0.00065
Na6 -0.00058 -0.00009 -0.00044
Na7 -0.00039 0.00035 0.00071
Na8 0.00124 0.00061 -0.00042
Na9 0.00212 0.00017 -0.00064
Ca1 -0.00099 0.00131 -0.00077
Cu1 -0.00037 -0.00037 0.00064
Cu2 -0.01152 0.01055 -0.00165
Cu3 0.00124 0.00026 0.00014
Cu4 0.00026 -0.00071 0.00567
Cu5 -0.00059 0.00018 0.00073
Cu6 -0.02112 0.01193 0.03100
Cu7 -0.00268 -0.00081 0.00289
Cu8 0.00089 -0.00033 -0.00082
Cu9 -0.00058 -0.00046 0.00047
Br1 0.00050 -0.00008 -0.00088
Br2 -0.00091 0.00134 0.00040
Br3 0.00564 -0.05119 -0.02120
Br4 0.00011 -0.00043 0.00102
Br5 0.00110 0.00240 0.00028
Br6 0.00040 0.00307 0.00179
Br7 -0.00027 0.00088 0.00071
Br8 0.00024 -0.00096 -0.00030
Br9 0.00073 -0.00088 -0.00014
Br10 0.09379 0.01875 -0.00070
Br11 -0.01799 0.02411 -0.01968
Br12 0.00263 0.00111 -0.00913
Br13 -0.01002 -0.01704 -0.00351
Br14 -0.00179 -0.00460 -0.00031
Br15 0.00061 0.00135 0.00203
Br16 0.00042 -0.00080 0.00049
Br17 0.00131 -0.00297 0.00060
Br18 -0.00167 -0.00204 0.00049
Br19 0.00020 -0.00021 0.00058
Br20 -0.00016 0.00031 -0.00066
Br21 -0.00139 -0.00013 -0.00028
Br22 0.01910 0.01019 0.00711
Br23 -0.00008 -0.00069 0.00035
Br24 -0.00049 0.00044 0.00174
Br25 0.00235 0.00121 -0.00146
Br26 -0.00110 0.00031 0.00001
Br27 -0.00019 -0.00138 -0.00080
Br28 -0.00018 0.00111 -0.00273
Br29 -0.00161 -0.00216 0.00116
Br30 -0.00002 -0.00004 -0.00052
Br31 0.00056 0.00055 0.00013
Br32 -0.00071 -0.00354 0.00239
Br33 0.00085 -0.00088 -0.00084
Br34 -0.00091 -0.00045 -0.00087
Br35 0.00149 0.00038 -0.00157
Br36 -0.00245 0.00109 0.00258
Pd1 0.00130 -0.00078 -0.00157
Pd2 -0.05616 -0.00412 -0.00259
Hg1 -0.00145 0.00108 0.00137
Hg2 0.00085 -0.00128 0.00013
Hg3 0.00171 0.00152 -0.00149
Hg4 -0.00023 0.00153 -0.00159
Hg5 0.00359 -0.00086 0.00373
Hg6 0.00093 0.00016 0.00189

Br10 moved by -0.00518 0.01408 0.00001
Na1 -0.00159 0.00374 0.00300
Na2 -0.00272 0.00438 0.00523
Na3 0.00109 -0.00346 0.00352
Na4 -0.00510 0.00656 -0.00467
Na5 -0.00082 -0.00108 -0.00048
Na6 -0.00196 0.00309 -0.00333
Na7 -0.00034 0.00030 0.00074
Na8 0.00081 0.00045 -0.00053
Na9 0.00203 0.00036 -0.00060
Ca1 -0.00056 0.00114 -0.00047
Cu1 -0.00028 -0.00045 0.00062
Cu2 -0.01106 0.00884 -0.00213
Cu3 0.00121 0.00030 0.00030
Cu4 0.00049 -0.00069 0.00521
Cu5 -0.00065 0.00016 0.00069
Cu6 -0.02079 0.01272 0.03080
Cu7 -0.00269 -0.00082 0.00272
Cu8 0.00062 -0.00044 -0.00114
Cu9 -0.00069 -0.00041 0.00057
Br1 0.00142 0.00002 0.00018
Br2 -0.00373 0.00446 0.00030
Br3 0.00505 -0.05603 -0.01833
Br4 0.00147 0.00052 -0.00057
Br5 0.00119 0.00262 0.00047
Br6 -0.00051 0.00509 0.00167
Br7 -0.00020 0.00074 0.00081
Br8 0.00032 -0.00079 -0.00015
Br9 0.00077 -0.00083 -0.00017
Br10 0.01680 -0.03867 0.00848
Br11 -0.01820 0.02534 -0.01859
Br12 0.00451 0.00118 -0.00924
Br13 -0.00396 -0.01551 -0.00346
Br14 -0.00146 -0.00480 -0.00036
Br15 0.00075 0.00134 0.00229
Br16 0.00031 -0.00079 0.00071
Br17 0.00085 -0.00217 0.00048
Br18 -0.00147 -0.00167 0.00053
Br19 0.00027 -0.00019 0.00061
Br20 -0.00011 0.00026 -0.00057
Br21 -0.00136 -0.00006 -0.00032
Br22 0.01923 0.00994 0.00706
Br23 -0.00007 -0.00064 0.00043
Br24 -0.00043 0.00050 0.00193
Br25 0.00215 0.00120 -0.00132
Br26 -0.00116 0.00046 0.00001
Br27 0.00060 -0.00010 0.00066
Br28 -0.00023 0.00111 -0.00276
Br29 -0.00171 -0.00242 0.00034
Br30 0.00002 -0.00003 -0.00067
Br31 0.00060 0.00093 -0.00015
Br32 0.00580 0.00234 -0.00368
Br33 0.00072 -0.00068 -0.00103
Br34 -0.00093 -0.00053 -0.00073
Br35 0.00262 -0.00020 -0.00152
Br36 -0.00232 0.00089 0.00164
Pd1 0.00277 -0.00084 -0.00116
Pd2 0.00878 0.03183 -0.00801
Hg1 -0.00100 0.00015 0.00083
Hg2 0.00063 -0.00151 0.00066
Hg3 0.00118 0.00150 -0.00054
Hg4 -0.00017 0.00128 -0.00176
Hg5 0.00335 -0.00058 0.00378
Hg6 -0.00012 0.00067 0.00116

Br10 moved by 0.00518 -0.01408 -0.00001
Na1 0.00064 -0.00303 -0.00296
Na2 0.00191 -0.00533 -0.00457
Na3 0.00151 -0.00340 0.00372
Na4 -0.00186 -0.00659 0.00730
Na5 -0.00129 0.00016 -0.00050
Na6 0.00152 -0.00355 0.00232
Na7 -0.00045 0.00041 0.00084
Na8 0.00092 0.00071 -0.00060
Na9 0.00206 0.00036 -0.00039
Ca1 -0.00050 0.00080 -0.00047
Cu1 -0.00035 -0.00028 0.00066
Cu2 -0.01138 0.00832 -0.00234
Cu3 0.00036 0.00114 0.00033
Cu4 0.00028 -0.00058 0.00586
Cu5 -0.00067 0.00012 0.00058
Cu6 -0.02052 0.01185 0.03101
Cu7 -0.00253 -0.00079 0.00289
Cu8 0.00071 -0.00032 -0.00101
Cu9 -0.00080 -0.00019 0.00054
Br1 0.00087 0.00034 -0.00016
Br2 0.00095 -0.00375 0.00058
Br3 0.01447 -0.05168 -0.01640
Br4 0.00061 -0.00003 0.00022
Br5 0.00106 0.00238 0.00019
Br6 0.00093 -0.00422 0.00161
Br7 -0.00014 0.00024 0.00064
Br8 0.00038 -0.00084 -0.00005
Br9 0.00087 -0.00091 0.00000
Br10 -0.01148 0.03908 -0.00896
Br11 -0.01864 0.02396 -0.01987
Br12 0.00529 0.00138 -0.01002
Br13 -0.00545 -0.00642 -0.00339
Br14 -0.00158 -0.00452 -0.00033
Br15 0.00080 0.00136 0.00227
Br16 0.00029 -0.00083 0.00047
Br17 0.00119 -0.00253 0.00067
Br18 -0.00168 -0.00187 0.00047
Br19 0.00024 -0.00015 0.00044
Br20 -0.00016 0.00031 -0.00068
Br21 -0.00131 -0.00016 -0.00026
Br22 0.01929 0.01010 0.00709
Br23 -0.00009 -0.00070 0.00034
Br24 -0.00046 0.00046 0.00167
Br25 0.00238 0.00088 -0.00183
Br26 -0.00122 0.00036 -0.00005
Br27 -0.00018 -0.00078 -0.00008
Br28 -0.00016 0.00057 -0.00241
Br29 -0.00194 -0.00138 -0.00016
Br30 -0.00004 0.00002 -0.00064
Br31 0.00064 0.00086 -0.00019
Br32 -0.00774 -0.00338 0.00207
Br33 0.00073 -0.00077 -0.00062
Br34 -0.00062 -0.00044 -0.00085
Br35 0.00295 0.00018 -0.00103
Br36 0.00089 -0.00166 0.00033
Pd1 0.00085 -0.00090 -0.00145
Pd2 0.02109 0.00240 0.00310
Hg1 -0.00090 0.00063 0.00127
Hg2 0.00295 0.00060 -0.00019
Hg3 0.00139 0.00142 -0.00101
Hg4 -0.00008 0.00147 -0.00169
Hg5 0.00301 -0.00082 0.00445
Hg6 0.00018 -0.00008 0.00121

Br10 moved by -0.00391 -0.00588 0.01323
Na1 -0.00117 0.00214 0.00277
Na2 -0.00154 0.00159 0.00369
Na3 0.00142 -0.00315 0.00340
Na4 -0.00218 -0.00650 0.00855
Na5 -0.00110 -0.00035 -0.00044
Na6 0.00169 -0.00371 0.00412
Na7 -0.00044 0.00039 0.00064
Na8 0.00111 0.00067 -0.00049
Na9 0.00212 -0.00006 -0.00086
Ca1 -0.00116 0.00161 -0.00133
Cu1 -0.00026 -0.00033 0.00057
Cu2 -0.01134 0.00930 -0.00167
Cu3 0.00110 0.00041 0.00026
Cu4 0.00029 -0.00076 0.00542
Cu5 -0.00067 0.00020 0.00056
Cu6 -0.02087 0.01173 0.03078
Cu7 -0.00264 -0.00086 0.00276
Cu8 0.00034 -0.00058 -0.00159
Cu9 -0.00074 -0.00024 0.00049
Br1 0.00217 0.00066 0.00206
Br2 -0.00027 -0.00088 0.00006
Br3 0.01596 -0.05069 -0.01765
Br4 0.00001 -0.00051 0.00067
Br5 0.00109 0.00253 0.00036
Br6 0.00057 -0.00032 0.00119
Br7 -0.00024 0.00061 0.00060
Br8 0.00028 -0.00092 -0.00018
Br9 0.00084 -0.00095 0.00004
Br10 0.03344 0.03211 -0.04152
Br11 -0.01815 0.02480 -0.01931
Br12 0.00352 0.00115 -0.00960
Br13 -0.00707 -0.01145 -0.00700
Br14 -0.00171 -0.00462 -0.00030
Br15 0.00059 0.00135 0.00223
Br16 0.00051 -0.00079 0.00049
Br17 0.00115 -0.00260 0.00053
Br18 -0.00176 -0.00206 0.00087
Br19 0.00010 -0.00029 0.00062
Br20 -0.00001 0.00028 -0.00049
Br21 -0.00132 -0.00019 -0.00037
Br22 0.01924 0.01015 0.00717
Br23 -0.00011 -0.00070 0.00045
Br24 -0.00035 0.00070 0.00193
Br25 0.00227 0.00126 -0.00148
Br26 -0.00103 0.00041 0.00029
Br27 0.00023 -0.00045 -0.00004
Br28 -0.00020 0.00094 -0.00259
Br29 -0.00194 -0.00234 0.00355
Br30 0.00003 -0.00008 -0.00045
Br31 0.00063 0.00080 -0.00011
Br32 -0.01057 -0.00826 0.00343
Br33 0.00084 -0.00104 -0.00066
Br34 -0.00092 -0.00048 -0.00073
Br35 0.00282 0.00014 -0.00151
Br36 -0.00205 0.00067 0.00172
Pd1 0.00130 -0.00098 -0.00132
Pd2 -0.00918 -0.00175 0.01580
Hg1 -0.00120 0.00043 0.00106
Hg2 0.00179 -0.00046 0.00034
Hg3 0.00182 0.00185 -0.00136
Hg4 -0.00008 0.00147 -0.00176
Hg5 0.00342 -0.00084 0.00398
Hg6 -0.00039 -0.00016 0.00131

Br10 moved by 0.00391 0.00588 -0.01323
Na1 0.00026 -0.00152 -0.00293
Na2 0.00065 -0.00245 -0.00279
Na3 0.00119 -0.00371 0.00384
Na4 -0.00488 0.00668 -0.00599
Na5 -0.00100 -0.00057 -0.00056
Na6 -0.00205 0.00316 -0.00510
Na7 -0.00035 0.00032 0.00094
Na8 0.00061 0.00049 -0.00064
Na9 0.00197 0.00079 -0.00012
Ca1 0.00011 0.00032 0.00040
Cu1 -0.00038 -0.00040 0.00071
Cu2 -0.01110 0.00787 -0.00281
Cu3 0.00046 0.00104 0.00037
Cu4 0.00049 -0.00051 0.00565
Cu5 -0.00066 0.00008 0.00070
Cu6 -0.02044 0.01285 0.03103
Cu7 -0.00257 -0.00075 0.00284
Cu8 0.00099 -0.00019 -0.00056
Cu9 -0.00076 -0.00035 0.00062
Br1 0.00013 -0.00030 -0.00198
Br2 -0.00245 0.00145 0.00083
Br3 0.00358 -0.05693 -0.01707
Br4 0.00209 0.00102 -0.00103
Br5 0.00115 0.00247 0.00029
Br6 -0.00020 0.00135 0.00208
Br7 -0.00010 0.00038 0.00085
Br8 0.00042 -0.00071 -0.00002
Br9 0.00080 -0.00079 -0.00022
Br10 -0.02695 -0.03123 0.04107
Br11 -0.01869 0.02452 -0.01914
Br12 0.00629 0.00141 -0.00968
Br13 -0.00240 -0.01048 0.00009
Br14 -0.00132 -0.00470 -0.00039
Br15 0.00096 0.00134 0.00234
Br16 0.00009 -0.00083 0.00068
Br17 0.00089 -0.00211 0.00062
Br18 -0.00138 -0.00148 0.00014
Br19 0.00041 -0.00005 0.00042
Br20 -0.00025 0.00029 -0.00075
Br21 -0.00135 -0.00004 -0.00021
Br22 0.01928 0.00989 0.00697
Br23 -0.00005 -0.00064 0.00032
Br24 -0.00054 0.00026 0.00166
Br25 0.00226 0.00081 -0.00167
Br26 -0.00135 0.00041 -0.00033
Br27 0.00019 -0.00043 0.00061
Br28 -0.00019 0.00075 -0.00258
Br29 -0.00170 -0.00146 -0.00348
Br30 -0.00005 0.00007 -0.00087
Br31 0.00061 0.00099 -0.00024
Br32 0.00839 0.00692 -0.00496
Br33 0.00061 -0.00040 -0.00098
Br34 -0.00063 -0.00048 -0.00085
Br35 0.00274 -0.00016 -0.00104
Br36 0.00063 -0.00145 0.00024
Pd1 0.00231 -0.00078 -0.00130
Pd2 0.03820 0.03557 -0.02067
Hg1 -0.00070 0.00034 0.00104
Hg2 0.00177 -0.00047 0.00013
Hg3 0.00075 0.00107 -0.00019
Hg4 -0.00017 0.00127 -0.00169
Hg5 0.00294 -0.00055 0.00426
Hg6 0.00045 0.00074 0.00108

Br11 moved by 0.01500 -0.00003 -0.00001
Na1 -0.00049 0.00029 -0.00015
Na2 0.00830 0.00453 0.00141
Na3 0.00127 -0.00351 0.00378
Na4 -0.00341 -0.00009 0.00141
Na5 -0.00145 0.00016 -0.00076
Na6 -0.00013 -0.00052 -0.00094
Na7 -0.00034 0.00094 0.00138
Na8 0.00110 0.00038 -0.00050
Na9 0.00225 -0.00010 0.00012
Ca1 -0.00041 0.00097 -0.00013
Cu1 -0.00041 -0.00034 0.00054
Cu2 -0.01163 0.00867 -0.00230
Cu3 0.00067 0.00080 0.00040
Cu4 0.00743 -0.01356 -0.00830
Cu5 -0.00076 -0.00002 0.00060
Cu6 0.00344 -0.01784 0.03449
Cu7 -0.00221 -0.00055 0.00223
Cu8 0.00070 -0.00042 -0.00121
Cu9 -0.00074 -0.00033 0.00052
Br1 0.00121 0.00021 0.00008
Br2 -0.00146 0.00023 0.00046
Br3 0.01145 -0.05617 -0.01735
Br4 0.00116 0.00033 -0.00028
Br5 0.00114 0.00255 0.00048
Br6 0.00377 0.00016 0.00541
Br7 0.00043 -0.00169 0.00190
Br8 0.00065 -0.00082 -0.00001
Br9 0.00088 -0.00083 0.00004
Br10 0.00239 0.00036 -0.00013
Br11 -0.08676 0.06702 -0.01252
Br12 0.00551 0.00138 -0.00971
Br13 -0.00325 -0.01151 -0.00444
Br14 -0.00144 -0.00475 -0.00039
Br15 0.00180 0.00143 0.00288
Br16 0.00017 -0.00086 0.00059
Br17 0.00100 -0.00229 0.00047
Br18 0.00036 0.00062 0.00205
Br19 0.00047 -0.00001 0.00066
Br20 -0.00030 0.00147 -0.00095
Br21 -0.00090 0.00142 -0.00226
Br22 0.02718 0.00689 0.01129
Br23 0.00034 -0.00073 0.00020
Br24 -0.00153 0.00077 0.00225
Br25 0.01493 0.00082 -0.00707
Br26 -0.00122 0.00037 -0.00007
Br27 0.00018 -0.00041 0.00027
Br28 -0.00017 0.00066 -0.00237
Br29 -0.00186 -0.00117 -0.00035
Br30 -0.00003 -0.00003 -0.00073
Br31 0.00071 0.00084 -0.00003
Br32 -0.00099 -0.00066 -0.00051
Br33 0.00085 -0.00098 -0.00091
Br34 -0.00091 -0.00048 -0.00098
Br35 0.00295 -0.00005 -0.00141
Br36 -0.00051 -0.00066 0.00107
Pd1 0.00187 -0.00058 -0.00194
Pd2 0.01448 0.01646 -0.00375
Hg1 -0.00093 0.00053 0.00081
Hg2 0.00246 -0.00160 0.00150
Hg3 0.00079 0.00088 -0.00069
Hg4 -0.00149 0.00119 -0.00179
Hg5 0.00118 -0.00001 0.00447
Hg6 0.00025 0.00026 0.00113

Br11 moved by -0.01500 0.00003 0.00001
Na1 -0.00043 0.00026 -0.00004
Na2 -0.00876 -0.00493 -0.00036
Na3 0.00133 -0.00335 0.00346
Na4 -0.00349 -0.00019 0.00158
Na5 -0.00066 -0.00108 -0.00024
Na6 -0.00039 0.00019 -0.00028
Na7 -0.00045 -0.00022 0.00021
Na8 0.00062 0.00077 -0.00063
Na9 0.00185 0.00082 -0.00110
Ca1 -0.00064 0.00097 -0.00082
Cu1 -0.00023 -0.00038 0.00074
Cu2 -0.01081 0.00850 -0.00216
Cu3 0.00090 0.00065 0.00023
Cu4 -0.00665 0.01202 0.01893
Cu5 -0.00056 0.00030 0.00067
Cu6 -0.04586 0.04444 0.02711
Cu7 -0.00301 -0.00106 0.00337
Cu8 0.00063 -0.00035 -0.00094
Cu9 -0.00076 -0.00026 0.00059
Br1 0.00108 0.00015 -0.00004
Br2 -0.00126 0.00035 0.00042
Br3 0.00812 -0.05143 -0.01734
Br4 0.00090 0.00015 -0.00006
Br5 0.00111 0.00245 0.00018
Br6 -0.00331 0.00085 -0.00204
Br7 -0.00077 0.00266 -0.00045
Br8 0.00005 -0.00081 -0.00019
Br9 0.00076 -0.00091 -0.00021
Br10 0.00324 0.00022 -0.00055
Br11 0.05043 -0.01982 -0.02520
Br12 0.00428 0.00118 -0.00955
Br13 -0.00616 -0.01042 -0.00239
Br14 -0.00159 -0.00456 -0.00029
Br15 -0.00026 0.00127 0.00167
Br16 0.00043 -0.00076 0.00058
Br17 0.00104 -0.00242 0.00068
Br18 -0.00352 -0.00422 -0.00108
Br19 0.00003 -0.00033 0.00038
Br20 0.00002 -0.00091 -0.00030
Br21 -0.00175 -0.00166 0.00170
Br22 0.01121 0.01320 0.00276
Br23 -0.00049 -0.00062 0.00057
Br24 0.00065 0.00017 0.00139
Br25 -0.01014 0.00125 0.00376
Br26 -0.00117 0.00045 0.00003
Br27 0.00023 -0.00048 0.00031
Br28 -0.00022 0.00102 -0.00281
Br29 -0.00179 -0.00262 0.00052
Br30 0.00001 0.00002 -0.00058
Br31 0.00053 0.00095 -0.00032
Br32 -0.00088 -0.00037 -0.00118
Br33 0.00060 -0.00047 -0.00074
Br34 -0.00065 -0.00049 -0.00060
Br35 0.00262 0.00003 -0.00114
Br36 -0.00090 -0.00012 0.00089
Pd1 0.00173 -0.00117 -0.00068
Pd2 0.01507 0.01762 -0.00114
Hg1 -0.00097 0.00026 0.00129
Hg2 0.00106 0.00070 -0.00107
Hg3 0.00179 0.00205 -0.00086
Hg4 0.00122 0.00156 -0.00167
Hg5 0.00518 -0.00139 0.00376
Hg6 -0.00018 0.00032 0.00124

Br11 moved by -0.00518 0.01408 0.00001
Na1 -0.00045 0.00005 -0.00032
Na2 0.00090 0.00198 0.00079
Na3 0.00125 -0.00286 0.00363
Na4 -0.00366 -0.00074 0.00154
Na5 -0.00057 -0.00093 -0.00038
Na6 -0.00052 0.00032 -0.00053
Na7 -0.00032 0.00001 0.00044
Na8 0.00053 -0.00022 -0.00059
Na9 0.00179 0.00087 -0.00058
Ca1 -0.00042 0.00052 -0.00012
Cu1 -0.00022 -0.00039 0.00083
Cu2 -0.01088 0.00851 -0.00230
Cu3 0.00104 0.00050 0.00018
Cu4 -0.00902 0.01515 0.02171
Cu5 -0.00052 0.00010 0.00062
Cu6 -0.05924 0.05577 0.02133
Cu7 -0.00277 -0.00100 0.00334
Cu8 0.00105 0.00019 -0.00073
Cu9 -0.00074 -0.00020 0.00057
Br1 0.00119 0.00016 0.00011
Br2 -0.00119 0.00051 0.00047
Br3 0.00670 -0.04674 -0.01513
Br4 0.00119 0.00045 -0.00019
Br5 0.00106 0.00246 0.00019
Br6 -0.00343 -0.00071 -0.00069
Br7 -0.00197 0.00514 -0.00158
Br8 0.00016 -0.00087 -0.00019
Br9 0.00078 -0.00088 -0.00018
Br10 0.00349 0.00116 0.00029
Br11 0.04744 -0.05600 -0.02603
Br12 0.00451 0.00128 -0.00962
Br13 -0.00671 -0.01055 -0.00236
Br14 -0.00165 -0.00429 -0.00030
Br15 -0.00009 0.00129 0.00165
Br16 0.00030 -0.00078 0.00055
Br17 0.00094 -0.00249 0.00076
Br18 0.00094 0.00004 0.00197
Br19 0.00040 0.00008 0.00059
Br20 -0.00076 -0.00016 0.00129
Br21 0.00219 0.00144 -0.00290
Br22 0.01268 0.01305 0.00454
Br23 -0.00021 -0.00067 0.00063
Br24 -0.00010 -0.00051 0.00029
Br25 -0.00593 -0.00041 0.00214
Br26 -0.00116 0.00042 -0.00019
Br27 0.00030 -0.00033 0.00024
Br28 -0.00035 0.00117 -0.00292
Br29 -0.00127 -0.00088 -0.00067
Br30 -0.00007 0.00009 -0.00058
Br31 0.00061 0.00090 -0.00036
Br32 -0.00086 -0.00069 -0.00100
Br33 0.00062 -0.00034 -0.00077
Br34 -0.00075 -0.00052 -0.00069
Br35 0.00255 0.00010 -0.00100
Br36 -0.00108 0.00013 0.00093
Pd1 0.00169 -0.00163 -0.00018
Pd2 0.01516 0.01900 -0.00021
Hg1 -0.00105 0.00021 0.00143
Hg2 0.00058 0.00151 -0.00244
Hg3 0.00103 0.00054 -0.00076
Hg4 0.00020 0.00181 -0.00167
Hg5 0.00475 -0.00149 0.00405
Hg6 -0.00006 0.00037 0.00105

Br11 moved by 0.00518 -0.01408 -0.00001
Na1 -0.00046 0.00049 0.00013
Na2 -0.00183 -0.00276 0.00018
Na3 0.00135 -0.00400 0.00361
Na4 -0.00324 0.00046 0.00145
Na5 -0.00155 0.00000 -0.00061
Na6 0.00000 -0.00065 -0.00070
Na7 -0.00048 0.00069 0.00114
Na8 0.00120 0.00139 -0.00054
Na9 0.00231 -0.00014 -0.00040
Ca1 -0.00063 0.00143 -0.00082
Cu1 -0.00042 -0.00034 0.00045
Cu2 -0.01156 0.00867 -0.00215
Cu3 0.00052 0.00095 0.00044
Cu4 0.01029 -0.01683 -0.01177
Cu5 -0.00080 0.00019 0.00064
Cu6 0.01444 -0.02784 0.03981
Cu7 -0.00245 -0.00060 0.00226
Cu8 0.00028 -0.00096 -0.00142
Cu9 -0.00076 -0.00039 0.00054
Br1 0.00110 0.00020 -0.00007
Br2 -0.00153 0.00007 0.00041
Br3 0.01282 -0.06067 -0.01947
Br4 0.00088 0.00002 -0.00015
Br5 0.00119 0.00254 0.00047
Br6 0.00384 0.00175 0.00398
Br7 0.00170 -0.00433 0.00310
Br8 0.00054 -0.00076 -0.00001
Br9 0.00085 -0.00086 0.00001
Br10 0.00216 -0.00055 -0.00095
Br11 -0.08124 0.10225 -0.01081
Br12 0.00528 0.00128 -0.00965
Br13 -0.00272 -0.01138 -0.00447
Br14 -0.00138 -0.00503 -0.00039
Br15 0.00165 0.00140 0.00291
Br16 0.00030 -0.00085 0.00062
Br17 0.00110 -0.00222 0.00039
Br18 -0.00411 -0.00358 -0.00097
Br19 0.00011 -0.00042 0.00045
Br20 0.00050 0.00067 -0.00261
Br21 -0.00489 -0.00165 0.00234
Br22 0.02576 0.00701 0.00955
Br23 0.00005 -0.00068 0.00015
Br24 -0.00078 0.00144 0.00336
Br25 0.01049 0.00254 -0.00532
Br26 -0.00122 0.00039 0.00015
Br27 0.00012 -0.00055 0.00034
Br28 -0.00004 0.00051 -0.00226
Br29 -0.00237 -0.00291 0.00084
Br30 0.00006 -0.00010 -0.00074
Br31 0.00063 0.00089 0.00001
Br32 -0.00101 -0.00033 -0.00069
Br33 0.00083 -0.00111 -0.00087
Br34 -0.00081 -0.00045 -0.00089
Br35 0.00302 -0.00012 -0.00155
Br36 -0.00033 -0.00091 0.00104
Pd1 0.00191 -0.00013 -0.00247
Pd2 0.01439 0.01513 -0.00465
Hg1 -0.00085 0.00057 0.00066
Hg2 0.00299 -0.00245 0.00301
Hg3 0.00155 0.00238 -0.00079
Hg4 -0.00046 0.00093 -0.00178
Hg5 0.00160 0.00010 0.00419
Hg6 0.00013 0.00020 0.00133

Br11 moved by -0.00391 -0.00588 0.01323
Na1 -0.00053 0.00015 -0.00038
Na2 -0.00342 -0.00273 0.00111
Na3 0.00166 -0.00386 0.00289
Na4 -0.00359 -0.00003 0.00189
Na5 -0.00135 -0.00044 0.00041
Na6 -0.00031 -0.00068 -0.00123
Na7 -0.00055 -0.00002 0.00044
Na8 0.00093 0.00124 0.00026
Na9 0.00231 0.00056 -0.00099
Ca1 -0.00072 0.00139 -0.00098
Cu1 -0.00053 -0.00029 0.00020
Cu2 -0.01092 0.00860 -0.00211
Cu3 0.00095 0.00090 0.00018
Cu4 -0.00876 0.01514 0.02907
Cu5 -0.00066 0.00057 0.00053
Cu6 -0.01341 0.00049 0.03657
Cu7 -0.00368 -0.00020 0.00274
Cu8 0.00111 -0.00098 -0.00035
Cu9 -0.00077 -0.00035 0.00035
Br1 0.00121 0.00039 0.00024
Br2 -0.00141 0.00019 0.00043
Br3 0.01079 -0.05411 -0.01882
Br4 0.00097 0.00017 -0.00059
Br5 0.00179 0.00258 0.00071
Br6 0.00669 0.00160 0.00348
Br7 0.00073 -0.00144 0.00077
Br8 0.00035 -0.00076 -0.00072
Br9 0.00080 -0.00101 0.00010
Br10 0.00311 0.00066 -0.00032
Br11 -0.01232 0.03583 -0.08025
Br12 0.00499 0.00121 -0.01005
Br13 -0.00551 -0.01071 -0.00284
Br14 -0.00152 -0.00484 -0.00042
Br15 0.00109 0.00117 0.00271
Br16 0.00045 -0.00115 0.00051
Br17 0.00110 -0.00241 0.00058
Br18 -0.00092 -0.00117 0.00012
Br19 0.00024 -0.00020 0.00071
Br20 -0.00091 -0.00084 -0.00097
Br21 -0.00863 -0.00586 0.00528
Br22 0.02326 0.00920 0.00748
Br23 -0.00023 -0.00057 0.00061
Br24 0.00237 -0.00268 0.01453
Br25 -0.00718 0.00214 0.00061
Br26 -0.00151 -0.00008 0.00045
Br27 0.00015 -0.00057 0.00102
Br28 0.00006 0.00050 -0.00176
Br29 -0.00222 -0.00319 0.00058
Br30 0.00005 -0.00002 -0.00038
Br31 0.00056 0.00077 0.00029
Br32 -0.00108 0.00010 -0.00026
Br33 0.00075 -0.00066 -0.00094
Br34 -0.00105 -0.00045 -0.00061
Br35 0.00275 0.00013 -0.00110
Br36 -0.00085 -0.00022 0.00113
Pd1 0.00189 -0.00090 -0.00152
Pd2 0.01475 0.01759 -0.00130
Hg1 -0.00106 0.00137 -0.00039
Hg2 0.00344 -0.00325 0.00741
Hg3 0.00132 0.00139 -0.00057
Hg4 0.00018 0.00108 -0.00128
Hg5 0.00240 0.00007 0.00460
Hg6 0.00042 -0.00052 0.00016

Br11 moved by 0.00391 0.00588 -0.01323
Na1 -0.00038 0.00039 0.00020
Na2 0.00253 0.00198 -0.00008
Na3 0.00095 -0.00301 0.00434
Na4 -0.00331 -0.00025 0.00110
Na5 -0.00076 -0.00048 -0.00140
Na6 -0.00021 0.00034 0.00000
Na7 -0.00024 0.00072 0.00113
Na8 0.00079 -0.00008 -0.00138
Na9 0.00178 0.00017 0.00000
Ca1 -0.00033 0.00055 0.00003
Cu1 -0.00010 -0.00044 0.00107
Cu2 -0.01153 0.00858 -0.00235
Cu3 0.00061 0.00055 0.00045
Cu4 0.01016 -0.01745 -0.01910
Cu5 -0.00067 -0.00030 0.00074
Cu6 -0.02802 0.02401 0.02543
Cu7 -0.00153 -0.00141 0.00285
Cu8 0.00021 0.00021 -0.00181
Cu9 -0.00073 -0.00025 0.00076
Br1 0.00108 -0.00004 -0.00020
Br2 -0.00131 0.00039 0.00045
Br3 0.00881 -0.05357 -0.01587
Br4 0.00110 0.00031 0.00023
Br5 0.00044 0.00242 -0.00005
Br6 -0.00618 -0.00055 -0.00019
Br7 -0.00105 0.00239 0.00068
Br8 0.00035 -0.00088 0.00052
Br9 0.00083 -0.00072 -0.00026
Br10 0.00252 -0.00007 -0.00036
Br11 -0.02522 0.01498 0.04228
Br12 0.00480 0.00135 -0.00922
Br13 -0.00387 -0.01123 -0.00401
Br14 -0.00152 -0.00447 -0.00026
Br15 0.00047 0.00153 0.00186
Br16 0.00015 -0.00048 0.00067
Br17 0.00094 -0.00229 0.00057
Br18 -0.00220 -0.00235 0.00090
Br19 0.00027 -0.00014 0.00034
Br20 0.00065 0.00139 -0.00026
Br21 0.00572 0.00544 -0.00568
Br22 0.01529 0.01081 0.00668
Br23 0.00007 -0.00078 0.00016
Br24 -0.00335 0.00372 -0.01127
Br25 0.01177 -0.00009 -0.00375
Br26 -0.00087 0.00090 -0.00048
Br27 0.00027 -0.00032 -0.00044
Br28 -0.00045 0.00119 -0.00342
Br29 -0.00141 -0.00060 -0.00042
Br30 -0.00006 0.00001 -0.00093
Br31 0.00068 0.00102 -0.00063
Br32 -0.00079 -0.00112 -0.00140
Br33 0.00070 -0.00078 -0.00070
Br34 -0.00050 -0.00052 -0.00096
Br35 0.00282 -0.00014 -0.00144
Br36 -0.00056 -0.00056 0.00083
Pd1 0.00172 -0.00085 -0.00109
Pd2 0.01479 0.01650 -0.00360
Hg1 -0.00083 -0.00059 0.00249
Hg2 0.00031 0.00211 -0.00644
Hg3 0.00125 0.00152 -0.00098
Hg4 -0.00043 0.00168 -0.00217
Hg5 0.00395 -0.00146 0.00364
Hg6 -0.00036 0.00111 0.00221

Br12 moved by 0.01500 -0.00003 -0.00001
Na1 -0.00051 0.00043 0.00007
Na2 0.00376 0.00120 0.00211
Na3 0.00134 -0.00326 0.00337
Na4 -0.00392 0.00016 0.00165
Na5 -0.00097 -0.00094 -0.00046
Na6 -0.00040 -0.00016 -0.00019
Na7 -0.00036 0.00017 0.00058
Na8 0.00111 0.00043 -0.00084
Na9 0.00180 0.00021 -0.00090
Ca1 -0.00102 0.00139 -0.00111
Cu1 0.00038 -0.00012 0.00029
Cu2 -0.00356 0.01366 0.00421
Cu3 0.00063 0.00068 -0.00009
Cu4 -0.00018 -0.00089 0.00545
Cu5 -0.00097 -0.00014 0.00078
Cu6 -0.02126 0.01256 0.03100
Cu7 -0.00291 -0.00097 0.00311
Cu8 0.00069 -0.00037 -0.00107
Cu9 -0.00074 -0.00056 0.00076
Br1 0.00114 0.00013 -0.00011
Br2 -0.00122 0.00024 0.00035
Br3 0.00970 -0.05372 -0.01754
Br4 0.00093 -0.00103 0.00051
Br5 0.00087 0.00240 0.00014
Br6 0.00228 0.00194 0.00091
Br7 -0.00011 0.00075 0.00087
Br8 0.00024 -0.00173 0.00007
Br9 0.00091 -0.00077 -0.00026
Br10 0.00508 0.00072 -0.00103
Br11 -0.01781 0.02447 -0.01902
Br12 -0.03694 -0.00858 0.01043
Br13 0.00563 -0.01279 -0.00064
Br14 -0.00094 -0.00033 -0.00188
Br15 0.00209 0.00181 0.00690
Br16 0.00064 -0.00064 0.00052
Br17 0.00323 0.00068 0.00250
Br18 -0.00184 -0.00179 0.00055
Br19 0.00003 -0.00027 0.00049
Br20 0.00012 0.00089 -0.00064
Br21 -0.00147 -0.00021 -0.00032
Br22 0.02368 0.00760 0.00425
Br23 -0.00026 -0.00074 0.00029
Br24 0.00017 0.00027 0.00164
Br25 0.00295 0.00216 -0.00062
Br26 -0.00091 0.00049 0.00014
Br27 0.00027 -0.00055 0.00024
Br28 -0.00013 0.00119 -0.00278
Br29 -0.00061 -0.00294 0.00159
Br30 -0.00001 0.00002 -0.00062
Br31 0.00060 0.00092 -0.00032
Br32 -0.00078 -0.00058 -0.00101
Br33 0.00076 -0.00082 -0.00078
Br34 -0.00072 -0.00055 -0.00079
Br35 0.00233 0.00001 -0.00134
Br36 -0.00076 -0.00041 0.00097
Pd1 0.00161 -0.00063 -0.00102
Pd2 0.01393 0.01448 -0.00173
Hg1 -0.00128 0.00036 0.00156
Hg2 0.00065 -0.00080 0.00022
Hg3 0.00262 0.00175 -0.00133
Hg4 0.00061 0.00198 -0.00187
Hg5 0.01003 0.00049 -0.02990
Hg6 -0.00022 0.00068 0.00166

Br12 moved by -0.01500 0.00003 0.00001
Na1 -0.00041 0.00011 -0.00026
Na2 -0.00511 -0.00213 -0.00127
Na3 0.00126 -0.00359 0.00386
Na4 -0.00298 -0.00045 0.00133
Na5 -0.00114 0.00003 -0.00054
Na6 -0.00012 -0.00016 -0.00104
Na7 -0.00043 0.00054 0.00101
Na8 0.00061 0.00073 -0.00030
Na9 0.00229 0.00052 -0.00008
Ca1 -0.00003 0.00054 0.00018
Cu1 -0.00103 -0.00061 0.00099
Cu2 -0.01838 0.00386 -0.00787
Cu3 0.00094 0.00077 0.00072
Cu4 0.00096 -0.00038 0.00563
Cu5 -0.00035 0.00043 0.00050
Cu6 -0.02006 0.01201 0.03081
Cu7 -0.00230 -0.00065 0.00251
Cu8 0.00064 -0.00039 -0.00108
Cu9 -0.00075 -0.00003 0.00035
Br1 0.00116 0.00022 0.00015
Br2 -0.00151 0.00033 0.00053
Br3 0.00987 -0.05393 -0.01715
Br4 0.00115 0.00152 -0.00086
Br5 0.00137 0.00260 0.00051
Br6 -0.00195 -0.00097 0.00238
Br7 -0.00023 0.00024 0.00058
Br8 0.00046 0.00009 -0.00027
Br9 0.00072 -0.00097 0.00009
Br10 0.00049 -0.00013 0.00038
Br11 -0.01903 0.02484 -0.01944
Br12 0.04659 0.01094 -0.02992
Br13 -0.01476 -0.00923 -0.00613
Br14 -0.00209 -0.00894 0.00118
Br15 -0.00056 0.00089 -0.00234
Br16 -0.00004 -0.00098 0.00065
Br17 -0.00119 -0.00532 -0.00133
Br18 -0.00131 -0.00175 0.00046
Br19 0.00048 -0.00007 0.00055
Br20 -0.00039 -0.00032 -0.00061
Br21 -0.00119 -0.00002 -0.00025
Br22 0.01493 0.01241 0.00988
Br23 0.00010 -0.00061 0.00048
Br24 -0.00107 0.00069 0.00195
Br25 0.00158 -0.00010 -0.00255
Br26 -0.00148 0.00033 -0.00019
Br27 0.00015 -0.00033 0.00034
Br28 -0.00026 0.00049 -0.00237
Br29 -0.00307 -0.00084 -0.00146
Br30 -0.00001 -0.00002 -0.00069
Br31 0.00064 0.00087 -0.00003
Br32 -0.00109 -0.00045 -0.00068
Br33 0.00069 -0.00063 -0.00087
Br34 -0.00084 -0.00042 -0.00079
Br35 0.00330 -0.00001 -0.00131
Br36 -0.00065 -0.00036 0.00100
Pd1 0.00201 -0.00112 -0.00159
Pd2 0.01564 0.01960 -0.00314
Hg1 -0.00062 0.00042 0.00054
Hg2 0.00292 -0.00011 0.00025
Hg3 -0.00006 0.00116 -0.00021
Hg4 -0.00086 0.00078 -0.00158
Hg5 -0.00388 -0.00181 0.03771
Hg6 0.00028 -0.00009 0.00072

Br12 moved by -0.00518 0.01408 0.00001
Na1 -0.00045 0.00026 -0.00014
Na2 -0.00042 -0.00043 0.00054
Na3 0.00130 -0.00349 0.00372
Na4 -0.00317 -0.00013 0.00146
Na5 -0.00124 -0.00073 -0.00046
Na6 -0.00017 -0.00016 -0.00061
Na7 -0.00046 0.00028 0.00073
Na8 0.00079 0.00019 -0.00069
Na9 0.00207 0.00049 -0.00050
Ca1 -0.00034 0.00086 -0.00031
Cu1 -0.00050 -0.00037 0.00069
Cu2 -0.01075 0.00763 -0.00272
Cu3 0.00061 0.00063 -0.00002
Cu4 0.00028 -0.00078 0.00546
Cu5 -0.00106 0.00003 0.00104
Cu6 -0.02033 0.01232 0.03095
Cu7 -0.00242 -0.00058 0.00255
Cu8 0.00068 -0.00050 -0.00108
Cu9 -0.00081 -0.00013 0.00058
Br1 0.00111 0.00020 0.00003
Br2 -0.00126 0.00023 0.00041
Br3 0.00978 -0.05384 -0.01735
Br4 -0.00010 0.00310 -0.00080
Br5 0.00124 0.00252 0.00041
Br6 0.00073 0.00095 0.00139
Br7 -0.00016 0.00055 0.00084
Br8 -0.00057 0.00178 0.00049
Br9 0.00084 -0.00088 -0.00014
Br10 0.00218 0.00011 -0.00021
Br11 -0.01854 0.02475 -0.01933
Br12 0.01029 -0.00756 -0.01373
Br13 -0.00901 -0.01066 -0.00428
Br14 -0.00007 -0.00173 -0.00165
Br15 0.00070 0.00004 0.00137
Br16 0.00028 -0.00097 0.00052
Br17 0.00293 -0.00009 0.00162
Br18 -0.00170 -0.00139 0.00045
Br19 0.00017 -0.00015 0.00038
Br20 -0.00003 0.00068 -0.00066
Br21 -0.00130 -0.00001 -0.00025
Br22 0.01640 0.01101 0.00845
Br23 -0.00005 -0.00061 0.00051
Br24 -0.00072 0.00064 0.00194
Br25 0.00262 0.00135 -0.00125
Br26 -0.00128 0.00036 -0.00009
Br27 0.00020 -0.00045 0.00029
Br28 -0.00013 0.00102 -0.00251
Br29 -0.00227 -0.00181 -0.00035
Br30 -0.00003 -0.00001 -0.00072
Br31 0.00066 0.00079 -0.00010
Br32 -0.00092 -0.00056 -0.00081
Br33 0.00067 -0.00054 -0.00083
Br34 -0.00076 -0.00045 -0.00069
Br35 0.00291 -0.00074 -0.00048
Br36 -0.00069 -0.00044 0.00103
Pd1 0.00142 -0.00054 -0.00121
Pd2 0.01511 0.01797 -0.00260
Hg1 -0.00079 0.00039 0.00087
Hg2 0.00170 -0.00060 0.00022
Hg3 0.00161 0.00091 -0.00003
Hg4 -0.00005 0.00091 -0.00236
Hg5 0.00314 -0.00172 0.00890
Hg6 0.00013 0.00012 0.00108

Br12 moved by 0.00518 -0.01408 -0.00001
Na1 -0.00046 0.00028 -0.00005
Na2 -0.00044 -0.00031 0.00045
Na3 0.00131 -0.00337 0.00352
Na4 -0.00374 -0.00016 0.00153
Na5 -0.00086 -0.00020 -0.00054
Na6 -0.00034 -0.00016 -0.00062
Na7 -0.00034 0.00043 0.00085
Na8 0.00093 0.00096 -0.00044
Na9 0.00203 0.00023 -0.00048
Ca1 -0.00072 0.00108 -0.00063
Cu1 -0.00015 -0.00036 0.00059
Cu2 -0.01181 0.00948 -0.00184
Cu3 0.00096 0.00081 0.00065
Cu4 0.00049 -0.00049 0.00561
Cu5 -0.00026 0.00025 0.00023
Cu6 -0.02098 0.01224 0.03086
Cu7 -0.00280 -0.00103 0.00305
Cu8 0.00065 -0.00027 -0.00108
Cu9 -0.00069 -0.00045 0.00052
Br1 0.00117 0.00016 0.00001
Br2 -0.00146 0.00034 0.00048
Br3 0.00979 -0.05381 -0.01734
Br4 0.00212 -0.00250 0.00043
Br5 0.00101 0.00248 0.00025
Br6 -0.00037 0.00005 0.00189
Br7 -0.00018 0.00044 0.00061
Br8 0.00131 -0.00353 -0.00071
Br9 0.00079 -0.00086 -0.00002
Br10 0.00344 0.00048 -0.00047
Br11 -0.01829 0.02456 -0.01912
Br12 -0.00027 0.01013 -0.00597
Br13 -0.00036 -0.01126 -0.00257
Br14 -0.00296 -0.00761 0.00095
Br15 0.00082 0.00265 0.00315
Br16 0.00032 -0.00066 0.00065
Br17 -0.00087 -0.00461 -0.00046
Br18 -0.00145 -0.00215 0.00056
Br19 0.00034 -0.00019 0.00066
Br20 -0.00024 -0.00012 -0.00059
Br21 -0.00137 -0.00022 -0.00033
Br22 0.02212 0.00905 0.00571
Br23 -0.00011 -0.00073 0.00026
Br24 -0.00018 0.00032 0.00165
Br25 0.00191 0.00073 -0.00191
Br26 -0.00110 0.00046 0.00005
Br27 0.00022 -0.00043 0.00028
Br28 -0.00026 0.00066 -0.00265
Br29 -0.00138 -0.00199 0.00051
Br30 0.00001 0.00000 -0.00059
Br31 0.00058 0.00100 -0.00025
Br32 -0.00094 -0.00047 -0.00088
Br33 0.00078 -0.00091 -0.00082
Br34 -0.00079 -0.00052 -0.00088
Br35 0.00266 0.00072 -0.00208
Br36 -0.00072 -0.00033 0.00094
Pd1 0.00218 -0.00121 -0.00140
Pd2 0.01442 0.01613 -0.00229
Hg1 -0.00110 0.00039 0.00123
Hg2 0.00186 -0.00032 0.00026
Hg3 0.00096 0.00202 -0.00151
Hg4 -0.00020 0.00183 -0.00108
Hg5 0.00308 0.00037 -0.00010
Hg6 -0.00006 0.00044 0.00129

Br12 moved by -0.00391 -0.00588 0.01323
Na1 -0.00038 -0.00011 -0.00048
Na2 -0.00014 -0.00003 0.00134
Na3 0.00131 -0.00315 0.00339
Na4 -0.00339 -0.00040 0.00181
Na5 -0.00097 -0.00015 -0.00027
Na6 0.00011 0.00028 -0.00131
Na7 -0.00033 0.00041 0.00068
Na8 0.00073 0.00085 0.00006
Na9 0.00200 0.00024 -0.00052
Ca1 -0.00036 0.00121 -0.00053
Cu1 -0.00205 -0.00086 0.00070
Cu2 -0.01107 0.00942 -0.00395
Cu3 0.00077 0.00041 0.00002
Cu4 0.00056 -0.00044 0.00572
Cu5 -0.00013 0.00074 0.00062
Cu6 -0.02067 0.01192 0.03097
Cu7 -0.00243 -0.00100 0.00302
Cu8 0.00038 -0.00037 -0.00108
Cu9 -0.00069 0.00104 -0.00053
Br1 0.00074 0.00031 0.00050
Br2 -0.00123 0.00034 0.00043
Br3 0.00971 -0.05344 -0.01758
Br4 0.00187 -0.00055 -0.00099
Br5 0.00106 0.00240 0.00078
Br6 -0.00254 -0.00132 0.00225
Br7 -0.00034 0.00032 0.00044
Br8 0.00077 -0.00134 -0.00093
Br9 0.00023 -0.00140 0.00057
Br10 0.00168 0.00039 -0.00012
Br11 -0.01869 0.02468 -0.01971
Br12 0.03627 0.01183 -0.11372
Br13 -0.00152 -0.01035 -0.00334
Br14 -0.00370 -0.01181 0.00256
Br15 -0.00228 0.00141 -0.00191
Br16 0.00009 -0.00101 0.00062
Br17 0.00211 -0.00252 0.00085
Br18 -0.00119 -0.00204 0.00051
Br19 0.00053 -0.00018 0.00074
Br20 -0.00038 -0.00060 -0.00029
Br21 -0.00073 -0.00006 -0.00017
Br22 0.01738 0.01123 0.01005
Br23 0.00002 -0.00060 0.00045
Br24 -0.00106 0.00079 0.00187
Br25 0.00204 0.00093 -0.00186
Br26 -0.00139 0.00031 0.00010
Br27 -0.00004 0.00010 0.00064
Br28 0.00027 0.00059 -0.00074
Br29 -0.00160 -0.00187 -0.00006
Br30 0.00025 -0.00021 -0.00024
Br31 0.00054 0.00067 0.00035
Br32 -0.00103 -0.00044 -0.00091
Br33 0.00071 -0.00083 -0.00096
Br34 -0.00055 -0.00016 -0.00041
Br35 -0.00021 0.00053 0.01548
Br36 -0.00079 -0.00022 0.00101
Pd1 0.00138 -0.00089 -0.00103
Pd2 0.01484 0.01610 -0.00167
Hg1 -0.00040 0.00049 -0.00010
Hg2 0.00274 0.00035 -0.00021
Hg3 -0.00039 0.00195 -0.00046
Hg4 -0.00078 0.00097 -0.00106
Hg5 -0.01843 -0.00289 0.08914
Hg6 0.00085 -0.00198 -0.00051

Br12 moved by 0.00391 0.00588 -0.01323
Na1 -0.00053 0.00065 0.00029
Na2 -0.00078 -0.00072 -0.00038
Na3 0.00130 -0.00371 0.00385
Na4 -0.00352 0.00011 0.00118
Na5 -0.00113 -0.00077 -0.00073
Na6 -0.00062 -0.00060 0.00008
Na7 -0.00047 0.00030 0.00090
Na8 0.00100 0.00030 -0.00120
Na9 0.00210 0.00048 -0.00047
Ca1 -0.00068 0.00073 -0.00042
Cu1 0.00139 0.00012 0.00059
Cu2 -0.01119 0.00784 -0.00043
Cu3 0.00079 0.00104 0.00061
Cu4 0.00021 -0.00083 0.00535
Cu5 -0.00120 -0.00045 0.00068
Cu6 -0.02064 0.01265 0.03083
Cu7 -0.00279 -0.00062 0.00260
Cu8 0.00095 -0.00040 -0.00107
Cu9 -0.00081 -0.00161 0.00164
Br1 0.00154 0.00004 -0.00046
Br2 -0.00149 0.00024 0.00045
Br3 0.00986 -0.05420 -0.01711
Br4 0.00020 0.00102 0.00065
Br5 0.00118 0.00260 -0.00012
Br6 0.00286 0.00230 0.00103
Br7 0.00000 0.00067 0.00101
Br8 -0.00007 -0.00028 0.00073
Br9 0.00140 -0.00035 -0.00074
Br10 0.00394 0.00019 -0.00056
Br11 -0.01814 0.02463 -0.01874
Br12 -0.02870 -0.00944 0.10000
Br13 -0.00790 -0.01158 -0.00353
Br14 0.00077 0.00274 -0.00335
Br15 0.00388 0.00129 0.00629
Br16 0.00051 -0.00061 0.00056
Br17 -0.00010 -0.00223 0.00029
Br18 -0.00196 -0.00150 0.00050
Br19 -0.00002 -0.00016 0.00031
Br20 0.00012 0.00118 -0.00095
Br21 -0.00194 -0.00016 -0.00040
Br22 0.02127 0.00877 0.00403
Br23 -0.00018 -0.00075 0.00033
Br24 0.00017 0.00016 0.00173
Br25 0.00249 0.00115 -0.00129
Br26 -0.00099 0.00050 -0.00014
Br27 0.00046 -0.00098 -0.00007
Br28 -0.00066 0.00109 -0.00444
Br29 -0.00205 -0.00193 0.00022
Br30 -0.00026 0.00020 -0.00107
Br31 0.00070 0.00112 -0.00070
Br32 -0.00084 -0.00060 -0.00078
Br33 0.00075 -0.00063 -0.00068
Br34 -0.00099 -0.00080 -0.00116
Br35 0.00575 -0.00051 -0.01761
Br36 -0.00061 -0.00055 0.00095
Pd1 0.00223 -0.00086 -0.00158
Pd2 0.01471 0.01800 -0.00323
Hg1 -0.00150 0.00028 0.00220
Hg2 0.00084 -0.00127 0.00069
Hg3 0.00298 0.00097 -0.00110
Hg4 0.00054 0.00178 -0.00240
Hg5 0.02670 0.00141 -0.08656
Hg6 -0.00077 0.00252 0.00288

Br13 moved by 0.01500 -0.00003 -0.00001
Na1 -0.00039 0.00009 -0.00044
Na2 -0.00110 -0.00047 0.00064
Na3 0.00160 -0.00610 0.00613
Na4 -0.00344 -0.00043 0.00192
Na5 -0.00126 -0.00055 -0.00046
Na6 -0.00058 -0.00005 -0.00092
Na7 -0.00044 0.00043 0.00089
Na8 0.00094 0.00066 -0.00058
Na9 0.00201 0.00033 -0.00045
Ca1 -0.00051 0.00081 -0.00031
Cu1 -0.00040 -0.00037 0.00064
Cu2 0.00816 -0.01434 -0.00851
Cu3 0.00106 0.00076 0.00034
Cu4 0.00016 -0.00068 0.00590
Cu5 -0.00060 0.00018 0.00072
Cu6 -0.02039 0.01084 0.03150
Cu7 -0.00250 -0.00076 0.00279
Cu8 0.00072 -0.00036 -0.00107
Cu9 -0.00087 -0.00042 0.00080
Br1 0.00144 0.00010 -0.00010
Br2 -0.00110 0.00033 0.00044
Br3 0.00995 -0.04562 -0.02228
Br4 0.00110 0.00028 -0.00028
Br5 0.00115 0.00258 0.00021
Br6 0.00037 0.00054 0.00168
Br7 -0.00022 0.00057 0.00082
Br8 0.00098 0.00013 0.00092
Br9 0.00081 -0.00092 -0.00009
Br10 0.00818 0.00310 -0.00026
Br11 -0.01695 0.02306 -0.02045
Br12 0.01496 0.00044 -0.00348
Br13 -0.13317 -0.01381 -0.00317
Br14 -0.00169 -0.00477 -0.00031
Br15 0.00071 0.00137 0.00217
Br16 0.00041 -0.00078 0.00038
Br17 0.00442 -0.00565 0.00016
Br18 -0.00171 -0.00175 0.00051
Br19 0.00022 -0.00018 0.00044
Br20 -0.00010 0.00029 -0.00065
Br21 -0.00110 -0.00101 -0.00017
Br22 0.01902 0.01027 0.00716
Br23 -0.00009 -0.00069 0.00043
Br24 -0.00051 0.00052 0.00180
Br25 0.00273 0.00115 -0.00164
Br26 -0.00121 0.00047 -0.00007
Br27 0.00025 -0.00035 0.00040
Br28 -0.00020 0.00098 -0.00252
Br29 -0.00168 -0.00192 0.00007
Br30 0.00006 0.00009 -0.00098
Br31 0.00101 0.00191 -0.00117
Br32 0.00389 -0.00148 0.00363
Br33 0.00077 -0.00065 -0.00086
Br34 -0.00077 -0.00059 -0.00099
Br35 0.00816 -0.00163 -0.00504
Br36 -0.00082 0.00078 0.00242
Pd1 0.00113 0.00033 -0.00193
Pd2 0.09136 0.04003 -0.00005
Hg1 -0.00073 -0.00005 0.00155
Hg2 0.00166 -0.00052 -0.00013
Hg3 0.00134 0.00152 -0.00071
Hg4 0.00014 0.00153 -0.00215
Hg5 0.00379 -0.00066 0.00285
Hg6 -0.00015 0.00111 0.00192

Br13 moved by -0.01500 0.00003 0.00001
Na1 -0.00051 0.00043 0.00023
Na2 0.00017 -0.00026 0.00034
Na3 0.00097 -0.00072 0.00106
Na4 -0.00346 0.00012 0.00109
Na5 -0.00084 -0.00037 -0.00054
Na6 0.00005 -0.00025 -0.00032
Na7 -0.00035 0.00028 0.00070
Na8 0.00078 0.00050 -0.00056
Na9 0.00208 0.00039 -0.00053
Ca1 -0.00054 0.00113 -0.00063
Cu1 -0.00023 -0.00035 0.00064
Cu2 -0.03228 0.03360 0.00449
Cu3 0.00051 0.00069 0.00029
Cu4 0.00061 -0.00059 0.00518
Cu5 -0.00072 0.00011 0.00054
Cu6 -0.02093 0.01372 0.03036
Cu7 -0.00272 -0.00085 0.00281
Cu8 0.00061 -0.00040 -0.00109
Cu9 -0.00063 -0.00017 0.00031
Br1 0.00084 0.00026 0.00016
Br2 -0.00163 0.00025 0.00045
Br3 0.00951 -0.06196 -0.01247
Br4 0.00097 0.00021 -0.00007
Br5 0.00109 0.00242 0.00045
Br6 0.00000 0.00046 0.00159
Br7 -0.00012 0.00042 0.00064
Br8 -0.00028 -0.00178 -0.00114
Br9 0.00083 -0.00082 -0.00009
Br10 -0.00209 -0.00229 -0.00040
Br11 -0.01986 0.02623 -0.01803
Br12 -0.00544 0.00216 -0.01597
Br13 0.11984 -0.01258 -0.00424
Br14 -0.00135 -0.00454 -0.00037
Br15 0.00084 0.00132 0.00239
Br16 0.00019 -0.00084 0.00079
Br17 -0.00240 0.00091 0.00100
Br18 -0.00144 -0.00179 0.00050
Br19 0.00029 -0.00016 0.00061
Br20 -0.00016 0.00028 -0.00060
Br21 -0.00156 0.00077 -0.00040
Br22 0.01951 0.00977 0.00698
Br23 -0.00008 -0.00066 0.00035
Br24 -0.00039 0.00044 0.00180
Br25 0.00180 0.00092 -0.00152
Br26 -0.00117 0.00035 0.00003
Br27 0.00017 -0.00052 0.00018
Br28 -0.00019 0.00070 -0.00266
Br29 -0.00197 -0.00188 0.00008
Br30 -0.00007 -0.00009 -0.00033
Br31 0.00023 -0.00013 0.00084
Br32 -0.00564 0.00038 -0.00518
Br33 0.00068 -0.00080 -0.00078
Br34 -0.00078 -0.00038 -0.00058
Br35 -0.00270 0.00164 0.00261
Br36 -0.00060 -0.00157 -0.00047
Pd1 0.00249 -0.00208 -0.00068
Pd2 -0.05625 -0.00379 -0.00472
Hg1 -0.00117 0.00082 0.00055
Hg2 0.00191 -0.00039 0.00061
Hg3 0.00123 0.00140 -0.00084
Hg4 -0.00039 0.00121 -0.00130
Hg5 0.00255 -0.00073 0.00541
Hg6 0.00020 -0.00055 0.00045

Br13 moved by -0.00518 0.01408 0.00001
Na1 -0.00055 0.00004 -0.00018
Na2 -0.00035 -0.00001 0.00078
Na3 -0.00014 0.00356 -0.00489
Na4 -0.00356 -0.00046 0.00154
Na5 -0.00101 -0.00042 -0.00050
Na6 -0.00037 0.00003 -0.00086
Na7 -0.00037 0.00036 0.00079
Na8 0.00088 0.00029 -0.00039
Na9 0.00204 0.00040 -0.00048
Ca1 -0.00042 0.00095 -0.00035
Cu1 -0.00034 -0.00036 0.00061
Cu2 -0.04237 0.04302 0.00644
Cu3 0.00065 0.00034 0.00006
Cu4 0.00046 -0.00066 0.00537
Cu5 -0.00070 0.00014 0.00066
Cu6 -0.01942 0.01265 0.02967
Cu7 -0.00260 -0.00079 0.00276
Cu8 0.00062 -0.00041 -0.00114
Cu9 -0.00075 -0.00025 0.00061
Br1 0.00129 0.00026 0.00015
Br2 -0.00213 0.00035 0.00049
Br3 0.01558 -0.05077 -0.01991
Br4 0.00107 0.00025 -0.00020
Br5 0.00117 0.00251 0.00037
Br6 0.00020 0.00036 0.00156
Br7 0.00000 0.00041 0.00081
Br8 0.00086 -0.00019 0.00010
Br9 0.00093 -0.00079 -0.00012
Br10 0.00667 -0.00311 -0.00034
Br11 -0.01942 0.02542 -0.01859
Br12 -0.00032 0.00125 -0.01176
Br13 0.04002 -0.08335 0.00559
Br14 -0.00148 -0.00470 -0.00035
Br15 0.00081 0.00133 0.00244
Br16 0.00030 -0.00086 0.00064
Br17 -0.00270 0.00941 0.00089
Br18 -0.00149 -0.00170 0.00051
Br19 0.00027 -0.00015 0.00063
Br20 -0.00013 0.00026 -0.00064
Br21 -0.00256 0.00198 -0.00024
Br22 0.01939 0.00995 0.00750
Br23 -0.00009 -0.00065 0.00039
Br24 -0.00042 0.00047 0.00183
Br25 0.00207 0.00100 -0.00153
Br26 -0.00125 0.00041 -0.00010
Br27 0.00022 -0.00044 0.00032
Br28 -0.00015 0.00080 -0.00262
Br29 -0.00183 -0.00193 -0.00008
Br30 -0.00006 -0.00007 -0.00079
Br31 0.00102 0.00119 -0.00035
Br32 -0.00606 -0.00339 -0.00096
Br33 0.00070 -0.00066 -0.00085
Br34 -0.00099 -0.00056 -0.00063
Br35 0.00007 0.00064 -0.00013
Br36 -0.00033 0.00200 0.00130
Pd1 0.00253 -0.00272 -0.00070
Pd2 0.00895 0.03467 -0.00983
Hg1 -0.00094 0.00031 0.00108
Hg2 0.00221 -0.00009 0.00068
Hg3 0.00118 0.00137 -0.00082
Hg4 -0.00017 0.00129 -0.00166
Hg5 0.00332 -0.00047 0.00439
Hg6 -0.00005 0.00027 0.00103

Br13 moved by 0.00518 -0.01408 -0.00001
Na1 -0.00036 0.00049 -0.00001
Na2 -0.00059 -0.00075 0.00019
Na3 0.00279 -0.01064 0.01250
Na4 -0.00335 0.00016 0.00145
Na5 -0.00110 -0.00050 -0.00049
Na6 -0.00017 -0.00036 -0.00037
Na7 -0.00042 0.00035 0.00080
Na8 0.00084 0.00087 -0.00073
Na9 0.00205 0.00033 -0.00050
Ca1 -0.00063 0.00099 -0.00059
Cu1 -0.00029 -0.00036 0.00067
Cu2 0.01679 -0.02336 -0.01022
Cu3 0.00091 0.00111 0.00056
Cu4 0.00031 -0.00062 0.00571
Cu5 -0.00062 0.00015 0.00061
Cu6 -0.02189 0.01192 0.03217
Cu7 -0.00262 -0.00082 0.00284
Cu8 0.00071 -0.00036 -0.00102
Cu9 -0.00074 -0.00035 0.00050
Br1 0.00101 0.00010 -0.00011
Br2 -0.00061 0.00023 0.00039
Br3 0.00405 -0.05691 -0.01482
Br4 0.00100 0.00023 -0.00015
Br5 0.00107 0.00248 0.00028
Br6 0.00018 0.00065 0.00172
Br7 -0.00033 0.00057 0.00065
Br8 -0.00018 -0.00146 -0.00030
Br9 0.00071 -0.00094 -0.00005
Br10 -0.00096 0.00372 -0.00034
Br11 -0.01739 0.02388 -0.01988
Br12 0.01007 0.00129 -0.00749
Br13 -0.04606 0.05905 -0.01360
Br14 -0.00156 -0.00461 -0.00034
Br15 0.00074 0.00136 0.00213
Br16 0.00030 -0.00076 0.00053
Br17 0.00472 -0.01378 0.00027
Br18 -0.00166 -0.00184 0.00050
Br19 0.00024 -0.00019 0.00042
Br20 -0.00014 0.00031 -0.00061
Br21 -0.00005 -0.00230 -0.00034
Br22 0.01913 0.01010 0.00665
Br23 -0.00008 -0.00069 0.00038
Br24 -0.00048 0.00049 0.00177
Br25 0.00247 0.00108 -0.00162
Br26 -0.00114 0.00040 0.00006
Br27 0.00020 -0.00045 0.00025
Br28 -0.00023 0.00088 -0.00255
Br29 -0.00181 -0.00188 0.00025
Br30 0.00004 0.00006 -0.00053
Br31 0.00022 0.00060 0.00000
Br32 0.00425 0.00239 -0.00067
Br33 0.00075 -0.00079 -0.00079
Br34 -0.00057 -0.00041 -0.00095
Br35 0.00546 -0.00068 -0.00240
Br36 -0.00107 -0.00275 0.00067
Pd1 0.00109 0.00096 -0.00191
Pd2 0.02021 -0.00070 0.00497
Hg1 -0.00096 0.00047 0.00103
Hg2 0.00132 -0.00082 -0.00020
Hg3 0.00139 0.00155 -0.00073
Hg4 -0.00007 0.00146 -0.00179
Hg5 0.00307 -0.00092 0.00383
Hg6 0.00010 0.00032 0.00136

Br13 moved by -0.00391 -0.00588 0.01323
Na1 -0.00055 0.00046 0.00017
Na2 -0.00023 -0.00046 0.00031
Na3 0.00334 -0.01309 0.01524
Na4 -0.00319 0.00020 0.00128
Na5 -0.00090 -0.00043 -0.00052
Na6 0.00002 -0.00029 -0.00031
Na7 -0.00037 0.00014 0.00059
Na8 0.00081 0.00066 -0.00058
Na9 0.00205 0.00036 -0.00059
Ca1 -0.00081 0.00137 -0.00098
Cu1 -0.00025 -0.00031 0.00063
Cu2 -0.01059 0.00874 -0.00073
Cu3 0.00084 0.00069 0.00049
Cu4 0.00052 -0.00067 0.00528
Cu5 -0.00066 0.00014 0.00054
Cu6 -0.02002 0.01382 0.02998
Cu7 -0.00247 -0.00068 0.00272
Cu8 0.00066 -0.00043 -0.00107
Cu9 -0.00039 -0.00013 0.00044
Br1 0.00088 0.00022 0.00007
Br2 -0.00134 0.00017 0.00039
Br3 0.00019 -0.06489 -0.01220
Br4 0.00101 0.00021 -0.00015
Br5 0.00114 0.00246 0.00054
Br6 0.00004 0.00053 0.00161
Br7 -0.00022 0.00058 0.00059
Br8 0.00024 -0.00101 -0.00063
Br9 0.00074 -0.00092 -0.00005
Br10 -0.00076 0.00063 -0.00386
Br11 -0.01948 0.02564 -0.01840
Br12 0.00539 0.00172 -0.01041
Br13 0.02836 0.02847 -0.03703
Br14 -0.00148 -0.00463 -0.00037
Br15 0.00086 0.00133 0.00234
Br16 0.00021 -0.00092 0.00064
Br17 0.00027 -0.00530 -0.00025
Br18 -0.00150 -0.00181 0.00049
Br19 0.00030 -0.00018 0.00051
Br20 -0.00019 0.00032 -0.00058
Br21 -0.00070 -0.00064 -0.00042
Br22 0.01968 0.00985 0.00930
Br23 -0.00004 -0.00063 0.00041
Br24 -0.00045 0.00049 0.00179
Br25 0.00197 0.00104 -0.00150
Br26 -0.00117 0.00025 0.00010
Br27 0.00015 -0.00048 0.00020
Br28 -0.00022 0.00083 -0.00261
Br29 -0.00187 -0.00195 0.00026
Br30 -0.00019 -0.00017 0.00078
Br31 -0.00006 -0.00004 0.00047
Br32 0.00453 0.00218 -0.00248
Br33 0.00072 -0.00083 -0.00065
Br34 -0.00074 -0.00036 -0.00069
Br35 -0.00082 0.00070 0.00125
Br36 -0.00050 -0.00039 0.00072
Pd1 0.00220 -0.00098 -0.00100
Pd2 -0.00926 -0.00335 0.01415
Hg1 -0.00099 0.00080 0.00064
Hg2 0.00163 -0.00074 0.00025
Hg3 0.00128 0.00151 -0.00078
Hg4 -0.00039 0.00116 -0.00139
Hg5 0.00253 -0.00057 0.00436
Hg6 0.00026 -0.00037 0.00069

Br13 moved by 0.00391 0.00588 -0.01323
Na1 -0.00036 0.00008 -0.00035
Na2 -0.00070 -0.00030 0.00066
Na3 -0.00055 0.00564 -0.00740
Na4 -0.00372 -0.00049 0.00170
Na5 -0.00121 -0.00049 -0.00047
Na6 -0.00054 -0.00004 -0.00091
Na7 -0.00042 0.00057 0.00099
Na8 0.00092 0.00050 -0.00055
Na9 0.00205 0.00037 -0.00040
Ca1 -0.00025 0.00058 0.00003
Cu1 -0.00038 -0.00041 0.00065
Cu2 -0.01177 0.00822 -0.00375
Cu3 0.00072 0.00076 0.00013
Cu4 0.00025 -0.00061 0.00579
Cu5 -0.00067 0.00014 0.00072
Cu6 -0.02126 0.01070 0.03180
Cu7 -0.00274 -0.00093 0.00289
Cu8 0.00067 -0.00034 -0.00109
Cu9 -0.00111 -0.00046 0.00067
Br1 0.00141 0.00013 -0.00003
Br2 -0.00136 0.00041 0.00049
Br3 0.01974 -0.04240 -0.02265
Br4 0.00106 0.00026 -0.00020
Br5 0.00110 0.00254 0.00012
Br6 0.00033 0.00048 0.00167
Br7 -0.00012 0.00040 0.00086
Br8 0.00047 -0.00062 0.00042
Br9 0.00089 -0.00082 -0.00012
Br10 0.00644 -0.00004 0.00325
Br11 -0.01734 0.02368 -0.02006
Br12 0.00446 0.00083 -0.00883
Br13 -0.03909 -0.05002 0.02970
Br14 -0.00155 -0.00469 -0.00031
Br15 0.00070 0.00137 0.00223
Br16 0.00039 -0.00070 0.00054
Br17 0.00181 0.00051 0.00139
Br18 -0.00165 -0.00173 0.00052
Br19 0.00021 -0.00016 0.00053
Br20 -0.00007 0.00025 -0.00067
Br21 -0.00196 0.00041 -0.00016
Br22 0.01883 0.01019 0.00475
Br23 -0.00012 -0.00071 0.00037
Br24 -0.00045 0.00047 0.00181
Br25 0.00256 0.00104 -0.00166
Br26 -0.00122 0.00056 -0.00014
Br27 0.00027 -0.00040 0.00037
Br28 -0.00017 0.00086 -0.00256
Br29 -0.00177 -0.00185 -0.00009
Br30 0.00017 0.00016 -0.00205
Br31 0.00128 0.00180 -0.00081
Br32 -0.00639 -0.00328 0.00082
Br33 0.00073 -0.00062 -0.00099
Br34 -0.00081 -0.00061 -0.00088
Br35 0.00636 -0.00071 -0.00376
Br36 -0.00091 -0.00041 0.00123
Pd1 0.00140 -0.00075 -0.00162
Pd2 0.03938 0.03771 -0.01901
Hg1 -0.00092 -0.00002 0.00146
Hg2 0.00192 -0.00017 0.00023
Hg3 0.00129 0.00141 -0.00077
Hg4 0.00013 0.00158 -0.00206
Hg5 0.00383 -0.00082 0.00387
Hg6 -0.00020 0.00094 0.00168

Br14 moved by 0.01500 -0.00003 -0.00001
Na1 -0.00059 0.00029 0.00004
Na2 -0.00059 -0.00058 0.00050
Na3 0.00122 -0.00345 0.00357
Na4 -0.00467 -0.00067 0.00146
Na5 -0.00142 -0.00038 -0.00039
Na6 -0.00013 -0.00024 -0.00059
Na7 -0.00093 0.00044 0.00071
Na8 0.00235 -0.00103 -0.00260
Na9 0.00181 0.00016 -0.00058
Ca1 -0.00377 -0.00063 -0.00054
Cu1 -0.00001 -0.00042 0.00068
Cu2 -0.01108 0.00862 -0.00204
Cu3 0.00073 0.00066 0.00034
Cu4 0.00038 -0.00100 0.00526
Cu5 0.01091 0.00466 -0.02186
Cu6 -0.02103 0.01261 0.03067
Cu7 -0.00225 0.00029 0.00288
Cu8 0.00142 -0.00048 -0.00128
Cu9 -0.00091 -0.00034 0.00067
Br1 0.00090 0.00017 -0.00005
Br2 -0.00099 0.00035 0.00036
Br3 0.01014 -0.05440 -0.01678
Br4 0.00804 -0.00186 -0.00750
Br5 0.00069 0.00217 0.00016
Br6 0.00036 0.00071 0.00169
Br7 0.00084 0.00194 0.00215
Br8 0.00036 -0.00100 0.00009
Br9 0.00158 -0.00016 -0.00160
Br10 0.00309 0.00046 -0.00040
Br11 -0.01834 0.02454 -0.01925
Br12 0.00547 0.00302 -0.01120
Br13 -0.00486 -0.01099 -0.00344
Br14 -0.05612 -0.01690 0.03110
Br15 0.00150 0.00348 0.00406
Br16 0.01039 -0.00543 -0.00383
Br17 0.00095 -0.00234 0.00053
Br18 -0.00191 -0.00497 0.00089
Br19 0.00513 -0.00066 0.00449
Br20 0.00206 0.00633 -0.00292
Br21 -0.00161 -0.00019 -0.00030
Br22 0.02018 0.00836 0.00674
Br23 -0.00008 -0.00080 0.00033
Br24 -0.00036 0.00009 0.00175
Br25 0.00264 0.00126 -0.00141
Br26 -0.00034 0.00060 -0.00017
Br27 0.00020 -0.00049 -0.00021
Br28 -0.00014 0.00093 -0.00253
Br29 -0.00136 -0.00143 0.00027
Br30 0.00037 0.00009 -0.00064
Br31 0.00072 0.00084 -0.00035
Br32 -0.00082 -0.00092 -0.00036
Br33 0.00185 -0.00100 -0.00072
Br34 -0.00059 -0.00029 -0.00094
Br35 0.00284 0.00001 -0.00145
Br36 -0.00067 -0.00052 0.00111
Pd1 0.00164 -0.00077 -0.00181
Pd2 0.01485 0.01769 -0.00300
Hg1 -0.00132 0.00093 0.00204
Hg2 0.00205 -0.00074 -0.00010
Hg3 0.01234 -0.00056 0.00316
Hg4 -0.00015 0.00215 -0.00183
Hg5 0.00667 0.01173 0.00322
Hg6 0.00036 0.00006 0.00174

Br14 moved by -0.01500 0.00003 0.00001
Na1 -0.00032 0.00025 -0.00023
Na2 -0.00034 -0.00018 0.00047
Na3 0.00139 -0.00341 0.00367
Na4 -0.00222 0.00038 0.00153
Na5 -0.00069 -0.00054 -0.00061
Na6 -0.00039 -0.00008 -0.00064
Na7 0.00014 0.00027 0.00087
Na8 -0.00061 0.00218 0.00146
Na9 0.00228 0.00056 -0.00040
Ca1 0.00273 0.00258 -0.00041
Cu1 -0.00062 -0.00032 0.00059
Cu2 -0.01137 0.00856 -0.00242
Cu3 0.00084 0.00079 0.00029
Cu4 0.00039 -0.00027 0.00581
Cu5 -0.01173 -0.00403 0.02174
Cu6 -0.02028 0.01196 0.03115
Cu7 -0.00296 -0.00189 0.00272
Cu8 -0.00009 -0.00028 -0.00087
Cu9 -0.00057 -0.00025 0.00043
Br1 0.00139 0.00019 0.00009
Br2 -0.00174 0.00022 0.00052
Br3 0.00944 -0.05327 -0.01789
Br4 -0.00616 0.00240 0.00739
Br5 0.00155 0.00283 0.00049
Br6 0.00001 0.00030 0.00159
Br7 -0.00117 -0.00092 -0.00067
Br8 0.00033 -0.00064 -0.00029
Br9 0.00005 -0.00157 0.00147
Br10 0.00253 0.00012 -0.00027
Br11 -0.01849 0.02477 -0.01920
Br12 0.00433 -0.00047 -0.00804
Br13 -0.00452 -0.01096 -0.00341
Br14 0.05354 0.00691 -0.03023
Br15 0.00006 -0.00079 0.00048
Br16 -0.00962 0.00370 0.00491
Br17 0.00108 -0.00237 0.00061
Br18 -0.00122 0.00145 0.00012
Br19 -0.00473 0.00034 -0.00357
Br20 -0.00232 -0.00569 0.00166
Br21 -0.00105 -0.00003 -0.00028
Br22 0.01834 0.01169 0.00741
Br23 -0.00008 -0.00055 0.00044
Br24 -0.00053 0.00086 0.00185
Br25 0.00190 0.00082 -0.00175
Br26 -0.00204 0.00022 0.00012
Br27 0.00021 -0.00039 0.00079
Br28 -0.00024 0.00075 -0.00264
Br29 -0.00228 -0.00237 -0.00010
Br30 -0.00039 -0.00010 -0.00067
Br31 0.00051 0.00095 0.00000
Br32 -0.00105 -0.00012 -0.00133
Br33 -0.00041 -0.00044 -0.00093
Br34 -0.00096 -0.00068 -0.00063
Br35 0.00273 -0.00003 -0.00110
Br36 -0.00074 -0.00025 0.00086
Pd1 0.00197 -0.00098 -0.00080
Pd2 0.01471 0.01642 -0.00190
Hg1 -0.00058 -0.00015 0.00007
Hg2 0.00151 -0.00018 0.00057
Hg3 -0.01079 0.00384 -0.00495
Hg4 -0.00010 0.00059 -0.00162
Hg5 -0.00022 -0.01325 0.00502
Hg6 -0.00030 0.00052 0.00064

Br14 moved by -0.00518 0.01408 0.00001
Na1 -0.00038 0.00018 -0.00018
Na2 -0.00119 -0.00049 0.00024
Na3 0.00139 -0.00346 0.00372
Na4 -0.00248 0.00048 0.00148
Na5 -0.00105 -0.00084 -0.00062
Na6 -0.00047 -0.00005 -0.00040
Na7 -0.00064 0.00009 0.00095
Na8 -0.00080 0.00501 0.00276
Na9 0.00103 0.00014 -0.00029
Ca1 0.00171 0.00234 -0.00039
Cu1 -0.00061 -0.00023 -0.00023
Cu2 -0.01086 0.00884 -0.00136
Cu3 0.00065 0.00046 0.00019
Cu4 0.00013 -0.00136 0.00525
Cu5 -0.00128 -0.00102 0.00256
Cu6 -0.02002 0.01180 0.03105
Cu7 -0.00210 -0.00129 0.00243
Cu8 0.00039 -0.00125 -0.00043
Cu9 -0.00059 -0.00027 0.00074
Br1 0.00111 0.00016 -0.00030
Br2 -0.00168 0.00018 0.00058
Br3 0.00937 -0.05355 -0.01774
Br4 -0.00429 0.00070 0.00536
Br5 0.00095 0.00251 0.00060
Br6 0.00031 0.00064 0.00175
Br7 0.00115 0.00138 0.00209
Br8 0.00014 -0.00041 0.00011
Br9 0.00111 -0.00157 -0.00004
Br10 0.00266 0.00008 -0.00036
Br11 -0.01853 0.02503 -0.01929
Br12 0.00871 0.00509 -0.01362
Br13 -0.00474 -0.01105 -0.00346
Br14 0.00684 -0.05389 -0.00717
Br15 0.00611 0.00634 0.00728
Br16 -0.00556 0.00115 0.00240
Br17 0.00095 -0.00234 0.00064
Br18 -0.00440 0.00650 -0.00088
Br19 -0.00346 -0.00033 -0.00269
Br20 0.00247 0.00571 -0.00208
Br21 -0.00087 0.00018 0.00006
Br22 0.01739 0.01443 0.00799
Br23 -0.00035 -0.00033 0.00011
Br24 -0.00079 0.00138 0.00183
Br25 0.00274 0.00174 -0.00139
Br26 -0.00154 0.00022 0.00003
Br27 0.00017 -0.00031 0.00073
Br28 0.00004 0.00072 -0.00155
Br29 -0.00197 -0.00271 0.00002
Br30 -0.00035 -0.00016 -0.00092
Br31 0.00061 0.00079 -0.00010
Br32 -0.00100 -0.00023 -0.00122
Br33 0.00001 -0.00051 -0.00091
Br34 -0.00043 -0.00021 -0.00080
Br35 0.00286 -0.00034 -0.00198
Br36 -0.00058 -0.00051 0.00103
Pd1 0.00204 -0.00044 -0.00141
Pd2 0.01483 0.01675 -0.00217
Hg1 -0.00036 0.00011 0.00043
Hg2 0.00129 -0.00055 -0.00042
Hg3 -0.00244 0.00315 -0.00332
Hg4 0.00121 -0.00054 -0.00180
Hg5 0.00600 0.01561 0.00326
Hg6 -0.00055 0.00038 0.00185

Br14 moved by 0.00518 -0.01408 -0.00001
Na1 -0.00054 0.00037 0.00000
Na2 0.00026 -0.00027 0.00073
Na3 0.00121 -0.00340 0.00352
Na4 -0.00442 -0.00077 0.00151
Na5 -0.00105 -0.00008 -0.00038
Na6 -0.00005 -0.00027 -0.00083
Na7 -0.00015 0.00063 0.00063
Na8 0.00247 -0.00361 -0.00361
Na9 0.00307 0.00058 -0.00069
Ca1 -0.00276 -0.00039 -0.00056
Cu1 -0.00003 -0.00050 0.00151
Cu2 -0.01159 0.00834 -0.00310
Cu3 0.00091 0.00099 0.00044
Cu4 0.00063 0.00009 0.00583
Cu5 -0.00014 0.00128 -0.00114
Cu6 -0.02130 0.01277 0.03077
Cu7 -0.00312 -0.00033 0.00318
Cu8 0.00093 0.00049 -0.00171
Cu9 -0.00091 -0.00032 0.00037
Br1 0.00118 0.00019 0.00033
Br2 -0.00104 0.00039 0.00030
Br3 0.01022 -0.05411 -0.01694
Br4 0.00632 -0.00023 -0.00566
Br5 0.00130 0.00249 0.00006
Br6 0.00006 0.00037 0.00153
Br7 -0.00148 -0.00040 -0.00064
Br8 0.00056 -0.00122 -0.00030
Br9 0.00051 -0.00018 -0.00009
Br10 0.00296 0.00051 -0.00032
Br11 -0.01830 0.02428 -0.01916
Br12 0.00103 -0.00257 -0.00558
Br13 -0.00464 -0.01089 -0.00339
Br14 -0.00857 0.04557 0.00611
Br15 -0.00465 -0.00370 -0.00283
Br16 0.00618 -0.00275 -0.00124
Br17 0.00109 -0.00236 0.00051
Br18 0.00116 -0.00981 0.00185
Br19 0.00395 -0.00002 0.00372
Br20 -0.00272 -0.00515 0.00082
Br21 -0.00179 -0.00040 -0.00064
Br22 0.02122 0.00551 0.00614
Br23 0.00018 -0.00101 0.00065
Br24 -0.00010 -0.00042 0.00177
Br25 0.00180 0.00034 -0.00176
Br26 -0.00084 0.00060 -0.00007
Br27 0.00025 -0.00058 -0.00016
Br28 -0.00043 0.00096 -0.00362
Br29 -0.00168 -0.00109 0.00015
Br30 0.00033 0.00016 -0.00039
Br31 0.00063 0.00100 -0.00024
Br32 -0.00087 -0.00081 -0.00047
Br33 0.00144 -0.00095 -0.00074
Br34 -0.00113 -0.00076 -0.00077
Br35 0.00271 0.00032 -0.00057
Br36 -0.00083 -0.00026 0.00093
Pd1 0.00156 -0.00131 -0.00120
Pd2 0.01471 0.01735 -0.00273
Hg1 -0.00154 0.00067 0.00168
Hg2 0.00227 -0.00037 0.00090
Hg3 0.00457 -0.00016 0.00167
Hg4 -0.00144 0.00330 -0.00166
Hg5 -0.00017 -0.01829 0.00506
Hg6 0.00061 0.00020 0.00053

Br14 moved by -0.00391 -0.00588 0.01323
Na1 -0.00049 0.00030 -0.00026
Na2 0.00011 -0.00018 0.00075
Na3 0.00133 -0.00338 0.00342
Na4 -0.00319 -0.00007 0.00171
Na5 -0.00101 -0.00042 -0.00039
Na6 -0.00037 0.00008 -0.00106
Na7 0.00002 0.00045 0.00077
Na8 -0.00013 0.00244 0.00204
Na9 0.00231 0.00039 -0.00045
Ca1 -0.00055 0.00112 -0.00021
Cu1 -0.00019 -0.00080 0.00036
Cu2 -0.01157 0.00872 -0.00325
Cu3 0.00064 0.00066 -0.00012
Cu4 0.00047 -0.00022 0.00588
Cu5 -0.02276 -0.00674 0.03669
Cu6 -0.02077 0.01249 0.03106
Cu7 -0.00289 -0.00123 0.00293
Cu8 0.00038 0.00011 -0.00127
Cu9 -0.00036 -0.00016 0.00020
Br1 0.00115 0.00010 0.00019
Br2 -0.00138 0.00029 0.00043
Br3 0.00999 -0.05391 -0.01716
Br4 -0.00288 0.00160 0.00117
Br5 0.00121 0.00271 0.00033
Br6 -0.00004 0.00039 0.00176
Br7 -0.00008 0.00064 0.00049
Br8 0.00046 -0.00090 -0.00040
Br9 -0.00023 -0.00111 0.00802
Br10 0.00273 0.00029 -0.00028
Br11 -0.01844 0.02457 -0.01927
Br12 0.00166 -0.00281 -0.00543
Br13 -0.00457 -0.01093 -0.00343
Br14 0.04320 0.02452 -0.06048
Br15 -0.00013 0.00041 0.00242
Br16 -0.00598 0.00151 0.00327
Br17 0.00154 -0.00216 0.00213
Br18 -0.00033 -0.00450 0.00049
Br19 0.00184 -0.00002 0.00259
Br20 -0.00448 -0.00802 0.00239
Br21 -0.00131 -0.00004 -0.00027
Br22 0.01934 0.00894 0.00669
Br23 0.00000 -0.00076 0.00044
Br24 -0.00040 0.00039 0.00178
Br25 0.00190 0.00065 -0.00188
Br26 -0.00130 0.00056 0.00018
Br27 0.00022 -0.00042 0.00042
Br28 -0.00024 0.00085 -0.00266
Br29 -0.00194 -0.00168 -0.00027
Br30 0.00016 -0.00002 -0.00041
Br31 0.00039 0.00113 0.00010
Br32 -0.00091 -0.00059 -0.00069
Br33 0.00063 -0.00081 -0.00109
Br34 -0.00098 -0.00069 -0.00051
Br35 0.00259 -0.00003 -0.00058
Br36 -0.00067 -0.00033 0.00099
Pd1 0.00149 -0.00112 -0.00129
Pd2 0.01478 0.01707 -0.00246
Hg1 -0.00109 0.00007 0.00077
Hg2 0.00186 -0.00050 0.00031
Hg3 -0.00064 0.00146 -0.00034
Hg4 -0.00070 0.00189 -0.00141
Hg5 0.00039 -0.01267 0.00356
Hg6 0.00019 0.00039 0.00056

Br14 moved by 0.00391 0.00588 -0.01323
Na1 -0.00042 0.00025 0.00007
Na2 -0.00103 -0.00058 0.00023
Na3 0.00127 -0.00347 0.00381
Na4 -0.00371 -0.00022 0.00128
Na5 -0.00110 -0.00050 -0.00061
Na6 -0.00015 -0.00041 -0.00017
Na7 -0.00081 0.00026 0.00081
Na8 0.00185 -0.00123 -0.00316
Na9 0.00179 0.00033 -0.00053
Ca1 -0.00048 0.00083 -0.00073
Cu1 -0.00045 0.00006 0.00091
Cu2 -0.01089 0.00846 -0.00123
Cu3 0.00092 0.00079 0.00074
Cu4 0.00031 -0.00105 0.00519
Cu5 0.02405 0.00767 -0.03876
Cu6 -0.02054 0.01208 0.03076
Cu7 -0.00234 -0.00040 0.00268
Cu8 0.00094 -0.00087 -0.00087
Cu9 -0.00114 -0.00043 0.00089
Br1 0.00114 0.00026 -0.00014
Br2 -0.00134 0.00029 0.00045
Br3 0.00958 -0.05374 -0.01752
Br4 0.00487 -0.00109 -0.00150
Br5 0.00105 0.00229 0.00033
Br6 0.00041 0.00062 0.00151
Br7 -0.00027 0.00033 0.00095
Br8 0.00024 -0.00074 0.00020
Br9 0.00186 -0.00065 -0.00842
Br10 0.00289 0.00030 -0.00040
Br11 -0.01839 0.02474 -0.01918
Br12 0.00804 0.00526 -0.01366
Br13 -0.00480 -0.01102 -0.00342
Br14 -0.04890 -0.03426 0.06340
Br15 0.00168 0.00227 0.00212
Br16 0.00665 -0.00316 -0.00211
Br17 0.00051 -0.00254 -0.00093
Br18 -0.00282 0.00098 0.00052
Br19 -0.00136 -0.00033 -0.00157
Br20 0.00432 0.00879 -0.00368
Br21 -0.00135 -0.00019 -0.00031
Br22 0.01921 0.01109 0.00744
Br23 -0.00016 -0.00059 0.00033
Br24 -0.00049 0.00057 0.00181
Br25 0.00263 0.00142 -0.00128
Br26 -0.00109 0.00025 -0.00022
Br27 0.00019 -0.00046 0.00016
Br28 -0.00014 0.00084 -0.00251
Br29 -0.00172 -0.00212 0.00043
Br30 -0.00018 0.00001 -0.00090
Br31 0.00085 0.00066 -0.00045
Br32 -0.00096 -0.00045 -0.00099
Br33 0.00082 -0.00064 -0.00056
Br34 -0.00058 -0.00028 -0.00107
Br35 0.00298 0.00002 -0.00196
Br36 -0.00074 -0.00045 0.00098
Pd1 0.00211 -0.00063 -0.00132
Pd2 0.01477 0.01703 -0.00243
Hg1 -0.00081 0.00070 0.00132
Hg2 0.00170 -0.00041 0.00017
Hg3 0.00331 0.00142 -0.00118
Hg4 0.00046 0.00087 -0.00204
Hg5 0.00592 0.01099 0.00448
Hg6 -0.00012 0.00018 0.00182

Br15 moved by 0.01500 -0.00003 -0.00001
Na1 -0.00042 0.00049 0.00018
Na2 -0.00062 -0.00052 0.00093
Na3 0.00123 -0.00324 0.00346
Na4 -0.00361 0.00012 0.00190
Na5 -0.00090 -0.00065 -0.00026
Na6 -0.00018 -0.00008 -0.00048
Na7 -0.00034 0.00001 0.00069
Na8 0.00104 0.00023 -0.00110
Na9 0.01502 0.00500 -0.00165
Ca1 -0.00146 0.00168 -0.00091
Cu1 0.00801 0.00649 -0.01239
Cu2 -0.01093 0.00868 -0.00218
Cu3 0.00094 0.00030 -0.00001
Cu4 -0.00034 -0.00085 0.00557
Cu5 -0.00086 -0.00022 0.00090
Cu6 -0.02162 0.01229 0.03017
Cu7 -0.00320 -0.00125 0.00356
Cu8 0.00059 -0.00046 -0.00109
Cu9 -0.00103 -0.00031 0.00069
Br1 0.00102 0.00009 0.00004
Br2 -0.00138 0.00033 0.00042
Br3 0.01008 -0.05389 -0.01727
Br4 0.00066 0.00015 -0.00003
Br5 0.01004 -0.00159 -0.00478
Br6 0.00014 0.00032 0.00181
Br7 -0.00004 0.00066 0.00096
Br8 0.00011 -0.00095 0.00006
Br9 0.00269 0.00253 -0.00211
Br10 0.00298 0.00033 -0.00048
Br11 -0.01739 0.02411 -0.01882
Br12 0.00620 0.00171 -0.01253
Br13 -0.00475 -0.01096 -0.00335
Br14 -0.00079 0.00134 0.00150
Br15 -0.05085 -0.01223 -0.00852
Br16 0.00065 -0.00067 0.00050
Br17 0.00106 -0.00228 0.00072
Br18 -0.00181 -0.00182 0.00039
Br19 0.00056 -0.00179 0.00033
Br20 0.00009 0.00067 -0.00063
Br21 -0.00097 -0.00010 -0.00001
Br22 0.02797 0.00626 0.00869
Br23 -0.00031 -0.00137 0.00004
Br24 0.00005 0.00054 0.00159
Br25 0.00334 0.00286 -0.00280
Br26 -0.00026 0.00038 0.00041
Br27 0.00067 -0.00062 0.00019
Br28 0.00063 0.00099 0.00064
Br29 0.00092 -0.00347 -0.00188
Br30 0.00016 -0.00007 -0.00059
Br31 0.00077 0.00089 -0.00011
Br32 -0.00084 -0.00075 -0.00068
Br33 0.00073 -0.00092 -0.00086
Br34 0.00030 0.00037 -0.00019
Br35 0.00285 0.00040 -0.00115
Br36 -0.00077 -0.00036 0.00106
Pd1 0.00183 -0.00089 -0.00148
Pd2 0.01467 0.01709 -0.00271
Hg1 -0.00239 -0.00049 0.00120
Hg2 0.00146 0.00017 -0.00091
Hg3 0.00291 0.00191 -0.00012
Hg4 0.00086 0.00230 -0.00161
Hg5 0.00565 0.00102 0.03406
Hg6 -0.00082 0.00006 0.00105

Br15 moved by -0.01500 0.00003 0.00001
Na1 -0.00049 0.00005 -0.00036
Na2 -0.00031 -0.00023 0.00002
Na3 0.00137 -0.00362 0.00377
Na4 -0.00330 -0.00041 0.00108
Na5 -0.00121 -0.00027 -0.00074
Na6 -0.00034 -0.00024 -0.00075
Na7 -0.00045 0.00071 0.00089
Na8 0.00068 0.00093 -0.00003
Na9 -0.01180 -0.00464 0.00072
Ca1 0.00042 0.00025 -0.00003
Cu1 -0.00832 -0.00689 0.01282
Cu2 -0.01152 0.00850 -0.00228
Cu3 0.00062 0.00114 0.00064
Cu4 0.00112 -0.00042 0.00550
Cu5 -0.00046 0.00051 0.00038
Cu6 -0.01970 0.01227 0.03164
Cu7 -0.00200 -0.00038 0.00206
Cu8 0.00074 -0.00031 -0.00106
Cu9 -0.00047 -0.00028 0.00042
Br1 0.00127 0.00027 0.00000
Br2 -0.00134 0.00024 0.00046
Br3 0.00948 -0.05376 -0.01741
Br4 0.00141 0.00033 -0.00031
Br5 -0.00766 0.00651 0.00532
Br6 0.00023 0.00069 0.00147
Br7 -0.00030 0.00032 0.00049
Br8 0.00059 -0.00068 -0.00025
Br9 -0.00105 -0.00422 0.00192
Br10 0.00265 0.00026 -0.00019
Br11 -0.01945 0.02520 -0.01963
Br12 0.00356 0.00085 -0.00673
Br13 -0.00463 -0.01098 -0.00350
Br14 -0.00225 -0.01063 -0.00219
Br15 0.05302 0.01494 0.01357
Br16 -0.00006 -0.00095 0.00068
Br17 0.00098 -0.00242 0.00043
Br18 -0.00133 -0.00172 0.00062
Br19 -0.00005 0.00148 0.00071
Br20 -0.00036 -0.00011 -0.00061
Br21 -0.00169 -0.00012 -0.00056
Br22 0.01067 0.01375 0.00550
Br23 0.00015 0.00002 0.00073
Br24 -0.00096 0.00042 0.00200
Br25 0.00118 -0.00081 -0.00033
Br26 -0.00216 0.00044 -0.00046
Br27 -0.00025 -0.00027 0.00038
Br28 -0.00098 0.00070 -0.00575
Br29 -0.00465 -0.00029 0.00212
Br30 -0.00017 0.00006 -0.00073
Br31 0.00047 0.00091 -0.00024
Br32 -0.00102 -0.00029 -0.00101
Br33 0.00072 -0.00053 -0.00078
Br34 -0.00187 -0.00136 -0.00140
Br35 0.00273 -0.00043 -0.00141
Br36 -0.00064 -0.00042 0.00091
Pd1 0.00177 -0.00086 -0.00113
Pd2 0.01487 0.01701 -0.00218
Hg1 0.00051 0.00127 0.00090
Hg2 0.00210 -0.00109 0.00139
Hg3 -0.00035 0.00100 -0.00144
Hg4 -0.00111 0.00045 -0.00185
Hg5 0.00052 -0.00235 -0.02553
Hg6 0.00089 0.00053 0.00134

Br15 moved by -0.00518 0.01408 0.00001
Na1 -0.00046 0.00014 -0.00022
Na2 -0.00044 -0.00013 0.00048
Na3 0.00132 -0.00344 0.00368
Na4 -0.00332 -0.00022 0.00135
Na5 -0.00106 -0.00059 -0.00041
Na6 -0.00019 -0.00024 -0.00048
Na7 -0.00055 0.00011 0.00074
Na8 0.00094 0.00026 -0.00082
Na9 0.00197 -0.00039 -0.00056
Ca1 0.00009 0.00090 -0.00035
Cu1 0.00129 -0.00132 -0.00042
Cu2 -0.01137 0.00857 -0.00224
Cu3 0.00076 0.00086 0.00021
Cu4 0.00017 -0.00080 0.00542
Cu5 -0.00116 0.00023 0.00075
Cu6 -0.02015 0.01242 0.03141
Cu7 -0.00232 -0.00036 0.00254
Cu8 0.00067 -0.00051 -0.00109
Cu9 -0.00110 -0.00030 0.00084
Br1 0.00111 0.00025 0.00003
Br2 -0.00134 0.00029 0.00048
Br3 0.00962 -0.05384 -0.01739
Br4 0.00094 0.00030 -0.00002
Br5 -0.00332 0.00347 0.00258
Br6 0.00015 0.00052 0.00154
Br7 -0.00007 0.00059 0.00080
Br8 0.00037 -0.00075 -0.00018
Br9 0.00265 0.00125 -0.00100
Br10 0.00275 0.00027 -0.00029
Br11 -0.01870 0.02482 -0.01955
Br12 0.00485 -0.00002 -0.00894
Br13 -0.00465 -0.01098 -0.00347
Br14 0.00025 -0.00098 0.00119
Br15 0.00605 -0.00756 0.00691
Br16 0.00027 -0.00104 0.00052
Br17 0.00106 -0.00234 0.00063
Br18 -0.00166 -0.00134 0.00044
Br19 -0.00156 0.00300 0.00018
Br20 -0.00010 0.00050 -0.00059
Br21 -0.00138 -0.00007 -0.00032
Br22 0.01479 0.01106 0.00589
Br23 -0.00073 0.00161 0.00052
Br24 -0.00055 0.00055 0.00185
Br25 0.00312 0.00193 -0.00218
Br26 -0.00136 0.00034 -0.00012
Br27 0.00006 -0.00033 0.00044
Br28 -0.00043 0.00001 -0.00439
Br29 -0.00325 -0.00165 0.00098
Br30 -0.00003 0.00004 -0.00073
Br31 0.00060 0.00078 -0.00021
Br32 -0.00096 -0.00045 -0.00092
Br33 0.00065 -0.00048 -0.00078
Br34 -0.00047 -0.00025 -0.00063
Br35 0.00286 0.00022 -0.00139
Br36 -0.00066 -0.00046 0.00098
Pd1 0.00176 -0.00080 -0.00133
Pd2 0.01483 0.01702 -0.00237
Hg1 -0.00029 0.00092 0.00088
Hg2 0.00185 -0.00067 0.00047
Hg3 0.00179 0.00048 -0.00142
Hg4 0.00006 0.00063 -0.00118
Hg5 0.00399 -0.00210 0.00011
Hg6 -0.00004 0.00008 0.00116

Br15 moved by 0.00518 -0.01408 -0.00001
Na1 -0.00045 0.00040 0.00004
Na2 -0.00049 -0.00063 0.00049
Na3 0.00128 -0.00342 0.00355
Na4 -0.00359 -0.00007 0.00163
Na5 -0.00104 -0.00033 -0.00058
Na6 -0.00033 -0.00009 -0.00074
Na7 -0.00024 0.00060 0.00084
Na8 0.00078 0.00090 -0.00030
Na9 0.00224 0.00114 -0.00044
Ca1 -0.00114 0.00105 -0.00060
Cu1 -0.00203 0.00048 0.00188
Cu2 -0.01109 0.00861 -0.00221
Cu3 0.00081 0.00060 0.00042
Cu4 0.00060 -0.00048 0.00566
Cu5 -0.00017 0.00005 0.00051
Cu6 -0.02116 0.01215 0.03041
Cu7 -0.00289 -0.00125 0.00306
Cu8 0.00066 -0.00026 -0.00106
Cu9 -0.00040 -0.00030 0.00027
Br1 0.00118 0.00011 0.00001
Br2 -0.00137 0.00029 0.00041
Br3 0.00994 -0.05381 -0.01730
Br4 0.00113 0.00018 -0.00032
Br5 0.00559 0.00156 -0.00195
Br6 0.00022 0.00050 0.00173
Br7 -0.00027 0.00039 0.00065
Br8 0.00033 -0.00088 -0.00002
Br9 -0.00100 -0.00300 0.00083
Br10 0.00287 0.00032 -0.00038
Br11 -0.01814 0.02450 -0.01890
Br12 0.00490 0.00258 -0.01030
Br13 -0.00474 -0.01096 -0.00338
Br14 -0.00327 -0.00836 -0.00186
Br15 -0.00432 0.01029 -0.00196
Br16 0.00033 -0.00058 0.00065
Br17 0.00098 -0.00236 0.00052
Br18 -0.00149 -0.00220 0.00057
Br19 0.00200 -0.00321 0.00085
Br20 -0.00017 0.00007 -0.00066
Br21 -0.00129 -0.00016 -0.00026
Br22 0.02374 0.00901 0.00827
Br23 0.00059 -0.00305 0.00024
Br24 -0.00035 0.00041 0.00174
Br25 0.00140 0.00014 -0.00096
Br26 -0.00103 0.00048 0.00008
Br27 0.00036 -0.00055 0.00013
Br28 0.00004 0.00167 -0.00080
Br29 -0.00042 -0.00215 -0.00079
Br30 0.00002 -0.00004 -0.00058
Br31 0.00064 0.00101 -0.00015
Br32 -0.00090 -0.00058 -0.00076
Br33 0.00080 -0.00098 -0.00086
Br34 -0.00109 -0.00073 -0.00095
Br35 0.00271 -0.00024 -0.00116
Br36 -0.00075 -0.00031 0.00098
Pd1 0.00185 -0.00095 -0.00129
Pd2 0.01471 0.01708 -0.00253
Hg1 -0.00162 -0.00014 0.00122
Hg2 0.00172 -0.00026 0.00003
Hg3 0.00077 0.00245 -0.00014
Hg4 -0.00031 0.00212 -0.00228
Hg5 0.00227 0.00072 0.00757
Hg6 0.00010 0.00050 0.00122

Br15 moved by -0.00391 -0.00588 0.01323
Na1 -0.00055 -0.00007 -0.00044
Na2 -0.00048 -0.00035 0.00010
Na3 0.00130 -0.00322 0.00358
Na4 -0.00347 -0.00037 0.00130
Na5 -0.00114 -0.00033 -0.00081
Na6 -0.00038 0.00002 -0.00080
Na7 -0.00048 0.00047 0.00107
Na8 0.00095 0.00043 -0.00079
Na9 -0.00530 -0.00205 0.00069
Ca1 -0.00072 0.00072 0.00017
Cu1 -0.01060 -0.00833 0.01420
Cu2 -0.01046 0.00879 -0.00256
Cu3 0.00075 0.00017 0.00020
Cu4 0.00085 -0.00056 0.00579
Cu5 -0.00043 0.00010 0.00066
Cu6 -0.02057 0.01254 0.03094
Cu7 -0.00249 -0.00062 0.00294
Cu8 0.00079 -0.00036 -0.00099
Cu9 -0.00009 -0.00023 -0.00001
Br1 0.00092 0.00021 -0.00003
Br2 -0.00127 0.00034 0.00051
Br3 0.00973 -0.05396 -0.01729
Br4 0.00104 0.00029 -0.00011
Br5 -0.00878 0.00583 0.00437
Br6 -0.00034 0.00010 0.00199
Br7 -0.00022 0.00063 0.00103
Br8 0.00036 -0.00081 -0.00006
Br9 -0.00311 -0.00568 0.00315
Br10 0.00299 0.00038 -0.00025
Br11 -0.01818 0.02441 -0.01885
Br12 0.00844 0.00233 -0.01118
Br13 -0.00478 -0.01086 -0.00336
Br14 -0.00095 -0.00325 0.00126
Br15 0.00842 0.01059 -0.10270
Br16 0.00021 -0.00073 0.00035
Br17 0.00106 -0.00244 0.00065
Br18 -0.00171 -0.00188 0.00046
Br19 0.00101 -0.00140 0.00011
Br20 -0.00025 0.00021 -0.00082
Br21 -0.00033 -0.00010 0.00012
Br22 0.02259 0.00887 0.00846
Br23 0.00005 -0.00103 0.00000
Br24 -0.00046 0.00044 0.00153
Br25 0.00083 -0.00113 -0.00037
Br26 -0.00058 0.00051 0.00002
Br27 -0.00021 -0.00004 0.00060
Br28 0.00371 -0.00020 0.01375
Br29 -0.00371 -0.00076 0.00088
Br30 0.00003 -0.00004 -0.00059
Br31 0.00072 0.00071 0.00007
Br32 -0.00081 -0.00083 -0.00070
Br33 0.00081 -0.00071 -0.00093
Br34 -0.00037 -0.00019 -0.00075
Br35 0.00228 -0.00010 0.00005
Br36 -0.00066 -0.00039 0.00113
Pd1 0.00164 -0.00095 -0.00138
Pd2 0.01468 0.01703 -0.00262
Hg1 -0.00026 0.00116 0.00125
Hg2 0.00137 0.00105 -0.00171
Hg3 0.00144 0.00155 -0.00015
Hg4 -0.00005 0.00164 -0.00161
Hg5 0.01521 0.00263 0.06715
Hg6 0.00002 -0.00015 0.00132

Br15 moved by 0.00391 0.00588 -0.01323
Na1 -0.00036 0.00061 0.00025
Na2 -0.00043 -0.00041 0.00087
Na3 0.00131 -0.00364 0.00365
Na4 -0.00343 0.00008 0.00168
Na5 -0.00097 -0.00059 -0.00020
Na6 -0.00014 -0.00033 -0.00043
Na7 -0.00031 0.00024 0.00052
Na8 0.00077 0.00072 -0.00035
Na9 0.00925 0.00275 -0.00171
Ca1 -0.00033 0.00123 -0.00111
Cu1 0.01155 0.00839 -0.01513
Cu2 -0.01202 0.00837 -0.00193
Cu3 0.00081 0.00126 0.00041
Cu4 -0.00006 -0.00071 0.00529
Cu5 -0.00089 0.00019 0.00063
Cu6 -0.02075 0.01202 0.03087
Cu7 -0.00271 -0.00100 0.00269
Cu8 0.00054 -0.00040 -0.00116
Cu9 -0.00142 -0.00035 0.00111
Br1 0.00137 0.00015 0.00007
Br2 -0.00145 0.00024 0.00038
Br3 0.00984 -0.05368 -0.01740
Br4 0.00103 0.00019 -0.00024
Br5 0.01117 -0.00092 -0.00376
Br6 0.00071 0.00092 0.00129
Br7 -0.00012 0.00035 0.00042
Br8 0.00034 -0.00082 -0.00014
Br9 0.00484 0.00408 -0.00339
Br10 0.00263 0.00021 -0.00042
Br11 -0.01865 0.02489 -0.01960
Br12 0.00134 0.00026 -0.00776
Br13 -0.00460 -0.01108 -0.00349
Br14 -0.00206 -0.00599 -0.00195
Br15 -0.00969 -0.00921 0.10702
Br16 0.00039 -0.00089 0.00082
Br17 0.00098 -0.00227 0.00051
Br18 -0.00144 -0.00166 0.00054
Br19 -0.00051 0.00107 0.00094
Br20 -0.00002 0.00035 -0.00043
Br21 -0.00234 -0.00012 -0.00070
Br22 0.01607 0.01114 0.00568
Br23 -0.00021 -0.00031 0.00077
Br24 -0.00044 0.00052 0.00206
Br25 0.00364 0.00314 -0.00276
Br26 -0.00180 0.00030 -0.00006
Br27 0.00063 -0.00084 -0.00003
Br28 -0.00421 0.00189 -0.01936
Br29 0.00002 -0.00303 -0.00072
Br30 -0.00004 0.00003 -0.00072
Br31 0.00052 0.00108 -0.00041
Br32 -0.00105 -0.00020 -0.00098
Br33 0.00064 -0.00074 -0.00071
Br34 -0.00117 -0.00077 -0.00082
Br35 0.00329 0.00010 -0.00256
Br36 -0.00075 -0.00039 0.00084
Pd1 0.00196 -0.00080 -0.00124
Pd2 0.01486 0.01707 -0.00228
Hg1 -0.00163 -0.00039 0.00085
Hg2 0.00220 -0.00197 0.00217
Hg3 0.00115 0.00137 -0.00139
Hg4 -0.00020 0.00112 -0.00183
Hg5 -0.00768 -0.00355 -0.05626
Hg6 0.00004 0.00071 0.00105

Br16 moved by 0.01500 -0.00003 -0.00001
Na1 -0.00029 -0.00003 -0.00042
Na2 -0.00058 0.00005 -0.00008
Na3 0.00134 -0.00346 0.00424
Na4 -0.00352 -0.00034 0.00061
Na5 -0.00098 -0.00069 -0.00092
Na6 -0.00047 0.00034 -0.00111
Na7 -0.00032 -0.00013 0.00082
Na8 0.00088 0.00098 -0.00028
Na9 0.00154 0.00091 -0.00029
Ca1 0.02829 0.01120 -0.00532
Cu1 -0.00096 -0.00065 0.00067
Cu2 -0.01120 0.00855 -0.00221
Cu3 0.00065 0.00064 0.00041
Cu4 0.00051 -0.00031 0.00548
Cu5 0.01572 -0.01416 0.00140
Cu6 -0.02006 0.01242 0.03116
Cu7 -0.00174 0.00650 0.00452
Cu8 0.00072 0.00009 -0.00104
Cu9 0.00029 0.00011 0.00074
Br1 0.00114 0.00003 -0.00011
Br2 -0.00135 0.00031 0.00064
Br3 0.00971 -0.05394 -0.01661
Br4 0.00209 0.00022 -0.00084
Br5 0.00380 0.00534 0.00437
Br6 0.00024 0.00055 0.00185
Br7 -0.00026 0.00049 0.00075
Br8 0.00064 -0.00048 -0.00025
Br9 0.00801 -0.00345 0.00887
Br10 0.00270 0.00026 -0.00015
Br11 -0.01855 0.02461 -0.01912
Br12 0.00524 0.00138 -0.00973
Br13 -0.00458 -0.01093 -0.00348
Br14 0.00841 -0.00719 -0.00561
Br15 0.00114 0.00145 0.00234
Br16 -0.07833 -0.00568 0.00238
Br17 0.00095 -0.00236 0.00053
Br18 -0.00158 -0.00171 0.00065
Br19 0.00299 0.00044 0.00067
Br20 0.00080 -0.00079 -0.00064
Br21 -0.00122 -0.00015 -0.00038
Br22 0.02185 0.01517 0.00366
Br23 0.00011 -0.00046 0.00047
Br24 0.00137 -0.00248 0.00184
Br25 0.00235 0.00099 -0.00150
Br26 -0.00071 -0.00129 -0.00268
Br27 0.00003 -0.00060 0.00024
Br28 0.00011 0.00095 -0.00253
Br29 0.00169 -0.00312 0.00228
Br30 -0.00024 0.00206 -0.00305
Br31 0.00024 0.00068 0.00000
Br32 -0.00084 -0.00040 -0.00100
Br33 0.00142 0.00146 0.00059
Br34 -0.00080 -0.00053 -0.00092
Br35 0.00250 -0.00002 -0.00134
Br36 -0.00056 -0.00032 0.00112
Pd1 0.00183 -0.00085 -0.00136
Pd2 0.01463 0.01698 -0.00243
Hg1 0.00158 0.00067 -0.00005
Hg2 0.00156 -0.00045 0.00012
Hg3 -0.00118 0.00160 -0.00185
Hg4 -0.00087 0.00031 -0.00186
Hg5 0.00189 -0.00130 0.00436
Hg6 0.00024 0.00055 0.00136

Br16 moved by -0.01500 0.00003 0.00001
Na1 -0.00063 0.00057 0.00023
Na2 -0.00035 -0.00080 0.00104
Na3 0.00126 -0.00340 0.00301
Na4 -0.00339 0.00005 0.00237
Na5 -0.00113 -0.00023 -0.00009
Na6 -0.00005 -0.00067 -0.00011
Na7 -0.00046 0.00083 0.00076
Na8 0.00084 0.00018 -0.00085
Na9 0.00255 -0.00017 -0.00068
Ca1 -0.02762 -0.00850 0.00404
Cu1 0.00032 -0.00008 0.00059
Cu2 -0.01125 0.00863 -0.00225
Cu3 0.00092 0.00081 0.00021
Cu4 0.00026 -0.00096 0.00560
Cu5 -0.01861 0.01596 -0.00031
Cu6 -0.02124 0.01216 0.03066
Cu7 -0.00337 -0.00811 0.00111
Cu8 0.00060 -0.00085 -0.00112
Cu9 -0.00178 -0.00070 0.00038
Br1 0.00115 0.00033 0.00015
Br2 -0.00137 0.00026 0.00024
Br3 0.00985 -0.05371 -0.01810
Br4 -0.00002 0.00026 0.00050
Br5 -0.00156 -0.00033 -0.00373
Br6 0.00012 0.00046 0.00143
Br7 -0.00008 0.00049 0.00070
Br8 0.00006 -0.00115 0.00005
Br9 -0.00648 0.00177 -0.00922
Br10 0.00293 0.00032 -0.00052
Br11 -0.01828 0.02470 -0.01933
Br12 0.00456 0.00118 -0.00954
Br13 -0.00480 -0.01101 -0.00337
Br14 -0.01161 -0.00205 0.00508
Br15 0.00042 0.00125 0.00223
Br16 0.07879 0.00166 -0.00068
Br17 0.00109 -0.00234 0.00062
Br18 -0.00156 -0.00183 0.00035
Br19 -0.00243 -0.00077 0.00038
Br20 -0.00106 0.00135 -0.00061
Br21 -0.00144 -0.00008 -0.00020
Br22 0.01670 0.00484 0.01050
Br23 -0.00027 -0.00088 0.00030
Br24 -0.00229 0.00347 0.00176
Br25 0.00218 0.00108 -0.00166
Br26 -0.00164 0.00208 0.00258
Br27 0.00038 -0.00028 0.00033
Br28 -0.00049 0.00073 -0.00264
Br29 -0.00524 -0.00071 -0.00205
Br30 0.00021 -0.00206 0.00172
Br31 0.00100 0.00112 -0.00036
Br32 -0.00102 -0.00063 -0.00068
Br33 0.00003 -0.00288 -0.00221
Br34 -0.00076 -0.00044 -0.00066
Br35 0.00307 0.00001 -0.00121
Br36 -0.00085 -0.00046 0.00084
Pd1 0.00178 -0.00090 -0.00126
Pd2 0.01491 0.01712 -0.00246
Hg1 -0.00346 0.00013 0.00217
Hg2 0.00200 -0.00046 0.00036
Hg3 0.00372 0.00130 0.00029
Hg4 0.00061 0.00243 -0.00159
Hg5 0.00446 -0.00010 0.00388
Hg6 -0.00018 0.00003 0.00100

Br16 moved by -0.00518 0.01408 0.00001
Na1 -0.00028 -0.00001 -0.00046
Na2 -0.00040 -0.00045 0.00066
Na3 0.00114 -0.00301 0.00372
Na4 -0.00352 0.00017 0.00132
Na5 -0.00101 -0.00067 -0.00065
Na6 -0.00012 -0.00058 -0.00024
Na7 -0.00043 -0.00023 0.00077
Na8 0.00078 0.00020 -0.00079
Na9 0.00245 0.00026 -0.00047
Ca1 -0.00232 0.00262 -0.00001
Cu1 -0.00023 0.00018 0.00064
Cu2 -0.01131 0.00863 -0.00207
Cu3 0.00074 0.00074 0.00025
Cu4 0.00047 -0.00172 0.00534
Cu5 -0.01773 0.01680 0.00069
Cu6 -0.02036 0.01269 0.03094
Cu7 0.00306 0.03210 0.01514
Cu8 0.00094 -0.00213 -0.00091
Cu9 -0.00073 -0.00024 0.00032
Br1 0.00114 0.00060 0.00024
Br2 -0.00139 0.00026 0.00059
Br3 0.00979 -0.05410 -0.01829
Br4 0.00044 0.00033 0.00058
Br5 0.00271 0.00709 0.00354
Br6 0.00005 0.00041 0.00148
Br7 -0.00016 0.00040 0.00085
Br8 0.00060 -0.00043 -0.00031
Br9 -0.00555 0.00070 -0.00711
Br10 0.00285 0.00032 -0.00037
Br11 -0.01842 0.02469 -0.01962
Br12 0.00494 0.00115 -0.00981
Br13 -0.00470 -0.01102 -0.00354
Br14 -0.00931 -0.00340 0.00291
Br15 0.00079 0.00113 0.00231
Br16 0.02546 -0.08205 -0.00687
Br17 0.00110 -0.00237 0.00062
Br18 -0.00155 -0.00134 0.00040
Br19 0.00029 -0.00005 0.00031
Br20 -0.00282 0.00672 -0.00032
Br21 -0.00128 -0.00005 -0.00025
Br22 0.02453 0.01598 0.00264
Br23 0.00003 -0.00047 0.00036
Br24 -0.00355 0.00943 0.00263
Br25 0.00230 0.00131 -0.00156
Br26 -0.00185 0.00040 0.00104
Br27 0.00010 -0.00023 0.00037
Br28 -0.00047 0.00068 -0.00256
Br29 -0.00360 -0.00220 -0.00075
Br30 0.00153 0.00172 -0.00298
Br31 0.00060 0.00085 -0.00059
Br32 -0.00087 -0.00059 -0.00084
Br33 0.00216 0.00081 -0.00013
Br34 -0.00091 -0.00033 -0.00070
Br35 0.00283 0.00013 -0.00137
Br36 -0.00060 -0.00026 0.00110
Pd1 0.00180 -0.00077 -0.00136
Pd2 0.01473 0.01707 -0.00255
Hg1 -0.00130 0.00110 0.00280
Hg2 0.00192 -0.00043 0.00034
Hg3 0.00227 0.00093 -0.00058
Hg4 -0.00067 0.00022 -0.00175
Hg5 0.00261 0.00074 0.00429
Hg6 0.00030 -0.00044 0.00065

Br16 moved by 0.00518 -0.01408 -0.00001
Na1 -0.00063 0.00055 0.00028
Na2 -0.00053 -0.00031 0.00031
Na3 0.00147 -0.00385 0.00352
Na4 -0.00338 -0.00046 0.00166
Na5 -0.00109 -0.00025 -0.00035
Na6 -0.00040 0.00026 -0.00099
Na7 -0.00036 0.00094 0.00081
Na8 0.00094 0.00096 -0.00034
Na9 0.00164 0.00046 -0.00051
Ca1 0.00106 -0.00074 -0.00091
Cu1 -0.00041 -0.00090 0.00064
Cu2 -0.01114 0.00855 -0.00239
Cu3 0.00082 0.00071 0.00038
Cu4 0.00029 0.00045 0.00570
Cu5 0.01441 -0.01515 0.00043
Cu6 -0.02094 0.01187 0.03089
Cu7 -0.00911 -0.03650 -0.01050
Cu8 0.00041 0.00139 -0.00124
Cu9 -0.00075 -0.00035 0.00079
Br1 0.00114 -0.00024 -0.00020
Br2 -0.00132 0.00031 0.00030
Br3 0.00977 -0.05353 -0.01642
Br4 0.00162 0.00015 -0.00092
Br5 -0.00054 -0.00216 -0.00294
Br6 0.00032 0.00060 0.00179
Br7 -0.00018 0.00058 0.00060
Br8 0.00010 -0.00120 0.00012
Br9 0.00709 -0.00245 0.00685
Br10 0.00278 0.00027 -0.00030
Br11 -0.01841 0.02462 -0.01882
Br12 0.00486 0.00141 -0.00946
Br13 -0.00468 -0.01092 -0.00332
Br14 0.00617 -0.00591 -0.00354
Br15 0.00077 0.00157 0.00226
Br16 -0.02165 0.08203 0.00920
Br17 0.00093 -0.00234 0.00053
Br18 -0.00159 -0.00221 0.00061
Br19 0.00020 -0.00030 0.00074
Br20 0.00252 -0.00598 -0.00091
Br21 -0.00139 -0.00017 -0.00033
Br22 0.01389 0.00399 0.01159
Br23 -0.00019 -0.00087 0.00041
Br24 0.00277 -0.00870 0.00096
Br25 0.00224 0.00078 -0.00159
Br26 -0.00051 0.00043 -0.00110
Br27 0.00031 -0.00064 0.00021
Br28 0.00008 0.00100 -0.00261
Br29 -0.00002 -0.00159 0.00093
Br30 -0.00152 -0.00172 0.00163
Br31 0.00063 0.00093 0.00024
Br32 -0.00099 -0.00045 -0.00084
Br33 -0.00068 -0.00225 -0.00150
Br34 -0.00064 -0.00064 -0.00088
Br35 0.00274 -0.00015 -0.00118
Br36 -0.00081 -0.00051 0.00086
Pd1 0.00180 -0.00098 -0.00125
Pd2 0.01482 0.01703 -0.00235
Hg1 -0.00060 -0.00030 -0.00073
Hg2 0.00164 -0.00049 0.00014
Hg3 0.00030 0.00199 -0.00096
Hg4 0.00042 0.00253 -0.00171
Hg5 0.00375 -0.00215 0.00395
Hg6 -0.00023 0.00102 0.00175

Br16 moved by -0.00391 -0.00588 0.01323
Na1 -0.00049 0.00016 -0.00020
Na2 -0.00047 -0.00036 0.00057
Na3 0.00154 -0.00344 0.00298
Na4 -0.00351 -0.00029 0.00163
Na5 -0.00102 -0.00036 -0.00041
Na6 -0.00042 0.00002 -0.00086
Na7 -0.00045 0.00078 0.00112
Na8 0.00084 0.00037 -0.00075
Na9 0.00215 0.00016 -0.00027
Ca1 -0.01699 -0.00548 0.00280
Cu1 -0.00047 -0.00066 0.00090
Cu2 -0.01121 0.00867 -0.00247
Cu3 0.00082 0.00065 0.00022
Cu4 0.00029 -0.00041 0.00564
Cu5 0.00299 -0.00294 -0.00157
Cu6 -0.02104 0.01176 0.03078
Cu7 -0.00478 -0.00534 -0.00166
Cu8 0.00066 -0.00009 -0.00107
Cu9 -0.00102 -0.00085 0.00134
Br1 0.00106 0.00005 -0.00006
Br2 -0.00132 0.00034 0.00044
Br3 0.01058 -0.05537 -0.01309
Br4 0.00062 0.00032 0.00007
Br5 0.00175 0.00220 0.00074
Br6 0.00025 0.00051 0.00173
Br7 -0.00012 0.00050 0.00075
Br8 0.00008 -0.00111 0.00019
Br9 0.00428 -0.00151 0.00293
Br10 0.00293 0.00044 -0.00040
Br11 -0.01836 0.02463 -0.01920
Br12 0.00469 0.00121 -0.00954
Br13 -0.00491 -0.01098 -0.00337
Br14 -0.00620 -0.00384 0.00215
Br15 0.00055 0.00131 0.00195
Br16 0.02328 0.02789 -0.01642
Br17 0.00106 -0.00239 0.00063
Br18 -0.00157 -0.00185 0.00040
Br19 -0.00104 -0.00045 0.00036
Br20 0.00027 -0.00119 -0.00098
Br21 -0.00141 -0.00013 -0.00018
Br22 0.01429 0.00270 0.01122
Br23 -0.00025 -0.00083 0.00003
Br24 0.00028 -0.00138 0.00127
Br25 0.00225 0.00098 -0.00164
Br26 -0.00230 0.00149 0.00109
Br27 0.00018 -0.00011 0.00042
Br28 -0.00026 0.00090 -0.00250
Br29 -0.00142 -0.00156 -0.00036
Br30 -0.00186 -0.00390 0.00244
Br31 0.00067 0.00108 -0.00021
Br32 -0.00077 -0.00107 -0.00039
Br33 0.00060 -0.00131 -0.00156
Br34 -0.00069 -0.00049 -0.00083
Br35 0.00279 -0.00011 -0.00115
Br36 -0.00070 -0.00030 0.00110
Pd1 0.00174 -0.00099 -0.00137
Pd2 0.01452 0.01828 -0.00288
Hg1 -0.00199 0.00041 0.00320
Hg2 0.00173 -0.00031 0.00006
Hg3 0.00242 0.00124 -0.00007
Hg4 0.00054 0.00235 -0.00145
Hg5 0.00443 -0.00041 0.00423
Hg6 -0.00011 0.00038 0.00152

Br16 moved by 0.00391 0.00588 -0.01323
Na1 -0.00042 0.00038 0.00001
Na2 -0.00046 -0.00040 0.00040
Na3 0.00107 -0.00341 0.00426
Na4 -0.00340 0.00000 0.00137
Na5 -0.00108 -0.00056 -0.00059
Na6 -0.00010 -0.00034 -0.00037
Na7 -0.00034 -0.00007 0.00046
Na8 0.00089 0.00079 -0.00038
Na9 0.00194 0.00056 -0.00072
Ca1 0.01641 0.00754 -0.00364
Cu1 -0.00017 -0.00007 0.00038
Cu2 -0.01124 0.00851 -0.00199
Cu3 0.00075 0.00080 0.00041
Cu4 0.00048 -0.00087 0.00543
Cu5 -0.00420 0.00309 0.00290
Cu6 -0.02026 0.01278 0.03105
Cu7 -0.00044 0.00384 0.00722
Cu8 0.00067 -0.00068 -0.00108
Cu9 -0.00048 0.00027 -0.00026
Br1 0.00122 0.00030 0.00010
Br2 -0.00140 0.00024 0.00045
Br3 0.00901 -0.05231 -0.02143
Br4 0.00145 0.00016 -0.00042
Br5 0.00052 0.00283 -0.00004
Br6 0.00012 0.00050 0.00155
Br7 -0.00022 0.00048 0.00070
Br8 0.00061 -0.00053 -0.00038
Br9 -0.00267 -0.00023 -0.00308
Br10 0.00270 0.00015 -0.00027
Br11 -0.01847 0.02468 -0.01926
Br12 0.00511 0.00135 -0.00972
Br13 -0.00447 -0.01096 -0.00348
Br14 0.00315 -0.00545 -0.00284
Br15 0.00100 0.00139 0.00261
Br16 -0.02334 -0.02959 0.01734
Br17 0.00098 -0.00232 0.00052
Br18 -0.00158 -0.00169 0.00061
Br19 0.00155 0.00011 0.00069
Br20 -0.00053 0.00176 -0.00026
Br21 -0.00126 -0.00010 -0.00040
Br22 0.02414 0.01718 0.00298
Br23 0.00008 -0.00052 0.00074
Br24 -0.00117 0.00235 0.00232
Br25 0.00228 0.00110 -0.00151
Br26 -0.00004 -0.00068 -0.00113
Br27 0.00023 -0.00076 0.00015
Br28 -0.00013 0.00078 -0.00267
Br29 -0.00223 -0.00224 0.00053
Br30 0.00193 0.00403 -0.00384
Br31 0.00057 0.00071 -0.00016
Br32 -0.00109 0.00002 -0.00128
Br33 0.00085 -0.00015 -0.00008
Br34 -0.00087 -0.00048 -0.00075
Br35 0.00277 0.00009 -0.00139
Br36 -0.00071 -0.00047 0.00086
Pd1 0.00186 -0.00076 -0.00124
Pd2 0.01502 0.01585 -0.00202
Hg1 0.00011 0.00034 -0.00114
Hg2 0.00183 -0.00060 0.00042
Hg3 0.00015 0.00168 -0.00149
Hg4 -0.00079 0.00041 -0.00201
Hg5 0.00193 -0.00099 0.00401
Hg6 0.00018 0.00020 0.00086

Br17 moved by 0.01500 -0.00003 -0.00001
Na1 -0.00105 0.00066 -0.00061
Na2 -0.00087 -0.00054 0.00045
Na3 0.00120 -0.00334 0.00359
Na4 -0.00384 0.00028 0.00197
Na5 -0.00089 -0.00100 0.00003
Na6 -0.00059 -0.00032 -0.00065
Na7 -0.00036 0.00029 0.00085
Na8 0.00106 0.00068 -0.00006
Na9 0.00199 0.00035 -0.00046
Ca1 -0.00067 0.00106 -0.00047
Cu1 -0.00040 -0.00047 0.00044
Cu2 -0.01171 0.00904 -0.00009
Cu3 0.00368 0.00440 0.00726
Cu4 0.00049 -0.00032 0.00520
Cu5 -0.00038 0.00029 0.00054
Cu6 -0.02056 0.01246 0.03098
Cu7 -0.00259 -0.00083 0.00273
Cu8 0.00085 -0.00037 -0.00111
Cu9 -0.00040 -0.00094 0.00083
Br1 0.00131 0.00015 -0.00007
Br2 0.00496 0.00373 -0.00047
Br3 0.01100 -0.05557 -0.01832
Br4 0.00249 0.00014 0.00078
Br5 0.00121 0.00251 0.00037
Br6 0.00036 0.00076 0.00167
Br7 -0.00115 0.00353 -0.00336
Br8 0.00044 -0.00070 -0.00023
Br9 0.00100 -0.00052 -0.00023
Br10 0.00253 0.00001 -0.00040
Br11 -0.01843 0.02456 -0.01918
Br12 0.00710 0.00410 -0.00648
Br13 -0.00127 -0.01365 -0.00449
Br14 -0.00158 -0.00476 0.00017
Br15 0.00082 0.00141 0.00236
Br16 0.00023 -0.00075 0.00064
Br17 -0.09824 -0.02278 -0.00977
Br18 -0.00159 -0.00195 0.00057
Br19 0.00032 -0.00017 0.00063
Br20 -0.00014 0.00025 -0.00076
Br21 -0.00140 -0.00157 -0.00043
Br22 0.01913 0.01014 0.00715
Br23 -0.00006 -0.00067 0.00036
Br24 -0.00054 0.00059 0.00165
Br25 0.00234 0.00114 -0.00153
Br26 -0.00111 0.00040 -0.00003
Br27 0.00176 -0.00120 -0.00036
Br28 -0.00014 0.00257 -0.00147
Br29 -0.00169 -0.00187 0.00015
Br30 -0.00008 0.00006 -0.00060
Br31 0.00074 0.00098 -0.00005
Br32 -0.00095 -0.00042 -0.00112
Br33 0.00087 -0.00083 -0.00097
Br34 -0.00082 -0.00064 -0.00080
Br35 0.00533 0.00368 -0.00476
Br36 0.01014 -0.00673 0.00882
Pd1 0.07041 0.01238 -0.00245
Pd2 0.01471 0.01710 -0.00213
Hg1 -0.00121 0.00079 0.00127
Hg2 0.00217 -0.00043 0.00023
Hg3 0.00128 0.00163 -0.00125
Hg4 -0.00027 0.00140 -0.00169
Hg5 0.00365 -0.00084 0.00305
Hg6 -0.00059 0.00070 0.00214

Br17 moved by -0.01500 0.00003 0.00001
Na1 0.00015 -0.00010 0.00040
Na2 -0.00005 -0.00021 0.00052
Na3 0.00141 -0.00352 0.00365
Na4 -0.00306 -0.00055 0.00103
Na5 -0.00120 0.00006 -0.00101
Na6 0.00007 0.00000 -0.00057
Na7 -0.00042 0.00042 0.00074
Na8 0.00068 0.00046 -0.00105
Na9 0.00210 0.00038 -0.00052
Ca1 -0.00038 0.00088 -0.00047
Cu1 -0.00023 -0.00025 0.00084
Cu2 -0.01072 0.00823 -0.00438
Cu3 -0.00223 -0.00287 -0.00652
Cu4 0.00028 -0.00096 0.00588
Cu5 -0.00094 -0.00001 0.00073
Cu6 -0.02075 0.01211 0.03085
Cu7 -0.00263 -0.00077 0.00288
Cu8 0.00048 -0.00040 -0.00105
Cu9 -0.00109 0.00035 0.00027
Br1 0.00098 0.00020 0.00012
Br2 -0.00727 -0.00296 0.00131
Br3 0.00857 -0.05208 -0.01639
Br4 -0.00047 0.00035 -0.00118
Br5 0.00103 0.00249 0.00029
Br6 0.00000 0.00025 0.00161
Br7 0.00073 -0.00248 0.00474
Br8 0.00026 -0.00093 0.00002
Br9 0.00063 -0.00122 0.00006
Br10 0.00311 0.00058 -0.00027
Br11 -0.01840 0.02475 -0.01928
Br12 0.00268 -0.00156 -0.01282
Br13 -0.00810 -0.00821 -0.00236
Br14 -0.00145 -0.00456 -0.00087
Br15 0.00073 0.00129 0.00219
Br16 0.00037 -0.00088 0.00053
Br17 0.09455 0.01622 0.01094
Br18 -0.00155 -0.00158 0.00044
Br19 0.00019 -0.00017 0.00041
Br20 -0.00013 0.00032 -0.00049
Br21 -0.00125 0.00136 -0.00014
Br22 0.01939 0.00991 0.00699
Br23 -0.00011 -0.00067 0.00041
Br24 -0.00035 0.00036 0.00195
Br25 0.00220 0.00094 -0.00163
Br26 -0.00128 0.00042 0.00000
Br27 -0.00140 0.00034 0.00100
Br28 -0.00024 -0.00092 -0.00370
Br29 -0.00196 -0.00193 0.00002
Br30 0.00006 -0.00007 -0.00072
Br31 0.00050 0.00081 -0.00029
Br32 -0.00091 -0.00062 -0.00056
Br33 0.00057 -0.00062 -0.00069
Br34 -0.00071 -0.00032 -0.00077
Br35 0.00023 -0.00370 0.00226
Br36 -0.01133 0.00586 -0.00671
Pd1 -0.06149 -0.01264 -0.00028
Pd2 0.01484 0.01696 -0.00277
Hg1 -0.00069 -0.00002 0.00081
Hg2 0.00138 -0.00048 0.00023
Hg3 0.00128 0.00129 -0.00027
Hg4 0.00002 0.00135 -0.00175
Hg5 0.00270 -0.00055 0.00521
Hg6 0.00063 -0.00012 0.00019

Br17 moved by -0.00518 0.01408 0.00001
Na1 -0.00012 0.00014 -0.00003
Na2 -0.00054 -0.00030 0.00050
Na3 0.00148 -0.00370 0.00381
Na4 -0.00328 -0.00031 0.00141
Na5 -0.00116 -0.00029 -0.00073
Na6 -0.00042 -0.00018 -0.00061
Na7 -0.00041 0.00042 0.00072
Na8 -0.00031 0.00334 -0.00356
Na9 0.00210 0.00037 -0.00056
Ca1 -0.00050 0.00091 -0.00053
Cu1 -0.00063 -0.00035 0.00046
Cu2 -0.01019 0.04614 -0.00347
Cu3 -0.00112 0.00044 -0.00058
Cu4 0.00033 -0.00077 0.00571
Cu5 -0.00070 0.00007 0.00058
Cu6 -0.02063 0.01220 0.03099
Cu7 -0.00262 -0.00076 0.00282
Cu8 0.00058 -0.00038 -0.00106
Cu9 -0.00051 -0.00046 0.00075
Br1 0.00100 0.00019 0.00006
Br2 -0.00255 -0.00453 0.00085
Br3 0.00890 -0.05242 -0.01738
Br4 0.00052 0.00023 -0.00035
Br5 0.00112 0.00252 0.00028
Br6 0.00028 0.00047 0.00153
Br7 0.00558 0.00179 -0.00022
Br8 0.00030 -0.00088 0.00001
Br9 0.00101 -0.00068 -0.00008
Br10 0.00347 0.00077 -0.00023
Br11 -0.01835 0.02458 -0.01934
Br12 0.00693 0.00359 -0.00858
Br13 -0.00883 0.00029 -0.00243
Br14 -0.00148 -0.00461 -0.00031
Br15 0.00083 0.00136 0.00220
Br16 0.00032 -0.00085 0.00052
Br17 0.01630 -0.07620 0.01314
Br18 -0.00157 -0.00172 0.00048
Br19 0.00025 -0.00017 0.00056
Br20 -0.00014 0.00032 -0.00048
Br21 -0.00255 0.00427 -0.00010
Br22 0.01933 0.01000 0.00712
Br23 -0.00009 -0.00067 0.00046
Br24 -0.00037 0.00038 0.00183
Br25 0.00230 0.00105 -0.00154
Br26 -0.00128 0.00036 -0.00004
Br27 -0.00020 -0.00027 0.00023
Br28 0.00108 0.00308 -0.00123
Br29 -0.00187 -0.00190 0.00008
Br30 -0.00002 -0.00005 -0.00066
Br31 0.00053 0.00087 -0.00027
Br32 -0.00097 -0.00070 -0.00064
Br33 0.00070 -0.00068 -0.00074
Br34 -0.00051 -0.00083 0.00022
Br35 0.00505 0.00366 -0.00281
Br36 -0.00873 -0.00033 -0.00147
Pd1 -0.00769 0.01406 -0.00911
Pd2 0.01547 0.01516 -0.00249
Hg1 -0.00085 0.00048 0.00115
Hg2 0.00114 -0.00065 0.00079
Hg3 0.00132 0.00142 -0.00078
Hg4 -0.00007 0.00136 -0.00185
Hg5 0.00288 -0.00076 0.00389
Hg6 0.00022 0.00009 0.00112

Br17 moved by 0.00518 -0.01408 -0.00001
Na1 -0.00080 0.00041 -0.00016
Na2 -0.00039 -0.00046 0.00046
Na3 0.00113 -0.00317 0.00341
Na4 -0.00362 0.00003 0.00158
Na5 -0.00095 -0.00064 -0.00026
Na6 -0.00010 -0.00016 -0.00061
Na7 -0.00038 0.00029 0.00086
Na8 0.00201 -0.00207 0.00227
Na9 0.00199 0.00035 -0.00042
Ca1 -0.00055 0.00103 -0.00041
Cu1 -0.00001 -0.00037 0.00081
Cu2 -0.01299 -0.03261 -0.00087
Cu3 0.00268 0.00098 0.00117
Cu4 0.00043 -0.00051 0.00537
Cu5 -0.00062 0.00021 0.00069
Cu6 -0.02068 0.01237 0.03082
Cu7 -0.00260 -0.00085 0.00279
Cu8 0.00075 -0.00038 -0.00109
Cu9 -0.00098 -0.00014 0.00037
Br1 0.00130 0.00016 -0.00002
Br2 -0.00010 0.00515 0.00004
Br3 0.01069 -0.05526 -0.01730
Br4 0.00154 0.00025 0.00000
Br5 0.00113 0.00249 0.00038
Br6 0.00009 0.00055 0.00174
Br7 -0.00587 -0.00079 0.00162
Br8 0.00040 -0.00076 -0.00021
Br9 0.00063 -0.00106 -0.00009
Br10 0.00213 -0.00020 -0.00044
Br11 -0.01849 0.02474 -0.01911
Br12 0.00282 -0.00105 -0.01068
Br13 -0.00035 -0.02251 -0.00447
Br14 -0.00155 -0.00471 -0.00038
Br15 0.00072 0.00133 0.00237
Br16 0.00028 -0.00077 0.00065
Br17 -0.01345 0.07518 -0.01186
Br18 -0.00158 -0.00182 0.00053
Br19 0.00026 -0.00017 0.00048
Br20 -0.00013 0.00025 -0.00077
Br21 -0.00017 -0.00429 -0.00047
Br22 0.01919 0.01005 0.00703
Br23 -0.00007 -0.00068 0.00031
Br24 -0.00053 0.00058 0.00177
Br25 0.00224 0.00103 -0.00162
Br26 -0.00110 0.00046 0.00000
Br27 0.00061 -0.00061 0.00036
Br28 -0.00144 -0.00137 -0.00392
Br29 -0.00178 -0.00190 0.00009
Br30 0.00001 0.00004 -0.00065
Br31 0.00071 0.00092 -0.00007
Br32 -0.00089 -0.00032 -0.00106
Br33 0.00075 -0.00077 -0.00091
Br34 -0.00104 -0.00013 -0.00184
Br35 0.00049 -0.00370 0.00026
Br36 0.00738 -0.00039 0.00349
Pd1 0.01100 -0.01595 0.00655
Pd2 0.01407 0.01896 -0.00239
Hg1 -0.00105 0.00029 0.00094
Hg2 0.00241 -0.00029 -0.00033
Hg3 0.00126 0.00150 -0.00077
Hg4 -0.00018 0.00139 -0.00161
Hg5 0.00350 -0.00063 0.00433
Hg6 -0.00015 0.00051 0.00127

Br17 moved by -0.00391 -0.00588 0.01323
Na1 -0.00073 0.00008 0.00006
Na2 -0.00045 -0.00047 0.00045
Na3 0.00124 -0.00337 0.00367
Na4 -0.00344 -0.00007 0.00146
Na5 -0.00106 -0.00041 -0.00055
Na6 0.00005 -0.00008 -0.00057
Na7 -0.00059 0.00067 0.00062
Na8 0.00249 -0.00254 0.00313
Na9 0.00207 -0.00001 -0.00067
Ca1 -0.00054 0.00101 -0.00052
Cu1 -0.00031 -0.00030 0.00063
Cu2 -0.01075 -0.01014 -0.00086
Cu3 0.00014 0.00324 0.00173
Cu4 0.00044 -0.00065 0.00547
Cu5 -0.00047 0.00033 0.00045
Cu6 -0.02068 0.01210 0.03084
Cu7 -0.00256 -0.00088 0.00276
Cu8 0.00069 -0.00037 -0.00109
Cu9 -0.00108 0.00018 0.00030
Br1 0.00133 0.00029 0.00007
Br2 -0.00288 0.00112 -0.00283
Br3 0.00906 -0.05312 -0.01648
Br4 0.00142 0.00026 -0.00025
Br5 0.00109 0.00257 0.00034
Br6 0.00014 0.00050 0.00169
Br7 -0.00676 -0.00335 0.00341
Br8 0.00038 -0.00080 -0.00009
Br9 0.00071 -0.00107 0.00021
Br10 0.00264 0.00011 -0.00045
Br11 -0.01853 0.02486 -0.01916
Br12 0.00484 0.00077 -0.00986
Br13 -0.00468 -0.01446 -0.00430
Br14 -0.00154 -0.00459 0.00095
Br15 0.00086 0.00141 0.00243
Br16 0.00028 -0.00079 0.00065
Br17 0.02420 0.04554 -0.03391
Br18 -0.00159 -0.00184 0.00058
Br19 0.00030 -0.00018 0.00055
Br20 -0.00021 0.00019 -0.00067
Br21 -0.00099 -0.00160 -0.00047
Br22 0.01922 0.01007 0.00708
Br23 -0.00002 -0.00065 0.00041
Br24 -0.00057 0.00050 0.00181
Br25 0.00225 0.00104 -0.00129
Br26 -0.00124 0.00046 -0.00004
Br27 -0.00064 -0.00013 0.00055
Br28 0.00057 -0.00002 -0.00176
Br29 -0.00184 -0.00189 0.00014
Br30 0.00006 -0.00007 -0.00070
Br31 0.00062 0.00082 -0.00021
Br32 -0.00098 -0.00042 -0.00085
Br33 0.00074 -0.00077 -0.00082
Br34 -0.00272 -0.00181 0.00681
Br35 -0.00121 -0.00479 0.00237
Br36 0.00902 0.00115 0.00111
Pd1 -0.01859 -0.01735 0.01472
Pd2 0.01460 0.01783 -0.00245
Hg1 -0.00091 0.00024 0.00105
Hg2 0.00219 -0.00056 -0.00008
Hg3 0.00100 0.00156 -0.00079
Hg4 -0.00020 0.00135 -0.00179
Hg5 0.00312 -0.00102 0.00400
Hg6 0.00098 0.00032 0.00098

Br17 moved by 0.00391 0.00588 -0.01323
Na1 -0.00018 0.00047 -0.00025
Na2 -0.00049 -0.00029 0.00051
Na3 0.00137 -0.00349 0.00356
Na4 -0.00347 -0.00022 0.00153
Na5 -0.00104 -0.00051 -0.00044
Na6 -0.00057 -0.00024 -0.00065
Na7 -0.00021 0.00004 0.00096
Na8 -0.00087 0.00390 -0.00446
Na9 0.00202 0.00073 -0.00031
Ca1 -0.00051 0.00093 -0.00043
Cu1 -0.00032 -0.00042 0.00065
Cu2 -0.01174 0.02660 -0.00378
Cu3 0.00167 -0.00163 -0.00089
Cu4 0.00033 -0.00062 0.00560
Cu5 -0.00086 -0.00005 0.00082
Cu6 -0.02063 0.01247 0.03098
Cu7 -0.00265 -0.00073 0.00284
Cu8 0.00063 -0.00039 -0.00106
Cu9 -0.00043 -0.00077 0.00081
Br1 0.00095 0.00007 -0.00003
Br2 0.00029 -0.00055 0.00378
Br3 0.01051 -0.05453 -0.01820
Br4 0.00066 0.00022 -0.00009
Br5 0.00115 0.00243 0.00032
Br6 0.00023 0.00051 0.00159
Br7 0.00665 0.00452 -0.00206
Br8 0.00032 -0.00084 -0.00011
Br9 0.00092 -0.00068 -0.00038
Br10 0.00300 0.00048 -0.00023
Br11 -0.01830 0.02445 -0.01929
Br12 0.00497 0.00181 -0.00939
Br13 -0.00471 -0.00744 -0.00258
Br14 -0.00150 -0.00473 -0.00168
Br15 0.00069 0.00128 0.00213
Br16 0.00032 -0.00083 0.00053
Br17 -0.02314 -0.05036 0.03505
Br18 -0.00156 -0.00170 0.00043
Br19 0.00021 -0.00016 0.00050
Br20 -0.00006 0.00038 -0.00057
Br21 -0.00168 0.00139 -0.00010
Br22 0.01930 0.00998 0.00707
Br23 -0.00014 -0.00069 0.00036
Br24 -0.00033 0.00046 0.00178
Br25 0.00229 0.00105 -0.00186
Br26 -0.00115 0.00036 0.00000
Br27 0.00103 -0.00074 0.00004
Br28 -0.00096 0.00167 -0.00342
Br29 -0.00181 -0.00191 0.00003
Br30 -0.00008 0.00006 -0.00061
Br31 0.00062 0.00097 -0.00014
Br32 -0.00088 -0.00062 -0.00083
Br33 0.00071 -0.00068 -0.00082
Br34 0.00114 0.00083 -0.00819
Br35 0.00669 0.00467 -0.00484
Br36 -0.01039 -0.00196 0.00086
Pd1 0.02282 0.01599 -0.01734
Pd2 0.01495 0.01626 -0.00244
Hg1 -0.00099 0.00053 0.00105
Hg2 0.00137 -0.00035 0.00055
Hg3 0.00158 0.00136 -0.00077
Hg4 -0.00005 0.00140 -0.00167
Hg5 0.00324 -0.00037 0.00423
Hg6 -0.00091 0.00026 0.00139

Br18 moved by 0.01500 -0.00003 -0.00001
Na1 -0.00023 0.00001 0.00010
Na2 -0.00086 -0.00062 0.00058
Na3 0.00139 -0.00342 0.00366
Na4 -0.00402 -0.00045 0.00163
Na5 -0.00233 -0.00082 -0.00040
Na6 -0.00020 0.00011 -0.00041
Na7 -0.00245 -0.00030 0.00080
Na8 0.00315 -0.00093 0.00173
Na9 0.00162 0.00007 -0.00070
Ca1 -0.00182 0.00035 -0.00081
Cu1 -0.00022 -0.00021 0.00054
Cu2 -0.01123 0.00865 -0.00201
Cu3 0.00062 0.00075 0.00034
Cu4 0.00054 -0.00065 0.00618
Cu5 -0.00043 0.00132 0.00116
Cu6 -0.02012 0.01201 0.03099
Cu7 -0.00189 -0.00104 0.00259
Cu8 0.01115 0.00365 -0.01619
Cu9 -0.00093 -0.00007 0.00070
Br1 -0.00097 -0.00024 -0.00262
Br2 -0.00104 0.00042 0.00032
Br3 0.00972 -0.05384 -0.01739
Br4 0.00224 0.00301 -0.00342
Br5 0.00078 0.00251 0.00020
Br6 0.00066 0.00060 0.00165
Br7 0.00019 0.00024 0.00115
Br8 0.00516 -0.00274 -0.00573
Br9 0.00073 -0.00112 -0.00029
Br10 0.00291 0.00044 -0.00046
Br11 -0.01646 0.02810 -0.01638
Br12 0.00463 0.00105 -0.00937
Br13 -0.00483 -0.01093 -0.00336
Br14 -0.00187 -0.00775 -0.00041
Br15 0.00054 0.00117 0.00198
Br16 0.00029 -0.00079 0.00060
Br17 0.00100 -0.00236 0.00055
Br18 -0.05573 -0.00567 0.01606
Br19 0.00195 0.00256 0.00351
Br20 0.01266 -0.00377 -0.00476
Br21 -0.00175 -0.00020 -0.00009
Br22 0.01895 0.00835 0.00717
Br23 0.00588 -0.00250 0.00703
Br24 0.00119 0.00438 0.00046
Br25 0.00369 0.00111 -0.00140
Br26 -0.00083 0.00091 -0.00002
Br27 0.00020 -0.00020 -0.00011
Br28 -0.00021 0.00096 -0.00272
Br29 -0.00142 -0.00121 0.00009
Br30 0.00052 -0.00021 -0.00076
Br31 0.00054 0.00101 -0.00062
Br32 -0.00092 -0.00062 -0.00074
Br33 0.00140 -0.00037 -0.00059
Br34 0.00038 -0.00004 -0.00072
Br35 0.00295 -0.00014 -0.00161
Br36 -0.00049 -0.00085 0.00144
Pd1 0.00164 -0.00037 -0.00174
Pd2 0.01482 0.01710 -0.00260
Hg1 -0.00069 -0.00020 0.00155
Hg2 0.00170 -0.00045 -0.00041
Hg3 0.00520 0.00613 -0.00098
Hg4 0.01009 -0.00206 -0.00278
Hg5 0.00371 0.00056 0.00411
Hg6 -0.00083 -0.00042 0.00375

Br18 moved by -0.01500 0.00003 0.00001
Na1 -0.00069 0.00054 -0.00029
Na2 -0.00007 -0.00015 0.00038
Na3 0.00121 -0.00343 0.00358
Na4 -0.00289 0.00016 0.00135
Na5 0.00024 -0.00010 -0.00060
Na6 -0.00032 -0.00044 -0.00082
Na7 0.00167 0.00101 0.00078
Na8 -0.00145 0.00205 -0.00280
Na9 0.00248 0.00065 -0.00028
Ca1 0.00075 0.00160 -0.00013
Cu1 -0.00042 -0.00051 0.00073
Cu2 -0.01122 0.00853 -0.00245
Cu3 0.00095 0.00070 0.00029
Cu4 0.00024 -0.00063 0.00491
Cu5 -0.00088 -0.00103 0.00011
Cu6 -0.02118 0.01256 0.03083
Cu7 -0.00332 -0.00057 0.00301
Cu8 -0.00927 -0.00408 0.01300
Cu9 -0.00056 -0.00052 0.00041
Br1 0.00325 0.00060 0.00272
Br2 -0.00168 0.00016 0.00057
Br3 0.00985 -0.05381 -0.01730
Br4 -0.00016 -0.00256 0.00312
Br5 0.00147 0.00248 0.00046
Br6 -0.00029 0.00042 0.00163
Br7 -0.00053 0.00074 0.00031
Br8 -0.00457 0.00116 0.00571
Br9 0.00090 -0.00062 0.00012
Br10 0.00272 0.00014 -0.00022
Br11 -0.02035 0.02130 -0.02200
Br12 0.00516 0.00151 -0.00989
Br13 -0.00455 -0.01101 -0.00349
Br14 -0.00118 -0.00155 -0.00028
Br15 0.00102 0.00153 0.00259
Br16 0.00031 -0.00083 0.00058
Br17 0.00104 -0.00235 0.00060
Br18 0.05288 0.00154 -0.01411
Br19 -0.00143 -0.00292 -0.00250
Br20 -0.01261 0.00422 0.00336
Br21 -0.00092 -0.00003 -0.00050
Br22 0.01959 0.01170 0.00697
Br23 -0.00618 0.00121 -0.00645
Br24 -0.00209 -0.00338 0.00311
Br25 0.00083 0.00097 -0.00175
Br26 -0.00156 -0.00010 -0.00002
Br27 0.00022 -0.00068 0.00068
Br28 -0.00018 0.00072 -0.00245
Br29 -0.00223 -0.00259 0.00008
Br30 -0.00054 0.00019 -0.00055
Br31 0.00070 0.00078 0.00028
Br32 -0.00095 -0.00042 -0.00094
Br33 0.00005 -0.00109 -0.00105
Br34 -0.00194 -0.00093 -0.00086
Br35 0.00262 0.00013 -0.00094
Br36 -0.00093 0.00008 0.00052
Pd1 0.00198 -0.00139 -0.00087
Pd2 0.01472 0.01701 -0.00229
Hg1 -0.00122 0.00099 0.00055
Hg2 0.00187 -0.00047 0.00089
Hg3 -0.00269 -0.00345 -0.00056
Hg4 -0.01123 0.00523 -0.00060
Hg5 0.00264 -0.00197 0.00413
Hg6 0.00092 0.00101 -0.00139

Br18 moved by -0.00518 0.01408 0.00001
Na1 -0.00057 0.00024 0.00016
Na2 -0.00058 -0.00082 0.00050
Na3 0.00114 -0.00345 0.00347
Na4 -0.00429 -0.00025 0.00150
Na5 -0.00028 0.00011 -0.00055
Na6 -0.00021 -0.00003 -0.00065
Na7 0.00073 0.00108 0.00067
Na8 -0.00100 0.00437 -0.00568
Na9 0.00183 -0.00009 -0.00055
Ca1 -0.00229 0.00077 -0.00037
Cu1 -0.00018 -0.00061 0.00056
Cu2 -0.01113 0.00842 -0.00213
Cu3 0.00084 0.00060 0.00055
Cu4 0.00045 -0.00005 0.00564
Cu5 -0.00010 -0.00018 -0.00013
Cu6 -0.02097 0.01168 0.03050
Cu7 -0.00260 -0.00154 0.00309
Cu8 -0.00099 0.00114 -0.00025
Cu9 -0.00062 -0.00040 0.00032
Br1 0.00138 -0.00069 -0.00070
Br2 -0.00131 0.00023 0.00040
Br3 0.00988 -0.05370 -0.01733
Br4 0.00374 0.00284 -0.00464
Br5 0.00105 0.00251 0.00035
Br6 0.00008 0.00044 0.00180
Br7 -0.00050 0.00058 0.00035
Br8 -0.00341 -0.00006 0.00460
Br9 0.00070 -0.00084 0.00015
Br10 0.00304 0.00044 -0.00044
Br11 -0.01680 0.02612 -0.01772
Br12 0.00496 0.00173 -0.00985
Br13 -0.00463 -0.01091 -0.00345
Br14 -0.00435 0.00335 -0.00098
Br15 0.00081 0.00182 0.00243
Br16 0.00036 -0.00036 0.00072
Br17 0.00085 -0.00237 0.00045
Br18 0.01421 -0.03796 0.00504
Br19 0.00403 0.00303 0.00523
Br20 -0.00560 0.00054 0.00098
Br21 -0.00136 -0.00029 -0.00044
Br22 0.01785 0.01451 0.00743
Br23 -0.00509 0.00002 -0.00509
Br24 0.00171 0.00369 0.00051
Br25 0.00152 0.00111 -0.00168
Br26 -0.00064 0.00090 0.00012
Br27 0.00021 -0.00041 -0.00013
Br28 -0.00019 0.00090 -0.00255
Br29 -0.00133 -0.00098 0.00007
Br30 0.00007 -0.00011 -0.00044
Br31 0.00074 0.00082 0.00026
Br32 -0.00091 -0.00067 -0.00061
Br33 0.00091 -0.00163 -0.00091
Br34 -0.00093 -0.00050 -0.00094
Br35 0.00285 -0.00013 -0.00140
Br36 -0.00083 -0.00004 0.00062
Pd1 0.00193 -0.00125 -0.00107
Pd2 0.01442 0.01713 -0.00253
Hg1 -0.00149 0.00039 0.00116
Hg2 0.00194 -0.00011 0.00005
Hg3 0.00350 0.00827 -0.00060
Hg4 -0.00590 0.00422 -0.00175
Hg5 0.00351 -0.00393 0.00402
Hg6 -0.00013 0.00034 0.00187

Br18 moved by 0.00518 -0.01408 -0.00001
Na1 -0.00035 0.00030 -0.00035
Na2 -0.00035 0.00006 0.00047
Na3 0.00147 -0.00341 0.00376
Na4 -0.00262 -0.00004 0.00148
Na5 -0.00183 -0.00103 -0.00045
Na6 -0.00031 -0.00030 -0.00057
Na7 -0.00151 -0.00037 0.00091
Na8 0.00277 -0.00328 0.00478
Na9 0.00226 0.00081 -0.00043
Ca1 0.00124 0.00117 -0.00057
Cu1 -0.00045 -0.00012 0.00072
Cu2 -0.01132 0.00875 -0.00234
Cu3 0.00073 0.00085 0.00007
Cu4 0.00031 -0.00123 0.00543
Cu5 -0.00122 0.00045 0.00141
Cu6 -0.02034 0.01289 0.03132
Cu7 -0.00262 -0.00007 0.00253
Cu8 0.00225 -0.00191 -0.00181
Cu9 -0.00088 -0.00020 0.00079
Br1 0.00092 0.00105 0.00080
Br2 -0.00141 0.00035 0.00048
Br3 0.00969 -0.05395 -0.01735
Br4 -0.00170 -0.00239 0.00435
Br5 0.00119 0.00249 0.00031
Br6 0.00029 0.00057 0.00148
Br7 0.00016 0.00041 0.00110
Br8 0.00407 -0.00157 -0.00473
Br9 0.00093 -0.00090 -0.00032
Br10 0.00259 0.00015 -0.00023
Br11 -0.02001 0.02318 -0.02073
Br12 0.00482 0.00083 -0.00941
Br13 -0.00475 -0.01103 -0.00340
Br14 0.00141 -0.01288 0.00032
Br15 0.00073 0.00087 0.00212
Br16 0.00024 -0.00126 0.00045
Br17 0.00119 -0.00234 0.00070
Br18 -0.01645 0.03495 -0.00439
Br19 -0.00356 -0.00339 -0.00425
Br20 0.00534 0.00007 -0.00224
Br21 -0.00130 0.00007 -0.00014
Br22 0.02064 0.00568 0.00673
Br23 0.00486 -0.00137 0.00577
Br24 -0.00258 -0.00272 0.00306
Br25 0.00301 0.00097 -0.00148
Br26 -0.00175 -0.00009 -0.00017
Br27 0.00020 -0.00047 0.00071
Br28 -0.00020 0.00078 -0.00262
Br29 -0.00231 -0.00283 0.00010
Br30 -0.00009 0.00010 -0.00087
Br31 0.00050 0.00097 -0.00061
Br32 -0.00095 -0.00037 -0.00107
Br33 0.00055 0.00017 -0.00073
Br34 -0.00064 -0.00047 -0.00063
Br35 0.00272 0.00011 -0.00114
Br36 -0.00059 -0.00074 0.00134
Pd1 0.00168 -0.00050 -0.00154
Pd2 0.01512 0.01697 -0.00236
Hg1 -0.00041 0.00039 0.00095
Hg2 0.00163 -0.00080 0.00043
Hg3 -0.00128 -0.00585 -0.00094
Hg4 0.00518 -0.00136 -0.00168
Hg5 0.00289 0.00255 0.00421
Hg6 0.00021 0.00025 0.00048

Br18 moved by -0.00391 -0.00588 0.01323
Na1 -0.00082 0.00089 -0.00078
Na2 -0.00033 -0.00014 0.00044
Na3 0.00141 -0.00358 0.00339
Na4 -0.00236 0.00021 0.00149
Na5 -0.00057 -0.00048 -0.00041
Na6 -0.00024 -0.00094 -0.00115
Na7 0.00014 0.00032 0.00105
Na8 0.00275 -0.00460 0.00771
Na9 0.00254 0.00084 -0.00018
Ca1 0.00065 0.00124 0.00012
Cu1 -0.00053 -0.00035 0.00069
Cu2 -0.01116 0.00869 -0.00263
Cu3 0.00086 0.00087 0.00001
Cu4 -0.00020 -0.00102 0.00545
Cu5 -0.00125 -0.00052 0.00097
Cu6 -0.02065 0.01246 0.03109
Cu7 -0.00314 -0.00012 0.00288
Cu8 -0.01313 -0.00765 0.02058
Cu9 -0.00071 -0.00048 0.00047
Br1 0.00240 0.00089 0.01175
Br2 -0.00168 0.00016 0.00061
Br3 0.00975 -0.05391 -0.01728
Br4 -0.00267 -0.00478 0.00542
Br5 0.00130 0.00240 0.00036
Br6 -0.00008 0.00050 0.00171
Br7 0.00022 0.00035 0.00105
Br8 -0.00240 0.00055 0.00211
Br9 0.00090 -0.00070 -0.00015
Br10 0.00269 0.00020 0.00013
Br11 -0.01850 0.02454 -0.02014
Br12 0.00502 0.00115 -0.00964
Br13 -0.00466 -0.01101 -0.00345
Br14 0.00018 -0.00795 -0.00048
Br15 0.00075 0.00112 0.00222
Br16 0.00041 -0.00106 0.00043
Br17 0.00116 -0.00235 0.00072
Br18 0.02631 0.02426 -0.05007
Br19 -0.00077 -0.00128 -0.00120
Br20 -0.00788 0.00284 0.00068
Br21 -0.00067 0.00051 0.00048
Br22 0.02013 0.00887 0.00666
Br23 0.00162 -0.00076 0.00149
Br24 -0.00369 -0.00507 0.00342
Br25 0.00182 0.00089 -0.00186
Br26 -0.00149 -0.00012 0.00006
Br27 0.00019 -0.00091 0.00103
Br28 -0.00011 0.00063 -0.00227
Br29 -0.00236 -0.00276 -0.00014
Br30 -0.00031 0.00026 -0.00062
Br31 0.00062 0.00082 0.00006
Br32 -0.00088 -0.00024 -0.00078
Br33 0.00016 -0.00047 -0.00125
Br34 -0.00158 -0.00087 -0.00073
Br35 0.00242 0.00029 -0.00063
Br36 -0.00071 -0.00044 0.00108
Pd1 0.00194 -0.00073 -0.00141
Pd2 0.01484 0.01699 -0.00234
Hg1 -0.00096 0.00098 0.00060
Hg2 0.00115 -0.00082 0.00011
Hg3 -0.00079 -0.00149 -0.00042
Hg4 -0.00181 0.00096 -0.00121
Hg5 0.00297 0.00064 0.00435
Hg6 0.00181 0.00127 -0.00167

Br18 moved by 0.00391 0.00588 -0.01323
Na1 -0.00009 -0.00035 0.00059
Na2 -0.00059 -0.00062 0.00053
Na3 0.00119 -0.00328 0.00385
Na4 -0.00453 -0.00050 0.00151
Na5 -0.00154 -0.00045 -0.00059
Na6 -0.00028 0.00062 -0.00007
Na7 -0.00094 0.00039 0.00053
Na8 -0.00080 0.00546 -0.00836
Na9 0.00155 -0.00012 -0.00080
Ca1 -0.00170 0.00070 -0.00107
Cu1 -0.00010 -0.00037 0.00058
Cu2 -0.01129 0.00849 -0.00183
Cu3 0.00071 0.00058 0.00062
Cu4 0.00096 -0.00026 0.00562
Cu5 -0.00007 0.00080 0.00030
Cu6 -0.02065 0.01211 0.03073
Cu7 -0.00207 -0.00149 0.00272
Cu8 0.01630 0.00756 -0.02481
Cu9 -0.00080 -0.00011 0.00064
Br1 -0.00014 -0.00056 -0.01199
Br2 -0.00104 0.00041 0.00027
Br3 0.00982 -0.05374 -0.01741
Br4 0.00464 0.00513 -0.00561
Br5 0.00094 0.00260 0.00030
Br6 0.00045 0.00052 0.00156
Br7 -0.00056 0.00063 0.00040
Br8 0.00308 -0.00217 -0.00230
Br9 0.00074 -0.00104 -0.00002
Br10 0.00293 0.00038 -0.00081
Br11 -0.01835 0.02475 -0.01832
Br12 0.00478 0.00141 -0.00962
Br13 -0.00472 -0.01093 -0.00340
Br14 -0.00319 -0.00136 -0.00021
Br15 0.00080 0.00157 0.00234
Br16 0.00019 -0.00057 0.00074
Br17 0.00088 -0.00236 0.00043
Br18 -0.03149 -0.02792 0.05294
Br19 0.00129 0.00095 0.00226
Br20 0.00769 -0.00230 -0.00192
Br21 -0.00199 -0.00073 -0.00104
Br22 0.01839 0.01117 0.00749
Br23 -0.00178 -0.00059 -0.00069
Br24 0.00288 0.00616 0.00013
Br25 0.00272 0.00119 -0.00130
Br26 -0.00089 0.00095 -0.00010
Br27 0.00023 0.00003 -0.00045
Br28 -0.00028 0.00105 -0.00290
Br29 -0.00129 -0.00104 0.00031
Br30 0.00030 -0.00027 -0.00069
Br31 0.00062 0.00097 -0.00041
Br32 -0.00099 -0.00079 -0.00090
Br33 0.00128 -0.00097 -0.00040
Br34 0.00004 -0.00010 -0.00085
Br35 0.00316 -0.00031 -0.00192
Br36 -0.00070 -0.00034 0.00088
Pd1 0.00166 -0.00102 -0.00120
Pd2 0.01470 0.01712 -0.00255
Hg1 -0.00093 -0.00021 0.00151
Hg2 0.00241 -0.00010 0.00037
Hg3 0.00327 0.00422 -0.00123
Hg4 0.00156 0.00180 -0.00228
Hg5 0.00339 -0.00203 0.00389
Hg6 -0.00174 -0.00069 0.00402

Br19 moved by 0.01500 -0.00003 -0.00001
Na1 -0.00040 0.00017 0.00003
Na2 -0.00036 -0.00067 0.00079
Na3 0.00144 -0.00345 0.00320
Na4 -0.00338 -0.00027 0.00205
Na5 -0.00119 -0.00007 -0.00009
Na6 -0.00015 -0.00011 -0.00052
Na7 -0.00078 0.00101 0.00071
Na8 0.00090 0.00051 -0.00120
Na9 0.00236 -0.00004 -0.00058
Ca1 0.02275 0.00736 -0.00737
Cu1 -0.00040 -0.00017 0.00098
Cu2 -0.01124 0.00862 -0.00235
Cu3 0.00077 0.00074 0.00024
Cu4 0.00018 -0.00076 0.00554
Cu5 -0.00187 0.00031 0.00074
Cu6 -0.02072 0.01218 0.03089
Cu7 -0.00262 -0.00129 0.00269
Cu8 0.00001 -0.00080 -0.00073
Cu9 -0.00179 -0.00067 0.00045
Br1 0.00253 0.00175 -0.00102
Br2 -0.00127 0.00032 0.00029
Br3 0.00982 -0.05384 -0.01732
Br4 0.00047 0.00059 -0.00443
Br5 0.00100 0.00261 0.00043
Br6 0.00023 0.00053 0.00164
Br7 0.00004 0.00056 0.00075
Br8 0.00009 -0.00091 -0.00005
Br9 0.00295 -0.00090 -0.00076
Br10 0.00286 0.00033 -0.00048
Br11 -0.01820 0.02489 -0.01907
Br12 0.00467 0.00111 -0.00946
Br13 -0.00472 -0.01096 -0.00338
Br14 0.00341 -0.00679 0.00198
Br15 0.00108 -0.00045 0.00244
Br16 0.00299 0.00023 0.00039
Br17 0.00108 -0.00234 0.00066
Br18 0.00011 0.00288 0.00191
Br19 -0.04198 -0.01160 -0.00833
Br20 0.00018 0.00028 -0.00067
Br21 -0.00139 -0.00006 -0.00015
Br22 0.01942 0.01005 0.00691
Br23 -0.00027 -0.00148 0.00016
Br24 -0.00029 0.00087 0.00176
Br25 0.00235 0.00100 -0.00155
Br26 0.00136 0.00299 0.00179
Br27 0.00029 0.00009 0.00032
Br28 -0.00023 0.00088 -0.00263
Br29 -0.00218 -0.00001 -0.00210
Br30 0.00212 -0.00041 0.00094
Br31 0.00099 0.00082 -0.00003
Br32 -0.00087 -0.00075 -0.00033
Br33 0.00238 -0.00254 -0.00352
Br34 -0.00079 -0.00049 -0.00077
Br35 0.00306 -0.00018 -0.00122
Br36 -0.00066 -0.00041 0.00102
Pd1 0.00169 -0.00086 -0.00137
Pd2 0.01483 0.01719 -0.00255
Hg1 -0.00216 -0.00013 0.00074
Hg2 0.00181 -0.00050 0.00015
Hg3 0.00340 0.00069 0.01785
Hg4 0.00132 0.00146 -0.00162
Hg5 0.00359 0.00088 0.00365
Hg6 -0.00060 0.00000 0.00156

Br19 moved by -0.01500 0.00003 0.00001
Na1 -0.00052 0.00037 -0.00021
Na2 -0.00057 -0.00009 0.00018
Na3 0.00117 -0.00340 0.00404
Na4 -0.00354 -0.00002 0.00094
Na5 -0.00092 -0.00085 -0.00091
Na6 -0.00036 -0.00021 -0.00071
Na7 -0.00001 -0.00031 0.00087
Na8 0.00083 0.00064 0.00007
Na9 0.00173 0.00076 -0.00041
Ca1 -0.02547 -0.00600 0.00689
Cu1 -0.00023 -0.00056 0.00030
Cu2 -0.01121 0.00856 -0.00211
Cu3 0.00080 0.00071 0.00039
Cu4 0.00059 -0.00052 0.00553
Cu5 0.00056 -0.00004 0.00054
Cu6 -0.02058 0.01239 0.03093
Cu7 -0.00259 -0.00031 0.00292
Cu8 0.00132 0.00003 -0.00143
Cu9 0.00030 0.00008 0.00066
Br1 -0.00023 -0.00136 0.00104
Br2 -0.00145 0.00026 0.00059
Br3 0.00974 -0.05381 -0.01737
Br4 0.00153 -0.00012 0.00414
Br5 0.00124 0.00239 0.00023
Br6 0.00014 0.00048 0.00163
Br7 -0.00038 0.00043 0.00070
Br8 0.00061 -0.00073 -0.00015
Br9 -0.00124 -0.00085 0.00056
Br10 0.00276 0.00026 -0.00019
Br11 -0.01864 0.02442 -0.01938
Br12 0.00512 0.00145 -0.00980
Br13 -0.00466 -0.01098 -0.00347
Br14 -0.00644 -0.00252 -0.00266
Br15 0.00047 0.00313 0.00212
Br16 -0.00244 -0.00186 0.00078
Br17 0.00095 -0.00237 0.00049
Br18 -0.00328 -0.00644 -0.00090
Br19 0.04438 0.01190 0.00921
Br20 -0.00045 0.00029 -0.00057
Br21 -0.00128 -0.00016 -0.00043
Br22 0.01910 0.00999 0.00723
Br23 0.00011 0.00014 0.00061
Br24 -0.00060 0.00009 0.00183
Br25 0.00219 0.00109 -0.00161
Br26 -0.00377 -0.00222 -0.00185
Br27 0.00013 -0.00097 0.00025
Br28 -0.00015 0.00080 -0.00254
Br29 -0.00144 -0.00379 0.00228
Br30 -0.00218 0.00041 -0.00227
Br31 0.00025 0.00096 -0.00032
Br32 -0.00099 -0.00028 -0.00137
Br33 -0.00095 0.00111 0.00192
Br34 -0.00077 -0.00048 -0.00080
Br35 0.00251 0.00016 -0.00133
Br36 -0.00075 -0.00037 0.00095
Pd1 0.00192 -0.00089 -0.00124
Pd2 0.01472 0.01690 -0.00234
Hg1 0.00026 0.00092 0.00137
Hg2 0.00175 -0.00041 0.00033
Hg3 -0.00098 0.00223 -0.01970
Hg4 -0.00158 0.00129 -0.00183
Hg5 0.00277 -0.00228 0.00459
Hg6 0.00066 0.00058 0.00082

Br19 moved by -0.00518 0.01408 0.00001
Na1 -0.00047 0.00029 -0.00008
Na2 -0.00040 -0.00064 0.00065
Na3 0.00126 -0.00340 0.00369
Na4 -0.00356 0.00031 0.00144
Na5 -0.00093 -0.00069 -0.00075
Na6 -0.00018 -0.00018 -0.00063
Na7 -0.00003 0.00007 0.00091
Na8 0.00076 0.00085 -0.00064
Na9 0.00189 -0.00013 -0.00063
Ca1 -0.00246 0.00188 0.00002
Cu1 -0.00014 -0.00041 0.00025
Cu2 -0.01120 0.00858 -0.00214
Cu3 0.00079 0.00073 0.00033
Cu4 0.00036 -0.00069 0.00553
Cu5 -0.00035 0.00031 0.00054
Cu6 -0.02065 0.01220 0.03094
Cu7 -0.00255 -0.00082 0.00276
Cu8 0.00039 -0.00050 -0.00073
Cu9 -0.00039 -0.00013 0.00063
Br1 0.00216 0.00130 -0.00079
Br2 -0.00139 0.00025 0.00053
Br3 0.00985 -0.05386 -0.01740
Br4 0.00174 -0.00167 0.00031
Br5 0.00101 0.00247 0.00040
Br6 0.00015 0.00054 0.00167
Br7 -0.00026 0.00047 0.00078
Br8 0.00033 -0.00072 0.00006
Br9 -0.00002 -0.00088 0.00020
Br10 0.00283 0.00027 -0.00041
Br11 -0.01834 0.02487 -0.01913
Br12 0.00488 0.00132 -0.00974
Br13 -0.00469 -0.01095 -0.00345
Br14 -0.00369 -0.00424 -0.00126
Br15 -0.00082 0.00444 0.00160
Br16 -0.00007 -0.00084 0.00067
Br17 0.00099 -0.00236 0.00054
Br18 0.00043 0.00077 0.00145
Br19 0.00406 -0.01175 -0.00089
Br20 -0.00013 0.00021 -0.00065
Br21 -0.00130 -0.00005 -0.00023
Br22 0.01910 0.01022 0.00708
Br23 -0.00070 0.00145 0.00054
Br24 -0.00046 0.00064 0.00178
Br25 0.00218 0.00127 -0.00158
Br26 0.00073 0.00146 0.00083
Br27 0.00020 -0.00016 0.00033
Br28 -0.00014 0.00076 -0.00263
Br29 -0.00025 -0.00051 -0.00150
Br30 -0.00088 -0.00017 -0.00119
Br31 0.00065 0.00077 -0.00004
Br32 -0.00096 -0.00049 -0.00087
Br33 -0.00109 -0.00037 0.00070
Br34 -0.00080 -0.00047 -0.00080
Br35 0.00275 -0.00001 -0.00141
Br36 -0.00068 -0.00041 0.00098
Pd1 0.00185 -0.00086 -0.00130
Pd2 0.01467 0.01714 -0.00239
Hg1 -0.00138 0.00031 0.00096
Hg2 0.00180 -0.00060 0.00015
Hg3 0.00015 0.00323 0.00023
Hg4 0.00003 0.00062 -0.00230
Hg5 0.00349 -0.00124 0.00478
Hg6 -0.00009 0.00021 0.00133

Br19 moved by 0.00518 -0.01408 -0.00001
Na1 -0.00044 0.00025 -0.00011
Na2 -0.00053 -0.00012 0.00032
Na3 0.00135 -0.00345 0.00355
Na4 -0.00335 -0.00060 0.00155
Na5 -0.00118 -0.00023 -0.00025
Na6 -0.00034 -0.00015 -0.00059
Na7 -0.00076 0.00064 0.00067
Na8 0.00096 0.00031 -0.00049
Na9 0.00221 0.00085 -0.00035
Ca1 0.00158 0.00010 -0.00103
Cu1 -0.00050 -0.00032 0.00103
Cu2 -0.01125 0.00860 -0.00232
Cu3 0.00077 0.00072 0.00029
Cu4 0.00041 -0.00058 0.00554
Cu5 -0.00097 -0.00003 0.00073
Cu6 -0.02065 0.01237 0.03088
Cu7 -0.00266 -0.00079 0.00285
Cu8 0.00094 -0.00026 -0.00142
Cu9 -0.00111 -0.00047 0.00048
Br1 0.00016 -0.00093 0.00082
Br2 -0.00133 0.00032 0.00036
Br3 0.00972 -0.05379 -0.01729
Br4 0.00029 0.00214 -0.00057
Br5 0.00123 0.00253 0.00026
Br6 0.00022 0.00047 0.00161
Br7 -0.00008 0.00052 0.00067
Br8 0.00037 -0.00092 -0.00026
Br9 0.00167 -0.00086 -0.00037
Br10 0.00279 0.00031 -0.00026
Br11 -0.01849 0.02443 -0.01932
Br12 0.00491 0.00124 -0.00952
Br13 -0.00470 -0.01099 -0.00341
Br14 0.00064 -0.00506 0.00057
Br15 0.00244 -0.00188 0.00299
Br16 0.00068 -0.00078 0.00050
Br17 0.00104 -0.00235 0.00061
Br18 -0.00357 -0.00434 -0.00043
Br19 -0.00368 0.01147 0.00265
Br20 -0.00014 0.00036 -0.00059
Br21 -0.00136 -0.00017 -0.00034
Br22 0.01942 0.00982 0.00707
Br23 0.00051 -0.00271 0.00024
Br24 -0.00044 0.00032 0.00182
Br25 0.00236 0.00081 -0.00157
Br26 -0.00314 -0.00066 -0.00088
Br27 0.00022 -0.00072 0.00024
Br28 -0.00025 0.00092 -0.00254
Br29 -0.00341 -0.00328 0.00168
Br30 0.00085 0.00016 -0.00012
Br31 0.00059 0.00102 -0.00031
Br32 -0.00091 -0.00053 -0.00082
Br33 0.00253 -0.00108 -0.00233
Br34 -0.00075 -0.00050 -0.00077
Br35 0.00282 0.00000 -0.00114
Br36 -0.00073 -0.00036 0.00099
Pd1 0.00175 -0.00089 -0.00132
Pd2 0.01488 0.01695 -0.00250
Hg1 -0.00052 0.00047 0.00114
Hg2 0.00176 -0.00031 0.00033
Hg3 0.00239 -0.00035 -0.00254
Hg4 -0.00028 0.00214 -0.00117
Hg5 0.00286 -0.00016 0.00345
Hg6 0.00015 0.00037 0.00105

Br19 moved by -0.00391 -0.00588 0.01323
Na1 -0.00056 0.00035 -0.00030
Na2 -0.00067 0.00011 -0.00013
Na3 0.00109 -0.00352 0.00308
Na4 -0.00307 -0.00022 0.00082
Na5 -0.00098 -0.00072 -0.00087
Na6 -0.00009 0.00000 -0.00116
Na7 -0.00056 0.00029 0.00133
Na8 0.00057 0.00035 -0.00069
Na9 0.00184 0.00060 0.00025
Ca1 -0.02008 -0.00548 0.00801
Cu1 -0.00010 -0.00067 0.00065
Cu2 -0.01120 0.00861 -0.00249
Cu3 0.00066 0.00051 0.00026
Cu4 0.00053 -0.00057 0.00562
Cu5 -0.00043 0.00037 0.00083
Cu6 -0.02056 0.01234 0.03083
Cu7 -0.00242 -0.00048 0.00284
Cu8 0.00111 -0.00026 -0.00096
Cu9 -0.00069 -0.00026 0.00001
Br1 -0.00144 -0.00207 0.00072
Br2 -0.00148 0.00027 0.00057
Br3 0.00976 -0.05424 -0.01690
Br4 0.00476 0.00202 -0.00274
Br5 0.00086 0.00234 0.00025
Br6 0.00011 0.00050 0.00182
Br7 -0.00020 0.00053 0.00098
Br8 0.00034 -0.00068 -0.00009
Br9 -0.00056 -0.00094 0.00009
Br10 0.00274 0.00035 -0.00013
Br11 -0.01842 0.02458 -0.01906
Br12 0.00496 0.00119 -0.00951
Br13 -0.00475 -0.01091 -0.00343
Br14 0.00096 -0.00566 0.00147
Br15 0.00116 0.00037 0.00187
Br16 -0.00052 -0.00138 0.00044
Br17 0.00110 -0.00229 0.00065
Br18 -0.00044 0.00070 0.00101
Br19 0.00791 0.00460 -0.11321
Br20 -0.00023 0.00027 -0.00082
Br21 -0.00123 0.00001 -0.00011
Br22 0.01914 0.00996 0.00699
Br23 0.00011 -0.00135 -0.00034
Br24 -0.00047 0.00045 0.00151
Br25 0.00233 0.00097 -0.00167
Br26 0.00025 0.00123 -0.00042
Br27 0.00020 -0.00057 0.00099
Br28 -0.00013 0.00106 -0.00242
Br29 -0.00469 -0.00649 0.00272
Br30 0.00114 0.00022 -0.00078
Br31 0.00063 0.00099 0.00015
Br32 -0.00060 -0.00126 0.00146
Br33 -0.00168 0.00071 0.00018
Br34 -0.00051 -0.00035 -0.00084
Br35 0.00270 -0.00007 -0.00093
Br36 -0.00066 -0.00039 0.00106
Pd1 0.00178 -0.00083 -0.00141
Pd2 0.01458 0.01769 -0.00288
Hg1 -0.00175 0.00014 0.00111
Hg2 0.00174 -0.00054 -0.00035
Hg3 0.01165 0.00566 0.09909
Hg4 0.00014 0.00104 -0.00092
Hg5 0.00348 0.00018 0.00453
Hg6 0.00079 0.00059 0.00141

Br19 moved by 0.00391 0.00588 -0.01323
Na1 -0.00035 0.00019 0.00012
Na2 -0.00026 -0.00087 0.00110
Na3 0.00152 -0.00333 0.00416
Na4 -0.00383 -0.00007 0.00218
Na5 -0.00113 -0.00020 -0.00012
Na6 -0.00044 -0.00033 -0.00005
Na7 -0.00023 0.00043 0.00024
Na8 0.00116 0.00080 -0.00043
Na9 0.00225 0.00012 -0.00123
Ca1 0.01840 0.00732 -0.00897
Cu1 -0.00054 -0.00005 0.00062
Cu2 -0.01125 0.00857 -0.00197
Cu3 0.00090 0.00094 0.00037
Cu4 0.00023 -0.00071 0.00546
Cu5 -0.00089 -0.00010 0.00044
Cu6 -0.02074 0.01223 0.03099
Cu7 -0.00279 -0.00113 0.00276
Cu8 0.00022 -0.00051 -0.00120
Cu9 -0.00081 -0.00033 0.00111
Br1 0.00381 0.00250 -0.00070
Br2 -0.00124 0.00030 0.00031
Br3 0.00980 -0.05340 -0.01780
Br4 -0.00267 -0.00150 0.00260
Br5 0.00138 0.00266 0.00041
Br6 0.00026 0.00051 0.00145
Br7 -0.00014 0.00046 0.00046
Br8 0.00036 -0.00096 -0.00011
Br9 0.00223 -0.00081 -0.00026
Br10 0.00289 0.00023 -0.00054
Br11 -0.01842 0.02473 -0.01940
Br12 0.00483 0.00137 -0.00975
Br13 -0.00463 -0.01104 -0.00342
Br14 -0.00397 -0.00364 -0.00216
Br15 0.00039 0.00232 0.00269
Br16 0.00112 -0.00024 0.00074
Br17 0.00093 -0.00242 0.00051
Br18 -0.00271 -0.00426 0.00000
Br19 -0.00815 -0.00573 0.10950
Br20 -0.00003 0.00030 -0.00042
Br21 -0.00144 -0.00024 -0.00047
Br22 0.01938 0.01009 0.00715
Br23 -0.00028 0.00000 0.00112
Br24 -0.00043 0.00051 0.00209
Br25 0.00221 0.00111 -0.00148
Br26 -0.00260 -0.00038 0.00040
Br27 0.00021 -0.00030 -0.00042
Br28 -0.00025 0.00061 -0.00275
Br29 0.00098 0.00260 -0.00250
Br30 -0.00115 -0.00023 -0.00052
Br31 0.00062 0.00079 -0.00050
Br32 -0.00128 0.00025 -0.00325
Br33 0.00311 -0.00216 -0.00183
Br34 -0.00105 -0.00062 -0.00074
Br35 0.00287 0.00005 -0.00162
Br36 -0.00075 -0.00039 0.00091
Pd1 0.00182 -0.00092 -0.00120
Pd2 0.01497 0.01639 -0.00200
Hg1 -0.00017 0.00063 0.00098
Hg2 0.00182 -0.00037 0.00084
Hg3 -0.00775 -0.00189 -0.09606
Hg4 -0.00041 0.00172 -0.00254
Hg5 0.00288 -0.00159 0.00372
Hg6 -0.00075 -0.00002 0.00096

Br20 moved by 0.01500 -0.00003 -0.00001
Na1 -0.00054 0.00074 -0.00051
Na2 -0.00015 -0.00060 0.00007
Na3 0.00116 -0.00323 0.00395
Na4 -0.00353 0.00008 0.00115
Na5 -0.00128 -0.00048 -0.00109
Na6 -0.00008 -0.00050 -0.00088
Na7 0.01165 0.00435 -0.00197
Na8 0.00114 0.00036 -0.00030
Na9 0.00227 0.00006 -0.00027
Ca1 -0.00120 0.00166 -0.00034
Cu1 -0.00053 -0.00035 0.00080
Cu2 -0.01127 0.00857 -0.00216
Cu3 0.00040 0.00057 0.00076
Cu4 -0.00012 -0.00731 -0.00029
Cu5 0.00179 0.00850 0.00159
Cu6 -0.02065 0.01238 0.03088
Cu7 -0.00297 0.00009 0.00303
Cu8 0.02335 -0.01547 0.00912
Cu9 -0.00032 -0.00014 0.00072
Br1 0.00629 -0.00154 0.00550
Br2 -0.00140 0.00026 0.00053
Br3 0.00978 -0.05393 -0.01733
Br4 0.00135 0.00043 -0.00021
Br5 0.00123 0.00235 0.00026
Br6 0.00008 0.00056 0.00174
Br7 -0.00026 0.00030 0.00127
Br8 0.00106 -0.00099 -0.00062
Br9 0.00138 0.00078 0.00175
Br10 0.00285 0.00033 -0.00018
Br11 -0.01859 0.02392 -0.02049
Br12 0.00515 0.00149 -0.00975
Br13 -0.00466 -0.01095 -0.00348
Br14 0.00068 -0.00110 -0.00308
Br15 0.00100 0.00147 0.00227
Br16 0.00123 -0.00333 0.00020
Br17 0.00101 -0.00236 0.00049
Br18 0.01090 -0.00291 -0.00503
Br19 0.00057 -0.00005 0.00056
Br20 -0.06832 0.01177 -0.00249
Br21 -0.00137 -0.00008 -0.00033
Br22 0.01929 0.00986 0.00714
Br23 0.00047 -0.00063 0.00070
Br24 0.00171 -0.00375 0.00273
Br25 0.00593 0.00543 0.00079
Br26 -0.00124 0.00009 -0.00009
Br27 0.00006 -0.00058 0.00030
Br28 -0.00005 0.00100 -0.00258
Br29 -0.00173 -0.00191 0.00016
Br30 0.00169 -0.00159 -0.00259
Br31 0.00051 0.00081 -0.00028
Br32 -0.00079 -0.00044 -0.00077
Br33 0.00337 -0.00167 0.00028
Br34 -0.00051 0.00055 -0.00209
Br35 0.00267 -0.00003 -0.00138
Br36 -0.00059 -0.00051 0.00102
Pd1 0.00171 -0.00065 -0.00139
Pd2 0.01469 0.01709 -0.00250
Hg1 -0.00083 0.00084 0.00097
Hg2 0.00200 -0.00071 0.00028
Hg3 0.00049 0.00037 -0.00079
Hg4 -0.00237 0.00211 -0.00192
Hg5 0.00274 -0.00131 0.00397
Hg6 0.00169 -0.00004 0.00222

Br20 moved by -0.01500 0.00003 0.00001
Na1 -0.00037 -0.00020 0.00033
Na2 -0.00077 -0.00016 0.00089
Na3 0.00144 -0.00362 0.00329
Na4 -0.00338 -0.00036 0.00183
Na5 -0.00083 -0.00045 0.00009
Na6 -0.00045 0.00017 -0.00035
Na7 -0.01167 -0.00335 0.00336
Na8 0.00058 0.00080 -0.00082
Na9 0.00183 0.00066 -0.00071
Ca1 0.00015 0.00030 -0.00060
Cu1 -0.00011 -0.00037 0.00048
Cu2 -0.01117 0.00861 -0.00230
Cu3 0.00116 0.00087 -0.00013
Cu4 0.00107 0.00584 0.01117
Cu5 -0.00303 -0.00829 -0.00036
Cu6 -0.02066 0.01219 0.03094
Cu7 -0.00225 -0.00169 0.00258
Cu8 -0.02385 0.01627 -0.01191
Cu9 -0.00117 -0.00046 0.00039
Br1 -0.00409 0.00193 -0.00558
Br2 -0.00131 0.00032 0.00036
Br3 0.00978 -0.05372 -0.01735
Br4 0.00073 0.00004 -0.00013
Br5 0.00101 0.00265 0.00039
Br6 0.00029 0.00046 0.00154
Br7 -0.00009 0.00069 0.00017
Br8 -0.00037 -0.00064 0.00044
Br9 0.00026 -0.00251 -0.00192
Br10 0.00278 0.00025 -0.00050
Br11 -0.01826 0.02538 -0.01797
Br12 0.00464 0.00107 -0.00952
Br13 -0.00472 -0.01099 -0.00337
Br14 -0.00369 -0.00822 0.00241
Br15 0.00055 0.00123 0.00229
Br16 -0.00063 0.00170 0.00097
Br17 0.00102 -0.00234 0.00066
Br18 -0.01437 -0.00057 0.00620
Br19 -0.00006 -0.00029 0.00049
Br20 0.06908 -0.01286 0.00227
Br21 -0.00130 -0.00014 -0.00024
Br22 0.01924 0.01019 0.00700
Br23 -0.00064 -0.00071 0.00006
Br24 -0.00261 0.00470 0.00086
Br25 -0.00140 -0.00329 -0.00392
Br26 -0.00114 0.00072 0.00005
Br27 0.00035 -0.00031 0.00028
Br28 -0.00033 0.00068 -0.00259
Br29 -0.00192 -0.00189 0.00001
Br30 -0.00166 0.00155 0.00123
Br31 0.00073 0.00098 -0.00007
Br32 -0.00107 -0.00060 -0.00091
Br33 -0.00183 0.00019 -0.00188
Br34 -0.00106 -0.00151 0.00050
Br35 0.00290 0.00002 -0.00116
Br36 -0.00082 -0.00027 0.00094
Pd1 0.00189 -0.00110 -0.00123
Pd2 0.01485 0.01701 -0.00239
Hg1 -0.00107 -0.00005 0.00113
Hg2 0.00156 -0.00020 0.00019
Hg3 0.00207 0.00256 -0.00076
Hg4 0.00213 0.00062 -0.00153
Hg5 0.00362 -0.00009 0.00426
Hg6 -0.00160 0.00061 0.00015

Br20 moved by -0.00518 0.01408 0.00001
Na1 -0.00044 0.00000 0.00020
Na2 -0.00033 -0.00068 0.00014
Na3 0.00147 -0.00370 0.00337
Na4 -0.00342 -0.00034 0.00169
Na5 -0.00099 0.00008 -0.00055
Na6 -0.00054 0.00033 -0.00071
Na7 0.00048 0.00143 0.00077
Na8 0.00064 0.00096 -0.00058
Na9 0.00175 -0.00004 -0.00030
Ca1 0.00021 0.00006 -0.00037
Cu1 -0.00076 -0.00132 0.00090
Cu2 -0.01105 0.00866 -0.00235
Cu3 0.00063 0.00048 0.00040
Cu4 -0.00299 0.02403 0.02723
Cu5 -0.00027 0.00902 0.00036
Cu6 -0.02070 0.01234 0.03072
Cu7 -0.00110 -0.00301 0.00224
Cu8 -0.02922 0.01497 -0.01496
Cu9 -0.00070 -0.00023 0.00048
Br1 -0.00230 0.00124 -0.00305
Br2 -0.00130 0.00031 0.00036
Br3 0.00977 -0.05376 -0.01737
Br4 0.00100 -0.00002 -0.00023
Br5 0.00064 0.00287 0.00032
Br6 0.00014 0.00048 0.00186
Br7 -0.00015 0.00039 0.00032
Br8 0.00015 -0.00079 0.00034
Br9 0.00367 0.00409 0.00438
Br10 0.00278 0.00025 -0.00042
Br11 -0.01725 0.02492 -0.01962
Br12 0.00537 0.00182 -0.01009
Br13 -0.00470 -0.01100 -0.00338
Br14 0.00333 0.00159 -0.00330
Br15 0.00107 0.00166 0.00248
Br16 -0.00099 0.00596 0.00151
Br17 0.00099 -0.00233 0.00051
Br18 -0.00973 -0.00252 0.00358
Br19 0.00014 -0.00028 0.00046
Br20 0.03643 -0.08728 -0.00857
Br21 -0.00116 -0.00006 -0.00030
Br22 0.01914 0.01040 0.00711
Br23 -0.00025 -0.00072 0.00015
Br24 -0.00523 0.01295 -0.00095
Br25 0.00891 0.00666 0.00166
Br26 -0.00105 0.00105 -0.00016
Br27 0.00019 -0.00028 0.00014
Br28 0.00021 0.00142 -0.00242
Br29 -0.00192 -0.00150 0.00005
Br30 -0.00180 0.00130 0.00103
Br31 0.00057 0.00110 -0.00008
Br32 -0.00102 -0.00061 -0.00086
Br33 -0.00118 -0.00034 -0.00166
Br34 -0.00037 -0.00014 -0.00139
Br35 0.00260 -0.00006 -0.00104
Br36 -0.00062 -0.00027 0.00083
Pd1 0.00182 -0.00110 -0.00125
Pd2 0.01479 0.01709 -0.00236
Hg1 -0.00065 -0.00046 0.00171
Hg2 0.00172 -0.00035 0.00027
Hg3 0.00102 0.00281 -0.00082
Hg4 0.00071 0.00107 -0.00165
Hg5 0.00284 -0.00286 0.00395
Hg6 -0.00106 0.00227 -0.00073

Br20 moved by 0.00518 -0.01408 -0.00001
Na1 -0.00048 0.00054 -0.00039
Na2 -0.00059 -0.00007 0.00084
Na3 0.00114 -0.00316 0.00387
Na4 -0.00349 0.00005 0.00129
Na5 -0.00111 -0.00100 -0.00045
Na6 0.00002 -0.00066 -0.00051
Na7 -0.00133 -0.00076 0.00082
Na8 0.00108 0.00019 -0.00055
Na9 0.00234 0.00077 -0.00068
Ca1 -0.00127 0.00188 -0.00058
Cu1 0.00012 0.00060 0.00037
Cu2 -0.01140 0.00852 -0.00211
Cu3 0.00093 0.00097 0.00023
Cu4 0.00364 -0.02347 -0.01469
Cu5 -0.00157 -0.01033 0.00079
Cu6 -0.02062 0.01224 0.03110
Cu7 -0.00408 0.00141 0.00336
Cu8 0.02848 -0.01479 0.01208
Cu9 -0.00079 -0.00036 0.00063
Br1 0.00449 -0.00089 0.00303
Br2 -0.00142 0.00027 0.00053
Br3 0.00979 -0.05389 -0.01732
Br4 0.00107 0.00050 -0.00012
Br5 0.00160 0.00212 0.00033
Br6 0.00023 0.00053 0.00141
Br7 -0.00020 0.00060 0.00112
Br8 0.00055 -0.00084 -0.00053
Br9 -0.00209 -0.00590 -0.00463
Br10 0.00284 0.00033 -0.00026
Br11 -0.01959 0.02441 -0.01878
Br12 0.00441 0.00074 -0.00916
Br13 -0.00468 -0.01094 -0.00347
Br14 -0.00644 -0.01097 0.00266
Br15 0.00048 0.00104 0.00208
Br16 0.00165 -0.00775 -0.00035
Br17 0.00105 -0.00238 0.00064
Br18 0.00651 -0.00104 -0.00253
Br19 0.00037 -0.00005 0.00059
Br20 -0.03384 0.08665 0.00680
Br21 -0.00151 -0.00016 -0.00028
Br22 0.01938 0.00964 0.00703
Br23 0.00009 -0.00063 0.00062
Br24 0.00423 -0.01169 0.00450
Br25 -0.00426 -0.00454 -0.00476
Br26 -0.00133 -0.00023 0.00011
Br27 0.00023 -0.00061 0.00044
Br28 -0.00061 0.00026 -0.00275
Br29 -0.00173 -0.00231 0.00012
Br30 0.00182 -0.00132 -0.00238
Br31 0.00068 0.00069 -0.00027
Br32 -0.00084 -0.00043 -0.00083
Br33 0.00267 -0.00111 0.00003
Br34 -0.00116 -0.00081 -0.00020
Br35 0.00297 0.00004 -0.00151
Br36 -0.00079 -0.00051 0.00113
Pd1 0.00178 -0.00065 -0.00136
Pd2 0.01475 0.01702 -0.00253
Hg1 -0.00125 0.00124 0.00041
Hg2 0.00185 -0.00057 0.00021
Hg3 0.00154 0.00011 -0.00073
Hg4 -0.00096 0.00168 -0.00180
Hg5 0.00352 0.00147 0.00429
Hg6 0.00113 -0.00168 0.00306

Br20 moved by -0.00391 -0.00588 0.01323
Na1 -0.00052 0.00051 -0.00039
Na2 -0.00055 -0.00038 0.00051
Na3 0.00132 -0.00347 0.00344
Na4 -0.00342 -0.00008 0.00144
Na5 -0.00110 -0.00056 -0.00054
Na6 -0.00022 -0.00037 -0.00085
Na7 -0.00832 -0.00257 0.00251
Na8 0.00099 0.00057 -0.00090
Na9 0.00221 0.00057 -0.00024
Ca1 -0.00040 0.00109 -0.00005
Cu1 -0.00029 -0.00040 0.00070
Cu2 -0.01129 0.00850 -0.00248
Cu3 0.00114 0.00096 0.00005
Cu4 -0.00065 0.00228 0.01074
Cu5 -0.00242 -0.00828 -0.00082
Cu6 -0.02046 0.01218 0.03103
Cu7 -0.00304 -0.00035 0.00306
Cu8 0.00828 -0.00573 -0.00058
Cu9 -0.00085 -0.00030 0.00064
Br1 0.00352 -0.00004 0.00295
Br2 -0.00150 0.00029 0.00043
Br3 0.00973 -0.05374 -0.01726
Br4 0.00091 0.00026 -0.00010
Br5 0.00125 0.00242 0.00031
Br6 0.00017 0.00052 0.00176
Br7 0.00044 -0.00111 0.00407
Br8 0.00013 -0.00072 0.00006
Br9 0.00110 -0.00093 0.00021
Br10 0.00285 0.00036 -0.00020
Br11 -0.01914 0.02658 -0.01820
Br12 0.00458 0.00093 -0.00908
Br13 -0.00472 -0.01099 -0.00340
Br14 -0.00650 -0.01088 0.00355
Br15 0.00055 0.00120 0.00202
Br16 0.00047 -0.00238 0.00011
Br17 0.00091 -0.00226 0.00059
Br18 -0.00689 -0.00077 0.00182
Br19 0.00013 -0.00021 0.00030
Br20 0.01082 0.02382 -0.02276
Br21 -0.00134 -0.00006 -0.00018
Br22 0.01932 0.01001 0.00697
Br23 -0.00033 -0.00065 0.00003
Br24 0.00079 -0.00266 0.00209
Br25 0.00167 0.00107 -0.00287
Br26 -0.00123 0.00032 -0.00002
Br27 0.00030 -0.00065 0.00040
Br28 -0.00037 0.00049 -0.00239
Br29 -0.00190 -0.00196 -0.00004
Br30 -0.00128 0.00098 0.00021
Br31 0.00066 0.00083 -0.00011
Br32 -0.00089 -0.00044 -0.00067
Br33 0.00123 -0.00089 -0.00076
Br34 -0.00153 -0.00190 0.00025
Br35 0.00290 0.00000 -0.00121
Br36 -0.00071 -0.00067 0.00127
Pd1 0.00179 0.00006 -0.00168
Pd2 0.01476 0.01711 -0.00251
Hg1 -0.00107 0.00059 0.00084
Hg2 0.00178 -0.00055 -0.00025
Hg3 0.00191 0.00152 -0.00049
Hg4 0.00068 0.00098 -0.00148
Hg5 0.00359 0.00084 0.00433
Hg6 0.00004 -0.00086 0.00383

Br20 moved by 0.00391 0.00588 -0.01323
Na1 -0.00040 0.00003 0.00020
Na2 -0.00038 -0.00038 0.00046
Na3 0.00128 -0.00339 0.00379
Na4 -0.00349 -0.00021 0.00154
Na5 -0.00100 -0.00037 -0.00045
Na6 -0.00030 0.00005 -0.00037
Na7 0.00777 0.00334 -0.00090
Na8 0.00073 0.00059 -0.00023
Na9 0.00188 0.00015 -0.00075
Ca1 -0.00066 0.00085 -0.00090
Cu1 -0.00035 -0.00033 0.00058
Cu2 -0.01115 0.00868 -0.00198
Cu3 0.00042 0.00049 0.00059
Cu4 0.00146 -0.00349 0.00011
Cu5 0.00105 0.00824 0.00187
Cu6 -0.02085 0.01238 0.03080
Cu7 -0.00217 -0.00126 0.00255
Cu8 -0.00698 0.00493 -0.00133
Cu9 -0.00064 -0.00029 0.00047
Br1 -0.00124 0.00038 -0.00292
Br2 -0.00121 0.00029 0.00045
Br3 0.00983 -0.05391 -0.01743
Br4 0.00116 0.00022 -0.00025
Br5 0.00099 0.00258 0.00035
Br6 0.00020 0.00049 0.00152
Br7 -0.00076 0.00206 -0.00253
Br8 0.00056 -0.00092 -0.00025
Br9 0.00054 -0.00080 -0.00036
Br10 0.00278 0.00023 -0.00047
Br11 -0.01772 0.02274 -0.02023
Br12 0.00521 0.00162 -0.01018
Br13 -0.00466 -0.01095 -0.00346
Br14 0.00340 0.00147 -0.00418
Br15 0.00100 0.00150 0.00254
Br16 0.00014 0.00076 0.00106
Br17 0.00112 -0.00244 0.00055
Br18 0.00372 -0.00274 -0.00083
Br19 0.00038 -0.00013 0.00075
Br20 -0.01123 -0.02297 0.02166
Br21 -0.00133 -0.00016 -0.00039
Br22 0.01920 0.01004 0.00717
Br23 0.00017 -0.00069 0.00074
Br24 -0.00168 0.00363 0.00152
Br25 0.00282 0.00096 -0.00029
Br26 -0.00115 0.00050 -0.00002
Br27 0.00012 -0.00025 0.00018
Br28 -0.00001 0.00121 -0.00278
Br29 -0.00175 -0.00184 0.00021
Br30 0.00129 -0.00100 -0.00154
Br31 0.00058 0.00096 -0.00023
Br32 -0.00097 -0.00060 -0.00101
Br33 0.00022 -0.00056 -0.00089
Br34 0.00004 0.00101 -0.00188
Br35 0.00267 -0.00003 -0.00136
Br36 -0.00070 -0.00011 0.00069
Pd1 0.00182 -0.00180 -0.00093
Pd2 0.01478 0.01700 -0.00238
Hg1 -0.00084 0.00019 0.00127
Hg2 0.00178 -0.00037 0.00072
Hg3 0.00066 0.00140 -0.00106
Hg4 -0.00092 0.00177 -0.00198
Hg5 0.00277 -0.00223 0.00391
Hg6 0.00002 0.00149 -0.00156

Br21 moved by 0.01500 -0.00003 -0.00001
Na1 -0.00092 0.00021 -0.00007
Na2 -0.00087 -0.00041 0.00014
Na3 0.00199 -0.00400 0.00284
Na4 -0.00392 -0.00022 0.00151
Na5 -0.00180 -0.00104 -0.00076
Na6 -0.00049 -0.00012 -0.00032
Na7 -0.00054 0.00045 0.00086
Na8 0.00274 -0.00349 -0.00593
Na9 0.00233 0.00015 -0.00034
Ca1 -0.00069 0.00128 0.00002
Cu1 -0.00100 -0.00100 -0.00026
Cu2 -0.01169 0.00880 -0.00220
Cu3 0.00151 0.00136 0.00058
Cu4 0.00015 -0.00075 0.00579
Cu5 -0.00067 0.00013 0.00060
Cu6 -0.01988 0.01234 0.03043
Cu7 -0.00255 -0.00081 0.00260
Cu8 0.00097 -0.00026 -0.00119
Cu9 -0.00105 0.00019 0.00115
Br1 0.00128 0.00041 -0.00013
Br2 -0.00114 0.00031 0.00038
Br3 0.00972 -0.05398 -0.01735
Br4 0.00160 0.00097 0.00119
Br5 0.00152 0.00292 0.00030
Br6 -0.00952 -0.00370 0.00325
Br7 0.00363 -0.00309 -0.00326
Br8 0.00166 -0.00103 0.00155
Br9 0.00111 -0.00088 -0.00023
Br10 0.00287 0.00028 -0.00031
Br11 -0.01800 0.02860 -0.02551
Br12 0.00475 0.00127 -0.00899
Br13 -0.00446 -0.01222 -0.00321
Br14 -0.00180 -0.00427 -0.00023
Br15 0.00114 0.00143 0.00356
Br16 0.00041 -0.00071 0.00058
Br17 0.00094 -0.00366 0.00037
Br18 -0.00199 -0.00196 0.00105
Br19 0.00020 -0.00016 0.00063
Br20 -0.00017 0.00046 -0.00056
Br21 -0.10579 -0.02514 0.00563
Br22 0.01907 0.00983 0.00715
Br23 -0.00007 -0.00069 0.00059
Br24 -0.00043 0.00058 0.00128
Br25 0.00277 0.00097 -0.00141
Br26 -0.00089 0.00062 -0.00153
Br27 0.00098 0.00112 -0.00147
Br28 0.00542 -0.00257 0.00726
Br29 -0.00177 -0.00155 -0.00001
Br30 0.00009 -0.00027 -0.00092
Br31 0.00265 0.00062 -0.00169
Br32 -0.00147 0.00324 0.00195
Br33 0.00107 -0.00071 -0.00089
Br34 -0.00125 -0.00060 -0.00111
Br35 0.00276 -0.00009 -0.00136
Br36 -0.00068 -0.00063 0.00103
Pd1 0.00174 -0.00033 -0.00158
Pd2 0.01520 0.01721 -0.00244
Hg1 -0.00231 -0.00045 0.00315
Hg2 0.10023 0.03355 -0.00278
Hg3 0.00181 0.00135 -0.00183
Hg4 0.00016 0.00158 -0.00304
Hg5 0.00263 -0.00104 0.00305
Hg6 0.00073 -0.00043 0.00244

Br21 moved by -0.01500 0.00003 0.00001
Na1 0.00001 0.00034 -0.00012
Na2 -0.00005 -0.00035 0.00083
Na3 0.00061 -0.00283 0.00443
Na4 -0.00298 -0.00007 0.00148
Na5 -0.00030 0.00012 -0.00024
Na6 -0.00002 -0.00021 -0.00091
Na7 -0.00025 0.00026 0.00072
Na8 -0.00108 0.00468 0.00484
Na9 0.00176 0.00057 -0.00064
Ca1 -0.00036 0.00067 -0.00096
Cu1 0.00034 0.00027 0.00153
Cu2 -0.01076 0.00837 -0.00226
Cu3 0.00006 0.00010 0.00005
Cu4 0.00062 -0.00052 0.00528
Cu5 -0.00065 0.00015 0.00067
Cu6 -0.02143 0.01223 0.03139
Cu7 -0.00267 -0.00080 0.00301
Cu8 0.00036 -0.00050 -0.00096
Cu9 -0.00044 -0.00080 -0.00005
Br1 0.00101 -0.00006 0.00017
Br2 -0.00159 0.00026 0.00050
Br3 0.00985 -0.05367 -0.01733
Br4 0.00047 -0.00050 -0.00155
Br5 0.00072 0.00207 0.00036
Br6 0.00991 0.00474 0.00005
Br7 -0.00389 0.00398 0.00461
Br8 -0.00101 -0.00059 -0.00179
Br9 0.00052 -0.00086 0.00007
Br10 0.00275 0.00030 -0.00037
Br11 -0.01886 0.02074 -0.01301
Br12 0.00504 0.00130 -0.01027
Br13 -0.00492 -0.00971 -0.00365
Br14 -0.00124 -0.00504 -0.00045
Br15 0.00041 0.00126 0.00100
Br16 0.00019 -0.00091 0.00059
Br17 0.00109 -0.00105 0.00079
Br18 -0.00115 -0.00158 -0.00003
Br19 0.00031 -0.00018 0.00041
Br20 -0.00010 0.00011 -0.00069
Br21 0.09726 0.02259 -0.00633
Br22 0.01946 0.01022 0.00699
Br23 -0.00009 -0.00065 0.00018
Br24 -0.00047 0.00038 0.00232
Br25 0.00176 0.00111 -0.00174
Br26 -0.00149 0.00019 0.00148
Br27 -0.00057 -0.00204 0.00207
Br28 -0.00569 0.00418 -0.01224
Br29 -0.00188 -0.00225 0.00018
Br30 -0.00011 0.00026 -0.00039
Br31 -0.00147 0.00119 0.00139
Br32 -0.00042 -0.00422 -0.00360
Br33 0.00038 -0.00074 -0.00075
Br34 -0.00030 -0.00037 -0.00046
Br35 0.00282 0.00007 -0.00119
Br36 -0.00073 -0.00015 0.00093
Pd1 0.00187 -0.00141 -0.00105
Pd2 0.01434 0.01689 -0.00245
Hg1 0.00042 0.00124 -0.00108
Hg2 -0.09077 -0.03214 0.00325
Hg3 0.00076 0.00157 0.00029
Hg4 -0.00042 0.00117 -0.00039
Hg5 0.00373 -0.00035 0.00519
Hg6 -0.00068 0.00102 -0.00007

Br21 moved by -0.00518 0.01408 0.00001
Na1 -0.00034 0.00009 -0.00008
Na2 -0.00067 -0.00042 0.00052
Na3 -0.00164 0.00397 0.01063
Na4 -0.00349 -0.00039 0.00151
Na5 -0.00072 -0.00008 -0.00046
Na6 -0.00076 -0.00013 -0.00068
Na7 -0.00037 0.00031 0.00074
Na8 -0.00183 0.00726 0.00889
Na9 0.00188 0.00046 -0.00051
Ca1 -0.00051 0.00075 -0.00084
Cu1 0.00014 -0.00014 0.00111
Cu2 -0.01108 0.00752 -0.00232
Cu3 0.00106 0.00046 0.00081
Cu4 0.00020 -0.00039 0.00573
Cu5 -0.00056 0.00014 0.00055
Cu6 -0.02062 0.01194 0.03122
Cu7 -0.00254 -0.00085 0.00290
Cu8 0.00067 -0.00030 -0.00123
Cu9 -0.00060 -0.00041 0.00047
Br1 0.00132 0.00023 0.00022
Br2 -0.00144 0.00034 0.00042
Br3 0.00978 -0.05344 -0.01749
Br4 0.00154 0.00067 0.00012
Br5 0.00096 0.00237 0.00026
Br6 0.00170 -0.00050 0.00132
Br7 -0.00326 0.00233 0.00276
Br8 -0.00019 -0.00076 -0.00034
Br9 0.00076 -0.00091 -0.00009
Br10 0.00281 0.00035 -0.00040
Br11 -0.01711 0.02536 -0.02170
Br12 0.00485 0.00135 -0.00980
Br13 -0.00562 -0.00866 -0.00350
Br14 -0.00149 -0.00453 -0.00021
Br15 0.00066 0.00137 0.00187
Br16 0.00023 -0.00080 0.00059
Br17 -0.00030 0.00179 0.00033
Br18 -0.00151 -0.00191 0.00086
Br19 0.00032 -0.00009 0.00067
Br20 -0.00009 0.00028 -0.00056
Br21 0.01159 -0.02719 -0.01896
Br22 0.01909 0.01009 0.00707
Br23 -0.00006 -0.00070 0.00040
Br24 -0.00056 0.00052 0.00162
Br25 0.00252 0.00097 -0.00164
Br26 -0.00138 0.00014 0.00074
Br27 0.00070 -0.00013 0.00020
Br28 -0.00232 0.00106 -0.00583
Br29 -0.00175 -0.00182 0.00014
Br30 -0.00016 0.00012 -0.00044
Br31 -0.00014 0.00086 0.00012
Br32 0.00068 0.00404 0.00129
Br33 0.00062 -0.00066 -0.00061
Br34 -0.00065 -0.00045 -0.00080
Br35 0.00286 0.00015 -0.00132
Br36 -0.00093 -0.00015 0.00083
Pd1 0.00234 -0.00121 -0.00094
Pd2 0.01471 0.01629 -0.00190
Hg1 -0.00044 0.00073 0.00076
Hg2 -0.00286 0.00039 0.00240
Hg3 0.00113 0.00137 -0.00118
Hg4 -0.00021 0.00148 -0.00168
Hg5 0.00343 -0.00088 0.00437
Hg6 -0.00032 0.00037 0.00104

Br21 moved by 0.00518 -0.01408 -0.00001
Na1 -0.00058 0.00045 -0.00011
Na2 -0.00026 -0.00034 0.00045
Na3 0.00406 -0.01052 -0.00299
Na4 -0.00342 0.00010 0.00148
Na5 -0.00138 -0.00084 -0.00054
Na6 0.00024 -0.00020 -0.00055
Na7 -0.00042 0.00040 0.00084
Na8 0.00360 -0.00630 -0.01045
Na9 0.00221 0.00027 -0.00047
Ca1 -0.00054 0.00120 -0.00011
Cu1 -0.00078 -0.00058 0.00017
Cu2 -0.01135 0.00967 -0.00215
Cu3 0.00050 0.00098 -0.00019
Cu4 0.00058 -0.00089 0.00534
Cu5 -0.00076 0.00015 0.00071
Cu6 -0.02069 0.01263 0.03061
Cu7 -0.00267 -0.00075 0.00270
Cu8 0.00066 -0.00047 -0.00092
Cu9 -0.00090 -0.00018 0.00064
Br1 0.00097 0.00013 -0.00018
Br2 -0.00128 0.00024 0.00046
Br3 0.00979 -0.05421 -0.01720
Br4 0.00053 -0.00019 -0.00047
Br5 0.00128 0.00263 0.00040
Br6 -0.00123 0.00157 0.00194
Br7 0.00295 -0.00134 -0.00132
Br8 0.00088 -0.00088 0.00013
Br9 0.00088 -0.00083 -0.00008
Br10 0.00282 0.00023 -0.00028
Br11 -0.01971 0.02392 -0.01672
Br12 0.00494 0.00120 -0.00947
Br13 -0.00380 -0.01320 -0.00336
Br14 -0.00154 -0.00479 -0.00048
Br15 0.00089 0.00133 0.00268
Br16 0.00037 -0.00082 0.00059
Br17 0.00238 -0.00667 0.00083
Br18 -0.00164 -0.00162 0.00015
Br19 0.00019 -0.00025 0.00038
Br20 -0.00017 0.00029 -0.00069
Br21 -0.01370 0.02702 0.01841
Br22 0.01944 0.00996 0.00707
Br23 -0.00011 -0.00065 0.00037
Br24 -0.00033 0.00044 0.00198
Br25 0.00202 0.00111 -0.00152
Br26 -0.00100 0.00068 -0.00079
Br27 -0.00029 -0.00076 0.00038
Br28 0.00192 0.00065 0.00062
Br29 -0.00190 -0.00199 0.00003
Br30 0.00014 -0.00013 -0.00087
Br31 0.00137 0.00093 -0.00046
Br32 -0.00250 -0.00504 -0.00295
Br33 0.00083 -0.00080 -0.00104
Br34 -0.00090 -0.00051 -0.00078
Br35 0.00271 -0.00016 -0.00123
Br36 -0.00048 -0.00063 0.00114
Pd1 0.00126 -0.00055 -0.00168
Pd2 0.01483 0.01781 -0.00299
Hg1 -0.00146 0.00005 0.00133
Hg2 0.00585 -0.00148 -0.00190
Hg3 0.00144 0.00155 -0.00037
Hg4 -0.00005 0.00127 -0.00177
Hg5 0.00293 -0.00051 0.00388
Hg6 0.00039 0.00021 0.00134

Br21 moved by -0.00391 -0.00588 0.01323
Na1 -0.00031 0.00035 -0.00005
Na2 0.00009 -0.00011 0.00073
Na3 0.00003 -0.00068 0.00584
Na4 -0.00330 -0.00013 0.00149
Na5 -0.00061 -0.00024 -0.00038
Na6 -0.00025 -0.00021 -0.00061
Na7 -0.00035 0.00028 0.00063
Na8 -0.00177 0.00723 0.00742
Na9 0.00194 0.00067 -0.00084
Ca1 -0.00048 0.00043 -0.00115
Cu1 -0.00089 -0.00053 0.00012
Cu2 -0.01115 0.00879 -0.00228
Cu3 0.00050 0.00106 0.00017
Cu4 0.00083 -0.00082 0.00483
Cu5 -0.00065 0.00006 0.00052
Cu6 -0.02150 0.01277 0.03106
Cu7 -0.00281 -0.00072 0.00276
Cu8 0.00071 -0.00034 -0.00119
Cu9 -0.00064 -0.00056 0.00037
Br1 0.00117 0.00013 0.00020
Br2 -0.00137 0.00029 0.00039
Br3 0.00985 -0.05375 -0.01748
Br4 0.00112 0.00020 -0.00056
Br5 0.00147 0.00246 0.00048
Br6 0.00285 0.00217 -0.00016
Br7 -0.00273 0.00259 0.00234
Br8 0.00067 -0.00087 -0.00059
Br9 0.00083 -0.00078 0.00008
Br10 0.00279 0.00024 -0.00042
Br11 -0.02083 0.01971 -0.01214
Br12 0.00494 0.00128 -0.00971
Br13 -0.00430 -0.01132 -0.00355
Br14 -0.00143 -0.00454 -0.00028
Br15 0.00092 0.00137 0.00244
Br16 0.00020 -0.00085 0.00067
Br17 0.00148 -0.00347 0.00060
Br18 -0.00125 -0.00171 0.00091
Br19 0.00038 -0.00011 0.00067
Br20 -0.00017 0.00020 -0.00059
Br21 0.03946 0.00531 -0.02244
Br22 0.01962 0.00995 0.00710
Br23 -0.00003 -0.00068 0.00041
Br24 -0.00026 0.00016 0.00243
Br25 0.00166 0.00107 -0.00146
Br26 -0.00207 0.00029 0.00334
Br27 -0.00074 -0.00178 0.00104
Br28 0.00176 0.00075 -0.00141
Br29 -0.00186 -0.00214 0.00043
Br30 -0.00009 0.00021 -0.00048
Br31 -0.00048 0.00107 0.00035
Br32 -0.00045 -0.00080 -0.00212
Br33 0.00056 -0.00064 -0.00065
Br34 -0.00082 -0.00060 -0.00063
Br35 0.00279 0.00001 -0.00126
Br36 -0.00077 -0.00027 0.00081
Pd1 0.00168 -0.00124 -0.00084
Pd2 0.01476 0.01709 -0.00215
Hg1 0.00012 0.00110 0.00039
Hg2 -0.03412 -0.01183 0.00153
Hg3 0.00096 0.00115 -0.00067
Hg4 -0.00058 0.00144 -0.00128
Hg5 0.00290 -0.00069 0.00416
Hg6 0.00004 0.00057 0.00067

Br21 moved by 0.00391 0.00588 -0.01323
Na1 -0.00060 0.00020 -0.00013
Na2 -0.00103 -0.00065 0.00024
Na3 0.00255 -0.00612 0.00140
Na4 -0.00360 -0.00016 0.00149
Na5 -0.00150 -0.00067 -0.00062
Na6 -0.00026 -0.00012 -0.00062
Na7 -0.00045 0.00043 0.00095
Na8 0.00351 -0.00630 -0.00867
Na9 0.00215 0.00005 -0.00014
Ca1 -0.00057 0.00151 0.00019
Cu1 0.00026 -0.00020 0.00115
Cu2 -0.01131 0.00838 -0.00218
Cu3 0.00106 0.00038 0.00046
Cu4 -0.00006 -0.00045 0.00625
Cu5 -0.00067 0.00023 0.00075
Cu6 -0.01980 0.01180 0.03075
Cu7 -0.00240 -0.00089 0.00285
Cu8 0.00062 -0.00042 -0.00097
Cu9 -0.00086 -0.00004 0.00074
Br1 0.00111 0.00022 -0.00016
Br2 -0.00135 0.00028 0.00049
Br3 0.00972 -0.05390 -0.01721
Br4 0.00095 0.00029 0.00021
Br5 0.00077 0.00253 0.00018
Br6 -0.00237 -0.00111 0.00345
Br7 0.00241 -0.00162 -0.00090
Br8 0.00005 -0.00077 0.00040
Br9 0.00080 -0.00096 -0.00025
Br10 0.00284 0.00035 -0.00025
Br11 -0.01591 0.02972 -0.02646
Br12 0.00485 0.00128 -0.00956
Br13 -0.00508 -0.01062 -0.00331
Br14 -0.00161 -0.00477 -0.00040
Br15 0.00063 0.00133 0.00212
Br16 0.00039 -0.00077 0.00050
Br17 0.00056 -0.00124 0.00055
Br18 -0.00190 -0.00183 0.00009
Br19 0.00013 -0.00023 0.00037
Br20 -0.00009 0.00038 -0.00066
Br21 -0.04268 -0.00546 0.02165
Br22 0.01890 0.01010 0.00705
Br23 -0.00013 -0.00066 0.00036
Br24 -0.00064 0.00079 0.00117
Br25 0.00288 0.00101 -0.00170
Br26 -0.00033 0.00054 -0.00326
Br27 0.00112 0.00084 -0.00044
Br28 -0.00213 0.00097 -0.00381
Br29 -0.00179 -0.00166 -0.00025
Br30 0.00008 -0.00022 -0.00083
Br31 0.00170 0.00073 -0.00068
Br32 -0.00142 -0.00027 0.00042
Br33 0.00089 -0.00081 -0.00099
Br34 -0.00073 -0.00036 -0.00095
Br35 0.00279 -0.00003 -0.00129
Br36 -0.00064 -0.00051 0.00116
Pd1 0.00192 -0.00051 -0.00177
Pd2 0.01479 0.01702 -0.00274
Hg1 -0.00201 -0.00030 0.00170
Hg2 0.03806 0.01087 -0.00066
Hg3 0.00161 0.00177 -0.00088
Hg4 0.00033 0.00131 -0.00218
Hg5 0.00346 -0.00070 0.00409
Hg6 0.00002 0.00001 0.00171

Br22 moved by 0.01500 -0.00003 -0.00001
Na1 -0.00042 0.00038 -0.00003
Na2 -0.00151 -0.00103 0.00043
Na3 0.00135 -0.00351 0.00368
Na4 -0.00402 -0.00036 0.00167
Na5 -0.00161 -0.00057 -0.00042
Na6 -0.00041 -0.00016 -0.00062
Na7 -0.00087 0.00023 0.00077
Na8 0.00096 0.00096 -0.00040
Na9 0.00049 -0.00027 -0.00051
Ca1 -0.00170 0.00048 -0.00074
Cu1 -0.00042 -0.00025 -0.00037
Cu2 -0.01095 0.00875 -0.00152
Cu3 0.00075 0.00053 0.00030
Cu4 -0.00035 -0.00009 0.00575
Cu5 0.00015 0.00010 0.00071
Cu6 0.00395 0.01651 0.04895
Cu7 0.00415 0.00177 -0.00666
Cu8 0.00077 0.00049 -0.00100
Cu9 -0.00062 -0.00035 0.00063
Br1 0.00099 -0.00007 -0.00020
Br2 -0.00131 0.00051 0.00050
Br3 0.01383 -0.04793 -0.01151
Br4 0.00102 0.00015 0.00002
Br5 -0.00129 0.00157 -0.00007
Br6 0.00106 0.00062 0.00207
Br7 -0.00014 0.00035 0.00080
Br8 0.00177 0.00148 -0.00286
Br9 0.00056 -0.00090 -0.00010
Br10 0.00297 0.00032 -0.00030
Br11 -0.01037 0.02056 -0.01409
Br12 0.00921 -0.00013 -0.01112
Br13 -0.00493 -0.01092 -0.00301
Br14 -0.00060 -0.00635 -0.00075
Br15 0.00932 -0.00021 0.00771
Br16 0.00287 0.00582 -0.00130
Br17 0.00089 -0.00233 0.00050
Br18 -0.00190 -0.00338 0.00069
Br19 0.00041 -0.00028 0.00039
Br20 -0.00011 0.00017 -0.00060
Br21 -0.00154 -0.00037 -0.00005
Br22 -0.06453 0.00543 -0.00337
Br23 0.00120 0.00116 0.00270
Br24 0.00849 -0.00363 -0.00312
Br25 0.00295 0.00113 -0.00169
Br26 0.00000 0.00088 0.00010
Br27 0.00025 -0.00058 0.00015
Br28 0.00002 0.00073 -0.00146
Br29 -0.00127 -0.00198 0.00018
Br30 0.00008 0.00032 -0.00086
Br31 0.00060 0.00104 -0.00063
Br32 -0.00089 -0.00062 -0.00087
Br33 0.00119 -0.00004 -0.00071
Br34 -0.00013 -0.00047 -0.00095
Br35 0.00280 -0.00018 -0.00169
Br36 -0.00061 -0.00048 0.00119
Pd1 0.00185 -0.00096 -0.00162
Pd2 0.01444 0.01750 -0.00357
Hg1 -0.00138 0.00026 0.00323
Hg2 0.00142 0.00043 -0.00149
Hg3 0.00120 0.00224 -0.00085
Hg4 0.00244 0.00514 -0.00157
Hg5 0.01792 -0.01092 -0.00246
Hg6 -0.00041 0.00127 0.00203

Br22 moved by -0.01500 0.00003 0.00001
Na1 -0.00049 0.00016 -0.00016
Na2 0.00059 0.00027 0.00054
Na3 0.00126 -0.00336 0.00356
Na4 -0.00288 0.00007 0.00131
Na5 -0.00049 -0.00035 -0.00058
Na6 -0.00010 -0.00017 -0.00060
Na7 0.00008 0.00049 0.00081
Na8 0.00076 0.00020 -0.00073
Na9 0.00362 0.00100 -0.00048
Ca1 0.00066 0.00147 -0.00021
Cu1 -0.00023 -0.00047 0.00167
Cu2 -0.01152 0.00843 -0.00295
Cu3 0.00081 0.00092 0.00033
Cu4 0.00113 -0.00118 0.00532
Cu5 -0.00148 0.00018 0.00055
Cu6 -0.04344 0.00856 0.01461
Cu7 -0.00909 -0.00314 0.01170
Cu8 0.00056 -0.00126 -0.00116
Cu9 -0.00088 -0.00024 0.00048
Br1 0.00129 0.00042 0.00023
Br2 -0.00141 0.00006 0.00039
Br3 0.00573 -0.05966 -0.02310
Br4 0.00105 0.00032 -0.00037
Br5 0.00355 0.00343 0.00080
Br6 -0.00068 0.00040 0.00121
Br7 -0.00019 0.00063 0.00065
Br8 -0.00107 -0.00315 0.00271
Br9 0.00108 -0.00084 -0.00007
Br10 0.00265 0.00027 -0.00037
Br11 -0.02634 0.02863 -0.02426
Br12 0.00045 0.00274 -0.00802
Br13 -0.00444 -0.01102 -0.00386
Br14 -0.00244 -0.00293 0.00007
Br15 -0.00799 0.00296 -0.00339
Br16 -0.00229 -0.00740 0.00245
Br17 0.00115 -0.00238 0.00065
Br18 -0.00126 -0.00015 0.00032
Br19 0.00009 -0.00006 0.00066
Br20 -0.00016 0.00041 -0.00065
Br21 -0.00114 0.00015 -0.00053
Br22 0.10218 0.01322 0.01604
Br23 -0.00136 -0.00254 -0.00197
Br24 -0.00920 0.00450 0.00658
Br25 0.00158 0.00095 -0.00147
Br26 -0.00239 -0.00006 -0.00014
Br27 0.00017 -0.00030 0.00042
Br28 -0.00041 0.00095 -0.00374
Br29 -0.00238 -0.00182 0.00000
Br30 -0.00009 -0.00033 -0.00045
Br31 0.00064 0.00075 0.00028
Br32 -0.00098 -0.00041 -0.00083
Br33 0.00026 -0.00141 -0.00093
Br34 -0.00142 -0.00050 -0.00063
Br35 0.00277 0.00016 -0.00085
Br36 -0.00079 -0.00030 0.00077
Pd1 0.00175 -0.00079 -0.00099
Pd2 0.01511 0.01661 -0.00130
Hg1 -0.00050 0.00052 -0.00116
Hg2 0.00216 -0.00136 0.00197
Hg3 0.00137 0.00067 -0.00071
Hg4 -0.00275 -0.00254 -0.00188
Hg5 -0.01267 0.01035 0.01106
Hg6 0.00048 -0.00069 0.00036

Br22 moved by -0.00518 0.01408 0.00001
Na1 -0.00044 0.00031 -0.00019
Na2 0.00029 0.00026 0.00061
Na3 0.00133 -0.00340 0.00372
Na4 -0.00355 -0.00037 0.00154
Na5 -0.00153 -0.00067 -0.00044
Na6 -0.00015 -0.00020 -0.00061
Na7 -0.00086 0.00018 0.00074
Na8 0.00102 -0.00005 -0.00068
Na9 0.00307 0.00100 -0.00060
Ca1 -0.00095 0.00061 -0.00045
Cu1 -0.00020 -0.00043 0.00139
Cu2 -0.01149 0.00859 -0.00279
Cu3 0.00083 0.00094 0.00021
Cu4 0.00078 -0.00105 0.00516
Cu5 -0.00070 -0.00060 0.00096
Cu6 -0.02136 0.00927 0.02925
Cu7 -0.00144 0.00186 -0.00100
Cu8 0.00098 -0.00085 -0.00143
Cu9 -0.00095 -0.00022 0.00069
Br1 0.00111 0.00026 0.00021
Br2 -0.00120 0.00043 0.00044
Br3 0.01106 -0.04972 -0.01522
Br4 0.00090 0.00046 -0.00016
Br5 0.00159 0.00223 -0.00022
Br6 -0.00012 0.00048 0.00127
Br7 -0.00017 0.00073 0.00066
Br8 0.00256 0.00104 -0.00357
Br9 0.00096 -0.00083 -0.00028
Br10 0.00260 0.00015 -0.00032
Br11 -0.02411 0.02796 -0.02185
Br12 0.00110 0.00193 -0.00838
Br13 -0.00438 -0.01098 -0.00369
Br14 -0.00340 -0.00013 -0.00008
Br15 -0.00577 0.00163 -0.00205
Br16 0.00430 0.00470 -0.00159
Br17 0.00117 -0.00235 0.00068
Br18 -0.00301 0.00255 0.00046
Br19 0.00022 0.00008 0.00060
Br20 -0.00030 0.00065 -0.00055
Br21 -0.00145 -0.00002 -0.00050
Br22 0.04506 -0.02876 0.01077
Br23 0.00172 0.00076 0.00315
Br24 -0.00569 0.00208 0.00450
Br25 0.00211 0.00078 -0.00142
Br26 -0.00147 0.00026 -0.00018
Br27 0.00023 -0.00049 0.00030
Br28 -0.00038 0.00098 -0.00353
Br29 -0.00207 -0.00186 0.00009
Br30 0.00018 0.00022 -0.00074
Br31 0.00059 0.00091 -0.00044
Br32 -0.00091 -0.00052 -0.00078
Br33 0.00096 0.00009 -0.00068
Br34 -0.00103 -0.00053 -0.00062
Br35 0.00279 0.00015 -0.00093
Br36 -0.00069 -0.00054 0.00117
Pd1 0.00163 -0.00088 -0.00137
Pd2 0.01476 0.01698 -0.00248
Hg1 -0.00078 0.00039 0.00090
Hg2 0.00211 -0.00112 0.00150
Hg3 0.00195 -0.00008 -0.00073
Hg4 0.00157 0.00484 -0.00156
Hg5 -0.01133 0.01016 0.01057
Hg6 0.00036 -0.00022 0.00056

Br22 moved by 0.00518 -0.01408 -0.00001
Na1 -0.00047 0.00023 0.00000
Na2 -0.00122 -0.00102 0.00036
Na3 0.00128 -0.00345 0.00351
Na4 -0.00335 0.00008 0.00145
Na5 -0.00057 -0.00025 -0.00056
Na6 -0.00037 -0.00013 -0.00061
Na7 0.00007 0.00053 0.00084
Na8 0.00070 0.00121 -0.00046
Na9 0.00103 -0.00027 -0.00038
Ca1 -0.00010 0.00133 -0.00049
Cu1 -0.00044 -0.00029 -0.00010
Cu2 -0.01096 0.00859 -0.00167
Cu3 0.00074 0.00051 0.00042
Cu4 -0.00001 -0.00022 0.00592
Cu5 -0.00063 0.00089 0.00032
Cu6 -0.02008 0.01539 0.03252
Cu7 -0.00380 -0.00353 0.00665
Cu8 0.00035 0.00008 -0.00072
Cu9 -0.00055 -0.00037 0.00042
Br1 0.00118 0.00009 -0.00018
Br2 -0.00152 0.00015 0.00045
Br3 0.00851 -0.05799 -0.01949
Br4 0.00116 0.00001 -0.00018
Br5 0.00068 0.00277 0.00091
Br6 0.00049 0.00053 0.00200
Br7 -0.00017 0.00026 0.00079
Br8 -0.00189 -0.00269 0.00342
Br9 0.00068 -0.00092 0.00011
Br10 0.00303 0.00044 -0.00035
Br11 -0.01268 0.02132 -0.01659
Br12 0.00865 0.00064 -0.01087
Br13 -0.00501 -0.01096 -0.00318
Br14 0.00034 -0.00908 -0.00061
Br15 0.00724 0.00107 0.00652
Br16 -0.00363 -0.00629 0.00272
Br17 0.00087 -0.00236 0.00047
Br18 -0.00010 -0.00624 0.00054
Br19 0.00028 -0.00042 0.00044
Br20 0.00003 -0.00008 -0.00070
Br21 -0.00122 -0.00020 -0.00007
Br22 -0.00509 0.04863 0.00322
Br23 -0.00190 -0.00211 -0.00240
Br24 0.00482 -0.00110 -0.00094
Br25 0.00243 0.00130 -0.00174
Br26 -0.00093 0.00055 0.00014
Br27 0.00018 -0.00039 0.00028
Br28 -0.00001 0.00070 -0.00165
Br29 -0.00158 -0.00195 0.00008
Br30 -0.00019 -0.00023 -0.00057
Br31 0.00065 0.00088 0.00010
Br32 -0.00096 -0.00052 -0.00090
Br33 0.00049 -0.00155 -0.00096
Br34 -0.00053 -0.00044 -0.00096
Br35 0.00278 -0.00017 -0.00163
Br36 -0.00072 -0.00024 0.00080
Pd1 0.00198 -0.00087 -0.00124
Pd2 0.01479 0.01713 -0.00240
Hg1 -0.00111 0.00039 0.00117
Hg2 0.00145 0.00020 -0.00103
Hg3 0.00064 0.00301 -0.00082
Hg4 -0.00200 -0.00227 -0.00190
Hg5 0.01656 -0.01114 -0.00205
Hg6 -0.00029 0.00080 0.00183

Br22 moved by -0.00391 -0.00588 0.01323
Na1 -0.00047 -0.00027 -0.00051
Na2 -0.00011 -0.00039 0.00063
Na3 0.00133 -0.00311 0.00319
Na4 -0.00347 -0.00011 0.00154
Na5 -0.00043 -0.00020 -0.00045
Na6 -0.00023 -0.00014 -0.00083
Na7 -0.00009 0.00049 0.00098
Na8 0.00077 0.00064 -0.00060
Na9 0.00247 0.00034 -0.00018
Ca1 0.00076 0.00158 -0.00008
Cu1 -0.00058 0.00036 0.00058
Cu2 -0.01113 0.00820 -0.00291
Cu3 0.00079 0.00068 0.00018
Cu4 0.00056 -0.00065 0.00596
Cu5 -0.00143 0.00066 0.00059
Cu6 -0.01285 0.01308 0.04085
Cu7 -0.01243 -0.00741 0.02273
Cu8 0.00044 -0.00092 -0.00090
Cu9 -0.00076 -0.00015 0.00028
Br1 0.00115 0.00034 0.00009
Br2 -0.00139 0.00026 0.00072
Br3 0.01135 -0.05211 -0.01692
Br4 0.00109 0.00020 -0.00039
Br5 0.00395 0.00334 0.00940
Br6 -0.00011 0.00038 0.00180
Br7 -0.00018 0.00045 0.00077
Br8 -0.00276 -0.00457 0.00420
Br9 0.00093 -0.00106 0.00004
Br10 0.00280 0.00032 -0.00028
Br11 -0.01551 0.02393 -0.01912
Br12 0.00220 0.00197 -0.00705
Br13 -0.00464 -0.01055 -0.00097
Br14 -0.00140 -0.00507 -0.00041
Br15 0.00140 0.00127 0.00336
Br16 -0.00537 -0.01100 0.00308
Br17 0.00108 -0.00229 0.00062
Br18 -0.00074 -0.00259 0.00022
Br19 0.00006 -0.00028 0.00040
Br20 -0.00002 0.00024 -0.00072
Br21 -0.00113 -0.00002 -0.00024
Br22 0.03316 0.02786 -0.04385
Br23 -0.00055 -0.00112 -0.00087
Br24 -0.00686 0.00348 0.00418
Br25 0.00205 0.00108 -0.00190
Br26 -0.00240 -0.00009 -0.00003
Br27 0.00001 -0.00007 0.00057
Br28 -0.00020 0.00079 -0.00247
Br29 -0.00209 -0.00184 -0.00029
Br30 -0.00011 -0.00041 -0.00027
Br31 0.00063 0.00053 0.00069
Br32 -0.00096 -0.00045 -0.00088
Br33 0.00037 -0.00150 -0.00116
Br34 -0.00110 -0.00037 -0.00067
Br35 0.00266 0.00012 -0.00077
Br36 -0.00067 -0.00028 0.00101
Pd1 0.00179 -0.00094 -0.00128
Pd2 0.01423 0.01688 -0.00235
Hg1 0.00023 0.00075 -0.00175
Hg2 0.00187 -0.00035 0.00004
Hg3 0.00128 0.00167 -0.00046
Hg4 -0.00175 -0.00126 -0.00195
Hg5 0.00223 0.00024 0.00401
Hg6 0.00030 -0.00057 0.00080

Br22 moved by 0.00391 0.00588 -0.01323
Na1 -0.00045 0.00082 0.00033
Na2 -0.00081 -0.00037 0.00034
Na3 0.00128 -0.00374 0.00404
Na4 -0.00344 -0.00018 0.00144
Na5 -0.00167 -0.00072 -0.00054
Na6 -0.00029 -0.00019 -0.00039
Na7 -0.00070 0.00022 0.00061
Na8 0.00096 0.00051 -0.00053
Na9 0.00162 0.00038 -0.00080
Ca1 -0.00181 0.00037 -0.00086
Cu1 -0.00006 -0.00110 0.00070
Cu2 -0.01132 0.00897 -0.00155
Cu3 0.00078 0.00076 0.00044
Cu4 0.00022 -0.00064 0.00511
Cu5 0.00011 -0.00037 0.00068
Cu6 -0.02824 0.01162 0.02093
Cu7 0.00856 0.00650 -0.01918
Cu8 0.00089 0.00015 -0.00125
Cu9 -0.00073 -0.00044 0.00083
Br1 0.00114 0.00002 -0.00005
Br2 -0.00133 0.00032 0.00017
Br3 0.00819 -0.05559 -0.01781
Br4 0.00098 0.00028 0.00004
Br5 -0.00176 0.00165 -0.00897
Br6 0.00047 0.00063 0.00148
Br7 -0.00015 0.00054 0.00068
Br8 0.00337 0.00282 -0.00428
Br9 0.00070 -0.00068 -0.00021
Br10 0.00282 0.00027 -0.00040
Br11 -0.02134 0.02538 -0.01936
Br12 0.00756 0.00060 -0.01215
Br13 -0.00474 -0.01138 -0.00582
Br14 -0.00163 -0.00424 -0.00028
Br15 0.00016 0.00143 0.00120
Br16 0.00609 0.00961 -0.00196
Br17 0.00095 -0.00241 0.00053
Br18 -0.00240 -0.00095 0.00079
Br19 0.00045 -0.00006 0.00065
Br20 -0.00025 0.00033 -0.00052
Br21 -0.00153 -0.00021 -0.00034
Br22 0.00372 -0.00857 0.06043
Br23 0.00039 -0.00022 0.00165
Br24 0.00605 -0.00257 -0.00062
Br25 0.00249 0.00100 -0.00126
Br26 0.00002 0.00091 -0.00001
Br27 0.00041 -0.00081 0.00000
Br28 -0.00019 0.00089 -0.00270
Br29 -0.00156 -0.00196 0.00046
Br30 0.00009 0.00040 -0.00104
Br31 0.00061 0.00126 -0.00104
Br32 -0.00090 -0.00059 -0.00081
Br33 0.00108 0.00005 -0.00048
Br34 -0.00045 -0.00060 -0.00091
Br35 0.00291 -0.00014 -0.00177
Br36 -0.00074 -0.00050 0.00095
Pd1 0.00182 -0.00081 -0.00133
Pd2 0.01532 0.01722 -0.00253
Hg1 -0.00212 0.00003 0.00382
Hg2 0.00169 -0.00056 0.00044
Hg3 0.00130 0.00126 -0.00109
Hg4 0.00145 0.00393 -0.00158
Hg5 0.00422 -0.00166 0.00412
Hg6 -0.00023 0.00115 0.00158

Br23 moved by 0.01500 -0.00003 -0.00001
Na1 -0.00021 0.00033 -0.00022
Na2 -0.00058 -0.00012 0.00077
Na3 0.00137 -0.00352 0.00347
Na4 -0.00336 -0.00036 0.00175
Na5 -0.00098 -0.00049 -0.00010
Na6 -0.00026 -0.00006 -0.00051
Na7 0.01672 0.00666 -0.00285
Na8 0.00074 0.00086 -0.00114
Na9 0.00176 0.00077 -0.00060
Ca1 -0.00027 0.00023 -0.00066
Cu1 -0.00004 -0.00042 0.00053
Cu2 -0.01123 0.00858 -0.00225
Cu3 0.00097 0.00092 0.00006
Cu4 -0.00042 -0.00077 0.00556
Cu5 -0.00075 0.00007 0.00070
Cu6 -0.02098 0.01226 0.03061
Cu7 -0.00297 -0.00111 0.00313
Cu8 -0.00027 -0.00059 -0.00062
Cu9 -0.00112 -0.00040 0.00034
Br1 0.00454 -0.00046 -0.00193
Br2 -0.00135 0.00032 0.00035
Br3 0.00994 -0.05355 -0.01715
Br4 0.00079 0.00010 -0.00002
Br5 0.00262 0.00493 -0.00108
Br6 0.00024 0.00050 0.00155
Br7 -0.00007 0.00044 0.00077
Br8 -0.00163 -0.00100 -0.00353
Br9 0.00081 -0.00084 -0.00005
Br10 0.00282 0.00030 -0.00037
Br11 -0.01800 0.02467 -0.01927
Br12 0.00471 0.00124 -0.00959
Br13 -0.00469 -0.01098 -0.00339
Br14 -0.00152 -0.00493 -0.00038
Br15 0.00055 0.00056 0.00201
Br16 0.00049 -0.00063 0.00054
Br17 0.00104 -0.00236 0.00065
Br18 0.00447 -0.00486 0.00287
Br19 0.00006 -0.00089 0.00037
Br20 0.00042 0.00031 -0.00073
Br21 -0.00132 -0.00008 -0.00022
Br22 0.02054 0.01242 0.00798
Br23 -0.03528 -0.00867 -0.01096
Br24 -0.00022 0.00048 0.00176
Br25 0.00426 0.00030 -0.00311
Br26 -0.00118 0.00048 0.00000
Br27 0.00048 -0.00056 0.00036
Br28 -0.00026 0.00080 -0.00262
Br29 -0.00187 -0.00192 0.00009
Br30 0.00064 0.00087 -0.00004
Br31 0.00073 0.00121 -0.00021
Br32 -0.00095 -0.00051 -0.00075
Br33 0.00078 0.00093 -0.00223
Br34 0.00179 -0.00068 0.00041
Br35 0.00305 -0.00001 -0.00132
Br36 -0.00065 -0.00063 0.00156
Pd1 0.00193 -0.00070 -0.00147
Pd2 0.01478 0.01705 -0.00255
Hg1 -0.00144 0.00030 0.00125
Hg2 0.00167 -0.00045 0.00019
Hg3 0.00206 0.00263 -0.00095
Hg4 0.00331 0.00225 0.01770
Hg5 0.00414 -0.00072 0.00428
Hg6 -0.00135 -0.00048 0.00123

Br23 moved by -0.01500 0.00003 0.00001
Na1 -0.00070 0.00022 0.00003
Na2 -0.00035 -0.00064 0.00019
Na3 0.00124 -0.00333 0.00377
Na4 -0.00355 0.00007 0.00123
Na5 -0.00113 -0.00043 -0.00090
Na6 -0.00026 -0.00027 -0.00071
Na7 -0.01862 -0.00643 0.00464
Na8 0.00099 0.00030 0.00001
Na9 0.00234 -0.00005 -0.00038
Ca1 -0.00079 0.00171 -0.00029
Cu1 -0.00059 -0.00030 0.00075
Cu2 -0.01122 0.00860 -0.00221
Cu3 0.00060 0.00053 0.00057
Cu4 0.00119 -0.00050 0.00551
Cu5 -0.00057 0.00022 0.00057
Cu6 -0.02033 0.01231 0.03121
Cu7 -0.00224 -0.00050 0.00247
Cu8 0.00160 -0.00018 -0.00152
Cu9 -0.00038 -0.00019 0.00077
Br1 -0.00214 0.00079 0.00190
Br2 -0.00136 0.00025 0.00053
Br3 0.00963 -0.05411 -0.01754
Br4 0.00128 0.00038 -0.00033
Br5 -0.00037 0.00011 0.00171
Br6 0.00013 0.00052 0.00172
Br7 -0.00027 0.00055 0.00068
Br8 0.00227 -0.00063 0.00340
Br9 0.00082 -0.00090 -0.00012
Br10 0.00281 0.00028 -0.00030
Br11 -0.01883 0.02464 -0.01919
Br12 0.00508 0.00132 -0.00967
Br13 -0.00469 -0.01097 -0.00347
Br14 -0.00152 -0.00438 -0.00031
Br15 0.00101 0.00214 0.00255
Br16 0.00011 -0.00100 0.00063
Br17 0.00099 -0.00235 0.00050
Br18 -0.00758 0.00131 -0.00182
Br19 0.00045 0.00055 0.00068
Br20 -0.00069 0.00026 -0.00052
Br21 -0.00135 -0.00014 -0.00036
Br22 0.01798 0.00762 0.00617
Br23 0.03640 0.00782 0.01211
Br24 -0.00068 0.00048 0.00184
Br25 0.00025 0.00180 -0.00001
Br26 -0.00121 0.00034 -0.00004
Br27 -0.00007 -0.00032 0.00021
Br28 -0.00013 0.00089 -0.00256
Br29 -0.00177 -0.00188 0.00008
Br30 -0.00066 -0.00089 -0.00128
Br31 0.00051 0.00058 -0.00015
Br32 -0.00092 -0.00053 -0.00093
Br33 0.00068 -0.00238 0.00060
Br34 -0.00341 -0.00028 -0.00202
Br35 0.00252 -0.00001 -0.00124
Br36 -0.00077 -0.00012 0.00038
Pd1 0.00169 -0.00107 -0.00114
Pd2 0.01476 0.01705 -0.00234
Hg1 -0.00047 0.00048 0.00085
Hg2 0.00189 -0.00047 0.00028
Hg3 0.00051 0.00028 -0.00060
Hg4 -0.00374 0.00049 -0.02174
Hg5 0.00221 -0.00067 0.00396
Hg6 0.00142 0.00106 0.00114

Br23 moved by -0.00518 0.01408 0.00001
Na1 -0.00043 0.00027 -0.00005
Na2 -0.00039 -0.00056 0.00038
Na3 0.00129 -0.00348 0.00353
Na4 -0.00343 -0.00040 0.00176
Na5 -0.00110 -0.00009 -0.00040
Na6 -0.00025 -0.00022 -0.00067
Na7 -0.00029 0.00031 0.00072
Na8 0.00094 0.00044 -0.00026
Na9 0.00240 0.00013 -0.00044
Ca1 -0.00090 0.00001 -0.00081
Cu1 -0.00034 -0.00063 0.00096
Cu2 -0.01122 0.00858 -0.00230
Cu3 0.00072 0.00073 0.00045
Cu4 0.00081 -0.00046 0.00557
Cu5 -0.00065 0.00008 0.00060
Cu6 -0.02091 0.01221 0.03065
Cu7 -0.00285 -0.00098 0.00308
Cu8 0.00103 -0.00008 -0.00138
Cu9 -0.00092 -0.00040 0.00040
Br1 -0.00075 0.00035 0.00105
Br2 -0.00134 0.00028 0.00036
Br3 0.00989 -0.05362 -0.01722
Br4 0.00100 0.00031 -0.00033
Br5 0.00329 0.00479 -0.00106
Br6 0.00018 0.00050 0.00169
Br7 -0.00015 0.00047 0.00061
Br8 0.00101 -0.00360 0.00152
Br9 0.00082 -0.00083 -0.00007
Br10 0.00283 0.00033 -0.00034
Br11 -0.01861 0.02464 -0.01912
Br12 0.00490 0.00133 -0.00956
Br13 -0.00470 -0.01095 -0.00340
Br14 -0.00163 -0.00426 -0.00032
Br15 0.00020 0.00377 0.00274
Br16 0.00043 -0.00060 0.00062
Br17 0.00101 -0.00235 0.00057
Br18 -0.00539 -0.00064 -0.00087
Br19 -0.00042 0.00183 0.00043
Br20 -0.00029 0.00025 -0.00056
Br21 -0.00135 -0.00015 -0.00034
Br22 0.02056 0.01126 0.00771
Br23 0.00451 -0.01169 0.00634
Br24 -0.00049 0.00037 0.00178
Br25 0.00089 0.00113 -0.00077
Br26 -0.00116 0.00051 0.00004
Br27 0.00017 -0.00054 0.00017
Br28 -0.00019 0.00082 -0.00261
Br29 -0.00191 -0.00158 0.00004
Br30 0.00048 0.00037 -0.00020
Br31 0.00068 0.00120 -0.00025
Br32 -0.00091 -0.00061 -0.00090
Br33 0.00208 0.00121 -0.00237
Br34 -0.00221 -0.00057 -0.00133
Br35 0.00270 -0.00004 -0.00115
Br36 -0.00070 -0.00042 0.00081
Pd1 0.00176 -0.00091 -0.00119
Pd2 0.01476 0.01706 -0.00249
Hg1 -0.00146 0.00028 0.00112
Hg2 0.00182 -0.00039 0.00026
Hg3 0.00161 0.00060 -0.00013
Hg4 -0.00121 0.00516 -0.00763
Hg5 0.00318 -0.00131 0.00343
Hg6 0.00064 0.00078 0.00110

Br23 moved by 0.00518 -0.01408 -0.00001
Na1 -0.00049 0.00027 -0.00013
Na2 -0.00054 -0.00020 0.00059
Na3 0.00131 -0.00338 0.00370
Na4 -0.00348 0.00011 0.00123
Na5 -0.00102 -0.00083 -0.00059
Na6 -0.00027 -0.00011 -0.00055
Na7 -0.00038 0.00045 0.00082
Na8 0.00078 0.00071 -0.00087
Na9 0.00170 0.00060 -0.00054
Ca1 -0.00015 0.00193 -0.00014
Cu1 -0.00029 -0.00009 0.00032
Cu2 -0.01124 0.00860 -0.00216
Cu3 0.00085 0.00072 0.00018
Cu4 -0.00004 -0.00082 0.00550
Cu5 -0.00067 0.00020 0.00066
Cu6 -0.02040 0.01237 0.03117
Cu7 -0.00236 -0.00063 0.00252
Cu8 0.00031 -0.00068 -0.00078
Cu9 -0.00058 -0.00019 0.00071
Br1 0.00308 0.00001 -0.00103
Br2 -0.00138 0.00029 0.00052
Br3 0.00968 -0.05404 -0.01747
Br4 0.00107 0.00017 -0.00002
Br5 -0.00099 0.00025 0.00168
Br6 0.00019 0.00051 0.00159
Br7 -0.00019 0.00052 0.00084
Br8 -0.00035 0.00197 -0.00163
Br9 0.00082 -0.00091 -0.00010
Br10 0.00280 0.00026 -0.00034
Br11 -0.01822 0.02467 -0.01933
Br12 0.00489 0.00123 -0.00970
Br13 -0.00468 -0.01099 -0.00345
Br14 -0.00140 -0.00505 -0.00036
Br15 0.00133 -0.00097 0.00184
Br16 0.00017 -0.00102 0.00055
Br17 0.00103 -0.00236 0.00058
Br18 0.00224 -0.00287 0.00189
Br19 0.00096 -0.00226 0.00062
Br20 0.00002 0.00032 -0.00068
Br21 -0.00131 -0.00007 -0.00024
Br22 0.01796 0.00877 0.00643
Br23 -0.00474 0.01020 -0.00477
Br24 -0.00041 0.00059 0.00182
Br25 0.00364 0.00094 -0.00238
Br26 -0.00122 0.00031 -0.00008
Br27 0.00024 -0.00035 0.00040
Br28 -0.00020 0.00086 -0.00257
Br29 -0.00174 -0.00223 0.00013
Br30 -0.00050 -0.00038 -0.00112
Br31 0.00057 0.00059 -0.00011
Br32 -0.00096 -0.00043 -0.00079
Br33 -0.00064 -0.00266 0.00074
Br34 0.00062 -0.00040 -0.00026
Br35 0.00288 0.00002 -0.00140
Br36 -0.00072 -0.00033 0.00114
Pd1 0.00185 -0.00086 -0.00141
Pd2 0.01478 0.01705 -0.00240
Hg1 -0.00045 0.00049 0.00099
Hg2 0.00174 -0.00053 0.00021
Hg3 0.00096 0.00231 -0.00143
Hg4 0.00092 -0.00238 0.00334
Hg5 0.00317 -0.00009 0.00480
Hg6 -0.00058 -0.00020 0.00128

Br23 moved by -0.00391 -0.00588 0.01323
Na1 -0.00037 0.00035 -0.00063
Na2 -0.00045 -0.00058 0.00023
Na3 0.00132 -0.00354 0.00339
Na4 -0.00357 0.00024 0.00096
Na5 -0.00049 -0.00042 -0.00100
Na6 -0.00031 -0.00035 -0.00083
Na7 -0.01284 -0.00416 0.00400
Na8 0.00069 0.00083 -0.00093
Na9 0.00189 0.00037 -0.00004
Ca1 -0.00066 0.00153 0.00099
Cu1 -0.00063 0.00012 0.00051
Cu2 -0.01116 0.00858 -0.00247
Cu3 0.00075 0.00100 -0.00006
Cu4 0.00086 -0.00051 0.00569
Cu5 -0.00060 0.00029 0.00079
Cu6 -0.02050 0.01217 0.03100
Cu7 -0.00228 -0.00054 0.00301
Cu8 0.00090 -0.00052 -0.00073
Cu9 -0.00090 -0.00043 0.00027
Br1 -0.00209 0.00014 0.00059
Br2 -0.00154 0.00029 0.00061
Br3 0.00985 -0.05375 -0.01711
Br4 0.00112 0.00009 -0.00010
Br5 -0.00240 -0.00138 0.00167
Br6 0.00006 0.00049 0.00182
Br7 -0.00010 0.00015 0.00113
Br8 0.00398 0.00012 -0.00307
Br9 0.00071 -0.00092 -0.00010
Br10 0.00284 0.00032 -0.00023
Br11 -0.01866 0.02482 -0.01900
Br12 0.00489 0.00136 -0.00960
Br13 -0.00465 -0.01096 -0.00342
Br14 -0.00152 -0.00498 -0.00042
Br15 0.00080 0.00069 0.00174
Br16 0.00024 -0.00097 0.00026
Br17 0.00099 -0.00229 0.00059
Br18 0.00354 -0.00391 0.00168
Br19 0.00043 -0.00066 -0.00013
Br20 -0.00001 0.00018 -0.00093
Br21 -0.00115 -0.00002 -0.00018
Br22 0.02027 0.01189 0.00728
Br23 0.00162 0.00851 -0.13134
Br24 -0.00051 0.00052 0.00147
Br25 0.00011 0.00185 -0.00102
Br26 -0.00096 0.00040 -0.00006
Br27 0.00025 -0.00062 0.00066
Br28 -0.00015 0.00074 -0.00245
Br29 -0.00169 -0.00205 -0.00008
Br30 0.00035 0.00053 -0.00077
Br31 0.00062 0.00034 0.00111
Br32 -0.00093 -0.00049 -0.00063
Br33 -0.00157 -0.00551 0.00101
Br34 0.00086 -0.00027 -0.00058
Br35 0.00259 0.00028 -0.00081
Br36 -0.00026 -0.00115 0.00372
Pd1 0.00172 -0.00015 -0.00185
Pd2 0.01466 0.01705 -0.00264
Hg1 0.00006 0.00099 0.00087
Hg2 0.00169 -0.00039 -0.00015
Hg3 0.00125 0.00233 -0.00027
Hg4 0.00727 0.00229 0.12050
Hg5 0.00371 -0.00067 0.00477
Hg6 0.00006 0.00035 0.00131

Br23 moved by 0.00391 0.00588 -0.01323
Na1 -0.00055 0.00019 0.00045
Na2 -0.00048 -0.00018 0.00074
Na3 0.00128 -0.00332 0.00384
Na4 -0.00334 -0.00053 0.00203
Na5 -0.00161 -0.00050 0.00001
Na6 -0.00021 0.00002 -0.00039
Na7 0.01173 0.00480 -0.00247
Na8 0.00103 0.00032 -0.00019
Na9 0.00220 0.00036 -0.00094
Ca1 -0.00040 0.00039 -0.00193
Cu1 0.00001 -0.00085 0.00077
Cu2 -0.01129 0.00859 -0.00199
Cu3 0.00082 0.00045 0.00068
Cu4 -0.00010 -0.00076 0.00538
Cu5 -0.00072 -0.00001 0.00047
Cu6 -0.02081 0.01240 0.03082
Cu7 -0.00293 -0.00107 0.00259
Cu8 0.00043 -0.00024 -0.00142
Cu9 -0.00061 -0.00016 0.00083
Br1 0.00444 0.00021 -0.00055
Br2 -0.00117 0.00028 0.00027
Br3 0.00972 -0.05390 -0.01758
Br4 0.00095 0.00039 -0.00025
Br5 0.00475 0.00650 -0.00105
Br6 0.00031 0.00053 0.00145
Br7 -0.00024 0.00085 0.00031
Br8 -0.00324 -0.00171 0.00314
Br9 0.00093 -0.00082 -0.00007
Br10 0.00279 0.00026 -0.00044
Br11 -0.01817 0.02449 -0.01945
Br12 0.00491 0.00120 -0.00966
Br13 -0.00473 -0.01098 -0.00344
Br14 -0.00152 -0.00433 -0.00027
Br15 0.00075 0.00200 0.00283
Br16 0.00036 -0.00064 0.00091
Br17 0.00105 -0.00242 0.00056
Br18 -0.00665 0.00037 -0.00068
Br19 0.00008 0.00033 0.00118
Br20 -0.00025 0.00039 -0.00032
Br21 -0.00151 -0.00020 -0.00040
Br22 0.01826 0.00814 0.00686
Br23 -0.00297 -0.01045 0.12587
Br24 -0.00038 0.00044 0.00213
Br25 0.00440 0.00023 -0.00213
Br26 -0.00143 0.00041 0.00002
Br27 0.00017 -0.00027 -0.00009
Br28 -0.00024 0.00094 -0.00272
Br29 -0.00196 -0.00175 0.00025
Br30 -0.00035 -0.00052 -0.00053
Br31 0.00062 0.00147 -0.00147
Br32 -0.00093 -0.00055 -0.00105
Br33 0.00296 0.00397 -0.00261
Br34 -0.00241 -0.00071 -0.00098
Br35 0.00298 -0.00030 -0.00174
Br36 -0.00117 0.00040 -0.00188
Pd1 0.00188 -0.00162 -0.00074
Pd2 0.01488 0.01706 -0.00225
Hg1 -0.00199 -0.00022 0.00123
Hg2 0.00188 -0.00053 0.00063
Hg3 0.00132 0.00058 -0.00127
Hg4 -0.00615 0.00106 -0.11784
Hg5 0.00264 -0.00072 0.00348
Hg6 -0.00001 0.00022 0.00106

Br24 moved by 0.01500 -0.00003 -0.00001
Na1 -0.00047 0.00005 -0.00064
Na2 -0.00058 -0.00069 0.00004
Na3 0.00138 -0.00351 0.00377
Na4 -0.00344 -0.00019 0.00134
Na5 -0.00124 -0.00016 -0.00090
Na6 -0.00015 -0.00033 -0.00092
Na7 -0.00087 0.00070 0.00086
Na8 0.00107 0.00063 -0.00037
Na9 0.01014 0.00277 -0.00060
Ca1 -0.00025 0.00076 -0.00044
Cu1 -0.00109 0.00005 0.00063
Cu2 -0.01114 0.00865 -0.00210
Cu3 0.00012 0.00018 0.00089
Cu4 0.00095 0.00185 0.00399
Cu5 -0.00071 0.00115 0.00083
Cu6 -0.01985 0.01210 0.03096
Cu7 0.01359 -0.01507 0.00369
Cu8 0.00022 0.00285 -0.00238
Cu9 -0.00052 -0.00018 0.00059
Br1 0.00248 0.00320 0.00374
Br2 -0.00121 0.00035 0.00053
Br3 0.00968 -0.05388 -0.01736
Br4 0.00128 0.00045 -0.00040
Br5 0.00811 0.00029 0.00603
Br6 0.00023 0.00053 0.00182
Br7 -0.00022 0.00063 0.00063
Br8 0.00067 -0.00070 -0.00016
Br9 0.00077 -0.00111 -0.00007
Br10 0.00285 0.00032 -0.00021
Br11 -0.01951 0.02461 -0.01635
Br12 0.00551 0.00122 -0.01017
Br13 -0.00475 -0.01096 -0.00344
Br14 -0.00143 -0.00499 -0.00041
Br15 0.00128 0.00143 0.00246
Br16 0.00212 -0.00353 0.00075
Br17 0.00093 -0.00230 0.00043
Br18 0.00006 0.00110 -0.00144
Br19 0.00041 -0.00012 0.00057
Br20 0.00201 -0.00397 -0.00047
Br21 -0.00132 -0.00023 -0.00012
Br22 0.02801 0.00772 0.00140
Br23 0.00015 -0.00063 0.00040
Br24 -0.05664 0.01148 0.00105
Br25 0.00588 0.00016 0.00064
Br26 -0.00085 0.00235 -0.00150
Br27 -0.00016 -0.00061 0.00016
Br28 0.00063 0.00080 -0.00195
Br29 -0.00143 -0.00084 0.00055
Br30 -0.00006 -0.00011 -0.00071
Br31 0.00048 0.00074 -0.00024
Br32 -0.00084 -0.00042 -0.00071
Br33 0.00091 -0.00082 -0.00082
Br34 0.00317 -0.00155 -0.00371
Br35 0.00261 -0.00012 -0.00130
Br36 -0.00003 -0.00057 0.00101
Pd1 0.00167 -0.00083 -0.00135
Pd2 0.01479 0.01708 -0.00247
Hg1 0.00045 0.00004 0.00275
Hg2 0.00165 -0.00014 -0.00053
Hg3 0.00076 0.00088 -0.00077
Hg4 -0.00091 0.00094 -0.00162
Hg5 0.00129 0.00045 0.00413
Hg6 0.00134 0.00003 0.00000

Br24 moved by -0.01500 0.00003 0.00001
Na1 -0.00045 0.00049 0.00045
Na2 -0.00035 -0.00007 0.00092
Na3 0.00123 -0.00335 0.00346
Na4 -0.00346 -0.00010 0.00165
Na5 -0.00087 -0.00075 -0.00010
Na6 -0.00037 0.00001 -0.00030
Na7 0.00007 0.00002 0.00072
Na8 0.00065 0.00053 -0.00076
Na9 -0.00550 -0.00183 -0.00038
Ca1 -0.00079 0.00119 -0.00050
Cu1 0.00046 -0.00079 0.00065
Cu2 -0.01131 0.00853 -0.00236
Cu3 0.00144 0.00125 -0.00025
Cu4 -0.00016 -0.00317 0.00710
Cu5 -0.00062 -0.00086 0.00043
Cu6 -0.02146 0.01247 0.03087
Cu7 -0.02027 0.01496 0.00175
Cu8 0.00116 -0.00371 0.00022
Cu9 -0.00097 -0.00041 0.00052
Br1 -0.00019 -0.00285 -0.00371
Br2 -0.00151 0.00022 0.00035
Br3 0.00989 -0.05377 -0.01733
Br4 0.00079 0.00003 0.00006
Br5 -0.00600 0.00476 -0.00551
Br6 0.00014 0.00048 0.00146
Br7 -0.00012 0.00036 0.00082
Br8 0.00003 -0.00094 -0.00003
Br9 0.00087 -0.00064 -0.00010
Br10 0.00277 0.00026 -0.00047
Br11 -0.01733 0.02469 -0.02215
Br12 0.00427 0.00134 -0.00909
Br13 -0.00463 -0.01098 -0.00341
Br14 -0.00160 -0.00432 -0.00027
Br15 0.00027 0.00126 0.00210
Br16 -0.00154 0.00189 0.00042
Br17 0.00111 -0.00240 0.00071
Br18 -0.00321 -0.00467 0.00247
Br19 0.00010 -0.00022 0.00047
Br20 -0.00230 0.00455 -0.00077
Br21 -0.00135 0.00000 -0.00046
Br22 0.01031 0.01240 0.01290
Br23 -0.00031 -0.00071 0.00037
Br24 0.05675 -0.01218 0.00272
Br25 -0.00125 0.00189 -0.00374
Br26 -0.00156 -0.00153 0.00145
Br27 0.00057 -0.00026 0.00042
Br28 -0.00103 0.00088 -0.00322
Br29 -0.00222 -0.00294 -0.00038
Br30 0.00004 0.00010 -0.00060
Br31 0.00076 0.00105 -0.00010
Br32 -0.00102 -0.00062 -0.00097
Br33 0.00053 -0.00064 -0.00082
Br34 -0.00459 0.00055 0.00202
Br35 0.00296 0.00011 -0.00125
Br36 -0.00138 -0.00021 0.00095
Pd1 0.00193 -0.00092 -0.00126
Pd2 0.01475 0.01702 -0.00242
Hg1 -0.00232 0.00073 -0.00068
Hg2 0.00191 -0.00078 0.00100
Hg3 0.00181 0.00204 -0.00077
Hg4 0.00066 0.00182 -0.00183
Hg5 0.00508 -0.00186 0.00412
Hg6 -0.00129 0.00057 0.00244

Br24 moved by -0.00518 0.01408 0.00001
Na1 -0.00056 0.00116 -0.00002
Na2 -0.00040 0.00010 0.00040
Na3 0.00134 -0.00376 0.00401
Na4 -0.00343 -0.00035 0.00123
Na5 -0.00086 -0.00066 -0.00027
Na6 0.00009 -0.00068 -0.00098
Na7 0.00023 0.00022 0.00064
Na8 0.00089 0.00037 -0.00034
Na9 0.00087 0.00133 -0.00062
Ca1 -0.00134 -0.00052 -0.00069
Cu1 0.00006 -0.00062 0.00081
Cu2 -0.01133 0.00853 -0.00240
Cu3 0.00118 0.00113 0.00022
Cu4 -0.00259 -0.00154 0.00290
Cu5 0.00008 -0.00227 0.00041
Cu6 -0.02124 0.01266 0.03060
Cu7 -0.01920 0.01332 0.00046
Cu8 0.00764 0.02268 0.00064
Cu9 -0.00084 -0.00046 0.00054
Br1 0.00418 0.00468 0.00579
Br2 -0.00158 0.00019 0.00040
Br3 0.00987 -0.05393 -0.01725
Br4 0.00124 0.00063 -0.00037
Br5 -0.00437 0.00419 -0.00372
Br6 0.00007 0.00052 0.00153
Br7 -0.00013 0.00022 0.00088
Br8 0.00023 -0.00103 -0.00011
Br9 0.00069 -0.00035 -0.00031
Br10 0.00284 0.00031 -0.00012
Br11 -0.01776 0.02380 -0.02394
Br12 0.00448 0.00138 -0.00913
Br13 -0.00464 -0.01098 -0.00341
Br14 -0.00191 -0.00377 -0.00018
Br15 0.00065 0.00141 0.00224
Br16 -0.00315 0.00829 0.00131
Br17 0.00116 -0.00243 0.00065
Br18 0.00148 0.00176 -0.00167
Br19 0.00057 0.00011 0.00072
Br20 -0.00475 0.01246 -0.00034
Br21 -0.00125 0.00000 -0.00062
Br22 0.01235 0.01101 0.01126
Br23 -0.00016 -0.00080 0.00037
Br24 0.03142 -0.07435 0.00362
Br25 -0.00017 0.00125 -0.00304
Br26 -0.00032 0.00344 -0.00216
Br27 0.00011 -0.00050 0.00016
Br28 -0.00089 0.00082 -0.00326
Br29 -0.00100 -0.00074 0.00100
Br30 -0.00018 0.00051 -0.00068
Br31 0.00052 0.00112 -0.00015
Br32 -0.00067 -0.00037 -0.00064
Br33 0.00060 -0.00023 -0.00068
Br34 -0.00330 -0.00019 0.00047
Br35 0.00277 0.00004 -0.00143
Br36 -0.00129 -0.00024 0.00086
Pd1 0.00197 -0.00096 -0.00125
Pd2 0.01469 0.01719 -0.00260
Hg1 -0.00110 0.00177 -0.00152
Hg2 0.00188 -0.00096 0.00110
Hg3 0.00087 0.00003 -0.00085
Hg4 -0.00021 0.00235 -0.00165
Hg5 0.00456 -0.00200 0.00378
Hg6 -0.00094 0.00370 0.00736

Br24 moved by 0.00518 -0.01408 -0.00001
Na1 -0.00035 -0.00062 -0.00016
Na2 -0.00053 -0.00085 0.00057
Na3 0.00127 -0.00310 0.00323
Na4 -0.00347 0.00007 0.00175
Na5 -0.00125 -0.00026 -0.00073
Na6 -0.00062 0.00036 -0.00023
Na7 -0.00102 0.00048 0.00093
Na8 0.00083 0.00079 -0.00080
Na9 0.00321 -0.00060 -0.00037
Ca1 0.00028 0.00246 -0.00026
Cu1 -0.00069 -0.00011 0.00047
Cu2 -0.01112 0.00865 -0.00206
Cu3 0.00039 0.00032 0.00041
Cu4 0.00357 0.00006 0.00848
Cu5 -0.00135 0.00257 0.00087
Cu6 -0.02007 0.01192 0.03121
Cu7 0.01197 -0.01357 0.00487
Cu8 -0.00704 -0.02557 -0.00296
Cu9 -0.00065 -0.00013 0.00058
Br1 -0.00201 -0.00440 -0.00586
Br2 -0.00113 0.00038 0.00048
Br3 0.00970 -0.05373 -0.01744
Br4 0.00083 -0.00015 0.00003
Br5 0.00647 0.00081 0.00430
Br6 0.00031 0.00050 0.00175
Br7 -0.00021 0.00078 0.00056
Br8 0.00047 -0.00061 -0.00008
Br9 0.00094 -0.00139 0.00014
Br10 0.00279 0.00027 -0.00055
Br11 -0.01907 0.02552 -0.01455
Br12 0.00531 0.00118 -0.01013
Br13 -0.00475 -0.01097 -0.00345
Br14 -0.00113 -0.00554 -0.00051
Br15 0.00090 0.00128 0.00232
Br16 0.00366 -0.00966 -0.00010
Br17 0.00088 -0.00227 0.00051
Br18 -0.00468 -0.00534 0.00272
Br19 -0.00006 -0.00045 0.00033
Br20 0.00463 -0.01221 -0.00086
Br21 -0.00142 -0.00022 0.00004
Br22 0.02609 0.00902 0.00294
Br23 0.00000 -0.00055 0.00041
Br24 -0.02971 0.07640 0.00037
Br25 0.00475 0.00084 -0.00009
Br26 -0.00200 -0.00257 0.00207
Br27 0.00031 -0.00038 0.00042
Br28 0.00050 0.00086 -0.00192
Br29 -0.00263 -0.00306 -0.00081
Br30 0.00016 -0.00052 -0.00064
Br31 0.00072 0.00066 -0.00018
Br32 -0.00119 -0.00067 -0.00105
Br33 0.00085 -0.00122 -0.00096
Br34 0.00182 -0.00075 -0.00208
Br35 0.00279 -0.00003 -0.00110
Br36 -0.00012 -0.00054 0.00110
Pd1 0.00163 -0.00079 -0.00136
Pd2 0.01485 0.01691 -0.00229
Hg1 -0.00079 -0.00097 0.00354
Hg2 0.00168 0.00004 -0.00061
Hg3 0.00170 0.00289 -0.00070
Hg4 -0.00004 0.00040 -0.00181
Hg5 0.00181 0.00060 0.00446
Hg6 0.00103 -0.00318 -0.00516

Br24 moved by -0.00391 -0.00588 0.01323
Na1 -0.00057 -0.00003 -0.00029
Na2 -0.00069 -0.00074 0.00053
Na3 0.00124 -0.00321 0.00318
Na4 -0.00343 -0.00012 0.00152
Na5 -0.00112 -0.00025 -0.00060
Na6 -0.00031 -0.00020 -0.00077
Na7 -0.00056 0.00020 0.00121
Na8 0.00076 0.00081 -0.00080
Na9 -0.00154 -0.00136 -0.00022
Ca1 -0.00039 0.00166 0.00016
Cu1 -0.00030 -0.00030 0.00069
Cu2 -0.01121 0.00852 -0.00236
Cu3 0.00099 0.00074 0.00002
Cu4 0.00303 -0.00147 0.00831
Cu5 -0.00065 0.00104 0.00082
Cu6 -0.02034 0.01205 0.03108
Cu7 -0.00150 -0.00292 0.00127
Cu8 -0.00275 -0.00856 -0.00557
Cu9 -0.00073 -0.00024 0.00052
Br1 0.00122 -0.00044 -0.00066
Br2 -0.00125 0.00033 0.00050
Br3 0.00977 -0.05379 -0.01727
Br4 0.00080 -0.00005 0.00023
Br5 0.00337 0.00246 0.00210
Br6 0.00068 0.00051 0.00191
Br7 -0.00010 0.00047 0.00066
Br8 0.00035 -0.00086 -0.00008
Br9 0.00077 -0.00109 -0.00006
Br10 0.00283 0.00041 -0.00027
Br11 -0.01784 0.02370 -0.00582
Br12 0.00468 0.00135 -0.00955
Br13 -0.00469 -0.01094 -0.00342
Br14 -0.00143 -0.00488 -0.00040
Br15 0.00044 0.00127 0.00191
Br16 0.00102 -0.00268 0.00007
Br17 0.00087 -0.00236 0.00057
Br18 -0.00473 -0.00609 0.00281
Br19 0.00003 -0.00033 0.00012
Br20 0.00178 -0.00542 -0.00128
Br21 -0.00184 -0.00046 0.00012
Br22 0.01425 0.01155 0.00923
Br23 -0.00018 -0.00067 0.00003
Br24 0.00880 0.02876 -0.02621
Br25 0.00366 0.00074 -0.00110
Br26 -0.00261 -0.00368 0.00205
Br27 0.00060 -0.00064 0.00202
Br28 -0.00004 0.00066 -0.00217
Br29 -0.00196 -0.00203 -0.00030
Br30 0.00012 -0.00018 -0.00070
Br31 0.00075 0.00078 -0.00021
Br32 -0.00099 -0.00045 -0.00064
Br33 0.00074 -0.00094 -0.00095
Br34 -0.00412 0.00044 0.00021
Br35 0.00285 -0.00006 -0.00133
Br36 -0.00087 -0.00040 0.00147
Pd1 0.00177 -0.00075 -0.00156
Pd2 0.01475 0.01697 -0.00251
Hg1 -0.00088 -0.00148 0.00547
Hg2 0.00145 0.00059 -0.00149
Hg3 0.00181 0.00246 -0.00059
Hg4 0.00027 0.00136 -0.00142
Hg5 0.00423 -0.00114 0.00452
Hg6 -0.00106 0.00136 0.00532

Br24 moved by 0.00391 0.00588 -0.01323
Na1 -0.00034 0.00058 0.00010
Na2 -0.00024 -0.00002 0.00044
Na3 0.00137 -0.00365 0.00406
Na4 -0.00347 -0.00017 0.00146
Na5 -0.00098 -0.00067 -0.00039
Na6 -0.00021 -0.00013 -0.00045
Na7 -0.00022 0.00051 0.00037
Na8 0.00096 0.00034 -0.00033
Na9 0.00571 0.00211 -0.00073
Ca1 -0.00065 0.00028 -0.00113
Cu1 -0.00034 -0.00042 0.00058
Cu2 -0.01123 0.00866 -0.00210
Cu3 0.00058 0.00071 0.00061
Cu4 -0.00202 -0.00007 0.00299
Cu5 -0.00067 -0.00076 0.00045
Cu6 -0.02097 0.01252 0.03075
Cu7 -0.00370 0.00128 0.00439
Cu8 0.00400 0.00747 0.00320
Cu9 -0.00077 -0.00036 0.00059
Br1 0.00109 0.00080 0.00075
Br2 -0.00147 0.00025 0.00038
Br3 0.00980 -0.05386 -0.01741
Br4 0.00127 0.00053 -0.00058
Br5 -0.00114 0.00251 -0.00144
Br6 -0.00029 0.00050 0.00137
Br7 -0.00024 0.00052 0.00079
Br8 0.00035 -0.00078 -0.00012
Br9 0.00087 -0.00065 -0.00010
Br10 0.00279 0.00017 -0.00040
Br11 -0.01895 0.02558 -0.03227
Br12 0.00511 0.00121 -0.00971
Br13 -0.00469 -0.01100 -0.00343
Br14 -0.00160 -0.00443 -0.00028
Br15 0.00111 0.00142 0.00266
Br16 -0.00041 0.00104 0.00112
Br17 0.00117 -0.00235 0.00058
Br18 0.00152 0.00248 -0.00176
Br19 0.00048 -0.00001 0.00094
Br20 -0.00203 0.00596 0.00002
Br21 -0.00083 0.00022 -0.00070
Br22 0.02423 0.00853 0.00491
Br23 0.00002 -0.00068 0.00075
Br24 -0.01008 -0.02722 0.02958
Br25 0.00088 0.00134 -0.00205
Br26 0.00033 0.00466 -0.00216
Br27 -0.00019 -0.00025 -0.00154
Br28 -0.00035 0.00102 -0.00301
Br29 -0.00169 -0.00178 0.00047
Br30 -0.00014 0.00018 -0.00061
Br31 0.00050 0.00099 -0.00013
Br32 -0.00087 -0.00058 -0.00104
Br33 0.00071 -0.00051 -0.00069
Br34 0.00264 -0.00143 -0.00179
Br35 0.00271 0.00006 -0.00121
Br36 -0.00054 -0.00038 0.00049
Pd1 0.00184 -0.00101 -0.00105
Pd2 0.01480 0.01713 -0.00238
Hg1 -0.00106 0.00234 -0.00350
Hg2 0.00210 -0.00150 0.00196
Hg3 0.00077 0.00046 -0.00096
Hg4 -0.00052 0.00139 -0.00203
Hg5 0.00214 -0.00025 0.00371
Hg6 0.00113 -0.00086 -0.00300

Br25 moved by 0.01500 -0.00003 -0.00001
Na1 -0.00054 0.00033 -0.00005
Na2 0.00197 -0.00316 -0.00236
Na3 0.00115 -0.00342 0.00368
Na4 -0.00343 0.00028 0.00124
Na5 0.00013 -0.00081 -0.00016
Na6 -0.00020 -0.00016 -0.00065
Na7 0.00093 0.00005 0.00060
Na8 0.00065 0.00042 -0.00067
Na9 0.00395 -0.00215 0.00207
Ca1 -0.00043 0.00189 0.00003
Cu1 -0.00062 -0.00058 0.00121
Cu2 -0.01151 0.00852 -0.00262
Cu3 0.00079 0.00070 0.00035
Cu4 0.02028 0.00520 0.00952
Cu5 -0.00117 -0.00148 0.00055
Cu6 -0.02161 0.01364 0.03007
Cu7 -0.00359 -0.00033 0.00289
Cu8 -0.00045 -0.00068 -0.00142
Cu9 -0.00057 -0.00033 0.00047
Br1 0.00153 0.00031 0.00018
Br2 -0.00150 0.00011 0.00061
Br3 0.00989 -0.05383 -0.01730
Br4 0.00118 0.00016 -0.00034
Br5 0.00170 0.00254 0.00066
Br6 -0.00064 0.00050 0.00163
Br7 -0.00032 0.00091 0.00037
Br8 0.00307 -0.00157 0.00189
Br9 0.00119 -0.00026 0.00044
Br10 0.00273 0.00014 -0.00043
Br11 -0.00603 0.02057 -0.02799
Br12 0.00558 0.00191 -0.00940
Br13 -0.00423 -0.01101 -0.00364
Br14 -0.00114 -0.00402 -0.00036
Br15 0.00186 0.00267 0.00158
Br16 0.00038 -0.00075 0.00062
Br17 0.00109 -0.00229 0.00060
Br18 -0.00013 -0.00204 0.00030
Br19 0.00033 -0.00024 0.00059
Br20 0.00353 0.00859 0.00350
Br21 -0.00083 0.00034 -0.00063
Br22 0.01995 0.01011 0.00706
Br23 0.00195 -0.00141 -0.00182
Br24 0.00307 -0.00081 0.00381
Br25 -0.04683 0.00066 -0.00159
Br26 -0.00127 0.00021 -0.00004
Br27 0.00021 -0.00045 0.00033
Br28 -0.00017 0.00087 -0.00271
Br29 -0.00174 -0.00323 0.00020
Br30 -0.00017 -0.00012 -0.00079
Br31 0.00064 0.00085 0.00002
Br32 -0.00097 -0.00049 -0.00095
Br33 0.00132 -0.00330 -0.00121
Br34 -0.00135 -0.00055 -0.00074
Br35 0.00273 -0.00002 -0.00115
Br36 -0.00077 -0.00026 0.00079
Pd1 0.00198 -0.00097 -0.00105
Pd2 0.01449 0.01698 -0.00230
Hg1 -0.00118 0.00073 0.00060
Hg2 0.00244 -0.00113 0.00151
Hg3 0.00090 0.00172 -0.00075
Hg4 -0.00247 0.00173 -0.00141
Hg5 0.00210 -0.00198 0.00400
Hg6 0.00019 0.00018 0.00058

Br25 moved by -0.01500 0.00003 0.00001
Na1 -0.00037 0.00021 -0.00014
Na2 -0.00287 0.00245 0.00337
Na3 0.00146 -0.00344 0.00355
Na4 -0.00348 -0.00057 0.00175
Na5 -0.00224 -0.00011 -0.00084
Na6 -0.00032 -0.00017 -0.00057
Na7 -0.00172 0.00067 0.00100
Na8 0.00107 0.00074 -0.00046
Na9 0.00018 0.00289 -0.00307
Ca1 -0.00063 0.00006 -0.00098
Cu1 -0.00001 -0.00015 0.00008
Cu2 -0.01094 0.00866 -0.00184
Cu3 0.00078 0.00075 0.00028
Cu4 -0.02193 -0.00743 0.00127
Cu5 -0.00015 0.00177 0.00071
Cu6 -0.01970 0.01092 0.03176
Cu7 -0.00162 -0.00129 0.00272
Cu8 0.00176 -0.00009 -0.00075
Cu9 -0.00092 -0.00026 0.00064
Br1 0.00076 0.00004 -0.00014
Br2 -0.00122 0.00047 0.00028
Br3 0.00968 -0.05382 -0.01738
Br4 0.00089 0.00032 -0.00001
Br5 0.00054 0.00246 -0.00001
Br6 0.00102 0.00051 0.00164
Br7 -0.00001 0.00006 0.00109
Br8 -0.00230 -0.00009 -0.00200
Br9 0.00044 -0.00148 -0.00061
Br10 0.00290 0.00045 -0.00025
Br11 -0.03108 0.02883 -0.01024
Br12 0.00421 0.00066 -0.00985
Br13 -0.00516 -0.01093 -0.00321
Br14 -0.00189 -0.00529 -0.00033
Br15 -0.00031 0.00004 0.00296
Br16 0.00022 -0.00087 0.00055
Br17 0.00095 -0.00241 0.00055
Br18 -0.00298 -0.00150 0.00071
Br19 0.00018 -0.00010 0.00046
Br20 -0.00382 -0.00812 -0.00479
Br21 -0.00184 -0.00057 0.00005
Br22 0.01858 0.00995 0.00708
Br23 -0.00206 0.00004 0.00251
Br24 -0.00406 0.00181 -0.00028
Br25 0.05397 0.00235 -0.00141
Br26 -0.00112 0.00061 0.00000
Br27 0.00021 -0.00044 0.00024
Br28 -0.00021 0.00081 -0.00247
Br29 -0.00190 -0.00058 -0.00003
Br30 0.00016 0.00011 -0.00052
Br31 0.00060 0.00094 -0.00037
Br32 -0.00089 -0.00054 -0.00073
Br33 0.00013 0.00183 -0.00044
Br34 -0.00020 -0.00042 -0.00082
Br35 0.00284 0.00000 -0.00139
Br36 -0.00064 -0.00051 0.00117
Pd1 0.00163 -0.00078 -0.00156
Pd2 0.01505 0.01712 -0.00259
Hg1 -0.00073 0.00006 0.00150
Hg2 0.00112 0.00022 -0.00103
Hg3 0.00167 0.00120 -0.00080
Hg4 0.00223 0.00103 -0.00204
Hg5 0.00426 0.00057 0.00424
Hg6 -0.00013 0.00039 0.00180

Br25 moved by -0.00518 0.01408 0.00001
Na1 -0.00037 0.00024 -0.00015
Na2 -0.00297 0.00496 0.00482
Na3 0.00142 -0.00351 0.00357
Na4 -0.00321 -0.00100 0.00155
Na5 -0.00272 0.00397 -0.00428
Na6 -0.00030 -0.00014 -0.00073
Na7 -0.00187 0.00489 0.00448
Na8 0.00079 0.00062 -0.00049
Na9 -0.00032 0.00641 -0.00537
Ca1 0.00013 -0.00100 -0.00049
Cu1 -0.00062 -0.00054 0.00123
Cu2 -0.01144 0.00854 -0.00264
Cu3 0.00082 0.00077 0.00028
Cu4 -0.00044 -0.00044 0.00344
Cu5 -0.00086 -0.00086 0.00057
Cu6 -0.02026 0.01186 0.03104
Cu7 -0.00219 -0.00124 0.00280
Cu8 0.00016 0.00060 -0.00121
Cu9 -0.00088 -0.00028 0.00047
Br1 0.00114 0.00002 0.00014
Br2 -0.00117 0.00049 0.00023
Br3 0.00969 -0.05379 -0.01731
Br4 0.00099 0.00046 -0.00019
Br5 0.00105 0.00257 0.00005
Br6 0.00046 0.00011 0.00174
Br7 0.00016 0.00112 -0.00017
Br8 -0.00121 -0.00081 -0.00125
Br9 0.00108 -0.00051 0.00012
Br10 0.00268 0.00044 -0.00007
Br11 -0.02294 0.02451 -0.01572
Br12 0.00572 0.00177 -0.00920
Br13 -0.00474 -0.01096 -0.00332
Br14 -0.00144 -0.00410 -0.00034
Br15 0.00213 0.00243 0.00143
Br16 0.00023 -0.00058 0.00061
Br17 0.00109 -0.00233 0.00061
Br18 -0.00200 -0.00159 0.00048
Br19 0.00019 0.00007 0.00051
Br20 0.00269 0.00452 0.00237
Br21 -0.00157 -0.00036 -0.00020
Br22 0.01911 0.00977 0.00704
Br23 -0.00147 -0.00059 0.00170
Br24 -0.00249 0.00084 0.00049
Br25 0.01880 -0.03346 -0.00291
Br26 -0.00146 0.00063 -0.00022
Br27 0.00022 -0.00050 0.00025
Br28 -0.00026 0.00084 -0.00279
Br29 -0.00342 0.00298 -0.00049
Br30 -0.00002 0.00033 -0.00040
Br31 0.00057 0.00100 -0.00030
Br32 -0.00093 -0.00052 -0.00078
Br33 -0.00137 0.00437 -0.00025
Br34 -0.00070 -0.00095 -0.00092
Br35 0.00271 0.00001 -0.00104
Br36 -0.00073 -0.00045 0.00108
Pd1 0.00189 -0.00102 -0.00114
Pd2 0.01494 0.01701 -0.00250
Hg1 -0.00072 0.00016 0.00133
Hg2 0.00154 0.00004 0.00000
Hg3 0.00140 0.00065 -0.00076
Hg4 0.00108 0.00204 -0.00179
Hg5 0.00213 -0.00118 0.00394
Hg6 0.00007 0.00068 0.00105

Br25 moved by 0.00518 -0.01408 -0.00001
Na1 -0.00055 0.00030 -0.00003
Na2 0.00192 -0.00547 -0.00352
Na3 0.00118 -0.00335 0.00367
Na4 -0.00370 0.00072 0.00143
Na5 0.00069 -0.00509 0.00357
Na6 -0.00022 -0.00018 -0.00048
Na7 0.00114 -0.00439 -0.00319
Na8 0.00093 0.00054 -0.00064
Na9 0.00431 -0.00540 0.00403
Ca1 -0.00118 0.00294 -0.00043
Cu1 -0.00002 -0.00018 0.00006
Cu2 -0.01101 0.00864 -0.00182
Cu3 0.00075 0.00068 0.00034
Cu4 0.00132 -0.00082 0.00765
Cu5 -0.00047 0.00113 0.00069
Cu6 -0.02105 0.01272 0.03077
Cu7 -0.00303 -0.00037 0.00281
Cu8 0.00117 -0.00136 -0.00095
Cu9 -0.00061 -0.00031 0.00064
Br1 0.00114 0.00034 -0.00010
Br2 -0.00155 0.00008 0.00065
Br3 0.00988 -0.05387 -0.01737
Br4 0.00108 0.00002 -0.00016
Br5 0.00119 0.00243 0.00060
Br6 -0.00009 0.00090 0.00152
Br7 -0.00050 -0.00013 0.00163
Br8 0.00192 -0.00082 0.00108
Br9 0.00055 -0.00123 -0.00028
Br10 0.00294 0.00014 -0.00060
Br11 -0.01387 0.02475 -0.02273
Br12 0.00407 0.00080 -0.01006
Br13 -0.00464 -0.01099 -0.00353
Br14 -0.00160 -0.00521 -0.00034
Br15 -0.00057 0.00028 0.00311
Br16 0.00037 -0.00104 0.00056
Br17 0.00095 -0.00237 0.00054
Br18 -0.00115 -0.00195 0.00053
Br19 0.00033 -0.00041 0.00054
Br20 -0.00298 -0.00392 -0.00362
Br21 -0.00109 0.00014 -0.00038
Br22 0.01941 0.01028 0.00710
Br23 0.00132 -0.00075 -0.00095
Br24 0.00159 0.00012 0.00310
Br25 -0.01434 0.03544 -0.00021
Br26 -0.00092 0.00019 0.00017
Br27 0.00020 -0.00038 0.00032
Br28 -0.00013 0.00084 -0.00239
Br29 -0.00026 -0.00668 0.00066
Br30 0.00000 -0.00033 -0.00092
Br31 0.00067 0.00079 -0.00005
Br32 -0.00094 -0.00052 -0.00090
Br33 0.00288 -0.00595 -0.00140
Br34 -0.00085 -0.00002 -0.00063
Br35 0.00286 -0.00003 -0.00150
Br36 -0.00068 -0.00032 0.00089
Pd1 0.00171 -0.00073 -0.00148
Pd2 0.01460 0.01710 -0.00240
Hg1 -0.00118 0.00062 0.00077
Hg2 0.00202 -0.00096 0.00048
Hg3 0.00116 0.00226 -0.00079
Hg4 -0.00131 0.00070 -0.00166
Hg5 0.00423 -0.00021 0.00430
Hg6 -0.00001 -0.00010 0.00133

Br25 moved by -0.00391 -0.00588 0.01323
Na1 -0.00053 0.00020 -0.00033
Na2 -0.00205 0.00189 0.00466
Na3 0.00141 -0.00338 0.00335
Na4 -0.00362 0.00001 0.00170
Na5 0.00036 -0.00543 0.00587
Na6 -0.00034 -0.00055 -0.00104
Na7 -0.00111 0.00180 0.00393
Na8 0.00108 0.00079 -0.00043
Na9 0.00390 -0.00491 0.00540
Ca1 -0.00070 0.00145 -0.00036
Cu1 0.00001 -0.00016 -0.00025
Cu2 -0.01117 0.00851 -0.00238
Cu3 0.00146 0.00115 -0.00024
Cu4 -0.00626 -0.00461 0.00565
Cu5 -0.00064 0.00033 0.00064
Cu6 -0.02003 0.01130 0.03158
Cu7 -0.00291 -0.00051 0.00289
Cu8 0.00096 -0.00071 -0.00078
Cu9 -0.00078 -0.00036 0.00043
Br1 0.00090 0.00019 0.00012
Br2 -0.00153 0.00008 0.00057
Br3 0.00973 -0.05380 -0.01739
Br4 0.00103 0.00016 -0.00026
Br5 0.00103 0.00240 0.00048
Br6 -0.00093 0.00054 0.00464
Br7 -0.00048 -0.00083 0.00195
Br8 0.00147 -0.00082 -0.00029
Br9 0.00065 -0.00116 0.00000
Br10 0.00280 0.00049 -0.00026
Br11 -0.02641 0.02815 -0.01555
Br12 0.00512 0.00144 -0.00966
Br13 -0.00491 -0.01094 -0.00331
Br14 -0.00155 -0.00491 -0.00049
Br15 -0.00130 -0.00058 0.00333
Br16 0.00036 -0.00089 0.00054
Br17 0.00101 -0.00233 0.00088
Br18 -0.00182 -0.00177 0.00035
Br19 0.00028 -0.00024 0.00042
Br20 -0.00071 -0.00105 -0.00254
Br21 -0.00129 -0.00019 -0.00003
Br22 0.01895 0.01021 0.00679
Br23 -0.00167 -0.00017 0.00097
Br24 0.00090 0.00018 0.00227
Br25 0.01573 0.01445 -0.03357
Br26 -0.00090 0.00025 0.00017
Br27 0.00043 -0.00058 0.00053
Br28 -0.00021 0.00047 -0.00192
Br29 -0.00124 -0.00331 -0.00040
Br30 0.00003 0.00012 -0.00056
Br31 0.00067 0.00080 0.00004
Br32 -0.00108 -0.00037 -0.00067
Br33 0.00135 -0.00191 -0.00162
Br34 0.00011 -0.00025 0.00295
Br35 0.00281 0.00030 -0.00097
Br36 -0.00078 -0.00041 0.00117
Pd1 0.00162 -0.00059 -0.00183
Pd2 0.01492 0.01704 -0.00246
Hg1 -0.00108 0.00066 0.00083
Hg2 0.00272 0.00035 -0.00104
Hg3 0.00128 0.00171 -0.00058
Hg4 0.00010 0.00108 -0.00020
Hg5 0.00395 -0.00039 0.00544
Hg6 -0.00112 -0.00037 0.00088

Br25 moved by 0.00391 0.00588 -0.01323
Na1 -0.00039 0.00034 0.00015
Na2 0.00109 -0.00254 -0.00363
Na3 0.00119 -0.00348 0.00389
Na4 -0.00329 -0.00030 0.00129
Na5 -0.00230 0.00414 -0.00648
Na6 -0.00018 0.00022 -0.00018
Na7 0.00033 -0.00119 -0.00240
Na8 0.00065 0.00037 -0.00070
Na9 -0.00001 0.00604 -0.00676
Ca1 -0.00035 0.00050 -0.00059
Cu1 -0.00065 -0.00056 0.00154
Cu2 -0.01128 0.00867 -0.00208
Cu3 0.00010 0.00030 0.00087
Cu4 0.00691 0.00331 0.00531
Cu5 -0.00069 -0.00006 0.00063
Cu6 -0.02127 0.01327 0.03024
Cu7 -0.00231 -0.00110 0.00272
Cu8 0.00036 -0.00006 -0.00138
Cu9 -0.00072 -0.00023 0.00068
Br1 0.00139 0.00017 -0.00008
Br2 -0.00119 0.00049 0.00031
Br3 0.00984 -0.05385 -0.01730
Br4 0.00104 0.00032 -0.00009
Br5 0.00122 0.00260 0.00018
Br6 0.00129 0.00048 -0.00129
Br7 0.00014 0.00179 -0.00047
Br8 -0.00077 -0.00081 0.00008
Br9 0.00099 -0.00057 -0.00017
Br10 0.00282 0.00009 -0.00042
Br11 -0.01051 0.02121 -0.02290
Br12 0.00466 0.00112 -0.00960
Br13 -0.00447 -0.01100 -0.00354
Br14 -0.00148 -0.00439 -0.00019
Br15 0.00290 0.00333 0.00120
Br16 0.00024 -0.00073 0.00064
Br17 0.00103 -0.00237 0.00027
Br18 -0.00133 -0.00177 0.00066
Br19 0.00023 -0.00010 0.00063
Br20 0.00047 0.00168 0.00131
Br21 -0.00137 -0.00003 -0.00055
Br22 0.01957 0.00983 0.00735
Br23 0.00153 -0.00119 -0.00021
Br24 -0.00178 0.00077 0.00134
Br25 -0.01103 -0.01250 0.03055
Br26 -0.00149 0.00057 -0.00021
Br27 -0.00002 -0.00030 0.00004
Br28 -0.00018 0.00121 -0.00325
Br29 -0.00241 -0.00050 0.00057
Br30 -0.00004 -0.00013 -0.00075
Br31 0.00057 0.00099 -0.00039
Br32 -0.00078 -0.00067 -0.00102
Br33 0.00009 0.00047 -0.00003
Br34 -0.00169 -0.00072 -0.00463
Br35 0.00276 -0.00032 -0.00158
Br36 -0.00063 -0.00037 0.00080
Pd1 0.00198 -0.00116 -0.00079
Pd2 0.01462 0.01707 -0.00244
Hg1 -0.00082 0.00012 0.00127
Hg2 0.00085 -0.00127 0.00152
Hg3 0.00130 0.00121 -0.00097
Hg4 -0.00035 0.00167 -0.00326
Hg5 0.00241 -0.00100 0.00278
Hg6 0.00119 0.00096 0.00149

Br26 moved by 0.01500 -0.00003 -0.00001
Na1 -0.00073 0.00022 -0.00001
Na2 -0.00053 -0.00002 0.00017
Na3 0.00332 -0.00645 0.00714
Na4 -0.00321 -0.00041 0.00116
Na5 -0.00114 -0.00053 -0.00067
Na6 -0.00060 -0.00015 -0.00068
Na7 -0.00031 0.00057 0.00071
Na8 0.00074 0.00069 -0.00044
Na9 0.00251 0.00047 0.00036
Ca1 0.00480 -0.00838 -0.00934
Cu1 -0.00056 -0.00144 0.00045
Cu2 -0.01114 0.00870 -0.00234
Cu3 0.00056 0.00121 0.00080
Cu4 0.00038 -0.00034 0.00558
Cu5 -0.00101 0.00010 0.00070
Cu6 -0.02048 0.01229 0.03099
Cu7 0.00035 0.00046 -0.00072
Cu8 0.00033 -0.00039 -0.00093
Cu9 -0.00084 -0.00005 0.00082
Br1 0.00162 0.00034 -0.00003
Br2 -0.00130 0.00027 0.00042
Br3 0.00961 -0.05369 -0.01742
Br4 0.00128 0.00030 -0.00013
Br5 -0.00513 0.00081 0.00181
Br6 0.00058 0.00069 0.00152
Br7 -0.00011 0.00043 0.00071
Br8 0.00044 -0.00069 0.00002
Br9 0.00108 -0.00075 -0.00017
Br10 0.00272 0.00029 -0.00019
Br11 -0.01844 0.02468 -0.01958
Br12 0.00518 0.00129 -0.00977
Br13 -0.00471 -0.01104 -0.00343
Br14 -0.00067 -0.00471 -0.00023
Br15 0.00174 0.00152 0.00334
Br16 0.00075 -0.00133 -0.00077
Br17 0.00110 -0.00242 0.00052
Br18 -0.00121 -0.00104 0.00060
Br19 0.00283 0.00286 0.00425
Br20 -0.00018 0.00042 -0.00063
Br21 -0.00104 -0.00020 -0.00123
Br22 0.02046 0.01017 0.00613
Br23 -0.00007 -0.00063 0.00068
Br24 -0.00009 0.00148 0.00071
Br25 0.00219 0.00072 -0.00140
Br26 -0.06500 -0.00192 -0.00547
Br27 0.00099 0.00297 0.00237
Br28 0.00484 -0.00007 -0.00482
Br29 -0.00207 -0.00167 0.00238
Br30 -0.00021 -0.00163 -0.00118
Br31 0.00510 -0.00168 0.00518
Br32 -0.00091 0.00005 -0.00158
Br33 0.00057 -0.00040 -0.00065
Br34 -0.00107 -0.00242 -0.00118
Br35 0.00265 -0.00009 -0.00158
Br36 -0.00075 -0.00030 0.00083
Pd1 0.00174 -0.00091 -0.00110
Pd2 0.01528 0.01684 -0.00199
Hg1 0.04350 0.01357 0.00790
Hg2 0.00111 -0.00089 0.00128
Hg3 0.00030 0.00132 -0.00266
Hg4 -0.00023 0.00090 -0.00223
Hg5 0.00209 -0.00049 0.00329
Hg6 0.00100 0.00050 0.00171

Br26 moved by -0.01500 0.00003 0.00001
Na1 -0.00018 0.00032 -0.00018
Na2 -0.00040 -0.00075 0.00080
Na3 -0.00068 -0.00040 0.00007
Na4 -0.00370 0.00012 0.00183
Na5 -0.00096 -0.00038 -0.00033
Na6 0.00008 -0.00018 -0.00054
Na7 -0.00049 0.00015 0.00087
Na8 0.00099 0.00046 -0.00069
Na9 0.00160 0.00019 -0.00129
Ca1 -0.00575 0.01031 0.00840
Cu1 -0.00010 0.00073 0.00083
Cu2 -0.01130 0.00848 -0.00212
Cu3 0.00101 0.00025 -0.00017
Cu4 0.00038 -0.00093 0.00548
Cu5 -0.00031 0.00018 0.00057
Cu6 -0.02083 0.01227 0.03082
Cu7 -0.00561 -0.00211 0.00641
Cu8 0.00100 -0.00038 -0.00123
Cu9 -0.00066 -0.00055 0.00028
Br1 0.00067 0.00002 0.00007
Br2 -0.00142 0.00031 0.00046
Br3 0.00996 -0.05396 -0.01726
Br4 0.00078 0.00017 -0.00022
Br5 0.00748 0.00422 -0.00121
Br6 -0.00021 0.00032 0.00176
Br7 -0.00023 0.00056 0.00074
Br8 0.00026 -0.00095 -0.00022
Br9 0.00055 -0.00099 0.00000
Br10 0.00291 0.00030 -0.00049
Br11 -0.01839 0.02463 -0.01887
Br12 0.00461 0.00127 -0.00949
Br13 -0.00467 -0.01091 -0.00342
Br14 -0.00237 -0.00460 -0.00045
Br15 -0.00017 0.00118 0.00124
Br16 -0.00018 -0.00024 0.00200
Br17 0.00093 -0.00229 0.00063
Br18 -0.00194 -0.00249 0.00041
Br19 -0.00230 -0.00314 -0.00316
Br20 -0.00008 0.00015 -0.00062
Br21 -0.00163 -0.00002 0.00066
Br22 0.01806 0.00987 0.00802
Br23 -0.00010 -0.00071 0.00009
Br24 -0.00079 -0.00056 0.00292
Br25 0.00235 0.00136 -0.00175
Br26 0.06523 0.00388 0.00614
Br27 -0.00057 -0.00391 -0.00186
Br28 -0.00504 0.00171 -0.00044
Br29 -0.00159 -0.00213 -0.00224
Br30 0.00021 0.00162 -0.00013
Br31 -0.00397 0.00358 -0.00570
Br32 -0.00096 -0.00108 -0.00010
Br33 0.00088 -0.00107 -0.00101
Br34 -0.00048 0.00144 -0.00040
Br35 0.00292 0.00007 -0.00097
Br36 -0.00066 -0.00048 0.00114
Pd1 0.00186 -0.00084 -0.00151
Pd2 0.01426 0.01726 -0.00290
Hg1 -0.04831 -0.01392 -0.00637
Hg2 0.00246 -0.00003 -0.00080
Hg3 0.00228 0.00161 0.00110
Hg4 -0.00001 0.00185 -0.00123
Hg5 0.00428 -0.00091 0.00494
Hg6 -0.00094 0.00008 0.00066

Br26 moved by -0.00518 0.01408 0.00001
Na1 -0.00086 0.00019 -0.00010
Na2 -0.00043 -0.00034 0.00054
Na3 -0.00079 0.00189 -0.00086
Na4 -0.00357 0.00007 0.00129
Na5 -0.00087 -0.00066 -0.00063
Na6 -0.00029 -0.00030 -0.00063
Na7 -0.00016 -0.00062 0.00057
Na8 0.00086 0.00053 -0.00060
Na9 0.00008 0.00466 -0.00525
Ca1 -0.00600 0.01832 0.01453
Cu1 -0.00007 -0.00016 0.00067
Cu2 -0.01120 0.00848 -0.00216
Cu3 0.00119 0.00065 -0.00010
Cu4 0.00057 -0.00105 0.00585
Cu5 -0.00041 -0.00012 0.00060
Cu6 -0.02073 0.01236 0.03100
Cu7 -0.00283 -0.00013 0.00272
Cu8 0.00060 -0.00132 -0.00114
Cu9 0.00049 -0.00029 0.00073
Br1 0.00119 0.00044 0.00011
Br2 -0.00137 0.00026 0.00057
Br3 0.00979 -0.05382 -0.01735
Br4 0.00106 0.00024 -0.00006
Br5 0.00106 0.00220 0.00041
Br6 0.00000 0.00041 0.00161
Br7 -0.00021 0.00047 0.00079
Br8 0.00041 -0.00073 -0.00014
Br9 0.00059 -0.00093 -0.00011
Br10 0.00293 0.00038 -0.00033
Br11 -0.01845 0.02465 -0.01963
Br12 0.00487 0.00126 -0.00967
Br13 -0.00463 -0.01092 -0.00356
Br14 -0.00163 -0.00476 -0.00022
Br15 0.00042 0.00120 0.00199
Br16 -0.00145 -0.00122 0.00150
Br17 0.00098 -0.00238 0.00062
Br18 -0.00123 -0.00135 0.00034
Br19 0.00182 0.00076 0.00170
Br20 -0.00041 0.00078 -0.00056
Br21 -0.00124 -0.00028 -0.00012
Br22 0.01929 0.00999 0.00700
Br23 -0.00002 -0.00056 0.00036
Br24 0.00124 0.00378 -0.00006
Br25 0.00211 0.00130 -0.00180
Br26 0.01845 -0.04058 -0.00614
Br27 0.00132 0.00284 0.00267
Br28 -0.00212 0.00082 -0.00178
Br29 -0.00145 -0.00313 -0.00031
Br30 -0.00344 0.00622 -0.00021
Br31 -0.00141 0.00169 -0.00234
Br32 -0.00070 -0.00029 -0.00118
Br33 0.00063 0.00079 0.00072
Br34 -0.00176 0.00270 -0.00070
Br35 0.00256 0.00045 -0.00123
Br36 -0.00078 -0.00034 0.00099
Pd1 0.00191 -0.00089 -0.00132
Pd2 0.01478 0.01702 -0.00234
Hg1 -0.00648 -0.00086 -0.00010
Hg2 0.00184 -0.00023 0.00025
Hg3 0.00107 0.00139 -0.00142
Hg4 -0.00039 0.00115 -0.00162
Hg5 0.00333 -0.00048 0.00447
Hg6 -0.00011 -0.00156 0.00120

Br26 moved by 0.00518 -0.01408 -0.00001
Na1 -0.00006 0.00035 -0.00008
Na2 -0.00050 -0.00041 0.00042
Na3 0.00334 -0.00856 0.00781
Na4 -0.00334 -0.00036 0.00170
Na5 -0.00124 -0.00026 -0.00037
Na6 -0.00023 -0.00002 -0.00059
Na7 -0.00063 0.00133 0.00100
Na8 0.00086 0.00063 -0.00053
Na9 0.00414 -0.00412 0.00457
Ca1 0.00483 -0.01580 -0.01464
Cu1 -0.00056 -0.00057 0.00060
Cu2 -0.01124 0.00870 -0.00230
Cu3 0.00037 0.00079 0.00073
Cu4 0.00019 -0.00023 0.00522
Cu5 -0.00092 0.00040 0.00067
Cu6 -0.02058 0.01221 0.03082
Cu7 -0.00236 -0.00147 0.00287
Cu8 0.00073 0.00056 -0.00101
Cu9 -0.00197 -0.00029 0.00038
Br1 0.00110 -0.00008 -0.00007
Br2 -0.00135 0.00032 0.00031
Br3 0.00978 -0.05383 -0.01734
Br4 0.00101 0.00024 -0.00029
Br5 0.00112 0.00278 0.00026
Br6 0.00037 0.00061 0.00166
Br7 -0.00013 0.00051 0.00066
Br8 0.00029 -0.00090 -0.00005
Br9 0.00104 -0.00081 -0.00006
Br10 0.00269 0.00021 -0.00035
Br11 -0.01839 0.02466 -0.01882
Br12 0.00492 0.00130 -0.00959
Br13 -0.00475 -0.01102 -0.00329
Br14 -0.00140 -0.00455 -0.00046
Br15 0.00114 0.00149 0.00258
Br16 0.00204 -0.00040 -0.00032
Br17 0.00105 -0.00233 0.00053
Br18 -0.00192 -0.00219 0.00067
Br19 -0.00130 -0.00109 -0.00064
Br20 0.00014 -0.00020 -0.00068
Br21 -0.00144 0.00005 -0.00045
Br22 0.01924 0.01006 0.00713
Br23 -0.00014 -0.00078 0.00042
Br24 -0.00217 -0.00286 0.00369
Br25 0.00243 0.00078 -0.00136
Br26 -0.02097 0.04078 0.00518
Br27 -0.00092 -0.00372 -0.00211
Br28 0.00176 0.00086 -0.00340
Br29 -0.00220 -0.00068 0.00047
Br30 0.00333 -0.00605 -0.00108
Br31 0.00266 0.00008 0.00201
Br32 -0.00116 -0.00074 -0.00051
Br33 0.00082 -0.00223 -0.00235
Br34 0.00025 -0.00379 -0.00088
Br35 0.00301 -0.00047 -0.00132
Br36 -0.00063 -0.00043 0.00097
Pd1 0.00169 -0.00086 -0.00129
Pd2 0.01476 0.01709 -0.00255
Hg1 0.00483 0.00165 0.00222
Hg2 0.00172 -0.00069 0.00023
Hg3 0.00150 0.00154 -0.00013
Hg4 0.00013 0.00160 -0.00184
Hg5 0.00302 -0.00092 0.00377
Hg6 0.00019 0.00214 0.00118

Br26 moved by -0.00391 -0.00588 0.01323
Na1 -0.00061 0.00020 -0.00001
Na2 -0.00051 0.00000 -0.00002
Na3 0.00316 -0.00759 0.00804
Na4 -0.00324 -0.00042 0.00097
Na5 -0.00104 -0.00053 -0.00084
Na6 -0.00018 -0.00008 -0.00049
Na7 -0.00044 0.00059 0.00124
Na8 0.00085 0.00025 -0.00097
Na9 0.00490 -0.00495 0.00670
Ca1 -0.00324 0.00929 0.01232
Cu1 -0.00033 -0.00020 0.00111
Cu2 -0.01134 0.00859 -0.00240
Cu3 0.00076 0.00052 0.00035
Cu4 0.00032 -0.00038 0.00523
Cu5 -0.00011 -0.00008 0.00085
Cu6 -0.02066 0.01235 0.03066
Cu7 -0.00333 -0.00129 0.00443
Cu8 0.00094 0.00061 -0.00096
Cu9 -0.00146 0.00012 0.00097
Br1 0.00102 0.00008 -0.00033
Br2 -0.00132 0.00033 0.00051
Br3 0.00980 -0.05406 -0.01710
Br4 0.00112 0.00041 0.00014
Br5 0.00180 0.00262 -0.00025
Br6 0.00041 0.00061 0.00174
Br7 -0.00033 0.00065 0.00088
Br8 0.00035 -0.00081 0.00015
Br9 0.00088 -0.00083 -0.00046
Br10 0.00277 0.00028 -0.00009
Br11 -0.01844 0.02447 -0.01854
Br12 0.00494 0.00128 -0.00940
Br13 -0.00475 -0.01106 -0.00330
Br14 -0.00194 -0.00459 -0.00027
Br15 0.00092 0.00139 0.00215
Br16 -0.00150 -0.00026 0.00126
Br17 0.00099 -0.00234 0.00055
Br18 -0.00187 -0.00210 0.00068
Br19 0.00016 -0.00038 -0.00077
Br20 -0.00006 -0.00012 -0.00073
Br21 -0.00281 0.00021 0.00298
Br22 0.01887 0.00987 0.00746
Br23 -0.00010 -0.00067 0.00028
Br24 -0.00263 -0.00386 0.00368
Br25 0.00235 0.00087 -0.00145
Br26 0.01171 0.01125 -0.03462
Br27 0.00030 0.00094 0.00027
Br28 -0.00278 0.00145 -0.00221
Br29 -0.00102 -0.00130 0.00382
Br30 0.00128 -0.00228 -0.00224
Br31 0.00325 -0.00092 0.00192
Br32 -0.00122 -0.00124 -0.00018
Br33 0.00064 0.00016 -0.00011
Br34 -0.00050 -0.00118 -0.00110
Br35 0.00284 -0.00011 -0.00131
Br36 -0.00064 -0.00045 0.00101
Pd1 0.00177 -0.00089 -0.00133
Pd2 0.01449 0.01730 -0.00283
Hg1 -0.01269 -0.00344 -0.00190
Hg2 0.00291 -0.00035 -0.00016
Hg3 0.00121 0.00108 -0.00042
Hg4 -0.00003 0.00140 -0.00188
Hg5 0.00337 -0.00065 0.00395
Hg6 0.00004 0.00025 0.00240

Br26 moved by 0.00391 0.00588 -0.01323
Na1 -0.00031 0.00034 -0.00018
Na2 -0.00042 -0.00076 0.00099
Na3 -0.00069 0.00109 -0.00116
Na4 -0.00366 0.00012 0.00201
Na5 -0.00107 -0.00040 -0.00016
Na6 -0.00034 -0.00025 -0.00073
Na7 -0.00036 0.00012 0.00034
Na8 0.00088 0.00091 -0.00015
Na9 -0.00058 0.00539 -0.00740
Ca1 0.00219 -0.00708 -0.01320
Cu1 -0.00031 -0.00053 0.00016
Cu2 -0.01110 0.00859 -0.00206
Cu3 0.00081 0.00093 0.00027
Cu4 0.00044 -0.00089 0.00584
Cu5 -0.00121 0.00036 0.00042
Cu6 -0.02065 0.01222 0.03116
Cu7 -0.00188 -0.00031 0.00117
Cu8 0.00039 -0.00136 -0.00119
Cu9 -0.00004 -0.00072 0.00014
Br1 0.00127 0.00028 0.00036
Br2 -0.00140 0.00025 0.00038
Br3 0.00976 -0.05359 -0.01758
Br4 0.00095 0.00007 -0.00048
Br5 0.00039 0.00236 0.00092
Br6 -0.00004 0.00041 0.00154
Br7 -0.00001 0.00034 0.00057
Br8 0.00035 -0.00082 -0.00034
Br9 0.00075 -0.00091 0.00029
Br10 0.00285 0.00031 -0.00058
Br11 -0.01839 0.02484 -0.01991
Br12 0.00485 0.00128 -0.00986
Br13 -0.00463 -0.01089 -0.00356
Br14 -0.00109 -0.00473 -0.00041
Br15 0.00063 0.00131 0.00241
Br16 0.00207 -0.00134 -0.00008
Br17 0.00105 -0.00237 0.00061
Br18 -0.00128 -0.00144 0.00033
Br19 0.00034 0.00003 0.00183
Br20 -0.00020 0.00069 -0.00052
Br21 0.00016 -0.00045 -0.00367
Br22 0.01965 0.01018 0.00668
Br23 -0.00006 -0.00067 0.00050
Br24 0.00168 0.00469 -0.00003
Br25 0.00219 0.00121 -0.00170
Br26 -0.01425 -0.01075 0.03468
Br27 0.00012 -0.00179 0.00033
Br28 0.00245 0.00022 -0.00297
Br29 -0.00261 -0.00249 -0.00358
Br30 -0.00130 0.00227 0.00093
Br31 -0.00201 0.00269 -0.00223
Br32 -0.00064 0.00022 -0.00153
Br33 0.00081 -0.00162 -0.00154
Br34 -0.00106 0.00022 -0.00048
Br35 0.00273 0.00010 -0.00123
Br36 -0.00077 -0.00032 0.00095
Pd1 0.00183 -0.00086 -0.00129
Pd2 0.01506 0.01680 -0.00206
Hg1 0.01091 0.00432 0.00384
Hg2 0.00063 -0.00057 0.00064
Hg3 0.00136 0.00184 -0.00114
Hg4 -0.00022 0.00134 -0.00158
Hg5 0.00299 -0.00074 0.00429
Hg6 0.00002 0.00031 -0.00001

Br27 moved by 0.01500 -0.00003 -0.00001
Na1 0.01333 0.00530 -0.00168
Na2 -0.00039 -0.00046 0.00038
Na3 0.00156 -0.00342 0.00376
Na4 -0.00344 -0.00020 0.00126
Na5 -0.00113 -0.00032 -0.00067
Na6 0.00003 -0.00018 -0.00071
Na7 -0.00058 0.00093 0.00024
Na8 0.00091 0.00054 -0.00045
Na9 0.00208 -0.00012 -0.00108
Ca1 -0.00032 0.00091 -0.00080
Cu1 -0.00094 0.00004 0.00070
Cu2 -0.01138 0.00893 -0.00186
Cu3 -0.00033 0.00035 0.00051
Cu4 0.00045 -0.00059 0.00550
Cu5 -0.00067 0.00028 0.00070
Cu6 -0.02056 0.01227 0.03097
Cu7 -0.00183 -0.00091 0.00323
Cu8 0.00139 -0.00037 -0.00130
Cu9 -0.00072 0.00038 0.00058
Br1 0.00100 0.00171 -0.00119
Br2 0.00082 0.00036 0.00127
Br3 0.00977 -0.05383 -0.01740
Br4 0.00113 0.00018 -0.00017
Br5 0.00420 0.00120 -0.00261
Br6 0.00026 0.00055 0.00162
Br7 -0.00019 0.00058 0.00058
Br8 0.00036 -0.00080 -0.00006
Br9 0.00086 -0.00108 -0.00009
Br10 0.00321 0.00085 0.00005
Br11 -0.01844 0.02474 -0.01926
Br12 0.00496 0.00129 -0.00989
Br13 -0.00465 -0.01094 -0.00347
Br14 -0.00152 -0.00470 -0.00035
Br15 0.00123 0.00135 0.00194
Br16 0.00012 -0.00099 0.00042
Br17 0.00263 -0.00220 0.00016
Br18 -0.00158 -0.00177 0.00048
Br19 0.00033 -0.00015 0.00055
Br20 -0.00028 0.00021 -0.00059
Br21 -0.00056 0.00071 -0.00076
Br22 0.01930 0.01007 0.00688
Br23 0.00019 -0.00061 0.00054
Br24 -0.00081 0.00024 0.00203
Br25 0.00227 0.00105 -0.00132
Br26 -0.00043 0.00188 0.00096
Br27 -0.03218 0.00692 0.00042
Br28 0.00006 0.00102 -0.00264
Br29 -0.00179 -0.00190 0.00018
Br30 -0.00001 -0.00023 -0.00064
Br31 0.00108 -0.00211 0.00038
Br32 -0.00092 -0.00050 -0.00082
Br33 0.00072 -0.00071 -0.00071
Br34 0.00511 -0.00105 0.00348
Br35 0.00336 -0.00287 -0.00182
Br36 -0.00027 -0.00046 0.00091
Pd1 0.00090 -0.00169 -0.00102
Pd2 0.01454 0.01700 -0.00238
Hg1 0.00134 -0.00424 -0.00335
Hg2 0.00154 -0.00053 0.00022
Hg3 0.00120 0.00153 -0.00080
Hg4 -0.00014 0.00128 -0.00188
Hg5 0.00310 -0.00061 0.00443
Hg6 0.00075 -0.00410 0.00643

Br27 moved by -0.01500 0.00003 0.00001
Na1 -0.01517 -0.00517 0.00157
Na2 -0.00054 -0.00030 0.00059
Na3 0.00104 -0.00343 0.00347
Na4 -0.00347 -0.00009 0.00173
Na5 -0.00098 -0.00061 -0.00032
Na6 -0.00055 -0.00015 -0.00052
Na7 -0.00021 -0.00022 0.00134
Na8 0.00081 0.00061 -0.00068
Na9 0.00201 0.00084 0.00010
Ca1 -0.00073 0.00104 -0.00013
Cu1 0.00032 -0.00077 0.00058
Cu2 -0.01107 0.00825 -0.00260
Cu3 0.00189 0.00109 0.00012
Cu4 0.00032 -0.00069 0.00557
Cu5 -0.00065 0.00001 0.00057
Cu6 -0.02075 0.01230 0.03085
Cu7 -0.00338 -0.00071 0.00238
Cu8 -0.00007 -0.00039 -0.00086
Cu9 -0.00077 -0.00097 0.00052
Br1 0.00131 -0.00136 0.00123
Br2 -0.00358 0.00022 -0.00041
Br3 0.00980 -0.05382 -0.01729
Br4 0.00094 0.00030 -0.00018
Br5 -0.00203 0.00383 0.00332
Br6 0.00011 0.00046 0.00166
Br7 -0.00015 0.00041 0.00087
Br8 0.00034 -0.00084 -0.00014
Br9 0.00078 -0.00066 -0.00007
Br10 0.00241 -0.00027 -0.00073
Br11 -0.01839 0.02457 -0.01919
Br12 0.00483 0.00127 -0.00937
Br13 -0.00473 -0.01100 -0.00339
Br14 -0.00151 -0.00461 -0.00033
Br15 0.00032 0.00134 0.00262
Br16 0.00048 -0.00063 0.00075
Br17 -0.00054 -0.00251 0.00097
Br18 -0.00156 -0.00177 0.00053
Br19 0.00017 -0.00019 0.00050
Br20 0.00001 0.00037 -0.00065
Br21 -0.00211 -0.00092 0.00017
Br22 0.01922 0.00998 0.00726
Br23 -0.00035 -0.00074 0.00023
Br24 -0.00009 0.00072 0.00156
Br25 0.00226 0.00103 -0.00184
Br26 -0.00198 -0.00106 -0.00101
Br27 0.03352 -0.00739 -0.00003
Br28 -0.00045 0.00067 -0.00253
Br29 -0.00186 -0.00191 -0.00001
Br30 -0.00001 0.00022 -0.00067
Br31 0.00017 0.00392 -0.00073
Br32 -0.00095 -0.00054 -0.00087
Br33 0.00073 -0.00074 -0.00093
Br34 -0.00656 0.00009 -0.00500
Br35 0.00222 0.00282 -0.00074
Br36 -0.00114 -0.00032 0.00106
Pd1 0.00270 -0.00005 -0.00160
Pd2 0.01500 0.01710 -0.00252
Hg1 -0.00314 0.00508 0.00548
Hg2 0.00203 -0.00039 0.00026
Hg3 0.00137 0.00139 -0.00074
Hg4 -0.00011 0.00147 -0.00158
Hg5 0.00326 -0.00078 0.00381
Hg6 -0.00083 0.00460 -0.00400

Br27 moved by -0.00518 0.01408 0.00001
Na1 -0.00038 0.00174 -0.00012
Na2 -0.00047 -0.00048 0.00033
Na3 0.00070 -0.00431 0.00396
Na4 -0.00348 0.00003 0.00133
Na5 -0.00090 -0.00049 -0.00036
Na6 -0.00053 -0.00121 -0.00088
Na7 -0.00015 -0.00032 0.00134
Na8 0.00079 0.00073 -0.00052
Na9 0.00175 0.00145 -0.00040
Ca1 -0.00037 -0.00033 -0.00161
Cu1 -0.00019 -0.00043 0.00035
Cu2 -0.01081 0.00821 -0.00294
Cu3 0.00153 0.00125 0.00047
Cu4 0.00045 -0.00060 0.00567
Cu5 -0.00049 -0.00020 0.00055
Cu6 -0.02075 0.01225 0.03071
Cu7 -0.00363 0.00006 0.00231
Cu8 0.00042 0.00024 0.00046
Cu9 -0.00053 -0.00202 0.00041
Br1 0.00433 0.00417 -0.00394
Br2 -0.00298 -0.00012 0.00011
Br3 0.00978 -0.05389 -0.01724
Br4 0.00095 0.00049 -0.00001
Br5 -0.00167 0.00273 0.00357
Br6 0.00005 0.00053 0.00171
Br7 -0.00002 0.00023 0.00083
Br8 0.00037 -0.00090 -0.00025
Br9 0.00065 -0.00035 0.00000
Br10 0.00356 0.00077 0.00007
Br11 -0.01838 0.02475 -0.01929
Br12 0.00477 0.00123 -0.00902
Br13 -0.00462 -0.01095 -0.00342
Br14 -0.00156 -0.00452 -0.00028
Br15 0.00045 0.00139 0.00279
Br16 0.00021 -0.00060 0.00101
Br17 -0.00025 -0.00250 0.00078
Br18 -0.00134 -0.00166 0.00013
Br19 0.00073 0.00029 0.00073
Br20 -0.00021 0.00043 -0.00083
Br21 -0.00011 0.00047 -0.00070
Br22 0.01912 0.00991 0.00745
Br23 -0.00029 -0.00083 0.00005
Br24 -0.00049 0.00044 0.00141
Br25 0.00226 0.00097 -0.00184
Br26 0.00183 0.00440 0.00406
Br27 0.01814 -0.04870 0.00647
Br28 -0.00023 0.00063 -0.00249
Br29 -0.00180 -0.00192 0.00051
Br30 -0.00026 0.00080 -0.00071
Br31 -0.00212 0.00961 -0.00213
Br32 -0.00087 -0.00021 -0.00068
Br33 0.00073 -0.00057 -0.00072
Br34 -0.00567 0.00007 -0.00556
Br35 0.00060 0.00631 -0.00003
Br36 -0.00094 -0.00047 0.00111
Pd1 0.00272 -0.00017 -0.00162
Pd2 0.01434 0.01722 -0.00230
Hg1 -0.00548 0.00980 0.01163
Hg2 0.00129 -0.00055 0.00016
Hg3 0.00130 0.00106 -0.00090
Hg4 -0.00024 0.00161 -0.00121
Hg5 0.00332 -0.00085 0.00330
Hg6 -0.00494 0.01387 -0.01377

Br27 moved by 0.00518 -0.01408 -0.00001
Na1 -0.00049 -0.00118 -0.00006
Na2 -0.00046 -0.00028 0.00064
Na3 0.00189 -0.00255 0.00328
Na4 -0.00343 -0.00032 0.00165
Na5 -0.00120 -0.00043 -0.00064
Na6 0.00002 0.00088 -0.00034
Na7 -0.00064 0.00103 0.00024
Na8 0.00094 0.00043 -0.00061
Na9 0.00234 -0.00072 -0.00059
Ca1 -0.00067 0.00227 0.00065
Cu1 -0.00044 -0.00030 0.00093
Cu2 -0.01165 0.00897 -0.00151
Cu3 0.00004 0.00019 0.00016
Cu4 0.00032 -0.00068 0.00540
Cu5 -0.00083 0.00048 0.00071
Cu6 -0.02055 0.01232 0.03111
Cu7 -0.00159 -0.00166 0.00330
Cu8 0.00091 -0.00101 -0.00262
Cu9 -0.00097 0.00143 0.00064
Br1 -0.00216 -0.00387 0.00403
Br2 0.00026 0.00069 0.00077
Br3 0.00978 -0.05376 -0.01744
Br4 0.00112 -0.00001 -0.00031
Br5 0.00382 0.00225 -0.00287
Br6 0.00032 0.00048 0.00157
Br7 -0.00032 0.00075 0.00062
Br8 0.00033 -0.00074 0.00006
Br9 0.00098 -0.00140 -0.00016
Br10 0.00206 -0.00018 -0.00075
Br11 -0.01846 0.02456 -0.01917
Br12 0.00502 0.00134 -0.01024
Br13 -0.00475 -0.01099 -0.00344
Br14 -0.00148 -0.00479 -0.00041
Br15 0.00110 0.00130 0.00177
Br16 0.00039 -0.00103 0.00016
Br17 0.00230 -0.00220 0.00036
Br18 -0.00180 -0.00188 0.00088
Br19 -0.00022 -0.00063 0.00033
Br20 -0.00006 0.00014 -0.00042
Br21 -0.00254 -0.00069 0.00012
Br22 0.01940 0.01014 0.00669
Br23 0.00012 -0.00051 0.00072
Br24 -0.00041 0.00052 0.00218
Br25 0.00227 0.00110 -0.00131
Br26 -0.00411 -0.00352 -0.00404
Br27 -0.01786 0.04779 -0.00824
Br28 -0.00016 0.00105 -0.00269
Br29 -0.00185 -0.00187 -0.00033
Br30 0.00025 -0.00081 -0.00059
Br31 0.00327 -0.00756 0.00172
Br32 -0.00100 -0.00082 -0.00100
Br33 0.00072 -0.00089 -0.00092
Br34 0.00422 -0.00100 0.00403
Br35 0.00505 -0.00652 -0.00256
Br36 -0.00046 -0.00031 0.00085
Pd1 0.00088 -0.00158 -0.00099
Pd2 0.01520 0.01688 -0.00260
Hg1 0.00324 -0.00817 -0.00851
Hg2 0.00227 -0.00036 0.00032
Hg3 0.00128 0.00186 -0.00067
Hg4 -0.00001 0.00114 -0.00225
Hg5 0.00304 -0.00055 0.00494
Hg6 0.00543 -0.01422 0.01744

Br27 moved by -0.00391 -0.00588 0.01323
Na1 -0.00999 -0.00394 0.00166
Na2 -0.00044 -0.00051 0.00033
Na3 0.00151 -0.00296 0.00382
Na4 -0.00375 -0.00034 0.00108
Na5 -0.00115 -0.00026 -0.00076
Na6 -0.00034 0.00011 0.00008
Na7 -0.00050 0.00075 0.00048
Na8 0.00116 0.00069 -0.00103
Na9 0.00207 -0.00008 -0.00060
Ca1 -0.00068 0.00106 -0.00051
Cu1 -0.00014 -0.00045 0.00073
Cu2 -0.01119 0.00844 -0.00227
Cu3 0.00090 0.00085 0.00039
Cu4 0.00034 -0.00069 0.00526
Cu5 -0.00061 0.00027 0.00053
Cu6 -0.02072 0.01224 0.03081
Cu7 -0.00292 -0.00105 0.00319
Cu8 0.00057 -0.00066 -0.00182
Cu9 -0.00093 0.00003 0.00169
Br1 -0.00236 -0.00538 0.00361
Br2 0.00009 0.00058 0.00051
Br3 0.00976 -0.05376 -0.01736
Br4 0.00053 0.00010 0.00243
Br5 -0.00106 0.00333 0.00150
Br6 0.00043 0.00063 0.00154
Br7 -0.00026 0.00077 0.00062
Br8 0.00028 -0.00079 0.00020
Br9 0.00106 -0.00095 -0.00030
Br10 0.00330 0.00058 -0.00039
Br11 -0.01844 0.02453 -0.01848
Br12 0.00488 0.00129 -0.00945
Br13 -0.00464 -0.01093 -0.00344
Br14 -0.00193 -0.00444 -0.00025
Br15 0.00064 0.00144 0.00254
Br16 0.00037 -0.00077 0.00062
Br17 0.00031 -0.00263 0.00060
Br18 -0.00201 -0.00234 0.00108
Br19 0.00006 -0.00032 0.00116
Br20 -0.00003 0.00012 -0.00050
Br21 -0.00369 -0.00132 0.00005
Br22 0.01919 0.01002 0.00723
Br23 -0.00004 -0.00072 0.00081
Br24 -0.00040 0.00043 0.00356
Br25 0.00231 0.00105 -0.00132
Br26 -0.00088 0.00108 -0.00030
Br27 0.00586 0.02448 -0.04948
Br28 -0.00037 0.00100 -0.00314
Br29 -0.00173 -0.00165 0.00023
Br30 -0.00006 -0.00024 -0.00088
Br31 0.00173 -0.00192 -0.00018
Br32 -0.00102 -0.00082 -0.00108
Br33 0.00088 -0.00086 -0.00062
Br34 0.00277 -0.00133 0.00202
Br35 0.00322 -0.00120 -0.00164
Br36 -0.00058 -0.00033 0.00075
Pd1 0.00164 -0.00120 -0.00066
Pd2 0.01445 0.01703 -0.00237
Hg1 -0.00550 0.01243 0.01215
Hg2 0.00283 -0.00041 0.00070
Hg3 0.00213 0.00189 -0.00242
Hg4 -0.00004 0.00144 -0.00246
Hg5 0.00319 -0.00092 0.00369
Hg6 0.00994 -0.02253 0.02609

Br27 moved by 0.00391 0.00588 -0.01323
Na1 0.00889 0.00443 -0.00192
Na2 -0.00049 -0.00025 0.00064
Na3 0.00110 -0.00390 0.00341
Na4 -0.00315 0.00005 0.00191
Na5 -0.00096 -0.00066 -0.00024
Na6 -0.00019 -0.00044 -0.00130
Na7 -0.00028 -0.00004 0.00110
Na8 0.00056 0.00046 -0.00010
Na9 0.00202 0.00080 -0.00038
Ca1 -0.00037 0.00089 -0.00042
Cu1 -0.00049 -0.00028 0.00055
Cu2 -0.01125 0.00875 -0.00220
Cu3 0.00067 0.00060 0.00024
Cu4 0.00042 -0.00058 0.00582
Cu5 -0.00072 0.00001 0.00073
Cu6 -0.02058 0.01233 0.03101
Cu7 -0.00230 -0.00057 0.00244
Cu8 0.00073 -0.00012 -0.00030
Cu9 -0.00057 -0.00063 -0.00059
Br1 0.00451 0.00559 -0.00349
Br2 -0.00280 -0.00001 0.00039
Br3 0.00980 -0.05390 -0.01733
Br4 0.00155 0.00038 -0.00287
Br5 0.00326 0.00168 -0.00084
Br6 -0.00005 0.00039 0.00174
Br7 -0.00008 0.00021 0.00083
Br8 0.00042 -0.00085 -0.00040
Br9 0.00057 -0.00079 0.00013
Br10 0.00232 0.00001 -0.00028
Br11 -0.01839 0.02478 -0.01997
Br12 0.00491 0.00127 -0.00982
Br13 -0.00474 -0.01102 -0.00341
Br14 -0.00109 -0.00488 -0.00043
Br15 0.00091 0.00125 0.00202
Br16 0.00023 -0.00085 0.00054
Br17 0.00174 -0.00207 0.00055
Br18 -0.00113 -0.00120 -0.00007
Br19 0.00045 -0.00003 -0.00013
Br20 -0.00023 0.00045 -0.00075
Br21 0.00109 0.00114 -0.00064
Br22 0.01934 0.01003 0.00691
Br23 -0.00012 -0.00062 -0.00004
Br24 -0.00050 0.00053 0.00009
Br25 0.00223 0.00103 -0.00183
Br26 -0.00151 -0.00028 0.00024
Br27 -0.00604 -0.02413 0.04890
Br28 -0.00001 0.00068 -0.00203
Br29 -0.00192 -0.00216 -0.00006
Br30 0.00004 0.00023 -0.00044
Br31 -0.00049 0.00369 -0.00013
Br32 -0.00084 -0.00021 -0.00060
Br33 0.00056 -0.00059 -0.00102
Br34 -0.00426 0.00036 -0.00359
Br35 0.00235 0.00118 -0.00089
Br36 -0.00083 -0.00044 0.00122
Pd1 0.00196 -0.00056 -0.00195
Pd2 0.01509 0.01707 -0.00252
Hg1 0.00359 -0.01134 -0.01005
Hg2 0.00071 -0.00051 -0.00023
Hg3 0.00042 0.00102 0.00089
Hg4 -0.00020 0.00130 -0.00100
Hg5 0.00317 -0.00046 0.00455
Hg6 -0.00904 0.02175 -0.02258

Br28 moved by 0.01500 -0.00003 -0.00001
Na1 -0.00066 0.00040 -0.00001
Na2 -0.00034 -0.00039 0.00053
Na3 0.00105 -0.00302 0.00388
Na4 -0.00350 -0.00009 0.00158
Na5 -0.00107 -0.00048 -0.00040
Na6 -0.00022 -0.00033 -0.00053
Na7 -0.00027 0.00023 0.00098
Na8 0.00101 0.00022 -0.00108
Na9 0.00208 0.00038 -0.00020
Ca1 -0.00050 0.00123 -0.00016
Cu1 0.02727 0.00722 0.02174
Cu2 -0.01143 0.00830 -0.00220
Cu3 0.00195 0.00989 0.00353
Cu4 0.00043 -0.00066 0.00540
Cu5 -0.00091 0.00008 0.00023
Cu6 -0.02074 0.01237 0.03087
Cu7 -0.00310 -0.00087 0.00198
Cu8 0.00073 -0.00035 -0.00123
Cu9 -0.00110 -0.00040 0.00083
Br1 0.00115 0.00013 0.00003
Br2 -0.00068 0.00010 -0.00001
Br3 0.00980 -0.05386 -0.01733
Br4 0.00111 0.00032 -0.00005
Br5 0.00852 0.00038 0.00376
Br6 0.00085 0.00182 0.00036
Br7 -0.00032 0.00055 0.00075
Br8 0.00045 -0.00083 0.00008
Br9 0.00423 0.00257 0.00281
Br10 0.00280 0.00025 -0.00037
Br11 -0.01839 0.02450 -0.01899
Br12 0.00496 0.00137 -0.00904
Br13 -0.00470 -0.01093 -0.00344
Br14 -0.00147 -0.00439 -0.00027
Br15 0.00157 0.00139 0.00700
Br16 0.00059 -0.00099 0.00052
Br17 0.00107 -0.00100 0.00205
Br18 -0.00159 -0.00177 0.00060
Br19 0.00021 -0.00013 0.00060
Br20 0.00001 0.00077 -0.00057
Br21 0.00418 -0.00032 0.00341
Br22 0.01947 0.00991 0.00708
Br23 -0.00014 -0.00069 0.00041
Br24 0.00038 0.00005 0.00203
Br25 0.00229 0.00098 -0.00161
Br26 0.00366 0.00017 -0.00160
Br27 0.00047 -0.00038 0.00019
Br28 -0.05280 -0.01743 -0.03967
Br29 -0.00190 -0.00184 0.00003
Br30 0.00014 -0.00002 -0.00066
Br31 0.00101 0.00078 -0.00014
Br32 -0.00080 -0.00117 -0.00080
Br33 0.00074 -0.00075 -0.00087
Br34 0.00161 0.00294 -0.00318
Br35 0.00284 0.00020 -0.00108
Br36 0.00100 -0.00188 -0.00010
Pd1 0.00183 -0.00123 -0.00088
Pd2 0.01472 0.01717 -0.00248
Hg1 -0.00266 -0.00058 0.00107
Hg2 0.00046 -0.00162 0.00309
Hg3 0.00139 0.00137 -0.00093
Hg4 -0.00011 0.00146 -0.00193
Hg5 0.00219 -0.00110 0.00341
Hg6 -0.00082 -0.00001 0.00097

Br28 moved by -0.01500 0.00003 0.00001
Na1 -0.00026 0.00014 -0.00017
Na2 -0.00059 -0.00037 0.00043
Na3 0.00155 -0.00384 0.00336
Na4 -0.00341 -0.00020 0.00141
Na5 -0.00104 -0.00044 -0.00060
Na6 -0.00031 0.00000 -0.00069
Na7 -0.00052 0.00049 0.00060
Na8 0.00071 0.00094 -0.00005
Na9 0.00201 0.00034 -0.00078
Ca1 -0.00056 0.00071 -0.00078
Cu1 -0.02628 -0.00737 -0.01861
Cu2 -0.01102 0.00888 -0.00226
Cu3 -0.00019 -0.00834 -0.00289
Cu4 0.00034 -0.00061 0.00567
Cu5 -0.00041 0.00021 0.00103
Cu6 -0.02057 0.01220 0.03095
Cu7 -0.00212 -0.00074 0.00362
Cu8 0.00060 -0.00042 -0.00093
Cu9 -0.00039 -0.00019 0.00028
Br1 0.00114 0.00023 0.00001
Br2 -0.00202 0.00047 0.00088
Br3 0.00977 -0.05379 -0.01735
Br4 0.00096 0.00016 -0.00030
Br5 -0.00612 0.00453 -0.00304
Br6 -0.00050 -0.00081 0.00290
Br7 -0.00002 0.00044 0.00070
Br8 0.00025 -0.00080 -0.00027
Br9 -0.00255 -0.00423 -0.00294
Br10 0.00282 0.00033 -0.00031
Br11 -0.01844 0.02481 -0.01946
Br12 0.00483 0.00119 -0.01022
Br13 -0.00468 -0.01101 -0.00342
Br14 -0.00157 -0.00492 -0.00042
Br15 -0.00004 0.00130 -0.00246
Br16 0.00000 -0.00063 0.00065
Br17 0.00097 -0.00371 -0.00092
Br18 -0.00156 -0.00177 0.00041
Br19 0.00029 -0.00021 0.00045
Br20 -0.00027 -0.00020 -0.00067
Br21 -0.00694 0.00011 -0.00409
Br22 0.01905 0.01014 0.00706
Br23 -0.00002 -0.00065 0.00036
Br24 -0.00127 0.00091 0.00157
Br25 0.00225 0.00110 -0.00154
Br26 -0.00623 0.00067 0.00163
Br27 -0.00005 -0.00050 0.00039
Br28 0.05068 0.01841 0.03245
Br29 -0.00174 -0.00196 0.00014
Br30 -0.00015 0.00001 -0.00065
Br31 0.00023 0.00101 -0.00021
Br32 -0.00107 0.00014 -0.00088
Br33 0.00071 -0.00071 -0.00078
Br34 -0.00317 -0.00392 0.00162
Br35 0.00273 -0.00022 -0.00147
Br36 -0.00244 0.00112 0.00208
Pd1 0.00174 -0.00051 -0.00170
Pd2 0.01483 0.01693 -0.00241
Hg1 0.00077 0.00136 0.00104
Hg2 0.00319 0.00067 -0.00254
Hg3 0.00118 0.00155 -0.00062
Hg4 -0.00014 0.00129 -0.00153
Hg5 0.00418 -0.00030 0.00484
Hg6 0.00088 0.00059 0.00142

Br28 moved by -0.00518 0.01408 0.00001
Na1 -0.00006 0.00013 -0.00017
Na2 -0.00036 -0.00088 0.00099
Na3 0.00171 -0.00378 0.00331
Na4 -0.00333 -0.00028 0.00135
Na5 -0.00121 0.00016 -0.00018
Na6 -0.00046 -0.00108 -0.00085
Na7 -0.00022 0.00015 0.00105
Na8 0.00064 0.00111 -0.00017
Na9 0.00194 0.00055 -0.00026
Ca1 -0.00040 0.00088 -0.00063
Cu1 -0.00458 -0.00257 -0.00327
Cu2 -0.01152 0.00842 -0.00209
Cu3 0.01095 0.04553 0.00413
Cu4 0.00036 -0.00068 0.00581
Cu5 -0.00091 -0.00003 0.00005
Cu6 -0.02055 0.01198 0.03083
Cu7 -0.00233 -0.00066 0.00335
Cu8 0.00069 -0.00051 -0.00124
Cu9 -0.00116 -0.00050 0.00086
Br1 0.00103 0.00028 0.00015
Br2 -0.00224 0.00049 0.00105
Br3 0.00974 -0.05334 -0.01745
Br4 0.00099 0.00017 -0.00022
Br5 -0.00373 0.00389 -0.00115
Br6 0.00439 0.00367 -0.00219
Br7 -0.00006 0.00032 0.00054
Br8 0.00037 -0.00083 -0.00043
Br9 0.00355 0.00257 0.00105
Br10 0.00256 0.00048 -0.00022
Br11 -0.01859 0.02498 -0.01960
Br12 0.00520 0.00155 -0.00987
Br13 -0.00456 -0.01097 -0.00339
Br14 -0.00145 -0.00484 -0.00038
Br15 0.00062 0.00056 -0.00081
Br16 0.00030 -0.00087 0.00065
Br17 0.00263 0.00000 0.00090
Br18 -0.00146 -0.00167 0.00033
Br19 0.00031 -0.00025 0.00072
Br20 -0.00003 0.00075 -0.00070
Br21 -0.00644 -0.00101 -0.00308
Br22 0.01908 0.01016 0.00703
Br23 -0.00010 -0.00070 0.00024
Br24 -0.00077 0.00059 0.00151
Br25 0.00229 0.00107 -0.00195
Br26 -0.00375 0.00016 0.00081
Br27 0.00029 -0.00062 0.00047
Br28 0.00140 -0.07101 0.01110
Br29 -0.00178 -0.00196 0.00008
Br30 0.00002 0.00016 -0.00062
Br31 0.00052 0.00079 -0.00003
Br32 -0.00203 0.00211 -0.00178
Br33 0.00066 -0.00070 -0.00077
Br34 0.00401 0.00414 -0.00284
Br35 0.00299 0.00057 -0.00104
Br36 -0.00448 0.00739 0.00367
Pd1 -0.00018 0.00027 0.00059
Pd2 0.01515 0.01655 -0.00167
Hg1 0.00003 0.00148 0.00092
Hg2 0.00108 0.00340 -0.00750
Hg3 0.00107 0.00147 -0.00097
Hg4 -0.00016 0.00132 -0.00126
Hg5 0.00384 -0.00057 0.00482
Hg6 -0.00151 0.00006 0.00042

Br28 moved by 0.00518 -0.01408 -0.00001
Na1 -0.00086 0.00041 -0.00002
Na2 -0.00057 0.00012 -0.00002
Na3 0.00091 -0.00308 0.00392
Na4 -0.00358 -0.00001 0.00164
Na5 -0.00090 -0.00108 -0.00082
Na6 -0.00007 0.00073 -0.00037
Na7 -0.00057 0.00055 0.00054
Na8 0.00108 0.00006 -0.00096
Na9 0.00215 0.00018 -0.00072
Ca1 -0.00065 0.00106 -0.00031
Cu1 0.00376 0.00186 0.00448
Cu2 -0.01093 0.00876 -0.00237
Cu3 -0.01059 -0.04756 -0.00393
Cu4 0.00041 -0.00060 0.00526
Cu5 -0.00042 0.00032 0.00121
Cu6 -0.02075 0.01259 0.03099
Cu7 -0.00288 -0.00094 0.00226
Cu8 0.00064 -0.00026 -0.00092
Cu9 -0.00034 -0.00010 0.00025
Br1 0.00126 0.00008 -0.00011
Br2 -0.00046 0.00009 -0.00018
Br3 0.00982 -0.05430 -0.01724
Br4 0.00108 0.00030 -0.00013
Br5 0.00601 0.00111 0.00181
Br6 -0.00395 -0.00264 0.00542
Br7 -0.00028 0.00066 0.00091
Br8 0.00033 -0.00080 0.00024
Br9 -0.00192 -0.00432 -0.00122
Br10 0.00306 0.00011 -0.00045
Br11 -0.01824 0.02433 -0.01885
Br12 0.00459 0.00101 -0.00939
Br13 -0.00482 -0.01097 -0.00346
Br14 -0.00158 -0.00447 -0.00030
Br15 0.00091 0.00215 0.00527
Br16 0.00030 -0.00075 0.00052
Br17 -0.00063 -0.00473 0.00024
Br18 -0.00169 -0.00187 0.00068
Br19 0.00020 -0.00008 0.00033
Br20 -0.00023 -0.00018 -0.00055
Br21 0.00372 0.00076 0.00247
Br22 0.01944 0.00988 0.00712
Br23 -0.00006 -0.00065 0.00052
Br24 -0.00012 0.00036 0.00209
Br25 0.00225 0.00101 -0.00121
Br26 0.00133 0.00064 -0.00084
Br27 0.00013 -0.00028 0.00010
Br28 -0.00040 0.07637 -0.01528
Br29 -0.00187 -0.00184 0.00009
Br30 -0.00003 -0.00017 -0.00069
Br31 0.00072 0.00100 -0.00032
Br32 0.00013 -0.00307 0.00006
Br33 0.00078 -0.00075 -0.00087
Br34 -0.00564 -0.00515 0.00130
Br35 0.00258 -0.00058 -0.00151
Br36 0.00320 -0.00837 -0.00179
Pd1 0.00380 -0.00203 -0.00322
Pd2 0.01439 0.01756 -0.00319
Hg1 -0.00192 -0.00069 0.00118
Hg2 0.00247 -0.00428 0.00769
Hg3 0.00150 0.00145 -0.00058
Hg4 -0.00009 0.00143 -0.00219
Hg5 0.00253 -0.00082 0.00342
Hg6 0.00156 0.00051 0.00195

Br28 moved by -0.00391 -0.00588 0.01323
Na1 -0.00040 0.00038 0.00025
Na2 -0.00051 0.00046 -0.00056
Na3 0.00080 -0.00297 0.00443
Na4 -0.00337 -0.00021 0.00125
Na5 -0.00064 -0.00103 -0.00136
Na6 -0.00011 0.00063 0.00026
Na7 -0.00066 0.00060 0.00048
Na8 0.00090 -0.00017 -0.00153
Na9 0.00247 0.00038 -0.00095
Ca1 -0.00063 0.00070 -0.00061
Cu1 0.01038 0.00193 0.00650
Cu2 -0.01134 0.00848 -0.00235
Cu3 -0.00037 -0.01666 -0.00200
Cu4 0.00049 -0.00072 0.00504
Cu5 -0.00051 0.00006 0.00086
Cu6 -0.02104 0.01247 0.03071
Cu7 -0.00291 -0.00078 0.00259
Cu8 0.00070 -0.00021 -0.00087
Cu9 -0.00070 -0.00012 0.00075
Br1 0.00108 0.00010 -0.00024
Br2 -0.00156 0.00061 0.00062
Br3 0.00980 -0.05379 -0.01719
Br4 0.00104 0.00036 0.00022
Br5 0.00387 0.00262 0.00092
Br6 -0.00768 -0.00686 0.00758
Br7 -0.00045 0.00123 0.00158
Br8 0.00026 -0.00086 0.00053
Br9 0.00060 -0.00226 -0.00061
Br10 0.00305 0.00011 -0.00039
Br11 -0.01816 0.02433 -0.01837
Br12 0.00457 0.00113 -0.00796
Br13 -0.00468 -0.01100 -0.00345
Br14 -0.00151 -0.00368 0.00003
Br15 0.00337 0.00100 0.01890
Br16 0.00023 -0.00067 0.00070
Br17 0.00131 -0.00225 0.00169
Br18 -0.00173 -0.00182 0.00081
Br19 0.00021 -0.00021 0.00054
Br20 -0.00023 0.00005 -0.00034
Br21 0.00707 0.00047 0.00313
Br22 0.02027 0.00949 0.00727
Br23 -0.00008 -0.00068 0.00055
Br24 -0.00009 0.00018 0.00222
Br25 0.00215 0.00082 -0.00088
Br26 -0.00409 0.00066 0.00013
Br27 0.00002 -0.00032 -0.00028
Br28 -0.01138 0.03937 -0.05213
Br29 -0.00204 -0.00176 0.00030
Br30 0.00008 -0.00006 -0.00079
Br31 0.00063 0.00119 -0.00098
Br32 -0.00023 -0.00231 -0.00071
Br33 0.00069 -0.00063 -0.00057
Br34 -0.00646 -0.00571 0.00162
Br35 0.00266 -0.00052 -0.00161
Br36 -0.00013 -0.00224 -0.00069
Pd1 0.00187 0.00005 -0.00003
Pd2 0.01461 0.01713 -0.00283
Hg1 -0.00082 0.00005 0.00221
Hg2 0.00548 -0.00815 0.01605
Hg3 0.00167 0.00126 -0.00107
Hg4 0.00007 0.00163 -0.00244
Hg5 0.00024 -0.00184 0.00067
Hg6 0.00187 0.00057 0.00241

Br28 moved by 0.00391 0.00588 -0.01323
Na1 -0.00051 0.00016 -0.00044
Na2 -0.00040 -0.00123 0.00154
Na3 0.00181 -0.00390 0.00279
Na4 -0.00354 -0.00008 0.00174
Na5 -0.00147 0.00012 0.00036
Na6 -0.00041 -0.00096 -0.00150
Na7 -0.00014 0.00011 0.00110
Na8 0.00082 0.00134 0.00040
Na9 0.00163 0.00034 -0.00003
Ca1 -0.00042 0.00124 -0.00033
Cu1 -0.01068 -0.00252 -0.00520
Cu2 -0.01111 0.00869 -0.00212
Cu3 0.00194 0.01775 0.00232
Cu4 0.00028 -0.00056 0.00604
Cu5 -0.00081 0.00023 0.00042
Cu6 -0.02027 0.01210 0.03111
Cu7 -0.00230 -0.00083 0.00303
Cu8 0.00063 -0.00056 -0.00128
Cu9 -0.00079 -0.00047 0.00035
Br1 0.00120 0.00026 0.00028
Br2 -0.00114 -0.00004 0.00026
Br3 0.00976 -0.05386 -0.01750
Br4 0.00102 0.00012 -0.00057
Br5 -0.00166 0.00238 -0.00030
Br6 0.00827 0.00807 -0.00446
Br7 0.00011 -0.00025 -0.00015
Br8 0.00044 -0.00078 -0.00073
Br9 0.00100 0.00049 0.00041
Br10 0.00257 0.00047 -0.00028
Br11 -0.01867 0.02496 -0.02006
Br12 0.00523 0.00143 -0.01127
Br13 -0.00470 -0.01094 -0.00341
Br14 -0.00152 -0.00561 -0.00071
Br15 -0.00176 0.00170 -0.01400
Br16 0.00037 -0.00095 0.00047
Br17 0.00073 -0.00243 -0.00052
Br18 -0.00141 -0.00172 0.00020
Br19 0.00030 -0.00013 0.00050
Br20 -0.00004 0.00052 -0.00090
Br21 -0.00989 -0.00071 -0.00375
Br22 0.01828 0.01054 0.00688
Br23 -0.00009 -0.00066 0.00022
Br24 -0.00081 0.00078 0.00138
Br25 0.00239 0.00125 -0.00228
Br26 0.00166 0.00016 -0.00017
Br27 0.00039 -0.00056 0.00086
Br28 0.01115 -0.03826 0.04831
Br29 -0.00162 -0.00204 -0.00014
Br30 -0.00010 0.00005 -0.00052
Br31 0.00060 0.00060 0.00063
Br32 -0.00165 0.00130 -0.00097
Br33 0.00076 -0.00082 -0.00108
Br34 0.00484 0.00468 -0.00319
Br35 0.00291 0.00050 -0.00093
Br36 -0.00128 0.00149 0.00265
Pd1 0.00173 -0.00181 -0.00257
Pd2 0.01493 0.01697 -0.00206
Hg1 -0.00107 0.00074 -0.00011
Hg2 -0.00237 0.00787 -0.01677
Hg3 0.00091 0.00166 -0.00047
Hg4 -0.00032 0.00112 -0.00101
Hg5 0.00609 0.00043 0.00754
Hg6 -0.00180 0.00000 -0.00003

Br29 moved by 0.01500 -0.00003 -0.00001
Na1 -0.00041 0.00029 -0.00006
Na2 0.00020 -0.00156 0.00149
Na3 0.00134 -0.00346 0.00345
Na4 -0.00155 -0.00225 -0.00014
Na5 -0.00115 -0.00013 -0.00041
Na6 -0.00023 -0.00019 -0.00060
Na7 -0.00050 0.00079 0.00079
Na8 0.00047 0.00038 -0.00065
Na9 0.00322 -0.00195 -0.00240
Ca1 0.00472 -0.00466 0.00515
Cu1 -0.00069 -0.00061 0.00137
Cu2 -0.01153 0.00846 -0.00275
Cu3 0.00075 0.00079 0.00032
Cu4 0.00079 -0.00068 0.00555
Cu5 -0.00164 0.00075 0.00062
Cu6 -0.02107 0.01172 0.03116
Cu7 -0.00312 -0.00154 0.00263
Cu8 0.00042 -0.00074 -0.00093
Cu9 -0.00100 -0.00031 0.00038
Br1 0.00129 0.00030 0.00013
Br2 -0.00133 0.00022 0.00032
Br3 0.01178 -0.05361 -0.01916
Br4 0.00175 0.00238 0.00211
Br5 0.00159 0.00266 0.00033
Br6 0.00008 0.00047 0.00169
Br7 -0.00011 0.00045 0.00069
Br8 0.00031 -0.00087 -0.00023
Br9 0.00127 -0.00094 0.00023
Br10 0.00259 0.00034 -0.00053
Br11 -0.01845 0.02522 -0.01944
Br12 0.00614 0.00126 -0.00901
Br13 -0.00455 -0.01093 -0.00342
Br14 -0.00106 -0.00464 -0.00032
Br15 0.00360 0.00086 0.00075
Br16 0.00372 -0.00143 0.00177
Br17 0.00115 -0.00235 0.00060
Br18 -0.00117 -0.00110 0.00032
Br19 -0.00013 0.00138 -0.00212
Br20 -0.00004 0.00022 -0.00071
Br21 -0.00128 -0.00001 -0.00027
Br22 0.01982 0.00996 0.00691
Br23 -0.00013 -0.00078 0.00048
Br24 -0.00005 0.00149 0.00221
Br25 0.00234 -0.00062 -0.00163
Br26 -0.00143 0.00072 0.00096
Br27 0.00024 -0.00040 0.00042
Br28 -0.00028 0.00086 -0.00284
Br29 -0.01952 0.01135 -0.00314
Br30 0.00061 -0.00062 0.00028
Br31 0.00068 0.00096 -0.00013
Br32 -0.00109 -0.00027 -0.00105
Br33 0.00075 -0.00340 -0.00097
Br34 -0.00087 -0.00056 -0.00084
Br35 0.00279 -0.00005 -0.00102
Br36 -0.00068 -0.00042 0.00095
Pd1 0.00168 -0.00077 -0.00116
Pd2 0.01506 0.01656 -0.00182
Hg1 -0.00128 -0.00004 0.00055
Hg2 0.00189 -0.00059 0.00049
Hg3 0.00172 0.00027 -0.00043
Hg4 0.00008 0.00154 -0.00171
Hg5 0.00141 -0.00037 0.00383
Hg6 0.00008 0.00018 0.00098

Br29 moved by -0.01500 0.00003 0.00001
Na1 -0.00051 0.00025 -0.00012
Na2 -0.00115 0.00083 -0.00055
Na3 0.00126 -0.00340 0.00379
Na4 -0.00533 0.00200 0.00318
Na5 -0.00096 -0.00079 -0.00058
Na6 -0.00029 -0.00014 -0.00062
Na7 -0.00029 -0.00008 0.00078
Na8 0.00125 0.00078 -0.00048
Na9 0.00085 0.00267 0.00142
Ca1 -0.00574 0.00674 -0.00625
Cu1 0.00005 -0.00012 -0.00008
Cu2 -0.01092 0.00871 -0.00172
Cu3 0.00082 0.00066 0.00031
Cu4 -0.00002 -0.00060 0.00552
Cu5 0.00033 -0.00047 0.00064
Cu6 -0.02024 0.01286 0.03065
Cu7 -0.00210 -0.00007 0.00298
Cu8 0.00091 -0.00002 -0.00122
Cu9 -0.00050 -0.00028 0.00073
Br1 0.00099 0.00006 -0.00009
Br2 -0.00138 0.00035 0.00057
Br3 0.00773 -0.05403 -0.01548
Br4 0.00031 -0.00187 -0.00241
Br5 0.00066 0.00234 0.00033
Br6 0.00029 0.00054 0.00159
Br7 -0.00023 0.00053 0.00076
Br8 0.00039 -0.00077 0.00004
Br9 0.00036 -0.00080 -0.00040
Br10 0.00304 0.00025 -0.00016
Br11 -0.01838 0.02408 -0.01901
Br12 0.00367 0.00130 -0.01023
Br13 -0.00483 -0.01101 -0.00343
Br14 -0.00198 -0.00467 -0.00036
Br15 -0.00198 0.00182 0.00375
Br16 -0.00320 -0.00017 -0.00063
Br17 0.00088 -0.00235 0.00055
Br18 -0.00198 -0.00244 0.00069
Br19 0.00062 -0.00171 0.00313
Br20 -0.00023 0.00035 -0.00054
Br21 -0.00139 -0.00021 -0.00031
Br22 0.01871 0.01008 0.00724
Br23 -0.00003 -0.00057 0.00030
Br24 -0.00085 -0.00054 0.00138
Br25 0.00219 0.00270 -0.00153
Br26 -0.00094 0.00010 -0.00098
Br27 0.00018 -0.00048 0.00016
Br28 -0.00011 0.00082 -0.00234
Br29 0.01587 -0.01543 0.00344
Br30 -0.00062 0.00061 -0.00158
Br31 0.00056 0.00083 -0.00022
Br32 -0.00078 -0.00077 -0.00063
Br33 0.00071 0.00195 -0.00067
Br34 -0.00069 -0.00041 -0.00074
Br35 0.00278 0.00003 -0.00152
Br36 -0.00073 -0.00035 0.00102
Pd1 0.00193 -0.00098 -0.00145
Pd2 0.01448 0.01755 -0.00307
Hg1 -0.00063 0.00082 0.00155
Hg2 0.00167 -0.00033 -0.00001
Hg3 0.00090 0.00268 -0.00112
Hg4 -0.00033 0.00121 -0.00175
Hg5 0.00496 -0.00102 0.00440
Hg6 -0.00002 0.00040 0.00139

Br29 moved by -0.00518 0.01408 0.00001
Na1 -0.00048 0.00038 -0.00009
Na2 -0.00178 0.00484 -0.00362
Na3 0.00120 -0.00324 0.00394
Na4 -0.00618 0.00581 0.00558
Na5 -0.00054 -0.00149 -0.00069
Na6 -0.00031 -0.00019 -0.00036
Na7 0.00012 -0.00086 0.00081
Na8 0.00036 0.00029 -0.00062
Na9 -0.00023 0.00735 0.00521
Ca1 -0.00792 0.01608 -0.01300
Cu1 0.00000 -0.00001 -0.00008
Cu2 -0.01093 0.00877 -0.00161
Cu3 0.00084 0.00069 0.00020
Cu4 -0.00035 -0.00161 0.00524
Cu5 -0.00026 -0.00030 0.00069
Cu6 -0.02111 0.01274 0.03108
Cu7 -0.00281 0.00018 0.00284
Cu8 0.00050 -0.00106 -0.00101
Cu9 -0.00031 -0.00022 0.00093
Br1 0.00134 0.00040 0.00016
Br2 -0.00161 0.00028 0.00074
Br3 0.00895 -0.05439 -0.01665
Br4 0.00285 0.00195 0.00203
Br5 0.00085 0.00234 0.00044
Br6 0.00022 0.00065 0.00133
Br7 -0.00026 0.00064 0.00082
Br8 0.00029 -0.00051 0.00002
Br9 0.00061 -0.00088 -0.00028
Br10 0.00313 -0.00015 -0.00087
Br11 -0.01773 0.02571 -0.01977
Br12 0.00349 0.00102 -0.01022
Br13 -0.00476 -0.01102 -0.00350
Br14 -0.00124 -0.00531 -0.00027
Br15 -0.00167 0.00121 0.00342
Br16 -0.00203 -0.00131 -0.00012
Br17 0.00100 -0.00234 0.00060
Br18 -0.00106 -0.00084 0.00037
Br19 0.00216 0.00133 -0.00198
Br20 -0.00018 0.00071 -0.00048
Br21 -0.00102 0.00006 -0.00036
Br22 0.01900 0.01006 0.00718
Br23 -0.00008 -0.00032 0.00033
Br24 0.00040 0.00165 0.00249
Br25 0.00102 0.00593 -0.00148
Br26 -0.00088 -0.00085 -0.00015
Br27 0.00020 -0.00048 0.00051
Br28 -0.00011 0.00079 -0.00235
Br29 0.01692 -0.04999 0.00839
Br30 -0.00128 0.00115 -0.00260
Br31 0.00058 0.00073 -0.00026
Br32 -0.00084 -0.00051 -0.00103
Br33 -0.00118 0.00611 -0.00070
Br34 -0.00072 -0.00027 -0.00050
Br35 0.00274 0.00009 -0.00164
Br36 -0.00072 -0.00036 0.00092
Pd1 0.00200 -0.00090 -0.00127
Pd2 0.01442 0.01716 -0.00254
Hg1 -0.00077 0.00085 0.00103
Hg2 0.00152 -0.00071 0.00064
Hg3 -0.00002 0.00181 -0.00117
Hg4 -0.00019 0.00032 -0.00179
Hg5 0.00503 -0.00006 0.00430
Hg6 -0.00020 0.00007 0.00088

Br29 moved by 0.00518 -0.01408 -0.00001
Na1 -0.00044 0.00016 -0.00009
Na2 0.00091 -0.00588 0.00495
Na3 0.00140 -0.00362 0.00330
Na4 -0.00086 -0.00586 -0.00227
Na5 -0.00157 0.00057 -0.00032
Na6 -0.00020 -0.00014 -0.00086
Na7 -0.00092 0.00157 0.00079
Na8 0.00136 0.00087 -0.00051
Na9 0.00442 -0.00698 -0.00664
Ca1 0.00649 -0.01355 0.01121
Cu1 -0.00064 -0.00071 0.00136
Cu2 -0.01152 0.00841 -0.00285
Cu3 0.00073 0.00076 0.00043
Cu4 0.00113 0.00034 0.00584
Cu5 -0.00106 0.00059 0.00058
Cu6 -0.02020 0.01183 0.03074
Cu7 -0.00240 -0.00179 0.00277
Cu8 0.00083 0.00029 -0.00115
Cu9 -0.00118 -0.00037 0.00019
Br1 0.00094 -0.00005 -0.00012
Br2 -0.00110 0.00030 0.00014
Br3 0.01062 -0.05327 -0.01804
Br4 -0.00077 -0.00147 -0.00234
Br5 0.00139 0.00265 0.00021
Br6 0.00015 0.00036 0.00195
Br7 -0.00008 0.00034 0.00063
Br8 0.00041 -0.00113 -0.00021
Br9 0.00103 -0.00086 0.00011
Br10 0.00250 0.00074 0.00018
Br11 -0.01911 0.02359 -0.01868
Br12 0.00631 0.00155 -0.00903
Br13 -0.00462 -0.01093 -0.00335
Br14 -0.00180 -0.00400 -0.00041
Br15 0.00324 0.00149 0.00112
Br16 0.00262 -0.00031 0.00129
Br17 0.00103 -0.00237 0.00056
Br18 -0.00209 -0.00271 0.00064
Br19 -0.00163 -0.00168 0.00300
Br20 -0.00009 -0.00014 -0.00077
Br21 -0.00165 -0.00028 -0.00022
Br22 0.01952 0.00999 0.00696
Br23 -0.00008 -0.00103 0.00044
Br24 -0.00130 -0.00070 0.00110
Br25 0.00354 -0.00395 -0.00168
Br26 -0.00149 0.00166 0.00014
Br27 0.00021 -0.00040 0.00007
Br28 -0.00027 0.00089 -0.00283
Br29 -0.02029 0.04592 -0.00759
Br30 0.00125 -0.00115 0.00128
Br31 0.00066 0.00105 -0.00009
Br32 -0.00102 -0.00053 -0.00066
Br33 0.00259 -0.00741 -0.00095
Br34 -0.00083 -0.00070 -0.00108
Br35 0.00283 -0.00010 -0.00091
Br36 -0.00069 -0.00042 0.00105
Pd1 0.00161 -0.00085 -0.00134
Pd2 0.01512 0.01694 -0.00235
Hg1 -0.00115 -0.00008 0.00107
Hg2 0.00205 -0.00020 -0.00016
Hg3 0.00264 0.00118 -0.00039
Hg4 -0.00007 0.00242 -0.00166
Hg5 0.00133 -0.00134 0.00394
Hg6 0.00027 0.00050 0.00151

Br29 moved by -0.00391 -0.00588 0.01323
Na1 -0.00052 -0.00021 -0.00062
Na2 0.00085 -0.00634 0.00704
Na3 0.00142 -0.00305 0.00277
Na4 -0.00457 0.00087 0.00496
Na5 -0.00131 -0.00008 -0.00032
Na6 -0.00047 0.00017 -0.00129
Na7 -0.00060 0.00096 0.00111
Na8 0.00096 0.00068 -0.00037
Na9 0.00094 0.00402 0.00565
Ca1 0.00550 -0.01187 0.01558
Cu1 -0.00014 -0.00038 0.00033
Cu2 -0.01144 0.00850 -0.00286
Cu3 0.00092 0.00059 0.00015
Cu4 0.00059 -0.00013 0.00614
Cu5 -0.00089 0.00042 0.00072
Cu6 -0.01989 0.01262 0.03096
Cu7 -0.00256 -0.00124 0.00282
Cu8 0.00069 -0.00037 -0.00115
Cu9 -0.00114 -0.00028 0.00009
Br1 0.00104 0.00013 0.00025
Br2 -0.00142 0.00050 0.00049
Br3 0.00772 -0.05381 -0.01577
Br4 0.00192 0.00097 -0.00148
Br5 0.00074 0.00259 0.00045
Br6 0.00012 0.00018 0.00194
Br7 -0.00016 0.00042 0.00075
Br8 0.00040 -0.00094 -0.00027
Br9 0.00082 -0.00095 0.00010
Br10 0.00182 0.00035 0.00318
Br11 -0.01909 0.02311 -0.01890
Br12 0.00634 0.00149 -0.00933
Br13 -0.00472 -0.01113 -0.00329
Br14 -0.00166 -0.00439 -0.00068
Br15 -0.00108 0.00178 0.00276
Br16 0.00179 -0.00044 0.00049
Br17 0.00102 -0.00234 0.00064
Br18 -0.00195 -0.00244 0.00041
Br19 -0.00229 -0.00359 0.00365
Br20 -0.00009 0.00013 -0.00076
Br21 -0.00157 -0.00020 0.00006
Br22 0.01922 0.01007 0.00676
Br23 -0.00006 -0.00082 0.00019
Br24 -0.00055 0.00059 0.00152
Br25 0.00287 -0.00085 -0.00228
Br26 0.00081 0.00118 0.00409
Br27 0.00028 -0.00002 0.00050
Br28 -0.00024 0.00083 -0.00238
Br29 -0.00517 0.01901 -0.04636
Br30 0.00130 -0.00134 0.00134
Br31 0.00093 0.00079 0.00032
Br32 -0.00096 -0.00088 -0.00042
Br33 0.00147 -0.00271 -0.00237
Br34 -0.00075 -0.00036 -0.00080
Br35 0.00285 -0.00006 -0.00083
Br36 -0.00081 -0.00027 0.00116
Pd1 0.00183 -0.00099 -0.00147
Pd2 0.01550 0.01758 -0.00296
Hg1 -0.00256 -0.00041 0.00055
Hg2 0.00202 0.00010 -0.00049
Hg3 0.00149 0.00145 0.00189
Hg4 -0.00021 0.00180 -0.00137
Hg5 0.00262 -0.00108 0.00583
Hg6 0.00009 0.00008 0.00116

Br29 moved by 0.00391 0.00588 -0.01323
Na1 -0.00040 0.00074 0.00043
Na2 -0.00162 0.00509 -0.00562
Na3 0.00118 -0.00381 0.00447
Na4 -0.00238 -0.00104 -0.00188
Na5 -0.00080 -0.00084 -0.00068
Na6 -0.00006 -0.00049 0.00006
Na7 -0.00019 -0.00025 0.00046
Na8 0.00076 0.00048 -0.00076
Na9 0.00317 -0.00345 -0.00669
Ca1 -0.00714 0.01462 -0.01734
Cu1 -0.00049 -0.00035 0.00094
Cu2 -0.01101 0.00868 -0.00160
Cu3 0.00065 0.00086 0.00047
Cu4 0.00018 -0.00115 0.00494
Cu5 -0.00044 -0.00013 0.00055
Cu6 -0.02141 0.01195 0.03086
Cu7 -0.00265 -0.00037 0.00279
Cu8 0.00064 -0.00040 -0.00101
Cu9 -0.00035 -0.00032 0.00102
Br1 0.00125 0.00023 -0.00021
Br2 -0.00130 0.00008 0.00040
Br3 0.01181 -0.05383 -0.01889
Br4 0.00014 -0.00051 0.00112
Br5 0.00150 0.00241 0.00021
Br6 0.00025 0.00083 0.00133
Br7 -0.00018 0.00057 0.00069
Br8 0.00030 -0.00070 0.00007
Br9 0.00081 -0.00079 -0.00027
Br10 0.00379 0.00024 -0.00377
Br11 -0.01776 0.02617 -0.01954
Br12 0.00347 0.00107 -0.00993
Br13 -0.00466 -0.01082 -0.00356
Br14 -0.00138 -0.00492 0.00000
Br15 0.00265 0.00091 0.00179
Br16 -0.00117 -0.00119 0.00070
Br17 0.00101 -0.00237 0.00051
Br18 -0.00120 -0.00110 0.00060
Br19 0.00286 0.00334 -0.00268
Br20 -0.00018 0.00044 -0.00049
Br21 -0.00110 -0.00003 -0.00064
Br22 0.01930 0.00998 0.00738
Br23 -0.00010 -0.00053 0.00058
Br24 -0.00034 0.00039 0.00208
Br25 0.00167 0.00294 -0.00088
Br26 -0.00322 -0.00037 -0.00419
Br27 0.00013 -0.00087 0.00007
Br28 -0.00015 0.00085 -0.00279
Br29 0.00191 -0.02322 0.04691
Br30 -0.00132 0.00134 -0.00267
Br31 0.00031 0.00100 -0.00067
Br32 -0.00090 -0.00016 -0.00126
Br33 -0.00002 0.00123 0.00074
Br34 -0.00080 -0.00060 -0.00077
Br35 0.00272 0.00005 -0.00172
Br36 -0.00060 -0.00051 0.00081
Pd1 0.00178 -0.00076 -0.00115
Pd2 0.01405 0.01653 -0.00194
Hg1 0.00067 0.00119 0.00155
Hg2 0.00155 -0.00101 0.00096
Hg3 0.00113 0.00154 -0.00345
Hg4 -0.00004 0.00095 -0.00209
Hg5 0.00375 -0.00033 0.00242
Hg6 -0.00003 0.00050 0.00122

Br30 moved by 0.01500 -0.00003 -0.00001
Na1 -0.00057 0.00019 -0.00012
Na2 -0.00059 -0.00020 0.00023
Na3 0.00359 -0.00573 0.00129
Na4 -0.00338 -0.00005 0.00109
Na5 -0.00094 -0.00067 -0.00082
Na6 -0.00104 -0.00034 -0.00072
Na7 0.00053 -0.00104 0.00008
Na8 0.00073 0.00061 -0.00059
Na9 0.00184 0.00079 -0.00053
Ca1 0.00594 -0.00508 0.00731
Cu1 -0.00054 -0.00083 0.00069
Cu2 -0.01053 0.00876 -0.00300
Cu3 0.00092 0.00070 0.00033
Cu4 0.00051 -0.00008 0.00569
Cu5 -0.00053 0.00011 0.00068
Cu6 -0.02064 0.01227 0.03091
Cu7 -0.00273 -0.00106 0.00290
Cu8 0.00029 -0.00013 -0.00102
Cu9 0.02376 0.01169 0.00612
Br1 0.00149 0.00012 -0.00011
Br2 -0.00144 0.00025 0.00056
Br3 0.00972 -0.05373 -0.01733
Br4 0.00123 0.00031 -0.00009
Br5 0.00142 0.00264 0.00019
Br6 0.00041 0.00052 0.00162
Br7 -0.00021 0.00051 0.00077
Br8 0.00042 -0.00071 0.00002
Br9 0.00388 0.00049 0.00068
Br10 0.00283 0.00033 -0.00027
Br11 -0.01844 0.02458 -0.01920
Br12 0.00489 0.00126 -0.00935
Br13 -0.00463 -0.01100 -0.00362
Br14 -0.00113 -0.00488 -0.00013
Br15 0.00094 0.00138 0.00239
Br16 0.00008 0.00073 -0.00093
Br17 0.00095 -0.00240 0.00062
Br18 -0.00104 -0.00149 0.00044
Br19 0.00243 -0.00031 0.00242
Br20 0.00152 -0.00102 -0.00215
Br21 -0.00123 -0.00024 -0.00041
Br22 0.01935 0.01025 0.00708
Br23 0.00057 0.00009 0.00132
Br24 -0.00050 0.00028 0.00184
Br25 0.00211 0.00097 -0.00162
Br26 -0.00141 -0.00330 -0.00026
Br27 0.00021 -0.00071 0.00011
Br28 -0.00005 0.00092 -0.00241
Br29 -0.00121 -0.00302 0.00125
Br30 -0.05305 0.00094 -0.02383
Br31 0.00217 0.00583 0.00396
Br32 0.00032 -0.00050 -0.00208
Br33 0.00045 -0.00016 0.00083
Br34 -0.00092 -0.00123 -0.00101
Br35 0.01019 -0.00641 0.00678
Br36 -0.00086 -0.00024 0.00078
Pd1 0.00200 -0.00099 -0.00109
Pd2 0.01501 0.01673 -0.00197
Hg1 0.00073 0.00010 0.00209
Hg2 0.00140 -0.00007 0.00041
Hg3 0.00051 0.00103 -0.00219
Hg4 -0.00043 0.00115 -0.00250
Hg5 0.00335 -0.00053 0.00377
Hg6 -0.00060 0.00162 0.00213

Br30 moved by -0.01500 0.00003 0.00001
Na1 -0.00034 0.00035 -0.00006
Na2 -0.00034 -0.00055 0.00074
Na3 -0.00100 -0.00116 0.00590
Na4 -0.00353 -0.00024 0.00190
Na5 -0.00117 -0.00025 -0.00018
Na6 0.00051 0.00002 -0.00050
Na7 -0.00132 0.00169 0.00145
Na8 0.00100 0.00055 -0.00055
Na9 0.00225 -0.00007 -0.00045
Ca1 -0.00701 0.00688 -0.00809
Cu1 -0.00010 0.00011 0.00059
Cu2 -0.01192 0.00842 -0.00146
Cu3 0.00065 0.00075 0.00030
Cu4 0.00026 -0.00121 0.00538
Cu5 -0.00080 0.00017 0.00060
Cu6 -0.02066 0.01230 0.03091
Cu7 -0.00248 -0.00055 0.00271
Cu8 0.00104 -0.00064 -0.00113
Cu9 -0.02744 -0.01340 -0.00617
Br1 0.00080 0.00024 0.00014
Br2 -0.00127 0.00033 0.00033
Br3 0.00985 -0.05393 -0.01735
Br4 0.00084 0.00017 -0.00025
Br5 0.00083 0.00237 0.00046
Br6 -0.00003 0.00050 0.00165
Br7 -0.00013 0.00048 0.00069
Br8 0.00028 -0.00092 -0.00021
Br9 -0.00237 -0.00228 -0.00084
Br10 0.00279 0.00025 -0.00040
Br11 -0.01839 0.02473 -0.01925
Br12 0.00490 0.00130 -0.00991
Br13 -0.00475 -0.01095 -0.00323
Br14 -0.00190 -0.00443 -0.00055
Br15 0.00061 0.00131 0.00217
Br16 0.00052 -0.00236 0.00211
Br17 0.00109 -0.00231 0.00054
Br18 -0.00211 -0.00205 0.00057
Br19 -0.00187 -0.00004 -0.00132
Br20 -0.00183 0.00161 0.00095
Br21 -0.00144 0.00001 -0.00017
Br22 0.01918 0.00979 0.00706
Br23 -0.00073 -0.00142 -0.00053
Br24 -0.00040 0.00068 0.00175
Br25 0.00243 0.00111 -0.00154
Br26 -0.00099 0.00409 0.00021
Br27 0.00021 -0.00017 0.00047
Br28 -0.00034 0.00076 -0.00277
Br29 -0.00244 -0.00078 -0.00108
Br30 0.05550 0.00038 0.02375
Br31 -0.00094 -0.00407 -0.00435
Br32 -0.00215 -0.00054 0.00037
Br33 0.00099 -0.00128 -0.00248
Br34 -0.00064 0.00026 -0.00057
Br35 -0.00475 0.00652 -0.00952
Br36 -0.00055 -0.00054 0.00118
Pd1 0.00161 -0.00077 -0.00152
Pd2 0.01454 0.01738 -0.00292
Hg1 -0.00262 0.00066 0.00003
Hg2 0.00216 -0.00084 0.00007
Hg3 0.00207 0.00188 0.00062
Hg4 0.00019 0.00160 -0.00096
Hg5 0.00301 -0.00086 0.00447
Hg6 0.00066 -0.00105 0.00026

Br30 moved by -0.00518 0.01408 0.00001
Na1 -0.00054 0.00014 -0.00009
Na2 -0.00035 -0.00065 0.00070
Na3 -0.00174 0.00206 0.00893
Na4 -0.00355 0.00008 0.00172
Na5 -0.00114 -0.00045 -0.00057
Na6 0.00019 0.00012 -0.00065
Na7 -0.00117 0.00754 0.00710
Na8 0.00099 0.00056 -0.00061
Na9 0.00246 -0.00052 -0.00032
Ca1 -0.01018 0.01717 -0.01594
Cu1 -0.00027 -0.00023 0.00067
Cu2 -0.01161 0.00848 -0.00144
Cu3 0.00054 0.00021 0.00059
Cu4 0.00040 -0.00129 0.00539
Cu5 -0.00097 0.00103 0.00059
Cu6 -0.02066 0.01223 0.03105
Cu7 -0.00261 -0.00137 0.00263
Cu8 0.00107 -0.00088 -0.00100
Cu9 0.00295 0.00119 0.00190
Br1 0.00102 0.00031 0.00005
Br2 -0.00113 0.00032 0.00043
Br3 0.00981 -0.05376 -0.01743
Br4 0.00099 0.00013 -0.00023
Br5 0.00097 0.00267 0.00040
Br6 0.00017 0.00052 0.00165
Br7 -0.00027 0.00059 0.00070
Br8 0.00035 -0.00080 0.00002
Br9 0.00038 -0.00165 0.00005
Br10 0.00284 0.00027 -0.00043
Br11 -0.01843 0.02477 -0.01922
Br12 0.00492 0.00129 -0.00994
Br13 -0.00463 -0.01099 -0.00352
Br14 -0.00156 -0.00471 -0.00046
Br15 0.00066 0.00135 0.00220
Br16 0.00230 0.00109 -0.00144
Br17 0.00110 -0.00236 0.00050
Br18 -0.00195 -0.00204 0.00068
Br19 -0.00087 -0.00043 -0.00013
Br20 -0.00220 0.00152 0.00089
Br21 -0.00162 -0.00004 -0.00008
Br22 0.01953 0.01028 0.00688
Br23 0.00052 -0.00025 0.00117
Br24 -0.00053 0.00103 0.00177
Br25 0.00222 0.00136 -0.00133
Br26 -0.00259 0.00717 -0.00033
Br27 0.00000 0.00038 0.00036
Br28 -0.00025 0.00098 -0.00264
Br29 -0.00261 -0.00058 -0.00149
Br30 0.01859 -0.04589 0.00438
Br31 0.00184 0.00424 0.00336
Br32 -0.00144 -0.00072 -0.00041
Br33 0.00125 -0.00203 -0.00056
Br34 -0.00163 0.00176 -0.00087
Br35 -0.00241 0.00344 -0.00662
Br36 -0.00078 -0.00027 0.00083
Pd1 0.00179 -0.00088 -0.00112
Pd2 0.01454 0.01709 -0.00250
Hg1 -0.00268 -0.00152 0.00079
Hg2 0.00208 -0.00055 0.00011
Hg3 0.00165 0.00198 -0.00012
Hg4 -0.00024 0.00136 -0.00246
Hg5 0.00300 -0.00081 0.00444
Hg6 0.00149 -0.00098 0.00100

Br30 moved by 0.00518 -0.01408 -0.00001
Na1 -0.00037 0.00040 -0.00010
Na2 -0.00058 -0.00011 0.00027
Na3 0.00448 -0.00908 -0.00202
Na4 -0.00335 -0.00037 0.00126
Na5 -0.00097 -0.00047 -0.00043
Na6 -0.00071 -0.00045 -0.00057
Na7 0.00039 -0.00649 -0.00513
Na8 0.00074 0.00060 -0.00052
Na9 0.00163 0.00124 -0.00067
Ca1 0.00954 -0.01567 0.01586
Cu1 -0.00037 -0.00049 0.00061
Cu2 -0.01084 0.00870 -0.00302
Cu3 0.00102 0.00124 0.00004
Cu4 0.00037 0.00001 0.00568
Cu5 -0.00035 -0.00074 0.00067
Cu6 -0.02065 0.01233 0.03077
Cu7 -0.00261 -0.00025 0.00298
Cu8 0.00026 0.00012 -0.00115
Cu9 -0.00431 -0.00165 -0.00077
Br1 0.00127 0.00005 -0.00001
Br2 -0.00159 0.00026 0.00046
Br3 0.00976 -0.05389 -0.01725
Br4 0.00108 0.00035 -0.00011
Br5 0.00128 0.00233 0.00025
Br6 0.00020 0.00050 0.00163
Br7 -0.00007 0.00040 0.00075
Br8 0.00035 -0.00084 -0.00021
Br9 0.00126 -0.00009 -0.00021
Br10 0.00279 0.00032 -0.00024
Br11 -0.01840 0.02454 -0.01923
Br12 0.00487 0.00127 -0.00933
Br13 -0.00475 -0.01095 -0.00333
Br14 -0.00147 -0.00461 -0.00023
Br15 0.00089 0.00134 0.00236
Br16 -0.00172 -0.00271 0.00263
Br17 0.00093 -0.00235 0.00065
Br18 -0.00120 -0.00150 0.00033
Br19 0.00138 0.00009 0.00118
Br20 0.00190 -0.00093 -0.00210
Br21 -0.00105 -0.00018 -0.00050
Br22 0.01899 0.00977 0.00727
Br23 -0.00068 -0.00109 -0.00039
Br24 -0.00037 -0.00007 0.00183
Br25 0.00232 0.00073 -0.00182
Br26 0.00028 -0.00653 0.00030
Br27 0.00041 -0.00126 0.00021
Br28 -0.00013 0.00071 -0.00253
Br29 -0.00104 -0.00323 0.00167
Br30 -0.01927 0.04613 -0.00668
Br31 -0.00061 -0.00241 -0.00371
Br32 -0.00042 -0.00031 -0.00128
Br33 0.00019 0.00058 -0.00109
Br34 0.00005 -0.00266 -0.00071
Br35 0.00791 -0.00347 0.00401
Br36 -0.00063 -0.00051 0.00114
Pd1 0.00181 -0.00087 -0.00149
Pd2 0.01500 0.01702 -0.00240
Hg1 0.00080 0.00228 0.00133
Hg2 0.00148 -0.00037 0.00036
Hg3 0.00092 0.00094 -0.00143
Hg4 -0.00001 0.00139 -0.00101
Hg5 0.00336 -0.00058 0.00379
Hg6 -0.00141 0.00156 0.00139

Br30 moved by -0.00391 -0.00588 0.01323
Na1 -0.00042 0.00036 0.00002
Na2 -0.00050 -0.00016 -0.00002
Na3 -0.00039 -0.00087 0.00776
Na4 -0.00333 0.00016 0.00071
Na5 -0.00083 -0.00080 -0.00109
Na6 -0.00035 -0.00042 -0.00028
Na7 -0.00038 0.00337 0.00472
Na8 0.00072 0.00050 -0.00081
Na9 0.00192 0.00072 -0.00015
Ca1 0.00922 -0.01450 0.02038
Cu1 -0.00026 -0.00020 0.00080
Cu2 -0.01131 0.00892 -0.00310
Cu3 0.00075 0.00106 0.00028
Cu4 0.00041 -0.00093 0.00538
Cu5 -0.00014 -0.00029 0.00098
Cu6 -0.02057 0.01237 0.03047
Cu7 -0.00229 0.00041 0.00305
Cu8 0.00107 -0.00056 -0.00095
Cu9 -0.00289 -0.00170 -0.00093
Br1 0.00116 0.00015 -0.00032
Br2 -0.00162 0.00020 0.00064
Br3 0.00979 -0.05423 -0.01704
Br4 0.00123 0.00028 0.00015
Br5 0.00106 0.00235 0.00000
Br6 0.00015 0.00063 0.00178
Br7 -0.00015 0.00037 0.00104
Br8 0.00041 -0.00064 0.00010
Br9 -0.00110 -0.00123 0.00017
Br10 0.00267 0.00023 -0.00017
Br11 -0.01847 0.02469 -0.01896
Br12 0.00492 0.00124 -0.00921
Br13 -0.00502 -0.01118 -0.00210
Br14 -0.00164 -0.00479 -0.00024
Br15 0.00082 0.00129 0.00233
Br16 -0.00259 -0.00524 0.00330
Br17 0.00106 -0.00232 0.00057
Br18 -0.00172 -0.00160 0.00054
Br19 0.00127 0.00001 0.00034
Br20 -0.00165 0.00129 0.00020
Br21 -0.00149 0.00002 -0.00017
Br22 0.01893 0.00967 0.00742
Br23 -0.00005 -0.00052 0.00001
Br24 -0.00044 0.00029 0.00171
Br25 0.00223 0.00114 -0.00152
Br26 -0.00097 -0.00071 -0.00142
Br27 0.00030 -0.00072 0.00009
Br28 -0.00023 0.00079 -0.00276
Br29 -0.00092 -0.00353 0.00185
Br30 -0.00741 0.01704 -0.04268
Br31 0.00138 0.00408 0.00066
Br32 -0.00208 -0.00038 -0.00003
Br33 0.00166 0.00033 0.00270
Br34 -0.00051 -0.00120 -0.00106
Br35 0.00772 -0.00353 0.00218
Br36 -0.00058 -0.00051 0.00113
Pd1 0.00171 -0.00075 -0.00154
Pd2 0.01505 0.01740 -0.00282
Hg1 -0.00052 0.00024 0.00266
Hg2 0.00195 -0.00084 0.00002
Hg3 0.00069 0.00127 -0.00110
Hg4 -0.00027 0.00087 -0.00167
Hg5 0.00343 -0.00039 0.00367
Hg6 -0.00065 0.00100 0.00233

Br30 moved by 0.00391 0.00588 -0.01323
Na1 -0.00050 0.00018 -0.00021
Na2 -0.00043 -0.00059 0.00098
Na3 0.00307 -0.00615 -0.00066
Na4 -0.00358 -0.00045 0.00228
Na5 -0.00128 -0.00012 0.00008
Na6 -0.00018 0.00009 -0.00094
Na7 -0.00039 -0.00261 -0.00316
Na8 0.00100 0.00065 -0.00032
Na9 0.00217 0.00001 -0.00083
Ca1 -0.00957 0.01568 -0.02049
Cu1 -0.00038 -0.00053 0.00047
Cu2 -0.01113 0.00826 -0.00136
Cu3 0.00082 0.00039 0.00035
Cu4 0.00035 -0.00034 0.00570
Cu5 -0.00119 0.00057 0.00029
Cu6 -0.02074 0.01220 0.03135
Cu7 -0.00292 -0.00201 0.00256
Cu8 0.00026 -0.00020 -0.00121
Cu9 0.00157 0.00122 0.00203
Br1 0.00112 0.00021 0.00036
Br2 -0.00110 0.00038 0.00024
Br3 0.00978 -0.05342 -0.01764
Br4 0.00084 0.00020 -0.00050
Br5 0.00119 0.00265 0.00066
Br6 0.00023 0.00038 0.00150
Br7 -0.00019 0.00062 0.00040
Br8 0.00029 -0.00100 -0.00029
Br9 0.00275 -0.00050 -0.00033
Br10 0.00295 0.00035 -0.00050
Br11 -0.01837 0.02462 -0.01949
Br12 0.00487 0.00132 -0.01005
Br13 -0.00435 -0.01076 -0.00480
Br14 -0.00139 -0.00452 -0.00045
Br15 0.00073 0.00141 0.00223
Br16 0.00313 0.00349 -0.00205
Br17 0.00097 -0.00239 0.00058
Br18 -0.00142 -0.00194 0.00047
Br19 -0.00076 -0.00035 0.00071
Br20 0.00136 -0.00071 -0.00143
Br21 -0.00118 -0.00024 -0.00040
Br22 0.01959 0.01037 0.00673
Br23 -0.00012 -0.00083 0.00076
Br24 -0.00046 0.00066 0.00188
Br25 0.00230 0.00094 -0.00164
Br26 -0.00142 0.00155 0.00137
Br27 0.00011 -0.00016 0.00049
Br28 -0.00016 0.00090 -0.00241
Br29 -0.00272 -0.00028 -0.00166
Br30 0.00648 -0.01623 0.04054
Br31 -0.00012 -0.00226 -0.00097
Br32 0.00024 -0.00066 -0.00167
Br33 -0.00019 -0.00177 -0.00430
Br34 -0.00105 0.00023 -0.00051
Br35 -0.00221 0.00351 -0.00472
Br36 -0.00083 -0.00027 0.00083
Pd1 0.00190 -0.00100 -0.00107
Pd2 0.01448 0.01671 -0.00207
Hg1 -0.00138 0.00052 -0.00054
Hg2 0.00161 -0.00008 0.00046
Hg3 0.00187 0.00164 -0.00045
Hg4 0.00002 0.00188 -0.00179
Hg5 0.00293 -0.00101 0.00457
Hg6 0.00071 -0.00042 0.00006

Br31 moved by 0.01500 -0.00003 -0.00001
Na1 -0.00025 0.00009 -0.00023
Na2 -0.00053 -0.00025 0.00037
Na3 0.01782 0.00253 0.00598
Na4 -0.00340 -0.00024 0.00139
Na5 -0.00114 -0.00054 -0.00070
Na6 -0.00062 0.00013 -0.00089
Na7 -0.00036 0.00008 0.00054
Na8 0.00083 0.00076 -0.00037
Na9 0.00182 0.00091 -0.00097
Ca1 -0.00031 0.00037 -0.00183
Cu1 -0.00133 -0.00076 0.00067
Cu2 -0.01089 0.00864 -0.00238
Cu3 0.00071 0.00073 0.00036
Cu4 0.00034 -0.00058 0.00556
Cu5 -0.00015 0.00027 0.00137
Cu6 -0.02062 0.01229 0.03101
Cu7 -0.00195 -0.00098 0.00239
Cu8 0.00070 -0.00030 -0.00101
Cu9 -0.00234 -0.00496 -0.00157
Br1 0.00118 0.00005 0.00005
Br2 -0.00087 0.00064 0.00066
Br3 0.00978 -0.05374 -0.01735
Br4 0.00108 0.00026 -0.00020
Br5 0.00254 0.00381 -0.00086
Br6 0.00229 0.00034 0.00253
Br7 -0.00001 0.00034 0.00066
Br8 0.00046 -0.00085 -0.00030
Br9 0.00722 -0.00226 -0.00604
Br10 0.00287 0.00029 -0.00031
Br11 -0.01832 0.02468 -0.01926
Br12 0.00488 0.00132 -0.00971
Br13 -0.00430 -0.01040 -0.00382
Br14 -0.00141 -0.00462 -0.00056
Br15 0.00093 0.00138 0.00245
Br16 -0.00008 -0.00096 0.00047
Br17 0.00114 -0.00240 0.00059
Br18 -0.00166 -0.00168 0.00052
Br19 0.00063 0.00000 0.00071
Br20 -0.00025 0.00018 -0.00065
Br21 0.00075 -0.00016 -0.00095
Br22 0.01925 0.00998 0.00705
Br23 0.00003 -0.00057 0.00046
Br24 -0.00059 0.00032 0.00183
Br25 0.00229 0.00099 -0.00154
Br26 0.00338 -0.00009 0.00411
Br27 0.00066 -0.00316 0.00048
Br28 0.00020 0.00088 -0.00243
Br29 -0.00177 -0.00192 0.00044
Br30 0.00152 0.00185 0.00146
Br31 -0.03590 0.01265 -0.00924
Br32 -0.00064 -0.00042 -0.00093
Br33 0.00075 -0.00054 -0.00056
Br34 -0.00092 -0.00069 -0.00088
Br35 0.00320 -0.00289 -0.00170
Br36 -0.00075 -0.00031 0.00094
Pd1 0.00157 -0.00084 -0.00119
Pd2 0.01467 0.01706 -0.00253
Hg1 0.00145 -0.00889 0.01323
Hg2 0.00055 -0.00108 0.00025
Hg3 0.00103 0.00142 -0.00087
Hg4 -0.00013 0.00138 -0.00199
Hg5 0.00311 -0.00076 0.00406
Hg6 -0.00013 0.00120 0.00122

Br31 moved by -0.01500 0.00003 0.00001
Na1 -0.00066 0.00045 0.00004
Na2 -0.00041 -0.00052 0.00060
Na3 -0.01424 -0.00894 0.00138
Na4 -0.00351 -0.00005 0.00160
Na5 -0.00097 -0.00038 -0.00030
Na6 0.00010 -0.00046 -0.00033
Na7 -0.00044 0.00063 0.00104
Na8 0.00089 0.00040 -0.00077
Na9 0.00228 -0.00019 -0.00001
Ca1 -0.00073 0.00156 0.00089
Cu1 0.00070 0.00003 0.00061
Cu2 -0.01156 0.00854 -0.00208
Cu3 0.00086 0.00072 0.00027
Cu4 0.00043 -0.00069 0.00551
Cu5 -0.00118 0.00001 -0.00011
Cu6 -0.02068 0.01228 0.03081
Cu7 -0.00326 -0.00063 0.00321
Cu8 0.00063 -0.00047 -0.00114
Cu9 0.00099 0.00431 0.00265
Br1 0.00111 0.00031 -0.00001
Br2 -0.00185 -0.00008 0.00022
Br3 0.00979 -0.05392 -0.01734
Br4 0.00099 0.00022 -0.00014
Br5 -0.00027 0.00120 0.00151
Br6 -0.00200 0.00069 0.00070
Br7 -0.00032 0.00064 0.00079
Br8 0.00023 -0.00078 0.00010
Br9 -0.00563 0.00055 0.00596
Br10 0.00275 0.00029 -0.00036
Br11 -0.01851 0.02463 -0.01920
Br12 0.00491 0.00124 -0.00956
Br13 -0.00508 -0.01154 -0.00304
Br14 -0.00162 -0.00469 -0.00012
Br15 0.00063 0.00131 0.00211
Br16 0.00068 -0.00065 0.00071
Br17 0.00090 -0.00230 0.00056
Br18 -0.00149 -0.00187 0.00049
Br19 -0.00012 -0.00034 0.00033
Br20 -0.00002 0.00039 -0.00059
Br21 -0.00337 -0.00007 0.00035
Br22 0.01928 0.01007 0.00709
Br23 -0.00019 -0.00077 0.00030
Br24 -0.00031 0.00064 0.00177
Br25 0.00225 0.00109 -0.00162
Br26 -0.00570 0.00090 -0.00410
Br27 -0.00025 0.00227 0.00010
Br28 -0.00059 0.00080 -0.00274
Br29 -0.00188 -0.00188 -0.00027
Br30 -0.00158 -0.00188 -0.00280
Br31 0.03624 -0.01122 0.00872
Br32 -0.00123 -0.00062 -0.00075
Br33 0.00070 -0.00092 -0.00108
Br34 -0.00064 -0.00028 -0.00070
Br35 0.00237 0.00288 -0.00086
Br36 -0.00065 -0.00047 0.00103
Pd1 0.00204 -0.00091 -0.00142
Pd2 0.01488 0.01704 -0.00236
Hg1 -0.00356 0.00960 -0.01107
Hg2 0.00301 0.00017 0.00021
Hg3 0.00154 0.00151 -0.00068
Hg4 -0.00012 0.00137 -0.00146
Hg5 0.00325 -0.00063 0.00418
Hg6 0.00020 -0.00063 0.00117

Br31 moved by -0.00518 0.01408 0.00001
Na1 -0.00085 -0.00029 -0.00040
Na2 -0.00041 -0.00048 0.00065
Na3 0.00027 -0.00270 0.00341
Na4 -0.00352 -0.00014 0.00146
Na5 -0.00093 -0.00029 -0.00040
Na6 0.00017 -0.00043 -0.00050
Na7 -0.00024 -0.00022 0.00042
Na8 0.00090 0.00052 -0.00069
Na9 0.00224 -0.00017 -0.00003
Ca1 -0.00124 0.00312 -0.00038
Cu1 0.00002 0.00025 0.00085
Cu2 -0.01127 0.00810 -0.00165
Cu3 0.00078 0.00056 0.00030
Cu4 0.00047 -0.00080 0.00566
Cu5 -0.00107 0.00001 -0.00007
Cu6 -0.02066 0.01227 0.03114
Cu7 -0.00286 0.00018 0.00401
Cu8 0.00066 -0.00061 -0.00106
Cu9 -0.00486 0.02210 0.01661
Br1 0.00098 0.00055 -0.00001
Br2 -0.00075 0.00073 0.00075
Br3 0.00979 -0.05364 -0.01739
Br4 0.00102 0.00019 -0.00009
Br5 0.00345 0.00563 -0.00305
Br6 -0.00149 0.00025 0.00119
Br7 -0.00028 0.00048 0.00075
Br8 0.00030 -0.00057 -0.00009
Br9 -0.00622 0.00066 0.00647
Br10 0.00312 0.00045 -0.00028
Br11 -0.01850 0.02463 -0.01938
Br12 0.00493 0.00117 -0.00988
Br13 -0.00386 -0.01052 -0.00369
Br14 -0.00160 -0.00479 -0.00009
Br15 0.00071 0.00122 0.00198
Br16 0.00023 -0.00087 0.00072
Br17 0.00106 -0.00233 0.00052
Br18 -0.00144 -0.00184 0.00044
Br19 0.00006 -0.00038 0.00048
Br20 -0.00017 0.00049 -0.00063
Br21 -0.00231 -0.00023 -0.00003
Br22 0.01940 0.01010 0.00676
Br23 0.00017 -0.00029 0.00003
Br24 -0.00055 0.00072 0.00170
Br25 0.00222 0.00115 -0.00166
Br26 -0.00518 0.00049 -0.00410
Br27 -0.00272 0.00791 -0.00026
Br28 -0.00044 0.00069 -0.00242
Br29 -0.00178 -0.00203 -0.00019
Br30 0.00413 0.00439 0.00561
Br31 0.02422 -0.06640 0.00049
Br32 -0.00091 -0.00066 -0.00073
Br33 0.00078 -0.00091 -0.00057
Br34 -0.00073 0.00000 -0.00073
Br35 0.00013 0.00876 0.00021
Br36 -0.00070 -0.00028 0.00107
Pd1 0.00168 -0.00084 -0.00120
Pd2 0.01411 0.01713 -0.00283
Hg1 -0.00862 0.01798 -0.02316
Hg2 0.00262 0.00038 0.00000
Hg3 0.00141 0.00151 -0.00092
Hg4 -0.00026 0.00103 -0.00116
Hg5 0.00317 -0.00050 0.00468
Hg6 0.00123 -0.00259 0.00135

Br31 moved by 0.00518 -0.01408 -0.00001
Na1 -0.00005 0.00084 0.00022
Na2 -0.00052 -0.00028 0.00032
Na3 0.00227 -0.00420 0.00381
Na4 -0.00339 -0.00015 0.00153
Na5 -0.00118 -0.00063 -0.00060
Na6 -0.00069 0.00011 -0.00073
Na7 -0.00056 0.00094 0.00116
Na8 0.00082 0.00063 -0.00044
Na9 0.00186 0.00090 -0.00096
Ca1 0.00021 -0.00120 -0.00055
Cu1 -0.00065 -0.00099 0.00043
Cu2 -0.01118 0.00907 -0.00281
Cu3 0.00078 0.00089 0.00033
Cu4 0.00030 -0.00048 0.00542
Cu5 -0.00025 0.00027 0.00134
Cu6 -0.02064 0.01230 0.03068
Cu7 -0.00236 -0.00180 0.00159
Cu8 0.00067 -0.00016 -0.00110
Cu9 0.00297 -0.02095 -0.01370
Br1 0.00130 -0.00020 0.00005
Br2 -0.00199 -0.00017 0.00012
Br3 0.00977 -0.05401 -0.01729
Br4 0.00104 0.00029 -0.00026
Br5 -0.00130 -0.00068 0.00376
Br6 0.00184 0.00075 0.00208
Br7 -0.00006 0.00050 0.00070
Br8 0.00039 -0.00106 -0.00008
Br9 0.00778 -0.00240 -0.00656
Br10 0.00251 0.00014 -0.00040
Br11 -0.01833 0.02468 -0.01908
Br12 0.00486 0.00139 -0.00939
Br13 -0.00551 -0.01142 -0.00316
Br14 -0.00143 -0.00452 -0.00060
Br15 0.00084 0.00148 0.00259
Br16 0.00037 -0.00074 0.00046
Br17 0.00098 -0.00237 0.00063
Br18 -0.00171 -0.00170 0.00057
Br19 0.00045 0.00004 0.00057
Br20 -0.00009 0.00008 -0.00062
Br21 -0.00034 0.00001 -0.00055
Br22 0.01912 0.00995 0.00739
Br23 -0.00034 -0.00105 0.00075
Br24 -0.00035 0.00025 0.00188
Br25 0.00232 0.00093 -0.00149
Br26 0.00290 0.00036 0.00412
Br27 0.00323 -0.00904 0.00081
Br28 0.00005 0.00099 -0.00275
Br29 -0.00187 -0.00177 0.00036
Br30 -0.00412 -0.00439 -0.00688
Br31 -0.02288 0.06737 -0.00426
Br32 -0.00096 -0.00038 -0.00095
Br33 0.00067 -0.00054 -0.00108
Br34 -0.00081 -0.00097 -0.00084
Br35 0.00538 -0.00855 -0.00277
Br36 -0.00071 -0.00050 0.00089
Pd1 0.00192 -0.00091 -0.00141
Pd2 0.01543 0.01698 -0.00207
Hg1 0.00711 -0.01807 0.02676
Hg2 0.00095 -0.00130 0.00047
Hg3 0.00116 0.00141 -0.00063
Hg4 0.00002 0.00172 -0.00231
Hg5 0.00319 -0.00089 0.00356
Hg6 -0.00118 0.00320 0.00097

Br31 moved by -0.00391 -0.00588 0.01323
Na1 -0.00035 0.00077 0.00066
Na2 -0.00048 -0.00020 0.00018
Na3 -0.00140 -0.00496 0.00403
Na4 -0.00335 -0.00018 0.00130
Na5 -0.00137 -0.00070 -0.00097
Na6 -0.00045 -0.00016 0.00000
Na7 -0.00040 0.00037 0.00073
Na8 0.00084 0.00034 -0.00081
Na9 0.00194 0.00092 -0.00096
Ca1 -0.00030 -0.00025 -0.00114
Cu1 0.00017 -0.00002 0.00064
Cu2 -0.01143 0.00912 -0.00262
Cu3 0.00081 0.00093 0.00041
Cu4 0.00033 -0.00065 0.00528
Cu5 -0.00068 0.00001 0.00017
Cu6 -0.02073 0.01234 0.03048
Cu7 -0.00307 -0.00221 0.00269
Cu8 0.00077 -0.00020 -0.00120
Cu9 -0.00297 0.01409 0.00967
Br1 0.00139 0.00009 -0.00012
Br2 -0.00110 0.00034 0.00026
Br3 0.00978 -0.05406 -0.01722
Br4 0.00101 0.00027 0.00005
Br5 -0.00295 -0.00333 0.00496
Br6 0.00178 0.00101 0.00158
Br7 -0.00034 0.00083 0.00082
Br8 -0.00015 -0.00083 0.00372
Br9 -0.00544 0.00106 0.00392
Br10 0.00240 0.00015 -0.00042
Br11 -0.01829 0.02453 -0.01872
Br12 0.00476 0.00133 -0.00900
Br13 -0.00606 -0.01187 -0.00300
Br14 -0.00168 -0.00460 -0.00013
Br15 0.00080 0.00138 0.00260
Br16 0.00065 -0.00105 0.00046
Br17 0.00106 -0.00240 0.00057
Br18 -0.00199 -0.00152 0.00076
Br19 0.00031 0.00002 0.00090
Br20 -0.00016 0.00030 -0.00055
Br21 -0.00311 -0.00027 -0.00012
Br22 0.01881 0.00961 0.00779
Br23 -0.00026 -0.00095 0.00174
Br24 -0.00041 0.00045 0.00175
Br25 0.00245 0.00096 -0.00132
Br26 0.00351 0.00030 0.00342
Br27 0.00176 -0.00452 -0.00017
Br28 -0.00022 0.00104 -0.00345
Br29 -0.00183 -0.00190 0.00054
Br30 0.00131 0.00207 -0.00018
Br31 -0.00309 0.02420 -0.05753
Br32 -0.00101 -0.00054 -0.00120
Br33 0.00077 -0.00032 -0.00052
Br34 -0.00088 -0.00080 -0.00091
Br35 0.00395 -0.00342 -0.00129
Br36 -0.00080 -0.00059 0.00085
Pd1 0.00157 -0.00094 -0.00113
Pd2 0.01576 0.01693 -0.00183
Hg1 0.01152 -0.02517 0.03260
Hg2 0.00196 -0.00093 0.00111
Hg3 0.00133 0.00118 -0.00126
Hg4 0.00057 0.00150 -0.00359
Hg5 0.00329 -0.00062 0.00308
Hg6 -0.00062 0.00172 0.00166

Br31 moved by 0.00391 0.00588 -0.01323
Na1 -0.00057 -0.00023 -0.00084
Na2 -0.00046 -0.00056 0.00079
Na3 0.00404 -0.00190 0.00323
Na4 -0.00355 -0.00011 0.00169
Na5 -0.00073 -0.00022 -0.00003
Na6 -0.00009 -0.00016 -0.00123
Na7 -0.00039 0.00035 0.00087
Na8 0.00088 0.00082 -0.00032
Na9 0.00216 -0.00019 -0.00002
Ca1 -0.00075 0.00218 0.00021
Cu1 -0.00079 -0.00073 0.00065
Cu2 -0.01101 0.00806 -0.00185
Cu3 0.00076 0.00052 0.00022
Cu4 0.00045 -0.00063 0.00580
Cu5 -0.00064 0.00027 0.00111
Cu6 -0.02058 0.01223 0.03134
Cu7 -0.00217 0.00058 0.00296
Cu8 0.00056 -0.00056 -0.00095
Cu9 0.00151 -0.01445 -0.00855
Br1 0.00091 0.00026 0.00016
Br2 -0.00162 0.00024 0.00063
Br3 0.00978 -0.05359 -0.01747
Br4 0.00106 0.00021 -0.00039
Br5 0.00501 0.00818 -0.00422
Br6 -0.00141 -0.00001 0.00171
Br7 0.00000 0.00015 0.00063
Br8 0.00086 -0.00080 -0.00406
Br9 0.00701 -0.00277 -0.00408
Br10 0.00324 0.00044 -0.00026
Br11 -0.01855 0.02478 -0.01974
Br12 0.00503 0.00123 -0.01027
Br13 -0.00328 -0.01005 -0.00386
Br14 -0.00136 -0.00471 -0.00056
Br15 0.00075 0.00132 0.00197
Br16 -0.00004 -0.00056 0.00072
Br17 0.00098 -0.00231 0.00059
Br18 -0.00114 -0.00203 0.00025
Br19 0.00020 -0.00036 0.00014
Br20 -0.00011 0.00027 -0.00070
Br21 0.00046 0.00004 -0.00045
Br22 0.01971 0.01044 0.00636
Br23 0.00009 -0.00040 -0.00100
Br24 -0.00049 0.00053 0.00183
Br25 0.00208 0.00112 -0.00184
Br26 -0.00579 0.00052 -0.00344
Br27 -0.00133 0.00363 0.00075
Br28 -0.00017 0.00065 -0.00172
Br29 -0.00182 -0.00190 -0.00037
Br30 -0.00134 -0.00210 -0.00119
Br31 0.00333 -0.02081 0.05548
Br32 -0.00086 -0.00050 -0.00047
Br33 0.00067 -0.00114 -0.00113
Br34 -0.00068 -0.00018 -0.00068
Br35 0.00163 0.00334 -0.00125
Br36 -0.00061 -0.00018 0.00111
Pd1 0.00204 -0.00082 -0.00148
Pd2 0.01376 0.01718 -0.00308
Hg1 -0.01239 0.02433 -0.02883
Hg2 0.00160 0.00002 -0.00064
Hg3 0.00124 0.00174 -0.00029
Hg4 -0.00084 0.00124 0.00016
Hg5 0.00308 -0.00078 0.00516
Hg6 0.00068 -0.00114 0.00075

Br32 moved by 0.01500 -0.00003 -0.00001
Na1 -0.00033 0.00012 -0.00002
Na2 -0.00035 -0.00076 0.00087
Na3 0.01570 0.00382 0.00318
Na4 -0.00300 -0.00016 0.00177
Na5 -0.00123 0.00005 -0.00004
Na6 0.01242 0.00162 -0.00006
Na7 -0.00043 0.00057 0.00097
Na8 0.00089 0.00060 -0.00068
Na9 0.00208 0.00030 -0.00043
Ca1 -0.00010 0.00080 -0.00013
Cu1 -0.00036 -0.00026 0.00047
Cu2 -0.01158 0.00874 -0.00182
Cu3 0.00071 0.00113 0.00043
Cu4 0.00043 -0.00064 0.00550
Cu5 -0.00086 0.00014 0.00039
Cu6 -0.02057 0.01253 0.03135
Cu7 -0.00257 -0.00091 0.00271
Cu8 0.00041 -0.00044 -0.00149
Cu9 -0.00129 -0.00045 0.00046
Br1 0.00250 0.00120 0.00104
Br2 -0.00152 0.00016 0.00043
Br3 0.00604 -0.05639 -0.01499
Br4 0.00110 0.00026 -0.00014
Br5 0.00117 0.00258 0.00038
Br6 0.00420 -0.00130 -0.00139
Br7 -0.00011 0.00012 0.00057
Br8 0.00046 -0.00083 -0.00031
Br9 0.00108 -0.00090 0.00023
Br10 0.00267 0.00751 -0.00799
Br11 -0.01847 0.02471 -0.01938
Br12 0.00505 0.00135 -0.00966
Br13 -0.00002 -0.01466 0.00240
Br14 -0.00140 -0.00468 -0.00029
Br15 0.00087 0.00135 0.00244
Br16 0.00039 -0.00072 0.00083
Br17 0.00100 -0.00240 0.00049
Br18 -0.00156 -0.00174 0.00059
Br19 0.00032 -0.00018 0.00092
Br20 0.00001 0.00024 -0.00055
Br21 -0.00185 0.00138 0.00077
Br22 0.01930 0.01006 0.00707
Br23 -0.00010 -0.00065 0.00039
Br24 -0.00036 0.00079 0.00189
Br25 0.00222 0.00103 -0.00177
Br26 -0.00117 0.00066 -0.00023
Br27 0.00022 -0.00037 0.00022
Br28 -0.00006 -0.00027 -0.00223
Br29 -0.00198 -0.00187 0.00002
Br30 0.00121 -0.00009 -0.00164
Br31 0.00091 0.00103 -0.00011
Br32 -0.06144 -0.00533 -0.01257
Br33 0.00062 -0.00085 -0.00088
Br34 -0.00084 -0.00058 -0.00077
Br35 0.00309 0.00005 -0.00135
Br36 -0.00006 -0.00164 0.00074
Pd1 0.00184 -0.00064 -0.00145
Pd2 0.03915 0.01280 0.00888
Hg1 -0.00106 0.00019 0.00100
Hg2 0.00326 -0.00042 0.00010
Hg3 0.00111 0.00145 -0.00101
Hg4 -0.00013 0.00127 -0.00158
Hg5 0.00290 -0.00062 0.00405
Hg6 -0.00052 0.00010 0.00140

Br32 moved by -0.01500 0.00003 0.00001
Na1 -0.00058 0.00042 -0.00017
Na2 -0.00058 0.00000 0.00010
Na3 -0.01394 -0.01120 0.00410
Na4 -0.00390 -0.00013 0.00122
Na5 -0.00088 -0.00097 -0.00096
Na6 -0.01206 -0.00178 -0.00109
Na7 -0.00036 0.00014 0.00062
Na8 0.00083 0.00056 -0.00046
Na9 0.00201 0.00043 -0.00055
Ca1 -0.00095 0.00114 -0.00081
Cu1 -0.00027 -0.00047 0.00081
Cu2 -0.01086 0.00842 -0.00264
Cu3 0.00086 0.00033 0.00019
Cu4 0.00034 -0.00064 0.00557
Cu5 -0.00047 0.00014 0.00087
Cu6 -0.02073 0.01206 0.03049
Cu7 -0.00265 -0.00070 0.00289
Cu8 0.00092 -0.00033 -0.00066
Cu9 -0.00021 -0.00014 0.00066
Br1 -0.00019 -0.00083 -0.00099
Br2 -0.00121 0.00042 0.00046
Br3 0.01357 -0.05124 -0.01974
Br4 0.00097 0.00022 -0.00021
Br5 0.00108 0.00242 0.00027
Br6 -0.00376 0.00227 0.00460
Br7 -0.00023 0.00086 0.00088
Br8 0.00024 -0.00081 0.00012
Br9 0.00056 -0.00085 -0.00040
Br10 0.00302 -0.00680 0.00723
Br11 -0.01836 0.02460 -0.01906
Br12 0.00474 0.00121 -0.00960
Br13 -0.00954 -0.00718 -0.00947
Br14 -0.00163 -0.00463 -0.00039
Br15 0.00069 0.00135 0.00212
Br16 0.00021 -0.00091 0.00034
Br17 0.00103 -0.00230 0.00066
Br18 -0.00159 -0.00180 0.00042
Br19 0.00020 -0.00016 0.00013
Br20 -0.00027 0.00033 -0.00069
Br21 -0.00079 -0.00160 -0.00135
Br22 0.01922 0.00998 0.00707
Br23 -0.00007 -0.00070 0.00038
Br24 -0.00054 0.00017 0.00170
Br25 0.00231 0.00105 -0.00139
Br26 -0.00122 0.00016 0.00018
Br27 0.00020 -0.00051 0.00035
Br28 -0.00033 0.00193 -0.00294
Br29 -0.00167 -0.00194 0.00015
Br30 -0.00125 0.00008 0.00035
Br31 0.00033 0.00076 -0.00024
Br32 0.05962 0.00444 0.01120
Br33 0.00083 -0.00060 -0.00076
Br34 -0.00072 -0.00039 -0.00080
Br35 0.00248 -0.00007 -0.00120
Br36 -0.00134 0.00086 0.00122
Pd1 0.00177 -0.00111 -0.00117
Pd2 -0.00971 0.02130 -0.01386
Hg1 -0.00084 0.00058 0.00110
Hg2 0.00029 -0.00053 0.00037
Hg3 0.00145 0.00147 -0.00055
Hg4 -0.00012 0.00148 -0.00187
Hg5 0.00346 -0.00077 0.00419
Hg6 0.00058 0.00048 0.00098

Br32 moved by -0.00518 0.01408 0.00001
Na1 -0.00074 -0.00002 -0.00011
Na2 -0.00064 0.00028 0.00011
Na3 0.00293 -0.00221 0.00352
Na4 -0.00422 -0.00059 0.00149
Na5 -0.00082 -0.00109 -0.00100
Na6 -0.00220 0.00008 -0.00062
Na7 -0.00036 0.00025 0.00068
Na8 0.00115 -0.00006 -0.00121
Na9 0.00205 0.00031 -0.00041
Ca1 -0.00121 0.00107 -0.00020
Cu1 -0.00003 -0.00036 0.00108
Cu2 -0.01178 0.00922 -0.00227
Cu3 0.00114 -0.00029 0.00004
Cu4 0.00032 -0.00064 0.00546
Cu5 -0.00041 0.00009 0.00093
Cu6 -0.02062 0.01175 0.03001
Cu7 -0.00259 -0.00067 0.00293
Cu8 0.00066 -0.00038 -0.00134
Cu9 -0.00049 -0.00002 0.00048
Br1 0.00177 0.00050 0.00055
Br2 -0.00103 0.00056 0.00050
Br3 0.00937 -0.05107 -0.02350
Br4 0.00109 0.00035 -0.00007
Br5 0.00091 0.00236 0.00019
Br6 -0.00479 0.00144 0.00455
Br7 -0.00061 0.00143 0.00121
Br8 0.00021 -0.00086 0.00025
Br9 0.00054 -0.00093 -0.00036
Br10 0.00572 0.00171 -0.00321
Br11 -0.01853 0.02441 -0.01866
Br12 0.00478 0.00119 -0.00958
Br13 -0.00722 -0.01290 -0.00427
Br14 -0.00193 -0.00450 -0.00048
Br15 0.00053 0.00133 0.00182
Br16 0.00037 -0.00088 -0.00006
Br17 0.00111 -0.00250 0.00067
Br18 -0.00167 -0.00196 0.00066
Br19 0.00001 -0.00023 -0.00051
Br20 -0.00010 0.00024 -0.00057
Br21 0.00230 0.00515 0.00265
Br22 0.01914 0.00997 0.00710
Br23 -0.00007 -0.00077 0.00037
Br24 -0.00039 0.00056 0.00195
Br25 0.00231 0.00105 -0.00134
Br26 -0.00068 0.00074 -0.00038
Br27 0.00023 -0.00015 0.00013
Br28 -0.00084 0.00354 -0.00374
Br29 -0.00153 -0.00182 -0.00016
Br30 -0.00042 -0.00017 -0.00025
Br31 0.00061 0.00075 -0.00024
Br32 0.01551 -0.05050 0.03911
Br33 0.00091 -0.00061 -0.00088
Br34 -0.00071 -0.00027 -0.00078
Br35 0.00249 0.00000 -0.00115
Br36 -0.00250 0.00295 0.00170
Pd1 0.00168 -0.00130 -0.00105
Pd2 0.00405 0.05102 -0.03734
Hg1 -0.00146 0.00028 0.00126
Hg2 0.00110 0.00095 0.00101
Hg3 0.00189 0.00156 -0.00027
Hg4 -0.00008 0.00162 -0.00208
Hg5 0.00373 -0.00086 0.00442
Hg6 0.00005 -0.00011 0.00126

Br32 moved by 0.00518 -0.01408 -0.00001
Na1 -0.00017 0.00057 -0.00007
Na2 -0.00029 -0.00104 0.00086
Na3 -0.00026 -0.00460 0.00372
Na4 -0.00270 0.00030 0.00150
Na5 -0.00129 0.00017 0.00001
Na6 0.00165 -0.00040 -0.00060
Na7 -0.00044 0.00046 0.00091
Na8 0.00056 0.00123 0.00009
Na9 0.00205 0.00041 -0.00057
Ca1 0.00016 0.00087 -0.00074
Cu1 -0.00061 -0.00037 0.00019
Cu2 -0.01067 0.00796 -0.00218
Cu3 0.00043 0.00176 0.00058
Cu4 0.00046 -0.00064 0.00561
Cu5 -0.00091 0.00019 0.00033
Cu6 -0.02068 0.01284 0.03183
Cu7 -0.00262 -0.00093 0.00268
Cu8 0.00067 -0.00039 -0.00081
Cu9 -0.00101 -0.00058 0.00063
Br1 0.00052 -0.00015 -0.00052
Br2 -0.00169 0.00001 0.00039
Br3 0.01017 -0.05651 -0.01143
Br4 0.00098 0.00012 -0.00028
Br5 0.00133 0.00264 0.00046
Br6 0.00530 -0.00042 -0.00133
Br7 0.00027 -0.00045 0.00024
Br8 0.00049 -0.00078 -0.00045
Br9 0.00109 -0.00081 0.00020
Br10 -0.00004 -0.00115 0.00252
Br11 -0.01830 0.02490 -0.01979
Br12 0.00501 0.00137 -0.00968
Br13 -0.00218 -0.00906 -0.00259
Br14 -0.00110 -0.00481 -0.00021
Br15 0.00102 0.00136 0.00275
Br16 0.00022 -0.00074 0.00123
Br17 0.00092 -0.00221 0.00049
Br18 -0.00147 -0.00158 0.00035
Br19 0.00049 -0.00011 0.00155
Br20 -0.00016 0.00033 -0.00068
Br21 -0.00509 -0.00549 -0.00330
Br22 0.01937 0.01007 0.00704
Br23 -0.00009 -0.00057 0.00040
Br24 -0.00051 0.00040 0.00165
Br25 0.00223 0.00103 -0.00182
Br26 -0.00172 0.00007 0.00035
Br27 0.00019 -0.00073 0.00045
Br28 0.00048 -0.00195 -0.00139
Br29 -0.00211 -0.00198 0.00033
Br30 0.00041 0.00016 -0.00106
Br31 0.00063 0.00105 -0.00011
Br32 -0.01703 0.04864 -0.03816
Br33 0.00054 -0.00084 -0.00077
Br34 -0.00085 -0.00070 -0.00079
Br35 0.00308 -0.00002 -0.00140
Br36 0.00105 -0.00365 0.00026
Pd1 0.00193 -0.00045 -0.00157
Pd2 0.02501 -0.01579 0.03039
Hg1 -0.00043 0.00050 0.00084
Hg2 0.00258 -0.00215 -0.00078
Hg3 0.00067 0.00137 -0.00127
Hg4 -0.00017 0.00113 -0.00137
Hg5 0.00263 -0.00054 0.00381
Hg6 0.00001 0.00069 0.00112

Br32 moved by -0.00391 -0.00588 0.01323
Na1 -0.00040 -0.00004 0.00003
Na2 -0.00042 -0.00022 0.00045
Na3 -0.00414 -0.00640 0.00387
Na4 -0.00271 0.00018 0.00145
Na5 -0.00100 -0.00056 -0.00069
Na6 -0.00586 -0.00122 -0.00062
Na7 -0.00037 0.00012 0.00057
Na8 0.00065 0.00066 -0.00059
Na9 0.00193 0.00053 -0.00069
Ca1 0.00008 0.00129 -0.00152
Cu1 -0.00060 -0.00025 0.00036
Cu2 -0.01022 0.00768 -0.00213
Cu3 0.00093 0.00124 0.00052
Cu4 0.00048 -0.00076 0.00518
Cu5 -0.00081 0.00020 0.00034
Cu6 -0.02076 0.01315 0.03286
Cu7 -0.00259 -0.00083 0.00270
Cu8 0.00056 -0.00048 -0.00131
Cu9 -0.00048 -0.00026 0.00115
Br1 0.00191 0.00056 0.00029
Br2 -0.00157 0.00021 0.00037
Br3 0.01308 -0.05914 -0.01351
Br4 0.00112 0.00028 0.00013
Br5 0.00136 0.00261 0.00042
Br6 -0.00258 0.00105 0.00237
Br7 -0.00010 0.00045 0.00053
Br8 0.00034 -0.00075 0.00001
Br9 0.00106 -0.00087 0.00008
Br10 -0.00109 -0.00683 0.00554
Br11 -0.01805 0.02469 -0.01876
Br12 0.00473 0.00127 -0.00976
Br13 -0.00170 -0.00741 -0.00537
Br14 -0.00096 -0.00491 -0.00012
Br15 0.00099 0.00133 0.00259
Br16 0.00009 -0.00087 0.00113
Br17 0.00074 -0.00217 0.00054
Br18 -0.00145 -0.00144 0.00061
Br19 0.00080 0.00000 0.00341
Br20 -0.00014 0.00033 -0.00048
Br21 -0.00021 -0.00004 -0.00122
Br22 0.01927 0.01007 0.00704
Br23 0.00000 -0.00066 0.00061
Br24 -0.00040 0.00056 0.00203
Br25 0.00217 0.00106 -0.00144
Br26 -0.00209 -0.00040 0.00046
Br27 0.00022 -0.00044 0.00022
Br28 0.00006 -0.00073 -0.00248
Br29 -0.00207 -0.00220 0.00048
Br30 -0.00143 0.00012 0.00009
Br31 0.00043 0.00098 -0.00053
Br32 0.00696 0.05314 -0.07313
Br33 0.00050 -0.00068 -0.00047
Br34 -0.00095 -0.00066 -0.00080
Br35 0.00298 -0.00010 -0.00162
Br36 -0.00019 -0.00159 -0.00007
Pd1 0.00203 -0.00091 -0.00081
Pd2 0.01716 -0.02456 0.05397
Hg1 -0.00011 0.00054 0.00117
Hg2 0.00030 0.00206 0.00342
Hg3 0.00037 0.00102 -0.00204
Hg4 -0.00016 0.00108 -0.00203
Hg5 0.00275 -0.00045 0.00378
Hg6 -0.00046 0.00037 0.00143

Br32 moved by 0.00391 0.00588 -0.01323
Na1 -0.00051 0.00059 -0.00021
Na2 -0.00051 -0.00055 0.00050
Na3 0.00661 -0.00051 0.00332
Na4 -0.00421 -0.00046 0.00152
Na5 -0.00110 -0.00036 -0.00031
Na6 0.00533 0.00087 -0.00054
Na7 -0.00042 0.00059 0.00101
Na8 0.00107 0.00049 -0.00055
Na9 0.00216 0.00020 -0.00029
Ca1 -0.00112 0.00066 0.00057
Cu1 -0.00004 -0.00048 0.00091
Cu2 -0.01223 0.00951 -0.00232
Cu3 0.00064 0.00021 0.00011
Cu4 0.00029 -0.00052 0.00589
Cu5 -0.00051 0.00008 0.00093
Cu6 -0.02055 0.01144 0.02896
Cu7 -0.00263 -0.00077 0.00291
Cu8 0.00077 -0.00028 -0.00084
Cu9 -0.00101 -0.00033 -0.00003
Br1 0.00037 -0.00021 -0.00026
Br2 -0.00114 0.00036 0.00052
Br3 0.00632 -0.04830 -0.02143
Br4 0.00095 0.00020 -0.00046
Br5 0.00088 0.00239 0.00024
Br6 0.00299 -0.00004 0.00091
Br7 -0.00024 0.00054 0.00093
Br8 0.00036 -0.00089 -0.00021
Br9 0.00057 -0.00087 -0.00026
Br10 0.00685 0.00767 -0.00641
Br11 -0.01878 0.02461 -0.01970
Br12 0.00505 0.00129 -0.00950
Br13 -0.00773 -0.01463 -0.00141
Br14 -0.00207 -0.00441 -0.00056
Br15 0.00056 0.00136 0.00198
Br16 0.00051 -0.00075 0.00004
Br17 0.00130 -0.00254 0.00061
Br18 -0.00170 -0.00209 0.00040
Br19 -0.00027 -0.00034 -0.00225
Br20 -0.00012 0.00024 -0.00076
Br21 -0.00246 -0.00018 0.00064
Br22 0.01925 0.00997 0.00710
Br23 -0.00016 -0.00068 0.00016
Br24 -0.00050 0.00040 0.00156
Br25 0.00236 0.00102 -0.00171
Br26 -0.00033 0.00119 -0.00049
Br27 0.00020 -0.00045 0.00035
Br28 -0.00044 0.00238 -0.00269
Br29 -0.00158 -0.00161 -0.00030
Br30 0.00138 -0.00012 -0.00139
Br31 0.00081 0.00081 0.00018
Br32 -0.00750 -0.05739 0.07527
Br33 0.00095 -0.00076 -0.00117
Br34 -0.00060 -0.00031 -0.00078
Br35 0.00259 0.00008 -0.00093
Br36 -0.00121 0.00080 0.00203
Pd1 0.00157 -0.00085 -0.00181
Pd2 0.01130 0.06162 -0.06246
Hg1 -0.00177 0.00025 0.00094
Hg2 0.00323 -0.00299 -0.00290
Hg3 0.00219 0.00188 0.00046
Hg4 -0.00009 0.00166 -0.00143
Hg5 0.00361 -0.00093 0.00445
Hg6 0.00052 0.00021 0.00096

Br33 moved by 0.01500 -0.00003 -0.00001
Na1 -0.00035 0.00020 -0.00004
Na2 -0.00052 0.00000 0.00048
Na3 0.00139 -0.00356 0.00354
Na4 -0.00231 -0.00191 0.00314
Na5 -0.00008 -0.00112 -0.00117
Na6 -0.00034 -0.00015 -0.00052
Na7 0.00115 -0.00105 0.00248
Na8 0.00001 0.00028 -0.00075
Na9 0.00200 0.00077 -0.00050
Ca1 0.00222 -0.00279 -0.00369
Cu1 -0.00039 -0.00038 0.00073
Cu2 -0.01128 0.00860 -0.00236
Cu3 0.00082 0.00074 0.00025
Cu4 -0.00014 -0.00022 0.00560
Cu5 -0.00140 -0.00025 0.00061
Cu6 -0.02078 0.01215 0.03075
Cu7 -0.00288 -0.00155 0.00291
Cu8 -0.00038 0.00017 -0.00097
Cu9 -0.00093 -0.00041 0.00044
Br1 0.00152 0.00016 0.00023
Br2 -0.00135 0.00039 -0.00004
Br3 0.00966 -0.05347 -0.01747
Br4 0.00415 -0.00083 0.00283
Br5 0.00138 0.00275 0.00052
Br6 0.00016 0.00035 0.00152
Br7 0.00133 0.00027 -0.00073
Br8 0.00047 0.00049 0.00148
Br9 0.00099 -0.00080 -0.00003
Br10 0.00269 0.00024 -0.00027
Br11 -0.01829 0.02459 -0.01919
Br12 0.00493 0.00123 -0.00966
Br13 -0.00465 -0.01098 -0.00342
Br14 -0.00038 -0.00500 -0.00026
Br15 0.00078 0.00127 0.00234
Br16 0.00099 0.00095 0.00144
Br17 0.00117 -0.00232 0.00065
Br18 -0.00090 -0.00132 0.00027
Br19 0.00193 -0.00150 -0.00233
Br20 0.00243 -0.00080 0.00022
Br21 -0.00099 -0.00010 -0.00037
Br22 0.01973 0.01045 0.00700
Br23 -0.00004 0.00080 -0.00152
Br24 -0.00026 0.00041 0.00184
Br25 0.00286 -0.00101 -0.00160
Br26 -0.00135 0.00025 -0.00023
Br27 0.00020 -0.00044 0.00046
Br28 -0.00018 0.00078 -0.00265
Br29 -0.00181 -0.00391 0.00005
Br30 -0.00028 0.00046 0.00052
Br31 0.00065 0.00097 -0.00008
Br32 -0.00104 -0.00036 -0.00105
Br33 -0.01540 0.00812 -0.00096
Br34 -0.00082 -0.00061 -0.00066
Br35 0.00283 -0.00002 -0.00123
Br36 -0.00080 -0.00020 0.00081
Pd1 0.00178 -0.00128 -0.00081
Pd2 0.01506 0.01689 -0.00217
Hg1 -0.00071 0.00027 0.00076
Hg2 0.00147 -0.00007 0.00066
Hg3 0.00011 0.00167 -0.00095
Hg4 0.00121 0.00172 -0.00186
Hg5 0.00318 -0.00045 0.00411
Hg6 -0.00025 0.00049 0.00086

Br33 moved by -0.01500 0.00003 0.00001
Na1 -0.00056 0.00034 -0.00014
Na2 -0.00041 -0.00076 0.00049
Na3 0.00121 -0.00330 0.00369
Na4 -0.00462 0.00165 -0.00017
Na5 -0.00201 0.00021 0.00019
Na6 -0.00018 -0.00018 -0.00070
Na7 -0.00193 0.00180 -0.00095
Na8 0.00171 0.00087 -0.00039
Na9 0.00209 -0.00005 -0.00048
Ca1 -0.00332 0.00482 0.00282
Cu1 -0.00025 -0.00034 0.00055
Cu2 -0.01117 0.00858 -0.00210
Cu3 0.00074 0.00071 0.00037
Cu4 0.00091 -0.00106 0.00547
Cu5 0.00007 0.00054 0.00066
Cu6 -0.02053 0.01241 0.03106
Cu7 -0.00233 -0.00006 0.00270
Cu8 0.00172 -0.00094 -0.00118
Cu9 -0.00058 -0.00018 0.00066
Br1 0.00077 0.00020 -0.00020
Br2 -0.00136 0.00019 0.00091
Br3 0.00990 -0.05418 -0.01722
Br4 -0.00201 0.00127 -0.00307
Br5 0.00086 0.00225 0.00013
Br6 0.00022 0.00067 0.00176
Br7 -0.00170 0.00073 0.00221
Br8 0.00023 -0.00211 -0.00165
Br9 0.00065 -0.00094 -0.00014
Br10 0.00293 0.00035 -0.00041
Br11 -0.01854 0.02472 -0.01926
Br12 0.00486 0.00133 -0.00960
Br13 -0.00473 -0.01096 -0.00343
Br14 -0.00265 -0.00432 -0.00042
Br15 0.00077 0.00143 0.00222
Br16 -0.00039 -0.00259 -0.00027
Br17 0.00087 -0.00238 0.00050
Br18 -0.00225 -0.00221 0.00074
Br19 -0.00140 0.00113 0.00329
Br20 -0.00276 0.00140 -0.00149
Br21 -0.00168 -0.00012 -0.00021
Br22 0.01880 0.00960 0.00715
Br23 -0.00013 -0.00213 0.00227
Br24 -0.00064 0.00055 0.00175
Br25 0.00168 0.00310 -0.00156
Br26 -0.00103 0.00058 0.00020
Br27 0.00022 -0.00044 0.00011
Br28 -0.00020 0.00090 -0.00252
Br29 -0.00186 0.00012 0.00012
Br30 0.00027 -0.00047 -0.00181
Br31 0.00059 0.00083 -0.00027
Br32 -0.00083 -0.00068 -0.00063
Br33 0.01675 -0.00979 -0.00073
Br34 -0.00073 -0.00035 -0.00092
Br35 0.00274 0.00000 -0.00132
Br36 -0.00061 -0.00058 0.00115
Pd1 0.00182 -0.00047 -0.00180
Pd2 0.01448 0.01721 -0.00272
Hg1 -0.00120 0.00051 0.00134
Hg2 0.00210 -0.00086 -0.00019
Hg3 0.00257 0.00123 -0.00061
Hg4 -0.00141 0.00111 -0.00160
Hg5 0.00318 -0.00094 0.00413
Hg6 0.00031 0.00008 0.00152

Br33 moved by -0.00518 0.01408 0.00001
Na1 -0.00065 0.00031 0.00003
Na2 -0.00011 -0.00158 0.00071
Na3 0.00117 -0.00335 0.00326
Na4 -0.00511 0.00704 -0.00379
Na5 -0.00206 0.00267 0.00196
Na6 -0.00015 -0.00019 -0.00070
Na7 -0.00238 0.00517 -0.00335
Na8 0.00143 0.00100 -0.00054
Na9 0.00250 -0.00097 -0.00059
Ca1 -0.00401 0.01905 0.01327
Cu1 -0.00024 -0.00049 0.00055
Cu2 -0.01112 0.00849 -0.00221
Cu3 0.00074 0.00061 0.00047
Cu4 0.00161 -0.00082 0.00554
Cu5 -0.00086 0.00102 0.00058
Cu6 -0.02079 0.01190 0.03087
Cu7 -0.00274 -0.00172 0.00280
Cu8 0.00117 -0.00097 -0.00098
Cu9 -0.00076 -0.00034 0.00036
Br1 0.00103 0.00023 -0.00021
Br2 -0.00138 -0.00017 0.00066
Br3 0.00988 -0.05329 -0.01765
Br4 -0.00136 0.00026 -0.00212
Br5 0.00121 0.00276 0.00058
Br6 -0.00007 0.00065 0.00194
Br7 -0.00121 0.00038 0.00166
Br8 0.00191 0.00118 0.00213
Br9 0.00078 -0.00098 0.00008
Br10 0.00300 0.00041 -0.00062
Br11 -0.01870 0.02497 -0.01911
Br12 0.00480 0.00145 -0.00968
Br13 -0.00463 -0.01088 -0.00348
Br14 -0.00217 -0.00441 -0.00048
Br15 0.00060 0.00156 0.00230
Br16 0.00210 0.00086 0.00129
Br17 0.00087 -0.00236 0.00048
Br18 -0.00147 -0.00270 0.00061
Br19 -0.00203 0.00001 0.00238
Br20 -0.00191 0.00072 -0.00133
Br21 -0.00144 -0.00004 -0.00013
Br22 0.01974 0.01094 0.00693
Br23 0.00147 0.00134 -0.00244
Br24 -0.00060 0.00097 0.00173
Br25 -0.00036 0.00609 -0.00164
Br26 -0.00082 0.00209 0.00181
Br27 0.00023 -0.00028 0.00016
Br28 -0.00022 0.00088 -0.00246
Br29 -0.00431 0.00456 -0.00015
Br30 0.00062 -0.00127 -0.00026
Br31 0.00079 0.00076 0.00023
Br32 -0.00101 -0.00050 -0.00073
Br33 0.01458 -0.05005 -0.00974
Br34 -0.00100 -0.00033 -0.00109
Br35 0.00284 -0.00014 -0.00131
Br36 -0.00067 -0.00032 0.00086
Pd1 0.00178 -0.00070 -0.00141
Pd2 0.01469 0.01700 -0.00226
Hg1 -0.00198 0.00008 0.00055
Hg2 0.00212 -0.00070 -0.00020
Hg3 0.00291 0.00294 -0.00030
Hg4 -0.00199 0.00057 -0.00161
Hg5 0.00347 -0.00148 0.00421
Hg6 0.00030 0.00008 0.00160

Br33 moved by 0.00518 -0.01408 -0.00001
Na1 -0.00026 0.00023 -0.00021
Na2 -0.00082 0.00082 0.00025
Na3 0.00144 -0.00351 0.00397
Na4 -0.00175 -0.00761 0.00716
Na5 -0.00012 -0.00341 -0.00271
Na6 -0.00037 -0.00013 -0.00052
Na7 0.00146 -0.00423 0.00461
Na8 0.00029 0.00016 -0.00059
Na9 0.00160 0.00169 -0.00038
Ca1 0.00302 -0.01787 -0.01516
Cu1 -0.00040 -0.00023 0.00073
Cu2 -0.01133 0.00869 -0.00225
Cu3 0.00083 0.00084 0.00016
Cu4 -0.00082 -0.00046 0.00553
Cu5 -0.00046 -0.00074 0.00069
Cu6 -0.02051 0.01267 0.03095
Cu7 -0.00247 0.00010 0.00281
Cu8 0.00016 0.00020 -0.00117
Cu9 -0.00074 -0.00026 0.00075
Br1 0.00126 0.00013 0.00024
Br2 -0.00132 0.00075 0.00021
Br3 0.00968 -0.05436 -0.01704
Br4 0.00344 0.00022 0.00180
Br5 0.00103 0.00224 0.00007
Br6 0.00044 0.00036 0.00134
Br7 0.00087 0.00060 -0.00021
Br8 -0.00119 -0.00280 -0.00229
Br9 0.00085 -0.00076 -0.00025
Br10 0.00263 0.00018 -0.00006
Br11 -0.01814 0.02434 -0.01933
Br12 0.00499 0.00111 -0.00958
Br13 -0.00475 -0.01106 -0.00337
Br14 -0.00086 -0.00490 -0.00020
Br15 0.00096 0.00114 0.00226
Br16 -0.00151 -0.00248 -0.00012
Br17 0.00117 -0.00235 0.00067
Br18 -0.00168 -0.00084 0.00040
Br19 0.00255 -0.00034 -0.00135
Br20 0.00163 -0.00016 0.00008
Br21 -0.00123 -0.00018 -0.00045
Br22 0.01878 0.00911 0.00721
Br23 -0.00161 -0.00267 0.00317
Br24 -0.00030 -0.00001 0.00186
Br25 0.00484 -0.00388 -0.00151
Br26 -0.00157 -0.00128 -0.00187
Br27 0.00019 -0.00061 0.00041
Br28 -0.00017 0.00080 -0.00271
Br29 0.00071 -0.00850 0.00031
Br30 -0.00062 0.00128 -0.00102
Br31 0.00045 0.00104 -0.00058
Br32 -0.00085 -0.00054 -0.00096
Br33 -0.01315 0.04921 0.00875
Br34 -0.00056 -0.00064 -0.00048
Br35 0.00274 0.00012 -0.00124
Br36 -0.00074 -0.00045 0.00111
Pd1 0.00181 -0.00106 -0.00121
Pd2 0.01485 0.01710 -0.00263
Hg1 0.00008 0.00070 0.00156
Hg2 0.00145 -0.00021 0.00067
Hg3 -0.00027 -0.00004 -0.00126
Hg4 0.00177 0.00222 -0.00185
Hg5 0.00288 0.00008 0.00403
Hg6 -0.00024 0.00050 0.00078

Br33 moved by -0.00391 -0.00588 0.01323
Na1 -0.00064 0.00052 -0.00067
Na2 -0.00057 -0.00013 0.00052
Na3 0.00160 -0.00368 0.00300
Na4 -0.00236 -0.00705 0.00935
Na5 -0.00177 0.00022 0.00191
Na6 -0.00035 -0.00016 -0.00090
Na7 0.00152 -0.00401 0.00766
Na8 0.00092 0.00039 -0.00028
Na9 0.00200 0.00053 -0.00012
Ca1 -0.00191 0.00780 0.01092
Cu1 -0.00038 -0.00043 0.00053
Cu2 -0.01112 0.00868 -0.00242
Cu3 0.00089 0.00078 0.00008
Cu4 0.00029 -0.00053 0.00574
Cu5 -0.00067 -0.00001 0.00081
Cu6 -0.02047 0.01271 0.03117
Cu7 -0.00255 -0.00067 0.00272
Cu8 0.00060 -0.00020 -0.00110
Cu9 -0.00152 -0.00057 0.00003
Br1 0.00100 0.00008 0.00011
Br2 -0.00242 -0.00003 0.00321
Br3 0.00976 -0.05478 -0.01691
Br4 0.00359 0.00007 -0.00013
Br5 0.00095 0.00243 0.00033
Br6 0.00012 0.00066 0.00177
Br7 -0.00156 0.00074 0.00211
Br8 0.00098 -0.00033 -0.00110
Br9 0.00080 -0.00083 0.00000
Br10 0.00280 0.00008 -0.00017
Br11 -0.01842 0.02457 -0.01942
Br12 0.00496 0.00124 -0.00972
Br13 -0.00477 -0.01105 -0.00327
Br14 -0.00161 -0.00466 -0.00057
Br15 0.00082 0.00132 0.00214
Br16 0.00051 -0.00112 0.00006
Br17 0.00089 -0.00233 0.00056
Br18 -0.00169 -0.00157 0.00019
Br19 -0.00185 0.00082 0.00141
Br20 0.00051 0.00010 -0.00052
Br21 -0.00149 0.00003 -0.00009
Br22 0.01897 0.00963 0.00692
Br23 -0.00197 -0.00399 0.00288
Br24 -0.00046 0.00044 0.00173
Br25 0.00278 0.00020 -0.00225
Br26 -0.00112 0.00128 0.00073
Br27 0.00030 -0.00038 0.00056
Br28 -0.00023 0.00088 -0.00236
Br29 -0.00092 -0.00374 -0.00137
Br30 0.00130 0.00111 0.00297
Br31 0.00077 0.00125 0.00014
Br32 -0.00091 -0.00066 -0.00050
Br33 0.00130 0.00782 -0.04170
Br34 -0.00059 -0.00057 -0.00069
Br35 0.00291 -0.00018 -0.00100
Br36 -0.00062 -0.00061 0.00122
Pd1 0.00251 -0.00036 -0.00172
Pd2 0.01451 0.01730 -0.00287
Hg1 -0.00125 0.00004 0.00094
Hg2 0.00202 -0.00089 -0.00023
Hg3 0.00083 0.00103 0.00178
Hg4 -0.00053 0.00085 0.00036
Hg5 0.00304 -0.00052 0.00446
Hg6 -0.00005 0.00044 0.00106

Br33 moved by 0.00391 0.00588 -0.01323
Na1 -0.00028 0.00002 0.00048
Na2 -0.00036 -0.00063 0.00046
Na3 0.00101 -0.00317 0.00423
Na4 -0.00441 0.00623 -0.00582
Na5 -0.00037 -0.00105 -0.00284
Na6 -0.00017 -0.00016 -0.00032
Na7 -0.00254 0.00507 -0.00645
Na8 0.00081 0.00076 -0.00085
Na9 0.00210 0.00019 -0.00086
Ca1 0.00084 -0.00608 -0.01192
Cu1 -0.00025 -0.00030 0.00074
Cu2 -0.01133 0.00850 -0.00204
Cu3 0.00067 0.00066 0.00054
Cu4 0.00048 -0.00075 0.00533
Cu5 -0.00066 0.00029 0.00045
Cu6 -0.02084 0.01187 0.03065
Cu7 -0.00267 -0.00095 0.00289
Cu8 0.00073 -0.00056 -0.00106
Cu9 0.00003 -0.00002 0.00108
Br1 0.00129 0.00027 -0.00007
Br2 -0.00031 0.00060 -0.00227
Br3 0.00981 -0.05288 -0.01777
Br4 -0.00150 0.00041 -0.00023
Br5 0.00130 0.00258 0.00033
Br6 0.00025 0.00035 0.00151
Br7 0.00119 0.00026 -0.00064
Br8 -0.00029 -0.00132 0.00089
Br9 0.00083 -0.00091 -0.00017
Br10 0.00283 0.00051 -0.00051
Br11 -0.01841 0.02474 -0.01903
Br12 0.00483 0.00132 -0.00954
Br13 -0.00461 -0.01090 -0.00359
Br14 -0.00143 -0.00465 -0.00011
Br15 0.00073 0.00137 0.00242
Br16 0.00010 -0.00049 0.00111
Br17 0.00114 -0.00237 0.00059
Br18 -0.00146 -0.00197 0.00082
Br19 0.00238 -0.00118 -0.00038
Br20 -0.00076 0.00047 -0.00072
Br21 -0.00118 -0.00026 -0.00049
Br22 0.01956 0.01041 0.00722
Br23 0.00186 0.00273 -0.00217
Br24 -0.00043 0.00052 0.00186
Br25 0.00176 0.00187 -0.00090
Br26 -0.00126 -0.00045 -0.00076
Br27 0.00012 -0.00050 0.00002
Br28 -0.00016 0.00081 -0.00282
Br29 -0.00273 -0.00005 0.00153
Br30 -0.00133 -0.00114 -0.00433
Br31 0.00047 0.00054 -0.00049
Br32 -0.00095 -0.00038 -0.00118
Br33 0.00017 -0.00905 0.03992
Br34 -0.00096 -0.00040 -0.00089
Br35 0.00266 0.00016 -0.00155
Br36 -0.00079 -0.00017 0.00074
Pd1 0.00110 -0.00139 -0.00089
Pd2 0.01502 0.01681 -0.00203
Hg1 -0.00066 0.00073 0.00116
Hg2 0.00155 -0.00004 0.00070
Hg3 0.00176 0.00188 -0.00332
Hg4 0.00033 0.00197 -0.00380
Hg5 0.00332 -0.00087 0.00378
Hg6 0.00011 0.00014 0.00132

Br34 moved by 0.01500 -0.00003 -0.00001
Na1 -0.00152 -0.00048 0.00013
Na2 -0.00041 -0.00053 0.00048
Na3 0.00154 -0.00331 0.00361
Na4 -0.00356 -0.00017 0.00145
Na5 -0.00111 -0.00033 -0.00056
Na6 -0.00088 -0.00020 -0.00043
Na7 0.00129 -0.00164 0.00280
Na8 0.00103 0.00049 -0.00033
Na9 0.00336 -0.00259 -0.00379
Ca1 -0.00032 0.00135 -0.00049
Cu1 -0.00111 -0.00083 0.00038
Cu2 -0.01089 0.00866 -0.00231
Cu3 0.01153 0.00872 -0.01152
Cu4 0.00103 -0.00060 0.00601
Cu5 -0.00080 0.00009 0.00058
Cu6 -0.02067 0.01234 0.03098
Cu7 -0.00324 -0.00061 0.00289
Cu8 0.00215 -0.00069 -0.00431
Cu9 -0.00057 -0.00023 0.00047
Br1 -0.00552 -0.00236 0.00134
Br2 -0.00130 0.00035 0.00042
Br3 0.00982 -0.05382 -0.01746
Br4 0.00110 0.00029 -0.00021
Br5 0.00170 0.00272 0.00032
Br6 0.00079 0.00100 0.00129
Br7 -0.00016 0.00045 0.00075
Br8 0.00047 -0.00083 -0.00011
Br9 0.00113 -0.00062 0.00000
Br10 0.00295 0.00018 -0.00051
Br11 -0.01854 0.02464 -0.01958
Br12 0.00495 0.00132 -0.00935
Br13 -0.00468 -0.01119 -0.00348
Br14 -0.00133 -0.00421 -0.00032
Br15 0.00186 0.00208 0.00338
Br16 0.00028 -0.00096 0.00061
Br17 0.00097 -0.00208 -0.00149
Br18 -0.00041 -0.00150 0.00006
Br19 0.00024 -0.00020 0.00081
Br20 0.00014 0.00080 -0.00118
Br21 -0.00180 -0.00016 -0.00050
Br22 0.01991 0.01000 0.00689
Br23 0.00256 -0.00124 0.00279
Br24 0.00337 -0.00078 -0.00141
Br25 0.00170 0.00091 -0.00080
Br26 -0.00148 -0.00077 -0.00031
Br27 0.00596 -0.00350 0.00452
Br28 0.00219 0.00688 -0.00561
Br29 -0.00191 -0.00187 0.00010
Br30 -0.00015 -0.00096 -0.00081
Br31 0.00048 0.00089 -0.00033
Br32 -0.00099 -0.00047 -0.00104
Br33 0.00068 -0.00097 -0.00073
Br34 -0.07765 -0.02001 0.01037
Br35 0.00396 0.00444 0.00285
Br36 0.00792 -0.00314 -0.00495
Pd1 0.00134 -0.00143 0.00036
Pd2 0.01466 0.01734 -0.00196
Hg1 -0.00126 0.00155 0.00184
Hg2 0.00220 -0.00094 0.00173
Hg3 0.00103 0.00117 -0.00119
Hg4 -0.00079 0.00142 -0.00311
Hg5 0.00268 -0.00077 0.00308
Hg6 0.04409 0.01691 0.00692

Br34 moved by -0.01500 0.00003 0.00001
Na1 0.00062 0.00103 -0.00032
Na2 -0.00052 -0.00022 0.00049
Na3 0.00107 -0.00355 0.00362
Na4 -0.00334 -0.00012 0.00153
Na5 -0.00100 -0.00060 -0.00044
Na6 0.00036 -0.00013 -0.00079
Na7 -0.00210 0.00229 -0.00117
Na8 0.00068 0.00067 -0.00080
Na9 0.00076 0.00329 0.00279
Ca1 -0.00073 0.00059 -0.00045
Cu1 0.00049 0.00010 0.00090
Cu2 -0.01157 0.00851 -0.00214
Cu3 -0.00942 -0.00669 0.01108
Cu4 -0.00028 -0.00067 0.00505
Cu5 -0.00052 0.00019 0.00069
Cu6 -0.02064 0.01223 0.03084
Cu7 -0.00197 -0.00101 0.00272
Cu8 -0.00087 -0.00009 0.00224
Cu9 -0.00093 -0.00035 0.00063
Br1 0.00793 0.00277 -0.00135
Br2 -0.00143 0.00022 0.00047
Br3 0.00975 -0.05384 -0.01722
Br4 0.00097 0.00019 -0.00013
Br5 0.00053 0.00228 0.00034
Br6 -0.00042 0.00002 0.00199
Br7 -0.00018 0.00053 0.00070
Br8 0.00022 -0.00081 -0.00008
Br9 0.00050 -0.00112 -0.00017
Br10 0.00267 0.00040 -0.00016
Br11 -0.01829 0.02467 -0.01887
Br12 0.00484 0.00124 -0.00992
Br13 -0.00470 -0.01075 -0.00337
Br14 -0.00170 -0.00510 -0.00037
Br15 -0.00031 0.00063 0.00119
Br16 0.00032 -0.00066 0.00056
Br17 0.00108 -0.00261 0.00269
Br18 -0.00274 -0.00205 0.00096
Br19 0.00026 -0.00014 0.00024
Br20 -0.00040 -0.00025 -0.00004
Br21 -0.00086 -0.00007 -0.00008
Br22 0.01861 0.01005 0.00726
Br23 -0.00264 -0.00013 -0.00196
Br24 -0.00439 0.00182 0.00512
Br25 0.00284 0.00117 -0.00238
Br26 -0.00089 0.00160 0.00028
Br27 -0.00570 0.00275 -0.00412
Br28 -0.00260 -0.00516 0.00042
Br29 -0.00173 -0.00193 0.00007
Br30 0.00013 0.00095 -0.00050
Br31 0.00076 0.00091 -0.00002
Br32 -0.00087 -0.00057 -0.00065
Br33 0.00077 -0.00048 -0.00091
Br34 0.07836 0.01982 -0.01029
Br35 0.00162 -0.00455 -0.00548
Br36 -0.00917 0.00227 0.00680
Pd1 0.00226 -0.00031 -0.00299
Pd2 0.01489 0.01677 -0.00293
Hg1 -0.00064 -0.00079 0.00025
Hg2 0.00136 0.00003 -0.00126
Hg3 0.00155 0.00176 -0.00036
Hg4 0.00055 0.00132 -0.00035
Hg5 0.00369 -0.00063 0.00516
Hg6 -0.04688 -0.01768 -0.00500

Br34 moved by -0.00518 0.01408 0.00001
Na1 -0.00001 0.00051 -0.00007
Na2 -0.00053 -0.00034 0.00045
Na3 0.00146 -0.00385 0.00366
Na4 -0.00337 -0.00020 0.00148
Na5 -0.00105 -0.00043 -0.00044
Na6 -0.00058 -0.00026 -0.00051
Na7 -0.00382 0.00802 -0.00644
Na8 0.00078 0.00059 -0.00049
Na9 0.00011 0.00879 0.00802
Ca1 -0.00013 0.00001 -0.00057
Cu1 -0.00067 -0.00047 0.00040
Cu2 -0.01095 0.00871 -0.00274
Cu3 0.00353 0.00188 -0.00414
Cu4 0.00019 -0.00019 0.00545
Cu5 -0.00070 -0.00012 0.00060
Cu6 -0.02065 0.01225 0.03077
Cu7 -0.00236 -0.00114 0.00287
Cu8 0.00071 0.00015 -0.00135
Cu9 -0.00100 -0.00092 0.00048
Br1 0.00070 -0.00042 0.00000
Br2 -0.00149 0.00022 0.00039
Br3 0.00979 -0.05385 -0.01728
Br4 0.00106 0.00027 -0.00023
Br5 0.00115 0.00258 0.00034
Br6 0.00041 0.00067 0.00151
Br7 -0.00013 0.00043 0.00078
Br8 0.00035 -0.00084 -0.00016
Br9 0.00099 -0.00063 -0.00005
Br10 0.00274 0.00027 -0.00031
Br11 -0.01837 0.02463 -0.01908
Br12 0.00482 0.00128 -0.00940
Br13 -0.00479 -0.01101 -0.00335
Br14 -0.00140 -0.00446 -0.00036
Br15 0.00122 0.00164 0.00270
Br16 0.00026 -0.00062 0.00062
Br17 0.00089 -0.00285 -0.00030
Br18 -0.00155 -0.00172 0.00044
Br19 0.00026 -0.00014 0.00058
Br20 0.00073 0.00079 -0.00137
Br21 -0.00128 -0.00011 -0.00038
Br22 0.01906 0.00999 0.00725
Br23 -0.00116 -0.00064 -0.00032
Br24 -0.00278 0.00084 0.00360
Br25 0.00240 0.00060 -0.00183
Br26 -0.00292 0.00345 -0.00005
Br27 -0.00233 0.00095 -0.00211
Br28 0.00221 0.00460 -0.00353
Br29 -0.00186 -0.00172 0.00027
Br30 -0.00065 0.00224 -0.00070
Br31 0.00047 0.00131 -0.00033
Br32 -0.00100 -0.00035 -0.00090
Br33 0.00062 -0.00053 -0.00092
Br34 0.00729 -0.02949 0.00262
Br35 0.00394 0.00292 0.00161
Br36 -0.00309 0.00036 0.00209
Pd1 0.00179 -0.00092 -0.00103
Pd2 0.01491 0.01697 -0.00247
Hg1 0.00024 -0.00030 0.00097
Hg2 0.00170 -0.00064 0.00072
Hg3 0.00120 0.00135 -0.00074
Hg4 -0.00008 0.00147 -0.00139
Hg5 0.00323 -0.00079 0.00364
Hg6 -0.00049 -0.00080 0.00104

Br34 moved by 0.00518 -0.01408 -0.00001
Na1 -0.00091 0.00003 -0.00012
Na2 -0.00041 -0.00042 0.00052
Na3 0.00115 -0.00301 0.00358
Na4 -0.00354 -0.00009 0.00150
Na5 -0.00106 -0.00050 -0.00055
Na6 0.00006 -0.00007 -0.00071
Na7 0.00319 -0.00762 0.00845
Na8 0.00094 0.00056 -0.00064
Na9 0.00396 -0.00779 -0.00858
Ca1 -0.00092 0.00194 -0.00039
Cu1 0.00003 -0.00025 0.00088
Cu2 -0.01150 0.00846 -0.00172
Cu3 -0.00201 -0.00058 0.00492
Cu4 0.00058 -0.00109 0.00562
Cu5 -0.00062 0.00041 0.00067
Cu6 -0.02066 0.01233 0.03105
Cu7 -0.00285 -0.00047 0.00274
Cu8 0.00063 -0.00092 -0.00082
Cu9 -0.00049 0.00033 0.00063
Br1 0.00154 0.00076 0.00005
Br2 -0.00122 0.00035 0.00050
Br3 0.00977 -0.05380 -0.01741
Br4 0.00101 0.00021 -0.00011
Br5 0.00110 0.00242 0.00031
Br6 -0.00003 0.00035 0.00177
Br7 -0.00021 0.00056 0.00066
Br8 0.00035 -0.00080 -0.00004
Br9 0.00065 -0.00111 -0.00012
Br10 0.00289 0.00031 -0.00036
Br11 -0.01846 0.02468 -0.01937
Br12 0.00497 0.00128 -0.00986
Br13 -0.00459 -0.01094 -0.00350
Br14 -0.00164 -0.00485 -0.00033
Br15 0.00034 0.00106 0.00187
Br16 0.00033 -0.00101 0.00055
Br17 0.00115 -0.00186 0.00150
Br18 -0.00159 -0.00181 0.00057
Br19 0.00025 -0.00020 0.00047
Br20 -0.00101 -0.00023 0.00014
Br21 -0.00139 -0.00012 -0.00020
Br22 0.01947 0.01005 0.00690
Br23 0.00101 -0.00071 0.00110
Br24 0.00187 0.00011 0.00000
Br25 0.00213 0.00148 -0.00133
Br26 0.00048 -0.00252 0.00001
Br27 0.00276 -0.00187 0.00269
Br28 -0.00258 -0.00290 -0.00166
Br29 -0.00179 -0.00208 -0.00010
Br30 0.00064 -0.00232 -0.00061
Br31 0.00076 0.00048 -0.00003
Br32 -0.00086 -0.00068 -0.00078
Br33 0.00083 -0.00092 -0.00072
Br34 -0.00919 0.02856 -0.00532
Br35 0.00161 -0.00293 -0.00416
Br36 0.00168 -0.00112 -0.00014
Pd1 0.00182 -0.00083 -0.00159
Pd2 0.01463 0.01714 -0.00242
Hg1 -0.00213 0.00109 0.00114
Hg2 0.00186 -0.00028 -0.00025
Hg3 0.00138 0.00156 -0.00081
Hg4 -0.00017 0.00128 -0.00207
Hg5 0.00313 -0.00060 0.00459
Hg6 0.00088 0.00147 0.00139

Br34 moved by -0.00391 -0.00588 0.01323
Na1 -0.00064 0.00035 -0.00011
Na2 -0.00036 -0.00070 0.00009
Na3 0.00125 -0.00329 0.00368
Na4 -0.00351 -0.00007 0.00134
Na5 -0.00116 -0.00023 -0.00089
Na6 -0.00030 -0.00029 -0.00069
Na7 0.00298 -0.00768 0.00881
Na8 0.00084 0.00091 -0.00098
Na9 0.00089 0.00466 0.00454
Ca1 -0.00075 0.00126 -0.00013
Cu1 0.00007 -0.00026 0.00122
Cu2 -0.01116 0.00793 -0.00263
Cu3 -0.01734 -0.01396 0.02545
Cu4 0.00088 -0.00055 0.00519
Cu5 -0.00040 0.00067 0.00082
Cu6 -0.02059 0.01223 0.03084
Cu7 -0.00202 -0.00109 0.00287
Cu8 0.00009 -0.00051 0.00092
Cu9 -0.00051 -0.00043 0.00099
Br1 0.00369 0.00127 -0.00065
Br2 -0.00108 0.00027 0.00058
Br3 0.00974 -0.05393 -0.01727
Br4 0.00104 0.00019 0.00008
Br5 0.00091 0.00236 0.00006
Br6 -0.00008 0.00036 0.00213
Br7 -0.00033 0.00076 0.00039
Br8 0.00042 -0.00081 0.00007
Br9 0.00065 -0.00100 -0.00036
Br10 0.00286 0.00043 -0.00016
Br11 -0.01855 0.02470 -0.01900
Br12 0.00490 0.00135 -0.00943
Br13 -0.00483 -0.01078 -0.00335
Br14 -0.00178 -0.00498 -0.00013
Br15 0.00069 0.00128 0.00201
Br16 0.00021 -0.00078 0.00051
Br17 0.00109 -0.00132 0.00960
Br18 -0.00200 -0.00203 0.00074
Br19 0.00027 -0.00018 0.00033
Br20 -0.00177 -0.00116 0.00025
Br21 -0.00145 -0.00021 -0.00014
Br22 0.01894 0.01016 0.00720
Br23 0.00038 -0.00057 0.00019
Br24 -0.00361 0.00115 0.00276
Br25 0.00249 0.00115 0.00200
Br26 -0.00070 -0.00040 -0.00031
Br27 0.00264 -0.00289 0.00206
Br28 -0.00425 -0.00583 -0.00041
Br29 -0.00182 -0.00173 0.00009
Br30 0.00012 -0.00072 -0.00097
Br31 0.00066 0.00075 -0.00018
Br32 -0.00087 -0.00060 -0.00074
Br33 0.00090 -0.00095 -0.00078
Br34 0.03517 0.02627 -0.05912
Br35 0.00213 0.00130 -0.00073
Br36 -0.00760 0.00136 0.00520
Pd1 0.00273 -0.00032 -0.00261
Pd2 0.01478 0.01697 -0.00267
Hg1 -0.00155 0.00108 0.00214
Hg2 0.00180 -0.00027 -0.00078
Hg3 0.00145 0.00168 -0.00082
Hg4 -0.00020 0.00134 -0.00170
Hg5 0.00345 -0.00073 0.00415
Hg6 -0.00988 -0.00295 -0.00155

Br34 moved by 0.00391 0.00588 -0.01323
Na1 -0.00025 0.00018 -0.00007
Na2 -0.00057 -0.00006 0.00087
Na3 0.00136 -0.00357 0.00356
Na4 -0.00339 -0.00022 0.00164
Na5 -0.00094 -0.00068 -0.00011
Na6 -0.00022 -0.00003 -0.00051
Na7 -0.00355 0.00798 -0.00690
Na8 0.00088 0.00024 -0.00016
Na9 0.00320 -0.00384 -0.00550
Ca1 -0.00030 0.00069 -0.00082
Cu1 -0.00070 -0.00046 0.00006
Cu2 -0.01130 0.00926 -0.00182
Cu3 0.02118 0.01688 -0.02747
Cu4 -0.00011 -0.00073 0.00588
Cu5 -0.00092 -0.00036 0.00045
Cu6 -0.02071 0.01234 0.03097
Cu7 -0.00318 -0.00053 0.00274
Cu8 0.00124 -0.00026 -0.00307
Cu9 -0.00100 -0.00016 0.00012
Br1 -0.00146 -0.00093 0.00068
Br2 -0.00165 0.00031 0.00031
Br3 0.00983 -0.05372 -0.01741
Br4 0.00102 0.00029 -0.00042
Br5 0.00133 0.00264 0.00059
Br6 0.00044 0.00064 0.00115
Br7 -0.00001 0.00022 0.00107
Br8 0.00028 -0.00082 -0.00026
Br9 0.00099 -0.00075 0.00019
Br10 0.00276 0.00015 -0.00052
Br11 -0.01828 0.02461 -0.01945
Br12 0.00489 0.00121 -0.00983
Br13 -0.00455 -0.01116 -0.00350
Br14 -0.00126 -0.00434 -0.00055
Br15 0.00086 0.00141 0.00255
Br16 0.00039 -0.00084 0.00066
Br17 0.00094 -0.00344 -0.00870
Br18 -0.00116 -0.00152 0.00028
Br19 0.00024 -0.00016 0.00071
Br20 0.00147 0.00165 -0.00143
Br21 -0.00121 -0.00001 -0.00044
Br22 0.01958 0.00989 0.00694
Br23 -0.00056 -0.00077 0.00058
Br24 0.00265 -0.00014 0.00087
Br25 0.00207 0.00093 -0.00506
Br26 -0.00168 0.00122 0.00027
Br27 -0.00224 0.00202 -0.00149
Br28 0.00394 0.00764 -0.00477
Br29 -0.00183 -0.00207 0.00009
Br30 -0.00014 0.00071 -0.00035
Br31 0.00058 0.00104 -0.00017
Br32 -0.00100 -0.00044 -0.00095
Br33 0.00055 -0.00050 -0.00085
Br34 -0.03938 -0.02844 0.06007
Br35 0.00347 -0.00132 -0.00184
Br36 0.00631 -0.00219 -0.00329
Pd1 0.00086 -0.00145 -0.00002
Pd2 0.01477 0.01714 -0.00223
Hg1 -0.00034 -0.00031 -0.00004
Hg2 0.00176 -0.00063 0.00125
Hg3 0.00113 0.00124 -0.00073
Hg4 -0.00005 0.00141 -0.00175
Hg5 0.00291 -0.00066 0.00409
Hg6 0.01010 0.00360 0.00383

Br35 moved by 0.01500 -0.00003 -0.00001
Na1 -0.00097 0.00072 -0.00052
Na2 -0.00030 -0.00031 0.00021
Na3 0.00120 -0.00310 0.00374
Na4 -0.00352 -0.00001 0.00141
Na5 -0.00099 -0.00061 -0.00058
Na6 0.00812 0.00273 -0.00141
Na7 -0.00035 0.00006 0.00048
Na8 0.00102 0.00042 -0.00031
Na9 0.00214 0.00033 -0.00054
Ca1 -0.00079 0.00173 -0.00113
Cu1 -0.00065 -0.00096 0.00055
Cu2 0.00005 0.01226 -0.00910
Cu3 0.00071 0.00030 0.00044
Cu4 0.00051 -0.00054 0.00563
Cu5 -0.00036 0.00025 0.00120
Cu6 -0.02088 0.01230 0.03142
Cu7 -0.00262 -0.00078 0.00292
Cu8 0.00119 -0.00037 -0.00038
Cu9 -0.00067 -0.00490 0.00208
Br1 0.00474 -0.00112 -0.00307
Br2 -0.00069 0.00024 0.00050
Br3 0.00975 -0.05372 -0.01748
Br4 0.00104 0.00031 -0.00031
Br5 0.00118 0.00251 0.00029
Br6 0.00074 0.00118 0.00211
Br7 -0.00015 0.00066 0.00086
Br8 0.00038 -0.00084 -0.00022
Br9 0.00270 0.00189 -0.00252
Br10 0.00411 0.00060 0.00022
Br11 -0.01825 0.02447 -0.01930
Br12 0.00441 0.00124 -0.01316
Br13 0.00080 -0.01187 -0.00631
Br14 -0.00146 -0.00456 -0.00051
Br15 0.00084 0.00145 0.00177
Br16 0.00001 -0.00087 0.00048
Br17 0.00356 0.00103 -0.00166
Br18 -0.00141 -0.00164 0.00019
Br19 0.00053 -0.00011 0.00053
Br20 -0.00025 0.00005 -0.00063
Br21 -0.00136 -0.00004 -0.00027
Br22 0.01928 0.01004 0.00694
Br23 0.00018 -0.00067 0.00024
Br24 -0.00062 0.00040 0.00179
Br25 0.00222 0.00095 -0.00160
Br26 -0.00133 0.00012 -0.00013
Br27 0.00078 -0.00260 -0.00002
Br28 -0.00014 0.00108 -0.00260
Br29 -0.00182 -0.00195 0.00014
Br30 0.00751 -0.00279 0.00602
Br31 0.00103 -0.00177 0.00008
Br32 -0.00063 -0.00072 -0.00062
Br33 0.00077 -0.00066 -0.00063
Br34 0.00037 0.00117 -0.00047
Br35 -0.04155 0.00400 0.01641
Br36 -0.00061 -0.00065 0.00135
Pd1 0.00083 -0.00003 -0.00207
Pd2 0.01389 0.01601 -0.00302
Hg1 -0.00096 0.00105 0.00118
Hg2 0.00132 -0.00070 0.00022
Hg3 0.00119 0.00126 -0.00064
Hg4 -0.00026 0.00145 -0.00151
Hg5 0.00236 -0.00099 0.00484
Hg6 0.00213 -0.00438 -0.00353

Br35 moved by -0.01500 0.00003 0.00001
Na1 0.00006 -0.00018 0.00034
Na2 -0.00064 -0.00044 0.00076
Na3 0.00141 -0.00377 0.00349
Na4 -0.00338 -0.00028 0.00158
Na5 -0.00112 -0.00031 -0.00042
Na6 -0.00926 -0.00333 0.00025
Na7 -0.00044 0.00064 0.00110
Na8 0.00070 0.00074 -0.00082
Na9 0.00195 0.00039 -0.00043
Ca1 -0.00026 0.00021 0.00019
Cu1 0.00002 0.00024 0.00073
Cu2 -0.02182 0.00525 0.00365
Cu3 0.00087 0.00115 0.00019
Cu4 0.00026 -0.00074 0.00544
Cu5 -0.00096 0.00004 0.00006
Cu6 -0.02043 0.01227 0.03040
Cu7 -0.00259 -0.00083 0.00268
Cu8 0.00012 -0.00040 -0.00178
Cu9 -0.00089 0.00422 -0.00092
Br1 -0.00256 0.00150 0.00318
Br2 -0.00203 0.00033 0.00038
Br3 0.00982 -0.05392 -0.01721
Br4 0.00103 0.00017 -0.00004
Br5 0.00107 0.00249 0.00036
Br6 -0.00038 -0.00018 0.00116
Br7 -0.00019 0.00032 0.00059
Br8 0.00032 -0.00080 0.00002
Br9 -0.00103 -0.00363 0.00235
Br10 0.00149 -0.00001 -0.00091
Br11 -0.01858 0.02484 -0.01915
Br12 0.00538 0.00132 -0.00605
Br13 -0.01007 -0.01012 -0.00060
Br14 -0.00158 -0.00476 -0.00018
Br15 0.00072 0.00124 0.00279
Br16 0.00059 -0.00075 0.00069
Br17 -0.00154 -0.00570 0.00279
Br18 -0.00174 -0.00190 0.00082
Br19 -0.00002 -0.00023 0.00052
Br20 -0.00001 0.00052 -0.00061
Br21 -0.00130 -0.00018 -0.00031
Br22 0.01924 0.01001 0.00721
Br23 -0.00035 -0.00068 0.00053
Br24 -0.00027 0.00056 0.00180
Br25 0.00232 0.00114 -0.00155
Br26 -0.00105 0.00070 0.00009
Br27 -0.00036 0.00175 0.00058
Br28 -0.00025 0.00060 -0.00257
Br29 -0.00183 -0.00185 0.00003
Br30 -0.00744 0.00272 -0.00721
Br31 0.00020 0.00355 -0.00045
Br32 -0.00124 -0.00032 -0.00107
Br33 0.00068 -0.00079 -0.00101
Br34 -0.00196 -0.00215 -0.00111
Br35 0.04694 -0.00396 -0.01821
Br36 -0.00081 -0.00013 0.00062
Pd1 0.00277 -0.00171 -0.00055
Pd2 0.01566 0.01809 -0.00189
Hg1 -0.00094 -0.00028 0.00092
Hg2 0.00224 -0.00021 0.00025
Hg3 0.00138 0.00166 -0.00091
Hg4 0.00001 0.00130 -0.00195
Hg5 0.00400 -0.00041 0.00339
Hg6 -0.00197 0.00500 0.00595

Br35 moved by -0.00518 0.01408 0.00001
Na1 0.00010 0.00012 0.00022
Na2 -0.00063 -0.00045 0.00038
Na3 0.00164 -0.00382 0.00346
Na4 -0.00339 -0.00008 0.00161
Na5 -0.00109 -0.00052 -0.00056
Na6 -0.00074 0.00027 -0.00023
Na7 -0.00067 0.00133 0.00068
Na8 0.00088 0.00056 -0.00043
Na9 0.00218 -0.00024 -0.00107
Ca1 -0.00015 -0.00003 0.00037
Cu1 -0.00046 -0.00121 0.00033
Cu2 -0.01034 0.00923 -0.00437
Cu3 0.00011 0.00033 0.00022
Cu4 0.00038 -0.00066 0.00539
Cu5 -0.00041 0.00035 0.00108
Cu6 -0.02049 0.01229 0.03058
Cu7 -0.00254 -0.00096 0.00276
Cu8 0.00035 0.00022 -0.00177
Cu9 -0.00313 0.01197 -0.00373
Br1 -0.00232 0.00021 0.00222
Br2 -0.00150 0.00018 0.00035
Br3 0.00985 -0.05409 -0.01719
Br4 0.00103 0.00013 -0.00021
Br5 0.00098 0.00268 0.00045
Br6 0.00094 0.00107 0.00178
Br7 -0.00007 0.00063 0.00078
Br8 0.00033 -0.00081 0.00002
Br9 0.00381 0.00374 -0.00427
Br10 0.00199 -0.00014 -0.00063
Br11 -0.01851 0.02481 -0.01903
Br12 0.00507 0.00057 -0.00809
Br13 -0.00809 -0.01057 -0.00210
Br14 -0.00152 -0.00501 -0.00045
Br15 0.00115 0.00168 0.00263
Br16 0.00038 -0.00065 0.00057
Br17 0.00360 0.00144 -0.00045
Br18 -0.00176 -0.00198 0.00082
Br19 0.00000 -0.00026 0.00038
Br20 -0.00012 0.00031 -0.00063
Br21 -0.00139 -0.00001 -0.00024
Br22 0.01910 0.01012 0.00726
Br23 -0.00017 -0.00070 0.00074
Br24 -0.00049 0.00050 0.00169
Br25 0.00228 0.00109 -0.00123
Br26 -0.00122 0.00094 0.00008
Br27 -0.00270 0.00585 0.00074
Br28 -0.00002 0.00141 -0.00278
Br29 -0.00186 -0.00180 0.00004
Br30 -0.00860 0.00217 -0.00788
Br31 -0.00218 0.00936 -0.00126
Br32 -0.00098 -0.00042 -0.00098
Br33 0.00070 -0.00088 -0.00113
Br34 0.00312 0.00346 0.00377
Br35 0.02162 -0.05461 -0.00496
Br36 -0.00060 -0.00023 0.00060
Pd1 0.00145 -0.00056 -0.00124
Pd2 0.01527 0.01797 -0.00219
Hg1 -0.00006 -0.00188 0.00096
Hg2 0.00136 -0.00084 0.00047
Hg3 0.00125 0.00181 -0.00060
Hg4 -0.00005 0.00123 -0.00215
Hg5 0.00388 -0.00067 0.00333
Hg6 -0.00651 0.01407 0.01509

Br35 moved by 0.00518 -0.01408 -0.00001
Na1 -0.00100 0.00042 -0.00041
Na2 -0.00031 -0.00031 0.00058
Na3 0.00097 -0.00305 0.00377
Na4 -0.00351 -0.00020 0.00138
Na5 -0.00102 -0.00040 -0.00044
Na6 0.00027 -0.00056 -0.00098
Na7 -0.00012 -0.00061 0.00090
Na8 0.00084 0.00060 -0.00070
Na9 0.00192 0.00096 0.00009
Ca1 -0.00089 0.00197 -0.00130
Cu1 -0.00019 0.00047 0.00095
Cu2 -0.01213 0.00791 -0.00008
Cu3 0.00144 0.00112 0.00042
Cu4 0.00039 -0.00062 0.00569
Cu5 -0.00091 -0.00006 0.00020
Cu6 -0.02081 0.01228 0.03124
Cu7 -0.00268 -0.00065 0.00285
Cu8 0.00097 -0.00098 -0.00039
Cu9 0.00205 -0.01410 0.00595
Br1 0.00451 0.00012 -0.00214
Br2 -0.00122 0.00040 0.00054
Br3 0.00972 -0.05356 -0.01750
Br4 0.00104 0.00035 -0.00014
Br5 0.00126 0.00232 0.00021
Br6 -0.00057 -0.00006 0.00150
Br7 -0.00027 0.00036 0.00067
Br8 0.00037 -0.00082 -0.00022
Br9 -0.00219 -0.00550 0.00414
Br10 0.00364 0.00073 -0.00005
Br11 -0.01832 0.02450 -0.01943
Br12 0.00472 0.00199 -0.01103
Br13 -0.00127 -0.01137 -0.00475
Br14 -0.00152 -0.00430 -0.00024
Br15 0.00041 0.00101 0.00193
Br16 0.00022 -0.00097 0.00060
Br17 -0.00156 -0.00614 0.00161
Br18 -0.00139 -0.00156 0.00019
Br19 0.00051 -0.00008 0.00066
Br20 -0.00015 0.00026 -0.00061
Br21 -0.00127 -0.00022 -0.00034
Br22 0.01943 0.00993 0.00689
Br23 0.00001 -0.00064 0.00004
Br24 -0.00040 0.00046 0.00189
Br25 0.00226 0.00099 -0.00192
Br26 -0.00117 -0.00012 -0.00012
Br27 0.00302 -0.00652 -0.00019
Br28 -0.00037 0.00027 -0.00239
Br29 -0.00179 -0.00200 0.00013
Br30 0.00869 -0.00218 0.00666
Br31 0.00349 -0.00780 0.00089
Br32 -0.00088 -0.00062 -0.00070
Br33 0.00075 -0.00057 -0.00051
Br34 -0.00454 -0.00435 -0.00527
Br35 -0.01630 0.05542 0.00002
Br36 -0.00081 -0.00055 0.00137
Pd1 0.00215 -0.00119 -0.00137
Pd2 0.01428 0.01612 -0.00271
Hg1 -0.00183 0.00261 0.00109
Hg2 0.00220 -0.00008 0.00000
Hg3 0.00132 0.00111 -0.00095
Hg4 -0.00020 0.00152 -0.00131
Hg5 0.00250 -0.00072 0.00488
Hg6 0.00622 -0.01273 -0.01172

Br35 moved by -0.00391 -0.00588 0.01323
Na1 -0.00032 -0.00008 0.00052
Na2 -0.00096 -0.00061 0.00042
Na3 0.00138 -0.00344 0.00404
Na4 -0.00345 -0.00006 0.00135
Na5 -0.00106 -0.00048 -0.00062
Na6 -0.00430 -0.00154 0.00050
Na7 -0.00042 0.00023 0.00050
Na8 0.00069 0.00082 -0.00091
Na9 0.00200 0.00013 -0.00079
Ca1 -0.00057 0.00175 -0.00126
Cu1 -0.00011 0.00084 0.00082
Cu2 -0.02516 0.00389 0.00709
Cu3 0.00072 0.00096 0.00057
Cu4 0.00024 -0.00089 0.00531
Cu5 -0.00098 0.00025 -0.00021
Cu6 -0.02044 0.01222 0.03046
Cu7 -0.00245 -0.00076 0.00258
Cu8 -0.00005 -0.00041 -0.00093
Cu9 0.00224 -0.01329 0.00615
Br1 -0.00269 0.00128 0.00209
Br2 -0.00182 0.00040 0.00038
Br3 0.00980 -0.05387 -0.01734
Br4 0.00101 0.00017 0.00012
Br5 0.00119 0.00254 0.00030
Br6 0.00040 0.00051 0.00138
Br7 -0.00032 0.00060 0.00052
Br8 0.00030 -0.00069 0.00016
Br9 -0.00475 -0.00899 0.00618
Br10 0.00290 0.00022 -0.00065
Br11 -0.01856 0.02488 -0.01905
Br12 0.00500 0.00230 0.00786
Br13 -0.00880 -0.01097 -0.00141
Br14 -0.00170 -0.00527 0.00009
Br15 0.00071 0.00110 0.00364
Br16 0.00033 -0.00096 0.00069
Br17 -0.00413 -0.00781 0.00343
Br18 -0.00186 -0.00197 0.00096
Br19 0.00030 -0.00027 0.00089
Br20 -0.00019 0.00055 -0.00047
Br21 -0.00138 -0.00025 -0.00036
Br22 0.01896 0.01017 0.00752
Br23 -0.00018 -0.00055 0.00080
Br24 -0.00038 0.00034 0.00169
Br25 0.00239 0.00131 -0.00126
Br26 -0.00140 0.00025 -0.00017
Br27 0.00070 -0.00113 0.00015
Br28 -0.00012 0.00079 -0.00267
Br29 -0.00159 -0.00218 0.00048
Br30 0.00782 -0.00216 0.00424
Br31 0.00126 -0.00032 0.00060
Br32 -0.00110 -0.00038 -0.00119
Br33 0.00076 -0.00071 -0.00049
Br34 0.00086 0.00129 0.00063
Br35 0.02704 0.02496 -0.06040
Br36 -0.00064 -0.00024 0.00054
Pd1 0.00325 -0.00210 -0.00020
Pd2 0.01519 0.01746 -0.00146
Hg1 -0.00089 0.00030 0.00143
Hg2 0.00182 -0.00042 0.00049
Hg3 0.00123 0.00179 -0.00144
Hg4 -0.00005 0.00105 -0.00234
Hg5 0.00585 0.00051 0.00098
Hg6 -0.00348 0.00695 0.00704

Br35 moved by 0.00391 0.00588 -0.01323
Na1 -0.00059 0.00062 -0.00069
Na2 0.00003 -0.00015 0.00054
Na3 0.00124 -0.00342 0.00319
Na4 -0.00345 -0.00023 0.00164
Na5 -0.00104 -0.00044 -0.00038
Na6 0.00367 0.00119 -0.00174
Na7 -0.00038 0.00049 0.00108
Na8 0.00103 0.00033 -0.00023
Na9 0.00209 0.00059 -0.00019
Ca1 -0.00047 0.00018 0.00033
Cu1 -0.00053 -0.00155 0.00047
Cu2 0.00442 0.01385 -0.01311
Cu3 0.00085 0.00049 0.00007
Cu4 0.00053 -0.00039 0.00576
Cu5 -0.00035 0.00004 0.00148
Cu6 -0.02087 0.01235 0.03135
Cu7 -0.00276 -0.00085 0.00302
Cu8 0.00136 -0.00036 -0.00120
Cu9 -0.00332 0.01161 -0.00448
Br1 0.00486 -0.00091 -0.00204
Br2 -0.00089 0.00017 0.00050
Br3 0.00977 -0.05378 -0.01734
Br4 0.00105 0.00030 -0.00046
Br5 0.00106 0.00246 0.00035
Br6 -0.00002 0.00051 0.00190
Br7 -0.00002 0.00038 0.00094
Br8 0.00039 -0.00095 -0.00035
Br9 0.00623 0.00703 -0.00621
Br10 0.00273 0.00037 -0.00002
Br11 -0.01827 0.02443 -0.01940
Br12 0.00475 0.00020 -0.02754
Br13 -0.00050 -0.01099 -0.00547
Br14 -0.00134 -0.00404 -0.00078
Br15 0.00084 0.00159 0.00090
Br16 0.00028 -0.00066 0.00048
Br17 0.00630 0.00326 -0.00233
Br18 -0.00129 -0.00158 0.00005
Br19 0.00021 -0.00007 0.00016
Br20 -0.00008 0.00001 -0.00075
Br21 -0.00130 0.00003 -0.00022
Br22 0.01958 0.00988 0.00662
Br23 0.00002 -0.00079 -0.00002
Br24 -0.00051 0.00062 0.00189
Br25 0.00214 0.00076 -0.00190
Br26 -0.00099 0.00057 0.00012
Br27 -0.00028 0.00026 0.00043
Br28 -0.00027 0.00089 -0.00252
Br29 -0.00206 -0.00162 -0.00031
Br30 -0.00773 0.00214 -0.00554
Br31 -0.00003 0.00217 -0.00095
Br32 -0.00076 -0.00065 -0.00049
Br33 0.00069 -0.00075 -0.00116
Br34 -0.00236 -0.00223 -0.00222
Br35 -0.02347 -0.02448 0.05916
Br36 -0.00077 -0.00054 0.00142
Pd1 0.00033 0.00038 -0.00243
Pd2 0.01436 0.01664 -0.00344
Hg1 -0.00100 0.00044 0.00070
Hg2 0.00174 -0.00050 -0.00001
Hg3 0.00135 0.00114 -0.00012
Hg4 -0.00019 0.00170 -0.00113
Hg5 0.00047 -0.00193 0.00727
Hg6 0.00355 -0.00620 -0.00465

Br36 moved by 0.01500 -0.00003 -0.00001
Na1 0.01654 0.00392 0.00026
Na2 -0.00060 -0.00009 0.00079
Na3 0.00143 -0.00323 0.00361
Na4 -0.00347 -0.00046 0.00159
Na5 -0.00064 -0.00040 -0.00035
Na6 -0.00059 0.00001 -0.00077
Na7 -0.00002 0.00020 0.00070
Na8 0.00052 0.00094 -0.00088
Na9 0.00211 0.00071 -0.00035
Ca1 -0.00060 0.00099 -0.00052
Cu1 -0.00007 -0.00057 0.00050
Cu2 -0.01122 0.00866 -0.00232
Cu3 0.01716 -0.01897 -0.00721
Cu4 0.00026 -0.00076 0.00590
Cu5 -0.00064 0.00001 0.00051
Cu6 -0.02071 0.01233 0.03118
Cu7 -0.00318 -0.00070 0.00235
Cu8 0.00048 -0.00053 -0.00153
Cu9 -0.00065 -0.00024 0.00066
Br1 0.00189 0.00025 0.00062
Br2 -0.00302 0.00555 -0.00580
Br3 0.00979 -0.05342 -0.01782
Br4 0.00116 0.00027 -0.00008
Br5 0.00246 0.00356 0.00132
Br6 0.00030 0.00033 0.00147
Br7 -0.00360 -0.00196 0.00304
Br8 0.00036 -0.00083 -0.00001
Br9 0.00089 -0.00075 -0.00003
Br10 0.00457 -0.00080 -0.00184
Br11 -0.01822 0.02433 -0.01948
Br12 0.00484 0.00127 -0.00975
Br13 -0.00479 -0.01062 -0.00307
Br14 -0.00148 -0.00450 -0.00023
Br15 0.00071 0.00137 0.00232
Br16 0.00045 -0.00064 0.00071
Br17 0.01161 -0.00692 0.01249
Br18 -0.00135 -0.00182 0.00054
Br19 0.00030 -0.00013 0.00061
Br20 -0.00001 0.00042 -0.00053
Br21 -0.00131 -0.00034 -0.00046
Br22 0.01935 0.01007 0.00716
Br23 -0.00002 -0.00064 0.00093
Br24 0.00022 0.00010 0.00165
Br25 0.00220 0.00099 -0.00170
Br26 -0.00124 0.00031 0.00000
Br27 0.00064 -0.00054 0.00051
Br28 0.00152 -0.00264 -0.00297
Br29 -0.00180 -0.00191 -0.00003
Br30 -0.00017 -0.00014 -0.00062
Br31 0.00057 0.00088 -0.00031
Br32 -0.00029 -0.00219 -0.00081
Br33 0.00063 -0.00072 -0.00075
Br34 0.00769 0.00012 -0.00581
Br35 0.00289 0.00014 -0.00110
Br36 -0.07444 0.02537 -0.00597
Pd1 0.02370 -0.00491 0.01108
Pd2 0.01437 0.01701 -0.00256
Hg1 -0.00154 0.00033 0.00126
Hg2 0.00154 0.00048 0.00068
Hg3 0.00119 0.00145 -0.00096
Hg4 -0.00036 0.00144 -0.00213
Hg5 0.00322 -0.00091 0.00413
Hg6 -0.00154 -0.00049 0.00018

Br36 moved by -0.01500 0.00003 0.00001
Na1 -0.01632 -0.00312 -0.00043
Na2 -0.00033 -0.00066 0.00018
Na3 0.00117 -0.00363 0.00362
Na4 -0.00344 0.00017 0.00140
Na5 -0.00147 -0.00052 -0.00065
Na6 0.00007 -0.00033 -0.00045
Na7 -0.00077 0.00051 0.00089
Na8 0.00120 0.00021 -0.00025
Na9 0.00198 0.00001 -0.00063
Ca1 -0.00045 0.00095 -0.00042
Cu1 -0.00055 -0.00015 0.00079
Cu2 -0.01124 0.00852 -0.00214
Cu3 -0.01682 0.02204 0.00824
Cu4 0.00051 -0.00052 0.00518
Cu5 -0.00068 0.00028 0.00076
Cu6 -0.02060 0.01224 0.03064
Cu7 -0.00203 -0.00091 0.00325
Cu8 0.00085 -0.00024 -0.00063
Cu9 -0.00084 -0.00035 0.00045
Br1 0.00041 0.00010 -0.00057
Br2 0.00035 -0.00488 0.00662
Br3 0.00977 -0.05422 -0.01684
Br4 0.00091 0.00021 -0.00027
Br5 -0.00020 0.00146 -0.00064
Br6 0.00006 0.00068 0.00181
Br7 0.00329 0.00298 -0.00162
Br8 0.00034 -0.00081 -0.00018
Br9 0.00074 -0.00099 -0.00014
Br10 0.00110 0.00135 0.00112
Br11 -0.01861 0.02498 -0.01897
Br12 0.00495 0.00129 -0.00951
Br13 -0.00457 -0.01132 -0.00378
Br14 -0.00156 -0.00481 -0.00046
Br15 0.00084 0.00132 0.00224
Br16 0.00015 -0.00097 0.00047
Br17 -0.00988 0.00235 -0.01173
Br18 -0.00179 -0.00172 0.00047
Br19 0.00021 -0.00021 0.00044
Br20 -0.00025 0.00015 -0.00071
Br21 -0.00135 0.00012 -0.00012
Br22 0.01917 0.00998 0.00699
Br23 -0.00014 -0.00070 -0.00016
Br24 -0.00113 0.00086 0.00196
Br25 0.00233 0.00110 -0.00145
Br26 -0.00115 0.00051 -0.00004
Br27 -0.00022 -0.00034 0.00006
Br28 -0.00191 0.00431 -0.00220
Br29 -0.00185 -0.00189 0.00020
Br30 0.00015 0.00013 -0.00070
Br31 0.00067 0.00091 -0.00004
Br32 -0.00157 0.00114 -0.00088
Br33 0.00082 -0.00073 -0.00089
Br34 -0.00941 -0.00110 0.00437
Br35 0.00269 -0.00016 -0.00145
Br36 0.07348 -0.02815 0.00776
Pd1 -0.02009 0.00307 -0.01363
Pd2 0.01516 0.01710 -0.00233
Hg1 -0.00037 0.00044 0.00084
Hg2 0.00202 -0.00139 -0.00022
Hg3 0.00138 0.00147 -0.00059
Hg4 0.00010 0.00131 -0.00134
Hg5 0.00314 -0.00048 0.00411
Hg6 0.00160 0.00108 0.00221

Br36 moved by -0.00518 0.01408 0.00001
Na1 -0.00027 0.00031 -0.00015
Na2 -0.00028 -0.00074 0.00016
Na3 0.00116 -0.00385 0.00376
Na4 -0.00340 0.00028 0.00133
Na5 -0.00171 -0.00074 -0.00051
Na6 0.00017 -0.00050 -0.00042
Na7 -0.00092 0.00031 0.00111
Na8 0.00155 0.00044 -0.00042
Na9 0.00198 0.00021 -0.00052
Ca1 -0.00053 0.00083 -0.00044
Cu1 -0.00060 -0.00050 0.00036
Cu2 -0.01147 0.00787 -0.00248
Cu3 -0.02730 0.02564 0.01163
Cu4 0.00056 -0.00028 0.00482
Cu5 -0.00065 0.00025 0.00077
Cu6 -0.02054 0.01213 0.03039
Cu7 -0.00237 -0.00087 0.00268
Cu8 0.00102 -0.00024 -0.00063
Cu9 -0.00092 -0.00041 0.00041
Br1 0.00016 0.00001 -0.00059
Br2 0.00265 0.00082 -0.00067
Br3 0.00970 -0.05440 -0.01613
Br4 0.00092 0.00022 -0.00017
Br5 0.00137 0.00273 0.00054
Br6 0.00014 0.00086 0.00177
Br7 -0.00093 0.00249 -0.00480
Br8 0.00036 -0.00078 -0.00036
Br9 0.00079 -0.00086 -0.00009
Br10 0.00087 0.00142 0.00122
Br11 -0.01874 0.02519 -0.01885
Br12 0.00489 0.00122 -0.00945
Br13 -0.00356 -0.00834 -0.00200
Br14 -0.00166 -0.00488 -0.00043
Br15 0.00082 0.00127 0.00225
Br16 0.00032 -0.00072 0.00072
Br17 -0.00863 -0.00291 -0.00469
Br18 -0.00208 -0.00157 0.00040
Br19 0.00022 -0.00022 0.00047
Br20 -0.00029 0.00031 -0.00096
Br21 -0.00156 0.00012 -0.00010
Br22 0.01915 0.00983 0.00706
Br23 -0.00034 -0.00082 -0.00076
Br24 -0.00085 0.00070 0.00183
Br25 0.00241 0.00104 -0.00153
Br26 -0.00109 0.00052 -0.00004
Br27 0.00000 -0.00051 0.00021
Br28 -0.00220 0.00951 -0.00157
Br29 -0.00187 -0.00188 0.00025
Br30 0.00018 0.00021 -0.00068
Br31 0.00071 0.00104 -0.00026
Br32 -0.00230 0.00285 -0.00119
Br33 0.00094 -0.00060 -0.00097
Br34 -0.00629 -0.00089 0.00205
Br35 0.00251 0.00001 -0.00121
Br36 0.05124 -0.07377 0.03102
Pd1 -0.00536 0.03179 -0.03820
Pd2 0.01442 0.01742 -0.00142
Hg1 -0.00083 0.00038 0.00118
Hg2 0.00237 -0.00211 0.00001
Hg3 0.00146 0.00138 -0.00064
Hg4 0.00054 0.00134 -0.00069
Hg5 0.00303 -0.00038 0.00398
Hg6 0.00096 0.00082 0.00166

Br36 moved by 0.00518 -0.01408 -0.00001
Na1 -0.00072 0.00021 -0.00004
Na2 -0.00065 -0.00001 0.00082
Na3 0.00145 -0.00300 0.00347
Na4 -0.00351 -0.00058 0.00166
Na5 -0.00041 -0.00018 -0.00049
Na6 -0.00071 0.00017 -0.00081
Na7 0.00014 0.00040 0.00047
Na8 0.00019 0.00072 -0.00071
Na9 0.00211 0.00052 -0.00045
Ca1 -0.00052 0.00112 -0.00050
Cu1 -0.00003 -0.00022 0.00092
Cu2 -0.01098 0.00931 -0.00197
Cu3 0.02661 -0.02256 -0.01034
Cu4 0.00021 -0.00100 0.00627
Cu5 -0.00067 0.00003 0.00049
Cu6 -0.02077 0.01244 0.03145
Cu7 -0.00284 -0.00074 0.00293
Cu8 0.00031 -0.00053 -0.00154
Cu9 -0.00057 -0.00018 0.00070
Br1 0.00216 0.00036 0.00064
Br2 -0.00534 -0.00028 0.00159
Br3 0.00987 -0.05323 -0.01857
Br4 0.00115 0.00026 -0.00017
Br5 0.00088 0.00226 0.00011
Br6 0.00023 0.00015 0.00151
Br7 0.00055 -0.00136 0.00599
Br8 0.00034 -0.00086 0.00017
Br9 0.00084 -0.00089 -0.00008
Br10 0.00482 -0.00086 -0.00193
Br11 -0.01809 0.02412 -0.01961
Br12 0.00490 0.00134 -0.00982
Br13 -0.00586 -0.01366 -0.00489
Br14 -0.00138 -0.00443 -0.00025
Br15 0.00073 0.00142 0.00231
Br16 0.00028 -0.00091 0.00045
Br17 0.01059 -0.00183 0.00576
Br18 -0.00106 -0.00198 0.00061
Br19 0.00029 -0.00012 0.00057
Br20 0.00002 0.00026 -0.00030
Br21 -0.00110 -0.00035 -0.00048
Br22 0.01937 0.01022 0.00709
Br23 0.00018 -0.00054 0.00151
Br24 -0.00004 0.00026 0.00177
Br25 0.00213 0.00104 -0.00163
Br26 -0.00130 0.00029 -0.00001
Br27 0.00043 -0.00038 0.00037
Br28 0.00177 -0.00762 -0.00359
Br29 -0.00178 -0.00192 -0.00008
Br30 -0.00021 -0.00023 -0.00063
Br31 0.00052 0.00075 -0.00009
Br32 0.00049 -0.00403 -0.00048
Br33 0.00052 -0.00086 -0.00067
Br34 0.00470 -0.00008 -0.00358
Br35 0.00306 -0.00002 -0.00133
Br36 -0.04989 0.07033 -0.02749
Pd1 0.00866 -0.03254 0.03376
Pd2 0.01513 0.01666 -0.00354
Hg1 -0.00107 0.00041 0.00092
Hg2 0.00119 0.00120 0.00046
Hg3 0.00111 0.00154 -0.00091
Hg4 -0.00080 0.00142 -0.00278
Hg5 0.00334 -0.00101 0.00426
Hg6 -0.00094 -0.00025 0.00071

Br36 moved by -0.00391 -0.00588 0.01323
Na1 -0.00849 -0.00129 -0.00057
Na2 -0.00038 -0.00035 0.00044
Na3 0.00133 -0.00325 0.00373
Na4 -0.00341 -0.00003 0.00152
Na5 -0.00043 -0.00026 -0.00054
Na6 -0.00042 -0.00005 -0.00051
Na7 -0.00008 0.00059 0.00035
Na8 0.00024 0.00046 -0.00057
Na9 0.00204 0.00012 -0.00077
Ca1 -0.00056 0.00117 -0.00064
Cu1 -0.00015 -0.00061 0.00068
Cu2 -0.01120 0.00984 -0.00173
Cu3 0.00709 -0.00028 -0.00246
Cu4 0.00034 -0.00115 0.00605
Cu5 -0.00069 0.00013 0.00049
Cu6 -0.02101 0.01205 0.03085
Cu7 -0.00281 -0.00091 0.00259
Cu8 0.00032 -0.00038 -0.00115
Cu9 -0.00062 -0.00024 0.00081
Br1 0.00192 0.00032 0.00016
Br2 -0.00503 -0.00367 0.00445
Br3 0.00960 -0.05261 -0.01483
Br4 0.00106 0.00021 -0.00020
Br5 0.00159 0.00275 0.00058
Br6 0.00021 0.00038 0.00143
Br7 0.00313 -0.00348 0.00325
Br8 0.00036 -0.00077 0.00044
Br9 0.00084 -0.00084 -0.00015
Br10 0.00155 0.00035 -0.00003
Br11 -0.01829 0.02455 -0.01912
Br12 0.00491 0.00135 -0.00961
Br13 -0.00384 -0.01146 -0.00371
Br14 -0.00137 -0.00454 -0.00028
Br15 0.00085 0.00139 0.00246
Br16 0.00036 -0.00076 0.00071
Br17 0.00753 -0.00009 0.00014
Br18 -0.00103 -0.00203 0.00067
Br19 0.00028 -0.00016 0.00060
Br20 -0.00008 0.00009 -0.00029
Br21 -0.00120 -0.00025 -0.00052
Br22 0.01946 0.01034 0.00724
Br23 0.00054 -0.00059 0.00367
Br24 -0.00053 0.00044 0.00230
Br25 0.00207 0.00109 -0.00140
Br26 -0.00136 0.00036 -0.00005
Br27 0.00006 -0.00028 0.00002
Br28 -0.00102 0.00086 -0.00382
Br29 -0.00185 -0.00198 0.00020
Br30 -0.00021 -0.00026 -0.00066
Br31 0.00056 0.00091 -0.00019
Br32 -0.00082 -0.00068 -0.00155
Br33 0.00053 -0.00096 -0.00067
Br34 -0.00715 -0.00141 0.00245
Br35 0.00318 -0.00032 -0.00182
Br36 0.00241 0.04272 -0.06331
Pd1 0.00065 -0.03926 0.04930
Pd2 0.01418 0.01944 -0.00105
Hg1 -0.00117 0.00024 0.00108
Hg2 0.00157 0.00011 0.00137
Hg3 0.00114 0.00163 -0.00091
Hg4 -0.00085 0.00109 -0.00291
Hg5 0.00320 -0.00086 0.00388
Hg6 0.00094 0.00108 0.00208

Br36 moved by 0.00391 0.00588 -0.01323
Na1 0.00759 0.00180 0.00046
Na2 -0.00055 -0.00041 0.00053
Na3 0.00128 -0.00360 0.00350
Na4 -0.00349 -0.00026 0.00145
Na5 -0.00170 -0.00066 -0.00047
Na6 -0.00010 -0.00027 -0.00071
Na7 -0.00070 0.00012 0.00123
Na8 0.00151 0.00071 -0.00057
Na9 0.00205 0.00060 -0.00021
Ca1 -0.00049 0.00078 -0.00030
Cu1 -0.00048 -0.00011 0.00061
Cu2 -0.01124 0.00734 -0.00272
Cu3 -0.00518 0.00149 0.00289
Cu4 0.00044 -0.00014 0.00503
Cu5 -0.00063 0.00016 0.00077
Cu6 -0.02030 0.01252 0.03097
Cu7 -0.00241 -0.00070 0.00302
Cu8 0.00101 -0.00039 -0.00100
Cu9 -0.00087 -0.00035 0.00030
Br1 0.00037 0.00004 -0.00012
Br2 0.00242 0.00440 -0.00365
Br3 0.00996 -0.05503 -0.01990
Br4 0.00101 0.00026 -0.00015
Br5 0.00064 0.00224 0.00006
Br6 0.00016 0.00064 0.00185
Br7 -0.00364 0.00477 -0.00213
Br8 0.00034 -0.00087 -0.00060
Br9 0.00079 -0.00091 -0.00002
Br10 0.00410 0.00023 -0.00066
Br11 -0.01855 0.02478 -0.01934
Br12 0.00488 0.00121 -0.00965
Br13 -0.00553 -0.01048 -0.00314
Br14 -0.00167 -0.00478 -0.00041
Br15 0.00070 0.00130 0.00211
Br16 0.00024 -0.00087 0.00046
Br17 -0.00550 -0.00468 0.00111
Br18 -0.00210 -0.00152 0.00033
Br19 0.00022 -0.00018 0.00045
Br20 -0.00019 0.00048 -0.00098
Br21 -0.00147 0.00003 -0.00005
Br22 0.01907 0.00972 0.00691
Br23 -0.00068 -0.00075 -0.00277
Br24 -0.00037 0.00052 0.00130
Br25 0.00246 0.00099 -0.00176
Br26 -0.00103 0.00045 0.00001
Br27 0.00036 -0.00061 0.00056
Br28 0.00062 0.00078 -0.00135
Br29 -0.00180 -0.00183 -0.00003
Br30 0.00018 0.00023 -0.00065
Br31 0.00068 0.00088 -0.00015
Br32 -0.00104 -0.00036 -0.00014
Br33 0.00092 -0.00050 -0.00097
Br34 0.00556 0.00047 -0.00399
Br35 0.00239 0.00030 -0.00072
Br36 -0.00311 -0.04658 0.06922
Pd1 0.00196 0.04054 -0.05552
Pd2 0.01536 0.01463 -0.00381
Hg1 -0.00073 0.00054 0.00102
Hg2 0.00199 -0.00104 -0.00095
Hg3 0.00144 0.00130 -0.00064
Hg4 0.00058 0.00166 -0.00058
Hg5 0.00316 -0.00053 0.00436
Hg6 -0.00089 -0.00050 0.00029

Pd1 moved by 0.01500 -0.00003 -0.00001
Na1 0.00138 -0.00188 0.00268
Na2 -0.00019 -0.00040 0.00032
Na3 0.00150 -0.00347 0.00340
Na4 -0.00218 -0.00196 -0.00058
Na5 -0.00255 0.00169 -0.00310
Na6 0.00004 -0.00003 -0.00040
Na7 -0.00079 0.00058 0.00088
Na8 0.00139 -0.00110 0.00139
Na9 0.00212 0.00019 -0.00055
Ca1 -0.00042 0.00064 -0.00065
Cu1 -0.00040 -0.00017 0.00080
Cu2 -0.01057 0.01091 -0.00257
Cu3 -0.00030 -0.00098 -0.01232
Cu4 0.00042 -0.00080 0.00558
Cu5 -0.00082 0.00013 0.00074
Cu6 -0.02074 0.01194 0.03088
Cu7 -0.00232 -0.00080 0.00297
Cu8 0.00070 -0.00039 -0.00111
Cu9 -0.00106 0.00023 0.00041
Br1 0.00108 0.00028 0.00010
Br2 0.08082 0.02476 0.00292
Br3 0.00935 -0.05397 -0.01856
Br4 0.00043 0.00017 -0.00006
Br5 0.00068 0.00233 -0.00007
Br6 0.00054 0.00033 0.00166
Br7 0.02510 -0.00608 0.01545
Br8 0.00005 -0.00113 0.00047
Br9 0.00074 -0.00111 -0.00001
Br10 0.00331 0.00150 -0.00022
Br11 -0.01835 0.02457 -0.01915
Br12 0.00469 0.00079 -0.01039
Br13 -0.00537 -0.01046 -0.00294
Br14 -0.00168 -0.00446 -0.00066
Br15 0.00080 0.00131 0.00209
Br16 0.00033 -0.00080 0.00053
Br17 0.06425 0.01111 0.00301
Br18 -0.00174 -0.00170 0.00064
Br19 0.00014 -0.00016 0.00047
Br20 -0.00022 0.00027 -0.00069
Br21 -0.00140 0.00044 -0.00020
Br22 0.01931 0.00986 0.00700
Br23 0.00004 -0.00067 0.00033
Br24 -0.00057 0.00061 0.00178
Br25 0.00244 0.00120 -0.00166
Br26 -0.00125 0.00050 -0.00003
Br27 -0.00068 0.00020 0.00014
Br28 -0.00016 -0.00125 -0.00343
Br29 -0.00195 -0.00174 0.00014
Br30 0.00019 0.00006 -0.00068
Br31 0.00038 0.00068 -0.00060
Br32 -0.00089 -0.00064 -0.00062
Br33 0.00070 -0.00075 -0.00004
Br34 -0.00122 -0.00066 0.00008
Br35 0.00181 -0.00074 -0.00022
Br36 0.02123 0.00009 0.00720
Pd1 -0.18845 -0.02541 -0.01384
Pd2 0.01429 0.01582 -0.00288
Hg1 -0.00033 0.00002 0.00137
Hg2 0.00119 -0.00124 0.00006
Hg3 0.00154 0.00131 -0.00082
Hg4 0.00003 0.00140 -0.00197
Hg5 0.00275 -0.00060 0.00478
Hg6 0.00081 -0.00038 0.00080

Pd1 moved by -0.01500 0.00003 0.00001
Na1 -0.00227 0.00245 -0.00289
Na2 -0.00074 -0.00036 0.00065
Na3 0.00111 -0.00339 0.00383
Na4 -0.00472 0.00170 0.00359
Na5 0.00046 -0.00263 0.00212
Na6 -0.00057 -0.00030 -0.00083
Na7 0.00001 0.00013 0.00071
Na8 0.00032 0.00224 -0.00252
Na9 0.00197 0.00054 -0.00042
Ca1 -0.00063 0.00131 -0.00028
Cu1 -0.00022 -0.00055 0.00048
Cu2 -0.01187 0.00636 -0.00189
Cu3 0.00202 0.00223 0.01306
Cu4 0.00036 -0.00049 0.00551
Cu5 -0.00051 0.00015 0.00053
Cu6 -0.02057 0.01263 0.03095
Cu7 -0.00290 -0.00081 0.00264
Cu8 0.00063 -0.00038 -0.00104
Cu9 -0.00044 -0.00082 0.00070
Br1 0.00121 0.00008 -0.00006
Br2 -0.07749 -0.02190 -0.00197
Br3 0.01020 -0.05370 -0.01613
Br4 0.00164 0.00031 -0.00031
Br5 0.00156 0.00267 0.00073
Br6 -0.00018 0.00068 0.00162
Br7 -0.02550 0.00728 -0.01439
Br8 0.00066 -0.00050 -0.00067
Br9 0.00089 -0.00063 -0.00016
Br10 0.00230 -0.00092 -0.00045
Br11 -0.01849 0.02476 -0.01930
Br12 0.00510 0.00176 -0.00888
Br13 -0.00401 -0.01151 -0.00391
Br14 -0.00135 -0.00485 -0.00003
Br15 0.00074 0.00138 0.00247
Br16 0.00027 -0.00082 0.00064
Br17 -0.06766 -0.01750 -0.00174
Br18 -0.00140 -0.00184 0.00037
Br19 0.00037 -0.00018 0.00057
Br20 -0.00004 0.00030 -0.00059
Br21 -0.00126 -0.00066 -0.00038
Br22 0.01921 0.01019 0.00714
Br23 -0.00020 -0.00067 0.00045
Br24 -0.00032 0.00034 0.00181
Br25 0.00209 0.00088 -0.00150
Br26 -0.00113 0.00031 -0.00001
Br27 0.00112 -0.00110 0.00047
Br28 -0.00023 0.00296 -0.00174
Br29 -0.00170 -0.00206 0.00002
Br30 -0.00021 -0.00007 -0.00064
Br31 0.00086 0.00111 0.00026
Br32 -0.00097 -0.00040 -0.00106
Br33 0.00074 -0.00070 -0.00161
Br34 -0.00029 -0.00029 -0.00161
Br35 0.00376 0.00072 -0.00231
Br36 -0.02257 -0.00103 -0.00480
Pd1 0.19125 0.02310 0.01088
Pd2 0.01526 0.01828 -0.00200
Hg1 -0.00158 0.00076 0.00072
Hg2 0.00236 0.00033 0.00038
Hg3 0.00102 0.00161 -0.00070
Hg4 -0.00029 0.00135 -0.00149
Hg5 0.00362 -0.00079 0.00346
Hg6 -0.00080 0.00096 0.00154

Pd1 moved by -0.00518 0.01408 0.00001
Na1 -0.00282 -0.00037 0.00012
Na2 -0.00068 -0.00013 0.00048
Na3 0.00127 -0.00316 0.00360
Na4 -0.00425 -0.00070 0.00143
Na5 0.00111 0.00025 -0.00031
Na6 -0.00059 -0.00001 -0.00057
Na7 0.00006 0.00049 0.00041
Na8 -0.00116 0.00013 -0.00036
Na9 0.00202 0.00039 -0.00059
Ca1 -0.00059 0.00093 -0.00055
Cu1 -0.00028 -0.00051 0.00068
Cu2 -0.01003 0.00839 -0.00150
Cu3 0.00213 -0.00143 0.00493
Cu4 0.00014 -0.00016 0.00530
Cu5 -0.00064 -0.00014 0.00050
Cu6 -0.02057 0.01369 0.03135
Cu7 -0.00284 -0.00083 0.00277
Cu8 0.00030 -0.00023 -0.00120
Cu9 -0.00064 -0.00045 0.00071
Br1 0.00166 0.00020 0.00021
Br2 -0.00963 0.01445 -0.00585
Br3 0.00964 -0.05360 -0.01465
Br4 0.00077 0.00026 -0.00028
Br5 0.00134 0.00261 0.00044
Br6 0.00031 -0.00012 0.00139
Br7 -0.01220 0.03617 -0.03867
Br8 0.00044 -0.00072 -0.00019
Br9 0.00093 -0.00065 -0.00021
Br10 0.00255 -0.00013 -0.00051
Br11 -0.01817 0.02405 -0.01948
Br12 0.00520 0.00187 -0.00913
Br13 -0.00332 -0.01258 -0.00402
Br14 -0.00136 -0.00426 -0.00026
Br15 0.00075 0.00143 0.00230
Br16 0.00031 -0.00070 0.00054
Br17 -0.01004 0.01204 -0.00589
Br18 -0.00104 -0.00199 0.00066
Br19 0.00031 -0.00015 0.00060
Br20 0.00011 0.00014 0.00037
Br21 -0.00080 -0.00045 -0.00061
Br22 0.01917 0.01005 0.00699
Br23 0.00005 -0.00063 0.00125
Br24 -0.00036 0.00037 0.00192
Br25 0.00212 0.00082 -0.00136
Br26 -0.00120 0.00035 -0.00005
Br27 -0.00025 -0.00025 -0.00002
Br28 -0.00054 0.00259 -0.00093
Br29 -0.00169 -0.00194 -0.00003
Br30 -0.00018 -0.00007 -0.00057
Br31 0.00074 0.00102 -0.00005
Br32 -0.00073 -0.00081 -0.00104
Br33 0.00036 -0.00068 -0.00064
Br34 -0.00115 -0.00066 -0.00072
Br35 0.00392 0.00086 -0.00245
Br36 -0.01183 0.02967 -0.02971
Pd1 0.04457 -0.09958 0.07028
Pd2 0.01408 0.01929 -0.00186
Hg1 -0.00122 0.00046 0.00107
Hg2 0.00043 0.00242 0.00184
Hg3 0.00101 0.00151 -0.00085
Hg4 -0.00057 0.00155 -0.00244
Hg5 0.00352 -0.00106 0.00391
Hg6 0.00006 0.00073 0.00149

Pd1 moved by 0.00518 -0.01408 -0.00001
Na1 0.00188 0.00092 -0.00031
Na2 -0.00025 -0.00063 0.00049
Na3 0.00133 -0.00370 0.00363
Na4 -0.00265 0.00043 0.00157
Na5 -0.00323 -0.00119 -0.00068
Na6 0.00007 -0.00031 -0.00065
Na7 -0.00084 0.00022 0.00118
Na8 0.00291 0.00103 -0.00077
Na9 0.00207 0.00033 -0.00039
Ca1 -0.00046 0.00102 -0.00038
Cu1 -0.00034 -0.00021 0.00061
Cu2 -0.01248 0.00878 -0.00295
Cu3 -0.00033 0.00269 -0.00448
Cu4 0.00064 -0.00114 0.00580
Cu5 -0.00069 0.00043 0.00076
Cu6 -0.02074 0.01085 0.03046
Cu7 -0.00238 -0.00078 0.00283
Cu8 0.00103 -0.00054 -0.00096
Cu9 -0.00087 -0.00015 0.00040
Br1 0.00064 0.00016 -0.00017
Br2 0.00685 -0.01385 0.00680
Br3 0.00993 -0.05407 -0.02013
Br4 0.00130 0.00022 -0.00008
Br5 0.00091 0.00239 0.00022
Br6 0.00006 0.00114 0.00190
Br7 0.01143 -0.03383 0.03758
Br8 0.00026 -0.00092 -0.00001
Br9 0.00071 -0.00109 0.00003
Br10 0.00308 0.00072 -0.00017
Br11 -0.01868 0.02528 -0.01897
Br12 0.00459 0.00070 -0.01013
Br13 -0.00605 -0.00938 -0.00285
Br14 -0.00167 -0.00506 -0.00043
Br15 0.00080 0.00126 0.00227
Br16 0.00029 -0.00092 0.00063
Br17 0.01202 -0.01673 0.00707
Br18 -0.00211 -0.00155 0.00034
Br19 0.00020 -0.00019 0.00044
Br20 -0.00038 0.00043 -0.00164
Br21 -0.00187 0.00022 0.00004
Br22 0.01936 0.01001 0.00716
Br23 -0.00022 -0.00071 -0.00048
Br24 -0.00054 0.00059 0.00167
Br25 0.00242 0.00128 -0.00181
Br26 -0.00118 0.00047 0.00001
Br27 0.00067 -0.00065 0.00062
Br28 0.00015 -0.00092 -0.00421
Br29 -0.00197 -0.00186 0.00020
Br30 0.00016 0.00006 -0.00075
Br31 0.00050 0.00077 -0.00029
Br32 -0.00114 -0.00021 -0.00065
Br33 0.00110 -0.00078 -0.00101
Br34 -0.00042 -0.00032 -0.00082
Br35 0.00167 -0.00086 -0.00010
Br36 0.01071 -0.03151 0.03398
Pd1 -0.04089 0.09776 -0.07252
Pd2 0.01547 0.01482 -0.00302
Hg1 -0.00069 0.00031 0.00103
Hg2 0.00315 -0.00337 -0.00142
Hg3 0.00155 0.00142 -0.00069
Hg4 0.00031 0.00120 -0.00102
Hg5 0.00284 -0.00033 0.00433
Hg6 -0.00002 -0.00014 0.00088

Pd1 moved by -0.00391 -0.00588 0.01323
Na1 0.00224 0.00214 -0.00162
Na2 -0.00069 -0.00069 0.00051
Na3 0.00117 -0.00373 0.00359
Na4 -0.00446 0.00049 0.00225
Na5 -0.00350 -0.00221 0.00038
Na6 -0.00006 -0.00036 -0.00082
Na7 -0.00060 0.00007 0.00135
Na8 0.00366 0.00215 -0.00169
Na9 0.00200 0.00049 -0.00014
Ca1 -0.00053 0.00107 -0.00005
Cu1 -0.00012 -0.00012 0.00077
Cu2 -0.01207 0.00765 -0.00292
Cu3 -0.01290 0.00721 0.02002
Cu4 0.00060 -0.00118 0.00608
Cu5 -0.00060 0.00029 0.00078
Cu6 -0.02010 0.01247 0.03077
Cu7 -0.00243 -0.00073 0.00297
Cu8 0.00104 -0.00051 -0.00090
Cu9 -0.00076 -0.00047 0.00031
Br1 0.00037 0.00003 -0.00020
Br2 -0.02611 -0.02039 0.01783
Br3 0.00960 -0.05337 -0.01658
Br4 0.00147 0.00024 0.00051
Br5 0.00076 0.00230 0.00028
Br6 -0.00010 0.00121 0.00228
Br7 0.00279 -0.03909 0.05607
Br8 0.00031 -0.00089 -0.00009
Br9 0.00067 -0.00103 -0.00008
Br10 0.00296 0.00020 -0.00015
Br11 -0.01911 0.02583 -0.01914
Br12 0.00510 0.00141 -0.00911
Br13 -0.00555 -0.01014 -0.00307
Br14 -0.00196 -0.00516 -0.00048
Br15 0.00062 0.00125 0.00221
Br16 0.00024 -0.00093 0.00052
Br17 -0.02255 -0.02217 0.01465
Br18 -0.00211 -0.00163 0.00020
Br19 0.00022 -0.00019 0.00038
Br20 -0.00027 0.00038 -0.00142
Br21 -0.00177 0.00006 0.00033
Br22 0.01900 0.00992 0.00700
Br23 -0.00033 -0.00064 -0.00053
Br24 -0.00048 0.00051 0.00150
Br25 0.00249 0.00132 -0.00199
Br26 -0.00098 0.00044 0.00005
Br27 0.00101 -0.00099 0.00112
Br28 0.00031 0.00291 -0.00069
Br29 -0.00171 -0.00187 0.00002
Br30 0.00017 0.00024 -0.00075
Br31 0.00077 0.00107 0.00021
Br32 -0.00115 -0.00014 -0.00030
Br33 0.00132 -0.00067 -0.00147
Br34 0.00106 0.00049 -0.00167
Br35 0.00204 -0.00026 -0.00036
Br36 0.00656 -0.04491 0.05611
Pd1 0.05035 0.11331 -0.16079
Pd2 0.01531 0.01693 -0.00369
Hg1 -0.00102 0.00050 0.00056
Hg2 0.00312 -0.00258 -0.00341
Hg3 0.00169 0.00150 -0.00097
Hg4 0.00033 0.00121 -0.00089
Hg5 0.00357 -0.00029 0.00387
Hg6 -0.00089 0.00007 0.00047

Pd1 moved by 0.00391 0.00588 -0.01323
Na1 -0.00316 -0.00161 0.00144
Na2 -0.00024 -0.00008 0.00046
Na3 0.00144 -0.00313 0.00364
Na4 -0.00244 -0.00077 0.00074
Na5 0.00139 0.00131 -0.00139
Na6 -0.00046 0.00003 -0.00040
Na7 -0.00019 0.00064 0.00023
Na8 -0.00194 -0.00097 0.00054
Na9 0.00210 0.00023 -0.00084
Ca1 -0.00052 0.00087 -0.00089
Cu1 -0.00051 -0.00060 0.00051
Cu2 -0.01042 0.00956 -0.00156
Cu3 0.01366 -0.00556 -0.01825
Cu4 0.00017 -0.00012 0.00502
Cu5 -0.00072 0.00000 0.00048
Cu6 -0.02120 0.01208 0.03105
Cu7 -0.00278 -0.00088 0.00264
Cu8 0.00029 -0.00026 -0.00126
Cu9 -0.00074 -0.00012 0.00079
Br1 0.00192 0.00033 0.00024
Br2 0.02436 0.02143 -0.01692
Br3 0.00997 -0.05428 -0.01810
Br4 0.00061 0.00024 -0.00085
Br5 0.00148 0.00270 0.00037
Br6 0.00049 -0.00018 0.00101
Br7 -0.00416 0.04349 -0.05826
Br8 0.00039 -0.00074 -0.00011
Br9 0.00097 -0.00072 -0.00009
Br10 0.00268 0.00038 -0.00053
Br11 -0.01773 0.02349 -0.01931
Br12 0.00468 0.00114 -0.01017
Br13 -0.00385 -0.01179 -0.00379
Br14 -0.00107 -0.00415 -0.00020
Br15 0.00093 0.00144 0.00236
Br16 0.00036 -0.00069 0.00065
Br17 0.02356 0.01690 -0.01347
Br18 -0.00103 -0.00191 0.00081
Br19 0.00029 -0.00015 0.00067
Br20 0.00000 0.00019 0.00016
Br21 -0.00092 -0.00029 -0.00090
Br22 0.01952 0.01013 0.00714
Br23 0.00017 -0.00070 0.00130
Br24 -0.00042 0.00045 0.00210
Br25 0.00205 0.00077 -0.00117
Br26 -0.00140 0.00037 -0.00009
Br27 -0.00061 0.00011 -0.00054
Br28 -0.00068 -0.00118 -0.00447
Br29 -0.00194 -0.00193 0.00015
Br30 -0.00019 -0.00026 -0.00056
Br31 0.00047 0.00072 -0.00056
Br32 -0.00071 -0.00089 -0.00139
Br33 0.00013 -0.00078 -0.00016
Br34 -0.00257 -0.00142 0.00006
Br35 0.00353 0.00023 -0.00217
Br36 -0.00692 0.04090 -0.05039
Pd1 -0.04588 -0.11544 0.15692
Pd2 0.01422 0.01718 -0.00119
Hg1 -0.00088 0.00028 0.00154
Hg2 0.00046 0.00164 0.00383
Hg3 0.00088 0.00142 -0.00058
Hg4 -0.00058 0.00154 -0.00256
Hg5 0.00278 -0.00111 0.00437
Hg6 0.00095 0.00049 0.00190

Pd2 moved by 0.01500 -0.00003 -0.00001
Na1 -0.00137 0.00218 0.00180
Na2 0.00072 -0.00196 -0.00143
Na3 -0.00089 -0.00177 0.00088
Na4 -0.00524 0.00178 -0.00113
Na5 -0.00080 -0.00057 -0.00072
Na6 0.00126 -0.00194 0.00172
Na7 -0.00032 0.00030 0.00073
Na8 0.00114 0.00058 -0.00035
Na9 0.00215 0.00020 -0.00057
Ca1 -0.00133 0.00130 -0.00026
Cu1 -0.00028 -0.00035 0.00062
Cu2 -0.00829 0.00727 -0.00267
Cu3 0.00108 0.00028 0.00007
Cu4 0.00048 -0.00065 0.00529
Cu5 -0.00050 0.00008 0.00056
Cu6 -0.02203 0.01408 0.03217
Cu7 -0.00276 -0.00073 0.00289
Cu8 0.00087 -0.00031 -0.00080
Cu9 -0.00056 -0.00032 0.00027
Br1 0.00044 0.00006 -0.00063
Br2 -0.00047 -0.00032 0.00051
Br3 0.03591 -0.06217 -0.00178
Br4 0.00055 -0.00007 0.00046
Br5 0.00102 0.00231 0.00029
Br6 -0.00002 0.00149 0.00170
Br7 -0.00026 0.00077 0.00071
Br8 0.00018 -0.00100 -0.00070
Br9 0.00070 -0.00085 -0.00005
Br10 0.07388 0.01992 0.00138
Br11 -0.01871 0.02495 -0.01920
Br12 0.00403 0.00133 -0.00981
Br13 0.06624 0.00909 0.00009
Br14 -0.00145 -0.00457 -0.00028
Br15 0.00068 0.00137 0.00216
Br16 0.00016 -0.00091 0.00020
Br17 0.00095 -0.00163 0.00068
Br18 -0.00152 -0.00212 0.00044
Br19 0.00031 -0.00026 0.00028
Br20 -0.00022 0.00027 -0.00067
Br21 -0.00090 -0.00002 -0.00014
Br22 0.01893 0.00988 0.00629
Br23 -0.00007 -0.00068 0.00026
Br24 -0.00043 0.00040 0.00174
Br25 0.00198 0.00112 -0.00145
Br26 -0.00068 0.00061 -0.00010
Br27 -0.00002 -0.00098 -0.00038
Br28 -0.00025 0.00122 -0.00261
Br29 -0.00154 -0.00217 0.00087
Br30 0.00023 -0.00016 -0.00034
Br31 0.00052 0.00015 0.00059
Br32 0.02359 -0.00283 0.00891
Br33 0.00101 -0.00071 -0.00101
Br34 -0.00089 -0.00038 -0.00077
Br35 0.00191 0.00020 -0.00097
Br36 -0.00109 -0.00091 -0.00004
Pd1 0.00132 -0.00179 -0.00124
Pd2 -0.17454 -0.01080 -0.02878
Hg1 -0.00178 0.00117 0.00093
Hg2 0.00170 -0.00245 -0.00024
Hg3 0.00155 0.00169 -0.00091
Hg4 -0.00044 0.00144 -0.00117
Hg5 0.00330 -0.00112 0.00436
Hg6 0.00086 -0.00003 0.00132

Pd2 moved by -0.01500 0.00003 0.00001
Na1 0.00047 -0.00165 -0.00200
Na2 -0.00164 0.00122 0.00242
Na3 0.00347 -0.00510 0.00635
Na4 -0.00164 -0.00207 0.00414
Na5 -0.00131 -0.00035 -0.00028
Na6 -0.00176 0.00163 -0.00295
Na7 -0.00048 0.00041 0.00085
Na8 0.00057 0.00057 -0.00079
Na9 0.00194 0.00053 -0.00041
Ca1 0.00028 0.00064 -0.00068
Cu1 -0.00035 -0.00038 0.00066
Cu2 -0.01410 0.00981 -0.00180
Cu3 0.00049 0.00117 0.00056
Cu4 0.00029 -0.00063 0.00577
Cu5 -0.00082 0.00020 0.00071
Cu6 -0.01933 0.01056 0.02977
Cu7 -0.00245 -0.00087 0.00271
Cu8 0.00046 -0.00045 -0.00136
Cu9 -0.00094 -0.00027 0.00083
Br1 0.00185 0.00030 0.00067
Br2 -0.00226 0.00090 0.00037
Br3 -0.01638 -0.04533 -0.03333
Br4 0.00152 0.00055 -0.00081
Br5 0.00122 0.00269 0.00037
Br6 0.00037 -0.00048 0.00158
Br7 -0.00008 0.00022 0.00074
Br8 0.00052 -0.00064 0.00050
Br9 0.00094 -0.00089 -0.00012
Br10 -0.06282 -0.01727 -0.00184
Br11 -0.01813 0.02435 -0.01925
Br12 0.00573 0.00123 -0.00950
Br13 -0.08136 -0.03322 -0.00719
Br14 -0.00159 -0.00474 -0.00041
Br15 0.00088 0.00132 0.00241
Br16 0.00044 -0.00071 0.00095
Br17 0.00108 -0.00308 0.00047
Br18 -0.00162 -0.00142 0.00057
Br19 0.00021 -0.00008 0.00077
Br20 -0.00005 0.00030 -0.00058
Br21 -0.00176 -0.00020 -0.00044
Br22 0.01960 0.01016 0.00785
Br23 -0.00009 -0.00067 0.00051
Br24 -0.00047 0.00056 0.00186
Br25 0.00255 0.00096 -0.00170
Br26 -0.00170 0.00021 0.00006
Br27 0.00044 0.00010 0.00096
Br28 -0.00014 0.00045 -0.00256
Br29 -0.00212 -0.00163 -0.00070
Br30 -0.00024 0.00015 -0.00098
Br31 0.00073 0.00164 -0.00094
Br32 -0.02527 0.00159 -0.01024
Br33 0.00043 -0.00074 -0.00062
Br34 -0.00066 -0.00059 -0.00080
Br35 0.00367 -0.00021 -0.00156
Br36 -0.00029 0.00014 0.00201
Pd1 0.00229 0.00005 -0.00138
Pd2 0.20421 0.04508 0.02392
Hg1 -0.00012 -0.00039 0.00117
Hg2 0.00188 0.00153 0.00073
Hg3 0.00102 0.00123 -0.00065
Hg4 0.00019 0.00130 -0.00228
Hg5 0.00304 -0.00027 0.00390
Hg6 -0.00081 0.00060 0.00104

Pd2 moved by -0.00518 0.01408 0.00001
Na1 0.00063 0.00006 -0.00024
Na2 -0.00070 -0.00048 0.00069
Na3 0.00365 -0.00266 0.00401
Na4 -0.00122 0.00060 0.00181
Na5 -0.00112 -0.00020 -0.00042
Na6 -0.00239 -0.00059 -0.00054
Na7 -0.00044 0.00034 0.00076
Na8 0.00059 0.00076 -0.00055
Na9 0.00203 0.00039 -0.00053
Ca1 0.00041 0.00126 -0.00110
Cu1 -0.00038 -0.00025 0.00062
Cu2 -0.01159 0.00758 -0.00191
Cu3 -0.00028 0.00163 0.00048
Cu4 0.00028 -0.00055 0.00566
Cu5 -0.00102 0.00038 0.00039
Cu6 -0.02159 0.01037 0.02927
Cu7 -0.00267 -0.00119 0.00268
Cu8 0.00050 -0.00046 -0.00127
Cu9 -0.00076 -0.00019 0.00073
Br1 0.00142 0.00041 0.00027
Br2 -0.00100 0.00016 0.00031
Br3 -0.00418 -0.02209 -0.05466
Br4 0.00131 0.00040 -0.00056
Br5 0.00122 0.00263 0.00038
Br6 0.00056 -0.00002 0.00135
Br7 -0.00006 0.00017 0.00051
Br8 0.00047 -0.00068 0.00012
Br9 0.00107 -0.00100 0.00012
Br10 -0.00180 0.01555 -0.00549
Br11 -0.01887 0.02629 -0.01805
Br12 0.00280 0.00130 -0.01128
Br13 -0.00960 0.00699 -0.00922
Br14 -0.00095 -0.00477 -0.00020
Br15 0.00085 0.00132 0.00231
Br16 0.00028 -0.00079 0.00198
Br17 0.00111 -0.00448 0.00056
Br18 -0.00154 -0.00155 0.00051
Br19 0.00038 0.00000 0.00140
Br20 -0.00007 0.00034 -0.00051
Br21 -0.00133 -0.00085 -0.00057
Br22 0.01980 0.01015 0.00731
Br23 -0.00008 -0.00067 0.00042
Br24 -0.00042 0.00066 0.00181
Br25 0.00230 0.00094 -0.00168
Br26 -0.00157 0.00023 0.00017
Br27 0.00024 -0.00010 0.00056
Br28 -0.00007 0.00024 -0.00267
Br29 -0.00239 -0.00187 0.00020
Br30 -0.00039 -0.00002 -0.00052
Br31 0.00067 0.00123 -0.00053
Br32 -0.01308 0.03162 -0.03568
Br33 0.00048 -0.00083 -0.00058
Br34 -0.00047 -0.00051 -0.00080
Br35 0.00212 0.00048 -0.00097
Br36 -0.00061 0.00017 0.00409
Pd1 0.00082 0.00125 -0.00101
Pd2 0.05384 -0.08372 0.07557
Hg1 -0.00033 0.00004 0.00082
Hg2 0.00065 0.00274 0.00129
Hg3 0.00063 0.00133 -0.00132
Hg4 0.00000 0.00124 -0.00185
Hg5 0.00235 -0.00069 0.00464
Hg6 -0.00046 -0.00001 0.00093

Pd2 moved by 0.00518 -0.01408 -0.00001
Na1 -0.00152 0.00046 0.00004
Na2 -0.00023 -0.00025 0.00029
Na3 -0.00102 -0.00418 0.00323
Na4 -0.00569 -0.00091 0.00118
Na5 -0.00098 -0.00072 -0.00057
Na6 0.00184 0.00027 -0.00068
Na7 -0.00035 0.00037 0.00082
Na8 0.00113 0.00039 -0.00058
Na9 0.00206 0.00034 -0.00046
Ca1 -0.00145 0.00069 0.00016
Cu1 -0.00025 -0.00047 0.00066
Cu2 -0.01091 0.00955 -0.00256
Cu3 0.00182 -0.00016 0.00014
Cu4 0.00050 -0.00072 0.00538
Cu5 -0.00030 -0.00011 0.00087
Cu6 -0.01968 0.01440 0.03269
Cu7 -0.00254 -0.00041 0.00292
Cu8 0.00082 -0.00031 -0.00089
Cu9 -0.00074 -0.00040 0.00039
Br1 0.00088 -0.00005 -0.00022
Br2 -0.00172 0.00042 0.00058
Br3 0.02326 -0.08459 0.01757
Br4 0.00076 0.00008 0.00021
Br5 0.00103 0.00236 0.00027
Br6 -0.00019 0.00103 0.00192
Br7 -0.00028 0.00081 0.00095
Br8 0.00023 -0.00096 -0.00032
Br9 0.00057 -0.00074 -0.00029
Br10 0.00746 -0.01499 0.00479
Br11 -0.01799 0.02302 -0.02041
Br12 0.00702 0.00127 -0.00798
Br13 0.00025 -0.02890 0.00234
Br14 -0.00209 -0.00455 -0.00048
Br15 0.00071 0.00137 0.00226
Br16 0.00032 -0.00084 -0.00081
Br17 0.00093 -0.00023 0.00059
Br18 -0.00160 -0.00198 0.00050
Br19 0.00014 -0.00034 -0.00036
Br20 -0.00020 0.00023 -0.00073
Br21 -0.00133 0.00062 -0.00001
Br22 0.01872 0.00989 0.00681
Br23 -0.00008 -0.00068 0.00035
Br24 -0.00047 0.00030 0.00179
Br25 0.00223 0.00114 -0.00147
Br26 -0.00082 0.00058 -0.00021
Br27 0.00018 -0.00078 0.00003
Br28 -0.00032 0.00143 -0.00250
Br29 -0.00126 -0.00193 -0.00004
Br30 0.00037 0.00002 -0.00079
Br31 0.00058 0.00056 0.00019
Br32 0.01171 -0.03378 0.03638
Br33 0.00097 -0.00061 -0.00106
Br34 -0.00108 -0.00046 -0.00078
Br35 0.00346 -0.00051 -0.00157
Br36 -0.00080 -0.00092 -0.00202
Pd1 0.00279 -0.00301 -0.00162
Pd2 -0.02436 0.11779 -0.08063
Hg1 -0.00156 0.00075 0.00127
Hg2 0.00290 -0.00363 -0.00077
Hg3 0.00193 0.00158 -0.00024
Hg4 -0.00025 0.00150 -0.00160
Hg5 0.00400 -0.00069 0.00360
Hg6 0.00051 0.00059 0.00145

Pd2 moved by -0.00391 -0.00588 0.01323
Na1 0.00021 -0.00009 -0.00090
Na2 -0.00154 0.00010 0.00085
Na3 -0.00126 -0.00524 0.00431
Na4 -0.00579 -0.00213 0.00212
Na5 -0.00114 -0.00072 -0.00060
Na6 0.00225 0.00167 -0.00165
Na7 -0.00040 0.00037 0.00097
Na8 0.00103 0.00039 -0.00084
Na9 0.00201 0.00045 -0.00029
Ca1 -0.00103 0.00051 0.00037
Cu1 -0.00008 -0.00041 0.00091
Cu2 -0.01259 0.00943 -0.00245
Cu3 0.00029 0.00076 0.00018
Cu4 0.00024 -0.00056 0.00572
Cu5 -0.00036 -0.00011 0.00101
Cu6 -0.01823 0.01874 0.03654
Cu7 -0.00253 -0.00051 0.00305
Cu8 0.00077 -0.00030 -0.00095
Cu9 -0.00086 -0.00027 0.00022
Br1 0.00070 -0.00009 0.00007
Br2 -0.00197 0.00069 0.00064
Br3 0.01805 -0.09566 0.03821
Br4 0.00088 0.00014 0.00015
Br5 0.00085 0.00231 0.00019
Br6 -0.00013 0.00060 0.00229
Br7 -0.00025 0.00073 0.00128
Br8 0.00047 -0.00060 0.00043
Br9 0.00048 -0.00084 -0.00037
Br10 -0.02236 -0.01857 0.01715
Br11 -0.01926 0.02551 -0.01818
Br12 0.00676 0.00133 -0.00787
Br13 -0.03099 -0.03347 0.01193
Br14 -0.00226 -0.00456 -0.00054
Br15 0.00056 0.00134 0.00208
Br16 0.00038 -0.00087 -0.00031
Br17 0.00129 -0.00169 0.00064
Br18 -0.00174 -0.00184 0.00053
Br19 0.00009 -0.00018 -0.00021
Br20 -0.00017 0.00033 -0.00070
Br21 -0.00150 0.00066 0.00029
Br22 0.01817 0.00962 0.00689
Br23 -0.00018 -0.00075 0.00017
Br24 -0.00049 0.00029 0.00168
Br25 0.00249 0.00105 -0.00156
Br26 -0.00085 0.00064 -0.00022
Br27 0.00035 -0.00020 0.00061
Br28 -0.00025 0.00163 -0.00262
Br29 -0.00115 -0.00170 -0.00058
Br30 0.00048 0.00018 -0.00105
Br31 0.00057 0.00067 0.00010
Br32 0.00500 -0.04315 0.06088
Br33 0.00096 -0.00042 -0.00107
Br34 -0.00043 -0.00039 -0.00082
Br35 0.00291 -0.00024 -0.00064
Br36 -0.00068 0.00057 0.00189
Pd1 0.00203 -0.00099 -0.00265
Pd2 0.05194 0.13567 -0.15777
Hg1 -0.00122 0.00030 0.00109
Hg2 0.00302 -0.00300 -0.00256
Hg3 0.00193 0.00134 -0.00026
Hg4 0.00019 0.00172 -0.00199
Hg5 0.00443 -0.00050 0.00336
Hg6 -0.00005 0.00033 0.00085

Pd2 moved by 0.00391 0.00588 -0.01323
Na1 -0.00111 0.00064 0.00070
Na2 0.00061 -0.00085 0.00012
Na3 0.00388 -0.00164 0.00294
Na4 -0.00112 0.00186 0.00085
Na5 -0.00097 -0.00021 -0.00039
Na6 -0.00278 -0.00201 0.00044
Na7 -0.00039 0.00034 0.00061
Na8 0.00069 0.00077 -0.00029
Na9 0.00209 0.00027 -0.00070
Ca1 -0.00002 0.00144 -0.00131
Cu1 -0.00055 -0.00031 0.00036
Cu2 -0.00985 0.00767 -0.00202
Cu3 0.00127 0.00070 0.00044
Cu4 0.00054 -0.00072 0.00534
Cu5 -0.00097 0.00040 0.00025
Cu6 -0.02318 0.00571 0.02499
Cu7 -0.00268 -0.00109 0.00254
Cu8 0.00056 -0.00046 -0.00121
Cu9 -0.00064 -0.00033 0.00089
Br1 0.00159 0.00044 -0.00004
Br2 -0.00075 -0.00010 0.00024
Br3 0.00029 -0.00892 -0.07674
Br4 0.00120 0.00034 -0.00051
Br5 0.00140 0.00269 0.00047
Br6 0.00052 0.00041 0.00097
Br7 -0.00009 0.00026 0.00017
Br8 0.00023 -0.00103 -0.00064
Br9 0.00115 -0.00090 0.00020
Br10 0.02895 0.01967 -0.01775
Br11 -0.01758 0.02380 -0.02027
Br12 0.00307 0.00123 -0.01138
Br13 0.02055 0.01110 -0.01881
Br14 -0.00076 -0.00476 -0.00014
Br15 0.00100 0.00136 0.00249
Br16 0.00021 -0.00075 0.00148
Br17 0.00074 -0.00300 0.00051
Br18 -0.00140 -0.00169 0.00047
Br19 0.00042 -0.00015 0.00126
Br20 -0.00009 0.00024 -0.00055
Br21 -0.00117 -0.00090 -0.00088
Br22 0.02035 0.01042 0.00724
Br23 0.00002 -0.00059 0.00061
Br24 -0.00041 0.00067 0.00192
Br25 0.00203 0.00103 -0.00160
Br26 -0.00155 0.00017 0.00019
Br27 0.00007 -0.00069 -0.00003
Br28 -0.00013 0.00004 -0.00255
Br29 -0.00250 -0.00211 0.00076
Br30 -0.00049 -0.00018 -0.00027
Br31 0.00067 0.00112 -0.00044
Br32 -0.00563 0.03885 -0.05881
Br33 0.00050 -0.00102 -0.00058
Br34 -0.00112 -0.00058 -0.00075
Br35 0.00264 0.00022 -0.00189
Br36 -0.00073 -0.00132 0.00006
Pd1 0.00159 -0.00076 0.00004
Pd2 -0.02224 -0.10130 0.15322
Hg1 -0.00067 0.00049 0.00100
Hg2 0.00052 0.00213 0.00310
Hg3 0.00062 0.00157 -0.00129
Hg4 -0.00044 0.00102 -0.00146
Hg5 0.00191 -0.00089 0.00487
Hg6 0.00011 0.00026 0.00153

Hg1 moved by 0.01500 -0.00003 -0.00001
Na1 -0.00198 0.00305 0.00239
Na2 -0.00023 -0.00071 0.00081
Na3 -0.00046 0.00012 -0.00026
Na4 -0.00391 0.00018 0.00182
Na5 -0.00083 -0.00043 -0.00013
Na6 0.00011 -0.00055 -0.00030
Na7 0.00004 0.00044 0.00118
Na8 0.00110 0.00039 -0.00085
Na9 0.00425 -0.00225 0.00256
Ca1 -0.00378 0.00756 0.00667
Cu1 0.00433 -0.00340 0.00054
Cu2 -0.01123 0.00830 -0.00232
Cu3 0.00163 0.00064 0.00007
Cu4 0.00060 -0.00091 0.00571
Cu5 -0.00080 -0.00022 -0.00005
Cu6 -0.02137 0.01229 0.03059
Cu7 -0.00305 0.00093 -0.01499
Cu8 0.00050 -0.00103 -0.00137
Cu9 -0.00126 -0.00258 -0.00095
Br1 0.00160 0.00037 -0.00014
Br2 -0.00180 0.00003 -0.00018
Br3 0.01001 -0.05391 -0.01726
Br4 0.00080 0.00018 -0.00002
Br5 0.03566 0.01882 -0.00463
Br6 -0.00008 0.00050 0.00161
Br7 -0.00033 0.00063 0.00077
Br8 0.00035 -0.00095 -0.00012
Br9 0.00034 0.00059 0.00021
Br10 0.00332 0.00042 -0.00041
Br11 -0.01840 0.02456 -0.01939
Br12 0.00456 0.00132 -0.00908
Br13 -0.00447 -0.01088 -0.00336
Br14 -0.00189 -0.00416 -0.00039
Br15 -0.00067 0.00152 0.00270
Br16 0.00283 -0.00027 0.00037
Br17 0.00075 -0.00234 0.00055
Br18 -0.00131 -0.00225 0.00035
Br19 -0.00096 -0.00107 -0.00113
Br20 -0.00001 0.00064 -0.00056
Br21 -0.00270 -0.00007 0.00054
Br22 0.01881 0.01003 0.00828
Br23 -0.00057 -0.00139 0.00108
Br24 0.00092 0.00084 0.00245
Br25 0.00205 0.00120 -0.00172
Br26 0.04612 0.01183 0.00534
Br27 0.00238 -0.00430 -0.00594
Br28 -0.00190 0.00125 -0.00277
Br29 -0.00215 -0.00182 -0.00181
Br30 0.00167 -0.00125 -0.00022
Br31 0.00323 -0.00660 0.01081
Br32 -0.00104 -0.00111 -0.00019
Br33 0.00097 -0.00174 -0.00153
Br34 -0.00109 0.00067 -0.00106
Br35 0.00278 0.00093 -0.00079
Br36 -0.00129 -0.00048 0.00053
Pd1 0.00242 -0.00093 -0.00122
Pd2 0.01394 0.01740 -0.00285
Hg1 -0.08787 -0.01798 0.00528
Hg2 0.00335 -0.00034 0.00016
Hg3 0.00235 0.00166 0.00015
Hg4 -0.00050 0.00207 -0.00212
Hg5 0.00378 -0.00148 0.00357
Hg6 0.00037 -0.00401 0.00299

Hg1 moved by -0.01500 0.00003 0.00001
Na1 0.00108 -0.00253 -0.00260
Na2 -0.00070 -0.00005 0.00015
Na3 0.00305 -0.00695 0.00747
Na4 -0.00300 -0.00046 0.00117
Na5 -0.00128 -0.00049 -0.00087
Na6 -0.00063 0.00022 -0.00092
Na7 -0.00084 0.00027 0.00040
Na8 0.00062 0.00077 -0.00029
Na9 -0.00014 0.00295 -0.00352
Ca1 0.00270 -0.00558 -0.00758
Cu1 -0.00504 0.00273 0.00074
Cu2 -0.01122 0.00887 -0.00214
Cu3 -0.00006 0.00081 0.00055
Cu4 0.00017 -0.00038 0.00536
Cu5 -0.00052 0.00051 0.00132
Cu6 -0.01994 0.01228 0.03123
Cu7 -0.00214 -0.00262 0.02110
Cu8 0.00083 0.00026 -0.00078
Cu9 -0.00024 0.00198 0.00204
Br1 0.00068 -0.00001 0.00018
Br2 -0.00091 0.00055 0.00108
Br3 0.00956 -0.05374 -0.01743
Br4 0.00126 0.00029 -0.00033
Br5 -0.03522 -0.01484 0.00575
Br6 0.00045 0.00051 0.00166
Br7 -0.00001 0.00035 0.00068
Br8 0.00035 -0.00069 -0.00007
Br9 0.00129 -0.00235 -0.00038
Br10 0.00231 0.00016 -0.00026
Br11 -0.01844 0.02475 -0.01906
Br12 0.00522 0.00124 -0.01018
Br13 -0.00491 -0.01107 -0.00349
Br14 -0.00115 -0.00515 -0.00029
Br15 0.00222 0.00117 0.00185
Br16 -0.00221 -0.00138 0.00077
Br17 0.00128 -0.00236 0.00060
Br18 -0.00184 -0.00129 0.00066
Br19 0.00146 0.00073 0.00217
Br20 -0.00025 -0.00008 -0.00069
Br21 0.00002 -0.00015 -0.00110
Br22 0.01969 0.01001 0.00587
Br23 0.00041 0.00005 -0.00032
Br24 -0.00184 0.00016 0.00112
Br25 0.00249 0.00088 -0.00143
Br26 -0.04567 -0.00993 -0.00470
Br27 -0.00210 0.00337 0.00650
Br28 0.00152 0.00043 -0.00240
Br29 -0.00150 -0.00199 0.00196
Br30 -0.00167 0.00123 -0.00109
Br31 -0.00178 0.00837 -0.01115
Br32 -0.00082 0.00007 -0.00148
Br33 0.00049 0.00028 -0.00011
Br34 -0.00046 -0.00163 -0.00052
Br35 0.00279 -0.00095 -0.00175
Br36 -0.00012 -0.00030 0.00145
Pd1 0.00118 -0.00082 -0.00139
Pd2 0.01560 0.01670 -0.00205
Hg1 0.08494 0.01879 -0.00479
Hg2 0.00022 -0.00057 0.00030
Hg3 0.00023 0.00127 -0.00169
Hg4 0.00025 0.00069 -0.00133
Hg5 0.00259 0.00008 0.00468
Hg6 -0.00033 0.00459 -0.00063

Hg1 moved by -0.00518 0.01408 0.00001
Na1 0.00324 0.00148 0.00027
Na2 -0.00065 -0.00023 0.00033
Na3 0.00555 -0.00194 0.00311
Na4 -0.00305 -0.00019 0.00186
Na5 -0.00154 -0.00070 -0.00092
Na6 -0.00062 0.00092 -0.00054
Na7 -0.00080 0.00118 0.00087
Na8 0.00063 0.00047 -0.00040
Na9 0.00117 -0.00031 -0.00078
Ca1 0.00242 0.00076 0.00033
Cu1 -0.00092 -0.00129 0.00078
Cu2 -0.01132 0.00910 -0.00221
Cu3 0.00023 0.00041 0.00029
Cu4 -0.00005 0.00002 0.00483
Cu5 -0.00113 0.00097 0.00134
Cu6 -0.02036 0.01219 0.03084
Cu7 -0.00026 -0.00236 -0.00020
Cu8 0.00061 0.00063 -0.00144
Cu9 -0.00220 0.00461 0.00393
Br1 0.00111 -0.00133 0.00067
Br2 -0.00153 0.00049 0.00017
Br3 0.00969 -0.05376 -0.01749
Br4 0.00129 0.00018 -0.00089
Br5 0.00321 0.00299 0.00077
Br6 0.00127 0.00087 0.00168
Br7 -0.00020 0.00066 0.00078
Br8 0.00027 -0.00079 0.00065
Br9 0.00211 -0.00156 -0.00078
Br10 0.00199 -0.00023 -0.00067
Br11 -0.01829 0.02455 -0.01816
Br12 0.00498 0.00125 -0.00972
Br13 -0.00518 -0.01123 -0.00323
Br14 -0.00088 -0.00492 -0.00055
Br15 0.00045 0.00151 0.00282
Br16 -0.00033 -0.00021 0.00112
Br17 0.00149 -0.00212 0.00065
Br18 -0.00222 -0.00181 0.00093
Br19 0.00018 -0.00012 0.00058
Br20 0.00024 -0.00053 -0.00062
Br21 -0.00166 -0.00008 -0.00005
Br22 0.01930 0.00998 0.00698
Br23 0.00000 -0.00056 0.00071
Br24 -0.00124 0.00160 0.00004
Br25 0.00266 0.00087 -0.00120
Br26 -0.00425 0.00014 -0.00049
Br27 -0.00476 0.00785 0.01659
Br28 -0.00051 0.00145 -0.00283
Br29 -0.00212 -0.00162 -0.00009
Br30 -0.00086 -0.00157 -0.00192
Br31 -0.00910 0.01876 -0.02694
Br32 -0.00108 -0.00049 -0.00105
Br33 0.00053 -0.00072 -0.00113
Br34 0.00042 -0.00117 0.00024
Br35 0.00341 -0.00235 -0.00222
Br36 -0.00056 -0.00039 0.00095
Pd1 0.00124 -0.00091 -0.00134
Pd2 0.01579 0.01684 -0.00223
Hg1 0.01163 -0.03903 0.01778
Hg2 0.00095 -0.00077 0.00026
Hg3 0.00075 0.00174 0.00003
Hg4 0.00057 0.00117 -0.00296
Hg5 0.00283 -0.00066 0.00395
Hg6 -0.00455 0.01032 -0.00408

Hg1 moved by 0.00518 -0.01408 -0.00001
Na1 -0.00418 -0.00093 -0.00045
Na2 -0.00028 -0.00052 0.00064
Na3 -0.00292 -0.00494 0.00414
Na4 -0.00385 -0.00010 0.00112
Na5 -0.00057 -0.00022 -0.00007
Na6 0.00010 -0.00125 -0.00068
Na7 0.00001 -0.00047 0.00071
Na8 0.00110 0.00069 -0.00073
Na9 0.00293 0.00106 -0.00021
Ca1 -0.00343 0.00113 -0.00131
Cu1 0.00028 0.00055 0.00049
Cu2 -0.01113 0.00807 -0.00226
Cu3 0.00134 0.00105 0.00034
Cu4 0.00083 -0.00130 0.00625
Cu5 -0.00020 -0.00069 -0.00007
Cu6 -0.02095 0.01238 0.03098
Cu7 -0.00489 0.00085 0.00550
Cu8 0.00072 -0.00140 -0.00071
Cu9 0.00071 -0.00520 -0.00279
Br1 0.00118 0.00170 -0.00063
Br2 -0.00118 0.00009 0.00072
Br3 0.00988 -0.05389 -0.01720
Br4 0.00078 0.00030 0.00055
Br5 -0.00085 0.00207 -0.00008
Br6 -0.00090 0.00015 0.00160
Br7 -0.00013 0.00033 0.00067
Br8 0.00043 -0.00084 -0.00083
Br9 -0.00047 -0.00017 0.00062
Br10 0.00364 0.00082 -0.00001
Br11 -0.01854 0.02475 -0.02031
Br12 0.00481 0.00131 -0.00954
Br13 -0.00421 -0.01071 -0.00362
Br14 -0.00215 -0.00439 -0.00013
Br15 0.00110 0.00119 0.00175
Br16 0.00091 -0.00140 0.00006
Br17 0.00054 -0.00259 0.00050
Br18 -0.00092 -0.00173 0.00007
Br19 0.00033 -0.00021 0.00048
Br20 -0.00051 0.00111 -0.00063
Br21 -0.00101 -0.00015 -0.00054
Br22 0.01924 0.01007 0.00716
Br23 -0.00017 -0.00079 0.00007
Br24 0.00036 -0.00067 0.00363
Br25 0.00188 0.00121 -0.00195
Br26 0.00168 0.00067 0.00052
Br27 0.00550 -0.00953 -0.01697
Br28 0.00013 0.00023 -0.00235
Br29 -0.00153 -0.00218 0.00027
Br30 0.00083 0.00157 0.00060
Br31 0.00994 -0.01608 0.02515
Br32 -0.00079 -0.00054 -0.00064
Br33 0.00092 -0.00073 -0.00051
Br34 -0.00198 0.00021 -0.00182
Br35 0.00216 0.00233 -0.00032
Br36 -0.00086 -0.00039 0.00101
Pd1 0.00237 -0.00084 -0.00127
Pd2 0.01375 0.01726 -0.00266
Hg1 -0.01352 0.03970 -0.01321
Hg2 0.00261 -0.00016 0.00023
Hg3 0.00182 0.00118 -0.00160
Hg4 -0.00082 0.00158 -0.00051
Hg5 0.00352 -0.00074 0.00427
Hg6 0.00466 -0.00985 0.00648

Hg1 moved by -0.00391 -0.00588 0.01323
Na1 0.00116 -0.00038 -0.00218
Na2 -0.00041 -0.00037 0.00099
Na3 -0.00312 -0.00692 0.00438
Na4 -0.00333 -0.00002 0.00193
Na5 -0.00071 -0.00040 0.00031
Na6 0.00023 -0.00026 -0.00105
Na7 -0.00029 -0.00001 0.00018
Na8 0.00076 0.00077 0.00010
Na9 0.00262 0.00122 -0.00133
Ca1 0.00168 0.00155 -0.00303
Cu1 -0.00199 0.00160 0.00010
Cu2 -0.01129 0.00844 -0.00154
Cu3 0.00033 0.00057 0.00016
Cu4 0.00077 -0.00129 0.00631
Cu5 -0.00179 0.00052 0.00009
Cu6 -0.02004 0.01237 0.03199
Cu7 -0.01441 -0.00573 0.03390
Cu8 0.00015 -0.00199 -0.00093
Cu9 0.00123 -0.00501 -0.00418
Br1 0.00080 0.00028 0.00136
Br2 -0.00203 0.00007 0.00069
Br3 0.00961 -0.05357 -0.01769
Br4 0.00133 0.00024 -0.00095
Br5 -0.02395 -0.00703 0.00246
Br6 -0.00130 -0.00012 0.00166
Br7 -0.00001 0.00012 0.00048
Br8 0.00063 -0.00053 -0.00136
Br9 -0.00022 -0.00143 0.00158
Br10 0.00266 0.00014 -0.00039
Br11 -0.01868 0.02502 -0.02099
Br12 0.00544 0.00127 -0.01083
Br13 -0.00414 -0.01072 -0.00373
Br14 -0.00076 -0.00501 -0.00038
Br15 0.00163 0.00110 0.00208
Br16 -0.00144 0.00004 0.00293
Br17 0.00113 -0.00228 0.00069
Br18 -0.00096 -0.00130 0.00017
Br19 0.00050 -0.00001 0.00107
Br20 -0.00041 0.00107 -0.00063
Br21 0.00121 0.00028 -0.00064
Br22 0.02137 0.01062 0.00467
Br23 0.00025 -0.00031 -0.00010
Br24 0.00088 -0.00201 0.00648
Br25 0.00179 0.00116 -0.00196
Br26 -0.01234 -0.00273 -0.00223
Br27 -0.00243 0.00543 0.00936
Br28 0.00065 0.00030 -0.00130
Br29 -0.00201 -0.00224 0.00022
Br30 0.00057 0.00123 0.00159
Br31 0.01381 -0.02212 0.03070
Br32 -0.00087 -0.00011 -0.00084
Br33 0.00045 -0.00088 -0.00084
Br34 -0.00045 -0.00048 0.00027
Br35 0.00265 0.00056 -0.00068
Br36 -0.00034 -0.00016 0.00135
Pd1 0.00207 -0.00072 -0.00168
Pd2 0.01458 0.01674 -0.00247
Hg1 0.03472 0.04028 -0.06559
Hg2 0.00113 -0.00023 -0.00032
Hg3 0.00043 0.00138 -0.00052
Hg4 -0.00105 0.00044 0.00002
Hg5 0.00147 0.00009 0.00543
Hg6 0.00011 0.00149 -0.00536

Hg1 moved by 0.00391 0.00588 -0.01323
Na1 -0.00208 0.00094 0.00200
Na2 -0.00051 -0.00039 -0.00002
Na3 0.00577 0.00010 0.00285
Na4 -0.00357 -0.00027 0.00105
Na5 -0.00139 -0.00052 -0.00131
Na6 -0.00075 -0.00006 -0.00017
Na7 -0.00050 0.00072 0.00140
Na8 0.00096 0.00038 -0.00124
Na9 0.00149 -0.00048 0.00034
Ca1 -0.00272 0.00038 0.00207
Cu1 0.00135 -0.00233 0.00116
Cu2 -0.01116 0.00874 -0.00292
Cu3 0.00124 0.00089 0.00046
Cu4 0.00001 0.00000 0.00477
Cu5 0.00047 -0.00024 0.00117
Cu6 -0.02127 0.01221 0.02983
Cu7 0.00802 0.00367 -0.02586
Cu8 0.00118 0.00120 -0.00122
Cu9 -0.00275 0.00447 0.00532
Br1 0.00149 0.00008 -0.00132
Br2 -0.00068 0.00051 0.00019
Br3 0.00996 -0.05408 -0.01700
Br4 0.00074 0.00024 0.00061
Br5 0.02541 0.01176 -0.00188
Br6 0.00168 0.00114 0.00161
Br7 -0.00033 0.00087 0.00096
Br8 0.00007 -0.00111 0.00118
Br9 0.00187 -0.00031 -0.00175
Br10 0.00297 0.00044 -0.00029
Br11 -0.01815 0.02429 -0.01748
Br12 0.00434 0.00129 -0.00843
Br13 -0.00525 -0.01123 -0.00312
Br14 -0.00227 -0.00429 -0.00031
Br15 -0.00008 0.00160 0.00249
Br16 0.00204 -0.00161 -0.00171
Br17 0.00091 -0.00242 0.00046
Br18 -0.00218 -0.00224 0.00083
Br19 0.00001 -0.00032 -0.00002
Br20 0.00014 -0.00049 -0.00062
Br21 -0.00390 -0.00050 0.00007
Br22 0.01716 0.00942 0.00947
Br23 -0.00042 -0.00105 0.00088
Br24 -0.00169 0.00286 -0.00273
Br25 0.00274 0.00092 -0.00119
Br26 0.00978 0.00340 0.00234
Br27 0.00284 -0.00645 -0.00869
Br28 -0.00103 0.00138 -0.00388
Br29 -0.00164 -0.00157 -0.00004
Br30 -0.00059 -0.00124 -0.00292
Br31 -0.01355 0.02549 -0.03258
Br32 -0.00099 -0.00093 -0.00085
Br33 0.00100 -0.00057 -0.00080
Br34 -0.00110 -0.00049 -0.00184
Br35 0.00293 -0.00059 -0.00187
Br36 -0.00107 -0.00062 0.00061
Pd1 0.00153 -0.00103 -0.00093
Pd2 0.01497 0.01736 -0.00242
Hg1 -0.03364 -0.04008 0.06644
Hg2 0.00245 -0.00069 0.00081
Hg3 0.00214 0.00153 -0.00103
Hg4 0.00079 0.00231 -0.00348
Hg5 0.00488 -0.00149 0.00279
Hg6 -0.00004 -0.00091 0.00772

Hg2 moved by 0.01500 -0.00003 -0.00001
Na1 -0.00008 0.00008 0.00027
Na2 -0.00186 0.00240 -0.00279
Na3 0.00449 -0.00633 0.00030
Na4 -0.00311 -0.00032 0.00113
Na5 0.00161 -0.00281 -0.00374
Na6 -0.00159 0.00332 0.00268
Na7 -0.00026 0.00013 0.00058
Na8 -0.00059 0.00432 0.00341
Na9 0.00157 0.00069 -0.00067
Ca1 -0.00027 0.00055 -0.00105
Cu1 0.00008 -0.00039 0.00118
Cu2 -0.00999 0.00913 -0.00213
Cu3 0.00016 -0.00049 -0.00037
Cu4 -0.00072 -0.00026 0.00606
Cu5 -0.00039 0.00016 0.00103
Cu6 -0.02027 0.01173 0.03103
Cu7 -0.00249 -0.00089 0.00301
Cu8 0.00031 -0.00034 -0.00102
Cu9 -0.00021 -0.00042 0.00058
Br1 0.00128 -0.00007 0.00000
Br2 -0.00113 0.00141 0.00054
Br3 0.00973 -0.05315 -0.01747
Br4 0.00060 -0.00021 -0.00097
Br5 0.00094 0.00239 0.00025
Br6 0.08063 0.03092 -0.00412
Br7 0.00116 0.00060 -0.00064
Br8 -0.00049 -0.00085 -0.00002
Br9 0.00025 -0.00090 -0.00070
Br10 0.00375 -0.00060 -0.00044
Br11 -0.01770 0.02363 -0.01771
Br12 0.00376 0.00078 -0.00911
Br13 -0.00481 -0.01055 -0.00343
Br14 -0.00125 -0.00508 -0.00036
Br15 0.00046 0.00130 0.00170
Br16 0.00008 -0.00074 0.00050
Br17 0.00141 -0.00288 0.00092
Br18 -0.00166 -0.00164 -0.00017
Br19 0.00028 -0.00014 0.00050
Br20 0.00009 0.00030 -0.00055
Br21 0.09124 0.02925 0.00055
Br22 0.01889 0.01024 0.00716
Br23 -0.00019 -0.00067 0.00025
Br24 -0.00058 0.00054 0.00142
Br25 0.00293 0.00103 -0.00032
Br26 -0.00186 0.00022 0.00099
Br27 -0.00004 -0.00105 0.00114
Br28 -0.00161 -0.00040 0.00087
Br29 -0.00171 -0.00214 0.00028
Br30 -0.00038 0.00017 -0.00050
Br31 -0.00061 0.00133 -0.00014
Br32 0.00056 -0.00075 -0.00217
Br33 0.00041 -0.00048 -0.00054
Br34 -0.00036 -0.00042 -0.00061
Br35 0.00232 -0.00063 -0.00164
Br36 -0.00094 0.00016 0.00091
Pd1 0.00122 -0.00255 -0.00071
Pd2 0.01468 0.01582 -0.00160
Hg1 0.00061 0.00008 0.00063
Hg2 -0.17272 -0.05835 0.00284
Hg3 0.00087 0.00173 -0.00018
Hg4 0.00020 0.00129 -0.00151
Hg5 0.00424 -0.00064 0.00371
Hg6 -0.00094 0.00143 0.00092

Hg2 moved by -0.01500 0.00003 0.00001
Na1 -0.00083 0.00046 -0.00046
Na2 0.00092 -0.00315 0.00374
Na3 -0.00192 -0.00051 0.00696
Na4 -0.00379 0.00003 0.00186
Na5 -0.00369 0.00188 0.00271
Na6 0.00107 -0.00363 -0.00389
Na7 -0.00053 0.00058 0.00100
Na8 0.00231 -0.00318 -0.00456
Na9 0.00252 0.00004 -0.00032
Ca1 -0.00078 0.00139 0.00011
Cu1 -0.00072 -0.00034 0.00009
Cu2 -0.01246 0.00805 -0.00233
Cu3 0.00142 0.00195 0.00100
Cu4 0.00149 -0.00101 0.00501
Cu5 -0.00094 0.00012 0.00023
Cu6 -0.02103 0.01284 0.03078
Cu7 -0.00272 -0.00072 0.00259
Cu8 0.00102 -0.00042 -0.00113
Cu9 -0.00129 -0.00017 0.00053
Br1 0.00100 0.00042 0.00004
Br2 -0.00158 -0.00082 0.00035
Br3 0.00984 -0.05451 -0.01721
Br4 0.00147 0.00069 0.00063
Br5 0.00131 0.00261 0.00040
Br6 -0.07571 -0.02762 0.00694
Br7 -0.00152 0.00038 0.00208
Br8 0.00119 -0.00079 -0.00017
Br9 0.00138 -0.00084 0.00053
Br10 0.00188 0.00118 -0.00023
Br11 -0.01910 0.02569 -0.02075
Br12 0.00603 0.00178 -0.01015
Br13 -0.00457 -0.01141 -0.00342
Br14 -0.00179 -0.00423 -0.00033
Br15 0.00109 0.00139 0.00287
Br16 0.00052 -0.00088 0.00068
Br17 0.00062 -0.00182 0.00023
Br18 -0.00149 -0.00191 0.00118
Br19 0.00022 -0.00020 0.00054
Br20 -0.00035 0.00027 -0.00069
Br21 -0.09976 -0.03181 -0.00120
Br22 0.01963 0.00980 0.00698
Br23 0.00003 -0.00067 0.00053
Br24 -0.00032 0.00042 0.00217
Br25 0.00161 0.00105 -0.00282
Br26 -0.00052 0.00059 -0.00104
Br27 0.00045 0.00017 -0.00057
Br28 0.00113 0.00210 -0.00611
Br29 -0.00193 -0.00166 -0.00011
Br30 0.00037 -0.00018 -0.00082
Br31 0.00185 0.00046 -0.00021
Br32 -0.00240 -0.00026 0.00051
Br33 0.00104 -0.00097 -0.00110
Br34 -0.00120 -0.00055 -0.00097
Br35 0.00325 0.00061 -0.00090
Br36 -0.00047 -0.00094 0.00105
Pd1 0.00239 0.00080 -0.00191
Pd2 0.01486 0.01829 -0.00330
Hg1 -0.00251 0.00070 0.00147
Hg2 0.17764 0.05741 -0.00176
Hg3 0.00170 0.00119 -0.00137
Hg4 -0.00045 0.00146 -0.00195
Hg5 0.00212 -0.00076 0.00452
Hg6 0.00100 -0.00085 0.00146

Hg2 moved by -0.00518 0.01408 0.00001
Na1 -0.00083 0.00114 -0.00005
Na2 0.00123 0.00039 -0.00018
Na3 -0.00136 -0.00465 0.00429
Na4 -0.00368 0.00076 0.00147
Na5 -0.00292 -0.00207 -0.00032
Na6 0.00248 0.00048 0.00033
Na7 -0.00053 0.00042 0.00080
Na8 0.00354 0.00041 -0.00011
Na9 0.00253 0.00039 -0.00095
Ca1 -0.00076 0.00105 -0.00021
Cu1 -0.00255 -0.00135 -0.00150
Cu2 -0.01122 0.00880 -0.00227
Cu3 0.00110 0.00358 0.00028
Cu4 0.00184 -0.00172 0.00408
Cu5 -0.00083 0.00017 0.00072
Cu6 -0.02187 0.01367 0.03092
Cu7 -0.00298 -0.00063 0.00238
Cu8 0.00101 -0.00051 -0.00075
Cu9 -0.00105 -0.00039 0.00061
Br1 0.00048 -0.00009 -0.00045
Br2 -0.00137 -0.00034 0.00021
Br3 0.00999 -0.05543 -0.01687
Br4 0.00094 0.00029 -0.00006
Br5 0.00188 0.00297 0.00067
Br6 -0.00098 0.00332 0.00317
Br7 -0.00020 0.00102 0.00361
Br8 0.00029 -0.00067 0.00001
Br9 0.00106 -0.00053 -0.00004
Br10 0.00326 -0.00017 -0.00041
Br11 -0.01975 0.02660 -0.02224
Br12 0.00497 0.00120 -0.00916
Br13 -0.00471 -0.01078 -0.00359
Br14 -0.00187 -0.00469 -0.00054
Br15 0.00148 0.00137 0.00426
Br16 0.00038 -0.00080 0.00079
Br17 0.00090 -0.00235 0.00028
Br18 -0.00153 -0.00147 0.00051
Br19 0.00020 -0.00034 0.00035
Br20 -0.00045 0.00030 -0.00080
Br21 -0.00341 0.00166 0.00189
Br22 0.02023 0.00960 0.00725
Br23 -0.00003 -0.00060 0.00054
Br24 -0.00010 0.00007 0.00295
Br25 0.00140 0.00131 -0.00123
Br26 -0.00136 0.00055 -0.00033
Br27 0.00023 -0.00035 -0.00002
Br28 -0.00078 0.00470 -0.01094
Br29 -0.00198 -0.00211 0.00044
Br30 0.00048 -0.00002 -0.00099
Br31 0.00046 0.00137 -0.00057
Br32 -0.00144 0.00126 0.00314
Br33 0.00120 -0.00092 -0.00131
Br34 -0.00138 -0.00086 -0.00095
Br35 0.00272 -0.00026 -0.00137
Br36 0.00025 -0.00191 0.00129
Pd1 0.00128 0.00232 -0.00280
Pd2 0.01292 0.02000 -0.00493
Hg1 -0.00138 0.00024 0.00134
Hg2 0.00796 -0.01802 0.00554
Hg3 0.00178 0.00134 -0.00047
Hg4 -0.00033 0.00121 -0.00196
Hg5 0.00186 -0.00034 0.00286
Hg6 0.00128 0.00042 0.00142

Hg2 moved by 0.00518 -0.01408 -0.00001
Na1 -0.00007 -0.00059 -0.00013
Na2 -0.00214 -0.00119 0.00118
Na3 0.00395 -0.00227 0.00292
Na4 -0.00321 -0.00104 0.00151
Na5 0.00082 0.00120 -0.00065
Na6 -0.00295 -0.00085 -0.00158
Na7 -0.00026 0.00030 0.00079
Na8 -0.00186 0.00079 -0.00098
Na9 0.00156 0.00034 -0.00003
Ca1 -0.00029 0.00088 -0.00074
Cu1 0.00191 0.00062 0.00278
Cu2 -0.01124 0.00838 -0.00219
Cu3 0.00047 -0.00214 0.00037
Cu4 -0.00106 0.00045 0.00699
Cu5 -0.00050 0.00012 0.00054
Cu6 -0.01944 0.01089 0.03089
Cu7 -0.00224 -0.00098 0.00322
Cu8 0.00031 -0.00026 -0.00140
Cu9 -0.00045 -0.00021 0.00049
Br1 0.00179 0.00044 0.00048
Br2 -0.00134 0.00091 0.00068
Br3 0.00958 -0.05223 -0.01781
Br4 0.00112 0.00018 -0.00030
Br5 0.00037 0.00203 -0.00001
Br6 0.00123 -0.00231 0.00009
Br7 -0.00008 -0.00016 -0.00234
Br8 0.00041 -0.00097 -0.00023
Br9 0.00057 -0.00121 -0.00012
Br10 0.00237 0.00076 -0.00026
Br11 -0.01711 0.02272 -0.01628
Br12 0.00484 0.00137 -0.01011
Br13 -0.00468 -0.01116 -0.00326
Br14 -0.00116 -0.00461 -0.00014
Br15 0.00007 0.00133 0.00029
Br16 0.00022 -0.00082 0.00039
Br17 0.00113 -0.00237 0.00088
Br18 -0.00161 -0.00207 0.00049
Br19 0.00031 0.00000 0.00069
Br20 0.00018 0.00026 -0.00044
Br21 0.00096 -0.00181 -0.00248
Br22 0.01830 0.01045 0.00690
Br23 -0.00013 -0.00074 0.00023
Br24 -0.00079 0.00089 0.00065
Br25 0.00312 0.00077 -0.00194
Br26 -0.00102 0.00026 0.00030
Br27 0.00019 -0.00054 0.00061
Br28 0.00041 -0.00306 0.00604
Br29 -0.00167 -0.00169 -0.00027
Br30 -0.00049 0.00002 -0.00032
Br31 0.00078 0.00042 0.00025
Br32 -0.00052 -0.00204 -0.00459
Br33 0.00024 -0.00054 -0.00033
Br34 -0.00018 -0.00011 -0.00063
Br35 0.00286 0.00024 -0.00117
Br36 -0.00166 0.00113 0.00067
Pd1 0.00233 -0.00409 0.00021
Pd2 0.01659 0.01415 0.00001
Hg1 -0.00052 0.00056 0.00073
Hg2 -0.00448 0.01699 -0.00530
Hg3 0.00079 0.00159 -0.00107
Hg4 0.00008 0.00154 -0.00147
Hg5 0.00449 -0.00106 0.00540
Hg6 -0.00122 0.00016 0.00095

Hg2 moved by -0.00391 -0.00588 0.01323
Na1 -0.00039 0.00002 -0.00049
Na2 -0.00236 -0.00350 0.00221
Na3 -0.00046 -0.00234 0.00422
Na4 -0.00364 -0.00032 0.00155
Na5 -0.00323 0.00107 0.00100
Na6 0.00081 -0.00106 -0.00297
Na7 -0.00042 0.00048 0.00139
Na8 0.00241 0.00086 -0.00185
Na9 0.00162 -0.00016 0.00061
Ca1 -0.00058 0.00133 0.00052
Cu1 0.00371 0.00147 0.00432
Cu2 -0.01157 0.00806 -0.00219
Cu3 -0.00078 -0.00400 -0.00052
Cu4 -0.00107 0.00040 0.00852
Cu5 -0.00054 0.00040 0.00095
Cu6 -0.01747 0.01008 0.03041
Cu7 -0.00189 -0.00108 0.00337
Cu8 0.00080 -0.00033 -0.00101
Cu9 -0.00062 -0.00022 0.00010
Br1 0.00096 0.00015 0.00000
Br2 -0.00198 -0.00004 0.00084
Br3 0.00948 -0.05414 -0.01657
Br4 0.00118 0.00036 0.00020
Br5 -0.00054 0.00188 -0.00024
Br6 -0.03319 -0.01194 0.00541
Br7 -0.00071 0.00043 0.00370
Br8 0.00084 -0.00084 -0.00005
Br9 0.00021 -0.00136 -0.00028
Br10 0.00234 0.00128 0.00006
Br11 -0.01710 0.02220 -0.01252
Br12 0.00532 0.00150 -0.01051
Br13 -0.00496 -0.01093 -0.00331
Br14 -0.00177 -0.00520 -0.00060
Br15 -0.00041 0.00119 -0.00064
Br16 0.00025 -0.00079 0.00035
Br17 0.00091 -0.00162 0.00049
Br18 -0.00212 -0.00234 0.00030
Br19 0.00018 -0.00022 -0.00007
Br20 -0.00005 0.00032 -0.00103
Br21 -0.04212 -0.01217 -0.00106
Br22 0.01749 0.01074 0.00659
Br23 -0.00010 -0.00069 -0.00002
Br24 -0.00121 0.00118 -0.00020
Br25 0.00347 0.00112 -0.00310
Br26 0.00007 0.00076 -0.00027
Br27 0.00028 -0.00032 0.00050
Br28 0.00330 -0.00680 0.01447
Br29 -0.00158 -0.00126 -0.00059
Br30 0.00009 -0.00013 -0.00078
Br31 0.00120 0.00030 0.00078
Br32 -0.00145 -0.00031 0.00156
Br33 0.00102 -0.00102 -0.00121
Br34 0.00063 0.00059 -0.00100
Br35 0.00299 0.00057 -0.00073
Br36 -0.00061 -0.00004 0.00213
Pd1 0.00212 -0.00005 -0.00392
Pd2 0.01515 0.01713 -0.00435
Hg1 -0.00147 0.00058 0.00048
Hg2 0.07180 0.03622 -0.03034
Hg3 0.00155 0.00195 -0.00054
Hg4 -0.00001 0.00139 -0.00139
Hg5 0.00506 -0.00061 0.00623
Hg6 -0.00079 -0.00017 0.00110

Hg2 moved by 0.00391 0.00588 -0.01323
Na1 -0.00052 0.00052 0.00030
Na2 0.00148 0.00275 -0.00121
Na3 0.00307 -0.00453 0.00298
Na4 -0.00326 0.00003 0.00144
Na5 0.00113 -0.00197 -0.00197
Na6 -0.00133 0.00070 0.00170
Na7 -0.00037 0.00022 0.00019
Na8 -0.00069 0.00033 0.00077
Na9 0.00247 0.00089 -0.00159
Ca1 -0.00047 0.00062 -0.00147
Cu1 -0.00429 -0.00217 -0.00300
Cu2 -0.01088 0.00911 -0.00227
Cu3 0.00232 0.00539 0.00113
Cu4 0.00187 -0.00170 0.00251
Cu5 -0.00078 -0.00012 0.00031
Cu6 -0.02389 0.01453 0.03142
Cu7 -0.00333 -0.00052 0.00223
Cu8 0.00053 -0.00044 -0.00115
Cu9 -0.00088 -0.00038 0.00099
Br1 0.00133 0.00021 0.00005
Br2 -0.00074 0.00061 0.00005
Br3 0.01010 -0.05351 -0.01812
Br4 0.00088 0.00011 -0.00056
Br5 0.00276 0.00311 0.00090
Br6 0.03471 0.01333 -0.00187
Br7 0.00038 0.00051 -0.00227
Br8 -0.00013 -0.00079 -0.00018
Br9 0.00141 -0.00039 0.00012
Br10 0.00328 -0.00069 -0.00074
Br11 -0.01991 0.02730 -0.02639
Br12 0.00449 0.00107 -0.00877
Br13 -0.00442 -0.01101 -0.00354
Br14 -0.00126 -0.00411 -0.00009
Br15 0.00195 0.00150 0.00517
Br16 0.00035 -0.00084 0.00082
Br17 0.00113 -0.00309 0.00067
Br18 -0.00101 -0.00119 0.00071
Br19 0.00033 -0.00011 0.00112
Br20 -0.00021 0.00025 -0.00021
Br21 0.03873 0.01192 -0.00007
Br22 0.02106 0.00930 0.00755
Br23 -0.00006 -0.00065 0.00079
Br24 0.00032 -0.00022 0.00382
Br25 0.00104 0.00096 -0.00006
Br26 -0.00244 0.00005 0.00024
Br27 0.00013 -0.00057 0.00009
Br28 -0.00328 0.00792 -0.01854
Br29 -0.00207 -0.00255 0.00076
Br30 -0.00011 0.00012 -0.00053
Br31 0.00003 0.00148 -0.00110
Br32 -0.00040 -0.00071 -0.00326
Br33 0.00043 -0.00044 -0.00044
Br34 -0.00217 -0.00155 -0.00057
Br35 0.00259 -0.00058 -0.00181
Br36 -0.00080 -0.00073 -0.00016
Pd1 0.00148 -0.00169 0.00131
Pd2 0.01440 0.01695 -0.00053
Hg1 -0.00043 0.00022 0.00158
Hg2 -0.06895 -0.03706 0.03045
Hg3 0.00102 0.00096 -0.00100
Hg4 -0.00025 0.00135 -0.00204
Hg5 0.00130 -0.00078 0.00205
Hg6 0.00085 0.00074 0.00126

Hg3 moved by 0.01500 -0.00003 -0.00001
Na1 -0.00033 0.00031 -0.00040
Na2 -0.00086 0.00056 -0.00046
Na3 0.00145 -0.00339 0.00392
Na4 -0.00079 0.00099 -0.00115
Na5 -0.00044 -0.00143 -0.00155
Na6 -0.00074 -0.00016 -0.00057
Na7 0.00047 -0.00064 0.00176
Na8 0.00046 0.00226 0.00484
Na9 0.00154 0.00134 0.00042
Ca1 0.00675 0.00409 0.00484
Cu1 -0.00062 -0.00056 0.00032
Cu2 -0.01120 0.00862 -0.00194
Cu3 0.00093 0.00076 0.00033
Cu4 0.00111 -0.00003 0.00566
Cu5 0.00245 0.00065 -0.00253
Cu6 -0.02023 0.01235 0.03110
Cu7 -0.00262 -0.00093 0.00269
Cu8 0.00181 0.00025 -0.00241
Cu9 -0.00013 -0.00020 0.00050
Br1 0.00183 0.00028 0.00082
Br2 -0.00182 0.00023 0.00085
Br3 0.00952 -0.05359 -0.01751
Br4 0.00389 0.00029 -0.00257
Br5 0.00137 0.00265 0.00052
Br6 0.00009 0.00036 0.00164
Br7 -0.00081 0.00022 0.00041
Br8 0.00103 -0.00025 -0.00064
Br9 0.00076 -0.00082 0.00081
Br10 0.00238 0.00002 0.00002
Br11 -0.01892 0.02420 -0.01953
Br12 0.00624 0.00213 -0.01077
Br13 -0.00464 -0.01106 -0.00345
Br14 0.01050 -0.00428 0.00114
Br15 0.00241 0.00250 0.00344
Br16 -0.00216 -0.00065 0.00122
Br17 0.00101 -0.00232 0.00026
Br18 0.00238 0.00230 0.00114
Br19 0.00242 -0.00056 0.01201
Br20 -0.00092 -0.00030 -0.00039
Br21 -0.00080 -0.00009 -0.00049
Br22 0.01918 0.01070 0.00733
Br23 0.00069 -0.00004 0.00085
Br24 -0.00097 -0.00015 0.00195
Br25 0.00189 0.00103 -0.00171
Br26 -0.00219 -0.00018 -0.00066
Br27 0.00013 -0.00047 0.00123
Br28 -0.00009 0.00065 -0.00221
Br29 -0.00143 -0.00318 -0.00015
Br30 -0.00079 0.00010 -0.00150
Br31 0.00037 0.00094 -0.00017
Br32 -0.00110 0.00008 -0.00167
Br33 -0.00053 0.00052 -0.00115
Br34 -0.00103 -0.00068 -0.00077
Br35 0.00269 -0.00009 -0.00141
Br36 -0.00080 -0.00024 0.00085
Pd1 0.00206 -0.00107 -0.00085
Pd2 0.01504 0.01645 -0.00189
Hg1 0.00012 0.00021 0.00031
Hg2 0.00136 -0.00008 0.00059
Hg3 -0.02439 -0.00196 -0.01639
Hg4 -0.00429 -0.00032 -0.00156
Hg5 -0.00051 -0.00933 0.00462
Hg6 -0.00017 0.00102 0.00004

Hg3 moved by -0.01500 0.00003 0.00001
Na1 -0.00058 0.00023 0.00021
Na2 -0.00007 -0.00132 0.00143
Na3 0.00116 -0.00346 0.00333
Na4 -0.00609 -0.00129 0.00419
Na5 -0.00167 0.00052 0.00057
Na6 0.00022 -0.00017 -0.00065
Na7 -0.00127 0.00137 -0.00021
Na8 0.00123 -0.00107 -0.00591
Na9 0.00255 -0.00062 -0.00142
Ca1 -0.00778 -0.00218 -0.00593
Cu1 -0.00002 -0.00016 0.00095
Cu2 -0.01125 0.00856 -0.00251
Cu3 0.00064 0.00069 0.00029
Cu4 -0.00034 -0.00124 0.00541
Cu5 -0.00372 -0.00036 0.00375
Cu6 -0.02107 0.01221 0.03072
Cu7 -0.00259 -0.00069 0.00291
Cu8 -0.00049 -0.00100 0.00026
Cu9 -0.00136 -0.00040 0.00061
Br1 0.00047 0.00007 -0.00078
Br2 -0.00090 0.00034 0.00003
Br3 0.01004 -0.05405 -0.01718
Br4 -0.00194 0.00020 0.00199
Br5 0.00088 0.00235 0.00014
Br6 0.00028 0.00065 0.00163
Br7 0.00047 0.00077 0.00103
Br8 -0.00034 -0.00139 0.00043
Br9 0.00088 -0.00092 -0.00096
Br10 0.00324 0.00056 -0.00070
Br11 -0.01791 0.02511 -0.01892
Br12 0.00356 0.00044 -0.00850
Br13 -0.00474 -0.01088 -0.00340
Br14 -0.01264 -0.00532 -0.00169
Br15 -0.00084 0.00021 0.00114
Br16 0.00274 -0.00096 -0.00004
Br17 0.00102 -0.00238 0.00089
Br18 -0.00550 -0.00567 -0.00015
Br19 -0.00195 0.00024 -0.01072
Br20 0.00066 0.00085 -0.00084
Br21 -0.00185 -0.00014 -0.00009
Br22 0.01935 0.00936 0.00681
Br23 -0.00086 -0.00130 -0.00007
Br24 0.00008 0.00111 0.00165
Br25 0.00265 0.00105 -0.00145
Br26 -0.00021 0.00099 0.00062
Br27 0.00029 -0.00042 -0.00064
Br28 -0.00030 0.00103 -0.00296
Br29 -0.00225 -0.00065 0.00033
Br30 0.00077 -0.00011 0.00020
Br31 0.00087 0.00085 -0.00017
Br32 -0.00077 -0.00110 -0.00003
Br33 0.00193 -0.00196 -0.00047
Br34 -0.00052 -0.00029 -0.00080
Br35 0.00288 0.00007 -0.00114
Br36 -0.00061 -0.00054 0.00111
Pd1 0.00155 -0.00069 -0.00176
Pd2 0.01451 0.01764 -0.00299
Hg1 -0.00200 0.00056 0.00178
Hg2 0.00219 -0.00083 -0.00011
Hg3 0.02627 0.00505 0.01471
Hg4 0.00406 0.00307 -0.00190
Hg5 0.00682 0.00782 0.00363
Hg6 0.00022 -0.00043 0.00233

Hg3 moved by -0.00518 0.01408 0.00001
Na1 -0.00055 0.00042 -0.00028
Na2 -0.00022 0.00057 -0.00004
Na3 0.00134 -0.00335 0.00371
Na4 -0.00334 -0.00158 0.00148
Na5 -0.00172 -0.00016 0.00012
Na6 -0.00015 -0.00046 -0.00068
Na7 -0.00100 0.00066 0.00024
Na8 0.00272 -0.00226 0.00046
Na9 0.00245 0.00143 0.00010
Ca1 0.00024 -0.00249 -0.00057
Cu1 -0.00050 -0.00018 0.00132
Cu2 -0.01144 0.00862 -0.00275
Cu3 0.00075 0.00083 0.00014
Cu4 0.00089 -0.00059 0.00540
Cu5 -0.00262 -0.00093 0.00271
Cu6 -0.02077 0.01290 0.03088
Cu7 -0.00272 -0.00004 0.00277
Cu8 0.00303 0.00024 -0.00359
Cu9 -0.00110 -0.00034 0.00081
Br1 0.00142 0.00036 0.00098
Br2 -0.00125 0.00036 0.00027
Br3 0.00964 -0.05408 -0.01706
Br4 -0.00046 0.00308 0.00269
Br5 0.00130 0.00237 0.00015
Br6 0.00021 0.00053 0.00148
Br7 0.00006 0.00084 0.00081
Br8 0.00106 -0.00145 -0.00094
Br9 0.00106 -0.00075 -0.00074
Br10 0.00290 0.00040 -0.00005
Br11 -0.01879 0.02369 -0.01986
Br12 0.00471 0.00054 -0.00884
Br13 -0.00465 -0.01101 -0.00338
Br14 -0.00741 -0.00396 -0.00100
Br15 0.00064 0.00013 0.00174
Br16 0.00128 -0.00134 -0.00003
Br17 0.00118 -0.00235 0.00085
Br18 0.00171 0.00577 0.00245
Br19 -0.00125 0.00149 0.00135
Br20 -0.00089 0.00145 -0.00050
Br21 -0.00161 -0.00025 -0.00064
Br22 0.02002 0.00852 0.00685
Br23 0.00076 -0.00134 0.00128
Br24 -0.00081 -0.00093 0.00193
Br25 0.00264 0.00033 -0.00151
Br26 -0.00100 0.00048 -0.00030
Br27 0.00030 -0.00081 0.00029
Br28 -0.00031 0.00089 -0.00296
Br29 -0.00309 -0.00158 -0.00025
Br30 -0.00014 0.00034 -0.00051
Br31 0.00066 0.00091 -0.00047
Br32 -0.00088 -0.00062 -0.00099
Br33 0.00136 0.00042 -0.00039
Br34 -0.00096 -0.00063 -0.00073
Br35 0.00263 0.00030 -0.00082
Br36 -0.00068 -0.00052 0.00117
Pd1 0.00157 -0.00082 -0.00147
Pd2 0.01490 0.01721 -0.00271
Hg1 -0.00112 0.00079 0.00143
Hg2 0.00217 -0.00062 0.00071
Hg3 0.00642 -0.01457 -0.00425
Hg4 -0.00418 0.00615 -0.00143
Hg5 0.00265 0.00654 0.00324
Hg6 0.00094 0.00044 -0.00007

Hg3 moved by 0.00518 -0.01408 -0.00001
Na1 -0.00036 0.00012 0.00008
Na2 -0.00071 -0.00133 0.00101
Na3 0.00127 -0.00350 0.00354
Na4 -0.00351 0.00131 0.00152
Na5 -0.00039 -0.00076 -0.00111
Na6 -0.00037 0.00013 -0.00053
Na7 0.00020 0.00005 0.00133
Na8 -0.00105 0.00338 -0.00159
Na9 0.00164 -0.00071 -0.00109
Ca1 -0.00117 0.00446 -0.00041
Cu1 -0.00014 -0.00054 -0.00005
Cu2 -0.01101 0.00856 -0.00171
Cu3 0.00082 0.00062 0.00048
Cu4 -0.00013 -0.00069 0.00567
Cu5 0.00130 0.00121 -0.00145
Cu6 -0.02054 0.01168 0.03094
Cu7 -0.00250 -0.00157 0.00283
Cu8 -0.00169 -0.00100 0.00142
Cu9 -0.00040 -0.00025 0.00030
Br1 0.00087 0.00000 -0.00092
Br2 -0.00148 0.00021 0.00062
Br3 0.00993 -0.05357 -0.01764
Br4 0.00248 -0.00267 -0.00331
Br5 0.00094 0.00264 0.00051
Br6 0.00016 0.00049 0.00179
Br7 -0.00040 0.00014 0.00063
Br8 -0.00036 -0.00019 0.00074
Br9 0.00058 -0.00099 0.00058
Br10 0.00271 0.00018 -0.00062
Br11 -0.01804 0.02562 -0.01860
Br12 0.00508 0.00202 -0.01043
Br13 -0.00473 -0.01093 -0.00347
Br14 0.00470 -0.00540 0.00035
Br15 0.00091 0.00257 0.00282
Br16 -0.00069 -0.00028 0.00121
Br17 0.00086 -0.00236 0.00030
Br18 -0.00458 -0.00890 -0.00144
Br19 0.00168 -0.00183 0.00011
Br20 0.00061 -0.00089 -0.00073
Br21 -0.00104 0.00003 0.00006
Br22 0.01849 0.01153 0.00729
Br23 -0.00091 0.00000 -0.00050
Br24 -0.00009 0.00189 0.00167
Br25 0.00190 0.00175 -0.00165
Br26 -0.00141 0.00032 0.00026
Br27 0.00011 -0.00007 0.00031
Br28 -0.00007 0.00079 -0.00220
Br29 -0.00054 -0.00224 0.00043
Br30 0.00012 -0.00034 -0.00080
Br31 0.00057 0.00088 0.00012
Br32 -0.00099 -0.00040 -0.00072
Br33 0.00009 -0.00185 -0.00125
Br34 -0.00059 -0.00034 -0.00084
Br35 0.00294 -0.00031 -0.00173
Br36 -0.00073 -0.00025 0.00080
Pd1 0.00204 -0.00093 -0.00114
Pd2 0.01465 0.01688 -0.00217
Hg1 -0.00076 -0.00002 0.00066
Hg2 0.00138 -0.00029 -0.00022
Hg3 -0.00440 0.01721 0.00251
Hg4 0.00389 -0.00334 -0.00202
Hg5 0.00372 -0.00800 0.00502
Hg6 -0.00089 0.00015 0.00242

Hg3 moved by -0.00391 -0.00588 0.01323
Na1 -0.00060 -0.00004 0.00082
Na2 -0.00069 -0.00160 0.00092
Na3 0.00146 -0.00324 0.00432
Na4 -0.00896 -0.00149 0.00232
Na5 -0.00144 0.00003 -0.00055
Na6 -0.00046 -0.00035 0.00030
Na7 -0.00014 0.00044 0.00028
Na8 0.00585 0.00411 -0.00184
Na9 0.00234 -0.00002 -0.00145
Ca1 0.00493 0.00405 -0.00519
Cu1 -0.00041 -0.00004 0.00087
Cu2 -0.01106 0.00835 -0.00160
Cu3 0.00094 0.00097 0.00079
Cu4 -0.00023 -0.00102 0.00543
Cu5 -0.00085 0.00058 0.00007
Cu6 -0.02082 0.01188 0.03069
Cu7 -0.00259 -0.00100 0.00286
Cu8 -0.00080 -0.00114 0.00008
Cu9 -0.00081 -0.00033 0.00126
Br1 0.00179 0.00066 -0.00071
Br2 -0.00036 0.00037 0.00018
Br3 0.00995 -0.05346 -0.01751
Br4 -0.01450 -0.00225 0.10112
Br5 0.00132 0.00250 0.00014
Br6 0.00054 0.00061 0.00149
Br7 -0.00023 0.00047 0.00071
Br8 -0.00006 -0.00140 0.00132
Br9 0.00130 -0.00090 -0.00031
Br10 0.00359 0.00081 -0.00080
Br11 -0.01798 0.02529 -0.01859
Br12 0.00393 0.00176 -0.00909
Br13 -0.00467 -0.01094 -0.00343
Br14 -0.00015 -0.00618 0.00036
Br15 0.00075 0.00100 0.00266
Br16 -0.00006 -0.00082 0.00095
Br17 0.00052 -0.00253 0.00038
Br18 -0.00463 -0.00629 -0.00012
Br19 0.01591 0.00613 0.09915
Br20 0.00049 -0.00002 -0.00050
Br21 -0.00237 -0.00079 -0.00056
Br22 0.01892 0.01040 0.00736
Br23 -0.00089 -0.00010 0.00053
Br24 -0.00008 0.00125 0.00184
Br25 0.00229 0.00136 -0.00135
Br26 -0.00254 -0.00060 -0.00032
Br27 0.00017 -0.00039 -0.00179
Br28 -0.00032 0.00066 -0.00303
Br29 -0.00115 -0.00179 0.00298
Br30 -0.00087 -0.00003 -0.00099
Br31 0.00062 0.00070 -0.00063
Br32 -0.00109 -0.00031 -0.00159
Br33 0.00081 -0.00131 0.00182
Br34 -0.00096 -0.00045 -0.00102
Br35 0.00301 0.00011 -0.00194
Br36 -0.00084 -0.00032 0.00081
Pd1 0.00174 -0.00092 -0.00167
Pd2 0.01450 0.01667 -0.00232
Hg1 -0.00048 0.00135 0.00215
Hg2 0.00231 -0.00007 0.00050
Hg3 -0.00345 0.00166 -0.19908
Hg4 0.00340 0.00012 -0.00440
Hg5 0.00494 -0.00120 0.00199
Hg6 -0.00075 -0.00098 0.00293

Hg3 moved by 0.00391 0.00588 -0.01323
Na1 -0.00031 0.00059 -0.00101
Na2 -0.00024 0.00083 0.00006
Na3 0.00115 -0.00362 0.00292
Na4 0.00202 0.00120 0.00069
Na5 -0.00067 -0.00096 -0.00044
Na6 -0.00006 0.00002 -0.00152
Na7 -0.00066 0.00027 0.00130
Na8 -0.00412 -0.00295 0.00070
Na9 0.00175 0.00074 0.00046
Ca1 -0.00598 -0.00209 0.00423
Cu1 -0.00022 -0.00069 0.00041
Cu2 -0.01139 0.00883 -0.00286
Cu3 0.00063 0.00048 -0.00017
Cu4 0.00101 -0.00026 0.00564
Cu5 -0.00047 -0.00030 0.00120
Cu6 -0.02048 0.01269 0.03113
Cu7 -0.00263 -0.00061 0.00274
Cu8 0.00214 0.00038 -0.00225
Cu9 -0.00069 -0.00026 -0.00015
Br1 0.00049 -0.00031 0.00077
Br2 -0.00235 0.00021 0.00070
Br3 0.00962 -0.05419 -0.01718
Br4 0.01577 0.00310 -0.09519
Br5 0.00092 0.00250 0.00052
Br6 -0.00017 0.00040 0.00178
Br7 -0.00011 0.00052 0.00074
Br8 0.00076 -0.00024 -0.00152
Br9 0.00033 -0.00084 0.00014
Br10 0.00204 -0.00022 0.00012
Br11 -0.01885 0.02402 -0.01986
Br12 0.00585 0.00080 -0.01017
Br13 -0.00471 -0.01101 -0.00343
Br14 -0.00298 -0.00309 -0.00109
Br15 0.00079 0.00169 0.00190
Br16 0.00067 -0.00080 0.00023
Br17 0.00151 -0.00217 0.00077
Br18 0.00157 0.00289 0.00125
Br19 -0.01690 -0.00749 -0.10266
Br20 -0.00076 0.00059 -0.00075
Br21 -0.00030 0.00056 -0.00002
Br22 0.01961 0.00964 0.00678
Br23 0.00073 -0.00125 0.00025
Br24 -0.00081 -0.00030 0.00176
Br25 0.00225 0.00072 -0.00181
Br26 0.00016 0.00142 0.00028
Br27 0.00024 -0.00049 0.00238
Br28 -0.00006 0.00102 -0.00215
Br29 -0.00251 -0.00203 -0.00281
Br30 0.00086 0.00002 -0.00032
Br31 0.00062 0.00109 0.00028
Br32 -0.00078 -0.00072 -0.00010
Br33 0.00064 -0.00014 -0.00346
Br34 -0.00059 -0.00052 -0.00056
Br35 0.00256 -0.00013 -0.00061
Br36 -0.00057 -0.00046 0.00115
Pd1 0.00186 -0.00083 -0.00094
Pd2 0.01505 0.01743 -0.00257
Hg1 -0.00141 -0.00058 -0.00006
Hg2 0.00126 -0.00085 -0.00002
Hg3 0.00834 0.00173 0.19573
Hg4 -0.00366 0.00263 0.00096
Hg5 0.00143 -0.00018 0.00623
Hg6 0.00082 0.00157 -0.00056

Hg4 moved by 0.01500 -0.00003 -0.00001
Na1 -0.00092 0.00036 0.00003
Na2 0.00003 -0.00104 -0.00027
Na3 0.00100 -0.00341 0.00350
Na4 -0.00389 0.00066 0.00060
Na5 0.00153 0.00047 -0.00353
Na6 -0.00019 -0.00036 -0.00082
Na7 0.00318 0.00160 0.00366
Na8 0.00160 -0.00053 0.00191
Na9 0.00256 -0.00033 0.00031
Ca1 -0.00118 0.00295 0.00142
Cu1 -0.00039 -0.00050 0.00068
Cu2 -0.01118 0.00845 -0.00226
Cu3 0.00091 0.00058 0.00045
Cu4 0.00344 0.00028 0.00545
Cu5 -0.00041 0.00006 0.00024
Cu6 -0.01954 0.01256 0.03199
Cu7 -0.00202 -0.00040 0.00151
Cu8 0.00322 0.00095 -0.00361
Cu9 -0.00036 -0.00047 0.00040
Br1 0.00219 0.00048 0.00120
Br2 -0.00158 0.00006 0.00075
Br3 0.00949 -0.05431 -0.01774
Br4 0.00230 0.00100 -0.00134
Br5 0.00174 0.00272 0.00077
Br6 -0.00025 0.00051 0.00191
Br7 -0.00065 0.00054 0.00064
Br8 0.00307 -0.00064 0.00047
Br9 0.00067 -0.00078 0.00010
Br10 0.00292 0.00028 -0.00027
Br11 -0.01977 0.02450 -0.01936
Br12 0.00563 0.00164 -0.01000
Br13 -0.00442 -0.01093 -0.00362
Br14 -0.00154 -0.00323 -0.00038
Br15 0.00176 0.00191 0.00292
Br16 -0.00044 -0.00166 0.00075
Br17 0.00087 -0.00235 0.00045
Br18 0.00947 -0.00391 0.00084
Br19 0.00171 0.00053 0.00159
Br20 -0.00239 0.00035 -0.00034
Br21 -0.00104 -0.00009 -0.00072
Br22 0.02188 0.01291 0.00730
Br23 0.00341 -0.00051 0.00909
Br24 -0.00123 0.00010 0.00185
Br25 -0.00009 0.00145 -0.00183
Br26 -0.00130 0.00009 -0.00008
Br27 0.00019 -0.00057 0.00032
Br28 -0.00018 0.00081 -0.00238
Br29 -0.00162 -0.00189 0.00005
Br30 -0.00032 -0.00024 -0.00101
Br31 0.00062 0.00074 0.00057
Br32 -0.00093 -0.00048 -0.00086
Br33 0.00201 -0.00226 -0.00160
Br34 -0.00145 -0.00068 -0.00116
Br35 0.00265 0.00003 -0.00122
Br36 -0.00094 0.00025 0.00037
Pd1 0.00197 -0.00129 -0.00092
Pd2 0.01445 0.01707 -0.00217
Hg1 -0.00134 0.00101 0.00016
Hg2 0.00211 -0.00056 0.00044
Hg3 -0.00293 -0.00443 -0.00060
Hg4 -0.02436 0.00079 -0.01077
Hg5 -0.00077 -0.00138 0.00423
Hg6 0.00100 0.00052 -0.00007

Hg4 moved by -0.01500 0.00003 0.00001
Na1 -0.00001 0.00018 -0.00022
Na2 -0.00096 0.00029 0.00126
Na3 0.00160 -0.00345 0.00374
Na4 -0.00302 -0.00094 0.00240
Na5 -0.00362 -0.00140 0.00259
Na6 -0.00033 0.00004 -0.00040
Na7 -0.00395 -0.00090 -0.00215
Na8 0.00013 0.00167 -0.00300
Na9 0.00154 0.00107 -0.00131
Ca1 0.00012 -0.00101 -0.00239
Cu1 -0.00024 -0.00023 0.00059
Cu2 -0.01127 0.00872 -0.00220
Cu3 0.00066 0.00086 0.00018
Cu4 -0.00270 -0.00156 0.00562
Cu5 -0.00092 0.00021 0.00102
Cu6 -0.02177 0.01202 0.02983
Cu7 -0.00320 -0.00121 0.00408
Cu8 -0.00185 -0.00170 0.00141
Cu9 -0.00113 -0.00014 0.00070
Br1 0.00010 -0.00011 -0.00113
Br2 -0.00115 0.00051 0.00013
Br3 0.01008 -0.05334 -0.01695
Br4 -0.00022 -0.00052 0.00097
Br5 0.00051 0.00227 -0.00010
Br6 0.00060 0.00050 0.00136
Br7 0.00030 0.00046 0.00080
Br8 -0.00256 -0.00099 -0.00109
Br9 0.00096 -0.00096 -0.00026
Br10 0.00272 0.00030 -0.00041
Br11 -0.01706 0.02480 -0.01912
Br12 0.00416 0.00093 -0.00926
Br13 -0.00496 -0.01102 -0.00324
Br14 -0.00149 -0.00605 -0.00031
Br15 -0.00021 0.00079 0.00166
Br16 0.00104 0.00004 0.00043
Br17 0.00116 -0.00236 0.00070
Br18 -0.01185 0.00006 0.00012
Br19 -0.00119 -0.00087 -0.00052
Br20 0.00211 0.00023 -0.00089
Br21 -0.00162 -0.00013 0.00013
Br22 0.01668 0.00721 0.00684
Br23 -0.00362 -0.00082 -0.00809
Br24 0.00034 0.00085 0.00175
Br25 0.00461 0.00064 -0.00132
Br26 -0.00108 0.00072 0.00004
Br27 0.00023 -0.00032 0.00026
Br28 -0.00021 0.00087 -0.00280
Br29 -0.00203 -0.00191 0.00012
Br30 0.00030 0.00023 -0.00029
Br31 0.00063 0.00104 -0.00089
Br32 -0.00093 -0.00056 -0.00082
Br33 -0.00060 0.00078 -0.00004
Br34 -0.00012 -0.00029 -0.00042
Br35 0.00292 -0.00004 -0.00133
Br36 -0.00048 -0.00100 0.00157
Pd1 0.00165 -0.00048 -0.00168
Pd2 0.01509 0.01704 -0.00271
Hg1 -0.00059 -0.00020 0.00193
Hg2 0.00146 -0.00036 0.00005
Hg3 0.00544 0.00727 -0.00095
Hg4 0.02362 0.00226 0.00754
Hg5 0.00710 -0.00005 0.00401
Hg6 -0.00092 0.00006 0.00243

Hg4 moved by -0.00518 0.01408 0.00001
Na1 -0.00027 0.00010 -0.00013
Na2 -0.00081 0.00005 0.00068
Na3 0.00142 -0.00345 0.00377
Na4 -0.00306 0.00067 0.00072
Na5 -0.00122 -0.00190 -0.00079
Na6 -0.00033 0.00002 -0.00039
Na7 -0.00070 -0.00115 0.00112
Na8 0.00001 0.00140 -0.00228
Na9 0.00153 0.00072 -0.00075
Ca1 0.00029 0.00281 0.00109
Cu1 -0.00035 -0.00012 0.00031
Cu2 -0.01126 0.00871 -0.00194
Cu3 0.00067 0.00068 0.00029
Cu4 -0.00118 -0.00146 0.00545
Cu5 -0.00083 0.00063 0.00087
Cu6 -0.01888 0.01251 0.03242
Cu7 -0.00138 -0.00038 0.00133
Cu8 -0.00102 -0.00182 0.00092
Cu9 -0.00078 -0.00008 0.00074
Br1 0.00054 0.00010 -0.00082
Br2 -0.00139 0.00031 0.00066
Br3 0.00928 -0.05453 -0.01792
Br4 0.00092 -0.00065 0.00072
Br5 0.00138 0.00272 0.00058
Br6 0.00020 0.00050 0.00151
Br7 -0.00009 0.00047 0.00110
Br8 -0.00065 0.00383 0.00431
Br9 0.00090 -0.00104 -0.00019
Br10 0.00263 0.00015 -0.00037
Br11 -0.01812 0.02508 -0.01940
Br12 0.00520 0.00091 -0.00988
Br13 -0.00463 -0.01102 -0.00355
Br14 -0.00079 -0.00679 -0.00031
Br15 0.00131 0.00073 0.00241
Br16 -0.00044 -0.00204 0.00060
Br17 0.00109 -0.00236 0.00060
Br18 -0.00848 0.00041 -0.00039
Br19 -0.00016 -0.00114 -0.00049
Br20 0.00133 0.00022 -0.00095
Br21 -0.00124 0.00006 0.00006
Br22 0.02204 0.01399 0.00747
Br23 -0.00048 0.00336 0.00043
Br24 -0.00059 0.00143 0.00201
Br25 0.00340 0.00170 -0.00135
Br26 -0.00160 0.00013 -0.00027
Br27 0.00013 -0.00019 0.00041
Br28 -0.00012 0.00083 -0.00237
Br29 -0.00174 -0.00289 0.00016
Br30 -0.00012 -0.00002 -0.00117
Br31 0.00063 0.00060 -0.00043
Br32 -0.00103 -0.00033 -0.00108
Br33 0.00056 -0.00093 -0.00138
Br34 -0.00051 -0.00030 -0.00063
Br35 0.00290 -0.00014 -0.00167
Br36 -0.00057 -0.00061 0.00088
Pd1 0.00177 -0.00056 -0.00152
Pd2 0.01494 0.01694 -0.00219
Hg1 -0.00018 0.00022 0.00055
Hg2 0.00159 -0.00062 0.00009
Hg3 0.00115 0.00761 -0.00079
Hg4 0.00721 -0.01747 -0.00589
Hg5 0.00065 0.00349 0.00479
Hg6 -0.00067 -0.00006 0.00225

Hg4 moved by 0.00518 -0.01408 -0.00001
Na1 -0.00065 0.00044 -0.00005
Na2 -0.00012 -0.00081 0.00030
Na3 0.00118 -0.00341 0.00346
Na4 -0.00385 -0.00096 0.00228
Na5 -0.00083 0.00100 -0.00020
Na6 -0.00019 -0.00035 -0.00083
Na7 -0.00003 0.00188 0.00045
Na8 0.00172 -0.00025 0.00116
Na9 0.00256 0.00000 -0.00024
Ca1 -0.00135 -0.00087 -0.00205
Cu1 -0.00028 -0.00061 0.00096
Cu2 -0.01119 0.00846 -0.00251
Cu3 0.00090 0.00077 0.00034
Cu4 0.00194 0.00018 0.00563
Cu5 -0.00049 -0.00035 0.00039
Cu6 -0.02241 0.01206 0.02941
Cu7 -0.00383 -0.00123 0.00427
Cu8 0.00235 0.00106 -0.00309
Cu9 -0.00071 -0.00052 0.00036
Br1 0.00175 0.00026 0.00087
Br2 -0.00133 0.00026 0.00022
Br3 0.01028 -0.05312 -0.01677
Br4 0.00116 0.00113 -0.00107
Br5 0.00087 0.00228 0.00009
Br6 0.00015 0.00051 0.00177
Br7 -0.00025 0.00052 0.00034
Br8 0.00126 -0.00550 -0.00491
Br9 0.00073 -0.00070 0.00003
Br10 0.00300 0.00043 -0.00031
Br11 -0.01871 0.02423 -0.01907
Br12 0.00459 0.00166 -0.00939
Br13 -0.00475 -0.01093 -0.00331
Br14 -0.00226 -0.00252 -0.00038
Br15 0.00025 0.00197 0.00216
Br16 0.00104 0.00042 0.00058
Br17 0.00094 -0.00234 0.00055
Br18 0.00572 -0.00403 0.00140
Br19 0.00068 0.00080 0.00155
Br20 -0.00161 0.00036 -0.00029
Br21 -0.00142 -0.00028 -0.00064
Br22 0.01661 0.00619 0.00667
Br23 0.00026 -0.00468 0.00077
Br24 -0.00031 -0.00048 0.00159
Br25 0.00112 0.00039 -0.00180
Br26 -0.00078 0.00069 0.00024
Br27 0.00029 -0.00069 0.00016
Br28 -0.00027 0.00085 -0.00280
Br29 -0.00191 -0.00090 0.00001
Br30 0.00010 0.00000 -0.00014
Br31 0.00062 0.00118 0.00011
Br32 -0.00083 -0.00071 -0.00060
Br33 0.00089 -0.00054 -0.00026
Br34 -0.00106 -0.00067 -0.00095
Br35 0.00267 0.00012 -0.00088
Br36 -0.00085 -0.00014 0.00106
Pd1 0.00184 -0.00121 -0.00108
Pd2 0.01459 0.01717 -0.00269
Hg1 -0.00173 0.00058 0.00152
Hg2 0.00197 -0.00030 0.00039
Hg3 0.00142 -0.00476 -0.00076
Hg4 -0.00790 0.02020 0.00241
Hg5 0.00568 -0.00486 0.00346
Hg6 0.00074 0.00065 0.00012

Hg4 moved by -0.00391 -0.00588 0.01323
Na1 -0.00066 0.00006 0.00079
Na2 -0.00088 -0.00013 0.00048
Na3 0.00156 -0.00311 0.00440
Na4 -0.00374 -0.00114 0.00198
Na5 -0.00691 -0.00208 0.00096
Na6 -0.00026 0.00017 -0.00012
Na7 0.00293 0.00212 -0.00112
Na8 0.00162 0.00035 -0.00125
Na9 0.00237 0.00032 -0.00098
Ca1 -0.00015 0.00017 -0.00253
Cu1 -0.00011 -0.00082 0.00114
Cu2 -0.01136 0.00888 -0.00177
Cu3 0.00087 0.00034 0.00074
Cu4 -0.00043 -0.00086 0.00533
Cu5 -0.00065 0.00004 0.00064
Cu6 -0.02186 0.01225 0.02948
Cu7 -0.00335 -0.00129 0.00333
Cu8 0.00012 -0.00021 -0.00126
Cu9 -0.00068 0.00027 0.00132
Br1 0.00219 0.00050 -0.00008
Br2 -0.00050 0.00083 -0.00002
Br3 0.01024 -0.05325 -0.01687
Br4 0.00026 0.00089 0.00088
Br5 0.00163 0.00284 0.00021
Br6 0.00144 0.00072 0.00123
Br7 -0.00010 0.00099 0.00051
Br8 -0.00879 0.00223 0.12786
Br9 0.00105 -0.00080 -0.00033
Br10 0.00273 0.00028 -0.00046
Br11 -0.01804 0.02457 -0.01867
Br12 0.00434 0.00064 -0.00903
Br13 -0.00520 -0.01106 -0.00311
Br14 -0.00191 -0.00444 -0.00010
Br15 0.00026 0.00193 0.00236
Br16 0.00079 -0.00001 0.00074
Br17 0.00107 -0.00246 0.00052
Br18 -0.00393 -0.00227 0.00083
Br19 -0.00007 -0.00055 0.00114
Br20 -0.00001 0.00030 -0.00039
Br21 -0.00266 -0.00058 -0.00033
Br22 0.01723 0.00747 0.00680
Br23 0.01538 -0.00161 0.11878
Br24 0.00002 0.00034 0.00207
Br25 0.00303 0.00064 0.00007
Br26 -0.00142 0.00060 -0.00020
Br27 0.00012 -0.00005 -0.00035
Br28 -0.00041 0.00123 -0.00336
Br29 -0.00192 -0.00154 0.00041
Br30 -0.00051 -0.00084 -0.00084
Br31 0.00039 0.00153 -0.00209
Br32 -0.00076 -0.00090 -0.00113
Br33 0.00014 0.00003 0.00181
Br34 -0.00184 -0.00061 -0.00110
Br35 0.00299 -0.00030 -0.00182
Br36 -0.00102 0.00032 0.00036
Pd1 0.00154 -0.00160 -0.00093
Pd2 0.01532 0.01716 -0.00275
Hg1 -0.00147 -0.00106 0.00268
Hg2 0.00192 -0.00051 0.00053
Hg3 0.00320 0.00158 -0.00333
Hg4 -0.00086 0.00273 -0.24752
Hg5 0.00579 -0.00151 0.00161
Hg6 -0.00009 0.00025 0.00186

Hg4 moved by 0.00391 0.00588 -0.01323
Na1 -0.00026 0.00048 -0.00098
Na2 -0.00005 -0.00063 0.00049
Na3 0.00104 -0.00375 0.00284
Na4 -0.00317 0.00085 0.00101
Na5 0.00476 0.00115 -0.00192
Na6 -0.00026 -0.00050 -0.00110
Na7 -0.00372 -0.00140 0.00270
Na8 0.00010 0.00081 0.00012
Na9 0.00172 0.00040 0.00000
Ca1 -0.00090 0.00176 0.00157
Cu1 -0.00053 0.00009 0.00013
Cu2 -0.01109 0.00830 -0.00269
Cu3 0.00069 0.00111 -0.00011
Cu4 0.00120 -0.00041 0.00574
Cu5 -0.00068 0.00024 0.00063
Cu6 -0.01943 0.01232 0.03235
Cu7 -0.00186 -0.00032 0.00227
Cu8 0.00121 -0.00056 -0.00089
Cu9 -0.00081 -0.00087 -0.00022
Br1 0.00009 -0.00014 0.00013
Br2 -0.00221 -0.00025 0.00090
Br3 0.00933 -0.05440 -0.01783
Br4 0.00180 -0.00040 -0.00122
Br5 0.00061 0.00215 0.00046
Br6 -0.00107 0.00029 0.00204
Br7 -0.00024 0.00000 0.00094
Br8 0.00916 -0.00300 -0.12072
Br9 0.00058 -0.00094 0.00016
Br10 0.00289 0.00030 -0.00022
Br11 -0.01879 0.02474 -0.01978
Br12 0.00545 0.00191 -0.01023
Br13 -0.00418 -0.01089 -0.00375
Br14 -0.00113 -0.00488 -0.00059
Br15 0.00129 0.00076 0.00220
Br16 -0.00019 -0.00161 0.00044
Br17 0.00096 -0.00225 0.00064
Br18 0.00070 -0.00125 0.00021
Br19 0.00057 0.00021 -0.00009
Br20 -0.00025 0.00027 -0.00086
Br21 -0.00001 0.00036 -0.00025
Br22 0.02133 0.01262 0.00741
Br23 -0.01711 -0.00046 -0.12414
Br24 -0.00092 0.00062 0.00152
Br25 0.00151 0.00143 -0.00322
Br26 -0.00097 0.00022 0.00016
Br27 0.00030 -0.00083 0.00093
Br28 0.00002 0.00045 -0.00181
Br29 -0.00173 -0.00226 -0.00024
Br30 0.00050 0.00083 -0.00046
Br31 0.00086 0.00025 0.00176
Br32 -0.00110 -0.00013 -0.00056
Br33 0.00128 -0.00150 -0.00345
Br34 0.00029 -0.00036 -0.00048
Br35 0.00258 0.00028 -0.00073
Br36 -0.00039 -0.00108 0.00159
Pd1 0.00207 -0.00016 -0.00168
Pd2 0.01422 0.01695 -0.00214
Hg1 -0.00043 0.00185 -0.00059
Hg2 0.00164 -0.00041 -0.00006
Hg3 -0.00061 0.00135 0.00177
Hg4 0.00261 -0.00017 0.24273
Hg5 0.00055 0.00012 0.00663
Hg6 0.00016 0.00032 0.00052

Hg5 moved by 0.01500 -0.00003 -0.00001
Na1 -0.00035 0.00020 -0.00025
Na2 0.00236 0.00073 -0.00024
Na3 0.00130 -0.00357 0.00367
Na4 -0.00289 -0.00043 0.00119
Na5 -0.00142 -0.00008 -0.00060
Na6 0.00022 -0.00019 -0.00086
Na7 -0.00065 0.00072 0.00093
Na8 0.00062 0.00100 0.00083
Na9 0.00474 0.00135 0.00036
Ca1 0.00092 0.00036 0.00019
Cu1 -0.00279 -0.00130 0.00427
Cu2 -0.01414 0.00759 -0.00525
Cu3 0.00081 0.00133 0.00038
Cu4 0.00173 -0.00049 0.00543
Cu5 -0.00017 0.00103 -0.00095
Cu6 -0.01647 0.01239 0.03410
Cu7 -0.00027 0.00065 -0.00118
Cu8 0.00088 -0.00066 -0.00137
Cu9 -0.00110 0.00024 0.00022
Br1 0.00106 0.00036 0.00048
Br2 -0.00108 0.00024 0.00035
Br3 0.00866 -0.05370 -0.01847
Br4 0.00186 0.00081 -0.00127
Br5 0.00322 0.00328 0.00106
Br6 -0.00034 0.00049 0.00137
Br7 -0.00039 0.00028 0.00022
Br8 0.00141 -0.00032 -0.00126
Br9 0.00128 -0.00096 0.00026
Br10 0.00239 0.00032 -0.00018
Br11 -0.02042 0.02560 -0.02028
Br12 0.01193 0.00392 -0.03197
Br13 -0.00407 -0.01061 -0.00382
Br14 0.00185 -0.00014 -0.00043
Br15 0.00337 0.00320 0.01677
Br16 -0.00099 -0.00190 0.00114
Br17 0.00150 -0.00251 0.00058
Br18 -0.00105 -0.00123 0.00066
Br19 0.00066 0.00031 0.00119
Br20 -0.00057 -0.00023 -0.00052
Br21 -0.00189 -0.00005 -0.00074
Br22 0.03513 0.00038 0.00624
Br23 0.00089 -0.00031 0.00144
Br24 -0.00235 0.00125 0.00276
Br25 0.00118 -0.00048 -0.00170
Br26 -0.00229 0.00017 -0.00024
Br27 0.00013 -0.00032 0.00033
Br28 -0.00119 0.00117 -0.00605
Br29 -0.00360 -0.00058 -0.00049
Br30 0.00016 -0.00014 -0.00038
Br31 0.00055 0.00086 -0.00009
Br32 -0.00121 -0.00003 -0.00119
Br33 0.00073 -0.00041 -0.00084
Br34 -0.00128 -0.00062 -0.00069
Br35 0.00197 0.00042 0.00172
Br36 -0.00067 -0.00054 0.00095
Pd1 0.00137 -0.00067 -0.00090
Pd2 0.01490 0.01622 -0.00134
Hg1 -0.00036 0.00025 -0.00078
Hg2 0.00284 -0.00148 0.00223
Hg3 -0.00235 -0.00047 -0.00072
Hg4 -0.00407 -0.00278 -0.00175
Hg5 -0.02336 0.00099 0.01573
Hg6 0.00116 -0.00095 -0.00028

Hg5 moved by -0.01500 0.00003 0.00001
Na1 -0.00056 0.00034 0.00006
Na2 -0.00329 -0.00150 0.00123
Na3 0.00131 -0.00329 0.00356
Na4 -0.00401 0.00015 0.00180
Na5 -0.00069 -0.00084 -0.00039
Na6 -0.00074 -0.00013 -0.00036
Na7 -0.00014 -0.00001 0.00065
Na8 0.00111 0.00014 -0.00196
Na9 -0.00063 -0.00063 -0.00136
Ca1 -0.00197 0.00159 -0.00116
Cu1 0.00216 0.00058 -0.00299
Cu2 -0.00832 0.00959 0.00078
Cu3 0.00075 0.00012 0.00025
Cu4 -0.00096 -0.00080 0.00564
Cu5 -0.00117 -0.00075 0.00223
Cu6 -0.02479 0.01219 0.02774
Cu7 -0.00491 -0.00225 0.00675
Cu8 0.00046 -0.00012 -0.00078
Cu9 -0.00040 -0.00083 0.00089
Br1 0.00123 -0.00001 -0.00044
Br2 -0.00164 0.00033 0.00054
Br3 0.01089 -0.05397 -0.01624
Br4 0.00020 -0.00033 0.00093
Br5 -0.00099 0.00173 -0.00038
Br6 0.00071 0.00053 0.00190
Br7 0.00005 0.00071 0.00123
Br8 -0.00071 -0.00132 0.00106
Br9 0.00036 -0.00077 -0.00043
Br10 0.00323 0.00026 -0.00050
Br11 -0.01642 0.02371 -0.01817
Br12 -0.00201 -0.00132 0.01282
Br13 -0.00532 -0.01133 -0.00304
Br14 -0.00501 -0.00916 -0.00025
Br15 -0.00174 -0.00049 -0.01218
Br16 0.00158 0.00027 0.00004
Br17 0.00054 -0.00220 0.00057
Br18 -0.00211 -0.00229 0.00035
Br19 -0.00016 -0.00065 -0.00015
Br20 0.00031 0.00081 -0.00073
Br21 -0.00078 -0.00018 0.00016
Br22 0.00452 0.01889 0.00767
Br23 -0.00105 -0.00103 -0.00067
Br24 0.00144 -0.00028 0.00084
Br25 0.00335 0.00256 -0.00145
Br26 -0.00010 0.00065 0.00020
Br27 0.00029 -0.00056 0.00024
Br28 0.00080 0.00051 0.00087
Br29 -0.00005 -0.00323 0.00067
Br30 -0.00017 0.00013 -0.00093
Br31 0.00069 0.00093 -0.00026
Br32 -0.00066 -0.00100 -0.00049
Br33 0.00072 -0.00104 -0.00080
Br34 -0.00027 -0.00036 -0.00089
Br35 0.00361 -0.00044 -0.00427
Br36 -0.00074 -0.00024 0.00102
Pd1 0.00224 -0.00107 -0.00171
Pd2 0.01464 0.01788 -0.00354
Hg1 -0.00154 0.00053 0.00287
Hg2 0.00073 0.00055 -0.00175
Hg3 0.00496 0.00338 -0.00083
Hg4 0.00381 0.00550 -0.00170
Hg5 0.02846 -0.00166 -0.00737
Hg6 -0.00109 0.00152 0.00266

Hg5 moved by -0.00518 0.01408 0.00001
Na1 -0.00054 0.00039 0.00006
Na2 -0.00080 -0.00112 0.00060
Na3 0.00123 -0.00333 0.00340
Na4 -0.00428 -0.00030 0.00177
Na5 -0.00052 0.00006 -0.00061
Na6 -0.00040 -0.00003 -0.00086
Na7 0.00015 0.00072 0.00086
Na8 0.00041 0.00301 0.00150
Na9 0.00161 -0.00022 -0.00056
Ca1 -0.00175 0.00110 -0.00098
Cu1 0.00027 -0.00069 0.00026
Cu2 -0.01070 0.00848 -0.00196
Cu3 0.00107 0.00075 0.00057
Cu4 0.00055 0.00035 0.00599
Cu5 0.00287 0.00117 -0.00311
Cu6 -0.02418 0.01168 0.02784
Cu7 -0.00482 -0.00297 0.00602
Cu8 0.00043 0.00058 -0.00114
Cu9 -0.00037 -0.00038 0.00017
Br1 0.00127 0.00002 0.00006
Br2 -0.00138 0.00032 0.00039
Br3 0.01055 -0.05343 -0.01682
Br4 0.00259 -0.00047 -0.00138
Br5 0.00014 0.00250 -0.00030
Br6 0.00058 0.00052 0.00184
Br7 -0.00071 0.00006 -0.00001
Br8 -0.00002 -0.00201 0.00025
Br9 0.00048 -0.00075 0.00076
Br10 0.00311 0.00046 -0.00043
Br11 -0.01708 0.02377 -0.01812
Br12 0.00356 -0.00032 -0.00434
Br13 -0.00487 -0.01086 -0.00305
Br14 0.00933 0.01566 0.00000
Br15 0.00148 -0.00014 0.00088
Br16 0.00018 0.00080 0.00109
Br17 0.00071 -0.00241 0.00013
Br18 -0.00058 -0.00476 0.00098
Br19 0.00160 -0.00033 0.00168
Br20 -0.00056 -0.00192 -0.00025
Br21 -0.00147 -0.00044 -0.00036
Br22 0.00451 0.01998 0.00839
Br23 -0.00044 -0.00142 -0.00024
Br24 0.00128 -0.00069 0.00091
Br25 0.00145 0.00063 -0.00197
Br26 -0.00062 0.00078 0.00029
Br27 0.00032 -0.00061 0.00000
Br28 -0.00023 0.00072 -0.00274
Br29 -0.00091 -0.00160 0.00031
Br30 0.00009 -0.00001 -0.00040
Br31 0.00058 0.00108 -0.00006
Br32 -0.00076 -0.00082 -0.00050
Br33 0.00095 -0.00153 -0.00087
Br34 -0.00067 -0.00056 -0.00094
Br35 0.00280 -0.00023 -0.00112
Br36 -0.00092 -0.00010 0.00086
Pd1 0.00204 -0.00128 -0.00113
Pd2 0.01433 0.01719 -0.00280
Hg1 -0.00189 0.00020 0.00219
Hg2 0.00148 0.00027 -0.00016
Hg3 -0.00552 0.00646 -0.00181
Hg4 0.00062 0.00673 -0.00103
Hg5 0.01255 -0.03155 -0.00127
Hg6 -0.00017 0.00084 0.00123

Hg5 moved by 0.00518 -0.01408 -0.00001
Na1 -0.00037 0.00015 -0.00025
Na2 -0.00009 0.00038 0.00038
Na3 0.00137 -0.00353 0.00384
Na4 -0.00263 0.00001 0.00122
Na5 -0.00159 -0.00098 -0.00039
Na6 -0.00011 -0.00030 -0.00037
Na7 -0.00094 -0.00001 0.00072
Na8 0.00131 -0.00184 -0.00261
Na9 0.00253 0.00096 -0.00043
Ca1 0.00070 0.00083 0.00003
Cu1 -0.00094 -0.00005 0.00107
Cu2 -0.01179 0.00868 -0.00254
Cu3 0.00050 0.00071 0.00006
Cu4 0.00022 -0.00162 0.00508
Cu5 -0.00417 -0.00088 0.00433
Cu6 -0.01710 0.01290 0.03401
Cu7 -0.00038 0.00136 -0.00044
Cu8 0.00089 -0.00134 -0.00101
Cu9 -0.00113 -0.00021 0.00094
Br1 0.00101 0.00034 -0.00002
Br2 -0.00133 0.00025 0.00049
Br3 0.00902 -0.05423 -0.01788
Br4 -0.00051 0.00094 0.00103
Br5 0.00212 0.00251 0.00096
Br6 -0.00022 0.00050 0.00143
Br7 0.00036 0.00093 0.00145
Br8 0.00072 0.00038 -0.00045
Br9 0.00116 -0.00099 -0.00092
Br10 0.00251 0.00013 -0.00025
Br11 -0.01976 0.02554 -0.02035
Br12 0.00627 0.00281 -0.01541
Br13 -0.00451 -0.01108 -0.00381
Br14 -0.01181 -0.02376 -0.00073
Br15 0.00004 0.00279 0.00402
Br16 0.00041 -0.00242 0.00009
Br17 0.00133 -0.00229 0.00102
Br18 -0.00258 0.00121 0.00004
Br19 -0.00108 -0.00001 -0.00062
Br20 0.00029 0.00247 -0.00099
Br21 -0.00121 0.00022 -0.00022
Br22 0.03501 -0.00038 0.00555
Br23 0.00028 0.00008 0.00101
Br24 -0.00219 0.00165 0.00269
Br25 0.00309 0.00143 -0.00118
Br26 -0.00177 0.00004 -0.00033
Br27 0.00010 -0.00028 0.00058
Br28 -0.00017 0.00097 -0.00248
Br29 -0.00275 -0.00219 -0.00014
Br30 -0.00010 0.00001 -0.00091
Br31 0.00066 0.00071 -0.00029
Br32 -0.00110 -0.00022 -0.00118
Br33 0.00050 0.00008 -0.00077
Br34 -0.00089 -0.00041 -0.00064
Br35 0.00277 0.00022 -0.00140
Br36 -0.00049 -0.00068 0.00110
Pd1 0.00156 -0.00048 -0.00148
Pd2 0.01522 0.01691 -0.00209
Hg1 -0.00001 0.00058 -0.00010
Hg2 0.00210 -0.00119 0.00066
Hg3 0.00803 -0.00349 0.00024
Hg4 -0.00088 -0.00402 -0.00244
Hg5 -0.00773 0.02948 0.00996
Hg6 0.00025 -0.00027 0.00113

Hg5 moved by -0.00391 -0.00588 0.01323
Na1 -0.00048 0.00074 0.00053
Na2 -0.00485 -0.00190 -0.00050
Na3 0.00134 -0.00395 0.00418
Na4 -0.00353 0.00024 0.00105
Na5 -0.00138 -0.00110 -0.00071
Na6 -0.00069 -0.00071 0.00051
Na7 -0.00028 0.00034 0.00066
Na8 0.00137 -0.00039 -0.00236
Na9 0.00469 0.00149 -0.00124
Ca1 -0.00014 0.00081 -0.00077
Cu1 -0.00293 -0.00175 0.00492
Cu2 -0.00616 0.01088 0.00462
Cu3 0.00083 0.00131 0.00106
Cu4 -0.00011 -0.00108 0.00526
Cu5 -0.00227 -0.00108 0.00245
Cu6 -0.02139 0.01210 0.02976
Cu7 -0.00324 -0.00033 0.00288
Cu8 0.00077 -0.00053 -0.00092
Cu9 -0.00104 -0.00129 0.00180
Br1 0.00155 0.00013 -0.00054
Br2 -0.00173 0.00018 0.00046
Br3 0.00994 -0.05430 -0.01679
Br4 0.00007 -0.00021 0.00179
Br5 0.00234 0.00248 -0.00028
Br6 0.00192 0.00162 0.00124
Br7 0.00034 0.00079 0.00133
Br8 -0.00017 0.00007 0.00120
Br9 0.00163 0.00021 -0.00133
Br10 0.00321 0.00003 -0.00049
Br11 -0.01785 0.02469 -0.01867
Br12 -0.02825 -0.00598 0.07599
Br13 -0.00601 -0.01132 -0.00358
Br14 -0.00807 -0.01570 -0.00156
Br15 0.02507 0.00700 0.06795
Br16 0.00108 -0.00081 0.00043
Br17 -0.00001 -0.00283 0.00011
Br18 -0.00222 -0.00083 0.00044
Br19 -0.00088 0.00017 0.00026
Br20 0.00010 0.00121 -0.00074
Br21 -0.00201 -0.00012 -0.00038
Br22 0.01339 0.01329 0.00666
Br23 -0.00018 -0.00110 0.00064
Br24 -0.00040 0.00034 0.00205
Br25 0.00295 0.00162 -0.00015
Br26 -0.00172 0.00041 -0.00042
Br27 0.00047 -0.00109 -0.00026
Br28 -0.00042 0.00119 -0.00457
Br29 -0.00174 -0.00248 0.00189
Br30 -0.00043 0.00024 -0.00133
Br31 0.00061 0.00134 -0.00108
Br32 -0.00095 -0.00033 -0.00108
Br33 0.00062 -0.00044 -0.00042
Br34 -0.00154 -0.00118 -0.00136
Br35 0.00374 -0.00057 -0.00571
Br36 -0.00062 -0.00058 0.00075
Pd1 0.00246 -0.00077 -0.00161
Pd2 0.01511 0.01790 -0.00318
Hg1 -0.00129 0.00019 0.00234
Hg2 0.00113 -0.00168 0.00100
Hg3 0.00603 -0.00051 -0.00266
Hg4 0.00126 0.00147 -0.00421
Hg5 0.02138 0.01027 -0.15033
Hg6 -0.00040 0.00218 0.00300

Hg5 moved by 0.00391 0.00588 -0.01323
Na1 -0.00044 -0.00020 -0.00071
Na2 0.00390 0.00114 0.00148
Na3 0.00127 -0.00291 0.00306
Na4 -0.00338 -0.00053 0.00194
Na5 -0.00073 0.00017 -0.00028
Na6 0.00017 0.00039 -0.00173
Na7 -0.00051 0.00037 0.00091
Na8 0.00036 0.00156 0.00124
Na9 -0.00060 -0.00077 0.00025
Ca1 -0.00092 0.00113 -0.00018
Cu1 0.00231 0.00103 -0.00367
Cu2 -0.01628 0.00631 -0.00906
Cu3 0.00074 0.00014 -0.00042
Cu4 0.00087 -0.00020 0.00581
Cu5 0.00096 0.00137 -0.00120
Cu6 -0.01991 0.01247 0.03206
Cu7 -0.00196 -0.00128 0.00272
Cu8 0.00057 -0.00023 -0.00124
Cu9 -0.00046 0.00070 -0.00070
Br1 0.00074 0.00022 0.00058
Br2 -0.00099 0.00039 0.00042
Br3 0.00963 -0.05335 -0.01790
Br4 0.00200 0.00069 -0.00214
Br5 -0.00010 0.00253 0.00094
Br6 -0.00154 -0.00060 0.00203
Br7 -0.00068 0.00019 0.00011
Br8 0.00087 -0.00169 -0.00139
Br9 0.00000 -0.00196 0.00117
Br10 0.00242 0.00056 -0.00019
Br11 -0.01898 0.02462 -0.01979
Br12 0.03589 0.00846 -0.08959
Br13 -0.00339 -0.01063 -0.00327
Br14 0.00514 0.00671 0.00108
Br15 -0.02499 -0.00499 -0.06607
Br16 -0.00049 -0.00081 0.00074
Br17 0.00203 -0.00189 0.00104
Br18 -0.00093 -0.00271 0.00058
Br19 0.00140 -0.00051 0.00079
Br20 -0.00036 -0.00063 -0.00050
Br21 -0.00067 -0.00011 -0.00020
Br22 0.02495 0.00683 0.00758
Br23 0.00002 -0.00024 0.00013
Br24 -0.00049 0.00062 0.00155
Br25 0.00160 0.00047 -0.00300
Br26 -0.00066 0.00041 0.00038
Br27 -0.00006 0.00021 0.00083
Br28 0.00002 0.00050 -0.00063
Br29 -0.00191 -0.00132 -0.00172
Br30 0.00042 -0.00025 0.00003
Br31 0.00063 0.00045 0.00074
Br32 -0.00091 -0.00071 -0.00060
Br33 0.00083 -0.00101 -0.00122
Br34 -0.00001 0.00022 -0.00022
Br35 0.00182 0.00057 0.00319
Br36 -0.00079 -0.00020 0.00121
Pd1 0.00115 -0.00098 -0.00100
Pd2 0.01443 0.01620 -0.00171
Hg1 -0.00061 0.00059 -0.00023
Hg2 0.00244 0.00076 -0.00052
Hg3 -0.00347 0.00344 0.00111
Hg4 -0.00151 0.00128 0.00074
Hg5 -0.01131 -0.01134 0.15528
Hg6 0.00048 -0.00161 -0.00062

Hg6 moved by 0.01500 -0.00003 -0.00001
Na1 0.00371 -0.00180 0.00325
Na2 -0.00091 -0.00003 0.00060
Na3 0.00151 -0.00373 0.00332
Na4 -0.00314 -0.00029 0.00159
Na5 -0.00077 -0.00061 -0.00042
Na6 -0.00184 0.00286 0.00239
Na7 0.00148 -0.00222 0.00401
Na8 0.00019 0.00099 -0.00105
Na9 0.00055 0.00322 0.00252
Ca1 0.00039 0.00054 0.00025
Cu1 0.00089 -0.00031 0.00076
Cu2 -0.01056 0.00853 -0.00365
Cu3 0.00474 0.00350 -0.00483
Cu4 -0.00112 -0.00032 0.00491
Cu5 -0.00075 -0.00001 0.00043
Cu6 -0.02064 0.01215 0.03063
Cu7 -0.00234 -0.00125 0.00239
Cu8 0.00184 0.00156 -0.01766
Cu9 -0.00095 -0.00223 0.00130
Br1 0.03661 0.01480 -0.00316
Br2 -0.00232 0.00023 0.00035
Br3 0.00978 -0.05371 -0.01712
Br4 0.00107 0.00011 -0.00004
Br5 0.00055 0.00323 0.00071
Br6 0.00021 0.00017 0.00171
Br7 0.00002 0.00017 0.00098
Br8 0.00006 -0.00075 0.00016
Br9 0.00117 -0.00113 -0.00019
Br10 0.00191 -0.00020 -0.00130
Br11 -0.01820 0.02463 -0.01873
Br12 0.00464 0.00129 -0.00878
Br13 -0.00487 -0.01111 -0.00328
Br14 -0.00119 -0.00515 -0.00029
Br15 -0.00008 0.00096 0.00184
Br16 0.00051 -0.00045 0.00064
Br17 0.00041 -0.00238 0.00146
Br18 -0.00246 -0.00228 0.00203
Br19 -0.00037 -0.00053 0.00104
Br20 0.00151 -0.00027 -0.00039
Br21 -0.00063 -0.00023 -0.00012
Br22 0.01881 0.01020 0.00732
Br23 -0.00147 -0.00053 0.00007
Br24 0.00088 -0.00011 0.00067
Br25 0.00243 0.00114 -0.00280
Br26 -0.00022 0.00061 0.00037
Br27 0.00108 -0.00569 0.00895
Br28 -0.00105 -0.00111 -0.00162
Br29 -0.00178 -0.00213 0.00007
Br30 -0.00064 0.00131 -0.00103
Br31 0.00046 0.00213 -0.00042
Br32 -0.00148 -0.00070 -0.00164
Br33 0.00045 -0.00054 -0.00091
Br34 0.04613 0.01619 0.00878
Br35 0.00476 -0.00610 -0.00739
Br36 -0.00227 0.00004 0.00175
Pd1 0.00261 -0.00054 -0.00196
Pd2 0.01561 0.01684 -0.00239
Hg1 -0.00060 -0.00440 -0.00089
Hg2 0.00081 0.00052 -0.00055
Hg3 0.00110 0.00237 -0.00132
Hg4 0.00084 0.00098 -0.00176
Hg5 0.00431 -0.00051 0.00404
Hg6 -0.09137 -0.01790 0.00439

Hg6 moved by -0.01500 0.00003 0.00001
Na1 -0.00467 0.00237 -0.00349
Na2 -0.00002 -0.00072 0.00036
Na3 0.00109 -0.00313 0.00392
Na4 -0.00377 0.00000 0.00140
Na5 -0.00134 -0.00031 -0.00057
Na6 0.00133 -0.00321 -0.00364
Na7 -0.00225 0.00291 -0.00240
Na8 0.00153 0.00017 -0.00008
Na9 0.00353 -0.00248 -0.00348
Ca1 -0.00144 0.00140 -0.00119
Cu1 -0.00153 -0.00041 0.00052
Cu2 -0.01190 0.00864 -0.00081
Cu3 -0.00314 -0.00202 0.00541
Cu4 0.00188 -0.00095 0.00616
Cu5 -0.00057 0.00029 0.00083
Cu6 -0.02066 0.01242 0.03119
Cu7 -0.00287 -0.00036 0.00321
Cu8 -0.00054 -0.00238 0.01603
Cu9 -0.00055 0.00164 -0.00020
Br1 -0.03630 -0.01548 0.00350
Br2 -0.00040 0.00034 0.00054
Br3 0.00979 -0.05394 -0.01757
Br4 0.00100 0.00037 -0.00030
Br5 0.00169 0.00175 -0.00006
Br6 0.00016 0.00084 0.00157
Br7 -0.00036 0.00082 0.00047
Br8 0.00063 -0.00089 -0.00035
Br9 0.00046 -0.00061 0.00002
Br10 0.00372 0.00079 0.00064
Br11 -0.01863 0.02468 -0.01972
Br12 0.00515 0.00127 -0.01049
Br13 -0.00451 -0.01083 -0.00357
Br14 -0.00185 -0.00416 -0.00040
Br15 0.00163 0.00173 0.00271
Br16 0.00009 -0.00117 0.00053
Br17 0.00163 -0.00233 -0.00029
Br18 -0.00070 -0.00126 -0.00103
Br19 0.00088 0.00019 0.00000
Br20 -0.00178 0.00086 -0.00089
Br21 -0.00204 0.00001 -0.00045
Br22 0.01971 0.00984 0.00682
Br23 0.00130 -0.00081 0.00068
Br24 -0.00175 0.00104 0.00290
Br25 0.00211 0.00094 -0.00037
Br26 -0.00215 0.00021 -0.00040
Br27 -0.00051 0.00482 -0.00839
Br28 0.00066 0.00279 -0.00355
Br29 -0.00187 -0.00167 0.00010
Br30 0.00062 -0.00131 -0.00028
Br31 0.00078 -0.00034 0.00007
Br32 -0.00038 -0.00034 -0.00004
Br33 0.00100 -0.00091 -0.00073
Br34 -0.04484 -0.01585 -0.00969
Br35 0.00066 0.00601 0.00478
Br36 0.00087 -0.00083 0.00022
Pd1 0.00099 -0.00121 -0.00066
Pd2 0.01393 0.01726 -0.00251
Hg1 -0.00129 0.00518 0.00298
Hg2 0.00276 -0.00143 0.00102
Hg3 0.00148 0.00056 -0.00022
Hg4 -0.00108 0.00177 -0.00169
Hg5 0.00205 -0.00088 0.00421
Hg6 0.09057 0.01831 -0.00329

Hg6 moved by -0.00518 0.01408 0.00001
Na1 -0.00422 -0.00165 -0.00037
Na2 0.00003 -0.00031 0.00085
Na3 0.00112 -0.00227 0.00352
Na4 -0.00378 -0.00034 0.00138
Na5 -0.00123 -0.00033 -0.00053
Na6 0.00281 0.00122 -0.00040
Na7 -0.00147 -0.00026 0.00028
Na8 0.00133 0.00044 -0.00085
Na9 0.00373 0.00056 -0.00006
Ca1 -0.00108 0.00260 -0.00048
Cu1 -0.00043 0.00062 0.00087
Cu2 -0.01417 0.00692 0.00211
Cu3 0.00096 0.00032 0.00008
Cu4 0.00105 -0.00279 0.00617
Cu5 -0.00097 0.00077 0.00028
Cu6 -0.02078 0.01241 0.03149
Cu7 -0.00356 0.00035 0.00293
Cu8 0.00126 -0.00377 -0.00149
Cu9 -0.00194 0.00411 -0.00123
Br1 0.00241 0.00152 -0.00007
Br2 0.00010 0.00053 0.00069
Br3 0.00970 -0.05353 -0.01763
Br4 0.00077 0.00014 0.00051
Br5 0.00188 0.00170 -0.00037
Br6 -0.00036 0.00012 0.00135
Br7 -0.00030 0.00055 0.00079
Br8 0.00039 -0.00081 -0.00003
Br9 0.00051 -0.00232 0.00042
Br10 0.00324 0.00088 -0.00026
Br11 -0.01852 0.02474 -0.02024
Br12 0.00534 0.00125 -0.01221
Br13 -0.00385 -0.01066 -0.00383
Br14 -0.00184 -0.00447 -0.00031
Br15 0.00085 0.00120 0.00179
Br16 0.00047 -0.00158 0.00045
Br17 0.00161 -0.00241 0.00039
Br18 -0.00194 -0.00180 0.00074
Br19 0.00020 -0.00022 0.00052
Br20 -0.00100 0.00234 -0.00121
Br21 -0.00225 -0.00024 -0.00032
Br22 0.02034 0.00979 0.00626
Br23 -0.00032 -0.00049 0.00045
Br24 -0.00115 0.00405 0.00484
Br25 0.00211 0.00136 -0.00173
Br26 -0.00133 -0.00144 -0.00092
Br27 -0.00434 0.01436 -0.02245
Br28 -0.00018 0.00119 -0.00285
Br29 -0.00195 -0.00207 -0.00027
Br30 0.00146 -0.00126 0.00023
Br31 0.00153 -0.00211 0.00054
Br32 -0.00092 -0.00092 -0.00075
Br33 0.00101 -0.00093 -0.00063
Br34 -0.00036 -0.00122 -0.00050
Br35 -0.00213 0.01348 0.01130
Br36 -0.00089 -0.00028 0.00145
Pd1 0.00089 -0.00079 -0.00139
Pd2 0.01418 0.01671 -0.00270
Hg1 -0.00510 0.01068 0.00561
Hg2 0.00318 -0.00027 0.00058
Hg3 0.00203 0.00154 -0.00157
Hg4 -0.00025 0.00124 -0.00182
Hg5 0.00163 -0.00064 0.00587
Hg6 0.01450 -0.03749 0.00473

Hg6 moved by 0.00518 -0.01408 -0.00001
Na1 0.00330 0.00216 0.00020
Na2 -0.00096 -0.00045 0.00012
Na3 0.00149 -0.00459 0.00372
Na4 -0.00313 0.00005 0.00161
Na5 -0.00088 -0.00059 -0.00047
Na6 -0.00336 -0.00154 -0.00081
Na7 0.00069 0.00101 0.00128
Na8 0.00039 0.00071 -0.00028
Na9 0.00039 0.00014 -0.00094
Ca1 0.00004 -0.00065 -0.00046
Cu1 -0.00021 -0.00135 0.00041
Cu2 -0.00825 0.01027 -0.00661
Cu3 0.00058 0.00111 0.00058
Cu4 -0.00027 0.00151 0.00491
Cu5 -0.00036 -0.00050 0.00099
Cu6 -0.02053 0.01217 0.03033
Cu7 -0.00167 -0.00196 0.00268
Cu8 0.00014 0.00303 -0.00090
Cu9 0.00045 -0.00474 0.00236
Br1 -0.00004 -0.00112 0.00015
Br2 -0.00281 0.00005 0.00019
Br3 0.00987 -0.05413 -0.01706
Br4 0.00130 0.00034 -0.00085
Br5 0.00036 0.00330 0.00103
Br6 0.00074 0.00090 0.00192
Br7 -0.00004 0.00044 0.00066
Br8 0.00031 -0.00082 -0.00016
Br9 0.00113 0.00059 -0.00059
Br10 0.00239 -0.00030 -0.00042
Br11 -0.01831 0.02457 -0.01822
Br12 0.00445 0.00131 -0.00702
Br13 -0.00554 -0.01128 -0.00302
Br14 -0.00119 -0.00484 -0.00038
Br15 0.00071 0.00150 0.00278
Br16 0.00013 -0.00004 0.00072
Br17 0.00042 -0.00230 0.00076
Br18 -0.00121 -0.00175 0.00028
Br19 0.00030 -0.00012 0.00054
Br20 0.00074 -0.00178 -0.00003
Br21 -0.00042 0.00001 -0.00026
Br22 0.01820 0.01026 0.00788
Br23 0.00016 -0.00085 0.00034
Br24 0.00025 -0.00304 -0.00113
Br25 0.00242 0.00072 -0.00141
Br26 -0.00105 0.00225 0.00088
Br27 0.00436 -0.01437 0.02184
Br28 -0.00021 0.00050 -0.00233
Br29 -0.00171 -0.00173 0.00044
Br30 -0.00149 0.00126 -0.00155
Br31 -0.00029 0.00390 -0.00089
Br32 -0.00095 -0.00012 -0.00094
Br33 0.00044 -0.00053 -0.00101
Br34 -0.00138 0.00018 -0.00104
Br35 0.00804 -0.01427 -0.01478
Br36 -0.00050 -0.00050 0.00050
Pd1 0.00271 -0.00096 -0.00121
Pd2 0.01536 0.01739 -0.00219
Hg1 0.00316 -0.00982 -0.00352
Hg2 0.00038 -0.00065 -0.00009
Hg3 0.00054 0.00138 0.00001
Hg4 -0.00001 0.00151 -0.00165
Hg5 0.00473 -0.00076 0.00235
Hg6 -0.01431 0.03788 -0.00023

Hg6 moved by -0.00391 -0.00588 0.01323
Na1 0.00242 0.00311 -0.00216
Na2 -0.00026 -0.00016 0.00091
Na3 0.00065 -0.00388 0.00369
Na4 -0.00339 -0.00008 0.00206
Na5 -0.00100 -0.00063 0.00006
Na6 0.00147 -0.00092 -0.00273
Na7 0.00068 0.00115 -0.00028
Na8 0.00095 0.00008 0.00067
Na9 0.00306 0.00040 -0.00164
Ca1 -0.00060 0.00056 -0.00172
Cu1 -0.00062 -0.00052 0.00048
Cu2 -0.01245 0.00851 -0.00037
Cu3 -0.00040 0.00014 0.00087
Cu4 0.00195 0.00046 0.00749
Cu5 -0.00105 -0.00136 0.00023
Cu6 -0.02082 0.01250 0.03128
Cu7 -0.00451 0.00004 0.00297
Cu8 -0.00948 -0.00548 0.01858
Cu9 -0.00091 0.00118 -0.00181
Br1 -0.02062 -0.00927 0.00291
Br2 -0.00206 0.00016 0.00027
Br3 0.00980 -0.05381 -0.01753
Br4 0.00158 0.00075 -0.00181
Br5 0.00115 0.00272 0.00168
Br6 -0.00046 0.00022 0.00160
Br7 -0.00021 0.00045 0.00042
Br8 0.00073 -0.00098 -0.00098
Br9 0.00048 -0.00059 0.00069
Br10 0.00238 0.00000 -0.00016
Br11 -0.01851 0.02448 -0.02011
Br12 0.00522 0.00134 -0.01044
Br13 -0.00432 -0.01096 -0.00359
Br14 -0.00102 -0.00373 -0.00052
Br15 0.00096 0.00149 0.00272
Br16 0.00030 -0.00110 0.00080
Br17 0.00187 -0.00208 0.00046
Br18 0.00121 -0.00007 -0.00172
Br19 0.00085 0.00024 0.00075
Br20 0.00050 -0.00185 0.00189
Br21 -0.00013 0.00025 -0.00042
Br22 0.01973 0.00972 0.00699
Br23 0.00062 -0.00087 0.00060
Br24 -0.00175 0.00478 0.00733
Br25 0.00172 0.00053 -0.00163
Br26 -0.00106 0.00128 0.00162
Br27 0.00594 -0.01672 0.02544
Br28 -0.00006 0.00070 -0.00206
Br29 -0.00198 -0.00210 0.00000
Br30 0.00046 0.00011 0.00055
Br31 0.00033 0.00184 0.00016
Br32 -0.00053 -0.00014 -0.00021
Br33 0.00042 -0.00044 -0.00096
Br34 -0.01420 -0.00497 -0.00490
Br35 -0.00007 0.00763 0.00530
Br36 -0.00088 -0.00050 0.00115
Pd1 0.00153 -0.00088 -0.00173
Pd2 0.01480 0.01708 -0.00276
Hg1 0.00222 -0.00631 -0.00807
Hg2 0.00136 -0.00080 0.00033
Hg3 0.00003 -0.00049 0.00053
Hg4 -0.00157 0.00219 -0.00108
Hg5 0.00207 -0.00123 0.00465
Hg6 0.03544 0.02680 -0.04675

Hg6 moved by 0.00391 0.00588 -0.01323
Na1 -0.00334 -0.00259 0.00200
Na2 -0.00067 -0.00060 0.00006
Na3 0.00196 -0.00297 0.00355
Na4 -0.00351 -0.00021 0.00093
Na5 -0.00111 -0.00029 -0.00106
Na6 -0.00199 0.00061 0.00152
Na7 -0.00145 -0.00042 0.00185
Na8 0.00077 0.00108 -0.00180
Na9 0.00104 0.00031 0.00064
Ca1 -0.00044 0.00138 0.00077
Cu1 -0.00001 -0.00021 0.00080
Cu2 -0.01000 0.00866 -0.00409
Cu3 0.00197 0.00131 -0.00023
Cu4 -0.00117 -0.00171 0.00360
Cu5 -0.00028 0.00162 0.00103
Cu6 -0.02049 0.01207 0.03054
Cu7 -0.00071 -0.00165 0.00263
Cu8 0.00980 0.00436 -0.01904
Cu9 -0.00059 -0.00177 0.00292
Br1 0.02224 0.00940 -0.00299
Br2 -0.00065 0.00041 0.00061
Br3 0.00976 -0.05384 -0.01716
Br4 0.00049 -0.00027 0.00148
Br5 0.00109 0.00228 -0.00103
Br6 0.00083 0.00080 0.00167
Br7 -0.00014 0.00054 0.00102
Br8 -0.00003 -0.00066 0.00079
Br9 0.00115 -0.00114 -0.00086
Br10 0.00325 0.00059 -0.00052
Br11 -0.01833 0.02483 -0.01834
Br12 0.00457 0.00122 -0.00882
Br13 -0.00506 -0.01099 -0.00327
Br14 -0.00200 -0.00557 -0.00017
Br15 0.00059 0.00121 0.00184
Br16 0.00029 -0.00052 0.00038
Br17 0.00015 -0.00264 0.00069
Br18 -0.00435 -0.00347 0.00273
Br19 -0.00035 -0.00059 0.00030
Br20 -0.00071 0.00232 -0.00304
Br21 -0.00254 -0.00048 -0.00016
Br22 0.01879 0.01033 0.00715
Br23 -0.00079 -0.00047 0.00019
Br24 0.00084 -0.00370 -0.00365
Br25 0.00281 0.00154 -0.00152
Br26 -0.00132 -0.00046 -0.00166
Br27 -0.00625 0.01704 -0.02590
Br28 -0.00033 0.00099 -0.00312
Br29 -0.00167 -0.00170 0.00017
Br30 -0.00047 -0.00012 -0.00186
Br31 0.00091 -0.00005 -0.00052
Br32 -0.00134 -0.00090 -0.00148
Br33 0.00102 -0.00102 -0.00068
Br34 0.01257 0.00388 0.00351
Br35 0.00565 -0.00779 -0.00779
Br36 -0.00053 -0.00028 0.00080
Pd1 0.00208 -0.00087 -0.00087
Pd2 0.01474 0.01702 -0.00214
Hg1 -0.00413 0.00712 0.01021
Hg2 0.00221 -0.00012 0.00016
Hg3 0.00253 0.00341 -0.00210
Hg4 0.00131 0.00056 -0.00239
Hg5 0.00428 -0.00017 0.00358
Hg6 -0.03297 -0.02664 0.04810
```

### The modes' shifts

Each relaxed mode's eigenvector was applied to the two cells' dynamical matrices, which gives its frequency in each to first order and keeps the modes paired. The bulk modulus from the two cells is 0.4591/0.02400 = 19.1 GPa. For the highest mode the slope is (245.37 − 245.61)/0.4591 = -0.52 cm⁻¹ per GPa, and its Grüneisen parameter, the modulus times the slope over the frequency, is 19.1 × -0.52/245.5 = -0.04. An error bar is half the difference between the slopes from squeezing and from stretching, so it holds both the noise and the curvature.

| cm⁻¹ | Symmetry | Squeezed | Stretched | Slope (cm⁻¹ per GPa) | Grüneisen parameter | Kinetic energy and motion |
| --- | --- | --- | --- | --- | --- | --- |
| 12.35 | A | 36.11 | 25.66 | 22.77 ± 80.52 | 35.27 | Hg 39%, Cu 37%, Br 22% |
| 16.87 | A | 23.49 | 20.70 | 6.07 ± 22.69 | 6.88 | Hg 61%, Br 26% |
| 18.53 | A | 31.73 | 24.45 | 15.86 ± 41.49 | 16.37 | Hg 56%, Cu 24%, Br 19% |
| 21.18 | A | 22.52 | 22.18 | 0.73 ± 5.09 | 0.66 | Hg 57%, Br 29% |
| 23.00 | A | 26.41 | 24.90 | 3.29 ± 11.55 | 2.74 | Br 64%, Hg 24% |
| 23.92 | A | 24.52 | 24.45 | 0.14 ± 2.45 | 0.12 | Hg 45%, Br 36% |
| 24.58 | A | 25.39 | 24.46 | 2.03 ± 1.47 | 1.58 | Hg 39%, Br 31%, Cu 27% |
| 25.94 | A | 26.89 | 26.66 | 0.50 ± 3.65 | 0.37 | Hg 47%, Br 27%, Cu 24% |
| 27.22 | A | 27.86 | 27.50 | 0.79 ± 1.99 | 0.56 | Hg 39%, Br 33%, Cu 26% |
| 27.86 | A | 28.67 | 27.60 | 2.32 ± 1.16 | 1.59 | Hg 56%, Br 35% |
| 28.48 | A | 28.77 | 28.33 | 0.95 ± 0.31 | 0.64 | Hg 44%, Br 38% |
| 29.33 | A | 30.31 | 29.08 | 2.67 ± 1.56 | 1.74 | Br 48%, Hg 26%, Cu 19% |
| 29.72 | A | 30.84 | 30.06 | 1.70 ± 3.19 | 1.09 | Br 41%, Hg 35%, Cu 20% |
| 30.98 | A | 31.64 | 30.85 | 1.72 ± 1.14 | 1.06 | Br 39%, Hg 39%, Cu 17% |
| 31.80 | A | 32.02 | 31.73 | 0.64 ± 0.32 | 0.38 | Br 44%, Hg 36%, Cu 15% |
| 32.59 | A | 33.72 | 32.34 | 3.00 ± 1.89 | 1.76 | Br 44%, Hg 27%, Cu 20% |
| 33.13 | A | 33.88 | 33.11 | 1.66 ± 1.58 | 0.96 | Br 53%, Hg 27% |
| 33.92 | A | 34.82 | 33.43 | 3.02 ± 0.85 | 1.71 | Br 40%, Hg 29%, Cu 27% |
| 34.72 | A | 35.22 | 34.54 | 1.48 ± 0.67 | 0.82 | Br 39%, Hg 31%, Cu 24% |
| 35.25 | A | 35.67 | 35.04 | 1.36 ± 0.45 | 0.74 | Br 42%, Hg 33%, Cu 23% |
| 36.12 | A | 36.93 | 35.80 | 2.47 ± 1.02 | 1.31 | Br 56%, Cu 22% |
| 36.92 | A | 37.17 | 36.83 | 0.74 ± 0.34 | 0.38 | Br 50%, Hg 24%, Cu 19% |
| 37.11 | A | 37.83 | 36.93 | 1.97 ± 1.18 | 1.02 | Br 54%, Hg 22%, Cu 19% |
| 37.65 | A | 40.25 | 36.97 | 7.14 ± 4.12 | 3.63 | Br 56%, Hg 26% |
| 38.00 | A | 39.94 | 37.28 | 5.78 ± 2.60 | 2.91 | Br 52%, Hg 23%, Cu 21% |
| 38.62 | A | 39.68 | 38.50 | 2.58 ± 2.03 | 1.28 | Br 59%, Hg 19% |
| 39.14 | A | 39.59 | 38.84 | 1.63 ± 0.30 | 0.79 | Br 52%, Hg 21%, Cu 16% |
| 39.44 | A | 40.24 | 39.16 | 2.35 ± 1.10 | 1.14 | Br 48%, Hg 29%, Cu 20% |
| 40.62 | A | 42.13 | 40.53 | 3.48 ± 3.05 | 1.64 | Br 52%, Hg 25%, Cu 17% |
| 41.59 | A | 42.22 | 41.26 | 2.10 ± 0.62 | 0.96 | Br 46%, Hg 26%, Cu 23% |
| 42.08 | A | 42.71 | 41.76 | 2.08 ± 0.65 | 0.95 | Br 49%, Cu 25%, Hg 21% |
| 42.24 | A | 43.16 | 41.72 | 3.14 ± 0.87 | 1.42 | Br 56%, Hg 20%, Cu 17% |
| 43.40 | A | 43.89 | 43.08 | 1.78 ± 0.35 | 0.78 | Br 57%, Cu 19%, Hg 17% |
| 43.93 | A | 45.05 | 43.16 | 4.13 ± 0.74 | 1.80 | Br 65% |
| 44.73 | A | 45.57 | 44.22 | 2.94 ± 0.72 | 1.26 | Br 59%, Cu 24% |
| 45.38 | A | 46.54 | 44.82 | 3.75 ± 1.27 | 1.58 | Br 63%, Cu 18% |
| 45.91 | A | 46.77 | 45.12 | 3.58 ± 0.11 | 1.49 | Br 65%, Cu 18% |
| 47.30 | A | 48.82 | 46.37 | 5.34 ± 1.25 | 2.16 | Br 64%, Cu 18% |
| 48.42 | A | 49.12 | 47.89 | 2.68 ± 0.34 | 1.06 | Br 55%, Cu 22%, Hg 16% |
| 49.28 | A | 50.03 | 48.73 | 2.82 ± 0.42 | 1.10 | Br 66%, Cu 19% |
| 49.70 | A | 51.47 | 49.18 | 4.99 ± 2.69 | 1.92 | Br 64%, Cu 19% |
| 49.98 | A | 51.09 | 49.10 | 4.34 ± 0.44 | 1.66 | Br 75%, Cu 17% |
| 50.62 | A | 52.13 | 49.76 | 5.15 ± 1.34 | 1.94 | Br 63%, Cu 25% |
| 51.14 | A | 52.49 | 50.53 | 4.27 ± 1.58 | 1.60 | Br 64%, Cu 18% |
| 52.14 | A | 53.41 | 51.12 | 5.00 ± 0.50 | 1.84 | Br 67%, Cu 20% |
| 52.84 | A | 55.29 | 52.12 | 6.91 ± 3.70 | 2.50 | Br 71%, Cu 15% |
| 53.46 | A | 54.57 | 52.72 | 4.04 ± 0.77 | 1.44 | Br 67%, Cu 21% |
| 54.34 | A | 55.43 | 53.52 | 4.17 ± 0.53 | 1.47 | Br 68%, Cu 20% |
| 54.72 | A | 55.47 | 54.09 | 3.01 ± 0.22 | 1.05 | Br 70%, Cu 18% |
| 55.40 | A | 56.14 | 54.81 | 2.88 ± 0.32 | 1.00 | Br 64%, Cu 22% |
| 57.06 | A | 58.11 | 56.29 | 3.95 ± 0.56 | 1.32 | Br 71% |
| 57.95 | A | 58.94 | 57.40 | 3.36 ± 0.94 | 1.11 | Br 68%, Cu 22% |
| 58.40 | A | 59.17 | 57.95 | 2.64 ± 0.67 | 0.86 | Br 66%, Cu 20% |
| 59.15 | A | 60.40 | 58.13 | 4.95 ± 0.44 | 1.60 | Br 71% |
| 61.22 | A | 64.15 | 60.00 | 9.04 ± 3.66 | 2.82 | Br 70% |
| 61.54 | A | 64.43 | 60.23 | 9.13 ± 3.37 | 2.84 | Br 74% |
| 62.95 | A | 64.31 | 62.18 | 4.64 ± 1.21 | 1.41 | Br 72% |
| 64.90 | A | 65.93 | 63.98 | 4.24 ± 0.21 | 1.25 | Br 74% |
| 65.59 | A | 66.92 | 64.53 | 5.21 ± 0.51 | 1.52 | Br 76% |
| 66.05 | A | 67.62 | 65.04 | 5.62 ± 1.17 | 1.63 | Br 72%, Cu 16% |
| 67.03 | A | 68.93 | 65.69 | 7.06 ± 1.16 | 2.02 | Br 75% |
| 67.35 | A | 68.51 | 66.33 | 4.74 ± 0.28 | 1.35 | Br 71% |
| 68.31 | A | 70.08 | 67.43 | 5.76 ± 1.88 | 1.61 | Br 76% |
| 69.10 | A | 70.32 | 68.59 | 3.78 ± 1.52 | 1.05 | Br 68%, Cu 19% |
| 70.41 | A | 71.26 | 69.74 | 3.32 ± 0.33 | 0.90 | Br 79% |
| 71.21 | A | 73.42 | 69.68 | 8.13 ± 1.38 | 2.18 | Br 69%, Cu 15% |
| 71.86 | A | 72.83 | 71.09 | 3.79 ± 0.39 | 1.01 | Br 80% |
| 73.42 | A | 74.87 | 72.36 | 5.48 ± 0.81 | 1.43 | Br 82% |
| 74.28 | A | 75.46 | 73.29 | 4.72 ± 0.35 | 1.22 | Br 72% |
| 75.30 | A | 76.01 | 74.67 | 2.94 ± 0.14 | 0.75 | Br 75% |
| 75.62 | A | 76.94 | 74.48 | 5.35 ± 0.36 | 1.35 | Br 80% |
| 77.30 | A | 78.54 | 76.29 | 4.89 ± 0.45 | 1.21 | Br 83% |
| 78.07 | A | 79.11 | 77.11 | 4.34 ± 0.14 | 1.06 | Br 79% |
| 79.71 | A | 81.04 | 78.67 | 5.15 ± 0.58 | 1.24 | Br 78% |
| 80.98 | A | 82.01 | 79.98 | 4.44 ± 0.03 | 1.05 | Br 79% |
| 82.79 | A | 84.29 | 81.59 | 5.88 ± 0.58 | 1.36 | Br 77% |
| 84.80 | A | 86.03 | 83.64 | 5.20 ± 0.11 | 1.17 | Br 83% |
| 85.48 | A | 86.25 | 84.81 | 3.14 ± 0.17 | 0.70 | Br 78% |
| 86.83 | A | 88.50 | 85.43 | 6.67 ± 0.51 | 1.47 | Br 75% |
| 87.20 | A | 88.57 | 85.99 | 5.63 ± 0.29 | 1.24 | Br 80% |
| 88.46 | A | 89.67 | 87.38 | 4.98 ± 0.22 | 1.08 | Br 79% |
| 89.72 | A | 91.25 | 88.51 | 5.96 ± 0.64 | 1.27 | Br 75% |
| 90.96 | A | 92.31 | 89.74 | 5.58 ± 0.22 | 1.17 | Br 79% |
| 92.31 | A | 93.42 | 91.27 | 4.69 ± 0.12 | 0.97 | Br 73% |
| 93.46 | A | 94.81 | 92.56 | 4.88 ± 0.95 | 1.00 | Br 68%, Cu 17% |
| 94.09 | A | 95.24 | 93.00 | 4.89 ± 0.07 | 0.99 | Br 72% |
| 94.51 | A | 95.60 | 93.55 | 4.45 ± 0.23 | 0.90 | Br 67% |
| 95.99 | A | 97.22 | 94.95 | 4.95 ± 0.36 | 0.99 | Br 80% |
| 97.54 | A | 98.53 | 96.76 | 3.86 ± 0.43 | 0.76 | Br 73% |
| 98.53 | A | 100.45 | 97.11 | 7.27 ± 0.99 | 1.41 | Br 70% |
| 100.19 | A | 101.42 | 99.12 | 5.02 ± 0.31 | 0.96 | Br 74% |
| 101.62 | A | 102.63 | 100.86 | 3.85 ± 0.50 | 0.72 | Br 78% |
| 102.71 | A | 103.46 | 102.10 | 2.95 ± 0.28 | 0.55 | Br 69% |
| 104.64 | A | 106.60 | 102.89 | 8.09 ± 0.34 | 1.48 | Br 62%, Pd 22% |
| 105.18 | A | 106.60 | 104.52 | 4.53 ± 1.61 | 0.82 | Br 74% |
| 105.97 | A | 106.87 | 105.18 | 3.67 ± 0.20 | 0.66 | Br 78% |
| 106.55 | A | 108.30 | 104.95 | 7.30 ± 0.24 | 1.31 | Br 71% |
| 107.81 | A | 109.07 | 106.77 | 5.01 ± 0.40 | 0.89 | Br 67% |
| 108.20 | A | 109.50 | 107.00 | 5.45 ± 0.15 | 0.96 | Br 55%, Pd 31% |
| 109.75 | A | 111.75 | 108.02 | 8.12 ± 0.50 | 1.42 | Br 86% |
| 111.50 | A | 111.98 | 111.02 | 2.08 ± 0.04 | 0.36 | Br 69%, Cu 21% |
| 111.69 | A | 112.99 | 110.81 | 4.74 ± 0.89 | 0.81 | Br 75% |
| 114.37 | A | 115.09 | 113.85 | 2.71 ± 0.40 | 0.45 | Br 76% |
| 117.03 | A | 118.54 | 115.55 | 6.52 ± 0.01 | 1.07 | Br 72% |
| 117.48 | A | 118.68 | 116.37 | 5.04 ± 0.13 | 0.82 | Br 81% |
| 118.23 | A | 119.42 | 117.09 | 5.06 ± 0.05 | 0.82 | Br 77% |
| 120.46 | A | 121.15 | 119.88 | 2.76 ± 0.19 | 0.44 | Br 61%, Cu 23% |
| 122.11 | A | 122.19 | 121.83 | 0.78 ± 0.42 | 0.12 | Br 74% |
| 124.39 | A | 126.32 | 122.50 | 8.31 ± 0.03 | 1.28 | Br 60%, Na 27% |
| 126.77 | A | 128.05 | 125.46 | 5.63 ± 0.14 | 0.85 | Br 62%, Cu 21%, Na 15% |
| 127.28 | A | 129.61 | 125.06 | 9.92 ± 0.13 | 1.49 | Br 53%, Na 34% |
| 128.75 | A | 132.07 | 125.56 | 14.17 ± 0.13 | 2.10 | Br 60%, Na 27% |
| 131.38 | A | 132.44 | 130.38 | 4.49 ± 0.08 | 0.65 | Br 77% |
| 131.61 | A | 134.62 | 128.80 | 12.68 ± 0.27 | 1.84 | Br 55%, Na 32% |
| 134.68 | A | 136.73 | 132.69 | 8.81 ± 0.03 | 1.25 | Br 62%, Cu 22% |
| 134.85 | A | 137.00 | 132.50 | 9.80 ± 0.53 | 1.39 | Na 60%, Br 34% |
| 135.71 | A | 137.58 | 133.85 | 8.12 ± 0.09 | 1.15 | Br 63%, Na 21% |
| 137.03 | A | 138.98 | 134.99 | 8.69 ± 0.30 | 1.21 | Br 58%, Na 33% |
| 138.37 | A | 139.73 | 137.08 | 5.77 ± 0.09 | 0.80 | Br 73% |
| 139.85 | A | 142.68 | 137.06 | 12.24 ± 0.08 | 1.67 | Br 52%, Na 26%, Cu 18%; stretches Cu–Br |
| 141.44 | A | 142.76 | 140.10 | 5.78 ± 0.10 | 0.78 | Br 61% |
| 142.53 | A | 144.14 | 140.68 | 7.53 ± 0.60 | 1.01 | Br 59%, Na 23%, Cu 16% |
| 142.66 | A | 145.12 | 140.31 | 10.48 ± 0.12 | 1.41 | Br 61%, Na 28% |
| 144.18 | A | 145.92 | 142.34 | 7.81 ± 0.32 | 1.04 | Br 69%, Cu 17%; stretches Cu–Br |
| 144.80 | A | 145.88 | 144.12 | 3.83 ± 0.83 | 0.51 | Br 79% |
| 146.22 | A | 149.25 | 143.27 | 13.03 ± 0.03 | 1.70 | Na 54%, Br 37% |
| 148.22 | A | 149.30 | 146.45 | 6.21 ± 1.59 | 0.80 | Br 59%, Na 23%, Cu 16% |
| 148.83 | A | 150.58 | 147.17 | 7.44 ± 0.11 | 0.96 | Br 59%, Na 21%, Cu 18% |
| 150.52 | A | 151.18 | 149.34 | 4.01 ± 1.18 | 0.51 | Br 61%, Na 20%, Cu 17% |
| 151.10 | A | 151.49 | 149.97 | 3.31 ± 1.65 | 0.42 | Br 67%, Cu 19% |
| 151.76 | A | 154.23 | 149.20 | 10.96 ± 0.32 | 1.38 | Br 58%, Na 25%, Cu 15% |
| 153.14 | A | 156.10 | 150.14 | 12.99 ± 0.25 | 1.62 | Br 47%, Na 28%, Cu 24%; stretches Cu–Br |
| 153.82 | A | 156.17 | 151.48 | 10.23 ± 0.12 | 1.27 | Br 53%, Na 23%, Cu 18% |
| 154.77 | A | 156.79 | 152.69 | 8.94 ± 0.25 | 1.10 | Br 52%, Na 30%, Cu 16% |
| 155.82 | A | 157.16 | 154.36 | 6.10 ± 0.35 | 0.75 | Br 54%, Na 32% |
| 156.14 | A | 159.61 | 152.68 | 15.10 ± 0.12 | 1.85 | Na 58%, Br 30% |
| 157.89 | A | 159.38 | 155.84 | 7.72 ± 1.30 | 0.93 | Br 60%, Na 21%, Cu 18%; stretches Cu–Br |
| 160.12 | A | 163.60 | 156.61 | 15.23 ± 0.25 | 1.82 | Na 52%, Br 38% |
| 160.60 | A | 163.29 | 157.87 | 11.81 ± 0.23 | 1.41 | Na 44%, Br 40%, Cu 15% |
| 161.54 | A | 164.32 | 158.71 | 12.20 ± 0.25 | 1.44 | Na 53%, Br 37% |
| 162.86 | A | 163.69 | 161.75 | 4.22 ± 0.67 | 0.50 | Br 59%, Na 27% |
| 163.17 | A | 166.68 | 159.70 | 15.20 ± 0.08 | 1.78 | Na 58%, Br 36% |
| 164.48 | A | 167.35 | 161.49 | 12.77 ± 0.41 | 1.48 | Na 54%, Br 41% |
| 165.22 | A | 168.00 | 161.90 | 13.29 ± 1.37 | 1.54 | Br 52%, Na 33% |
| 166.09 | A | 168.12 | 163.98 | 9.00 ± 0.29 | 1.04 | Br 53%, Na 35% |
| 166.45 | A | 168.61 | 164.23 | 9.53 ± 0.23 | 1.10 | Br 53%, Na 37% |
| 167.29 | A | 170.07 | 164.45 | 12.24 ± 0.25 | 1.40 | Na 52%, Br 36% |
| 167.99 | A | 169.53 | 165.97 | 7.75 ± 1.11 | 0.88 | Br 57%, Na 28% |
| 169.09 | A | 170.70 | 167.36 | 7.26 ± 0.36 | 0.82 | Br 64%, Na 17% |
| 169.74 | A | 171.57 | 167.53 | 8.82 ± 0.94 | 0.99 | Br 53%, Na 29%, Cu 16% |
| 170.61 | A | 173.37 | 167.37 | 13.07 ± 1.21 | 1.46 | Br 44%, Na 38%, Cu 16% |
| 171.51 | A | 174.12 | 168.72 | 11.76 ± 0.55 | 1.31 | Na 46%, Br 38% |
| 173.12 | A | 176.26 | 169.79 | 14.09 ± 0.55 | 1.56 | Na 59%, Br 35% |
| 173.70 | A | 176.87 | 170.43 | 14.03 ± 0.39 | 1.54 | Br 51%, Na 26%, Cu 22%; stretches Cu–Br |
| 175.45 | A | 178.46 | 172.07 | 13.93 ± 0.95 | 1.52 | Br 60%, Na 28% |
| 176.53 | A | 180.17 | 172.78 | 16.09 ± 0.44 | 1.74 | Na 45%, Br 39% |
| 177.61 | A | 180.87 | 174.10 | 14.75 ± 0.72 | 1.59 | Na 49%, Br 38% |
| 179.15 | A | 181.17 | 175.61 | 12.10 ± 3.48 | 1.29 | Br 52%, Cu 31%; stretches Cu–Br |
| 181.16 | A | 182.23 | 178.98 | 7.07 ± 2.51 | 0.75 | Br 63%, Na 28% |
| 181.56 | A | 183.62 | 179.34 | 9.31 ± 0.47 | 0.98 | Br 42%, Na 34%, Cu 21% |
| 182.78 | A | 185.56 | 179.85 | 12.45 ± 0.48 | 1.30 | Br 52%, Na 23%, Cu 22%; stretches Cu–Br |
| 184.78 | A | 186.76 | 182.22 | 9.89 ± 1.38 | 1.02 | Br 51%, Na 31%, Cu 15% |
| 185.57 | A | 184.60 | 186.39 | -3.89 ± 0.27 | -0.40 | Br 44%, Cu 44%; stretches Cu–Br |
| 186.76 | A | 188.96 | 184.38 | 9.99 ± 0.50 | 1.02 | Br 49%, Cu 43%; stretches Cu–Br |
| 187.49 | A | 190.54 | 184.08 | 14.07 ± 0.96 | 1.44 | Na 70%, Br 22% |
| 188.12 | A | 189.58 | 184.06 | 12.04 ± 5.81 | 1.22 | Br 43%, Na 34%, Cu 19%; stretches Cu–Br |
| 188.50 | A | 190.19 | 184.57 | 12.26 ± 5.02 | 1.24 | Br 41%, Na 40%, Cu 16% |
| 191.48 | A | 193.43 | 189.02 | 9.61 ± 1.21 | 0.96 | Br 46%, Cu 35%, Na 16%; stretches Cu–Br |
| 192.92 | A | 195.23 | 190.20 | 10.94 ± 1.02 | 1.09 | Na 52%, Br 33% |
| 194.28 | A | 196.18 | 192.03 | 9.04 ± 0.85 | 0.89 | Na 48%, Br 33%, Cu 15% |
| 195.94 | A | 194.76 | 195.51 | -1.63 ± 3.50 | -0.16 | Br 45%, Cu 32%, Na 20%; stretches Cu–Br |
| 197.25 | A | 196.81 | 196.60 | 0.46 ± 2.39 | 0.04 | Br 41%, Na 30%, Cu 27%; stretches Cu–Br |
| 199.13 | A | 201.28 | 196.86 | 9.62 ± 0.36 | 0.92 | Na 39%, Br 30%, Ca 24% |
| 199.92 | A | 200.04 | 199.20 | 1.83 ± 1.32 | 0.17 | Na 66%, Br 25% |
| 203.22 | A | 205.35 | 201.02 | 9.43 ± 0.29 | 0.89 | Ca 36%, Na 34%, Br 26% |
| 205.37 | A | 198.25 | 208.02 | -21.29 ± 9.51 | -1.98 | Br 51%, Cu 44%; stretches Cu–Br |
| 206.51 | A | 205.96 | 206.88 | -2.00 ± 0.38 | -0.19 | Br 53%, Hg 33%; stretches Hg–Br |
| 213.92 | A | 216.69 | 210.82 | 12.79 ± 0.88 | 1.14 | Ca 47%, Br 33% |
| 214.39 | A | 218.85 | 209.25 | 20.91 ± 1.73 | 1.87 | Br 53%, Hg 21%, Ca 19%; stretches Hg–Br |
| 218.53 | A | 220.35 | 216.68 | 8.00 ± 0.17 | 0.70 | Ca 69%, Br 17% |
| 226.02 | A | 224.45 | 227.37 | -6.35 ± 0.39 | -0.54 | Br 43%, Pd 35% |
| 226.82 | A | 226.98 | 226.55 | 0.95 ± 0.25 | 0.08 | Pd 58%, Br 38% |
| 227.24 | A | 226.43 | 228.05 | -3.52 ± 0.04 | -0.30 | Br 47%, Pd 27%, Hg 19%; stretches Hg–Br |
| 232.20 | A | 232.26 | 232.06 | 0.43 ± 0.19 | 0.04 | Pd 59%, Br 35% |
| 235.76 | A | 235.41 | 234.51 | 1.95 ± 3.52 | 0.16 | Pd 58%, Br 37% |
| 245.50 | A | 245.37 | 245.61 | -0.52 ± 0.05 | -0.04 | Br 57%, Hg 41%; stretches Hg–Br |

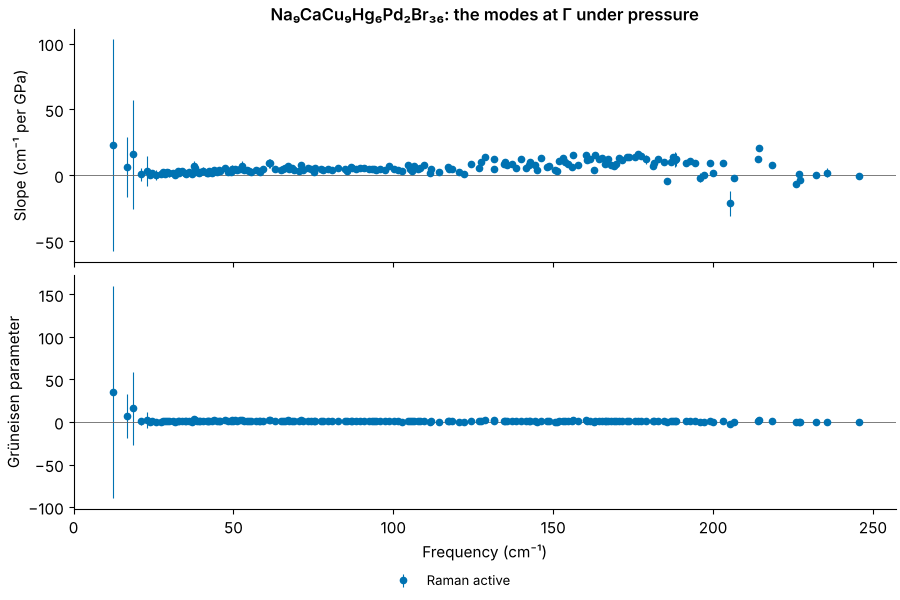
The slope with pressure (top) and the Grüneisen parameter (bottom) of each mode at Γ of polymorph F1 of Na9CaCu9Hg6Pd2Br36. An error bar is half the difference between the slopes from squeezing and from stretching.

The error bars are numerical, and rounded up. They leave out the functional's own error, which is usually the larger, and all effects of temperature.

```
Our DFT code, r²SCAN+rVV10, the forces in the squeezed cell: 63 atoms (P1 at rest), 4×4×3 k-points, 500 eV, 10 s (median of 379 runs) on one NVIDIA H100 GPU
Our DFT code, r²SCAN+rVV10, the forces in the stretched cell: 63 atoms (P1 at rest), 4×4×3 k-points, 500 eV, 10 s (median of 379 runs) on one NVIDIA H100 GPU
```

## The linear electro-optic effect: polymorph F1 of Na9CaCu9Hg6Pd2Br36

The state of this polymorph that was run is F1-1.

The modes are from r²SCAN+rVV10, and the response to a field from r²SCAN, in our DFT code.

A field changes the inverse of ε∞ by r times the field, which is the linear electro-optic effect. In a field too fast for the crystal to change its shape, r has two parts. The electrons' is −4d/n⁴ along a principal axis, from the second-harmonic tensor d that was calculated for the second harmonics, in r²SCAN. In pm/V, with the light's pairs xx, yy, zz, yz, xz and xy as rows and the field along x, y and z as columns, it is:

```
-14.986   -1.487   -5.554
  4.324    4.716   -4.728
 -3.004   -5.559    5.406
 -3.850   -3.578   -5.250
 -5.548   -3.572   -2.753
 -1.999    4.495   -4.439
```

The ions' part comes from modes that both carry a dipole p and have a Raman tensor R. A field E moves the mode by p·E/ω², which changes ε∞ by 4πR/V times that. The dipoles and tensors are those calculated for the infrared and Raman spectra. The tensors are from the second harmonics' own third-order run. Each mode gives the following to r₁₁, the largest entry of the whole, and to its own largest entry, in pm/V:

| cm⁻¹ | Symmetry | Size of p (e/√amu) | Size of R (Å²/√amu) | To r₁₁ | Its largest |
| --- | --- | --- | --- | --- | --- |
| 12.3 | A | 0.0944 | 1.405 | 0.1361 | 4.6501 |
| 16.9 | A | 0.0497 | 0.417 | 0.0001 | 0.3196 |
| 18.5 | A | 0.0285 | 1.424 | -0.3112 | 0.5860 |
| 21.2 | A | 0.1185 | 2.260 | -1.6531 | 2.6330 |
| 23.0 | A | 0.0418 | 0.915 | -0.0287 | 0.4026 |
| 23.9 | A | 0.0623 | 1.448 | 0.0521 | 0.7527 |
| 24.6 | A | 0.0458 | 1.463 | -0.2133 | 0.4454 |
| 25.9 | A | 0.0821 | 2.022 | -0.0518 | 1.0869 |
| 27.2 | A | 0.0462 | 3.301 | -0.4523 | 0.7439 |
| 27.9 | A | 0.1030 | 1.637 | -0.6758 | 1.4288 |
| 28.5 | A | 0.0560 | 2.458 | -0.0491 | 0.9380 |
| 29.3 | A | 0.0323 | 2.550 | 0.0778 | 0.3273 |
| 29.7 | A | 0.0856 | 4.265 | 0.0076 | 1.8025 |
| 31.0 | A | 0.0432 | 1.614 | 0.0064 | 0.2379 |
| 31.8 | A | 0.1057 | 2.154 | 0.4391 | 0.9895 |
| 32.6 | A | 0.1079 | 1.891 | 0.2608 | 0.8343 |
| 33.1 | A | 0.0535 | 1.827 | 0.0167 | 0.3856 |
| 33.9 | A | 0.0470 | 2.751 | 0.1499 | 0.4948 |
| 34.7 | A | 0.0833 | 3.235 | 0.0000 | 0.9956 |
| 35.2 | A | 0.1132 | 2.495 | -0.3879 | 0.5952 |
| 36.1 | A | 0.0444 | 1.436 | -0.0021 | 0.2788 |
| 36.9 | A | 0.0814 | 1.893 | 0.0919 | 0.3989 |
| 37.1 | A | 0.0880 | 1.656 | -0.4720 | 0.4720 |
| 37.6 | A | 0.0414 | 1.514 | -0.0052 | 0.3339 |
| 38.0 | A | 0.0784 | 2.314 | 0.2298 | 0.5401 |
| 38.6 | A | 0.0617 | 1.649 | 0.0748 | 0.3062 |
| 39.1 | A | 0.0212 | 3.116 | 0.0966 | 0.2379 |
| 39.4 | A | 0.0932 | 2.348 | 0.4997 | 0.5655 |
| 40.6 | A | 0.0681 | 0.885 | 0.1085 | 0.1243 |
| 41.6 | A | 0.0503 | 4.651 | -0.2950 | 0.5725 |
| 42.1 | A | 0.0698 | 2.924 | 0.0574 | 0.3415 |
| 42.2 | A | 0.0446 | 2.513 | -0.2019 | 0.2449 |
| 43.4 | A | 0.0828 | 2.609 | -0.1342 | 0.5379 |
| 43.9 | A | 0.0224 | 1.554 | -0.0554 | 0.1151 |
| 44.7 | A | 0.0292 | 1.849 | -0.0856 | 0.0856 |
| 45.4 | A | 0.0524 | 2.229 | -0.0805 | 0.3067 |
| 45.9 | A | 0.0327 | 3.525 | -0.0044 | 0.3437 |
| 47.3 | A | 0.0714 | 1.920 | -0.1556 | 0.2148 |
| 48.4 | A | 0.0985 | 3.337 | -0.0489 | 0.9376 |
| 49.3 | A | 0.0579 | 1.868 | -0.1033 | 0.1498 |
| 49.7 | A | 0.0237 | 1.450 | -0.0276 | 0.0608 |
| 50.0 | A | 0.0918 | 1.585 | -0.0358 | 0.2450 |
| 50.6 | A | 0.0190 | 1.871 | 0.0194 | 0.0660 |
| 51.1 | A | 0.0315 | 2.851 | -0.0758 | 0.1565 |
| 52.1 | A | 0.0464 | 0.930 | -0.0401 | 0.0721 |
| 52.8 | A | 0.0254 | 1.639 | -0.0021 | 0.0578 |
| 53.5 | A | 0.0943 | 1.571 | -0.2653 | 0.2653 |
| 54.3 | A | 0.1559 | 2.105 | -0.5328 | 0.5328 |
| 54.7 | A | 0.1165 | 2.012 | -0.2514 | 0.2514 |
| 55.4 | A | 0.0535 | 1.447 | 0.0054 | 0.1290 |
| 57.1 | A | 0.1106 | 2.935 | 0.1125 | 0.4570 |
| 58.0 | A | 0.1121 | 1.901 | 0.0524 | 0.3499 |
| 58.4 | A | 0.0853 | 0.846 | 0.0070 | 0.0833 |
| 59.2 | A | 0.0548 | 1.968 | 0.0772 | 0.1530 |
| 61.2 | A | 0.1206 | 1.830 | 0.0067 | 0.2703 |
| 61.5 | A | 0.1067 | 2.974 | 0.2434 | 0.4879 |
| 63.0 | A | 0.0712 | 1.862 | 0.0056 | 0.2000 |
| 64.9 | A | 0.1073 | 4.207 | -0.1290 | 0.4018 |
| 65.6 | A | 0.0202 | 3.585 | 0.0326 | 0.0815 |
| 66.0 | A | 0.1419 | 1.988 | 0.0376 | 0.2974 |
| 67.0 | A | 0.0422 | 2.310 | -0.0521 | 0.0926 |
| 67.3 | A | 0.1009 | 2.729 | 0.0060 | 0.2071 |
| 68.3 | A | 0.1051 | 3.017 | 0.0113 | 0.4579 |
| 69.1 | A | 0.1033 | 3.305 | 0.0889 | 0.3238 |
| 70.4 | A | 0.0842 | 1.521 | 0.0744 | 0.1151 |
| 71.2 | A | 0.0523 | 1.813 | -0.0004 | 0.0654 |
| 71.9 | A | 0.0584 | 2.544 | 0.1125 | 0.1125 |
| 73.4 | A | 0.0612 | 1.742 | -0.0407 | 0.0757 |
| 74.3 | A | 0.0682 | 2.220 | 0.0338 | 0.1029 |
| 75.3 | A | 0.0315 | 2.328 | 0.0214 | 0.0687 |
| 75.6 | A | 0.0562 | 2.475 | -0.0591 | 0.0949 |
| 77.3 | A | 0.0549 | 2.147 | 0.0006 | 0.0608 |
| 78.1 | A | 0.0728 | 2.538 | -0.0013 | 0.1045 |
| 79.7 | A | 0.0346 | 2.988 | 0.0201 | 0.0590 |
| 81.0 | A | 0.0972 | 2.521 | 0.0188 | 0.1761 |
| 82.8 | A | 0.1682 | 2.767 | 0.1361 | 0.2301 |
| 84.8 | A | 0.0868 | 2.946 | 0.0027 | 0.1746 |
| 85.5 | A | 0.1210 | 6.311 | 0.3061 | 0.3786 |
| 86.8 | A | 0.1951 | 2.323 | 0.1098 | 0.1723 |
| 87.2 | A | 0.1337 | 2.125 | 0.0243 | 0.0965 |
| 88.5 | A | 0.1599 | 1.988 | 0.0462 | 0.2576 |
| 89.7 | A | 0.0960 | 1.379 | -0.0563 | 0.0563 |
| 91.0 | A | 0.1008 | 1.674 | -0.0688 | 0.1174 |
| 92.3 | A | 0.0415 | 1.334 | -0.0028 | 0.0268 |
| 93.5 | A | 0.1131 | 5.566 | 0.1304 | 0.3855 |
| 94.1 | A | 0.1246 | 1.334 | 0.0261 | 0.1045 |
| 94.5 | A | 0.1835 | 1.960 | -0.0587 | 0.1704 |
| 96.0 | A | 0.0480 | 1.756 | -0.0159 | 0.0506 |
| 97.5 | A | 0.1379 | 4.286 | -0.1677 | 0.1868 |
| 98.5 | A | 0.1125 | 4.469 | -0.0002 | 0.2679 |
| 100.2 | A | 0.1235 | 3.196 | -0.0908 | 0.1733 |
| 101.6 | A | 0.2614 | 1.312 | -0.0636 | 0.1271 |
| 102.7 | A | 0.1511 | 3.894 | -0.0582 | 0.3277 |
| 104.6 | A | 0.1115 | 1.087 | -0.0389 | 0.0436 |
| 105.2 | A | 0.2567 | 3.161 | -0.0281 | 0.2539 |
| 106.0 | A | 0.2556 | 2.476 | -0.1368 | 0.2403 |
| 106.6 | A | 0.1352 | 3.793 | 0.0179 | 0.1831 |
| 107.8 | A | 0.1097 | 4.083 | -0.0024 | 0.1628 |
| 108.2 | A | 0.0754 | 2.609 | -0.0133 | 0.0564 |
| 109.8 | A | 0.1220 | 3.804 | -0.1274 | 0.1274 |
| 111.5 | A | 0.1492 | 6.164 | 0.0431 | 0.3459 |
| 111.7 | A | 0.0330 | 4.251 | 0.0053 | 0.0759 |
| 114.4 | A | 0.1134 | 4.576 | 0.0668 | 0.1498 |
| 117.0 | A | 0.2257 | 3.903 | -0.1711 | 0.1958 |
| 117.5 | A | 0.1766 | 4.239 | -0.0174 | 0.3025 |
| 118.2 | A | 0.1084 | 4.527 | -0.0833 | 0.2150 |
| 120.5 | A | 0.1330 | 6.919 | 0.0002 | 0.2779 |
| 122.1 | A | 0.0897 | 3.017 | 0.0801 | 0.1187 |
| 124.4 | A | 0.1784 | 7.724 | -0.0222 | 0.3749 |
| 126.8 | A | 0.1452 | 5.257 | -0.1236 | 0.2966 |
| 127.3 | A | 0.2684 | 2.482 | -0.0371 | 0.1990 |
| 128.8 | A | 0.1902 | 5.310 | -0.0675 | 0.2186 |
| 131.4 | A | 0.1069 | 7.236 | -0.0883 | 0.1090 |
| 131.6 | A | 0.1921 | 13.258 | 0.0459 | 0.7009 |
| 134.7 | A | 0.2068 | 4.618 | 0.0280 | 0.1822 |
| 134.8 | A | 0.3187 | 4.768 | -0.2550 | 0.4980 |
| 135.7 | A | 0.2188 | 8.464 | 0.0969 | 0.3775 |
| 137.0 | A | 0.0943 | 4.011 | 0.0720 | 0.0858 |
| 138.4 | A | 0.1339 | 13.987 | -0.0651 | 0.4923 |
| 139.9 | A | 0.1173 | 5.143 | -0.0016 | 0.1293 |
| 141.4 | A | 0.2977 | 10.916 | 0.3012 | 0.7405 |
| 142.5 | A | 0.2676 | 6.126 | 0.0983 | 0.2179 |
| 142.7 | A | 0.0276 | 7.690 | 0.0145 | 0.0589 |
| 144.2 | A | 0.2727 | 13.774 | -0.0659 | 0.8485 |
| 144.8 | A | 0.0873 | 8.302 | 0.0356 | 0.1098 |
| 146.2 | A | 0.0788 | 5.320 | 0.0355 | 0.0795 |
| 148.2 | A | 0.3092 | 4.013 | 0.0126 | 0.3709 |
| 148.8 | A | 0.2033 | 9.347 | 0.3623 | 0.3746 |
| 150.5 | A | 0.1458 | 9.721 | 0.1126 | 0.2512 |
| 151.1 | A | 0.2085 | 5.838 | 0.2145 | 0.2145 |
| 151.8 | A | 0.2641 | 7.016 | -0.5117 | 0.5117 |
| 153.1 | A | 0.1507 | 3.856 | 0.0333 | 0.1278 |
| 153.8 | A | 0.2909 | 7.245 | -0.0306 | 0.4128 |
| 154.8 | A | 0.1565 | 7.275 | 0.0491 | 0.1340 |
| 155.8 | A | 0.2349 | 4.301 | -0.0015 | 0.2410 |
| 156.1 | A | 0.1630 | 2.250 | -0.0119 | 0.0512 |
| 157.9 | A | 0.2163 | 7.962 | -0.1297 | 0.3869 |
| 160.1 | A | 0.1721 | 5.257 | 0.0135 | 0.1428 |
| 160.6 | A | 0.2010 | 8.697 | 0.1043 | 0.3641 |
| 161.5 | A | 0.2525 | 9.328 | 0.0555 | 0.3350 |
| 162.9 | A | 0.2069 | 7.751 | -0.2015 | 0.2648 |
| 163.2 | A | 0.0623 | 7.519 | 0.0146 | 0.0838 |
| 164.5 | A | 0.0612 | 4.900 | -0.0223 | 0.0350 |
| 165.2 | A | 0.2405 | 10.930 | -0.4144 | 0.4144 |
| 166.1 | A | 0.2743 | 7.243 | 0.1668 | 0.5150 |
| 166.4 | A | 0.2859 | 15.863 | 0.2704 | 0.8090 |
| 167.3 | A | 0.3796 | 18.138 | 0.3093 | 0.9977 |
| 168.0 | A | 0.1232 | 5.889 | -0.0670 | 0.1309 |
| 169.1 | A | 0.1408 | 9.790 | -0.0133 | 0.2271 |
| 169.7 | A | 0.2513 | 3.001 | 0.1140 | 0.1140 |
| 170.6 | A | 0.1403 | 5.368 | -0.0297 | 0.1640 |
| 171.5 | A | 0.1306 | 3.813 | -0.0190 | 0.0531 |
| 173.1 | A | 0.1414 | 3.668 | -0.0085 | 0.0472 |
| 173.7 | A | 0.2280 | 8.364 | 0.1070 | 0.3715 |
| 175.4 | A | 0.1666 | 9.417 | -0.0662 | 0.3108 |
| 176.5 | A | 0.2343 | 11.359 | -0.0237 | 0.4917 |
| 177.6 | A | 0.2310 | 17.361 | 0.3428 | 0.4871 |
| 179.2 | A | 0.2433 | 9.443 | -0.1407 | 0.3540 |
| 181.2 | A | 0.0894 | 7.276 | -0.0208 | 0.0865 |
| 181.6 | A | 0.1702 | 15.174 | 0.1006 | 0.2939 |
| 182.8 | A | 0.1568 | 16.004 | 0.1848 | 0.3144 |
| 184.8 | A | 0.1876 | 17.281 | -0.1540 | 0.5510 |
| 185.6 | A | 0.1158 | 12.161 | -0.0285 | 0.1740 |
| 186.8 | A | 0.1350 | 6.661 | -0.0382 | 0.1026 |
| 187.5 | A | 0.3235 | 4.229 | 0.0353 | 0.1551 |
| 188.1 | A | 0.1654 | 13.023 | 0.0589 | 0.2513 |
| 188.5 | A | 0.1361 | 8.223 | -0.0267 | 0.1733 |
| 191.5 | A | 0.2845 | 8.169 | -0.3082 | 0.3082 |
| 192.9 | A | 0.3170 | 8.675 | 0.3274 | 0.3882 |
| 194.3 | A | 0.3737 | 11.871 | 0.3411 | 0.5202 |
| 195.9 | A | 0.1731 | 5.967 | -0.0561 | 0.1516 |
| 197.3 | A | 0.1794 | 5.748 | -0.1116 | 0.1116 |
| 199.1 | A | 0.3657 | 10.608 | -0.1109 | 0.4930 |
| 199.9 | A | 0.1249 | 10.551 | -0.0573 | 0.1513 |
| 203.2 | A | 0.2151 | 6.320 | 0.0414 | 0.0985 |
| 205.4 | A | 0.2863 | 5.846 | 0.0203 | 0.1832 |
| 206.5 | A | 0.1084 | 1.915 | 0.0110 | 0.0261 |
| 213.9 | A | 0.2936 | 11.406 | -0.1592 | 0.2321 |
| 214.4 | A | 0.1700 | 3.888 | -0.0011 | 0.0402 |
| 218.5 | A | 0.4014 | 7.704 | -0.1791 | 0.2614 |
| 226.0 | A | 0.2554 | 4.082 | -0.0873 | 0.0873 |
| 226.8 | A | 0.1414 | 5.346 | 0.0187 | 0.0667 |
| 227.2 | A | 0.1913 | 4.355 | -0.0466 | 0.0835 |
| 232.2 | A | 0.2293 | 4.160 | -0.0046 | 0.0891 |
| 235.8 | A | 0.1897 | 6.045 | -0.0614 | 0.0614 |
| 245.5 | A | 0.2272 | 1.821 | 0.0002 | 0.0348 |

Together with the electrons' part, the tensor at zero strain is:

```
-18.600    5.012   -6.397
  4.532    6.080   -6.242
  2.801   -0.297    5.221
 -4.689   -5.257   -4.235
 -2.654   -3.448   -2.159
  1.364    2.702   -4.024
```

So r₁₁ is -14.986 from the electrons plus -3.614 from the ions, or -18.600 pm/V. The estimate for d gives an error of 0.020, an error of 0.964 Å² in each atom's Raman slopes 0.557, the tests of the frequencies 0.128 and the error of ε∞ 0.195, which is 0.604 in quadrature. A slow field also strains the crystal, which adds a part that isn't included. The light's frequency is taken as zero.

The entries depend on the axes, which are the Cartesian ones of the relaxed cell. Over all directions the largest coefficient is 20.6, with the light polarised along (0.99, 0.06, 0.11) and the field along (-0.91, 0.22, -0.35).

The error bars are numerical, and rounded up. They leave out the functional's own error, which is usually the larger, and all effects of temperature.

## Thermal expansion and heat capacity of polymorph F1

The phonons here are calculated in the learned interatomic potential that was used for the structure search.

A harmonic crystal doesn't expand. A real one does because its frequencies change with strain, so that straining it can lower the phonons' free energy at the cost of some elastic energy. Two routes are taken. The first expands to first order about the static structure, which gives every direction. The second finds the least of the free energy over several volumes, which also gives the bulk modulus against temperature, but it keeps the static shape of the cell at each volume. Neither includes the change of frequency that the phonons' own amplitudes bring.

Polymorph F1's values are those of ordering F1-1 (P1, 63 atoms) alone. It stands for 99% of the weight at 300 K, which is its own and that of any other orderings that weren't calculated and are assigned to it. It is periodic, so disorder among the sites isn't included.

### Polymorph F1

The ordering (P1, 63 atoms) was taken from DFT and relaxed again in the learned potential, since phonons need a structure at rest in the forces that are used. Its volume went from 27.061 to 27.423 Å³ per atom, a change of 1.3%, and the furthest that an atom moved within the cell was 0.625 Å. The conventional cell is then a = 11.846, b = 12.323 and c = 14.325 Å, with α = 106.3°, β = 105.4° and γ = 110.0°.

The force constants come from moving each of the 63 atoms of the primitive cell by ±0.02 Å along three axes, in a supercell of 1764 atoms whose shortest repeat is 37.0 Å. On a mesh of 6×6×6 wave vectors, which avoids Γ, the frequencies reach 7.74 THz and average 3.24 THz. The lowest is 0.13 THz, so none is imaginary.

The mesh's modes are spread as follows, per atom of the crystal. Each mode is divided among the elements by their shares of its kinetic energy.

| Frequency (THz) | All | Na | Ca | Cu | Br | Pd | Hg |
| --- | --- | --- | --- | --- | --- | --- | --- |
| 0.00 to 0.26 | 0.0024 | 0.0001 | 0.0000 | 0.0003 | 0.0013 | 0.0001 | 0.0006 |
| 0.26 to 0.52 | 0.0509 | 0.0008 | 0.0001 | 0.0063 | 0.0170 | 0.0008 | 0.0257 |
| 0.52 to 0.77 | 0.1335 | 0.0029 | 0.0005 | 0.0243 | 0.0506 | 0.0026 | 0.0526 |
| 0.77 to 1.03 | 0.2056 | 0.0047 | 0.0008 | 0.0421 | 0.0931 | 0.0045 | 0.0604 |
| 1.03 to 1.29 | 0.2228 | 0.0068 | 0.0009 | 0.0486 | 0.1217 | 0.0055 | 0.0393 |
| 1.29 to 1.55 | 0.1877 | 0.0073 | 0.0013 | 0.0423 | 0.1129 | 0.0048 | 0.0192 |
| 1.55 to 1.81 | 0.1436 | 0.0068 | 0.0010 | 0.0258 | 0.0984 | 0.0028 | 0.0088 |
| 1.81 to 2.06 | 0.1483 | 0.0083 | 0.0010 | 0.0205 | 0.1077 | 0.0028 | 0.0081 |
| 2.06 to 2.32 | 0.1295 | 0.0066 | 0.0014 | 0.0161 | 0.0979 | 0.0015 | 0.0060 |
| 2.32 to 2.58 | 0.1077 | 0.0072 | 0.0006 | 0.0118 | 0.0831 | 0.0016 | 0.0034 |
| 2.58 to 2.84 | 0.1088 | 0.0069 | 0.0005 | 0.0133 | 0.0826 | 0.0016 | 0.0039 |
| 2.84 to 3.10 | 0.0985 | 0.0071 | 0.0003 | 0.0124 | 0.0710 | 0.0042 | 0.0035 |
| 3.10 to 3.35 | 0.1052 | 0.0103 | 0.0002 | 0.0075 | 0.0688 | 0.0157 | 0.0027 |
| 3.35 to 3.61 | 0.1014 | 0.0178 | 0.0002 | 0.0092 | 0.0682 | 0.0031 | 0.0029 |
| 3.61 to 3.87 | 0.0703 | 0.0152 | 0.0003 | 0.0078 | 0.0442 | 0.0005 | 0.0023 |
| 3.87 to 4.13 | 0.1160 | 0.0339 | 0.0005 | 0.0151 | 0.0637 | 0.0007 | 0.0020 |
| 4.13 to 4.38 | 0.1114 | 0.0356 | 0.0005 | 0.0144 | 0.0580 | 0.0006 | 0.0022 |
| 4.38 to 4.64 | 0.1190 | 0.0451 | 0.0004 | 0.0130 | 0.0572 | 0.0004 | 0.0029 |
| 4.64 to 4.90 | 0.1239 | 0.0540 | 0.0005 | 0.0122 | 0.0555 | 0.0003 | 0.0014 |
| 4.90 to 5.16 | 0.1268 | 0.0364 | 0.0004 | 0.0165 | 0.0718 | 0.0002 | 0.0015 |
| 5.16 to 5.42 | 0.0948 | 0.0179 | 0.0003 | 0.0138 | 0.0605 | 0.0001 | 0.0022 |
| 5.42 to 5.67 | 0.1277 | 0.0350 | 0.0008 | 0.0177 | 0.0671 | 0.0002 | 0.0069 |
| 5.67 to 5.93 | 0.1098 | 0.0231 | 0.0009 | 0.0217 | 0.0624 | 0.0004 | 0.0013 |
| 5.93 to 6.19 | 0.0632 | 0.0315 | 0.0011 | 0.0076 | 0.0217 | 0.0001 | 0.0012 |
| 6.19 to 6.45 | 0.0267 | 0.0023 | 0.0074 | 0.0072 | 0.0096 | 0.0001 | 0.0002 |
| 6.45 to 6.71 | 0.0326 | 0.0027 | 0.0202 | 0.0006 | 0.0080 | 0.0001 | 0.0010 |
| 6.71 to 6.96 | 0.0367 | 0.0011 | 0.0038 | 0.0001 | 0.0201 | 0.0001 | 0.0115 |
| 6.96 to 7.22 | 0.0159 | 0.0004 | 0.0015 | 0.0000 | 0.0085 | 0.0001 | 0.0054 |
| 7.48 to 7.74 | 0.0794 | 0.0006 | 0.0001 | 0.0004 | 0.0318 | 0.0397 | 0.0067 |

#### Heat capacity and entropy

With x = hν/kT, a mode adds k·x²eˣ/(eˣ − 1)² to the heat capacity, k[x/(eˣ − 1) − ln(1 − e⁻ˣ)] to the entropy, and hν/2 + kT ln(1 − e⁻ˣ) to the free energy. These are averaged over the mesh, and given per atom. The mean square frequency is 14.22 THz², which corresponds to a Debye temperature of (h/k)·√(5⟨ν²⟩/3) = 234 K.

| T (K) | Free energy (meV) | Energy (meV) | Entropy (k) | Cv (k) | Cv (J/(g K)) |
| --- | --- | --- | --- | --- | --- |
| 0 | 20.11 | 20.11 | 0.0000 | 0.0000 | 0.0000 |
| 30 | 19.50 | 21.21 | 0.6612 | 0.9863 | 0.1011 |
| 40 | 18.79 | 22.20 | 0.9893 | 1.3023 | 0.1334 |
| 50 | 17.80 | 23.44 | 1.3101 | 1.5758 | 0.1615 |
| 75 | 14.16 | 27.42 | 2.0525 | 2.0799 | 0.2131 |
| 100 | 9.02 | 32.26 | 2.6961 | 2.3836 | 0.2442 |
| 125 | 2.61 | 37.61 | 3.2494 | 2.5671 | 0.2631 |
| 150 | −4.92 | 43.27 | 3.7284 | 2.6825 | 0.2749 |
| 200 | −22.76 | 55.14 | 4.5200 | 2.8109 | 0.2880 |
| 250 | −43.65 | 67.40 | 5.1549 | 2.8756 | 0.2947 |
| 300 | −67.03 | 79.88 | 5.6827 | 2.9122 | 0.2984 |
| 350 | −92.51 | 92.48 | 6.1335 | 2.9349 | 0.3007 |
| 400 | −119.80 | 105.16 | 6.5264 | 2.9499 | 0.3023 |
| 450 | −148.69 | 117.89 | 6.8745 | 2.9602 | 0.3033 |
| 500 | −178.99 | 130.66 | 7.1868 | 2.9677 | 0.3041 |
| 600 | −243.33 | 156.28 | 7.7288 | 2.9775 | 0.3051 |
| 700 | −311.96 | 181.97 | 8.1883 | 2.9834 | 0.3057 |
| 800 | −384.27 | 207.70 | 8.5869 | 2.9873 | 0.3061 |
| 900 | −459.82 | 233.45 | 8.9389 | 2.9899 | 0.3064 |
| 1000 | −538.23 | 259.22 | 9.2540 | 2.9918 | 0.3066 |

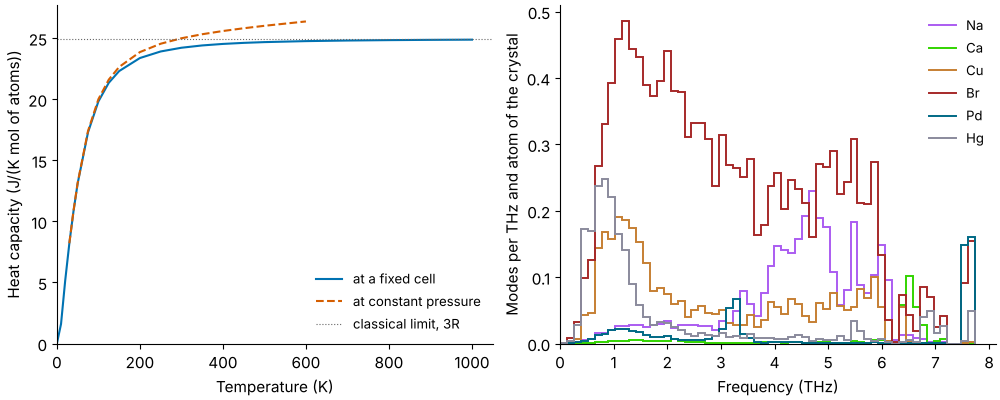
The lattice's heat capacity in F1 (left), and the density of the phonons from which it comes, divided among the elements by their shares of each mode's kinetic energy (right). The curve at constant pressure ends before the strain from warming passes 1.7% in the mean or 3% in one direction.

#### Stiffness

The cell was strained by ±0.6% in each of the six Voigt directions, with shears as engineering strains, and its atoms were relaxed each time. x, y and z are the Cartesian axes in which the conventional cell's unit vectors are a = (1.000, 0.000, −0.001), b = (−0.342, 0.940, −0.001), c = (−0.265, −0.394, 0.880). Stresses are in GPa, and positive in tension.

| Strain | xx | yy | zz | yz | xz | xy | Energy (meV/atom) | Largest shift (Å) |
| --- | --- | --- | --- | --- | --- | --- | --- | --- |
| +xx | 0.176 | 0.081 | 0.074 | −0.002 | 0.002 | 0.009 | 0.091 | 0.034 |
| −xx | −0.184 | −0.086 | −0.081 | 0.001 | −0.002 | −0.009 | 0.096 | 0.031 |
| +yy | 0.081 | 0.169 | 0.072 | 0.000 | −0.002 | −0.004 | 0.087 | 0.024 |
| −yy | −0.086 | −0.176 | −0.078 | −0.001 | 0.002 | 0.005 | 0.092 | 0.024 |
| +zz | 0.076 | 0.073 | 0.168 | −0.005 | 0.005 | −0.001 | 0.089 | 0.029 |
| −zz | −0.080 | −0.078 | −0.180 | 0.004 | −0.006 | 0.002 | 0.094 | 0.021 |
| +yz | −0.002 | 0.000 | −0.005 | 0.039 | 0.004 | 0.001 | 0.020 | 0.022 |
| −yz | 0.001 | −0.002 | 0.004 | −0.040 | −0.004 | −0.001 | 0.022 | 0.020 |
| +xz | 0.001 | −0.003 | 0.005 | 0.004 | 0.049 | −0.004 | 0.027 | 0.023 |
| −xz | −0.003 | 0.001 | −0.006 | −0.004 | −0.049 | 0.004 | 0.027 | 0.020 |
| +xy | 0.008 | −0.005 | −0.002 | 0.001 | −0.004 | 0.045 | 0.025 | 0.012 |
| −xy | −0.009 | 0.004 | 0.001 | −0.001 | 0.004 | −0.045 | 0.025 | 0.013 |

Each column of the stiffness is the difference between two such stresses over 0.012. So C₁₁ = (0.176 − (−0.184))/0.012 = 30.0 GPa. Making the matrix symmetric and giving it the relaxed structure's symmetry changes no entry by more than 0.1 GPa.

| C (GPa) | xx | yy | zz | yz | xz | xy |
| --- | --- | --- | --- | --- | --- | --- |
| xx | 30.0 | 13.9 | 13.0 | −0.3 | 0.3 | 1.4 |
| yy | 13.9 | 28.7 | 12.6 | 0.1 | −0.3 | −0.8 |
| zz | 13.0 | 12.6 | 29.1 | −0.8 | 0.9 | −0.2 |
| yz | −0.3 | 0.1 | −0.8 | 6.6 | 0.7 | 0.2 |
| xz | 0.3 | −0.3 | 0.9 | 0.7 | 8.1 | −0.7 |
| xy | 1.4 | −0.8 | −0.2 | 0.2 | −0.7 | 7.5 |

Its least eigenvalue is 6.1 GPa, so it resists every strain. Its inverse is the compliance S, and one over the sum of S's upper left nine entries is the static bulk modulus under even pressure, 18.5 GPa.

#### Grüneisen parameters

The force constants were calculated again in each of the twelve strained cells. A mode with eigenvector e and angular frequency ω then has γᵢ = −⟨e|∂D/∂εᵢ|e⟩/(2ω²) = −∂ln ω/∂εᵢ, where D is the dynamical matrix, and its volume parameter is the mean of γ along x, y and z. The optical modes at Γ are these. Modes within 0.005 THz share their mean. No separate long-range electric term is added to the phonons, so the splitting of longitudinal from transverse optical modes is missing at Γ and rough near it.

| Mode | THz | Mostly | γ xx | γ yy | γ zz | γ volume |
| --- | --- | --- | --- | --- | --- | --- |
| 4 | 0.43 | Hg 62% | 2.52 | 0.18 | −2.92 | −0.07 |
| 5 | 0.46 | Hg 67% | 2.72 | 1.89 | 3.98 | 2.86 |
| 6 | 0.58 | Hg 72% | 3.85 | 2.51 | 0.30 | 2.22 |
| 7 | 0.65 | Hg 55% | 3.32 | 1.44 | 0.19 | 1.65 |
| 8 | 0.68 | Br 42% | −0.30 | 0.42 | −0.07 | 0.02 |
| 9 | 0.69 | Cu 34% | −2.61 | −1.39 | 1.27 | −0.91 |
| 10 | 0.73 | Hg 44% | −0.32 | 0.35 | 0.22 | 0.08 |
| 11 | 0.77 | Br 54% | −0.70 | 0.05 | 0.18 | −0.16 |
| 12 | 0.77 | Br 33% | −0.70 | 0.05 | 0.18 | −0.16 |
| 13 | 0.79 | Hg 35% | 0.75 | 0.18 | 0.54 | 0.49 |
| 14 | 0.81 | Br 46% | 1.03 | 0.70 | −0.35 | 0.46 |
| 15 | 0.82 | Hg 41% | 0.76 | 0.87 | 0.22 | 0.62 |
| 16 | 0.84 | Br 46% | 1.78 | 1.00 | 1.02 | 1.27 |
| 17 | 0.87 | Br 43% | −1.24 | 0.67 | 0.59 | 0.01 |
| 18 | 0.89 | Br 45% | 0.66 | 0.80 | 0.88 | 0.78 |
| 19 | 0.91 | Br 47% | 1.06 | 0.68 | 1.86 | 1.20 |
| 20 | 0.92 | Br 42% | 0.40 | 1.05 | 1.27 | 0.91 |
| 21 | 0.95 | Br 56% | 0.25 | 0.96 | 1.23 | 0.81 |
| 22 | 0.96 | Br 41% | 0.09 | 0.44 | 0.20 | 0.25 |
| 23 | 1.01 | Br 43% | 0.91 | 0.94 | 0.38 | 0.74 |
| 24 | 1.02 | Br 44% | 0.79 | 1.21 | 1.02 | 1.01 |
| 25 | 1.04 | Br 52% | 0.98 | 1.01 | 1.60 | 1.20 |
| 26 | 1.06 | Br 44% | 0.64 | 0.11 | 0.35 | 0.37 |
| 27 | 1.07 | Br 57% | 1.20 | 1.11 | 1.45 | 1.26 |
| 28 | 1.07 | Br 60% | 0.31 | 1.06 | 0.80 | 0.72 |
| 29 | 1.11 | Br 57% | 0.73 | 0.39 | 1.14 | 0.75 |
| 30 | 1.12 | Br 45% | 0.89 | 1.19 | 1.23 | 1.10 |
| 31 | 1.13 | Br 55% | 0.62 | 0.76 | 1.32 | 0.90 |
| 32 | 1.14 | Br 52% | 0.85 | 0.85 | 1.11 | 0.94 |
| 33 | 1.17 | Br 60% | 0.74 | 0.59 | 1.18 | 0.84 |
| 34 | 1.20 | Br 63% | 0.91 | 1.47 | 0.61 | 1.00 |
| 35 | 1.23 | Br 43% | 0.75 | 0.54 | 1.12 | 0.81 |
| 36 | 1.24 | Br 55% | 0.69 | 1.40 | 1.04 | 1.04 |
| 37 | 1.24 | Br 58% | 0.69 | 1.40 | 1.04 | 1.04 |
| 38 | 1.26 | Br 55% | 0.45 | 0.46 | 1.20 | 0.70 |
| 39 | 1.29 | Br 55% | 0.86 | 1.04 | 1.24 | 1.05 |
| 40 | 1.30 | Br 61% | 0.65 | 0.95 | 1.76 | 1.12 |
| 41 | 1.32 | Br 53% | 0.81 | 1.25 | 1.57 | 1.21 |
| 42 | 1.34 | Br 65% | 0.64 | 0.89 | 0.33 | 0.62 |
| 43 | 1.36 | Br 66% | 0.36 | 1.38 | 1.22 | 0.99 |
| 44 | 1.39 | Br 66% | 1.20 | 1.30 | 1.31 | 1.27 |
| 45 | 1.40 | Br 60% | 1.22 | 1.38 | 2.09 | 1.57 |
| 46 | 1.43 | Br 64% | 0.94 | 1.03 | 1.47 | 1.15 |
| 47 | 1.48 | Br 66% | 1.13 | 1.60 | 1.30 | 1.34 |
| 48 | 1.48 | Br 67% | 1.38 | 1.72 | 1.51 | 1.54 |
| 49 | 1.49 | Br 56% | 0.90 | 1.58 | 0.91 | 1.13 |
| 50 | 1.51 | Br 63% | 1.08 | 2.23 | 1.31 | 1.54 |
| 51 | 1.54 | Br 69% | 0.89 | 0.24 | 1.00 | 0.71 |
| 52 | 1.57 | Br 62% | 1.13 | 1.26 | 0.82 | 1.07 |
| 53 | 1.58 | Br 63% | 0.83 | 0.54 | 0.53 | 0.63 |
| 54 | 1.62 | Br 52% | 1.20 | 1.12 | 1.53 | 1.28 |
| 55 | 1.63 | Br 76% | 1.35 | 1.08 | 0.68 | 1.03 |
| 56 | 1.65 | Br 68% | 0.94 | 1.10 | 1.23 | 1.09 |
| 57 | 1.69 | Br 62% | 1.26 | 0.86 | 0.96 | 1.02 |
| 58 | 1.73 | Br 74% | 0.75 | 1.09 | 0.83 | 0.89 |
| 59 | 1.77 | Br 72% | 0.76 | 1.46 | 0.97 | 1.06 |
| 60 | 1.80 | Br 69% | 0.99 | 1.50 | 0.99 | 1.16 |
| 61 | 1.84 | Br 74% | 1.09 | 1.54 | 1.34 | 1.33 |
| 62 | 1.87 | Br 79% | 0.69 | 1.30 | 0.50 | 0.83 |
| 63 | 1.90 | Br 72% | 0.97 | 1.13 | 1.01 | 1.04 |
| 64 | 1.92 | Br 70% | 1.03 | 1.24 | 1.10 | 1.12 |
| 65 | 1.94 | Br 66% | 1.33 | 1.51 | 1.08 | 1.30 |
| 66 | 1.99 | Br 70% | 0.81 | 0.92 | 1.24 | 0.99 |
| 67 | 1.99 | Br 70% | 0.92 | 1.04 | 1.14 | 1.03 |
| 68 | 2.04 | Br 76% | 0.89 | 1.43 | 0.71 | 1.01 |
| 69 | 2.05 | Br 80% | 1.36 | 1.18 | 1.01 | 1.18 |
| 70 | 2.09 | Br 81% | 1.55 | 1.41 | 1.29 | 1.42 |
| 71 | 2.11 | Br 72% | 1.26 | 1.59 | 1.19 | 1.35 |
| 72 | 2.16 | Br 67% | 0.80 | 0.25 | 1.16 | 0.73 |
| 73 | 2.19 | Br 84% | 1.82 | 1.50 | 1.15 | 1.49 |
| 74 | 2.22 | Br 80% | 1.26 | 1.55 | 1.38 | 1.40 |
| 75 | 2.24 | Br 75% | 0.88 | 1.19 | 1.24 | 1.10 |
| 76 | 2.24 | Br 79% | 1.10 | 1.43 | 0.95 | 1.16 |
| 77 | 2.29 | Br 72% | 1.50 | 1.87 | 1.86 | 1.74 |
| 78 | 2.30 | Br 77% | 1.89 | 1.40 | 1.48 | 1.59 |
| 79 | 2.35 | Br 79% | 1.28 | 1.43 | 1.88 | 1.53 |
| 80 | 2.44 | Br 76% | 1.56 | 1.19 | 0.88 | 1.21 |
| 81 | 2.48 | Br 73% | 1.75 | 1.91 | 1.29 | 1.65 |
| 82 | 2.52 | Br 77% | 1.15 | 1.38 | 1.67 | 1.40 |
| 83 | 2.55 | Br 78% | 3.79 | 2.18 | 2.87 | 2.95 |
| 84 | 2.60 | Br 75% | 1.17 | 1.46 | 1.08 | 1.24 |
| 85 | 2.60 | Br 78% | 1.17 | 1.46 | 1.08 | 1.24 |
| 86 | 2.63 | Br 74% | 1.12 | 1.83 | 1.68 | 1.54 |
| 87 | 2.67 | Br 77% | 1.36 | 1.23 | 1.37 | 1.32 |
| 88 | 2.70 | Br 77% | 0.91 | 1.42 | 1.24 | 1.19 |
| 89 | 2.72 | Br 75% | 1.55 | 1.36 | 0.95 | 1.29 |
| 90 | 2.80 | Br 80% | 0.81 | 1.29 | 1.21 | 1.11 |
| 91 | 2.83 | Br 76% | 2.11 | 1.28 | 1.49 | 1.63 |
| 92 | 2.89 | Br 72% | 1.54 | 1.45 | 1.48 | 1.49 |
| 93 | 2.91 | Br 72% | 1.72 | 1.37 | 1.01 | 1.37 |
| 94 | 2.95 | Br 70% | 1.29 | 1.23 | 0.84 | 1.12 |
| 95 | 2.99 | Br 75% | 1.54 | 1.30 | 1.13 | 1.32 |
| 96 | 3.07 | Br 76% | 0.85 | 1.20 | 1.44 | 1.16 |
| 97 | 3.10 | Br 65% | 1.22 | 1.06 | 1.15 | 1.14 |
| 98 | 3.12 | Br 75% | 1.27 | 0.99 | 1.08 | 1.11 |
| 99 | 3.14 | Br 77% | 1.27 | 0.90 | 0.23 | 0.80 |
| 100 | 3.17 | Br 58% | 0.78 | 0.74 | 0.81 | 0.78 |
| 101 | 3.22 | Br 63% | 0.88 | 1.20 | 1.10 | 1.06 |
| 102 | 3.28 | Br 54% | 0.92 | 1.73 | 1.76 | 1.47 |
| 103 | 3.32 | Br 64% | 1.15 | 1.50 | 1.47 | 1.38 |
| 104 | 3.34 | Br 73% | 1.36 | 1.68 | 1.63 | 1.56 |
| 105 | 3.38 | Br 63% | 1.03 | 1.90 | 2.12 | 1.69 |
| 106 | 3.42 | Br 65% | 1.04 | 1.26 | 1.79 | 1.37 |
| 107 | 3.45 | Br 70% | 1.12 | 0.98 | 1.35 | 1.15 |
| 108 | 3.48 | Br 66% | 1.29 | 1.56 | 1.85 | 1.57 |
| 109 | 3.55 | Br 66% | 1.18 | 1.47 | 1.44 | 1.36 |
| 110 | 3.56 | Br 64% | 1.44 | 1.76 | 1.88 | 1.69 |
| 111 | 3.66 | Br 68% | 0.97 | 1.26 | 0.84 | 1.02 |
| 112 | 3.70 | Br 69% | 1.15 | 1.38 | 1.55 | 1.36 |
| 113 | 3.78 | Br 60% | 1.18 | 1.43 | 1.26 | 1.29 |
| 114 | 3.79 | Br 53% | 1.05 | 1.68 | 1.79 | 1.51 |
| 115 | 3.87 | Br 68% | 1.03 | 1.54 | 1.27 | 1.28 |
| 116 | 3.89 | Br 54% | 1.45 | 1.20 | 1.15 | 1.27 |
| 117 | 3.93 | Br 46% | 1.32 | 1.65 | 1.44 | 1.47 |
| 118 | 3.99 | Br 47% | 1.64 | 1.71 | 2.42 | 1.92 |
| 119 | 4.01 | Br 65% | 1.19 | 1.08 | 1.06 | 1.11 |
| 120 | 4.03 | Br 59% | 1.40 | 1.18 | 1.00 | 1.19 |
| 121 | 4.06 | Br 62% | 0.85 | 1.20 | 1.09 | 1.04 |
| 122 | 4.10 | Br 57% | 1.31 | 1.79 | 1.64 | 1.58 |
| 123 | 4.13 | Br 54% | 1.42 | 1.55 | 1.90 | 1.62 |
| 124 | 4.19 | Na 52% | 1.15 | 1.79 | 1.77 | 1.57 |
| 125 | 4.24 | Br 53% | 1.17 | 1.24 | 1.32 | 1.24 |
| 126 | 4.28 | Na 47% | 1.81 | 1.75 | 2.15 | 1.90 |
| 127 | 4.29 | Br 53% | 1.10 | 1.54 | 1.89 | 1.51 |
| 128 | 4.35 | Br 59% | 0.85 | 1.07 | 1.29 | 1.07 |
| 129 | 4.38 | Br 47% | 1.30 | 1.59 | 1.52 | 1.47 |
| 130 | 4.39 | Br 45% | 1.26 | 1.70 | 1.78 | 1.58 |
| 131 | 4.44 | Br 57% | 1.24 | 1.40 | 1.36 | 1.33 |
| 132 | 4.45 | Br 46% | 1.19 | 1.58 | 1.58 | 1.45 |
| 133 | 4.49 | Br 45% | 0.80 | 1.20 | 1.64 | 1.21 |
| 134 | 4.52 | Br 59% | 1.02 | 1.38 | 1.27 | 1.22 |
| 135 | 4.56 | Na 47% | 0.80 | 1.04 | 1.51 | 1.12 |
| 136 | 4.62 | Na 45% | 1.73 | 1.69 | 1.93 | 1.78 |
| 137 | 4.63 | Na 66% | 1.41 | 2.69 | 2.71 | 2.27 |
| 138 | 4.67 | Na 57% | 1.78 | 2.33 | 2.33 | 2.15 |
| 139 | 4.73 | Br 45% | 1.53 | 1.76 | 1.93 | 1.74 |
| 140 | 4.76 | Na 52% | 1.89 | 1.96 | 2.19 | 2.01 |
| 141 | 4.79 | Na 49% | 1.44 | 1.90 | 2.17 | 1.84 |
| 142 | 4.84 | Br 52% | 1.82 | 1.46 | 1.33 | 1.54 |
| 143 | 4.85 | Br 60% | 1.04 | 1.36 | 1.04 | 1.15 |
| 144 | 4.88 | Br 52% | 1.60 | 1.45 | 0.98 | 1.34 |
| 145 | 4.89 | Na 48% | 1.58 | 1.90 | 2.06 | 1.85 |
| 146 | 4.92 | Br 72% | 0.86 | 0.78 | 0.66 | 0.77 |
| 147 | 4.99 | Na 59% | 0.88 | 1.50 | 1.41 | 1.26 |
| 148 | 5.01 | Br 64% | 1.13 | 1.05 | 1.16 | 1.12 |
| 149 | 5.02 | Br 58% | 1.28 | 1.27 | 1.26 | 1.27 |
| 150 | 5.07 | Br 47% | 1.54 | 1.74 | 1.33 | 1.54 |
| 151 | 5.10 | Br 66% | 1.13 | 0.81 | 0.91 | 0.95 |
| 152 | 5.14 | Br 75% | 0.84 | 0.85 | 0.43 | 0.71 |
| 153 | 5.19 | Br 63% | 1.37 | 1.29 | 0.77 | 1.14 |
| 154 | 5.19 | Br 69% | 0.89 | 0.92 | 0.64 | 0.82 |
| 155 | 5.27 | Br 66% | 0.78 | 0.89 | 0.67 | 0.78 |
| 156 | 5.29 | Br 61% | 0.62 | 1.11 | 0.71 | 0.82 |
| 157 | 5.34 | Na 47% | 2.20 | 1.04 | 0.88 | 1.37 |
| 158 | 5.36 | Br 81% | 0.42 | 0.58 | 0.86 | 0.62 |
| 159 | 5.44 | Br 54% | 1.07 | 1.17 | 0.81 | 1.01 |
| 160 | 5.48 | Br 50% | 1.56 | 1.15 | 0.91 | 1.21 |
| 161 | 5.49 | Br 63% | 1.06 | 0.72 | 0.71 | 0.83 |
| 162 | 5.52 | Na 59% | 1.37 | 1.62 | 1.48 | 1.49 |
| 163 | 5.53 | Br 55% | 1.22 | 0.83 | 0.46 | 0.84 |
| 164 | 5.57 | Br 60% | 1.09 | 0.78 | 0.68 | 0.85 |
| 165 | 5.58 | Br 62% | 0.71 | 0.70 | 0.59 | 0.67 |
| 166 | 5.60 | Br 45% | 1.29 | 0.49 | 0.88 | 0.89 |
| 167 | 5.70 | Br 55% | 1.48 | 0.95 | 0.71 | 1.05 |
| 168 | 5.71 | Br 56% | 1.26 | 0.83 | 0.88 | 0.99 |
| 169 | 5.75 | Br 65% | 0.86 | 0.81 | 0.75 | 0.81 |
| 170 | 5.83 | Na 56% | 1.88 | 0.90 | 0.59 | 1.12 |
| 171 | 5.85 | Br 51% | 0.74 | 1.29 | 0.71 | 0.91 |
| 172 | 5.88 | Br 59% | 1.26 | 0.87 | 0.51 | 0.88 |
| 173 | 5.91 | Br 74% | 0.37 | 0.34 | 0.65 | 0.46 |
| 174 | 5.93 | Br 59% | 0.91 | 0.45 | 0.52 | 0.63 |
| 175 | 6.02 | Na 58% | 1.92 | 0.71 | 0.69 | 1.10 |
| 176 | 6.04 | Na 62% | 1.91 | 0.78 | 0.61 | 1.10 |
| 177 | 6.16 | Na 69% | 2.18 | 0.52 | 0.81 | 1.17 |
| 178 | 6.32 | Br 49% | 0.84 | 0.83 | 0.36 | 0.68 |
| 179 | 6.42 | Ca 68% | 0.18 | 0.79 | 0.98 | 0.65 |
| 180 | 6.50 | Ca 61% | 1.34 | 0.60 | 0.16 | 0.70 |
| 181 | 6.66 | Ca 71% | 0.47 | 0.64 | 0.95 | 0.68 |
| 182 | 6.76 | Br 65% | 0.26 | 0.86 | 1.22 | 0.78 |
| 183 | 6.93 | Br 58% | 0.23 | −0.12 | −0.84 | −0.24 |
| 184 | 7.09 | Br 54% | 0.29 | 0.04 | 0.54 | 0.29 |
| 185 | 7.49 | Pd 62% | 0.68 | 0.11 | 0.15 | 0.31 |
| 186 | 7.53 | Pd 63% | 0.50 | 0.08 | −0.04 | 0.18 |
| 187 | 7.61 | Pd 56% | 0.03 | 0.15 | 0.14 | 0.11 |
| 188 | 7.63 | Pd 63% | −0.01 | 0.07 | 0.23 | 0.10 |
| 189 | 7.69 | Br 55% | −0.26 | −0.12 | 0.42 | 0.02 |

Over the whole mesh, with the branches numbered by frequency at each wave vector:

| Branch | Range (THz) | Mean γ | Its standard deviation | Heat capacity at 300 K (k) | Mostly |
| --- | --- | --- | --- | --- | --- |
| 1 | 0.13 to 0.45 | 2.01 | 1.34 | 1.000 | Hg 49% |
| 2 | 0.13 to 0.50 | 2.02 | 0.83 | 1.000 | Hg 46% |
| 3 | 0.24 to 0.54 | 2.03 | 0.93 | 1.000 | Hg 51% |
| 4 | 0.44 to 0.59 | 1.50 | 0.57 | 0.999 | Hg 53% |
| 5 | 0.46 to 0.62 | 1.74 | 0.71 | 0.999 | Hg 52% |
| 6 | 0.55 to 0.66 | 1.41 | 0.55 | 0.999 | Hg 45% |
| 7 | 0.61 to 0.68 | 1.10 | 0.44 | 0.999 | Br 40% |
| 8 | 0.65 to 0.70 | 0.77 | 0.64 | 0.999 | Br 40% |
| 9 | 0.68 to 0.73 | 0.45 | 0.80 | 0.999 | Br 39% |
| 10 | 0.70 to 0.76 | 0.42 | 0.56 | 0.999 | Br 39% |
| 11 | 0.73 to 0.78 | 0.29 | 0.63 | 0.999 | Br 39% |
| 12 | 0.75 to 0.80 | −0.05 | 0.68 | 0.999 | Br 38% |
| 13 | 0.76 to 0.81 | 0.21 | 0.60 | 0.999 | Br 40% |
| 14 | 0.79 to 0.84 | 0.36 | 0.45 | 0.999 | Br 40% |
| 15 | 0.81 to 0.86 | 0.59 | 0.44 | 0.999 | Br 41% |
| 16 | 0.82 to 0.87 | 0.70 | 0.41 | 0.998 | Br 42% |
| 17 | 0.83 to 0.89 | 0.78 | 0.32 | 0.998 | Br 46% |
| 18 | 0.86 to 0.91 | 0.84 | 0.29 | 0.998 | Br 47% |
| 19 | 0.88 to 0.93 | 0.81 | 0.24 | 0.998 | Br 47% |
| 20 | 0.91 to 0.95 | 0.72 | 0.28 | 0.998 | Br 47% |
| 21 | 0.92 to 0.96 | 0.67 | 0.24 | 0.998 | Br 49% |
| 22 | 0.94 to 0.98 | 0.76 | 0.24 | 0.998 | Br 48% |
| 23 | 0.96 to 1.01 | 0.89 | 0.21 | 0.998 | Br 48% |
| 24 | 0.99 to 1.03 | 0.92 | 0.19 | 0.998 | Br 49% |
| 25 | 1.00 to 1.05 | 0.85 | 0.21 | 0.998 | Br 50% |
| 26 | 1.02 to 1.06 | 0.84 | 0.20 | 0.998 | Br 50% |
| 27 | 1.04 to 1.08 | 0.80 | 0.20 | 0.998 | Br 52% |
| 28 | 1.06 to 1.10 | 0.89 | 0.19 | 0.998 | Br 53% |
| 29 | 1.08 to 1.12 | 0.78 | 0.18 | 0.997 | Br 54% |
| 30 | 1.10 to 1.14 | 0.82 | 0.18 | 0.997 | Br 54% |
| 31 | 1.12 to 1.16 | 0.85 | 0.17 | 0.997 | Br 54% |
| 32 | 1.14 to 1.18 | 0.87 | 0.20 | 0.997 | Br 55% |
| 33 | 1.15 to 1.19 | 0.90 | 0.19 | 0.997 | Br 55% |
| 34 | 1.17 to 1.21 | 0.99 | 0.19 | 0.997 | Br 56% |
| 35 | 1.19 to 1.23 | 0.94 | 0.19 | 0.997 | Br 56% |
| 36 | 1.21 to 1.25 | 1.00 | 0.22 | 0.997 | Br 56% |
| 37 | 1.23 to 1.27 | 1.01 | 0.22 | 0.997 | Br 56% |
| 38 | 1.25 to 1.29 | 1.01 | 0.24 | 0.997 | Br 56% |
| 39 | 1.26 to 1.30 | 1.04 | 0.19 | 0.996 | Br 57% |
| 40 | 1.29 to 1.32 | 1.04 | 0.17 | 0.996 | Br 57% |
| 41 | 1.30 to 1.35 | 1.01 | 0.16 | 0.996 | Br 59% |
| 42 | 1.33 to 1.37 | 1.04 | 0.20 | 0.996 | Br 58% |
| 43 | 1.34 to 1.38 | 1.14 | 0.20 | 0.996 | Br 58% |
| 44 | 1.37 to 1.41 | 1.11 | 0.24 | 0.996 | Br 58% |
| 45 | 1.39 to 1.43 | 1.11 | 0.24 | 0.996 | Br 59% |
| 46 | 1.40 to 1.45 | 1.03 | 0.16 | 0.996 | Br 61% |
| 47 | 1.43 to 1.48 | 1.09 | 0.16 | 0.996 | Br 61% |
| 48 | 1.46 to 1.50 | 1.17 | 0.21 | 0.995 | Br 60% |
| 49 | 1.47 to 1.52 | 1.11 | 0.19 | 0.995 | Br 63% |
| 50 | 1.50 to 1.54 | 1.10 | 0.17 | 0.995 | Br 64% |
| 51 | 1.53 to 1.57 | 1.06 | 0.17 | 0.995 | Br 65% |
| 52 | 1.54 to 1.60 | 1.03 | 0.15 | 0.995 | Br 63% |
| 53 | 1.58 to 1.62 | 1.06 | 0.15 | 0.995 | Br 65% |
| 54 | 1.61 to 1.65 | 1.06 | 0.09 | 0.994 | Br 66% |
| 55 | 1.64 to 1.67 | 1.12 | 0.12 | 0.994 | Br 68% |
| 56 | 1.66 to 1.72 | 1.07 | 0.15 | 0.994 | Br 69% |
| 57 | 1.68 to 1.74 | 1.00 | 0.11 | 0.994 | Br 71% |
| 58 | 1.71 to 1.77 | 1.05 | 0.11 | 0.994 | Br 72% |
| 59 | 1.75 to 1.79 | 1.04 | 0.11 | 0.993 | Br 72% |
| 60 | 1.78 to 1.83 | 1.09 | 0.14 | 0.993 | Br 73% |
| 61 | 1.81 to 1.86 | 1.12 | 0.15 | 0.993 | Br 71% |
| 62 | 1.83 to 1.89 | 1.07 | 0.12 | 0.993 | Br 72% |
| 63 | 1.86 to 1.92 | 1.07 | 0.13 | 0.992 | Br 71% |
| 64 | 1.89 to 1.94 | 1.17 | 0.11 | 0.992 | Br 71% |
| 65 | 1.91 to 1.96 | 1.16 | 0.11 | 0.992 | Br 71% |
| 66 | 1.94 to 2.00 | 1.19 | 0.13 | 0.992 | Br 72% |
| 67 | 1.97 to 2.02 | 1.14 | 0.11 | 0.992 | Br 74% |
| 68 | 2.00 to 2.05 | 1.16 | 0.10 | 0.991 | Br 76% |
| 69 | 2.03 to 2.07 | 1.11 | 0.12 | 0.991 | Br 76% |
| 70 | 2.06 to 2.11 | 1.28 | 0.11 | 0.991 | Br 79% |
| 71 | 2.09 to 2.13 | 1.25 | 0.12 | 0.991 | Br 76% |
| 72 | 2.12 to 2.17 | 1.17 | 0.14 | 0.990 | Br 75% |
| 73 | 2.14 to 2.20 | 1.21 | 0.15 | 0.990 | Br 74% |
| 74 | 2.18 to 2.23 | 1.28 | 0.15 | 0.990 | Br 76% |
| 75 | 2.22 to 2.26 | 1.33 | 0.14 | 0.989 | Br 78% |
| 76 | 2.25 to 2.30 | 1.29 | 0.10 | 0.989 | Br 75% |
| 77 | 2.27 to 2.32 | 1.45 | 0.14 | 0.989 | Br 73% |
| 78 | 2.30 to 2.37 | 1.47 | 0.16 | 0.988 | Br 77% |
| 79 | 2.35 to 2.40 | 1.40 | 0.19 | 0.988 | Br 77% |
| 80 | 2.38 to 2.45 | 1.38 | 0.18 | 0.988 | Br 77% |
| 81 | 2.41 to 2.49 | 1.41 | 0.18 | 0.987 | Br 78% |
| 82 | 2.47 to 2.54 | 1.77 | 0.24 | 0.987 | Br 76% |
| 83 | 2.49 to 2.56 | 2.23 | 0.38 | 0.986 | Br 77% |
| 84 | 2.54 to 2.60 | 1.79 | 0.27 | 0.986 | Br 77% |
| 85 | 2.58 to 2.63 | 1.52 | 0.16 | 0.986 | Br 76% |
| 86 | 2.60 to 2.66 | 1.40 | 0.12 | 0.985 | Br 76% |
| 87 | 2.65 to 2.70 | 1.34 | 0.13 | 0.985 | Br 75% |
| 88 | 2.69 to 2.73 | 1.34 | 0.15 | 0.984 | Br 76% |
| 89 | 2.71 to 2.78 | 1.32 | 0.12 | 0.984 | Br 77% |
| 90 | 2.75 to 2.83 | 1.32 | 0.14 | 0.984 | Br 77% |
| 91 | 2.80 to 2.86 | 1.44 | 0.14 | 0.983 | Br 75% |
| 92 | 2.84 to 2.90 | 1.46 | 0.07 | 0.983 | Br 74% |
| 93 | 2.88 to 2.94 | 1.38 | 0.10 | 0.982 | Br 72% |
| 94 | 2.93 to 2.99 | 1.18 | 0.08 | 0.981 | Br 72% |
| 95 | 2.98 to 3.04 | 1.23 | 0.08 | 0.981 | Br 72% |
| 96 | 3.03 to 3.08 | 1.14 | 0.08 | 0.980 | Br 72% |
| 97 | 3.07 to 3.10 | 1.10 | 0.07 | 0.980 | Br 71% |
| 98 | 3.09 to 3.15 | 1.02 | 0.10 | 0.980 | Br 72% |
| 99 | 3.11 to 3.18 | 0.99 | 0.13 | 0.979 | Br 69% |
| 100 | 3.15 to 3.23 | 0.97 | 0.14 | 0.979 | Br 64% |
| 101 | 3.21 to 3.27 | 0.96 | 0.18 | 0.978 | Br 60% |
| 102 | 3.24 to 3.29 | 1.12 | 0.19 | 0.978 | Br 59% |
| 103 | 3.28 to 3.32 | 1.23 | 0.19 | 0.977 | Br 67% |
| 104 | 3.33 to 3.38 | 1.73 | 0.28 | 0.976 | Br 66% |
| 105 | 3.39 to 3.42 | 1.30 | 0.32 | 0.976 | Br 65% |
| 106 | 3.41 to 3.46 | 1.54 | 0.35 | 0.975 | Br 64% |
| 107 | 3.44 to 3.50 | 1.33 | 0.16 | 0.975 | Br 71% |
| 108 | 3.48 to 3.54 | 1.42 | 0.22 | 0.974 | Br 70% |
| 109 | 3.52 to 3.57 | 1.47 | 0.19 | 0.974 | Br 67% |
| 110 | 3.56 to 3.62 | 1.29 | 0.18 | 0.973 | Br 68% |
| 111 | 3.61 to 3.67 | 1.20 | 0.16 | 0.972 | Br 70% |
| 112 | 3.68 to 3.75 | 1.31 | 0.10 | 0.971 | Br 65% |
| 113 | 3.77 to 3.82 | 1.35 | 0.17 | 0.970 | Br 61% |
| 114 | 3.79 to 3.87 | 1.54 | 0.16 | 0.969 | Br 57% |
| 115 | 3.84 to 3.90 | 1.50 | 0.17 | 0.969 | Br 55% |
| 116 | 3.88 to 3.95 | 1.27 | 0.19 | 0.968 | Br 55% |
| 117 | 3.91 to 3.98 | 1.46 | 0.17 | 0.967 | Br 57% |
| 118 | 3.96 to 4.02 | 1.39 | 0.19 | 0.967 | Br 54% |
| 119 | 3.99 to 4.06 | 1.39 | 0.13 | 0.966 | Br 53% |
| 120 | 4.03 to 4.08 | 1.35 | 0.17 | 0.966 | Br 56% |
| 121 | 4.07 to 4.11 | 1.29 | 0.15 | 0.965 | Br 55% |
| 122 | 4.09 to 4.14 | 1.25 | 0.17 | 0.965 | Br 54% |
| 123 | 4.13 to 4.20 | 1.51 | 0.15 | 0.964 | Br 50% |
| 124 | 4.18 to 4.23 | 1.50 | 0.16 | 0.963 | Br 53% |
| 125 | 4.21 to 4.26 | 1.48 | 0.19 | 0.963 | Br 50% |
| 126 | 4.25 to 4.30 | 1.48 | 0.16 | 0.962 | Br 48% |
| 127 | 4.28 to 4.32 | 1.55 | 0.15 | 0.961 | Br 50% |
| 128 | 4.32 to 4.38 | 1.23 | 0.20 | 0.961 | Br 59% |
| 129 | 4.36 to 4.40 | 1.30 | 0.14 | 0.960 | Br 56% |
| 130 | 4.39 to 4.43 | 1.21 | 0.17 | 0.960 | Br 56% |
| 131 | 4.41 to 4.47 | 1.27 | 0.16 | 0.959 | Br 52% |
| 132 | 4.45 to 4.50 | 1.59 | 0.19 | 0.958 | Na 44% |
| 133 | 4.48 to 4.55 | 1.49 | 0.13 | 0.958 | Br 45% |
| 134 | 4.51 to 4.57 | 1.52 | 0.14 | 0.957 | Na 46% |
| 135 | 4.56 to 4.61 | 1.46 | 0.17 | 0.956 | Br 51% |
| 136 | 4.60 to 4.63 | 1.62 | 0.17 | 0.956 | Br 48% |
| 137 | 4.63 to 4.67 | 1.95 | 0.14 | 0.955 | Na 55% |
| 138 | 4.67 to 4.70 | 1.95 | 0.13 | 0.955 | Na 55% |
| 139 | 4.69 to 4.74 | 1.81 | 0.13 | 0.954 | Na 49% |
| 140 | 4.74 to 4.79 | 1.91 | 0.16 | 0.953 | Na 55% |
| 141 | 4.78 to 4.82 | 1.68 | 0.33 | 0.952 | Br 47% |
| 142 | 4.80 to 4.85 | 1.46 | 0.34 | 0.952 | Br 52% |
| 143 | 4.83 to 4.88 | 1.35 | 0.21 | 0.951 | Br 54% |
| 144 | 4.86 to 4.92 | 1.37 | 0.24 | 0.951 | Br 54% |
| 145 | 4.89 to 4.95 | 1.25 | 0.27 | 0.950 | Br 57% |
| 146 | 4.92 to 4.99 | 1.24 | 0.26 | 0.949 | Br 57% |
| 147 | 4.97 to 5.00 | 1.35 | 0.12 | 0.949 | Br 49% |
| 148 | 4.99 to 5.04 | 1.24 | 0.12 | 0.948 | Br 50% |
| 149 | 5.02 to 5.06 | 1.25 | 0.10 | 0.948 | Br 56% |
| 150 | 5.04 to 5.09 | 1.27 | 0.13 | 0.947 | Br 51% |
| 151 | 5.09 to 5.14 | 0.96 | 0.13 | 0.946 | Br 65% |
| 152 | 5.11 to 5.16 | 0.91 | 0.17 | 0.946 | Br 69% |
| 153 | 5.15 to 5.21 | 1.04 | 0.09 | 0.945 | Br 60% |
| 154 | 5.20 to 5.25 | 0.81 | 0.07 | 0.944 | Br 69% |
| 155 | 5.24 to 5.30 | 0.93 | 0.12 | 0.943 | Br 63% |
| 156 | 5.29 to 5.35 | 1.09 | 0.22 | 0.942 | Br 54% |
| 157 | 5.34 to 5.38 | 0.80 | 0.17 | 0.941 | Br 70% |
| 158 | 5.36 to 5.39 | 0.82 | 0.12 | 0.941 | Br 67% |
| 159 | 5.43 to 5.46 | 1.20 | 0.15 | 0.939 | Br 46% |
| 160 | 5.46 to 5.49 | 1.18 | 0.15 | 0.938 | Br 49% |
| 161 | 5.49 to 5.52 | 0.97 | 0.15 | 0.938 | Br 56% |
| 162 | 5.50 to 5.54 | 0.94 | 0.28 | 0.937 | Br 54% |
| 163 | 5.52 to 5.56 | 0.81 | 0.16 | 0.937 | Br 59% |
| 164 | 5.55 to 5.58 | 0.83 | 0.12 | 0.936 | Br 58% |
| 165 | 5.58 to 5.62 | 1.02 | 0.10 | 0.936 | Br 49% |
| 166 | 5.60 to 5.67 | 0.99 | 0.08 | 0.935 | Br 49% |
| 167 | 5.67 to 5.71 | 0.93 | 0.12 | 0.934 | Br 58% |
| 168 | 5.69 to 5.73 | 1.00 | 0.11 | 0.933 | Br 55% |
| 169 | 5.74 to 5.77 | 0.80 | 0.10 | 0.932 | Br 61% |
| 170 | 5.82 to 5.85 | 0.92 | 0.11 | 0.930 | Br 51% |
| 171 | 5.84 to 5.87 | 0.97 | 0.12 | 0.930 | Br 50% |
| 172 | 5.88 to 5.91 | 0.79 | 0.10 | 0.929 | Br 58% |
| 173 | 5.90 to 5.94 | 0.66 | 0.13 | 0.929 | Br 65% |
| 174 | 5.93 to 5.98 | 0.69 | 0.08 | 0.928 | Br 53% |
| 175 | 6.01 to 6.04 | 1.09 | 0.05 | 0.926 | Na 59% |
| 176 | 6.03 to 6.07 | 1.12 | 0.05 | 0.925 | Na 61% |
| 177 | 6.14 to 6.20 | 1.17 | 0.02 | 0.923 | Na 69% |
| 178 | 6.32 to 6.35 | 0.69 | 0.01 | 0.919 | Br 46% |
| 179 | 6.42 to 6.48 | 0.65 | 0.01 | 0.916 | Ca 62% |
| 180 | 6.50 to 6.58 | 0.72 | 0.02 | 0.914 | Ca 61% |
| 181 | 6.64 to 6.75 | 0.69 | 0.02 | 0.910 | Ca 57% |
| 182 | 6.76 to 6.81 | 0.74 | 0.04 | 0.908 | Br 58% |
| 183 | 6.93 to 6.96 | −0.24 | 0.02 | 0.903 | Br 57% |
| 184 | 7.09 to 7.13 | 0.30 | 0.01 | 0.899 | Br 53% |
| 185 | 7.48 to 7.50 | 0.29 | 0.01 | 0.888 | Pd 61% |
| 186 | 7.53 to 7.59 | 0.18 | 0.02 | 0.887 | Pd 59% |
| 187 | 7.61 to 7.63 | 0.12 | 0.01 | 0.885 | Pd 58% |
| 188 | 7.63 to 7.66 | 0.10 | 0.01 | 0.884 | Pd 60% |
| 189 | 7.69 to 7.74 | 0.03 | 0.01 | 0.882 | Br 54% |

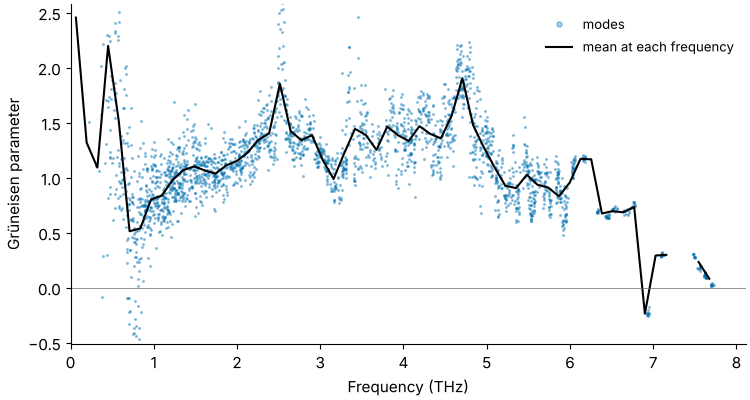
The volume Grüneisen parameters of 2,500 modes of F1 picked at random from the mesh, of which 28 lie outside the plot. A positive one softens as the crystal swells. Modes with a negative one hold 1.6% of the heat capacity at 300 K.

#### Expansion to first order

Warming at a fixed cell builds up a thermal pressure, positive in compression, whose slope with temperature is Σ c·γᵢ/V over the modes, where c is a mode's heat capacity. Letting the cell yield turns that into α = S·Σ c·γ/V. At 300 K, Cv = 2.9122 k per atom and V = 27.423 Å³ per atom, so Cv/V = 1.4662 MPa/K.

| Direction | γ, weighted by heat capacity | Thermal pressure's slope (MPa/K) | α (10⁻⁶/K) |
| --- | --- | --- | --- |
| xx | 1.066 | 1.563 | 23.90 |
| yy | 1.163 | 1.705 | 33.30 |
| zz | 1.126 | 1.652 | 31.91 |
| yz | 0.114 | 0.167 | 28.29 |
| xz | 0.117 | 0.172 | 14.41 |
| xy | −0.096 | −0.141 | −18.12 |

The first three add up to a volume coefficient of 89.1×10⁻⁶/K, and the shears are engineering strains. The tensor's principal values are 9.4, 32.8, 46.9×10⁻⁶/K. Zero-point motion alone swells the static cell by 0.69% in volume. The heat capacity at constant pressure adds T·V·α·C·α, which is 0.0933 k per atom at 300 K.

| T (K) | γ = αBV/Cv | α along a (10⁻⁶/K) | along b | along c | α volume | Volume over the static one (%) | Cp (J/(K mol of atoms)) |
| --- | --- | --- | --- | --- | --- | --- | --- |
| 30 | 1.068 | 6.65 | 15.67 | −1.20 | 28.71 | 0.726 | 8.211 |
| 40 | 1.104 | 9.26 | 20.05 | 1.36 | 39.18 | 0.760 | 10.852 |
| 50 | 1.125 | 11.63 | 23.66 | 3.93 | 48.30 | 0.804 | 13.144 |
| 75 | 1.140 | 16.18 | 29.70 | 8.84 | 64.58 | 0.947 | 17.400 |
| 100 | 1.138 | 18.99 | 32.96 | 11.73 | 73.89 | 1.121 | 20.001 |
| 125 | 1.134 | 20.69 | 34.80 | 13.43 | 79.31 | 1.313 | 21.604 |
| 150 | 1.131 | 21.76 | 35.91 | 14.47 | 82.65 | 1.516 | 22.641 |
| 200 | 1.127 | 22.94 | 37.10 | 15.61 | 86.28 | 1.939 | 23.858 |
| 250 | 1.124 | 23.54 | 37.68 | 16.17 | 88.09 | 2.375 | 24.542 |
| 300 | 1.123 | 23.88 | 38.01 | 16.49 | 89.10 | 2.819 | 24.990 |
| 350 | 1.122 | 24.09 | 38.21 | 16.69 | 89.73 | 3.266 | 25.319 |
| 400 | 1.122 | 24.23 | 38.34 | 16.82 | 90.14 | 3.716 | 25.583 |
| 450 | 1.121 | 24.32 | 38.43 | 16.91 | 90.42 | 4.167 | 25.809 |
| 500 | 1.121 | 24.39 | 38.49 | 16.97 | 90.62 | 4.620 | 26.009 |
| 600 | 1.120 | 24.48 | 38.58 | 17.05 | 90.89 | 5.527 | 26.366 |

Under 30 K the mesh is too coarse for the few modes that count. By 700 K the strain from warming has passed 1.7% in the mean or 3% in one direction, and a theory of first order gives no value.

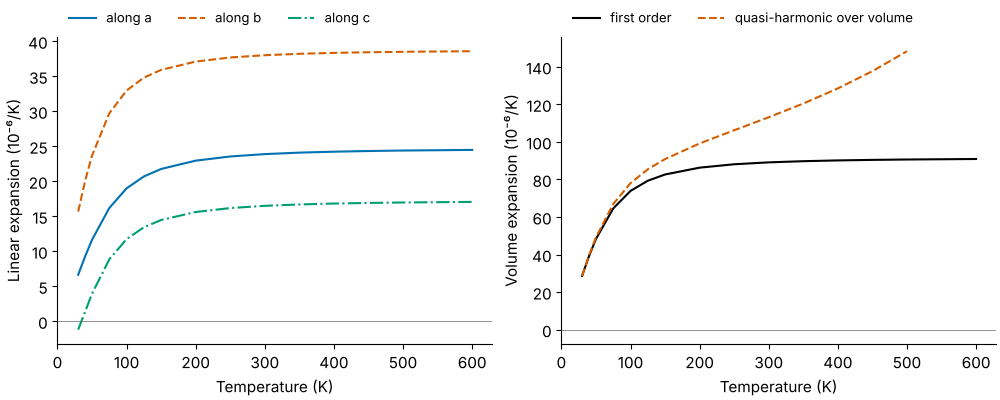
The coefficients of thermal expansion of F1, along the conventional cell's axes to first order (left) and of its volume (right). The first-order curves end before the strain from warming passes 1.7% in the mean or 3% in one direction. The quasi-harmonic curve ends where its least free energy leaves the volumes in the fit, or at 1,000 K.

#### The quasi-harmonic approximation over volume

At each of these volumes the cell's shape and the atoms were relaxed in the static potential, and the phonons were calculated again. Energies are in meV per atom, the static one being measured from the static minimum.

| Change (%) | Volume (Å³/atom) | Static energy | Static pressure (GPa) | Lowest mode (THz) | Mean (THz) | Phonons' free energy at 0 K | 300 K | 600 K | 900 K | In the fit |
| --- | --- | --- | --- | --- | --- | --- | --- | --- | --- | --- |
| −3.5 | 26.463 | 2.11 | 0.732 | 0.13 | 3.367 | 20.89 | −64.18 | −237.76 | −451.50 | yes |
| −2.0 | 26.874 | 0.67 | 0.398 | 0.13 | 3.312 | 20.55 | −65.36 | −240.06 | −454.94 | yes |
| −1.0 | 27.149 | 0.16 | 0.192 | 0.12 | 3.276 | 20.32 | −66.23 | −241.75 | −457.47 | yes |
| 0.0 | 27.423 | 0.00 | 0.000 | 0.12 | 3.242 | 20.11 | −67.03 | −243.33 | −459.82 | yes |
| 1.0 | 27.697 | 0.15 | −0.177 | 0.12 | 3.207 | 19.89 | −67.96 | −245.14 | −462.54 | yes |
| 2.0 | 27.971 | 0.60 | −0.344 | 0.12 | 3.174 | 19.69 | −68.81 | −246.83 | −465.05 | yes |
| 3.5 | 28.383 | 1.78 | −0.572 | 0.12 | 3.125 | 19.39 | −70.19 | −249.53 | −469.09 | yes |
| 5.0 | 28.794 | 3.52 | −0.775 | 0.11 | 3.080 | 19.11 | −71.51 | −252.13 | −472.99 | yes |
| 7.0 | 29.342 | 6.58 | −1.009 | 0.11 | 3.021 | 18.74 | −73.28 | −255.63 | −478.22 | yes |
| 9.5 | 30.028 | 11.11 | −1.146 | 0.11 | 2.994 | 18.57 | −74.38 | −257.81 | −481.48 | no |

Modes that are imaginary or under 0.1 THz are left out of the sums, and take their entropy with them. So the fit uses the longest run of volumes round the static one in which a real lowest mode keeps a third of its frequency, the share that is left out changes by under 0.05%, the cell relaxed, and the results lie on smooth curves.

The static energy is fitted by a third-order Birch–Murnaghan curve, which gives the calculated pressures within 0.01 GPa, and the phonons' free energy by a parabola, which misses it at 300 K by at most 0.054 meV per atom. Their sum F is least at the equilibrium volume. There B = V·∂²F/∂V², α = (∂s/∂V)/B with s the entropy, and Cp = Cv + T·V·B·α².

| T (K) | Volume (Å³/atom) | B (GPa) | α volume (10⁻⁶/K) | The same to first order | Cp (J/(K mol of atoms)) |
| --- | --- | --- | --- | --- | --- |
| 0 | 27.6098 | 18.0 | 0.0 | 0.0 | 0.000 |
| 50 | 27.6415 | 17.7 | 49.2 | 48.3 | 13.241 |
| 75 | 27.6825 | 17.5 | 66.9 | 64.6 | 17.497 |
| 100 | 27.7329 | 17.2 | 78.0 | 73.9 | 20.088 |
| 125 | 27.7897 | 16.9 | 85.4 | 79.3 | 21.685 |
| 150 | 27.8509 | 16.6 | 90.9 | 82.6 | 22.721 |
| 200 | 27.9841 | 15.9 | 99.2 | 86.3 | 23.957 |
| 250 | 28.1281 | 15.3 | 106.2 | 88.1 | 24.687 |
| 300 | 28.2828 | 14.6 | 113.1 | 89.1 | 25.209 |
| 350 | 28.4484 | 13.9 | 120.4 | 89.7 | 25.647 |
| 400 | 28.6255 | 13.2 | 128.5 | 90.1 | 26.060 |
| 450 | 28.8170 | 12.4 | 137.7 | 90.4 | 26.484 |
| 500 | 29.0236 | 11.7 | 148.3 | 90.6 | 26.947 |

By 600 K the least free energy has left the volumes in the fit, and no value is given.

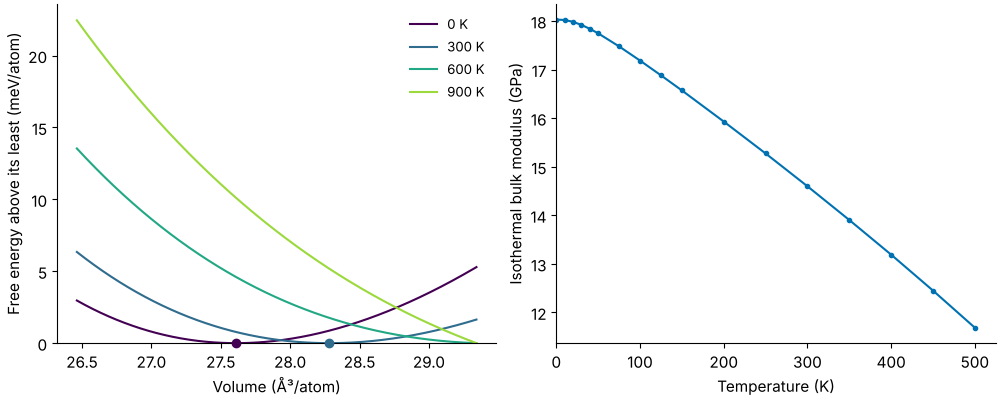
The fitted quasi-harmonic free energy of F1 against volume, each curve measured from its own lowest value, with a dot on each minimum that lies inside the range (left). The bulk modulus is the curvature at the minimum (right).

#### Error bars

The first-order calculation was repeated with a supercell of 756 atoms, a mesh of 6×4×4 and strains of ±1.0%. Its lowest mode is 0.17 THz. At 300 K the two runs give the following.

| Run | α along a (10⁻⁶/K) | along b | along c | α volume | γ = αBV/Cv | Static B (GPa) | Cp (J/(K mol of atoms)) | Entropy (J/(K mol of atoms)) |
| --- | --- | --- | --- | --- | --- | --- | --- | --- |
| Main | 23.88 | 38.01 | 16.49 | 89.10 | 1.12 | 18.48 | 24.99 | 47.25 |
| Repeated | 19.92 | 35.08 | 19.63 | 86.97 | 1.10 | 18.49 | 24.95 | 47.26 |

The fit over volume was repeated without an outer volume.

| Fit | B (GPa) | α volume (10⁻⁶/K) |
| --- | --- | --- |
| All volumes | 14.60 | 113.13 |
| Without the smallest | 14.86 | 111.14 |
| Without the largest | 14.30 | 117.79 |

The potential was tested against r²SCAN+rVV10 in a cell of 63 atoms of F1, at rest and with every atom moved at random by about 0.06 Å along each axis, one way and then the opposite way. The part of the forces that changes sign is harmonic, and the part that keeps its sign is anharmonic.

| Part | DFT's rms force (eV/Å) | The potential's over DFT's, by least squares | Rms miss |
| --- | --- | --- | --- |
| Harmonic | 0.3877 | 1.03 | 6% |
| Anharmonic | 0.0821 | 1.01 | 7% |

Scaling each set of constants to match DFT gives a further row. The expansion goes as the cubic constants over the square of the harmonic ones, γ as their plain ratio, B as the harmonic ones, and the entropy as −1.5R times their logarithm.

| Value | Source | Arithmetic | Change |
| --- | --- | --- | --- |
| Volume expansion, first order (10⁻⁶/K) | supercell, mesh and strain | 86.97 − 89.10 | −2.13 |
| Volume expansion, first order (10⁻⁶/K) | the two theories | 113.13 − 89.10 | 24.03 |
| Volume expansion, first order (10⁻⁶/K) | the potential against DFT | 89.10 × (1.03²/1.01 − 1) | 4.49 |
| Volume expansion, quasi-harmonic over volume (10⁻⁶/K) | the two theories | 89.10 − 113.13 | −24.03 |
| Volume expansion, quasi-harmonic over volume (10⁻⁶/K) | the fit's range | 117.79 − 113.13 | 4.66 |
| Volume expansion, quasi-harmonic over volume (10⁻⁶/K) | the potential against DFT | 113.13 × (1.03²/1.01 − 1) | 5.70 |
| Grüneisen parameter, αBV/Cv | supercell, mesh and strain | 1.10 − 1.12 | −0.02 |
| Grüneisen parameter, αBV/Cv | the two theories | 24.03 × 0.0126, which is BV/Cv in 10⁶ K | 0.30 |
| Grüneisen parameter, αBV/Cv | the potential against DFT | 1.12 × (1.03/1.01 − 1) | 0.02 |
| Cp (J/(K mol of atoms)) | supercell, mesh and strain | 24.95 − 24.99 | −0.04 |
| Cp (J/(K mol of atoms)) | the expansion's bar | 2 × 24.54/89.10 × 0.78, which is Cp − Cv | 0.43 |
| Vibrational entropy (J/(K mol of atoms)) | supercell, mesh and strain | 47.26 − 47.25 | 0.01 |
| Vibrational entropy (J/(K mol of atoms)) | the potential against DFT | 1.5R × ln 1.03 | 0.37 |
| Static bulk modulus (GPa) | supercell, mesh and strain | 18.49 − 18.48 | 0.01 |
| Static bulk modulus (GPa) | the potential against DFT | 18.48 × (1/1.03 − 1) | −0.54 |
| Bulk modulus, quasi-harmonic over volume (GPa) | the fit's range | 14.30 − 14.60 | −0.30 |
| Bulk modulus, quasi-harmonic over volume (GPa) | the potential against DFT | 14.60 × (1/1.03 − 1) | −0.43 |

A value's bar is the root of the sum of the squares of its changes, and at least one in the last place that is printed.

### The polymorph's values

| At 300 K | Value | Error bar | The bar covers |
| --- | --- | --- | --- |
| Volume expansion, first order (10⁻⁶/K) | 89.1 | ±24.5 | supercell, mesh and strain; the two theories; the potential against DFT |
| Volume expansion, quasi-harmonic over volume (10⁻⁶/K) | 113.1 | ±25.1 | the two theories; the fit's range; the potential against DFT |
| Grüneisen parameter, αBV/Cv | 1.12 | ±0.30 | supercell, mesh and strain; the two theories; the potential against DFT |
| Cp (J/(K mol of atoms)) | 24.99 | ±0.43 | supercell, mesh and strain; the expansion's bar |
| Vibrational entropy (J/(K mol of atoms)) | 47.25 | ±0.37 | supercell, mesh and strain; the potential against DFT |
| Static bulk modulus (GPa) | 18.5 | ±0.5 | supercell, mesh and strain; the potential against DFT |
| Bulk modulus, quasi-harmonic over volume (GPa) | 14.6 | ±0.5 | the fit's range; the potential against DFT |
| Cp (J/(g K)) | 0.308 | ±0.005 | supercell, mesh and strain; the expansion's bar |
| Debye temperature of the hot limit, from the mean square frequency (K) | 234 | not calculated | nothing |

The linear expansion of F1 at 300 K, to first order and in 10⁻⁶/K, is:

| Run | Along a | Along b | Along c | Least principal value | Middle | Greatest |
| --- | --- | --- | --- | --- | --- | --- |
| Main | 23.9 | 38.0 | 16.5 | 9.4 | 32.8 | 46.9 |
| Repeated with other settings | 19.9 | 35.1 | 19.6 | 11.7 | 29.3 | 46.0 |

As a test, six supercells were drawn from the harmonic phonons' own distribution of displacements, with zero-point motion. This is the rms force that the harmonic constants miss in them, as a share of the whole, at the first of 100, 300 and 600 K where it passes 40%. The test's supercell is smaller than the phonons', and has harmonic constants of its own. A large share need not shift an element's mean frequency much.

| T (K) | All atoms of F1 | Na | Ca | Cu | Br | Pd | Hg |
| --- | --- | --- | --- | --- | --- | --- | --- |
| 100 | 29% | 30% | 18% | 44% | 29% | 13% | 26% |
| 300 | 53% | 47% | 32% | 77% | 50% | 24% | 44% |

No bar covers anharmonicity beyond the quasi-harmonic level or the functional's error. The test against DFT enters only as overall ratios of the forces in a fixed cell, and strains nothing, so the potential's error can be far over these bars, most of all in the bulk modulus. For these phonons DFT's structure of F1 was relaxed afresh in the learned potential, which changed it by 1.3% in volume and up to 0.62 Å in an atom's place. The phonons are those of the result, which can differ from the search's structure too. In F1 53% of the rms force at 300 K isn't harmonic, so its values at that temperature and above are rough. For Cu in F1 44% of the rms force isn't harmonic at 100 K, so that element's motion is rough from there. No separate long-range electric term is added to the phonons, so the splitting of longitudinal from transverse optical modes is missing at Γ and rough near it. Values above room temperature assume that the phase survives.

## Thermal conductivity of the lattice of polymorph F1

The phonons here are calculated in the learned interatomic potential that was used for the structure search.

Phonons carry heat in two ways. Each mode travels as a particle until it is scattered, which gives κ = Σ c·v·v·τ/V from its heat capacity c, group velocity v and lifetime τ. Where branches lie closer together than their widths, heat also passes between them like a wave. That second part, the coherence, comes from the terms of the Green–Kubo formula that join two different branches at one wave vector, each weighted by a Lorentzian of their difference in frequency with the sum of their widths. It is negligible in simple crystals, but its share grows with temperature, and it can dominate in large or soft cells. Both need the modes' widths, and so the cubic part of the energy.

Polymorph F1's values are those of ordering F1-1 (P1, 63 atoms) alone. It stands for 99% of the weight at 300 K, which is its own and that of any other orderings that weren't calculated and are assigned to it. It is periodic, so disorder among the sites isn't included.

### Polymorph F1

The structure (63 atoms in the primitive cell) is at rest in the potential, and its harmonic constants come from a supercell of 1764 atoms.

#### How anharmonic it is

Six supercells were drawn at each temperature from the harmonic phonons' own distribution of displacements, with zero-point motion and without modes under 0.3 THz. The measure is the rms of the force that the harmonic constants miss, over the rms of the whole force. The test's supercell is smaller than the phonons', and has harmonic constants of its own. Perturbation theory is taken here to be rough where that passes 0.4.

| T (K) | All atoms | Na | Ca | Cu | Br | Pd | Hg |
| --- | --- | --- | --- | --- | --- | --- | --- |
| 100 | 0.292 | 0.297 | 0.181 | 0.442 | 0.290 | 0.133 | 0.264 |
| 300 | 0.526 | 0.473 | 0.315 | 0.767 | 0.502 | 0.240 | 0.435 |
| 600 | 0.767 | 0.558 | 0.453 | 0.914 | 0.733 | 0.303 | 0.610 |

#### Third-order force constants

Each atom of the primitive cell was moved by ±0.03 Å along each axis, together with each atom within 6.38 Å of it, in a supercell of 126 atoms. That took 85,716 supercells. From the force F on a third atom, Φ = −[F(+,+) − F(+,−) − F(−,+) + F(−,−)]/(4h²), where h is the step. The constants were kept for the 45,255 ordered sets of three atoms, the first in the primitive cell, that all lie within that range of one another. They should not depend on the order of the three, and averaging over the orders changed them by 1.27%. They should also sum to zero over any one atom, since moving the whole crystal costs nothing. The cut-off breaks that rule slightly, and restoring it changed them by 0.83%.

#### Widths

A mode decays into two others, or merges with one, at a rate given by the golden rule, and its width is that rate over 2π. The sum runs over a mesh of 64 wave vectors, of which 36 are distinct, with tetrahedra for the conservation of energy. Natural isotopes add a width that doesn't depend on temperature. Widths here are full widths in THz, and a lifetime is τ = 1/(2π × width). These are the optical modes at Γ. The rule fails for a mode that is wider than its frequency, and overstates the isotopes' width in a flat branch. No separate long-range electric term is added to the phonons, so the splitting of longitudinal from transverse optical modes is missing at Γ and rough near it.

| Mode | THz | Width at 100 K | 300 K | 600 K | From isotopes | Lifetime at 300 K (ps) |
| --- | --- | --- | --- | --- | --- | --- |
| 4 | 0.43 | 0.0194 | 0.0617 | 0.1242 | 0.0000 | 2.58 |
| 5 | 0.46 | 0.0554 | 0.1759 | 0.3539 | 0.0000 | 0.905 |
| 6 | 0.58 | 0.0293 | 0.0961 | 0.1939 | 0.0001 | 1.66 |
| 7 | 0.65 | 0.0424 | 0.1345 | 0.2705 | 0.0001 | 1.18 |
| 8 | 0.68 | 0.0278 | 0.0884 | 0.1779 | 0.0001 | 1.80 |
| 9 | 0.69 | 0.0452 | 0.1417 | 0.2848 | 0.0001 | 1.12 |
| 10 | 0.73 | 0.0466 | 0.1461 | 0.2936 | 0.0001 | 1.09 |
| 11 | 0.77 | 0.0241 | 0.0770 | 0.1551 | 0.0001 | 2.06 |
| 12 | 0.77 | 0.0323 | 0.1029 | 0.2072 | 0.0002 | 1.54 |
| 13 | 0.79 | 0.0412 | 0.1325 | 0.2668 | 0.0002 | 1.20 |
| 14 | 0.81 | 0.0200 | 0.0648 | 0.1308 | 0.0001 | 2.45 |
| 15 | 0.82 | 0.0270 | 0.0868 | 0.1749 | 0.0001 | 1.83 |
| 16 | 0.84 | 0.0400 | 0.1257 | 0.2527 | 0.0001 | 1.26 |
| 17 | 0.87 | 0.0298 | 0.0944 | 0.1898 | 0.0002 | 1.68 |
| 18 | 0.89 | 0.0328 | 0.1053 | 0.2122 | 0.0001 | 1.51 |
| 19 | 0.91 | 0.0469 | 0.1463 | 0.2938 | 0.0002 | 1.09 |
| 20 | 0.92 | 0.0304 | 0.0957 | 0.1924 | 0.0001 | 1.66 |
| 21 | 0.95 | 0.0250 | 0.0795 | 0.1601 | 0.0001 | 2.00 |
| 22 | 0.96 | 0.0229 | 0.0727 | 0.1462 | 0.0002 | 2.18 |
| 23 | 1.01 | 0.0350 | 0.1117 | 0.2249 | 0.0001 | 1.42 |
| 24 | 1.02 | 0.0582 | 0.1868 | 0.3762 | 0.0002 | 0.851 |
| 25 | 1.04 | 0.0323 | 0.1028 | 0.2070 | 0.0002 | 1.55 |
| 26 | 1.06 | 0.0514 | 0.1668 | 0.3363 | 0.0002 | 0.953 |
| 27 | 1.07 | 0.0403 | 0.1277 | 0.2568 | 0.0002 | 1.24 |
| 28 | 1.07 | 0.0232 | 0.0756 | 0.1525 | 0.0001 | 2.10 |
| 29 | 1.11 | 0.0451 | 0.1410 | 0.2833 | 0.0002 | 1.13 |
| 30 | 1.12 | 0.0431 | 0.1388 | 0.2795 | 0.0005 | 1.14 |
| 31 | 1.13 | 0.0287 | 0.0909 | 0.1828 | 0.0001 | 1.75 |
| 32 | 1.14 | 0.0373 | 0.1181 | 0.2375 | 0.0001 | 1.35 |
| 33 | 1.17 | 0.0257 | 0.0821 | 0.1652 | 0.0001 | 1.94 |
| 34 | 1.20 | 0.0335 | 0.1080 | 0.2177 | 0.0004 | 1.47 |
| 35 | 1.23 | 0.0433 | 0.1401 | 0.2824 | 0.0002 | 1.13 |
| 36 | 1.24 | 0.0325 | 0.1050 | 0.2116 | 0.0003 | 1.51 |
| 37 | 1.24 | 0.0461 | 0.1468 | 0.2956 | 0.0002 | 1.08 |
| 38 | 1.26 | 0.0463 | 0.1477 | 0.2973 | 0.0002 | 1.08 |
| 39 | 1.29 | 0.0668 | 0.2080 | 0.4176 | 0.0001 | 0.765 |
| 40 | 1.30 | 0.0300 | 0.0974 | 0.1963 | 0.0003 | 1.63 |
| 41 | 1.32 | 0.0702 | 0.2199 | 0.4417 | 0.0002 | 0.723 |
| 42 | 1.34 | 0.0394 | 0.1251 | 0.2517 | 0.0003 | 1.27 |
| 43 | 1.36 | 0.0779 | 0.2427 | 0.4873 | 0.0006 | 0.654 |
| 44 | 1.39 | 0.0738 | 0.2318 | 0.4658 | 0.0004 | 0.685 |
| 45 | 1.40 | 0.0465 | 0.1473 | 0.2963 | 0.0002 | 1.08 |
| 46 | 1.43 | 0.0731 | 0.2291 | 0.4603 | 0.0003 | 0.694 |
| 47 | 1.48 | 0.0631 | 0.1980 | 0.3979 | 0.0005 | 0.802 |
| 48 | 1.48 | 0.0703 | 0.2224 | 0.4474 | 0.0003 | 0.714 |
| 49 | 1.49 | 0.0601 | 0.1922 | 0.3870 | 0.0003 | 0.827 |
| 50 | 1.51 | 0.0803 | 0.2529 | 0.5085 | 0.0004 | 0.628 |
| 51 | 1.54 | 0.0652 | 0.2067 | 0.4160 | 0.0005 | 0.768 |
| 52 | 1.57 | 0.0622 | 0.1961 | 0.3942 | 0.0007 | 0.809 |
| 53 | 1.58 | 0.0466 | 0.1486 | 0.2992 | 0.0002 | 1.07 |
| 54 | 1.62 | 0.0888 | 0.2803 | 0.5635 | 0.0005 | 0.567 |
| 55 | 1.63 | 0.0524 | 0.1644 | 0.3304 | 0.0004 | 0.966 |
| 56 | 1.65 | 0.0641 | 0.1996 | 0.4009 | 0.0004 | 0.795 |
| 57 | 1.69 | 0.0775 | 0.2437 | 0.4898 | 0.0005 | 0.652 |
| 58 | 1.73 | 0.0472 | 0.1508 | 0.3037 | 0.0005 | 1.05 |
| 59 | 1.77 | 0.1108 | 0.3402 | 0.6821 | 0.0007 | 0.467 |
| 60 | 1.80 | 0.0687 | 0.2154 | 0.4328 | 0.0008 | 0.736 |
| 61 | 1.84 | 0.0665 | 0.2079 | 0.4176 | 0.0002 | 0.765 |
| 62 | 1.87 | 0.0555 | 0.1712 | 0.3435 | 0.0003 | 0.928 |
| 63 | 1.90 | 0.0674 | 0.2103 | 0.4225 | 0.0006 | 0.754 |
| 64 | 1.92 | 0.0872 | 0.2717 | 0.5455 | 0.0005 | 0.585 |
| 65 | 1.94 | 0.0762 | 0.2394 | 0.4812 | 0.0005 | 0.663 |
| 66 | 1.99 | 0.1051 | 0.3223 | 0.6461 | 0.0005 | 0.493 |
| 67 | 1.99 | 0.0734 | 0.2325 | 0.4677 | 0.0003 | 0.683 |
| 68 | 2.04 | 0.0714 | 0.2202 | 0.4417 | 0.0004 | 0.722 |
| 69 | 2.05 | 0.1006 | 0.3144 | 0.6315 | 0.0018 | 0.503 |
| 70 | 2.09 | 0.1471 | 0.4558 | 0.9148 | 0.0016 | 0.348 |
| 71 | 2.11 | 0.1028 | 0.3210 | 0.6448 | 0.0012 | 0.494 |
| 72 | 2.16 | 0.0897 | 0.2821 | 0.5669 | 0.0006 | 0.563 |
| 73 | 2.19 | 0.1189 | 0.3686 | 0.7398 | 0.0007 | 0.431 |
| 74 | 2.22 | 0.1065 | 0.3300 | 0.6624 | 0.0003 | 0.482 |
| 75 | 2.24 | 0.1059 | 0.3328 | 0.6690 | 0.0013 | 0.476 |
| 76 | 2.24 | 0.1085 | 0.3407 | 0.6847 | 0.0009 | 0.466 |
| 77 | 2.29 | 0.1481 | 0.4536 | 0.9093 | 0.0013 | 0.350 |
| 78 | 2.30 | 0.1314 | 0.4038 | 0.8097 | 0.0014 | 0.393 |
| 79 | 2.35 | 0.1267 | 0.3925 | 0.7877 | 0.0005 | 0.405 |
| 80 | 2.44 | 0.1165 | 0.3613 | 0.7252 | 0.0007 | 0.440 |
| 81 | 2.48 | 0.2558 | 0.7975 | 1.6016 | 0.0002 | 0.200 |
| 82 | 2.52 | 0.1111 | 0.3477 | 0.6985 | 0.0007 | 0.457 |
| 83 | 2.55 | 0.4022 | 1.2030 | 2.4057 | 0.0024 | 0.132 |
| 84 | 2.60 | 0.1664 | 0.5107 | 1.0241 | 0.0020 | 0.310 |
| 85 | 2.60 | 0.2002 | 0.6212 | 1.2470 | 0.0013 | 0.256 |
| 86 | 2.63 | 0.1718 | 0.5322 | 1.0681 | 0.0023 | 0.298 |
| 87 | 2.67 | 0.1728 | 0.5335 | 1.0704 | 0.0030 | 0.297 |
| 88 | 2.70 | 0.0843 | 0.2602 | 0.5220 | 0.0013 | 0.609 |
| 89 | 2.72 | 0.1776 | 0.5500 | 1.1040 | 0.0006 | 0.289 |
| 90 | 2.80 | 0.0806 | 0.2507 | 0.5035 | 0.0005 | 0.634 |
| 91 | 2.83 | 0.1902 | 0.5868 | 1.1773 | 0.0015 | 0.271 |
| 92 | 2.89 | 0.2465 | 0.7701 | 1.5471 | 0.0004 | 0.207 |
| 93 | 2.91 | 0.2133 | 0.6543 | 1.3119 | 0.0025 | 0.242 |
| 94 | 2.95 | 0.1476 | 0.4565 | 0.9161 | 0.0005 | 0.348 |
| 95 | 2.99 | 0.2516 | 0.7787 | 1.5631 | 0.0005 | 0.204 |
| 96 | 3.07 | 0.1040 | 0.3229 | 0.6482 | 0.0019 | 0.490 |
| 97 | 3.10 | 0.1724 | 0.5283 | 1.0592 | 0.0012 | 0.301 |
| 98 | 3.12 | 0.1246 | 0.3850 | 0.7725 | 0.0023 | 0.411 |
| 99 | 3.14 | 0.2111 | 0.6391 | 1.2797 | 0.0017 | 0.248 |
| 100 | 3.17 | 0.1027 | 0.3181 | 0.6384 | 0.0035 | 0.495 |
| 101 | 3.22 | 0.1104 | 0.3393 | 0.6805 | 0.0007 | 0.468 |
| 102 | 3.28 | 0.1284 | 0.3905 | 0.7825 | 0.0045 | 0.403 |
| 103 | 3.32 | 0.1510 | 0.4625 | 0.9273 | 0.0017 | 0.343 |
| 104 | 3.34 | 0.1336 | 0.4072 | 0.8161 | 0.0020 | 0.389 |
| 105 | 3.38 | 0.1427 | 0.4335 | 0.8684 | 0.0000 | 0.367 |
| 106 | 3.42 | 0.1602 | 0.4918 | 0.9862 | 0.0005 | 0.323 |
| 107 | 3.45 | 0.1577 | 0.4836 | 0.9696 | 0.0008 | 0.329 |
| 108 | 3.48 | 0.2090 | 0.6316 | 1.2645 | 0.0024 | 0.251 |
| 109 | 3.55 | 0.2119 | 0.6502 | 1.3036 | 0.0040 | 0.243 |
| 110 | 3.56 | 0.2875 | 0.8648 | 1.7305 | 0.0006 | 0.184 |
| 111 | 3.66 | 0.2215 | 0.6702 | 1.3420 | 0.0001 | 0.237 |
| 112 | 3.70 | 0.2104 | 0.6447 | 1.2926 | 0.0020 | 0.246 |
| 113 | 3.78 | 0.2900 | 0.8723 | 1.7457 | 0.0010 | 0.182 |
| 114 | 3.79 | 0.1759 | 0.5401 | 1.0831 | 0.0014 | 0.294 |
| 115 | 3.87 | 0.2661 | 0.8095 | 1.6217 | 0.0019 | 0.196 |
| 116 | 3.89 | 0.1730 | 0.5311 | 1.0651 | 0.0026 | 0.298 |
| 117 | 3.93 | 0.2163 | 0.6637 | 1.3309 | 0.0010 | 0.239 |
| 118 | 3.99 | 0.2695 | 0.8046 | 1.6090 | 0.0011 | 0.198 |
| 119 | 4.01 | 0.2649 | 0.7914 | 1.5827 | 0.0018 | 0.201 |
| 120 | 4.03 | 0.1916 | 0.5833 | 1.1686 | 0.0009 | 0.272 |
| 121 | 4.06 | 0.1605 | 0.4857 | 0.9727 | 0.0021 | 0.326 |
| 122 | 4.10 | 0.2629 | 0.7808 | 1.5606 | 0.0006 | 0.204 |
| 123 | 4.13 | 0.2365 | 0.7020 | 1.4029 | 0.0004 | 0.227 |
| 124 | 4.19 | 0.1629 | 0.4878 | 0.9759 | 0.0003 | 0.326 |
| 125 | 4.24 | 0.2394 | 0.7203 | 1.4415 | 0.0052 | 0.219 |
| 126 | 4.28 | 0.1767 | 0.5307 | 1.0618 | 0.0022 | 0.299 |
| 127 | 4.29 | 0.2544 | 0.7567 | 1.5128 | 0.0011 | 0.210 |
| 128 | 4.35 | 0.2777 | 0.8304 | 1.6608 | 0.0049 | 0.191 |
| 129 | 4.38 | 0.1996 | 0.5947 | 1.1891 | 0.0034 | 0.266 |
| 130 | 4.39 | 0.2089 | 0.6331 | 1.2683 | 0.0008 | 0.251 |
| 131 | 4.44 | 0.2319 | 0.6919 | 1.3835 | 0.0042 | 0.229 |
| 132 | 4.45 | 0.2580 | 0.7631 | 1.5246 | 0.0006 | 0.208 |
| 133 | 4.49 | 0.2194 | 0.6567 | 1.3136 | 0.0002 | 0.242 |
| 134 | 4.52 | 0.1846 | 0.5538 | 1.1079 | 0.0023 | 0.286 |
| 135 | 4.56 | 0.1630 | 0.4818 | 0.9624 | 0.0005 | 0.330 |
| 136 | 4.62 | 0.1796 | 0.5397 | 1.0800 | 0.0034 | 0.293 |
| 137 | 4.63 | 0.1458 | 0.4368 | 0.8737 | 0.0000 | 0.364 |
| 138 | 4.67 | 0.2025 | 0.5992 | 1.1971 | 0.0001 | 0.266 |
| 139 | 4.73 | 0.2177 | 0.6463 | 1.2916 | 0.0004 | 0.246 |
| 140 | 4.76 | 0.1836 | 0.5459 | 1.0911 | 0.0009 | 0.291 |
| 141 | 4.79 | 0.1815 | 0.5455 | 1.0916 | 0.0016 | 0.291 |
| 142 | 4.84 | 0.1633 | 0.4835 | 0.9661 | 0.0006 | 0.329 |
| 143 | 4.85 | 0.2189 | 0.6608 | 1.3230 | 0.0056 | 0.239 |
| 144 | 4.88 | 0.1850 | 0.5402 | 1.0778 | 0.0018 | 0.294 |
| 145 | 4.89 | 0.1672 | 0.4936 | 0.9859 | 0.0015 | 0.321 |
| 146 | 4.92 | 0.1739 | 0.5056 | 1.0082 | 0.0027 | 0.313 |
| 147 | 4.99 | 0.1917 | 0.5534 | 1.1028 | 0.0020 | 0.287 |
| 148 | 5.01 | 0.1591 | 0.4637 | 0.9249 | 0.0043 | 0.340 |
| 149 | 5.02 | 0.1708 | 0.4965 | 0.9900 | 0.0016 | 0.320 |
| 150 | 5.07 | 0.2615 | 0.7520 | 1.4980 | 0.0065 | 0.210 |
| 151 | 5.10 | 0.1514 | 0.4372 | 0.8712 | 0.0062 | 0.359 |
| 152 | 5.14 | 0.1785 | 0.5206 | 1.0386 | 0.0085 | 0.301 |
| 153 | 5.19 | 0.2107 | 0.6030 | 1.2006 | 0.0044 | 0.262 |
| 154 | 5.19 | 0.1780 | 0.5083 | 1.0116 | 0.0010 | 0.313 |
| 155 | 5.27 | 0.1871 | 0.5339 | 1.0626 | 0.0076 | 0.294 |
| 156 | 5.29 | 0.2751 | 0.8042 | 1.6047 | 0.0013 | 0.198 |
| 157 | 5.34 | 0.1971 | 0.5563 | 1.1057 | 0.0002 | 0.286 |
| 158 | 5.36 | 0.1376 | 0.3918 | 0.7797 | 0.0239 | 0.383 |
| 159 | 5.44 | 0.1748 | 0.4962 | 0.9870 | 0.0074 | 0.316 |
| 160 | 5.48 | 0.1535 | 0.4362 | 0.8678 | 0.0172 | 0.351 |
| 161 | 5.49 | 0.1401 | 0.4026 | 0.8019 | 0.0008 | 0.395 |
| 162 | 5.52 | 0.1405 | 0.4000 | 0.7958 | 0.0038 | 0.394 |
| 163 | 5.53 | 0.1305 | 0.3684 | 0.7322 | 0.0113 | 0.419 |
| 164 | 5.57 | 0.1760 | 0.4983 | 0.9908 | 0.0116 | 0.312 |
| 165 | 5.58 | 0.1924 | 0.5468 | 1.0878 | 0.0009 | 0.291 |
| 166 | 5.60 | 0.2393 | 0.6686 | 1.3276 | 0.0349 | 0.226 |
| 167 | 5.70 | 0.1573 | 0.4371 | 0.8675 | 0.0078 | 0.358 |
| 168 | 5.71 | 0.1500 | 0.4124 | 0.8174 | 0.0039 | 0.382 |
| 169 | 5.75 | 0.1707 | 0.4767 | 0.9465 | 0.0216 | 0.319 |
| 170 | 5.83 | 0.1693 | 0.4718 | 0.9366 | 0.0034 | 0.335 |
| 171 | 5.85 | 0.2748 | 0.7625 | 1.5129 | 0.0115 | 0.206 |
| 172 | 5.88 | 0.1722 | 0.4794 | 0.9515 | 0.0078 | 0.327 |
| 173 | 5.91 | 0.1859 | 0.5241 | 1.0415 | 0.0374 | 0.283 |
| 174 | 5.93 | 0.2421 | 0.6716 | 1.3324 | 0.0086 | 0.234 |
| 175 | 6.02 | 0.2066 | 0.5695 | 1.1290 | 0.0001 | 0.279 |
| 176 | 6.04 | 0.2047 | 0.5606 | 1.1107 | 0.0033 | 0.282 |
| 177 | 6.16 | 0.2047 | 0.5606 | 1.1107 | 0.0039 | 0.282 |
| 178 | 6.32 | 0.3557 | 0.9905 | 1.9655 | 0.0000 | 0.161 |
| 179 | 6.42 | 0.0972 | 0.2604 | 0.5147 | 0.0000 | 0.611 |
| 180 | 6.50 | 0.0796 | 0.2149 | 0.4252 | 0.0000 | 0.740 |
| 181 | 6.66 | 0.0710 | 0.1878 | 0.3706 | 0.0858 | 0.582 |
| 182 | 6.76 | 0.0629 | 0.1705 | 0.3373 | 0.0173 | 0.848 |
| 183 | 6.93 | 0.0153 | 0.0405 | 0.0800 | 0.0191 | 2.67 |
| 184 | 7.09 | 0.0593 | 0.1614 | 0.3195 | 0.0000 | 0.986 |
| 185 | 7.49 | 0.0161 | 0.0411 | 0.0809 | the rule fails | none |
| 186 | 7.53 | 0.0201 | 0.0510 | 0.1001 | 0.1033 | 1.03 |
| 187 | 7.61 | 0.0402 | 0.0999 | 0.1956 | 0.0000 | 1.59 |
| 188 | 7.63 | 0.0281 | 0.0706 | 0.1385 | 0.0074 | 2.04 |
| 189 | 7.69 | 0.0151 | 0.0381 | 0.0748 | 0.0000 | 4.18 |

Over the whole mesh at 300 K, with the branches numbered by frequency and the means weighted by heat capacity:

| Branch | Mean THz | Heat capacity (kJ/(m³ K)) | Mean speed (km/s) | Mean width (THz) | Particle conductivity (mW/(m K)) |
| --- | --- | --- | --- | --- | --- |
| 1 | 0.38 | 7.9 | 0.483 | 0.0868 | 7.3 |
| 2 | 0.42 | 7.9 | 0.492 | 0.0968 | 7.9 |
| 3 | 0.48 | 7.9 | 0.342 | 0.0961 | 1.4 |
| 4 | 0.51 | 8.0 | 0.321 | 0.0835 | 0.9 |
| 5 | 0.56 | 8.0 | 0.386 | 0.0745 | 2.8 |
| 6 | 0.61 | 8.0 | 0.264 | 0.0818 | 0.7 |
| 7 | 0.65 | 8.0 | 0.163 | 0.0958 | 0.2 |
| 8 | 0.68 | 8.0 | 0.161 | 0.0838 | 0.2 |
| 9 | 0.70 | 8.0 | 0.131 | 0.0970 | 0.1 |
| 10 | 0.73 | 8.0 | 0.162 | 0.0979 | 0.2 |
| 11 | 0.75 | 8.0 | 0.126 | 0.0994 | 0.1 |
| 12 | 0.77 | 8.0 | 0.110 | 0.0968 | 0.1 |
| 13 | 0.79 | 8.0 | 0.139 | 0.0910 | 0.1 |
| 14 | 0.81 | 8.0 | 0.154 | 0.0947 | 0.2 |
| 15 | 0.83 | 8.0 | 0.122 | 0.0925 | 0.1 |
| 16 | 0.85 | 8.0 | 0.136 | 0.0990 | 0.1 |
| 17 | 0.87 | 8.0 | 0.145 | 0.1104 | 0.1 |
| 18 | 0.89 | 8.0 | 0.130 | 0.1121 | 0.1 |
| 19 | 0.91 | 8.0 | 0.116 | 0.1087 | 0.1 |
| 20 | 0.93 | 8.0 | 0.124 | 0.1015 | 0.1 |
| 21 | 0.94 | 8.0 | 0.112 | 0.0986 | 0.1 |
| 22 | 0.96 | 8.0 | 0.125 | 0.1000 | 0.1 |
| 23 | 0.98 | 8.0 | 0.125 | 0.1095 | 0.1 |
| 24 | 1.01 | 8.0 | 0.132 | 0.1071 | 0.1 |
| 25 | 1.03 | 8.0 | 0.136 | 0.1116 | 0.1 |
| 26 | 1.05 | 8.0 | 0.107 | 0.1189 | 0.1 |
| 27 | 1.06 | 8.0 | 0.096 | 0.1202 | 0.1 |
| 28 | 1.08 | 8.0 | 0.116 | 0.1159 | 0.1 |
| 29 | 1.10 | 8.0 | 0.125 | 0.1168 | 0.1 |
| 30 | 1.12 | 8.0 | 0.109 | 0.1267 | 0.1 |
| 31 | 1.14 | 8.0 | 0.106 | 0.1192 | 0.1 |
| 32 | 1.16 | 8.0 | 0.120 | 0.1270 | 0.1 |
| 33 | 1.17 | 8.0 | 0.115 | 0.1181 | 0.1 |
| 34 | 1.19 | 8.0 | 0.126 | 0.1285 | 0.1 |
| 35 | 1.21 | 8.0 | 0.105 | 0.1352 | 0.1 |
| 36 | 1.23 | 8.0 | 0.092 | 0.1498 | 0.0 |
| 37 | 1.25 | 8.0 | 0.113 | 0.1404 | 0.1 |
| 38 | 1.27 | 8.0 | 0.114 | 0.1421 | 0.1 |
| 39 | 1.28 | 8.0 | 0.118 | 0.1607 | 0.1 |
| 40 | 1.31 | 8.0 | 0.118 | 0.1628 | 0.1 |
| 41 | 1.33 | 8.0 | 0.118 | 0.1764 | 0.0 |
| 42 | 1.35 | 8.0 | 0.125 | 0.1823 | 0.1 |
| 43 | 1.37 | 8.0 | 0.119 | 0.2022 | 0.0 |
| 44 | 1.39 | 8.0 | 0.105 | 0.2412 | 0.0 |
| 45 | 1.41 | 8.0 | 0.134 | 0.2195 | 0.0 |
| 46 | 1.43 | 8.0 | 0.110 | 0.1784 | 0.0 |
| 47 | 1.45 | 8.0 | 0.120 | 0.2028 | 0.0 |
| 48 | 1.48 | 8.0 | 0.126 | 0.2339 | 0.0 |
| 49 | 1.50 | 8.0 | 0.110 | 0.2208 | 0.0 |
| 50 | 1.52 | 8.0 | 0.127 | 0.2168 | 0.1 |
| 51 | 1.55 | 8.0 | 0.106 | 0.2159 | 0.0 |
| 52 | 1.57 | 7.9 | 0.119 | 0.2107 | 0.0 |
| 53 | 1.60 | 7.9 | 0.131 | 0.2186 | 0.0 |
| 54 | 1.63 | 7.9 | 0.110 | 0.1946 | 0.0 |
| 55 | 1.65 | 7.9 | 0.088 | 0.2086 | 0.0 |
| 56 | 1.68 | 7.9 | 0.139 | 0.2017 | 0.1 |
| 57 | 1.71 | 7.9 | 0.141 | 0.2105 | 0.1 |
| 58 | 1.74 | 7.9 | 0.136 | 0.2380 | 0.0 |
| 59 | 1.77 | 7.9 | 0.114 | 0.2168 | 0.0 |
| 60 | 1.80 | 7.9 | 0.133 | 0.2222 | 0.0 |
| 61 | 1.83 | 7.9 | 0.139 | 0.2347 | 0.1 |
| 62 | 1.86 | 7.9 | 0.129 | 0.2119 | 0.0 |
| 63 | 1.89 | 7.9 | 0.134 | 0.2223 | 0.0 |
| 64 | 1.92 | 7.9 | 0.115 | 0.2472 | 0.0 |
| 65 | 1.95 | 7.9 | 0.132 | 0.2482 | 0.0 |
| 66 | 1.97 | 7.9 | 0.108 | 0.2636 | 0.0 |
| 67 | 2.00 | 7.9 | 0.118 | 0.2396 | 0.0 |
| 68 | 2.03 | 7.9 | 0.112 | 0.2646 | 0.0 |
| 69 | 2.05 | 7.9 | 0.093 | 0.2803 | 0.0 |
| 70 | 2.09 | 7.9 | 0.109 | 0.3129 | 0.0 |
| 71 | 2.11 | 7.9 | 0.105 | 0.3455 | 0.0 |
| 72 | 2.15 | 7.9 | 0.106 | 0.2867 | 0.0 |
| 73 | 2.17 | 7.9 | 0.136 | 0.3361 | 0.0 |
| 74 | 2.20 | 7.9 | 0.102 | 0.3183 | 0.0 |
| 75 | 2.24 | 7.9 | 0.119 | 0.3150 | 0.0 |
| 76 | 2.27 | 7.9 | 0.120 | 0.2952 | 0.0 |
| 77 | 2.30 | 7.9 | 0.090 | 0.3470 | 0.0 |
| 78 | 2.34 | 7.9 | 0.150 | 0.3885 | 0.0 |
| 79 | 2.37 | 7.9 | 0.123 | 0.4332 | 0.0 |
| 80 | 2.41 | 7.9 | 0.143 | 0.4503 | 0.0 |
| 81 | 2.45 | 7.9 | 0.150 | 0.4883 | 0.0 |
| 82 | 2.50 | 7.9 | 0.172 | 0.6223 | 0.0 |
| 83 | 2.53 | 7.9 | 0.136 | 0.8242 | 0.0 |
| 84 | 2.57 | 7.9 | 0.120 | 0.6694 | 0.0 |
| 85 | 2.60 | 7.9 | 0.140 | 0.5754 | 0.0 |
| 86 | 2.63 | 7.9 | 0.139 | 0.5537 | 0.0 |
| 87 | 2.68 | 7.9 | 0.122 | 0.5269 | 0.0 |
| 88 | 2.71 | 7.9 | 0.130 | 0.4823 | 0.0 |
| 89 | 2.75 | 7.9 | 0.166 | 0.4450 | 0.0 |
| 90 | 2.79 | 7.9 | 0.141 | 0.4592 | 0.0 |
| 91 | 2.82 | 7.9 | 0.160 | 0.5659 | 0.0 |
| 92 | 2.87 | 7.9 | 0.114 | 0.6300 | 0.0 |
| 93 | 2.91 | 7.8 | 0.115 | 0.6636 | 0.0 |
| 94 | 2.97 | 7.8 | 0.122 | 0.6303 | 0.0 |
| 95 | 3.00 | 7.8 | 0.120 | 0.5707 | 0.0 |
| 96 | 3.05 | 7.8 | 0.104 | 0.5131 | 0.0 |
| 97 | 3.08 | 7.8 | 0.106 | 0.4700 | 0.0 |
| 98 | 3.11 | 7.8 | 0.124 | 0.4437 | 0.0 |
| 99 | 3.15 | 7.8 | 0.133 | 0.4496 | 0.0 |
| 100 | 3.18 | 7.8 | 0.112 | 0.4020 | 0.0 |
| 101 | 3.24 | 7.8 | 0.125 | 0.3420 | 0.0 |
| 102 | 3.27 | 7.8 | 0.093 | 0.3711 | 0.0 |
| 103 | 3.31 | 7.8 | 0.080 | 0.4212 | 0.0 |
| 104 | 3.35 | 7.8 | 0.127 | 0.5301 | 0.0 |
| 105 | 3.40 | 7.8 | 0.083 | 0.4090 | 0.0 |
| 106 | 3.44 | 7.8 | 0.113 | 0.4512 | 0.0 |
| 107 | 3.47 | 7.8 | 0.125 | 0.6624 | 0.0 |
| 108 | 3.51 | 7.8 | 0.139 | 0.6350 | 0.0 |
| 109 | 3.55 | 7.8 | 0.093 | 0.7464 | 0.0 |
| 110 | 3.59 | 7.8 | 0.128 | 0.6599 | 0.0 |
| 111 | 3.64 | 7.8 | 0.111 | 0.6424 | 0.0 |
| 112 | 3.71 | 7.8 | 0.142 | 0.6979 | 0.0 |
| 113 | 3.80 | 7.8 | 0.088 | 0.7915 | 0.0 |
| 114 | 3.83 | 7.7 | 0.143 | 0.6556 | 0.0 |
| 115 | 3.87 | 7.7 | 0.156 | 0.6256 | 0.0 |
| 116 | 3.91 | 7.7 | 0.139 | 0.6163 | 0.0 |
| 117 | 3.95 | 7.7 | 0.162 | 0.7250 | 0.0 |
| 118 | 3.99 | 7.7 | 0.128 | 0.6773 | 0.0 |
| 119 | 4.02 | 7.7 | 0.158 | 0.6656 | 0.0 |
| 120 | 4.06 | 7.7 | 0.114 | 0.6266 | 0.0 |
| 121 | 4.09 | 7.7 | 0.113 | 0.6829 | 0.0 |
| 122 | 4.12 | 7.7 | 0.132 | 0.6571 | 0.0 |
| 123 | 4.16 | 7.7 | 0.141 | 0.6442 | 0.0 |
| 124 | 4.20 | 7.7 | 0.101 | 0.5829 | 0.0 |
| 125 | 4.24 | 7.7 | 0.112 | 0.6682 | 0.0 |
| 126 | 4.28 | 7.7 | 0.092 | 0.6734 | 0.0 |
| 127 | 4.30 | 7.7 | 0.093 | 0.6998 | 0.0 |
| 128 | 4.35 | 7.7 | 0.112 | 0.7127 | 0.0 |
| 129 | 4.38 | 7.7 | 0.094 | 0.6713 | 0.0 |
| 130 | 4.41 | 7.7 | 0.083 | 0.7061 | 0.0 |
| 131 | 4.44 | 7.7 | 0.092 | 0.6937 | 0.0 |
| 132 | 4.47 | 7.7 | 0.072 | 0.6058 | 0.0 |
| 133 | 4.52 | 7.7 | 0.131 | 0.5969 | 0.0 |
| 134 | 4.54 | 7.6 | 0.140 | 0.5989 | 0.0 |
| 135 | 4.58 | 7.6 | 0.112 | 0.5796 | 0.0 |
| 136 | 4.62 | 7.6 | 0.075 | 0.5377 | 0.0 |
| 137 | 4.65 | 7.6 | 0.079 | 0.4937 | 0.0 |
| 138 | 4.68 | 7.6 | 0.070 | 0.5329 | 0.0 |
| 139 | 4.71 | 7.6 | 0.115 | 0.6032 | 0.0 |
| 140 | 4.76 | 7.6 | 0.131 | 0.5319 | 0.0 |
| 141 | 4.80 | 7.6 | 0.080 | 0.5444 | 0.0 |
| 142 | 4.83 | 7.6 | 0.090 | 0.5762 | 0.0 |
| 143 | 4.85 | 7.6 | 0.110 | 0.5878 | 0.0 |
| 144 | 4.88 | 7.6 | 0.128 | 0.5681 | 0.0 |
| 145 | 4.92 | 7.6 | 0.112 | 0.5122 | 0.0 |
| 146 | 4.95 | 7.6 | 0.123 | 0.4805 | 0.0 |
| 147 | 4.99 | 7.6 | 0.085 | 0.5290 | 0.0 |
| 148 | 5.01 | 7.6 | 0.082 | 0.5075 | 0.0 |
| 149 | 5.04 | 7.6 | 0.103 | 0.5447 | 0.0 |
| 150 | 5.06 | 7.6 | 0.088 | 0.6171 | 0.0 |
| 151 | 5.11 | 7.6 | 0.084 | 0.5469 | 0.0 |
| 152 | 5.14 | 7.6 | 0.095 | 0.5603 | 0.0 |
| 153 | 5.18 | 7.5 | 0.101 | 0.5893 | 0.0 |
| 154 | 5.23 | 7.5 | 0.107 | 0.5160 | 0.0 |
| 155 | 5.27 | 7.5 | 0.125 | 0.5280 | 0.0 |
| 156 | 5.32 | 7.5 | 0.127 | 0.6094 | 0.0 |
| 157 | 5.36 | 7.5 | 0.086 | 0.4545 | 0.0 |
| 158 | 5.38 | 7.5 | 0.068 | 0.5154 | 0.0 |
| 159 | 5.45 | 7.5 | 0.078 | 0.5458 | 0.0 |
| 160 | 5.48 | 7.5 | 0.066 | 0.4706 | 0.0 |
| 161 | 5.50 | 7.5 | 0.075 | 0.4495 | 0.0 |
| 162 | 5.52 | 7.5 | 0.071 | 0.4232 | 0.0 |
| 163 | 5.54 | 7.5 | 0.070 | 0.4599 | 0.0 |
| 164 | 5.56 | 7.5 | 0.077 | 0.5316 | 0.0 |
| 165 | 5.61 | 7.5 | 0.109 | 0.5897 | 0.0 |
| 166 | 5.63 | 7.5 | 0.136 | 0.5980 | 0.0 |
| 167 | 5.69 | 7.5 | 0.091 | 0.4416 | 0.0 |
| 168 | 5.72 | 7.5 | 0.087 | 0.4661 | 0.0 |
| 169 | 5.76 | 7.4 | 0.073 | 0.5451 | 0.0 |
| 170 | 5.84 | 7.4 | 0.069 | 0.7075 | 0.0 |
| 171 | 5.86 | 7.4 | 0.073 | 0.6286 | 0.0 |
| 172 | 5.89 | 7.4 | 0.078 | 0.5007 | 0.0 |
| 173 | 5.92 | 7.4 | 0.072 | 0.5621 | 0.0 |
| 174 | 5.95 | 7.4 | 0.081 | 0.7025 | 0.0 |
| 175 | 6.03 | 7.4 | 0.055 | 0.5592 | 0.0 |
| 176 | 6.05 | 7.4 | 0.089 | 0.5897 | 0.0 |
| 177 | 6.17 | 7.4 | 0.107 | 0.5273 | 0.0 |
| 178 | 6.33 | 7.3 | 0.055 | 1.2762 | 0.0 |
| 179 | 6.44 | 7.3 | 0.112 | 0.4257 | 0.0 |
| 180 | 6.54 | 7.3 | 0.145 | 0.3340 | 0.0 |
| 181 | 6.69 | 7.3 | 0.222 | 0.2686 | 0.1 |
| 182 | 6.78 | 7.3 | 0.101 | 0.2388 | 0.0 |
| 183 | 6.94 | 7.2 | 0.049 | 0.1620 | 0.0 |
| 184 | 7.10 | 7.2 | 0.065 | 0.2507 | 0.0 |
| 185 | 7.49 | 7.1 | 0.028 | the rule fails | 0.0 |
| 186 | 7.55 | 7.1 | 0.105 | 0.1699 | 0.0 |
| 187 | 7.62 | 7.1 | 0.047 | 0.5137 | 0.0 |
| 188 | 7.64 | 7.1 | 0.064 | 0.4821 | 0.0 |
| 189 | 7.70 | 7.1 | 0.079 | 0.1389 | 0.0 |

The heat capacity comes to 1.47 MJ/(m³ K), and the last column to 0.0270 W/(m K). The mean mode moves at 0.12 km/s and has a width of 0.39 THz, against a mean spacing between branches of 7.74/189 = 0.041 THz. Weighted by the particle conductivity, the median speed is 0.97 km/s, the median lifetime 5.1 ps and the median mean free path 7.0 nm.

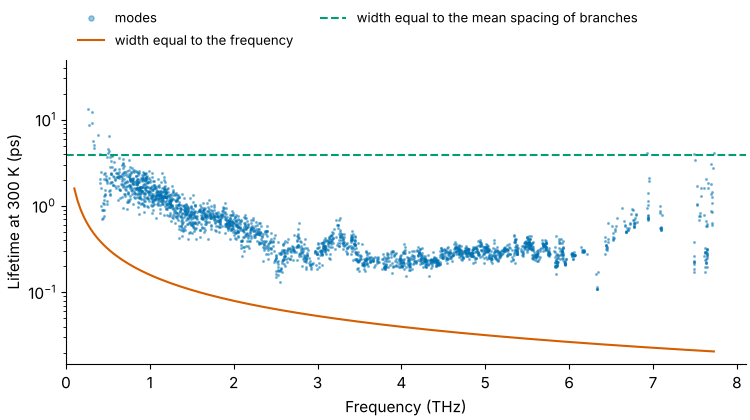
The lifetimes at 300 K of 2,500 modes of F1, picked at random from the mesh's distinct wave vectors. Modes below the dashed line overlap their neighbours, as do some above it where branches crowd. Below the solid line a mode would hardly oscillate, and none of those drawn lies there. The short lifetimes in flat branches from 7.5 THz up are probably artefacts of the rule for isotopes, which fails there.

#### The conductivity

Conductivities are in W/(m K). x, y and z are the Cartesian axes in which the conventional cell's unit vectors are a = (1.000, 0.000, −0.001), b = (−0.342, 0.940, −0.001), c = (−0.265, −0.394, 0.880).

| T (K) | xx | yy | zz | yz | xz | xy | Mean as particles | Mean between branches | Mean in total | Width ÷ frequency, capped at 100%, mean by heat capacity |
| --- | --- | --- | --- | --- | --- | --- | --- | --- | --- | --- |
| 50 | 0.274 | 0.296 | 0.253 | −0.019 | −0.002 | −0.015 | 0.186 | 0.089 | 0.274 | 2.1% |
| 100 | 0.227 | 0.246 | 0.216 | −0.012 | 0.003 | −0.008 | 0.084 | 0.146 | 0.230 | 4.4% |
| 150 | 0.224 | 0.237 | 0.213 | −0.010 | 0.005 | −0.005 | 0.055 | 0.170 | 0.225 | 6.6% |
| 200 | 0.226 | 0.233 | 0.214 | −0.010 | 0.005 | −0.002 | 0.041 | 0.184 | 0.224 | 8.8% |
| 300 | 0.232 | 0.229 | 0.219 | −0.009 | 0.006 | 0.001 | 0.027 | 0.200 | 0.227 | 13.1% |
| 400 | 0.238 | 0.228 | 0.223 | −0.010 | 0.006 | 0.004 | 0.020 | 0.210 | 0.230 | 17.4% |
| 500 | 0.243 | 0.228 | 0.228 | −0.011 | 0.006 | 0.007 | 0.016 | 0.217 | 0.233 | 21.8% |
| 600 | 0.248 | 0.229 | 0.232 | −0.011 | 0.006 | 0.008 | 0.014 | 0.223 | 0.236 | 26.1% |
| 750 | 0.253 | 0.229 | 0.237 | −0.013 | 0.006 | 0.011 | 0.011 | 0.229 | 0.240 | 32.6% |
| 900 | 0.257 | 0.229 | 0.241 | −0.014 | 0.005 | 0.012 | 0.009 | 0.234 | 0.243 | 39.1% |

At 300 K the principal values are 0.211, 0.233 and 0.236, and the terms between branches give 88% of the mean. From 300 to 600 K the mean goes as T to the power 0.06, where particles with a classical heat capacity would give −1. The value at 50 K hangs on few modes, and is the least sure.

With the heat capacity C, the mean conductivity gives the diffusivity κ/C, which sets how fast a change of temperature spreads, and the effusivity √(κC), which sets how much heat a surface takes up.

| T (K) | κ (W/(m K)) | C (MJ/(m³ K)) | Diffusivity (mm²/s) | Effusivity (W √s/(m² K)) |
| --- | --- | --- | --- | --- |
| 100 | 0.230 | 1.20 | 0.192 | 530 |
| 300 | 0.227 | 1.47 | 0.155 | 580 |
| 600 | 0.236 | 1.50 | 0.158 | 590 |

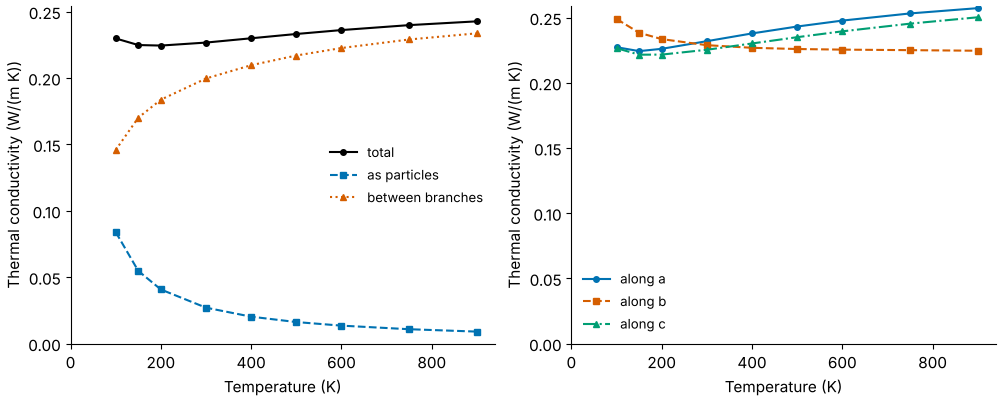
The lattice's thermal conductivity of F1, from the first run (on a mesh, with Lorentzian lines), as the mean over directions with its two parts (left), and in total along the conventional cell's axes (right).

#### Which phonons carry it

| Frequency (THz) | Particle conductivity at 300 K (mW/(m K)) |
| --- | --- |
| 0.00 to 0.39 | 13.3 |
| 0.39 to 0.77 | 8.5 |
| 0.77 to 1.16 | 1.8 |
| 1.16 to 1.55 | 0.9 |
| 1.55 to 1.93 | 0.6 |
| 1.93 to 2.32 | 0.3 |
| 2.32 to 2.71 | 0.2 |
| 2.71 to 3.10 | 0.2 |
| 3.10 to 3.48 | 0.2 |
| 3.48 to 3.87 | 0.1 |
| 3.87 to 4.26 | 0.2 |
| 4.26 to 4.64 | 0.1 |
| 4.64 to 5.03 | 0.1 |
| 5.03 to 5.42 | 0.1 |
| 5.42 to 5.80 | 0.1 |
| 5.80 to 6.19 | 0.0 |
| 6.19 to 6.58 | 0.1 |
| 6.58 to 6.96 | 0.1 |
| 6.96 to 7.35 | 0.0 |
| 7.35 to 7.74 | 0.1 |

| Mean free path up to (nm) | Share of the particle conductivity |
| --- | --- |
| 0.030 | 0.6% |
| 0.060 | 3.3% |
| 0.12 | 7.4% |
| 0.24 | 13.6% |
| 0.48 | 20.3% |
| 0.96 | 26.1% |
| 1.9 | 34.0% |
| 3.9 | 43.0% |
| 7.7 | 50.9% |
| 15 | 93.5% |

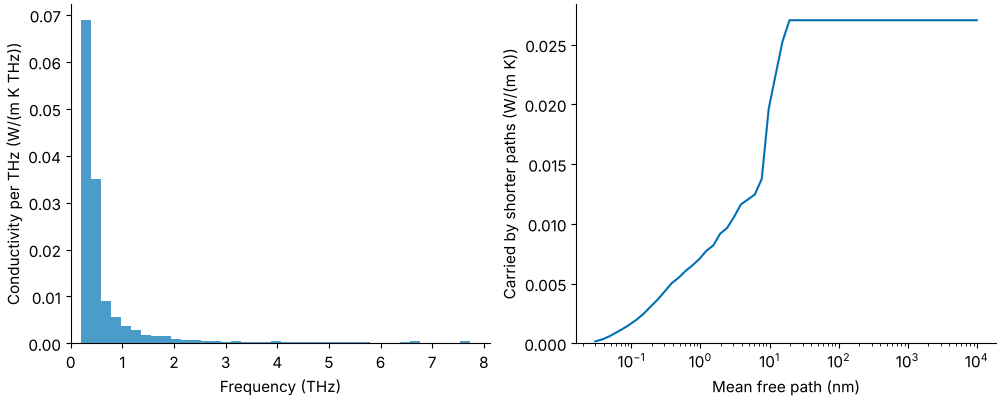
Which phonons of F1 carry the particle part of the conductivity at 300 K, by frequency (left) and accumulated over mean free path (right). Half of it comes from under 0.4 THz, and half from paths shorter than 7.0 nm.

Walls a distance L apart add a rate of about v/L to each mode. This is the mean conductivity with them, taking the terms between branches as unchanged, beside that of an isotopically pure crystal.

| T (K) | Large crystal | L = 10 nm | L = 30 nm | L = 100 nm | L = 1,000 nm | No isotopes |
| --- | --- | --- | --- | --- | --- | --- |
| 100 | 0.230 | 0.185 | 0.201 | 0.216 | 0.228 | 0.230 |
| 300 | 0.227 | 0.218 | 0.222 | 0.225 | 0.226 | 0.227 |
| 600 | 0.236 | 0.233 | 0.235 | 0.236 | 0.236 | 0.236 |

#### Convergence

At 300 K, as means over directions in W/(m K):

| Run | Wave vectors | Range of the constants (Å) | As particles | Between branches | Total |
| --- | --- | --- | --- | --- | --- |
| Main | 64 | 6.38 | 0.027 | 0.200 | 0.227 |
| Coarser mesh | 27 | 6.38 | 0.020 | 0.198 | 0.218 |
| Coarser mesh and shorter range | 27 | 5.23 | 0.019 | 0.198 | 0.217 |

The bar below also uses the test against r²SCAN+rVV10 that was made for the thermal expansion, in which the potential's harmonic forces were 1.03 times DFT's, and its anharmonic ones 1.01 times.

The runs' differences give an error bar on the mean at 300 K. Where the finer mesh gives more, what a mesh misses is taken to go as its spacing. The particle part goes as the harmonic constants to the power 3.5, over the square of the cubic ones, and the coherence roughly as the root of the harmonic ones. Scaling each set to match DFT's forces gives the last two rows.

| Source | Arithmetic | Change (W/(m K)) |
| --- | --- | --- |
| Mesh, carried on to an endless one | (0.227 − 0.218)/(∛(64/27) − 1) | 0.027 |
| Range of the constants | 0.217 − 0.218 | −0.001 |
| The potential against DFT, in the particle part | 0.027 × (1.01²/1.03^3.5 − 1) | −0.002 |
| The potential against DFT, in the coherence | 0.200 × (1/√1.03 − 1) | −0.003 |

The root of the sum of their squares is 0.027 W/(m K).

A finite mesh misses the longest sound waves, and relaxation times treat collisions that keep the crystal momentum as if they resisted the flow. Both tend to make the value too low, and leaving out four-phonon scattering and defects makes it too high.

### The polymorph's values

At 300 K the mean is 0.23 ± 0.03 W/(m K). That bar is the mean's alone, and covers the mesh and the range of the third-order constants, and the potential's difference from DFT. It doesn't cover the harmonic supercell's size, four-phonon scattering, the shift of frequencies with temperature or defects, which may matter more.

At 300 K F1 conducts 0.232, 0.229 and 0.225 W/(m K) along its conventional axes a, b and c. Half of its particle part comes from mean free paths under 7.0 nm, and grains of 30 nm would bring the mean down to 0.222 W/(m K).

In F1 the modes' widths at 300 K average 13% of their frequencies, counting none as over 100%, and modes wider than their frequency hold 0.0% of the heat capacity. The theory takes the widths to be small, so the value is far rougher than its bar. For these phonons DFT's structure of F1 was relaxed afresh in the learned potential, which changed it by 1.3% in volume and up to 0.62 Å in an atom's place. The phonons are those of the result, which can differ from the search's structure too. In F1 53% of the rms force at 300 K isn't harmonic, so its values at that temperature and above are rough. For Cu in F1 44% of the rms force isn't harmonic at 100 K, so that element's motion is rough from there. No separate long-range electric term is added to the phonons, so the splitting of longitudinal from transverse optical modes is missing at Γ and rough near it. The values are for a perfect crystal, and assume that the phase survives at each temperature.

The terms between branches here have Lorentzian lines, which overstate the pairs of modes that lie far apart in frequency. A rough test took the modes as damped oscillators instead, with 16 wave vectors, a small supercell and the widths found before. At 300 K it lowers the mean conductivity of F1 by 11%, or 12% in the worst direction. So the values with Lorentzians are probably too high by about that much, which their bars don't cover.

Further known sources of error: the Lorentzian lines, which overstate the terms between branches.

